# Simulated properties of Cs3K4Hg9Au2Cl27, polymorph F1 (part 1 of 5)

The nominal charges in Cs3K4Hg9Au2Cl27 are Cs +1, K +1, Hg +2, Au +1 and Cl -1. A structure search gave the polymorphs and their orderings their names. “The learned potential” is the interatomic potential of that search. PET-MAD and PET-OMat are open learned potentials, and are named wherever they're used. Our DFT code, like VASP, is a plane-wave DFT code. These logs supplement a report on the compound, whose other calculations supply the inputs that aren't derived here.

F1-1, one ordering of polymorph F1, as relaxed in r²SCAN+rVV10 with no U, in fractional coordinates:
P1; a 9.210, b 9.327, c 15.559, α 101.5, β 97.2, γ 92.1
Cs 0.130 0.401 0.781
Cs 0.596 0.719 0.344
Cs 0.442 0.281 0.484
K 0.711 0.122 0.194
K 0.784 0.490 0.050
K 0.017 0.995 0.929
K 0.269 0.828 0.635
Hg 0.645 0.421 0.783
Hg 0.228 0.994 0.203
Hg 0.409 0.745 0.025
Hg 0.312 0.389 0.099
Hg 0.877 0.062 0.563
Hg 0.095 0.718 0.337
Hg 0.952 0.433 0.477
Hg 0.487 0.120 0.912
Hg 0.775 0.700 0.644
Au 0.653 0.929 0.781
Au 0.073 0.206 0.335
Cl 0.921 0.739 0.496
Cl 0.357 0.065 0.058
Cl 0.220 0.388 0.306
Cl 0.734 0.364 0.378
Cl 0.990 0.963 0.125
Cl 0.814 0.116 0.769
Cl 0.459 0.046 0.292
Cl 0.833 0.569 0.874
Cl 0.289 0.848 0.434
Cl 0.448 0.275 0.701
Cl 0.896 0.587 0.246
Cl 0.809 0.387 0.623
Cl 0.539 0.646 0.563
Cl 0.628 0.997 0.534
Cl 0.079 0.338 0.015
Cl 0.127 0.120 0.595
Cl 0.550 0.411 0.178
Cl 0.000 0.767 0.736
Cl 0.272 0.690 0.181
Cl 0.496 0.745 0.800
Cl 0.463 0.426 0.942
Cl 0.178 0.710 0.941
Cl 0.261 0.061 0.818
Cl 0.923 0.019 0.359
Cl 0.726 0.144 0.996
Cl 0.181 0.491 0.566
Cl 0.644 0.786 0.103
Cs has 9 or 11 Cl at 3.36–3.99 Å; K has 7 or 8 Cl at 3.03–3.61 Å; Hg has 2 or 4 Cl at 2.30–2.83 Å (uncounted ones from 2.84); Au has 2 Cl at 2.29–2.30 Å.
By those neighbours, the Cs polyhedra share corners, edges and faces with one another and form sheets; the K polyhedra share corners and edges with one another and form sheets; no two Hg share an anion; no two Au share an anion. All the bonds between cations and anions together form a three-dimensional network.

F1-2, an ordering of polymorph F1, as relaxed in r²SCAN+rVV10 with no U, in fractional coordinates:
P1; a 9.213, b 9.313, c 15.596, α 101.4, β 97.3, γ 92.3
Cs 0.286 0.844 0.635
Cs 0.135 0.408 0.777
Cs 0.599 0.722 0.341
K 0.712 0.127 0.197
K 0.785 0.496 0.051
K 0.018 0.996 0.933
K 0.456 0.294 0.485
Hg 0.641 0.407 0.776
Hg 0.233 0.001 0.210
Hg 0.410 0.749 0.025
Hg 0.313 0.392 0.096
Hg 0.855 0.063 0.556
Hg 0.094 0.697 0.329
Hg 0.950 0.429 0.475
Hg 0.491 0.125 0.918
Hg 0.776 0.696 0.643
Au 0.655 0.924 0.787
Au 0.075 0.203 0.340
Cl 0.919 0.739 0.497
Cl 0.362 0.066 0.063
Cl 0.235 0.384 0.319
Cl 0.722 0.360 0.385
Cl 0.996 0.964 0.128
Cl 0.806 0.112 0.765
Cl 0.461 0.063 0.301
Cl 0.834 0.545 0.871
Cl 0.279 0.850 0.418
Cl 0.439 0.277 0.686
Cl 0.894 0.552 0.247
Cl 0.809 0.387 0.624
Cl 0.546 0.632 0.555
Cl 0.604 0.005 0.526
Cl 0.079 0.340 0.015
Cl 0.103 0.129 0.589
Cl 0.550 0.413 0.177
Cl 0.994 0.766 0.742
Cl 0.272 0.692 0.181
Cl 0.507 0.740 0.814
Cl 0.466 0.430 0.941
Cl 0.178 0.710 0.942
Cl 0.262 0.076 0.828
Cl 0.915 0.017 0.356
Cl 0.732 0.147 0.999
Cl 0.187 0.479 0.555
Cl 0.645 0.790 0.106
Cs has 9 or 11 Cl at 3.35–3.98 Å; K has 7 or 8 Cl at 3.02–3.63 Å; Hg has 2 or 4 Cl at 2.30–2.82 Å (uncounted ones from 2.85); Au has 2 Cl at 2.29–2.30 Å.
By those neighbours, the Cs polyhedra share corners, edges and faces with one another and form sheets; the K polyhedra share corners and edges with one another and form sheets; no two Hg share an anion; no two Au share an anion. All the bonds between cations and anions together form a three-dimensional network.

F1-4, an ordering of polymorph F1, as relaxed in r²SCAN+rVV10 with no U, in fractional coordinates:
P1; a 9.207, b 9.306, c 15.663, α 101.4, β 96.8, γ 92.8
Cs 0.730 0.143 0.199
Cs 0.129 0.401 0.780
Cs 0.603 0.728 0.344
K 0.786 0.498 0.049
K 0.014 0.987 0.925
K 0.266 0.823 0.632
K 0.461 0.304 0.493
Hg 0.632 0.429 0.781
Hg 0.232 0.998 0.209
Hg 0.403 0.746 0.025
Hg 0.310 0.390 0.093
Hg 0.865 0.064 0.563
Hg 0.100 0.693 0.335
Hg 0.954 0.432 0.482
Hg 0.487 0.118 0.909
Hg 0.779 0.698 0.644
Au 0.644 0.916 0.777
Au 0.091 0.209 0.347
Cl 0.922 0.738 0.499
Cl 0.364 0.068 0.060
Cl 0.243 0.395 0.323
Cl 0.724 0.373 0.394
Cl 0.003 0.950 0.121
Cl 0.804 0.101 0.760
Cl 0.448 0.064 0.308
Cl 0.828 0.567 0.872
Cl 0.288 0.830 0.433
Cl 0.442 0.283 0.690
Cl 0.897 0.562 0.246
Cl 0.811 0.389 0.627
Cl 0.542 0.648 0.563
Cl 0.614 0.016 0.523
Cl 0.075 0.332 0.015
Cl 0.117 0.112 0.600
Cl 0.544 0.433 0.174
Cl 0.004 0.761 0.736
Cl 0.272 0.694 0.185
Cl 0.484 0.734 0.799
Cl 0.460 0.426 0.938
Cl 0.173 0.704 0.944
Cl 0.262 0.059 0.817
Cl 0.942 0.016 0.366
Cl 0.730 0.152 0.984
Cl 0.190 0.479 0.562
Cl 0.642 0.787 0.098
Cs has 8 or 11 Cl at 3.33–4.06 Å (uncounted ones from 4.01); K has 7 or 8 Cl at 3.03–3.60 Å; Hg has 2 or 3 Cl at 2.31–2.83 Å (uncounted ones from 2.83); Au has 2 Cl at 2.29 Å.
By those neighbours, the Cs polyhedra share edges and faces with one another and form isolated groups and chains; the K polyhedra share edges with one another and form isolated groups; no two Hg share an anion; no two Au share an anion. All the bonds between cations and anions together form a three-dimensional network.

A calculation below may use another cell or other axes, or relax the structure again.

## Charges and bonding of Cs3K4Hg9Au2Cl27 in polymorph F1

Values are weighted means over 2 orderings of this polymorph, ordering F1-1 (P1) (51%) and ordering F1-2 (P1) (38%), which together stand for 89% of its weight at 300 K. Each one's share includes the orderings that it stands for, which have no DFT of their own.

Bader's analysis divides space at the surfaces across which the electron density has no gradient, so that each nucleus has a basin. The basins were found in the density of all electrons, rebuilt from the projector-augmented waves, with the weights of Yu and Trinkle in critic2. The smooth valence density was then added up in them, since a grid can't resolve the cusps at the nuclei.

### Ordering F1-1 (P1)

The cell has 45 atoms, and these vectors in Å, which fix the axes x, y and z and all fractional coordinates: a₁ = (9.2098, -0.0250, 0.0514); a₂ = (-0.3194, 9.3211, -0.0048); a₃ = (-2.0331, -3.1685, 15.0963). The density is that of r²SCAN+rVV10 in VASP at 600 eV, on a 3×3×2 mesh of k-points, and is tabulated on a grid of 144×144×240 points.

```
       N       E                     dE             d eps       ncg     rms          rms(c)
DAV:   1    -0.860169839973E+03   -0.86017E+03   -0.96907E+00  7950   0.147E+01    0.816E+00
DAV:   2    -0.860153949776E+03    0.15890E-01   -0.52660E-01 10185   0.404E+00    0.500E+00
DAV:   3    -0.860161054391E+03   -0.71046E-02   -0.15178E-01 10290   0.213E+00    0.103E+00
DAV:   4    -0.860159047344E+03    0.20070E-02   -0.24827E-02 10230   0.114E+00    0.810E-01
DAV:   5    -0.860159424436E+03   -0.37709E-03   -0.65074E-03 10980   0.282E-01    0.290E-01
DAV:   6    -0.860159380885E+03    0.43551E-04   -0.84145E-04  9960   0.265E-01    0.156E-01
DAV:   7    -0.860159410167E+03   -0.29282E-04   -0.35346E-04  9120   0.899E-02    0.713E-02
DAV:   8    -0.860159388662E+03    0.21504E-04   -0.53247E-05  5925   0.540E-02    0.186E-02
DAV:   9    -0.860159387876E+03    0.78637E-06   -0.27169E-05  4950   0.208E-02
   1 F= -.86015939E+03 E0= -.86015939E+03  d E =-.893227E-61
```

This is critic2's table, with the atoms in order of atomic number. Volumes are in bohr³, each of 0.14818 Å³. The last column has the valence electrons in each basin, and the columns cp, ncp and mult, which label the sites, aren't used. Nor are Pop and Lap, the sums of the whole density and its Laplacian, which the cusps spoil.

```
* Integrated atomic properties
# Integrable properties 1 to 4
# Id   cp   ncp   Name  Z   mult     Volume            Pop             Lap          electrons
  1    1    1      Cl   17  --   1.90393941E+02  1.73628424E+01 -4.50602156E-02  7.65615777E+00
  2    2    2      Cl   17  --   1.91726597E+02  1.73550376E+01  1.13871059E+00  7.64810875E+00
  3    3    3      Cl   17  --   2.20834593E+02  1.72269036E+01 -3.07020539E+00  7.50292476E+00
  4    4    4      Cl   17  --   2.08302748E+02  1.71213773E+01 -2.70294622E-02  7.51121668E+00
  5    5    5      Cl   17  --   2.31306607E+02  1.72335982E+01 -1.03429007E+00  7.50540493E+00
  6    6    6      Cl   17  --   2.03690218E+02  1.71507450E+01  1.28470559E+00  7.52324426E+00
  7    7    7      Cl   17  --   2.06246789E+02  1.78587315E+01  1.20633271E-01  7.52711750E+00
  8    8    8      Cl   17  --   2.22658476E+02  1.92469754E+01 -2.53567750E+00  7.48726444E+00
  9    9    9      Cl   17  --   2.10495570E+02  1.75334221E+01  1.97267914E-01  7.49044820E+00
  10   10   10     Cl   17  --   2.06316655E+02  1.69850024E+01 -1.29916013E+00  7.47848908E+00
  11   11   11     Cl   17  --   2.22976910E+02  1.76061997E+01 -3.28552706E-02  7.49808980E+00
  12   12   12     Cl   17  --   1.93019375E+02  1.72679105E+01 -1.65956691E-01  7.65635986E+00
  13   13   13     Cl   17  --   2.09199828E+02  1.77450304E+01  1.38527102E-01  7.51182767E+00
  14   14   14     Cl   17  --   2.05790932E+02  1.70624579E+01  1.51647005E+00  7.48874878E+00
  15   15   15     Cl   17  --   2.37178987E+02  1.71060093E+01 -5.60424656E-01  7.52693459E+00
  16   16   16     Cl   17  --   2.05421566E+02  1.71185888E+01 -1.03894209E+00  7.49286222E+00
  17   17   17     Cl   17  --   2.03346660E+02  1.74714356E+01 -3.90272891E-01  7.52997221E+00
  18   18   18     Cl   17  --   2.05676208E+02  1.72187440E+01  6.45728140E-01  7.50804204E+00
  19   19   19     Cl   17  --   2.03330407E+02  1.72935689E+01  1.86000221E+00  7.63683562E+00
  20   20   20     Cl   17  --   2.22529646E+02  1.73975617E+01 -8.50932383E-01  7.50755174E+00
  21   21   21     Cl   17  --   1.98306008E+02  1.74145120E+01  1.47821678E+00  7.66891023E+00
  22   22   22     Cl   17  --   2.10654733E+02  1.75915505E+01  4.38826380E-01  7.49124745E+00
  23   23   23     Cl   17  --   2.04691322E+02  1.70656159E+01  6.17829337E-02  7.52121072E+00
  24   24   24     Cl   17  --   2.04794167E+02  1.78513999E+01 -2.37631958E+00  7.51357527E+00
  25   25   25     Cl   17  --   2.17090096E+02  1.73508691E+01 -4.10120276E-01  7.54551788E+00
  26   26   26     Cl   17  --   2.10108646E+02  1.82921821E+01  1.06900950E+00  7.52045156E+00
  27   27   27     Cl   17  --   2.27295694E+02  1.75336268E+01  2.95893743E-01  7.50911228E+00
  28   28   28     K    19  --   1.43976662E+02  1.74507489E+01  5.43661105E-01  8.13138842E+00
  29   29   29     K    19  --   1.44737050E+02  1.80388634E+01  1.98500835E+00  8.13471956E+00
  30   30   30     K    19  --   1.43563518E+02  1.78594510E+01  1.19934733E+00  8.12939640E+00
  31   31   31     K    19  --   1.46797316E+02  1.76427501E+01  4.38311335E-01  8.12432056E+00
  32   32   32     Cs   55  --   2.48224820E+02  5.22099584E+01 -5.53507472E-01  8.12027256E+00
  33   33   33     Cs   55  --   2.48548056E+02  5.20661147E+01 -9.88943168E-01  8.12219403E+00
  34   34   34     Cs   55  --   2.39189615E+02  5.21249899E+01  8.58389528E-01  8.13162969E+00
  35   35   35     Au   79  --   1.88702419E+02  7.51856702E+01 -2.47851966E-01  1.87106945E+01
  36   36   36     Au   79  --   1.88723972E+02  7.19937970E+01  1.50172105E-01  1.87222416E+01
  37   37   37     Hg   80  --   1.60810249E+02  7.94930074E+01 -4.84938956E-01  1.91374829E+01
  38   38   38     Hg   80  --   1.51367400E+02  7.89871472E+01 -1.57288588E+00  1.91482787E+01
  39   39   39     Hg   80  --   1.57347819E+02  8.03518733E+01 -2.58419480E-01  1.91286071E+01
  40   40   40     Hg   80  --   1.52864100E+02  8.16253391E+01  2.12171371E+00  1.91034944E+01
  41   41   41     Hg   80  --   1.56726622E+02  8.05634782E+01  4.52205883E-01  1.91261118E+01
  42   42   42     Hg   80  --   1.57833791E+02  7.41315881E+01  2.21499657E-01  1.91219571E+01
  43   43   43     Hg   80  --   1.50186955E+02  7.41697864E+01 -2.77249542E-01  1.91538030E+01
  44   44   44     Hg   80  --   1.49718801E+02  8.03777430E+01 -1.74453858E+00  1.91386371E+01
  45   45   45     Hg   80  --   1.47925727E+02  7.42774829E+01  1.74949846E+00  1.91571454E+01
------------------------------------------------------------------------------------------------
  Sum                            8.75062827E+03  1.55001169E+03 -3.02553538E-11  4.70000001E+02
```

critic2 took 13.2 s, reading the grids included, with 16 threads (Intel(R) Xeon(R) Processor).

The basins hold 470.000 of the cell's 470 valence electrons, and fill 1296.71 of its 1296.71 Å³. An atom's charge is the valence count that the calculation gives it, less the electrons N in its basin. Its radius is that of a sphere of the basin's volume.

| Site | Atoms | Fractional position | Valence | N | Charge (e) | Volume (Å³) | Radius (Å) |
| --- | --- | --- | --- | --- | --- | --- | --- |
| Cs1 | 1 | 0.130 0.401 0.781 | 9 | 8.120 | +0.880 | 36.78 | 2.06 |
| Cs2 | 1 | 0.596 0.719 0.344 | 9 | 8.122 | +0.878 | 36.83 | 2.06 |
| Cs3 | 1 | 0.442 0.281 0.484 | 9 | 8.132 | +0.868 | 35.44 | 2.04 |
| K1 | 1 | 0.711 0.122 0.194 | 9 | 8.131 | +0.869 | 21.34 | 1.72 |
| K2 | 1 | 0.784 0.490 0.050 | 9 | 8.135 | +0.865 | 21.45 | 1.72 |
| K3 | 1 | 0.017 0.995 0.929 | 9 | 8.129 | +0.871 | 21.27 | 1.72 |
| K4 | 1 | 0.269 0.828 0.635 | 9 | 8.124 | +0.876 | 21.75 | 1.73 |
| Hg1 | 1 | 0.645 0.421 0.783 | 20 | 19.137 | +0.863 | 23.83 | 1.79 |
| Hg2 | 1 | 0.228 0.994 0.203 | 20 | 19.148 | +0.852 | 22.43 | 1.75 |
| Hg3 | 1 | 0.409 0.745 0.025 | 20 | 19.129 | +0.871 | 23.32 | 1.77 |
| Hg4 | 1 | 0.312 0.389 0.099 | 20 | 19.104 | +0.896 | 22.65 | 1.76 |
| Hg5 | 1 | 0.877 0.062 0.563 | 20 | 19.126 | +0.874 | 23.22 | 1.77 |
| Hg6 | 1 | 0.095 0.718 0.337 | 20 | 19.122 | +0.878 | 23.39 | 1.77 |
| Hg7 | 1 | 0.952 0.433 0.477 | 20 | 19.154 | +0.846 | 22.26 | 1.74 |
| Hg8 | 1 | 0.487 0.120 0.912 | 20 | 19.139 | +0.861 | 22.19 | 1.74 |
| Hg9 | 1 | 0.775 0.700 0.644 | 20 | 19.157 | +0.843 | 21.92 | 1.74 |
| Au1 | 1 | 0.653 0.929 0.781 | 19 | 18.711 | +0.289 | 27.96 | 1.88 |
| Au2 | 1 | 0.073 0.206 0.335 | 19 | 18.722 | +0.278 | 27.97 | 1.88 |
| Cl1 | 1 | 0.921 0.739 0.496 | 7 | 7.656 | -0.656 | 28.21 | 1.89 |
| Cl2 | 1 | 0.357 0.065 0.058 | 7 | 7.648 | -0.648 | 28.41 | 1.89 |
| Cl3 | 1 | 0.220 0.388 0.306 | 7 | 7.503 | -0.503 | 32.72 | 1.98 |
| Cl4 | 1 | 0.734 0.364 0.378 | 7 | 7.511 | -0.511 | 30.87 | 1.95 |
| Cl5 | 1 | 0.990 0.963 0.125 | 7 | 7.505 | -0.505 | 34.28 | 2.02 |
| Cl6 | 1 | 0.815 0.116 0.769 | 7 | 7.523 | -0.523 | 30.18 | 1.93 |
| Cl7 | 1 | 0.459 0.046 0.292 | 7 | 7.527 | -0.527 | 30.56 | 1.94 |
| Cl8 | 1 | 0.834 0.569 0.874 | 7 | 7.487 | -0.487 | 32.99 | 1.99 |
| Cl9 | 1 | 0.289 0.848 0.434 | 7 | 7.490 | -0.490 | 31.19 | 1.95 |
| Cl10 | 1 | 0.448 0.275 0.701 | 7 | 7.479 | -0.479 | 30.57 | 1.94 |
| Cl11 | 1 | 0.896 0.587 0.246 | 7 | 7.498 | -0.498 | 33.04 | 1.99 |
| Cl12 | 1 | 0.809 0.387 0.623 | 7 | 7.656 | -0.656 | 28.60 | 1.90 |
| Cl13 | 1 | 0.539 0.646 0.563 | 7 | 7.512 | -0.512 | 31.00 | 1.95 |
| Cl14 | 1 | 0.628 0.997 0.534 | 7 | 7.489 | -0.489 | 30.50 | 1.94 |
| Cl15 | 1 | 0.079 0.338 0.015 | 7 | 7.527 | -0.527 | 35.15 | 2.03 |
| Cl16 | 1 | 0.127 0.120 0.595 | 7 | 7.493 | -0.493 | 30.44 | 1.94 |
| Cl17 | 1 | 0.550 0.411 0.178 | 7 | 7.530 | -0.530 | 30.13 | 1.93 |
| Cl18 | 1 | 0.000 0.767 0.736 | 7 | 7.508 | -0.508 | 30.48 | 1.94 |
| Cl19 | 1 | 0.272 0.690 0.181 | 7 | 7.637 | -0.637 | 30.13 | 1.93 |
| Cl20 | 1 | 0.496 0.745 0.800 | 7 | 7.508 | -0.508 | 32.98 | 1.99 |
| Cl21 | 1 | 0.463 0.426 0.942 | 7 | 7.669 | -0.669 | 29.39 | 1.91 |
| Cl22 | 1 | 0.178 0.710 0.941 | 7 | 7.491 | -0.491 | 31.22 | 1.95 |
| Cl23 | 1 | 0.261 0.061 0.818 | 7 | 7.521 | -0.521 | 30.33 | 1.93 |
| Cl24 | 1 | 0.923 0.019 0.359 | 7 | 7.514 | -0.514 | 30.35 | 1.93 |
| Cl25 | 1 | 0.726 0.144 0.996 | 7 | 7.545 | -0.545 | 32.17 | 1.97 |
| Cl26 | 1 | 0.181 0.491 0.566 | 7 | 7.521 | -0.521 | 31.13 | 1.95 |
| Cl27 | 1 | 0.644 0.786 0.103 | 7 | 7.509 | -0.509 | 33.68 | 2.00 |

For an error bar the charges were found again in r²SCAN with lighter settings: 500 eV, a 2×2×1 mesh, a grid of 120×120×192 points and no rVV10.

```
* Integrated atomic properties
# Integrable properties 1 to 4
# Id   cp   ncp   Name  Z   mult     Volume            Pop             Lap          electrons
  1    1    1      Cl   17  --   1.90349975E+02  1.70166427E+01  1.87663204E+00  7.65753857E+00
  2    2    2      Cl   17  --   1.91698993E+02  1.79419642E+01  6.47785259E-01  7.64960516E+00
  3    3    3      Cl   17  --   2.20866456E+02  1.68213346E+01  1.26247220E+00  7.50493529E+00
  4    4    4      Cl   17  --   2.08292047E+02  1.71280188E+01  7.50716761E-01  7.51222765E+00
  5    5    5      Cl   17  --   2.31209616E+02  1.72913932E+01  5.55563893E-01  7.50655819E+00
  6    6    6      Cl   17  --   2.03700079E+02  1.77711582E+01 -1.06974387E+00  7.52514729E+00
  7    7    7      Cl   17  --   2.06158097E+02  1.75609854E+01  5.76207482E-01  7.52792957E+00
  8    8    8      Cl   17  --   2.22569285E+02  1.82828493E+01 -2.80705561E+00  7.48750650E+00
  9    9    9      Cl   17  --   2.10435497E+02  1.70212448E+01  5.20689673E-01  7.49087553E+00
  10   10   10     Cl   17  --   2.06147295E+02  1.75854949E+01 -1.64370922E+00  7.47861625E+00
  11   11   11     Cl   17  --   2.22914234E+02  1.68195026E+01  1.07174304E-01  7.49849196E+00
  12   12   12     Cl   17  --   1.92984946E+02  1.71524405E+01 -2.67974308E-01  7.65778365E+00
  13   13   13     Cl   17  --   2.09223446E+02  1.71051027E+01  1.72826151E+00  7.51294792E+00
  14   14   14     Cl   17  --   2.05802462E+02  1.67550393E+01  2.48289902E-01  7.48965722E+00
  15   15   15     Cl   17  --   2.37324575E+02  1.69385477E+01 -1.88539702E+00  7.52808660E+00
  16   16   16     Cl   17  --   2.05412336E+02  1.71467315E+01  1.09857893E+00  7.49373038E+00
  17   17   17     Cl   17  --   2.03302405E+02  1.82235001E+01 -1.12364913E-01  7.53094084E+00
  18   18   18     Cl   17  --   2.05634927E+02  1.80591893E+01 -2.60398242E-01  7.50902374E+00
  19   19   19     Cl   17  --   2.03241825E+02  1.75939182E+01  1.46940607E+00  7.63818180E+00
  20   20   20     Cl   17  --   2.22599224E+02  1.67181388E+01  8.81587011E-02  7.50967641E+00
  21   21   21     Cl   17  --   1.98220603E+02  1.75727059E+01 -7.74213586E-02  7.67040624E+00
  22   22   22     Cl   17  --   2.10601016E+02  1.69531521E+01 -2.28032855E-01  7.49203828E+00
  23   23   23     Cl   17  --   2.04653023E+02  1.75857556E+01 -1.00713854E+00  7.52220218E+00
  24   24   24     Cl   17  --   2.04776644E+02  1.77350240E+01  1.17388097E+00  7.51530631E+00
  25   25   25     Cl   17  --   2.16982734E+02  1.83261196E+01  1.22499100E+00  7.54682956E+00
  26   26   26     Cl   17  --   2.10202053E+02  1.81355684E+01  1.90598163E+00  7.52166599E+00
  27   27   27     Cl   17  --   2.27458819E+02  1.70679592E+01 -1.02329925E-01  7.51026873E+00
  28   28   28     K    19  --   1.44084785E+02  1.74663917E+01 -1.36058183E+00  8.12981888E+00
  29   29   29     K    19  --   1.44812959E+02  1.79223094E+01 -6.28721700E-01  8.13307372E+00
  30   30   30     K    19  --   1.43678480E+02  1.77034671E+01 -7.95362779E-02  8.12790404E+00
  31   31   31     K    19  --   1.46961983E+02  1.76765751E+01 -3.22582111E-01  8.12267591E+00
  32   32   32     Cs   55  --   2.48320516E+02  5.31556100E+01  7.49170091E-01  8.11874002E+00
  33   33   33     Cs   55  --   2.48613174E+02  5.25810279E+01 -2.24277390E+00  8.12049269E+00
  34   34   34     Cs   55  --   2.39180366E+02  5.45012129E+01  1.49938579E+00  8.12960520E+00
  35   35   35     Au   79  --   1.88694682E+02  7.25219744E+01 -6.18355049E-01  1.87093521E+01
  36   36   36     Au   79  --   1.88747077E+02  7.20582239E+01 -6.25421661E-01  1.87208543E+01
  37   37   37     Hg   80  --   1.60857718E+02  7.20207216E+01 -1.99620337E-01  1.91356680E+01
  38   38   38     Hg   80  --   1.51426943E+02  7.50899034E+01 -1.81198788E+00  1.91467584E+01
  39   39   39     Hg   80  --   1.57299119E+02  7.33495236E+01 -7.65544444E-01  1.91268488E+01
  40   40   40     Hg   80  --   1.52790729E+02  7.26995232E+01 -1.52576491E+00  1.91016179E+01
  41   41   41     Hg   80  --   1.56739668E+02  7.58192744E+01  3.50659070E-01  1.91237979E+01
  42   42   42     Hg   80  --   1.57835522E+02  7.24267533E+01 -2.11254349E-02  1.91200256E+01
  43   43   43     Hg   80  --   1.50144488E+02  7.46378924E+01 -1.28532199E+00  1.91521222E+01
  44   44   44     Hg   80  --   1.49719732E+02  7.26918920E+01 -1.19015762E-03  1.91369015E+01
  45   45   45     Hg   80  --   1.47957721E+02  8.20307516E+01  3.11608828E+00  1.91555600E+01
------------------------------------------------------------------------------------------------
  Sum                            8.75062827E+03  1.51666251E+03 -1.14148690E-11  4.69999995E+02
```

critic2 took 6.8 s, reading the grids included, with 16 threads (Intel(R) Xeon(R) Processor).

Then they were found with those settings in the hybrid HSE06.

```
       N       E                     dE             d eps       ncg     rms          rms(c)
DAV:   1    -0.147545757744E+03   -0.14755E+03   -0.52240E+00  2730   0.110E+01    0.215E+01
DAV:   2    -0.147621022257E+03   -0.75265E-01   -0.53968E-01  3405   0.290E+00    0.187E+01
DAV:   3    -0.147616787707E+03    0.42346E-02   -0.43926E-02  3705   0.887E-01    0.151E+01
DAV:   4    -0.147612869344E+03    0.39184E-02   -0.73064E-03  2250   0.344E-01    0.115E+01
DAV:   5    -0.147611607830E+03    0.12615E-02   -0.26797E-03  1455   0.249E-01    0.869E+00
DAV:   6    -0.147611303331E+03    0.30450E-03   -0.29353E-03  1665   0.275E-01    0.661E+00
DAV:   7    -0.147611307308E+03   -0.39774E-05   -0.15174E-03  1200   0.234E-01    0.501E+00
DAV:   8    -0.147611391856E+03   -0.84548E-04   -0.12910E-03  1200   0.248E-01    0.384E+00
DAV:   9    -0.147611507993E+03   -0.11614E-03   -0.11313E-03  1200   0.209E-01    0.292E+00
DAV:  10    -0.147611609312E+03   -0.10132E-03   -0.84736E-04  1200   0.218E-01    0.226E+00
DAV:  11    -0.147611698849E+03   -0.89537E-04   -0.70280E-04  1200   0.164E-01    0.174E+00
DAV:  12    -0.147611758466E+03   -0.59617E-04   -0.45817E-04  1170   0.164E-01    0.135E+00
DAV:  13    -0.147611800553E+03   -0.42087E-04   -0.33454E-04  1110   0.122E-01    0.105E+00
DAV:  14    -0.147611828243E+03   -0.27690E-04   -0.22981E-04  1110   0.113E-01
   1 F= -.14761183E+03 E0= -.14761183E+03  d E =-.205594E-24
```

```
* Integrated atomic properties
# Integrable properties 1 to 4
# Id   cp   ncp   Name  Z   mult     Volume            Pop             Lap          electrons
  1    1    1      Cl   17  --   1.91021223E+02  1.70308100E+01  1.78885185E+00  7.67173054E+00
  2    2    2      Cl   17  --   1.92344247E+02  1.79558381E+01  5.86874060E-01  7.66321394E+00
  3    3    3      Cl   17  --   2.21906751E+02  1.68349485E+01  1.24103069E+00  7.51844769E+00
  4    4    4      Cl   17  --   2.08593744E+02  1.71351323E+01  7.70237078E-01  7.51945512E+00
  5    5    5      Cl   17  --   2.31480008E+02  1.72988419E+01  5.29559012E-01  7.51379862E+00
  6    6    6      Cl   17  --   2.04388766E+02  1.77837834E+01 -1.28848867E+00  7.53736988E+00
  7    7    7      Cl   17  --   2.06391551E+02  1.75669923E+01  5.55497602E-01  7.53393580E+00
  8    8    8      Cl   17  --   2.22983650E+02  1.82901661E+01 -1.85477769E+00  7.49499244E+00
  9    9    9      Cl   17  --   2.10767571E+02  1.70284713E+01  1.49953605E-01  7.49847750E+00
  10   10   10     Cl   17  --   2.06603583E+02  1.75937889E+01 -1.60515837E+00  7.48713058E+00
  11   11   11     Cl   17  --   2.23260892E+02  1.68268855E+01  1.05745701E-01  7.50613474E+00
  12   12   12     Cl   17  --   1.93755052E+02  1.71673689E+01 -1.80009914E-01  7.67278745E+00
  13   13   13     Cl   17  --   2.09498232E+02  1.71120484E+01  1.64466097E+00  7.51999591E+00
  14   14   14     Cl   17  --   2.06277344E+02  1.67632493E+01 -2.86911606E-01  7.49814308E+00
  15   15   15     Cl   17  --   2.37658920E+02  1.69450922E+01 -1.82490472E+00  7.53464008E+00
  16   16   16     Cl   17  --   2.05745838E+02  1.71541284E+01  1.02516470E+00  7.50142990E+00
  17   17   17     Cl   17  --   2.03397244E+02  1.82302596E+01 -1.34769292E-01  7.53757276E+00
  18   18   18     Cl   17  --   2.05849179E+02  1.80661179E+01 -2.48849592E-01  7.51586362E+00
  19   19   19     Cl   17  --   2.03957757E+02  1.76100225E+01  1.47216305E+00  7.65427137E+00
  20   20   20     Cl   17  --   2.23553574E+02  1.67311095E+01 -1.76233758E-01  7.52231534E+00
  21   21   21     Cl   17  --   1.98953396E+02  1.75874612E+01 -2.38988975E-02  7.68499923E+00
  22   22   22     Cl   17  --   2.10759588E+02  1.69606753E+01 -2.34265163E-01  7.49951430E+00
  23   23   23     Cl   17  --   2.04784307E+02  1.75920638E+01 -9.63992613E-01  7.52826470E+00
  24   24   24     Cl   17  --   2.05483377E+02  1.77476855E+01  9.61642717E-01  7.52779873E+00
  25   25   25     Cl   17  --   2.17140912E+02  1.83325149E+01  1.13139434E+00  7.55273806E+00
  26   26   26     Cl   17  --   2.10488889E+02  1.81420434E+01  1.86817882E+00  7.52846373E+00
  27   27   27     Cl   17  --   2.27773314E+02  1.70745748E+01 -1.24196897E-01  7.51684561E+00
  28   28   28     K    19  --   1.44483137E+02  1.74659689E+01 -1.36185420E+00  8.12917888E+00
  29   29   29     K    19  --   1.45132281E+02  1.79222591E+01 -5.96830733E-01  8.13283451E+00
  30   30   30     K    19  --   1.44003997E+02  1.77030621E+01 -4.47464747E-02  8.12716063E+00
  31   31   31     K    19  --   1.47345819E+02  1.76760746E+01 -3.22741230E-01  8.12224795E+00
  32   32   32     Cs   55  --   2.47929920E+02  5.31530164E+01  6.89732821E-01  8.11598749E+00
  33   33   33     Cs   55  --   2.48246059E+02  5.25783014E+01 -2.09093653E+00  8.11767884E+00
  34   34   34     Cs   55  --   2.38724406E+02  5.44984121E+01  1.55887079E+00  8.12677015E+00
  35   35   35     Au   79  --   1.87784618E+02  7.25149862E+01 -3.81648407E-01  1.87027375E+01
  36   36   36     Au   79  --   1.87934236E+02  7.20508753E+01 -5.11639264E-01  1.87140163E+01
  37   37   37     Hg   80  --   1.59531170E+02  7.19950631E+01 -2.26147550E-01  1.91101108E+01
  38   38   38     Hg   80  --   1.50347628E+02  7.50651693E+01 -1.43863821E+00  1.91219943E+01
  39   39   39     Hg   80  --   1.56053414E+02  7.33247561E+01 -4.86126203E-01  1.91019822E+01
  40   40   40     Hg   80  --   1.51531926E+02  7.26733565E+01 -1.39616885E+00  1.90754385E+01
  41   41   41     Hg   80  --   1.55536778E+02  7.57942806E+01 -7.57033626E-02  1.90989329E+01
  42   42   42     Hg   80  --   1.56578385E+02  7.24012754E+01 -1.56945873E-02  1.90946983E+01
  43   43   43     Hg   80  --   1.49108392E+02  7.46130169E+01 -1.26283074E+00  1.91271654E+01
  44   44   44     Hg   80  --   1.48585436E+02  7.26655603E+01 -5.63355949E-02  1.91105018E+01
  45   45   45     Hg   80  --   1.46951759E+02  8.20054288E+01  3.13494130E+00  1.91302278E+01
------------------------------------------------------------------------------------------------
  Sum                            8.75062827E+03  1.51666294E+03 -4.59765559E-12  4.69999995E+02
```

The error bar is the root of the sum of the squares of the two changes in each element's mean. It covers the settings and the choice between these two functionals, and not the choice of how to divide space.

| Element | First run (e) | Lighter settings (e) | HSE06 (e) | ± |
| --- | --- | --- | --- | --- |
| Cs | +0.875 | +0.877 | +0.880 | 0.003 |
| K | +0.870 | +0.872 | +0.872 | 0.002 |
| Hg | +0.865 | +0.867 | +0.892 | 0.025 |
| Au | +0.284 | +0.285 | +0.292 | 0.007 |
| Cl | -0.535 | -0.537 | -0.546 | 0.009 |

Hirshfeld's rule divides space otherwise. It shares the density at each point among the atoms in proportion to their free, neutral densities, and usually gives smaller charges. Here it was applied to the smooth valence density of the first run.

```
* Integrated atomic properties
# Integrable properties 1 to 4
# Id   cp   ncp   Name  Z   mult     Volume            Pop             Lap          electrons
  1    1    1      Cl   17  --   1.56109346E+02  1.69877856E+01 -7.85339749E-01  7.28284424E+00
  2    2    2      Cl   17  --   1.55527100E+02  1.69710608E+01 -7.87718842E-01  7.26591626E+00
  3    3    3      Cl   17  --   1.78233765E+02  1.69203747E+01 -4.71145878E-01  7.19757724E+00
  4    4    4      Cl   17  --   1.70209077E+02  1.67756948E+01 -6.41345256E-01  7.16812166E+00
  5    5    5      Cl   17  --   1.82325308E+02  1.68965175E+01 -5.90591796E-01  7.17081324E+00
  6    6    6      Cl   17  --   1.67039448E+02  1.68190520E+01 -5.33576682E-01  7.19311157E+00
  7    7    7      Cl   17  --   1.68880733E+02  1.75023306E+01 -6.75792812E-01  7.17352178E+00
  8    8    8      Cl   17  --   1.77826466E+02  1.89104378E+01 -5.87208299E-01  7.15326365E+00
  9    9    9      Cl   17  --   1.72651551E+02  1.71978997E+01 -5.83980197E-01  7.15745043E+00
  10   10   10     Cl   17  --   1.70427041E+02  1.66648103E+01 -5.43102415E-01  7.16050977E+00
  11   11   11     Cl   17  --   1.77939812E+02  1.72752815E+01 -5.62547911E-01  7.16967955E+00
  12   12   12     Cl   17  --   1.58474405E+02  1.68970289E+01 -7.85746913E-01  7.28717594E+00
  13   13   13     Cl   17  --   1.71069832E+02  1.74019349E+01 -6.39368343E-01  7.17131013E+00
  14   14   14     Cl   17  --   1.70064028E+02  1.67366799E+01 -5.63677615E-01  7.16518600E+00
  15   15   15     Cl   17  --   1.84133089E+02  1.67412306E+01 -6.61876996E-01  7.16491363E+00
  16   16   16     Cl   17  --   1.69949053E+02  1.67804152E+01 -5.84403006E-01  7.15726183E+00
  17   17   17     Cl   17  --   1.66135577E+02  1.71096604E+01 -6.70883274E-01  7.17110078E+00
  18   18   18     Cl   17  --   1.69128800E+02  1.68746378E+01 -6.22276066E-01  7.16663407E+00
  19   19   19     Cl   17  --   1.65826275E+02  1.69450532E+01 -7.18429346E-01  7.28967973E+00
  20   20   20     Cl   17  --   1.80047993E+02  1.70885628E+01 -4.74755361E-01  7.19981664E+00
  21   21   21     Cl   17  --   1.60575282E+02  1.70328608E+01 -8.11025981E-01  7.28919774E+00
  22   22   22     Cl   17  --   1.74448376E+02  1.72717977E+01 -5.45218170E-01  7.17387360E+00
  23   23   23     Cl   17  --   1.68225800E+02  1.67115083E+01 -6.49461020E-01  7.16999003E+00
  24   24   24     Cl   17  --   1.67598207E+02  1.75220311E+01 -5.27352988E-01  7.18571916E+00
  25   25   25     Cl   17  --   1.70837902E+02  1.69745599E+01 -7.06438423E-01  7.17225953E+00
  26   26   26     Cl   17  --   1.71175783E+02  1.79418022E+01 -6.61470166E-01  7.17275971E+00
  27   27   27     Cl   17  --   1.80404385E+02  1.71744654E+01 -6.33430184E-01  7.15280931E+00
  28   28   28     K    19  --   2.54497290E+02  1.81687979E+01  1.90464315E+00  8.84150734E+00
  29   29   29     K    19  --   2.70860535E+02  1.87524928E+01  1.88768586E+00  8.84072611E+00
  30   30   30     K    19  --   2.57399620E+02  1.85900337E+01  1.95100173E+00  8.85207848E+00
  31   31   31     K    19  --   2.55097164E+02  1.83698917E+01  1.94778249E+00  8.84354912E+00
  32   32   32     Cs   55  --   3.50120663E+02  5.29593859E+01  2.20796368E+00  8.86295120E+00
  33   33   33     Cs   55  --   3.49429096E+02  5.28118571E+01  2.18935490E+00  8.86113181E+00
  34   34   34     Cs   55  --   3.46680856E+02  5.28766334E+01  2.20631595E+00  8.87636349E+00
  35   35   35     Au   79  --   1.90903530E+02  7.53358621E+01 -2.52722005E-01  1.88615829E+01
  36   36   36     Au   79  --   1.90799075E+02  7.21361498E+01 -2.92417477E-01  1.88654327E+01
  37   37   37     Hg   80  --   1.93960614E+02  7.99111919E+01  3.03157424E-01  1.95546006E+01
  38   38   38     Hg   80  --   1.82570972E+02  7.94203966E+01  3.71441243E-01  1.95802188E+01
  39   39   39     Hg   80  --   1.92381311E+02  8.07891606E+01  3.59476403E-01  1.95646566E+01
  40   40   40     Hg   80  --   1.90000615E+02  8.20797308E+01  4.26370364E-01  1.95566296E+01
  41   41   41     Hg   80  --   1.89797492E+02  8.09947477E+01  3.31305356E-01  1.95562283E+01
  42   42   42     Hg   80  --   1.93796837E+02  7.45675819E+01  3.71651377E-01  1.95566392E+01
  43   43   43     Hg   80  --   1.79648650E+02  7.46005102E+01  3.53143628E-01  1.95833019E+01
  44   44   44     Hg   80  --   1.80533583E+02  8.08134766E+01  3.80106696E-01  1.95732156E+01
  45   45   45     Hg   80  --   1.76885938E+02  7.47083128E+01  3.71902922E-01  1.95866903E+01
------------------------------------------------------------------------------------------------
  Sum                            8.75062827E+03  1.55001169E+03  7.39542094E-10  4.70000001E+02
```

critic2 took 27.6 s, reading the grids included, with 16 threads (Intel(R) Xeon(R) Processor).

| Element | Valence | Mean N | Hirshfeld charge (e) | Bader charge (e) |
| --- | --- | --- | --- | --- |
| Cs | 9 | 8.867 | +0.133 | +0.875 |
| K | 9 | 8.844 | +0.156 | +0.870 |
| Hg | 20 | 19.568 | +0.432 | +0.865 |
| Au | 19 | 18.864 | +0.136 | +0.284 |
| Cl | 7 | 7.192 | -0.192 | -0.535 |

The nominal charges are oxidation states that were assumed with the composition, and not calculated, so they need not be this structure's. Against them the mean Bader charges are Cs +0.88 for +1 (88%), K +0.87 for +1 (87%), Hg +0.86 for +2 (43%), Au +0.28 for +1 (28%) and Cl -0.54 for -1 (54%).

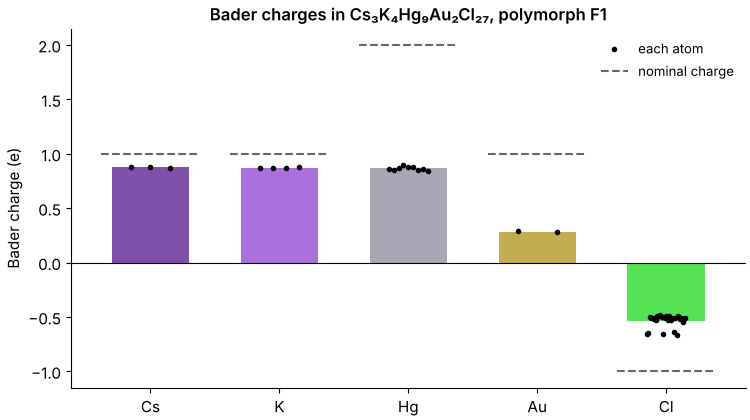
Ordering F1-1 (P1). The Bader charge of each atom (dots) and each element's mean (bars), with the assumed nominal charges (dashed).

Neighbours are pairs with no third atom in the sphere that they span, and within 1.2 times either atom's nearest distance, with each distance scaled by the two covalent radii. A contact with under a fifth of the density of the densest one between the same elements is left out, as is one whose line dips twice. Along each pair's straight line the density of all electrons was interpolated, and its least value found. That lies close to the bond critical point of an unbent bond. It is low where closed shells touch, and higher where electrons are shared. Its place divides the distance into two radii.

| Pair | Distance (Å) | In the cell | Least density (e/Å³) | First radius (Å) | Second radius (Å) |
| --- | --- | --- | --- | --- | --- |
| Au2–Cl3 | 2.286 | 1 | 0.722 | 1.14 | 1.14 |
| Au1–Cl20 | 2.291 | 1 | 0.714 | 1.15 | 1.15 |
| Au2–Cl24 | 2.296 | 1 | 0.703 | 1.15 | 1.15 |
| Au1–Cl6 | 2.301 | 1 | 0.695 | 1.15 | 1.15 |
| Hg1–Cl10 | 2.303 | 1 | 0.710 | 1.15 | 1.15 |
| Hg6–Cl11 | 2.313 | 1 | 0.692 | 1.16 | 1.16 |
| Hg5–Cl14 | 2.314 | 1 | 0.693 | 1.16 | 1.16 |
| Hg1–Cl8 | 2.315 | 1 | 0.693 | 1.16 | 1.16 |
| Hg5–Cl16 | 2.316 | 1 | 0.689 | 1.16 | 1.16 |
| Hg6–Cl9 | 2.316 | 1 | 0.691 | 1.16 | 1.16 |
| Hg3–Cl22 | 2.321 | 1 | 0.684 | 1.16 | 1.16 |
| Hg3–Cl27 | 2.332 | 1 | 0.667 | 1.17 | 1.17 |
| Hg4–Cl15 | 2.351 | 1 | 0.640 | 1.18 | 1.18 |
| Hg2–Cl5 | 2.354 | 1 | 0.638 | 1.18 | 1.18 |
| Hg9–Cl13 | 2.354 | 1 | 0.638 | 1.18 | 1.18 |
| Hg9–Cl18 | 2.357 | 1 | 0.634 | 1.18 | 1.18 |
| Hg7–Cl4 | 2.359 | 1 | 0.631 | 1.18 | 1.18 |
| Hg4–Cl17 | 2.360 | 1 | 0.628 | 1.18 | 1.18 |
| Hg7–Cl26 | 2.360 | 1 | 0.629 | 1.18 | 1.18 |
| Hg2–Cl7 | 2.363 | 1 | 0.624 | 1.18 | 1.18 |
| Hg8–Cl23 | 2.368 | 1 | 0.619 | 1.18 | 1.18 |
| Hg8–Cl25 | 2.393 | 1 | 0.586 | 1.20 | 1.20 |
| Hg8–Cl21 | 2.823 | 1 | 0.240 | 1.41 | 1.41 |
| Hg8–Cl2 | 2.825 | 1 | 0.234 | 1.41 | 1.41 |
| Hg7–Cl1 | 2.838 | 1 | 0.232 | 1.42 | 1.42 |
| Hg2–Cl19 | 2.842 | 1 | 0.229 | 1.42 | 1.42 |
| Hg2–Cl2 | 2.850 | 1 | 0.222 | 1.43 | 1.43 |
| Hg7–Cl12 | 2.861 | 1 | 0.221 | 1.43 | 1.43 |
| Hg9–Cl1 | 2.886 | 1 | 0.211 | 1.44 | 1.44 |
| Hg4–Cl19 | 2.908 | 1 | 0.200 | 1.45 | 1.45 |
| Hg3–Cl2 | 2.991 | 1 | 0.171 | 1.50 | 1.50 |
| Hg4–Cl2 | 3.012 | 1 | 0.163 | 1.51 | 1.51 |
| Hg8–Au1 | 3.033 | 1 | 0.197 | 1.49 | 1.55 |
| Hg9–Au1 | 3.051 | 1 | 0.190 | 1.49 | 1.56 |
| Hg2–Au2 | 3.075 | 1 | 0.182 | 1.51 | 1.57 |
| Hg7–Au2 | 3.091 | 1 | 0.176 | 1.51 | 1.58 |
| K2–Cl11 | 3.033 | 1 | 0.093 | 1.43 | 1.61 |
| K2–Cl8 | 3.053 | 1 | 0.096 | 1.43 | 1.62 |
| K1–Cl7 | 3.059 | 1 | 0.093 | 1.44 | 1.62 |
| K2–Cl27 | 3.101 | 1 | 0.085 | 1.46 | 1.64 |
| K3–Cl23 | 3.110 | 1 | 0.084 | 1.46 | 1.65 |
| K3–Cl22 | 3.121 | 1 | 0.081 | 1.47 | 1.65 |
| K4–Cl26 | 3.150 | 1 | 0.076 | 1.48 | 1.67 |
| K1–Cl25 | 3.151 | 1 | 0.077 | 1.48 | 1.67 |
| K3–Cl5 | 3.154 | 1 | 0.077 | 1.48 | 1.67 |
| K1–Cl17 | 3.160 | 1 | 0.075 | 1.49 | 1.67 |
| K1–Cl27 | 3.164 | 1 | 0.074 | 1.49 | 1.68 |
| K2–Cl15 | 3.164 | 1 | 0.072 | 1.49 | 1.68 |
| K2–Cl25 | 3.173 | 1 | 0.074 | 1.49 | 1.68 |
| K2–Cl21 | 3.182 | 1 | 0.075 | 1.50 | 1.69 |
| K4–Cl18 | 3.185 | 1 | 0.071 | 1.50 | 1.69 |
| K4–Cl16 | 3.198 | 1 | 0.070 | 1.50 | 1.69 |
| K4–Cl9 | 3.201 | 1 | 0.068 | 1.50 | 1.70 |
| K1–Cl5 | 3.205 | 1 | 0.067 | 1.51 | 1.70 |
| K3–Cl15 | 3.215 | 1 | 0.067 | 1.51 | 1.70 |
| K4–Cl23 | 3.231 | 1 | 0.064 | 1.52 | 1.71 |
| K3–Cl25 | 3.254 | 1 | 0.060 | 1.53 | 1.72 |
| K1–Cl4 | 3.256 | 1 | 0.060 | 1.53 | 1.73 |
| K4–Cl13 | 3.256 | 1 | 0.060 | 1.53 | 1.73 |
| K2–Cl17 | 3.266 | 1 | 0.061 | 1.54 | 1.73 |
| K3–Cl18 | 3.297 | 1 | 0.055 | 1.55 | 1.75 |
| K3–Cl6 | 3.323 | 1 | 0.055 | 1.56 | 1.76 |
| K4–Cl20 | 3.346 | 1 | 0.052 | 1.54 | 1.81 |
| K1–Cl24 | 3.349 | 1 | 0.052 | 1.54 | 1.81 |
| K3–Cl2 | 3.470 | 1 | 0.040 | 1.60 | 1.87 |
| K4–Cl1 | 3.597 | 1 | 0.031 | 1.65 | 1.94 |
| K1–Cl2 | 3.611 | 1 | 0.030 | 1.66 | 1.95 |
| Cs3–Cl7 | 3.365 | 1 | 0.091 | 1.72 | 1.65 |
| Cs3–Cl14 | 3.365 | 1 | 0.091 | 1.72 | 1.65 |
| Cs3–Cl26 | 3.374 | 1 | 0.090 | 1.72 | 1.65 |
| Cs1–Cl22 | 3.379 | 1 | 0.088 | 1.72 | 1.66 |
| Cs3–Cl10 | 3.379 | 1 | 0.089 | 1.72 | 1.66 |
| Cs2–Cl17 | 3.425 | 1 | 0.081 | 1.75 | 1.68 |
| Cs3–Cl13 | 3.429 | 1 | 0.080 | 1.75 | 1.68 |
| Cs2–Cl11 | 3.462 | 1 | 0.076 | 1.77 | 1.70 |
| Cs2–Cl9 | 3.464 | 1 | 0.076 | 1.77 | 1.70 |
| Cs3–Cl4 | 3.466 | 1 | 0.075 | 1.77 | 1.70 |
| Cs1–Cl10 | 3.483 | 1 | 0.072 | 1.78 | 1.71 |
| Cs1–Cl16 | 3.501 | 1 | 0.071 | 1.79 | 1.72 |
| Cs2–Cl14 | 3.508 | 1 | 0.070 | 1.79 | 1.72 |
| Cs1–Cl8 | 3.518 | 1 | 0.068 | 1.79 | 1.72 |
| Cs2–Cl7 | 3.552 | 1 | 0.063 | 1.81 | 1.74 |
| Cs2–Cl1 | 3.558 | 1 | 0.065 | 1.81 | 1.74 |
| Cs1–Cl23 | 3.567 | 1 | 0.062 | 1.82 | 1.75 |
| Cs3–Cl3 | 3.567 | 1 | 0.064 | 1.82 | 1.75 |
| Cs1–Cl12 | 3.579 | 1 | 0.062 | 1.83 | 1.75 |
| Cs2–Cl19 | 3.626 | 1 | 0.057 | 1.85 | 1.78 |
| Cs1–Cl21 | 3.681 | 1 | 0.050 | 1.88 | 1.80 |
| Cs1–Cl26 | 3.689 | 1 | 0.048 | 1.88 | 1.81 |
| Cs2–Cl4 | 3.699 | 1 | 0.048 | 1.89 | 1.81 |
| Cs2–Cl13 | 3.703 | 1 | 0.047 | 1.89 | 1.81 |
| Cs3–Cl12 | 3.762 | 1 | 0.043 | 1.92 | 1.84 |
| Cs1–Cl18 | 3.816 | 1 | 0.038 | 1.95 | 1.87 |
| Cs1–Cl6 | 3.829 | 1 | 0.032 | 1.99 | 1.84 |
| Cs1–Cl15 | 3.878 | 1 | 0.033 | 1.98 | 1.90 |
| Cs3–Cl16 | 3.943 | 1 | 0.028 | 2.01 | 1.93 |
| Cs2–Cl27 | 3.986 | 1 | 0.027 | 2.03 | 1.95 |
| Cs2–Cl24 | 3.989 | 1 | 0.024 | 2.07 | 1.91 |
| Cs3–Au2 | 3.832 | 1 | 0.048 | 1.92 | 1.92 |
| K1–Au2 | 3.721 | 1 | 0.032 | 1.67 | 2.05 |
| K3–Au1 | 3.774 | 1 | 0.030 | 1.70 | 2.08 |
| K4–Au1 | 3.938 | 1 | 0.024 | 1.73 | 2.21 |

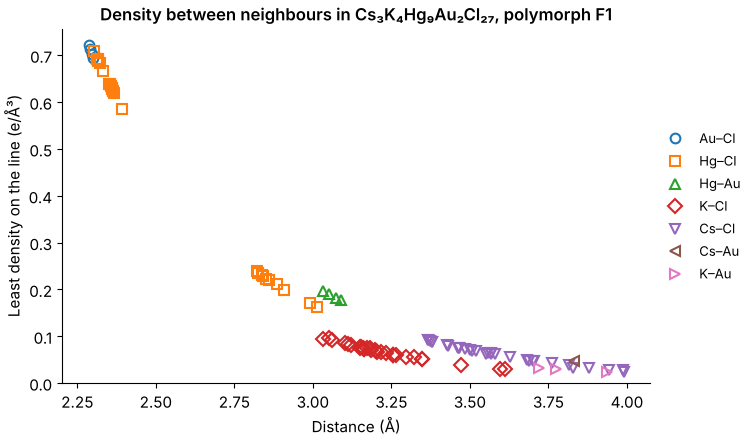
Ordering F1-1 (P1). The least electron density on the straight line between each pair of neighbours, against their distance.

This is the density in e/Å³ along the densest contact of each pair of elements, against the share of the way from the first atom to the second.

| Share | Au–Cl, 2.29 Å | Hg–Cl, 2.30 Å | Hg–Au, 3.03 Å | K–Cl, 3.05 Å | Cs–Cl, 3.36 Å | Cs–Au, 3.83 Å | K–Au, 3.72 Å |
| --- | --- | --- | --- | --- | --- | --- | --- |
| 0.15 | 45 | 42.8 | 17 | 4.21 | 10.5 | 5.62 | 3.25 |
| 0.20 | 16.2 | 16.7 | 7.04 | 2.72 | 2.81 | 1.81 | 1.55 |
| 0.25 | 7.99 | 8.33 | 2.85 | 1.41 | 1.38 | 0.938 | 0.613 |
| 0.30 | 3.91 | 4.01 | 1.23 | 0.661 | 0.785 | 0.477 | 0.229 |
| 0.35 | 1.98 | 2 | 0.589 | 0.302 | 0.426 | 0.229 | 0.0891 |
| 0.40 | 1.13 | 1.14 | 0.324 | 0.15 | 0.226 | 0.11 | 0.0424 |
| 0.45 | 0.803 | 0.803 | 0.22 | 0.0998 | 0.128 | 0.0606 | 0.0323 |
| 0.50 | 0.722 | 0.71 | 0.197 | 0.105 | 0.0927 | 0.048 | 0.0396 |
| 0.55 | 0.786 | 0.764 | 0.237 | 0.154 | 0.104 | 0.0596 | 0.0631 |
| 0.60 | 0.956 | 0.925 | 0.356 | 0.258 | 0.162 | 0.1 | 0.114 |
| 0.65 | 1.22 | 1.18 | 0.632 | 0.449 | 0.291 | 0.193 | 0.222 |
| 0.70 | 1.56 | 1.51 | 1.27 | 0.777 | 0.544 | 0.413 | 0.475 |
| 0.75 | 1.9 | 1.85 | 2.82 | 1.28 | 0.985 | 1 | 1.15 |
| 0.80 | 2.61 | 2.54 | 6.71 | 1.87 | 1.62 | 2.76 | 3.13 |
| 0.85 | 8.06 | 7.77 | 16.3 | 2.71 | 2.29 | 8.26 | 9.09 |

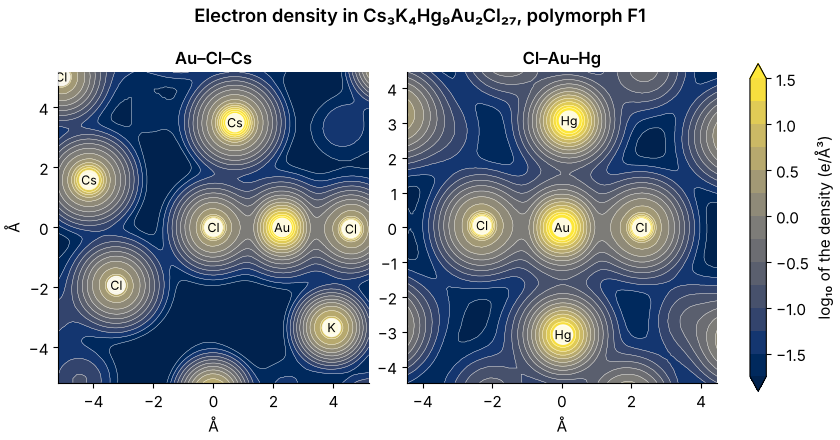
Ordering F1-1 (P1). The density of all electrons in planes through Au–Cl–Cs and Cl–Au–Hg, with contours a quarter of a decade apart. Atoms within 0.35 Å of a plane are labelled.

The electron localisation function, ELF, is near 1 where electrons pair, 0.5 in a uniform gas, and near 0 between closed shells. It was found from the smooth valence orbitals on a grid of 56×56×96 points, so it is only qualitative near a nucleus, and means nothing inside the cores. These are its values along the same lines.

| Share | Au–Cl | Hg–Cl | Hg–Au | K–Cl | Cs–Cl | Cs–Au | K–Au |
| --- | --- | --- | --- | --- | --- | --- | --- |
| 0.25 | 0.57 | 0.55 | 0.51 | 0.86 | 0.90 | 0.90 | 0.80 |
| 0.30 | 0.46 | 0.46 | 0.42 | 0.78 | 0.89 | 0.85 | 0.58 |
| 0.35 | 0.33 | 0.35 | 0.33 | 0.50 | 0.82 | 0.72 | 0.16 |
| 0.40 | 0.23 | 0.26 | 0.23 | 0.12 | 0.56 | 0.34 | 0.02 |
| 0.45 | 0.22 | 0.24 | 0.15 | 0.03 | 0.17 | 0.06 | 0.01 |
| 0.50 | 0.34 | 0.34 | 0.14 | 0.07 | 0.05 | 0.03 | 0.04 |
| 0.55 | 0.58 | 0.56 | 0.21 | 0.37 | 0.10 | 0.07 | 0.13 |
| 0.60 | 0.75 | 0.73 | 0.30 | 0.74 | 0.43 | 0.19 | 0.23 |
| 0.65 | 0.82 | 0.80 | 0.37 | 0.85 | 0.76 | 0.29 | 0.30 |
| 0.70 | 0.82 | 0.80 | 0.43 | 0.90 | 0.87 | 0.36 | 0.36 |
| 0.75 | 0.76 | 0.74 | 0.52 | 0.91 | 0.90 | 0.44 | 0.45 |

| Pair | Mean ELF where the density is least |
| --- | --- |
| Au–Cl | 0.34 |
| Hg–Cl | 0.26 |
| Hg–Au | 0.13 |
| K–Cl | 0.02 |
| Cs–Cl | 0.03 |
| Cs–Au | 0.03 |
| K–Au | 0.01 |

Its maxima above 0.6 that lie over 0.45 Å from every nucleus mark bonding pairs, lone pairs, or the closed outer shell of an anion or a cation. One this close to a heavy atom can lie inside its core. In a void with almost no density the function is unreliable. Those over 0.5 Å beyond the nearest atom's covalent radius aren't listed. This is the highest beside each site.

| Nearest site | ELF | Fractional position | Distance (Å) | Next nearest | Its distance (Å) |
| --- | --- | --- | --- | --- | --- |
| Cs3 | 0.91 | 0.429 0.357 0.458 | 0.89 | Cl3 | 2.92 |
| Cs1 | 0.91 | 0.089 0.482 0.771 | 0.89 | Cl18 | 2.94 |
| Cs2 | 0.91 | 0.661 0.661 0.365 | 0.89 | Cl4 | 2.91 |
| Cl10 | 0.91 | 0.375 0.304 0.719 | 0.80 | Hg1 | 2.67 |
| Cl9 | 0.91 | 0.357 0.821 0.417 | 0.74 | Hg6 | 2.63 |
| Cl8 | 0.91 | 0.911 0.536 0.865 | 0.81 | Hg1 | 2.69 |
| Cl18 | 0.91 | 0.982 0.804 0.781 | 0.76 | K3 | 2.59 |
| Cl16 | 0.91 | 0.143 0.179 0.635 | 0.74 | Hg5 | 2.66 |
| Cl3 | 0.91 | 0.304 0.375 0.323 | 0.80 | Au2 | 2.65 |
| Cl14 | 0.91 | 0.625 0.929 0.500 | 0.75 | Hg5 | 2.57 |
| Cl20 | 0.91 | 0.429 0.732 0.760 | 0.81 | K4 | 2.62 |
| Cl26 | 0.91 | 0.232 0.429 0.552 | 0.78 | Cs3 | 2.62 |
| Cl13 | 0.91 | 0.482 0.696 0.583 | 0.77 | K4 | 2.49 |
| Cl22 | 0.91 | 0.161 0.625 0.927 | 0.78 | Hg3 | 2.65 |
| Cl17 | 0.91 | 0.554 0.482 0.219 | 0.82 | Cs2 | 2.61 |
| Cl11 | 0.91 | 0.821 0.625 0.260 | 0.82 | Cs2 | 2.66 |
| Cl24 | 0.91 | 0.857 0.018 0.323 | 0.77 | Au2 | 2.56 |
| Cl5 | 0.91 | 0.946 0.911 0.146 | 0.77 | Hg2 | 2.67 |
| Cl27 | 0.91 | 0.696 0.732 0.083 | 0.76 | K2 | 2.41 |
| Cl4 | 0.91 | 0.750 0.321 0.333 | 0.76 | K1 | 2.54 |
| Cl15 | 0.91 | 0.071 0.250 0.000 | 0.81 | K3 | 2.42 |
| Cl6 | 0.91 | 0.875 0.125 0.812 | 0.81 | K3 | 2.62 |
| Cl23 | 0.91 | 0.214 0.018 0.844 | 0.77 | K3 | 2.41 |
| Cl25 | 0.91 | 0.786 0.107 0.969 | 0.78 | K3 | 2.50 |
| Cl7 | 0.91 | 0.446 0.107 0.333 | 0.80 | Cs3 | 2.58 |
| Cl19 | 0.90 | 0.339 0.696 0.219 | 0.79 | Cs2 | 2.84 |
| Cl21 | 0.90 | 0.393 0.429 0.906 | 0.81 | Cs1 | 2.88 |
| Cl12 | 0.90 | 0.732 0.357 0.594 | 0.80 | Cs3 | 2.96 |
| Cl1 | 0.90 | 0.000 0.768 0.521 | 0.79 | K4 | 2.83 |
| Cl2 | 0.90 | 0.429 0.089 0.094 | 0.80 | K1 | 2.83 |
| K2 | 0.88 | 0.821 0.554 0.052 | 0.67 | Cl8 | 2.81 |
| K1 | 0.88 | 0.643 0.107 0.167 | 0.70 | Cl7 | 2.86 |
| K4 | 0.88 | 0.268 0.786 0.667 | 0.70 | Cl18 | 2.82 |
| K3 | 0.88 | 0.089 0.000 0.948 | 0.69 | Cl2 | 2.80 |
| Au1 | 0.64 | 0.661 0.875 0.781 | 0.51 | Cl20 | 2.00 |
| Au2 | 0.64 | 0.054 0.161 0.312 | 0.50 | Cl24 | 2.05 |
| Hg2 | 0.60 | 0.250 0.946 0.208 | 0.52 | Cl7 | 2.24 |
| Hg8 | 0.60 | 0.536 0.107 0.917 | 0.47 | Cl25 | 1.99 |
| Hg7 | 0.60 | 0.000 0.411 0.479 | 0.50 | Cl26 | 2.03 |
| Hg9 | 0.60 | 0.804 0.661 0.656 | 0.51 | Cl18 | 2.15 |

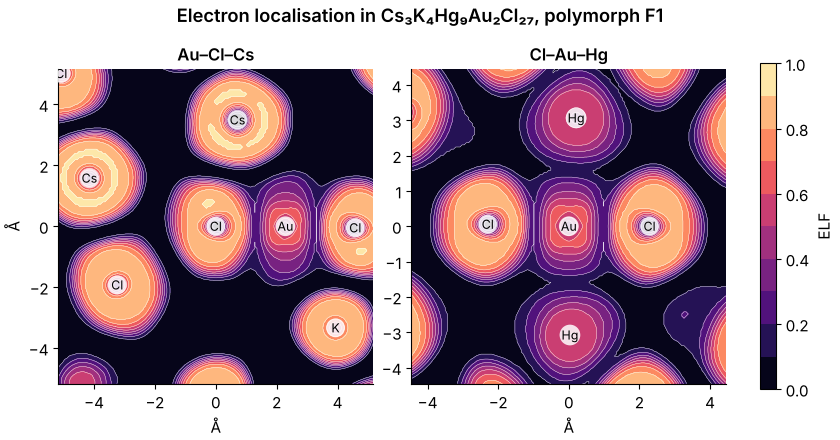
Ordering F1-1 (P1). The electron localisation function of the valence electrons in planes through Au–Cl–Cs and Cl–Au–Hg. Atoms within 0.35 Å of a plane are labelled, and values inside their cores mean nothing. Any specks or ragged edges where the density is low are numerical noise.

VASP averages an electron's electrostatic energy in the smooth density over a small sphere round each nucleus. Between atoms of one element, a lower energy tends to bind the core electrons more tightly. It isn't a core level, which also feels exchange and correlation, and the true shape of the atom's own shells inside its sphere. So calculated core levels can split by more or less. These are VASP's values in eV, with the atoms in order of atomic number.

```
 average (electrostatic) potential at core
       1-150.8117       2-150.9513       3-151.4713       4-151.4663       5-151.4923
       6-151.4793       7-151.4914       8-151.6469       9-151.5664      10-151.5442
      11-151.5127      12-150.8152      13-151.4267      14-151.5031      15-151.5041
      16-151.5805      17-151.4534      18-151.4440      19-150.7541      20-151.4013
      21-150.8403      22-151.3631      23-151.4356      24-151.5634      25-151.6030
      26-151.4480      27-151.6056      28 -83.5562      29 -83.4504      30 -83.4521
      31 -83.5168      32 -75.1457      33 -75.1159      34 -75.0436      35 -97.0098
      36 -97.0801      37 -98.8512      38 -98.8084      39 -98.6969      40 -98.6184
      41 -98.7883      42 -98.7991      43 -98.7770      44 -98.7610      45 -98.7800
```

| Site | Energy at the core (eV) | Below the element's mean (eV) | Madelung potential of the Bader charges (V) | Of the nominal charges (V) |
| --- | --- | --- | --- | --- |
| Cs1 | -75.146 | +0.04 | -6.23 | -8.90 |
| Cs2 | -75.116 | +0.01 | -6.20 | -8.83 |
| Cs3 | -75.044 | -0.06 | -6.10 | -8.71 |
| K1 | -83.556 | +0.06 | -6.45 | -9.23 |
| K2 | -83.450 | -0.04 | -6.53 | -9.54 |
| K3 | -83.452 | -0.04 | -6.62 | -9.49 |
| K4 | -83.517 | +0.02 | -6.69 | -9.78 |
| Hg1 | -98.851 | +0.09 | -7.07 | -14.88 |
| Hg2 | -98.808 | +0.04 | -6.80 | -13.46 |
| Hg3 | -98.697 | -0.07 | -7.32 | -14.73 |
| Hg4 | -98.618 | -0.15 | -7.65 | -14.88 |
| Hg5 | -98.788 | +0.02 | -7.29 | -14.98 |
| Hg6 | -98.799 | +0.03 | -7.37 | -15.02 |
| Hg7 | -98.777 | +0.01 | -6.73 | -13.29 |
| Hg8 | -98.761 | 0.00 | -6.87 | -13.61 |
| Hg9 | -98.780 | +0.02 | -6.75 | -13.43 |
| Au1 | -97.010 | -0.04 | -2.36 | -5.97 |
| Au2 | -97.080 | +0.04 | -2.04 | -5.52 |
| Cl1 | -150.812 | -0.57 | +5.56 | +10.61 |
| Cl2 | -150.951 | -0.43 | +5.75 | +11.18 |
| Cl3 | -151.471 | +0.09 | +3.99 | +9.42 |
| Cl4 | -151.466 | +0.09 | +4.32 | +8.42 |
| Cl5 | -151.492 | +0.12 | +4.24 | +8.32 |
| Cl6 | -151.479 | +0.10 | +4.18 | +9.07 |
| Cl7 | -151.491 | +0.11 | +4.68 | +8.53 |
| Cl8 | -151.647 | +0.27 | +4.13 | +8.02 |
| Cl9 | -151.566 | +0.19 | +4.03 | +7.74 |
| Cl10 | -151.544 | +0.17 | +3.83 | +7.76 |
| Cl11 | -151.513 | +0.14 | +4.14 | +7.95 |
| Cl12 | -150.815 | -0.56 | +5.54 | +10.62 |
| Cl13 | -151.427 | +0.05 | +4.27 | +8.14 |
| Cl14 | -151.503 | +0.13 | +3.94 | +7.94 |
| Cl15 | -151.504 | +0.13 | +4.51 | +8.03 |
| Cl16 | -151.581 | +0.20 | +4.05 | +7.72 |
| Cl17 | -151.453 | +0.08 | +4.46 | +7.86 |
| Cl18 | -151.444 | +0.07 | +4.19 | +8.05 |
| Cl19 | -150.754 | -0.62 | +5.15 | +10.21 |
| Cl20 | -151.401 | +0.02 | +3.93 | +8.95 |
| Cl21 | -150.840 | -0.54 | +5.81 | +10.51 |
| Cl22 | -151.363 | -0.01 | +3.73 | +7.33 |
| Cl23 | -151.436 | +0.06 | +4.43 | +7.87 |
| Cl24 | -151.563 | +0.19 | +4.19 | +9.43 |
| Cl25 | -151.603 | +0.23 | +5.05 | +8.97 |
| Cl26 | -151.448 | +0.07 | +4.47 | +8.34 |
| Cl27 | -151.606 | +0.23 | +4.38 | +8.00 |

The Madelung potentials are Ewald sums over point charges at the other nuclei. A higher one binds electrons more tightly, but it leaves out the atom's own charge and the shapes of its neighbours, so it need not follow small shifts. Their energy, E = ½ Σ qV, is -1.79 eV per atom with the Bader charges and -6.31 with the nominal ones.

### Ordering F1-2 (P1)

The cell has 45 atoms, and these vectors in Å, which fix the axes x, y and z and all fractional coordinates: a₁ = (9.2127, -0.0263, 0.0526); a₂ = (-0.3444, 9.3067, -0.0083); a₃ = (-2.0838, -3.1568, 15.1302). The density is that of r²SCAN+rVV10 in VASP at 600 eV, on a 3×3×2 mesh of k-points, and is tabulated on a grid of 144×144×240 points.

```
       N       E                     dE             d eps       ncg     rms          rms(c)
DAV:   1    -0.860164740071E+03   -0.86016E+03   -0.98554E+00  7950   0.145E+01    0.804E+00
DAV:   2    -0.860147976855E+03    0.16763E-01   -0.52936E-01 10275   0.400E+00    0.505E+00
DAV:   3    -0.860155260336E+03   -0.72835E-02   -0.15061E-01 10170   0.205E+00    0.109E+00
DAV:   4    -0.860153055865E+03    0.22045E-02   -0.24651E-02 10065   0.108E+00    0.839E-01
DAV:   5    -0.860153400376E+03   -0.34451E-03   -0.66418E-03 10920   0.312E-01    0.241E-01
DAV:   6    -0.860153337294E+03    0.63082E-04   -0.79467E-04 10080   0.243E-01    0.127E-01
DAV:   7    -0.860153378068E+03   -0.40775E-04   -0.27416E-04  7920   0.696E-02    0.617E-02
DAV:   8    -0.860153365953E+03    0.12115E-04   -0.26670E-05  5115   0.424E-02
   1 F= -.86015337E+03 E0= -.86015337E+03  d E =-.434407E-65
```

This is critic2's table, with the atoms in order of atomic number. Volumes are in bohr³, each of 0.14818 Å³. The last column has the valence electrons in each basin, and the columns cp, ncp and mult, which label the sites, aren't used. Nor are Pop and Lap, the sums of the whole density and its Laplacian, which the cusps spoil.

```
* Integrated atomic properties
# Integrable properties 1 to 4
# Id   cp   ncp   Name  Z   mult     Volume            Pop             Lap          electrons
  1    1    1      Cl   17  --   1.94109800E+02  1.74002954E+01  2.75989995E+00  7.65700790E+00
  2    2    2      Cl   17  --   1.92088248E+02  1.75928781E+01 -3.58511191E+00  7.64856046E+00
  3    3    3      Cl   17  --   2.19612993E+02  1.72030312E+01 -2.46229738E+00  7.50759545E+00
  4    4    4      Cl   17  --   2.04655467E+02  1.75787366E+01 -2.15223984E-01  7.51448677E+00
  5    5    5      Cl   17  --   2.35598534E+02  1.73956107E+01 -6.78268782E-01  7.51020211E+00
  6    6    6      Cl   17  --   2.07371390E+02  1.78768931E+01 -8.16847119E-01  7.51471480E+00
  7    7    7      Cl   17  --   2.04536154E+02  1.74196350E+01 -1.21756189E-01  7.52108129E+00
  8    8    8      Cl   17  --   2.20875247E+02  1.74683000E+01  6.83236757E-01  7.49043532E+00
  9    9    9      Cl   17  --   2.06267538E+02  1.71819742E+01 -8.83577433E-01  7.47820306E+00
  10   10   10     Cl   17  --   2.10972726E+02  1.73217688E+01 -7.08679926E-01  7.49169579E+00
  11   11   11     Cl   17  --   2.23075686E+02  1.71004116E+01 -4.21917934E-01  7.49856572E+00
  12   12   12     Cl   17  --   1.89638851E+02  1.72161875E+01  6.30635058E-01  7.65411945E+00
  13   13   13     Cl   17  --   2.09605985E+02  1.75631236E+01  1.58636287E+00  7.51981539E+00
  14   14   14     Cl   17  --   2.06587171E+02  1.75322232E+01 -1.44704424E+00  7.49540827E+00
  15   15   15     Cl   17  --   2.35156929E+02  1.71576283E+01 -5.02115375E-01  7.51720210E+00
  16   16   16     Cl   17  --   2.04990228E+02  1.71550582E+01  1.38345818E+00  7.48831123E+00
  17   17   17     Cl   17  --   2.00125392E+02  1.71281696E+01  1.91518827E-01  7.52466330E+00
  18   18   18     Cl   17  --   2.07597869E+02  1.75929535E+01  3.23125275E-01  7.50513934E+00
  19   19   19     Cl   17  --   2.04452319E+02  1.73615330E+01  3.19242945E+00  7.63995849E+00
  20   20   20     Cl   17  --   2.21681766E+02  1.72200033E+01  1.30299109E+01  7.50434957E+00
  21   21   21     Cl   17  --   1.98057587E+02  1.81684990E+01  1.35903247E+00  7.66804601E+00
  22   22   22     Cl   17  --   2.12749303E+02  1.73498839E+01 -2.80610230E-01  7.49427625E+00
  23   23   23     Cl   17  --   2.06370543E+02  1.74869928E+01  2.99986141E-01  7.52201841E+00
  24   24   24     Cl   17  --   2.03819757E+02  1.70643641E+01 -1.45839426E+00  7.51953912E+00
  25   25   25     Cl   17  --   2.16661122E+02  1.73143617E+01 -6.92929140E-01  7.54035365E+00
  26   26   26     Cl   17  --   2.09623739E+02  1.81024516E+01  6.68484394E-01  7.51347561E+00
  27   27   27     Cl   17  --   2.31147796E+02  1.73514488E+01 -4.95442656E-01  7.51772457E+00
  28   28   28     K    19  --   1.43049531E+02  1.75415182E+01  2.50863408E-01  8.13106490E+00
  29   29   29     K    19  --   1.45068388E+02  1.84349281E+01 -1.17141059E+00  8.13480997E+00
  30   30   30     K    19  --   1.44996200E+02  1.75847526E+01  5.67399031E-01  8.12858379E+00
  31   31   31     K    19  --   1.46677911E+02  1.74838361E+01  4.74823367E-01  8.12426535E+00
  32   32   32     Cs   55  --   2.38876414E+02  5.19800272E+01  4.17906937E-01  8.13190581E+00
  33   33   33     Cs   55  --   2.49597205E+02  5.19189549E+01 -1.17410627E+00  8.12022968E+00
  34   34   34     Cs   55  --   2.48157474E+02  5.26798387E+01 -1.42283563E+00  8.12125743E+00
  35   35   35     Au   79  --   1.88571887E+02  8.03181034E+01  2.64932299E+00  1.87220649E+01
  36   36   36     Au   79  --   1.89189041E+02  7.59833442E+01 -9.13665299E-01  1.87135728E+01
  37   37   37     Hg   80  --   1.58527972E+02  7.48966658E+01 -1.43526308E-01  1.91303777E+01
  38   38   38     Hg   80  --   1.50672817E+02  7.33553498E+01 -1.99057297E-01  1.91451331E+01
  39   39   39     Hg   80  --   1.54443204E+02  1.07389118E+02 -1.14033709E+01  1.91234520E+01
  40   40   40     Hg   80  --   1.56222100E+02  7.73718835E+01  1.77112243E+00  1.91106161E+01
  41   41   41     Hg   80  --   1.56465440E+02  7.78384513E+01 -1.12503017E-01  1.91255177E+01
  42   42   42     Hg   80  --   1.61730340E+02  7.48106494E+01  5.71729904E-01  1.91262120E+01
  43   43   43     Hg   80  --   1.47639580E+02  8.32169898E+01 -7.11156947E-01  1.91552173E+01
  44   44   44     Hg   80  --   1.51384599E+02  7.60090662E+01 -3.41072480E-03  1.91425811E+01
  45   45   45     Hg   80  --   1.50373620E+02  7.81708785E+01 -7.85988803E-01  1.91561889E+01
------------------------------------------------------------------------------------------------
  Sum                            8.75907386E+03  1.57728877E+03 -9.92728122E-12  4.70000000E+02
```

critic2 took 14.7 s, reading the grids included, with 16 threads (Intel(R) Xeon(R) Processor).

The basins hold 470.000 of the cell's 470 valence electrons, and fill 1297.96 of its 1297.96 Å³. An atom's charge is the valence count that the calculation gives it, less the electrons N in its basin. Its radius is that of a sphere of the basin's volume.

| Site | Atoms | Fractional position | Valence | N | Charge (e) | Volume (Å³) | Radius (Å) |
| --- | --- | --- | --- | --- | --- | --- | --- |
| Cs1 | 1 | 0.286 0.844 0.635 | 9 | 8.132 | +0.868 | 35.40 | 2.04 |
| Cs2 | 1 | 0.135 0.408 0.777 | 9 | 8.120 | +0.880 | 36.99 | 2.07 |
| Cs3 | 1 | 0.599 0.722 0.341 | 9 | 8.121 | +0.879 | 36.77 | 2.06 |
| K1 | 1 | 0.712 0.127 0.197 | 9 | 8.131 | +0.869 | 21.20 | 1.72 |
| K2 | 1 | 0.785 0.496 0.051 | 9 | 8.135 | +0.865 | 21.50 | 1.72 |
| K3 | 1 | 0.018 0.996 0.933 | 9 | 8.129 | +0.871 | 21.49 | 1.72 |
| K4 | 1 | 0.456 0.294 0.485 | 9 | 8.124 | +0.876 | 21.74 | 1.73 |
| Hg1 | 1 | 0.641 0.407 0.776 | 20 | 19.130 | +0.870 | 23.49 | 1.78 |
| Hg2 | 1 | 0.233 0.001 0.210 | 20 | 19.145 | +0.855 | 22.33 | 1.75 |
| Hg3 | 1 | 0.410 0.749 0.025 | 20 | 19.123 | +0.877 | 22.89 | 1.76 |
| Hg4 | 1 | 0.313 0.392 0.096 | 20 | 19.111 | +0.889 | 23.15 | 1.77 |
| Hg5 | 1 | 0.855 0.063 0.556 | 20 | 19.125 | +0.875 | 23.19 | 1.77 |
| Hg6 | 1 | 0.094 0.697 0.329 | 20 | 19.126 | +0.874 | 23.97 | 1.79 |
| Hg7 | 1 | 0.950 0.429 0.475 | 20 | 19.155 | +0.845 | 21.88 | 1.74 |
| Hg8 | 1 | 0.491 0.125 0.918 | 20 | 19.143 | +0.857 | 22.43 | 1.75 |
| Hg9 | 1 | 0.776 0.696 0.643 | 20 | 19.156 | +0.844 | 22.28 | 1.75 |
| Au1 | 1 | 0.655 0.924 0.787 | 19 | 18.722 | +0.278 | 27.94 | 1.88 |
| Au2 | 1 | 0.075 0.203 0.340 | 19 | 18.714 | +0.286 | 28.03 | 1.88 |
| Cl1 | 1 | 0.919 0.739 0.497 | 7 | 7.657 | -0.657 | 28.76 | 1.90 |
| Cl2 | 1 | 0.362 0.066 0.063 | 7 | 7.649 | -0.649 | 28.46 | 1.89 |
| Cl3 | 1 | 0.235 0.384 0.319 | 7 | 7.508 | -0.508 | 32.54 | 1.98 |
| Cl4 | 1 | 0.722 0.360 0.385 | 7 | 7.514 | -0.514 | 30.33 | 1.93 |
| Cl5 | 1 | 0.996 0.964 0.128 | 7 | 7.510 | -0.510 | 34.91 | 2.03 |
| Cl6 | 1 | 0.806 0.112 0.765 | 7 | 7.515 | -0.515 | 30.73 | 1.94 |
| Cl7 | 1 | 0.461 0.063 0.301 | 7 | 7.521 | -0.521 | 30.31 | 1.93 |
| Cl8 | 1 | 0.834 0.545 0.871 | 7 | 7.490 | -0.490 | 32.73 | 1.98 |
| Cl9 | 1 | 0.279 0.850 0.418 | 7 | 7.478 | -0.478 | 30.57 | 1.94 |
| Cl10 | 1 | 0.440 0.277 0.686 | 7 | 7.492 | -0.492 | 31.26 | 1.95 |
| Cl11 | 1 | 0.894 0.552 0.247 | 7 | 7.499 | -0.499 | 33.06 | 1.99 |
| Cl12 | 1 | 0.809 0.387 0.624 | 7 | 7.654 | -0.654 | 28.10 | 1.89 |
| Cl13 | 1 | 0.546 0.632 0.555 | 7 | 7.520 | -0.520 | 31.06 | 1.95 |
| Cl14 | 1 | 0.604 0.005 0.526 | 7 | 7.495 | -0.495 | 30.61 | 1.94 |
| Cl15 | 1 | 0.079 0.340 0.015 | 7 | 7.517 | -0.517 | 34.85 | 2.03 |
| Cl16 | 1 | 0.103 0.129 0.589 | 7 | 7.488 | -0.488 | 30.38 | 1.94 |
| Cl17 | 1 | 0.550 0.413 0.177 | 7 | 7.525 | -0.525 | 29.66 | 1.92 |
| Cl18 | 1 | 0.994 0.766 0.742 | 7 | 7.505 | -0.505 | 30.76 | 1.94 |
| Cl19 | 1 | 0.272 0.692 0.181 | 7 | 7.640 | -0.640 | 30.30 | 1.93 |
| Cl20 | 1 | 0.507 0.740 0.814 | 7 | 7.504 | -0.504 | 32.85 | 1.99 |
| Cl21 | 1 | 0.466 0.430 0.941 | 7 | 7.668 | -0.668 | 29.35 | 1.91 |
| Cl22 | 1 | 0.178 0.710 0.942 | 7 | 7.494 | -0.494 | 31.53 | 1.96 |
| Cl23 | 1 | 0.262 0.076 0.828 | 7 | 7.522 | -0.522 | 30.58 | 1.94 |
| Cl24 | 1 | 0.915 0.017 0.356 | 7 | 7.519 | -0.519 | 30.20 | 1.93 |
| Cl25 | 1 | 0.732 0.147 0.999 | 7 | 7.540 | -0.540 | 32.11 | 1.97 |
| Cl26 | 1 | 0.187 0.479 0.555 | 7 | 7.513 | -0.513 | 31.06 | 1.95 |
| Cl27 | 1 | 0.645 0.790 0.106 | 7 | 7.518 | -0.518 | 34.25 | 2.01 |

For an error bar the charges were found again in r²SCAN with lighter settings: 500 eV, a 2×2×1 mesh, a grid of 120×120×192 points and no rVV10.

```
* Integrated atomic properties
# Integrable properties 1 to 4
# Id   cp   ncp   Name  Z   mult     Volume            Pop             Lap          electrons
  1    1    1      Cl   17  --   1.94087550E+02  1.70860119E+01  3.00026589E-01  7.65852499E+00
  2    2    2      Cl   17  --   1.92055746E+02  1.76009216E+01  2.99117298E-01  7.65004277E+00
  3    3    3      Cl   17  --   2.19688286E+02  1.97954786E+01  1.93409006E-01  7.50970262E+00
  4    4    4      Cl   17  --   2.04594554E+02  1.72905854E+01 -1.77148907E+00  7.51543425E+00
  5    5    5      Cl   17  --   2.35514078E+02  1.68311184E+01  6.82848521E-01  7.51132100E+00
  6    6    6      Cl   17  --   2.07381648E+02  1.70987236E+01 -2.75885611E-01  7.51656384E+00
  7    7    7      Cl   17  --   2.04482973E+02  1.68927564E+01 -5.01461104E-01  7.52197965E+00
  8    8    8      Cl   17  --   2.20814788E+02  1.75395820E+01  1.02526827E-02  7.49077772E+00
  9    9    9      Cl   17  --   2.06099188E+02  1.70270810E+01  1.42049665E-01  7.47836458E+00
  10   10   10     Cl   17  --   2.10939621E+02  1.72303797E+01  3.21970677E+00  7.49223009E+00
  11   11   11     Cl   17  --   2.22937542E+02  1.68979086E+01  1.59911649E+00  7.49887139E+00
  12   12   12     Cl   17  --   1.89595884E+02  1.72224773E+01  9.85922330E-01  7.65551910E+00
  13   13   13     Cl   17  --   2.09697792E+02  1.69026781E+01  1.43513487E+00  7.52106851E+00
  14   14   14     Cl   17  --   2.06584775E+02  1.70239717E+01  2.34857543E-01  7.49633216E+00
  15   15   15     Cl   17  --   2.35328120E+02  1.72815670E+01 -1.31042941E-03  7.51836727E+00
  16   16   16     Cl   17  --   2.04989333E+02  1.69764786E+01  1.27298486E+00  7.48920683E+00
  17   17   17     Cl   17  --   2.00067313E+02  1.77088601E+01  1.70367726E+00  7.52560965E+00
  18   18   18     Cl   17  --   2.07591841E+02  1.71929305E+01  2.03529071E-01  7.50617711E+00
  19   19   19     Cl   17  --   2.04328487E+02  1.72945317E+01  1.36272789E+00  7.64123785E+00
  20   20   20     Cl   17  --   2.21726630E+02  1.72549281E+01 -3.07838939E+00  7.50642064E+00
  21   21   21     Cl   17  --   1.98000864E+02  1.73294040E+01  2.45492612E+00  7.66968173E+00
  22   22   22     Cl   17  --   2.12699032E+02  1.73449113E+01  2.25769719E-01  7.49506567E+00
  23   23   23     Cl   17  --   2.06269275E+02  1.75175009E+01 -3.14139522E-01  7.52284049E+00
  24   24   24     Cl   17  --   2.03829061E+02  1.74544823E+01  1.04382501E+00  7.52134922E+00
  25   25   25     Cl   17  --   2.16570490E+02  1.77277187E+01  1.15291841E-01  7.54163640E+00
  26   26   26     Cl   17  --   2.09644414E+02  1.66824701E+01  1.45526236E+00  7.51462551E+00
  27   27   27     Cl   17  --   2.31288105E+02  1.69104215E+01 -2.39273909E-02  7.51885865E+00
  28   28   28     K    19  --   1.43159404E+02  1.76199642E+01 -8.17472553E-01  8.12947137E+00
  29   29   29     K    19  --   1.45115494E+02  1.73754815E+01  2.12848913E-02  8.13310784E+00
  30   30   30     K    19  --   1.45115206E+02  1.79376878E+01 -7.05155385E-01  8.12702925E+00
  31   31   31     K    19  --   1.46834063E+02  1.78098329E+01 -7.24549701E-01  8.12258254E+00
  32   32   32     Cs   55  --   2.38868849E+02  5.26759182E+01  7.12059681E-01  8.12987831E+00
  33   33   33     Cs   55  --   2.49657434E+02  5.39963195E+01  1.87705004E-01  8.11852575E+00
  34   34   34     Cs   55  --   2.48243001E+02  5.18608380E+01 -1.30463152E+00  8.11974107E+00
  35   35   35     Au   79  --   1.88558133E+02  7.55147992E+01  1.02311242E-02  1.87206094E+01
  36   36   36     Au   79  --   1.89223667E+02  7.66956080E+01 -1.38163189E+00  1.87122810E+01
  37   37   37     Hg   80  --   1.58526731E+02  1.02894317E+02  4.09924420E+00  1.91284563E+01
  38   38   38     Hg   80  --   1.50670352E+02  7.92789916E+01 -1.87776514E+00  1.91433973E+01
  39   39   39     Hg   80  --   1.54374117E+02  8.11403212E+01  2.81799126E+00  1.91215718E+01
  40   40   40     Hg   80  --   1.56175053E+02  7.22624506E+01 -8.75213934E-01  1.91087885E+01
  41   41   41     Hg   80  --   1.56482710E+02  7.23329522E+01 -1.85333085E+00  1.91232559E+01
  42   42   42     Hg   80  --   1.61820932E+02  7.40266884E+01  1.34663993E-01  1.91245171E+01
  43   43   43     Hg   80  --   1.47677562E+02  7.45499834E+01 -1.15606192E+00  1.91536276E+01
  44   44   44     Hg   80  --   1.51434754E+02  8.19401804E+01 -7.51345477E+00  1.91409108E+01
  45   45   45     Hg   80  --   1.50329012E+02  7.23829846E+01 -2.74774588E+00  1.91544451E+01
------------------------------------------------------------------------------------------------
  Sum                            8.75907386E+03  1.55941120E+03  2.15347740E-11  4.70000007E+02
```

critic2 took 18.7 s, reading the grids included, with 16 threads (Intel(R) Xeon(R) Processor).

Then they were found with those settings in the hybrid HSE06.

```
       N       E                     dE             d eps       ncg     rms          rms(c)
DAV:   1    -0.147554598048E+03   -0.14755E+03   -0.52239E+00  2715   0.110E+01    0.216E+01
DAV:   2    -0.147629890448E+03   -0.75292E-01   -0.54013E-01  3435   0.288E+00    0.188E+01
DAV:   3    -0.147625579534E+03    0.43109E-02   -0.43949E-02  3735   0.885E-01    0.150E+01
DAV:   4    -0.147621651513E+03    0.39280E-02   -0.74839E-03  2310   0.346E-01    0.114E+01
DAV:   5    -0.147620387605E+03    0.12639E-02   -0.24335E-03  1440   0.236E-01    0.866E+00
DAV:   6    -0.147620063897E+03    0.32371E-03   -0.27559E-03  1650   0.268E-01    0.660E+00
DAV:   7    -0.147620056194E+03    0.77031E-05   -0.15055E-03  1200   0.231E-01    0.499E+00
DAV:   8    -0.147620136284E+03   -0.80090E-04   -0.12763E-03  1200   0.250E-01    0.384E+00
DAV:   9    -0.147620251342E+03   -0.11506E-03   -0.11378E-03  1200   0.207E-01    0.291E+00
DAV:  10    -0.147620351855E+03   -0.10051E-03   -0.84786E-04  1200   0.223E-01    0.226E+00
DAV:  11    -0.147620441961E+03   -0.90106E-04   -0.71099E-04  1185   0.161E-01    0.173E+00
DAV:  12    -0.147620501251E+03   -0.59290E-04   -0.46054E-04  1125   0.170E-01    0.135E+00
DAV:  13    -0.147620544030E+03   -0.42779E-04   -0.34254E-04  1110   0.120E-01    0.105E+00
DAV:  14    -0.147620571542E+03   -0.27512E-04   -0.23072E-04  1110   0.117E-01
   1 F= -.14762057E+03 E0= -.14762057E+03  d E =-.282636E-23
```

```
* Integrated atomic properties
# Integrable properties 1 to 4
# Id   cp   ncp   Name  Z   mult     Volume            Pop             Lap          electrons
  1    1    1      Cl   17  --   1.94855831E+02  1.71008651E+01  2.99832490E-01  7.67345029E+00
  2    2    2      Cl   17  --   1.92703290E+02  1.76148252E+01  3.62788387E-02  7.66367983E+00
  3    3    3      Cl   17  --   2.20624136E+02  1.98083387E+01  3.40858258E-01  7.52241627E+00
  4    4    4      Cl   17  --   2.04790244E+02  1.72973995E+01 -1.75157378E+00  7.52213588E+00
  5    5    5      Cl   17  --   2.35830844E+02  1.68387019E+01  6.65097247E-01  7.51869059E+00
  6    6    6      Cl   17  --   2.08120105E+02  1.71116358E+01 -1.54732289E-01  7.52919717E+00
  7    7    7      Cl   17  --   2.04619227E+02  1.68990651E+01 -5.17613225E-01  7.52805579E+00
  8    8    8      Cl   17  --   2.21165039E+02  1.75467705E+01  9.69599783E-02  7.49808883E+00
  9    9    9      Cl   17  --   2.06567002E+02  1.70353692E+01  1.24465388E-01  7.48691850E+00
  10   10   10     Cl   17  --   2.11277465E+02  1.72377331E+01  2.82005971E+00  7.49984011E+00
  11   11   11     Cl   17  --   2.23372190E+02  1.69055378E+01  1.66471868E+00  7.50671438E+00
  12   12   12     Cl   17  --   1.90259062E+02  1.72366167E+01  1.07646321E+00  7.66965742E+00
  13   13   13     Cl   17  --   2.09994140E+02  1.69093261E+01  1.38254942E+00  7.52788078E+00
  14   14   14     Cl   17  --   2.06928903E+02  1.70313639E+01 -3.23129180E-01  7.50398160E+00
  15   15   15     Cl   17  --   2.35672219E+02  1.72883009E+01 -6.16191008E-02  7.52511417E+00
  16   16   16     Cl   17  --   2.05433520E+02  1.69845871E+01  1.51296332E+00  7.49756579E+00
  17   17   17     Cl   17  --   2.00180402E+02  1.77157605E+01  1.82834911E+00  7.53228260E+00
  18   18   18     Cl   17  --   2.07897705E+02  1.72001682E+01  2.01043082E-01  7.51349868E+00
  19   19   19     Cl   17  --   2.05049569E+02  1.73104357E+01  1.42508646E+00  7.65711189E+00
  20   20   20     Cl   17  --   2.22754846E+02  1.72685239E+01 -2.31503691E+00  7.51984186E+00
  21   21   21     Cl   17  --   1.98727919E+02  1.73443365E+01  2.41661744E+00  7.68447436E+00
  22   22   22     Cl   17  --   2.12840568E+02  1.73523083E+01  2.15727517E-01  7.50248916E+00
  23   23   23     Cl   17  --   2.06498586E+02  1.75236666E+01 -3.71376271E-01  7.52896050E+00
  24   24   24     Cl   17  --   2.04499958E+02  1.74668768E+01  1.08263059E+00  7.53346888E+00
  25   25   25     Cl   17  --   2.16718505E+02  1.77340446E+01  1.00115361E-01  7.54759096E+00
  26   26   26     Cl   17  --   2.09925082E+02  1.66894435E+01  1.34386509E+00  7.52174927E+00
  27   27   27     Cl   17  --   2.31593109E+02  1.69168996E+01  1.41422904E-02  7.52525679E+00
  28   28   28     K    19  --   1.43503372E+02  1.76194956E+01 -7.72500652E-01  8.12867983E+00
  29   29   29     K    19  --   1.45454782E+02  1.73753708E+01 -1.02711420E-01  8.13285190E+00
  30   30   30     K    19  --   1.45485721E+02  1.79373368E+01 -6.80892976E-01  8.12643171E+00
  31   31   31     K    19  --   1.47218014E+02  1.78093374E+01 -7.12998895E-01  8.12214187E+00
  32   32   32     Cs   55  --   2.38416069E+02  5.26730695E+01  8.00397434E-01  8.12703115E+00
  33   33   33     Cs   55  --   2.49299074E+02  5.39937495E+01  1.72562524E-01  8.11581831E+00
  34   34   34     Cs   55  --   2.47853171E+02  5.18581721E+01 -1.28790135E+00  8.11688419E+00
  35   35   35     Au   79  --   1.87752727E+02  7.55075265E+01  5.24984412E-01  1.87139309E+01
  36   36   36     Au   79  --   1.88300679E+02  7.66880356E+01 -1.57114394E+00  1.87053090E+01
  37   37   37     Hg   80  --   1.57263185E+02  1.02868854E+02  4.09497536E+00  1.91031997E+01
  38   38   38     Hg   80  --   1.49547420E+02  7.92537220E+01 -1.95796047E+00  1.91180911E+01
  39   39   39     Hg   80  --   1.53160201E+02  8.11153037E+01  1.96971949E+00  1.90965991E+01
  40   40   40     Hg   80  --   1.54885009E+02  7.22364794E+01 -8.73883074E-01  1.90828220E+01
  41   41   41     Hg   80  --   1.55284797E+02  7.23078690E+01 -2.13729373E+00  1.90983714E+01
  42   42   42     Hg   80  --   1.60455297E+02  7.40009650E+01  1.34900222E-01  1.90989264E+01
  43   43   43     Hg   80  --   1.46674034E+02  7.45248026E+01 -1.11645692E+00  1.91283183E+01
  44   44   44     Hg   80  --   1.50322247E+02  8.19142472E+01 -6.88464817E+00  1.91149914E+01
  45   45   45     Hg   80  --   1.49298599E+02  7.23580228E+01 -2.75189055E+00  1.91294959E+01
------------------------------------------------------------------------------------------------
  Sum                            8.75907386E+03  1.55941126E+03 -5.46940271E-12  4.70000006E+02
```

The error bar is the root of the sum of the squares of the two changes in each element's mean. It covers the settings and the choice between these two functionals, and not the choice of how to divide space.

| Element | First run (e) | Lighter settings (e) | HSE06 (e) | ± |
| --- | --- | --- | --- | --- |
| Cs | +0.876 | +0.877 | +0.880 | 0.003 |
| K | +0.870 | +0.872 | +0.872 | 0.002 |
| Hg | +0.865 | +0.867 | +0.892 | 0.025 |
| Au | +0.282 | +0.284 | +0.290 | 0.007 |
| Cl | -0.535 | -0.537 | -0.546 | 0.009 |

Hirshfeld's rule divides space otherwise. It shares the density at each point among the atoms in proportion to their free, neutral densities, and usually gives smaller charges. Here it was applied to the smooth valence density of the first run.

```
* Integrated atomic properties
# Integrable properties 1 to 4
# Id   cp   ncp   Name  Z   mult     Volume            Pop             Lap          electrons
  1    1    1      Cl   17  --   1.59543332E+02  1.70314195E+01 -7.82439257E-01  7.28982741E+00
  2    2    2      Cl   17  --   1.55765882E+02  1.72090135E+01 -7.89228666E-01  7.26646729E+00
  3    3    3      Cl   17  --   1.77766827E+02  1.68911447E+01 -4.78672276E-01  7.19699347E+00
  4    4    4      Cl   17  --   1.68227004E+02  1.72306056E+01 -6.39025546E-01  7.16911401E+00
  5    5    5      Cl   17  --   1.83987989E+02  1.70586502E+01 -5.98118277E-01  7.17565737E+00
  6    6    6      Cl   17  --   1.69101083E+02  1.75468378E+01 -5.30091111E-01  7.18611386E+00
  7    7    7      Cl   17  --   1.68062449E+02  1.70653029E+01 -6.50148805E-01  7.16964660E+00
  8    8    8      Cl   17  --   1.76489964E+02  1.71355314E+01 -5.66718675E-01  7.16019704E+00
  9    9    9      Cl   17  --   1.70665132E+02  1.68623840E+01 -5.44763086E-01  7.16083060E+00
  10   10   10     Cl   17  --   1.72729194E+02  1.69842785E+01 -5.86145257E-01  7.15674746E+00
  11   11   11     Cl   17  --   1.76450967E+02  1.67610110E+01 -5.75406636E-01  7.16173189E+00
  12   12   12     Cl   17  --   1.55471802E+02  1.68406152E+01 -7.83443196E-01  7.28027753E+00
  13   13   13     Cl   17  --   1.70964931E+02  1.72128237E+01 -6.54250080E-01  7.17219382E+00
  14   14   14     Cl   17  --   1.70600507E+02  1.71925829E+01 -5.93752525E-01  7.15833243E+00
  15   15   15     Cl   17  --   1.83856545E+02  1.67986434E+01 -6.41815015E-01  7.16094750E+00
  16   16   16     Cl   17  --   1.69584171E+02  1.68298684E+01 -5.63368488E-01  7.16535817E+00
  17   17   17     Cl   17  --   1.65014111E+02  1.67709417E+01 -6.50043857E-01  7.17031908E+00
  18   18   18     Cl   17  --   1.70378058E+02  1.72522807E+01 -6.30155152E-01  7.16700712E+00
  19   19   19     Cl   17  --   1.65870950E+02  1.70106419E+01 -7.24753854E-01  7.29043496E+00
  20   20   20     Cl   17  --   1.79025738E+02  1.69134127E+01 -4.73738362E-01  7.19895764E+00
  21   21   21     Cl   17  --   1.60737417E+02  1.77882241E+01 -8.11781117E-01  7.28970330E+00
  22   22   22     Cl   17  --   1.75076611E+02  1.70271454E+01 -5.54716105E-01  7.17393712E+00
  23   23   23     Cl   17  --   1.69466421E+02  1.71329978E+01 -6.68241225E-01  7.17079583E+00
  24   24   24     Cl   17  --   1.67876059E+02  1.67382530E+01 -5.16447223E-01  7.19500871E+00
  25   25   25     Cl   17  --   1.70931191E+02  1.69380235E+01 -7.01883181E-01  7.16707289E+00
  26   26   26     Cl   17  --   1.71276430E+02  1.77595097E+01 -6.44185515E-01  7.17310540E+00
  27   27   27     Cl   17  --   1.81538744E+02  1.69864664E+01 -6.53218587E-01  7.15560947E+00
  28   28   28     K    19  --   2.51310124E+02  1.82661303E+01  1.92675508E+00  8.84776000E+00
  29   29   29     K    19  --   2.72675391E+02  1.91492903E+01  1.88454431E+00  8.84156322E+00
  30   30   30     K    19  --   2.62481634E+02  1.83098637E+01  1.93610388E+00  8.84585931E+00
  31   31   31     K    19  --   2.54120836E+02  1.82106508E+01  1.94786988E+00  8.84314183E+00
  32   32   32     Cs   55  --   3.46402806E+02  5.27330745E+01  2.20979012E+00  8.87802256E+00
  33   33   33     Cs   55  --   3.52835458E+02  5.26661597E+01  2.19415398E+00  8.86056861E+00
  34   34   34     Cs   55  --   3.48102932E+02  5.34274257E+01  2.19981767E+00  8.86214512E+00
  35   35   35     Au   79  --   1.91366406E+02  8.04624123E+01 -2.89257261E-01  1.88671671E+01
  36   36   36     Au   79  --   1.90695754E+02  7.61298012E+01 -2.62604248E-01  1.88607919E+01
  37   37   37     Hg   80  --   1.92420618E+02  7.53229899E+01  3.27743678E-01  1.95555813E+01
  38   38   38     Hg   80  --   1.82754089E+02  7.37924560E+01  3.97521906E-01  1.95808951E+01
  39   39   39     Hg   80  --   1.89617472E+02  1.07831202E+02  3.74652524E-01  1.95643132E+01
  40   40   40     Hg   80  --   1.92909109E+02  7.78193836E+01  4.01673417E-01  1.95568531E+01
  41   41   41     Hg   80  --   1.89699838E+02  7.82703724E+01  3.36360642E-01  1.95562780E+01
  42   42   42     Hg   80  --   1.97577890E+02  7.52398945E+01  3.40521928E-01  1.95541543E+01
  43   43   43     Hg   80  --   1.76589024E+02  8.36490739E+01  3.77758069E-01  1.95860230E+01
  44   44   44     Hg   80  --   1.81430749E+02  7.64397244E+01  3.54319100E-01  1.95721483E+01
  45   45   45     Hg   80  --   1.79624223E+02  7.86002577E+01  3.48826411E-01  1.95843461E+01
------------------------------------------------------------------------------------------------
  Sum                            8.75907386E+03  1.57728877E+03  4.03946321E-11  4.70000000E+02
```

critic2 took 27.4 s, reading the grids included, with 16 threads (Intel(R) Xeon(R) Processor).

| Element | Valence | Mean N | Hirshfeld charge (e) | Bader charge (e) |
| --- | --- | --- | --- | --- |
| Cs | 9 | 8.867 | +0.133 | +0.876 |
| K | 9 | 8.845 | +0.155 | +0.870 |
| Hg | 20 | 19.568 | +0.432 | +0.865 |
| Au | 19 | 18.864 | +0.136 | +0.282 |
| Cl | 7 | 7.192 | -0.192 | -0.535 |

The nominal charges are oxidation states that were assumed with the composition, and not calculated, so they need not be this structure's. Against them the mean Bader charges are Cs +0.88 for +1 (88%), K +0.87 for +1 (87%), Hg +0.86 for +2 (43%), Au +0.28 for +1 (28%) and Cl -0.54 for -1 (54%).

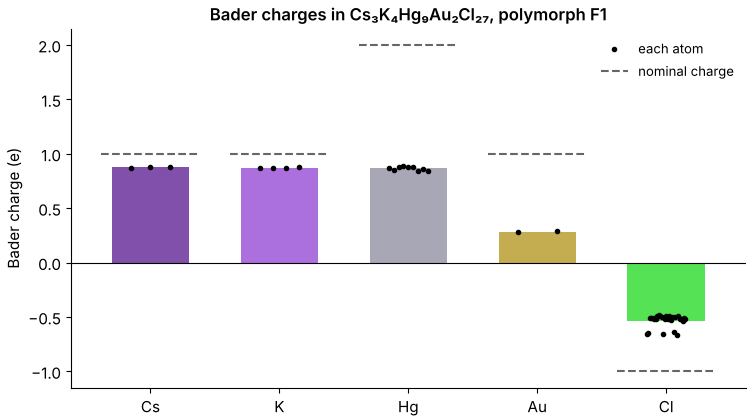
Ordering F1-2 (P1). The Bader charge of each atom (dots) and each element's mean (bars), with the assumed nominal charges (dashed).

Neighbours are pairs with no third atom in the sphere that they span, and within 1.2 times either atom's nearest distance, with each distance scaled by the two covalent radii. A contact with under a fifth of the density of the densest one between the same elements is left out, as is one whose line dips twice. Along each pair's straight line the density of all electrons was interpolated, and its least value found. That lies close to the bond critical point of an unbent bond. It is low where closed shells touch, and higher where electrons are shared. Its place divides the distance into two radii.

| Pair | Distance (Å) | In the cell | Least density (e/Å³) | First radius (Å) | Second radius (Å) |
| --- | --- | --- | --- | --- | --- |
| Au1–Cl20 | 2.286 | 1 | 0.723 | 1.14 | 1.14 |
| Au2–Cl3 | 2.293 | 1 | 0.710 | 1.15 | 1.15 |
| Au1–Cl6 | 2.295 | 1 | 0.704 | 1.15 | 1.15 |
| Au2–Cl24 | 2.300 | 1 | 0.698 | 1.15 | 1.15 |
| Hg6–Cl9 | 2.304 | 1 | 0.708 | 1.15 | 1.15 |
| Hg6–Cl11 | 2.309 | 1 | 0.698 | 1.15 | 1.15 |
| Hg5–Cl16 | 2.313 | 1 | 0.694 | 1.16 | 1.16 |
| Hg1–Cl10 | 2.316 | 1 | 0.690 | 1.16 | 1.16 |
| Hg5–Cl14 | 2.318 | 1 | 0.686 | 1.16 | 1.16 |
| Hg1–Cl8 | 2.319 | 1 | 0.686 | 1.16 | 1.16 |
| Hg3–Cl22 | 2.326 | 1 | 0.676 | 1.16 | 1.16 |
| Hg3–Cl27 | 2.341 | 1 | 0.654 | 1.17 | 1.17 |
| Hg4–Cl15 | 2.341 | 1 | 0.654 | 1.17 | 1.17 |
| Hg4–Cl17 | 2.351 | 1 | 0.639 | 1.18 | 1.18 |
| Hg9–Cl18 | 2.353 | 1 | 0.639 | 1.18 | 1.18 |
| Hg9–Cl13 | 2.357 | 1 | 0.632 | 1.18 | 1.18 |
| Hg7–Cl26 | 2.359 | 1 | 0.632 | 1.18 | 1.18 |
| Hg2–Cl5 | 2.361 | 1 | 0.629 | 1.18 | 1.18 |
| Hg2–Cl7 | 2.363 | 1 | 0.626 | 1.18 | 1.18 |
| Hg7–Cl4 | 2.363 | 1 | 0.626 | 1.18 | 1.18 |
| Hg8–Cl23 | 2.364 | 1 | 0.624 | 1.18 | 1.18 |
| Hg8–Cl25 | 2.384 | 1 | 0.597 | 1.19 | 1.19 |
| Hg8–Cl21 | 2.815 | 1 | 0.244 | 1.41 | 1.41 |
| Hg8–Cl2 | 2.822 | 1 | 0.236 | 1.41 | 1.41 |
| Hg9–Cl1 | 2.852 | 1 | 0.226 | 1.43 | 1.43 |
| Hg2–Cl2 | 2.865 | 1 | 0.215 | 1.43 | 1.43 |
| Hg7–Cl1 | 2.868 | 1 | 0.219 | 1.43 | 1.43 |
| Hg2–Cl19 | 2.869 | 1 | 0.217 | 1.43 | 1.43 |
| Hg9–Cl12 | 2.871 | 1 | 0.217 | 1.44 | 1.44 |
| Hg7–Cl12 | 2.879 | 1 | 0.213 | 1.44 | 1.44 |
| Hg4–Cl19 | 2.903 | 1 | 0.202 | 1.45 | 1.45 |
| Hg3–Cl2 | 2.954 | 1 | 0.183 | 1.48 | 1.48 |
| Hg4–Cl2 | 3.042 | 1 | 0.154 | 1.52 | 1.52 |
| Hg2–Au2 | 3.034 | 1 | 0.196 | 1.49 | 1.55 |
| Hg7–Au2 | 3.043 | 1 | 0.194 | 1.49 | 1.55 |
| Hg8–Au1 | 3.082 | 1 | 0.179 | 1.51 | 1.57 |
| Hg9–Au1 | 3.119 | 1 | 0.167 | 1.53 | 1.59 |
| K2–Cl8 | 3.020 | 1 | 0.103 | 1.42 | 1.60 |
| K2–Cl11 | 3.037 | 1 | 0.095 | 1.43 | 1.61 |
| K1–Cl7 | 3.091 | 1 | 0.087 | 1.45 | 1.64 |
| K3–Cl23 | 3.093 | 1 | 0.086 | 1.45 | 1.64 |
| K2–Cl27 | 3.097 | 1 | 0.086 | 1.46 | 1.64 |
| K3–Cl22 | 3.118 | 1 | 0.082 | 1.47 | 1.65 |
| K3–Cl5 | 3.155 | 1 | 0.076 | 1.48 | 1.67 |
| K1–Cl17 | 3.160 | 1 | 0.074 | 1.49 | 1.67 |
| K4–Cl13 | 3.160 | 1 | 0.074 | 1.49 | 1.67 |
| K1–Cl25 | 3.163 | 1 | 0.075 | 1.49 | 1.68 |
| K4–Cl4 | 3.172 | 1 | 0.073 | 1.49 | 1.68 |
| K2–Cl21 | 3.176 | 1 | 0.075 | 1.49 | 1.68 |
| K1–Cl27 | 3.177 | 1 | 0.072 | 1.49 | 1.68 |
| K2–Cl15 | 3.182 | 1 | 0.069 | 1.50 | 1.69 |
| K2–Cl25 | 3.186 | 1 | 0.072 | 1.50 | 1.69 |
| K4–Cl10 | 3.189 | 1 | 0.071 | 1.50 | 1.69 |
| K4–Cl14 | 3.201 | 1 | 0.069 | 1.50 | 1.70 |
| K3–Cl15 | 3.203 | 1 | 0.069 | 1.51 | 1.70 |
| K3–Cl25 | 3.224 | 1 | 0.064 | 1.52 | 1.71 |
| K4–Cl7 | 3.242 | 1 | 0.062 | 1.52 | 1.72 |
| K4–Cl26 | 3.251 | 1 | 0.061 | 1.53 | 1.72 |
| K1–Cl24 | 3.259 | 1 | 0.063 | 1.53 | 1.73 |
| K1–Cl5 | 3.265 | 1 | 0.059 | 1.53 | 1.73 |
| K1–Cl4 | 3.266 | 1 | 0.059 | 1.54 | 1.73 |
| K2–Cl17 | 3.276 | 1 | 0.059 | 1.54 | 1.74 |
| K3–Cl18 | 3.285 | 1 | 0.056 | 1.54 | 1.74 |
| K4–Cl3 | 3.357 | 1 | 0.051 | 1.54 | 1.81 |
| K3–Cl6 | 3.431 | 1 | 0.044 | 1.58 | 1.85 |
| K3–Cl2 | 3.502 | 1 | 0.037 | 1.61 | 1.89 |
| K1–Cl2 | 3.578 | 1 | 0.032 | 1.65 | 1.93 |
| K4–Cl12 | 3.633 | 1 | 0.029 | 1.67 | 1.96 |
| Cs1–Cl16 | 3.349 | 1 | 0.094 | 1.71 | 1.64 |
| Cs1–Cl13 | 3.370 | 1 | 0.091 | 1.72 | 1.65 |
| Cs1–Cl23 | 3.374 | 1 | 0.090 | 1.72 | 1.65 |
| Cs2–Cl22 | 3.385 | 1 | 0.087 | 1.73 | 1.66 |
| Cs1–Cl9 | 3.388 | 1 | 0.087 | 1.73 | 1.66 |
| Cs3–Cl17 | 3.420 | 1 | 0.082 | 1.74 | 1.68 |
| Cs1–Cl26 | 3.426 | 1 | 0.081 | 1.75 | 1.68 |
| Cs1–Cl18 | 3.460 | 1 | 0.075 | 1.76 | 1.70 |
| Cs2–Cl10 | 3.462 | 1 | 0.076 | 1.77 | 1.70 |
| Cs2–Cl8 | 3.469 | 1 | 0.075 | 1.77 | 1.70 |
| Cs2–Cl16 | 3.489 | 1 | 0.072 | 1.78 | 1.71 |
| Cs3–Cl9 | 3.495 | 1 | 0.071 | 1.78 | 1.71 |
| Cs3–Cl14 | 3.503 | 1 | 0.070 | 1.79 | 1.72 |
| Cs3–Cl11 | 3.528 | 1 | 0.067 | 1.80 | 1.73 |
| Cs2–Cl23 | 3.540 | 1 | 0.065 | 1.81 | 1.73 |
| Cs3–Cl1 | 3.548 | 1 | 0.066 | 1.81 | 1.74 |
| Cs1–Cl20 | 3.553 | 1 | 0.066 | 1.81 | 1.74 |
| Cs2–Cl12 | 3.572 | 1 | 0.063 | 1.82 | 1.75 |
| Cs3–Cl7 | 3.597 | 1 | 0.058 | 1.83 | 1.76 |
| Cs3–Cl19 | 3.626 | 1 | 0.057 | 1.85 | 1.78 |
| Cs2–Cl21 | 3.687 | 1 | 0.050 | 1.88 | 1.81 |
| Cs3–Cl13 | 3.691 | 1 | 0.048 | 1.88 | 1.81 |
| Cs2–Cl26 | 3.738 | 1 | 0.044 | 1.91 | 1.83 |
| Cs2–Cl18 | 3.748 | 1 | 0.043 | 1.91 | 1.84 |
| Cs1–Cl1 | 3.759 | 1 | 0.043 | 1.92 | 1.84 |
| Cs3–Cl4 | 3.762 | 1 | 0.042 | 1.92 | 1.84 |
| Cs3–Cl24 | 3.867 | 1 | 0.030 | 2.01 | 1.86 |
| Cs3–Cl27 | 3.898 | 1 | 0.032 | 1.99 | 1.91 |
| Cs1–Cl14 | 3.954 | 1 | 0.027 | 2.02 | 1.94 |
| Cs2–Cl15 | 3.967 | 1 | 0.028 | 2.02 | 1.94 |
| Cs2–Cl6 | 3.981 | 1 | 0.024 | 2.07 | 1.91 |
| Cs1–Cl10 | 4.106 | 1 | 0.021 | 2.09 | 2.01 |
| Cs1–Au1 | 3.835 | 1 | 0.048 | 1.92 | 1.92 |
| K1–Au2 | 3.730 | 1 | 0.033 | 1.68 | 2.05 |
| K3–Au1 | 3.756 | 1 | 0.030 | 1.69 | 2.07 |
| K4–Au2 | 3.893 | 1 | 0.025 | 1.71 | 2.18 |

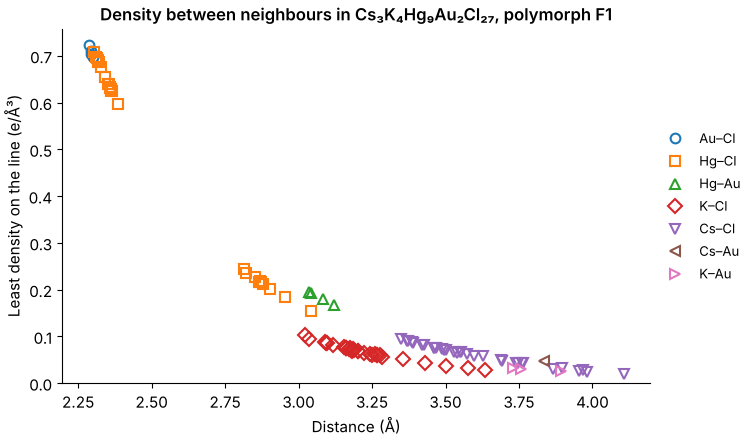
Ordering F1-2 (P1). The least electron density on the straight line between each pair of neighbours, against their distance.

This is the density in e/Å³ along the densest contact of each pair of elements, against the share of the way from the first atom to the second.

| Share | Au–Cl, 2.29 Å | Hg–Cl, 2.30 Å | Hg–Au, 3.03 Å | K–Cl, 3.02 Å | Cs–Cl, 3.35 Å | Cs–Au, 3.84 Å | K–Au, 3.73 Å |
| --- | --- | --- | --- | --- | --- | --- | --- |
| 0.15 | 45 | 42.7 | 17 | 4.26 | 10.8 | 5.6 | 3.24 |
| 0.20 | 16.2 | 16.7 | 7.02 | 2.79 | 2.86 | 1.8 | 1.54 |
| 0.25 | 7.99 | 8.31 | 2.84 | 1.47 | 1.39 | 0.935 | 0.607 |
| 0.30 | 3.91 | 4 | 1.23 | 0.695 | 0.797 | 0.475 | 0.226 |
| 0.35 | 1.98 | 2 | 0.589 | 0.321 | 0.435 | 0.228 | 0.0882 |
| 0.40 | 1.14 | 1.14 | 0.324 | 0.161 | 0.232 | 0.11 | 0.0426 |
| 0.45 | 0.804 | 0.801 | 0.219 | 0.107 | 0.132 | 0.0604 | 0.0332 |
| 0.50 | 0.723 | 0.708 | 0.196 | 0.112 | 0.0957 | 0.048 | 0.0408 |
| 0.55 | 0.786 | 0.761 | 0.236 | 0.163 | 0.107 | 0.0596 | 0.0642 |
| 0.60 | 0.956 | 0.922 | 0.354 | 0.271 | 0.167 | 0.1 | 0.115 |
| 0.65 | 1.22 | 1.18 | 0.63 | 0.469 | 0.298 | 0.193 | 0.22 |
| 0.70 | 1.56 | 1.51 | 1.26 | 0.804 | 0.554 | 0.411 | 0.468 |
| 0.75 | 1.9 | 1.85 | 2.82 | 1.31 | 0.999 | 0.998 | 1.13 |
| 0.80 | 2.61 | 2.53 | 6.7 | 1.89 | 1.63 | 2.75 | 3.1 |
| 0.85 | 8.06 | 7.75 | 16.2 | 2.77 | 2.31 | 8.24 | 9.04 |

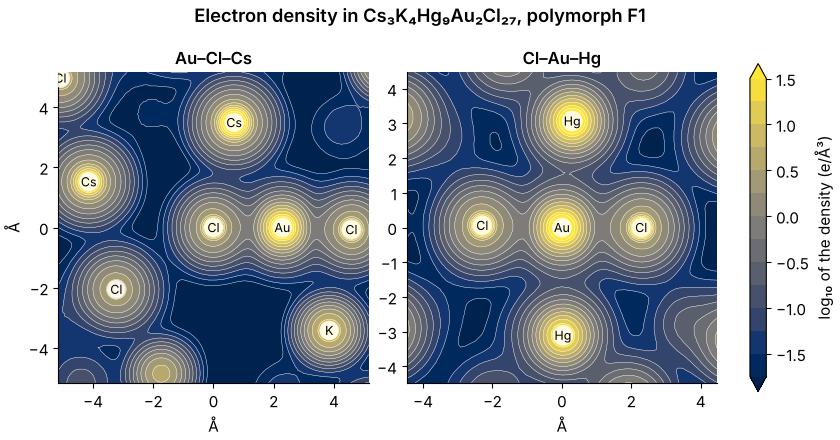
Ordering F1-2 (P1). The density of all electrons in planes through Au–Cl–Cs and Cl–Au–Hg, with contours a quarter of a decade apart. Atoms within 0.35 Å of a plane are labelled.

The electron localisation function, ELF, is near 1 where electrons pair, 0.5 in a uniform gas, and near 0 between closed shells. It was found from the smooth valence orbitals on a grid of 56×56×96 points, so it is only qualitative near a nucleus, and means nothing inside the cores. These are its values along the same lines.

| Share | Au–Cl | Hg–Cl | Hg–Au | K–Cl | Cs–Cl | Cs–Au | K–Au |
| --- | --- | --- | --- | --- | --- | --- | --- |
| 0.25 | 0.57 | 0.55 | 0.51 | 0.86 | 0.90 | 0.90 | 0.80 |
| 0.30 | 0.46 | 0.46 | 0.42 | 0.79 | 0.89 | 0.85 | 0.56 |
| 0.35 | 0.33 | 0.35 | 0.33 | 0.51 | 0.82 | 0.72 | 0.15 |
| 0.40 | 0.23 | 0.26 | 0.23 | 0.13 | 0.57 | 0.34 | 0.02 |
| 0.45 | 0.22 | 0.24 | 0.15 | 0.04 | 0.18 | 0.06 | 0.01 |
| 0.50 | 0.34 | 0.34 | 0.14 | 0.07 | 0.05 | 0.03 | 0.04 |
| 0.55 | 0.58 | 0.56 | 0.21 | 0.39 | 0.10 | 0.07 | 0.13 |
| 0.60 | 0.76 | 0.73 | 0.30 | 0.74 | 0.43 | 0.18 | 0.22 |
| 0.65 | 0.82 | 0.80 | 0.37 | 0.86 | 0.77 | 0.29 | 0.29 |
| 0.70 | 0.82 | 0.80 | 0.43 | 0.90 | 0.87 | 0.36 | 0.35 |
| 0.75 | 0.76 | 0.74 | 0.52 | 0.91 | 0.90 | 0.44 | 0.45 |

| Pair | Mean ELF where the density is least |
| --- | --- |
| Au–Cl | 0.34 |
| Hg–Cl | 0.25 |
| Hg–Au | 0.13 |
| K–Cl | 0.02 |
| Cs–Cl | 0.03 |
| Cs–Au | 0.03 |
| K–Au | 0.01 |

Its maxima above 0.6 that lie over 0.45 Å from every nucleus mark bonding pairs, lone pairs, or the closed outer shell of an anion or a cation. One this close to a heavy atom can lie inside its core. In a void with almost no density the function is unreliable. Those over 0.5 Å beyond the nearest atom's covalent radius aren't listed. This is the highest beside each site.

| Nearest site | ELF | Fractional position | Distance (Å) | Next nearest | Its distance (Å) |
| --- | --- | --- | --- | --- | --- |
| Cs1 | 0.91 | 0.196 0.875 0.635 | 0.89 | Cl16 | 2.75 |
| Cs2 | 0.91 | 0.125 0.411 0.833 | 0.88 | Cl22 | 2.95 |
| Cl10 | 0.91 | 0.375 0.304 0.708 | 0.75 | Hg1 | 2.60 |
| Cs3 | 0.91 | 0.589 0.714 0.281 | 0.90 | Cl17 | 2.93 |
| Cl8 | 0.91 | 0.821 0.625 0.865 | 0.78 | Hg1 | 2.61 |
| Cl9 | 0.91 | 0.357 0.821 0.406 | 0.81 | Hg6 | 2.68 |
| Cl14 | 0.91 | 0.589 0.946 0.479 | 0.82 | Hg5 | 2.67 |
| Cl20 | 0.91 | 0.429 0.750 0.792 | 0.78 | Au1 | 2.60 |
| Cl16 | 0.91 | 0.107 0.196 0.625 | 0.75 | Hg5 | 2.59 |
| Cl3 | 0.91 | 0.304 0.393 0.354 | 0.78 | Au2 | 2.65 |
| Cl4 | 0.91 | 0.732 0.304 0.344 | 0.76 | K1 | 2.52 |
| Cl11 | 0.91 | 0.821 0.589 0.260 | 0.80 | Hg6 | 2.67 |
| Cl26 | 0.91 | 0.232 0.411 0.542 | 0.78 | K4 | 2.54 |
| Cl17 | 0.91 | 0.554 0.482 0.219 | 0.82 | Cs3 | 2.61 |
| Cl6 | 0.91 | 0.875 0.125 0.802 | 0.79 | Au1 | 2.66 |
| Cl22 | 0.91 | 0.179 0.643 0.906 | 0.75 | Cs2 | 2.64 |
| Cl15 | 0.91 | 0.036 0.411 0.031 | 0.80 | K2 | 2.50 |
| Cl5 | 0.91 | 0.946 0.018 0.156 | 0.79 | K1 | 2.52 |
| Cl13 | 0.91 | 0.500 0.696 0.573 | 0.77 | Cs1 | 2.63 |
| Cl27 | 0.91 | 0.696 0.732 0.083 | 0.80 | K2 | 2.36 |
| Cl7 | 0.91 | 0.446 0.125 0.344 | 0.82 | K4 | 2.44 |
| Cl25 | 0.91 | 0.786 0.107 0.969 | 0.78 | K3 | 2.49 |
| Cl24 | 0.91 | 0.839 0.018 0.323 | 0.81 | K1 | 2.56 |
| Cl18 | 0.91 | 0.036 0.821 0.719 | 0.79 | Hg9 | 2.64 |
| Cl23 | 0.91 | 0.250 0.143 0.802 | 0.81 | Hg8 | 2.72 |
| Cl19 | 0.90 | 0.339 0.696 0.219 | 0.80 | Cs3 | 2.83 |
| Cl1 | 0.90 | 0.000 0.768 0.521 | 0.80 | Cs1 | 2.97 |
| Cl21 | 0.90 | 0.393 0.429 0.906 | 0.81 | Cs2 | 2.88 |
| Cl2 | 0.90 | 0.286 0.054 0.031 | 0.80 | K3 | 2.71 |
| Cl12 | 0.90 | 0.875 0.375 0.656 | 0.77 | Cs2 | 2.82 |
| K2 | 0.88 | 0.839 0.554 0.062 | 0.70 | Cl11 | 2.86 |
| K1 | 0.88 | 0.643 0.125 0.177 | 0.68 | Cl7 | 2.84 |
| K3 | 0.88 | 0.089 0.000 0.948 | 0.67 | Cl23 | 2.78 |
| K4 | 0.88 | 0.446 0.357 0.469 | 0.69 | Cl13 | 2.71 |
| Au1 | 0.64 | 0.696 0.929 0.771 | 0.49 | Cl6 | 1.97 |
| Au2 | 0.64 | 0.089 0.214 0.312 | 0.50 | Cl3 | 2.01 |
| Hg8 | 0.60 | 0.482 0.179 0.917 | 0.51 | Cl21 | 2.31 |
| Hg7 | 0.60 | 0.929 0.393 0.448 | 0.50 | Cl4 | 2.01 |
| Hg2 | 0.60 | 0.214 0.946 0.198 | 0.52 | Cl5 | 2.19 |
| Hg9 | 0.60 | 0.750 0.643 0.635 | 0.53 | Cl13 | 2.11 |

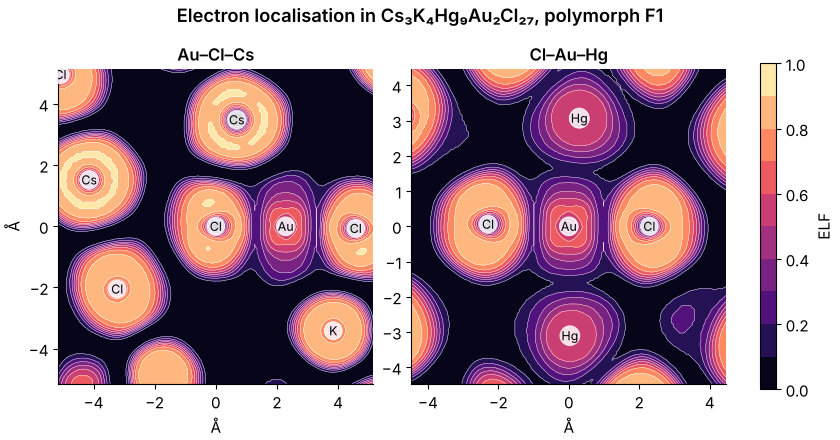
Ordering F1-2 (P1). The electron localisation function of the valence electrons in planes through Au–Cl–Cs and Cl–Au–Hg. Atoms within 0.35 Å of a plane are labelled, and values inside their cores mean nothing. Any specks or ragged edges where the density is low are numerical noise.

VASP averages an electron's electrostatic energy in the smooth density over a small sphere round each nucleus. Between atoms of one element, a lower energy tends to bind the core electrons more tightly. It isn't a core level, which also feels exchange and correlation, and the true shape of the atom's own shells inside its sphere. So calculated core levels can split by more or less. These are VASP's values in eV, with the atoms in order of atomic number.

```
 average (electrostatic) potential at core
       1-150.7664       2-150.9614       3-151.4628       4-151.4437       5-151.4488
       6-151.5390       7-151.4676       8-151.5656       9-151.5378      10-151.5877
      11-151.6516      12-150.8417      13-151.4625      14-151.5862      15-151.5373
      16-151.4839      17-151.4954      18-151.4499      19-150.7825      20-151.4330
      21-150.8399      22-151.3558      23-151.4800      24-151.4696      25-151.6734
      26-151.4071      27-151.6207      28 -83.5384      29 -83.4445      30 -83.4954
      31 -83.5444      32 -75.0194      33 -75.1226      34 -75.1606      35 -97.0539
      36 -97.0383      37 -98.8172      38 -98.7740      39 -98.6844      40 -98.6809
      41 -98.7786      42 -98.8391      43 -98.7653      44 -98.8172      45 -98.7810
```

| Site | Energy at the core (eV) | Below the element's mean (eV) | Madelung potential of the Bader charges (V) | Of the nominal charges (V) |
| --- | --- | --- | --- | --- |
| Cs1 | -75.019 | -0.08 | -6.13 | -8.81 |
| Cs2 | -75.123 | +0.02 | -6.26 | -8.97 |
| Cs3 | -75.161 | +0.06 | -6.18 | -8.77 |
| K1 | -83.538 | +0.03 | -6.48 | -9.29 |
| K2 | -83.445 | -0.06 | -6.51 | -9.49 |
| K3 | -83.495 | -0.01 | -6.58 | -9.40 |
| K4 | -83.544 | +0.04 | -6.68 | -9.74 |
| Hg1 | -98.817 | +0.05 | -7.14 | -14.87 |
| Hg2 | -98.774 | 0.00 | -6.96 | -13.79 |
| Hg3 | -98.684 | -0.09 | -7.38 | -14.74 |
| Hg4 | -98.681 | -0.09 | -7.51 | -14.73 |
| Hg5 | -98.779 | +0.01 | -7.33 | -15.06 |
| Hg6 | -98.839 | +0.07 | -7.33 | -15.04 |
| Hg7 | -98.765 | -0.01 | -6.80 | -13.47 |
| Hg8 | -98.817 | +0.05 | -6.70 | -13.28 |
| Hg9 | -98.781 | +0.01 | -6.71 | -13.33 |
| Au1 | -97.054 | +0.01 | -2.11 | -5.67 |
| Au2 | -97.038 | -0.01 | -2.29 | -5.88 |
| Cl1 | -150.766 | -0.62 | +5.45 | +10.41 |
| Cl2 | -150.961 | -0.42 | +5.76 | +11.19 |
| Cl3 | -151.463 | +0.08 | +3.94 | +9.08 |
| Cl4 | -151.444 | +0.06 | +4.29 | +8.14 |
| Cl5 | -151.449 | +0.07 | +4.23 | +8.29 |
| Cl6 | -151.539 | +0.16 | +4.16 | +9.31 |
| Cl7 | -151.468 | +0.08 | +4.41 | +7.94 |
| Cl8 | -151.566 | +0.18 | +4.10 | +7.90 |
| Cl9 | -151.538 | +0.15 | +3.80 | +7.73 |
| Cl10 | -151.588 | +0.20 | +4.06 | +7.75 |
| Cl11 | -151.652 | +0.27 | +4.32 | +8.33 |
| Cl12 | -150.842 | -0.54 | +5.57 | +10.66 |
| Cl13 | -151.463 | +0.08 | +4.48 | +8.39 |
| Cl14 | -151.586 | +0.20 | +4.09 | +7.81 |
| Cl15 | -151.537 | +0.15 | +4.42 | +8.00 |
| Cl16 | -151.484 | +0.10 | +3.87 | +7.72 |
| Cl17 | -151.495 | +0.11 | +4.44 | +7.93 |
| Cl18 | -151.450 | +0.07 | +4.17 | +8.19 |
| Cl19 | -150.782 | -0.60 | +5.21 | +10.29 |
| Cl20 | -151.433 | +0.05 | +4.00 | +9.32 |
| Cl21 | -150.840 | -0.54 | +5.80 | +10.51 |
| Cl22 | -151.356 | -0.03 | +3.77 | +7.35 |
| Cl23 | -151.480 | +0.10 | +4.60 | +8.35 |
| Cl24 | -151.470 | +0.09 | +4.10 | +8.99 |
| Cl25 | -151.673 | +0.29 | +5.07 | +9.06 |
| Cl26 | -151.407 | +0.02 | +4.25 | +8.10 |
| Cl27 | -151.621 | +0.24 | +4.52 | +8.17 |

The Madelung potentials are Ewald sums over point charges at the other nuclei. A higher one binds electrons more tightly, but it leaves out the atom's own charge and the shapes of its neighbours, so it need not follow small shifts. Their energy, E = ½ Σ qV, is -1.79 eV per atom with the Bader charges and -6.31 with the nominal ones.

### Means over the orderings

The weights are scaled to add to one: 0.572 and 0.428. The spread is the weighted standard deviation.

| Element | Bader charge (e) | Spread between orderings (e) | Volume (Å³) |
| --- | --- | --- | --- |
| Cs | +0.875 | 0.000 | 36.37 |
| K | +0.870 | 0.000 | 21.46 |
| Hg | +0.865 | 0.000 | 22.82 |
| Au | +0.283 | 0.001 | 27.98 |
| Cl | -0.535 | 0.000 | 31.15 |

| Pair | Distance (Å) | Least density (e/Å³) | Orderings that have it |
| --- | --- | --- | --- |
| Au–Cl | 2.294 | 0.709 | F1-1 (P1) and F1-2 (P1) |
| Hg–Cl | 2.541 | 0.492 | F1-1 (P1) and F1-2 (P1) |
| Hg–Au | 3.066 | 0.185 | F1-1 (P1) and F1-2 (P1) |
| K–Cl | 3.229 | 0.067 | F1-1 (P1) and F1-2 (P1) |
| Cs–Cl | 3.606 | 0.061 | F1-1 (P1) and F1-2 (P1) |
| Cs–Au | 3.833 | 0.048 | F1-1 (P1) and F1-2 (P1) |
| K–Au | 3.803 | 0.029 | F1-1 (P1) and F1-2 (P1) |

## Elastic constants of Cs3K4Hg9Au2Cl27, polymorph F1

The elastic tensor says how hard the crystal is to deform in each way, and so whether it is mechanically stable, how stiff a polycrystal or a film of it would be, and how fast sound travels in it. It is found here by straining the cell a little, relaxing the atoms and reading the stress.

This polymorph has several orderings, and the values are for one of them: F1-1, 45 atoms in P1, standing for 51% of the weight at 300 K.

### The set-up

The calculations are in VASP, with the projector augmented-wave method, plane waves up to 600 eV and r²SCAN+rVV10. The cell has 45 atoms, and its k-mesh is 2×2×1, centred on Γ. There is no spin polarisation or spin–orbit coupling. Every distorted cell keeps that mesh and the same Fourier grids, of which the finer is 144×144×240, so that the errors of the grids cancel between cells. VASP calculates one fixed geometry at a time, which is called a point, and a quasi-Newton optimiser outside it moves the atoms between points, with a first guess at the curvatures that it corrects as it goes. The first point of a run starts from rough orbitals in PBE.

These settings move the minimum a little, so the cell was relaxed again, from where an earlier relaxation had ended, and then the atoms alone. The points' volumes were 1296.71, 1322.80, 1295.42, 1295.52, 1295.52, 1295.52, 1295.52, 1295.52, 1295.52, 1295.52, 1295.52, 1295.52, 1295.52, 1295.52, 1295.52, 1295.52, 1295.52, 1295.52 and 1295.52 Å³. The second is a deliberate change, which tests the stress against the energy. A soft crystal's stress depends strongly on where its atoms sit, so the limit on forces is 3 meV/Å, or 6 after eight points. VASP's input for the last of these points was:

```
ENCUT = 600
PREC = Normal
LASPH = True
GGA_COMPAT = False
LMAXMIX = 6
LREAL = False
ISIF = 2
ALGO = Normal
EDIFF = 2.25e-06
NELM = 100
NELMIN = 14
NBANDS = 276
ISMEAR = 0
SIGMA = 0.03
NGXF = 144
NGYF = 144
NGZF = 240
NGX = 60
NGY = 60
NGZ = 100
AMIX = 0.4
AMIX_MAG = 0.6
BMIX_MAG = 0.3
AMIN = 0.1
METAGGA = R2SCAN
LUSE_VDW = True
IVDW_NL = 2
BPARAM = 11.95
CPARAM = 0.0093
```

At the first point the electrons settled in these cycles, whose columns are the step, the energy in eV, its change, the change of the band energy, the number of evaluations, and the residuals of the orbitals and of the density:

```
DAV:   1    -0.860171558655E+03   -0.86017E+03   -0.96499E+00  3180   0.147E+01    0.826E+00
DAV:   2    -0.860156110412E+03    0.15448E-01   -0.52742E-01  4095   0.407E+00    0.504E+00
DAV:   3    -0.860163149057E+03   -0.70386E-02   -0.15122E-01  4125   0.212E+00    0.104E+00
DAV:   4    -0.860161060673E+03    0.20884E-02   -0.24421E-02  4095   0.113E+00    0.812E-01
DAV:   5    -0.860161472732E+03   -0.41206E-03   -0.67818E-03  4395   0.285E-01    0.273E-01
DAV:   6    -0.860161417220E+03    0.55511E-04   -0.88665E-04  4110   0.266E-01    0.151E-01
DAV:   7    -0.860161451449E+03   -0.34229E-04   -0.35994E-04  3810   0.885E-02    0.669E-02
DAV:   8    -0.860161432436E+03    0.19013E-04   -0.62937E-05  3795   0.513E-02    0.178E-02
DAV:   9    -0.860161431411E+03    0.10247E-05   -0.18229E-05  2670   0.147E-02
```

For each point the next listing has VASP's last cycle, its energy in eV and its stress, and then the largest force. The stress is in kbar, in the order xx, yy, zz, xy, yz, zx, and is positive in compression. Below, stresses are multiplied by −0.1, to be in GPa and positive in tension, and are put in the order xx, yy, zz, yz, xz, xy.

```
point 1
DAV:   9    -0.860161431411E+03    0.10247E-05   -0.18229E-05  2670   0.147E-02
   1 F= -.86016143E+03 E0= -.86016143E+03  d E =-.164436E-53
  in kB      -0.62186    -0.52253    -0.42828    -0.12219    -0.05906    -0.14784
  largest force 47.2 meV/Å
point 2
DAV:  11    -0.860135199798E+03   -0.92650E-06   -0.99432E-06  2610   0.224E-02
   1 F= -.86013520E+03 E0= -.86013520E+03  d E =-.151916E-21
  in kB      -3.79638    -3.53245    -3.62572    -0.03425    -0.07391    -0.20163
  largest force 43.0 meV/Å
point 3
DAV:  13    -0.860163706945E+03    0.48173E-06   -0.92478E-06  2595   0.125E-02
   1 F= -.86016371E+03 E0= -.86016371E+03  d E =-.974457E-27
  in kB      -0.32620    -0.32957    -0.27620    -0.04963    -0.02182    -0.03709
  largest force 20.8 meV/Å
point 4
DAV:  12    -0.860164476348E+03   -0.74181E-06   -0.19335E-06  1635   0.824E-03
   1 F= -.86016448E+03 E0= -.86016448E+03  d E =-.129508E-25
  in kB      -0.25912    -0.29640    -0.25522    -0.00223    -0.00568     0.01389
  largest force 11.3 meV/Å
point 5
DAV:   5    -0.860164477400E+03    0.47708E-07   -0.52212E-07  1320   0.496E-03
   1 F= -.86016448E+03 E0= -.86016448E+03  d E =-.256849E-25
  in kB      -0.29281    -0.32668    -0.28830    -0.00213    -0.00426     0.01040
  largest force 5.0 meV/Å
point 6
DAV:  11    -0.860164501643E+03    0.15932E-06   -0.48980E-06  1905   0.109E-02
   1 F= -.86016450E+03 E0= -.86016450E+03  d E =-.364191E-25
  in kB      -0.35582    -0.36303    -0.30573    -0.03051    -0.02499    -0.00872
  largest force 3.8 meV/Å
point 7
DAV:  12    -0.860164213940E+03   -0.91750E-08   -0.10758E-05  2790   0.134E-02
   1 F= -.86016421E+03 E0= -.86016421E+03  d E =-.322630E-25
  in kB      -0.44667    -0.41810    -0.34062    -0.06175    -0.05182    -0.03520
  largest force 12.3 meV/Å
point 8
DAV:  12    -0.860164477721E+03    0.10426E-07   -0.70789E-06  2310   0.101E-02
   1 F= -.86016448E+03 E0= -.86016448E+03  d E =-.167783E-24
  in kB      -0.37622    -0.37443    -0.31618    -0.03502    -0.02744    -0.01613
  largest force 10.0 meV/Å
point 9
DAV:  14    -0.860164507000E+03   -0.46392E-07   -0.60917E-07  1320   0.507E-03
   1 F= -.86016451E+03 E0= -.86016451E+03  d E =-.529413E-24
  in kB      -0.34902    -0.35368    -0.30855    -0.02423    -0.02214    -0.01613
  largest force 4.3 meV/Å
point 10
DAV:  14    -0.860164420734E+03    0.37617E-08   -0.17053E-07  1320   0.306E-03
   1 F= -.86016442E+03 E0= -.86016442E+03  d E =-.135002E-23
  in kB      -0.29039    -0.31374    -0.29582    -0.01315    -0.00650    -0.00680
  largest force 5.9 meV/Å
point 11
DAV:  14    -0.860164418007E+03   -0.10376E-06   -0.52758E-07  1320   0.432E-03
   1 F= -.86016442E+03 E0= -.86016442E+03  d E =-.204916E-23
  in kB      -0.30339    -0.33491    -0.29644    -0.02013    -0.01195     0.00355
  largest force 4.1 meV/Å
point 12
DAV:  14    -0.860163529263E+03   -0.13489E-05   -0.11063E-05  2535   0.102E-02
   1 F= -.86016353E+03 E0= -.86016353E+03  d E =-.194351E-23
  in kB      -0.43891    -0.46102    -0.32518    -0.05593    -0.04845     0.00684
  largest force 20.3 meV/Å
point 13
DAV:  14    -0.860164480551E+03   -0.44562E-06   -0.27864E-06  1680   0.914E-03
   1 F= -.86016448E+03 E0= -.86016448E+03  d E =-.807421E-23
  in kB      -0.35627    -0.37789    -0.32047    -0.02765    -0.01940    -0.00293
  largest force 8.4 meV/Å
point 14
DAV:  14    -0.860164417802E+03   -0.48752E-06   -0.38119E-06  1725   0.825E-03
   1 F= -.86016442E+03 E0= -.86016442E+03  d E =-.247870E-22
  in kB      -0.38564    -0.38847    -0.32655    -0.02770    -0.01934    -0.01637
  largest force 12.6 meV/Å
point 15
DAV:  14    -0.860164426096E+03   -0.85172E-07   -0.97508E-07  1320   0.571E-03
   1 F= -.86016443E+03 E0= -.86016443E+03  d E =-.359691E-22
  in kB      -0.40689    -0.38870    -0.33481    -0.03201    -0.02369    -0.02281
  largest force 8.0 meV/Å
point 16
DAV:  14    -0.860164444139E+03   -0.14419E-06   -0.35918E-06  1500   0.885E-03
   1 F= -.86016444E+03 E0= -.86016444E+03  d E =-.755965E-22
  in kB      -0.38344    -0.38146    -0.33081    -0.03210    -0.02770    -0.01238
  largest force 13.8 meV/Å
point 17
DAV:  14    -0.860164275460E+03   -0.33462E-07   -0.89107E-07  1440   0.711E-03
   1 F= -.86016428E+03 E0= -.86016428E+03  d E =-.925717E-22
  in kB      -0.31349    -0.34735    -0.30802    -0.03357    -0.02311     0.01127
  largest force 5.7 meV/Å
point 18
DAV:  14    -0.860164486008E+03   -0.14510E-06   -0.86384E-07  1380   0.451E-03
   1 F= -.86016449E+03 E0= -.86016449E+03  d E =-.150807E-21
  in kB      -0.37346    -0.37233    -0.32306    -0.03437    -0.02680    -0.01150
  largest force 3.0 meV/Å
point 19
DAV:  14    -0.860164486074E+03   -0.65484E-09   -0.60863E-09  1320   0.601E-04
   1 F= -.86016449E+03 E0= -.86016449E+03  d E =-.198666E-21
  in kB      -0.37727    -0.37651    -0.32778    -0.03410    -0.02683    -0.01185
  largest force 2.1 meV/Å
```

The last point's cell, and its atoms' positions in Å and forces in eV/Å, follow. The atoms are in the order 27 Cl, 4 K, 3 Cs, 2 Au and 9 Hg.

```
  volume of cell :     1295.52
      direct lattice vectors                 reciprocal lattice vectors
     9.207591994 -0.010233435 -0.000461010     0.108611372  0.004142116  0.014780538
    -0.354936657  9.304853221  0.000566522     0.000120577  0.107474025  0.022546819
    -1.936971104 -3.170209072 15.121808864     0.000003307 -0.000003900  0.066129261

 POSITION                                       TOTAL-FORCE (eV/Angst)
 -----------------------------------------------------------------------------------
      7.25957      5.29166      7.49556        -0.000377      0.000717     -0.000695
      3.14847      0.42399      0.87549         0.001171      0.000005     -0.000345
      1.30496      2.63049      4.62922        -0.000476      0.000412     -0.000084
      5.88178      2.17111      5.72524         0.001088      0.000710     -0.000215
      8.53220      8.54096      1.88534        -0.000046      0.001168     -0.000105
      5.96278     -1.38061     11.63934        -0.000258     -0.000211      0.000084
      3.65587     -0.48597      4.39612         0.000546     -0.000496      0.000954
      5.78071      2.54865     13.21789         0.000371     -0.001042     -0.000475
      1.51841      6.51515      6.54726         0.000160     -0.000011      0.000382
      2.67463      0.34412     10.61320        -0.001055      0.000194     -0.001491
      7.56182      4.65769      3.72111         0.000296      0.000697     -0.000397
      6.11225      1.60743      9.42931        -0.000031     -0.000207     -0.001164
      3.64722      4.19159      8.51870         0.000215      0.000380     -0.000012
      4.38414      7.55562      8.10493        -0.000616      0.000548     -0.000922
      0.57990      3.10555      0.21894        -0.000229     -0.000751      0.000534
     -0.02807     -0.77576      8.99480        -0.000513     -0.000297      0.000488
      4.57964      3.26655      2.68678         0.000783     -0.000053     -0.000266
     -1.68439      4.80986     11.11565         0.000793      0.000046     -0.000074
      1.90512      5.84294      2.74967        -0.000893     -0.000257     -0.000392
      2.74169      4.36875     12.09156        -0.000030     -0.000304      0.000679
      2.29744      0.98345     14.24595         0.000284      0.000330      0.000302
     -0.43741      3.61017     14.23788         0.000383      0.001106     -0.001453
      0.80486     -2.03595     12.37471        -0.000569     -0.000503     -0.000405
      7.79197     -0.97391      5.43352         0.000133     -0.000476      0.000834
      4.71081     -1.80411     15.05627        -0.000340     -0.000987     -0.000296
      0.39989      2.77260      8.54784         0.000855      0.000528      0.000305
      5.44874      7.00278      1.56168        -0.001159     -0.001233      0.000555
      6.14317      0.53096      2.93136        -0.000203     -0.000539      0.000135
      6.96326      4.42148      0.75586        -0.001104     -0.000227      0.000188
     -1.99791      6.30660     14.04665        -0.000316      0.000146      0.000834
      0.96169      5.69274      9.58848         0.000186      0.000177      0.000817
     -0.46494      1.25835     11.81265         0.000514      0.000238      0.000178
      4.57027      5.59139      5.20019         0.000016      0.000124     -0.000308
      3.02485      1.03919      7.32675        -0.000063      0.000503     -0.000679
      4.16976      6.13852     11.81475        -0.000076     -0.000123      0.000116
     -0.05408      0.84620      5.06705         0.000793      0.000405     -0.000066
      4.23478      1.49019     11.86069         0.000387      0.000482      0.000991
      1.35502      8.61993      3.07476         0.000062     -0.000663     -0.000214
      3.43604      6.85455      0.39320         0.000942     -0.000085      0.000659
      2.55674      3.29829      1.47498         0.000062     -0.000488     -0.000575
      6.95032     -1.22415      8.54155         0.000162      0.000902      0.001556
     -0.02796      5.59839      5.08749         0.000350     -0.000608     -0.000472
      7.68165      2.49910      7.21146        -0.001941     -0.000881     -0.000307
      2.68907     -1.78184     13.78284         0.000676      0.000797      0.000714
      5.65115      4.45676      9.72546        -0.000931     -0.000172      0.000107
 -----------------------------------------------------------------------------------
    total drift:                               -0.002119      0.000167     -0.004138
```

This is the unstrained structure of polymorph F1. Reduced by its symmetry, with the conventional cell in Å and degrees and one atom of each site, it is:

```
P1; a 9.208, b 9.312, c 15.571, α 101.5, β 97.1, γ 92.2
Cs 0.129 0.402 0.781
Cs 0.596 0.719 0.344
Cs 0.441 0.277 0.485
K 0.713 0.124 0.194
K 0.786 0.493 0.050
K 0.017 0.994 0.929
K 0.270 0.828 0.634
Hg 0.641 0.428 0.784
Hg 0.228 0.996 0.203
Hg 0.407 0.746 0.026
Hg 0.313 0.388 0.098
Hg 0.876 0.062 0.565
Hg 0.095 0.716 0.336
Hg 0.951 0.432 0.477
Hg 0.488 0.120 0.911
Hg 0.776 0.699 0.643
Au 0.653 0.927 0.781
Au 0.073 0.205 0.335
Cl 0.921 0.739 0.496
Cl 0.357 0.066 0.058
Cl 0.221 0.387 0.306
Cl 0.732 0.363 0.379
Cl 0.990 0.961 0.125
Cl 0.814 0.115 0.770
Cl 0.460 0.047 0.291
Cl 0.834 0.573 0.874
Cl 0.289 0.848 0.433
Cl 0.449 0.277 0.702
Cl 0.896 0.585 0.246
Cl 0.810 0.386 0.624
Cl 0.539 0.643 0.563
Cl 0.627 0.995 0.536
Cl 0.079 0.339 0.014
Cl 0.127 0.119 0.595
Cl 0.551 0.412 0.178
Cl 0.001 0.767 0.735
Cl 0.272 0.690 0.182
Cl 0.495 0.742 0.800
Cl 0.464 0.427 0.942
Cl 0.178 0.709 0.942
Cl 0.262 0.060 0.818
Cl 0.923 0.019 0.359
Cl 0.727 0.146 0.996
Cl 0.181 0.491 0.565
Cl 0.644 0.788 0.103
Cs has 9 or 11 Cl at 3.36–4.00 Å; K has 7 or 8 Cl at 3.03–3.63 Å; Hg has 2 or 4 Cl at 2.30–2.83 Å; Au has 2 Cl at 2.29–2.30 Å.
```

Tensors and directions refer to the frame that has x along a and y in the plane of a and b. In it the conventional cell's vectors, in Å, are:

```
a = 9.2076 -0.0102 -0.0005
b = -0.3549 9.3049 0.0006
c = -1.9370 -3.1702 15.1218
```

### The strained cells

Hooke's law in Voigt's notation is σ = C ε, where the indices 1 to 6 stand for xx, yy, zz, yz, xz and xy, and a shear is the engineering strain, twice the tensor's entry. The symmetry of this cell leaves 21 independent constants. Each strain gives six stresses, and 6 strains fix them all. Each is taken with both signs, and half the difference of the two stresses is used, which cancels the stress at rest and the term of second order. In each run the first point has the atoms carried along by the strain, and the later ones relax them at a fixed cell. The last geometry is calculated again, from its own orbitals, since the stress settles later than the energy. The forces' change between such repeats is their noise, and can take them a little over the limit.

Strain 1 is ε₁ = 1%.

```
point 1
DAV:   9    -0.860130187541E+03    0.10333E-05   -0.12981E-05  2565   0.132E-02
   1 F= -.86013019E+03 E0= -.86013019E+03  d E =-.338075E-64
  in kB      -8.92971    -3.15271    -3.83380    -1.19554    -0.63346    -2.41153
  largest force 223.7 meV/Å
point 2
DAV:  11    -0.860153725060E+03    0.80564E-06   -0.37456E-06  1800   0.971E-03
   1 F= -.86015373E+03 E0= -.86015373E+03  d E =-.128119E-34
  in kB      -3.15755    -1.45595    -1.50913     0.17819    -0.00640    -0.12858
  largest force 8.9 meV/Å
point 3
DAV:   9    -0.860153892331E+03    0.14605E-05   -0.44580E-06  2040   0.130E-02
   1 F= -.86015389E+03 E0= -.86015389E+03  d E =-.963939E-27
  in kB      -3.14305    -1.49160    -1.47165     0.15898    -0.00882    -0.09343
  largest force 3.7 meV/Å
point 4
DAV:  12    -0.860153377703E+03   -0.53829E-06   -0.34695E-06  1800   0.918E-03
   1 F= -.86015338E+03 E0= -.86015338E+03  d E =-.397132E-23
  in kB      -3.13186    -1.48959    -1.45487     0.14358    -0.00428    -0.07951
  largest force 8.9 meV/Å
point 5
DAV:  14    -0.860153848498E+03   -0.53285E-06   -0.17544E-06  1470   0.701E-03
   1 F= -.86015385E+03 E0= -.86015385E+03  d E =-.808083E-22
  in kB      -3.18060    -1.49978    -1.49727     0.15244    -0.00687    -0.10564
  largest force 5.1 meV/Å
point 6
DAV:  14    -0.860153853329E+03   -0.28303E-08   -0.34403E-07  1320   0.438E-03
   1 F= -.86015385E+03 E0= -.86015385E+03  d E =-.172331E-21
  in kB      -3.23320    -1.51301    -1.52791     0.14631    -0.00954    -0.12171
  largest force 6.2 meV/Å
point 7
DAV:  14    -0.860153871646E+03   -0.27427E-06   -0.36182E-06  1590   0.867E-03
   1 F= -.86015387E+03 E0= -.86015387E+03  d E =-.228384E-21
  in kB      -3.23894    -1.50883    -1.54209     0.16231    -0.00510    -0.12664
  largest force 12.3 meV/Å
point 8
DAV:  14    -0.860153881210E+03   -0.93860E-09   -0.21744E-06  1380   0.768E-03
   1 F= -.86015388E+03 E0= -.86015388E+03  d E =-.376198E-21
  in kB      -3.18673    -1.49079    -1.51474     0.16388    -0.00712    -0.10934
  largest force 10.3 meV/Å
point 9
DAV:  14    -0.860153879906E+03    0.17614E-06   -0.30474E-07  1320   0.355E-03
   1 F= -.86015388E+03 E0= -.86015388E+03  d E =-.543616E-21
  in kB      -3.15907    -1.47618    -1.50506     0.16425    -0.00592    -0.09731
  largest force 2.2 meV/Å
point 10
DAV:  14    -0.860153661082E+03    0.76740E-07   -0.17077E-05  2700   0.117E-02
   1 F= -.86015366E+03 E0= -.86015366E+03  d E =-.102177E-20
  in kB      -3.13536    -1.46661    -1.50202     0.15123     0.00435    -0.08530
  largest force 18.9 meV/Å
point 11
DAV:  14    -0.860153890636E+03   -0.89560E-07   -0.28441E-07  1320   0.359E-03
   1 F= -.86015389E+03 E0= -.86015389E+03  d E =-.947437E-21
  in kB      -3.17215    -1.47158    -1.50340     0.15737    -0.00098    -0.10461
  largest force 14.7 meV/Å
point 12
DAV:  14    -0.860153767477E+03   -0.36875E-07   -0.11828E-06  1320   0.738E-03
   1 F= -.86015377E+03 E0= -.86015377E+03  d E =-.107477E-20
  in kB      -3.21393    -1.49066    -1.51995     0.14311     0.00720    -0.11898
  largest force 14.6 meV/Å
point 13
DAV:  14    -0.860153889894E+03    0.15426E-06   -0.12143E-06  1320   0.826E-03
   1 F= -.86015389E+03 E0= -.86015389E+03  d E =-.132031E-20
  in kB      -3.20134    -1.49519    -1.51681     0.15265     0.00234    -0.11781
  largest force 12.1 meV/Å
point 14
DAV:  14    -0.860153818463E+03    0.39290E-08   -0.37739E-07  1350   0.508E-03
   1 F= -.86015382E+03 E0= -.86015382E+03  d E =-.211294E-20
  in kB      -3.13928    -1.47252    -1.48232     0.17943    -0.01390    -0.09762
  largest force 13.4 meV/Å
point 15
DAV:  14    -0.860153906667E+03   -0.96181E-07   -0.65869E-07  1320   0.493E-03
   1 F= -.86015391E+03 E0= -.86015391E+03  d E =-.241984E-20
  in kB      -3.18669    -1.48259    -1.49853     0.16190    -0.00786    -0.11634
  largest force 3.2 meV/Å
point 16
DAV:  14    -0.860153906764E+03   -0.19209E-08   -0.10039E-08  1320   0.664E-04
   1 F= -.86015391E+03 E0= -.86015391E+03  d E =-.287787E-20
  in kB      -3.18881    -1.48498    -1.50082     0.16202    -0.00777    -0.11623
  largest force 2.9 meV/Å
```

The last point's cell, positions and forces are:

```
  volume of cell :     1308.47
      direct lattice vectors                 reciprocal lattice vectors
     9.299667900 -0.010233400 -0.000461000     0.107536012  0.004142117  0.014780538
    -0.358486100  9.304853200  0.000566500     0.000119383  0.107474025  0.022546819
    -1.956340800 -3.170209100 15.121808900     0.000003274 -0.000003900  0.066129261

 POSITION                                       TOTAL-FORCE (eV/Angst)
 -----------------------------------------------------------------------------------
      7.31957      5.28660      7.49391         0.000340      0.000261      0.000203
      3.17915      0.42012      0.87572        -0.000362      0.000334     -0.000293
      1.30130      2.64538      4.62210        -0.000156      0.000144     -0.000300
      5.95588      2.17094      5.71904        -0.000225      0.000284      0.000122
      8.62102      8.55374      1.88084        -0.000837     -0.000988     -0.000553
      6.00080     -1.38020     11.63299         0.000420      0.000095      0.000639
      3.65901     -0.48350      4.39376        -0.000844      0.000057     -0.000725
      5.84819      2.50620     13.21200         0.000248     -0.000456     -0.000178
      1.53499      6.47753      6.55496        -0.000564      0.000218      0.000469
      2.69471      0.37236     10.60239         0.000155     -0.000126      0.000153
      7.63197      4.69750      3.72135        -0.000668      0.000139      0.000464
      6.17987      1.62390      9.42845         0.000392     -0.000369      0.000242
      3.69870      4.22485      8.53431         0.000445     -0.000639      0.000602
      4.45312      7.59744      8.06597         0.000397     -0.000491      0.000747
      0.59784      3.11417      0.23558         0.000127      0.000340      0.000295
     -0.04484     -0.79920      9.01043         0.000467     -0.000596      0.000550
      4.61284      3.25478      2.68859        -0.000092      0.000187      0.000397
     -1.70984      4.81504     11.12118         0.000396     -0.000174      0.000600
      1.92526      5.84714      2.74638        -0.000031      0.000388     -0.000369
      2.79049      4.36205     12.11242         0.000324     -0.000431      0.000650
      2.32354      0.97266     14.24915        -0.000289      0.000258      0.000170
     -0.42577      3.61916     14.22502        -0.000379     -0.000164     -0.000253
      0.83863     -2.03992     12.38119         0.000443     -0.000085      0.000378
      7.89650     -0.96822      5.43558        -0.000338     -0.000213      0.000097
      4.75041     -1.82423     15.06342         0.000051      0.000711      0.000498
      0.39150      2.76169      8.53799         0.000050     -0.000112     -0.000164
      5.48081      6.98530      1.55699        -0.000478      0.000008     -0.000327
      6.18774      0.50401      2.94176         0.000015     -0.000020      0.000036
      7.01918      4.40113      0.75779         0.000313     -0.000192     -0.000146
     -2.00381      6.32275     14.04294         0.000135     -0.000177     -0.000123
      0.96491      5.67227      9.60597        -0.000291      0.000371      0.000048
     -0.46636      1.24961     11.81368        -0.000181      0.000147      0.000088
      4.61098      5.59397      5.19413         0.000020     -0.000147     -0.000157
      3.06643      1.08050      7.31701        -0.000042      0.000347     -0.000012
      4.21194      6.13493     11.82372        -0.000136      0.000385     -0.000461
     -0.05013      0.85645      5.06353         0.000853      0.000075      0.000214
      4.28173      1.47848     11.85351        -0.000936     -0.000036      0.000549
      1.35678      8.61851      3.06512         0.002191      0.000364      0.001912
      3.46436      6.84941      0.38845         0.000974      0.000469      0.000697
      2.58538      3.29551      1.48050        -0.000106     -0.000340     -0.001505
      7.02656     -1.22296      8.52929        -0.001031      0.001754     -0.001448
     -0.02975      5.59731      5.09201         0.001248     -0.001575     -0.000704
      7.75487      2.49928      7.20990        -0.000471      0.000763      0.000153
      2.72218     -1.78841     13.79568        -0.001179     -0.001320     -0.001799
      5.71304      4.46546      9.73342        -0.000373      0.000551     -0.001461
 -----------------------------------------------------------------------------------
    total drift:                               -0.001716     -0.002528     -0.002719
```

Strain 1 reversed is ε₁ = −1%.

```
point 1
DAV:   9    -0.860126887818E+03    0.22368E-05   -0.12653E-05  2565   0.130E-02
   1 F= -.86012689E+03 E0= -.86012689E+03  d E =-.369167E-53
  in kB       8.83957     2.57791     3.52896     1.24356     0.63081     2.63157
  largest force 251.1 meV/Å
point 2
DAV:  11    -0.860150641373E+03    0.82897E-06   -0.62821E-06  2025   0.141E-02
   1 F= -.86015064E+03 E0= -.86015064E+03  d E =-.119658E-43
  in kB       2.91759     0.93557     1.07587    -0.10835    -0.04716     0.22206
  largest force 16.6 meV/Å
point 3
DAV:  12    -0.860150550981E+03   -0.19754E-07   -0.12530E-06  1500   0.678E-03
   1 F= -.86015055E+03 E0= -.86015055E+03  d E =-.346661E-31
  in kB       2.89461     0.97942     1.08238    -0.15297    -0.01524     0.13779
  largest force 7.3 meV/Å
point 4
DAV:   8    -0.860150809722E+03   -0.13885E-05   -0.74158E-06  2070   0.158E-02
   1 F= -.86015081E+03 E0= -.86015081E+03  d E =-.931472E-29
  in kB       2.83914     0.93489     1.03672    -0.13267    -0.03493     0.14128
  largest force 13.4 meV/Å
point 5
DAV:  14    -0.860149893355E+03    0.26439E-06   -0.37410E-06  1845   0.891E-03
   1 F= -.86014989E+03 E0= -.86014989E+03  d E =-.765867E-26
  in kB       2.76305     0.91134     0.97716    -0.10213    -0.09292     0.14395
  largest force 19.8 meV/Å
point 6
DAV:  14    -0.860150815120E+03   -0.67888E-06   -0.63721E-06  2190   0.881E-03
   1 F= -.86015082E+03 E0= -.86015082E+03  d E =-.562197E-25
  in kB       2.78612     0.91602     1.00432    -0.13823    -0.04793     0.13847
  largest force 9.0 meV/Å
point 7
DAV:  14    -0.860150721207E+03   -0.16257E-06   -0.86092E-06  2415   0.953E-03
   1 F= -.86015072E+03 E0= -.86015072E+03  d E =-.321822E-24
  in kB       2.84166     0.98325     1.06065    -0.13125    -0.04565     0.14546
  largest force 30.0 meV/Å
point 8
DAV:  19    -0.860150141813E+03    0.16538E-06   -0.98810E-07  1455   0.635E-03
   1 F= -.86015014E+03 E0= -.86015014E+03  d E =-.992001E-24
  in kB       2.78941     0.94893     1.02359    -0.13167    -0.04387     0.14046
  largest force 11.7 meV/Å
point 9
DAV:  15    -0.860150630212E+03    0.54926E-07   -0.25065E-06  1620   0.103E-02
   1 F= -.86015063E+03 E0= -.86015063E+03  d E =-.123574E-23
  in kB       2.77888     0.93807     1.01722    -0.13644    -0.04480     0.13223
  largest force 15.1 meV/Å
point 10
DAV:  14    -0.860150697702E+03   -0.28485E-07   -0.21111E-07  1320   0.278E-03
   1 F= -.86015070E+03 E0= -.86015070E+03  d E =-.149009E-23
  in kB       2.76695     0.92621     1.00384    -0.13736    -0.04468     0.13212
  largest force 7.4 meV/Å
point 11
DAV:  14    -0.860150776706E+03   -0.42201E-09   -0.49205E-07  1320   0.418E-03
   1 F= -.86015078E+03 E0= -.86015078E+03  d E =-.118754E-23
  in kB       2.77120     0.92557     1.01296    -0.14024    -0.03738     0.13532
  largest force 7.9 meV/Å
point 12
DAV:  14    -0.860150666444E+03   -0.13671E-06   -0.44593E-07  1320   0.346E-03
   1 F= -.86015067E+03 E0= -.86015067E+03  d E =-.854240E-24
  in kB       2.76347     0.92321     1.02305    -0.13547    -0.03287     0.13630
  largest force 6.5 meV/Å
point 13
DAV:  14    -0.860150775519E+03   -0.10406E-06   -0.68582E-07  1320   0.412E-03
   1 F= -.86015078E+03 E0= -.86015078E+03  d E =-.102741E-23
  in kB       2.76958     0.92753     1.02371    -0.13659    -0.03981     0.12893
  largest force 6.2 meV/Å
point 14
DAV:  14    -0.860150709447E+03   -0.29242E-07   -0.15487E-07  1320   0.310E-03
   1 F= -.86015071E+03 E0= -.86015071E+03  d E =-.784645E-24
  in kB       2.75620     0.92493     1.02784    -0.13156    -0.04123     0.12712
  largest force 8.0 meV/Å
point 15
DAV:  14    -0.860150780345E+03   -0.45984E-07   -0.39615E-07  1320   0.297E-03
   1 F= -.86015078E+03 E0= -.86015078E+03  d E =-.956797E-24
  in kB       2.76308     0.92832     1.02429    -0.13539    -0.04083     0.13161
  largest force 5.0 meV/Å
point 16
DAV:  14    -0.860150780376E+03    0.61846E-09   -0.60244E-09  1320   0.537E-04
   1 F= -.86015078E+03 E0= -.86015078E+03  d E =-.965956E-24
  in kB       2.76141     0.92670     1.02256    -0.13543    -0.04079     0.13157
  largest force 4.5 meV/Å
```

The last point's cell, positions and forces are:

```
  volume of cell :     1282.56
      direct lattice vectors                 reciprocal lattice vectors
     9.115516100 -0.010233400 -0.000461000     0.109708457  0.004142116  0.014780538
    -0.351387300  9.304853200  0.000566500     0.000121794  0.107474025  0.022546819
    -1.917601400 -3.170209100 15.121808900     0.000003340 -0.000003900  0.066129261

 POSITION                                       TOTAL-FORCE (eV/Angst)
 -----------------------------------------------------------------------------------
      7.19594      5.30165      7.49603         0.000227     -0.001202     -0.000017
      3.12499      0.42068      0.87781        -0.000518      0.000425     -0.000125
      1.30909      2.62330      4.62876         0.000881     -0.000499      0.001183
      5.81363      2.17562      5.72278        -0.001500     -0.000022      0.000895
      8.44683      8.53277      1.88600        -0.001267      0.000356      0.000291
      5.91650     -1.38092     11.64484        -0.000122     -0.000230     -0.000698
      3.65012     -0.49322      4.40358        -0.001260      0.000524      0.000556
      5.71476      2.58381     13.22876        -0.000076     -0.000581     -0.000557
      1.49999      6.55378      6.54281        -0.000200     -0.002923     -0.000755
      2.65133      0.33184     10.61650        -0.000345     -0.001213      0.000358
      7.48993      4.63199      3.71898        -0.000296     -0.003006     -0.000914
      6.04351      1.59721      9.42639        -0.000297     -0.000502      0.000433
      3.59936      4.17038      8.49821        -0.000229      0.000503      0.000472
      4.30893      7.52356      8.13893         0.001907      0.000849     -0.001516
      0.56565      3.09140      0.20023        -0.000330      0.000636     -0.000571
     -0.01968     -0.75359      8.98668         0.002552     -0.000699     -0.001246
      4.54545      3.27104      2.68748        -0.000230      0.000407     -0.000233
     -1.65741      4.80369     11.11161        -0.000789      0.000603      0.000530
      1.88063      5.83610      2.74942         0.000344     -0.000107     -0.000508
      2.69213      4.36968     12.06724         0.000364     -0.000475      0.001733
      2.27547      0.98770     14.24451        -0.000199      0.000313     -0.000241
     -0.43638      3.60355     14.24258        -0.000657      0.000688     -0.000929
      0.77553     -2.02940     12.36592        -0.000060     -0.000066      0.000751
      7.69439     -0.97421      5.43376         0.000095     -0.000859     -0.000550
      4.67331     -1.79894     15.05093        -0.000633      0.000626      0.000911
      0.40654      2.78683      8.55722        -0.000500     -0.001030      0.000601
      5.41376      7.00198      1.58526        -0.000491      0.000726     -0.000620
      6.09546      0.54706      2.92125         0.000069     -0.000236      0.000275
      6.90602      4.42940      0.75549        -0.000383     -0.000949      0.000214
     -1.98750      6.28719     14.04696         0.000215     -0.000060     -0.000048
      0.95980      5.71593      9.57265        -0.000342     -0.000253      0.000016
     -0.46322      1.26760     11.81173        -0.000414      0.000034      0.000191
      4.52441      5.58756      5.20450        -0.000015      0.000031      0.000658
      2.98728      1.01359      7.33053        -0.000368     -0.000197     -0.000403
      4.12401      6.13865     11.80408        -0.000497     -0.000384      0.000701
     -0.05397      0.84198      5.06656         0.000066     -0.000508      0.001171
      4.18611      1.50421     11.86950        -0.000284      0.004417     -0.000695
      1.35360      8.61678      3.08517         0.001036      0.001689      0.000318
      3.41077      6.84951      0.40500         0.001993      0.003012      0.001260
      2.52685      3.29187      1.47401         0.001396      0.001795     -0.000025
      6.86576     -1.21991      8.55985        -0.002538     -0.003112     -0.000714
     -0.03281      5.60777      5.08844         0.003381      0.000121     -0.000656
      7.60909      2.50201      7.21020        -0.000749     -0.000039      0.000179
      2.65698     -1.77943     13.77372         0.001335      0.000560     -0.001214
      5.59117      4.45143      9.71724        -0.000271      0.000836     -0.000462
 -----------------------------------------------------------------------------------
    total drift:                               -0.001443     -0.000727      0.000019
```

Strain 2 is ε₂ = 1%.

```
point 1
DAV:   9    -0.860146955647E+03    0.13885E-05   -0.19848E-05  2655   0.149E-02
   1 F= -.86014696E+03 E0= -.86014696E+03  d E =-.327847E-46
  in kB      -3.12358    -4.70225    -1.94754    -0.85649    -0.28808    -0.25740
  largest force 174.2 meV/Å
point 2
DAV:  12    -0.860155371019E+03   -0.50076E-06   -0.15390E-05  2475   0.119E-02
   1 F= -.86015537E+03 E0= -.86015537E+03  d E =-.689119E-29
  in kB      -1.49770    -2.52697    -1.45863     0.36556    -0.22533     0.03202
  largest force 16.7 meV/Å
point 3
DAV:  11    -0.860155516260E+03    0.15352E-06   -0.33047E-06  1785   0.930E-03
   1 F= -.86015552E+03 E0= -.86015552E+03  d E =-.166139E-25
  in kB      -1.46541    -2.60729    -1.44939     0.33813    -0.19623     0.10124
  largest force 3.8 meV/Å
point 4
DAV:  12    -0.860155087115E+03   -0.87708E-06   -0.58642E-06  1875   0.107E-02
   1 F= -.86015509E+03 E0= -.86015509E+03  d E =-.177242E-23
  in kB      -1.50819    -2.77923    -1.52103     0.27224    -0.16795     0.18397
  largest force 11.7 meV/Å
point 5
DAV:  14    -0.860155487774E+03    0.40258E-07   -0.15959E-06  1320   0.966E-03
   1 F= -.86015549E+03 E0= -.86015549E+03  d E =-.439575E-23
  in kB      -1.50461    -2.68973    -1.48759     0.30101    -0.18987     0.11887
  largest force 4.1 meV/Å
point 6
DAV:  14    -0.860155288868E+03   -0.11420E-06   -0.63213E-06  2055   0.963E-03
   1 F= -.86015529E+03 E0= -.86015529E+03  d E =-.158956E-22
  in kB      -1.54760    -2.74432    -1.52559     0.26561    -0.18803     0.13548
  largest force 12.8 meV/Å
point 7
DAV:  14    -0.860155484406E+03   -0.15386E-06   -0.66807E-06  1830   0.116E-02
   1 F= -.86015548E+03 E0= -.86015548E+03  d E =-.191005E-22
  in kB      -1.51862    -2.68921    -1.50105     0.29921    -0.19276     0.11702
  largest force 5.1 meV/Å
point 8
DAV:  14    -0.860155420524E+03   -0.51252E-07   -0.23005E-07  1320   0.346E-03
   1 F= -.86015542E+03 E0= -.86015542E+03  d E =-.238457E-22
  in kB      -1.51709    -2.64693    -1.50133     0.31264    -0.20047     0.10455
  largest force 8.5 meV/Å
point 9
DAV:  14    -0.860155474108E+03   -0.12042E-07   -0.28064E-07  1320   0.341E-03
   1 F= -.86015547E+03 E0= -.86015547E+03  d E =-.376819E-22
  in kB      -1.52394    -2.67308    -1.48761     0.30372    -0.20331     0.10215
  largest force 4.9 meV/Å
point 10
DAV:  14    -0.860155482122E+03   -0.19665E-06   -0.52951E-07  1320   0.507E-03
   1 F= -.86015548E+03 E0= -.86015548E+03  d E =-.870824E-22
  in kB      -1.50878    -2.70363    -1.45965     0.30755    -0.21069     0.10660
  largest force 6.7 meV/Å
point 11
DAV:  14    -0.860155533683E+03   -0.21610E-07   -0.23890E-07  1320   0.243E-03
   1 F= -.86015553E+03 E0= -.86015553E+03  d E =-.106645E-21
  in kB      -1.50177    -2.67477    -1.46638     0.31837    -0.20795     0.10300
  largest force 2.6 meV/Å
point 12
DAV:  14    -0.860154959292E+03   -0.13982E-06   -0.15259E-06  1500   0.790E-03
   1 F= -.86015496E+03 E0= -.86015496E+03  d E =-.483737E-22
  in kB      -1.48439    -2.54848    -1.52201     0.34977    -0.18247     0.08612
  largest force 21.3 meV/Å
point 13
DAV:  14    -0.860155535408E+03   -0.11817E-06   -0.13062E-06  1440   0.730E-03
   1 F= -.86015554E+03 E0= -.86015554E+03  d E =-.215130E-21
  in kB      -1.50694    -2.65729    -1.48285     0.31884    -0.19913     0.09927
  largest force 10.3 meV/Å
point 14
DAV:  14    -0.860155547912E+03   -0.24163E-07   -0.86191E-07  1320   0.563E-03
   1 F= -.86015555E+03 E0= -.86015555E+03  d E =-.304569E-21
  in kB      -1.51793    -2.66908    -1.47616     0.31378    -0.20457     0.08972
  largest force 6.1 meV/Å
point 15
DAV:  14    -0.860155429424E+03   -0.28973E-07   -0.27137E-07  1320   0.371E-03
   1 F= -.86015543E+03 E0= -.86015543E+03  d E =-.715041E-21
  in kB      -1.53475    -2.68220    -1.45114     0.30014    -0.21624     0.07615
  largest force 5.3 meV/Å
point 16
DAV:  14    -0.860155429638E+03   -0.20082E-08   -0.65626E-09  1320   0.654E-04
   1 F= -.86015543E+03 E0= -.86015543E+03  d E =-.139601E-20
  in kB      -1.55100    -2.69932    -1.47011     0.30134    -0.21534     0.07581
  largest force 5.7 meV/Å
```

The last point's cell, positions and forces are:

```
  volume of cell :     1308.47
      direct lattice vectors                 reciprocal lattice vectors
     9.207592000 -0.010335700 -0.000461000     0.108611372  0.004101106  0.014780538
    -0.354936700  9.397901700  0.000566500     0.000120576  0.106409926  0.022546819
    -1.936971100 -3.201911200 15.121808900     0.000003307 -0.000003861  0.066129261

 POSITION                                       TOTAL-FORCE (eV/Angst)
 -----------------------------------------------------------------------------------
      7.26403      5.34292      7.50319         0.000237     -0.001726      0.000504
      3.16179      0.42124      0.88255        -0.002020      0.001468     -0.000356
      1.29186      2.64408      4.63222        -0.004983     -0.001359     -0.002353
      5.89940      2.20895      5.71110         0.003510      0.001003      0.000352
      8.53638      8.63244      1.88005        -0.001102     -0.004136     -0.000858
      5.96297     -1.39766     11.63040        -0.000033      0.000415      0.000392
      3.64622     -0.51192      4.41099        -0.001446      0.000557     -0.001716
      5.77854      2.54971     13.22771        -0.000576     -0.000178     -0.000555
      1.51817      6.56820      6.55071         0.000460      0.000430      0.001869
      2.67014      0.36854     10.61125        -0.000851      0.000419     -0.001328
      7.56557      4.72339      3.71822         0.000118      0.002735      0.002071
      6.10612      1.63682      9.42639         0.000081     -0.001299      0.000386
      3.65114      4.25592      8.50368         0.001073     -0.001798      0.001306
      4.38466      7.65091      8.08232        -0.000155     -0.000684      0.001037
      0.57972      3.12852      0.23221         0.000846      0.001549     -0.000334
     -0.03313     -0.78916      9.00191         0.000817     -0.001328      0.000376
      4.57297      3.28548      2.70254         0.000212     -0.000407     -0.000237
     -1.69653      4.84186     11.12956         0.001603     -0.000714      0.001789
      1.90815      5.90470      2.73757        -0.000000      0.000472      0.000942
      2.75937      4.43150     12.08638         0.001748      0.002332      0.001767
      2.28783      0.97858     14.25545        -0.000262      0.001968      0.000221
     -0.42298      3.66322     14.21413        -0.001582      0.000051     -0.000978
      0.81288     -2.04661     12.36992         0.002083      0.000918     -0.000828
      7.79820     -0.97748      5.43110         0.000119     -0.000462      0.000579
      4.71324     -1.81437     15.05699         0.000318      0.001656      0.000882
      0.39778      2.79522      8.55728         0.001750     -0.001324      0.001070
      5.44899      7.05797      1.56016        -0.002735      0.000175      0.000228
      6.12145      0.51489      2.92221        -0.000160      0.000028      0.000141
      6.94618      4.44797      0.76118        -0.000547     -0.001166     -0.000018
     -1.98310      6.37992     14.04891         0.000083     -0.000655      0.000329
      0.94018      5.73622      9.58791        -0.000527      0.000540      0.000077
     -0.47290      1.25952     11.82056        -0.000072      0.000109      0.000418
      4.57272      5.65000      5.19530         0.000189      0.000123     -0.000067
      3.04515      1.07948      7.32578        -0.000103     -0.000182      0.001276
      4.17702      6.20927     11.81063        -0.002511     -0.001299     -0.000092
     -0.05535      0.84937      5.06603         0.002066      0.002678     -0.000003
      4.23411      1.50224     11.86305         0.000832     -0.000429      0.000077
      1.35546      8.69422      3.07453         0.002180      0.003165      0.001389
      3.43562      6.92333      0.39084         0.001888     -0.001297      0.001110
      2.55560      3.32612      1.48595         0.000941     -0.001197     -0.002619
      6.94933     -1.23633      8.53462        -0.000514      0.000465     -0.001350
     -0.03103      5.66170      5.09114         0.001615     -0.002385     -0.003557
      7.68518      2.53135      7.21352        -0.002208      0.001871     -0.000311
      2.69077     -1.79476     13.78613        -0.000529     -0.002403     -0.000397
      5.64806      4.49825      9.72584        -0.001852      0.001302     -0.002633
 -----------------------------------------------------------------------------------
    total drift:                               -0.002627      0.004377     -0.005015
```

Strain 2 reversed is ε₂ = −1%.

```
point 1
DAV:   9    -0.860145206997E+03    0.15265E-05   -0.13115E-05  2610   0.128E-02
   1 F= -.86014521E+03 E0= -.86014521E+03  d E =-.168777E-50
  in kB       2.60370     4.36458     1.44258     0.81537     0.26913     0.24264
  largest force 186.4 meV/Å
point 2
DAV:  12    -0.860153886868E+03    0.96191E-06   -0.22405E-05  2850   0.156E-02
   1 F= -.86015389E+03 E0= -.86015389E+03  d E =-.610537E-33
  in kB       0.91415     2.08763     0.91165    -0.38652     0.17035    -0.11404
  largest force 6.0 meV/Å
point 3
DAV:   9    -0.860153967581E+03   -0.13787E-06   -0.27792E-06  1785   0.124E-02
   1 F= -.86015397E+03 E0= -.86015397E+03  d E =-.243280E-30
  in kB       0.89861     2.09454     0.93683    -0.41253     0.14195    -0.12522
  largest force 6.9 meV/Å
point 4
DAV:  12    -0.860152666958E+03   -0.24579E-06   -0.11822E-05  2700   0.159E-02
   1 F= -.86015267E+03 E0= -.86015267E+03  d E =-.336925E-28
  in kB       0.89130     2.08509     1.02444    -0.41738     0.06632    -0.23459
  largest force 14.0 meV/Å
point 5
DAV:  14    -0.860153841964E+03   -0.34408E-07   -0.14109E-06  1530   0.709E-03
   1 F= -.86015384E+03 E0= -.86015384E+03  d E =-.168931E-27
  in kB       0.91665     2.09708     0.96079    -0.39774     0.12610    -0.15486
  largest force 5.9 meV/Å
point 6
DAV:  14    -0.860153920075E+03   -0.17488E-06   -0.58159E-07  1320   0.392E-03
   1 F= -.86015392E+03 E0= -.86015392E+03  d E =-.139715E-26
  in kB       0.92230     2.10902     0.96606    -0.38849     0.11998    -0.16365
  largest force 5.3 meV/Å
point 7
DAV:  14    -0.860153457591E+03   -0.40355E-06   -0.15901E-06  1410   0.714E-03
   1 F= -.86015346E+03 E0= -.86015346E+03  d E =-.120491E-25
  in kB       0.87784     2.08530     0.90602    -0.37197     0.10632    -0.18435
  largest force 17.6 meV/Å
point 8
DAV:  14    -0.860153961824E+03   -0.21049E-06   -0.37193E-06  1485   0.791E-03
   1 F= -.86015396E+03 E0= -.86015396E+03  d E =-.232458E-25
  in kB       0.91166     2.09255     0.94640    -0.38720     0.12035    -0.16447
  largest force 5.3 meV/Å
point 9
DAV:  14    -0.860153946970E+03    0.27576E-07   -0.14899E-06  1320   0.882E-03
   1 F= -.86015395E+03 E0= -.86015395E+03  d E =-.299104E-25
  in kB       0.90932     2.09680     0.91699    -0.39563     0.14194    -0.12847
  largest force 14.5 meV/Å
point 10
DAV:  14    -0.860153988011E+03   -0.78493E-07   -0.15354E-06  1320   0.623E-03
   1 F= -.86015399E+03 E0= -.86015399E+03  d E =-.751807E-25
  in kB       0.91582     2.09542     0.93278    -0.39747     0.14131    -0.13186
  largest force 10.2 meV/Å
point 11
DAV:  14    -0.860153942829E+03   -0.81374E-07   -0.29601E-07  1320   0.371E-03
   1 F= -.86015394E+03 E0= -.86015394E+03  d E =-.262198E-24
  in kB       0.93299     2.11438     0.93430    -0.39887     0.15382    -0.11016
  largest force 4.3 meV/Å
point 12
DAV:  14    -0.860153942867E+03   -0.69122E-09   -0.10415E-08  1320   0.726E-04
   1 F= -.86015394E+03 E0= -.86015394E+03  d E =-.571149E-24
  in kB       0.93468     2.11629     0.93608    -0.39875     0.15390    -0.11008
  largest force 3.7 meV/Å
```

The last point's cell, positions and forces are:

```
  volume of cell :     1282.56
      direct lattice vectors                 reciprocal lattice vectors
     9.207592000 -0.010131100 -0.000461000     0.108611372  0.004183956  0.014780538
    -0.354936700  9.211804700  0.000566500     0.000120577  0.108559621  0.022546819
    -1.936971100 -3.138507000 15.121808900     0.000003307 -0.000003939  0.066129261

 POSITION                                       TOTAL-FORCE (eV/Angst)
 -----------------------------------------------------------------------------------
      7.25051      5.24334      7.48303        -0.000849     -0.000855     -0.000243
      3.14168      0.42229      0.87092         0.000999     -0.000123     -0.000216
      1.32279      2.61828      4.62872         0.000052     -0.001233      0.000677
      5.86360      2.13016      5.73909        -0.001657     -0.000787      0.000392
      8.53063      8.45498      1.88900        -0.000116      0.003666     -0.000612
      5.95979     -1.36210     11.64662         0.000137      0.000096      0.000287
      3.66380     -0.46199      4.38655         0.000257     -0.000828     -0.000245
      5.78604      2.54781     13.21288        -0.000356      0.000620      0.000036
      1.51720      6.45650      6.54379        -0.001230      0.000860     -0.000286
      2.67775      0.33087     10.61435         0.000212     -0.000088      0.001012
      7.55922      4.58335      3.72229        -0.000294     -0.000651      0.000925
      6.11529      1.58473      9.43287         0.000256     -0.000606      0.001076
      3.64050      4.13581      8.52943         0.000319     -0.000929     -0.000392
      4.38175      7.46804      8.12061         0.000756     -0.000770      0.000032
      0.57958      3.07580      0.20636         0.000117      0.000613     -0.000920
     -0.02580     -0.75993      8.98918         0.000519     -0.001073      0.000535
      4.58567      3.24423      2.67040        -0.000067      0.001122     -0.000361
     -1.67417      4.78085     11.09719         0.000387      0.000116      0.000083
      1.89953      5.78039      2.75862        -0.001331     -0.000311     -0.000454
      2.72323      4.30585     12.09487         0.000419      0.000418     -0.001312
      2.30974      0.98404     14.23674         0.000526      0.000806      0.000820
     -0.44049      3.55981     14.25774         0.001068      0.000330     -0.001321
      0.79625     -2.02233     12.38009         0.000281     -0.000971      0.000208
      7.79107     -0.97035      5.43488        -0.001758     -0.000341     -0.000923
      4.70919     -1.80560     15.05552         0.000391      0.001118      0.000114
      0.39867      2.75680      8.53759        -0.000043     -0.000775      0.000056
      5.45108      6.93764      1.57554        -0.000807     -0.000537      0.001810
      6.16400      0.54257      2.94238         0.000080     -0.000747     -0.000175
      6.97915      4.38621      0.75056         0.000355     -0.000272     -0.000358
     -2.01243      6.22950     14.04124         0.000129     -0.000543      0.000385
      0.98577      5.65405      9.59229        -0.000633     -0.000266     -0.000024
     -0.45743      1.25898     11.80478        -0.000278      0.000075     -0.000179
      4.56631      5.53269      5.20032         0.000497     -0.000041      0.000407
      3.00234      1.00679      7.32711         0.000185      0.000255      0.000104
      4.16175      6.06791     11.81728        -0.000540      0.000304     -0.001022
     -0.04878      0.84376      5.06775         0.000929      0.003011      0.000473
      4.23487      1.48563     11.86096        -0.000718     -0.001961     -0.001589
      1.35559      8.54505      3.07592         0.000236     -0.002161      0.000636
      3.44031      6.78441      0.40386        -0.000705      0.000025     -0.002904
      2.55746      3.26978      1.46315        -0.001008     -0.001739      0.002971
      6.94964     -1.21180      8.54816        -0.000922      0.002594      0.000967
     -0.02992      5.52937      5.08795         0.002340      0.000481     -0.001154
      7.67602      2.46440      7.20958         0.001991      0.001900     -0.000174
      2.68789     -1.77002     13.78004        -0.001331     -0.000596      0.000246
      5.65123      4.41872      9.72192         0.001204      0.000799      0.000611
 -----------------------------------------------------------------------------------
    total drift:                               -0.001430     -0.002706     -0.003084
```

Strain 3 is ε₃ = 1%.

```
point 1
DAV:  10    -0.860147106018E+03   -0.95948E-07   -0.13928E-06  1680   0.728E-03
   1 F= -.86014711E+03 E0= -.86014711E+03  d E =-.267977E-44
  in kB      -3.92620    -2.02354    -4.80696    -0.59311    -0.58871    -1.24042
  largest force 106.8 meV/Å
point 2
DAV:  12    -0.860154476196E+03    0.10756E-05   -0.37121E-06  1740   0.109E-02
   1 F= -.86015448E+03 E0= -.86015448E+03  d E =-.748516E-31
  in kB      -1.53262    -1.45335    -2.96853    -0.09905    -0.21316    -0.08828
  largest force 5.5 meV/Å
point 3
DAV:   9    -0.860154279836E+03    0.11975E-06   -0.70706E-06  2310   0.148E-02
   1 F= -.86015428E+03 E0= -.86015428E+03  d E =-.272405E-28
  in kB      -1.35167    -1.46805    -2.80839    -0.05435    -0.21301    -0.01405
  largest force 7.4 meV/Å
point 4
DAV:   9    -0.860154547184E+03    0.16644E-05   -0.80269E-06  2310   0.170E-02
   1 F= -.86015455E+03 E0= -.86015455E+03  d E =-.990345E-26
  in kB      -1.49772    -1.49503    -2.96252    -0.07785    -0.20929    -0.05204
  largest force 9.4 meV/Å
point 5
DAV:  14    -0.860154530159E+03   -0.29756E-06   -0.17557E-06  1320   0.597E-03
   1 F= -.86015453E+03 E0= -.86015453E+03  d E =-.111044E-22
  in kB      -1.48250    -1.49227    -2.98051    -0.07265    -0.21211    -0.02181
  largest force 14.5 meV/Å
point 6
DAV:  14    -0.860154524174E+03   -0.66626E-07   -0.52318E-07  1320   0.411E-03
   1 F= -.86015452E+03 E0= -.86015452E+03  d E =-.906837E-22
  in kB      -1.50627    -1.49045    -3.01688    -0.07774    -0.23416    -0.04336
  largest force 6.9 meV/Å
point 7
DAV:  14    -0.860154532656E+03   -0.75808E-06   -0.54550E-06  1950   0.830E-03
   1 F= -.86015453E+03 E0= -.86015453E+03  d E =-.874272E-21
  in kB      -1.55180    -1.50476    -3.04762    -0.09302    -0.22922    -0.06703
  largest force 8.1 meV/Å
point 8
DAV:  14    -0.860154427057E+03   -0.40331E-07   -0.31102E-07  1320   0.322E-03
   1 F= -.86015443E+03 E0= -.86015443E+03  d E =-.729609E-20
  in kB      -1.56832    -1.50159    -3.03449    -0.12541    -0.20611    -0.07933
  largest force 6.2 meV/Å
point 9
DAV:  14    -0.860154558439E+03   -0.66400E-07   -0.33661E-07  1320   0.352E-03
   1 F= -.86015456E+03 E0= -.86015456E+03  d E =-.384366E-19
  in kB      -1.53930    -1.50906    -3.02175    -0.10277    -0.21273    -0.05020
  largest force 5.0 meV/Å
point 10
DAV:  14    -0.860154294209E+03    0.13695E-06   -0.90474E-07  1470   0.809E-03
   1 F= -.86015429E+03 E0= -.86015429E+03  d E =-.171756E-18
  in kB      -1.52471    -1.50860    -2.99599    -0.05663    -0.24677    -0.04282
  largest force 10.9 meV/Å
point 11
DAV:  14    -0.860154582057E+03   -0.12257E-06   -0.12360E-06  1365   0.634E-03
   1 F= -.86015458E+03 E0= -.86015458E+03  d E =-.369821E-18
  in kB      -1.54549    -1.51014    -3.02119    -0.09228    -0.22582    -0.05762
  largest force 6.5 meV/Å
point 12
DAV:  14    -0.860154468620E+03   -0.18600E-06   -0.15665E-06  1320   0.611E-03
   1 F= -.86015447E+03 E0= -.86015447E+03  d E =-.787713E-18
  in kB      -1.53946    -1.49367    -3.01597    -0.08150    -0.23321    -0.06424
  largest force 11.8 meV/Å
point 13
DAV:  14    -0.860154515356E+03   -0.20523E-06   -0.98341E-07  1320   0.505E-03
   1 F= -.86015452E+03 E0= -.86015452E+03  d E =-.126321E-17
  in kB      -1.53757    -1.48974    -3.02029    -0.07825    -0.23462    -0.06335
  largest force 5.4 meV/Å
point 14
DAV:  14    -0.860154515690E+03   -0.50326E-06   -0.65094E-06  1890   0.731E-03
   1 F= -.86015452E+03 E0= -.86015452E+03  d E =-.130824E-17
  in kB      -1.54671    -1.49598    -3.02813    -0.09631    -0.22511    -0.06236
  largest force 10.1 meV/Å
point 15
DAV:  14    -0.860154487172E+03   -0.10659E-07   -0.78876E-07  1320   0.567E-03
   1 F= -.86015449E+03 E0= -.86015449E+03  d E =-.157857E-17
  in kB      -1.55554    -1.51154    -3.04404    -0.10965    -0.22303    -0.07060
  largest force 9.8 meV/Å
point 16
DAV:  14    -0.860154422504E+03    0.72527E-07   -0.33323E-07  1320   0.438E-03
   1 F= -.86015442E+03 E0= -.86015442E+03  d E =-.133384E-17
  in kB      -1.57858    -1.54606    -3.06376    -0.11987    -0.22642    -0.07629
  largest force 9.3 meV/Å
point 17
DAV:  14    -0.860154523770E+03   -0.78988E-07   -0.62761E-07  1320   0.462E-03
   1 F= -.86015452E+03 E0= -.86015452E+03  d E =-.175961E-17
  in kB      -1.56021    -1.51723    -3.04567    -0.10971    -0.22344    -0.07024
  largest force 5.6 meV/Å
point 18
DAV:  14    -0.860154545563E+03   -0.56833E-07   -0.33260E-07  1320   0.341E-03
   1 F= -.86015455E+03 E0= -.86015455E+03  d E =-.160397E-17
  in kB      -1.55428    -1.50957    -3.03332    -0.10477    -0.22598    -0.06640
  largest force 5.8 meV/Å
point 19
DAV:  14    -0.860154545526E+03   -0.93860E-09   -0.64561E-09  1320   0.565E-04
   1 F= -.86015455E+03 E0= -.86015455E+03  d E =-.171277E-17
  in kB      -1.55390    -1.50910    -3.03306    -0.10456    -0.22609    -0.06641
  largest force 4.6 meV/Å
```

The last point's cell, positions and forces are:

```
  volume of cell :     1308.47
      direct lattice vectors                 reciprocal lattice vectors
     9.207592000 -0.010233400 -0.000465600     0.108611372  0.004142117  0.014634196
    -0.354936700  9.304853200  0.000572200     0.000120576  0.107474025  0.022323583
    -1.936971100 -3.170209100 15.273027000     0.000003307 -0.000003900  0.065474515

 POSITION                                       TOTAL-FORCE (eV/Angst)
 -----------------------------------------------------------------------------------
      7.24905      5.28813      7.57213         0.000239     -0.000132      0.000220
      3.15601      0.42198      0.88761         0.000500     -0.000026      0.000018
      1.29986      2.64436      4.68475         0.000931     -0.001625      0.001620
      5.88114      2.17540      5.77971         0.001146     -0.000110      0.000465
      8.53521      8.57481      1.90224        -0.000354      0.000724     -0.000056
      5.95340     -1.37823     11.75719        -0.000298      0.000753     -0.000768
      3.63935     -0.47795      4.44306         0.000712     -0.000263      0.000347
      5.78875      2.51380     13.34831        -0.000660      0.001006      0.000183
      1.51082      6.48903      6.61519         0.000258     -0.000804     -0.000378
      2.67101      0.37178     10.70538         0.000506      0.000909      0.000239
      7.55469      4.68619      3.75352         0.000053      0.000224     -0.000617
      6.11500      1.60892      9.51604        -0.000322      0.000384      0.000520
      3.64957      4.19791      8.60673        -0.000018      0.000228      0.000239
      4.38575      7.56373      8.17564         0.001151     -0.000534     -0.000023
      0.59803      3.11286      0.22246        -0.001056      0.000239     -0.000196
     -0.03067     -0.79145      9.10375        -0.000670     -0.000367      0.000569
      4.58430      3.27611      2.70788        -0.001544     -0.000238     -0.000140
     -1.69178      4.80850     11.22181        -0.000315     -0.000268     -0.000184
      1.89739      5.85380      2.77231         0.000972     -0.000750     -0.000031
      2.75232      4.35555     12.19543        -0.000660      0.001727     -0.000895
      2.31005      0.97434     14.38877        -0.000716     -0.000334      0.000920
     -0.43066      3.60771     14.37763        -0.000859     -0.000350      0.000275
      0.82454     -2.04076     12.50624        -0.001480      0.000504     -0.000801
      7.80151     -0.96884      5.49460         0.000684     -0.001770      0.001054
      4.71392     -1.81966     15.21090        -0.001845     -0.000083     -0.000678
      0.38647      2.76266      8.62491         0.002753     -0.000408      0.001696
      5.43509      6.99276      1.58559        -0.000652     -0.000137     -0.000265
      6.13398      0.52523      2.96196        -0.000086      0.000633      0.000029
      6.97119      4.42051      0.76597        -0.000113     -0.000255      0.000317
     -1.98802      6.31225     14.18686        -0.000835     -0.000649     -0.000536
      0.96079      5.68013      9.68605        -0.000424     -0.000585     -0.000289
     -0.45809      1.26299     11.92393        -0.000693     -0.000142     -0.000325
      4.56172      5.58899      5.25542         0.000287     -0.000239      0.000570
      3.02231      1.04568      7.39714         0.000596      0.000264      0.000165
      4.16996      6.13468     11.92982        -0.001076     -0.002000      0.001565
     -0.05214      0.85480      5.12362         0.000120      0.002956     -0.002915
      4.23226      1.48503     11.98053         0.003689     -0.000909      0.000109
      1.35068      8.63001      3.10400        -0.001613      0.000731     -0.000354
      3.42287      6.85019      0.41334         0.001207     -0.000006     -0.000623
      2.57342      3.30088      1.47921        -0.000375      0.000740     -0.001213
      6.95027     -1.22705      8.62942        -0.000011      0.000055     -0.000908
     -0.03225      5.59349      5.13911        -0.002549      0.000760      0.000333
      7.66877      2.49851      7.28398        -0.003568      0.000833     -0.001637
      2.69890     -1.79182     13.92816         0.002523     -0.000317      0.001462
      5.65119      4.45354      9.81991         0.004463     -0.000368      0.000917
 -----------------------------------------------------------------------------------
    total drift:                               -0.001468     -0.002455     -0.004046
```

Strain 3 reversed is ε₃ = −1%.

```
point 1
DAV:   9    -0.860144317664E+03    0.13946E-05   -0.19945E-05  2685   0.150E-02
   1 F= -.86014432E+03 E0= -.86014432E+03  d E =-.718859E-63
  in kB       3.44133     1.39026     4.51636     0.56358     0.53220     1.23540
  largest force 111.9 meV/Å
point 2
DAV:  12    -0.860151530096E+03    0.12865E-05   -0.43837E-06  1905   0.152E-02
   1 F= -.86015153E+03 E0= -.86015153E+03  d E =-.734225E-48
  in kB       1.02060     0.92751     2.65582     0.05018     0.16701     0.03307
  largest force 6.3 meV/Å
point 3
DAV:  11    -0.860151459652E+03    0.64910E-06   -0.79826E-06  2190   0.146E-02
   1 F= -.86015146E+03 E0= -.86015146E+03  d E =-.219537E-33
  in kB       0.79261     0.86630     2.43233     0.01756     0.16550    -0.01050
  largest force 6.1 meV/Å
point 4
DAV:  10    -0.860151586635E+03   -0.87064E-07   -0.70030E-06  2115   0.984E-03
   1 F= -.86015159E+03 E0= -.86015159E+03  d E =-.389216E-29
  in kB       0.90243     0.89044     2.54431     0.04396     0.17344     0.01912
  largest force 7.2 meV/Å
point 5
DAV:  14    -0.860151336596E+03    0.64072E-06   -0.36869E-06  1635   0.135E-02
   1 F= -.86015134E+03 E0= -.86015134E+03  d E =-.168763E-28
  in kB       1.10162     0.90075     2.77385     0.06936     0.17287     0.07552
  largest force 19.5 meV/Å
point 6
DAV:  14    -0.860151645678E+03    0.35056E-07   -0.52280E-06  1800   0.115E-02
   1 F= -.86015165E+03 E0= -.86015165E+03  d E =-.304714E-27
  in kB       0.95426     0.87971     2.59609     0.05472     0.17677     0.04516
  largest force 6.7 meV/Å
point 7
DAV:  14    -0.860151610042E+03   -0.35636E-06   -0.33586E-06  1635   0.809E-03
   1 F= -.86015161E+03 E0= -.86015161E+03  d E =-.135198E-26
  in kB       1.02810     0.87623     2.66844     0.06187     0.17716     0.07159
  largest force 9.8 meV/Å
point 8
DAV:  14    -0.860151576984E+03   -0.15977E-06   -0.52088E-07  1320   0.395E-03
   1 F= -.86015158E+03 E0= -.86015158E+03  d E =-.453882E-26
  in kB       1.00726     0.85642     2.66792     0.05773     0.15819     0.04945
  largest force 6.6 meV/Å
point 9
DAV:  14    -0.860151601565E+03   -0.27237E-06   -0.12692E-06  1320   0.549E-03
   1 F= -.86015160E+03 E0= -.86015160E+03  d E =-.102228E-25
  in kB       0.90716     0.84921     2.59789     0.04805     0.14159    -0.01004
  largest force 10.8 meV/Å
point 10
DAV:  14    -0.860151529059E+03    0.99069E-07   -0.77865E-07  1320   0.686E-03
   1 F= -.86015153E+03 E0= -.86015153E+03  d E =-.124362E-25
  in kB       0.83296     0.87554     2.54680     0.04906     0.12419    -0.06900
  largest force 7.7 meV/Å
point 11
DAV:  14    -0.860151617547E+03    0.87653E-07   -0.24195E-07  1320   0.388E-03
   1 F= -.86015162E+03 E0= -.86015162E+03  d E =-.537264E-25
  in kB       0.93537     0.88949     2.60259     0.05981     0.15817    -0.00531
  largest force 5.0 meV/Å
point 12
DAV:  14    -0.860151617625E+03   -0.13242E-08   -0.55486E-09  1320   0.582E-04
   1 F= -.86015162E+03 E0= -.86015162E+03  d E =-.117875E-24
  in kB       0.93668     0.89251     2.60496     0.05948     0.15803    -0.00530
  largest force 4.2 meV/Å
```

The last point's cell, positions and forces are:

```
  volume of cell :     1282.56
      direct lattice vectors                 reciprocal lattice vectors
     9.207592000 -0.010233400 -0.000456400     0.108611372  0.004142117  0.014929836
    -0.354936700  9.304853200  0.000560800     0.000120576  0.107474025  0.022774564
    -1.936971100 -3.170209100 14.970590800     0.000003307 -0.000003900  0.066797233

 POSITION                                       TOTAL-FORCE (eV/Angst)
 -----------------------------------------------------------------------------------
      7.26791      5.29808      7.41669        -0.000121     -0.000226      0.000471
      3.14395      0.42453      0.86567        -0.000014      0.000107     -0.000032
      1.31043      2.61870      4.57279         0.000090      0.000929     -0.000110
      5.88226      2.16706      5.67178         0.000106      0.000406      0.000153
      8.53012      8.50877      1.86729         0.000028     -0.000863      0.000135
      5.97105     -1.37825     11.52360        -0.000534      0.000688      0.000064
      3.67014     -0.49644      4.35227        -0.001212      0.000764     -0.000709
      5.77740      2.57706     13.09129        -0.001080     -0.000968     -0.001123
      1.52542      6.53597      6.47751         0.000331     -0.000793     -0.000271
      2.67564      0.32595     10.52031         0.000359     -0.000289     -0.000864
      7.56964      4.62185      3.68865         0.000751     -0.001188     -0.001180
      6.10645      1.60860      9.34145         0.000454     -0.000139     -0.000368
      3.64096      4.19014      8.42396         0.000884      0.000035      0.001042
      4.38072      7.55220      8.03202         0.000272      0.000243     -0.000670
      0.56315      3.09830      0.21492         0.001066      0.000378     -0.000068
     -0.02731     -0.75970      8.88876         0.000340     -0.000149     -0.000458
      4.57493      3.25236      2.66809         0.000666      0.000443     -0.001045
     -1.68272      4.81238     11.00649        -0.000381      0.000673     -0.000449
      1.90708      5.83118      2.72036         0.000560      0.000601      0.000220
      2.73735      4.38083     11.98562        -0.000126      0.000270      0.001251
      2.28690      0.99170     14.10534         0.000266     -0.000404     -0.000406
     -0.42965      3.62375     14.08421        -0.000235     -0.000268      0.000954
      0.78606     -2.03061     12.24227         0.001402      0.000328      0.001166
      7.78480     -0.97786      5.37351         0.000787      0.000153     -0.000018
      4.70700     -1.79516     14.90295         0.000060     -0.000752      0.000219
      0.41143      2.78514      8.47220        -0.000561     -0.000053     -0.001001
      5.45868      7.00160      1.55611        -0.000757      0.000227     -0.001842
      6.15135      0.53129      2.90359         0.000059      0.000111     -0.000546
      6.95330      4.41682      0.74650        -0.000777     -0.000515      0.000363
     -2.00636      6.30374     13.90763        -0.000008     -0.000103      0.000052
      0.96119      5.70613      9.49234         0.000239     -0.000110     -0.000439
     -0.47247      1.25345     11.70186         0.000036      0.000131     -0.000193
      4.58036      5.59584      5.14117        -0.000271     -0.000100     -0.000203
      3.02518      1.03690      7.25541         0.000010      0.000505      0.000024
      4.17159      6.14461     11.69928         0.000365      0.000575     -0.000270
     -0.05498      0.83923      5.01115        -0.001105     -0.001563      0.000211
      4.23922      1.49777     11.74060        -0.002200      0.001547      0.003262
      1.35852      8.60739      3.04709         0.000004     -0.000540      0.000145
      3.45211      6.85906      0.37737         0.000658     -0.000437      0.000248
      2.54195      3.29058      1.47037        -0.000240     -0.000406      0.000227
      6.94825     -1.21731      8.45461         0.000176     -0.000377      0.000724
     -0.01917      5.59203      5.03311        -0.001555      0.003141      0.001750
      7.69315      2.50176      7.14050        -0.000907     -0.000840     -0.000952
      2.67912     -1.77072     13.63743         0.001550      0.000084      0.000393
      5.64580      4.46477      9.62588         0.000566     -0.001257      0.000144
 -----------------------------------------------------------------------------------
    total drift:                               -0.000325     -0.000098     -0.000033
```

Strain 4 is ε₄ = 1.5%.

```
point 1
DAV:   9    -0.860154228587E+03    0.13024E-05   -0.17575E-05  2655   0.141E-02
   1 F= -.86015423E+03 E0= -.86015423E+03  d E =-.182521E-49
  in kB      -1.26287    -0.73078    -1.10171    -0.06852    -1.66815    -0.83347
  largest force 111.0 meV/Å
point 2
DAV:  12    -0.860159202496E+03    0.41277E-06   -0.22887E-06  1530   0.958E-03
   1 F= -.86015920E+03 E0= -.86015920E+03  d E =-.130636E-32
  in kB      -0.28864    -0.59924    -0.55427    -0.02238    -0.78319    -0.04548
  largest force 9.2 meV/Å
point 3
DAV:  11    -0.860159428257E+03   -0.97712E-06   -0.16615E-05  3015   0.150E-02
   1 F= -.86015943E+03 E0= -.86015943E+03  d E =-.597933E-29
  in kB      -0.22944    -0.56097    -0.53158     0.01791    -0.76122     0.03840
  largest force 7.5 meV/Å
point 4
DAV:  13    -0.860159187274E+03   -0.48777E-06   -0.79462E-06  2700   0.963E-03
   1 F= -.86015919E+03 E0= -.86015919E+03  d E =-.240453E-27
  in kB      -0.27133    -0.57472    -0.61766     0.04412    -0.78973     0.05182
  largest force 35.3 meV/Å
point 5
DAV:  14    -0.860159430677E+03    0.57542E-06   -0.22832E-06  1560   0.741E-03
   1 F= -.86015943E+03 E0= -.86015943E+03  d E =-.666322E-27
  in kB      -0.27849    -0.58784    -0.58672     0.01895    -0.78757     0.02038
  largest force 4.4 meV/Å
point 6
DAV:  14    -0.860159124160E+03    0.43772E-07   -0.40089E-07  1350   0.517E-03
   1 F= -.86015912E+03 E0= -.86015912E+03  d E =-.121871E-26
  in kB      -0.43979    -0.60405    -0.69978    -0.00426    -0.91452    -0.12427
  largest force 30.7 meV/Å
point 7
DAV:  14    -0.860159460233E+03   -0.61642E-07   -0.49920E-07  1320   0.469E-03
   1 F= -.86015946E+03 E0= -.86015946E+03  d E =-.653538E-26
  in kB      -0.31062    -0.59126    -0.60338     0.01359    -0.81465    -0.01661
  largest force 5.9 meV/Å
point 8
DAV:  14    -0.860159450561E+03   -0.53071E-07   -0.13120E-06  1320   0.603E-03
   1 F= -.86015945E+03 E0= -.86015945E+03  d E =-.193765E-25
  in kB      -0.34748    -0.60566    -0.61407     0.00711    -0.83959    -0.06017
  largest force 12.3 meV/Å
point 9
DAV:  14    -0.860159451925E+03   -0.67732E-07   -0.45001E-07  1320   0.315E-03
   1 F= -.86015945E+03 E0= -.86015945E+03  d E =-.860864E-25
  in kB      -0.32759    -0.60163    -0.60576     0.01292    -0.82773    -0.03912
  largest force 3.4 meV/Å
point 10
DAV:  14    -0.860159451865E+03   -0.62573E-09   -0.56249E-09  1320   0.559E-04
   1 F= -.86015945E+03 E0= -.86015945E+03  d E =-.467490E-24
  in kB      -0.33162    -0.60504    -0.61001     0.01315    -0.82755    -0.03867
  largest force 3.6 meV/Å
```

The last point's cell, positions and forces are:

```
  volume of cell :     1295.45
      direct lattice vectors                 reciprocal lattice vectors
     9.207592000 -0.010236900 -0.000537800     0.108611372  0.004031490  0.014750301
    -0.354936700  9.304857400  0.070352900     0.000120577  0.107310961  0.021741987
    -1.936971100 -3.056795500 15.098032300     0.000003307 -0.000499898  0.066133010

 POSITION                                       TOTAL-FORCE (eV/Angst)
 -----------------------------------------------------------------------------------
      7.24757      5.34638      7.53071        -0.000807     -0.000206      0.000411
      3.15047      0.43010      0.88200        -0.000893     -0.000483      0.000438
      1.30030      2.67860      4.63470         0.000839      0.000158     -0.000393
      5.90159      2.20905      5.73461        -0.000141      0.000614     -0.000628
      8.53221      8.55361      1.96309        -0.000422     -0.000870      0.000705
      5.96138     -1.30198     11.61977         0.000022     -0.000181      0.000143
      3.65343     -0.45232      4.40793        -0.000310     -0.000425      0.000109
      5.78717      2.61527     13.21781        -0.000423     -0.001062     -0.000962
      1.51287      6.55273      6.59862        -0.000302     -0.000986      0.000070
      2.67678      0.42044     10.61124        -0.000577      0.000543      0.000142
      7.55596      4.72594      3.75354        -0.000199      0.001344     -0.000002
      6.12285      1.67658      9.43918         0.000474      0.000524     -0.001595
      3.64129      4.24445      8.57639        -0.000174      0.000658      0.000989
      4.38629      7.61223      8.15182         0.000197      0.000232      0.000105
      0.57395      3.10732      0.26445         0.000441     -0.000439      0.000153
     -0.03175     -0.70480      8.98922        -0.000278      0.000008      0.000363
      4.57742      3.28196      2.72122        -0.000012     -0.000454     -0.000534
     -1.68541      4.90054     11.15233        -0.000232      0.000144     -0.000006
      1.91361      5.87077      2.79341         0.001676      0.000263     -0.000761
      2.73995      4.45033     12.15042         0.000290     -0.000713      0.000832
      2.28910      1.08758     14.24837        -0.000723      0.000164     -0.000794
     -0.44390      3.71982     14.25039        -0.001845     -0.000814      0.001493
      0.80653     -1.95023     12.35898         0.000405      0.001249     -0.000064
      7.79558     -0.93251      5.43025        -0.000279      0.000036     -0.000216
      4.71343     -1.67616     15.03520         0.000147      0.000244     -0.000836
      0.41282      2.84999      8.55736        -0.000155     -0.000215     -0.000631
      5.44666      7.01860      1.58927         0.000294      0.000369     -0.001979
      6.13925      0.53655      2.93047         0.000104      0.000072      0.000090
      6.95066      4.42688      0.79389        -0.000194     -0.000224      0.000014
     -1.99916      6.42177     14.10391         0.000194      0.000060     -0.000587
      0.96839      5.76380      9.64463        -0.000004     -0.000192     -0.000347
     -0.45323      1.35215     11.81897        -0.000023     -0.000174     -0.000136
      4.55865      5.61683      5.24500        -0.000019     -0.000043     -0.000312
      3.03102      1.10729      7.32585         0.000007     -0.000202     -0.000031
      4.16777      6.21862     11.87096         0.000087      0.000810      0.000301
     -0.05229      0.88912      5.06675        -0.000799     -0.001515      0.000599
      4.23885      1.55962     11.86235         0.001878      0.001700      0.002564
      1.35710      8.63718      3.15078        -0.000837      0.000867     -0.000603
      3.43089      6.86543      0.42601         0.001645      0.000162      0.002793
      2.55368      3.30644      1.51240        -0.000245      0.000199     -0.001237
      6.94957     -1.16208      8.52915        -0.000608      0.000677     -0.000281
     -0.03545      5.65048      5.13186         0.000952     -0.000959     -0.000558
      7.69211      2.55900      7.22745         0.000175     -0.000028      0.001133
      2.69016     -1.67042     13.76370         0.000275     -0.000523      0.000386
      5.65176      4.52711      9.76688         0.000400     -0.000385     -0.000335
 -----------------------------------------------------------------------------------
    total drift:                                0.000776     -0.000634      0.000073
```

Strain 4 reversed is ε₄ = −1.5%.

```
point 1
DAV:   9    -0.860154571420E+03    0.21983E-05   -0.14463E-05  2580   0.138E-02
   1 F= -.86015457E+03 E0= -.86015457E+03  d E =-.385927E-61
  in kB       0.62021     0.09712     0.57110     0.01091     1.64751     0.81626
  largest force 119.0 meV/Å
point 2
DAV:  12    -0.860159682938E+03   -0.14308E-05   -0.37813E-06  1905   0.968E-03
   1 F= -.86015968E+03 E0= -.86015968E+03  d E =-.266402E-30
  in kB      -0.31938     0.00464     0.05515    -0.00744     0.76765    -0.02273
  largest force 12.9 meV/Å
point 3
DAV:  13    -0.860159694275E+03    0.15230E-06   -0.57558E-06  1890   0.102E-02
   1 F= -.86015969E+03 E0= -.86015969E+03  d E =-.676942E-25
  in kB      -0.43692    -0.14373    -0.00626    -0.06725     0.69301    -0.12189
  largest force 12.6 meV/Å
point 4
DAV:  11    -0.860159944971E+03    0.13804E-05   -0.16936E-05  2805   0.194E-02
   1 F= -.86015994E+03 E0= -.86015994E+03  d E =-.841197E-24
  in kB      -0.38376    -0.10498     0.00821    -0.06519     0.75009    -0.06039
  largest force 13.5 meV/Å
point 5
DAV:  18    -0.860114182251E+03   -0.83229E-06   -0.34224E-06  1725   0.127E-02
   1 F= -.86011418E+03 E0= -.86011418E+03  d E =-.172743E-17
  in kB       0.04959     0.21976    -0.24107    -0.02912     1.77049     0.92278
  largest force 171.1 meV/Å
point 6
DAV:  19    -0.860159823388E+03   -0.18077E-05   -0.70827E-06  2025   0.155E-02
   1 F= -.86015982E+03 E0= -.86015982E+03  d E =-.577531E-22
  in kB      -0.34671    -0.06514    -0.01428    -0.04980     0.81957     0.03896
  largest force 7.6 meV/Å
point 7
DAV:  14    -0.860159283467E+03    0.75539E-07   -0.63485E-07  1470   0.557E-03
   1 F= -.86015928E+03 E0= -.86015928E+03  d E =-.297215E-21
  in kB      -0.40859    -0.02697    -0.10065    -0.05413     0.82621     0.05258
  largest force 14.7 meV/Å
point 8
DAV:  14    -0.860159855742E+03   -0.56367E-07   -0.22996E-06  1575   0.756E-03
   1 F= -.86015986E+03 E0= -.86015986E+03  d E =-.156437E-21
  in kB      -0.39766    -0.06506    -0.05151    -0.05578     0.79341     0.00409
  largest force 3.3 meV/Å
point 9
DAV:  14    -0.860159855477E+03   -0.10993E-06   -0.97669E-07  1320   0.593E-03
   1 F= -.86015986E+03 E0= -.86015986E+03  d E =-.168658E-21
  in kB      -0.39962    -0.05586    -0.03554    -0.05330     0.77987    -0.00328
  largest force 12.5 meV/Å
point 10
DAV:  14    -0.860159870742E+03   -0.11517E-06   -0.38345E-07  1320   0.366E-03
   1 F= -.86015987E+03 E0= -.86015987E+03  d E =-.155096E-21
  in kB      -0.40229    -0.04822    -0.02181    -0.04416     0.75638    -0.02207
  largest force 3.3 meV/Å
point 11
DAV:  14    -0.860159870723E+03   -0.98225E-09   -0.71279E-09  1320   0.570E-04
   1 F= -.86015987E+03 E0= -.86015987E+03  d E =-.219533E-21
  in kB      -0.40226    -0.04766    -0.02169    -0.04433     0.75648    -0.02187
  largest force 4.2 meV/Å
```

The last point's cell, positions and forces are:

```
  volume of cell :     1295.45
      direct lattice vectors                 reciprocal lattice vectors
     9.207592000 -0.010229900 -0.000384200     0.108611372  0.004253210  0.014812437
    -0.354936700  9.304849000 -0.069219900     0.000120576  0.107649181  0.023354188
    -1.936971100 -3.283622700 15.145585500     0.000003306  0.000492097  0.066132951

 POSITION                                       TOTAL-FORCE (eV/Angst)
 -----------------------------------------------------------------------------------
      7.27180      5.23652      7.45567        -0.001039     -0.000927      0.001221
      3.15384      0.41710      0.86986        -0.000332      0.000796     -0.000178
      1.30782      2.58538      4.62496         0.000080     -0.000840      0.000037
      5.86372      2.13023      5.71576         0.000787     -0.000612      0.000759
      8.53421      8.53819      1.80160         0.001200     -0.001165      0.001393
      5.96312     -1.45340     11.66002        -0.000655      0.001677      0.000294
      3.65603     -0.52126      4.38665         0.000239      0.000517     -0.000054
      5.77607      2.48531     13.23060         0.001503     -0.000890     -0.000058
      1.52337      6.47542      6.49437        -0.000239     -0.000777     -0.000765
      2.66714      0.29183     10.61669         0.003317     -0.001499      0.000265
      7.56588      4.58685      3.68824         0.000728     -0.001766      0.000951
      6.09738      1.53943      9.42114         0.000267     -0.000404     -0.000286
      3.65160      4.14044      8.45006        -0.001253     -0.000169      0.000219
      4.37982      7.50046      8.06133         0.000549      0.000316     -0.000883
      0.58746      3.10474      0.17268         0.000829      0.000099      0.000323
     -0.02558     -0.85051      9.00300        -0.000379      0.000577     -0.000972
      4.57809      3.24543      2.66002         0.000878      0.000246     -0.001972
     -1.68874      4.72014     11.07378        -0.001994      0.000749     -0.000684
      1.88667      5.81749      2.69623         0.000400     -0.000639      0.000598
      2.75039      4.28666     12.02710        -0.000473      0.002540     -0.000235
      2.30838      0.87483     14.24869        -0.000682      0.001964      0.000344
     -0.40590      3.51709     14.19940        -0.000741     -0.001488      0.002335
      0.80818     -2.12157     12.38540        -0.000609     -0.000951      0.001199
      7.79353     -1.01769      5.43672        -0.001368      0.000254     -0.000422
      4.70966     -1.94199     15.07792        -0.001227      0.000233     -0.000596
      0.38349      2.69143      8.54292         0.000571      0.000855     -0.000319
      5.44590      6.97033      1.55858        -0.002221      0.000390     -0.001460
      6.14584      0.51845      2.93247        -0.000749      0.000435      0.000138
      6.97308      4.40592      0.72100        -0.000566     -0.000709      0.000769
     -1.99357      6.19450     13.98628        -0.000054     -0.000581      0.000395
      0.95503      5.61831      9.53094        -0.000061     -0.000100      0.000211
     -0.48493      1.15824     11.80911         0.000109      0.000289      0.000187
      4.58089      5.56787      5.15341        -0.000199      0.000361     -0.000295
      3.01708      0.97200      7.32654        -0.000125      0.001044      0.000213
      4.17528      6.06089     11.75622        -0.001468     -0.000646     -0.000402
     -0.05422      0.80309      5.06646         0.001828      0.002170     -0.000832
      4.22827      1.43729     11.86480        -0.000368     -0.000939     -0.000368
      1.35377      8.60170      2.99622        -0.002217      0.000847      0.001322
      3.44806      6.84266      0.36185         0.000414     -0.000113      0.002277
      2.55773      3.28527      1.44348         0.000985     -0.000077     -0.003581
      6.94896     -1.28726      8.55983         0.000592      0.000645     -0.000670
     -0.02370      5.54414      5.04421         0.001662     -0.000636     -0.000649
      7.67052      2.43559      7.19706        -0.001792      0.001851     -0.000453
      2.69004     -1.89118     13.80084         0.000890     -0.004080      0.000102
      5.64645      4.38655      9.67680         0.002982      0.001153      0.000580
 -----------------------------------------------------------------------------------
    total drift:                               -0.001971     -0.001379     -0.001119
```

Strain 5 is ε₅ = 1.5%.

```
point 1
DAV:   9    -0.860142026235E+03    0.45886E-06   -0.17827E-05  2700   0.146E-02
   1 F= -.86014203E+03 E0= -.86014203E+03  d E =-.156535E-88
  in kB      -3.92805    -0.69299    -2.06079    -0.47684    -0.83118    -3.70774
  largest force 153.6 meV/Å
point 2
DAV:  11    -0.860158007776E+03    0.20076E-06   -0.95854E-06  2670   0.186E-02
   1 F= -.86015801E+03 E0= -.86015801E+03  d E =-.163665E-33
  in kB      -0.49647    -0.17585    -0.32691    -0.13448    -0.02413    -1.09125
  largest force 4.9 meV/Å
point 3
DAV:   9    -0.860158122410E+03    0.25646E-06   -0.29650E-06  1770   0.122E-02
   1 F= -.86015812E+03 E0= -.86015812E+03  d E =-.682072E-27
  in kB      -0.47698    -0.17101    -0.31872    -0.11909    -0.03657    -1.09210
  largest force 7.7 meV/Å
point 4
DAV:  16    -0.860149962397E+03   -0.78671E-06   -0.69613E-06  2055   0.136E-02
   1 F= -.86014996E+03 E0= -.86014996E+03  d E =-.933361E-21
  in kB      -0.33510    -0.02582    -0.28406    -0.03642    -0.07321    -1.12221
  largest force 48.8 meV/Å
point 5
DAV:  14    -0.860158059071E+03    0.19354E-06   -0.53602E-06  2325   0.115E-02
   1 F= -.86015806E+03 E0= -.86015806E+03  d E =-.261873E-22
  in kB      -0.45933    -0.14603    -0.31967    -0.11135    -0.03063    -1.09004
  largest force 11.6 meV/Å
point 6
DAV:  14    -0.860158081937E+03    0.12324E-06   -0.53453E-07  1320   0.394E-03
   1 F= -.86015808E+03 E0= -.86015808E+03  d E =-.982589E-22
  in kB      -0.49157    -0.15101    -0.34185    -0.11678    -0.01867    -1.08237
  largest force 2.5 meV/Å
point 7
DAV:  14    -0.860158090879E+03    0.38832E-07   -0.79517E-07  1320   0.517E-03
   1 F= -.86015809E+03 E0= -.86015809E+03  d E =-.187809E-21
  in kB      -0.49961    -0.16113    -0.33500    -0.12667    -0.00087    -1.06214
  largest force 4.4 meV/Å
point 8
DAV:  14    -0.860158123068E+03   -0.10936E-06   -0.88213E-07  1320   0.570E-03
   1 F= -.86015812E+03 E0= -.86015812E+03  d E =-.276608E-21
  in kB      -0.48550    -0.17239    -0.32408    -0.12916    -0.00782    -1.05936
  largest force 8.8 meV/Å
point 9
DAV:  14    -0.860153398726E+03    0.20373E-09   -0.18797E-06  1545   0.800E-03
   1 F= -.86015340E+03 E0= -.86015340E+03  d E =-.117549E-22
  in kB      -0.49193    -0.36075    -0.31615    -0.17670    -0.11175    -1.09209
  largest force 37.9 meV/Å
point 10
DAV:  14    -0.860158116323E+03    0.22651E-06   -0.36193E-06  1845   0.929E-03
   1 F= -.86015812E+03 E0= -.86015812E+03  d E =-.442611E-21
  in kB      -0.46688    -0.17938    -0.32462    -0.12446    -0.02223    -1.06464
  largest force 5.6 meV/Å
point 11
DAV:  14    -0.860158116353E+03    0.11714E-08   -0.65691E-09  1320   0.590E-04
   1 F= -.86015812E+03 E0= -.86015812E+03  d E =-.741704E-21
  in kB      -0.47364    -0.18355    -0.32988    -0.12553    -0.02280    -1.06701
  largest force 4.5 meV/Å
```

The last point's cell, positions and forces are:

```
  volume of cell :     1295.45
      direct lattice vectors                 reciprocal lattice vectors
     9.207588500 -0.010233400  0.068595900     0.108506622  0.004142117  0.013966738
    -0.354932500  9.304853200 -0.002095500    -0.000048527  0.107474025  0.022547183
    -1.823557500 -3.170209100 15.107281600    -0.000492690 -0.000003900  0.066132956

 POSITION                                       TOTAL-FORCE (eV/Angst)
 -----------------------------------------------------------------------------------
      7.30807      5.29269      7.54146        -0.000147     -0.000639     -0.000321
      3.14168      0.42357      0.89491         0.000214     -0.000424      0.000417
      1.34269      2.63966      4.63901         0.000142     -0.000006      0.000427
      5.94743      2.18467      5.76216         0.000299      0.000282     -0.000273
      8.54593      8.52191      1.95888        -0.000703      0.000960     -0.000569
      6.04153     -1.37893     11.67747         0.001375      0.000945      0.000537
      3.66885     -0.49004      4.41372        -0.000429     -0.000880      0.000784
      5.86760      2.53979     13.26480         0.000358      0.000731      0.000089
      1.56473      6.48242      6.55894         0.001819     -0.000822      0.000797
      2.75467      0.37426     10.63013        -0.001009     -0.000803     -0.000340
      7.61051      4.68405      3.75498         0.000039     -0.001139     -0.001252
      6.18865      1.60957      9.47452        -0.000214      0.000088     -0.000075
      3.72358      4.19118      8.56114        -0.001214      0.000765     -0.000658
      4.44712      7.56788      8.13601         0.000657      0.000323     -0.001297
      0.57869      3.09645      0.26464        -0.001338     -0.001285     -0.000474
      0.03714     -0.78596      9.00044         0.001451      0.000073      0.000154
      4.58870      3.25121      2.73133         0.001026      0.000133      0.000106
     -1.61054      4.81078     11.10185        -0.000819      0.000490      0.000762
      1.94988      5.84715      2.75909         0.000870     -0.000003      0.000789
      2.83094      4.36261     12.13372         0.001159      0.000610      0.001092
      2.39457      0.97461     14.27180        -0.000364     -0.001009     -0.000550
     -0.33072      3.61074     14.22987        -0.003744      0.000350     -0.002504
      0.91139     -2.03100     12.38380        -0.001759     -0.000464      0.000073
      7.84153     -0.97459      5.50532        -0.000190     -0.000317     -0.001229
      4.81446     -1.80871     15.08769         0.000194     -0.000345      0.000491
      0.45655      2.78114      8.54023         0.001002     -0.000619      0.001635
      5.45984      7.01919      1.54494         0.001647      0.000043      0.000582
      6.17302      0.52361      2.98240        -0.000083     -0.000209     -0.000319
      6.94802      4.40504      0.80938        -0.000009     -0.000437     -0.000349
     -1.89717      6.30719     14.03689        -0.000072      0.000042     -0.000540
      1.04735      5.69166      9.60775        -0.000260     -0.000330      0.000130
     -0.38704      1.25205     11.81168        -0.000187     -0.000254     -0.000081
      4.62301      5.59999      5.22966         0.000006     -0.000019     -0.000059
      3.08524      1.04937      7.34126         0.000152     -0.000438     -0.000069
      4.25618      6.13488     11.85414        -0.001569     -0.001135      0.000500
     -0.01043      0.84921      5.06993        -0.000140     -0.000212     -0.000310
      4.31710      1.49858     11.89668        -0.000429      0.001268     -0.001251
      1.36850      8.61050      3.08368         0.003449      0.000374      0.000880
      3.44407      6.86193      0.37988         0.001286      0.000834      0.002475
      2.55849      3.29169      1.52208        -0.000248      0.000259      0.000093
      7.01519     -1.22327      8.59484        -0.003418     -0.000368      0.001600
      0.02198      5.58744      5.07902        -0.001072      0.002724      0.001683
      7.74029      2.50591      7.26502        -0.001858      0.001418     -0.003391
      2.79039     -1.77929     13.80765         0.001715      0.001058     -0.001331
      5.72681      4.45871      9.77315         0.002414     -0.001614      0.001149
 -----------------------------------------------------------------------------------
    total drift:                               -0.002560     -0.002429     -0.007049
```

Strain 5 reversed is ε₅ = −1.5%.

```
point 1
DAV:  10    -0.860140893596E+03   -0.24201E-06   -0.14471E-06  1680   0.763E-03
   1 F= -.86014089E+03 E0= -.86014089E+03  d E =-.798786E-43
  in kB       3.62527     0.04687     1.63876     0.47453     0.82187     3.86278
  largest force 168.2 meV/Å
point 2
DAV:  11    -0.860157235448E+03    0.60721E-06   -0.16698E-05  3510   0.211E-02
   1 F= -.86015724E+03 E0= -.86015724E+03  d E =-.670630E-33
  in kB       0.08229    -0.35657    -0.04018     0.11479    -0.03442     1.09773
  largest force 21.7 meV/Å
point 3
DAV:  12    -0.860157491557E+03   -0.13117E-05   -0.78654E-06  2505   0.104E-02
   1 F= -.86015749E+03 E0= -.86015749E+03  d E =-.289865E-28
  in kB      -0.19943    -0.49330    -0.29248     0.05588    -0.01900     1.02806
  largest force 17.4 meV/Å
point 4
DAV:   9    -0.860157780739E+03   -0.13859E-05   -0.39706E-06  2025   0.133E-02
   1 F= -.86015778E+03 E0= -.86015778E+03  d E =-.228101E-27
  in kB      -0.14743    -0.50577    -0.23701     0.07482    -0.03752     1.07190
  largest force 16.1 meV/Å
point 5
DAV:  16    -0.860122382324E+03   -0.76290E-06   -0.49344E-06  2040   0.109E-02
   1 F= -.86012238E+03 E0= -.86012238E+03  d E =-.830819E-22
  in kB       0.65963    -0.41160     0.54840     0.28898    -0.24784     1.38127
  largest force 173.9 meV/Å
point 6
DAV:  16    -0.860157348626E+03   -0.22494E-06   -0.30285E-06  1830   0.944E-03
   1 F= -.86015735E+03 E0= -.86015735E+03  d E =-.395461E-26
  in kB      -0.09281    -0.55835    -0.22634     0.10660    -0.04893     1.10966
  largest force 27.0 meV/Å
point 7
DAV:  14    -0.860157758181E+03   -0.12887E-06   -0.33438E-06  1605   0.762E-03
   1 F= -.86015776E+03 E0= -.86015776E+03  d E =-.253341E-26
  in kB      -0.11420    -0.50466    -0.22251     0.08576    -0.04251     1.07510
  largest force 6.8 meV/Å
point 8
DAV:  14    -0.860157719512E+03   -0.20729E-06   -0.11295E-06  1320   0.529E-03
   1 F= -.86015772E+03 E0= -.86015772E+03  d E =-.772561E-26
  in kB      -0.07345    -0.48791    -0.20538     0.08853    -0.03327     1.09277
  largest force 7.7 meV/Å
point 9
DAV:  14    -0.860157645293E+03   -0.41473E-07   -0.34823E-07  1320   0.342E-03
   1 F= -.86015765E+03 E0= -.86015765E+03  d E =-.161665E-25
  in kB      -0.03712    -0.48550    -0.20742     0.07962    -0.00907     1.10783
  largest force 11.4 meV/Å
point 10
DAV:  14    -0.860157749912E+03    0.10217E-06   -0.51445E-07  1320   0.385E-03
   1 F= -.86015775E+03 E0= -.86015775E+03  d E =-.278204E-25
  in kB      -0.07510    -0.47794    -0.21294     0.08240    -0.02522     1.08093
  largest force 4.0 meV/Å
point 11
DAV:  14    -0.860157750092E+03   -0.26921E-09   -0.43001E-09  1320   0.530E-04
   1 F= -.86015775E+03 E0= -.86015775E+03  d E =-.718359E-25
  in kB      -0.08147    -0.48376    -0.21898     0.08181    -0.02466     1.08192
  largest force 3.8 meV/Å
```

The last point's cell, positions and forces are:

```
  volume of cell :     1295.45
      direct lattice vectors                 reciprocal lattice vectors
     9.207595500 -0.010233400 -0.069517900     0.108728342  0.004142116  0.015596000
    -0.354940900  9.304853200  0.003228500     0.000289694  0.107474025  0.022548991
    -2.050384700 -3.170209100 15.136336200     0.000499304 -0.000003900  0.066133005

 POSITION                                       TOTAL-FORCE (eV/Angst)
 -----------------------------------------------------------------------------------
      7.20752      5.29294      7.44783        -0.000373     -0.000637      0.000292
      3.15305      0.42235      0.85655         0.000445     -0.001280      0.000328
      1.26584      2.62447      4.61568         0.000064     -0.000861      0.001160
      5.81938      2.15692      5.68703        -0.000800     -0.000122     -0.000524
      8.51428      8.55716      1.80861        -0.000670      0.000668     -0.000188
      5.87996     -1.37956     11.60019         0.000994      0.000265      0.000448
      3.63575     -0.48537      4.37966         0.000931     -0.000570      0.001148
      5.69883      2.55160     13.17207         0.000812      0.000681     -0.001181
      1.47091      6.54039      6.53670         0.000716      0.000314      0.000605
      2.59475      0.32159     10.59285        -0.000553     -0.000745     -0.000932
      7.51211      4.63055      3.68636        -0.000532     -0.001072      0.000031
      6.03738      1.60803      9.38253        -0.000037     -0.000472     -0.000224
      3.57031      4.19584      8.47796        -0.000972     -0.000435     -0.001002
      4.32166      7.54813      8.06986        -0.000479      0.000133      0.000198
      0.58164      3.11595      0.16906         0.000280     -0.001381     -0.000875
     -0.09307     -0.76373      8.98873         0.000439     -0.000181      0.000048
      4.56811      3.27756      2.64278         0.000714     -0.000304      0.000890
     -1.75824      4.81126     11.12922         0.000134      0.000115      0.000038
      1.85332      5.83653      2.73459        -0.001459     -0.000256      0.000498
      2.65446      4.37450     12.05679         0.000924      0.000523     -0.001956
      2.20433      0.99308     14.22181         0.000838     -0.000075      0.000393
     -0.53719      3.61447     14.23833         0.000200      0.000017     -0.000004
      0.70044     -2.03590     12.36597        -0.000747     -0.000816     -0.000111
      7.74811     -0.97393      5.36287        -0.001114      0.000732     -0.000080
      4.60708     -1.80276     15.02873         0.001619      0.000580      0.000207
      0.34528      2.77023      8.55403         0.000380     -0.000146      0.000244
      5.43233      6.97882      1.58993         0.000227     -0.000272      0.000764
      6.10910      0.53328      2.88285         0.000085     -0.000160      0.000121
      6.98094      4.43832      0.70443        -0.002478     -0.001271      0.001995
     -2.09703      6.30764     14.05734        -0.000042     -0.000109      0.000178
      0.87923      5.69812      9.57424        -0.000008      0.000186      0.000245
     -0.53888      1.26801     11.81102        -0.000199     -0.000241     -0.000108
      4.51492      5.58130      5.16866        -0.000130     -0.000184      0.000302
      2.96537      1.03494      7.30950        -0.000101      0.000089      0.000024
      4.08288      6.14289     11.77841        -0.000349     -0.000618     -0.000372
     -0.09616      0.84469      5.06264         0.000260      0.000703      0.000183
      4.15716      1.47737     11.82599        -0.001829      0.002735     -0.000479
      1.33548      8.62281      3.06562        -0.000135     -0.000091     -0.001777
      3.42857      6.84312      0.40787        -0.000207      0.002598     -0.000710
      2.55445      3.29825      1.42581         0.001202      0.003236     -0.001490
      6.88621     -1.22160      8.48493        -0.000271     -0.000429      0.000067
     -0.07736      5.60159      5.09642         0.001546     -0.001294     -0.000345
      7.62345      2.49417      7.15970        -0.000028     -0.000187      0.000350
      2.58791     -1.78371     13.76188        -0.000559      0.000376      0.000268
      5.57474      4.45916      9.67824         0.001262      0.000258      0.001334
 -----------------------------------------------------------------------------------
    total drift:                                0.000375     -0.001192     -0.005754
```

Strain 6 is ε₆ = 1.5%.

```
point 1
DAV:   9    -0.860146783909E+03    0.15594E-05   -0.18235E-05  2670   0.145E-02
   1 F= -.86014678E+03 E0= -.86014678E+03  d E =-.206756E-49
  in kB      -2.10994    -1.52525    -1.13825    -2.88710    -0.07007    -0.48440
  largest force 185.0 meV/Å
point 2
DAV:  11    -0.860157287335E+03    0.63112E-07   -0.23178E-06  1620   0.754E-03
   1 F= -.86015729E+03 E0= -.86015729E+03  d E =-.211549E-34
  in kB      -0.02128     0.32697    -0.38465    -1.02886    -0.01579    -0.13073
  largest force 14.5 meV/Å
point 3
DAV:   9    -0.860157469328E+03    0.16074E-05   -0.71295E-06  2295   0.196E-02
   1 F= -.86015747E+03 E0= -.86015747E+03  d E =-.757661E-28
  in kB      -0.04122     0.21803    -0.36929    -1.12131     0.00822    -0.09384
  largest force 11.2 meV/Å
point 4
DAV:  15    -0.860153645751E+03   -0.19034E-05   -0.20895E-05  2970   0.178E-02
   1 F= -.86015365E+03 E0= -.86015365E+03  d E =-.429766E-25
  in kB      -0.13826    -0.15078    -0.34833    -1.43895     0.07067     0.02819
  largest force 41.4 meV/Å
point 5
DAV:  14    -0.860157317567E+03   -0.47258E-06   -0.96305E-06  2190   0.124E-02
   1 F= -.86015732E+03 E0= -.86015732E+03  d E =-.544015E-24
  in kB      -0.08172     0.12979    -0.39144    -1.18888     0.01648    -0.06152
  largest force 15.6 meV/Å
point 6
DAV:  14    -0.860157463952E+03   -0.73053E-06   -0.90217E-06  2415   0.905E-03
   1 F= -.86015746E+03 E0= -.86015746E+03  d E =-.191488E-23
  in kB      -0.07788     0.18060    -0.38917    -1.15324     0.00535    -0.09130
  largest force 3.4 meV/Å
point 7
DAV:  14    -0.860157440339E+03   -0.16221E-06   -0.51126E-07  1320   0.429E-03
   1 F= -.86015744E+03 E0= -.86015744E+03  d E =-.289757E-23
  in kB      -0.09114     0.17460    -0.39372    -1.16371     0.00873    -0.09210
  largest force 6.5 meV/Å
point 8
DAV:  14    -0.860157396123E+03   -0.58717E-07   -0.46047E-07  1320   0.411E-03
   1 F= -.86015740E+03 E0= -.86015740E+03  d E =-.355771E-23
  in kB      -0.06933     0.19888    -0.39208    -1.15214     0.01683    -0.08639
  largest force 3.6 meV/Å
point 9
DAV:  14    -0.860157455340E+03   -0.66102E-07   -0.54377E-07  1320   0.396E-03
   1 F= -.86015746E+03 E0= -.86015746E+03  d E =-.539504E-23
  in kB      -0.04379     0.22400    -0.38176    -1.13046     0.01220    -0.08595
  largest force 2.5 meV/Å
point 10
DAV:  14    -0.860157455333E+03   -0.10987E-08   -0.57088E-09  1320   0.568E-04
   1 F= -.86015746E+03 E0= -.86015746E+03  d E =-.653440E-23
  in kB      -0.04516     0.22265    -0.38327    -1.13020     0.01224    -0.08582
  largest force 3.4 meV/Å
```

The last point's cell, positions and forces are:

```
  volume of cell :     1295.45
      direct lattice vectors                 reciprocal lattice vectors
     9.207515200  0.058823500 -0.000461000     0.108586415  0.003327719  0.014780538
    -0.285150300  9.302191200  0.000566500    -0.000685517  0.107479166  0.022546819
    -1.960747700 -3.184736400 15.121808900     0.000003336 -0.000003925  0.066129261

 POSITION                                       TOTAL-FORCE (eV/Angst)
 -----------------------------------------------------------------------------------
      7.30648      5.34677      7.49687         0.000180     -0.000249     -0.000043
      3.15291      0.44834      0.87920        -0.000776     -0.000664     -0.000417
      1.31459      2.62683      4.62805         0.001513      0.001134      0.001151
      5.91161      2.23435      5.72175         0.001372     -0.000755      0.000138
      8.60221      8.62980      1.87985        -0.000022     -0.000928      0.000141
      5.94039     -1.33867     11.64413         0.000429      0.002772     -0.000201
      3.65060     -0.46782      4.40306        -0.000131      0.000378      0.000286
      5.78716      2.57289     13.22731        -0.000277      0.000569     -0.000024
      1.56184      6.51127      6.54321         0.000514     -0.001007     -0.000063
      2.67838      0.38288     10.61015        -0.000811      0.000205     -0.000153
      7.60560      4.73374      3.70793        -0.000004     -0.001067     -0.000213
      6.12301      1.65513      9.42664         0.000201      0.000526      0.000277
      3.68356      4.24017      8.50915         0.000090      0.000730     -0.000671
      4.44986      7.59199      8.10809         0.000460      0.000319     -0.000794
      0.60784      3.12789      0.20889        -0.000464     -0.000835      0.000597
     -0.03626     -0.77757      8.99503         0.000567      0.000554     -0.000244
      4.60119      3.29212      2.69085        -0.000154     -0.000613      0.000287
     -1.65469      4.78317     11.12106        -0.000473      0.000861     -0.000032
      1.95348      5.86143      2.74938        -0.000382     -0.000379      0.000043
      2.78681      4.40578     12.08510        -0.001199      0.000105     -0.001937
      2.29831      0.99273     14.24419        -0.000286     -0.000380      0.000646
     -0.40549      3.61616     14.23285        -0.001008     -0.000592     -0.000083
      0.78709     -2.02160     12.36963        -0.001033      0.000117      0.000002
      7.79511     -0.90522      5.43653         0.000433     -0.002334      0.000133
      4.68897     -1.80218     15.06356        -0.000555     -0.000295     -0.000144
      0.41865      2.75967      8.56535         0.000763      0.000358      0.001318
      5.50120      7.02707      1.56249        -0.000981     -0.000810      0.001333
      6.13341      0.55182      2.93766         0.000110      0.000017      0.000068
      6.97503      4.43228      0.75300         0.000544      0.000061      0.000170
     -1.94028      6.31338     14.04602         0.000079     -0.000338      0.000234
      0.98467      5.68479      9.58586         0.000123     -0.000284      0.000147
     -0.46301      1.25647     11.81459        -0.000023     -0.000283     -0.000104
      4.61989      5.62625      5.20038        -0.000109     -0.000143      0.000292
      3.06047      1.08906      7.32455        -0.000373     -0.000097      0.000110
      4.21674      6.17616     11.81319        -0.001192      0.000738     -0.001003
     -0.04732      0.84453      5.06989         0.000739     -0.000361      0.000929
      4.24247      1.52052     11.86231         0.001645     -0.001342     -0.000310
      1.42078      8.63575      3.07757         0.000225      0.000249     -0.000955
      3.48853      6.87734      0.39340         0.002692      0.001350     -0.000784
      2.57952      3.32124      1.47432         0.000162      0.001654     -0.000261
      6.94363     -1.16789      8.54225        -0.001529     -0.000365      0.001237
      0.01611      5.59764      5.08025        -0.000762      0.002234      0.000806
      7.70739      2.55482      7.21746        -0.002067      0.000348     -0.002639
      2.66917     -1.76959     13.78364         0.001443      0.000189      0.000478
      5.68345      4.50762      9.72344         0.000330     -0.001346      0.000251
 -----------------------------------------------------------------------------------
    total drift:                               -0.002392      0.001228     -0.006024
```

Strain 6 reversed is ε₆ = −1.5%.

```
point 1
DAV:  10    -0.860147216023E+03   -0.45736E-06   -0.38909E-06  1845   0.129E-02
   1 F= -.86014722E+03 E0= -.86014722E+03  d E =-.259307E-50
  in kB       1.53941     0.97758     0.58794     2.85610     0.00664     0.46587
  largest force 203.3 meV/Å
point 2
DAV:  11    -0.860157623619E+03    0.11876E-05   -0.33692E-06  1755   0.985E-03
   1 F= -.86015762E+03 E0= -.86015762E+03  d E =-.158736E-31
  in kB      -0.45558    -0.83084    -0.14924     1.08424    -0.02406     0.12302
  largest force 6.2 meV/Å
point 3
DAV:  11    -0.860157727894E+03   -0.23781E-06   -0.96466E-06  2475   0.134E-02
   1 F= -.86015773E+03 E0= -.86015773E+03  d E =-.713063E-26
  in kB      -0.50652    -0.83819    -0.12137     1.10844    -0.07733     0.10265
  largest force 5.9 meV/Å
point 4
DAV:   9    -0.860157716044E+03    0.37639E-07   -0.37949E-06  1890   0.930E-03
   1 F= -.86015772E+03 E0= -.86015772E+03  d E =-.114272E-23
  in kB      -0.55075    -0.87365    -0.16806     1.13506    -0.07884     0.09826
  largest force 5.0 meV/Å
point 5
DAV:  14    -0.860157715537E+03    0.25640E-06   -0.29812E-06  1755   0.705E-03
   1 F= -.86015772E+03 E0= -.86015772E+03  d E =-.958902E-22
  in kB      -0.48000    -0.81621    -0.13767     1.14639    -0.06143     0.11574
  largest force 17.1 meV/Å
point 6
DAV:  14    -0.860157610900E+03   -0.18906E-06   -0.29295E-07  1320   0.422E-03
   1 F= -.86015761E+03 E0= -.86015761E+03  d E =-.391542E-21
  in kB      -0.38802    -0.76910    -0.12227     1.12834    -0.03046     0.13024
  largest force 10.2 meV/Å
point 7
DAV:  14    -0.860157734097E+03    0.25138E-07   -0.18660E-07  1320   0.314E-03
   1 F= -.86015773E+03 E0= -.86015773E+03  d E =-.121297E-20
  in kB      -0.44516    -0.81483    -0.13335     1.09302    -0.04894     0.12447
  largest force 3.1 meV/Å
point 8
DAV:  14    -0.860157726538E+03    0.69100E-07   -0.14911E-06  1320   0.842E-03
   1 F= -.86015773E+03 E0= -.86015773E+03  d E =-.198139E-20
  in kB      -0.51375    -0.87505    -0.15528     1.09974    -0.06970     0.11045
  largest force 13.9 meV/Å
point 9
DAV:  14    -0.860157772049E+03   -0.48953E-07   -0.19175E-06  1320   0.652E-03
   1 F= -.86015777E+03 E0= -.86015777E+03  d E =-.316384E-20
  in kB      -0.50056    -0.85752    -0.14874     1.11283    -0.06896     0.11437
  largest force 4.0 meV/Å
point 10
DAV:  14    -0.860157467828E+03   -0.67696E-07   -0.32528E-06  1905   0.811E-03
   1 F= -.86015747E+03 E0= -.86015747E+03  d E =-.619528E-20
  in kB      -0.49454    -0.84295    -0.11920     1.14199    -0.06754     0.10376
  largest force 13.0 meV/Å
point 11
DAV:  14    -0.860157758164E+03    0.14232E-07   -0.15846E-06  1380   0.824E-03
   1 F= -.86015776E+03 E0= -.86015776E+03  d E =-.780362E-20
  in kB      -0.48226    -0.83927    -0.13582     1.12021    -0.06067     0.11251
  largest force 9.5 meV/Å
point 12
DAV:  14    -0.860157732019E+03   -0.95958E-06   -0.97895E-06  2325   0.927E-03
   1 F= -.86015773E+03 E0= -.86015773E+03  d E =-.124689E-19
  in kB      -0.50690    -0.85667    -0.16019     1.11994    -0.05323     0.11045
  largest force 6.7 meV/Å
point 13
DAV:  14    -0.860157768836E+03   -0.14035E-07   -0.29178E-07  1320   0.363E-03
   1 F= -.86015777E+03 E0= -.86015777E+03  d E =-.143580E-19
  in kB      -0.50659    -0.85858    -0.15589     1.10429    -0.06009     0.11387
  largest force 2.6 meV/Å
point 14
DAV:  14    -0.860157182700E+03    0.18531E-06   -0.16178E-06  1500   0.890E-03
   1 F= -.86015718E+03 E0= -.86015718E+03  d E =-.475183E-20
  in kB      -0.56350    -0.92979    -0.19962     1.08303    -0.09819     0.11195
  largest force 15.3 meV/Å
point 15
DAV:  14    -0.860157785977E+03   -0.59567E-06   -0.95395E-06  2355   0.120E-02
   1 F= -.86015779E+03 E0= -.86015779E+03  d E =-.128227E-19
  in kB      -0.51935    -0.87429    -0.17572     1.10544    -0.06646     0.11351
  largest force 7.0 meV/Å
point 16
DAV:  14    -0.860157650132E+03    0.39446E-06   -0.64570E-06  2055   0.101E-02
   1 F= -.86015765E+03 E0= -.86015765E+03  d E =-.918178E-20
  in kB      -0.48965    -0.85834    -0.16757     1.10186    -0.06803     0.11929
  largest force 14.4 meV/Å
point 17
DAV:  14    -0.860157773363E+03    0.81724E-07   -0.74264E-06  2055   0.106E-02
   1 F= -.86015777E+03 E0= -.86015777E+03  d E =-.134758E-19
  in kB      -0.49149    -0.85183    -0.15649     1.10367    -0.06330     0.11646
  largest force 4.3 meV/Å
point 18
DAV:  14    -0.860157773413E+03    0.50204E-09   -0.50868E-09  1320   0.573E-04
   1 F= -.86015777E+03 E0= -.86015777E+03  d E =-.141100E-19
  in kB      -0.49657    -0.85693    -0.16158     1.10349    -0.06311     0.11685
  largest force 4.0 meV/Å
```

The last point's cell, positions and forces are:

```
  volume of cell :     1295.45
      direct lattice vectors                 reciprocal lattice vectors
     9.207668800 -0.079290300 -0.000461000     0.108648549  0.004956981  0.014780537
    -0.424723100  9.307515200  0.000566500     0.000926683  0.107480975  0.022546819
    -1.913194500 -3.155681800 15.121808900     0.000003278 -0.000003875  0.066129261

 POSITION                                       TOTAL-FORCE (eV/Angst)
 -----------------------------------------------------------------------------------
      7.20980      5.23915      7.49285         0.000171     -0.000006     -0.000295
      3.14746      0.39734      0.87516         0.000121     -0.000295      0.000100
      1.29402      2.63868      4.62618         0.000032     -0.000081      0.000282
      5.85530      2.11040      5.72583         0.000028      0.000253     -0.000119
      8.46298      8.45724      1.88982         0.000277      0.000954     -0.000192
      5.97971     -1.42688     11.63315         0.000013     -0.000216     -0.000335
      3.65795     -0.50667      4.39440         0.000145     -0.000017      0.000243
      5.77596      2.51783     13.21112         0.000484     -0.000026      0.000021
      1.47508      6.50794      6.55248        -0.000142     -0.000129     -0.000260
      2.66879      0.31444     10.61041         0.000049      0.000259      0.000216
      7.51747      4.58467      3.72878         0.000271     -0.000306     -0.000713
      6.10019      1.56348      9.43078        -0.000089      0.000098     -0.000049
      3.61047      4.15263      8.53131         0.000047      0.000232     -0.000282
      4.31638      7.52867      8.09401         0.000331      0.000484     -0.000044
      0.55482      3.08543      0.22736         0.000038     -0.000150     -0.000043
     -0.02196     -0.77486      8.99655         0.000048      0.000179     -0.000708
      4.55819      3.23725      2.68479         0.000339     -0.000304     -0.000177
     -1.71251      4.83577     11.11141        -0.000198     -0.000008     -0.000100
      1.85397      5.82457      2.74715         0.000181     -0.000065     -0.000235
      2.69531      4.32600     12.10690         0.000194      0.000062     -0.000350
      2.29779      0.97097     14.24776         0.000033     -0.000124     -0.000206
     -0.46429      3.60906     14.23777         0.000115     -0.000001     -0.000384
      0.82383     -2.04853     12.37960        -0.000181     -0.000343     -0.000296
      7.79191     -1.03971      5.43221         0.000286      0.000031     -0.000142
      4.73234     -1.81541     15.05119         0.000002     -0.000100     -0.000060
      0.38059      2.78847      8.53193        -0.000295      0.000003      0.000367
      5.39434      6.96873      1.56769         0.000266     -0.000229     -0.000026
      6.14979      0.50283      2.92695        -0.000036     -0.000248      0.000049
      6.94853      4.40148      0.75815        -0.000115     -0.000773     -0.000451
     -2.05405      6.30230     14.04716        -0.000313     -0.000237     -0.000073
      0.93993      5.70271      9.59556        -0.000387     -0.000094     -0.000007
     -0.46599      1.26168     11.81021         0.000180     -0.000025     -0.000250
      4.52160      5.55800      5.19765         0.000371      0.000212     -0.000214
      2.99144      1.00261      7.32547         0.000233      0.000177      0.000314
      4.12053      6.09505     11.82043         0.000293      0.001206     -0.000480
     -0.06067      0.85183      5.06293         0.000015      0.000832      0.000337
      4.22633      1.46265     11.85739        -0.002264     -0.000928      0.001401
      1.28808      8.60244      3.07425         0.000192     -0.000585     -0.001049
      3.38465      6.82728      0.39409        -0.001849      0.001513      0.000234
      2.53575      3.26945      1.47592        -0.001099      0.001576     -0.001124
      6.95549     -1.27591      8.53567        -0.000233     -0.000113      0.002024
     -0.06564      5.58885      5.08948        -0.002931      0.000549      0.002610
      7.65447      2.44677      7.20840         0.001234     -0.001461     -0.000639
      2.70861     -1.79646     13.78438         0.002110      0.000882      0.000078
      5.62000      4.41344      9.72743         0.002035     -0.002639      0.001028
 -----------------------------------------------------------------------------------
    total drift:                               -0.001794     -0.002993     -0.001100
```

### From the stresses to their changes

With a finite basis, VASP's normal stresses carry an offset, which its energies don't, and which falls as one over the volume. It can be read from any strain that changes the volume, provided that both its cells settled and stayed in the same state. Between the two signs, Simpson's rule gives the work per volume as (σ₊ + 4σ₀ + σ₋)·ε/3, and the excess of that over the rise in energy per volume, divided by the change in relative volume, is the offset.

| strain | work (MPa) | rise in energy (MPa) | change in relative volume | offset (GPa) |
| --- | --- | --- | --- | --- |
| 1 | 0.65 | -0.39 | 0.020 | 0.052 |
| 2 | 0.70 | -0.18 | 0.020 | 0.044 |
| 3 | 0.58 | -0.36 | 0.020 | 0.047 |

Their median, 0.047 GPa, times the unstrained volume over the cell's own, is taken off every normal stress from here on. The values span 0.008 GPa. That leaves the unstrained cell with a stress of -0.009 -0.009 -0.014 0.003 0.001 0.003 GPa.

Strain 1. Less the offset, the relaxed stress is 0.272 0.102 0.103 0.001 0.012 -0.016 GPa, and the opposite strain's -0.324 -0.140 -0.150 0.004 -0.013 0.014. Half their difference is 0.298 0.121 0.127 -0.002 0.012 -0.015 GPa. From the first points, with the atoms clamped, it is 0.889 0.287 0.369 0.063 0.252 0.122 GPa. The atoms relaxed away from where the strain put them. Taking half the difference between the two signs, the root mean square and the largest shift of each element are, in mÅ: Cl 25.5 and 59.1; K 24.7 and 28.4; Cs 21.5 and 35.4; Au 9.1 and 10.2; Hg 12.3 and 18.8.

Strain 2. Less the offset, the relaxed stress is 0.108 0.223 0.100 0.022 -0.008 -0.030 GPa, and the opposite strain's -0.141 -0.259 -0.141 -0.015 0.011 0.040. Half their difference is 0.125 0.241 0.121 0.018 -0.009 -0.035 GPa. From the first points, with the atoms clamped, it is 0.287 0.454 0.170 0.028 0.025 0.084 GPa. The atoms relaxed away from where the strain put them. Taking half the difference between the two signs, the root mean square and the largest shift of each element are, in mÅ: Cl 18.6 and 28.8; K 25.3 and 30.3; Cs 21.8 and 33.6; Au 10.0 and 12.5; Hg 8.8 and 12.4.

Strain 3. Less the offset, the relaxed stress is 0.109 0.104 0.257 0.023 0.007 0.010 GPa, and the opposite strain's -0.141 -0.137 -0.308 -0.016 0.001 -0.006. Half their difference is 0.125 0.121 0.282 0.019 0.003 0.008 GPa. From the first points, with the atoms clamped, it is 0.369 0.171 0.467 0.056 0.124 0.058 GPa. The atoms relaxed away from where the strain put them. Taking half the difference between the two signs, the root mean square and the largest shift of each element are, in mÅ: Cl 18.4 and 33.4; K 10.6 and 13.0; Cs 9.6 and 11.2; Au 8.0 and 9.7; Hg 13.1 and 20.8.

Strain 4. Less the offset, the relaxed stress is -0.014 0.013 0.014 0.083 0.004 -0.001 GPa, and the opposite strain's -0.007 -0.042 -0.045 -0.076 0.002 0.004. Half their difference is -0.004 0.028 0.029 0.079 0.001 -0.003 GPa. From the first points, with the atoms clamped, it is 0.094 0.041 0.084 0.166 0.082 0.004 GPa. The atoms relaxed away from where the strain put them. Taking half the difference between the two signs, the root mean square and the largest shift of each element are, in mÅ: Cl 21.4 and 43.0; K 14.3 and 15.7; Cs 18.0 and 18.7; Au 12.3 and 15.4; Hg 16.6 and 30.9.

Strain 5. Less the offset, the relaxed stress is 0.000 -0.029 -0.014 0.002 0.107 0.013 GPa, and the opposite strain's -0.039 0.001 -0.025 0.002 -0.108 -0.008. Half their difference is 0.020 -0.015 0.006 0.000 0.107 0.010 GPa. From the first points, with the atoms clamped, it is 0.378 0.037 0.185 0.083 0.379 0.048 GPa. The atoms relaxed away from where the strain put them. Taking half the difference between the two signs, the root mean square and the largest shift of each element are, in mÅ: Cl 23.6 and 66.5; K 17.4 and 27.7; Cs 15.2 and 18.1; Au 7.4 and 8.0; Hg 19.2 and 41.1.

Strain 6. Less the offset, the relaxed stress is -0.043 -0.069 -0.009 -0.001 0.009 0.113 GPa, and the opposite strain's 0.003 0.039 -0.031 0.006 -0.012 -0.110. Half their difference is -0.023 -0.054 0.011 -0.004 0.010 0.112 GPa. From the first points, with the atoms clamped, it is 0.182 0.125 0.086 0.004 0.048 0.287 GPa. The atoms relaxed away from where the strain put them. Taking half the difference between the two signs, the root mean square and the largest shift of each element are, in mÅ: Cl 16.2 and 30.5; K 30.1 and 41.9; Cs 20.5 and 33.7; Au 7.9 and 10.2; Hg 6.7 and 9.6.

### Checks

The energies give a second estimate of each strain's stiffness, ε·Cε/|ε|², which owes nothing to the stresses. It can be much noisier, since the number of plane waves changes in steps with the cell, and so is only a check against gross errors. The sag is the work done on a cell, by the trapezoid rule, less its rise in energy, as a mean over the two signs. It is near zero if the response is linear, and large if the atoms or electrons fell into another state.

| strain | stiffness from the stresses (GPa) | from the energies (GPa) | mean sag (meV/atom) | largest shift of an atom (mÅ) | largest stress that the fit misses (GPa) |
| --- | --- | --- | --- | --- | --- |
| 1 | 29.8 | 30.0 | -0.002 | 62.4 | 0.002 |
| 2 | 24.1 | 24.2 | -0.001 | 36.1 | 0.002 |
| 3 | 28.2 | 28.2 | 0.000 | 37.0 | 0.001 |
| 4 | 5.3 | 5.3 | 0.000 | 53.7 | 0.000 |
| 5 | 7.2 | 7.2 | -0.001 | 73.3 | 0.000 |
| 6 | 7.4 | 7.6 | -0.002 | 46.7 | 0.000 |

To test the k-mesh, strain 1's relaxed cells were calculated again on a 3×3×2 mesh, without relaxing further. Less the offset, the stress came out, in GPa, as:

```
strain 1          0.2707 0.1032 0.1000 0.0013 0.0121 -0.0163
strain 1 reversed -0.3266 -0.1394 -0.1550 0.0046 -0.0127 0.0132
```

Divided by the strain's smallest component, 1%, the change in half their difference moves a constant by at most 0.09 GPa.

To test the strain's size, strain 6 was repeated at half of it.

For ε₆ = 0.75%, the points were:

```
point 1
DAV:   9    -0.860159843271E+03    0.14450E-05   -0.14566E-05  2580   0.137E-02
   1 F= -.86015984E+03 E0= -.86015984E+03  d E =-.615264E-65
  in kB      -1.26361    -0.97404    -0.74067    -1.46435    -0.04675    -0.24859
  largest force 94.5 meV/Å
point 2
DAV:  10    -0.860162541991E+03   -0.21432E-06   -0.13193E-05  2415   0.128E-02
   1 F= -.86016254E+03 E0= -.86016254E+03  d E =-.117834E-35
  in kB      -0.22033    -0.04382    -0.34737    -0.53977    -0.01984    -0.08875
  largest force 5.8 meV/Å
point 3
DAV:   8    -0.860162580348E+03   -0.25408E-06   -0.82955E-06  2280   0.145E-02
   1 F= -.86016258E+03 E0= -.86016258E+03  d E =-.436090E-28
  in kB      -0.20697    -0.08936    -0.35298    -0.57549    -0.00115    -0.06078
  largest force 4.9 meV/Å
point 4
DAV:   9    -0.860162592631E+03    0.64687E-06   -0.25843E-06  1770   0.881E-03
   1 F= -.86016259E+03 E0= -.86016259E+03  d E =-.203055E-26
  in kB      -0.24185    -0.11933    -0.36258    -0.60524    -0.00272    -0.05238
  largest force 5.0 meV/Å
point 5
DAV:  14    -0.860162594729E+03    0.18917E-08   -0.27765E-07  1320   0.368E-03
   1 F= -.86016259E+03 E0= -.86016259E+03  d E =-.255687E-25
  in kB      -0.22903    -0.08653    -0.35271    -0.58134    -0.01033    -0.06151
  largest force 1.7 meV/Å
point 6
DAV:  14    -0.860162555736E+03    0.98633E-07   -0.23400E-07  1320   0.334E-03
   1 F= -.86016256E+03 E0= -.86016256E+03  d E =-.990107E-25
  in kB      -0.20457    -0.05424    -0.34045    -0.55530    -0.02496    -0.06227
  largest force 2.9 meV/Å
point 7
DAV:  14    -0.860162359467E+03   -0.17788E-06   -0.26657E-06  1515   0.712E-03
   1 F= -.86016236E+03 E0= -.86016236E+03  d E =-.194080E-24
  in kB      -0.15388    -0.01283    -0.32949    -0.53197    -0.03997    -0.04869
  largest force 12.4 meV/Å
point 8
DAV:  14    -0.860162572884E+03   -0.24761E-06   -0.18811E-06  1320   0.702E-03
   1 F= -.86016257E+03 E0= -.86016257E+03  d E =-.427085E-24
  in kB      -0.19725    -0.06109    -0.34537    -0.55626    -0.02084    -0.05441
  largest force 9.3 meV/Å
point 9
DAV:  14    -0.860162536909E+03    0.31941E-07   -0.46278E-07  1320   0.467E-03
   1 F= -.86016254E+03 E0= -.86016254E+03  d E =-.863763E-24
  in kB      -0.14950    -0.05830    -0.32850    -0.55103    -0.00621    -0.03887
  largest force 7.9 meV/Å
point 10
DAV:  14    -0.860162548155E+03    0.81491E-09   -0.29917E-07  1320   0.357E-03
   1 F= -.86016255E+03 E0= -.86016255E+03  d E =-.122259E-23
  in kB      -0.18410    -0.07075    -0.35958    -0.57749    -0.00986    -0.04396
  largest force 2.4 meV/Å
point 11
DAV:  14    -0.860162548224E+03   -0.46566E-09   -0.42875E-09  1320   0.517E-04
   1 F= -.86016255E+03 E0= -.86016255E+03  d E =-.200067E-23
  in kB      -0.18291    -0.07118    -0.35879    -0.57683    -0.00960    -0.04455
  largest force 2.9 meV/Å
```

For ε₆ = −0.75%, the points were:

```
point 1
DAV:   9    -0.860160253197E+03    0.21955E-05   -0.11931E-05  2550   0.126E-02
   1 F= -.86016025E+03 E0= -.86016025E+03  d E =-.164392E-55
  in kB       0.55920     0.27606     0.12081     1.40764    -0.00785     0.22551
  largest force 99.3 meV/Å
point 2
DAV:  10    -0.860162842161E+03   -0.89390E-06   -0.12064E-05  2340   0.127E-02
   1 F= -.86016284E+03 E0= -.86016284E+03  d E =-.200730E-41
  in kB      -0.42334    -0.60222    -0.22213     0.51878    -0.02504     0.04867
  largest force 3.9 meV/Å
point 3
DAV:   8    -0.860162854274E+03   -0.43005E-06   -0.36430E-06  1920   0.109E-02
   1 F= -.86016285E+03 E0= -.86016285E+03  d E =-.593600E-30
  in kB      -0.47640    -0.62967    -0.24158     0.53687    -0.05682     0.04043
  largest force 7.0 meV/Å
point 4
DAV:  12    -0.860150612857E+03    0.59517E-07   -0.43322E-06  1875   0.937E-03
   1 F= -.86015061E+03 E0= -.86015061E+03  d E =-.847581E-21
  in kB      -0.93342    -0.67132    -0.32482     0.79204    -0.32178    -0.11175
  largest force 50.3 meV/Å
point 5
DAV:  14    -0.860162720046E+03   -0.19565E-07   -0.87675E-07  1500   0.623E-03
   1 F= -.86016272E+03 E0= -.86016272E+03  d E =-.523704E-21
  in kB      -0.46371    -0.60528    -0.23408     0.58310    -0.06826     0.04190
  largest force 5.6 meV/Å
point 6
DAV:  14    -0.860162794347E+03   -0.12835E-07   -0.13280E-07  1320   0.240E-03
   1 F= -.86016279E+03 E0= -.86016279E+03  d E =-.834263E-21
  in kB      -0.45789    -0.59936    -0.23562     0.57034    -0.06055     0.03998
  largest force 4.9 meV/Å
point 7
DAV:  14    -0.860162846893E+03    0.28634E-06   -0.11654E-06  1320   0.893E-03
   1 F= -.86016285E+03 E0= -.86016285E+03  d E =-.905721E-21
  in kB      -0.45727    -0.60388    -0.24732     0.53492    -0.02629     0.03374
  largest force 14.2 meV/Å
point 8
DAV:  14    -0.860162850710E+03   -0.14750E-06   -0.13997E-06  1410   0.537E-03
   1 F= -.86016285E+03 E0= -.86016285E+03  d E =-.698248E-21
  in kB      -0.43586    -0.59951    -0.24133     0.54404    -0.02879     0.03828
  largest force 12.8 meV/Å
point 9
DAV:  14    -0.860162838987E+03    0.28979E-06   -0.30942E-07  1320   0.393E-03
   1 F= -.86016284E+03 E0= -.86016284E+03  d E =-.109862E-20
  in kB      -0.41978    -0.58733    -0.22082     0.56072    -0.05246     0.04945
  largest force 5.7 meV/Å
point 10
DAV:  14    -0.860162839019E+03   -0.14697E-08   -0.66899E-09  1320   0.665E-04
   1 F= -.86016284E+03 E0= -.86016284E+03  d E =-.119593E-20
  in kB      -0.43381    -0.60302    -0.23408     0.55888    -0.05390     0.04958
  largest force 5.8 meV/Å
```

Less the offset, the relaxed stress is -0.029 -0.040 -0.011 0.001 0.004 0.058 GPa, and the opposite strain's -0.004 0.013 -0.024 0.005 -0.005 -0.056. Half their difference is -0.013 -0.027 0.006 -0.002 0.005 0.057 GPa. Doubled, that is -0.025 -0.053 0.012 -0.004 0.009 0.114 GPa, against the whole strain's -0.023 -0.054 0.011 -0.004 0.010 0.112. The difference has a part of 0.0001 GPa that is common to the three normal stresses, and at most 0.0024 GPa besides. The first is read as noise in the pressure, which any strain would have, and over a normal strain of 1% it is 0.01 GPa in a constant. The second holds noise as well as any curvature, and over the whole strain's smallest component, 1.5%, it is 0.16 GPa.

### The tensor

A least-squares fit of a tensor with the crystal's symmetry to all these stresses has 15 to spare. It leaves at most 0.19 GPa unexplained in a constant, and a standard deviation of 0.08 GPa. With the atoms relaxed it is, in GPa:

```
    29.8     12.3     12.6     -0.2      1.3     -1.5
    12.3     24.1     12.1      1.9     -1.0     -3.6
    12.6     12.1     28.2      1.9      0.3      0.8
    -0.2      1.9      1.9      5.3      0.0     -0.2
     1.3     -1.0      0.3      0.0      7.2      0.7
    -1.5     -3.6      0.8     -0.2      0.7      7.4
```

With the atoms clamped it is:

```
    88.9     28.7     36.9      6.3     25.2     12.2
    28.7     45.4     17.1      2.8      2.5      8.3
    36.9     17.1     46.7      5.6     12.3      5.8
     6.3      2.8      5.6     11.1      5.5      0.3
    25.2      2.5     12.3      5.5     25.2      3.2
    12.2      8.3      5.8      0.3      3.2     19.1
```

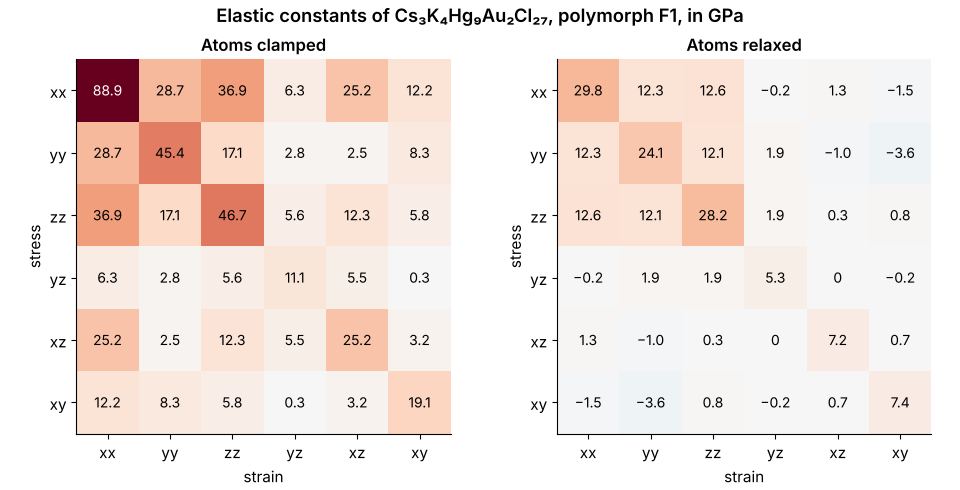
The elastic constants of polymorph F1 in GPa, with the atoms carried along by the strain (left) and after they relax (right). The atoms' own relaxation lowers the six diagonal constants by 39 to 72%.

The error bar of a constant is taken as the root of the summed squares of the fit's scatter, the change with the mesh and the change with the size of the strain, which is √(0.08² + 0.09² + 0.16²) = 0.20 GPa. A constant with an index of 1, 2 or 3 also has the noise in the pressure, which makes √(0.20² + 0.01²) = 0.20 GPa. It covers those alone, as far as the runs here test them. It leaves out the cutoff, the Fourier grids, the limit on forces, the stress left in the unstrained cell, the functional's error and the effect of temperature.

A crystal is mechanically stable if every strain costs energy, which needs all six eigenvalues to be positive in Kelvin's form, where each shear's row and column is multiplied by √2. They are 9.1, 9.8, 13.0, 17.8, 19.5 and 52.7 GPa. It is mechanically stable, since the tensor's least eigenvalue is 9.1 GPa, for a strain in the proportions ε₁ = 0.24, ε₂ = −0.37, ε₄ = 1, ε₅ = −0.21, ε₆ = −0.21. This tests uniform strains only. The atoms relax within each strained cell's own size and symmetry, so an unstable vibration need not show.

### A polycrystal's moduli

The compliance is the tensor's inverse. In 1/TPa it is:

```
   47.92   -18.05   -14.56    13.87   -10.78     3.89
  -18.05    66.72   -20.31   -15.50    10.64    28.99
  -14.56   -20.31    52.02   -13.42    -0.91   -18.32
   13.87   -15.50   -13.42   200.50    -4.95     3.16
  -10.78    10.64    -0.91    -4.95   144.04   -10.35
    3.89    28.99   -18.32     3.16   -10.35   151.91
```

Voigt's bound gives every grain the same strain. With A = C₁₁ + C₂₂ + C₃₃ = 82.2, B = C₁₂ + C₁₃ + C₂₃ = 36.9 and D = C₄₄ + C₅₅ + C₆₆ = 19.9 GPa, the bulk modulus is (A + 2B)/9 = 17.3 GPa and the shear modulus (A − B + 3D)/15 = 7.0 GPa. Reuss's bound gives every grain the same stress. The same sums of the compliance are A′ = 166.65, B′ = -52.93 and D′ = 496.45 per TPa, so the bulk modulus is 1/(A′ + 2B′) = 16.5 GPa and the shear modulus 15/(4A′ − 4B′ + 3D′) = 6.3 GPa.

Hill's means of the two bounds are K = 16.9 GPa and G = 6.7 GPa. Young's modulus is then 9KG/(3K + G) = 17.7 GPa, and Poisson's ratio (3K − 2G)/(6K + 2G) = 0.326. The universal index of anisotropy comes from the ratios of the bounds, as 5 × 6.993/6.335 + 17.338/16.450 − 6 = 0.57, where an isotropic solid has 0.

Pugh's ratio K/G is 2.54. The larger it is, the more easily the crystal shears for its resistance to compression.

### How it depends on direction

Written with four indices, C_ijkl is the entry of Voigt's matrix, and S_ijkl is that of the compliance above, halved for each of its two pairs of indices that is a shear. Along a unit vector n, Young's modulus is 1/(S_ijkl n_i n_j n_k n_l), and the linear compressibility, by which a pressure shortens that direction, is S_ijkk n_i n_j. The shear modulus and Poisson's ratio also depend on a second direction at right angles, so the table has their ranges. The squares of the three sound speeds are the eigenvalues of C_ijkl n_j n_l over the density. The directions are those of the conventional cell.

| direction | Young's modulus (GPa) | linear compressibility (1/TPa) | shear modulus (GPa) | Poisson's ratio | sound speeds (km/s) |
| --- | --- | --- | --- | --- | --- |
| [1 0 0] | 20.9 | 15.28 | 6.3 to 7.3 | 0.19 to 0.49 | 1.16, 1.30, 2.51 |
| [0 1 0] | 15.5 | 27.78 | 5.0 to 6.4 | 0.20 to 0.37 | 1.03, 1.18, 2.32 |
| [0 0 1] | 17.0 | 21.05 | 4.9 to 6.6 | 0.16 to 0.48 | 1.03, 1.19, 2.36 |
| [1 1 0] | 13.3 | 29.41 | 5.9 to 6.8 | 0.25 to 0.36 | 1.13, 1.22, 2.16 |
| [1 −1 0] | 24.2 | 14.38 | 5.0 to 8.0 | 0.20 to 0.45 | 1.04, 1.33, 2.60 |
| [1 0 1] | 16.8 | 18.13 | 5.4 to 8.5 | 0.28 to 0.42 | 1.09, 1.35, 2.40 |
| [1 0 −1] | 17.2 | 20.70 | 4.9 to 6.9 | 0.24 to 0.40 | 1.06, 1.24, 2.32 |
| [0 1 1] | 19.5 | 12.90 | 5.6 to 7.6 | 0.18 to 0.57 | 1.11, 1.32, 2.48 |
| [0 1 −1] | 12.4 | 29.79 | 5.5 to 6.7 | 0.26 to 0.37 | 1.10, 1.22, 2.12 |
| [1 1 1] | 20.9 | 15.38 | 5.0 to 8.3 | 0.20 to 0.48 | 1.03, 1.34, 2.49 |
| [1 1 −1] | 14.4 | 30.11 | 5.1 to 5.6 | 0.22 to 0.35 | 1.03, 1.11, 2.17 |
| [1 −1 1] | 12.9 | 23.86 | 6.1 to 8.8 | 0.31 to 0.38 | 1.16, 1.38, 2.22 |
| [1 −1 −1] | 16.9 | 11.96 | 6.7 to 8.6 | 0.24 to 0.56 | 1.21, 1.37, 2.44 |

Over all directions, given as Cartesian unit vectors, Young's modulus runs from 11.7 GPa along (0.08, 0.81, -0.58) to 25.1 GPa along (-0.59, 0.80, 0.12), and the linear compressibility runs from 10.48 per TPa along (0.70, -0.50, -0.51) to 34.54 per TPa along (0.34, 0.86, -0.38). The shear modulus runs from 4.7 to 9.5 GPa, and Poisson's ratio from 0.14 to 0.62.

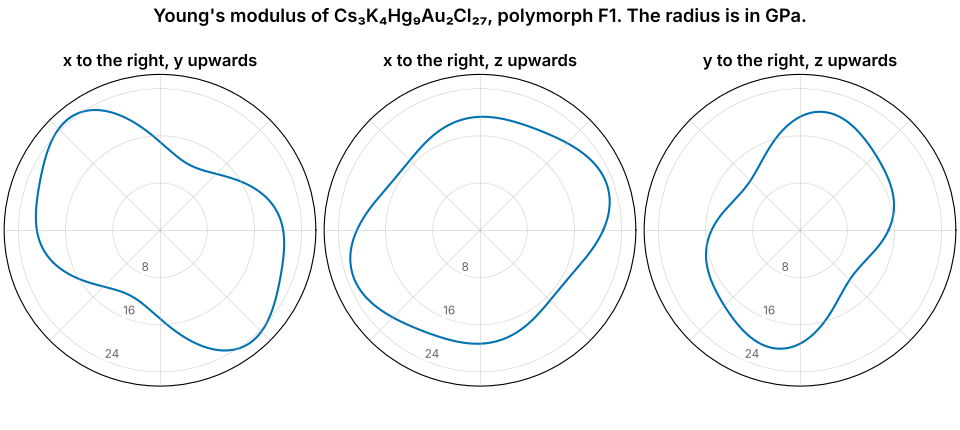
Young's modulus of polymorph F1 along each direction in the three Cartesian planes. An isotropic solid would give three equal circles. Over all directions, in these planes or not, it runs from 11.7 to 25.1 GPa.

### Sound and the Debye temperature

With the standard atomic masses, the cell's 3711.52 u in 1295.52 Å³ make a density ρ of 4.757 g/cm³. In a polycrystal the longitudinal speed is √((K + 4G/3)/ρ) = 2.328 km/s and the transverse √(G/ρ) = 1.184 km/s. With these as v_l and v_t, Debye's mean speed is v = [(2/v_t³ + 1/v_l³)/3]^(−1/3) = 1.326 km/s. Averaging the single crystal's own 1/v³ over directions gives 1.311 km/s instead. With 45 atoms in the cell, Debye's wave number is k_D = (6π² N/V)^(1/3) = 1.2718 per Å, and the Debye temperature is ħ k_D v/k_B = 129 K. It governs the lattice's heat capacity at low temperatures, and ignores the optical branches.

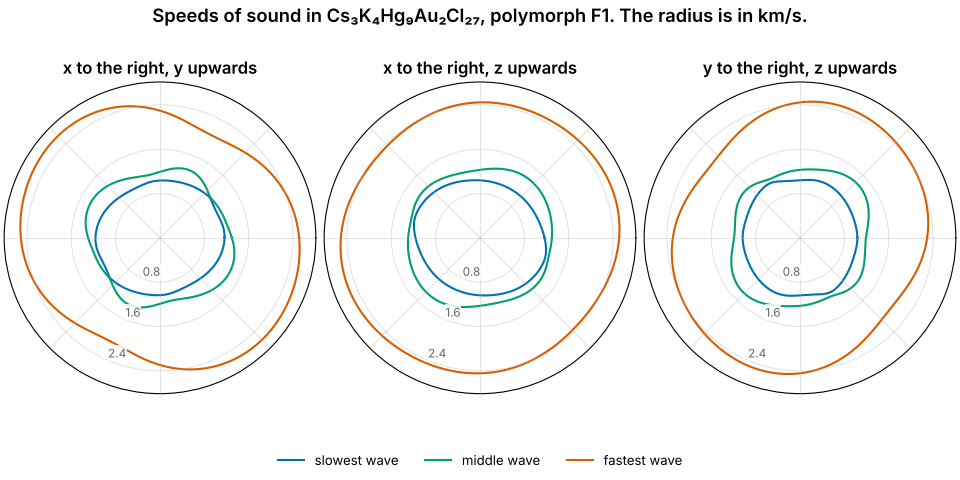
The phase speeds of the three sound waves of polymorph F1 along each direction in the three Cartesian planes. In these planes the slowest falls to 1.00 km/s, and the fastest reaches 2.60 km/s.

For error bars, the working above was repeated on 1,000 tensors. In each, every independent constant was shifted by a Gaussian draw with a standard deviation of 0.20 GPa. The noise in the pressure, 0.01 GPa, was drawn once for all the constants whose indices are both at most 3, and separately for each that has one such index. Half the range that holds the middle 68% of the results gives K = 16.9 ± 0.1 GPa, G = 6.7 ± 0.1 GPa, a Young's modulus of 17.7 ± 0.2 GPa, a Poisson's ratio of 0.326 ± 0.002, a longitudinal speed of 2.33 ± 0.01 km/s, a transverse speed of 1.18 ± 0.01 km/s and a Debye temperature of 129 ± 1 K. These leave out the uncertainty of Hill's mean itself, which the bounds put within ±0.4 GPa for K and ±0.3 GPa for G.

### Films

A film that is held to a substrate has an equal strain e in its plane and no stress on its faces. Its energy per volume is M e², where M is the plane's biaxial modulus, and its strain along the normal is proportional to e. The tensor gives these for the low-index planes:

| plane | biaxial modulus (GPa) | normal strain over e | energy at a misfit of 2% (meV/atom) |
| --- | --- | --- | --- |
| (1 0 0) | 28.6 | -0.80 | 2.1 |
| (0 1 0) | 28.1 | -1.01 | 2.0 |
| (0 0 1) | 28.5 | -0.87 | 2.0 |
| (1 1 0) | 26.2 | -1.14 | 1.9 |
| (1 0 1) | 28.2 | -0.82 | 2.0 |
| (1 0 −1) | 24.4 | -0.97 | 1.8 |
| (1 −1 0) | 28.6 | -0.73 | 2.1 |
| (0 1 1) | 25.9 | -0.94 | 1.9 |
| (0 1 −1) | 26.4 | -1.23 | 1.9 |
| (1 1 1) | 26.6 | -1.01 | 1.9 |
| (1 1 −1) | 27.6 | -1.19 | 2.0 |
| (1 −1 1) | 26.3 | -0.92 | 1.9 |
| (1 −1 −1) | 24.6 | -0.86 | 1.8 |

### How far to trust it

These are the constants of a perfect crystal at 0 K without vibrations. Warming usually softens a crystal, and pores soften a polycrystal much more. No error bar here covers the functional's own error. The cell has no centre of inversion, so a strain may polarise it. These constants are at zero electric field, and the sound speeds leave out the stiffening that such a polarisation would bring.

## Compression and biaxial strain of Cs3K4Hg9Au2Cl27, polymorph F1

The elastic constants hold for small strains. These calculations go further, to see how the crystal stiffens under pressure, which of its bonds give way, and what it would cost to hold it to a substrate. They also follow its gap.

This polymorph has several orderings, and the values are for one of them: F1-1, 45 atoms in P1, standing for 51% of the weight at 300 K.

### The set-up

The settings and the unstrained structure are those of the elastic constants: VASP with plane waves up to 600 eV and r²SCAN+rVV10, in a cell of 45 atoms with a 2×2×1 k-mesh. There is no spin polarisation or spin–orbit coupling. Normal stresses first have the finite basis's offset taken off, which the strained cells put at 0.047 GPa, with tension positive, times the unstrained volume over the cell's own. The unstrained cell keeps a stress of -0.009 -0.009 -0.014 0.003 0.001 0.003 GPa, with tension positive and in the order xx, yy, zz, yz, xz, xy. All pressures, stresses and energies here are counted from the unstrained cell's. A gap is the least over the k-mesh and the two k-points at which an earlier k-mesh had its band edges, so an edge that moved elsewhere, or to another k-point that was equivalent before the strain, would be missed. The k-points are in the calculated cell's reciprocal vectors. A relaxation starts from a guess in the open learned potential PET-OMat, as far as that stays near the start, and DFT takes it to forces under 10 meV/Å, or 20 after eight points. One that doesn't get there may end by repeating its best geometry. For each point the listings have VASP's last cycle, its energy in eV and its stress, and then the largest force. The stress is in kbar, in the order xx, yy, zz, xy, yz, zx, and is positive in compression, so a tenth of the mean of the first three is a pressure in GPa. The unstrained cell's last point was:

```
DAV:  14    -0.860164486074E+03   -0.65484E-09   -0.60863E-09  1320   0.601E-04
   1 F= -.86016449E+03 E0= -.86016449E+03  d E =-.198666E-21
  in kB      -0.37727    -0.37651    -0.32778    -0.03410    -0.02683    -0.01185
```

The levels, in eV, are:

```
on the mesh  k = 0.0000 0.5000 0.0000  highest filled 0.6998  lowest empty 3.8157
on the mesh  k = 0.0000 0.0000 0.0000  highest filled 0.6485  lowest empty 3.3991
at an edge   k = 0.3333 0.3333 0.5000  highest filled 0.6823  lowest empty 3.8933
at an edge   k = 0.0000 0.0000 0.0000  highest filled 0.6485  lowest empty 3.3991
```

The gap is 3.3991 − 0.6998 = 2.6993 eV.

### Under pressure

At each pressure the cell and the atoms relax to the least enthalpy, E + PV. The cell keeps its atoms and whatever symmetry it has, so a transition that needs a larger or less symmetric one would not show. Space groups are those found within 0.01 Å.

At a target of 0.50 GPa the points were:

```
point 1
DAV:   9    -0.860118276777E+03    0.14437E-05   -0.14176E-05  2565   0.135E-02
   1 F= -.86011828E+03 E0= -.86011828E+03  d E =-.168467E-55
  in kB       3.91126     3.84467     4.10275    -0.16378    -0.07295     0.05119
  largest force 16.2 meV/Å
point 2
DAV:  11    -0.860110584596E+03   -0.17645E-06   -0.26579E-06  1725   0.891E-03
   1 F= -.86011058E+03 E0= -.86011058E+03  d E =-.761869E-35
  in kB       4.55315     4.60051     4.55133     0.01127    -0.03174    -0.07903
  largest force 8.9 meV/Å
```

The last point's cell, positions and forces are:

```
  volume of cell :     1260.60
      direct lattice vectors                 reciprocal lattice vectors
     9.145868858 -0.037314976  0.004090842     0.109350609  0.004474904  0.014825149
    -0.379995049  9.186268816  0.030018062     0.000433908  0.108802973  0.022370779
    -1.907180446 -3.075647436 14.995772923    -0.000030699 -0.000219019  0.066636634

 POSITION                                       TOTAL-FORCE (eV/Angst)
 -----------------------------------------------------------------------------------
      7.19336      5.23431      7.44113        -0.000823     -0.000506     -0.000595
      3.11470      0.41996      0.86743         0.000012     -0.001226     -0.000746
      1.33261      2.61831      4.59104         0.000274      0.001112      0.001230
      5.81152      2.10985      5.70735        -0.000392     -0.000558      0.003283
      8.44611      8.37952      1.91905        -0.000879     -0.001085      0.001684
      5.94573     -1.34228     11.55487         0.000140     -0.000415      0.001371
      3.67849     -0.46569      4.35977         0.000224     -0.000003     -0.003209
      5.74138      2.61452     13.11393         0.000136      0.001798     -0.000320
      1.49775      6.48284      6.51323        -0.005223      0.000974     -0.001617
      2.66755      0.31869     10.54555        -0.000052      0.001446      0.002663
      7.50096      4.51808      3.71498         0.002856     -0.000085      0.002700
      6.07291      1.57627      9.37198         0.001190      0.000794      0.001194
      3.59438      4.09976      8.48743        -0.000319     -0.000798      0.003275
      4.30849      7.42357      8.11095         0.001754     -0.001755      0.000693
      0.54411      3.05642      0.20611        -0.000434     -0.002513     -0.000348
     -0.01173     -0.71031      8.90276        -0.001033      0.000788     -0.000738
      4.55092      3.23194      2.66418         0.001729      0.001741     -0.002414
     -1.65456      4.81836     11.02309         0.000391      0.001311     -0.001566
      1.87279      5.75747      2.75842        -0.000017     -0.000043     -0.000543
      2.66360      4.31744     12.03516         0.001576     -0.000005     -0.000942
      2.29125      1.04093     14.12738        -0.000165     -0.000923      0.000377
     -0.45425      3.59640     14.15817         0.003762      0.000144      0.008017
      0.77615     -1.97741     12.27418         0.000381     -0.002176      0.001789
      7.72268     -0.98550      5.39404        -0.000976      0.001213     -0.001482
      4.69768     -1.72766     14.92686        -0.000142      0.000180     -0.000017
      0.41346      2.79969      8.47953         0.000176      0.001262     -0.001556
      5.41437      6.93227      1.58463         0.000723     -0.000625      0.000096
      6.14913      0.55843      2.91823        -0.000621     -0.000212     -0.000934
      6.92847      4.38860      0.76005        -0.000841     -0.001671      0.001604
     -2.03369      6.24581     13.95961         0.000993     -0.001481     -0.000063
      0.99137      5.69328      9.53697         0.000257     -0.000058      0.000133
     -0.45077      1.30219     11.71756        -0.000848      0.000001      0.000055
      4.52423      5.50936      5.18235        -0.000368      0.000866     -0.000504
      2.96810      0.98515      7.27732        -0.000637      0.000533      0.000162
      4.11363      6.06906     11.75277         0.001005      0.000626      0.000121
     -0.04745      0.85059      5.02802        -0.000128     -0.001386      0.000051
      4.20239      1.51893     11.77547         0.002572     -0.000861     -0.000689
      1.33515      8.51341      3.09691        -0.001011      0.001364     -0.001407
      3.40862      6.76905      0.40925        -0.002672      0.000823     -0.006640
      2.51537      3.25330      1.47059        -0.000018     -0.001025      0.002332
      6.89918     -1.20473      8.49430        -0.001344      0.001228      0.000026
     -0.04189      5.52687      5.06867         0.001388     -0.000036     -0.004189
      7.63228      2.45712      7.16086        -0.000463      0.000574     -0.000352
      2.67464     -1.70880     13.65753        -0.001194     -0.000667     -0.000887
      5.60454      4.41350      9.66845        -0.000938      0.001336     -0.001098
 -----------------------------------------------------------------------------------
    total drift:                                0.003023     -0.000070      0.000295
```

The levels, in eV, are:

```
on the mesh  k = 0.0000 0.5000 0.0000  highest filled 0.9467  lowest empty 4.0253
on the mesh  k = 0.0000 0.0000 0.0000  highest filled 0.8697  lowest empty 3.6022
at an edge   k = 0.3333 0.3333 0.5000  highest filled 0.9175  lowest empty 4.1025
at an edge   k = 0.0000 0.0000 0.0000  highest filled 0.8697  lowest empty 3.6022
```

The gap is 3.6022 − 0.9467 = 2.6555 eV.

At a target of 1.50 GPa the points were:

```
point 1
DAV:  10    -0.859828570850E+03    0.10200E-05   -0.39308E-06  2025   0.852E-03
   1 F= -.85982857E+03 E0= -.85982857E+03  d E =-.230358E-67
  in kB      12.91602    12.78086    13.27113    -0.29776    -0.10202     0.13106
  largest force 33.3 meV/Å
point 2
DAV:  11    -0.859777870987E+03   -0.20329E-05   -0.76859E-06  2370   0.130E-02
   1 F= -.85977787E+03 E0= -.85977787E+03  d E =-.544954E-52
  in kB      14.46129    14.58703    14.51797     0.02566    -0.06072    -0.15026
  largest force 22.8 meV/Å
point 3
DAV:  12    -0.859773269647E+03    0.11391E-05   -0.44296E-06  1830   0.114E-02
   1 F= -.85977327E+03 E0= -.85977327E+03  d E =-.442903E-47
  in kB      14.69794    14.72328    14.81665    -0.05437    -0.02923     0.02282
  largest force 14.1 meV/Å
point 4
DAV:  15    -0.859778460289E+03   -0.88017E-06   -0.90019E-06  2250   0.135E-02
   1 F= -.85977846E+03 E0= -.85977846E+03  d E =-.150044E-45
  in kB      14.56646    14.47145    14.57341    -0.04291    -0.01247     0.05484
  largest force 24.1 meV/Å
point 5
DAV:   9    -0.859778524519E+03    0.66867E-06   -0.13722E-05  2130   0.157E-02
   1 F= -.85977852E+03 E0= -.85977852E+03  d E =-.147593E-45
  in kB      14.50645    14.50941    14.59583    -0.04483    -0.03815     0.00868
  largest force 11.4 meV/Å
point 6
DAV:  12    -0.859776184935E+03    0.36066E-06   -0.28128E-06  1650   0.878E-03
   1 F= -.85977618E+03 E0= -.85977618E+03  d E =-.853807E-46
  in kB      14.54763    14.64170    14.64650    -0.02448    -0.04570    -0.08462
  largest force 24.3 meV/Å
point 7
DAV:   9    -0.859778459003E+03   -0.13859E-05   -0.91864E-06  2130   0.191E-02
   1 F= -.85977846E+03 E0= -.85977846E+03  d E =-.541561E-45
  in kB      14.45621    14.47867    14.49050    -0.02706    -0.02735    -0.02535
  largest force 7.4 meV/Å
```

The last point's cell, positions and forces are:

```
  volume of cell :     1206.19
      direct lattice vectors                 reciprocal lattice vectors
     9.055966823 -0.058456606  0.007994966     0.110441901  0.004753520  0.014969286
    -0.397969773  9.008172009  0.075622372     0.000696033  0.110855245  0.022134745
    -1.874667679 -2.936088712 14.763471238    -0.000063374 -0.000570404  0.067613261

 POSITION                                       TOTAL-FORCE (eV/Angst)
 -----------------------------------------------------------------------------------
      7.10517      5.17176      7.33838         0.000132      0.000443     -0.000421
      3.06191      0.41119      0.85005         0.000151      0.000886     -0.000639
      1.37312      2.59396      4.52993         0.000046      0.000399     -0.000345
      5.71027      2.04258      5.66990        -0.000596     -0.000772      0.000335
      8.34070      8.14572      1.97105        -0.000093      0.000191     -0.000406
      5.92794     -1.26654     11.39732        -0.000365     -0.000184      0.000818
      3.71752     -0.42372      4.29277        -0.000346      0.000757     -0.000630
      5.67936      2.72333     12.92324        -0.000901      0.000910     -0.000080
      1.46392      6.44412      6.43044        -0.001053      0.000440     -0.000506
      2.66103      0.27878     10.41857        -0.000580      0.000997      0.000196
      7.42174      4.31108      3.68641         0.000315     -0.000297      0.000158
      6.01474      1.55739      9.26279         0.000768      0.001238     -0.000210
      3.52324      3.98996      8.41910        -0.000075     -0.000115      0.000871
      4.21230      7.24996      8.08378         0.000233      0.000333     -0.000327
      0.48865      2.96504      0.18921         0.000255      0.000132     -0.000274
      0.00208     -0.60120      8.73249         0.000199     -0.000050     -0.000479
      4.50961      3.18792      2.61984         0.000025      0.000459     -0.001326
     -1.59804      4.82256     10.85507        -0.000742      0.001020     -0.000363
      1.84453      5.63370      2.76606         0.000218      0.000902     -0.000907
      2.56496      4.26482     11.91218         0.000704     -0.000093     -0.001536
      2.27553      1.12253     13.91226         0.000160      0.000883     -0.000413
     -0.48322      3.55646     14.02083         0.000711      0.000215      0.002299
      0.71324     -1.88585     12.09105        -0.000215      0.000556     -0.000328
      7.60457     -0.98025      5.30813         0.000819      0.001035     -0.000228
      4.66550     -1.61306     14.68691        -0.000843      0.000155     -0.000284
      0.43833      2.84876      8.35437         0.000347      0.001186     -0.001667
      5.38468      6.83625      1.61143         0.000742      0.001263     -0.000921
      6.16061      0.61501      2.88636         0.000635      0.000266     -0.000369
      6.87685      4.33657      0.76141         0.000571     -0.001517      0.000196
     -2.07621      6.13632     13.79471        -0.000839     -0.000157     -0.000151
      1.04097      5.70531      9.43113         0.000144      0.001132      0.000716
     -0.42820      1.37091     11.54275         0.000398      0.000652     -0.000275
      4.46419      5.39743      5.13881        -0.000018      0.000747     -0.000182
      2.89816      0.93867      7.18345        -0.000611      0.000450     -0.000747
      4.05167      5.98622     11.62618        -0.006161      0.003915      0.001266
     -0.04468      0.85471      4.95773         0.005839     -0.002459      0.000973
      4.17065      1.55434     11.60776         0.000797      0.002420      0.003797
      1.32802      8.36025      3.12672         0.000036      0.000873      0.003426
      3.39262      6.64397      0.42396        -0.001880     -0.003523     -0.000464
      2.44983      3.18464      1.46384         0.002068      0.000325     -0.004188
      6.81873     -1.15051      8.38371         0.000759     -0.003612     -0.002809
     -0.05339      5.42082      5.00547        -0.004192      0.001178      0.004518
      7.56776      2.42415      7.06074        -0.000580     -0.004823      0.004006
      2.63886     -1.59733     13.42669         0.003203     -0.005295      0.000003
      5.54348      4.37499      9.55625        -0.000188     -0.003459     -0.002106
 -----------------------------------------------------------------------------------
    total drift:                                0.012138     -0.010774     -0.009550
```

The levels, in eV, are:

```
on the mesh  k = 0.0000 0.5000 0.0000  highest filled 1.3741  lowest empty 4.3795
on the mesh  k = 0.0000 0.0000 0.0000  highest filled 1.2618  lowest empty 3.9532
at an edge   k = 0.3333 0.3333 0.5000  highest filled 1.3234  lowest empty 4.4554
at an edge   k = 0.0000 0.0000 0.0000  highest filled 1.2617  lowest empty 3.9531
```

The gap is 3.9531 − 1.3741 = 2.5790 eV.

At a target of 3.00 GPa the points were:

```
point 1
DAV:  10    -0.859036602029E+03    0.12493E-05   -0.22171E-06  1770   0.893E-03
   1 F= -.85903660E+03 E0= -.85903660E+03  d E =-.320477E-80
  in kB      26.51229    26.48118    27.34857    -0.66977    -0.34974     0.17739
  largest force 70.3 meV/Å
point 2
DAV:  12    -0.858921687222E+03    0.91687E-06   -0.75893E-06  2535   0.109E-02
   1 F= -.85892169E+03 E0= -.85892169E+03  d E =-.552844E-60
  in kB      29.39438    29.57410    29.52176    -0.01004    -0.15568    -0.29920
  largest force 44.0 meV/Å
point 3
DAV:  14    -0.858921688849E+03   -0.64524E-06   -0.42242E-06  1845   0.842E-03
   1 F= -.85892169E+03 E0= -.85892169E+03  d E =-.363140E-47
  in kB      29.63532    29.69796    29.66140     0.04319    -0.04245    -0.16464
  largest force 23.9 meV/Å
point 4
DAV:  14    -0.858940727051E+03   -0.12122E-05   -0.59767E-06  2055   0.121E-02
   1 F= -.85894073E+03 E0= -.85894073E+03  d E =-.124717E-45
  in kB      29.52052    29.51889    29.60027     0.06381     0.02449    -0.04727
  largest force 33.5 meV/Å
point 5
DAV:  14    -0.858957242357E+03    0.35240E-06   -0.34644E-06  1785   0.108E-02
   1 F= -.85895724E+03 E0= -.85895724E+03  d E =-.833780E-49
  in kB      29.31254    29.35478    29.61182     0.01246     0.00989    -0.02835
  largest force 26.4 meV/Å
point 6
DAV:  12    -0.858971558573E+03   -0.40213E-06   -0.16606E-05  2955   0.156E-02
   1 F= -.85897156E+03 E0= -.85897156E+03  d E =-.858276E-51
  in kB      29.32353    29.19475    29.41982    -0.08354     0.05100     0.18301
  largest force 63.9 meV/Å
point 7
DAV:  17    -0.858969642897E+03    0.17575E-05   -0.81193E-06  2385   0.152E-02
   1 F= -.85896964E+03 E0= -.85896964E+03  d E =-.668352E-55
  in kB      29.71262    29.31203    29.30659    -0.25970     0.04564     0.22155
  largest force 103.5 meV/Å
point 8
DAV:  17    -0.858960552171E+03   -0.15635E-06   -0.23542E-06  1860   0.838E-03
   1 F= -.85896055E+03 E0= -.85896055E+03  d E =-.441636E-52
  in kB      29.48849    29.52982    29.49142    -0.08247    -0.04620    -0.14991
  largest force 37.0 meV/Å
point 9
DAV:  11    -0.858971342886E+03   -0.11460E-05   -0.20773E-05  3210   0.198E-02
   1 F= -.85897134E+03 E0= -.85897134E+03  d E =-.218703E-54
  in kB      29.37573    29.44037    29.51460    -0.08733    -0.01574    -0.04435
  largest force 14.3 meV/Å
```

The last point's cell, positions and forces are:

```
  volume of cell :     1147.61
      direct lattice vectors                 reciprocal lattice vectors
     8.952465800 -0.061714169  0.010875458     0.111716063  0.004847122  0.015163219
    -0.398989152  8.823932086  0.118894449     0.000752729  0.113066092  0.021975890
    -1.845276550 -2.804359418 14.491652279    -0.000090014 -0.000931270  0.068813567

 POSITION                                       TOTAL-FORCE (eV/Angst)
 -----------------------------------------------------------------------------------
      7.03343      5.10920      7.22228        -0.000512     -0.000466      0.000725
      2.99315      0.40946      0.82808        -0.004164     -0.002084      0.004496
      1.41483      2.57007      4.46308         0.000582     -0.000798      0.000480
      5.63063      1.99664      5.61623         0.002350     -0.000120      0.001526
      8.24741      7.92286      2.01862         0.006100      0.002928      0.007982
      5.89102     -1.19060     11.20227         0.001122     -0.000722     -0.000884
      3.76694     -0.37753      4.21696        -0.004851     -0.001522     -0.004805
      5.59322      2.83385     12.70194         0.000781      0.002816     -0.008656
      1.44285      6.39358      6.32338        -0.000705     -0.001103     -0.000834
      2.63932      0.25025     10.24967         0.001688      0.001085      0.002038
      7.34560      4.12236      3.62629         0.004702      0.002049      0.003272
      5.94072      1.54546      9.12730         0.000622     -0.000975      0.001079
      3.46724      3.90205      8.31626         0.001258     -0.000766      0.002263
      4.12514      7.08995      8.00763         0.001249     -0.000919     -0.000020
      0.42698      2.87835      0.15497         0.005603     -0.000486      0.008420
      0.01304     -0.49606      8.53635         0.000324     -0.001152      0.001722
      4.45910      3.14507      2.56281        -0.001416     -0.001749     -0.001419
     -1.52266      4.79640     10.66803         0.000145     -0.000109     -0.001286
      1.83346      5.51418      2.76986         0.002293      0.000133     -0.004962
      2.45600      4.21294     11.73551        -0.001071      0.000316      0.002763
      2.24831      1.19549     13.65673         0.001386     -0.001119      0.000628
     -0.51252      3.50154     13.85209         0.004203      0.001097      0.000007
      0.63902     -1.78828     11.87250        -0.002133      0.003061     -0.000265
      7.48090     -0.96167      5.20560        -0.000415      0.000908      0.000708
      4.61822     -1.50458     14.40685         0.003987      0.003475      0.003265
      0.47972      2.88457      8.23546        -0.000898     -0.000661     -0.000990
      5.35693      6.74942      1.63937        -0.002584      0.002220      0.002828
      6.17591      0.68989      2.84683         0.004193      0.002171     -0.003058
      6.80149      4.28764      0.75241         0.003429     -0.004491      0.003879
     -2.10037      6.01820     13.59409        -0.001926     -0.002478      0.000580
      1.08991      5.71249      9.29280         0.001485      0.000127     -0.000413
     -0.41557      1.42742     11.34131        -0.000616      0.001656      0.000603
      4.41685      5.28519      5.07724         0.000778     -0.000415      0.000176
      2.85412      0.92492      7.06371         0.000774     -0.000806     -0.001163
      3.98530      5.90032     11.45572        -0.000793      0.000073      0.000198
     -0.03179      0.85452      4.88310         0.000052     -0.001509      0.000518
      4.11349      1.59465     11.41190        -0.007626      0.011059     -0.004944
      1.33927      8.20943      3.16374         0.000264     -0.001810     -0.002070
      3.37007      6.52431      0.45605        -0.006149     -0.000248     -0.004601
      2.38066      3.13010      1.43275        -0.007203     -0.002449     -0.002940
      6.73111     -1.09831      8.23506        -0.003011     -0.002005      0.001938
     -0.06950      5.31430      4.93211        -0.002932     -0.003270     -0.001701
      7.51495      2.38733      6.96241        -0.001260     -0.001606     -0.000529
      2.59170     -1.50051     13.15872        -0.001232     -0.000424     -0.006049
      5.49007      4.32980      9.42599         0.002127      0.001086     -0.000505
 -----------------------------------------------------------------------------------
    total drift:                               -0.002705     -0.000514     -0.002932
```

The levels, in eV, are:

```
on the mesh  k = 0.0000 0.5000 0.0000  highest filled 1.8850  lowest empty 4.7936
on the mesh  k = 0.0000 0.0000 0.0000  highest filled 1.7418  lowest empty 4.3795
at an edge   k = 0.3333 0.3333 0.5000  highest filled 1.8129  lowest empty 4.8716
at an edge   k = 0.0000 0.0000 0.0000  highest filled 1.7418  lowest empty 4.3795
```

The gap is 4.3795 − 1.8850 = 2.4945 eV.

Together, the points are:

| pressure (GPa) | volume (Å³/atom) | energy (meV/atom) | a, b, c (Å) | space group | gap (eV) | Au–Cl (Å) | Cs–Cl (Å) | Hg–Cl (Å) | K–Cl (Å) |
| --- | --- | --- | --- | --- | --- | --- | --- | --- | --- |
| 0.000 | 28.789 | 0.00 | 9.2076, 9.3116, 15.5715 | P1 | 2.699 | 2.2925 | 3.5995 | 2.3898 | 3.2300 |
| 0.494 | 28.013 | 1.20 | 9.1459, 9.1942, 15.4263 | P1 | 2.655 | 2.2922 | 3.5715 | 2.3882 | 3.2078 |
| 1.487 | 26.804 | 8.58 | 9.0562, 9.0173, 15.1689 | P1 | 2.579 | 2.2921 | 3.5262 | 2.3850 | 3.1724 |
| 2.986 | 25.503 | 26.51 | 8.9527, 8.8337, 14.8754 | P1 | 2.494 | 2.2922 | 3.4716 | 2.3811 | 3.1315 |

By 2.99 GPa the crystal's lengths have changed by -3.96% on average, and its mean bond lengths by -0.01% for Au–Cl, -3.55% for Cs–Cl, -0.36% for Hg–Cl and -3.05% for K–Cl. The columns of bonds follow the same pairs of atoms at every pressure, those that at rest are within 1.2 times an atom's nearest distance and under 1 Å longer than the sum of the covalent radii, or else under 1.1 times that sum, counting only a cation's distances to anions.

The Birch–Murnaghan equation of third order is P = (3K/2)(x⁷ − x⁵)[1 + (3/4)(K′ − 4)(x² − 1)], with x = (V₀/V)^(1/3). With V₀ held at 28.789 Å³/atom, a fit to 4 points gives K = 16.3 ± 0.1 GPa and K′ = 6.88 ± 0.14, where the error bars are the standard errors of the fit. It returns the pressures 0.000 0.490 1.489 2.986 GPa, and misses none by more than 0.004. A single crystal under pressure has the same stress everywhere, so K should equal Reuss's bound from the elastic tensor, which is 16.5 GPa.

The parabola through the three points nearest to zero pressure gives the gap a slope of -92.5 ± 0.6 meV/GPa. Against the logarithm of the volume the slope, which is the gap's deformation potential, is +1.55 ± 0.10 eV. The error bar is the largest change as further points join the fit.

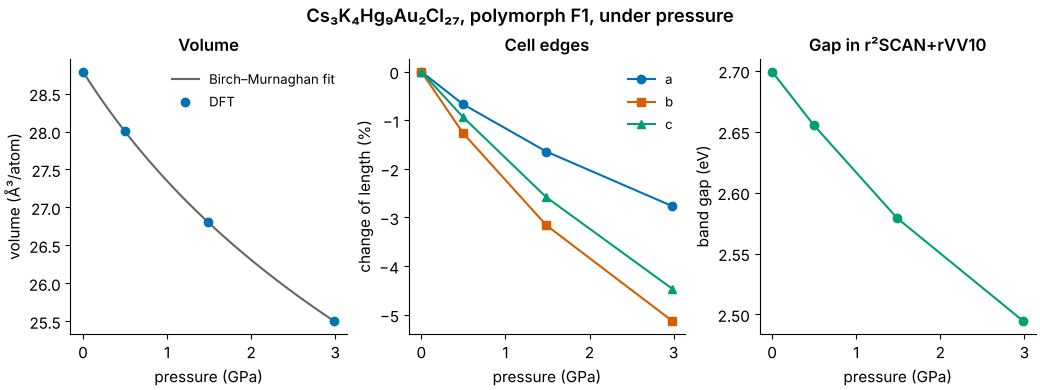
The volume of polymorph F1 against pressure (left), and the change in its cell's edges (middle) and its gap in DFT (right). That is the conventional P1 cell of these runs, whose a, b and c at rest are 9.21, 9.31 and 15.57 Å. At 2.99 GPa the volume is 11.4% smaller than at rest.

### As a strained film

The (0 0 1) planes are the lattice's most widely spaced, with the normal (0.00, 0.00, 1.00), and are the one orientation tried for a film. That plane is stretched or squeezed equally in all directions, as a substrate would hold it, with a positive misfit for a stretch, while the atoms, the thickness and the tilt of the cell's third axis relax. The cell is bulk crystal, with no surface or interface.

At a misfit of -2.0% the points were:

```
point 1
DAV:  10    -0.860063972246E+03    0.87549E-06   -0.20069E-06  1695   0.939E-03
   1 F= -.86006397E+03 E0= -.86006397E+03  d E =-.419840E-76
  in kB       5.69171     4.72304    -1.29637    -1.28246    -0.08459    -0.07253
  largest force 13.8 meV/Å
point 2
DAV:  12    -0.860066322258E+03   -0.14842E-05   -0.14271E-06  1500   0.847E-03
   1 F= -.86006632E+03 E0= -.86006632E+03  d E =-.123581E-54
  in kB       6.17546     5.18190    -0.47090    -1.20208    -0.02969    -0.04962
  largest force 13.6 meV/Å
point 3
DAV:  11    -0.860066249798E+03    0.18067E-05   -0.18654E-05  3075   0.208E-02
   1 F= -.86006625E+03 E0= -.86006625E+03  d E =-.494896E-49
  in kB       6.41955     5.45439    -0.07353    -1.18161    -0.02655    -0.00193
  largest force 7.8 meV/Å
point 4
DAV:  11    -0.860066439503E+03    0.19917E-05   -0.34653E-06  1695   0.134E-02
   1 F= -.86006644E+03 E0= -.86006644E+03  d E =-.436641E-46
  in kB       6.25044     5.26634    -0.37567    -1.17591    -0.00865     0.01862
  largest force 7.3 meV/Å
```

The last point's cell, positions and forces are:

```
  volume of cell :     1267.93
      direct lattice vectors                 reciprocal lattice vectors
     9.023440110 -0.010028654 -0.002353590     0.110830999  0.004255300  0.014535648
    -0.347835995  9.118755860 -0.017338819     0.000127760  0.109711431  0.022337982
    -1.901477479 -3.136708830 15.416600635     0.000017064  0.000124040  0.064892485

 POSITION                                       TOTAL-FORCE (eV/Angst)
 -----------------------------------------------------------------------------------
      7.10908      5.17826      7.60231        -0.000242      0.000064      0.000651
      3.09189      0.42387      0.89170        -0.001188      0.000645     -0.000269
      1.34813      2.59832      4.77877        -0.000118     -0.000156     -0.000908
      5.69784      2.08653      5.86204        -0.000296     -0.000249      0.000062
      8.35960      8.44444      1.89532        -0.003385     -0.001811     -0.001180
      5.85923     -1.35328     11.90337        -0.000615     -0.001052     -0.000571
      3.62204     -0.45271      4.47564        -0.000745      0.000734      0.000727
      5.66335      2.56489     13.47689        -0.001411      0.000835      0.000305
      1.46552      6.40398      6.64249         0.000511      0.000413     -0.000468
      2.64018      0.30079     10.81525        -0.001281     -0.000025      0.000518
      7.40474      4.45832      3.77008        -0.000232     -0.000120     -0.000391
      5.98587      1.51290      9.60268        -0.000553     -0.000759      0.000054
      3.54725      4.00832      8.64274         0.000883      0.000388     -0.000756
      4.24127      7.29056      8.34524        -0.000847      0.000648     -0.000489
      0.57943      3.05000      0.11286         0.000097     -0.001002      0.000844
     -0.00150     -0.76500      9.17954        -0.000570      0.000764      0.000438
      4.50364      3.26261      2.68204         0.000386     -0.002029      0.001315
     -1.63084      4.72001     11.25732         0.000331      0.000636      0.000427
      1.81252      5.72296      2.79400         0.000464     -0.000431      0.001113
      2.62394      4.21571     12.21473        -0.000675     -0.001013      0.000601
      2.29652      0.96511     14.49458         0.000482      0.001401     -0.000503
     -0.42611      3.47152     14.54867         0.000038      0.000552     -0.001173
      0.76045     -2.02881     12.62081         0.000790     -0.000349      0.000443
      7.60709     -0.98150      5.53138         0.000116     -0.000087      0.000582
      4.62369     -1.83272     15.34652         0.000624      0.001460      0.001886
      0.38517      2.70275      8.70346        -0.001555     -0.000722      0.000790
      5.35603      6.87426      1.67719         0.000248      0.000399      0.001387
      6.06212      0.60101      2.99829         0.000535     -0.000602      0.000519
      6.89411      4.38937      0.75409        -0.000778     -0.000608      0.000275
     -1.99686      6.09807     14.28104         0.000414      0.001822      0.000501
      0.99822      5.59549      9.72395        -0.000368     -0.000762     -0.000580
     -0.43929      1.26095     12.01030         0.000104     -0.000004      0.000045
      4.46459      5.45263      5.30302        -0.000468     -0.000124     -0.000072
      2.90699      0.88870      7.48177         0.000254      0.000438     -0.000144
      4.06733      5.98189     11.99906        -0.000053      0.000290      0.000758
     -0.04211      0.83002      5.18737        -0.000594      0.000016      0.000438
      4.13704      1.48286     12.10900         0.003856      0.000606     -0.003087
      1.68383     -0.63142      3.14867         0.007030      0.000982      0.001833
      3.37368      6.71304      0.46426         0.004466     -0.003661     -0.002942
      2.51452      3.25022      1.42361        -0.002339     -0.004065      0.003895
      6.78821     -1.23260      8.77534        -0.000871      0.003082      0.001276
     -0.03936      5.43818      5.16441         0.001319      0.001476     -0.003101
      7.50292      2.40824      7.34287        -0.000908      0.001267     -0.002866
      2.63381     -1.79466     14.03663        -0.001909     -0.002352      0.001275
      5.53036      4.33613      9.86193        -0.000950      0.003061     -0.003456
 -----------------------------------------------------------------------------------
    total drift:                               -0.000156     -0.004570     -0.010703
```

The levels, in eV, are:

```
on the mesh  k = 0.0000 0.5000 0.0000  highest filled 0.8965  lowest empty 3.9987
on the mesh  k = 0.0000 0.0000 0.0000  highest filled 0.8302  lowest empty 3.5604
at an edge   k = 0.3333 0.3333 0.5000  highest filled 0.8651  lowest empty 4.0685
at an edge   k = 0.0000 0.0000 0.0000  highest filled 0.8302  lowest empty 3.5604
```

The gap is 3.5604 − 0.8965 = 2.6639 eV.

At a misfit of +2.0% the points were:

```
point 1
DAV:  10    -0.860077190743E+03   -0.66053E-06   -0.21717E-06  1695   0.889E-03
   1 F= -.86007719E+03 E0= -.86007719E+03  d E =-.163413E-53
  in kB      -5.35475    -4.19595     0.61639     1.13148     0.05027     0.01760
  largest force 26.9 meV/Å
point 2
DAV:  12    -0.860081098430E+03   -0.17899E-05   -0.21426E-05  2760   0.163E-02
   1 F= -.86008110E+03 E0= -.86008110E+03  d E =-.744619E-29
  in kB      -6.00907    -4.87927    -0.35984     1.05860    -0.02489    -0.02964
  largest force 26.5 meV/Å
point 3
DAV:  13    -0.860079115003E+03    0.91789E-06   -0.12079E-05  2535   0.119E-02
   1 F= -.86007912E+03 E0= -.86007912E+03  d E =-.791560E-21
  in kB      -6.08422    -4.99751    -0.59998     1.04610    -0.05437    -0.05199
  largest force 25.1 meV/Å
point 4
DAV:  18    -0.860067743816E+03   -0.13653E-05   -0.12212E-05  2880   0.136E-02
   1 F= -.86006774E+03 E0= -.86006774E+03  d E =-.305293E-16
  in kB      -5.86521    -4.81475    -0.58533     0.98125    -0.05717    -0.01035
  largest force 120.0 meV/Å
point 5
DAV:  16    -0.860078642085E+03   -0.19115E-05   -0.58283E-06  2235   0.109E-02
   1 F= -.86007864E+03 E0= -.86007864E+03  d E =-.780798E-15
  in kB      -5.75988    -4.75131    -0.36764     1.06756    -0.03860     0.05479
  largest force 40.3 meV/Å
point 6
DAV:   9    -0.860079784081E+03   -0.73495E-06   -0.20110E-05  2850   0.218E-02
   1 F= -.86007978E+03 E0= -.86007978E+03  d E =-.473875E-39
  in kB      -5.77908    -4.72514    -0.30303     1.04595    -0.03731     0.01770
  largest force 31.3 meV/Å
point 7
DAV:  15    -0.860079146232E+03   -0.15722E-05   -0.19712E-05  3120   0.128E-02
   1 F= -.86007915E+03 E0= -.86007915E+03  d E =-.243816E-16
  in kB      -5.84223    -4.72163    -0.09261     1.02296     0.00434    -0.17860
  largest force 48.5 meV/Å
point 8
DAV:  12    -0.860081163851E+03   -0.88934E-06   -0.78994E-06  2175   0.116E-02
   1 F= -.86008116E+03 E0= -.86008116E+03  d E =-.785594E-16
  in kB      -5.79393    -4.74864    -0.20498     1.06964    -0.01103    -0.02289
  largest force 28.9 meV/Å
point 9
DAV:  15    -0.860065392595E+03    0.34342E-06   -0.20504E-05  3330   0.196E-02
   1 F= -.86006539E+03 E0= -.86006539E+03  d E =-.357482E-37
  in kB      -5.64269    -4.65043    -0.43040     1.18197    -0.03136     0.24490
  largest force 107.0 meV/Å
point 10
DAV:  17    -0.860081153014E+03    0.89858E-08   -0.15976E-06  1680   0.661E-03
   1 F= -.86008115E+03 E0= -.86008115E+03  d E =-.722606E-15
  in kB      -5.80620    -4.80373    -0.32215     1.11797    -0.02252     0.04237
  largest force 35.6 meV/Å
point 11
DAV:  12    -0.860081601768E+03    0.23505E-06   -0.17134E-05  2745   0.154E-02
   1 F= -.86008160E+03 E0= -.86008160E+03  d E =-.510882E-39
  in kB      -5.81152    -4.76799    -0.25862     1.09955    -0.02607    -0.02978
  largest force 47.2 meV/Å
point 12
DAV:  17    -0.860077753183E+03   -0.51282E-06   -0.24184E-06  1815   0.727E-03
   1 F= -.86007775E+03 E0= -.86007775E+03  d E =-.133294E-38
  in kB      -5.99005    -4.80449    -0.32327     1.00579    -0.04779    -0.11496
  largest force 43.1 meV/Å
point 13
DAV:  16    -0.860080476259E+03   -0.28822E-06   -0.18294E-06  1665   0.703E-03
   1 F= -.86008048E+03 E0= -.86008048E+03  d E =-.530378E-38
  in kB      -5.78760    -4.76484    -0.28186     1.04529    -0.02406    -0.02055
  largest force 20.5 meV/Å
point 14
DAV:  16    -0.860081430119E+03   -0.77591E-07   -0.23870E-06  1755   0.709E-03
   1 F= -.86008143E+03 E0= -.86008143E+03  d E =-.117862E-38
  in kB      -5.77904    -4.77265    -0.29906     1.06414    -0.02675     0.01098
  largest force 9.7 meV/Å
```

The last point's cell, positions and forces are:

```
  volume of cell :     1325.74
      direct lattice vectors                 reciprocal lattice vectors
     9.391747174 -0.010432919  0.010105291     0.106464936  0.004064406  0.014907567
    -0.362040098  9.490940988 -0.002043364     0.000092361  0.105372095  0.022949021
    -1.958870980 -3.237311465 14.872234207    -0.000072327  0.000011716  0.067232417

 POSITION                                       TOTAL-FORCE (eV/Angst)
 -----------------------------------------------------------------------------------
      7.41971      5.38812      7.39104         0.000502      0.000533      0.001256
      3.21167      0.41389      0.86839        -0.000781     -0.000812      0.001046
      1.26849      2.67327      4.52744        -0.000346     -0.003585     -0.001319
      6.08951      2.25576      5.59546        -0.001071     -0.000715     -0.000011
      8.70839      8.66395      1.83619         0.001162     -0.002178     -0.001618
      6.07003     -1.41743     11.43266         0.003475      0.003503     -0.002511
      3.65297     -0.54557      4.34490         0.001829     -0.001213     -0.000468
      5.90682      2.52246     13.02138        -0.000025     -0.000624      0.001890
      1.58090      6.55606      6.46455        -0.003434      0.004669      0.001103
      2.72725      0.41614     10.42740        -0.002907     -0.002345      0.000876
      7.72870      4.84628      3.65758        -0.003692      0.001182      0.001620
      6.24365      1.69904      9.28497         0.003133     -0.004274     -0.002908
      3.76830      4.37352      8.38332         0.001870      0.002528      0.000525
      4.89290     -1.66892      7.87152        -0.003633      0.004372      0.004000
      0.58732      3.15854      0.26433         0.001219     -0.000433     -0.000082
     -0.05538     -0.83847      8.86121        -0.002230      0.004350      0.003720
      4.61583      3.26072      2.69880        -0.000820     -0.001714      0.000865
      7.65492      4.87311     10.99039        -0.001170      0.000547      0.002355
      1.96751      5.94922      2.68281         0.001163      0.002450      0.001096
      2.87404      4.50220     11.95762         0.000161     -0.001176      0.000297
      2.32786      0.96324     14.04029        -0.000008      0.002584     -0.000496
     -0.37366      3.72973     13.93268        -0.008990     -0.001715      0.000585
      0.88289     -2.05367     12.15991        -0.000740      0.000481     -0.001743
      7.99961     -0.97804      5.33659         0.000305     -0.003584      0.000878
      4.80216     -1.84117     14.83730         0.000071     -0.001680     -0.000726
      0.41471      2.80162      8.42829         0.000973      0.000360     -0.000851
      5.52966      7.09540      1.52372        -0.001429     -0.001539      0.000016
      6.19963      0.45241      2.89997         0.001850     -0.000412     -0.000551
      7.02151      4.43647      0.76188         0.000605     -0.001533     -0.000619
     -1.97002      6.47399     13.81151         0.000195      0.001802      0.000115
      0.93598      5.74755      9.46612         0.000571      0.000279      0.001411
     -0.48389      1.22953     11.64796        -0.001438      0.000066     -0.000113
      4.68692      5.72845      5.08650        -0.000178     -0.002064      0.000127
      3.17217      1.20543      7.17998         0.001010      0.000279     -0.000981
      4.28491      6.27922     11.64395        -0.002350     -0.001378     -0.000030
     -0.05451      0.86161      4.96115         0.001680     -0.003178     -0.000350
      4.33815      1.50304     11.66248        -0.003074      0.000934     -0.005488
      1.35612      8.74101      2.99994         0.001228     -0.000257      0.003537
      3.50983      6.97773      0.35705         0.008919      0.003725     -0.000544
      2.58475      3.33321      1.49636         0.001127      0.005447     -0.000485
      7.11120     -1.24073      8.36474        -0.000110      0.000562     -0.001398
     -0.01129      5.71785      5.01304         0.007202     -0.003000     -0.005374
      7.87099      2.56993      7.10779        -0.001566     -0.000663      0.000092
      2.76374     -1.81628     13.58220        -0.002173      0.002935      0.000675
      5.78023      4.56689      9.59414         0.001915     -0.003515      0.000579
 -----------------------------------------------------------------------------------
    total drift:                               -0.000252     -0.002404      0.002770
```

The levels, in eV, are:

```
on the mesh  k = 0.0000 0.5000 0.0000  highest filled 0.5017  lowest empty 3.6280
on the mesh  k = 0.0000 0.0000 0.0000  highest filled 0.4808  lowest empty 3.2387
at an edge   k = 0.3333 0.3333 0.5000  highest filled 0.5019  lowest empty 3.7128
at an edge   k = 0.0000 0.0000 0.0000  highest filled 0.4808  lowest empty 3.2387
```

The gap is 3.2387 − 0.5019 = 2.7368 eV.

The stress that the unstrained cell keeps does work on any strain, which would favour one sign. So the strain energy is the energy less V₀ σ₀:ε, where ε is the whole strain of the relaxed cell. Together, the points are:

| misfit (%) | energy (meV/atom) | strain energy (meV/atom) | from the elastic tensor (meV/atom) | mean tension in the plane (GPa) | strain along the normal (%) | space group | gap (eV) |
| --- | --- | --- | --- | --- | --- | --- | --- |
| -2.0 | 2.18 | 2.16 | 2.05 | -0.615 | 1.91 | P1 | 2.664 |
| 0.0 | 0.00 | 0.00 | 0.00 | 0.000 | 0.00 | P1 | 2.699 |
| 2.0 | 1.85 | 1.87 | 2.05 | 0.491 | -1.64 | P1 | 2.737 |

The elastic tensor gives this plane a biaxial modulus M of 28.5 GPa, an energy of M e² per volume, and a strain along the normal of -0.87 e. The strain energies depart from that as the response stops being linear.

A strain can split a band edge or change which band it is, so the gap's slope is given for each side, from the unstrained point and the nearest other. For each 1% by which the misfit rises it is +18 meV when squeezed and +19 meV when stretched.

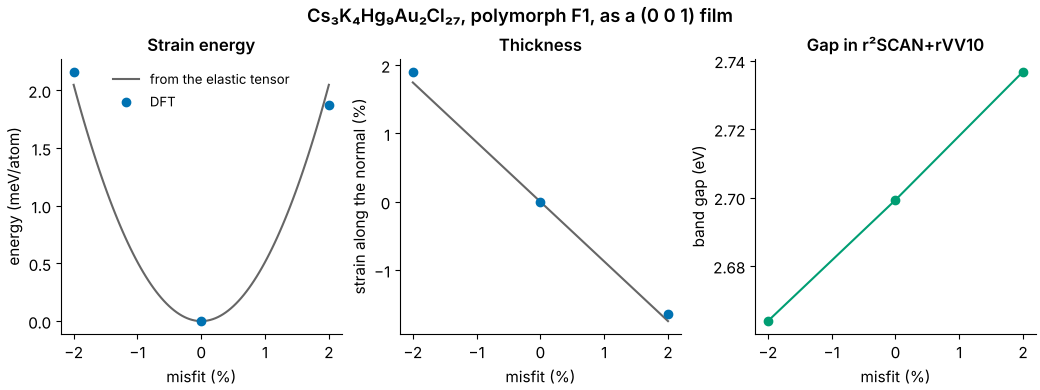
The strain energy of polymorph F1 when its (0 0 1) plane is stretched or squeezed equally in all directions (left), and its strain along the normal (middle) and its gap in DFT (right). The grey lines are what the elastic tensor predicts.

The gap's slope and its deformation potential come from the same points, yet the slope has a far tighter error bar. That one is probably small by chance.

### How far to trust it

The error bars are those of the fits, and leave out the functional's error and the effect of temperature. These runs follow this polymorph alone, in its own cell and symmetry, so they would miss most transitions. These gaps are those of r²SCAN+rVV10, which are usually too small, so their changes mean more than their sizes.

## Ideal strength of Cs3K4Hg9Au2Cl27, polymorph F1

The ideal strength is the highest stress that a perfect crystal bears before it gives way. A real one fails at its flaws far sooner, but the ideal strength sets the limit, and shows which bonds go first and whether shear or tension is the easier way to fail.

This polymorph has several orderings, and the values are for one of them: F1-1, 45 atoms in P1, standing for 51% of the weight at 300 K.

The settings and the unstrained structure are those of the elastic constants: VASP with plane waves up to 600 eV and r²SCAN+rVV10, in a cell of 45 atoms with a 2×2×1 k-mesh. There is no spin polarisation or spin–orbit coupling. A load is applied in steps, each to the last one's relaxed cell. One strain is imposed, and the other five and the atoms relax until those stresses match the unstrained cell's, to forces under 10 meV/Å, or 20 after eight points. A relaxation starts from a guess in the open learned potential PET-OMat, where that stays near the start. That guess could break a bond too soon, so where the stress falls by over 3% straight after its highest, the step is done again without it. A load ends once its stress has fallen by about 2% from its highest, or after twelve steps, or at a step that doesn't settle. So only the first peak is found, which may be a slip or a change of structure rather than a fracture. The first pull is across the most widely spaced planes. The shear slides the most widely spaced planes along their shortest repeat, in one sense only. The cell keeps whatever symmetry the load leaves it, so a weaker way of failing that breaks that symmetry, or needs a larger cell, would be missed. The numbers of k-points and of points in the Fourier grids stay as they were, so along a stretch the k-mesh gets finer and the grids coarser.

For each point the listings have VASP's last cycle, its energy in eV and its stress, and then the largest force. The stress is in kbar, in the order xx, yy, zz, xy, yz, zx, and is positive in compression. In the tables it is multiplied by −0.1 and resolved on the load. It is the true stress, and the strain is the engineering one. Normal stresses first have the finite basis's offset taken off, which is 0.047 GPa, with tension positive, times the unstrained volume over the cell's own. The unstrained cell keeps a stress of -0.009 -0.009 -0.014 0.003 0.001 0.003 GPa, with tension positive and in the order xx, yy, zz, yz, xz, xy. Indices are the conventional cell's, and Cartesian directions refer to the frame that has x along a and y in the plane of a and b. The unstrained cell's last point was:

```
DAV:  14    -0.860164486074E+03   -0.65484E-09   -0.60863E-09  1320   0.601E-04
   1 F= -.86016449E+03 E0= -.86016449E+03  d E =-.198666E-21
  in kB      -0.37727    -0.37651    -0.32778    -0.03410    -0.02683    -0.01185
```

Gaps are followed on the k-mesh alone, whose points are in the calculated cell's reciprocal vectors, so the true one may be smaller.

The levels, in eV, are:

```
on the mesh  k = 0.0000 0.5000 0.0000  highest filled 0.6998  lowest empty 3.8157
on the mesh  k = 0.0000 0.0000 0.0000  highest filled 0.6485  lowest empty 3.3991
```

The gap is 3.3991 − 0.6998 = 2.6993 eV.

### The pull across (0 0 1)

In Cartesian axes the pull is along (0.00, 0.00, 1.00). Each step adds a strain of 4% to the last cell.

Step 1:

```
point 1
DAV:  10    -0.860049863482E+03    0.58432E-06   -0.29806E-06  1830   0.100E-02
   1 F= -.86004986E+03 E0= -.86004986E+03  d E =-.114595E-69
  in kB       0.25719     0.11705    -6.62984     0.07058     0.00277    -0.09219
  largest force 26.4 meV/Å
point 2
DAV:  12    -0.860053851523E+03   -0.14285E-05   -0.56423E-06  2160   0.121E-02
   1 F= -.86005385E+03 E0= -.86005385E+03  d E =-.328744E-40
  in kB      -0.30154    -0.26583    -7.02524    -0.01152    -0.03642    -0.01163
  largest force 21.6 meV/Å
point 3
DAV:  12    -0.860054320646E+03    0.10290E-05   -0.44302E-06  1590   0.117E-02
   1 F= -.86005432E+03 E0= -.86005432E+03  d E =-.114094E-29
  in kB      -0.45737    -0.46286    -7.07674    -0.03824    -0.01361     0.02563
  largest force 13.6 meV/Å
point 4
DAV:  12    -0.860054489484E+03    0.22049E-06   -0.69155E-06  2400   0.105E-02
   1 F= -.86005449E+03 E0= -.86005449E+03  d E =-.972863E-27
  in kB      -0.40600    -0.45637    -7.04354    -0.01842    -0.00853     0.04818
  largest force 14.5 meV/Å
point 5
DAV:  11    -0.860054654930E+03    0.83882E-06   -0.68819E-06  2055   0.151E-02
   1 F= -.86005465E+03 E0= -.86005465E+03  d E =-.158763E-25
  in kB      -0.28101    -0.32115    -7.00512    -0.03085    -0.02517     0.01446
  largest force 5.2 meV/Å
```

The last point's cell, positions and forces are:

```
  volume of cell :     1313.83
      direct lattice vectors                 reciprocal lattice vectors
     9.107481590 -0.067744029 -0.010426226     0.109853458  0.004997374  0.014368006
    -0.409321926  9.176270651 -0.062070066     0.000837675  0.109165771  0.022422776
    -1.913514457 -3.220439654 15.750266008     0.000076021  0.000433518  0.063588868

 POSITION                                       TOTAL-FORCE (eV/Angst)
 -----------------------------------------------------------------------------------
      7.11428      5.10783      7.73917        -0.000411      0.000104      0.000057
      3.13158      0.39934      0.91289         0.000046     -0.000469     -0.000052
      1.30770      2.61072      4.90626         0.001153     -0.000123     -0.001112
      5.73287      2.02854      5.96594        -0.000357     -0.000273     -0.001462
      8.38285      8.50220      1.88192        -0.002287     -0.002104     -0.000863
      5.89442     -1.45405     12.14436         0.000740      0.000174     -0.000576
      3.59473     -0.48715      4.55886         0.000825      0.000574      0.000711
      5.71131      2.39961     13.72416        -0.001703      0.000947      0.000691
      1.42713      6.35028      6.75910         0.000958     -0.000235     -0.000296
      2.64516      0.26776     11.00782        -0.003174      0.000631     -0.000028
      7.41994      4.47846      3.82930        -0.000018     -0.000046     -0.001258
      6.03367      1.44639      9.77207         0.000109     -0.000322     -0.000777
      3.56593      3.99114      8.81383        -0.000541      0.000344     -0.001775
      4.24864      7.30983      8.41240        -0.001280      0.000340      0.000308
      0.60586      3.07402      0.11347        -0.001815      0.000316      0.001015
     -0.01897     -0.86376      9.42295         0.000637      0.001065      0.000670
      4.52096      3.26131      2.69755        -0.000634     -0.001202      0.000043
     -1.70158      4.70069     11.46165         0.000706     -0.000454      0.000941
      1.76435      5.75398      2.79833         0.003437      0.001435      0.002592
      2.64613      4.14016     12.41009        -0.001587     -0.001217      0.000276
      2.32813      0.86720     14.79979         0.000210      0.001090     -0.001563
     -0.45448      3.42146     14.83160        -0.001059      0.000092      0.000078
      0.82655     -2.12368     12.92410        -0.000107     -0.000347     -0.000314
      7.70265     -1.06434      5.64503        -0.000649     -0.000116     -0.000414
      4.67193     -1.95188     15.67143         0.000643      0.000159      0.000221
      0.33308      2.64353      8.83799         0.001109     -0.000348      0.002693
      5.31787      6.86250      1.67222         0.000723      0.000183      0.000517
      6.07238      0.54640      3.04768        -0.000988     -0.000066      0.000509
      6.96119      4.39601      0.75254        -0.002846     -0.000863     -0.001297
     -2.04233      6.08666     14.54622         0.000291      0.000742     -0.001134
      0.95499      5.53690      9.90169        -0.000057     -0.000153      0.000359
     -0.44498      1.20788     12.24446         0.000463      0.000280     -0.000052
      4.44635      5.42790      5.38119        -0.000261     -0.000111     -0.000540
      2.91242      0.85265      7.62679        -0.000150     -0.000586     -0.001017
      4.06202      5.92679     12.20712         0.000829      0.000745      0.001404
     -0.05742      0.82169      5.30419        -0.000758     -0.001820     -0.001701
      4.16022      1.37493     12.34339         0.004053     -0.000410      0.001379
      1.67835     -0.64561      3.19728         0.004451      0.001821      0.001974
      3.32109      6.72529      0.47137         0.002300     -0.000839     -0.002015
      2.55948      3.25449      1.39886        -0.000646     -0.001476      0.002956
      6.85932     -1.33487      8.94097         0.000371      0.001809     -0.001342
     -0.09121      5.44281      5.25981        -0.001744      0.001563      0.000424
      7.52040      2.33837      7.47472        -0.000362      0.000914     -0.001269
      2.68631     -1.90777     14.36017        -0.000448     -0.002306      0.000315
      5.55464      4.26372     10.03956        -0.000171      0.000561      0.000722
 -----------------------------------------------------------------------------------
    total drift:                               -0.005371     -0.001585      0.006221
```

The levels, in eV, are:

```
on the mesh  k = 0.5000 0.0000 0.0000  highest filled 0.5942  lowest empty 3.7914
on the mesh  k = 0.0000 0.0000 0.0000  highest filled 0.5682  lowest empty 3.2902
```

The gap is 3.2902 − 0.5942 = 2.6960 eV.

Step 2:

```
point 1
DAV:  10    -0.859585887615E+03   -0.17843E-06   -0.11692E-06  1680   0.830E-03
   1 F= -.85958589E+03 E0= -.85958589E+03  d E =-.902115E-32
  in kB     -12.88632    -6.25434   -21.65161    -1.86454    -2.39946    -5.25172
  largest force 409.9 meV/Å
point 2
DAV:  12    -0.859739529973E+03    0.13783E-05   -0.54079E-06  2070   0.143E-02
   1 F= -.85973953E+03 E0= -.85973953E+03  d E =-.357415E-38
  in kB      -0.20684    -0.56181   -12.86905    -0.14564    -0.09764     0.30570
  largest force 32.2 meV/Å
point 3
DAV:  12    -0.859746136980E+03   -0.85423E-06   -0.99657E-06  2610   0.126E-02
   1 F= -.85974614E+03 E0= -.85974614E+03  d E =-.388130E-36
  in kB      -0.19098    -0.17199   -12.46884    -0.00325     0.04782     0.01046
  largest force 30.7 meV/Å
point 4
DAV:  17    -0.859742757882E+03   -0.86406E-06   -0.67290E-06  2520   0.114E-02
   1 F= -.85974276E+03 E0= -.85974276E+03  d E =-.226749E-15
  in kB      -0.49009    -0.10936   -11.89009     0.10543     0.10653    -0.41929
  largest force 44.8 meV/Å
point 5
DAV:  16    -0.859749165351E+03   -0.77430E-06   -0.43491E-06  1755   0.101E-02
   1 F= -.85974917E+03 E0= -.85974917E+03  d E =-.225916E-35
  in kB      -0.52159    -0.38887   -12.18286     0.03226     0.05289    -0.11823
  largest force 20.6 meV/Å
point 6
DAV:  16    -0.859745442840E+03   -0.38369E-06   -0.21527E-06  1710   0.927E-03
   1 F= -.85974544E+03 E0= -.85974544E+03  d E =-.101077E-29
  in kB      -0.25407    -0.40092   -12.42169    -0.17058    -0.06166     0.14997
  largest force 25.7 meV/Å
point 7
DAV:  14    -0.859749861228E+03    0.96654E-07   -0.86424E-06  2280   0.124E-02
   1 F= -.85974986E+03 E0= -.85974986E+03  d E =-.723938E-33
  in kB      -0.32919    -0.31059   -12.25343    -0.00440     0.04409     0.00271
  largest force 35.0 meV/Å
point 8
DAV:  18    -0.859734803584E+03    0.10678E-05   -0.19088E-06  1620   0.860E-03
   1 F= -.85973480E+03 E0= -.85973480E+03  d E =-.271263E-17
  in kB      -0.80399    -0.21380   -11.99573     0.20528     0.19132    -0.50386
  largest force 86.1 meV/Å
point 9
DAV:  18    -0.859750558758E+03   -0.18409E-05   -0.98858E-06  2400   0.164E-02
   1 F= -.85975056E+03 E0= -.85975056E+03  d E =-.238429E-35
  in kB      -0.53965    -0.47592   -12.24936     0.03400     0.01876    -0.10118
  largest force 12.5 meV/Å
```

The last point's cell, positions and forces are:

```
  volume of cell :     1333.28
      direct lattice vectors                 reciprocal lattice vectors
     8.999155693 -0.120084416 -0.015940709     0.111223899  0.005822388  0.013926716
    -0.458054481  9.065839067 -0.131992731     0.001516905  0.110706637  0.022377960
    -1.881906671 -3.290318925 16.405196136     0.000120279  0.000896380  0.061149877

 POSITION                                       TOTAL-FORCE (eV/Angst)
 -----------------------------------------------------------------------------------
      6.98355      4.93349      7.98141        -0.002257     -0.000068      0.001941
      3.10882      0.38906      0.95263         0.000898      0.001352      0.000785
      1.32267      2.58173      5.26835        -0.004646      0.001388      0.003530
      5.61131      1.86463      6.23504         0.007103      0.001421      0.006094
      8.23376      8.49674      1.86257         0.008051     -0.002570      0.004715
      5.84289     -1.52288     12.71132        -0.003187     -0.003691     -0.002602
      3.52776     -0.50028      4.71769        -0.003536     -0.003610     -0.002473
      5.63022      2.28869     14.25518        -0.002779      0.000391     -0.010083
      1.34046      6.21832      6.95665        -0.005337     -0.004951     -0.010144
      2.63046      0.17333     11.44391        -0.001796     -0.001586      0.001698
      7.29450      4.26087      3.94463         0.002514      0.000073      0.006957
      5.95948      1.27099     10.14389         0.007146     -0.000464     -0.006065
      3.49076      3.74769      9.09644         0.003590      0.001462      0.000694
      4.09278      7.03354      8.81701        -0.008122     -0.000726      0.004698
      0.61483      3.05325     -0.01025        -0.000001     -0.001124     -0.004803
     -0.02391     -0.97190      9.91467         0.001116      0.000684      0.007105
      4.43698      3.26911      2.69937        -0.008540      0.000230     -0.004910
      7.27869      4.48832     11.77186        -0.009025     -0.000984     -0.003810
      1.61581      5.68163      2.83000         0.002979      0.006342     -0.004672
      2.55359      3.94640     12.70355         0.007439      0.003064      0.001827
      2.36399      0.76062     15.38029        -0.004518     -0.003044      0.006091
     -0.45833      3.24129     15.46394         0.008709      0.001497      0.006560
      0.83824     -2.21125     13.50950         0.003932      0.000547      0.000983
      7.61050     -1.18784      5.73770         0.004603      0.003283     -0.005420
      4.62968     -2.09836     16.30641        -0.003155      0.000989     -0.003356
      0.28945      2.48867      9.15003        -0.003959     -0.001414     -0.003576
      5.20289      6.76416      1.76988        -0.000779      0.001024      0.001395
      5.98916      0.57755      3.17102        -0.001174     -0.000878      0.000394
      6.94343      4.39527      0.75437        -0.000868      0.000675      0.001112
     -2.07082      5.87524     15.07777         0.000367      0.001997     -0.004492
      0.95947      5.36765     10.18421        -0.002267     -0.002080     -0.001598
     -0.41554      1.16908     12.72141        -0.000134      0.000389      0.001206
      4.34204      5.26570      5.56740         0.000401      0.000162      0.000313
      2.82162      0.62990      7.93633         0.001356      0.001521      0.000327
      3.96299      5.74516     12.61662         0.001437      0.000485      0.002797
     -0.04951      0.77149      5.52225        -0.000613      0.000491     -0.000387
      4.10262      1.25642     12.84774         0.008239      0.001358      0.001763
      1.63955     -0.61288      3.31431        -0.004274     -0.005608     -0.003774
      3.21653      6.63198      0.54633        -0.005218     -0.004493     -0.000583
      2.55096      3.22130      1.29825         0.002107      0.000760      0.004134
      6.73172     -1.47161      9.48035         0.001194      0.003105      0.002889
     -0.15584      5.30603      5.42608         0.004192      0.002198      0.005795
      7.39268      2.17823      7.74644        -0.006641      0.001381      0.006093
      2.67902     -2.02978     14.96307        -0.000898      0.001204     -0.003187
      5.45419      4.06388     10.34375         0.006353     -0.002182     -0.005963
 -----------------------------------------------------------------------------------
    total drift:                               -0.002496     -0.002773     -0.001039
```

The levels, in eV, are:

```
on the mesh  k = 0.5000 0.0000 0.0000  highest filled 0.5167  lowest empty 3.7027
on the mesh  k = 0.0000 0.0000 0.0000  highest filled 0.4977  lowest empty 3.1806
```

The gap is 3.1806 − 0.5167 = 2.6639 eV.

Step 3:

```
point 1
DAV:  10    -0.859129877754E+03   -0.11994E-06   -0.11021E-06  1680   0.791E-03
   1 F= -.85912988E+03 E0= -.85912988E+03  d E =-.119825E-17
  in kB     -12.53339    -6.02780   -25.35339    -1.59579    -2.33000    -5.84271
  largest force 414.0 meV/Å
point 2
DAV:  14    -0.859297490475E+03    0.32538E-07   -0.46257E-06  1785   0.124E-02
   1 F= -.85929749E+03 E0= -.85929749E+03  d E =-.134884E-33
  in kB       0.40921    -0.10370   -15.00945     0.06524     0.06902     0.34541
  largest force 53.8 meV/Å
point 3
DAV:  16    -0.859307422216E+03   -0.14677E-06   -0.12805E-06  1530   0.784E-03
   1 F= -.85930742E+03 E0= -.85930742E+03  d E =-.117255E-29
  in kB       0.13585    -0.08110   -15.41210    -0.04036     0.22776     0.41641
  largest force 48.9 meV/Å
point 4
DAV:  14    -0.859320415488E+03   -0.15286E-05   -0.30106E-06  2070   0.108E-02
   1 F= -.85932042E+03 E0= -.85932042E+03  d E =-.983974E-29
  in kB      -0.67364    -0.36628   -15.32590    -0.14544     0.07617    -0.21460
  largest force 66.7 meV/Å
point 5
DAV:  16    -0.859331362367E+03    0.79258E-06   -0.36449E-06  1860   0.938E-03
   1 F= -.85933136E+03 E0= -.85933136E+03  d E =-.315993E-27
  in kB      -1.79526    -0.89794   -15.13125    -0.14876    -0.13240    -0.97508
  largest force 93.9 meV/Å
point 6
DAV:  16    -0.859344702986E+03   -0.99148E-06   -0.61015E-06  1950   0.113E-02
   1 F= -.85934470E+03 E0= -.85934470E+03  d E =-.348761E-25
  in kB      -2.29852    -1.52956   -14.29314    -0.44515    -0.40857    -0.98690
  largest force 107.4 meV/Å
point 7
DAV:  16    -0.859362184327E+03   -0.94908E-07   -0.21221E-05  3255   0.138E-02
   1 F= -.85936218E+03 E0= -.85936218E+03  d E =-.592810E-19
  in kB      -1.14224    -0.73230   -12.57747    -0.09739    -0.26472    -0.45470
  largest force 109.0 meV/Å
point 8
DAV:  15    -0.859369682550E+03    0.21447E-05   -0.15957E-05  3195   0.136E-02
   1 F= -.85936968E+03 E0= -.85936968E+03  d E =-.960067E-17
  in kB       0.11726    -0.23419   -11.03075    -0.06593    -0.08607     0.33755
  largest force 62.0 meV/Å
point 9
DAV:  12    -0.859374472701E+03    0.20559E-06   -0.65493E-06  2115   0.113E-02
   1 F= -.85937447E+03 E0= -.85937447E+03  d E =-.726817E-13
  in kB       0.15811     0.25758   -11.13795     0.33336     0.11556     0.25258
  largest force 176.7 meV/Å
point 10
DAV:  13    -0.859378364275E+03   -0.50498E-06   -0.26635E-06  1620   0.847E-03
   1 F= -.85937836E+03 E0= -.85937836E+03  d E =-.126304E-13
  in kB      -0.35860    -0.18497   -11.18289     0.09405    -0.08528    -0.05754
  largest force 70.3 meV/Å
point 11
DAV:  15    -0.859373316161E+03   -0.52241E-07   -0.23941E-06  1740   0.784E-03
   1 F= -.85937332E+03 E0= -.85937332E+03  d E =-.543782E-14
  in kB      -0.62503    -0.51867   -11.97139    -0.08563    -0.19938    -0.14271
  largest force 107.7 meV/Å
point 12
DAV:  13    -0.859381150478E+03    0.15489E-05   -0.49790E-06  1965   0.109E-02
   1 F= -.85938115E+03 E0= -.85938115E+03  d E =-.871236E-14
  in kB      -0.54168    -0.47075   -11.18268    -0.18797    -0.12055     0.03200
  largest force 33.1 meV/Å
point 13
DAV:   9    -0.859382325696E+03    0.13949E-05   -0.20609E-05  3075   0.235E-02
   1 F= -.85938233E+03 E0= -.85938233E+03  d E =-.159668E-13
  in kB      -0.44812    -0.28904   -11.20831     0.00365    -0.05004    -0.00717
  largest force 28.8 meV/Å
point 14
DAV:  14    -0.859382054321E+03   -0.11242E-06   -0.49340E-06  2010   0.942E-03
   1 F= -.85938205E+03 E0= -.85938205E+03  d E =-.184553E-13
  in kB      -0.16582     0.02652   -10.98678     0.14354    -0.03221    -0.05738
  largest force 56.1 meV/Å
point 15
DAV:  12    -0.859384475644E+03   -0.11247E-05   -0.10369E-05  2835   0.130E-02
   1 F= -.85938448E+03 E0= -.85938448E+03  d E =-.346222E-14
  in kB      -0.69650    -0.43806   -10.98951     0.00460    -0.09922    -0.11205
  largest force 68.0 meV/Å
point 16
DAV:  14    -0.859386283145E+03    0.50946E-06   -0.43519E-06  1875   0.955E-03
   1 F= -.85938628E+03 E0= -.85938628E+03  d E =-.184652E-17
  in kB      -0.87340    -0.71458   -10.98618    -0.19591    -0.04512    -0.09137
  largest force 63.8 meV/Å
point 17
DAV:  12    -0.859388495184E+03   -0.77906E-06   -0.77246E-06  2370   0.154E-02
   1 F= -.85938850E+03 E0= -.85938850E+03  d E =-.382437E-17
  in kB      -0.76018    -0.50599   -11.03859    -0.06978    -0.09916    -0.11970
  largest force 45.8 meV/Å
point 18
DAV:  12    -0.859389853517E+03    0.21457E-05   -0.14244E-05  2760   0.189E-02
   1 F= -.85938985E+03 E0= -.85938985E+03  d E =-.100926E-18
  in kB      -0.22102    -0.11808   -10.56691     0.04533    -0.00644    -0.07034
  largest force 61.2 meV/Å
```

The last point's cell, positions and forces are:

```
  volume of cell :     1354.25
      direct lattice vectors                 reciprocal lattice vectors
     8.771054844 -0.060005365 -0.122275786     0.114252185  0.005114738  0.014763918
    -0.384141210  9.083370933 -0.174078882     0.001063685  0.110558747  0.022044617
    -2.057821685 -3.389610357 17.098956193     0.000827854  0.001162138  0.058813109

 POSITION                                       TOTAL-FORCE (eV/Angst)
 -----------------------------------------------------------------------------------
      6.75151      4.85970      8.11386         0.006390      0.002620     -0.005288
      2.97422      0.43048      1.06419         0.008410      0.003592      0.004708
      1.30020      2.55263      5.79138         0.001378      0.005607      0.004753
      5.31504      1.74722      6.33729        -0.004730      0.007382     -0.002155
      8.36345     -0.02930      1.97265         0.017295      0.002610      0.021574
      5.59025     -1.25983     13.53338         0.015379      0.023278      0.002268
      3.25994     -0.79515      4.88030        -0.000222     -0.001703      0.001759
      5.38618      2.56402     15.05987         0.004072      0.000285      0.006203
      1.27650      6.18735      7.32882         0.000880     -0.007091     -0.004669
      2.50568      0.46139     12.09724         0.009435      0.010531      0.021482
      7.13826      4.22063      4.12155         0.016862      0.012877      0.017995
      5.65440      1.09679     10.27591         0.008317      0.013840     -0.006493
      3.25719      3.56829      8.96431        -0.009818      0.010561      0.000834
      3.81044      6.80468      9.78047        -0.021523     -0.009972     -0.010997
     -1.34371     -0.20000     16.72760        -0.010904      0.001938     -0.006420
     -0.09298     -1.20612     10.60789        -0.048357      0.002329      0.005433
      4.24703      3.34564      2.72074        -0.007625     -0.005430     -0.011078
      6.76741      4.44370     11.93524        -0.017010     -0.004802     -0.010335
      1.31430      5.87899      2.13747         0.005581     -0.002603     -0.007292
      2.61636      4.11732     12.72721        -0.020600     -0.020635     -0.011213
      2.27711      0.73225     16.04803         0.008667      0.011344     -0.004743
      0.02739      3.60447     15.47882         0.028369     -0.012210      0.024066
      0.56063     -2.17695     14.04698        -0.013108      0.002242     -0.010573
      7.01352      7.86304      5.38327         0.002141      0.004952     -0.002107
      4.21055     -2.26203     16.95379         0.008746     -0.002980      0.010039
      0.13793      2.15622      9.46438         0.000966      0.009288      0.000685
      5.10669      6.72733      1.91124         0.000817      0.001397     -0.000841
      5.57743      0.54403      3.24035        -0.001955     -0.003133     -0.007462
      6.99330      4.47653      0.85742         0.001575     -0.001020      0.005546
     -2.13841      5.82306     15.80723         0.001268      0.000315      0.002072
      0.73358      5.05935     10.32054         0.000042     -0.011689     -0.000511
     -0.64946      1.15338     13.24461         0.007429      0.009117     -0.000838
      4.13933      5.09629      5.71746        -0.000322     -0.001412     -0.003484
      2.74229      0.32546      8.29137        -0.002544     -0.002009      0.005363
      3.84223      6.00705     13.09365         0.004093     -0.000846      0.001788
     -0.05785      0.71429      5.74228         0.002487     -0.015073     -0.014094
      3.82718      1.50198     13.68984        -0.021555     -0.017956     -0.024308
      1.48331     -0.60439      3.33926        -0.025223      0.002900     -0.020019
      3.33430      6.77345      0.36272        -0.030381      0.006663     -0.024720
      2.53460      3.29931      1.10837         0.007870     -0.003411      0.023637
      6.38809     -1.60440     10.32817         0.060511      0.006505      0.006321
     -0.31923      5.24642      5.90665        -0.015503     -0.017735     -0.014176
      7.08693      2.00235      7.86002         0.005109     -0.007147      0.020052
      2.39624     -2.12940     15.47697        -0.003479     -0.008019     -0.005600
      5.06943      3.86068     10.41419         0.020770      0.004701      0.022840
 -----------------------------------------------------------------------------------
    total drift:                               -0.005041      0.006907     -0.009040
```

The levels, in eV, are:

```
on the mesh  k = 0.0000 0.5000 0.0000  highest filled 0.4182  lowest empty 3.5969
on the mesh  k = 0.0000 0.0000 0.0000  highest filled 0.4152  lowest empty 3.1453
```

The gap is 3.1453 − 0.4182 = 2.7271 eV.

The table follows the longest of each kind of bond that the unstrained crystal has, which are the contacts within 1.2 times an atom's nearest distance and under 1 Å longer than the sum of the covalent radii, or else under 1.1 times that sum, counting only a cation's distances to anions. Together, the steps are:

| strain (%) | stress (GPa) | energy (meV/atom) | volume (Å³/atom) | space group | gap on the mesh (eV) | longest Au–Cl (Å) | longest Cs–Cl (Å) | longest Hg–Cl (Å) | longest K–Cl (Å) |
| --- | --- | --- | --- | --- | --- | --- | --- | --- | --- |
| 0.00 | -0.014 | 0.00 | 28.789 | P1 | 2.699 | 2.299 | 4.000 | 2.831 | 3.634 |
| 4.00 | 0.654 | 2.44 | 29.196 | P1 | 2.696 | 2.294 | 4.071 | 2.880 | 3.668 |
| 8.17 | 1.179 | 9.20 | 29.628 | P1 | 2.664 | 2.292 | 4.172 | 2.933 | 3.706 |
| 12.50 | 1.012 | 17.21 | 30.094 | P1 | 2.727 | 2.291 | 4.627 | 3.177 | 4.042 |

At step 3 the atoms were still moving when the relaxation stopped, with a force of 61 meV/Å, so that row is no relaxed state. In the relaxed steps the other five stresses stay within 0.018 GPa of the unstrained cell's. The first step's rise in stress over its strain is 16.7 GPa, where the elastic tensor, calculated separately, gives 19.2 for a very small one. The work of a step is the mean of stress times volume at its two ends, times its logarithmic strain, summed over the components. Up to step 2 that comes to 9.0 meV per atom, against a rise in energy of 9.2.

The stress was at its highest in the last relaxed step, and the next step did not settle, so that stress, 1.18 GPa at a strain of 8.2%, is only a lower bound on this path's strength.

### The shear on (0 0 1) along [1 0 0]

In Cartesian axes the plane's normal is (0.00, 0.00, 1.00), and the side that it faces slides along (1.00, 0.00, 0.00). Each step adds a strain of 5.3% to the last cell. Step 3, where the stress falls, started without a guess.

Step 1:

```
point 1
DAV:  10    -0.860071950726E+03    0.24360E-07   -0.11350E-06  1680   0.755E-03
   1 F= -.86007195E+03 E0= -.86007195E+03  d E =-.586081E-39
  in kB      -0.31584    -0.47904    -0.20497    -0.11652    -0.03720    -3.15568
  largest force 51.9 meV/Å
point 2
DAV:  13    -0.860081580222E+03    0.64207E-06   -0.21396E-06  1635   0.749E-03
   1 F= -.86008158E+03 E0= -.86008158E+03  d E =-.159776E-23
  in kB      -0.52052    -0.41386    -0.53309     0.05227    -0.07790    -3.55221
  largest force 50.1 meV/Å
point 3
DAV:  12    -0.860084290582E+03   -0.66901E-06   -0.83871E-06  2760   0.117E-02
   1 F= -.86008429E+03 E0= -.86008429E+03  d E =-.123647E-21
  in kB      -0.44679    -0.30964    -0.40171     0.04639    -0.04118    -3.59540
  largest force 27.0 meV/Å
point 4
DAV:  16    -0.860081268907E+03   -0.61726E-06   -0.74545E-06  2445   0.117E-02
   1 F= -.86008127E+03 E0= -.86008127E+03  d E =-.689034E-25
  in kB      -0.40221    -0.20700    -0.19974    -0.07335     0.00009    -3.67964
  largest force 29.5 meV/Å
point 5
DAV:  13    -0.860085219425E+03   -0.18763E-05   -0.76286E-06  2475   0.113E-02
   1 F= -.86008522E+03 E0= -.86008522E+03  d E =-.255547E-22
  in kB      -0.35001    -0.32732    -0.26223    -0.00814    -0.04524    -3.66603
  largest force 27.8 meV/Å
point 6
DAV:  16    -0.860080043647E+03   -0.15511E-05   -0.22403E-06  1935   0.865E-03
   1 F= -.86008004E+03 E0= -.86008004E+03  d E =-.387849E-18
  in kB      -0.30097    -0.35874    -0.36269    -0.00123    -0.08888    -3.70233
  largest force 96.3 meV/Å
point 7
DAV:  18    -0.860060067517E+03   -0.10677E-05   -0.55153E-06  2265   0.102E-02
   1 F= -.86006007E+03 E0= -.86006007E+03  d E =-.255934E-17
  in kB      -1.00650    -0.91425    -1.13503    -0.03416    -0.10656    -3.95223
  largest force 147.2 meV/Å
point 8
DAV:  18    -0.860078341888E+03   -0.10012E-05   -0.13619E-05  2835   0.146E-02
   1 F= -.86007834E+03 E0= -.86007834E+03  d E =-.121600E-16
  in kB      -0.53272    -0.56639    -0.59041     0.00857    -0.03800    -3.70167
  largest force 60.4 meV/Å
point 9
DAV:  12    -0.860081074968E+03    0.60166E-06   -0.33498E-06  1725   0.945E-03
   1 F= -.86008107E+03 E0= -.86008107E+03  d E =-.509741E-18
  in kB      -0.56763    -0.59510    -0.63337     0.00571    -0.00240    -3.70664
  largest force 74.6 meV/Å
point 10
DAV:  14    -0.860077751063E+03    0.76609E-07   -0.30892E-06  1755   0.121E-02
   1 F= -.86007775E+03 E0= -.86007775E+03  d E =-.869759E-23
  in kB      -0.57688    -0.39198    -0.41250    -0.12136    -0.00105    -3.76083
  largest force 49.8 meV/Å
point 11
DAV:  13    -0.860083970065E+03   -0.70523E-06   -0.22154E-05  3390   0.165E-02
   1 F= -.86008397E+03 E0= -.86008397E+03  d E =-.214949E-18
  in kB      -0.25108    -0.41842    -0.33454     0.00296     0.02062    -3.61997
  largest force 15.8 meV/Å
```

The last point's cell, positions and forces are:

```
  volume of cell :     1297.06
      direct lattice vectors                 reciprocal lattice vectors
     9.164991315 -0.034207576 -0.000377643     0.109127676  0.004408797  0.008984401
    -0.377086279  9.351677699 -0.008804487     0.000400190  0.106970131  0.022633814
    -1.117123436 -3.199038668 15.138794238     0.000002955  0.000062322  0.066068846

 POSITION                                       TOTAL-FORCE (eV/Angst)
 -----------------------------------------------------------------------------------
      7.58068      5.29763      7.48017        -0.000527     -0.000219      0.000646
      3.13894      0.41182      0.86344        -0.000155      0.001837      0.000170
      1.53794      2.65149      4.63558        -0.002610      0.001332      0.001589
      6.23450      2.21718      5.69195        -0.001520      0.001082     -0.000047
      8.58574      8.46901      1.93076        -0.006116     -0.000155     -0.005509
      6.54476     -1.40606     11.62695         0.003917     -0.001416     -0.000980
      3.84259     -0.52097      4.36992        -0.002458     -0.000077      0.001656
      6.40974      2.46121     13.21270         0.002046      0.009345      0.005296
      1.82470      6.47994      6.55085         0.001169     -0.003665      0.003763
      3.23598      0.34881     10.60138        -0.004279      0.005536     -0.003314
      7.78223      4.76900      3.65021        -0.002396     -0.002914     -0.002019
      6.60063      1.58956      9.41916         0.000124      0.000974     -0.001842
      4.10535      4.16857      8.57329        -0.000263      0.001809      0.001245
      4.75417      7.59347      8.11215         0.001103      0.000678     -0.000844
      0.56301      3.06046      0.38771        -0.008584      0.001231     -0.006664
      0.43665     -0.81277      9.01117         0.000535      0.000138      0.000596
      4.66374      3.22273      2.72509        -0.001828      0.001019     -0.002388
      8.02603      4.78517     11.12728         0.002222     -0.000516     -0.000053
      2.12907      5.87726      2.73517        -0.001150     -0.001210      0.000636
      3.36168      4.35568     12.16505         0.002060     -0.002803      0.001925
      3.00311      0.93904     14.28943         0.001271      0.000024     -0.001441
      0.28577      3.59035     14.25380        -0.009856     -0.002140     -0.005464
      1.48500     -2.04775     12.40938         0.003526     -0.002587     -0.001779
      8.04885     -1.01501      5.47908        -0.001140      0.001525      0.000739
      5.46568     -1.80496     15.04269         0.003369     -0.001184      0.001886
      0.82844      2.82595      8.50993        -0.000156     -0.000852     -0.000443
      5.49716      7.11278      1.32180         0.011197      0.000289      0.004341
      6.30809      0.51748      2.91491        -0.002643     -0.002474      0.003605
      6.90495      4.41340      0.76736        -0.001533     -0.000892     -0.002372
     -1.27992      6.30491     14.09593        -0.000345     -0.000302      0.000134
      1.49892      5.72680      9.62816         0.000104     -0.000189      0.000999
      0.15113      1.24024     11.81726         0.000283     -0.001338     -0.001146
      4.84363      5.61716      5.20060        -0.000137     -0.000042     -0.001263
      3.41024      1.04314      7.30251         0.000089      0.000699      0.000718
      4.75832      6.14297     11.84786         0.002952     -0.002543      0.000287
      0.22193      0.83722      5.07760        -0.001207      0.002670      0.000593
      4.84191      1.42137     11.86148        -0.014671      0.002818     -0.005178
      1.48757      8.61285      3.07151         0.012439      0.000511      0.008791
      3.43256      6.90613      0.24776        -0.001097      0.003394      0.000929
      2.58143      3.28049      1.58640         0.011422      0.002322      0.002179
      7.35766     -1.25811      8.56054        -0.003042     -0.004513      0.002035
      0.24031      5.64834      5.07270         0.008960     -0.001785     -0.000288
      8.04943      2.52900      7.18312         0.005635     -0.006016      0.006036
      3.39680     -1.78407     13.80844        -0.007905      0.003249     -0.006786
      6.12935      4.43559      9.76003         0.001197     -0.002650     -0.000974
 -----------------------------------------------------------------------------------
    total drift:                                0.003441     -0.005516     -0.006984
```

The levels, in eV, are:

```
on the mesh  k = 0.5000 0.0000 0.0000  highest filled 0.7235  lowest empty 3.8059
on the mesh  k = 0.0000 0.0000 0.0000  highest filled 0.6494  lowest empty 3.3540
```

The gap is 3.3540 − 0.7235 = 2.6305 eV.

Step 2:

```
point 1
DAV:  10    -0.859664683486E+03   -0.42081E-06   -0.21650E-06  1680   0.839E-03
   1 F= -.85966468E+03 E0= -.85966468E+03  d E =-.438211E-76
  in kB     -11.10063    -0.76165    -4.27714    -1.35393    -2.68882   -15.51500
  largest force 461.5 meV/Å
point 2
DAV:  14    -0.859850481484E+03   -0.19585E-06   -0.35433E-06  1800   0.105E-02
   1 F= -.85985048E+03 E0= -.85985048E+03  d E =-.241295E-16
  in kB       0.59063     0.01176     0.58509    -0.04529    -0.05047    -7.16064
  largest force 40.3 meV/Å
point 3
DAV:  12    -0.859854588996E+03    0.17613E-05   -0.10537E-05  2775   0.141E-02
   1 F= -.85985459E+03 E0= -.85985459E+03  d E =-.346552E-32
  in kB      -0.30982    -0.21791    -0.20357     0.01078    -0.09005    -6.94196
  largest force 120.6 meV/Å
point 4
DAV:  14    -0.859861054320E+03    0.11982E-05   -0.71370E-06  2220   0.190E-02
   1 F= -.85986105E+03 E0= -.85986105E+03  d E =-.941027E-27
  in kB      -1.27808    -0.97070    -1.04159    -0.24872     0.06828    -6.78848
  largest force 58.2 meV/Å
point 5
DAV:  12    -0.859866939856E+03   -0.45921E-06   -0.17740E-05  2625   0.161E-02
   1 F= -.85986694E+03 E0= -.85986694E+03  d E =-.298834E-24
  in kB      -0.58997    -0.53975    -0.48292    -0.07982     0.02858    -6.61335
  largest force 27.7 meV/Å
point 6
DAV:  13    -0.859869205594E+03   -0.19986E-05   -0.98945E-06  2580   0.115E-02
   1 F= -.85986921E+03 E0= -.85986921E+03  d E =-.193224E-20
  in kB      -0.03452    -0.28413    -0.10095     0.07053     0.02386    -6.21869
  largest force 50.5 meV/Å
point 7
DAV:  11    -0.859874580910E+03    0.59757E-06   -0.21034E-05  3270   0.204E-02
   1 F= -.85987458E+03 E0= -.85987458E+03  d E =-.615263E-19
  in kB      -0.06242    -0.21657    -0.16082     0.15598    -0.01699    -5.76112
  largest force 29.0 meV/Å
point 8
DAV:  13    -0.859877918473E+03   -0.13419E-05   -0.62549E-06  2040   0.122E-02
   1 F= -.85987792E+03 E0= -.85987792E+03  d E =-.474026E-26
  in kB      -0.49777    -0.27275    -0.35417     0.07087    -0.00403    -5.07716
  largest force 36.2 meV/Å
point 9
DAV:  11    -0.859879367507E+03    0.25568E-06   -0.14578E-05  2985   0.188E-02
   1 F= -.85987937E+03 E0= -.85987937E+03  d E =-.984817E-24
  in kB      -0.50670    -0.45162    -0.34901    -0.09769     0.06495    -5.25726
  largest force 20.4 meV/Å
point 10
DAV:  11    -0.859881043874E+03    0.28362E-06   -0.50866E-06  2025   0.126E-02
   1 F= -.85988104E+03 E0= -.85988104E+03  d E =-.143423E-24
  in kB      -0.37325    -0.40796    -0.40280     0.01040     0.02921    -5.00774
  largest force 15.6 meV/Å
point 11
DAV:  12    -0.859882104736E+03   -0.32252E-06   -0.97627E-06  2940   0.109E-02
   1 F= -.85988210E+03 E0= -.85988210E+03  d E =-.351435E-26
  in kB      -0.18681    -0.19226    -0.33847     0.17175    -0.00503    -4.42804
  largest force 21.5 meV/Å
point 12
DAV:  12    -0.859883489580E+03    0.52394E-07   -0.14702E-06  1500   0.780E-03
   1 F= -.85988349E+03 E0= -.85988349E+03  d E =-.105061E-24
  in kB      -0.30851    -0.29286    -0.29821     0.04818     0.04690    -4.53490
  largest force 18.8 meV/Å
```

The last point's cell, positions and forces are:

```
  volume of cell :     1288.83
      direct lattice vectors                 reciprocal lattice vectors
     9.014468413 -0.288313535 -0.000194647     0.111176073  0.007604860  0.003154206
    -0.631015548  9.259048305 -0.082409007     0.003468879  0.108443165  0.022953678
    -0.215869628 -3.274866482 15.504517797     0.000019833  0.000576488  0.064619372

 POSITION                                       TOTAL-FORCE (eV/Angst)
 -----------------------------------------------------------------------------------
      7.62694      4.94101      7.59146         0.000550      0.002701     -0.001985
      3.08935      0.26985      0.83636         0.003533     -0.000561     -0.000097
      1.84353      2.61711      4.75847        -0.000124     -0.003613      0.003474
      6.37722      1.84780      5.81157        -0.006985     -0.002116     -0.005934
      8.31812      7.89524      2.09660        -0.007376     -0.004324     -0.004794
      6.97825     -1.72691     11.76655        -0.003375      0.001267      0.005601
      4.12623     -0.53554      4.34069         0.005128      0.002334      0.003866
      6.82678      2.21463     13.36577         0.002655     -0.004756      0.010809
      1.96704      6.39587      6.62552         0.002545     -0.001516     -0.000990
      3.65927      0.06366     10.78826        -0.006395     -0.007492     -0.007357
      7.79634      4.33861      3.75115        -0.000854      0.002586     -0.004592
      6.94832      1.25464      9.59588        -0.000210     -0.002788      0.000492
      4.37763      3.76795      8.91344        -0.004632     -0.001060     -0.005077
      4.77528      7.22896      8.21832         0.004576      0.001537      0.001558
      0.39921      2.70100      0.88746        -0.002172      0.003476     -0.001264
      0.88238     -0.90902      9.26852         0.005169     -0.001388     -0.002626
      4.79206      3.17978      2.58325        -0.001957      0.000944     -0.001995
     -0.62152      4.77480     11.28585        -0.000508      0.000147      0.002987
      2.22688      5.73820      2.75875        -0.001557     -0.003210     -0.005947
      3.60917      3.94331     12.47306         0.000083      0.001002      0.001253
      3.54784      0.75798     14.61083        -0.016967      0.002951      0.000904
      0.70939      3.15496     14.81078         0.001476      0.002884      0.001172
      2.12605     -2.23273     12.82318         0.001430     -0.002178     -0.001164
      8.30027     -1.33615      5.72231        -0.000992      0.001916      0.001542
      6.23930     -1.75522     15.21161        -0.004014     -0.001140     -0.004775
      1.17923      2.82112      8.53478         0.007602      0.001143      0.001108
      5.32927      7.17330      0.83595        -0.005487     -0.008491     -0.001534
      6.54669      0.58526      2.77959        -0.008057      0.002309      0.002591
      7.07688      4.57330      0.76703         0.007388      0.008934      0.001012
     -0.81163      5.92919     14.50565         0.002609     -0.000575     -0.000071
      1.99145      5.71196      9.78867        -0.000069      0.002306      0.000261
      0.71680      1.29215     11.93723        -0.003831     -0.002515      0.003084
      4.88996      5.28385      5.31251        -0.002992      0.000720      0.001718
      3.60159      0.72117      7.44783        -0.001633      0.002509     -0.004282
      4.99317      5.72359     12.06550        -0.001382     -0.007669      0.000228
      0.56174      0.78227      5.22354         0.003939      0.002624     -0.001289
      5.20410      1.14917     12.10678         0.014694      0.010585      0.005040
      1.44897      8.41775      3.09393        -0.000430      0.001145      0.000167
      3.13364      6.71382      0.10241         0.010618      0.002038     -0.000612
      2.57773      3.09729      1.71244         0.004294     -0.000486     -0.001371
      7.64273     -1.56897      8.78827        -0.001709      0.000369     -0.002188
      0.38074      5.52543      5.17008        -0.004092     -0.007171     -0.002382
      8.20258      2.20579      7.28420         0.003435      0.003791      0.001590
      4.10397     -1.92060     14.12159         0.008508      0.000986      0.011680
      6.45812      4.07151      9.99481        -0.002429     -0.000155      0.000194
 -----------------------------------------------------------------------------------
    total drift:                                0.001196      0.000520     -0.004017
```

The levels, in eV, are:

```
on the mesh  k = 0.5000 0.0000 0.0000  highest filled 0.8934  lowest empty 3.8445
on the mesh  k = 0.0000 0.0000 0.0000  highest filled 0.7534  lowest empty 3.3279
```

The gap is 3.3279 − 0.8934 = 2.4345 eV.

Step 3:

```
point 1
DAV:   9    -0.859455102260E+03   -0.15600E-05   -0.50050E-06  1905   0.109E-02
   1 F= -.85945510E+03 E0= -.85945510E+03  d E =-.180573E-45
  in kB     -10.75061    -0.11243    -2.81321    -1.79081    -2.96619   -15.23585
  largest force 437.7 meV/Å
point 2
DAV:  12    -0.859638808124E+03   -0.14678E-06   -0.20455E-05  2715   0.145E-02
   1 F= -.85963881E+03 E0= -.85963881E+03  d E =-.972999E-25
  in kB       0.10964    -0.02424     0.83109    -0.43250    -0.28774    -7.68108
  largest force 37.7 meV/Å
point 3
DAV:  12    -0.859668608816E+03   -0.16881E-05   -0.21455E-05  3120   0.159E-02
   1 F= -.85966861E+03 E0= -.85966861E+03  d E =-.178176-107
  in kB       0.52795    -0.51409     0.29532    -0.22061     0.00646    -5.98105
  largest force 78.4 meV/Å
point 4
DAV:  14    -0.859681705810E+03    0.98495E-07   -0.27443E-06  1875   0.915E-03
   1 F= -.85968171E+03 E0= -.85968171E+03  d E =-.520427E-80
  in kB      -0.24257    -0.49231    -0.48927    -0.11030     0.05181    -5.22653
  largest force 83.1 meV/Å
point 5
DAV:  12    -0.859688753093E+03   -0.17033E-05   -0.14861E-05  2820   0.164E-02
   1 F= -.85968875E+03 E0= -.85968875E+03  d E =-.699687E-77
  in kB      -0.75454    -0.48077    -0.73110    -0.06327    -0.04062    -4.92341
  largest force 33.1 meV/Å
point 6
DAV:  14    -0.859690843697E+03    0.13146E-05   -0.16555E-05  2985   0.159E-02
   1 F= -.85969084E+03 E0= -.85969084E+03  d E =-.138181E-70
  in kB      -0.97002    -0.55243    -0.64798    -0.07711    -0.00598    -4.27353
  largest force 56.7 meV/Å
point 7
DAV:  12    -0.859693118573E+03   -0.10241E-05   -0.74940E-06  2430   0.124E-02
   1 F= -.85969312E+03 E0= -.85969312E+03  d E =-.710489E-68
  in kB      -0.52824    -0.37272    -0.26440     0.07801     0.01100    -4.18725
  largest force 43.9 meV/Å
point 8
DAV:  15    -0.859692577852E+03    0.74251E-07   -0.14675E-06  1620   0.719E-03
   1 F= -.85969258E+03 E0= -.85969258E+03  d E =-.205293E-67
  in kB      -0.00411    -0.31103    -0.02432    -0.00628     0.09113    -4.28322
  largest force 68.3 meV/Å
point 9
DAV:  13    -0.859694662169E+03    0.16790E-05   -0.78074E-06  2430   0.106E-02
   1 F= -.85969466E+03 E0= -.85969466E+03  d E =-.585082E-64
  in kB      -0.09781    -0.27801    -0.20273     0.05790     0.00382    -4.23579
  largest force 29.7 meV/Å
point 10
DAV:  16    -0.859694717215E+03   -0.81058E-06   -0.35571E-06  1890   0.105E-02
   1 F= -.85969472E+03 E0= -.85969472E+03  d E =-.795179E-60
  in kB      -0.47496    -0.54722    -0.41992    -0.03455     0.09938    -4.19596
  largest force 82.7 meV/Å
point 11
DAV:  13    -0.859696504802E+03    0.97153E-06   -0.64253E-06  1965   0.107E-02
   1 F= -.85969650E+03 E0= -.85969650E+03  d E =-.691134E-58
  in kB      -0.56659    -0.45512    -0.45230    -0.00821     0.00994    -4.11541
  largest force 28.1 meV/Å
point 12
DAV:  12    -0.859697360631E+03   -0.51061E-06   -0.12738E-05  2670   0.134E-02
   1 F= -.85969736E+03 E0= -.85969736E+03  d E =-.104738E-54
  in kB      -0.34536    -0.27011    -0.26076     0.03635    -0.02588    -4.17325
  largest force 25.9 meV/Å
point 13
DAV:  13    -0.859698115531E+03    0.16261E-05   -0.73551E-06  2085   0.110E-02
   1 F= -.85969812E+03 E0= -.85969812E+03  d E =-.865592E-52
  in kB      -0.26231    -0.28228    -0.23341     0.04862     0.00899    -4.09288
  largest force 35.4 meV/Å
point 14
DAV:  12    -0.859698991997E+03    0.10346E-06   -0.51658E-06  1740   0.912E-03
   1 F= -.85969899E+03 E0= -.85969899E+03  d E =-.838386E-53
  in kB      -0.33825    -0.40130    -0.28994    -0.01153     0.03310    -4.09784
  largest force 18.4 meV/Å
```

The last point's cell, positions and forces are:

```
  volume of cell :     1307.18
      direct lattice vectors                 reciprocal lattice vectors
     8.979401072 -0.530830977  0.006542389     0.111993760  0.010588674 -0.002459562
    -0.882147555  9.258569303 -0.308609986     0.006452284  0.109451656  0.024865936
     0.696073526 -3.661016224 15.933968059     0.000078984  0.002115518  0.063241621

 POSITION                                       TOTAL-FORCE (eV/Angst)
 -----------------------------------------------------------------------------------
      7.67991      4.59706      7.63534        -0.000495     -0.000610     -0.000890
      3.20012      0.02968      0.89738        -0.000214      0.000276     -0.000321
      2.02116      2.53130      4.77372         0.003687      0.002530     -0.003074
      6.56246      1.45455      5.87374         0.002027     -0.000972      0.000647
      8.18018      7.44350      2.05637         0.002191      0.000057      0.002296
      7.36811     -2.08547     11.90331        -0.003440     -0.012322      0.004424
      4.29147     -0.63346      4.43343         0.003275     -0.001235      0.000846
      7.57056      1.47750     13.62644         0.002142      0.000918      0.000426
      2.05732      6.25050      6.57356        -0.001564      0.001093      0.000386
      4.09418     -0.32260     11.10100        -0.000960      0.002607     -0.000208
      7.81931      3.96749      3.73902         0.000802      0.001499      0.002939
      7.27620      0.96658      9.70291        -0.001011      0.001429      0.000652
      4.54149      3.49909      9.18633        -0.000875      0.000706      0.004961
      4.86977      6.99407      8.09385        -0.003648      0.000511     -0.002277
      0.40477      2.43929      1.05620        -0.000532     -0.002418      0.000931
      1.25633     -1.01237      9.52407        -0.000136      0.001542      0.000208
      4.88327      2.98476      2.48546        -0.002421     -0.000655      0.003182
      8.71338      4.16592     11.35768         0.000653     -0.000360     -0.001127
      2.25014      5.56785      2.66559        -0.000920     -0.002533     -0.003689
      4.41828      3.28961     12.89342         0.005136      0.014673     -0.009904
      4.36660      0.11402     15.01635         0.002620      0.001297      0.000770
      1.52291      2.52761     15.12411        -0.000842     -0.002729      0.001729
      3.03422     -2.95012     13.29289        -0.000677     -0.001136      0.001604
      8.64432     -1.73018      5.95934        -0.000127     -0.001096     -0.002185
      7.22099     -2.37223     15.54094        -0.001335     -0.003109     -0.001165
      1.46439      2.84452      8.42282        -0.001195      0.002523     -0.000927
      5.27781      6.93141      0.65384         0.001816     -0.001065      0.004919
      6.69686      0.39916      2.72355         0.000333     -0.000146     -0.001103
      7.19497      4.32833      0.67588         0.001937      0.000564     -0.001749
     -0.12609      5.30737     14.85011        -0.001023     -0.000458     -0.001251
      2.31841      5.76492      9.80448         0.001223     -0.000344     -0.000391
      1.38813      1.60929     11.76909         0.000473      0.003777      0.000412
      4.92239      4.89545      5.33657         0.005284      0.002015     -0.003533
      3.84692      0.47968      7.66017         0.000923     -0.000106     -0.001342
      5.45987      5.22209     12.22472        -0.001936     -0.004755      0.003320
      0.83861      0.65946      5.33893        -0.001393     -0.000605     -0.000226
      5.80787      0.55797     12.40707        -0.002898     -0.001522      0.001636
      1.37501      8.23228      2.97543        -0.004289      0.000336      0.000037
      3.05407      6.48381     -0.02688         0.000131     -0.000366     -0.001731
      2.62695      2.87744      1.73203         0.004871      0.001732      0.001003
      7.99303     -1.90348      8.96700        -0.000024      0.000913      0.001716
      0.47121      5.37895      5.12164        -0.004310     -0.000751     -0.002306
      8.40381      1.89676      7.29476        -0.004229     -0.001477     -0.003411
      5.00392     -2.49742     14.59186         0.001173     -0.001558      0.003434
      6.74426      3.69243     10.09301        -0.000201      0.001331      0.000330
 -----------------------------------------------------------------------------------
    total drift:                               -0.000746      0.004826      0.002209
```

The levels, in eV, are:

```
on the mesh  k = 0.5000 0.0000 0.0000  highest filled 0.9071  lowest empty 3.6855
on the mesh  k = 0.0000 0.0000 0.0000  highest filled 0.6950  lowest empty 3.1745
```

The gap is 3.1745 − 0.9071 = 2.2674 eV.

The table follows the longest of each kind of bond that the unstrained crystal has, which are the contacts within 1.2 times an atom's nearest distance and under 1 Å longer than the sum of the covalent radii, or else under 1.1 times that sum, counting only a cation's distances to anions. Together, the steps are:

| strain (%) | stress (GPa) | energy (meV/atom) | volume (Å³/atom) | space group | gap on the mesh (eV) | longest Au–Cl (Å) | longest Cs–Cl (Å) | longest Hg–Cl (Å) | longest K–Cl (Å) |
| --- | --- | --- | --- | --- | --- | --- | --- | --- | --- |
| 0.00 | 0.001 | 0.00 | 28.789 | P1 | 2.699 | 2.299 | 4.000 | 2.831 | 3.634 |
| 5.31 | 0.362 | 1.79 | 28.824 | P1 | 2.631 | 2.300 | 4.208 | 2.793 | 3.778 |
| 10.47 | 0.453 | 6.24 | 28.641 | P1 | 2.434 | 2.291 | 4.879 | 2.779 | 4.059 |
| 15.89 | 0.410 | 10.34 | 29.048 | P1 | 2.267 | 2.295 | 5.946 | 2.744 | 4.689 |

In the relaxed steps the other five stresses stay within 0.013 GPa of the unstrained cell's. The first step's rise in stress over its strain is 6.8 GPa, where the elastic tensor, calculated separately, gives 6.9 for a very small one. The work of a step is the mean of stress times volume at its two ends, times its logarithmic strain, summed over the components. Up to step 2 that comes to 5.6 meV per atom, against a rise in energy of 6.2.

The highest stress is 0.45 GPa, at step 2, so the peak lies at a strain between 5.3 and 15.9%. If the curve bends downwards, no step rises by more than the one before it, so the peak is at most 2 × 0.362 − 0.001 = 0.72 GPa. The strength is then 0.45 to 0.72 GPa. At step 3 the bond that has stretched most in proportion, which need not be the longest, is Cs–Cl, from 3.87 Å at rest to 5.95. By the last relaxed step a new bond has formed, K–Cl, from 4.17 Å at rest to 3.31, so the structure is rearranging and not only stretching. A contact that was no bond at rest counts as a new one once it comes from beyond 1.25 to within 1.15 times its atom's nearest distance at rest, or from beyond 1.5 to within 1.2, if it is then under 1 Å longer than the sum of the covalent radii.

### All the loads

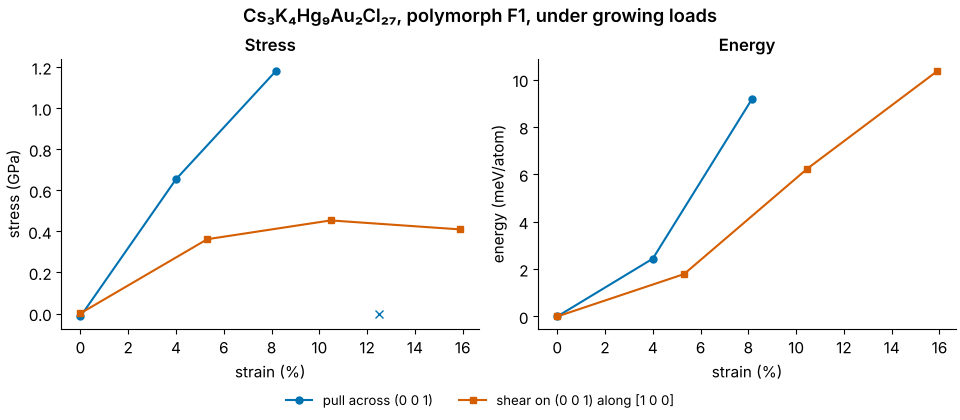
The stress (left) and the energy (right) of polymorph F1 along each load, with the other strains and the atoms relaxed at every step. A curve's peak, which lies near its highest point, is its ideal strength. A curve that ends without a peak gives only a lower bound on its strength. A cross at zero stress marks the strain of a further step, which isn't drawn since its atoms didn't settle.

In the pull across (0 0 1), the atoms were still moving when the last step stopped, with a force of 61 meV/Å. By then one Cs–Cl contact had come from 4.44 Å at rest to a bond's 3.81, so the structure may have been changing into another. These strengths are for a perfect crystal at 0 K, with its symmetry kept, and along these loads alone. The weakest direction may be another, and vibrations and flaws would lower them all. Their ranges come from the steps' size alone, and leave out the k-mesh and the functional's error.

## Vibrations at the zone centre, in DFT: polymorph F1 of Cs3K4Hg9Au2Cl27

Polymorph F1 of Cs3K4Hg9Au2Cl27 has several orderings, and each that is calculated stands for those nearest to it. At 300 K, ordering F1-1 (P1) stands for 51%, ordering F1-2 (P1) stands for 38% and ordering F1-4 (P1) stands for 10% of the polymorph.

### Ordering F1-1 (P1)

#### The relaxed cell

Frequencies are curvatures of the energy at its minimum, and a low one moves a lot with a small error in the structure. So the cell and the atoms were relaxed again with the settings that give the forces: r²SCAN+rVV10 in our DFT code, with projector-augmented waves up to 500 eV and a mesh of 3×3×2 k-points through Γ. All the runs here are without spin polarisation or spin–orbit coupling. Our DFT code's steps follow, between which the energy can also shift slightly as the basis follows the cell. The aim was forces under 0.004 eV/Å and stresses under 0.01 GPa.

| Step | Energy above the lowest (meV/atom) | Largest force component (eV/Å) | Pressure (GPa) |
| --- | --- | --- | --- |
| 1 | 0.098 | 0.0440 | -0.001 |
| 2 | 0.055 | 0.0187 | 0.010 |
| 3 | 0.027 | 0.0210 | 0.002 |
| 4 | 0.016 | 0.0204 | -0.004 |
| 5 | 0.008 | 0.0107 | 0.002 |
| 6 | 0.001 | 0.0029 | -0.001 |
| 7 | 0.000 | 0.0022 | 0.000 |
| 8 | 0.006 | 0.0022 | -0.001 |

The volume went from 28.816 to 28.774 Å³ per atom. The total energy at rest is -4516.7355 eV per atom, which compares only with runs of the same build and settings. The space group is P1 and the point group 1. The gap on this mesh is 2.70 eV. The primitive cell that it returned, averaged over that symmetry, has these vectors, as rows in Å. They fix the Cartesian axes x, y and z of every tensor below:

```
 9.2166  -0.0108   0.0129
-0.3559   9.2888  -0.0010
-1.9167  -3.1664  15.1229
```

| Atom | Fractional coordinates in the primitive cell |
| --- | --- |
| Cl1 | 0.92021 0.73835 0.49540 |
| Cl2 | 0.35644 0.06555 0.05789 |
| Cl3 | 0.22141 0.38792 0.30607 |
| Cl4 | 0.73249 0.36238 0.37877 |
| Cl5 | 0.99013 0.96152 0.12488 |
| Cl6 | 0.81265 0.11513 0.76948 |
| Cl7 | 0.45982 0.04724 0.29067 |
| Cl8 | 0.83392 0.57283 0.87387 |
| Cl9 | 0.28861 0.84715 0.43297 |
| Cl10 | 0.44841 0.27754 0.70161 |
| Cl11 | 0.89556 0.58501 0.24601 |
| Cl12 | 0.81034 0.38635 0.62357 |
| Cl13 | 0.53946 0.64287 0.56380 |
| Cl14 | 0.62703 0.99542 0.53577 |
| Cl15 | 0.07939 0.33861 0.01459 |
| Cl16 | 0.12626 0.11944 0.59501 |
| Cl17 | 0.55064 0.41210 0.17746 |
| Cl18 | 0.00118 0.76830 0.73475 |
| Cl19 | 0.27190 0.69008 0.18184 |
| Cl20 | 0.49459 0.74199 0.80020 |
| Cl21 | 0.46431 0.42705 0.94202 |
| Cl22 | 0.17799 0.70859 0.94171 |
| Cl23 | 0.26216 0.06049 0.81850 |
| Cl24 | 0.92385 0.01858 0.35968 |
| Cl25 | 0.72659 0.14535 0.99569 |
| Cl26 | 0.18113 0.49125 0.56489 |
| Cl27 | 0.64362 0.78843 0.10308 |
| K1 | 0.71347 0.12400 0.19424 |
| K2 | 0.78606 0.49284 0.04989 |
| K3 | 0.01612 0.99376 0.92867 |
| K4 | 0.27077 0.82880 0.63441 |
| Cs1 | 0.12927 0.40173 0.78103 |
| Cs2 | 0.59629 0.71833 0.34387 |
| Cs3 | 0.44067 0.27720 0.48435 |
| Au1 | 0.65242 0.92645 0.78143 |
| Au2 | 0.07322 0.20545 0.33521 |
| Hg1 | 0.64115 0.42881 0.78417 |
| Hg2 | 0.22832 0.99585 0.20337 |
| Hg3 | 0.40752 0.74590 0.02576 |
| Hg4 | 0.31320 0.38794 0.09761 |
| Hg5 | 0.87569 0.06226 0.56498 |
| Hg6 | 0.09554 0.71555 0.33631 |
| Hg7 | 0.95129 0.43205 0.47674 |
| Hg8 | 0.48848 0.11962 0.91158 |
| Hg9 | 0.77600 0.69945 0.64314 |

#### Displaced cells and force constants

Each atom that symmetry doesn't relate to an earlier one was moved by 0.015 Å, in as many directions as its site's symmetry needs, and in both senses unless symmetry turns one into the other. That takes 270 cells, where there would be 270 without symmetry. Our DFT code returned these energies in eV (at zero smearing) and forces along x, y and z in eV/Å, with the shifts in Å:

```
at rest; energy -203253.097829
Cl1 0.00054 -0.00003 -0.00022
Cl2 0.00043 0.00034 -0.00071
Cl3 -0.00127 -0.00123 -0.00054
Cl4 0.00094 -0.00018 0.00154
Cl5 -0.00053 0.00006 -0.00052
Cl6 -0.00111 -0.00086 -0.00015
Cl7 0.00014 -0.00016 0.00041
Cl8 -0.00152 -0.00120 0.00000
Cl9 0.00077 0.00044 0.00026
Cl10 -0.00050 -0.00045 0.00046
Cl11 0.00224 0.00075 0.00124
Cl12 0.00035 0.00086 -0.00038
Cl13 -0.00013 0.00006 -0.00049
Cl14 -0.00041 -0.00028 0.00005
Cl15 0.00030 -0.00040 -0.00006
Cl16 0.00132 0.00055 0.00009
Cl17 -0.00025 -0.00060 -0.00070
Cl18 0.00001 0.00020 -0.00108
Cl19 -0.00039 0.00013 0.00012
Cl20 0.00074 0.00130 0.00033
Cl21 0.00123 -0.00007 -0.00007
Cl22 0.00066 0.00061 -0.00017
Cl23 -0.00054 -0.00036 0.00021
Cl24 0.00015 0.00028 0.00092
Cl25 0.00023 0.00047 0.00017
Cl26 -0.00149 -0.00016 -0.00057
Cl27 0.00079 -0.00005 0.00055
K1 -0.00007 0.00029 -0.00044
K2 -0.00126 -0.00020 -0.00074
K3 0.00067 -0.00017 0.00073
K4 -0.00057 0.00031 -0.00067
Cs1 0.00023 0.00011 -0.00012
Cs2 -0.00036 0.00048 -0.00001
Cs3 0.00015 -0.00107 0.00010
Au1 0.00051 -0.00001 -0.00018
Au2 0.00071 0.00122 -0.00039
Hg1 0.00168 0.00113 0.00038
Hg2 0.00041 -0.00012 0.00074
Hg3 -0.00120 0.00011 0.00025
Hg4 -0.00072 0.00030 0.00032
Hg5 -0.00123 -0.00103 -0.00013
Hg6 -0.00191 -0.00095 -0.00088
Hg7 -0.00007 -0.00044 -0.00047
Hg8 -0.00033 0.00014 0.00017
Hg9 0.00070 -0.00011 0.00064

Cl1 moved by 0.01500 -0.00002 0.00002; energy -203253.097622
Cl1 -0.02817 0.00352 0.00717
Cl2 0.00064 0.00039 -0.00113
Cl3 -0.00106 -0.00160 -0.00064
Cl4 0.00005 0.00055 0.00222
Cl5 -0.00060 0.00012 -0.00082
Cl6 -0.00115 -0.00110 -0.00028
Cl7 0.00051 -0.00012 0.00033
Cl8 -0.00153 -0.00103 -0.00029
Cl9 0.00850 0.00382 0.00054
Cl10 -0.00029 -0.00052 0.00053
Cl11 0.00009 -0.00050 -0.00275
Cl12 -0.00035 0.00160 0.00014
Cl13 0.00866 0.00211 -0.00035
Cl14 0.00444 -0.00350 -0.00015
Cl15 0.00024 -0.00048 -0.00034
Cl16 0.00032 0.00140 0.00066
Cl17 -0.00038 -0.00052 -0.00077
Cl18 -0.00361 -0.00001 -0.00433
Cl19 0.00096 0.00018 -0.00101
Cl20 0.00125 0.00139 -0.00004
Cl21 0.00139 -0.00013 -0.00044
Cl22 0.00035 0.00068 -0.00065
Cl23 -0.00048 -0.00044 0.00012
Cl24 -0.00035 0.00099 0.00079
Cl25 0.00004 0.00036 -0.00034
Cl26 0.00421 -0.00551 0.00325
Cl27 0.00076 -0.00003 0.00041
K1 0.00007 0.00035 -0.00024
K2 -0.00112 -0.00016 -0.00001
K3 0.00071 -0.00001 0.00134
K4 -0.00174 0.00032 -0.00239
Cs1 0.00052 0.00002 -0.00035
Cs2 0.00373 0.00019 0.00270
Cs3 -0.00072 -0.00143 -0.00046
Au1 0.00038 0.00018 0.00005
Au2 0.00064 0.00138 -0.00030
Hg1 0.00137 0.00072 0.00076
Hg2 0.00010 -0.00046 0.00130
Hg3 -0.00122 0.00005 0.00104
Hg4 -0.00091 0.00050 0.00090
Hg5 0.00036 -0.00226 -0.00118
Hg6 -0.00172 -0.00113 -0.00043
Hg7 0.00108 -0.00090 -0.00233
Hg8 -0.00060 0.00033 0.00093
Hg9 0.00464 0.00073 -0.00317

Cl1 moved by -0.01500 0.00002 -0.00002; energy -203253.097605
Cl1 0.02947 -0.00360 -0.00767
Cl2 0.00022 0.00030 -0.00029
Cl3 -0.00148 -0.00088 -0.00044
Cl4 0.00187 -0.00088 0.00090
Cl5 -0.00047 0.00001 -0.00022
Cl6 -0.00107 -0.00062 -0.00003
Cl7 -0.00024 -0.00019 0.00048
Cl8 -0.00151 -0.00136 0.00029
Cl9 -0.00676 -0.00283 -0.00004
Cl10 -0.00070 -0.00038 0.00040
Cl11 0.00435 0.00198 0.00521
Cl12 0.00106 0.00012 -0.00091
Cl13 -0.00910 -0.00205 -0.00062
Cl14 -0.00532 0.00303 0.00027
Cl15 0.00036 -0.00032 0.00022
Cl16 0.00228 -0.00030 -0.00048
Cl17 -0.00012 -0.00069 -0.00063
Cl18 0.00364 0.00042 0.00213
Cl19 -0.00173 0.00009 0.00124
Cl20 0.00023 0.00122 0.00070
Cl21 0.00107 -0.00001 0.00030
Cl22 0.00096 0.00053 0.00031
Cl23 -0.00060 -0.00028 0.00030
Cl24 0.00063 -0.00044 0.00107
Cl25 0.00042 0.00059 0.00068
Cl26 -0.00716 0.00508 -0.00435
Cl27 0.00081 -0.00006 0.00068
K1 -0.00022 0.00022 -0.00065
K2 -0.00140 -0.00023 -0.00147
K3 0.00063 -0.00033 0.00012
K4 0.00067 0.00030 0.00108
Cs1 -0.00006 0.00020 0.00011
Cs2 -0.00467 0.00081 -0.00294
Cs3 0.00101 -0.00070 0.00066
Au1 0.00063 -0.00021 -0.00042
Au2 0.00079 0.00105 -0.00048
Hg1 0.00199 0.00154 0.00000
Hg2 0.00074 0.00020 0.00018
Hg3 -0.00118 0.00017 -0.00053
Hg4 -0.00053 0.00010 -0.00025
Hg5 -0.00281 0.00022 0.00094
Hg6 -0.00201 -0.00076 -0.00146
Hg7 -0.00124 0.00005 0.00139
Hg8 -0.00006 -0.00005 -0.00059
Hg9 -0.00336 -0.00106 0.00481

Cl1 moved by -0.00057 0.01499 0.00000; energy -203253.097485
Cl1 0.00506 -0.04559 0.00255
Cl2 0.00039 0.00036 -0.00058
Cl3 -0.00106 -0.00105 -0.00013
Cl4 0.00737 0.00718 0.00871
Cl5 -0.00032 0.00016 -0.00041
Cl6 -0.00140 -0.00108 0.00044
Cl7 0.00023 0.00012 0.00045
Cl8 -0.00150 -0.00118 -0.00005
Cl9 0.00263 0.00029 -0.00049
Cl10 -0.00029 0.00027 0.00068
Cl11 0.00191 -0.00016 0.00123
Cl12 0.00109 0.00469 -0.00196
Cl13 0.00177 -0.00040 -0.00082
Cl14 -0.01066 0.00306 0.00022
Cl15 0.00033 -0.00040 -0.00003
Cl16 0.00780 0.00662 0.00307
Cl17 0.00002 -0.00082 -0.00053
Cl18 -0.00061 -0.00108 -0.00312
Cl19 -0.00023 0.00028 -0.00035
Cl20 0.00080 0.00115 0.00020
Cl21 0.00117 -0.00004 0.00008
Cl22 0.00061 0.00064 -0.00023
Cl23 -0.00035 -0.00034 0.00043
Cl24 0.00188 0.00561 -0.00152
Cl25 0.00018 0.00047 0.00028
Cl26 -0.01373 0.00621 -0.00738
Cl27 0.00082 0.00000 0.00053
K1 0.00020 -0.00029 -0.00106
K2 -0.00123 -0.00018 -0.00074
K3 0.00062 -0.00005 0.00069
K4 -0.00121 0.00251 -0.00128
Cs1 0.00020 -0.00073 -0.00002
Cs2 -0.00083 0.00166 0.00047
Cs3 0.00027 -0.00294 0.00048
Au1 0.00064 0.00049 -0.00023
Au2 -0.00027 -0.00006 -0.00129
Hg1 0.00129 0.00076 0.00056
Hg2 0.00046 -0.00047 0.00047
Hg3 -0.00122 0.00006 0.00035
Hg4 -0.00094 0.00040 0.00017
Hg5 -0.00065 -0.00174 -0.00036
Hg6 -0.00260 0.00043 0.00095
Hg7 -0.00168 0.01223 0.00248
Hg8 -0.00046 0.00010 0.00001
Hg9 0.00353 0.00286 -0.00296

Cl1 moved by 0.00057 -0.01499 0.00000; energy -203253.097481
Cl1 -0.00415 0.04657 -0.00307
Cl2 0.00047 0.00032 -0.00084
Cl3 -0.00147 -0.00140 -0.00096
Cl4 -0.00568 -0.00769 -0.00583
Cl5 -0.00075 -0.00004 -0.00063
Cl6 -0.00082 -0.00064 -0.00074
Cl7 0.00004 -0.00045 0.00036
Cl8 -0.00154 -0.00121 0.00006
Cl9 -0.00113 0.00056 0.00099
Cl10 -0.00069 -0.00117 0.00026
Cl11 0.00258 0.00168 0.00131
Cl12 -0.00040 -0.00297 0.00123
Cl13 -0.00199 0.00055 -0.00016
Cl14 0.00956 -0.00359 -0.00011
Cl15 0.00026 -0.00039 -0.00008
Cl16 -0.00496 -0.00537 -0.00278
Cl17 -0.00052 -0.00038 -0.00088
Cl18 0.00061 0.00150 0.00087
Cl19 -0.00055 -0.00002 0.00061
Cl20 0.00068 0.00146 0.00046
Cl21 0.00128 -0.00010 -0.00021
Cl22 0.00071 0.00057 -0.00011
Cl23 -0.00073 -0.00038 0.00000
Cl24 -0.00155 -0.00496 0.00327
Cl25 0.00028 0.00047 0.00006
Cl26 0.01108 -0.00663 0.00643
Cl27 0.00076 -0.00009 0.00056
K1 -0.00035 0.00086 0.00019
K2 -0.00129 -0.00021 -0.00075
K3 0.00072 -0.00029 0.00077
K4 0.00009 -0.00189 -0.00004
Cs1 0.00026 0.00093 -0.00024
Cs2 0.00010 -0.00070 -0.00049
Cs3 0.00003 0.00080 -0.00028
Au1 0.00037 -0.00050 -0.00014
Au2 0.00166 0.00250 0.00052
Hg1 0.00207 0.00148 0.00018
Hg2 0.00036 0.00024 0.00102
Hg3 -0.00119 0.00016 0.00015
Hg4 -0.00049 0.00019 0.00047
Hg5 -0.00190 0.00012 0.00029
Hg6 -0.00117 -0.00232 -0.00275
Hg7 0.00179 -0.01468 -0.00363
Hg8 -0.00020 0.00018 0.00033
Hg9 -0.00222 -0.00309 0.00437

Cl1 moved by -0.00185 -0.00305 0.01457; energy -203253.097534
Cl1 0.01087 0.01201 -0.03646
Cl2 -0.00004 0.00027 0.00052
Cl3 -0.00177 -0.00088 -0.00076
Cl4 0.00217 0.00126 0.00105
Cl5 -0.00048 -0.00011 0.00013
Cl6 -0.00114 -0.00034 -0.00017
Cl7 0.00020 -0.00049 0.00064
Cl8 -0.00166 -0.00157 0.00067
Cl9 -0.00593 -0.00252 -0.00222
Cl10 -0.00059 -0.00049 0.00041
Cl11 0.00437 0.00322 0.00968
Cl12 0.00076 -0.00123 -0.00117
Cl13 -0.00871 -0.00177 -0.00215
Cl14 -0.00242 0.00050 -0.00142
Cl15 0.00048 -0.00020 0.00072
Cl16 0.00251 0.00143 -0.00051
Cl17 0.00018 -0.00040 -0.00001
Cl18 0.00499 -0.00028 0.01329
Cl19 -0.00170 -0.00018 0.00266
Cl20 0.00013 0.00114 0.00103
Cl21 0.00087 0.00013 0.00105
Cl22 0.00154 0.00052 0.00109
Cl23 -0.00028 -0.00011 0.00092
Cl24 -0.00079 -0.00356 0.00176
Cl25 0.00060 0.00072 0.00131
Cl26 0.00033 -0.00236 -0.00208
Cl27 0.00103 -0.00008 0.00125
K1 -0.00026 0.00023 -0.00115
K2 -0.00148 -0.00028 -0.00248
K3 0.00070 -0.00069 -0.00098
K4 -0.00099 -0.00055 0.00110
Cs1 -0.00013 0.00069 -0.00061
Cs2 0.00194 0.00022 0.00324
Cs3 0.00034 -0.00025 0.00168
Au1 0.00072 -0.00043 -0.00042
Au2 0.00165 0.00150 -0.00016
Hg1 0.00226 0.00169 -0.00040
Hg2 0.00059 0.00063 -0.00042
Hg3 -0.00163 0.00016 -0.00189
Hg4 -0.00082 -0.00025 -0.00139
Hg5 -0.00193 0.00096 0.00305
Hg6 -0.00069 -0.00091 -0.00063
Hg7 -0.00009 -0.00446 0.00284
Hg8 -0.00021 -0.00027 -0.00190
Hg9 -0.00547 -0.00261 0.00928

Cl1 moved by 0.00185 0.00305 -0.01457; energy -203253.097545
Cl1 -0.00933 -0.01185 0.03549
Cl2 0.00090 0.00041 -0.00194
Cl3 -0.00076 -0.00159 -0.00032
Cl4 -0.00025 -0.00157 0.00209
Cl5 -0.00059 0.00024 -0.00116
Cl6 -0.00108 -0.00136 -0.00014
Cl7 0.00008 0.00018 0.00018
Cl8 -0.00139 -0.00082 -0.00067
Cl9 0.00759 0.00347 0.00282
Cl10 -0.00040 -0.00042 0.00051
Cl11 0.00004 -0.00182 -0.00746
Cl12 -0.00004 0.00291 0.00039
Cl13 0.00830 0.00186 0.00113
Cl14 0.00167 -0.00108 0.00151
Cl15 0.00012 -0.00060 -0.00083
Cl16 0.00010 -0.00035 0.00067
Cl17 -0.00069 -0.00081 -0.00139
Cl18 -0.00481 0.00067 -0.01503
Cl19 0.00093 0.00045 -0.00242
Cl20 0.00134 0.00147 -0.00037
Cl21 0.00159 -0.00028 -0.00119
Cl22 -0.00022 0.00069 -0.00142
Cl23 -0.00080 -0.00061 -0.00049
Cl24 0.00109 0.00421 0.00006
Cl25 -0.00014 0.00023 -0.00097
Cl26 -0.00336 0.00206 0.00088
Cl27 0.00054 -0.00001 -0.00016
K1 0.00012 0.00034 0.00026
K2 -0.00104 -0.00011 0.00101
K3 0.00065 0.00034 0.00243
K4 -0.00011 0.00116 -0.00239
Cs1 0.00058 -0.00046 0.00038
Cs2 -0.00281 0.00075 -0.00336
Cs3 -0.00004 -0.00188 -0.00150
Au1 0.00030 0.00039 0.00005
Au2 -0.00024 0.00094 -0.00062
Hg1 0.00111 0.00058 0.00117
Hg2 0.00024 -0.00089 0.00189
Hg3 -0.00078 0.00006 0.00239
Hg4 -0.00062 0.00085 0.00203
Hg5 -0.00055 -0.00298 -0.00330
Hg6 -0.00289 -0.00097 -0.00138
Hg7 -0.00004 0.00356 -0.00382
Hg8 -0.00044 0.00055 0.00225
Hg9 0.00616 0.00208 -0.00724

Cl2 moved by 0.01500 -0.00002 0.00002; energy -203253.097640
Cl1 0.00075 -0.00007 -0.00068
Cl2 -0.02564 -0.00481 0.01356
Cl3 -0.00117 -0.00152 -0.00086
Cl4 0.00110 -0.00026 0.00140
Cl5 0.00915 0.00206 -0.00089
Cl6 -0.00062 -0.00072 -0.00053
Cl7 -0.00348 0.00002 -0.00230
Cl8 -0.00131 -0.00123 0.00008
Cl9 0.00073 0.00056 -0.00009
Cl10 -0.00050 -0.00027 0.00010
Cl11 0.00248 0.00079 0.00137
Cl12 0.00055 0.00083 -0.00084
Cl13 -0.00031 -0.00007 -0.00094
Cl14 -0.00049 -0.00022 -0.00027
Cl15 0.00480 -0.00377 0.00230
Cl16 0.00119 0.00064 -0.00028
Cl17 -0.00176 0.00138 0.00031
Cl18 0.00009 0.00010 -0.00124
Cl19 -0.00098 0.00102 0.00058
Cl20 0.00085 0.00099 0.00008
Cl21 0.00075 0.00100 0.00025
Cl22 -0.00088 0.00220 0.00051
Cl23 -0.00397 -0.00021 -0.00307
Cl24 0.00059 0.00041 0.00048
Cl25 0.01127 0.00265 0.00014
Cl26 -0.00163 -0.00028 -0.00100
Cl27 0.00460 -0.00299 0.00257
K1 -0.00113 0.00060 -0.00223
K2 -0.00217 -0.00059 -0.00116
K3 0.00067 0.00017 -0.00038
K4 -0.00055 0.00050 0.00004
Cs1 0.00049 -0.00011 -0.00021
Cs2 -0.00014 0.00026 -0.00002
Cs3 0.00018 -0.00089 0.00085
Au1 0.00019 0.00009 0.00010
Au2 0.00046 0.00125 -0.00019
Hg1 0.00120 0.00089 0.00074
Hg2 0.00347 0.00099 -0.00334
Hg3 0.00037 -0.00051 -0.00102
Hg4 0.00104 -0.00001 -0.00107
Hg5 -0.00118 -0.00095 0.00063
Hg6 -0.00230 -0.00130 -0.00038
Hg7 -0.00031 -0.00022 0.00035
Hg8 0.00308 0.00152 -0.00492
Hg9 0.00047 0.00010 0.00147

Cl2 moved by -0.01500 0.00002 -0.00002; energy -203253.097627
Cl1 0.00033 0.00000 0.00024
Cl2 0.02652 0.00548 -0.01486
Cl3 -0.00137 -0.00095 -0.00023
Cl4 0.00079 -0.00009 0.00168
Cl5 -0.01043 -0.00200 -0.00011
Cl6 -0.00160 -0.00099 0.00023
Cl7 0.00376 -0.00033 0.00308
Cl8 -0.00174 -0.00116 -0.00008
Cl9 0.00081 0.00033 0.00061
Cl10 -0.00049 -0.00063 0.00083
Cl11 0.00199 0.00071 0.00112
Cl12 0.00015 0.00089 0.00008
Cl13 0.00004 0.00019 -0.00004
Cl14 -0.00032 -0.00034 0.00037
Cl15 -0.00422 0.00305 -0.00242
Cl16 0.00145 0.00047 0.00047
Cl17 0.00122 -0.00260 -0.00173
Cl18 -0.00007 0.00031 -0.00093
Cl19 0.00021 -0.00076 -0.00034
Cl20 0.00063 0.00162 0.00058
Cl21 0.00169 -0.00112 -0.00038
Cl22 0.00223 -0.00097 -0.00082
Cl23 0.00287 -0.00051 0.00352
Cl24 -0.00029 0.00015 0.00137
Cl25 -0.01056 -0.00164 0.00017
Cl26 -0.00134 -0.00004 -0.00013
Cl27 -0.00301 0.00285 -0.00147
K1 0.00106 -0.00003 0.00137
K2 -0.00034 0.00019 -0.00032
K3 0.00053 -0.00052 0.00175
K4 -0.00059 0.00011 -0.00137
Cs1 -0.00004 0.00032 -0.00004
Cs2 -0.00059 0.00070 0.00000
Cs3 0.00011 -0.00124 -0.00066
Au1 0.00082 -0.00010 -0.00046
Au2 0.00095 0.00118 -0.00059
Hg1 0.00216 0.00136 0.00001
Hg2 -0.00269 -0.00135 0.00508
Hg3 -0.00280 0.00072 0.00151
Hg4 -0.00246 0.00062 0.00172
Hg5 -0.00129 -0.00112 -0.00088
Hg6 -0.00152 -0.00059 -0.00137
Hg7 0.00017 -0.00066 -0.00129
Hg8 -0.00367 -0.00113 0.00494
Hg9 0.00093 -0.00033 -0.00019

Cl2 moved by -0.00057 0.01499 0.00000; energy -203253.097514
Cl1 0.00058 -0.00001 -0.00026
Cl2 -0.00376 -0.04250 0.00506
Cl3 -0.00159 -0.00173 -0.00006
Cl4 0.00134 -0.00024 0.00175
Cl5 0.00351 -0.00021 -0.00089
Cl6 -0.00099 -0.00092 -0.00049
Cl7 -0.00162 -0.00036 -0.00411
Cl8 -0.00121 -0.00055 0.00032
Cl9 0.00080 0.00057 0.00011
Cl10 -0.00047 -0.00032 0.00031
Cl11 0.00255 0.00131 0.00163
Cl12 0.00037 0.00087 -0.00041
Cl13 -0.00024 0.00001 -0.00062
Cl14 -0.00048 -0.00022 -0.00011
Cl15 -0.00927 0.00434 -0.00415
Cl16 0.00121 0.00065 -0.00010
Cl17 0.00841 0.00613 0.00647
Cl18 0.00032 0.00013 -0.00096
Cl19 -0.00024 0.00427 -0.00034
Cl20 0.00050 0.00072 0.00061
Cl21 0.00169 0.00457 -0.00063
Cl22 0.00806 0.00797 0.00745
Cl23 -0.00187 -0.00101 -0.00378
Cl24 0.00029 0.00023 0.00056
Cl25 0.00395 -0.00006 0.00002
Cl26 -0.00154 -0.00021 -0.00069
Cl27 -0.00706 0.00439 -0.00253
K1 -0.00030 0.00256 -0.00060
K2 -0.00080 -0.00224 -0.00092
K3 0.00041 0.00221 0.00054
K4 -0.00061 0.00055 -0.00034
Cs1 0.00034 -0.00099 -0.00015
Cs2 -0.00020 -0.00056 -0.00009
Cs3 0.00012 -0.00082 0.00045
Au1 0.00051 0.00050 -0.00006
Au2 0.00077 0.00172 -0.00036
Hg1 0.00125 0.00067 0.00044
Hg2 0.00257 0.00190 -0.00195
Hg3 -0.00298 0.00380 0.00018
Hg4 -0.00222 0.00385 0.00062
Hg5 -0.00118 -0.00100 0.00028
Hg6 -0.00237 -0.00140 -0.00076
Hg7 -0.00033 -0.00040 -0.00029
Hg8 0.00132 0.00189 -0.00201
Hg9 0.00048 -0.00006 0.00087

Cl2 moved by 0.00057 -0.01499 0.00000; energy -203253.097504
Cl1 0.00050 -0.00006 -0.00017
Cl2 0.00463 0.04326 -0.00653
Cl3 -0.00094 -0.00075 -0.00103
Cl4 0.00055 -0.00012 0.00134
Cl5 -0.00455 0.00037 -0.00015
Cl6 -0.00123 -0.00079 0.00019
Cl7 0.00188 0.00008 0.00489
Cl8 -0.00184 -0.00184 -0.00033
Cl9 0.00074 0.00032 0.00041
Cl10 -0.00052 -0.00059 0.00061
Cl11 0.00194 0.00019 0.00087
Cl12 0.00033 0.00084 -0.00035
Cl13 -0.00003 0.00012 -0.00036
Cl14 -0.00033 -0.00034 0.00022
Cl15 0.00958 -0.00505 0.00391
Cl16 0.00142 0.00046 0.00029
Cl17 -0.00865 -0.00720 -0.00766
Cl18 -0.00031 0.00028 -0.00121
Cl19 -0.00054 -0.00401 0.00061
Cl20 0.00097 0.00189 0.00005
Cl21 0.00079 -0.00471 0.00046
Cl22 -0.00698 -0.00693 -0.00801
Cl23 0.00081 0.00026 0.00426
Cl24 0.00001 0.00033 0.00129
Cl25 -0.00354 0.00097 0.00033
Cl26 -0.00143 -0.00012 -0.00045
Cl27 0.00886 -0.00456 0.00372
K1 0.00018 -0.00198 -0.00026
K2 -0.00172 0.00186 -0.00055
K3 0.00090 -0.00256 0.00089
K4 -0.00053 0.00005 -0.00100
Cs1 0.00011 0.00123 -0.00008
Cs2 -0.00052 0.00151 0.00005
Cs3 0.00018 -0.00132 -0.00025
Au1 0.00050 -0.00052 -0.00031
Au2 0.00065 0.00072 -0.00043
Hg1 0.00212 0.00160 0.00033
Hg2 -0.00186 -0.00221 0.00361
Hg3 0.00079 -0.00439 0.00021
Hg4 0.00061 -0.00250 0.00019
Hg5 -0.00129 -0.00107 -0.00053
Hg6 -0.00145 -0.00051 -0.00101
Hg7 0.00019 -0.00047 -0.00065
Hg8 -0.00187 -0.00156 0.00219
Hg9 0.00092 -0.00017 0.00041

Cl2 moved by -0.00185 -0.00305 0.01457; energy -203253.097454
Cl1 0.00009 0.00008 0.00105
Cl2 0.01854 0.01595 -0.04501
Cl3 -0.00145 -0.00066 -0.00025
Cl4 0.00097 0.00011 0.00223
Cl5 -0.01100 -0.00133 -0.00218
Cl6 -0.00163 -0.00111 0.00068
Cl7 0.00635 -0.00257 0.01401
Cl8 -0.00172 -0.00125 -0.00016
Cl9 0.00068 0.00011 0.00102
Cl10 -0.00061 -0.00086 0.00117
Cl11 0.00204 0.00061 0.00110
Cl12 -0.00006 0.00095 0.00088
Cl13 0.00026 0.00034 0.00056
Cl14 -0.00006 -0.00037 0.00093
Cl15 0.00050 -0.00146 -0.00199
Cl16 0.00177 0.00038 0.00112
Cl17 0.00127 0.00133 -0.00124
Cl18 0.00018 0.00052 -0.00035
Cl19 0.00021 -0.00273 -0.00102
Cl20 0.00051 0.00200 0.00060
Cl21 0.00145 -0.00325 -0.00107
Cl22 0.00163 0.00246 -0.00082
Cl23 0.00485 -0.00176 0.01354
Cl24 -0.00038 0.00004 0.00187
Cl25 -0.01043 -0.00093 -0.00217
Cl26 -0.00121 0.00010 0.00045
Cl27 0.00100 -0.00101 -0.00118
K1 -0.00093 -0.00077 0.00117
K2 -0.00109 0.00092 0.00069
K3 0.00046 -0.00118 0.00290
K4 -0.00047 -0.00031 -0.00256
Cs1 -0.00022 0.00097 -0.00063
Cs2 -0.00082 0.00131 -0.00065
Cs3 0.00026 -0.00162 -0.00192
Au1 0.00098 -0.00030 -0.00056
Au2 0.00108 0.00105 -0.00061
Hg1 0.00247 0.00148 -0.00029
Hg2 -0.00515 -0.00296 0.00952
Hg3 -0.00151 0.00037 0.00384
Hg4 -0.00120 0.00080 0.00421
Hg5 -0.00167 -0.00133 -0.00194
Hg6 -0.00121 -0.00040 -0.00180
Hg7 0.00004 -0.00087 -0.00258
Hg8 -0.00555 -0.00232 0.00893
Hg9 0.00075 -0.00053 -0.00151

Cl2 moved by 0.00185 0.00305 -0.01457; energy -203253.097478
Cl1 0.00099 -0.00015 -0.00149
Cl2 -0.01776 -0.01522 0.04366
Cl3 -0.00108 -0.00180 -0.00084
Cl4 0.00091 -0.00046 0.00085
Cl5 0.00975 0.00144 0.00108
Cl6 -0.00058 -0.00060 -0.00098
Cl7 -0.00587 0.00218 -0.01279
Cl8 -0.00132 -0.00113 0.00017
Cl9 0.00085 0.00077 -0.00051
Cl10 -0.00038 -0.00004 -0.00024
Cl11 0.00244 0.00088 0.00137
Cl12 0.00077 0.00077 -0.00164
Cl13 -0.00053 -0.00022 -0.00154
Cl14 -0.00075 -0.00020 -0.00082
Cl15 0.00016 0.00063 0.00192
Cl16 0.00086 0.00073 -0.00094
Cl17 -0.00182 -0.00257 -0.00022
Cl18 -0.00016 -0.00011 -0.00182
Cl19 -0.00097 0.00295 0.00123
Cl20 0.00097 0.00060 0.00007
Cl21 0.00099 0.00317 0.00096
Cl22 -0.00027 -0.00121 0.00055
Cl23 -0.00612 0.00108 -0.01352
Cl24 0.00067 0.00051 -0.00002
Cl25 0.01107 0.00189 0.00260
Cl26 -0.00176 -0.00042 -0.00159
Cl27 0.00051 0.00095 0.00224
K1 0.00082 0.00134 -0.00201
K2 -0.00143 -0.00132 -0.00218
K3 0.00082 0.00084 -0.00150
K4 -0.00068 0.00093 0.00123
Cs1 0.00068 -0.00077 0.00036
Cs2 0.00008 -0.00033 0.00064
Cs3 0.00004 -0.00053 0.00210
Au1 0.00002 0.00030 0.00020
Au2 0.00034 0.00137 -0.00018
Hg1 0.00089 0.00077 0.00103
Hg2 0.00533 0.00228 -0.00726
Hg3 -0.00089 -0.00019 -0.00335
Hg4 -0.00024 -0.00016 -0.00356
Hg5 -0.00079 -0.00074 0.00169
Hg6 -0.00261 -0.00149 0.00007
Hg7 -0.00018 -0.00001 0.00164
Hg8 0.00562 0.00301 -0.00947
Hg9 0.00065 0.00030 0.00279

Cl3 moved by 0.01500 -0.00002 0.00002; energy -203253.097234
Cl1 0.00075 0.00018 -0.00067
Cl2 0.00053 0.00002 -0.00095
Cl3 -0.07794 -0.07134 0.01635
Cl4 0.00280 -0.00025 0.00176
Cl5 -0.00067 0.00061 0.00043
Cl6 -0.00104 -0.00084 -0.00028
Cl7 0.00061 -0.00182 0.00032
Cl8 -0.00150 -0.00118 -0.00011
Cl9 0.00008 0.00040 0.00008
Cl10 -0.00047 -0.00044 0.00063
Cl11 0.00655 -0.00199 0.00351
Cl12 0.00087 0.00099 -0.00097
Cl13 0.00015 0.00013 -0.00043
Cl14 0.00016 -0.00038 0.00003
Cl15 -0.00021 -0.00044 -0.00054
Cl16 0.00107 0.00056 -0.00020
Cl17 0.00297 0.00007 -0.00186
Cl18 0.00002 0.00017 -0.00129
Cl19 -0.00047 0.00205 -0.00054
Cl20 0.00074 0.00132 0.00029
Cl21 0.00155 0.00001 -0.00052
Cl22 0.00050 0.00062 -0.00038
Cl23 -0.00062 -0.00040 0.00004
Cl24 0.00091 0.00992 -0.00138
Cl25 0.00033 0.00040 0.00012
Cl26 -0.00234 -0.00049 -0.00204
Cl27 0.00117 0.00000 0.00068
K1 -0.00107 0.00048 -0.00103
K2 -0.00148 -0.00037 -0.00102
K3 0.00077 -0.00005 0.00076
K4 -0.00042 0.00040 -0.00053
Cs1 0.00027 0.00006 0.00022
Cs2 -0.00171 -0.00026 -0.00033
Cs3 0.00141 -0.00233 0.00184
Au1 0.00047 -0.00004 -0.00019
Au2 0.06526 0.06815 -0.01576
Hg1 0.00140 0.00109 0.00068
Hg2 0.00175 0.00037 0.00086
Hg3 -0.00153 0.00001 0.00060
Hg4 -0.00121 -0.00010 0.00227
Hg5 -0.00176 -0.00104 0.00092
Hg6 0.00120 -0.00354 -0.00206
Hg7 0.00050 -0.00093 -0.00084
Hg8 -0.00048 0.00027 0.00052
Hg9 0.00017 -0.00006 0.00100

Cl3 moved by -0.01500 0.00002 -0.00002; energy -203253.097264
Cl1 0.00033 -0.00025 0.00023
Cl2 0.00033 0.00066 -0.00047
Cl3 0.07704 0.07234 -0.01839
Cl4 -0.00091 -0.00010 0.00133
Cl5 -0.00040 -0.00048 -0.00146
Cl6 -0.00118 -0.00087 -0.00002
Cl7 -0.00033 0.00146 0.00048
Cl8 -0.00155 -0.00121 0.00012
Cl9 0.00145 0.00048 0.00043
Cl10 -0.00052 -0.00047 0.00030
Cl11 -0.00216 0.00358 -0.00107
Cl12 -0.00016 0.00072 0.00020
Cl13 -0.00042 -0.00001 -0.00055
Cl14 -0.00097 -0.00019 0.00008
Cl15 0.00081 -0.00036 0.00043
Cl16 0.00157 0.00055 0.00038
Cl17 -0.00339 -0.00125 0.00040
Cl18 0.00000 0.00024 -0.00088
Cl19 -0.00032 -0.00176 0.00078
Cl20 0.00073 0.00129 0.00038
Cl21 0.00091 -0.00016 0.00038
Cl22 0.00081 0.00060 0.00004
Cl23 -0.00047 -0.00032 0.00039
Cl24 -0.00064 -0.00963 0.00327
Cl25 0.00014 0.00055 0.00023
Cl26 -0.00063 0.00016 0.00090
Cl27 0.00041 -0.00009 0.00042
K1 0.00090 0.00010 0.00014
K2 -0.00105 -0.00002 -0.00046
K3 0.00057 -0.00030 0.00069
K4 -0.00072 0.00021 -0.00081
Cs1 0.00019 0.00015 -0.00046
Cs2 0.00097 0.00121 0.00030
Cs3 -0.00108 0.00016 -0.00159
Au1 0.00054 0.00002 -0.00017
Au2 -0.06541 -0.06907 0.01583
Hg1 0.00196 0.00117 0.00008
Hg2 -0.00090 -0.00062 0.00062
Hg3 -0.00088 0.00021 -0.00010
Hg4 -0.00022 0.00070 -0.00161
Hg5 -0.00071 -0.00103 -0.00117
Hg6 -0.00503 0.00174 0.00033
Hg7 -0.00068 0.00007 -0.00006
Hg8 -0.00018 0.00001 -0.00018
Hg9 0.00123 -0.00017 0.00028

Cl3 moved by -0.00057 0.01499 0.00000; energy -203253.096955
Cl1 0.00017 0.00011 0.00016
Cl2 0.00014 -0.00015 -0.00025
Cl3 -0.06778 -0.11725 0.02666
Cl4 0.00211 -0.00061 0.00174
Cl5 0.00004 0.00107 0.00116
Cl6 -0.00106 -0.00082 -0.00026
Cl7 -0.00246 0.00226 0.00051
Cl8 -0.00152 -0.00118 -0.00014
Cl9 0.00180 0.00343 0.00215
Cl10 -0.00052 -0.00050 0.00017
Cl11 -0.00375 0.00276 -0.00159
Cl12 0.00036 0.00072 -0.00061
Cl13 0.00005 0.00000 -0.00040
Cl14 0.00000 0.00002 -0.00016
Cl15 0.00016 -0.00057 -0.00050
Cl16 0.00104 0.00064 -0.00019
Cl17 0.00079 -0.00076 -0.00155
Cl18 0.00003 0.00019 -0.00108
Cl19 0.00042 0.00483 -0.00182
Cl20 0.00075 0.00132 0.00033
Cl21 0.00146 -0.00004 -0.00051
Cl22 0.00047 0.00070 -0.00039
Cl23 -0.00053 -0.00038 0.00022
Cl24 0.01009 0.00728 -0.00204
Cl25 0.00023 0.00031 0.00015
Cl26 -0.00216 -0.00091 -0.00097
Cl27 0.00101 0.00022 0.00065
K1 -0.00047 0.00096 -0.00121
K2 -0.00121 -0.00027 -0.00007
K3 0.00074 -0.00001 0.00053
K4 -0.00047 0.00031 -0.00102
Cs1 0.00022 0.00014 0.00011
Cs2 -0.00131 -0.00091 -0.00047
Cs3 -0.00210 0.00099 -0.00278
Au1 0.00046 -0.00006 -0.00018
Au2 0.06428 0.09934 -0.02148
Hg1 0.00167 0.00126 0.00072
Hg2 0.00023 -0.00062 0.00110
Hg3 -0.00145 -0.00027 0.00065
Hg4 -0.00122 0.00072 0.00237
Hg5 -0.00150 -0.00127 0.00118
Hg6 -0.00005 -0.00380 -0.00095
Hg7 0.00064 0.00043 -0.00072
Hg8 -0.00029 0.00037 0.00018
Hg9 0.00052 0.00000 0.00060

Cl3 moved by 0.00057 -0.01499 0.00000; energy -203253.096968
Cl1 0.00091 -0.00019 -0.00059
Cl2 0.00072 0.00083 -0.00116
Cl3 0.07027 0.11961 -0.02933
Cl4 -0.00021 0.00026 0.00135
Cl5 -0.00112 -0.00094 -0.00220
Cl6 -0.00116 -0.00089 -0.00004
Cl7 0.00279 -0.00262 0.00030
Cl8 -0.00152 -0.00121 0.00014
Cl9 -0.00023 -0.00245 -0.00156
Cl10 -0.00047 -0.00040 0.00076
Cl11 0.00805 -0.00126 0.00397
Cl12 0.00035 0.00100 -0.00016
Cl13 -0.00032 0.00012 -0.00058
Cl14 -0.00081 -0.00058 0.00027
Cl15 0.00044 -0.00023 0.00039
Cl16 0.00160 0.00047 0.00038
Cl17 -0.00131 -0.00047 0.00015
Cl18 -0.00001 0.00021 -0.00109
Cl19 -0.00116 -0.00445 0.00198
Cl20 0.00073 0.00128 0.00034
Cl21 0.00099 -0.00010 0.00038
Cl22 0.00084 0.00052 0.00005
Cl23 -0.00055 -0.00034 0.00021
Cl24 -0.01013 -0.00692 0.00397
Cl25 0.00024 0.00063 0.00019
Cl26 -0.00082 0.00057 -0.00018
Cl27 0.00056 -0.00031 0.00044
K1 0.00031 -0.00039 0.00032
K2 -0.00131 -0.00011 -0.00140
K3 0.00060 -0.00033 0.00093
K4 -0.00067 0.00030 -0.00032
Cs1 0.00023 0.00007 -0.00035
Cs2 0.00057 0.00187 0.00044
Cs3 0.00246 -0.00314 0.00306
Au1 0.00055 0.00004 -0.00019
Au2 -0.06754 -0.10169 0.02223
Hg1 0.00170 0.00100 0.00004
Hg2 0.00065 0.00024 0.00028
Hg3 -0.00096 0.00049 -0.00013
Hg4 -0.00021 -0.00010 -0.00173
Hg5 -0.00097 -0.00081 -0.00144
Hg6 -0.00379 0.00201 -0.00076
Hg7 -0.00080 -0.00127 -0.00020
Hg8 -0.00037 -0.00009 0.00016
Hg9 0.00088 -0.00023 0.00068

Cl3 moved by -0.00185 -0.00305 0.01457; energy -203253.097470
Cl1 0.00049 0.00031 -0.00038
Cl2 0.00017 0.00094 -0.00042
Cl3 0.04025 0.06081 -0.03136
Cl4 -0.00012 -0.00008 0.00103
Cl5 -0.00036 0.00003 -0.00101
Cl6 -0.00116 -0.00087 0.00015
Cl7 -0.00011 -0.00011 -0.00051
Cl8 -0.00145 -0.00119 0.00043
Cl9 0.00098 0.00043 -0.00015
Cl10 -0.00040 -0.00039 0.00114
Cl11 0.00347 -0.00055 0.00031
Cl12 0.00000 0.00077 0.00049
Cl13 0.00001 0.00020 -0.00032
Cl14 -0.00026 -0.00059 0.00013
Cl15 0.00133 -0.00050 0.00201
Cl16 0.00134 0.00046 0.00031
Cl17 -0.00384 -0.00118 -0.00023
Cl18 -0.00002 0.00031 -0.00078
Cl19 -0.00069 -0.00250 0.00066
Cl20 0.00070 0.00132 0.00056
Cl21 0.00055 -0.00022 0.00103
Cl22 0.00084 0.00062 0.00018
Cl23 -0.00050 -0.00031 0.00062
Cl24 -0.00403 -0.00497 -0.00471
Cl25 0.00034 0.00063 0.00054
Cl26 -0.00191 0.00012 0.00223
Cl27 0.00058 -0.00013 0.00047
K1 0.00022 -0.00015 0.00031
K2 -0.00138 0.00009 -0.00102
K3 0.00054 -0.00048 0.00025
K4 -0.00066 -0.00002 -0.00103
Cs1 0.00025 0.00025 -0.00104
Cs2 0.00026 0.00102 0.00092
Cs3 0.00296 -0.00355 0.00503
Au1 0.00049 0.00007 -0.00014
Au2 -0.03763 -0.05160 0.02458
Hg1 0.00176 0.00094 -0.00071
Hg2 0.00005 -0.00043 0.00186
Hg3 -0.00095 0.00016 -0.00026
Hg4 0.00123 0.00146 -0.00149
Hg5 -0.00109 -0.00092 -0.00068
Hg6 -0.00296 0.00022 0.00119
Hg7 0.00022 0.00003 0.00056
Hg8 -0.00021 -0.00007 -0.00077
Hg9 0.00069 -0.00038 0.00003

Cl3 moved by 0.00185 0.00305 -0.01457; energy -203253.097474
Cl1 0.00059 -0.00038 -0.00006
Cl2 0.00069 -0.00027 -0.00100
Cl3 -0.04201 -0.06193 0.03063
Cl4 0.00202 -0.00028 0.00206
Cl5 -0.00071 0.00010 -0.00001
Cl6 -0.00107 -0.00084 -0.00046
Cl7 0.00037 -0.00020 0.00134
Cl8 -0.00159 -0.00120 -0.00043
Cl9 0.00055 0.00044 0.00066
Cl10 -0.00059 -0.00052 -0.00022
Cl11 0.00103 0.00204 0.00221
Cl12 0.00071 0.00094 -0.00126
Cl13 -0.00028 -0.00008 -0.00067
Cl14 -0.00054 0.00003 -0.00003
Cl15 -0.00077 -0.00029 -0.00219
Cl16 0.00130 0.00065 -0.00013
Cl17 0.00345 -0.00001 -0.00119
Cl18 0.00004 0.00009 -0.00140
Cl19 -0.00008 0.00286 -0.00043
Cl20 0.00078 0.00129 0.00011
Cl21 0.00191 0.00008 -0.00118
Cl22 0.00047 0.00059 -0.00052
Cl23 -0.00059 -0.00042 -0.00020
Cl24 0.00425 0.00542 0.00648
Cl25 0.00013 0.00031 -0.00020
Cl26 -0.00109 -0.00045 -0.00329
Cl27 0.00100 0.00004 0.00063
K1 -0.00038 0.00073 -0.00121
K2 -0.00114 -0.00049 -0.00046
K3 0.00080 0.00014 0.00121
K4 -0.00048 0.00063 -0.00030
Cs1 0.00020 -0.00003 0.00081
Cs2 -0.00099 -0.00006 -0.00096
Cs3 -0.00251 0.00129 -0.00464
Au1 0.00052 -0.00010 -0.00023
Au2 0.03815 0.05282 -0.02575
Hg1 0.00160 0.00132 0.00148
Hg2 0.00078 0.00018 -0.00041
Hg3 -0.00146 0.00005 0.00077
Hg4 -0.00266 -0.00087 0.00207
Hg5 -0.00137 -0.00115 0.00044
Hg6 -0.00086 -0.00212 -0.00297
Hg7 -0.00040 -0.00089 -0.00146
Hg8 -0.00045 0.00036 0.00112
Hg9 0.00072 0.00015 0.00126

Cl4 moved by 0.01500 -0.00002 0.00002; energy -203253.097081
Cl1 -0.00037 0.00646 0.00227
Cl2 0.00059 0.00074 -0.00057
Cl3 0.00060 0.00001 -0.00115
Cl4 -0.10128 -0.01554 -0.06070
Cl5 -0.00119 -0.00030 -0.00170
Cl6 -0.00123 -0.00097 -0.00008
Cl7 0.00407 0.00059 0.00218
Cl8 -0.00152 -0.00114 0.00031
Cl9 0.00134 0.00053 0.00035
Cl10 -0.00083 -0.00063 0.00012
Cl11 0.00289 0.00277 -0.00088
Cl12 -0.00269 0.00016 0.00378
Cl13 -0.00029 -0.00060 -0.00187
Cl14 -0.00148 -0.00013 -0.00028
Cl15 0.00052 -0.00034 -0.00003
Cl16 0.00186 0.00077 0.00037
Cl17 0.00255 -0.00149 0.00253
Cl18 -0.00001 0.00026 -0.00080
Cl19 0.00008 -0.00008 0.00001
Cl20 0.00076 0.00133 0.00027
Cl21 0.00101 -0.00019 0.00053
Cl22 0.00081 0.00061 -0.00007
Cl23 -0.00044 -0.00034 0.00034
Cl24 0.00019 -0.00409 0.00058
Cl25 0.00019 0.00052 0.00037
Cl26 -0.00852 -0.00026 -0.00195
Cl27 0.00072 -0.00003 0.00066
K1 0.00113 -0.00155 -0.00278
K2 -0.00098 -0.00002 -0.00080
K3 0.00062 -0.00028 0.00075
K4 -0.00096 0.00017 -0.00081
Cs1 0.00011 0.00018 -0.00046
Cs2 -0.00004 0.00106 0.00018
Cs3 0.00539 0.00148 -0.00301
Au1 0.00060 0.00001 -0.00017
Au2 0.00739 -0.00340 -0.00513
Hg1 0.00237 0.00122 -0.00012
Hg2 -0.00198 0.00097 0.00123
Hg3 -0.00138 0.00017 0.00009
Hg4 -0.00247 0.00008 0.00015
Hg5 -0.00013 -0.00161 -0.00064
Hg6 -0.00279 -0.00088 -0.00038
Hg7 0.09290 0.01387 0.06674
Hg8 -0.00038 0.00002 -0.00010
Hg9 0.00230 -0.00009 0.00067

Cl4 moved by -0.01500 0.00002 -0.00002; energy -203253.097071
Cl1 0.00144 -0.00653 -0.00271
Cl2 0.00028 -0.00006 -0.00085
Cl3 -0.00312 -0.00247 0.00006
Cl4 0.09955 0.01445 0.05954
Cl5 0.00011 0.00043 0.00066
Cl6 -0.00099 -0.00074 -0.00022
Cl7 -0.00384 -0.00095 -0.00140
Cl8 -0.00152 -0.00126 -0.00031
Cl9 0.00019 0.00036 0.00016
Cl10 -0.00015 -0.00028 0.00081
Cl11 0.00159 -0.00125 0.00334
Cl12 0.00341 0.00156 -0.00459
Cl13 0.00003 0.00074 0.00091
Cl14 0.00069 -0.00043 0.00039
Cl15 0.00007 -0.00045 -0.00008
Cl16 0.00076 0.00034 -0.00018
Cl17 -0.00306 0.00031 -0.00399
Cl18 0.00003 0.00014 -0.00138
Cl19 -0.00085 0.00034 0.00023
Cl20 0.00072 0.00128 0.00040
Cl21 0.00145 0.00005 -0.00067
Cl22 0.00050 0.00060 -0.00026
Cl23 -0.00064 -0.00038 0.00009
Cl24 0.00009 0.00458 0.00126
Cl25 0.00027 0.00043 -0.00002
Cl26 0.00562 0.00000 0.00101
Cl27 0.00086 -0.00006 0.00043
K1 -0.00132 0.00213 0.00192
K2 -0.00155 -0.00037 -0.00068
K3 0.00072 -0.00006 0.00070
K4 -0.00018 0.00043 -0.00052
Cs1 0.00036 0.00004 0.00021
Cs2 -0.00071 -0.00008 -0.00021
Cs3 -0.00542 -0.00377 0.00339
Au1 0.00040 -0.00003 -0.00020
Au2 -0.00585 0.00579 0.00430
Hg1 0.00097 0.00103 0.00088
Hg2 0.00282 -0.00122 0.00027
Hg3 -0.00103 0.00005 0.00042
Hg4 0.00105 0.00052 0.00049
Hg5 -0.00233 -0.00047 0.00040
Hg6 -0.00100 -0.00102 -0.00137
Hg7 -0.08920 -0.01385 -0.06366
Hg8 -0.00028 0.00027 0.00044
Hg9 -0.00093 -0.00012 0.00062

Cl4 moved by -0.00057 0.01499 0.00000; energy -203253.097655
Cl1 0.00131 0.00719 0.00281
Cl2 0.00034 0.00026 -0.00044
Cl3 -0.00142 -0.00172 -0.00051
Cl4 -0.00999 -0.02348 -0.00865
Cl5 -0.00051 0.00016 -0.00024
Cl6 -0.00112 -0.00083 -0.00011
Cl7 0.00089 0.00057 0.00093
Cl8 -0.00153 -0.00122 0.00000
Cl9 0.00064 0.00065 0.00011
Cl10 -0.00048 -0.00046 0.00043
Cl11 0.00477 0.00389 -0.00120
Cl12 0.00039 -0.00011 -0.00114
Cl13 -0.00071 0.00035 0.00023
Cl14 -0.00080 0.00011 -0.00010
Cl15 0.00033 -0.00043 -0.00001
Cl16 0.00167 0.00095 0.00014
Cl17 -0.00070 -0.00061 -0.00131
Cl18 0.00009 0.00015 -0.00074
Cl19 -0.00030 0.00043 -0.00008
Cl20 0.00070 0.00129 0.00045
Cl21 0.00121 -0.00009 0.00002
Cl22 0.00068 0.00063 -0.00011
Cl23 -0.00051 -0.00034 0.00032
Cl24 -0.00301 0.00568 0.00138
Cl25 0.00029 0.00044 0.00045
Cl26 -0.00263 -0.00353 -0.00144
Cl27 0.00085 0.00009 0.00059
K1 -0.00066 0.00216 0.00237
K2 -0.00116 -0.00011 -0.00059
K3 0.00068 -0.00019 0.00053
K4 -0.00078 0.00027 -0.00087
Cs1 0.00023 0.00013 -0.00020
Cs2 -0.00100 0.00356 -0.00007
Cs3 0.00282 0.00007 -0.00100
Au1 0.00048 -0.00002 -0.00017
Au2 -0.00046 0.00174 0.00022
Hg1 0.00169 0.00118 0.00035
Hg2 0.00060 -0.00042 0.00013
Hg3 -0.00126 0.00003 0.00016
Hg4 -0.00080 0.00040 0.00011
Hg5 -0.00070 -0.00274 0.00045
Hg6 -0.00272 -0.00195 -0.00072
Hg7 0.01193 0.00555 0.00844
Hg8 -0.00036 0.00012 -0.00013
Hg9 0.00103 0.00019 -0.00075

Cl4 moved by 0.00057 -0.01499 0.00000; energy -203253.097661
Cl1 -0.00020 -0.00724 -0.00321
Cl2 0.00052 0.00042 -0.00098
Cl3 -0.00113 -0.00075 -0.00057
Cl4 0.01228 0.02312 0.01236
Cl5 -0.00055 -0.00003 -0.00079
Cl6 -0.00110 -0.00088 -0.00019
Cl7 -0.00066 -0.00090 -0.00013
Cl8 -0.00151 -0.00117 0.00000
Cl9 0.00089 0.00023 0.00041
Cl10 -0.00050 -0.00044 0.00049
Cl11 -0.00023 -0.00234 0.00361
Cl12 0.00035 0.00185 0.00030
Cl13 0.00043 -0.00023 -0.00119
Cl14 -0.00001 -0.00068 0.00021
Cl15 0.00027 -0.00036 -0.00010
Cl16 0.00097 0.00017 0.00005
Cl17 0.00019 -0.00060 -0.00011
Cl18 -0.00007 0.00025 -0.00142
Cl19 -0.00047 -0.00016 0.00032
Cl20 0.00078 0.00132 0.00021
Cl21 0.00125 -0.00005 -0.00016
Cl22 0.00063 0.00058 -0.00023
Cl23 -0.00057 -0.00038 0.00011
Cl24 0.00343 -0.00528 0.00044
Cl25 0.00017 0.00050 -0.00010
Cl26 -0.00022 0.00319 0.00038
Cl27 0.00073 -0.00018 0.00050
K1 0.00051 -0.00161 -0.00335
K2 -0.00137 -0.00028 -0.00088
K3 0.00067 -0.00016 0.00093
K4 -0.00037 0.00035 -0.00047
Cs1 0.00023 0.00009 -0.00004
Cs2 0.00018 -0.00236 0.00000
Cs3 -0.00253 -0.00218 0.00118
Au1 0.00053 -0.00001 -0.00020
Au2 0.00185 0.00072 -0.00098
Hg1 0.00167 0.00108 0.00042
Hg2 0.00023 0.00016 0.00134
Hg3 -0.00114 0.00020 0.00034
Hg4 -0.00063 0.00020 0.00053
Hg5 -0.00177 0.00066 -0.00071
Hg6 -0.00110 0.00007 -0.00104
Hg7 -0.01268 -0.00663 -0.00981
Hg8 -0.00030 0.00016 0.00048
Hg9 0.00037 -0.00040 0.00203

Cl4 moved by -0.00185 -0.00305 0.01457; energy -203253.097423
Cl1 0.00116 0.00472 -0.00012
Cl2 0.00029 0.00050 -0.00007
Cl3 -0.00127 -0.00110 -0.00091
Cl4 -0.04270 -0.00612 -0.06392
Cl5 -0.00074 -0.00006 -0.00059
Cl6 -0.00130 -0.00116 0.00012
Cl7 0.00145 0.00026 0.00099
Cl8 -0.00136 -0.00093 0.00107
Cl9 0.00073 0.00042 -0.00044
Cl10 -0.00101 -0.00066 0.00056
Cl11 -0.00081 -0.00339 0.00266
Cl12 -0.00272 -0.00099 0.01133
Cl13 -0.00086 0.00062 -0.00024
Cl14 -0.00094 -0.00045 -0.00032
Cl15 0.00053 -0.00034 0.00032
Cl16 0.00173 0.00056 0.00005
Cl17 0.00279 -0.00157 0.00299
Cl18 0.00027 0.00049 -0.00074
Cl19 -0.00047 -0.00002 0.00032
Cl20 0.00058 0.00133 0.00055
Cl21 0.00076 -0.00016 0.00106
Cl22 0.00093 0.00067 0.00027
Cl23 -0.00045 -0.00035 0.00062
Cl24 0.00027 0.00073 -0.00030
Cl25 0.00043 0.00051 0.00096
Cl26 -0.00576 0.00024 -0.00603
Cl27 0.00097 0.00018 0.00097
K1 -0.00044 0.00243 0.00308
K2 -0.00123 -0.00006 -0.00159
K3 0.00059 -0.00026 0.00015
K4 -0.00065 0.00025 -0.00066
Cs1 -0.00023 0.00016 -0.00086
Cs2 -0.00035 0.00036 0.00115
Cs3 -0.00600 -0.00350 0.00487
Au1 0.00062 0.00014 -0.00015
Au2 0.00176 0.00010 -0.00156
Hg1 0.00304 0.00107 -0.00167
Hg2 -0.00004 0.00013 0.00022
Hg3 -0.00149 0.00002 -0.00063
Hg4 -0.00176 0.00008 -0.00048
Hg5 -0.00154 -0.00014 0.00036
Hg6 -0.00124 -0.00056 0.00131
Hg7 0.05588 0.00762 0.04636
Hg8 -0.00039 0.00008 -0.00097
Hg9 0.00101 -0.00183 -0.00007

Cl4 moved by 0.00185 0.00305 -0.01457; energy -203253.097382
Cl1 -0.00008 -0.00483 -0.00034
Cl2 0.00057 0.00018 -0.00135
Cl3 -0.00126 -0.00137 -0.00017
Cl4 0.04305 0.00539 0.06654
Cl5 -0.00032 0.00019 -0.00044
Cl6 -0.00093 -0.00056 -0.00043
Cl7 -0.00119 -0.00059 -0.00018
Cl8 -0.00168 -0.00146 -0.00107
Cl9 0.00080 0.00046 0.00097
Cl10 0.00002 -0.00025 0.00036
Cl11 0.00538 0.00500 -0.00021
Cl12 0.00341 0.00267 -0.01189
Cl13 0.00059 -0.00049 -0.00074
Cl14 0.00013 -0.00011 0.00043
Cl15 0.00006 -0.00045 -0.00044
Cl16 0.00091 0.00054 0.00013
Cl17 -0.00339 0.00041 -0.00453
Cl18 -0.00025 -0.00008 -0.00143
Cl19 -0.00030 0.00029 -0.00008
Cl20 0.00090 0.00128 0.00012
Cl21 0.00170 0.00002 -0.00120
Cl22 0.00038 0.00054 -0.00061
Cl23 -0.00063 -0.00037 -0.00020
Cl24 0.00001 -0.00015 0.00216
Cl25 0.00003 0.00044 -0.00062
Cl26 0.00292 -0.00052 0.00490
Cl27 0.00060 -0.00028 0.00012
K1 0.00030 -0.00202 -0.00418
K2 -0.00129 -0.00033 0.00012
K3 0.00076 -0.00008 0.00131
K4 -0.00049 0.00036 -0.00068
Cs1 0.00069 0.00006 0.00062
Cs2 -0.00039 0.00060 -0.00119
Cs3 0.00610 0.00130 -0.00464
Au1 0.00039 -0.00017 -0.00022
Au2 -0.00040 0.00237 0.00081
Hg1 0.00033 0.00118 0.00243
Hg2 0.00088 -0.00039 0.00125
Hg3 -0.00092 0.00021 0.00114
Hg4 0.00034 0.00052 0.00112
Hg5 -0.00092 -0.00192 -0.00060
Hg6 -0.00258 -0.00134 -0.00309
Hg7 -0.05434 -0.00809 -0.04669
Hg8 -0.00026 0.00021 0.00132
Hg9 0.00038 0.00160 0.00137

Cl5 moved by 0.01500 -0.00002 0.00002; energy -203253.096868
Cl1 0.00048 0.00018 -0.00012
Cl2 0.01030 0.00479 -0.00929
Cl3 -0.00140 -0.00065 -0.00026
Cl4 0.00030 -0.00018 0.00125
Cl5 -0.12852 -0.00243 -0.05653
Cl6 -0.00117 -0.00090 0.00003
Cl7 -0.00778 -0.00161 -0.00465
Cl8 -0.00126 -0.00099 0.00032
Cl9 0.00072 0.00054 0.00048
Cl10 -0.00042 -0.00043 0.00057
Cl11 0.00182 0.00097 0.00071
Cl12 0.00019 0.00081 -0.00007
Cl13 -0.00004 0.00012 -0.00033
Cl14 -0.00028 -0.00027 0.00015
Cl15 -0.00084 -0.00070 -0.00081
Cl16 0.00117 0.00054 0.00002
Cl17 0.00140 -0.00108 -0.00039
Cl18 -0.00005 0.00024 -0.00092
Cl19 0.00421 -0.00991 -0.00070
Cl20 0.00084 0.00131 0.00044
Cl21 0.00169 0.00006 -0.00019
Cl22 0.00095 -0.00003 -0.00127
Cl23 -0.00101 -0.00032 -0.00064
Cl24 -0.00036 -0.00014 -0.00154
Cl25 0.00475 -0.00041 0.00268
Cl26 -0.00128 -0.00001 -0.00016
Cl27 0.00698 0.00146 0.00251
K1 0.00355 -0.00160 -0.00187
K2 -0.00148 -0.00097 -0.00083
K3 0.00252 0.00135 -0.00324
K4 -0.00061 0.00028 -0.00078
Cs1 0.00029 0.00006 -0.00020
Cs2 -0.00090 0.00030 -0.00010
Cs3 0.00007 -0.00101 -0.00013
Au1 0.00036 0.00009 -0.00016
Au2 -0.00111 0.00455 0.00413
Hg1 0.00135 0.00099 0.00000
Hg2 0.11338 0.00720 0.06983
Hg3 -0.00382 0.00131 0.00051
Hg4 -0.00106 0.00084 0.00148
Hg5 -0.00127 -0.00109 0.00001
Hg6 -0.00050 -0.00135 -0.00102
Hg7 0.00043 -0.00072 -0.00089
Hg8 -0.00330 -0.00099 0.00167
Hg9 0.00071 -0.00020 0.00032

Cl5 moved by -0.01500 0.00002 -0.00002; energy -203253.096912
Cl1 0.00060 -0.00025 -0.00032
Cl2 -0.00931 -0.00402 0.00775
Cl3 -0.00113 -0.00181 -0.00082
Cl4 0.00160 -0.00017 0.00185
Cl5 0.12181 0.00216 0.05106
Cl6 -0.00105 -0.00081 -0.00033
Cl7 0.00811 0.00129 0.00558
Cl8 -0.00178 -0.00140 -0.00032
Cl9 0.00081 0.00034 0.00004
Cl10 -0.00058 -0.00048 0.00035
Cl11 0.00266 0.00052 0.00177
Cl12 0.00052 0.00091 -0.00070
Cl13 -0.00023 0.00000 -0.00065
Cl14 -0.00053 -0.00029 -0.00004
Cl15 0.00143 -0.00010 0.00070
Cl16 0.00146 0.00057 0.00017
Cl17 -0.00191 -0.00013 -0.00102
Cl18 0.00007 0.00017 -0.00124
Cl19 -0.00496 0.01006 0.00095
Cl20 0.00064 0.00130 0.00022
Cl21 0.00076 -0.00020 0.00006
Cl22 0.00034 0.00124 0.00091
Cl23 -0.00008 -0.00040 0.00106
Cl24 0.00067 0.00070 0.00340
Cl25 -0.00434 0.00139 -0.00238
Cl26 -0.00170 -0.00032 -0.00098
Cl27 -0.00561 -0.00163 -0.00147
K1 -0.00406 0.00236 0.00112
K2 -0.00105 0.00058 -0.00065
K3 -0.00122 -0.00170 0.00470
K4 -0.00053 0.00033 -0.00055
Cs1 0.00016 0.00015 -0.00004
Cs2 0.00017 0.00067 0.00007
Cs3 0.00024 -0.00113 0.00032
Au1 0.00065 -0.00011 -0.00021
Au2 0.00252 -0.00215 -0.00495
Hg1 0.00201 0.00126 0.00076
Hg2 -0.10651 -0.00712 -0.06396
Hg3 0.00146 -0.00111 0.00001
Hg4 -0.00035 -0.00023 -0.00084
Hg5 -0.00120 -0.00098 -0.00026
Hg6 -0.00332 -0.00055 -0.00072
Hg7 -0.00057 -0.00016 -0.00004
Hg8 0.00265 0.00128 -0.00131
Hg9 0.00069 -0.00002 0.00096

Cl5 moved by -0.00057 0.01499 0.00000; energy -203253.097749
Cl1 0.00060 0.00006 -0.00038
Cl2 0.00206 -0.00006 -0.00157
Cl3 -0.00072 -0.00023 -0.00031
Cl4 0.00061 -0.00009 0.00140
Cl5 0.00232 -0.01070 -0.00043
Cl6 -0.00114 -0.00084 -0.00019
Cl7 0.00098 -0.00312 0.00110
Cl8 -0.00146 -0.00116 0.00006
Cl9 0.00072 0.00037 -0.00004
Cl10 -0.00047 -0.00042 0.00053
Cl11 0.00243 0.00133 0.00084
Cl12 0.00029 0.00085 -0.00025
Cl13 -0.00012 0.00009 -0.00050
Cl14 -0.00044 -0.00032 0.00004
Cl15 0.00110 0.00079 -0.00008
Cl16 0.00129 0.00052 0.00013
Cl17 -0.00089 -0.00012 -0.00086
Cl18 0.00004 0.00018 -0.00110
Cl19 -0.00405 0.00624 0.00004
Cl20 0.00068 0.00118 0.00039
Cl21 0.00115 0.00037 0.00009
Cl22 -0.00026 0.00102 0.00092
Cl23 -0.00051 -0.00034 0.00018
Cl24 -0.00002 -0.00088 0.00065
Cl25 -0.00085 0.00089 -0.00069
Cl26 -0.00133 0.00002 -0.00025
Cl27 0.00200 0.00018 0.00091
K1 -0.00344 0.00205 0.00107
K2 -0.00156 -0.00110 -0.00103
K3 0.00133 0.00109 -0.00233
K4 -0.00059 0.00027 -0.00063
Cs1 0.00023 -0.00004 -0.00027
Cs2 -0.00021 0.00047 0.00038
Cs3 -0.00003 -0.00098 0.00001
Au1 0.00058 0.00005 -0.00020
Au2 0.00025 0.00228 0.00168
Hg1 0.00160 0.00100 0.00018
Hg2 0.00154 0.00371 0.00057
Hg3 -0.00028 0.00058 -0.00036
Hg4 -0.00110 -0.00166 -0.00049
Hg5 -0.00115 -0.00099 -0.00014
Hg6 -0.00209 -0.00143 0.00069
Hg7 0.00033 -0.00087 -0.00075
Hg8 -0.00009 -0.00007 0.00038
Hg9 0.00068 -0.00015 0.00064

Cl5 moved by 0.00057 -0.01499 0.00000; energy -203253.097746
Cl1 0.00048 -0.00013 -0.00006
Cl2 -0.00124 0.00071 0.00020
Cl3 -0.00181 -0.00224 -0.00078
Cl4 0.00128 -0.00026 0.00170
Cl5 -0.00266 0.01102 -0.00019
Cl6 -0.00109 -0.00087 -0.00011
Cl7 -0.00059 0.00283 -0.00020
Cl8 -0.00159 -0.00123 -0.00006
Cl9 0.00082 0.00052 0.00056
Cl10 -0.00052 -0.00049 0.00040
Cl11 0.00205 0.00015 0.00166
Cl12 0.00042 0.00087 -0.00052
Cl13 -0.00015 0.00003 -0.00048
Cl14 -0.00038 -0.00024 0.00006
Cl15 -0.00049 -0.00156 -0.00004
Cl16 0.00135 0.00059 0.00006
Cl17 0.00039 -0.00109 -0.00055
Cl18 -0.00002 0.00022 -0.00107
Cl19 0.00333 -0.00596 0.00023
Cl20 0.00079 0.00143 0.00028
Cl21 0.00131 -0.00052 -0.00022
Cl22 0.00159 0.00019 -0.00126
Cl23 -0.00057 -0.00038 0.00025
Cl24 0.00033 0.00144 0.00118
Cl25 0.00129 0.00008 0.00102
Cl26 -0.00164 -0.00034 -0.00089
Cl27 -0.00046 -0.00028 0.00018
K1 0.00321 -0.00149 -0.00193
K2 -0.00095 0.00071 -0.00044
K3 0.00000 -0.00147 0.00378
K4 -0.00055 0.00034 -0.00071
Cs1 0.00023 0.00026 0.00003
Cs2 -0.00052 0.00050 -0.00041
Cs3 0.00032 -0.00116 0.00018
Au1 0.00043 -0.00007 -0.00016
Au2 0.00119 0.00013 -0.00249
Hg1 0.00176 0.00125 0.00058
Hg2 -0.00149 -0.00409 0.00041
Hg3 -0.00212 -0.00037 0.00087
Hg4 -0.00035 0.00226 0.00112
Hg5 -0.00131 -0.00108 -0.00010
Hg6 -0.00174 -0.00047 -0.00245
Hg7 -0.00048 -0.00001 -0.00019
Hg8 -0.00056 0.00036 -0.00005
Hg9 0.00072 -0.00008 0.00064

Cl5 moved by -0.00185 -0.00305 0.01457; energy -203253.097468
Cl1 0.00025 0.00001 0.00043
Cl2 -0.00158 -0.00055 -0.00113
Cl3 -0.00044 0.00016 -0.00066
Cl4 -0.00005 0.00003 0.00144
Cl5 -0.03734 0.00022 -0.05362
Cl6 -0.00110 -0.00104 0.00049
Cl7 -0.00061 -0.00013 -0.00454
Cl8 -0.00129 -0.00104 0.00041
Cl9 0.00089 0.00041 0.00039
Cl10 -0.00040 -0.00044 0.00094
Cl11 0.00190 0.00043 0.00077
Cl12 -0.00006 0.00094 0.00060
Cl13 0.00005 0.00020 0.00001
Cl14 -0.00064 -0.00039 0.00042
Cl15 -0.00056 -0.00143 -0.00061
Cl16 0.00153 0.00052 0.00067
Cl17 0.00001 -0.00090 -0.00124
Cl18 0.00017 0.00042 -0.00033
Cl19 0.00233 -0.00394 -0.00204
Cl20 0.00070 0.00136 0.00061
Cl21 0.00129 -0.00022 -0.00011
Cl22 -0.00109 0.00162 0.00057
Cl23 -0.00086 -0.00044 0.00054
Cl24 -0.00267 -0.00090 0.00679
Cl25 0.00211 -0.00020 0.00160
Cl26 -0.00096 0.00024 0.00052
Cl27 0.00164 0.00021 0.00046
K1 -0.00348 0.00218 0.00259
K2 -0.00144 -0.00046 -0.00016
K3 -0.00147 -0.00291 0.00907
K4 -0.00065 0.00021 -0.00140
Cs1 0.00023 0.00007 -0.00095
Cs2 -0.00030 0.00057 0.00019
Cs3 -0.00015 -0.00101 -0.00050
Au1 0.00038 0.00012 -0.00017
Au2 -0.00117 0.00493 0.00505
Hg1 0.00155 0.00094 -0.00060
Hg2 0.04675 0.00175 0.03579
Hg3 -0.00093 -0.00040 0.00134
Hg4 -0.00027 0.00179 0.00242
Hg5 -0.00081 -0.00104 -0.00182
Hg6 -0.00205 -0.00043 -0.00092
Hg7 0.00075 -0.00128 -0.00200
Hg8 -0.00081 0.00019 -0.00063
Hg9 0.00065 -0.00037 -0.00067

Cl5 moved by 0.00185 0.00305 -0.01457; energy -203253.097478
Cl1 0.00084 -0.00009 -0.00087
Cl2 0.00241 0.00121 -0.00021
Cl3 -0.00209 -0.00262 -0.00042
Cl4 0.00193 -0.00038 0.00165
Cl5 0.03519 -0.00056 0.05314
Cl6 -0.00113 -0.00067 -0.00080
Cl7 0.00106 -0.00015 0.00540
Cl8 -0.00176 -0.00136 -0.00041
Cl9 0.00064 0.00047 0.00012
Cl10 -0.00059 -0.00046 -0.00001
Cl11 0.00258 0.00106 0.00171
Cl12 0.00077 0.00078 -0.00137
Cl13 -0.00032 -0.00008 -0.00099
Cl14 -0.00017 -0.00018 -0.00032
Cl15 0.00117 0.00065 0.00050
Cl16 0.00111 0.00059 -0.00049
Cl17 -0.00052 -0.00031 -0.00017
Cl18 -0.00015 -0.00001 -0.00184
Cl19 -0.00313 0.00427 0.00228
Cl20 0.00078 0.00125 0.00005
Cl21 0.00116 0.00008 -0.00002
Cl22 0.00244 -0.00043 -0.00092
Cl23 -0.00021 -0.00028 -0.00010
Cl24 0.00288 0.00145 -0.00473
Cl25 -0.00170 0.00117 -0.00128
Cl26 -0.00201 -0.00057 -0.00166
Cl27 -0.00007 -0.00031 0.00064
K1 0.00330 -0.00159 -0.00351
K2 -0.00109 0.00007 -0.00133
K3 0.00295 0.00278 -0.00830
K4 -0.00049 0.00040 0.00006
Cs1 0.00022 0.00015 0.00071
Cs2 -0.00043 0.00039 -0.00021
Cs3 0.00045 -0.00113 0.00070
Au1 0.00063 -0.00014 -0.00020
Au2 0.00260 -0.00245 -0.00578
Hg1 0.00182 0.00132 0.00136
Hg2 -0.04502 -0.00189 -0.03446
Hg3 -0.00148 0.00061 -0.00086
Hg4 -0.00116 -0.00120 -0.00181
Hg5 -0.00165 -0.00103 0.00156
Hg6 -0.00178 -0.00147 -0.00081
Hg7 -0.00089 0.00040 0.00107
Hg8 0.00017 0.00009 0.00095
Hg9 0.00075 0.00015 0.00196

Cl6 moved by 0.01500 -0.00002 0.00002; energy -203253.097239
Cl1 0.00050 -0.00032 -0.00032
Cl2 0.00092 0.00048 -0.00116
Cl3 -0.00120 -0.00119 -0.00057
Cl4 0.00082 -0.00019 0.00134
Cl5 -0.00060 0.00004 -0.00052
Cl6 -0.07739 -0.06938 0.00769
Cl7 0.00015 -0.00014 0.00030
Cl8 -0.00258 -0.00139 -0.00042
Cl9 0.00076 0.00034 0.00013
Cl10 0.00327 -0.00190 0.00246
Cl11 0.00218 0.00072 0.00111
Cl12 -0.00023 0.00236 -0.00100
Cl13 -0.00021 0.00033 0.00010
Cl14 -0.00183 -0.00062 0.00118
Cl15 0.00081 -0.00028 0.00032
Cl16 0.00379 0.00106 -0.00088
Cl17 -0.00019 -0.00063 -0.00088
Cl18 0.00000 -0.00280 -0.00177
Cl19 -0.00026 0.00026 -0.00003
Cl20 0.00210 0.01146 -0.00061
Cl21 0.00156 0.00009 -0.00038
Cl22 0.00108 0.00060 -0.00015
Cl23 0.00164 -0.00033 0.00091
Cl24 0.00031 0.00036 0.00050
Cl25 -0.00002 0.00033 -0.00364
Cl26 -0.00118 -0.00006 -0.00051
Cl27 0.00077 -0.00002 0.00036
K1 -0.00006 0.00023 -0.00005
K2 -0.00102 -0.00010 -0.00060
K3 0.00187 -0.00047 0.00137
K4 -0.00148 0.00062 -0.00125
Cs1 -0.00035 -0.00010 -0.00036
Cs2 -0.00031 0.00053 0.00011
Cs3 0.00014 -0.00119 -0.00016
Au1 0.06552 0.06332 -0.00636
Au2 0.00063 0.00107 -0.00038
Hg1 0.00439 -0.00042 -0.00019
Hg2 0.00024 -0.00014 0.00101
Hg3 -0.00171 0.00004 0.00087
Hg4 -0.00142 0.00028 0.00047
Hg5 -0.00077 -0.00093 0.00219
Hg6 -0.00196 -0.00087 -0.00061
Hg7 -0.00029 -0.00054 -0.00013
Hg8 -0.00072 -0.00033 -0.00027
Hg9 0.00230 -0.00016 0.00074

Cl6 moved by -0.01500 0.00002 -0.00002; energy -203253.097262
Cl1 0.00057 0.00025 -0.00012
Cl2 -0.00006 0.00020 -0.00026
Cl3 -0.00134 -0.00128 -0.00051
Cl4 0.00106 -0.00016 0.00175
Cl5 -0.00047 0.00009 -0.00052
Cl6 0.07719 0.07138 -0.00845
Cl7 0.00012 -0.00017 0.00051
Cl8 -0.00048 -0.00100 0.00042
Cl9 0.00077 0.00054 0.00038
Cl10 -0.00436 0.00104 -0.00159
Cl11 0.00230 0.00078 0.00138
Cl12 0.00092 -0.00065 0.00025
Cl13 -0.00005 -0.00020 -0.00107
Cl14 0.00102 0.00005 -0.00106
Cl15 -0.00020 -0.00052 -0.00043
Cl16 -0.00112 0.00006 0.00103
Cl17 -0.00031 -0.00058 -0.00053
Cl18 0.00001 0.00315 -0.00041
Cl19 -0.00051 0.00001 0.00028
Cl20 -0.00066 -0.00914 0.00132
Cl21 0.00090 -0.00024 0.00025
Cl22 0.00024 0.00061 -0.00018
Cl23 -0.00267 -0.00040 -0.00047
Cl24 -0.00002 0.00020 0.00134
Cl25 0.00050 0.00061 0.00399
Cl26 -0.00179 -0.00026 -0.00063
Cl27 0.00080 -0.00007 0.00073
K1 -0.00009 0.00034 -0.00083
K2 -0.00150 -0.00029 -0.00088
K3 -0.00049 0.00010 0.00015
K4 0.00033 -0.00001 -0.00009
Cs1 0.00083 0.00035 0.00011
Cs2 -0.00042 0.00043 -0.00015
Cs3 0.00015 -0.00095 0.00035
Au1 -0.06646 -0.06684 0.00633
Au2 0.00079 0.00136 -0.00040
Hg1 -0.00106 0.00277 0.00097
Hg2 0.00058 -0.00011 0.00047
Hg3 -0.00070 0.00018 -0.00037
Hg4 -0.00003 0.00031 0.00016
Hg5 -0.00168 -0.00113 -0.00242
Hg6 -0.00186 -0.00103 -0.00114
Hg7 0.00015 -0.00035 -0.00081
Hg8 -0.00001 0.00063 0.00063
Hg9 -0.00088 -0.00008 0.00052

Cl6 moved by -0.00057 0.01499 0.00000; energy -203253.097021
Cl1 0.00030 -0.00025 0.00023
Cl2 0.00055 0.00028 -0.00095
Cl3 -0.00125 -0.00120 -0.00055
Cl4 0.00083 -0.00016 0.00123
Cl5 -0.00057 0.00008 -0.00071
Cl6 -0.06629 -0.10892 0.01229
Cl7 0.00014 -0.00018 0.00033
Cl8 -0.00096 0.00195 0.00149
Cl9 0.00076 0.00036 0.00027
Cl10 -0.00423 -0.00003 -0.00133
Cl11 0.00227 0.00080 0.00130
Cl12 0.00095 0.00555 -0.00333
Cl13 0.00004 0.00065 0.00028
Cl14 -0.00050 -0.00105 0.00070
Cl15 0.00069 -0.00043 0.00026
Cl16 0.00155 0.00030 -0.00032
Cl17 -0.00019 -0.00065 -0.00071
Cl18 -0.00390 0.00515 0.00021
Cl19 -0.00034 0.00032 0.00006
Cl20 0.01032 0.00783 -0.00058
Cl21 0.00100 -0.00019 0.00030
Cl22 0.00095 0.00086 -0.00029
Cl23 0.00038 -0.00072 0.00044
Cl24 0.00019 0.00028 0.00076
Cl25 -0.00006 -0.00088 -0.00173
Cl26 -0.00117 0.00013 -0.00041
Cl27 0.00071 0.00002 0.00046
K1 -0.00009 0.00029 -0.00024
K2 -0.00105 -0.00015 -0.00132
K3 -0.00051 0.00201 -0.00100
K4 -0.00079 0.00088 -0.00145
Cs1 0.00009 -0.00049 -0.00031
Cs2 -0.00033 0.00050 -0.00009
Cs3 0.00017 -0.00127 0.00051
Au1 0.06140 0.09061 -0.00863
Au2 0.00070 0.00119 -0.00038
Hg1 0.00370 -0.00191 0.00017
Hg2 0.00042 -0.00013 0.00095
Hg3 -0.00131 -0.00016 0.00088
Hg4 -0.00109 0.00034 0.00014
Hg5 -0.00118 0.00023 0.00155
Hg6 -0.00191 -0.00097 -0.00094
Hg7 -0.00058 -0.00087 0.00009
Hg8 -0.00018 0.00104 0.00023
Hg9 0.00040 -0.00104 0.00015

Cl6 moved by 0.00057 -0.01499 0.00000; energy -203253.097023
Cl1 0.00078 0.00019 -0.00067
Cl2 0.00032 0.00041 -0.00047
Cl3 -0.00128 -0.00127 -0.00054
Cl4 0.00105 -0.00019 0.00185
Cl5 -0.00050 0.00005 -0.00032
Cl6 0.06878 0.11173 -0.01317
Cl7 0.00014 -0.00014 0.00048
Cl8 -0.00206 -0.00424 -0.00143
Cl9 0.00077 0.00053 0.00025
Cl10 0.00314 -0.00089 0.00220
Cl11 0.00221 0.00070 0.00118
Cl12 -0.00022 -0.00372 0.00246
Cl13 -0.00031 -0.00052 -0.00125
Cl14 -0.00030 0.00049 -0.00057
Cl15 -0.00009 -0.00036 -0.00037
Cl16 0.00107 0.00080 0.00051
Cl17 -0.00031 -0.00056 -0.00070
Cl18 0.00401 -0.00487 -0.00240
Cl19 -0.00044 -0.00005 0.00018
Cl20 -0.00918 -0.00540 0.00131
Cl21 0.00145 0.00004 -0.00043
Cl22 0.00037 0.00035 -0.00004
Cl23 -0.00146 -0.00001 -0.00002
Cl24 0.00010 0.00027 0.00109
Cl25 0.00053 0.00182 0.00204
Cl26 -0.00180 -0.00045 -0.00073
Cl27 0.00087 -0.00011 0.00064
K1 -0.00006 0.00028 -0.00063
K2 -0.00147 -0.00024 -0.00017
K3 0.00192 -0.00239 0.00256
K4 -0.00036 -0.00028 0.00011
Cs1 0.00039 0.00075 0.00007
Cs2 -0.00039 0.00047 0.00006
Cs3 0.00013 -0.00087 -0.00031
Au1 -0.06489 -0.09507 0.00882
Au2 0.00072 0.00124 -0.00040
Hg1 -0.00035 0.00421 0.00060
Hg2 0.00040 -0.00012 0.00053
Hg3 -0.00110 0.00038 -0.00038
Hg4 -0.00035 0.00026 0.00049
Hg5 -0.00127 -0.00228 -0.00179
Hg6 -0.00191 -0.00093 -0.00082
Hg7 0.00043 -0.00002 -0.00101
Hg8 -0.00051 -0.00072 0.00014
Hg9 0.00103 0.00072 0.00107

Cl6 moved by -0.00185 -0.00305 0.01457; energy -203253.097516
Cl1 0.00047 0.00061 -0.00021
Cl2 -0.00003 0.00000 0.00011
Cl3 -0.00140 -0.00136 -0.00027
Cl4 0.00105 -0.00013 0.00193
Cl5 -0.00035 0.00003 0.00018
Cl6 0.03075 0.04372 -0.03004
Cl7 0.00035 -0.00015 0.00092
Cl8 -0.00131 -0.00118 -0.00037
Cl9 0.00097 0.00070 0.00078
Cl10 0.00014 -0.00111 -0.00022
Cl11 0.00236 0.00087 0.00169
Cl12 0.00023 -0.00249 0.00069
Cl13 -0.00005 0.00000 -0.00098
Cl14 0.00403 0.00070 0.00595
Cl15 0.00068 -0.00024 0.00023
Cl16 -0.00217 -0.00016 0.00083
Cl17 -0.00029 -0.00044 -0.00033
Cl18 0.00014 0.00043 -0.00218
Cl19 -0.00061 0.00025 0.00075
Cl20 -0.00299 -0.00323 -0.00597
Cl21 0.00111 0.00042 -0.00022
Cl22 0.00069 0.00038 -0.00016
Cl23 -0.00107 -0.00027 -0.00018
Cl24 -0.00027 0.00002 0.00193
Cl25 -0.00278 0.00003 0.00692
Cl26 -0.00172 -0.00029 -0.00070
Cl27 0.00080 -0.00012 0.00079
K1 -0.00009 0.00044 -0.00143
K2 -0.00130 -0.00075 -0.00121
K3 0.00179 -0.00173 0.00365
K4 -0.00030 -0.00019 0.00019
Cs1 0.00033 0.00021 0.00073
Cs2 -0.00040 0.00016 -0.00081
Cs3 -0.00005 -0.00052 -0.00019
Au1 -0.02715 -0.03627 0.01628
Au2 0.00087 0.00160 -0.00039
Hg1 0.00103 0.00179 0.00210
Hg2 0.00028 -0.00014 -0.00034
Hg3 -0.00106 0.00027 -0.00023
Hg4 -0.00091 0.00002 -0.00039
Hg5 -0.00124 -0.00081 -0.00018
Hg6 -0.00192 -0.00123 -0.00182
Hg7 0.00027 -0.00042 -0.00103
Hg8 0.00088 0.00020 0.00119
Hg9 0.00026 0.00036 0.00204

Cl6 moved by 0.00185 0.00305 -0.01457; energy -203253.097509
Cl1 0.00060 -0.00069 -0.00023
Cl2 0.00089 0.00069 -0.00153
Cl3 -0.00113 -0.00111 -0.00082
Cl4 0.00084 -0.00022 0.00116
Cl5 -0.00072 0.00010 -0.00122
Cl6 -0.03275 -0.04497 0.03037
Cl7 -0.00008 -0.00017 -0.00011
Cl8 -0.00175 -0.00123 0.00037
Cl9 0.00056 0.00018 -0.00027
Cl10 -0.00111 0.00020 0.00118
Cl11 0.00212 0.00063 0.00079
Cl12 0.00047 0.00429 -0.00148
Cl13 -0.00022 0.00013 0.00002
Cl14 -0.00501 -0.00130 -0.00605
Cl15 -0.00009 -0.00055 -0.00035
Cl16 0.00491 0.00129 -0.00067
Cl17 -0.00022 -0.00076 -0.00108
Cl18 -0.00015 0.00000 0.00003
Cl19 -0.00016 0.00002 -0.00051
Cl20 0.00441 0.00578 0.00658
Cl21 0.00134 -0.00056 0.00008
Cl22 0.00063 0.00083 -0.00017
Cl23 0.00000 -0.00045 0.00061
Cl24 0.00057 0.00053 -0.00010
Cl25 0.00314 0.00088 -0.00637
Cl26 -0.00125 -0.00003 -0.00043
Cl27 0.00078 0.00003 0.00029
K1 -0.00006 0.00013 0.00055
K2 -0.00123 0.00036 -0.00026
K3 -0.00032 0.00126 -0.00203
K4 -0.00085 0.00080 -0.00154
Cs1 0.00013 0.00000 -0.00099
Cs2 -0.00033 0.00081 0.00079
Cs3 0.00035 -0.00163 0.00038
Au1 0.02795 0.03592 -0.01711
Au2 0.00054 0.00083 -0.00039
Hg1 0.00233 0.00048 -0.00135
Hg2 0.00054 -0.00011 0.00182
Hg3 -0.00135 -0.00005 0.00075
Hg4 -0.00052 0.00057 0.00104
Hg5 -0.00111 -0.00127 -0.00032
Hg6 -0.00190 -0.00067 0.00008
Hg7 -0.00041 -0.00046 0.00009
Hg8 -0.00156 0.00009 -0.00081
Hg9 0.00114 -0.00060 -0.00079

Cl7 moved by 0.01500 -0.00002 0.00002; energy -203253.097010
Cl1 0.00092 0.00007 -0.00009
Cl2 -0.00320 -0.00155 0.00477
Cl3 -0.00080 -0.00382 -0.00128
Cl4 0.00492 0.00077 0.00362
Cl5 -0.00853 0.00054 -0.00238
Cl6 -0.00110 -0.00085 0.00007
Cl7 -0.10866 -0.01199 -0.04830
Cl8 -0.00147 -0.00119 0.00008
Cl9 0.00161 0.00244 -0.00213
Cl10 -0.00048 -0.00041 0.00067
Cl11 0.00294 0.00077 0.00125
Cl12 0.00038 0.00102 -0.00009
Cl13 -0.00015 0.00002 -0.00021
Cl14 0.00040 -0.00046 0.00116
Cl15 0.00086 -0.00012 0.00058
Cl16 0.00152 0.00062 0.00011
Cl17 -0.00192 0.00006 -0.00164
Cl18 0.00012 0.00024 -0.00094
Cl19 -0.00172 0.00953 0.00331
Cl20 0.00066 0.00132 0.00039
Cl21 0.00102 -0.00037 -0.00002
Cl22 0.00064 0.00065 0.00011
Cl23 -0.00035 -0.00040 0.00083
Cl24 0.00200 0.00121 0.00071
Cl25 -0.00027 0.00049 -0.00029
Cl26 -0.00195 -0.00033 -0.00104
Cl27 0.00076 -0.00107 -0.00145
K1 0.00869 0.00412 -0.00573
K2 -0.00162 -0.00005 -0.00067
K3 0.00054 -0.00022 0.00035
K4 -0.00052 0.00033 -0.00071
Cs1 0.00018 0.00014 -0.00033
Cs2 0.00018 0.00003 0.00048
Cs3 0.00145 -0.00386 -0.00444
Au1 0.00053 0.00004 -0.00020
Au2 0.00506 -0.00250 -0.00377
Hg1 0.00173 0.00108 0.00010
Hg2 0.10036 0.00548 0.05838
Hg3 0.00072 0.00027 0.00041
Hg4 0.00083 -0.00083 -0.00018
Hg5 -0.00236 -0.00128 -0.00038
Hg6 -0.00307 -0.00071 -0.00004
Hg7 -0.00198 0.00037 -0.00064
Hg8 0.00058 0.00050 -0.00068
Hg9 0.00050 -0.00009 0.00026

Cl7 moved by -0.01500 0.00002 -0.00002; energy -203253.096983
Cl1 0.00017 -0.00014 -0.00035
Cl2 0.00406 0.00223 -0.00615
Cl3 -0.00174 0.00140 0.00019
Cl4 -0.00299 -0.00108 -0.00050
Cl5 0.00737 -0.00043 0.00116
Cl6 -0.00113 -0.00086 -0.00037
Cl7 0.11347 0.01207 0.05371
Cl8 -0.00158 -0.00120 -0.00007
Cl9 -0.00008 -0.00159 0.00268
Cl10 -0.00052 -0.00049 0.00025
Cl11 0.00155 0.00072 0.00123
Cl12 0.00032 0.00069 -0.00067
Cl13 -0.00012 0.00009 -0.00077
Cl14 -0.00122 -0.00010 -0.00104
Cl15 -0.00026 -0.00067 -0.00068
Cl16 0.00112 0.00049 0.00008
Cl17 0.00140 -0.00127 0.00023
Cl18 -0.00010 0.00017 -0.00123
Cl19 0.00097 -0.00928 -0.00307
Cl20 0.00081 0.00129 0.00027
Cl21 0.00143 0.00023 -0.00011
Cl22 0.00068 0.00056 -0.00044
Cl23 -0.00073 -0.00032 -0.00039
Cl24 -0.00168 -0.00065 0.00114
Cl25 0.00071 0.00046 0.00062
Cl26 -0.00101 0.00000 -0.00009
Cl27 0.00080 0.00097 0.00251
K1 -0.00832 -0.00330 0.00451
K2 -0.00091 -0.00034 -0.00081
K3 0.00079 -0.00013 0.00111
K4 -0.00062 0.00028 -0.00063
Cs1 0.00027 0.00008 0.00009
Cs2 -0.00090 0.00091 -0.00050
Cs3 -0.00110 0.00170 0.00459
Au1 0.00048 -0.00006 -0.00017
Au2 -0.00370 0.00494 0.00302
Hg1 0.00164 0.00118 0.00065
Hg2 -0.10460 -0.00634 -0.06104
Hg3 -0.00310 -0.00006 0.00008
Hg4 -0.00226 0.00143 0.00082
Hg5 -0.00011 -0.00079 0.00011
Hg6 -0.00078 -0.00120 -0.00170
Hg7 0.00183 -0.00125 -0.00032
Hg8 -0.00122 -0.00022 0.00101
Hg9 0.00090 -0.00014 0.00102

Cl7 moved by -0.00057 0.01499 0.00000; energy -203253.097640
Cl1 0.00056 0.00025 -0.00050
Cl2 0.00073 0.00018 -0.00335
Cl3 -0.00295 0.00127 -0.00017
Cl4 0.00158 0.00056 0.00217
Cl5 -0.00174 -0.00298 -0.00129
Cl6 -0.00110 -0.00087 -0.00015
Cl7 -0.00796 -0.02536 -0.00591
Cl8 -0.00149 -0.00115 0.00012
Cl9 0.00299 0.00294 -0.00210
Cl10 -0.00043 -0.00048 0.00086
Cl11 0.00214 0.00096 0.00119
Cl12 0.00034 0.00087 -0.00021
Cl13 -0.00006 0.00023 -0.00056
Cl14 -0.00043 -0.00040 0.00002
Cl15 0.00069 0.00004 0.00042
Cl16 0.00131 0.00049 0.00010
Cl17 -0.00075 0.00062 -0.00130
Cl18 0.00002 0.00022 -0.00109
Cl19 0.00085 0.00838 0.00388
Cl20 0.00072 0.00128 0.00037
Cl21 0.00114 0.00012 0.00008
Cl22 0.00076 0.00047 0.00007
Cl23 -0.00063 -0.00033 0.00005
Cl24 0.00015 -0.00003 0.00098
Cl25 0.00039 0.00051 0.00016
Cl26 -0.00156 -0.00001 -0.00045
Cl27 0.00012 0.00031 0.00150
K1 0.00417 0.00175 -0.00291
K2 -0.00135 -0.00035 -0.00082
K3 0.00072 -0.00018 0.00075
K4 -0.00059 0.00025 -0.00045
Cs1 0.00026 0.00007 -0.00029
Cs2 -0.00206 0.00636 -0.00115
Cs3 -0.00150 0.00199 0.00676
Au1 0.00052 0.00002 -0.00017
Au2 0.00013 0.00174 0.00004
Hg1 0.00157 0.00098 0.00012
Hg2 0.00753 0.00422 0.00459
Hg3 -0.00113 0.00060 -0.00095
Hg4 0.00022 -0.00192 0.00015
Hg5 -0.00118 -0.00088 -0.00015
Hg6 -0.00288 -0.00170 -0.00067
Hg7 0.00006 -0.00068 -0.00084
Hg8 -0.00054 -0.00011 0.00041
Hg9 0.00065 -0.00023 0.00071

Cl7 moved by 0.00057 -0.01499 0.00000; energy -203253.097643
Cl1 0.00052 -0.00032 0.00006
Cl2 0.00010 0.00046 0.00199
Cl3 0.00036 -0.00369 -0.00090
Cl4 0.00034 -0.00090 0.00093
Cl5 0.00055 0.00312 0.00019
Cl6 -0.00113 -0.00084 -0.00015
Cl7 0.00759 0.02539 0.00608
Cl8 -0.00156 -0.00124 -0.00012
Cl9 -0.00151 -0.00210 0.00268
Cl10 -0.00056 -0.00043 0.00007
Cl11 0.00234 0.00054 0.00129
Cl12 0.00036 0.00084 -0.00055
Cl13 -0.00021 -0.00011 -0.00042
Cl14 -0.00038 -0.00017 0.00009
Cl15 -0.00009 -0.00083 -0.00053
Cl16 0.00132 0.00062 0.00009
Cl17 0.00025 -0.00181 -0.00012
Cl18 0.00000 0.00019 -0.00108
Cl19 -0.00169 -0.00817 -0.00371
Cl20 0.00075 0.00133 0.00030
Cl21 0.00132 -0.00027 -0.00021
Cl22 0.00056 0.00074 -0.00040
Cl23 -0.00045 -0.00039 0.00039
Cl24 0.00015 0.00059 0.00087
Cl25 0.00006 0.00043 0.00019
Cl26 -0.00142 -0.00031 -0.00069
Cl27 0.00146 -0.00040 -0.00042
K1 -0.00430 -0.00122 0.00203
K2 -0.00117 -0.00004 -0.00066
K3 0.00061 -0.00016 0.00070
K4 -0.00055 0.00036 -0.00089
Cs1 0.00019 0.00014 0.00004
Cs2 0.00148 -0.00573 0.00122
Cs3 0.00178 -0.00413 -0.00645
Au1 0.00049 -0.00004 -0.00020
Au2 0.00131 0.00068 -0.00084
Hg1 0.00179 0.00127 0.00064
Hg2 -0.00595 -0.00438 -0.00266
Hg3 -0.00128 -0.00038 0.00145
Hg4 -0.00165 0.00253 0.00050
Hg5 -0.00129 -0.00119 -0.00010
Hg6 -0.00094 -0.00020 -0.00107
Hg7 -0.00020 -0.00019 -0.00010
Hg8 -0.00011 0.00040 -0.00009
Hg9 0.00075 0.00000 0.00056

Cl7 moved by -0.00185 -0.00305 0.01457; energy -203253.097400
Cl1 0.00042 -0.00006 0.00005
Cl2 -0.00181 -0.00383 0.01114
Cl3 -0.00106 -0.00130 -0.00144
Cl4 0.00205 0.00014 0.00207
Cl5 -0.00429 0.00105 -0.00565
Cl6 -0.00122 -0.00093 0.00031
Cl7 -0.03262 -0.00120 -0.06379
Cl8 -0.00145 -0.00111 0.00038
Cl9 -0.00250 -0.00367 0.00208
Cl10 -0.00035 -0.00048 0.00137
Cl11 0.00227 0.00068 0.00057
Cl12 0.00035 0.00099 0.00021
Cl13 0.00029 0.00048 0.00013
Cl14 0.00028 -0.00043 0.00079
Cl15 0.00081 -0.00047 0.00025
Cl16 0.00130 0.00057 0.00032
Cl17 -0.00106 -0.00108 -0.00118
Cl18 0.00013 0.00030 -0.00067
Cl19 0.00029 0.00544 0.00003
Cl20 0.00061 0.00136 0.00067
Cl21 0.00098 -0.00026 0.00041
Cl22 0.00099 0.00087 0.00023
Cl23 -0.00009 -0.00043 0.00165
Cl24 0.00051 0.00052 0.00068
Cl25 -0.00048 0.00040 0.00042
Cl26 -0.00194 -0.00017 -0.00058
Cl27 -0.00005 0.00076 0.00127
K1 -0.00915 -0.00364 0.00622
K2 -0.00114 -0.00013 -0.00064
K3 0.00018 -0.00034 0.00023
K4 -0.00051 0.00025 -0.00147
Cs1 0.00016 0.00016 -0.00082
Cs2 0.00015 -0.00103 0.00133
Cs3 -0.00210 0.00494 0.01066
Au1 0.00053 0.00016 -0.00019
Au2 0.00143 0.00045 -0.00107
Hg1 0.00167 0.00089 -0.00069
Hg2 0.05055 0.00146 0.03736
Hg3 -0.00118 -0.00120 -0.00066
Hg4 -0.00075 0.00099 0.00051
Hg5 -0.00181 -0.00124 -0.00058
Hg6 -0.00138 -0.00035 0.00145
Hg7 -0.00037 -0.00015 -0.00069
Hg8 0.00104 0.00092 -0.00230
Hg9 0.00037 -0.00027 -0.00038

Cl7 moved by 0.00185 0.00305 -0.01457; energy -203253.097388
Cl1 0.00066 -0.00001 -0.00049
Cl2 0.00264 0.00458 -0.01278
Cl3 -0.00146 -0.00118 0.00035
Cl4 -0.00014 -0.00049 0.00101
Cl5 0.00308 -0.00094 0.00461
Cl6 -0.00101 -0.00079 -0.00061
Cl7 0.03398 0.00079 0.06458
Cl8 -0.00159 -0.00128 -0.00038
Cl9 0.00393 0.00444 -0.00151
Cl10 -0.00064 -0.00043 -0.00044
Cl11 0.00221 0.00081 0.00190
Cl12 0.00036 0.00072 -0.00097
Cl13 -0.00055 -0.00036 -0.00111
Cl14 -0.00108 -0.00014 -0.00065
Cl15 -0.00020 -0.00032 -0.00035
Cl16 0.00133 0.00054 -0.00014
Cl17 0.00055 -0.00012 -0.00023
Cl18 -0.00011 0.00011 -0.00149
Cl19 -0.00106 -0.00511 0.00025
Cl20 0.00087 0.00125 0.00000
Cl21 0.00147 0.00012 -0.00054
Cl22 0.00033 0.00034 -0.00056
Cl23 -0.00100 -0.00029 -0.00123
Cl24 -0.00020 0.00004 0.00116
Cl25 0.00095 0.00054 -0.00007
Cl26 -0.00104 -0.00015 -0.00057
Cl27 0.00164 -0.00087 -0.00019
K1 0.00934 0.00433 -0.00718
K2 -0.00138 -0.00026 -0.00084
K3 0.00116 -0.00001 0.00122
K4 -0.00063 0.00036 0.00013
Cs1 0.00030 0.00005 0.00057
Cs2 -0.00086 0.00198 -0.00135
Cs3 0.00232 -0.00679 -0.01005
Au1 0.00048 -0.00018 -0.00018
Au2 0.00002 0.00196 0.00026
Hg1 0.00169 0.00136 0.00143
Hg2 -0.05090 -0.00195 -0.03606
Hg3 -0.00122 0.00142 0.00114
Hg4 -0.00068 -0.00041 0.00012
Hg5 -0.00066 -0.00083 0.00033
Hg6 -0.00244 -0.00154 -0.00316
Hg7 0.00023 -0.00072 -0.00024
Hg8 -0.00171 -0.00064 0.00264
Hg9 0.00103 0.00004 0.00165

Cl8 moved by 0.01500 -0.00002 0.00002; energy -203253.097056
Cl1 0.00053 -0.00002 -0.00035
Cl2 0.00064 0.00067 -0.00082
Cl3 -0.00124 -0.00123 -0.00047
Cl4 0.00094 -0.00019 0.00171
Cl5 -0.00027 0.00014 -0.00023
Cl6 -0.00217 -0.00035 0.00005
Cl7 0.00019 -0.00012 0.00049
Cl8 -0.10115 -0.05400 -0.05653
Cl9 0.00083 0.00048 0.00037
Cl10 -0.00508 -0.00172 0.00034
Cl11 0.00222 0.00072 0.00134
Cl12 -0.00140 0.00066 0.00116
Cl13 -0.00023 0.00003 -0.00038
Cl14 -0.00053 -0.00027 0.00009
Cl15 0.00206 -0.00063 0.00091
Cl16 0.00161 0.00054 -0.00002
Cl17 -0.00041 -0.00051 -0.00102
Cl18 0.00127 0.00323 -0.00435
Cl19 -0.00040 0.00008 0.00036
Cl20 0.00534 -0.00432 0.00163
Cl21 0.00680 0.00212 -0.00439
Cl22 0.00678 0.00194 0.00237
Cl23 0.00016 -0.00055 0.00023
Cl24 0.00010 0.00028 0.00103
Cl25 -0.00019 0.00057 -0.00013
Cl26 -0.00158 -0.00020 -0.00072
Cl27 0.00089 -0.00020 0.00052
K1 -0.00002 0.00019 -0.00050
K2 0.00054 0.00280 -0.00570
K3 0.00031 -0.00116 0.00073
K4 -0.00104 0.00024 -0.00090
Cs1 0.00484 -0.00191 -0.00245
Cs2 -0.00036 0.00052 -0.00012
Cs3 0.00013 -0.00101 -0.00028
Au1 0.00141 0.00042 -0.00023
Au2 0.00070 0.00124 -0.00038
Hg1 0.08331 0.05422 0.06483
Hg2 0.00010 -0.00020 0.00049
Hg3 -0.00222 0.00107 0.00009
Hg4 -0.00220 -0.00030 0.00099
Hg5 -0.00108 -0.00119 -0.00013
Hg6 -0.00194 -0.00098 -0.00108
Hg7 0.00017 -0.00025 -0.00069
Hg8 -0.00031 -0.00074 0.00056
Hg9 0.00193 -0.00011 0.00159

Cl8 moved by -0.01500 0.00002 -0.00002; energy -203253.097091
Cl1 0.00055 -0.00005 -0.00009
Cl2 0.00022 0.00002 -0.00059
Cl3 -0.00129 -0.00124 -0.00062
Cl4 0.00094 -0.00017 0.00138
Cl5 -0.00079 -0.00001 -0.00081
Cl6 -0.00006 -0.00136 -0.00035
Cl7 0.00008 -0.00020 0.00032
Cl8 0.10026 0.05428 0.06014
Cl9 0.00070 0.00041 0.00015
Cl10 0.00403 0.00065 0.00040
Cl11 0.00226 0.00077 0.00115
Cl12 0.00208 0.00106 -0.00189
Cl13 -0.00003 0.00009 -0.00060
Cl14 -0.00028 -0.00029 0.00002
Cl15 -0.00145 -0.00017 -0.00100
Cl16 0.00102 0.00057 0.00020
Cl17 -0.00009 -0.00070 -0.00039
Cl18 -0.00125 -0.00277 0.00212
Cl19 -0.00038 0.00018 -0.00011
Cl20 -0.00395 0.00702 -0.00101
Cl21 -0.00440 -0.00229 0.00429
Cl22 -0.00525 -0.00066 -0.00260
Cl23 -0.00123 -0.00018 0.00020
Cl24 0.00019 0.00027 0.00082
Cl25 0.00065 0.00038 0.00048
Cl26 -0.00140 -0.00012 -0.00042
Cl27 0.00070 0.00011 0.00059
K1 -0.00013 0.00039 -0.00038
K2 -0.00299 -0.00319 0.00421
K3 0.00103 0.00081 0.00073
K4 -0.00011 0.00038 -0.00044
Cs1 -0.00410 0.00199 0.00205
Cs2 -0.00037 0.00045 0.00009
Cs3 0.00016 -0.00112 0.00048
Au1 -0.00041 -0.00043 -0.00015
Au2 0.00072 0.00119 -0.00040
Hg1 -0.08248 -0.05452 -0.06741
Hg2 0.00073 -0.00005 0.00099
Hg3 -0.00021 -0.00084 0.00040
Hg4 0.00076 0.00089 -0.00035
Hg5 -0.00138 -0.00089 -0.00012
Hg6 -0.00188 -0.00092 -0.00067
Hg7 -0.00030 -0.00062 -0.00025
Hg8 -0.00036 0.00102 -0.00022
Hg9 -0.00052 -0.00011 -0.00031

Cl8 moved by -0.00057 0.01499 0.00000; energy -203253.097449
Cl1 0.00071 -0.00001 -0.00058
Cl2 0.00039 0.00098 -0.00064
Cl3 -0.00125 -0.00122 -0.00053
Cl4 0.00100 -0.00020 0.00182
Cl5 -0.00034 0.00010 -0.00033
Cl6 -0.00127 0.00220 0.00048
Cl7 0.00014 -0.00011 0.00050
Cl8 -0.05115 -0.05157 -0.03409
Cl9 0.00079 0.00049 0.00030
Cl10 -0.00058 -0.00533 0.00081
Cl11 0.00214 0.00064 0.00117
Cl12 -0.00094 0.00009 0.00218
Cl13 -0.00009 -0.00008 -0.00064
Cl14 -0.00033 -0.00017 0.00013
Cl15 -0.00022 -0.00027 -0.00062
Cl16 0.00158 0.00072 0.00017
Cl17 -0.00029 -0.00059 -0.00085
Cl18 0.00262 0.00345 -0.00507
Cl19 -0.00050 -0.00017 0.00038
Cl20 -0.00210 0.00272 -0.00111
Cl21 0.00405 0.00022 -0.00235
Cl22 0.00341 0.00067 0.00117
Cl23 -0.00058 -0.00008 0.00024
Cl24 0.00012 0.00031 0.00104
Cl25 0.00036 0.00081 0.00020
Cl26 -0.00165 -0.00033 -0.00060
Cl27 0.00053 -0.00009 0.00105
K1 -0.00006 0.00006 -0.00056
K2 0.00127 0.00386 -0.00804
K3 0.00030 -0.00132 0.00057
K4 -0.00064 0.00011 -0.00031
Cs1 -0.00353 0.00209 0.00195
Cs2 -0.00038 0.00054 -0.00009
Cs3 0.00013 -0.00101 -0.00022
Au1 -0.00035 -0.00097 0.00031
Au2 0.00069 0.00121 -0.00038
Hg1 0.04990 0.04435 0.04178
Hg2 0.00023 -0.00020 0.00047
Hg3 -0.00118 0.00081 -0.00053
Hg4 -0.00077 0.00035 0.00083
Hg5 -0.00124 -0.00139 -0.00040
Hg6 -0.00185 -0.00090 -0.00096
Hg7 0.00023 -0.00010 -0.00088
Hg8 -0.00047 -0.00093 0.00002
Hg9 0.00117 0.00028 0.00221

Cl8 moved by 0.00057 -0.01499 0.00000; energy -203253.097484
Cl1 0.00038 -0.00006 0.00013
Cl2 0.00047 -0.00028 -0.00078
Cl3 -0.00129 -0.00125 -0.00055
Cl4 0.00088 -0.00015 0.00128
Cl5 -0.00072 0.00003 -0.00070
Cl6 -0.00096 -0.00393 -0.00080
Cl7 0.00014 -0.00020 0.00032
Cl8 0.04932 0.04906 0.03518
Cl9 0.00074 0.00040 0.00022
Cl10 -0.00055 0.00442 0.00001
Cl11 0.00234 0.00086 0.00132
Cl12 0.00161 0.00162 -0.00289
Cl13 -0.00018 0.00020 -0.00034
Cl14 -0.00048 -0.00039 -0.00002
Cl15 0.00082 -0.00053 0.00052
Cl16 0.00105 0.00039 0.00002
Cl17 -0.00022 -0.00062 -0.00056
Cl18 -0.00252 -0.00299 0.00280
Cl19 -0.00028 0.00043 -0.00013
Cl20 0.00351 -0.00013 0.00174
Cl21 -0.00157 -0.00035 0.00218
Cl22 -0.00205 0.00052 -0.00148
Cl23 -0.00050 -0.00064 0.00019
Cl24 0.00017 0.00025 0.00081
Cl25 0.00010 0.00014 0.00015
Cl26 -0.00133 0.00001 -0.00054
Cl27 0.00104 -0.00001 0.00005
K1 -0.00009 0.00051 -0.00033
K2 -0.00384 -0.00422 0.00671
K3 0.00104 0.00096 0.00088
K4 -0.00051 0.00050 -0.00102
Cs1 0.00405 -0.00186 -0.00223
Cs2 -0.00035 0.00042 0.00006
Cs3 0.00016 -0.00113 0.00040
Au1 0.00137 0.00095 -0.00068
Au2 0.00073 0.00122 -0.00040
Hg1 -0.04769 -0.04203 -0.04202
Hg2 0.00059 -0.00005 0.00100
Hg3 -0.00124 -0.00057 0.00102
Hg4 -0.00067 0.00025 -0.00018
Hg5 -0.00122 -0.00069 0.00015
Hg6 -0.00197 -0.00100 -0.00079
Hg7 -0.00036 -0.00078 -0.00007
Hg8 -0.00018 0.00120 0.00032
Hg9 0.00024 -0.00049 -0.00092

Cl8 moved by -0.00185 -0.00305 0.01457; energy -203253.097403
Cl1 0.00022 -0.00011 0.00049
Cl2 0.00049 0.00049 -0.00080
Cl3 -0.00138 -0.00138 -0.00016
Cl4 0.00123 -0.00016 0.00258
Cl5 -0.00030 0.00011 -0.00013
Cl6 -0.00135 -0.00014 -0.00043
Cl7 0.00020 -0.00006 0.00079
Cl8 -0.03412 -0.01908 -0.06750
Cl9 0.00089 0.00053 0.00074
Cl10 -0.00125 -0.00070 -0.00423
Cl11 0.00268 0.00102 0.00224
Cl12 -0.00287 0.00137 0.00639
Cl13 0.00003 -0.00011 -0.00035
Cl14 -0.00019 -0.00010 0.00026
Cl15 0.00158 -0.00076 0.00069
Cl16 0.00132 0.00071 0.00017
Cl17 -0.00050 -0.00067 -0.00039
Cl18 -0.00329 -0.00380 0.00159
Cl19 -0.00065 0.00033 0.00078
Cl20 0.00332 -0.00122 -0.00026
Cl21 0.00011 -0.00115 -0.00115
Cl22 0.00268 0.00094 0.00046
Cl23 -0.00055 -0.00045 -0.00057
Cl24 0.00001 0.00030 0.00130
Cl25 -0.00022 -0.00006 -0.00058
Cl26 -0.00187 -0.00025 -0.00037
Cl27 0.00012 0.00031 0.00114
K1 -0.00012 0.00018 -0.00100
K2 -0.00577 -0.00785 0.01381
K3 0.00043 -0.00080 0.00144
K4 -0.00052 0.00038 -0.00082
Cs1 -0.00327 0.00186 0.00285
Cs2 -0.00040 0.00051 -0.00080
Cs3 -0.00008 -0.00116 -0.00064
Au1 0.00064 -0.00007 -0.00018
Au2 0.00077 0.00140 -0.00036
Hg1 0.04548 0.03092 0.04616
Hg2 0.00026 -0.00038 -0.00002
Hg3 -0.00062 0.00010 0.00004
Hg4 -0.00121 0.00004 -0.00028
Hg5 -0.00111 -0.00189 -0.00060
Hg6 -0.00208 -0.00123 -0.00206
Hg7 0.00072 0.00005 -0.00236
Hg8 0.00006 0.00092 0.00190
Hg9 0.00048 0.00109 0.00024

Cl8 moved by 0.00185 0.00305 -0.01457; energy -203253.097395
Cl1 0.00086 0.00004 -0.00092
Cl2 0.00037 0.00020 -0.00062
Cl3 -0.00115 -0.00109 -0.00092
Cl4 0.00065 -0.00019 0.00051
Cl5 -0.00077 0.00001 -0.00090
Cl6 -0.00087 -0.00156 0.00013
Cl7 0.00007 -0.00026 0.00002
Cl8 0.03220 0.01793 0.06678
Cl9 0.00065 0.00035 -0.00022
Cl10 0.00013 -0.00031 0.00515
Cl11 0.00181 0.00048 0.00026
Cl12 0.00358 0.00032 -0.00721
Cl13 -0.00030 0.00023 -0.00063
Cl14 -0.00062 -0.00047 -0.00014
Cl15 -0.00096 -0.00004 -0.00079
Cl16 0.00131 0.00040 0.00002
Cl17 -0.00001 -0.00054 -0.00102
Cl18 0.00341 0.00432 -0.00382
Cl19 -0.00013 -0.00006 -0.00053
Cl20 -0.00183 0.00381 0.00093
Cl21 0.00236 0.00100 0.00097
Cl22 -0.00134 0.00026 -0.00078
Cl23 -0.00053 -0.00027 0.00099
Cl24 0.00028 0.00025 0.00055
Cl25 0.00068 0.00101 0.00092
Cl26 -0.00110 -0.00007 -0.00077
Cl27 0.00144 -0.00040 -0.00003
K1 -0.00003 0.00040 0.00012
K2 0.00297 0.00698 -0.01439
K3 0.00091 0.00045 0.00004
K4 -0.00063 0.00024 -0.00052
Cs1 0.00379 -0.00169 -0.00309
Cs2 -0.00033 0.00045 0.00077
Cs3 0.00037 -0.00098 0.00082
Au1 0.00036 0.00006 -0.00019
Au2 0.00064 0.00103 -0.00042
Hg1 -0.04305 -0.02936 -0.04544
Hg2 0.00056 0.00012 0.00149
Hg3 -0.00178 0.00012 0.00046
Hg4 -0.00023 0.00055 0.00092
Hg5 -0.00135 -0.00018 0.00034
Hg6 -0.00175 -0.00067 0.00030
Hg7 -0.00086 -0.00093 0.00141
Hg8 -0.00072 -0.00064 -0.00155
Hg9 0.00092 -0.00131 0.00100

Cl9 moved by 0.01500 -0.00002 0.00002; energy -203253.097098
Cl1 0.00812 0.00212 -0.00573
Cl2 0.00039 0.00037 -0.00080
Cl3 -0.00195 -0.00024 -0.00020
Cl4 0.00152 -0.00028 0.00156
Cl5 -0.00058 0.00001 -0.00041
Cl6 -0.00112 -0.00086 0.00006
Cl7 0.00098 0.00214 -0.00233
Cl8 -0.00146 -0.00117 0.00014
Cl9 -0.09785 -0.04144 -0.05934
Cl10 -0.00037 -0.00037 0.00065
Cl11 -0.00220 0.00007 0.00108
Cl12 0.00061 0.00098 -0.00045
Cl13 0.00290 -0.00043 0.00124
Cl14 0.00403 0.00070 0.00152
Cl15 0.00026 -0.00035 0.00006
Cl16 0.00183 -0.00072 -0.00165
Cl17 -0.00012 -0.00061 -0.00081
Cl18 -0.00021 0.00023 -0.00163
Cl19 -0.00246 -0.00021 0.00205
Cl20 0.00073 0.00127 0.00048
Cl21 0.00116 0.00000 0.00012
Cl22 0.00073 0.00057 0.00002
Cl23 -0.00056 -0.00032 0.00034
Cl24 0.00366 -0.00322 0.00110
Cl25 0.00031 0.00053 0.00033
Cl26 -0.00190 -0.00007 -0.00090
Cl27 0.00068 -0.00012 0.00046
K1 -0.00049 0.00022 -0.00056
K2 -0.00139 -0.00020 -0.00120
K3 0.00064 -0.00013 0.00062
K4 0.00055 0.00151 -0.00361
Cs1 0.00025 0.00003 -0.00024
Cs2 0.00680 -0.00153 -0.00343
Cs3 0.00012 -0.00206 0.00002
Au1 0.00044 0.00008 -0.00017
Au2 0.00108 0.00164 -0.00048
Hg1 0.00150 0.00104 0.00008
Hg2 0.00163 0.00002 0.00161
Hg3 -0.00100 0.00029 -0.00007
Hg4 -0.00048 0.00007 0.00014
Hg5 -0.00264 -0.00040 0.00085
Hg6 0.07762 0.04326 0.06786
Hg7 -0.00008 -0.00145 -0.00007
Hg8 -0.00038 0.00006 -0.00005
Hg9 -0.00130 -0.00103 0.00174

Cl9 moved by -0.01500 0.00002 -0.00002; energy -203253.097065
Cl1 -0.00714 -0.00223 0.00535
Cl2 0.00047 0.00031 -0.00062
Cl3 -0.00058 -0.00222 -0.00088
Cl4 0.00037 -0.00007 0.00153
Cl5 -0.00049 0.00011 -0.00063
Cl6 -0.00111 -0.00085 -0.00036
Cl7 -0.00071 -0.00242 0.00310
Cl8 -0.00158 -0.00122 -0.00014
Cl9 0.10142 0.04471 0.06367
Cl10 -0.00062 -0.00053 0.00028
Cl11 0.00660 0.00130 0.00121
Cl12 0.00010 0.00073 -0.00032
Cl13 -0.00313 0.00052 -0.00219
Cl14 -0.00469 -0.00122 -0.00134
Cl15 0.00034 -0.00045 -0.00017
Cl16 0.00084 0.00185 0.00186
Cl17 -0.00039 -0.00060 -0.00060
Cl18 0.00024 0.00017 -0.00054
Cl19 0.00166 0.00047 -0.00177
Cl20 0.00075 0.00134 0.00019
Cl21 0.00129 -0.00014 -0.00025
Cl22 0.00058 0.00064 -0.00035
Cl23 -0.00052 -0.00040 0.00008
Cl24 -0.00342 0.00382 0.00073
Cl25 0.00015 0.00042 0.00002
Cl26 -0.00107 -0.00025 -0.00024
Cl27 0.00088 0.00002 0.00063
K1 0.00034 0.00036 -0.00032
K2 -0.00113 -0.00019 -0.00027
K3 0.00070 -0.00021 0.00083
K4 -0.00165 -0.00090 0.00226
Cs1 0.00021 0.00019 -0.00001
Cs2 -0.00711 0.00235 0.00319
Cs3 0.00019 -0.00009 0.00017
Au1 0.00057 -0.00010 -0.00020
Au2 0.00033 0.00080 -0.00030
Hg1 0.00186 0.00122 0.00068
Hg2 -0.00079 -0.00025 -0.00013
Hg3 -0.00140 -0.00007 0.00057
Hg4 -0.00095 0.00052 0.00049
Hg5 0.00014 -0.00167 -0.00110
Hg6 -0.08388 -0.04736 -0.07313
Hg7 -0.00007 0.00057 -0.00087
Hg8 -0.00028 0.00022 0.00039
Hg9 0.00269 0.00079 -0.00047

Cl9 moved by -0.00057 0.01499 0.00000; energy -203253.097570
Cl1 0.00359 -0.00012 -0.00269
Cl2 0.00055 0.00047 -0.00100
Cl3 -0.00128 0.00166 0.00004
Cl4 0.00100 0.00004 0.00158
Cl5 -0.00043 -0.00001 -0.00055
Cl6 -0.00121 -0.00094 0.00008
Cl7 0.00215 0.00237 -0.00290
Cl8 -0.00149 -0.00115 0.00010
Cl9 -0.03808 -0.03659 -0.03642
Cl10 -0.00041 -0.00036 0.00060
Cl11 0.00135 -0.00381 0.00107
Cl12 0.00030 0.00152 -0.00032
Cl13 -0.00112 0.00047 -0.00142
Cl14 0.00163 -0.00011 0.00062
Cl15 0.00032 -0.00033 0.00006
Cl16 -0.00079 0.00181 0.00206
Cl17 -0.00016 -0.00046 -0.00062
Cl18 -0.00013 0.00016 -0.00130
Cl19 -0.00169 -0.00087 0.00255
Cl20 0.00074 0.00125 0.00034
Cl21 0.00116 0.00001 0.00011
Cl22 0.00078 0.00057 0.00008
Cl23 -0.00050 -0.00036 0.00026
Cl24 -0.00117 0.00096 0.00018
Cl25 0.00025 0.00052 0.00020
Cl26 -0.00121 0.00048 -0.00083
Cl27 0.00068 -0.00019 0.00054
K1 -0.00018 0.00013 -0.00017
K2 -0.00130 -0.00026 -0.00106
K3 0.00065 -0.00014 0.00072
K4 0.00031 0.00166 -0.00366
Cs1 0.00024 -0.00010 -0.00031
Cs2 -0.00425 0.00182 0.00200
Cs3 0.00008 -0.00192 -0.00011
Au1 0.00057 0.00009 -0.00021
Au2 0.00006 0.00054 0.00019
Hg1 0.00157 0.00095 0.00017
Hg2 0.00100 0.00010 0.00227
Hg3 -0.00101 0.00036 -0.00011
Hg4 -0.00061 0.00001 -0.00003
Hg5 -0.00102 -0.00054 0.00006
Hg6 0.03941 0.03178 0.03714
Hg7 -0.00053 -0.00135 -0.00054
Hg8 -0.00040 0.00005 0.00011
Hg9 0.00056 -0.00017 0.00114

Cl9 moved by 0.00057 -0.01499 0.00000; energy -203253.097560
Cl1 -0.00248 0.00006 0.00221
Cl2 0.00031 0.00021 -0.00042
Cl3 -0.00125 -0.00414 -0.00113
Cl4 0.00088 -0.00039 0.00151
Cl5 -0.00064 0.00013 -0.00048
Cl6 -0.00101 -0.00077 -0.00038
Cl7 -0.00182 -0.00264 0.00363
Cl8 -0.00155 -0.00124 -0.00010
Cl9 0.04031 0.03700 0.03763
Cl10 -0.00057 -0.00054 0.00033
Cl11 0.00299 0.00531 0.00131
Cl12 0.00040 0.00021 -0.00044
Cl13 0.00086 -0.00035 0.00046
Cl14 -0.00240 -0.00045 -0.00050
Cl15 0.00028 -0.00046 -0.00017
Cl16 0.00338 -0.00069 -0.00183
Cl17 -0.00034 -0.00075 -0.00079
Cl18 0.00014 0.00025 -0.00087
Cl19 0.00089 0.00114 -0.00226
Cl20 0.00073 0.00135 0.00032
Cl21 0.00129 -0.00015 -0.00024
Cl22 0.00054 0.00065 -0.00041
Cl23 -0.00059 -0.00036 0.00017
Cl24 0.00144 -0.00042 0.00165
Cl25 0.00021 0.00043 0.00014
Cl26 -0.00177 -0.00081 -0.00029
Cl27 0.00089 0.00010 0.00055
K1 0.00003 0.00044 -0.00071
K2 -0.00123 -0.00013 -0.00042
K3 0.00070 -0.00021 0.00074
K4 -0.00145 -0.00100 0.00233
Cs1 0.00022 0.00031 0.00006
Cs2 0.00354 -0.00082 -0.00204
Cs3 0.00023 -0.00019 0.00031
Au1 0.00045 -0.00011 -0.00016
Au2 0.00136 0.00190 -0.00097
Hg1 0.00179 0.00131 0.00059
Hg2 -0.00017 -0.00033 -0.00078
Hg3 -0.00139 -0.00013 0.00061
Hg4 -0.00082 0.00057 0.00067
Hg5 -0.00146 -0.00153 -0.00030
Hg6 -0.04388 -0.03336 -0.03949
Hg7 0.00040 0.00046 -0.00040
Hg8 -0.00026 0.00023 0.00023
Hg9 0.00084 -0.00006 0.00015

Cl9 moved by -0.00185 -0.00305 0.01457; energy -203253.097378
Cl1 -0.00078 -0.00101 -0.00166
Cl2 0.00007 0.00015 0.00005
Cl3 -0.00134 -0.00015 -0.00076
Cl4 0.00095 -0.00035 0.00081
Cl5 -0.00034 -0.00020 -0.00042
Cl6 -0.00121 -0.00083 0.00029
Cl7 -0.00268 -0.00334 0.00240
Cl8 -0.00143 -0.00116 0.00047
Cl9 -0.03714 -0.02415 -0.07187
Cl10 -0.00036 -0.00035 0.00079
Cl11 0.00093 0.00078 -0.00353
Cl12 0.00037 0.00095 -0.00034
Cl13 0.00201 -0.00053 0.00092
Cl14 0.00196 0.00029 0.00032
Cl15 0.00067 -0.00014 0.00053
Cl16 -0.00095 0.00232 0.00168
Cl17 -0.00042 -0.00040 -0.00062
Cl18 -0.00020 0.00021 -0.00088
Cl19 -0.00435 0.00048 0.00803
Cl20 0.00079 0.00114 0.00083
Cl21 0.00090 0.00019 0.00072
Cl22 0.00114 0.00052 0.00083
Cl23 -0.00036 -0.00015 0.00099
Cl24 0.00222 -0.00137 0.00003
Cl25 0.00035 0.00058 0.00075
Cl26 -0.00216 -0.00088 -0.00103
Cl27 0.00038 -0.00014 0.00074
K1 0.00002 0.00038 -0.00051
K2 -0.00135 -0.00028 -0.00142
K3 0.00056 -0.00014 0.00003
K4 -0.00232 -0.00207 0.00713
Cs1 0.00021 -0.00003 -0.00093
Cs2 -0.00539 0.00216 0.00363
Cs3 -0.00005 -0.00175 0.00097
Au1 0.00043 0.00012 -0.00015
Au2 0.00061 0.00111 -0.00039
Hg1 0.00164 0.00102 -0.00053
Hg2 0.00007 0.00141 0.00034
Hg3 -0.00056 0.00059 -0.00165
Hg4 -0.00046 -0.00098 -0.00072
Hg5 -0.00101 -0.00114 0.00082
Hg6 0.04844 0.02750 0.05307
Hg7 0.00054 0.00023 0.00124
Hg8 -0.00036 -0.00008 -0.00116
Hg9 -0.00002 -0.00048 0.00016

Cl9 moved by 0.00185 0.00305 -0.01457; energy -203253.097378
Cl1 0.00188 0.00094 0.00116
Cl2 0.00079 0.00053 -0.00146
Cl3 -0.00120 -0.00230 -0.00032
Cl4 0.00094 0.00000 0.00227
Cl5 -0.00073 0.00032 -0.00061
Cl6 -0.00101 -0.00088 -0.00059
Cl7 0.00304 0.00311 -0.00163
Cl8 -0.00162 -0.00123 -0.00046
Cl9 0.04012 0.02618 0.07233
Cl10 -0.00063 -0.00055 0.00014
Cl11 0.00340 0.00062 0.00600
Cl12 0.00034 0.00077 -0.00042
Cl13 -0.00224 0.00063 -0.00188
Cl14 -0.00274 -0.00085 -0.00022
Cl15 -0.00007 -0.00065 -0.00064
Cl16 0.00355 -0.00117 -0.00147
Cl17 -0.00009 -0.00081 -0.00078
Cl18 0.00021 0.00020 -0.00129
Cl19 0.00359 -0.00023 -0.00787
Cl20 0.00070 0.00147 -0.00016
Cl21 0.00156 -0.00033 -0.00085
Cl22 0.00018 0.00070 -0.00116
Cl23 -0.00072 -0.00056 -0.00056
Cl24 -0.00190 0.00191 0.00181
Cl25 0.00012 0.00037 -0.00040
Cl26 -0.00083 0.00054 -0.00011
Cl27 0.00120 0.00004 0.00036
K1 -0.00017 0.00019 -0.00038
K2 -0.00118 -0.00011 -0.00006
K3 0.00078 -0.00020 0.00141
K4 0.00107 0.00252 -0.00786
Cs1 0.00025 0.00025 0.00068
Cs2 0.00476 -0.00124 -0.00365
Cs3 0.00034 -0.00039 -0.00076
Au1 0.00058 -0.00014 -0.00022
Au2 0.00080 0.00133 -0.00039
Hg1 0.00172 0.00124 0.00128
Hg2 0.00075 -0.00165 0.00111
Hg3 -0.00185 -0.00037 0.00215
Hg4 -0.00097 0.00158 0.00135
Hg5 -0.00146 -0.00092 -0.00106
Hg6 -0.05367 -0.03033 -0.05525
Hg7 -0.00067 -0.00111 -0.00216
Hg8 -0.00030 0.00036 0.00148
Hg9 0.00141 0.00024 0.00112

Cl10 moved by 0.01500 -0.00002 0.00002; energy -203253.097027
Cl1 0.00075 0.00017 -0.00025
Cl2 0.00042 0.00037 -0.00082
Cl3 -0.00124 -0.00126 -0.00044
Cl4 0.00060 -0.00018 0.00097
Cl5 -0.00045 0.00009 -0.00040
Cl6 0.00273 -0.00443 0.00025
Cl7 0.00016 -0.00009 0.00057
Cl8 -0.00604 -0.00130 -0.00123
Cl9 0.00089 0.00053 0.00043
Cl10 -0.10692 -0.06210 -0.05992
Cl11 0.00231 0.00078 0.00135
Cl12 0.00739 0.00253 -0.00632
Cl13 -0.00051 0.00010 -0.00078
Cl14 -0.00009 -0.00103 -0.00100
Cl15 0.00024 -0.00044 -0.00016
Cl16 0.00642 0.00189 0.00204
Cl17 -0.00022 -0.00063 -0.00058
Cl18 0.00051 0.00014 -0.00112
Cl19 -0.00046 0.00020 0.00027
Cl20 -0.00007 0.00246 0.00061
Cl21 -0.00103 -0.00074 0.00125
Cl22 0.00091 0.00056 -0.00019
Cl23 0.00130 0.00315 -0.00289
Cl24 0.00014 0.00025 0.00111
Cl25 0.00017 0.00042 0.00027
Cl26 0.00065 -0.00007 0.00058
Cl27 0.00069 -0.00002 0.00062
K1 -0.00009 0.00033 -0.00052
K2 -0.00119 -0.00003 -0.00116
K3 0.00022 -0.00030 0.00060
K4 -0.00080 -0.00050 -0.00076
Cs1 0.00655 -0.00153 -0.00273
Cs2 -0.00033 0.00041 -0.00010
Cs3 0.00030 -0.00034 -0.00269
Au1 0.00097 0.00029 -0.00017
Au2 0.00066 0.00129 -0.00036
Hg1 0.09055 0.06231 0.07045
Hg2 0.00031 -0.00019 0.00059
Hg3 -0.00102 0.00001 0.00011
Hg4 -0.00053 0.00042 0.00007
Hg5 -0.00267 -0.00025 0.00068
Hg6 -0.00208 -0.00103 -0.00112
Hg7 -0.00180 -0.00131 0.00064
Hg8 0.00093 0.00011 0.00122
Hg9 0.00077 -0.00105 0.00101

Cl10 moved by -0.01500 0.00002 -0.00002; energy -203253.097053
Cl1 0.00033 -0.00025 -0.00019
Cl2 0.00044 0.00032 -0.00060
Cl3 -0.00129 -0.00121 -0.00064
Cl4 0.00128 -0.00017 0.00212
Cl5 -0.00061 0.00004 -0.00063
Cl6 -0.00489 0.00265 -0.00053
Cl7 0.00012 -0.00022 0.00025
Cl8 0.00306 -0.00093 0.00143
Cl9 0.00065 0.00036 0.00008
Cl10 0.10359 0.05808 0.05721
Cl11 0.00217 0.00071 0.00113
Cl12 -0.00661 -0.00078 0.00550
Cl13 0.00024 0.00002 -0.00020
Cl14 -0.00075 0.00045 0.00109
Cl15 0.00036 -0.00035 0.00005
Cl16 -0.00396 -0.00085 -0.00195
Cl17 -0.00028 -0.00058 -0.00083
Cl18 -0.00050 0.00027 -0.00105
Cl19 -0.00031 0.00007 -0.00003
Cl20 0.00155 0.00014 0.00006
Cl21 0.00351 0.00060 -0.00142
Cl22 0.00041 0.00065 -0.00014
Cl23 -0.00240 -0.00394 0.00338
Cl24 0.00015 0.00031 0.00074
Cl25 0.00029 0.00053 0.00007
Cl26 -0.00364 -0.00024 -0.00174
Cl27 0.00088 -0.00008 0.00047
K1 -0.00006 0.00025 -0.00036
K2 -0.00133 -0.00036 -0.00032
K3 0.00113 -0.00005 0.00085
K4 -0.00035 0.00112 -0.00058
Cs1 -0.00651 0.00188 0.00266
Cs2 -0.00040 0.00055 0.00007
Cs3 -0.00004 -0.00181 0.00296
Au1 0.00006 -0.00031 -0.00019
Au2 0.00076 0.00114 -0.00042
Hg1 -0.08441 -0.05704 -0.06638
Hg2 0.00051 -0.00006 0.00089
Hg3 -0.00140 0.00022 0.00039
Hg4 -0.00092 0.00017 0.00057
Hg5 0.00024 -0.00182 -0.00093
Hg6 -0.00174 -0.00087 -0.00063
Hg7 0.00167 0.00044 -0.00157
Hg8 -0.00160 0.00016 -0.00088
Hg9 0.00065 0.00082 0.00026

Cl10 moved by -0.00057 0.01499 0.00000; energy -203253.097444
Cl1 0.00047 0.00067 -0.00012
Cl2 0.00061 0.00049 -0.00107
Cl3 -0.00125 -0.00128 -0.00049
Cl4 0.00078 -0.00020 0.00133
Cl5 -0.00051 0.00010 -0.00050
Cl6 -0.00270 -0.00034 -0.00094
Cl7 0.00017 -0.00018 0.00037
Cl8 -0.00247 -0.00612 -0.00127
Cl9 0.00084 0.00053 0.00038
Cl10 -0.05730 -0.05314 -0.04318
Cl11 0.00229 0.00079 0.00135
Cl12 0.00348 0.00061 -0.00324
Cl13 0.00011 0.00047 -0.00071
Cl14 -0.00169 0.00037 0.00119
Cl15 0.00018 -0.00053 -0.00008
Cl16 0.00420 0.00088 0.00100
Cl17 -0.00014 -0.00066 -0.00045
Cl18 0.00003 0.00043 -0.00106
Cl19 -0.00048 0.00021 0.00031
Cl20 0.00065 0.00508 0.00082
Cl21 -0.00024 -0.00157 0.00267
Cl22 0.00092 0.00073 0.00002
Cl23 0.00284 0.00356 -0.00345
Cl24 0.00005 0.00018 0.00118
Cl25 0.00036 0.00037 0.00013
Cl26 -0.00186 -0.00004 -0.00112
Cl27 0.00077 0.00001 0.00064
K1 -0.00011 0.00032 -0.00045
K2 -0.00125 -0.00002 -0.00104
K3 0.00057 -0.00039 0.00104
K4 -0.00074 -0.00076 -0.00077
Cs1 -0.00360 0.00150 0.00169
Cs2 -0.00036 0.00031 -0.00020
Cs3 0.00068 -0.00032 -0.00399
Au1 -0.00033 -0.00063 0.00043
Au2 0.00076 0.00132 -0.00041
Hg1 0.05879 0.05010 0.04797
Hg2 0.00037 -0.00022 0.00072
Hg3 -0.00115 -0.00010 -0.00012
Hg4 -0.00047 0.00051 -0.00007
Hg5 -0.00140 -0.00041 -0.00005
Hg6 -0.00199 -0.00109 -0.00111
Hg7 -0.00021 -0.00068 0.00012
Hg8 0.00001 0.00017 0.00191
Hg9 0.00033 -0.00101 0.00059

Cl10 moved by 0.00057 -0.01499 0.00000; energy -203253.097457
Cl1 0.00062 -0.00076 -0.00033
Cl2 0.00025 0.00020 -0.00034
Cl3 -0.00128 -0.00119 -0.00059
Cl4 0.00110 -0.00016 0.00176
Cl5 -0.00056 0.00003 -0.00053
Cl6 0.00052 -0.00136 0.00066
Cl7 0.00010 -0.00013 0.00044
Cl8 -0.00044 0.00371 0.00139
Cl9 0.00069 0.00035 0.00013
Cl10 0.05469 0.05217 0.04266
Cl11 0.00219 0.00070 0.00113
Cl12 -0.00281 0.00110 0.00251
Cl13 -0.00037 -0.00034 -0.00028
Cl14 0.00090 -0.00095 -0.00111
Cl15 0.00042 -0.00026 -0.00003
Cl16 -0.00162 0.00023 -0.00082
Cl17 -0.00036 -0.00054 -0.00097
Cl18 -0.00001 -0.00002 -0.00111
Cl19 -0.00029 0.00006 -0.00007
Cl20 0.00083 -0.00246 -0.00015
Cl21 0.00272 0.00144 -0.00286
Cl22 0.00040 0.00048 -0.00035
Cl23 -0.00403 -0.00437 0.00398
Cl24 0.00024 0.00038 0.00066
Cl25 0.00011 0.00058 0.00022
Cl26 -0.00113 -0.00028 -0.00002
Cl27 0.00080 -0.00010 0.00045
K1 -0.00004 0.00025 -0.00044
K2 -0.00126 -0.00037 -0.00043
K3 0.00077 0.00004 0.00041
K4 -0.00040 0.00139 -0.00056
Cs1 0.00403 -0.00132 -0.00193
Cs2 -0.00037 0.00066 0.00017
Cs3 -0.00039 -0.00187 0.00421
Au1 0.00133 0.00060 -0.00080
Au2 0.00066 0.00111 -0.00038
Hg1 -0.05382 -0.04760 -0.04598
Hg2 0.00046 -0.00003 0.00075
Hg3 -0.00126 0.00033 0.00062
Hg4 -0.00097 0.00008 0.00071
Hg5 -0.00104 -0.00167 -0.00021
Hg6 -0.00182 -0.00080 -0.00064
Hg7 0.00007 -0.00019 -0.00107
Hg8 -0.00068 0.00009 -0.00159
Hg9 0.00107 0.00080 0.00069

Cl10 moved by -0.00185 -0.00305 0.01457; energy -203253.097437
Cl1 0.00059 0.00000 -0.00023
Cl2 0.00004 0.00015 0.00000
Cl3 -0.00112 -0.00150 0.00007
Cl4 0.00069 -0.00021 0.00172
Cl5 -0.00044 0.00012 -0.00004
Cl6 0.00068 -0.00213 -0.00083
Cl7 0.00033 0.00023 0.00140
Cl8 -0.00068 0.00027 -0.00415
Cl9 0.00091 0.00055 0.00058
Cl10 -0.03242 -0.02613 -0.06390
Cl11 0.00237 0.00079 0.00167
Cl12 -0.00120 -0.00003 -0.00082
Cl13 -0.00063 -0.00040 -0.00096
Cl14 -0.00162 0.00053 0.00075
Cl15 -0.00001 -0.00048 0.00012
Cl16 0.00367 0.00125 0.00052
Cl17 0.00013 -0.00076 0.00026
Cl18 -0.00005 0.00007 -0.00176
Cl19 -0.00072 0.00043 0.00089
Cl20 0.00067 0.00213 0.00004
Cl21 -0.00215 0.00019 0.00879
Cl22 0.00070 0.00074 -0.00002
Cl23 -0.00426 -0.00434 0.00170
Cl24 0.00009 0.00031 0.00123
Cl25 0.00045 0.00020 0.00027
Cl26 -0.00053 -0.00035 0.00009
Cl27 0.00101 0.00019 0.00102
K1 -0.00015 0.00031 -0.00109
K2 -0.00163 -0.00022 -0.00141
K3 0.00070 -0.00016 0.00063
K4 -0.00074 -0.00005 -0.00009
Cs1 -0.00414 0.00157 0.00272
Cs2 -0.00036 0.00040 -0.00064
Cs3 -0.00147 -0.00437 0.01415
Au1 0.00054 -0.00023 -0.00015
Au2 0.00063 0.00129 -0.00035
Hg1 0.04335 0.03046 0.04009
Hg2 0.00026 -0.00033 -0.00044
Hg3 -0.00101 -0.00077 -0.00063
Hg4 0.00006 0.00064 -0.00156
Hg5 -0.00112 -0.00110 0.00064
Hg6 -0.00197 -0.00102 -0.00169
Hg7 -0.00043 -0.00052 -0.00088
Hg8 -0.00022 0.00182 0.00020
Hg9 0.00120 0.00046 0.00209

Cl10 moved by 0.00185 0.00305 -0.01457; energy -203253.097413
Cl1 0.00049 -0.00007 -0.00020
Cl2 0.00082 0.00053 -0.00143
Cl3 -0.00142 -0.00096 -0.00117
Cl4 0.00120 -0.00014 0.00137
Cl5 -0.00063 0.00001 -0.00100
Cl6 -0.00292 0.00044 0.00053
Cl7 -0.00006 -0.00055 -0.00060
Cl8 -0.00223 -0.00256 0.00419
Cl9 0.00062 0.00033 -0.00007
Cl10 0.03084 0.02451 0.06576
Cl11 0.00211 0.00071 0.00081
Cl12 0.00188 0.00176 0.00011
Cl13 0.00036 0.00052 -0.00001
Cl14 0.00082 -0.00111 -0.00065
Cl15 0.00061 -0.00031 -0.00024
Cl16 -0.00109 -0.00015 -0.00033
Cl17 -0.00063 -0.00045 -0.00167
Cl18 0.00007 0.00034 -0.00040
Cl19 -0.00005 -0.00017 -0.00065
Cl20 0.00081 0.00046 0.00062
Cl21 0.00459 -0.00029 -0.00876
Cl22 0.00061 0.00047 -0.00032
Cl23 0.00308 0.00354 -0.00126
Cl24 0.00021 0.00024 0.00061
Cl25 0.00002 0.00074 0.00007
Cl26 -0.00247 0.00003 -0.00123
Cl27 0.00057 -0.00029 0.00007
K1 0.00000 0.00026 0.00021
K2 -0.00090 -0.00017 -0.00006
K3 0.00065 -0.00019 0.00084
K4 -0.00040 0.00067 -0.00126
Cs1 0.00453 -0.00132 -0.00299
Cs2 -0.00037 0.00056 0.00062
Cs3 0.00184 0.00241 -0.01480
Au1 0.00048 0.00020 -0.00022
Au2 0.00079 0.00114 -0.00043
Hg1 -0.03941 -0.02771 -0.03964
Hg2 0.00057 0.00009 0.00193
Hg3 -0.00140 0.00099 0.00115
Hg4 -0.00149 -0.00004 0.00221
Hg5 -0.00132 -0.00098 -0.00091
Hg6 -0.00185 -0.00088 -0.00006
Hg7 0.00029 -0.00035 -0.00007
Hg8 -0.00042 -0.00156 0.00020
Hg9 0.00020 -0.00069 -0.00083

Cl11 moved by 0.01500 -0.00002 0.00002; energy -203253.097069
Cl1 -0.00158 -0.00045 0.00165
Cl2 0.00067 0.00066 -0.00082
Cl3 0.00312 -0.00703 0.00008
Cl4 0.00160 0.00232 -0.00101
Cl5 -0.00096 0.00024 -0.00088
Cl6 -0.00117 -0.00083 -0.00003
Cl7 0.00083 -0.00023 0.00051
Cl8 -0.00154 -0.00130 0.00043
Cl9 -0.00361 -0.00048 -0.00169
Cl10 -0.00043 -0.00040 0.00062
Cl11 -0.10399 -0.04591 -0.06880
Cl12 0.00032 0.00086 -0.00041
Cl13 -0.00023 0.00004 -0.00059
Cl14 -0.00027 -0.00029 -0.00004
Cl15 -0.00002 -0.00059 -0.00029
Cl16 0.00119 0.00058 0.00017
Cl17 0.00479 0.00025 0.00125
Cl18 0.00004 0.00019 -0.00084
Cl19 0.00759 0.00186 -0.00597
Cl20 0.00077 0.00129 0.00040
Cl21 0.00142 -0.00006 0.00022
Cl22 0.00056 0.00074 -0.00059
Cl23 -0.00048 -0.00032 0.00030
Cl24 -0.00123 0.00132 0.00137
Cl25 0.00046 0.00071 0.00051
Cl26 -0.00153 -0.00023 -0.00045
Cl27 0.00322 -0.00043 0.00173
K1 -0.00024 -0.00043 -0.00034
K2 -0.00142 0.00018 0.00111
K3 0.00074 -0.00026 0.00068
K4 -0.00056 0.00040 -0.00109
Cs1 0.00023 0.00014 -0.00027
Cs2 0.00586 -0.00128 -0.00329
Cs3 -0.00023 -0.00119 -0.00010
Au1 0.00049 0.00002 -0.00018
Au2 0.00152 0.00162 -0.00058
Hg1 0.00157 0.00104 0.00001
Hg2 0.00041 -0.00116 0.00111
Hg3 -0.00309 -0.00075 0.00128
Hg4 -0.00219 0.00185 0.00060
Hg5 -0.00102 -0.00119 -0.00026
Hg6 0.08694 0.04871 0.07407
Hg7 0.00108 -0.00026 0.00029
Hg8 -0.00064 -0.00001 -0.00013
Hg9 0.00099 0.00007 0.00024

Cl11 moved by -0.01500 0.00002 -0.00002; energy -203253.097016
Cl1 0.00269 0.00038 -0.00212
Cl2 0.00018 0.00002 -0.00060
Cl3 -0.00558 0.00446 -0.00113
Cl4 0.00029 -0.00271 0.00413
Cl5 -0.00011 -0.00011 -0.00015
Cl6 -0.00106 -0.00088 -0.00027
Cl7 -0.00056 -0.00009 0.00030
Cl8 -0.00150 -0.00109 -0.00043
Cl9 0.00519 0.00149 0.00239
Cl10 -0.00056 -0.00050 0.00031
Cl11 0.10568 0.04479 0.06719
Cl12 0.00039 0.00085 -0.00035
Cl13 -0.00004 0.00008 -0.00038
Cl14 -0.00053 -0.00027 0.00015
Cl15 0.00060 -0.00020 0.00017
Cl16 0.00144 0.00053 0.00002
Cl17 -0.00546 -0.00152 -0.00273
Cl18 -0.00002 0.00022 -0.00134
Cl19 -0.00827 -0.00155 0.00615
Cl20 0.00071 0.00132 0.00026
Cl21 0.00103 -0.00008 -0.00035
Cl22 0.00075 0.00047 0.00026
Cl23 -0.00060 -0.00040 0.00012
Cl24 0.00153 -0.00078 0.00047
Cl25 0.00001 0.00024 -0.00016
Cl26 -0.00145 -0.00010 -0.00069
Cl27 -0.00167 0.00036 -0.00066
K1 0.00008 0.00101 -0.00055
K2 -0.00109 -0.00056 -0.00254
K3 0.00060 -0.00009 0.00077
K4 -0.00058 0.00022 -0.00025
Cs1 0.00022 0.00008 0.00002
Cs2 -0.00698 0.00237 0.00348
Cs3 0.00053 -0.00095 0.00029
Au1 0.00052 -0.00004 -0.00019
Au2 -0.00010 0.00081 -0.00020
Hg1 0.00180 0.00122 0.00075
Hg2 0.00043 0.00091 0.00036
Hg3 0.00070 0.00098 -0.00077
Hg4 0.00078 -0.00127 0.00005
Hg5 -0.00145 -0.00087 0.00001
Hg6 -0.08768 -0.04810 -0.07209
Hg7 -0.00122 -0.00063 -0.00122
Hg8 -0.00002 0.00030 0.00047
Hg9 0.00041 -0.00030 0.00104

Cl11 moved by -0.00057 0.01499 0.00000; energy -203253.097586
Cl1 -0.00061 -0.00098 0.00192
Cl2 0.00046 0.00088 -0.00072
Cl3 -0.00417 0.00089 -0.00184
Cl4 0.00291 0.00289 -0.00171
Cl5 -0.00029 0.00066 -0.00068
Cl6 -0.00114 -0.00081 -0.00003
Cl7 0.00013 0.00005 0.00038
Cl8 -0.00155 -0.00130 0.00024
Cl9 0.00038 -0.00411 -0.00056
Cl10 -0.00046 -0.00041 0.00051
Cl11 -0.03941 -0.03457 -0.03720
Cl12 0.00044 0.00087 -0.00059
Cl13 -0.00019 -0.00007 -0.00042
Cl14 -0.00032 -0.00019 0.00013
Cl15 -0.00017 -0.00038 0.00021
Cl16 0.00140 0.00062 0.00022
Cl17 0.00225 -0.00032 0.00032
Cl18 0.00008 0.00018 -0.00081
Cl19 0.00264 -0.00014 -0.00243
Cl20 0.00075 0.00130 0.00036
Cl21 0.00127 -0.00022 0.00017
Cl22 0.00053 0.00061 -0.00034
Cl23 -0.00053 -0.00031 0.00029
Cl24 -0.00027 0.00420 0.00196
Cl25 0.00042 0.00062 0.00039
Cl26 -0.00142 -0.00029 -0.00063
Cl27 0.00030 0.00006 -0.00008
K1 -0.00032 -0.00092 -0.00043
K2 -0.00113 -0.00079 -0.00066
K3 0.00069 -0.00037 0.00068
K4 -0.00056 0.00038 -0.00096
Cs1 0.00023 0.00015 -0.00025
Cs2 -0.00409 0.00171 0.00218
Cs3 0.00010 -0.00127 0.00034
Au1 0.00048 -0.00001 -0.00018
Au2 -0.00023 0.00002 0.00025
Hg1 0.00163 0.00112 0.00018
Hg2 0.00003 -0.00101 0.00066
Hg3 -0.00131 0.00009 0.00069
Hg4 -0.00071 0.00119 -0.00004
Hg5 -0.00117 -0.00127 -0.00056
Hg6 0.04213 0.03130 0.03799
Hg7 0.00040 -0.00016 0.00091
Hg8 -0.00050 0.00001 -0.00006
Hg9 0.00092 0.00013 0.00018

Cl11 moved by 0.00057 -0.01499 0.00000; energy -203253.097564
Cl1 0.00172 0.00092 -0.00240
Cl2 0.00040 -0.00021 -0.00070
Cl3 0.00171 -0.00336 0.00078
Cl4 -0.00109 -0.00331 0.00488
Cl5 -0.00077 -0.00052 -0.00036
Cl6 -0.00108 -0.00090 -0.00028
Cl7 0.00014 -0.00037 0.00043
Cl8 -0.00150 -0.00109 -0.00023
Cl9 0.00128 0.00498 0.00119
Cl10 -0.00053 -0.00050 0.00041
Cl11 0.04312 0.03646 0.03882
Cl12 0.00026 0.00084 -0.00017
Cl13 -0.00008 0.00019 -0.00056
Cl14 -0.00049 -0.00037 -0.00003
Cl15 0.00077 -0.00041 -0.00033
Cl16 0.00123 0.00048 -0.00003
Cl17 -0.00281 -0.00088 -0.00175
Cl18 -0.00006 0.00023 -0.00137
Cl19 -0.00345 0.00040 0.00270
Cl20 0.00073 0.00131 0.00030
Cl21 0.00119 0.00008 -0.00031
Cl22 0.00079 0.00061 0.00000
Cl23 -0.00055 -0.00041 0.00014
Cl24 0.00057 -0.00361 -0.00009
Cl25 0.00004 0.00033 -0.00005
Cl26 -0.00155 -0.00003 -0.00051
Cl27 0.00127 -0.00014 0.00117
K1 0.00018 0.00151 -0.00045
K2 -0.00138 0.00039 -0.00071
K3 0.00066 0.00003 0.00077
K4 -0.00058 0.00023 -0.00038
Cs1 0.00022 0.00007 0.00000
Cs2 0.00334 -0.00078 -0.00220
Cs3 0.00020 -0.00086 -0.00016
Au1 0.00053 -0.00002 -0.00019
Au2 0.00164 0.00241 -0.00103
Hg1 0.00173 0.00114 0.00058
Hg2 0.00079 0.00078 0.00082
Hg3 -0.00111 0.00014 -0.00019
Hg4 -0.00072 -0.00061 0.00070
Hg5 -0.00130 -0.00079 0.00031
Hg6 -0.04523 -0.03351 -0.03918
Hg7 -0.00054 -0.00074 -0.00186
Hg8 -0.00016 0.00027 0.00040
Hg9 0.00047 -0.00037 0.00111

Cl11 moved by -0.00185 -0.00305 0.01457; energy -203253.097413
Cl1 -0.00283 0.00004 0.00718
Cl2 0.00051 0.00056 -0.00073
Cl3 0.00097 -0.00352 -0.00158
Cl4 -0.00164 -0.00359 0.00324
Cl5 -0.00104 -0.00049 -0.00106
Cl6 -0.00123 -0.00081 0.00025
Cl7 0.00005 -0.00024 -0.00027
Cl8 -0.00143 -0.00123 0.00088
Cl9 0.00145 0.00143 -0.00407
Cl10 -0.00041 -0.00036 0.00090
Cl11 -0.04195 -0.02591 -0.06861
Cl12 0.00007 0.00080 0.00026
Cl13 -0.00048 0.00000 -0.00022
Cl14 -0.00041 -0.00010 0.00016
Cl15 -0.00036 -0.00021 0.00030
Cl16 0.00153 0.00075 0.00033
Cl17 0.00193 -0.00037 -0.00006
Cl18 0.00032 0.00019 0.00001
Cl19 -0.00129 -0.00078 -0.00131
Cl20 0.00065 0.00121 0.00067
Cl21 0.00130 0.00011 0.00069
Cl22 0.00084 0.00064 0.00008
Cl23 -0.00045 -0.00025 0.00061
Cl24 -0.00018 0.00164 0.00081
Cl25 0.00056 0.00082 0.00076
Cl26 -0.00133 -0.00038 -0.00040
Cl27 0.00229 -0.00050 0.00150
K1 -0.00024 -0.00020 0.00038
K2 0.00166 0.00102 0.01338
K3 0.00065 -0.00032 0.00017
K4 -0.00082 0.00024 -0.00141
Cs1 0.00018 0.00014 -0.00091
Cs2 -0.00550 0.00240 0.00383
Cs3 0.00015 -0.00110 0.00003
Au1 0.00051 0.00013 -0.00017
Au2 0.00062 0.00109 -0.00036
Hg1 0.00165 0.00092 -0.00085
Hg2 0.00088 0.00052 0.00227
Hg3 -0.00211 -0.00016 -0.00021
Hg4 -0.00061 0.00048 0.00034
Hg5 -0.00114 -0.00193 -0.00070
Hg6 0.04591 0.02611 0.04691
Hg7 -0.00025 0.00107 -0.00090
Hg8 -0.00057 -0.00021 -0.00079
Hg9 0.00156 0.00035 -0.00132

Cl11 moved by 0.00185 0.00305 -0.01457; energy -203253.097386
Cl1 0.00390 -0.00008 -0.00752
Cl2 0.00034 0.00011 -0.00068
Cl3 -0.00353 0.00108 0.00049
Cl4 0.00345 0.00315 -0.00012
Cl5 -0.00002 0.00063 0.00003
Cl6 -0.00099 -0.00090 -0.00056
Cl7 0.00022 -0.00008 0.00109
Cl8 -0.00162 -0.00116 -0.00089
Cl9 0.00023 -0.00044 0.00463
Cl10 -0.00059 -0.00055 0.00002
Cl11 0.04571 0.02674 0.07161
Cl12 0.00064 0.00092 -0.00103
Cl13 0.00021 0.00012 -0.00076
Cl14 -0.00040 -0.00046 -0.00005
Cl15 0.00097 -0.00058 -0.00042
Cl16 0.00111 0.00036 -0.00015
Cl17 -0.00247 -0.00084 -0.00136
Cl18 -0.00030 0.00021 -0.00218
Cl19 0.00049 0.00106 0.00162
Cl20 0.00082 0.00140 -0.00001
Cl21 0.00115 -0.00026 -0.00083
Cl22 0.00047 0.00057 -0.00041
Cl23 -0.00063 -0.00047 -0.00019
Cl24 0.00048 -0.00110 0.00103
Cl25 -0.00010 0.00012 -0.00041
Cl26 -0.00165 0.00006 -0.00074
Cl27 -0.00075 0.00043 -0.00042
K1 0.00009 0.00078 -0.00128
K2 -0.00442 -0.00154 -0.01565
K3 0.00069 -0.00002 0.00129
K4 -0.00033 0.00037 0.00008
Cs1 0.00027 0.00008 0.00067
Cs2 0.00466 -0.00139 -0.00385
Cs3 0.00015 -0.00104 0.00017
Au1 0.00050 -0.00016 -0.00020
Au2 0.00080 0.00135 -0.00043
Hg1 0.00171 0.00134 0.00162
Hg2 -0.00005 -0.00077 -0.00081
Hg3 -0.00028 0.00039 0.00071
Hg4 -0.00082 0.00010 0.00030
Hg5 -0.00132 -0.00014 0.00046
Hg6 -0.04865 -0.02733 -0.04858
Hg7 0.00011 -0.00196 -0.00001
Hg8 -0.00009 0.00049 0.00113
Hg9 -0.00015 -0.00057 0.00261

Cl12 moved by 0.01500 -0.00002 0.00002; energy -203253.097616
Cl1 -0.00017 0.00068 0.00026
Cl2 0.00063 0.00037 -0.00110
Cl3 -0.00075 -0.00121 -0.00084
Cl4 -0.00209 -0.00027 -0.00198
Cl5 -0.00070 -0.00001 -0.00098
Cl6 -0.00168 -0.00030 -0.00023
Cl7 0.00017 -0.00017 0.00041
Cl8 -0.00324 -0.00253 -0.00380
Cl9 0.00102 0.00041 0.00030
Cl10 0.00641 0.00291 0.00049
Cl11 0.00221 0.00083 0.00096
Cl12 -0.02882 0.00039 0.00712
Cl13 0.00518 -0.00424 0.00244
Cl14 -0.00185 0.00006 0.00045
Cl15 0.00025 -0.00039 -0.00016
Cl16 0.00550 -0.00162 0.00037
Cl17 -0.00055 -0.00050 -0.00123
Cl18 -0.00102 0.00078 -0.00054
Cl19 -0.00020 0.00011 -0.00025
Cl20 0.00095 0.00093 0.00026
Cl21 0.00256 0.00020 -0.00122
Cl22 0.00051 0.00074 -0.00026
Cl23 -0.00007 -0.00028 0.00012
Cl24 0.00020 0.00009 0.00080
Cl25 0.00014 0.00051 -0.00014
Cl26 0.00888 0.00290 -0.00015
Cl27 0.00077 -0.00013 0.00028
K1 -0.00003 0.00048 0.00017
K2 -0.00128 -0.00039 0.00009
K3 0.00083 -0.00004 0.00094
K4 -0.00138 -0.00004 -0.00128
Cs1 0.00397 -0.00029 0.00243
Cs2 -0.00006 0.00037 -0.00018
Cs3 0.00032 -0.00082 -0.00046
Au1 0.00052 0.00020 -0.00004
Au2 0.00052 0.00133 -0.00020
Hg1 0.00137 0.00050 0.00101
Hg2 0.00016 0.00002 0.00137
Hg3 -0.00139 0.00024 0.00081
Hg4 -0.00079 0.00026 0.00114
Hg5 0.00018 -0.00141 -0.00088
Hg6 -0.00228 -0.00127 -0.00046
Hg7 0.00385 0.00049 -0.00560
Hg8 -0.00064 -0.00023 0.00077
Hg9 0.00191 0.00035 -0.00098

Cl12 moved by -0.01500 0.00002 -0.00002; energy -203253.097606
Cl1 0.00124 -0.00075 -0.00069
Cl2 0.00023 0.00031 -0.00031
Cl3 -0.00178 -0.00126 -0.00025
Cl4 0.00397 -0.00008 0.00510
Cl5 -0.00037 0.00014 -0.00005
Cl6 -0.00053 -0.00141 -0.00008
Cl7 0.00011 -0.00015 0.00040
Cl8 0.00023 0.00015 0.00383
Cl9 0.00052 0.00048 0.00022
Cl10 -0.00758 -0.00391 0.00045
Cl11 0.00227 0.00066 0.00152
Cl12 0.02935 0.00126 -0.00777
Cl13 -0.00547 0.00445 -0.00344
Cl14 0.00107 -0.00061 -0.00033
Cl15 0.00034 -0.00040 0.00005
Cl16 -0.00283 0.00268 -0.00019
Cl17 0.00006 -0.00071 -0.00017
Cl18 0.00101 -0.00040 -0.00165
Cl19 -0.00057 0.00016 0.00049
Cl20 0.00053 0.00169 0.00040
Cl21 -0.00011 -0.00034 0.00110
Cl22 0.00080 0.00048 -0.00008
Cl23 -0.00101 -0.00044 0.00031
Cl24 0.00009 0.00047 0.00105
Cl25 0.00032 0.00043 0.00048
Cl26 -0.01164 -0.00314 -0.00100
Cl27 0.00081 0.00004 0.00082
K1 -0.00012 0.00009 -0.00105
K2 -0.00124 0.00000 -0.00157
K3 0.00051 -0.00030 0.00052
K4 0.00024 0.00065 -0.00006
Cs1 -0.00333 0.00047 -0.00249
Cs2 -0.00067 0.00060 0.00014
Cs3 -0.00014 -0.00133 0.00059
Au1 0.00048 -0.00022 -0.00033
Au2 0.00089 0.00111 -0.00059
Hg1 0.00192 0.00177 -0.00011
Hg2 0.00067 -0.00027 0.00011
Hg3 -0.00102 -0.00003 -0.00031
Hg4 -0.00065 0.00034 -0.00051
Hg5 -0.00265 -0.00070 0.00061
Hg6 -0.00154 -0.00063 -0.00130
Hg7 -0.00388 -0.00126 0.00429
Hg8 -0.00002 0.00051 -0.00043
Hg9 -0.00050 -0.00058 0.00227

Cl12 moved by -0.00057 0.01499 0.00000; energy -203253.097558
Cl1 0.00133 0.00379 -0.00148
Cl2 0.00039 0.00035 -0.00060
Cl3 -0.00115 -0.00137 -0.00063
Cl4 0.00037 -0.00119 -0.00047
Cl5 -0.00058 0.00005 -0.00043
Cl6 0.00041 0.00378 -0.00242
Cl7 0.00030 -0.00014 0.00057
Cl8 -0.00166 -0.00193 0.00047
Cl9 0.00088 0.00111 0.00049
Cl10 0.00091 -0.00074 -0.00028
Cl11 0.00225 0.00075 0.00119
Cl12 0.00103 -0.03717 0.00389
Cl13 -0.01118 0.00588 -0.00556
Cl14 0.00598 0.00654 0.00284
Cl15 0.00030 -0.00037 -0.00010
Cl16 -0.00676 0.00327 -0.00030
Cl17 -0.00032 -0.00056 -0.00075
Cl18 0.00608 0.00696 0.00493
Cl19 -0.00044 0.00016 0.00024
Cl20 0.00091 0.00144 0.00086
Cl21 0.00124 0.00011 -0.00035
Cl22 0.00085 0.00044 -0.00007
Cl23 -0.00043 -0.00003 0.00028
Cl24 -0.00015 0.00007 0.00151
Cl25 0.00049 0.00056 0.00030
Cl26 0.00097 -0.00063 -0.00090
Cl27 0.00081 -0.00004 0.00059
K1 -0.00012 0.00041 -0.00049
K2 -0.00125 -0.00017 -0.00071
K3 0.00092 -0.00066 0.00018
K4 -0.00050 -0.00144 -0.00035
Cs1 -0.00019 0.00127 0.00030
Cs2 -0.00037 -0.00026 0.00003
Cs3 -0.00032 0.00094 -0.00040
Au1 -0.00040 -0.00126 -0.00112
Au2 0.00081 0.00167 -0.00037
Hg1 0.00085 0.00277 0.00194
Hg2 0.00031 -0.00014 0.00060
Hg3 -0.00134 0.00014 0.00010
Hg4 -0.00068 0.00027 0.00039
Hg5 -0.00088 -0.00421 -0.00127
Hg6 -0.00223 -0.00124 -0.00079
Hg7 0.00300 0.00262 -0.00468
Hg8 -0.00026 -0.00016 -0.00015
Hg9 -0.00019 0.00838 0.00300

Cl12 moved by 0.00057 -0.01499 0.00000; energy -203253.097536
Cl1 -0.00022 -0.00387 0.00101
Cl2 0.00047 0.00033 -0.00082
Cl3 -0.00139 -0.00110 -0.00046
Cl4 0.00154 0.00082 0.00363
Cl5 -0.00049 0.00007 -0.00061
Cl6 -0.00266 -0.00556 0.00220
Cl7 -0.00003 -0.00018 0.00024
Cl8 -0.00140 -0.00049 -0.00052
Cl9 0.00065 -0.00022 0.00001
Cl10 -0.00186 -0.00012 0.00122
Cl11 0.00223 0.00073 0.00128
Cl12 -0.00023 0.03819 -0.00459
Cl13 0.01061 -0.00567 0.00444
Cl14 -0.00700 -0.00728 -0.00283
Cl15 0.00030 -0.00043 -0.00001
Cl16 0.00963 -0.00220 0.00050
Cl17 -0.00018 -0.00065 -0.00065
Cl18 -0.00588 -0.00640 -0.00692
Cl19 -0.00033 0.00011 -0.00001
Cl20 0.00056 0.00115 -0.00019
Cl21 0.00122 -0.00024 0.00020
Cl22 0.00046 0.00077 -0.00026
Cl23 -0.00065 -0.00068 0.00016
Cl24 0.00044 0.00050 0.00033
Cl25 -0.00002 0.00039 0.00006
Cl26 -0.00400 0.00027 -0.00024
Cl27 0.00076 -0.00005 0.00050
K1 -0.00002 0.00016 -0.00040
K2 -0.00128 -0.00022 -0.00075
K3 0.00042 0.00031 0.00126
K4 -0.00064 0.00206 -0.00099
Cs1 0.00065 -0.00106 -0.00054
Cs2 -0.00036 0.00123 -0.00004
Cs3 0.00060 -0.00309 0.00058
Au1 0.00143 0.00123 0.00074
Au2 0.00061 0.00076 -0.00041
Hg1 0.00246 -0.00053 -0.00112
Hg2 0.00051 -0.00011 0.00088
Hg3 -0.00107 0.00009 0.00041
Hg4 -0.00076 0.00033 0.00026
Hg5 -0.00145 0.00176 0.00090
Hg6 -0.00158 -0.00065 -0.00094
Hg7 -0.00304 -0.00348 0.00360
Hg8 -0.00040 0.00043 0.00047
Hg9 0.00140 -0.00742 -0.00156

Cl12 moved by -0.00185 -0.00305 0.01457; energy -203253.097541
Cl1 0.00098 -0.00242 -0.00105
Cl2 -0.00004 0.00029 0.00052
Cl3 -0.00193 -0.00145 0.00027
Cl4 0.00544 -0.00050 0.01425
Cl5 -0.00020 0.00022 0.00058
Cl6 -0.00196 -0.00476 0.00076
Cl7 0.00038 0.00001 0.00104
Cl8 0.00023 0.00170 0.00803
Cl9 0.00065 0.00037 0.00026
Cl10 -0.00751 -0.00389 -0.00124
Cl11 0.00222 0.00053 0.00189
Cl12 0.01109 0.01283 -0.03479
Cl13 0.00098 -0.00135 -0.00215
Cl14 0.00059 0.00051 -0.00081
Cl15 0.00061 -0.00044 0.00074
Cl16 -0.00012 0.00092 -0.00119
Cl17 0.00058 -0.00079 0.00064
Cl18 0.00101 0.00136 -0.00198
Cl19 -0.00084 0.00028 0.00129
Cl20 0.00026 0.00172 -0.00008
Cl21 -0.00013 -0.00069 0.00241
Cl22 0.00118 0.00080 0.00063
Cl23 -0.00060 -0.00074 0.00053
Cl24 0.00004 0.00078 0.00088
Cl25 0.00030 0.00034 0.00086
Cl26 -0.01095 -0.00262 -0.00318
Cl27 0.00089 0.00017 0.00130
K1 -0.00009 -0.00030 -0.00214
K2 -0.00115 0.00021 -0.00260
K3 0.00043 -0.00031 0.00002
K4 -0.00034 0.00118 0.00089
Cs1 0.00246 -0.00027 0.00322
Cs2 -0.00080 0.00113 -0.00046
Cs3 0.00065 -0.00177 0.00233
Au1 0.00140 0.00025 0.00020
Au2 0.00103 0.00091 -0.00064
Hg1 0.00319 0.00132 0.00052
Hg2 0.00053 -0.00049 -0.00117
Hg3 -0.00134 -0.00026 -0.00148
Hg4 -0.00108 0.00027 -0.00200
Hg5 -0.00188 0.00019 0.00311
Hg6 -0.00127 -0.00052 -0.00175
Hg7 -0.00533 -0.00247 0.00825
Hg8 -0.00021 0.00093 -0.00109
Hg9 0.00063 -0.00317 0.00438

Cl12 moved by 0.00185 0.00305 -0.01457; energy -203253.097556
Cl1 0.00010 0.00238 0.00063
Cl2 0.00090 0.00039 -0.00193
Cl3 -0.00060 -0.00102 -0.00135
Cl4 -0.00370 0.00016 -0.01154
Cl5 -0.00087 -0.00009 -0.00161
Cl6 -0.00027 0.00296 -0.00103
Cl7 -0.00011 -0.00033 -0.00022
Cl8 -0.00322 -0.00399 -0.00780
Cl9 0.00089 0.00052 0.00027
Cl10 0.00637 0.00291 0.00211
Cl11 0.00227 0.00097 0.00060
Cl12 -0.01086 -0.01143 0.03453
Cl13 -0.00119 0.00144 0.00121
Cl14 -0.00137 -0.00104 0.00094
Cl15 -0.00001 -0.00036 -0.00086
Cl16 0.00270 0.00021 0.00138
Cl17 -0.00109 -0.00042 -0.00205
Cl18 -0.00102 -0.00099 -0.00023
Cl19 0.00007 -0.00001 -0.00104
Cl20 0.00121 0.00090 0.00073
Cl21 0.00257 0.00054 -0.00254
Cl22 0.00013 0.00041 -0.00096
Cl23 -0.00049 0.00002 -0.00011
Cl24 0.00026 -0.00023 0.00098
Cl25 0.00016 0.00061 -0.00052
Cl26 0.00812 0.00233 0.00211
Cl27 0.00068 -0.00026 -0.00021
K1 -0.00007 0.00088 0.00126
K2 -0.00137 -0.00059 0.00111
K3 0.00091 -0.00004 0.00145
K4 -0.00080 -0.00057 -0.00222
Cs1 -0.00187 0.00048 -0.00336
Cs2 0.00008 -0.00018 0.00041
Cs3 -0.00041 -0.00038 -0.00218
Au1 -0.00038 -0.00027 -0.00056
Au2 0.00038 0.00154 -0.00014
Hg1 -0.00006 0.00094 0.00052
Hg2 0.00029 0.00024 0.00264
Hg3 -0.00107 0.00048 0.00198
Hg4 -0.00035 0.00033 0.00263
Hg5 -0.00055 -0.00232 -0.00338
Hg6 -0.00256 -0.00139 -0.00002
Hg7 0.00591 0.00193 -0.01000
Hg8 -0.00045 -0.00064 0.00144
Hg9 0.00076 0.00298 -0.00306

Cl13 moved by 0.01500 -0.00002 0.00002; energy -203253.096919
Cl1 0.00949 0.00222 -0.00744
Cl2 0.00025 0.00023 -0.00035
Cl3 -0.00098 -0.00104 -0.00032
Cl4 0.00077 -0.00075 0.00065
Cl5 -0.00044 0.00008 -0.00031
Cl6 -0.00119 -0.00068 -0.00004
Cl7 0.00012 -0.00009 0.00085
Cl8 -0.00162 -0.00116 0.00017
Cl9 0.00376 -0.00041 0.00262
Cl10 -0.00087 -0.00023 -0.00005
Cl11 0.00214 0.00069 0.00086
Cl12 0.00569 -0.00992 -0.00082
Cl13 -0.12206 -0.01331 -0.06012
Cl14 -0.00236 0.00198 -0.00104
Cl15 0.00043 -0.00036 0.00011
Cl16 0.00260 0.00041 0.00011
Cl17 -0.00032 -0.00057 -0.00054
Cl18 -0.00730 -0.00138 -0.00654
Cl19 -0.00044 0.00021 0.00042
Cl20 -0.00040 0.00036 -0.00192
Cl21 0.00118 0.00009 0.00003
Cl22 0.00084 0.00058 0.00007
Cl23 -0.00081 -0.00034 0.00000
Cl24 0.00049 0.00048 0.00079
Cl25 0.00050 0.00065 0.00089
Cl26 0.00424 0.00134 0.00140
Cl27 0.00077 -0.00004 0.00064
K1 -0.00004 0.00035 -0.00063
K2 -0.00125 -0.00027 -0.00089
K3 0.00056 -0.00017 0.00041
K4 0.00168 -0.00111 -0.00160
Cs1 -0.00032 0.00001 -0.00017
Cs2 0.00118 0.00134 -0.00178
Cs3 0.00084 -0.00083 0.00049
Au1 -0.00044 0.00310 0.00299
Au2 0.00035 0.00101 -0.00023
Hg1 0.00301 0.00085 0.00040
Hg2 0.00027 -0.00017 0.00020
Hg3 -0.00132 0.00007 0.00007
Hg4 -0.00072 0.00023 -0.00010
Hg5 -0.00149 -0.00066 0.00064
Hg6 -0.00404 -0.00164 -0.00051
Hg7 -0.00287 0.00119 0.00002
Hg8 0.00025 -0.00004 -0.00038
Hg9 0.10987 0.01770 0.07096

Cl13 moved by -0.01500 0.00002 -0.00002; energy -203253.096951
Cl1 -0.00829 -0.00222 0.00689
Cl2 0.00061 0.00046 -0.00107
Cl3 -0.00155 -0.00143 -0.00077
Cl4 0.00110 0.00040 0.00242
Cl5 -0.00063 0.00005 -0.00073
Cl6 -0.00103 -0.00103 -0.00026
Cl7 0.00016 -0.00023 -0.00004
Cl8 -0.00142 -0.00123 -0.00016
Cl9 -0.00227 0.00134 -0.00216
Cl10 -0.00012 -0.00068 0.00097
Cl11 0.00233 0.00080 0.00161
Cl12 -0.00496 0.01150 0.00008
Cl13 0.11628 0.01233 0.05475
Cl14 0.00151 -0.00257 0.00114
Cl15 0.00017 -0.00043 -0.00022
Cl16 0.00003 0.00071 0.00007
Cl17 -0.00019 -0.00064 -0.00086
Cl18 0.00737 0.00180 0.00449
Cl19 -0.00033 0.00006 -0.00018
Cl20 0.00189 0.00224 0.00259
Cl21 0.00128 -0.00023 -0.00016
Cl22 0.00048 0.00063 -0.00040
Cl23 -0.00026 -0.00037 0.00044
Cl24 -0.00021 0.00007 0.00106
Cl25 -0.00004 0.00030 -0.00055
Cl26 -0.00740 -0.00174 -0.00258
Cl27 0.00080 -0.00006 0.00046
K1 -0.00011 0.00023 -0.00025
K2 -0.00128 -0.00012 -0.00059
K3 0.00079 -0.00018 0.00104
K4 -0.00309 0.00188 0.00037
Cs1 0.00078 0.00021 -0.00007
Cs2 -0.00193 -0.00037 0.00173
Cs3 -0.00055 -0.00126 -0.00028
Au1 0.00145 -0.00314 -0.00338
Au2 0.00107 0.00142 -0.00055
Hg1 0.00035 0.00140 0.00037
Hg2 0.00056 -0.00009 0.00128
Hg3 -0.00109 0.00015 0.00044
Hg4 -0.00072 0.00037 0.00074
Hg5 -0.00095 -0.00140 -0.00089
Hg6 0.00023 -0.00025 -0.00122
Hg7 0.00277 -0.00208 -0.00094
Hg8 -0.00092 0.00032 0.00072
Hg9 -0.10269 -0.01691 -0.06535

Cl13 moved by -0.00057 0.01499 0.00000; energy -203253.097587
Cl1 0.00225 -0.00052 -0.00160
Cl2 0.00031 0.00029 -0.00047
Cl3 -0.00121 -0.00130 -0.00041
Cl4 0.00028 0.00011 0.00211
Cl5 -0.00048 0.00009 -0.00037
Cl6 -0.00085 -0.00027 -0.00006
Cl7 0.00010 0.00000 0.00085
Cl8 -0.00155 -0.00134 -0.00021
Cl9 0.00017 0.00087 -0.00042
Cl10 -0.00044 -0.00006 0.00011
Cl11 0.00222 0.00062 0.00117
Cl12 -0.00414 0.00687 -0.00115
Cl13 -0.00807 -0.03260 -0.00999
Cl14 0.00328 0.00955 -0.00141
Cl15 0.00036 -0.00037 0.00001
Cl16 0.00126 0.00082 0.00009
Cl17 -0.00025 -0.00064 -0.00065
Cl18 0.00033 -0.00305 -0.00122
Cl19 -0.00041 0.00018 0.00018
Cl20 0.00028 0.00007 0.00080
Cl21 0.00128 0.00003 -0.00017
Cl22 0.00066 0.00056 -0.00007
Cl23 -0.00081 -0.00025 0.00015
Cl24 0.00027 0.00052 0.00081
Cl25 0.00039 0.00068 0.00071
Cl26 -0.00058 -0.00002 -0.00026
Cl27 0.00080 -0.00003 0.00059
K1 -0.00006 0.00022 -0.00071
K2 -0.00128 -0.00026 -0.00075
K3 0.00054 -0.00015 0.00056
K4 -0.00371 0.00225 0.00113
Cs1 0.00032 0.00011 0.00024
Cs2 0.00008 0.00147 -0.00101
Cs3 0.00225 0.00874 0.00378
Au1 0.00002 0.00121 0.00137
Au2 0.00060 0.00109 -0.00036
Hg1 0.00159 0.00099 0.00185
Hg2 0.00032 -0.00025 0.00038
Hg3 -0.00118 0.00014 0.00006
Hg4 -0.00074 0.00027 0.00015
Hg5 -0.00267 -0.00206 -0.00089
Hg6 -0.00212 -0.00070 -0.00073
Hg7 0.00077 0.00036 -0.00104
Hg8 0.00009 -0.00025 -0.00022
Hg9 0.00972 0.00601 0.00708

Cl13 moved by 0.00057 -0.01499 0.00000; energy -203253.097583
Cl1 -0.00123 0.00044 0.00121
Cl2 0.00055 0.00040 -0.00095
Cl3 -0.00133 -0.00117 -0.00068
Cl4 0.00161 -0.00046 0.00097
Cl5 -0.00059 0.00004 -0.00066
Cl6 -0.00138 -0.00145 -0.00024
Cl7 0.00017 -0.00032 -0.00004
Cl8 -0.00150 -0.00105 0.00021
Cl9 0.00135 0.00002 0.00092
Cl10 -0.00055 -0.00086 0.00083
Cl11 0.00226 0.00088 0.00132
Cl12 0.00493 -0.00516 0.00044
Cl13 0.00844 0.03317 0.00964
Cl14 -0.00395 -0.00975 0.00147
Cl15 0.00024 -0.00043 -0.00012
Cl16 0.00138 0.00029 0.00010
Cl17 -0.00025 -0.00057 -0.00076
Cl18 -0.00020 0.00347 -0.00085
Cl19 -0.00036 0.00009 0.00007
Cl20 0.00120 0.00254 -0.00016
Cl21 0.00118 -0.00017 0.00003
Cl22 0.00066 0.00065 -0.00026
Cl23 -0.00027 -0.00047 0.00028
Cl24 0.00003 0.00003 0.00104
Cl25 0.00007 0.00026 -0.00037
Cl26 -0.00243 -0.00031 -0.00088
Cl27 0.00077 -0.00006 0.00050
K1 -0.00009 0.00035 -0.00017
K2 -0.00125 -0.00013 -0.00073
K3 0.00081 -0.00020 0.00089
K4 0.00247 -0.00164 -0.00243
Cs1 0.00014 0.00011 -0.00048
Cs2 -0.00081 -0.00051 0.00096
Cs3 -0.00209 -0.01137 -0.00382
Au1 0.00101 -0.00124 -0.00176
Au2 0.00082 0.00135 -0.00043
Hg1 0.00177 0.00126 -0.00111
Hg2 0.00051 0.00000 0.00110
Hg3 -0.00123 0.00008 0.00044
Hg4 -0.00070 0.00032 0.00049
Hg5 0.00019 0.00002 0.00062
Hg6 -0.00169 -0.00121 -0.00103
Hg7 -0.00090 -0.00126 0.00011
Hg8 -0.00076 0.00054 0.00057
Hg9 -0.00899 -0.00650 -0.00626

Cl13 moved by -0.00185 -0.00305 0.01457; energy -203253.097549
Cl1 -0.00086 -0.00055 -0.00064
Cl2 0.00004 0.00022 0.00016
Cl3 -0.00126 -0.00116 -0.00040
Cl4 -0.00024 0.00047 0.00176
Cl5 -0.00040 0.00006 -0.00005
Cl6 -0.00059 -0.00023 -0.00045
Cl7 0.00041 -0.00026 0.00090
Cl8 -0.00140 -0.00132 0.00014
Cl9 0.00213 -0.00037 0.00150
Cl10 -0.00074 -0.00078 0.00005
Cl11 0.00216 0.00085 0.00158
Cl12 0.00342 -0.00369 -0.00248
Cl13 -0.03900 -0.00350 -0.04359
Cl14 -0.00221 -0.00368 -0.00083
Cl15 0.00048 -0.00032 0.00032
Cl16 0.00149 0.00050 -0.00028
Cl17 -0.00007 -0.00044 -0.00014
Cl18 0.00026 0.00031 -0.00576
Cl19 -0.00057 0.00013 0.00098
Cl20 -0.00148 0.00146 0.00662
Cl21 0.00098 0.00007 0.00048
Cl22 0.00060 0.00055 0.00023
Cl23 -0.00099 -0.00016 0.00031
Cl24 0.00015 0.00025 0.00090
Cl25 0.00062 0.00079 0.00129
Cl26 -0.00079 0.00008 -0.00079
Cl27 0.00094 -0.00007 0.00114
K1 -0.00006 0.00027 -0.00114
K2 -0.00130 -0.00028 -0.00137
K3 0.00046 -0.00016 0.00019
K4 -0.00301 0.00197 0.00195
Cs1 0.00019 0.00018 0.00007
Cs2 -0.00113 -0.00039 0.00157
Cs3 0.00047 -0.00025 0.00073
Au1 -0.00096 0.00227 0.00305
Au2 0.00067 0.00119 -0.00033
Hg1 0.00148 0.00205 0.00009
Hg2 0.00026 -0.00007 -0.00030
Hg3 -0.00112 0.00022 -0.00112
Hg4 -0.00086 0.00009 -0.00076
Hg5 -0.00063 -0.00010 0.00141
Hg6 -0.00210 -0.00123 -0.00165
Hg7 0.00014 -0.00106 0.00077
Hg8 0.00033 -0.00051 -0.00119
Hg9 0.04411 0.00663 0.03506

Cl13 moved by 0.00185 0.00305 -0.01457; energy -203253.097562
Cl1 0.00191 0.00047 0.00028
Cl2 0.00082 0.00046 -0.00158
Cl3 -0.00128 -0.00131 -0.00068
Cl4 0.00215 -0.00084 0.00133
Cl5 -0.00066 0.00007 -0.00098
Cl6 -0.00163 -0.00148 0.00015
Cl7 -0.00014 -0.00005 -0.00008
Cl8 -0.00165 -0.00108 -0.00014
Cl9 -0.00064 0.00128 -0.00101
Cl10 -0.00025 -0.00013 0.00088
Cl11 0.00233 0.00064 0.00091
Cl12 -0.00274 0.00546 0.00171
Cl13 0.03783 0.00313 0.04269
Cl14 0.00141 0.00313 0.00096
Cl15 0.00012 -0.00047 -0.00044
Cl16 0.00114 0.00061 0.00047
Cl17 -0.00043 -0.00077 -0.00127
Cl18 -0.00008 0.00015 0.00365
Cl19 -0.00020 0.00014 -0.00074
Cl20 0.00289 0.00118 -0.00574
Cl21 0.00148 -0.00021 -0.00062
Cl22 0.00072 0.00066 -0.00057
Cl23 -0.00009 -0.00056 0.00012
Cl24 0.00014 0.00031 0.00095
Cl25 -0.00016 0.00016 -0.00095
Cl26 -0.00218 -0.00040 -0.00032
Cl27 0.00063 -0.00003 -0.00006
K1 -0.00009 0.00030 0.00025
K2 -0.00122 -0.00010 -0.00010
K3 0.00088 -0.00019 0.00127
K4 0.00184 -0.00133 -0.00332
Cs1 0.00027 0.00004 -0.00031
Cs2 0.00046 0.00146 -0.00181
Cs3 -0.00017 -0.00183 -0.00053
Au1 0.00197 -0.00229 -0.00341
Au2 0.00075 0.00124 -0.00046
Hg1 0.00187 0.00021 0.00068
Hg2 0.00057 -0.00018 0.00178
Hg3 -0.00128 0.00000 0.00163
Hg4 -0.00057 0.00051 0.00140
Hg5 -0.00183 -0.00198 -0.00167
Hg6 -0.00170 -0.00066 -0.00011
Hg7 -0.00028 0.00018 -0.00174
Hg8 -0.00099 0.00079 0.00154
Hg9 -0.04192 -0.00667 -0.03399

Cl14 moved by 0.01500 -0.00002 0.00002; energy -203253.096532
Cl1 0.00544 -0.01002 -0.00380
Cl2 0.00034 0.00026 -0.00038
Cl3 -0.00071 -0.00082 -0.00024
Cl4 -0.00014 -0.00062 0.00076
Cl5 -0.00041 0.00004 -0.00075
Cl6 -0.00255 -0.00101 0.00430
Cl7 0.00095 -0.00015 0.00121
Cl8 -0.00165 -0.00112 0.00022
Cl9 0.00505 0.00259 0.00362
Cl10 -0.00016 -0.00172 -0.00100
Cl11 0.00236 0.00083 0.00127
Cl12 -0.00111 0.00729 0.00179
Cl13 -0.00204 0.00360 -0.00186
Cl14 -0.17440 -0.03105 -0.03357
Cl15 0.00043 -0.00036 0.00009
Cl16 -0.00424 0.00070 -0.00029
Cl17 -0.00027 -0.00049 -0.00058
Cl18 0.00026 0.00043 -0.00053
Cl19 -0.00051 0.00025 0.00054
Cl20 0.00060 0.00114 0.00017
Cl21 0.00124 -0.00001 -0.00010
Cl22 0.00080 0.00062 0.00000
Cl23 -0.00024 -0.00034 0.00037
Cl24 0.00257 0.00083 -0.00256
Cl25 0.00007 0.00040 0.00029
Cl26 0.00009 -0.00045 -0.00016
Cl27 0.00073 -0.00005 0.00064
K1 0.00022 0.00028 -0.00033
K2 -0.00122 -0.00022 -0.00087
K3 0.00061 -0.00010 0.00050
K4 -0.00264 -0.00027 -0.00022
Cs1 -0.00011 -0.00009 -0.00067
Cs2 0.00062 -0.00110 -0.00192
Cs3 0.00272 -0.00655 0.00194
Au1 0.00115 0.00031 0.00032
Au2 0.00022 0.00036 -0.00063
Hg1 0.00311 0.00130 0.00043
Hg2 -0.00056 -0.00010 0.00036
Hg3 -0.00126 0.00011 0.00001
Hg4 -0.00083 0.00020 0.00011
Hg5 0.16626 0.03692 0.03147
Hg6 -0.00368 -0.00145 -0.00124
Hg7 -0.00060 0.00107 0.00035
Hg8 -0.00029 0.00012 0.00009
Hg9 0.00376 -0.00158 0.00083

Cl14 moved by -0.01500 0.00002 -0.00002; energy -203253.096596
Cl1 -0.00431 0.00985 0.00334
Cl2 0.00051 0.00042 -0.00104
Cl3 -0.00183 -0.00166 -0.00085
Cl4 0.00203 0.00026 0.00233
Cl5 -0.00066 0.00009 -0.00029
Cl6 0.00031 -0.00071 -0.00459
Cl7 -0.00067 -0.00017 -0.00040
Cl8 -0.00139 -0.00127 -0.00022
Cl9 -0.00367 -0.00179 -0.00324
Cl10 -0.00082 0.00085 0.00196
Cl11 0.00210 0.00065 0.00120
Cl12 0.00180 -0.00558 -0.00255
Cl13 0.00183 -0.00346 0.00088
Cl14 0.16315 0.02748 0.03133
Cl15 0.00017 -0.00043 -0.00020
Cl16 0.00712 0.00051 0.00056
Cl17 -0.00023 -0.00072 -0.00082
Cl18 -0.00025 -0.00002 -0.00164
Cl19 -0.00025 0.00002 -0.00031
Cl20 0.00089 0.00147 0.00050
Cl21 0.00121 -0.00013 -0.00004
Cl22 0.00051 0.00059 -0.00034
Cl23 -0.00084 -0.00038 0.00006
Cl24 -0.00227 -0.00026 0.00437
Cl25 0.00039 0.00054 0.00005
Cl26 -0.00307 0.00013 -0.00098
Cl27 0.00084 -0.00004 0.00045
K1 -0.00037 0.00030 -0.00056
K2 -0.00131 -0.00017 -0.00060
K3 0.00074 -0.00025 0.00096
K4 0.00153 0.00091 -0.00113
Cs1 0.00058 0.00030 0.00042
Cs2 -0.00138 0.00209 0.00192
Cs3 -0.00248 0.00456 -0.00180
Au1 -0.00015 -0.00033 -0.00070
Au2 0.00120 0.00208 -0.00015
Hg1 0.00023 0.00096 0.00033
Hg2 0.00138 -0.00016 0.00112
Hg3 -0.00115 0.00011 0.00050
Hg4 -0.00061 0.00040 0.00053
Hg5 -0.15842 -0.03614 -0.02928
Hg6 -0.00011 -0.00044 -0.00049
Hg7 0.00048 -0.00194 -0.00130
Hg8 -0.00037 0.00016 0.00025
Hg9 -0.00238 0.00133 0.00047

Cl14 moved by -0.00057 0.01499 0.00000; energy -203253.097535
Cl1 -0.00288 0.00355 0.00098
Cl2 0.00049 0.00040 -0.00079
Cl3 -0.00138 -0.00095 -0.00083
Cl4 0.00113 0.00024 0.00150
Cl5 -0.00053 0.00003 -0.00062
Cl6 -0.00139 -0.00163 0.00048
Cl7 -0.00007 -0.00028 0.00017
Cl8 -0.00151 -0.00109 0.00021
Cl9 0.00155 0.00056 0.00087
Cl10 -0.00126 0.00023 0.00141
Cl11 0.00222 0.00083 0.00145
Cl12 0.00076 0.00755 0.00184
Cl13 0.00217 0.00948 -0.00160
Cl14 -0.02277 -0.03985 -0.00895
Cl15 0.00029 -0.00039 -0.00004
Cl16 0.00020 -0.00356 -0.00002
Cl17 -0.00014 -0.00037 -0.00044
Cl18 0.00012 0.00060 -0.00105
Cl19 -0.00034 -0.00001 0.00027
Cl20 0.00076 0.00140 0.00021
Cl21 0.00117 -0.00009 0.00010
Cl22 0.00069 0.00062 -0.00014
Cl23 -0.00045 -0.00042 0.00027
Cl24 0.00077 0.00012 0.00003
Cl25 0.00018 0.00042 0.00009
Cl26 -0.00188 0.00032 -0.00054
Cl27 0.00079 -0.00008 0.00061
K1 -0.00004 0.00026 -0.00027
K2 -0.00124 -0.00018 -0.00085
K3 0.00071 -0.00016 0.00077
K4 -0.00078 0.00037 -0.00054
Cs1 0.00011 0.00009 -0.00034
Cs2 -0.00087 0.00316 0.00385
Cs3 -0.00719 0.01073 -0.00352
Au1 0.00082 0.00019 -0.00029
Au2 0.00071 0.00110 -0.00039
Hg1 0.00189 0.00080 -0.00037
Hg2 0.00046 0.00010 0.00092
Hg3 -0.00126 0.00012 0.00020
Hg4 -0.00086 0.00025 0.00024
Hg5 0.03000 0.01036 0.00477
Hg6 -0.00167 -0.00077 -0.00144
Hg7 -0.00051 -0.00204 0.00004
Hg8 -0.00049 0.00029 0.00023
Hg9 0.00147 -0.00229 0.00155

Cl14 moved by 0.00057 -0.01499 0.00000; energy -203253.097541
Cl1 0.00402 -0.00361 -0.00143
Cl2 0.00037 0.00028 -0.00063
Cl3 -0.00115 -0.00152 -0.00026
Cl4 0.00075 -0.00059 0.00159
Cl5 -0.00054 0.00010 -0.00041
Cl6 -0.00083 -0.00008 -0.00083
Cl7 0.00035 -0.00004 0.00064
Cl8 -0.00154 -0.00130 -0.00020
Cl9 -0.00003 0.00032 -0.00037
Cl10 0.00025 -0.00113 -0.00047
Cl11 0.00226 0.00066 0.00103
Cl12 -0.00002 -0.00579 -0.00257
Cl13 -0.00256 -0.00972 0.00065
Cl14 0.02277 0.03967 0.00941
Cl15 0.00030 -0.00040 -0.00007
Cl16 0.00257 0.00465 0.00024
Cl17 -0.00036 -0.00084 -0.00097
Cl18 -0.00010 -0.00019 -0.00112
Cl19 -0.00043 0.00028 -0.00003
Cl20 0.00072 0.00121 0.00046
Cl21 0.00128 -0.00005 -0.00024
Cl22 0.00062 0.00059 -0.00020
Cl23 -0.00063 -0.00030 0.00016
Cl24 -0.00049 0.00042 0.00184
Cl25 0.00028 0.00053 0.00025
Cl26 -0.00111 -0.00064 -0.00060
Cl27 0.00078 -0.00001 0.00049
K1 -0.00011 0.00032 -0.00061
K2 -0.00128 -0.00021 -0.00063
K3 0.00064 -0.00019 0.00069
K4 -0.00036 0.00024 -0.00080
Cs1 0.00035 0.00013 0.00009
Cs2 0.00014 -0.00225 -0.00402
Cs3 0.00711 -0.01240 0.00354
Au1 0.00018 -0.00022 -0.00007
Au2 0.00071 0.00134 -0.00039
Hg1 0.00147 0.00146 0.00112
Hg2 0.00037 -0.00035 0.00055
Hg3 -0.00115 0.00010 0.00031
Hg4 -0.00058 0.00035 0.00040
Hg5 -0.03300 -0.01287 -0.00515
Hg6 -0.00214 -0.00112 -0.00030
Hg7 0.00038 0.00116 -0.00098
Hg8 -0.00018 -0.00001 0.00012
Hg9 -0.00005 0.00204 -0.00025

Cl14 moved by -0.00185 -0.00305 0.01457; energy -203253.097705
Cl1 0.00038 0.00073 -0.00144
Cl2 0.00012 0.00017 0.00006
Cl3 -0.00134 -0.00156 -0.00049
Cl4 0.00072 -0.00037 0.00121
Cl5 -0.00047 0.00007 -0.00008
Cl6 0.00025 0.00000 0.00547
Cl7 0.00113 -0.00013 0.00119
Cl8 -0.00147 -0.00115 0.00015
Cl9 0.00142 0.00072 0.00025
Cl10 -0.00141 0.00066 0.00127
Cl11 0.00213 0.00079 0.00131
Cl12 0.00085 0.00139 -0.00138
Cl13 -0.00142 -0.00381 -0.00142
Cl14 -0.00470 0.00170 -0.01741
Cl15 0.00052 -0.00034 0.00028
Cl16 0.00234 0.00159 -0.00403
Cl17 -0.00013 -0.00035 -0.00013
Cl18 0.00024 0.00009 -0.00124
Cl19 -0.00041 0.00030 0.00053
Cl20 0.00046 0.00092 0.00044
Cl21 0.00103 0.00003 0.00041
Cl22 0.00077 0.00062 0.00012
Cl23 -0.00064 -0.00031 0.00035
Cl24 -0.00138 -0.00035 0.00226
Cl25 0.00021 0.00059 0.00087
Cl26 -0.00146 -0.00027 -0.00108
Cl27 0.00088 -0.00002 0.00089
K1 -0.00005 0.00045 -0.00104
K2 -0.00124 -0.00029 -0.00119
K3 0.00034 0.00003 0.00010
K4 -0.00039 0.00028 -0.00014
Cs1 0.00009 -0.00004 -0.00011
Cs2 -0.00084 0.00383 0.00519
Cs3 0.00297 -0.00557 0.00169
Au1 0.00056 0.00042 0.00002
Au2 0.00088 0.00182 -0.00030
Hg1 0.00166 0.00067 0.00011
Hg2 0.00001 -0.00035 -0.00010
Hg3 -0.00127 0.00005 -0.00049
Hg4 -0.00095 0.00022 -0.00045
Hg5 0.00076 -0.00225 0.00749
Hg6 -0.00172 -0.00110 -0.00060
Hg7 0.00005 -0.00027 0.00063
Hg8 0.00023 -0.00006 -0.00078
Hg9 0.00030 0.00047 0.00163

Cl14 moved by 0.00185 0.00305 -0.01457; energy -203253.097700
Cl1 0.00066 -0.00073 0.00103
Cl2 0.00074 0.00052 -0.00148
Cl3 -0.00119 -0.00091 -0.00059
Cl4 0.00117 0.00002 0.00189
Cl5 -0.00060 0.00006 -0.00095
Cl6 -0.00240 -0.00167 -0.00565
Cl7 -0.00088 -0.00018 -0.00040
Cl8 -0.00157 -0.00124 -0.00015
Cl9 0.00010 0.00015 0.00026
Cl10 0.00040 -0.00155 -0.00033
Cl11 0.00235 0.00070 0.00118
Cl12 -0.00014 0.00025 0.00059
Cl13 0.00115 0.00390 0.00042
Cl14 0.00481 -0.00188 0.01777
Cl15 0.00008 -0.00045 -0.00039
Cl16 0.00041 -0.00046 0.00424
Cl17 -0.00037 -0.00086 -0.00128
Cl18 -0.00022 0.00031 -0.00093
Cl19 -0.00036 -0.00003 -0.00029
Cl20 0.00102 0.00169 0.00023
Cl21 0.00143 -0.00017 -0.00054
Cl22 0.00054 0.00060 -0.00045
Cl23 -0.00044 -0.00041 0.00007
Cl24 0.00169 0.00091 -0.00040
Cl25 0.00025 0.00036 -0.00052
Cl26 -0.00153 -0.00005 -0.00006
Cl27 0.00069 -0.00008 0.00020
K1 -0.00010 0.00012 0.00015
K2 -0.00128 -0.00011 -0.00029
K3 0.00100 -0.00038 0.00136
K4 -0.00075 0.00033 -0.00119
Cs1 0.00037 0.00025 -0.00013
Cs2 0.00011 -0.00305 -0.00541
Cs3 -0.00270 0.00345 -0.00147
Au1 0.00044 -0.00046 -0.00036
Au2 0.00054 0.00061 -0.00048
Hg1 0.00170 0.00159 0.00066
Hg2 0.00083 0.00010 0.00158
Hg3 -0.00113 0.00018 0.00099
Hg4 -0.00049 0.00038 0.00109
Hg5 -0.00425 -0.00006 -0.00799
Hg6 -0.00209 -0.00079 -0.00116
Hg7 -0.00019 -0.00062 -0.00158
Hg8 -0.00089 0.00034 0.00112
Hg9 0.00110 -0.00069 -0.00033

Cl15 moved by 0.01500 -0.00002 0.00002; energy -203253.096913
Cl1 0.00048 0.00000 -0.00004
Cl2 0.00495 -0.00897 -0.00189
Cl3 -0.00178 -0.00140 0.00045
Cl4 0.00117 -0.00014 0.00183
Cl5 -0.00166 0.00081 -0.00139
Cl6 -0.00061 -0.00045 0.00039
Cl7 0.00070 0.00025 0.00108
Cl8 0.00022 -0.00164 0.00143
Cl9 0.00073 0.00046 0.00064
Cl10 -0.00056 -0.00058 0.00011
Cl11 0.00193 0.00027 0.00043
Cl12 0.00031 0.00086 -0.00007
Cl13 -0.00001 0.00013 -0.00027
Cl14 -0.00028 -0.00028 0.00029
Cl15 -0.12327 -0.00481 -0.06337
Cl16 0.00123 0.00057 0.00021
Cl17 -0.00721 0.00089 -0.00331
Cl18 -0.00012 0.00025 -0.00088
Cl19 -0.00164 0.00664 0.00377
Cl20 0.00110 0.00154 0.00027
Cl21 0.00898 0.00161 -0.00564
Cl22 -0.00056 0.00072 -0.00121
Cl23 -0.00078 -0.00086 -0.00067
Cl24 0.00006 0.00014 0.00096
Cl25 0.00588 0.00173 0.00216
Cl26 -0.00149 -0.00013 -0.00036
Cl27 0.00206 -0.00053 0.00072
K1 -0.00098 -0.00005 -0.00008
K2 0.00378 -0.00280 -0.00180
K3 0.00165 -0.00174 0.00059
K4 -0.00058 0.00034 -0.00083
Cs1 0.00152 0.00067 -0.00137
Cs2 -0.00070 0.00048 -0.00044
Cs3 0.00014 -0.00110 -0.00020
Au1 0.00004 -0.00033 0.00004
Au2 0.00089 0.00133 -0.00025
Hg1 -0.00017 0.00063 0.00060
Hg2 0.00208 -0.00122 0.00030
Hg3 -0.00166 0.00058 0.00128
Hg4 0.10871 0.00668 0.06814
Hg5 -0.00116 -0.00107 -0.00061
Hg6 -0.00067 -0.00062 -0.00122
Hg7 -0.00007 -0.00055 -0.00084
Hg8 -0.00327 0.00191 0.00088
Hg9 0.00065 -0.00022 0.00015

Cl15 moved by -0.01500 0.00002 -0.00002; energy -203253.096930
Cl1 0.00060 -0.00007 -0.00040
Cl2 -0.00407 0.00957 0.00049
Cl3 -0.00075 -0.00107 -0.00153
Cl4 0.00072 -0.00022 0.00127
Cl5 0.00060 -0.00069 0.00035
Cl6 -0.00162 -0.00127 -0.00070
Cl7 -0.00043 -0.00058 -0.00028
Cl8 -0.00328 -0.00073 -0.00145
Cl9 0.00081 0.00043 -0.00013
Cl10 -0.00044 -0.00033 0.00081
Cl11 0.00256 0.00123 0.00207
Cl12 0.00040 0.00086 -0.00070
Cl13 -0.00027 -0.00001 -0.00071
Cl14 -0.00054 -0.00028 -0.00019
Cl15 0.11872 0.00314 0.05875
Cl16 0.00141 0.00054 -0.00002
Cl17 0.00679 -0.00208 0.00205
Cl18 0.00015 0.00016 -0.00128
Cl19 0.00086 -0.00637 -0.00353
Cl20 0.00037 0.00107 0.00039
Cl21 -0.00644 -0.00170 0.00543
Cl22 0.00187 0.00048 0.00088
Cl23 -0.00032 0.00014 0.00109
Cl24 0.00024 0.00041 0.00089
Cl25 -0.00557 -0.00084 -0.00186
Cl26 -0.00149 -0.00019 -0.00078
Cl27 -0.00050 0.00045 0.00037
K1 0.00084 0.00064 -0.00081
K2 -0.00678 0.00265 0.00041
K3 -0.00033 0.00142 0.00087
K4 -0.00056 0.00027 -0.00051
Cs1 -0.00107 -0.00044 0.00111
Cs2 -0.00002 0.00048 0.00041
Cs3 0.00016 -0.00103 0.00040
Au1 0.00098 0.00030 -0.00041
Au2 0.00053 0.00110 -0.00053
Hg1 0.00354 0.00163 0.00017
Hg2 -0.00126 0.00098 0.00118
Hg3 -0.00072 -0.00035 -0.00078
Hg4 -0.10455 -0.00542 -0.06312
Hg5 -0.00131 -0.00100 0.00036
Hg6 -0.00316 -0.00128 -0.00053
Hg7 -0.00007 -0.00033 -0.00009
Hg8 0.00266 -0.00164 -0.00053
Hg9 0.00074 -0.00001 0.00113

Cl15 moved by -0.00057 0.01499 0.00000; energy -203253.097655
Cl1 0.00046 -0.00005 -0.00003
Cl2 -0.00311 0.00525 -0.00120
Cl3 -0.00128 -0.00140 -0.00073
Cl4 0.00099 -0.00021 0.00159
Cl5 -0.00079 0.00118 -0.00134
Cl6 -0.00101 -0.00090 -0.00001
Cl7 0.00039 0.00027 0.00043
Cl8 -0.00182 -0.00105 -0.00043
Cl9 0.00082 0.00051 0.00052
Cl10 -0.00054 -0.00059 0.00036
Cl11 0.00205 0.00077 0.00144
Cl12 0.00036 0.00089 -0.00043
Cl13 -0.00011 0.00009 -0.00041
Cl14 -0.00038 -0.00028 0.00010
Cl15 0.00133 -0.02269 -0.00730
Cl16 0.00131 0.00051 0.00011
Cl17 -0.00189 -0.00374 -0.00174
Cl18 0.00002 0.00031 -0.00087
Cl19 -0.00024 0.00493 0.00314
Cl20 0.00075 0.00156 0.00033
Cl21 0.00261 -0.00055 -0.00117
Cl22 0.00154 0.00321 -0.00069
Cl23 -0.00121 -0.00018 0.00078
Cl24 0.00015 0.00034 0.00086
Cl25 0.00140 0.00056 0.00071
Cl26 -0.00149 -0.00015 -0.00061
Cl27 0.00058 0.00035 0.00047
K1 -0.00011 0.00027 -0.00011
K2 -0.00563 0.00195 0.00038
K3 0.00095 0.00631 0.00321
K4 -0.00056 0.00025 -0.00086
Cs1 0.00036 0.00079 -0.00026
Cs2 -0.00053 0.00052 -0.00016
Cs3 0.00016 -0.00109 0.00009
Au1 0.00038 -0.00010 -0.00015
Au2 0.00074 0.00118 -0.00030
Hg1 0.00168 0.00135 0.00071
Hg2 0.00084 -0.00216 0.00189
Hg3 -0.00206 -0.00156 0.00017
Hg4 0.00481 0.00494 0.00375
Hg5 -0.00122 -0.00104 -0.00022
Hg6 -0.00161 -0.00099 -0.00154
Hg7 -0.00011 -0.00039 -0.00048
Hg8 0.00033 0.00106 -0.00040
Hg9 0.00068 -0.00022 0.00044

Cl15 moved by 0.00057 -0.01499 0.00000; energy -203253.097665
Cl1 0.00062 -0.00002 -0.00041
Cl2 0.00403 -0.00458 -0.00019
Cl3 -0.00124 -0.00107 -0.00037
Cl4 0.00089 -0.00014 0.00149
Cl5 -0.00028 -0.00108 0.00032
Cl6 -0.00121 -0.00081 -0.00030
Cl7 -0.00012 -0.00059 0.00038
Cl8 -0.00123 -0.00133 0.00043
Cl9 0.00072 0.00038 -0.00001
Cl10 -0.00045 -0.00032 0.00057
Cl11 0.00243 0.00073 0.00105
Cl12 0.00035 0.00083 -0.00033
Cl13 -0.00016 0.00003 -0.00057
Cl14 -0.00044 -0.00029 0.00000
Cl15 0.00001 0.02249 0.00782
Cl16 0.00133 0.00060 0.00007
Cl17 0.00151 0.00251 0.00040
Cl18 -0.00001 0.00009 -0.00130
Cl19 -0.00051 -0.00470 -0.00289
Cl20 0.00073 0.00105 0.00034
Cl21 -0.00020 0.00040 0.00107
Cl22 -0.00019 -0.00192 0.00033
Cl23 0.00013 -0.00054 -0.00035
Cl24 0.00014 0.00021 0.00098
Cl25 -0.00097 0.00038 -0.00037
Cl26 -0.00149 -0.00017 -0.00053
Cl27 0.00099 -0.00044 0.00062
K1 -0.00004 0.00030 -0.00078
K2 0.00302 -0.00236 -0.00185
K3 0.00033 -0.00708 -0.00198
K4 -0.00058 0.00037 -0.00047
Cs1 0.00009 -0.00057 0.00001
Cs2 -0.00020 0.00044 0.00014
Cs3 0.00014 -0.00105 0.00010
Au1 0.00063 0.00008 -0.00022
Au2 0.00067 0.00125 -0.00048
Hg1 0.00169 0.00090 0.00004
Hg2 -0.00003 0.00193 -0.00042
Hg3 -0.00036 0.00179 0.00033
Hg4 -0.00700 -0.00445 -0.00360
Hg5 -0.00124 -0.00103 -0.00002
Hg6 -0.00221 -0.00091 -0.00020
Hg7 -0.00003 -0.00049 -0.00045
Hg8 -0.00098 -0.00080 0.00074
Hg9 0.00073 0.00000 0.00084

Cl15 moved by -0.00185 -0.00305 0.01457; energy -203253.097593
Cl1 0.00029 -0.00002 0.00046
Cl2 0.00285 -0.00325 -0.00291
Cl3 -0.00167 -0.00163 0.00131
Cl4 0.00093 -0.00013 0.00188
Cl5 -0.00106 -0.00032 -0.00089
Cl6 -0.00084 -0.00059 0.00015
Cl7 0.00062 0.00018 0.00079
Cl8 -0.00078 -0.00167 0.00064
Cl9 0.00087 0.00054 0.00077
Cl10 -0.00058 -0.00044 0.00070
Cl11 0.00209 0.00106 0.00169
Cl12 0.00025 0.00080 0.00036
Cl13 0.00000 0.00011 -0.00012
Cl14 -0.00029 -0.00026 0.00037
Cl15 -0.04383 -0.00508 -0.03900
Cl16 0.00140 0.00067 0.00047
Cl17 -0.00160 0.00066 -0.00528
Cl18 0.00012 0.00019 -0.00071
Cl19 -0.00017 0.00546 0.00203
Cl20 0.00080 0.00138 0.00034
Cl21 0.00022 -0.00047 -0.00083
Cl22 -0.00042 -0.00078 -0.00090
Cl23 -0.00181 0.00026 0.00049
Cl24 -0.00010 0.00011 0.00118
Cl25 0.00109 0.00080 -0.00008
Cl26 -0.00139 -0.00014 0.00012
Cl27 0.00104 -0.00023 0.00020
K1 0.00005 0.00046 -0.00023
K2 -0.00384 0.00132 0.00089
K3 0.00080 0.00006 0.00183
K4 -0.00057 0.00024 -0.00124
Cs1 0.00005 0.00012 -0.00027
Cs2 -0.00054 0.00045 -0.00050
Cs3 0.00004 -0.00105 -0.00060
Au1 0.00033 -0.00019 -0.00006
Au2 0.00105 0.00177 -0.00048
Hg1 0.00138 0.00099 -0.00020
Hg2 0.00046 -0.00078 0.00067
Hg3 -0.00098 0.00087 0.00236
Hg4 0.04615 0.00198 0.03791
Hg5 -0.00130 -0.00125 -0.00095
Hg6 -0.00165 -0.00130 -0.00204
Hg7 0.00001 -0.00050 -0.00154
Hg8 -0.00007 -0.00032 0.00144
Hg9 0.00059 -0.00010 -0.00024

Cl15 moved by 0.00185 0.00305 -0.01457; energy -203253.097592
Cl1 0.00079 -0.00005 -0.00090
Cl2 -0.00201 0.00399 0.00150
Cl3 -0.00086 -0.00084 -0.00238
Cl4 0.00096 -0.00022 0.00120
Cl5 0.00000 0.00043 -0.00014
Cl6 -0.00139 -0.00113 -0.00046
Cl7 -0.00035 -0.00050 0.00002
Cl8 -0.00229 -0.00070 -0.00065
Cl9 0.00066 0.00034 -0.00026
Cl10 -0.00041 -0.00047 0.00023
Cl11 0.00238 0.00044 0.00080
Cl12 0.00045 0.00091 -0.00113
Cl13 -0.00027 0.00001 -0.00086
Cl14 -0.00053 -0.00030 -0.00026
Cl15 0.04322 0.00393 0.03901
Cl16 0.00124 0.00044 -0.00029
Cl17 0.00126 -0.00186 0.00389
Cl18 -0.00011 0.00021 -0.00146
Cl19 -0.00060 -0.00521 -0.00181
Cl20 0.00067 0.00123 0.00033
Cl21 0.00221 0.00032 0.00074
Cl22 0.00174 0.00201 0.00058
Cl23 0.00075 -0.00099 -0.00007
Cl24 0.00039 0.00044 0.00066
Cl25 -0.00062 0.00014 0.00045
Cl26 -0.00158 -0.00018 -0.00127
Cl27 0.00053 0.00014 0.00089
K1 -0.00019 0.00012 -0.00065
K2 0.00136 -0.00172 -0.00241
K3 0.00053 -0.00037 -0.00037
K4 -0.00058 0.00037 -0.00009
Cs1 0.00044 0.00014 -0.00010
Cs2 -0.00019 0.00051 0.00048
Cs3 0.00025 -0.00108 0.00079
Au1 0.00068 0.00018 -0.00031
Au2 0.00036 0.00066 -0.00030
Hg1 0.00200 0.00127 0.00096
Hg2 0.00036 0.00054 0.00081
Hg3 -0.00143 -0.00066 -0.00187
Hg4 -0.04657 -0.00116 -0.03727
Hg5 -0.00116 -0.00082 0.00071
Hg6 -0.00217 -0.00061 0.00030
Hg7 -0.00015 -0.00037 0.00061
Hg8 -0.00059 0.00060 -0.00113
Hg9 0.00081 -0.00013 0.00152

Cl16 moved by 0.01500 -0.00002 0.00002; energy -203253.096615
Cl1 -0.00043 0.00631 0.00222
Cl2 0.00030 0.00023 -0.00028
Cl3 -0.00152 -0.00152 -0.00061
Cl4 0.00150 0.00020 0.00211
Cl5 -0.00068 0.00003 -0.00032
Cl6 0.00134 -0.00053 -0.00340
Cl7 0.00033 -0.00016 0.00041
Cl8 -0.00121 -0.00091 0.00011
Cl9 0.00125 -0.00164 -0.00245
Cl10 0.00477 0.00271 0.00429
Cl11 0.00211 0.00083 0.00146
Cl12 0.00451 -0.00715 -0.00298
Cl13 0.00115 0.00005 -0.00015
Cl14 -0.00621 -0.00172 -0.00002
Cl15 0.00020 -0.00041 0.00001
Cl16 -0.16156 -0.02567 -0.03087
Cl17 -0.00010 -0.00060 -0.00053
Cl18 -0.00091 -0.00001 -0.00176
Cl19 -0.00032 0.00016 0.00000
Cl20 0.00119 0.00177 0.00045
Cl21 0.00108 0.00004 0.00037
Cl22 0.00066 0.00064 -0.00012
Cl23 0.00053 -0.00057 0.00211
Cl24 -0.00097 0.00009 0.00539
Cl25 0.00039 0.00047 -0.00009
Cl26 -0.00323 0.00138 -0.00165
Cl27 0.00090 -0.00001 0.00066
K1 -0.00019 0.00036 -0.00069
K2 -0.00129 -0.00016 -0.00085
K3 0.00100 -0.00020 0.00085
K4 0.00032 -0.00105 -0.00022
Cs1 0.00140 -0.00183 -0.00239
Cs2 -0.00081 0.00031 -0.00058
Cs3 -0.00130 -0.00131 0.00051
Au1 0.00004 -0.00079 -0.00045
Au2 0.00128 0.00167 -0.00020
Hg1 -0.00023 0.00011 0.00035
Hg2 0.00064 -0.00017 0.00062
Hg3 -0.00131 0.00006 0.00011
Hg4 -0.00073 0.00030 0.00006
Hg5 0.15557 0.02999 0.02857
Hg6 -0.00016 -0.00077 -0.00064
Hg7 0.00216 -0.00151 -0.00070
Hg8 -0.00157 0.00011 -0.00029
Hg9 0.00012 0.00091 0.00157

Cl16 moved by -0.01500 0.00002 -0.00002; energy -203253.096522
Cl1 0.00152 -0.00638 -0.00266
Cl2 0.00056 0.00045 -0.00114
Cl3 -0.00102 -0.00095 -0.00047
Cl4 0.00040 -0.00054 0.00098
Cl5 -0.00039 0.00010 -0.00071
Cl6 -0.00358 -0.00120 0.00313
Cl7 -0.00006 -0.00016 0.00039
Cl8 -0.00181 -0.00146 -0.00009
Cl9 0.00026 0.00249 0.00292
Cl10 -0.00560 -0.00351 -0.00323
Cl11 0.00237 0.00067 0.00103
Cl12 -0.00382 0.00894 0.00223
Cl13 -0.00141 0.00007 -0.00083
Cl14 0.00516 0.00107 0.00003
Cl15 0.00039 -0.00039 -0.00012
Cl16 0.17475 0.02924 0.03356
Cl17 -0.00040 -0.00061 -0.00088
Cl18 0.00094 0.00042 -0.00041
Cl19 -0.00045 0.00011 0.00023
Cl20 0.00029 0.00085 0.00021
Cl21 0.00137 -0.00019 -0.00049
Cl22 0.00066 0.00056 -0.00022
Cl23 -0.00164 -0.00015 -0.00168
Cl24 0.00127 0.00047 -0.00356
Cl25 0.00008 0.00048 0.00043
Cl26 0.00023 -0.00174 0.00052
Cl27 0.00067 -0.00008 0.00043
K1 0.00004 0.00022 -0.00020
K2 -0.00123 -0.00023 -0.00063
K3 0.00034 -0.00014 0.00060
K4 -0.00143 0.00160 -0.00110
Cs1 -0.00091 0.00204 0.00213
Cs2 0.00007 0.00066 0.00055
Cs3 0.00163 -0.00082 -0.00032
Au1 0.00096 0.00077 0.00008
Au2 0.00014 0.00077 -0.00058
Hg1 0.00356 0.00212 0.00039
Hg2 0.00019 -0.00008 0.00086
Hg3 -0.00110 0.00016 0.00039
Hg4 -0.00070 0.00030 0.00057
Hg5 -0.16854 -0.03446 -0.03133
Hg6 -0.00363 -0.00114 -0.00111
Hg7 -0.00230 0.00064 -0.00025
Hg8 0.00091 0.00018 0.00063
Hg9 0.00126 -0.00114 -0.00028

Cl16 moved by -0.00057 0.01499 0.00000; energy -203253.097596
Cl1 0.00141 0.00574 0.00196
Cl2 0.00052 0.00044 -0.00087
Cl3 -0.00125 -0.00114 -0.00062
Cl4 0.00114 0.00021 0.00164
Cl5 -0.00054 0.00003 -0.00057
Cl6 -0.00070 -0.00110 -0.00077
Cl7 0.00019 -0.00023 0.00041
Cl8 -0.00155 -0.00104 0.00019
Cl9 -0.00052 0.00172 0.00223
Cl10 0.00069 -0.00019 0.00129
Cl11 0.00227 0.00082 0.00145
Cl12 -0.00197 0.00380 0.00037
Cl13 -0.00033 0.00032 -0.00053
Cl14 -0.00016 -0.00433 0.00025
Cl15 0.00032 -0.00044 0.00005
Cl16 -0.02011 -0.03246 -0.01009
Cl17 -0.00022 -0.00059 -0.00067
Cl18 0.00039 0.00088 -0.00126
Cl19 -0.00048 0.00013 0.00036
Cl20 0.00066 0.00152 0.00021
Cl21 0.00128 -0.00029 0.00005
Cl22 0.00080 0.00089 0.00017
Cl23 -0.00131 -0.00039 -0.00093
Cl24 0.00002 -0.00039 0.00107
Cl25 0.00022 0.00043 0.00011
Cl26 -0.00076 0.00700 -0.00162
Cl27 0.00078 -0.00005 0.00058
K1 -0.00003 0.00029 -0.00040
K2 -0.00125 -0.00016 -0.00085
K3 0.00067 -0.00020 0.00088
K4 -0.00357 0.00797 -0.00229
Cs1 -0.00064 0.00321 0.00417
Cs2 -0.00046 0.00046 -0.00021
Cs3 0.00027 -0.00069 0.00004
Au1 0.00049 -0.00007 -0.00017
Au2 0.00085 0.00129 -0.00035
Hg1 0.00199 0.00117 -0.00011
Hg2 0.00028 0.00000 0.00077
Hg3 -0.00134 0.00009 0.00010
Hg4 -0.00079 0.00028 0.00023
Hg5 0.02366 0.01007 0.00338
Hg6 -0.00193 -0.00120 -0.00169
Hg7 0.00099 -0.00269 0.00073
Hg8 -0.00007 0.00044 0.00036
Hg9 0.00008 -0.00151 0.00099

Cl16 moved by 0.00057 -0.01499 0.00000; energy -203253.097582
Cl1 -0.00037 -0.00583 -0.00242
Cl2 0.00034 0.00024 -0.00054
Cl3 -0.00129 -0.00133 -0.00046
Cl4 0.00075 -0.00056 0.00144
Cl5 -0.00053 0.00010 -0.00046
Cl6 -0.00151 -0.00061 0.00044
Cl7 0.00008 -0.00009 0.00040
Cl8 -0.00150 -0.00135 -0.00019
Cl9 0.00209 -0.00084 -0.00175
Cl10 -0.00166 -0.00071 -0.00036
Cl11 0.00221 0.00068 0.00104
Cl12 0.00265 -0.00212 -0.00114
Cl13 0.00007 -0.00020 -0.00045
Cl14 -0.00078 0.00377 -0.00017
Cl15 0.00028 -0.00036 -0.00016
Cl16 0.02186 0.03335 0.00992
Cl17 -0.00028 -0.00062 -0.00074
Cl18 -0.00038 -0.00049 -0.00091
Cl19 -0.00030 0.00014 -0.00012
Cl20 0.00082 0.00110 0.00046
Cl21 0.00117 0.00015 -0.00017
Cl22 0.00051 0.00033 -0.00050
Cl23 0.00023 -0.00033 0.00136
Cl24 0.00027 0.00094 0.00083
Cl25 0.00024 0.00052 0.00024
Cl26 -0.00216 -0.00706 0.00045
Cl27 0.00079 -0.00005 0.00052
K1 -0.00012 0.00029 -0.00048
K2 -0.00128 -0.00023 -0.00063
K3 0.00067 -0.00015 0.00058
K4 0.00268 -0.00783 0.00108
Cs1 0.00108 -0.00292 -0.00426
Cs2 -0.00027 0.00050 0.00019
Cs3 0.00004 -0.00144 0.00015
Au1 0.00051 0.00004 -0.00020
Au2 0.00058 0.00115 -0.00043
Hg1 0.00137 0.00109 0.00086
Hg2 0.00055 -0.00025 0.00070
Hg3 -0.00107 0.00013 0.00040
Hg4 -0.00064 0.00031 0.00040
Hg5 -0.02541 -0.01171 -0.00346
Hg6 -0.00189 -0.00070 -0.00006
Hg7 -0.00113 0.00182 -0.00167
Hg8 -0.00059 -0.00015 -0.00002
Hg9 0.00132 0.00129 0.00029

Cl16 moved by -0.00185 -0.00305 0.01457; energy -203253.097684
Cl1 0.00105 0.00085 -0.00089
Cl2 0.00006 0.00013 0.00021
Cl3 -0.00152 -0.00151 -0.00039
Cl4 0.00110 -0.00024 0.00146
Cl5 -0.00059 0.00011 0.00004
Cl6 -0.00245 -0.00129 0.00093
Cl7 0.00012 -0.00014 0.00064
Cl8 -0.00166 -0.00119 0.00003
Cl9 -0.00072 0.00226 0.00193
Cl10 0.00054 0.00005 0.00067
Cl11 0.00232 0.00084 0.00145
Cl12 0.00056 0.00090 -0.00153
Cl13 -0.00024 0.00000 -0.00090
Cl14 -0.00019 0.00056 -0.00421
Cl15 0.00042 -0.00036 0.00031
Cl16 -0.00414 -0.00025 -0.02041
Cl17 -0.00017 -0.00059 -0.00044
Cl18 -0.00036 -0.00023 -0.00139
Cl19 -0.00062 0.00021 0.00065
Cl20 0.00070 0.00098 0.00025
Cl21 0.00126 0.00018 0.00026
Cl22 0.00085 0.00087 0.00040
Cl23 0.00164 -0.00076 0.00328
Cl24 0.00118 0.00055 0.00566
Cl25 0.00033 0.00054 0.00056
Cl26 -0.00199 -0.00281 -0.00114
Cl27 0.00094 -0.00001 0.00082
K1 -0.00036 0.00044 -0.00104
K2 -0.00129 -0.00027 -0.00112
K3 0.00074 -0.00001 0.00022
K4 0.00045 -0.00228 0.00053
Cs1 -0.00071 0.00388 0.00538
Cs2 -0.00045 0.00039 -0.00005
Cs3 -0.00015 -0.00149 0.00091
Au1 0.00073 0.00044 -0.00009
Au2 0.00097 0.00181 -0.00054
Hg1 0.00184 0.00107 0.00079
Hg2 0.00083 -0.00022 -0.00015
Hg3 -0.00145 0.00013 -0.00043
Hg4 -0.00077 0.00015 -0.00045
Hg5 0.00397 -0.00212 0.00794
Hg6 -0.00198 -0.00150 -0.00141
Hg7 -0.00064 0.00008 0.00009
Hg8 -0.00108 -0.00035 -0.00064
Hg9 0.00096 0.00020 0.00182

Cl16 moved by 0.00185 0.00305 -0.01457; energy -203253.097690
Cl1 0.00003 -0.00086 0.00048
Cl2 0.00080 0.00055 -0.00162
Cl3 -0.00101 -0.00096 -0.00069
Cl4 0.00079 -0.00010 0.00163
Cl5 -0.00048 0.00002 -0.00108
Cl6 0.00022 -0.00043 -0.00125
Cl7 0.00016 -0.00018 0.00018
Cl8 -0.00139 -0.00120 -0.00003
Cl9 0.00229 -0.00141 -0.00144
Cl10 -0.00150 -0.00094 0.00025
Cl11 0.00216 0.00065 0.00104
Cl12 0.00017 0.00076 0.00075
Cl13 -0.00002 0.00012 -0.00008
Cl14 -0.00074 -0.00116 0.00430
Cl15 0.00018 -0.00043 -0.00042
Cl16 0.00579 0.00103 0.02020
Cl17 -0.00033 -0.00062 -0.00097
Cl18 0.00037 0.00063 -0.00078
Cl19 -0.00015 0.00005 -0.00041
Cl20 0.00077 0.00163 0.00042
Cl21 0.00120 -0.00032 -0.00039
Cl22 0.00046 0.00034 -0.00073
Cl23 -0.00267 0.00001 -0.00275
Cl24 -0.00095 -0.00001 -0.00390
Cl25 0.00014 0.00041 -0.00022
Cl26 -0.00099 0.00251 0.00002
Cl27 0.00063 -0.00008 0.00027
K1 0.00022 0.00013 0.00016
K2 -0.00123 -0.00012 -0.00036
K3 0.00060 -0.00033 0.00123
K4 -0.00157 0.00287 -0.00189
Cs1 0.00114 -0.00347 -0.00544
Cs2 -0.00028 0.00057 0.00002
Cs3 0.00047 -0.00063 -0.00073
Au1 0.00028 -0.00046 -0.00028
Au2 0.00045 0.00063 -0.00026
Hg1 0.00151 0.00118 -0.00002
Hg2 -0.00001 -0.00003 0.00162
Hg3 -0.00096 0.00009 0.00093
Hg4 -0.00067 0.00045 0.00109
Hg5 -0.00541 0.00028 -0.00794
Hg6 -0.00183 -0.00039 -0.00035
Hg7 0.00051 -0.00098 -0.00104
Hg8 0.00042 0.00063 0.00099
Hg9 0.00044 -0.00042 -0.00053

Cl17 moved by 0.01500 -0.00002 0.00002; energy -203253.096970
Cl1 0.00041 0.00023 0.00027
Cl2 -0.00105 0.00882 0.00247
Cl3 0.00189 -0.00008 -0.00361
Cl4 0.00375 -0.00052 0.00504
Cl5 0.00112 -0.00051 -0.00016
Cl6 -0.00105 -0.00079 -0.00017
Cl7 -0.00152 -0.00072 -0.00076
Cl8 -0.00169 -0.00124 -0.00028
Cl9 0.00091 0.00054 0.00013
Cl10 -0.00047 -0.00034 0.00089
Cl11 0.00745 0.00353 0.00478
Cl12 0.00004 0.00078 0.00043
Cl13 -0.00020 0.00006 -0.00031
Cl14 -0.00042 -0.00017 0.00020
Cl15 -0.00674 -0.00236 -0.00291
Cl16 0.00146 0.00059 0.00020
Cl17 -0.11327 0.00327 -0.05822
Cl18 0.00019 0.00024 -0.00084
Cl19 0.00538 -0.01202 -0.00426
Cl20 0.00058 0.00115 0.00043
Cl21 -0.00259 -0.00099 0.00413
Cl22 0.00114 0.00093 0.00053
Cl23 -0.00047 -0.00027 0.00067
Cl24 0.00059 0.00074 0.00104
Cl25 0.00014 -0.00079 -0.00234
Cl26 -0.00135 -0.00013 -0.00063
Cl27 -0.00065 0.00079 -0.00039
K1 0.00179 -0.00194 -0.00009
K2 0.00030 0.00024 -0.00140
K3 0.00010 -0.00023 0.00038
K4 -0.00059 0.00025 -0.00088
Cs1 0.00009 0.00012 -0.00062
Cs2 0.00028 -0.00122 -0.00121
Cs3 0.00044 -0.00102 0.00017
Au1 0.00064 0.00003 -0.00015
Au2 0.00026 0.00016 -0.00082
Hg1 0.00236 0.00119 -0.00028
Hg2 -0.00035 0.00195 0.00211
Hg3 0.00084 -0.00057 -0.00020
Hg4 0.10515 0.00406 0.05881
Hg5 -0.00136 -0.00110 -0.00032
Hg6 -0.00440 -0.00159 -0.00092
Hg7 -0.00165 -0.00087 -0.00116
Hg8 0.00180 0.00000 0.00005
Hg9 0.00069 -0.00017 0.00018

Cl17 moved by -0.01500 0.00002 -0.00002; energy -203253.096950
Cl1 0.00066 -0.00030 -0.00070
Cl2 0.00193 -0.00815 -0.00389
Cl3 -0.00448 -0.00242 0.00258
Cl4 -0.00186 0.00015 -0.00191
Cl5 -0.00218 0.00064 -0.00088
Cl6 -0.00118 -0.00092 -0.00014
Cl7 0.00179 0.00041 0.00156
Cl8 -0.00136 -0.00115 0.00028
Cl9 0.00064 0.00035 0.00040
Cl10 -0.00052 -0.00056 0.00004
Cl11 -0.00280 -0.00194 -0.00219
Cl12 0.00066 0.00093 -0.00119
Cl13 -0.00007 0.00006 -0.00067
Cl14 -0.00039 -0.00039 -0.00010
Cl15 0.00726 0.00157 0.00265
Cl16 0.00117 0.00052 -0.00001
Cl17 0.11841 -0.00457 0.06114
Cl18 -0.00017 0.00017 -0.00133
Cl19 -0.00619 0.01241 0.00451
Cl20 0.00090 0.00145 0.00024
Cl21 0.00505 0.00085 -0.00423
Cl22 0.00018 0.00028 -0.00086
Cl23 -0.00061 -0.00045 -0.00024
Cl24 -0.00030 -0.00018 0.00081
Cl25 0.00031 0.00172 0.00265
Cl26 -0.00162 -0.00019 -0.00051
Cl27 0.00221 -0.00089 0.00148
K1 -0.00189 0.00239 -0.00078
K2 -0.00265 -0.00056 -0.00021
K3 0.00124 -0.00010 0.00107
K4 -0.00056 0.00036 -0.00046
Cs1 0.00036 0.00010 0.00037
Cs2 -0.00099 0.00214 0.00114
Cs3 -0.00015 -0.00111 0.00003
Au1 0.00038 -0.00005 -0.00022
Au2 0.00115 0.00228 0.00004
Hg1 0.00102 0.00107 0.00103
Hg2 0.00116 -0.00222 -0.00063
Hg3 -0.00325 0.00080 0.00070
Hg4 -0.11248 -0.00342 -0.06237
Hg5 -0.00110 -0.00097 0.00006
Hg6 0.00055 -0.00031 -0.00086
Hg7 0.00150 -0.00001 0.00022
Hg8 -0.00243 0.00027 0.00028
Hg9 0.00071 -0.00006 0.00109

Cl17 moved by -0.00057 0.01499 0.00000; energy -203253.097588
Cl1 0.00063 -0.00026 -0.00006
Cl2 0.00244 0.00674 0.00280
Cl3 -0.00072 -0.00139 -0.00097
Cl4 -0.00006 -0.00020 0.00028
Cl5 -0.00107 0.00055 -0.00080
Cl6 -0.00114 -0.00090 0.00000
Cl7 0.00086 0.00109 0.00030
Cl8 -0.00142 -0.00117 -0.00004
Cl9 0.00075 0.00059 0.00050
Cl10 -0.00052 -0.00052 0.00028
Cl11 0.00293 0.00095 0.00153
Cl12 0.00047 0.00091 -0.00057
Cl13 -0.00009 0.00002 -0.00033
Cl14 -0.00029 -0.00005 0.00038
Cl15 0.00199 -0.00341 0.00086
Cl16 0.00132 0.00057 0.00011
Cl17 0.00764 -0.03121 -0.00460
Cl18 0.00001 0.00023 -0.00104
Cl19 -0.00472 0.00668 0.00188
Cl20 0.00076 0.00142 0.00035
Cl21 0.00182 -0.00061 -0.00292
Cl22 0.00079 0.00108 -0.00007
Cl23 -0.00055 -0.00049 0.00042
Cl24 0.00010 0.00051 0.00077
Cl25 -0.00041 0.00105 0.00163
Cl26 -0.00153 -0.00023 -0.00064
Cl27 0.00092 0.00240 -0.00023
K1 -0.00414 0.00804 -0.00084
K2 -0.00005 0.00125 -0.00200
K3 0.00049 -0.00026 0.00054
K4 -0.00055 0.00032 -0.00079
Cs1 0.00031 0.00014 -0.00010
Cs2 -0.00060 0.00654 0.00649
Cs3 0.00013 -0.00112 0.00034
Au1 0.00044 -0.00002 -0.00020
Au2 0.00076 0.00108 -0.00036
Hg1 0.00145 0.00112 0.00066
Hg2 -0.00028 -0.00259 0.00114
Hg3 -0.00045 -0.00191 0.00130
Hg4 -0.00610 0.00432 -0.00341
Hg5 -0.00142 -0.00115 -0.00019
Hg6 -0.00128 -0.00084 -0.00144
Hg7 0.00014 -0.00012 -0.00022
Hg8 -0.00039 0.00097 -0.00117
Hg9 0.00065 -0.00011 0.00046

Cl17 moved by 0.00057 -0.01499 0.00000; energy -203253.097604
Cl1 0.00045 0.00019 -0.00037
Cl2 -0.00166 -0.00610 -0.00430
Cl3 -0.00180 -0.00106 -0.00013
Cl4 0.00195 -0.00015 0.00283
Cl5 0.00000 -0.00043 -0.00024
Cl6 -0.00108 -0.00081 -0.00030
Cl7 -0.00060 -0.00144 0.00051
Cl8 -0.00163 -0.00122 0.00004
Cl9 0.00078 0.00030 0.00001
Cl10 -0.00047 -0.00039 0.00065
Cl11 0.00156 0.00054 0.00096
Cl12 0.00024 0.00081 -0.00018
Cl13 -0.00017 0.00010 -0.00065
Cl14 -0.00052 -0.00051 -0.00027
Cl15 -0.00150 0.00258 -0.00104
Cl16 0.00132 0.00054 0.00008
Cl17 -0.00902 0.03038 0.00256
Cl18 0.00001 0.00018 -0.00113
Cl19 0.00388 -0.00642 -0.00165
Cl20 0.00072 0.00119 0.00031
Cl21 0.00060 0.00044 0.00285
Cl22 0.00053 0.00013 -0.00026
Cl23 -0.00053 -0.00022 0.00001
Cl24 0.00020 0.00005 0.00109
Cl25 0.00088 -0.00011 -0.00130
Cl26 -0.00144 -0.00009 -0.00050
Cl27 0.00066 -0.00242 0.00129
K1 0.00431 -0.00791 0.00001
K2 -0.00245 -0.00166 0.00052
K3 0.00085 -0.00008 0.00092
K4 -0.00059 0.00029 -0.00054
Cs1 0.00014 0.00008 -0.00015
Cs2 -0.00012 -0.00542 -0.00625
Cs3 0.00016 -0.00102 -0.00015
Au1 0.00057 0.00000 -0.00017
Au2 0.00066 0.00134 -0.00042
Hg1 0.00193 0.00114 0.00009
Hg2 0.00111 0.00235 0.00034
Hg3 -0.00194 0.00214 -0.00079
Hg4 0.00541 -0.00373 0.00450
Hg5 -0.00104 -0.00092 -0.00006
Hg6 -0.00255 -0.00105 -0.00031
Hg7 -0.00029 -0.00076 -0.00073
Hg8 -0.00027 -0.00071 0.00151
Hg9 0.00075 -0.00012 0.00081

Cl17 moved by -0.00185 -0.00305 0.01457; energy -203253.097474
Cl1 0.00047 0.00015 0.00041
Cl2 0.00121 0.00485 -0.00077
Cl3 -0.00291 -0.00223 0.00011
Cl4 0.00399 -0.00060 0.00548
Cl5 -0.00033 -0.00010 -0.00103
Cl6 -0.00128 -0.00087 0.00018
Cl7 -0.00071 -0.00096 -0.00014
Cl8 -0.00183 -0.00134 0.00030
Cl9 0.00065 0.00048 0.00031
Cl10 -0.00037 -0.00020 0.00148
Cl11 0.00336 0.00143 0.00185
Cl12 -0.00015 0.00079 0.00082
Cl13 0.00002 0.00013 0.00006
Cl14 -0.00031 -0.00008 0.00062
Cl15 -0.00181 -0.00068 -0.00505
Cl16 0.00147 0.00058 0.00037
Cl17 -0.04424 -0.00065 -0.05391
Cl18 0.00008 0.00025 -0.00068
Cl19 0.00121 -0.00217 -0.00255
Cl20 0.00061 0.00115 0.00058
Cl21 -0.00059 -0.00247 0.01012
Cl22 0.00103 0.00064 -0.00005
Cl23 -0.00026 -0.00010 0.00059
Cl24 0.00011 -0.00001 0.00097
Cl25 -0.00083 0.00167 0.00111
Cl26 -0.00127 -0.00003 -0.00009
Cl27 0.00025 -0.00113 0.00006
K1 0.00059 -0.00057 0.00048
K2 -0.00424 -0.00203 0.00349
K3 0.00061 -0.00021 0.00067
K4 -0.00063 0.00020 -0.00124
Cs1 -0.00016 0.00014 -0.00083
Cs2 -0.00013 0.00538 0.00482
Cs3 0.00023 -0.00083 -0.00076
Au1 0.00059 0.00014 -0.00019
Au2 0.00076 0.00192 -0.00041
Hg1 0.00274 0.00116 -0.00141
Hg2 0.00059 0.00063 0.00255
Hg3 -0.00156 0.00071 0.00090
Hg4 0.04719 0.00031 0.03540
Hg5 -0.00141 -0.00123 -0.00085
Hg6 -0.00237 -0.00131 -0.00078
Hg7 -0.00073 -0.00100 -0.00166
Hg8 -0.00028 -0.00168 -0.00091
Hg9 0.00068 -0.00021 -0.00041

Cl17 moved by 0.00185 0.00305 -0.01457; energy -203253.097490
Cl1 0.00061 -0.00021 -0.00084
Cl2 -0.00035 -0.00412 -0.00062
Cl3 0.00034 -0.00025 -0.00119
Cl4 -0.00201 0.00022 -0.00226
Cl5 -0.00073 0.00022 0.00000
Cl6 -0.00094 -0.00085 -0.00047
Cl7 0.00097 0.00062 0.00094
Cl8 -0.00122 -0.00105 -0.00029
Cl9 0.00088 0.00040 0.00021
Cl10 -0.00062 -0.00071 -0.00056
Cl11 0.00112 0.00007 0.00064
Cl12 0.00085 0.00093 -0.00157
Cl13 -0.00029 -0.00001 -0.00103
Cl14 -0.00050 -0.00048 -0.00051
Cl15 0.00227 -0.00014 0.00492
Cl16 0.00117 0.00052 -0.00018
Cl17 0.04455 -0.00076 0.05260
Cl18 -0.00006 0.00016 -0.00149
Cl19 -0.00194 0.00237 0.00277
Cl20 0.00087 0.00146 0.00009
Cl21 0.00303 0.00239 -0.01048
Cl22 0.00029 0.00058 -0.00028
Cl23 -0.00082 -0.00062 -0.00016
Cl24 0.00018 0.00056 0.00088
Cl25 0.00131 -0.00074 -0.00077
Cl26 -0.00169 -0.00029 -0.00105
Cl27 0.00132 0.00105 0.00103
K1 -0.00075 0.00118 -0.00136
K2 0.00193 0.00174 -0.00510
K3 0.00073 -0.00013 0.00078
K4 -0.00051 0.00041 -0.00010
Cs1 0.00062 0.00007 0.00058
Cs2 -0.00058 -0.00425 -0.00474
Cs3 0.00006 -0.00130 0.00094
Au1 0.00042 -0.00016 -0.00018
Au2 0.00066 0.00053 -0.00038
Hg1 0.00062 0.00109 0.00216
Hg2 0.00023 -0.00086 -0.00105
Hg3 -0.00084 -0.00049 -0.00041
Hg4 -0.04958 0.00024 -0.03471
Hg5 -0.00105 -0.00084 0.00059
Hg6 -0.00145 -0.00059 -0.00096
Hg7 0.00058 0.00011 0.00072
Hg8 -0.00038 0.00197 0.00123
Hg9 0.00073 -0.00002 0.00168

Cl18 moved by 0.01500 -0.00002 0.00002; energy -203253.097029
Cl1 -0.00310 -0.00079 0.00425
Cl2 0.00051 0.00066 -0.00045
Cl3 -0.00126 -0.00122 -0.00057
Cl4 0.00093 -0.00009 0.00183
Cl5 -0.00060 0.00009 -0.00036
Cl6 -0.00111 -0.00479 -0.00083
Cl7 0.00025 -0.00014 0.00055
Cl8 -0.00026 0.00139 -0.00271
Cl9 0.00053 0.00030 -0.00002
Cl10 0.00002 -0.00041 0.00048
Cl11 0.00227 0.00082 0.00158
Cl12 -0.00065 0.00680 0.00178
Cl13 -0.00753 0.00002 -0.00135
Cl14 -0.00015 -0.00016 0.00035
Cl15 0.00016 -0.00039 0.00005
Cl16 0.00039 0.00090 -0.00033
Cl17 -0.00007 -0.00060 -0.00061
Cl18 -0.10599 -0.01720 -0.05618
Cl19 -0.00060 0.00001 0.00071
Cl20 0.00259 0.00245 -0.00005
Cl21 0.00166 0.00005 -0.00004
Cl22 0.00294 0.00006 0.00241
Cl23 0.00504 0.00180 0.00334
Cl24 0.00001 0.00013 0.00099
Cl25 -0.00040 0.00012 -0.00105
Cl26 -0.00145 -0.00152 -0.00304
Cl27 0.00106 0.00002 0.00065
K1 -0.00012 0.00018 -0.00043
K2 -0.00129 -0.00005 -0.00064
K3 0.00201 -0.00176 -0.00158
K4 0.00402 0.00200 -0.00360
Cs1 0.00051 0.00134 -0.00011
Cs2 -0.00048 0.00055 -0.00041
Cs3 -0.00029 -0.00113 -0.00006
Au1 0.00664 -0.00435 -0.00452
Au2 0.00082 0.00124 -0.00040
Hg1 0.00085 0.00112 0.00085
Hg2 0.00039 -0.00019 0.00044
Hg3 -0.00265 -0.00024 -0.00018
Hg4 -0.00086 0.00034 0.00012
Hg5 0.00029 -0.00176 -0.00027
Hg6 -0.00127 -0.00090 -0.00141
Hg7 0.00184 -0.00055 -0.00031
Hg8 -0.00300 0.00114 0.00038
Hg9 0.09741 0.01470 0.06077

Cl18 moved by -0.01500 0.00002 -0.00002; energy -203253.097008
Cl1 0.00418 0.00072 -0.00464
Cl2 0.00035 0.00002 -0.00096
Cl3 -0.00128 -0.00126 -0.00052
Cl4 0.00096 -0.00026 0.00127
Cl5 -0.00047 0.00004 -0.00068
Cl6 -0.00110 0.00314 0.00053
Cl7 0.00003 -0.00017 0.00027
Cl8 -0.00278 -0.00383 0.00276
Cl9 0.00099 0.00059 0.00052
Cl10 -0.00100 -0.00049 0.00045
Cl11 0.00221 0.00068 0.00091
Cl12 0.00137 -0.00509 -0.00254
Cl13 0.00715 0.00005 0.00018
Cl14 -0.00066 -0.00040 -0.00024
Cl15 0.00044 -0.00041 -0.00016
Cl16 0.00223 0.00020 0.00051
Cl17 -0.00043 -0.00061 -0.00080
Cl18 0.11021 0.01846 0.05837
Cl19 -0.00017 0.00026 -0.00047
Cl20 -0.00111 0.00016 0.00073
Cl21 0.00080 -0.00018 -0.00010
Cl22 -0.00162 0.00114 -0.00271
Cl23 -0.00605 -0.00245 -0.00286
Cl24 0.00028 0.00042 0.00086
Cl25 0.00088 0.00083 0.00140
Cl26 -0.00154 0.00118 0.00186
Cl27 0.00051 -0.00011 0.00044
K1 -0.00003 0.00039 -0.00045
K2 -0.00124 -0.00034 -0.00084
K3 -0.00063 0.00141 0.00303
K4 -0.00480 -0.00125 0.00204
Cs1 -0.00004 -0.00112 -0.00013
Cs2 -0.00026 0.00042 0.00038
Cs3 0.00058 -0.00099 0.00025
Au1 -0.00572 0.00436 0.00419
Au2 0.00060 0.00120 -0.00038
Hg1 0.00249 0.00113 -0.00009
Hg2 0.00044 -0.00006 0.00103
Hg3 0.00024 0.00046 0.00068
Hg4 -0.00058 0.00026 0.00052
Hg5 -0.00275 -0.00029 0.00001
Hg6 -0.00254 -0.00099 -0.00035
Hg7 -0.00195 -0.00035 -0.00064
Hg8 0.00233 -0.00086 -0.00007
Hg9 -0.10050 -0.01595 -0.06360

Cl18 moved by -0.00057 0.01499 0.00000; energy -203253.097676
Cl1 0.00045 -0.00132 -0.00113
Cl2 0.00032 0.00025 -0.00043
Cl3 -0.00130 -0.00125 -0.00044
Cl4 0.00100 -0.00022 0.00182
Cl5 -0.00050 0.00004 -0.00030
Cl6 -0.00414 0.00426 0.00076
Cl7 0.00017 -0.00014 0.00050
Cl8 0.00140 0.00201 -0.00295
Cl9 0.00080 0.00040 0.00026
Cl10 -0.00058 -0.00023 0.00036
Cl11 0.00222 0.00072 0.00121
Cl12 0.00097 0.00732 0.00220
Cl13 -0.00151 -0.00326 -0.00131
Cl14 -0.00019 0.00011 0.00004
Cl15 0.00035 -0.00029 -0.00004
Cl16 0.00114 0.00122 -0.00023
Cl17 -0.00022 -0.00058 -0.00065
Cl18 -0.01386 -0.02115 -0.01165
Cl19 -0.00039 0.00012 0.00018
Cl20 0.00066 0.00087 0.00034
Cl21 0.00132 0.00034 -0.00017
Cl22 0.00031 0.00062 -0.00064
Cl23 0.00135 0.00113 0.00154
Cl24 0.00016 0.00031 0.00091
Cl25 0.00029 0.00057 0.00049
Cl26 -0.00241 0.00057 0.00084
Cl27 0.00082 -0.00008 0.00057
K1 -0.00007 0.00027 -0.00062
K2 -0.00130 -0.00036 -0.00061
K3 0.00017 0.00109 0.00264
K4 0.00134 0.00116 -0.00159
Cs1 0.00026 0.00123 -0.00001
Cs2 -0.00035 0.00052 -0.00006
Cs3 -0.00004 -0.00119 -0.00007
Au1 -0.00034 0.00049 0.00035
Au2 0.00068 0.00120 -0.00037
Hg1 0.00078 0.00020 0.00048
Hg2 0.00039 -0.00013 0.00049
Hg3 -0.00123 0.00019 0.00009
Hg4 -0.00076 0.00022 0.00023
Hg5 -0.00050 -0.00287 0.00073
Hg6 -0.00192 -0.00091 -0.00089
Hg7 0.00008 -0.00009 -0.00184
Hg8 -0.00015 -0.00008 -0.00046
Hg9 0.01433 0.00671 0.00942

Cl18 moved by 0.00057 -0.01499 0.00000; energy -203253.097671
Cl1 0.00060 0.00122 0.00078
Cl2 0.00054 0.00044 -0.00099
Cl3 -0.00123 -0.00122 -0.00065
Cl4 0.00088 -0.00013 0.00127
Cl5 -0.00057 0.00008 -0.00073
Cl6 0.00180 -0.00583 -0.00103
Cl7 0.00011 -0.00018 0.00031
Cl8 -0.00452 -0.00445 0.00303
Cl9 0.00073 0.00048 0.00025
Cl10 -0.00042 -0.00067 0.00056
Cl11 0.00226 0.00078 0.00128
Cl12 -0.00030 -0.00563 -0.00300
Cl13 0.00111 0.00339 0.00026
Cl14 -0.00062 -0.00068 0.00007
Cl15 0.00025 -0.00051 -0.00007
Cl16 0.00150 -0.00010 0.00040
Cl17 -0.00028 -0.00063 -0.00075
Cl18 0.01348 0.02147 0.00890
Cl19 -0.00038 0.00015 0.00006
Cl20 0.00082 0.00174 0.00033
Cl21 0.00113 -0.00048 0.00003
Cl22 0.00100 0.00059 0.00031
Cl23 -0.00238 -0.00181 -0.00108
Cl24 0.00014 0.00024 0.00094
Cl25 0.00017 0.00037 -0.00014
Cl26 -0.00055 -0.00090 -0.00200
Cl27 0.00075 -0.00001 0.00052
K1 -0.00008 0.00030 -0.00027
K2 -0.00123 -0.00004 -0.00087
K3 0.00117 -0.00143 -0.00112
K4 -0.00249 -0.00058 0.00027
Cs1 0.00025 -0.00117 -0.00020
Cs2 -0.00038 0.00044 0.00003
Cs3 0.00034 -0.00094 0.00027
Au1 0.00138 -0.00054 -0.00074
Au2 0.00074 0.00123 -0.00041
Hg1 0.00259 0.00204 0.00028
Hg2 0.00043 -0.00012 0.00099
Hg3 -0.00118 0.00003 0.00041
Hg4 -0.00068 0.00037 0.00041
Hg5 -0.00196 0.00080 -0.00097
Hg6 -0.00189 -0.00098 -0.00087
Hg7 -0.00021 -0.00080 0.00091
Hg8 -0.00051 0.00036 0.00080
Hg9 -0.01231 -0.00672 -0.00775

Cl18 moved by -0.00185 -0.00305 0.01457; energy -203253.097404
Cl1 -0.00214 -0.00172 0.01260
Cl2 0.00029 0.00044 -0.00006
Cl3 -0.00146 -0.00124 -0.00028
Cl4 0.00122 0.00016 0.00191
Cl5 -0.00038 0.00006 0.00019
Cl6 -0.00116 -0.00013 -0.00118
Cl7 0.00026 -0.00016 0.00080
Cl8 -0.00550 -0.00622 0.00248
Cl9 0.00026 0.00024 0.00038
Cl10 -0.00058 -0.00048 -0.00020
Cl11 0.00248 0.00102 0.00239
Cl12 0.00090 0.00457 -0.00078
Cl13 -0.00432 0.00034 -0.00569
Cl14 0.00006 -0.00032 -0.00005
Cl15 0.00050 -0.00021 0.00038
Cl16 0.00082 0.00018 -0.00021
Cl17 -0.00004 -0.00056 -0.00028
Cl18 -0.03797 -0.00508 -0.06309
Cl19 -0.00087 0.00008 0.00125
Cl20 0.00079 0.00146 0.00003
Cl21 0.00107 -0.00011 0.00025
Cl22 0.00297 -0.00002 0.00271
Cl23 0.00112 0.00046 0.00114
Cl24 -0.00005 -0.00001 0.00119
Cl25 0.00008 0.00040 0.00015
Cl26 -0.00262 0.00099 0.00018
Cl27 0.00099 0.00004 0.00093
K1 -0.00016 0.00020 -0.00103
K2 -0.00126 -0.00009 -0.00149
K3 0.00018 0.00142 0.00372
K4 -0.00607 -0.00164 0.00430
Cs1 0.00006 0.00034 0.00095
Cs2 -0.00087 0.00053 -0.00071
Cs3 0.00013 -0.00107 0.00016
Au1 0.00138 -0.00094 -0.00110
Au2 0.00087 0.00141 -0.00038
Hg1 0.00242 0.00165 0.00260
Hg2 0.00036 -0.00015 -0.00031
Hg3 -0.00201 -0.00018 -0.00063
Hg4 -0.00093 0.00014 -0.00064
Hg5 -0.00167 0.00010 0.00053
Hg6 -0.00059 -0.00092 -0.00290
Hg7 0.00008 -0.00246 -0.00110
Hg8 -0.00079 0.00038 -0.00048
Hg9 0.05217 0.00711 0.04138

Cl18 moved by 0.00185 0.00305 -0.01457; energy -203253.097437
Cl1 0.00320 0.00168 -0.01329
Cl2 0.00057 0.00025 -0.00136
Cl3 -0.00107 -0.00123 -0.00080
Cl4 0.00067 -0.00052 0.00119
Cl5 -0.00069 0.00007 -0.00122
Cl6 -0.00105 -0.00160 0.00087
Cl7 0.00002 -0.00015 0.00002
Cl8 0.00233 0.00368 -0.00241
Cl9 0.00128 0.00064 0.00014
Cl10 -0.00041 -0.00042 0.00112
Cl11 0.00200 0.00047 0.00009
Cl12 -0.00020 -0.00280 0.00004
Cl13 0.00392 -0.00026 0.00472
Cl14 -0.00087 -0.00024 0.00016
Cl15 0.00010 -0.00058 -0.00049
Cl16 0.00181 0.00093 0.00040
Cl17 -0.00046 -0.00065 -0.00112
Cl18 0.03921 0.00582 0.06120
Cl19 0.00009 0.00018 -0.00100
Cl20 0.00069 0.00116 0.00063
Cl21 0.00138 -0.00003 -0.00039
Cl22 -0.00159 0.00120 -0.00295
Cl23 -0.00219 -0.00117 -0.00071
Cl24 0.00035 0.00057 0.00066
Cl25 0.00038 0.00055 0.00019
Cl26 -0.00033 -0.00133 -0.00133
Cl27 0.00058 -0.00013 0.00016
K1 0.00001 0.00037 0.00014
K2 -0.00127 -0.00030 0.00001
K3 0.00115 -0.00164 -0.00206
K4 0.00516 0.00231 -0.00570
Cs1 0.00041 -0.00012 -0.00119
Cs2 0.00015 0.00043 0.00068
Cs3 0.00016 -0.00106 0.00003
Au1 -0.00032 0.00088 0.00070
Au2 0.00055 0.00103 -0.00041
Hg1 0.00095 0.00060 -0.00181
Hg2 0.00046 -0.00010 0.00178
Hg3 -0.00041 0.00040 0.00113
Hg4 -0.00050 0.00045 0.00128
Hg5 -0.00079 -0.00218 -0.00079
Hg6 -0.00323 -0.00098 0.00115
Hg7 -0.00021 0.00159 0.00014
Hg8 0.00012 -0.00009 0.00082
Hg9 -0.05210 -0.00767 -0.04042

Cl19 moved by 0.01500 -0.00002 0.00002; energy -203253.097651
Cl1 0.00189 0.00018 -0.00135
Cl2 -0.00017 0.00046 -0.00015
Cl3 -0.00134 -0.00046 -0.00070
Cl4 0.00141 -0.00008 0.00154
Cl5 0.00405 -0.00344 0.00213
Cl6 -0.00099 -0.00080 -0.00036
Cl7 -0.00124 0.00105 0.00116
Cl8 -0.00153 -0.00130 -0.00029
Cl9 -0.00127 -0.00091 -0.00434
Cl10 -0.00057 -0.00055 0.00009
Cl11 0.01006 0.00405 0.00203
Cl12 0.00054 0.00081 -0.00083
Cl13 -0.00019 0.00003 -0.00069
Cl14 -0.00054 -0.00024 0.00002
Cl15 -0.00093 -0.00030 0.00003
Cl16 0.00139 0.00047 -0.00016
Cl17 0.00556 -0.00473 0.00079
Cl18 -0.00020 0.00019 -0.00161
Cl19 -0.02344 0.00333 0.00620
Cl20 0.00097 0.00152 -0.00016
Cl21 0.00162 -0.00086 -0.00073
Cl22 -0.00215 0.00098 -0.00245
Cl23 -0.00068 -0.00044 -0.00003
Cl24 0.00048 0.00001 0.00080
Cl25 0.00057 0.00038 0.00020
Cl26 -0.00153 -0.00011 -0.00086
Cl27 0.00807 0.00185 0.00047
K1 -0.00093 0.00013 -0.00106
K2 -0.00269 -0.00018 -0.00163
K3 0.00095 -0.00027 0.00040
K4 -0.00058 0.00018 0.00017
Cs1 0.00031 0.00032 0.00048
Cs2 0.00222 0.00020 0.00152
Cs3 0.00033 -0.00087 0.00033
Au1 0.00036 -0.00026 -0.00020
Au2 0.00044 0.00136 -0.00023
Hg1 0.00147 0.00131 0.00116
Hg2 0.00161 -0.00072 -0.00106
Hg3 0.00071 0.00039 -0.00107
Hg4 -0.00026 -0.00012 -0.00155
Hg5 -0.00142 -0.00084 0.00035
Hg6 -0.00188 -0.00124 -0.00058
Hg7 -0.00044 -0.00079 0.00007
Hg8 -0.00053 0.00047 0.00059
Hg9 0.00052 -0.00014 0.00153

Cl19 moved by -0.01500 0.00002 -0.00002; energy -203253.097663
Cl1 -0.00081 -0.00025 0.00092
Cl2 0.00102 0.00022 -0.00126
Cl3 -0.00118 -0.00201 -0.00039
Cl4 0.00048 -0.00028 0.00155
Cl5 -0.00513 0.00361 -0.00319
Cl6 -0.00124 -0.00091 0.00006
Cl7 0.00147 -0.00138 -0.00038
Cl8 -0.00152 -0.00109 0.00029
Cl9 0.00284 0.00181 0.00489
Cl10 -0.00042 -0.00036 0.00084
Cl11 -0.00578 -0.00265 0.00046
Cl12 0.00016 0.00090 0.00007
Cl13 -0.00008 0.00009 -0.00029
Cl14 -0.00028 -0.00032 0.00008
Cl15 0.00157 -0.00047 -0.00012
Cl16 0.00125 0.00064 0.00034
Cl17 -0.00601 0.00344 -0.00220
Cl18 0.00023 0.00022 -0.00056
Cl19 0.02254 -0.00302 -0.00615
Cl20 0.00051 0.00109 0.00082
Cl21 0.00084 0.00072 0.00059
Cl22 0.00346 0.00023 0.00214
Cl23 -0.00040 -0.00028 0.00046
Cl24 -0.00019 0.00055 0.00105
Cl25 -0.00011 0.00056 0.00014
Cl26 -0.00145 -0.00022 -0.00028
Cl27 -0.00635 -0.00189 0.00060
K1 0.00079 0.00044 0.00017
K2 0.00017 -0.00021 0.00017
K3 0.00039 -0.00008 0.00105
K4 -0.00057 0.00044 -0.00151
Cs1 0.00014 -0.00010 -0.00073
Cs2 -0.00280 0.00074 -0.00140
Cs3 -0.00003 -0.00127 -0.00014
Au1 0.00065 0.00023 -0.00017
Au2 0.00097 0.00108 -0.00055
Hg1 0.00189 0.00095 -0.00041
Hg2 -0.00074 0.00045 0.00256
Hg3 -0.00307 -0.00010 0.00139
Hg4 -0.00121 0.00069 0.00217
Hg5 -0.00104 -0.00123 -0.00060
Hg6 -0.00203 -0.00065 -0.00099
Hg7 0.00029 -0.00008 -0.00101
Hg8 -0.00013 -0.00019 -0.00026
Hg9 0.00088 -0.00009 -0.00026

Cl19 moved by -0.00057 0.01499 0.00000; energy -203253.097498
Cl1 0.00054 0.00011 -0.00048
Cl2 0.00136 0.00452 -0.00268
Cl3 0.00062 0.00342 -0.00204
Cl4 0.00072 0.00012 0.00142
Cl5 -0.01081 0.00597 -0.00497
Cl6 -0.00099 -0.00067 0.00003
Cl7 0.00973 0.00853 0.00892
Cl8 -0.00157 -0.00149 0.00014
Cl9 0.00049 -0.00054 0.00050
Cl10 -0.00043 -0.00037 0.00081
Cl11 0.00367 0.00043 0.00045
Cl12 0.00032 0.00088 -0.00021
Cl13 -0.00006 0.00011 -0.00047
Cl14 -0.00029 -0.00042 0.00021
Cl15 0.00676 0.00462 0.00723
Cl16 0.00135 0.00055 0.00019
Cl17 -0.01251 0.00558 -0.00333
Cl18 -0.00011 0.00019 -0.00114
Cl19 0.00362 -0.04432 -0.00349
Cl20 0.00085 0.00139 0.00019
Cl21 0.00033 -0.00052 0.00126
Cl22 -0.00032 0.00023 -0.00299
Cl23 -0.00079 -0.00017 0.00007
Cl24 0.00050 0.00045 0.00144
Cl25 0.00045 0.00110 0.00029
Cl26 -0.00143 -0.00007 -0.00040
Cl27 0.00281 -0.00052 0.00009
K1 0.00018 -0.00177 -0.00006
K2 -0.00161 0.00099 -0.00120
K3 0.00056 -0.00160 0.00142
K4 -0.00056 0.00029 -0.00074
Cs1 0.00029 0.00048 -0.00070
Cs2 -0.00073 0.00221 0.00062
Cs3 0.00039 -0.00166 -0.00078
Au1 0.00040 -0.00015 -0.00014
Au2 -0.00022 0.00002 -0.00119
Hg1 0.00184 0.00118 -0.00016
Hg2 -0.00309 0.01011 0.00238
Hg3 0.00041 0.00262 -0.00129
Hg4 0.00073 0.00004 0.00059
Hg5 -0.00130 -0.00102 -0.00045
Hg6 -0.00252 0.00076 0.00056
Hg7 0.00016 -0.00068 -0.00079
Hg8 -0.00044 -0.00078 0.00027
Hg9 0.00069 -0.00010 0.00060

Cl19 moved by 0.00057 -0.01499 0.00000; energy -203253.097498
Cl1 0.00055 -0.00017 0.00002
Cl2 -0.00049 -0.00382 0.00124
Cl3 -0.00320 -0.00595 0.00102
Cl4 0.00118 -0.00046 0.00167
Cl5 0.00947 -0.00574 0.00382
Cl6 -0.00123 -0.00104 -0.00034
Cl7 -0.00918 -0.00865 -0.00787
Cl8 -0.00147 -0.00089 -0.00013
Cl9 0.00102 0.00139 -0.00006
Cl10 -0.00056 -0.00053 0.00012
Cl11 0.00087 0.00110 0.00206
Cl12 0.00038 0.00083 -0.00055
Cl13 -0.00021 0.00001 -0.00051
Cl14 -0.00053 -0.00014 -0.00010
Cl15 -0.00633 -0.00550 -0.00752
Cl16 0.00129 0.00055 0.00000
Cl17 0.01233 -0.00689 0.00200
Cl18 0.00013 0.00022 -0.00103
Cl19 -0.00440 0.04382 0.00395
Cl20 0.00062 0.00122 0.00048
Cl21 0.00213 0.00040 -0.00140
Cl22 0.00165 0.00096 0.00269
Cl23 -0.00030 -0.00055 0.00035
Cl24 -0.00022 0.00009 0.00041
Cl25 0.00000 -0.00016 0.00004
Cl26 -0.00155 -0.00025 -0.00073
Cl27 -0.00128 0.00040 0.00100
K1 -0.00033 0.00236 -0.00082
K2 -0.00092 -0.00140 -0.00029
K3 0.00077 0.00128 0.00005
K4 -0.00058 0.00032 -0.00058
Cs1 0.00016 -0.00027 0.00045
Cs2 0.00001 -0.00125 -0.00064
Cs3 -0.00009 -0.00047 0.00096
Au1 0.00061 0.00013 -0.00023
Au2 0.00166 0.00242 0.00040
Hg1 0.00152 0.00107 0.00092
Hg2 0.00357 -0.00897 -0.00072
Hg3 -0.00273 -0.00236 0.00165
Hg4 -0.00202 -0.00009 -0.00032
Hg5 -0.00116 -0.00105 0.00020
Hg6 -0.00137 -0.00267 -0.00223
Hg7 -0.00030 -0.00021 -0.00016
Hg8 -0.00022 0.00107 0.00009
Hg9 0.00071 -0.00013 0.00069

Cl19 moved by -0.00185 -0.00305 0.01457; energy -203253.097605
Cl1 -0.00074 -0.00060 0.00228
Cl2 0.00076 -0.00095 -0.00154
Cl3 -0.00230 -0.00419 -0.00013
Cl4 0.00082 -0.00045 0.00171
Cl5 0.00016 -0.00081 -0.00224
Cl6 -0.00130 -0.00096 0.00044
Cl7 0.00147 0.00172 -0.00036
Cl8 -0.00128 -0.00086 0.00075
Cl9 0.00297 0.00328 0.00962
Cl10 -0.00035 -0.00027 0.00127
Cl11 -0.00504 -0.00237 -0.00152
Cl12 -0.00003 0.00097 0.00078
Cl13 0.00015 0.00012 0.00044
Cl14 0.00000 -0.00010 0.00052
Cl15 0.00268 0.00163 0.00146
Cl16 0.00119 0.00079 0.00067
Cl17 -0.00277 0.00023 -0.00323
Cl18 0.00063 0.00029 0.00021
Cl19 0.00778 0.00525 -0.02888
Cl20 0.00030 0.00088 0.00129
Cl21 0.00064 0.00129 0.00054
Cl22 0.00527 -0.00145 0.01003
Cl23 -0.00045 -0.00028 0.00079
Cl24 -0.00035 0.00066 0.00076
Cl25 0.00013 0.00052 0.00022
Cl26 -0.00145 -0.00033 0.00001
Cl27 -0.00691 -0.00161 -0.00093
K1 0.00019 0.00090 0.00110
K2 -0.00100 -0.00080 0.00058
K3 0.00011 0.00042 0.00040
K4 -0.00052 0.00056 -0.00255
Cs1 0.00016 -0.00050 -0.00177
Cs2 0.00111 0.00040 0.00261
Cs3 -0.00004 -0.00136 -0.00058
Au1 0.00071 0.00049 -0.00014
Au2 0.00156 0.00143 -0.00031
Hg1 0.00178 0.00064 -0.00135
Hg2 0.00013 -0.00266 0.00429
Hg3 -0.00320 -0.00100 0.00370
Hg4 -0.00145 0.00196 0.00441
Hg5 -0.00127 -0.00163 -0.00126
Hg6 -0.00101 -0.00123 -0.00025
Hg7 0.00014 0.00037 -0.00152
Hg8 0.00002 -0.00019 -0.00065
Hg9 0.00060 -0.00015 -0.00169

Cl19 moved by 0.00185 0.00305 -0.01457; energy -203253.097599
Cl1 0.00181 0.00053 -0.00271
Cl2 0.00008 0.00166 0.00014
Cl3 -0.00025 0.00166 -0.00094
Cl4 0.00106 0.00009 0.00137
Cl5 -0.00117 0.00090 0.00124
Cl6 -0.00092 -0.00075 -0.00074
Cl7 -0.00124 -0.00208 0.00111
Cl8 -0.00176 -0.00153 -0.00075
Cl9 -0.00137 -0.00230 -0.00884
Cl10 -0.00064 -0.00064 -0.00034
Cl11 0.00939 0.00381 0.00393
Cl12 0.00073 0.00075 -0.00155
Cl13 -0.00042 0.00000 -0.00143
Cl14 -0.00081 -0.00046 -0.00042
Cl15 -0.00207 -0.00242 -0.00154
Cl16 0.00144 0.00032 -0.00048
Cl17 0.00219 -0.00140 0.00182
Cl18 -0.00062 0.00012 -0.00238
Cl19 -0.00869 -0.00512 0.02928
Cl20 0.00118 0.00173 -0.00063
Cl21 0.00182 -0.00144 -0.00066
Cl22 -0.00410 0.00273 -0.01069
Cl23 -0.00063 -0.00044 -0.00036
Cl24 0.00065 -0.00010 0.00108
Cl25 0.00034 0.00043 0.00013
Cl26 -0.00153 0.00000 -0.00115
Cl27 0.00863 0.00154 0.00207
K1 -0.00033 -0.00034 -0.00198
K2 -0.00154 0.00042 -0.00206
K3 0.00124 -0.00078 0.00104
K4 -0.00062 0.00005 0.00120
Cs1 0.00030 0.00073 0.00153
Cs2 -0.00173 0.00056 -0.00255
Cs3 0.00034 -0.00077 0.00078
Au1 0.00030 -0.00052 -0.00023
Au2 -0.00014 0.00100 -0.00047
Hg1 0.00159 0.00162 0.00211
Hg2 0.00069 0.00243 -0.00278
Hg3 0.00120 0.00145 -0.00370
Hg4 0.00006 -0.00148 -0.00379
Hg5 -0.00119 -0.00044 0.00101
Hg6 -0.00311 -0.00070 -0.00119
Hg7 -0.00028 -0.00123 0.00059
Hg8 -0.00068 0.00047 0.00097
Hg9 0.00081 -0.00007 0.00297

Cl20 moved by 0.01500 -0.00002 0.00002; energy -203253.097215
Cl1 0.00105 0.00005 -0.00076
Cl2 0.00054 0.00012 -0.00098
Cl3 -0.00126 -0.00122 -0.00058
Cl4 0.00096 -0.00021 0.00137
Cl5 -0.00044 0.00001 -0.00056
Cl6 0.00029 0.00909 -0.00175
Cl7 0.00006 -0.00018 0.00026
Cl8 0.00318 -0.00387 0.00272
Cl9 0.00076 0.00045 0.00030
Cl10 -0.00130 -0.00057 0.00026
Cl11 0.00227 0.00076 0.00116
Cl12 0.00056 0.00104 -0.00081
Cl13 -0.00128 -0.00044 -0.00298
Cl14 -0.00055 -0.00026 -0.00025
Cl15 0.00067 -0.00037 0.00006
Cl16 0.00177 0.00049 0.00010
Cl17 -0.00041 -0.00059 -0.00085
Cl18 0.00185 0.00020 -0.00080
Cl19 -0.00016 0.00026 -0.00028
Cl20 -0.08313 -0.07152 0.01252
Cl21 0.00100 0.00076 -0.00045
Cl22 0.00290 0.00113 -0.00119
Cl23 0.00080 -0.00369 -0.00037
Cl24 0.00022 0.00032 0.00082
Cl25 0.00015 0.00096 0.00111
Cl26 -0.00102 -0.00004 -0.00031
Cl27 0.00046 -0.00005 0.00028
K1 0.00000 0.00039 -0.00042
K2 -0.00103 -0.00023 -0.00109
K3 -0.00026 0.00000 0.00028
K4 0.00023 0.00008 -0.00031
Cs1 -0.00121 -0.00070 -0.00032
Cs2 -0.00034 0.00044 0.00027
Cs3 0.00031 -0.00103 0.00018
Au1 0.07061 0.07089 -0.00974
Au2 0.00066 0.00119 -0.00038
Hg1 0.00509 -0.00167 -0.00054
Hg2 0.00028 -0.00006 0.00103
Hg3 -0.00128 -0.00015 0.00196
Hg4 -0.00096 0.00023 0.00056
Hg5 -0.00183 -0.00101 0.00077
Hg6 -0.00213 -0.00096 -0.00061
Hg7 -0.00074 -0.00036 -0.00023
Hg8 0.00097 0.00109 0.00075
Hg9 0.00169 -0.00074 -0.00022

Cl20 moved by -0.01500 0.00002 -0.00002; energy -203253.097203
Cl1 0.00003 -0.00011 0.00032
Cl2 0.00032 0.00057 -0.00044
Cl3 -0.00127 -0.00125 -0.00051
Cl4 0.00092 -0.00014 0.00171
Cl5 -0.00063 0.00012 -0.00048
Cl6 -0.00246 -0.01052 0.00143
Cl7 0.00021 -0.00014 0.00055
Cl8 -0.00612 0.00139 -0.00266
Cl9 0.00078 0.00044 0.00021
Cl10 0.00033 -0.00033 0.00068
Cl11 0.00221 0.00073 0.00132
Cl12 0.00014 0.00067 0.00005
Cl13 0.00100 0.00056 0.00200
Cl14 -0.00026 -0.00030 0.00036
Cl15 -0.00007 -0.00042 -0.00017
Cl16 0.00086 0.00062 0.00008
Cl17 -0.00009 -0.00062 -0.00055
Cl18 -0.00184 0.00021 -0.00137
Cl19 -0.00061 0.00001 0.00052
Cl20 0.08257 0.07035 -0.01120
Cl21 0.00146 -0.00091 0.00031
Cl22 -0.00165 0.00006 0.00091
Cl23 -0.00191 0.00305 0.00081
Cl24 0.00007 0.00024 0.00103
Cl25 0.00031 -0.00002 -0.00078
Cl26 -0.00197 -0.00028 -0.00083
Cl27 0.00112 -0.00004 0.00082
K1 -0.00015 0.00019 -0.00046
K2 -0.00149 -0.00016 -0.00038
K3 0.00161 -0.00035 0.00118
K4 -0.00142 0.00056 -0.00109
Cs1 0.00168 0.00093 0.00008
Cs2 -0.00039 0.00052 -0.00030
Cs3 -0.00001 -0.00111 0.00001
Au1 -0.06766 -0.06730 0.00876
Au2 0.00076 0.00124 -0.00040
Hg1 -0.00170 0.00381 0.00126
Hg2 0.00054 -0.00019 0.00045
Hg3 -0.00114 0.00037 -0.00147
Hg4 -0.00048 0.00037 0.00008
Hg5 -0.00063 -0.00106 -0.00103
Hg6 -0.00168 -0.00094 -0.00114
Hg7 0.00061 -0.00052 -0.00070
Hg8 -0.00167 -0.00081 -0.00041
Hg9 -0.00022 0.00050 0.00145

Cl20 moved by -0.00057 0.01499 0.00000; energy -203253.097011
Cl1 0.00060 -0.00019 -0.00038
Cl2 0.00011 -0.00025 -0.00014
Cl3 -0.00125 -0.00121 -0.00052
Cl4 0.00096 -0.00019 0.00158
Cl5 -0.00053 -0.00006 -0.00049
Cl6 0.00930 0.00586 -0.00197
Cl7 0.00016 -0.00018 0.00047
Cl8 -0.00728 0.00012 -0.00311
Cl9 0.00074 0.00039 0.00007
Cl10 0.00068 0.00330 0.00224
Cl11 0.00222 0.00074 0.00115
Cl12 -0.00004 0.00099 0.00003
Cl13 -0.00103 -0.00118 -0.00062
Cl14 -0.00056 -0.00019 -0.00033
Cl15 0.00052 -0.00013 0.00010
Cl16 0.00176 0.00078 -0.00014
Cl17 -0.00039 -0.00049 -0.00085
Cl18 0.00108 -0.00019 -0.00088
Cl19 -0.00018 0.00023 -0.00025
Cl20 -0.06962 -0.11384 0.01690
Cl21 0.00172 0.00306 -0.00106
Cl22 0.00141 0.00051 -0.00113
Cl23 -0.00502 0.00378 0.00064
Cl24 0.00020 0.00033 0.00083
Cl25 0.00095 0.00155 0.00214
Cl26 -0.00124 -0.00018 -0.00039
Cl27 0.00068 -0.00018 0.00019
K1 -0.00001 0.00044 -0.00068
K2 -0.00128 -0.00090 -0.00019
K3 0.00037 0.00071 -0.00005
K4 -0.00164 0.00216 -0.00212
Cs1 -0.00067 -0.00155 -0.00044
Cs2 -0.00037 0.00053 0.00015
Cs3 0.00023 -0.00116 -0.00031
Au1 0.06854 0.09807 -0.01475
Au2 0.00066 0.00117 -0.00038
Hg1 0.00349 -0.00183 0.00037
Hg2 0.00045 0.00009 0.00066
Hg3 -0.00146 0.00052 0.00206
Hg4 -0.00094 -0.00006 0.00051
Hg5 -0.00160 -0.00122 0.00112
Hg6 -0.00193 -0.00085 -0.00062
Hg7 -0.00032 -0.00029 -0.00059
Hg8 -0.00090 0.00033 0.00073
Hg9 0.00147 0.00069 0.00044

Cl20 moved by 0.00057 -0.01499 0.00000; energy -203253.096995
Cl1 0.00047 0.00012 -0.00005
Cl2 0.00075 0.00093 -0.00128
Cl3 -0.00128 -0.00126 -0.00056
Cl4 0.00092 -0.00016 0.00151
Cl5 -0.00054 0.00019 -0.00055
Cl6 -0.01120 -0.00741 0.00163
Cl7 0.00012 -0.00014 0.00034
Cl8 0.00439 -0.00250 0.00320
Cl9 0.00080 0.00049 0.00044
Cl10 -0.00171 -0.00434 -0.00138
Cl11 0.00226 0.00075 0.00134
Cl12 0.00074 0.00074 -0.00081
Cl13 0.00076 0.00132 -0.00032
Cl14 -0.00025 -0.00037 0.00044
Cl15 0.00008 -0.00066 -0.00021
Cl16 0.00087 0.00032 0.00032
Cl17 -0.00011 -0.00072 -0.00055
Cl18 -0.00107 0.00060 -0.00129
Cl19 -0.00059 0.00005 0.00050
Cl20 0.06615 0.11181 -0.01532
Cl21 0.00072 -0.00327 0.00097
Cl22 -0.00008 0.00072 0.00080
Cl23 0.00383 -0.00441 -0.00021
Cl24 0.00009 0.00023 0.00102
Cl25 -0.00048 -0.00061 -0.00179
Cl26 -0.00173 -0.00014 -0.00075
Cl27 0.00090 0.00009 0.00090
K1 -0.00014 0.00013 -0.00020
K2 -0.00124 0.00051 -0.00130
K3 0.00099 -0.00105 0.00151
K4 0.00044 -0.00154 0.00071
Cs1 0.00114 0.00177 0.00020
Cs2 -0.00036 0.00044 -0.00019
Cs3 0.00006 -0.00098 0.00051
Au1 -0.06289 -0.09358 0.01341
Au2 0.00076 0.00126 -0.00040
Hg1 -0.00009 0.00397 0.00036
Hg2 0.00038 -0.00034 0.00081
Hg3 -0.00095 -0.00032 -0.00156
Hg4 -0.00049 0.00066 0.00012
Hg5 -0.00085 -0.00084 -0.00137
Hg6 -0.00189 -0.00105 -0.00113
Hg7 0.00018 -0.00059 -0.00035
Hg8 0.00019 0.00010 -0.00029
Hg9 -0.00004 -0.00095 0.00082

Cl20 moved by -0.00185 -0.00305 0.01457; energy -203253.097543
Cl1 0.00010 -0.00015 0.00051
Cl2 0.00024 0.00076 -0.00050
Cl3 -0.00132 -0.00125 -0.00032
Cl4 0.00087 -0.00006 0.00179
Cl5 -0.00044 0.00016 -0.00021
Cl6 -0.00428 -0.00441 -0.00613
Cl7 0.00020 -0.00012 0.00076
Cl8 0.00033 -0.00245 -0.00044
Cl9 0.00091 0.00047 0.00081
Cl10 -0.00036 -0.00073 -0.00003
Cl11 0.00231 0.00078 0.00163
Cl12 0.00034 0.00131 -0.00071
Cl13 -0.00197 0.00076 0.00574
Cl14 -0.00052 -0.00043 0.00023
Cl15 0.00015 -0.00046 -0.00011
Cl16 0.00128 0.00040 0.00005
Cl17 -0.00011 -0.00060 -0.00039
Cl18 -0.00084 0.00028 -0.00151
Cl19 -0.00094 -0.00006 0.00112
Cl20 0.03674 0.04931 -0.02432
Cl21 0.00106 -0.00131 0.00021
Cl22 -0.00192 0.00007 0.00028
Cl23 -0.00075 -0.00023 -0.00093
Cl24 0.00008 0.00023 0.00116
Cl25 0.00041 0.00051 -0.00013
Cl26 -0.00136 -0.00002 -0.00045
Cl27 0.00140 -0.00012 0.00180
K1 -0.00017 0.00006 -0.00088
K2 -0.00146 0.00014 -0.00096
K3 0.00088 -0.00058 0.00130
K4 0.00051 -0.00092 0.00215
Cs1 0.00074 0.00064 0.00061
Cs2 -0.00033 0.00064 -0.00086
Cs3 0.00005 -0.00144 -0.00019
Au1 -0.03127 -0.04326 0.01885
Au2 0.00073 0.00131 -0.00034
Hg1 0.00065 0.00229 0.00223
Hg2 0.00048 -0.00029 -0.00002
Hg3 0.00038 0.00092 -0.00180
Hg4 -0.00052 0.00034 -0.00017
Hg5 -0.00092 -0.00086 -0.00041
Hg6 -0.00183 -0.00110 -0.00187
Hg7 -0.00007 -0.00072 -0.00093
Hg8 -0.00059 -0.00018 0.00127
Hg9 0.00114 0.00038 0.00214

Cl20 moved by 0.00185 0.00305 -0.01457; energy -203253.097544
Cl1 0.00098 0.00008 -0.00095
Cl2 0.00062 -0.00007 -0.00092
Cl3 -0.00122 -0.00122 -0.00076
Cl4 0.00101 -0.00030 0.00130
Cl5 -0.00062 -0.00003 -0.00082
Cl6 0.00211 0.00276 0.00591
Cl7 0.00007 -0.00020 0.00005
Cl8 -0.00339 0.00006 0.00041
Cl9 0.00062 0.00042 -0.00029
Cl10 -0.00062 -0.00016 0.00096
Cl11 0.00217 0.00072 0.00086
Cl12 0.00037 0.00040 -0.00004
Cl13 0.00177 -0.00065 -0.00694
Cl14 -0.00029 -0.00013 -0.00012
Cl15 0.00045 -0.00033 -0.00001
Cl16 0.00135 0.00071 0.00014
Cl17 -0.00039 -0.00061 -0.00101
Cl18 0.00084 0.00013 -0.00066
Cl19 0.00016 0.00032 -0.00087
Cl20 -0.03571 -0.04739 0.02477
Cl21 0.00140 0.00112 -0.00034
Cl22 0.00315 0.00112 -0.00060
Cl23 -0.00031 -0.00051 0.00134
Cl24 0.00021 0.00032 0.00069
Cl25 0.00005 0.00043 0.00046
Cl26 -0.00160 -0.00030 -0.00068
Cl27 0.00019 0.00002 -0.00066
K1 0.00002 0.00051 0.00000
K2 -0.00106 -0.00053 -0.00051
K3 0.00047 0.00023 0.00016
K4 -0.00178 0.00163 -0.00365
Cs1 -0.00028 -0.00042 -0.00084
Cs2 -0.00040 0.00033 0.00083
Cs3 0.00024 -0.00070 0.00037
Au1 0.03275 0.04386 -0.01877
Au2 0.00069 0.00112 -0.00044
Hg1 0.00271 -0.00003 -0.00144
Hg2 0.00035 0.00004 0.00148
Hg3 -0.00278 -0.00069 0.00232
Hg4 -0.00091 0.00026 0.00081
Hg5 -0.00153 -0.00121 0.00015
Hg6 -0.00198 -0.00080 0.00011
Hg7 -0.00008 -0.00016 -0.00002
Hg8 -0.00008 0.00044 -0.00091
Hg9 0.00029 -0.00062 -0.00091

Cl21 moved by 0.01500 -0.00002 0.00002; energy -203253.097648
Cl1 0.00070 -0.00009 -0.00058
Cl2 -0.00003 0.00077 -0.00044
Cl3 -0.00095 -0.00099 -0.00115
Cl4 0.00072 -0.00020 0.00103
Cl5 -0.00007 0.00000 -0.00041
Cl6 -0.00078 -0.00107 -0.00027
Cl7 -0.00006 -0.00026 0.00011
Cl8 0.00414 0.00187 0.00018
Cl9 0.00070 0.00038 -0.00010
Cl10 -0.00278 -0.00203 -0.00361
Cl11 0.00244 0.00080 0.00136
Cl12 0.00169 0.00092 -0.00159
Cl13 -0.00019 0.00011 -0.00074
Cl14 -0.00039 -0.00033 -0.00016
Cl15 0.00792 0.00128 0.00026
Cl16 0.00117 0.00060 0.00012
Cl17 -0.00405 -0.00014 -0.00295
Cl18 0.00044 0.00031 -0.00117
Cl19 0.00000 -0.00075 -0.00062
Cl20 0.00050 0.00179 0.00023
Cl21 -0.02538 0.00247 0.00085
Cl22 0.00470 -0.00256 0.00111
Cl23 -0.00107 0.00066 0.00145
Cl24 0.00029 0.00039 0.00075
Cl25 0.00436 -0.00363 0.00274
Cl26 -0.00144 -0.00019 -0.00068
Cl27 -0.00062 0.00028 0.00060
K1 0.00022 0.00017 -0.00081
K2 0.00457 0.00057 0.00166
K3 -0.00026 -0.00052 0.00022
K4 -0.00041 0.00037 -0.00055
Cs1 0.00168 0.00005 0.00030
Cs2 -0.00023 0.00066 0.00051
Cs3 0.00020 -0.00112 0.00085
Au1 0.00044 0.00001 -0.00006
Au2 0.00052 0.00093 -0.00042
Hg1 0.00260 0.00139 0.00110
Hg2 0.00006 0.00015 0.00117
Hg3 0.00008 0.00021 -0.00053
Hg4 0.00098 -0.00003 0.00053
Hg5 -0.00141 -0.00087 0.00026
Hg6 -0.00234 -0.00089 -0.00017
Hg7 -0.00029 -0.00046 0.00035
Hg8 0.00126 -0.00050 -0.00189
Hg9 0.00038 -0.00047 0.00117

Cl21 moved by -0.01500 0.00002 -0.00002; energy -203253.097613
Cl1 0.00038 0.00002 0.00014
Cl2 0.00090 -0.00008 -0.00099
Cl3 -0.00159 -0.00148 0.00007
Cl4 0.00116 -0.00015 0.00206
Cl5 -0.00100 0.00013 -0.00063
Cl6 -0.00145 -0.00065 -0.00003
Cl7 0.00034 -0.00006 0.00070
Cl8 -0.00705 -0.00418 -0.00019
Cl9 0.00083 0.00051 0.00062
Cl10 0.00175 0.00111 0.00453
Cl11 0.00204 0.00070 0.00113
Cl12 -0.00099 0.00080 0.00082
Cl13 -0.00008 0.00001 -0.00024
Cl14 -0.00042 -0.00023 0.00027
Cl15 -0.00748 -0.00212 -0.00036
Cl16 0.00146 0.00051 0.00007
Cl17 0.00356 -0.00106 0.00151
Cl18 -0.00042 0.00010 -0.00100
Cl19 -0.00078 0.00102 0.00087
Cl20 0.00097 0.00082 0.00044
Cl21 0.02761 -0.00272 -0.00119
Cl22 -0.00343 0.00383 -0.00144
Cl23 0.00003 -0.00136 -0.00098
Cl24 0.00001 0.00016 0.00110
Cl25 -0.00390 0.00452 -0.00239
Cl26 -0.00153 -0.00013 -0.00046
Cl27 0.00217 -0.00038 0.00047
K1 -0.00036 0.00041 -0.00007
K2 -0.00667 -0.00092 -0.00286
K3 0.00160 0.00018 0.00124
K4 -0.00073 0.00024 -0.00080
Cs1 -0.00136 0.00019 -0.00066
Cs2 -0.00049 0.00031 -0.00054
Cs3 0.00010 -0.00101 -0.00066
Au1 0.00058 -0.00003 -0.00031
Au2 0.00090 0.00151 -0.00037
Hg1 0.00086 0.00089 -0.00049
Hg2 0.00076 -0.00041 0.00031
Hg3 -0.00248 0.00005 0.00106
Hg4 -0.00249 0.00058 0.00030
Hg5 -0.00105 -0.00119 -0.00051
Hg6 -0.00148 -0.00101 -0.00158
Hg7 0.00015 -0.00042 -0.00128
Hg8 -0.00196 0.00079 0.00222
Hg9 0.00102 0.00024 0.00010

Cl21 moved by -0.00057 0.01499 0.00000; energy -203253.097538
Cl1 0.00047 -0.00001 0.00000
Cl2 0.00151 0.00500 -0.00289
Cl3 -0.00119 -0.00121 -0.00065
Cl4 0.00083 -0.00020 0.00145
Cl5 -0.00042 0.00052 -0.00056
Cl6 -0.00096 -0.00095 0.00036
Cl7 -0.00015 0.00003 0.00023
Cl8 0.00046 -0.00096 -0.00076
Cl9 0.00084 0.00053 0.00057
Cl10 -0.00107 -0.00191 0.00049
Cl11 0.00224 0.00059 0.00140
Cl12 0.00056 0.00104 -0.00089
Cl13 0.00003 0.00016 -0.00029
Cl14 -0.00035 -0.00030 0.00016
Cl15 0.00168 -0.00086 -0.00035
Cl16 0.00144 0.00034 0.00032
Cl17 -0.00103 -0.00117 -0.00338
Cl18 0.00010 0.00061 -0.00102
Cl19 -0.00119 -0.00033 0.00135
Cl20 0.00159 0.00449 -0.00015
Cl21 0.00476 -0.03844 -0.00232
Cl22 -0.00782 0.00541 -0.00245
Cl23 0.00681 0.00634 0.00755
Cl24 0.00020 0.00039 0.00104
Cl25 -0.01050 0.00684 -0.00495
Cl26 -0.00142 -0.00011 -0.00056
Cl27 0.00555 0.00439 0.00629
K1 -0.00024 -0.00093 0.00028
K2 -0.00195 0.00212 -0.00090
K3 0.00104 -0.00192 0.00103
K4 -0.00032 -0.00024 -0.00147
Cs1 0.00013 0.00172 0.00066
Cs2 -0.00034 0.00075 -0.00049
Cs3 0.00016 -0.00109 0.00011
Au1 0.00003 -0.00077 -0.00098
Au2 0.00067 0.00115 -0.00036
Hg1 0.00093 0.00275 0.00261
Hg2 0.00042 -0.00097 0.00090
Hg3 0.00030 -0.00247 -0.00067
Hg4 0.00090 0.00278 -0.00125
Hg5 -0.00136 -0.00097 -0.00046
Hg6 -0.00174 -0.00102 -0.00145
Hg7 -0.00011 -0.00048 -0.00043
Hg8 -0.00226 0.00983 0.00271
Hg9 0.00081 -0.00050 0.00019

Cl21 moved by 0.00057 -0.01499 0.00000; energy -203253.097535
Cl1 0.00061 -0.00006 -0.00044
Cl2 -0.00067 -0.00433 0.00150
Cl3 -0.00134 -0.00126 -0.00044
Cl4 0.00105 -0.00015 0.00164
Cl5 -0.00064 -0.00039 -0.00046
Cl6 -0.00126 -0.00075 -0.00066
Cl7 0.00043 -0.00035 0.00059
Cl8 -0.00353 -0.00147 0.00075
Cl9 0.00070 0.00036 -0.00005
Cl10 0.00009 0.00103 0.00050
Cl11 0.00223 0.00090 0.00108
Cl12 0.00013 0.00067 0.00014
Cl13 -0.00030 -0.00005 -0.00069
Cl14 -0.00046 -0.00026 -0.00006
Cl15 -0.00104 0.00009 0.00024
Cl16 0.00120 0.00077 -0.00013
Cl17 0.00051 -0.00001 0.00192
Cl18 -0.00010 -0.00021 -0.00115
Cl19 0.00042 0.00058 -0.00110
Cl20 -0.00010 -0.00186 0.00079
Cl21 -0.00238 0.03954 0.00224
Cl22 0.00890 -0.00412 0.00205
Cl23 -0.00810 -0.00721 -0.00732
Cl24 0.00009 0.00017 0.00081
Cl25 0.01125 -0.00601 0.00544
Cl26 -0.00155 -0.00021 -0.00058
Cl27 -0.00384 -0.00440 -0.00505
K1 0.00010 0.00148 -0.00118
K2 -0.00057 -0.00251 -0.00057
K3 0.00031 0.00156 0.00042
K4 -0.00083 0.00085 0.00015
Cs1 0.00031 -0.00150 -0.00092
Cs2 -0.00039 0.00023 0.00046
Cs3 0.00014 -0.00105 0.00007
Au1 0.00096 0.00074 0.00063
Au2 0.00074 0.00128 -0.00042
Hg1 0.00247 -0.00047 -0.00191
Hg2 0.00040 0.00072 0.00055
Hg3 -0.00279 0.00302 0.00133
Hg4 -0.00241 -0.00221 0.00200
Hg5 -0.00110 -0.00111 0.00021
Hg6 -0.00207 -0.00088 -0.00031
Hg7 -0.00003 -0.00040 -0.00051
Hg8 0.00184 -0.01106 -0.00267
Hg9 0.00060 0.00028 0.00109

Cl21 moved by -0.00185 -0.00305 0.01457; energy -203253.097580
Cl1 0.00017 0.00010 0.00088
Cl2 0.00058 -0.00119 -0.00139
Cl3 -0.00177 -0.00172 0.00052
Cl4 0.00158 -0.00006 0.00286
Cl5 -0.00074 0.00012 -0.00056
Cl6 -0.00149 -0.00047 -0.00035
Cl7 0.00026 -0.00004 0.00099
Cl8 -0.00683 -0.00398 -0.00193
Cl9 0.00094 0.00062 0.00109
Cl10 0.00118 0.00273 0.01035
Cl11 0.00249 0.00102 0.00204
Cl12 -0.00099 0.00050 0.00214
Cl13 -0.00007 -0.00006 0.00005
Cl14 -0.00045 -0.00011 0.00057
Cl15 -0.00643 -0.00183 -0.00179
Cl16 0.00173 0.00072 0.00045
Cl17 0.00453 -0.00324 0.01057
Cl18 -0.00004 0.00001 -0.00078
Cl19 -0.00091 0.00162 0.00075
Cl20 0.00023 -0.00039 0.00046
Cl21 0.00504 0.00541 -0.03228
Cl22 -0.00082 0.00082 -0.00226
Cl23 0.00099 0.00120 -0.00004
Cl24 -0.00008 0.00011 0.00147
Cl25 0.00091 -0.00065 -0.00174
Cl26 -0.00133 -0.00012 0.00023
Cl27 0.00214 0.00151 0.00127
K1 -0.00062 0.00096 -0.00072
K2 0.00163 -0.00069 0.00309
K3 0.00087 0.00048 0.00215
K4 -0.00073 0.00013 -0.00132
Cs1 0.00085 0.00004 0.00176
Cs2 -0.00044 -0.00009 -0.00154
Cs3 0.00013 -0.00094 -0.00171
Au1 0.00106 0.00017 -0.00005
Au2 0.00096 0.00177 -0.00033
Hg1 0.00245 0.00066 0.00065
Hg2 0.00079 -0.00049 0.00014
Hg3 -0.00146 0.00117 0.00353
Hg4 -0.00289 -0.00058 0.00386
Hg5 -0.00132 -0.00158 -0.00117
Hg6 -0.00184 -0.00136 -0.00260
Hg7 -0.00016 -0.00049 -0.00271
Hg8 -0.00101 -0.00237 0.00385
Hg9 0.00089 0.00059 -0.00045

Cl21 moved by 0.00185 0.00305 -0.01457; energy -203253.097587
Cl1 0.00090 -0.00016 -0.00132
Cl2 0.00029 0.00186 -0.00005
Cl3 -0.00077 -0.00075 -0.00160
Cl4 0.00031 -0.00029 0.00023
Cl5 -0.00033 0.00000 -0.00049
Cl6 -0.00073 -0.00125 0.00005
Cl7 0.00001 -0.00028 -0.00019
Cl8 0.00389 0.00165 0.00199
Cl9 0.00059 0.00027 -0.00057
Cl10 -0.00223 -0.00376 -0.00974
Cl11 0.00199 0.00048 0.00044
Cl12 0.00171 0.00122 -0.00291
Cl13 -0.00020 0.00018 -0.00103
Cl14 -0.00036 -0.00046 -0.00046
Cl15 0.00690 0.00101 0.00164
Cl16 0.00090 0.00039 -0.00026
Cl17 -0.00487 0.00195 -0.01162
Cl18 0.00006 0.00040 -0.00138
Cl19 0.00014 -0.00133 -0.00051
Cl20 0.00125 0.00303 0.00020
Cl21 -0.00252 -0.00544 0.03197
Cl22 0.00218 0.00036 0.00193
Cl23 -0.00203 -0.00189 0.00052
Cl24 0.00037 0.00045 0.00038
Cl25 -0.00052 0.00164 0.00204
Cl26 -0.00165 -0.00020 -0.00137
Cl27 -0.00057 -0.00160 -0.00020
K1 0.00046 -0.00037 -0.00015
K2 -0.00405 0.00032 -0.00453
K3 0.00047 -0.00083 -0.00069
K4 -0.00041 0.00048 -0.00003
Cs1 -0.00047 0.00019 -0.00207
Cs2 -0.00029 0.00104 0.00151
Cs3 0.00016 -0.00120 0.00191
Au1 -0.00005 -0.00018 -0.00032
Au2 0.00046 0.00066 -0.00045
Hg1 0.00116 0.00166 -0.00015
Hg2 0.00004 0.00024 0.00136
Hg3 -0.00097 -0.00089 -0.00302
Hg4 0.00105 0.00102 -0.00278
Hg5 -0.00114 -0.00048 0.00092
Hg6 -0.00198 -0.00054 0.00085
Hg7 0.00002 -0.00039 0.00177
Hg8 0.00035 0.00263 -0.00354
Hg9 0.00051 -0.00083 0.00171

Cl22 moved by 0.01500 -0.00002 0.00002; energy -203253.096844
Cl1 0.00024 -0.00010 0.00063
Cl2 -0.00113 0.00781 0.00163
Cl3 -0.00142 -0.00143 -0.00041
Cl4 0.00109 -0.00015 0.00185
Cl5 -0.00022 -0.00084 -0.00247
Cl6 -0.00069 -0.00055 0.00000
Cl7 0.00012 -0.00006 0.00076
Cl8 0.00438 0.00171 0.00339
Cl9 0.00084 0.00057 0.00078
Cl10 -0.00025 -0.00019 0.00059
Cl11 0.00215 0.00061 0.00139
Cl12 0.00021 0.00105 0.00018
Cl13 0.00004 0.00007 -0.00053
Cl14 -0.00026 -0.00024 0.00020
Cl15 -0.00091 0.00042 -0.00115
Cl16 0.00132 0.00070 0.00033
Cl17 0.00023 -0.00046 -0.00023
Cl18 0.00229 -0.00005 0.00149
Cl19 -0.00320 -0.00097 0.00436
Cl20 0.00303 0.00215 -0.00183
Cl21 0.00530 -0.00833 -0.00282
Cl22 -0.13298 0.00028 -0.08060
Cl23 -0.00174 -0.00070 -0.00070
Cl24 0.00016 0.00034 0.00099
Cl25 0.00145 0.00002 0.00034
Cl26 -0.00151 -0.00014 -0.00029
Cl27 -0.00558 -0.00063 0.00085
K1 -0.00050 0.00001 -0.00075
K2 -0.00266 -0.00055 -0.00023
K3 0.00281 -0.00376 0.00131
K4 -0.00027 0.00037 -0.00077
Cs1 0.00041 -0.00144 -0.00115
Cs2 -0.00046 0.00054 -0.00061
Cs3 0.00014 -0.00111 -0.00022
Au1 0.00012 -0.00080 -0.00055
Au2 0.00083 0.00130 -0.00034
Hg1 0.00016 0.00035 0.00006
Hg2 0.00211 -0.00020 0.00087
Hg3 0.12760 0.00600 0.07498
Hg4 0.00095 -0.00018 0.00043
Hg5 -0.00137 -0.00112 -0.00045
Hg6 -0.00133 -0.00104 -0.00182
Hg7 -0.00011 -0.00049 -0.00108
Hg8 -0.00073 0.00168 0.00171
Hg9 -0.00067 -0.00045 -0.00010

Cl22 moved by -0.01500 0.00002 -0.00002; energy -203253.096855
Cl1 0.00084 0.00003 -0.00108
Cl2 0.00197 -0.00712 -0.00305
Cl3 -0.00111 -0.00104 -0.00068
Cl4 0.00079 -0.00021 0.00124
Cl5 -0.00084 0.00098 0.00147
Cl6 -0.00153 -0.00116 -0.00030
Cl7 0.00015 -0.00026 0.00005
Cl8 -0.00766 -0.00422 -0.00352
Cl9 0.00069 0.00032 -0.00027
Cl10 -0.00076 -0.00073 0.00032
Cl11 0.00233 0.00088 0.00109
Cl12 0.00050 0.00067 -0.00095
Cl13 -0.00032 0.00005 -0.00045
Cl14 -0.00055 -0.00032 -0.00009
Cl15 0.00152 -0.00121 0.00104
Cl16 0.00132 0.00041 -0.00014
Cl17 -0.00074 -0.00075 -0.00118
Cl18 -0.00228 0.00047 -0.00369
Cl19 0.00243 0.00123 -0.00414
Cl20 -0.00152 0.00048 0.00246
Cl21 -0.00283 0.00811 0.00268
Cl22 0.12822 0.00050 0.07521
Cl23 0.00065 -0.00002 0.00113
Cl24 0.00013 0.00022 0.00086
Cl25 -0.00100 0.00093 0.00000
Cl26 -0.00146 -0.00018 -0.00084
Cl27 0.00730 0.00056 0.00047
K1 0.00036 0.00055 -0.00013
K2 0.00015 0.00018 -0.00125
K3 -0.00153 0.00356 0.00013
K4 -0.00088 0.00024 -0.00057
Cs1 0.00002 0.00172 0.00096
Cs2 -0.00026 0.00043 0.00059
Cs3 0.00015 -0.00102 0.00042
Au1 0.00089 0.00077 0.00018
Au2 0.00058 0.00113 -0.00044
Hg1 0.00322 0.00192 0.00072
Hg2 -0.00131 -0.00004 0.00062
Hg3 -0.12382 -0.00546 -0.06950
Hg4 -0.00239 0.00076 0.00022
Hg5 -0.00110 -0.00095 0.00020
Hg6 -0.00250 -0.00086 0.00007
Hg7 -0.00003 -0.00039 0.00015
Hg8 0.00009 -0.00139 -0.00139
Hg9 0.00207 0.00022 0.00138

Cl22 moved by -0.00057 0.01499 0.00000; energy -203253.097595
Cl1 0.00062 0.00001 -0.00033
Cl2 0.00212 0.00759 0.00290
Cl3 -0.00125 -0.00114 -0.00051
Cl4 0.00094 -0.00015 0.00160
Cl5 -0.00118 0.00049 0.00062
Cl6 -0.00114 -0.00062 -0.00034
Cl7 0.00018 -0.00030 0.00064
Cl8 -0.00046 -0.00118 0.00040
Cl9 0.00073 0.00040 0.00013
Cl10 -0.00055 -0.00034 0.00061
Cl11 0.00238 0.00076 0.00129
Cl12 0.00049 0.00069 -0.00023
Cl13 -0.00016 0.00001 -0.00056
Cl14 -0.00039 -0.00027 0.00006
Cl15 0.00046 0.00210 -0.00087
Cl16 0.00136 0.00083 0.00042
Cl17 0.00005 -0.00012 -0.00055
Cl18 -0.00062 0.00020 -0.00188
Cl19 0.00012 -0.00016 -0.00225
Cl20 0.00118 0.00118 -0.00007
Cl21 -0.00209 0.00489 0.00085
Cl22 0.00609 -0.03170 -0.01008
Cl23 0.00002 0.00086 -0.00010
Cl24 0.00012 0.00024 0.00106
Cl25 -0.00016 0.00095 -0.00009
Cl26 -0.00145 -0.00020 -0.00040
Cl27 0.00133 -0.00406 0.00054
K1 -0.00025 0.00028 -0.00061
K2 -0.00130 -0.00015 -0.00051
K3 -0.00481 0.01002 0.00041
K4 -0.00056 0.00031 -0.00047
Cs1 0.00016 0.00713 0.00738
Cs2 -0.00029 0.00049 0.00000
Cs3 0.00017 -0.00107 -0.00004
Au1 0.00056 -0.00013 -0.00017
Au2 0.00066 0.00122 -0.00040
Hg1 0.00216 0.00134 0.00013
Hg2 0.00041 0.00064 -0.00057
Hg3 -0.00146 0.00541 0.00080
Hg4 -0.00001 -0.00185 0.00126
Hg5 -0.00144 -0.00116 -0.00023
Hg6 -0.00218 -0.00094 -0.00066
Hg7 -0.00012 -0.00044 -0.00067
Hg8 -0.00123 -0.00217 0.00067
Hg9 0.00080 0.00012 0.00080

Cl22 moved by 0.00057 -0.01499 0.00000; energy -203253.097579
Cl1 0.00046 -0.00008 -0.00012
Cl2 -0.00118 -0.00685 -0.00424
Cl3 -0.00128 -0.00133 -0.00057
Cl4 0.00094 -0.00020 0.00149
Cl5 0.00011 -0.00036 -0.00164
Cl6 -0.00109 -0.00110 0.00003
Cl7 0.00009 -0.00002 0.00017
Cl8 -0.00259 -0.00120 -0.00041
Cl9 0.00080 0.00049 0.00038
Cl10 -0.00044 -0.00057 0.00031
Cl11 0.00210 0.00074 0.00119
Cl12 0.00022 0.00103 -0.00054
Cl13 -0.00011 0.00011 -0.00042
Cl14 -0.00042 -0.00030 0.00004
Cl15 0.00012 -0.00297 0.00080
Cl16 0.00128 0.00028 -0.00024
Cl17 -0.00056 -0.00109 -0.00086
Cl18 0.00063 0.00020 -0.00029
Cl19 -0.00086 0.00046 0.00243
Cl20 0.00029 0.00142 0.00075
Cl21 0.00460 -0.00503 -0.00097
Cl22 -0.00367 0.03262 0.01053
Cl23 -0.00109 -0.00155 0.00052
Cl24 0.00017 0.00031 0.00079
Cl25 0.00062 0.00000 0.00044
Cl26 -0.00153 -0.00012 -0.00074
Cl27 0.00036 0.00398 0.00060
K1 0.00010 0.00030 -0.00028
K2 -0.00122 -0.00025 -0.00098
K3 0.00578 -0.00985 0.00099
K4 -0.00059 0.00031 -0.00086
Cs1 0.00028 -0.00711 -0.00793
Cs2 -0.00043 0.00047 -0.00002
Cs3 0.00013 -0.00107 0.00023
Au1 0.00046 0.00011 -0.00020
Au2 0.00076 0.00122 -0.00039
Hg1 0.00121 0.00091 0.00064
Hg2 0.00041 -0.00087 0.00205
Hg3 -0.00188 -0.00527 -0.00083
Hg4 -0.00144 0.00243 -0.00064
Hg5 -0.00102 -0.00091 -0.00002
Hg6 -0.00165 -0.00096 -0.00107
Hg7 -0.00001 -0.00044 -0.00026
Hg8 0.00056 0.00245 -0.00033
Hg9 0.00061 -0.00035 0.00048

Cl22 moved by -0.00185 -0.00305 0.01457; energy -203253.097482
Cl1 0.00010 -0.00011 0.00087
Cl2 0.00095 0.00541 -0.00078
Cl3 -0.00145 -0.00145 -0.00029
Cl4 0.00102 -0.00012 0.00195
Cl5 -0.00151 0.00112 0.00034
Cl6 -0.00115 -0.00106 -0.00015
Cl7 0.00039 0.00010 0.00079
Cl8 -0.00011 -0.00021 0.00068
Cl9 0.00094 0.00068 0.00129
Cl10 -0.00054 -0.00033 0.00060
Cl11 0.00181 0.00058 0.00136
Cl12 0.00025 0.00095 0.00032
Cl13 0.00007 0.00017 -0.00002
Cl14 -0.00027 -0.00025 0.00034
Cl15 -0.00059 -0.00156 -0.00072
Cl16 0.00136 0.00080 0.00063
Cl17 0.00029 -0.00061 -0.00058
Cl18 0.00228 -0.00011 0.00176
Cl19 -0.00236 -0.00253 0.00961
Cl20 -0.00065 0.00025 0.00080
Cl21 0.00260 -0.00212 -0.00227
Cl22 -0.05952 -0.00574 -0.05606
Cl23 -0.00130 -0.00114 -0.00033
Cl24 -0.00003 0.00025 0.00126
Cl25 0.00045 0.00028 -0.00035
Cl26 -0.00134 -0.00010 -0.00001
Cl27 -0.00155 0.00017 -0.00436
K1 -0.00016 0.00016 -0.00054
K2 -0.00123 -0.00011 -0.00005
K3 0.00158 -0.00119 0.00145
K4 -0.00051 0.00051 -0.00142
Cs1 0.00069 0.00585 0.00517
Cs2 -0.00074 0.00054 -0.00076
Cs3 0.00011 -0.00118 -0.00054
Au1 0.00061 0.00064 -0.00009
Au2 0.00084 0.00140 -0.00038
Hg1 0.00130 0.00055 0.00018
Hg2 0.00063 -0.00168 -0.00024
Hg3 0.05996 0.00243 0.04281
Hg4 -0.00095 0.00112 0.00111
Hg5 -0.00141 -0.00124 -0.00087
Hg6 -0.00071 -0.00098 -0.00276
Hg7 -0.00012 -0.00053 -0.00153
Hg8 -0.00020 0.00093 0.00223
Hg9 0.00013 -0.00052 -0.00044

Cl22 moved by 0.00185 0.00305 -0.01457; energy -203253.097492
Cl1 0.00098 0.00004 -0.00132
Cl2 -0.00009 -0.00477 -0.00067
Cl3 -0.00108 -0.00102 -0.00080
Cl4 0.00087 -0.00023 0.00113
Cl5 0.00042 -0.00098 -0.00136
Cl6 -0.00108 -0.00065 -0.00015
Cl7 -0.00012 -0.00041 0.00002
Cl8 -0.00293 -0.00219 -0.00068
Cl9 0.00059 0.00021 -0.00077
Cl10 -0.00045 -0.00057 0.00032
Cl11 0.00267 0.00091 0.00112
Cl12 0.00045 0.00076 -0.00108
Cl13 -0.00035 -0.00005 -0.00096
Cl14 -0.00055 -0.00031 -0.00024
Cl15 0.00119 0.00076 0.00061
Cl16 0.00128 0.00031 -0.00045
Cl17 -0.00080 -0.00061 -0.00084
Cl18 -0.00233 0.00055 -0.00402
Cl19 0.00160 0.00275 -0.00920
Cl20 0.00217 0.00238 -0.00014
Cl21 -0.00017 0.00203 0.00216
Cl22 0.05940 0.00698 0.05563
Cl23 0.00022 0.00043 0.00076
Cl24 0.00033 0.00030 0.00059
Cl25 0.00000 0.00067 0.00070
Cl26 -0.00164 -0.00022 -0.00113
Cl27 0.00328 -0.00023 0.00544
K1 0.00002 0.00041 -0.00034
K2 -0.00130 -0.00029 -0.00143
K3 -0.00023 0.00080 0.00001
K4 -0.00063 0.00009 0.00009
Cs1 -0.00026 -0.00581 -0.00553
Cs2 0.00001 0.00043 0.00074
Cs3 0.00019 -0.00096 0.00074
Au1 0.00040 -0.00067 -0.00028
Au2 0.00057 0.00104 -0.00040
Hg1 0.00207 0.00171 0.00059
Hg2 0.00019 0.00143 0.00174
Hg3 -0.06103 -0.00204 -0.04217
Hg4 -0.00049 -0.00052 -0.00046
Hg5 -0.00106 -0.00083 0.00062
Hg6 -0.00310 -0.00092 0.00101
Hg7 -0.00002 -0.00035 0.00060
Hg8 -0.00046 -0.00066 -0.00192
Hg9 0.00128 0.00030 0.00172

Cl23 moved by 0.01500 -0.00002 0.00002; energy -203253.097028
Cl1 0.00060 0.00016 0.00009
Cl2 -0.00300 -0.00113 0.00420
Cl3 -0.00134 -0.00123 -0.00050
Cl4 0.00104 -0.00014 0.00166
Cl5 -0.00099 0.00007 -0.00090
Cl6 0.00103 0.00015 -0.00023
Cl7 0.00033 -0.00024 0.00088
Cl8 -0.00083 -0.00121 0.00008
Cl9 0.00075 0.00049 0.00046
Cl10 0.00136 0.00308 -0.00237
Cl11 0.00230 0.00076 0.00135
Cl12 0.00082 0.00098 -0.00035
Cl13 -0.00042 -0.00022 -0.00105
Cl14 -0.00011 -0.00018 0.00001
Cl15 0.00007 -0.00107 -0.00153
Cl16 0.00241 -0.00017 0.00229
Cl17 -0.00019 -0.00061 -0.00041
Cl18 0.00552 0.00225 0.00173
Cl19 -0.00052 -0.00011 0.00014
Cl20 0.00209 -0.00312 -0.00064
Cl21 0.00067 0.00738 0.00298
Cl22 -0.00053 0.00111 -0.00099
Cl23 -0.10695 -0.01373 -0.05673
Cl24 0.00015 0.00026 0.00116
Cl25 -0.00767 0.00192 -0.00206
Cl26 -0.00152 -0.00020 -0.00035
Cl27 0.00106 0.00016 0.00094
K1 -0.00021 0.00025 -0.00068
K2 -0.00186 -0.00017 -0.00096
K3 0.00648 0.00209 -0.00342
K4 0.00094 -0.00172 -0.00328
Cs1 0.00078 -0.00028 0.00025
Cs2 -0.00041 0.00049 -0.00016
Cs3 0.00027 -0.00099 0.00011
Au1 0.00590 -0.00386 -0.00399
Au2 0.00075 0.00129 -0.00041
Hg1 0.00034 0.00158 0.00075
Hg2 0.00115 0.00027 0.00011
Hg3 0.00004 -0.00044 0.00009
Hg4 0.00086 0.00042 0.00040
Hg5 -0.00276 -0.00127 -0.00045
Hg6 -0.00187 -0.00100 -0.00115
Hg7 -0.00026 -0.00046 -0.00077
Hg8 0.09532 0.00753 0.06326
Hg9 -0.00162 0.00091 0.00047

Cl23 moved by -0.01500 0.00002 -0.00002; energy -203253.097064
Cl1 0.00048 -0.00023 -0.00054
Cl2 0.00387 0.00183 -0.00566
Cl3 -0.00119 -0.00124 -0.00058
Cl4 0.00084 -0.00021 0.00143
Cl5 -0.00006 0.00005 -0.00012
Cl6 -0.00329 -0.00186 -0.00008
Cl7 -0.00006 -0.00008 -0.00008
Cl8 -0.00222 -0.00118 -0.00007
Cl9 0.00079 0.00040 0.00006
Cl10 -0.00234 -0.00392 0.00324
Cl11 0.00218 0.00073 0.00114
Cl12 -0.00012 0.00072 -0.00041
Cl13 0.00013 0.00034 0.00007
Cl14 -0.00070 -0.00039 0.00010
Cl15 0.00054 0.00029 0.00144
Cl16 0.00025 0.00129 -0.00212
Cl17 -0.00032 -0.00060 -0.00100
Cl18 -0.00557 -0.00192 -0.00395
Cl19 -0.00025 0.00039 0.00010
Cl20 -0.00061 0.00564 0.00130
Cl21 0.00176 -0.00750 -0.00310
Cl22 0.00186 0.00010 0.00066
Cl23 0.10188 0.01252 0.05287
Cl24 0.00014 0.00029 0.00069
Cl25 0.00820 -0.00094 0.00258
Cl26 -0.00145 -0.00012 -0.00079
Cl27 0.00051 -0.00025 0.00015
K1 0.00007 0.00033 -0.00021
K2 -0.00065 -0.00023 -0.00052
K3 -0.00552 -0.00260 0.00516
K4 -0.00212 0.00233 0.00195
Cs1 -0.00034 0.00052 -0.00050
Cs2 -0.00031 0.00047 0.00013
Cs3 0.00003 -0.00114 0.00008
Au1 -0.00482 0.00383 0.00359
Au2 0.00066 0.00114 -0.00038
Hg1 0.00305 0.00068 0.00001
Hg2 -0.00034 -0.00052 0.00138
Hg3 -0.00245 0.00065 0.00041
Hg4 -0.00232 0.00018 0.00025
Hg5 0.00030 -0.00080 0.00021
Hg6 -0.00195 -0.00090 -0.00060
Hg7 0.00012 -0.00041 -0.00017
Hg8 -0.09166 -0.00656 -0.05894
Hg9 0.00303 -0.00114 0.00083

Cl23 moved by -0.00057 0.01499 0.00000; energy -203253.097633
Cl1 0.00045 -0.00003 0.00002
Cl2 0.00073 -0.00021 -0.00251
Cl3 -0.00130 -0.00126 -0.00050
Cl4 0.00096 -0.00015 0.00155
Cl5 -0.00047 0.00009 -0.00057
Cl6 -0.00117 -0.00125 -0.00013
Cl7 0.00009 -0.00013 0.00031
Cl8 -0.00173 -0.00092 -0.00006
Cl9 0.00080 0.00044 0.00046
Cl10 0.00303 0.00355 -0.00221
Cl11 0.00228 0.00080 0.00137
Cl12 0.00042 0.00118 -0.00070
Cl13 -0.00011 0.00018 -0.00024
Cl14 -0.00040 -0.00034 0.00009
Cl15 -0.00019 -0.00021 0.00062
Cl16 0.00107 0.00055 -0.00043
Cl17 -0.00017 -0.00074 -0.00046
Cl18 0.00189 0.00165 0.00022
Cl19 -0.00046 0.00033 0.00023
Cl20 -0.00262 0.00539 0.00092
Cl21 0.00228 0.00646 0.00298
Cl22 0.00037 0.00176 -0.00073
Cl23 -0.00939 -0.02632 -0.00385
Cl24 0.00014 0.00025 0.00093
Cl25 -0.00181 -0.00213 -0.00125
Cl26 -0.00140 -0.00001 -0.00062
Cl27 0.00099 0.00030 0.00083
K1 -0.00007 0.00027 -0.00038
K2 -0.00156 -0.00010 -0.00095
K3 0.00360 0.00103 -0.00121
K4 -0.00148 0.00210 0.00207
Cs1 -0.00159 0.00622 -0.00089
Cs2 -0.00035 0.00045 -0.00017
Cs3 0.00015 -0.00110 0.00026
Au1 0.00008 0.00059 0.00014
Au2 0.00073 0.00126 -0.00038
Hg1 0.00098 0.00005 0.00024
Hg2 0.00035 -0.00033 0.00090
Hg3 -0.00049 -0.00140 0.00047
Hg4 -0.00055 0.00060 -0.00081
Hg5 -0.00121 -0.00087 -0.00024
Hg6 -0.00196 -0.00105 -0.00111
Hg7 -0.00011 -0.00058 -0.00044
Hg8 0.00840 0.00391 0.00616
Hg9 0.00082 -0.00029 0.00007

Cl23 moved by 0.00057 -0.01499 0.00000; energy -203253.097644
Cl1 0.00063 -0.00004 -0.00046
Cl2 0.00016 0.00093 0.00101
Cl3 -0.00123 -0.00121 -0.00059
Cl4 0.00092 -0.00020 0.00153
Cl5 -0.00059 0.00004 -0.00046
Cl6 -0.00107 -0.00047 -0.00018
Cl7 0.00018 -0.00019 0.00049
Cl8 -0.00131 -0.00147 0.00007
Cl9 0.00073 0.00045 0.00005
Cl10 -0.00393 -0.00438 0.00306
Cl11 0.00220 0.00070 0.00112
Cl12 0.00029 0.00054 -0.00007
Cl13 -0.00016 -0.00006 -0.00074
Cl14 -0.00042 -0.00022 0.00001
Cl15 0.00079 -0.00058 -0.00072
Cl16 0.00157 0.00057 0.00061
Cl17 -0.00034 -0.00047 -0.00095
Cl18 -0.00193 -0.00128 -0.00242
Cl19 -0.00031 -0.00006 0.00001
Cl20 0.00421 -0.00287 -0.00026
Cl21 0.00021 -0.00659 -0.00308
Cl22 0.00095 -0.00058 0.00041
Cl23 0.00886 0.02538 0.00496
Cl24 0.00015 0.00030 0.00092
Cl25 0.00239 0.00305 0.00167
Cl26 -0.00158 -0.00031 -0.00052
Cl27 0.00058 -0.00039 0.00026
K1 -0.00008 0.00030 -0.00050
K2 -0.00096 -0.00029 -0.00053
K3 -0.00226 -0.00133 0.00266
K4 0.00034 -0.00151 -0.00351
Cs1 0.00189 -0.00565 0.00057
Cs2 -0.00038 0.00051 0.00014
Cs3 0.00015 -0.00103 -0.00007
Au1 0.00090 -0.00060 -0.00048
Au2 0.00068 0.00117 -0.00040
Hg1 0.00239 0.00221 0.00050
Hg2 0.00047 0.00007 0.00059
Hg3 -0.00192 0.00162 0.00002
Hg4 -0.00089 0.00000 0.00145
Hg5 -0.00125 -0.00120 -0.00001
Hg6 -0.00186 -0.00085 -0.00064
Hg7 -0.00003 -0.00030 -0.00050
Hg8 -0.00973 -0.00374 -0.00627
Hg9 0.00059 0.00005 0.00121

Cl23 moved by -0.00185 -0.00305 0.01457; energy -203253.097409
Cl1 0.00046 0.00014 0.00043
Cl2 -0.00240 -0.00341 0.01139
Cl3 -0.00142 -0.00123 -0.00017
Cl4 0.00105 -0.00008 0.00197
Cl5 -0.00131 -0.00001 -0.00026
Cl6 -0.00071 -0.00066 -0.00040
Cl7 0.00071 -0.00030 0.00185
Cl8 -0.00155 -0.00122 -0.00077
Cl9 0.00089 0.00049 0.00099
Cl10 -0.00444 -0.00539 0.00167
Cl11 0.00231 0.00081 0.00163
Cl12 0.00019 0.00083 0.00000
Cl13 -0.00031 0.00000 -0.00041
Cl14 -0.00030 -0.00022 0.00022
Cl15 -0.00043 0.00017 0.00029
Cl16 0.00304 -0.00037 0.00288
Cl17 0.00016 -0.00036 -0.00031
Cl18 0.00190 0.00102 -0.00013
Cl19 -0.00059 -0.00002 0.00060
Cl20 0.00067 0.00144 -0.00078
Cl21 0.00227 0.00487 0.00029
Cl22 -0.00002 -0.00004 -0.00067
Cl23 -0.03874 0.00022 -0.06290
Cl24 0.00001 0.00019 0.00146
Cl25 -0.00386 0.00183 -0.00505
Cl26 -0.00124 0.00009 -0.00004
Cl27 0.00121 -0.00011 0.00078
K1 -0.00054 0.00013 -0.00087
K2 -0.00143 -0.00020 -0.00062
K3 -0.00694 -0.00340 0.00758
K4 -0.00141 0.00242 0.00311
Cs1 0.00059 -0.00088 0.00116
Cs2 -0.00047 0.00054 -0.00069
Cs3 0.00023 -0.00108 -0.00076
Au1 0.00160 -0.00084 -0.00111
Au2 0.00079 0.00144 -0.00038
Hg1 0.00221 0.00150 0.00278
Hg2 0.00167 0.00082 -0.00158
Hg3 -0.00132 0.00102 0.00046
Hg4 -0.00059 -0.00099 -0.00060
Hg5 -0.00220 -0.00138 -0.00059
Hg6 -0.00184 -0.00110 -0.00197
Hg7 -0.00028 -0.00058 -0.00151
Hg8 0.05222 0.00364 0.04100
Hg9 0.00018 0.00025 0.00005

Cl23 moved by 0.00185 0.00305 -0.01457; energy -203253.097400
Cl1 0.00062 -0.00021 -0.00087
Cl2 0.00326 0.00404 -0.01259
Cl3 -0.00111 -0.00124 -0.00092
Cl4 0.00084 -0.00028 0.00111
Cl5 0.00024 0.00014 -0.00078
Cl6 -0.00152 -0.00106 0.00011
Cl7 -0.00044 -0.00002 -0.00103
Cl8 -0.00150 -0.00117 0.00078
Cl9 0.00064 0.00040 -0.00048
Cl10 0.00355 0.00461 -0.00077
Cl11 0.00217 0.00068 0.00085
Cl12 0.00052 0.00089 -0.00076
Cl13 0.00005 0.00012 -0.00056
Cl14 -0.00052 -0.00034 -0.00012
Cl15 0.00102 -0.00096 -0.00040
Cl16 -0.00045 0.00152 -0.00280
Cl17 -0.00067 -0.00084 -0.00110
Cl18 -0.00190 -0.00062 -0.00204
Cl19 -0.00017 0.00029 -0.00037
Cl20 0.00079 0.00119 0.00146
Cl21 0.00018 -0.00506 -0.00046
Cl22 0.00133 0.00124 0.00034
Cl23 0.03644 -0.00108 0.06296
Cl24 0.00028 0.00037 0.00038
Cl25 0.00446 -0.00087 0.00540
Cl26 -0.00174 -0.00041 -0.00110
Cl27 0.00036 0.00001 0.00031
K1 0.00039 0.00044 -0.00001
K2 -0.00109 -0.00019 -0.00086
K3 0.00795 0.00294 -0.00599
K4 0.00031 -0.00198 -0.00469
Cs1 -0.00014 0.00110 -0.00141
Cs2 -0.00026 0.00042 0.00067
Cs3 0.00007 -0.00106 0.00095
Au1 -0.00062 0.00085 0.00077
Au2 0.00062 0.00099 -0.00040
Hg1 0.00115 0.00076 -0.00206
Hg2 -0.00084 -0.00107 0.00306
Hg3 -0.00109 -0.00079 0.00005
Hg4 -0.00085 0.00158 0.00126
Hg5 -0.00025 -0.00069 0.00033
Hg6 -0.00198 -0.00080 0.00023
Hg7 0.00014 -0.00030 0.00058
Hg8 -0.05147 -0.00306 -0.04029
Hg9 0.00123 -0.00049 0.00123

Cl24 moved by 0.01500 -0.00002 0.00002; energy -203253.097286
Cl1 0.00006 0.00165 -0.00089
Cl2 0.00087 0.00050 -0.00116
Cl3 -0.00048 0.00903 -0.00261
Cl4 0.00100 -0.00336 0.00102
Cl5 -0.00105 -0.00012 -0.00347
Cl6 -0.00095 -0.00081 -0.00055
Cl7 0.00196 -0.00009 0.00101
Cl8 -0.00157 -0.00122 -0.00015
Cl9 0.00435 -0.00075 0.00261
Cl10 -0.00050 -0.00055 0.00038
Cl11 0.00086 0.00028 0.00063
Cl12 0.00040 0.00056 -0.00055
Cl13 0.00022 0.00019 -0.00041
Cl14 0.00200 0.00043 -0.00105
Cl15 0.00021 -0.00040 -0.00032
Cl16 0.00020 0.00039 0.00101
Cl17 0.00019 -0.00064 -0.00069
Cl18 -0.00012 0.00021 -0.00131
Cl19 -0.00005 0.00051 -0.00027
Cl20 0.00081 0.00136 0.00029
Cl21 0.00137 -0.00001 -0.00027
Cl22 0.00067 0.00058 -0.00035
Cl23 -0.00054 -0.00037 0.00007
Cl24 -0.07294 -0.07099 0.01698
Cl25 0.00020 0.00042 0.00016
Cl26 -0.00157 0.00009 -0.00011
Cl27 0.00114 0.00007 0.00073
K1 0.00088 0.00020 -0.00024
K2 -0.00113 -0.00022 -0.00057
K3 0.00069 -0.00022 0.00110
K4 -0.00050 0.00023 -0.00092
Cs1 0.00030 0.00017 0.00007
Cs2 -0.00136 -0.00012 -0.00031
Cs3 -0.00087 -0.00079 -0.00047
Au1 0.00043 -0.00016 -0.00015
Au2 0.06441 0.06760 -0.01307
Hg1 0.00160 0.00122 0.00067
Hg2 0.00042 -0.00064 0.00004
Hg3 -0.00178 0.00011 0.00054
Hg4 -0.00132 0.00027 0.00117
Hg5 -0.00090 -0.00119 0.00204
Hg6 0.00109 -0.00289 -0.00190
Hg7 0.00140 -0.00040 -0.00026
Hg8 -0.00052 0.00015 0.00052
Hg9 0.00044 -0.00025 0.00103

Cl24 moved by -0.01500 0.00002 -0.00002; energy -203253.097290
Cl1 0.00104 -0.00172 0.00044
Cl2 -0.00001 0.00019 -0.00026
Cl3 -0.00203 -0.01123 0.00147
Cl4 0.00089 0.00308 0.00208
Cl5 -0.00003 0.00026 0.00244
Cl6 -0.00128 -0.00090 0.00025
Cl7 -0.00172 -0.00023 -0.00022
Cl8 -0.00148 -0.00117 0.00015
Cl9 -0.00273 0.00159 -0.00204
Cl10 -0.00049 -0.00036 0.00054
Cl11 0.00363 0.00122 0.00186
Cl12 0.00030 0.00115 -0.00021
Cl13 -0.00048 -0.00007 -0.00057
Cl14 -0.00284 -0.00101 0.00119
Cl15 0.00039 -0.00040 0.00021
Cl16 0.00243 0.00072 -0.00083
Cl17 -0.00070 -0.00057 -0.00072
Cl18 0.00014 0.00020 -0.00086
Cl19 -0.00072 -0.00024 0.00051
Cl20 0.00066 0.00125 0.00038
Cl21 0.00109 -0.00013 0.00013
Cl22 0.00064 0.00063 0.00002
Cl23 -0.00054 -0.00035 0.00035
Cl24 0.07161 0.06815 -0.01434
Cl25 0.00026 0.00052 0.00018
Cl26 -0.00141 -0.00042 -0.00104
Cl27 0.00043 -0.00016 0.00036
K1 -0.00107 0.00040 -0.00069
K2 -0.00139 -0.00017 -0.00091
K3 0.00065 -0.00012 0.00035
K4 -0.00064 0.00038 -0.00041
Cs1 0.00016 0.00005 -0.00031
Cs2 0.00063 0.00108 0.00028
Cs3 0.00118 -0.00135 0.00066
Au1 0.00058 0.00014 -0.00022
Au2 -0.06145 -0.06196 0.01163
Hg1 0.00176 0.00104 0.00009
Hg2 0.00047 0.00038 0.00141
Hg3 -0.00062 0.00012 -0.00003
Hg4 -0.00011 0.00033 -0.00053
Hg5 -0.00157 -0.00088 -0.00231
Hg6 -0.00487 0.00088 0.00011
Hg7 -0.00156 -0.00046 -0.00067
Hg8 -0.00014 0.00013 -0.00018
Hg9 0.00096 0.00003 0.00024

Cl24 moved by -0.00057 0.01499 0.00000; energy -203253.096960
Cl1 0.00127 0.00514 -0.00293
Cl2 0.00054 0.00029 -0.00092
Cl3 0.00865 0.00595 -0.00306
Cl4 -0.00343 0.00533 0.00259
Cl5 -0.00094 -0.00110 -0.00190
Cl6 -0.00104 -0.00085 -0.00039
Cl7 0.00099 -0.00043 0.00069
Cl8 -0.00152 -0.00116 0.00004
Cl9 -0.00283 0.00105 -0.00181
Cl10 -0.00053 -0.00055 0.00048
Cl11 0.00332 0.00464 0.00359
Cl12 0.00016 0.00064 0.00007
Cl13 0.00005 0.00030 -0.00044
Cl14 0.00006 -0.00043 -0.00051
Cl15 0.00017 -0.00034 -0.00022
Cl16 0.00116 -0.00011 0.00017
Cl17 0.00019 -0.00035 -0.00089
Cl18 -0.00013 0.00023 -0.00138
Cl19 -0.00067 0.00030 0.00052
Cl20 0.00078 0.00135 0.00030
Cl21 0.00133 0.00004 -0.00020
Cl22 0.00072 0.00057 -0.00019
Cl23 -0.00056 -0.00039 0.00012
Cl24 -0.06921 -0.11978 0.02398
Cl25 0.00020 0.00049 -0.00004
Cl26 -0.00127 0.00048 0.00018
Cl27 0.00099 -0.00010 0.00067
K1 -0.00108 0.00214 -0.00187
K2 -0.00135 -0.00034 -0.00113
K3 0.00067 -0.00017 0.00094
K4 -0.00059 0.00001 -0.00024
Cs1 0.00026 0.00017 -0.00012
Cs2 -0.00087 -0.00054 -0.00030
Cs3 -0.00005 -0.00040 -0.00064
Au1 0.00049 -0.00007 -0.00017
Au2 0.06659 0.10122 -0.01841
Hg1 0.00170 0.00112 0.00035
Hg2 0.00068 0.00056 0.00059
Hg3 -0.00148 0.00019 0.00020
Hg4 -0.00094 -0.00006 0.00125
Hg5 -0.00126 0.00003 0.00150
Hg6 -0.00066 -0.00341 -0.00127
Hg7 -0.00053 -0.00132 -0.00083
Hg8 -0.00034 0.00016 0.00043
Hg9 0.00032 -0.00050 0.00120

Cl24 moved by 0.00057 -0.01499 0.00000; energy -203253.096975
Cl1 -0.00022 -0.00535 0.00261
Cl2 0.00031 0.00039 -0.00049
Cl3 -0.01085 -0.00823 0.00187
Cl4 0.00522 -0.00555 0.00051
Cl5 -0.00014 0.00124 0.00089
Cl6 -0.00118 -0.00086 0.00008
Cl7 -0.00072 0.00012 0.00013
Cl8 -0.00153 -0.00123 -0.00004
Cl9 0.00447 -0.00015 0.00240
Cl10 -0.00046 -0.00035 0.00045
Cl11 0.00112 -0.00328 -0.00120
Cl12 0.00055 0.00107 -0.00084
Cl13 -0.00033 -0.00018 -0.00053
Cl14 -0.00085 -0.00012 0.00061
Cl15 0.00043 -0.00046 0.00011
Cl16 0.00146 0.00122 -0.00001
Cl17 -0.00070 -0.00086 -0.00053
Cl18 0.00015 0.00018 -0.00078
Cl19 -0.00010 -0.00001 -0.00029
Cl20 0.00070 0.00126 0.00036
Cl21 0.00112 -0.00018 0.00006
Cl22 0.00060 0.00064 -0.00015
Cl23 -0.00052 -0.00033 0.00031
Cl24 0.06468 0.11547 -0.02083
Cl25 0.00026 0.00046 0.00039
Cl26 -0.00170 -0.00081 -0.00132
Cl27 0.00058 0.00001 0.00043
K1 0.00087 -0.00154 0.00090
K2 -0.00118 -0.00005 -0.00034
K3 0.00067 -0.00017 0.00051
K4 -0.00055 0.00060 -0.00110
Cs1 0.00020 0.00005 -0.00012
Cs2 0.00013 0.00148 0.00027
Cs3 0.00035 -0.00173 0.00083
Au1 0.00052 0.00005 -0.00020
Au2 -0.06063 -0.09396 0.01641
Hg1 0.00167 0.00114 0.00041
Hg2 0.00017 -0.00085 0.00086
Hg3 -0.00092 0.00003 0.00030
Hg4 -0.00049 0.00066 -0.00060
Hg5 -0.00120 -0.00212 -0.00176
Hg6 -0.00309 0.00142 -0.00050
Hg7 0.00036 0.00053 -0.00004
Hg8 -0.00032 0.00012 -0.00010
Hg9 0.00109 0.00028 0.00006

Cl24 moved by -0.00185 -0.00305 0.01457; energy -203253.097463
Cl1 0.00031 -0.00371 0.00079
Cl2 -0.00009 -0.00004 0.00021
Cl3 -0.00557 -0.00697 -0.00625
Cl4 0.00150 -0.00043 0.00021
Cl5 -0.00276 -0.00001 0.00544
Cl6 -0.00156 -0.00104 0.00088
Cl7 -0.00049 -0.00007 0.00001
Cl8 -0.00142 -0.00108 0.00043
Cl9 0.00122 -0.00023 -0.00065
Cl10 -0.00031 -0.00016 0.00086
Cl11 0.00264 0.00102 0.00100
Cl12 0.00026 0.00151 -0.00040
Cl13 -0.00035 -0.00012 -0.00058
Cl14 -0.00424 -0.00137 0.00103
Cl15 0.00037 -0.00046 0.00027
Cl16 0.00592 0.00101 0.00543
Cl17 -0.00029 -0.00080 -0.00064
Cl18 0.00012 0.00018 -0.00073
Cl19 -0.00050 0.00055 0.00002
Cl20 0.00062 0.00119 0.00054
Cl21 0.00102 0.00001 0.00054
Cl22 0.00071 0.00075 0.00024
Cl23 -0.00031 -0.00034 0.00083
Cl24 0.03817 0.05517 -0.03486
Cl25 0.00044 0.00046 0.00093
Cl26 -0.00143 -0.00028 -0.00105
Cl27 0.00100 0.00009 0.00076
K1 0.00070 -0.00082 0.00197
K2 -0.00131 -0.00026 -0.00110
K3 0.00067 0.00001 -0.00028
K4 -0.00075 0.00088 -0.00086
Cs1 0.00020 -0.00026 -0.00095
Cs2 0.00003 0.00084 0.00096
Cs3 0.00039 -0.00164 0.00111
Au1 0.00065 0.00036 -0.00022
Au2 -0.03272 -0.04462 0.02189
Hg1 0.00166 0.00080 -0.00047
Hg2 0.00144 0.00004 0.00169
Hg3 -0.00137 -0.00010 -0.00043
Hg4 -0.00055 0.00041 -0.00037
Hg5 -0.00135 -0.00042 0.00060
Hg6 -0.00272 -0.00023 0.00110
Hg7 -0.00050 0.00007 0.00106
Hg8 -0.00045 0.00010 -0.00107
Hg9 0.00100 0.00002 0.00011

Cl24 moved by 0.00185 0.00305 -0.01457; energy -203253.097440
Cl1 0.00077 0.00354 -0.00120
Cl2 0.00095 0.00072 -0.00162
Cl3 0.00311 0.00459 0.00523
Cl4 0.00041 0.00005 0.00286
Cl5 0.00177 0.00016 -0.00666
Cl6 -0.00067 -0.00067 -0.00117
Cl7 0.00076 -0.00025 0.00080
Cl8 -0.00163 -0.00131 -0.00042
Cl9 0.00029 0.00112 0.00113
Cl10 -0.00068 -0.00074 0.00007
Cl11 0.00185 0.00049 0.00150
Cl12 0.00044 0.00021 -0.00036
Cl13 0.00008 0.00024 -0.00041
Cl14 0.00331 0.00078 -0.00089
Cl15 0.00023 -0.00033 -0.00038
Cl16 -0.00312 0.00012 -0.00507
Cl17 -0.00022 -0.00041 -0.00076
Cl18 -0.00010 0.00022 -0.00144
Cl19 -0.00028 -0.00028 0.00023
Cl20 0.00086 0.00141 0.00012
Cl21 0.00143 -0.00015 -0.00066
Cl22 0.00061 0.00046 -0.00056
Cl23 -0.00077 -0.00038 -0.00039
Cl24 -0.03855 -0.05565 0.03604
Cl25 0.00003 0.00049 -0.00058
Cl26 -0.00155 -0.00005 -0.00010
Cl27 0.00058 -0.00018 0.00034
K1 -0.00096 0.00149 -0.00302
K2 -0.00121 -0.00013 -0.00039
K3 0.00067 -0.00036 0.00173
K4 -0.00039 -0.00026 -0.00047
Cs1 0.00026 0.00047 0.00069
Cs2 -0.00076 0.00013 -0.00097
Cs3 -0.00009 -0.00051 -0.00089
Au1 0.00036 -0.00038 -0.00015
Au2 0.03479 0.04800 -0.02226
Hg1 0.00171 0.00145 0.00122
Hg2 -0.00059 -0.00030 -0.00025
Hg3 -0.00104 0.00032 0.00092
Hg4 -0.00088 0.00018 0.00100
Hg5 -0.00121 -0.00164 -0.00057
Hg6 -0.00109 -0.00168 -0.00282
Hg7 0.00036 -0.00094 -0.00197
Hg8 -0.00021 0.00018 0.00140
Hg9 0.00041 -0.00025 0.00117

Cl25 moved by 0.01500 -0.00002 0.00002; energy -203253.097064
Cl1 0.00035 -0.00009 0.00013
Cl2 0.01127 0.00447 -0.00945
Cl3 -0.00117 -0.00123 -0.00042
Cl4 0.00090 -0.00011 0.00176
Cl5 0.00404 -0.00085 0.00186
Cl6 -0.00138 -0.00116 -0.00330
Cl7 -0.00034 -0.00001 -0.00036
Cl8 -0.00194 -0.00108 -0.00049
Cl9 0.00085 0.00047 0.00039
Cl10 -0.00055 -0.00033 0.00071
Cl11 0.00246 0.00094 0.00165
Cl12 0.00026 0.00111 -0.00026
Cl13 0.00014 0.00024 -0.00002
Cl14 -0.00056 -0.00034 0.00000
Cl15 0.00610 0.00104 0.00186
Cl16 0.00147 0.00055 0.00021
Cl17 -0.00033 -0.00125 -0.00194
Cl18 -0.00064 0.00023 -0.00131
Cl19 -0.00005 0.00037 0.00011
Cl20 0.00066 0.00202 0.00066
Cl21 0.00535 -0.01075 -0.00106
Cl22 0.00188 0.00026 0.00015
Cl23 -0.00848 -0.00275 -0.00563
Cl24 0.00011 0.00024 0.00112
Cl25 -0.10145 0.00351 -0.04318
Cl26 -0.00138 -0.00010 -0.00039
Cl27 -0.00030 -0.00012 -0.00015
K1 0.00160 0.00161 -0.00434
K2 -0.00032 -0.00165 -0.00060
K3 0.00364 -0.00139 -0.00033
K4 -0.00067 0.00038 -0.00090
Cs1 -0.00031 -0.00010 -0.00015
Cs2 -0.00030 0.00046 -0.00014
Cs3 0.00011 -0.00110 -0.00006
Au1 -0.00186 0.00326 0.00478
Au2 0.00060 0.00131 -0.00037
Hg1 0.00299 0.00077 0.00018
Hg2 -0.00244 -0.00161 0.00224
Hg3 -0.00131 0.00019 0.00124
Hg4 -0.00341 0.00138 0.00040
Hg5 -0.00128 -0.00106 0.00002
Hg6 -0.00222 -0.00106 -0.00130
Hg7 -0.00008 -0.00055 -0.00086
Hg8 0.08674 0.00431 0.05743
Hg9 0.00124 -0.00043 0.00013

Cl25 moved by -0.01500 0.00002 -0.00002; energy -203253.097035
Cl1 0.00073 0.00002 -0.00056
Cl2 -0.01059 -0.00387 0.00817
Cl3 -0.00136 -0.00124 -0.00066
Cl4 0.00098 -0.00024 0.00133
Cl5 -0.00506 0.00094 -0.00284
Cl6 -0.00086 -0.00055 0.00297
Cl7 0.00063 -0.00030 0.00118
Cl8 -0.00111 -0.00131 0.00049
Cl9 0.00068 0.00042 0.00012
Cl10 -0.00044 -0.00058 0.00022
Cl11 0.00201 0.00055 0.00083
Cl12 0.00044 0.00060 -0.00050
Cl13 -0.00040 -0.00011 -0.00096
Cl14 -0.00025 -0.00023 0.00011
Cl15 -0.00535 -0.00177 -0.00193
Cl16 0.00116 0.00056 -0.00003
Cl17 -0.00015 0.00005 0.00055
Cl18 0.00064 0.00017 -0.00086
Cl19 -0.00072 -0.00010 0.00014
Cl20 0.00082 0.00058 0.00000
Cl21 -0.00291 0.01073 0.00092
Cl22 -0.00056 0.00095 -0.00048
Cl23 0.00739 0.00206 0.00597
Cl24 0.00018 0.00031 0.00073
Cl25 0.10641 -0.00248 0.04735
Cl26 -0.00159 -0.00023 -0.00075
Cl27 0.00188 0.00004 0.00124
K1 -0.00171 -0.00103 0.00344
K2 -0.00219 0.00122 -0.00088
K3 -0.00198 0.00090 0.00167
K4 -0.00048 0.00023 -0.00043
Cs1 0.00076 0.00032 -0.00009
Cs2 -0.00043 0.00050 0.00011
Cs3 0.00019 -0.00103 0.00025
Au1 0.00288 -0.00326 -0.00510
Au2 0.00082 0.00113 -0.00041
Hg1 0.00038 0.00149 0.00057
Hg2 0.00325 0.00136 -0.00079
Hg3 -0.00112 0.00002 -0.00074
Hg4 0.00193 -0.00077 0.00021
Hg5 -0.00118 -0.00101 -0.00027
Hg6 -0.00160 -0.00084 -0.00046
Hg7 -0.00005 -0.00033 -0.00009
Hg8 -0.09223 -0.00406 -0.06091
Hg9 0.00017 0.00020 0.00115

Cl25 moved by -0.00057 0.01499 0.00000; energy -203253.097671
Cl1 0.00043 -0.00004 0.00000
Cl2 0.00218 -0.00023 -0.00167
Cl3 -0.00135 -0.00140 -0.00043
Cl4 0.00099 -0.00021 0.00157
Cl5 -0.00159 0.00046 -0.00134
Cl6 -0.00125 -0.00220 -0.00076
Cl7 0.00017 -0.00012 0.00037
Cl8 -0.00141 -0.00086 -0.00045
Cl9 0.00082 0.00049 0.00038
Cl10 -0.00055 -0.00057 0.00014
Cl11 0.00247 0.00089 0.00166
Cl12 0.00040 0.00093 -0.00050
Cl13 0.00003 0.00027 -0.00011
Cl14 -0.00047 -0.00034 0.00015
Cl15 0.00137 -0.00031 0.00041
Cl16 0.00131 0.00051 0.00014
Cl17 -0.00151 -0.00005 0.00054
Cl18 -0.00032 0.00029 -0.00118
Cl19 -0.00049 0.00075 0.00029
Cl20 0.00123 0.00238 0.00065
Cl21 -0.00303 0.00662 -0.00042
Cl22 0.00015 0.00108 -0.00034
Cl23 0.00114 -0.00282 0.00143
Cl24 0.00010 0.00029 0.00090
Cl25 0.00688 -0.02143 0.00074
Cl26 -0.00144 -0.00012 -0.00053
Cl27 0.00139 0.00188 0.00026
K1 0.00043 0.00144 -0.00318
K2 -0.00073 0.00922 0.00146
K3 -0.00156 0.00097 0.00180
K4 -0.00075 0.00034 -0.00086
Cs1 0.00039 0.00016 0.00033
Cs2 -0.00035 0.00031 -0.00023
Cs3 0.00013 -0.00108 0.00008
Au1 0.00008 0.00084 0.00183
Au2 0.00079 0.00132 -0.00041
Hg1 0.00146 0.00060 0.00186
Hg2 0.00067 -0.00034 0.00094
Hg3 -0.00168 -0.00173 -0.00029
Hg4 0.00022 0.00073 -0.00045
Hg5 -0.00113 -0.00100 -0.00020
Hg6 -0.00211 -0.00117 -0.00120
Hg7 -0.00011 -0.00048 -0.00057
Hg8 -0.00453 0.00432 -0.00307
Hg9 0.00114 -0.00058 0.00025

Cl25 moved by 0.00057 -0.01499 0.00000; energy -203253.097661
Cl1 0.00065 -0.00003 -0.00044
Cl2 -0.00127 0.00095 0.00020
Cl3 -0.00119 -0.00107 -0.00065
Cl4 0.00090 -0.00014 0.00151
Cl5 0.00055 -0.00035 0.00032
Cl6 -0.00099 0.00048 0.00047
Cl7 0.00010 -0.00019 0.00044
Cl8 -0.00164 -0.00153 0.00045
Cl9 0.00071 0.00039 0.00014
Cl10 -0.00044 -0.00034 0.00078
Cl11 0.00201 0.00060 0.00083
Cl12 0.00031 0.00078 -0.00026
Cl13 -0.00030 -0.00015 -0.00086
Cl14 -0.00034 -0.00022 -0.00005
Cl15 -0.00076 -0.00048 -0.00051
Cl16 0.00133 0.00060 0.00004
Cl17 0.00099 -0.00116 -0.00194
Cl18 0.00033 0.00012 -0.00099
Cl19 -0.00028 -0.00048 -0.00005
Cl20 0.00024 0.00024 0.00001
Cl21 0.00541 -0.00674 0.00026
Cl22 0.00116 0.00014 0.00001
Cl23 -0.00232 0.00206 -0.00109
Cl24 0.00020 0.00026 0.00095
Cl25 -0.00702 0.02167 -0.00096
Cl26 -0.00153 -0.00020 -0.00061
Cl27 0.00016 -0.00201 0.00086
K1 -0.00057 -0.00084 0.00229
K2 -0.00172 -0.00898 -0.00275
K3 0.00295 -0.00130 -0.00035
K4 -0.00040 0.00028 -0.00047
Cs1 0.00006 0.00006 -0.00057
Cs2 -0.00038 0.00066 0.00020
Cs3 0.00017 -0.00105 0.00011
Au1 0.00091 -0.00082 -0.00216
Au2 0.00063 0.00112 -0.00037
Hg1 0.00191 0.00165 -0.00109
Hg2 0.00015 0.00009 0.00054
Hg3 -0.00071 0.00195 0.00079
Hg4 -0.00166 -0.00013 0.00109
Hg5 -0.00133 -0.00107 -0.00006
Hg6 -0.00171 -0.00074 -0.00055
Hg7 -0.00003 -0.00040 -0.00037
Hg8 0.00449 -0.00401 0.00384
Hg9 0.00026 0.00035 0.00102

Cl25 moved by -0.00185 -0.00305 0.01457; energy -203253.097456
Cl1 0.00009 0.00006 0.00079
Cl2 -0.00135 -0.00022 -0.00182
Cl3 -0.00131 -0.00122 -0.00022
Cl4 0.00113 0.00010 0.00238
Cl5 0.00157 -0.00065 0.00096
Cl6 -0.00471 -0.00250 0.00603
Cl7 -0.00025 -0.00022 0.00069
Cl8 -0.00179 -0.00126 -0.00063
Cl9 0.00090 0.00046 0.00082
Cl10 -0.00038 -0.00048 0.00061
Cl11 0.00249 0.00092 0.00178
Cl12 0.00005 0.00092 0.00031
Cl13 0.00049 0.00055 0.00070
Cl14 -0.00026 -0.00034 0.00074
Cl15 0.00128 0.00000 -0.00030
Cl16 0.00105 0.00049 0.00041
Cl17 -0.00243 0.00071 0.00013
Cl18 -0.00103 0.00044 -0.00115
Cl19 -0.00038 0.00009 0.00016
Cl20 0.00157 0.00293 0.00045
Cl21 0.00405 -0.00501 -0.00248
Cl22 0.00077 0.00030 -0.00073
Cl23 -0.00218 -0.00107 -0.00513
Cl24 0.00015 0.00007 0.00162
Cl25 -0.03086 0.00385 -0.05445
Cl26 -0.00131 0.00000 -0.00004
Cl27 -0.00019 -0.00138 0.00012
K1 -0.00194 -0.00227 0.00915
K2 -0.00116 -0.00134 0.00013
K3 -0.00232 0.00126 0.00371
K4 -0.00088 0.00038 -0.00126
Cs1 0.00029 0.00025 0.00016
Cs2 -0.00037 0.00044 -0.00093
Cs3 0.00007 -0.00116 -0.00075
Au1 -0.00186 0.00408 0.00655
Au2 0.00062 0.00139 -0.00035
Hg1 0.00181 0.00157 0.00036
Hg2 -0.00024 -0.00027 0.00019
Hg3 -0.00048 0.00146 0.00219
Hg4 -0.00037 -0.00025 0.00150
Hg5 -0.00068 -0.00106 -0.00186
Hg6 -0.00206 -0.00109 -0.00199
Hg7 -0.00015 -0.00075 -0.00190
Hg8 0.04094 0.00085 0.03436
Hg9 0.00163 -0.00105 -0.00097

Cl25 moved by 0.00185 0.00305 -0.01457; energy -203253.097458
Cl1 0.00099 -0.00013 -0.00122
Cl2 0.00223 0.00093 0.00032
Cl3 -0.00122 -0.00125 -0.00086
Cl4 0.00076 -0.00045 0.00071
Cl5 -0.00259 0.00075 -0.00197
Cl6 0.00260 0.00082 -0.00657
Cl7 0.00051 -0.00010 0.00011
Cl8 -0.00126 -0.00113 0.00063
Cl9 0.00064 0.00042 -0.00030
Cl10 -0.00061 -0.00042 0.00033
Cl11 0.00199 0.00058 0.00071
Cl12 0.00065 0.00080 -0.00106
Cl13 -0.00076 -0.00043 -0.00167
Cl14 -0.00056 -0.00022 -0.00063
Cl15 -0.00069 -0.00079 0.00017
Cl16 0.00159 0.00062 -0.00022
Cl17 0.00189 -0.00190 -0.00152
Cl18 0.00105 -0.00004 -0.00101
Cl19 -0.00039 0.00017 0.00008
Cl20 -0.00010 -0.00033 0.00021
Cl21 -0.00157 0.00481 0.00235
Cl22 0.00055 0.00091 0.00040
Cl23 0.00095 0.00032 0.00552
Cl24 0.00015 0.00048 0.00024
Cl25 0.03248 -0.00243 0.05447
Cl26 -0.00167 -0.00032 -0.00109
Cl27 0.00175 0.00126 0.00097
K1 0.00168 0.00264 -0.00931
K2 -0.00136 0.00089 -0.00160
K3 0.00370 -0.00163 -0.00222
K4 -0.00026 0.00023 -0.00008
Cs1 0.00016 -0.00003 -0.00041
Cs2 -0.00036 0.00052 0.00090
Cs3 0.00023 -0.00098 0.00093
Au1 0.00286 -0.00416 -0.00700
Au2 0.00079 0.00105 -0.00043
Hg1 0.00156 0.00069 0.00038
Hg2 0.00105 0.00001 0.00130
Hg3 -0.00193 -0.00124 -0.00167
Hg4 -0.00106 0.00085 -0.00083
Hg5 -0.00179 -0.00101 0.00162
Hg6 -0.00176 -0.00081 0.00023
Hg7 0.00001 -0.00013 0.00095
Hg8 -0.04264 -0.00062 -0.03408
Hg9 -0.00023 0.00082 0.00224

Cl26 moved by 0.01500 -0.00002 0.00002; energy -203253.096955
Cl1 0.00621 -0.01217 -0.00017
Cl2 0.00028 0.00028 -0.00046
Cl3 -0.00213 -0.00194 -0.00122
Cl4 -0.00614 -0.00166 -0.00419
Cl5 -0.00032 0.00023 0.00009
Cl6 -0.00080 -0.00053 -0.00028
Cl7 -0.00034 -0.00025 -0.00014
Cl8 -0.00161 -0.00136 -0.00044
Cl9 0.00035 0.00070 -0.00042
Cl10 0.00166 -0.00075 0.00169
Cl11 0.00220 0.00081 0.00142
Cl12 0.01054 0.00369 -0.00823
Cl13 0.00577 0.00124 0.00123
Cl14 0.00118 -0.00061 0.00022
Cl15 0.00030 -0.00040 0.00004
Cl16 -0.00041 0.00119 -0.00051
Cl17 -0.00012 -0.00064 -0.00048
Cl18 0.00006 -0.00072 -0.00244
Cl19 -0.00043 0.00019 0.00017
Cl20 0.00121 0.00157 0.00057
Cl21 0.00127 0.00000 0.00012
Cl22 0.00063 0.00064 -0.00001
Cl23 -0.00058 -0.00027 0.00049
Cl24 0.00007 0.00049 0.00102
Cl25 0.00034 0.00052 0.00039
Cl26 -0.11422 -0.00512 -0.05539
Cl27 0.00089 -0.00004 0.00066
K1 -0.00025 0.00028 -0.00068
K2 -0.00130 -0.00024 -0.00084
K3 0.00071 -0.00012 0.00056
K4 -0.00003 -0.00023 -0.00039
Cs1 0.00166 0.00112 -0.00191
Cs2 -0.00099 0.00041 -0.00005
Cs3 0.00791 -0.00656 -0.00382
Au1 0.00008 -0.00030 0.00002
Au2 -0.00014 0.00368 0.00240
Hg1 -0.00042 0.00080 0.00123
Hg2 0.00112 -0.00038 0.00039
Hg3 -0.00124 0.00010 -0.00008
Hg4 -0.00080 0.00026 0.00012
Hg5 -0.00133 -0.00082 0.00070
Hg6 -0.00055 -0.00110 -0.00078
Hg7 0.09223 0.01651 0.06854
Hg8 -0.00041 0.00003 -0.00032
Hg9 -0.00213 0.00141 0.00121

Cl26 moved by -0.01500 0.00002 -0.00002; energy -203253.096978
Cl1 -0.00516 0.01225 -0.00030
Cl2 0.00057 0.00040 -0.00096
Cl3 -0.00041 -0.00053 0.00013
Cl4 0.00800 0.00129 0.00717
Cl5 -0.00074 -0.00010 -0.00112
Cl6 -0.00141 -0.00118 -0.00002
Cl7 0.00060 -0.00007 0.00094
Cl8 -0.00143 -0.00103 0.00045
Cl9 0.00118 0.00018 0.00094
Cl10 -0.00263 -0.00018 -0.00074
Cl11 0.00228 0.00068 0.00107
Cl12 -0.01000 -0.00206 0.00759
Cl13 -0.00586 -0.00106 -0.00217
Cl14 -0.00198 0.00004 -0.00011
Cl15 0.00030 -0.00040 -0.00016
Cl16 0.00306 -0.00005 0.00070
Cl17 -0.00039 -0.00057 -0.00093
Cl18 -0.00002 0.00114 0.00030
Cl19 -0.00035 0.00008 0.00007
Cl20 0.00027 0.00105 0.00010
Cl21 0.00118 -0.00014 -0.00025
Cl22 0.00068 0.00057 -0.00033
Cl23 -0.00051 -0.00045 -0.00006
Cl24 0.00022 0.00006 0.00083
Cl25 0.00012 0.00043 -0.00004
Cl26 0.11574 0.00588 0.05868
Cl27 0.00068 -0.00006 0.00043
K1 0.00010 0.00030 -0.00020
K2 -0.00123 -0.00015 -0.00064
K3 0.00063 -0.00023 0.00089
K4 -0.00110 0.00081 -0.00095
Cs1 -0.00119 -0.00091 0.00168
Cs2 0.00026 0.00055 0.00002
Cs3 -0.00728 0.00414 0.00382
Au1 0.00093 0.00027 -0.00038
Au2 0.00156 -0.00124 -0.00317
Hg1 0.00378 0.00145 -0.00049
Hg2 -0.00029 0.00013 0.00109
Hg3 -0.00117 0.00012 0.00058
Hg4 -0.00063 0.00034 0.00052
Hg5 -0.00116 -0.00126 -0.00095
Hg6 -0.00326 -0.00079 -0.00098
Hg7 -0.09718 -0.01830 -0.07376
Hg8 -0.00025 0.00025 0.00066
Hg9 0.00348 -0.00163 0.00005

Cl26 moved by -0.00057 0.01499 0.00000; energy -203253.097575
Cl1 -0.00501 0.00665 -0.00190
Cl2 0.00031 0.00030 -0.00048
Cl3 -0.00156 -0.00196 -0.00042
Cl4 0.00103 -0.00349 0.00138
Cl5 -0.00039 0.00025 -0.00006
Cl6 -0.00102 -0.00057 -0.00020
Cl7 -0.00001 -0.00001 0.00043
Cl8 -0.00156 -0.00136 -0.00011
Cl9 0.00088 0.00109 -0.00031
Cl10 -0.00049 -0.00032 0.00026
Cl11 0.00218 0.00061 0.00097
Cl12 0.00301 0.00042 -0.00234
Cl13 0.00120 0.00022 -0.00006
Cl14 -0.00075 0.00020 -0.00001
Cl15 0.00033 -0.00038 -0.00004
Cl16 0.00292 0.00749 -0.00092
Cl17 -0.00023 -0.00067 -0.00059
Cl18 -0.00135 0.00093 0.00014
Cl19 -0.00033 0.00022 -0.00002
Cl20 0.00084 0.00128 0.00048
Cl21 0.00120 -0.00002 -0.00002
Cl22 0.00068 0.00057 -0.00011
Cl23 -0.00058 -0.00021 0.00049
Cl24 0.00040 0.00093 0.00097
Cl25 0.00029 0.00051 0.00035
Cl26 -0.00296 -0.03406 -0.01166
Cl27 0.00083 -0.00001 0.00060
K1 -0.00020 0.00027 -0.00063
K2 -0.00126 -0.00020 -0.00074
K3 0.00068 -0.00025 0.00042
K4 0.00109 0.00979 0.00256
Cs1 0.00075 0.00124 -0.00127
Cs2 -0.00026 0.00051 0.00041
Cs3 -0.00707 0.00326 0.00380
Au1 0.00037 -0.00016 -0.00012
Au2 0.00011 0.00216 0.00100
Hg1 0.00138 0.00134 0.00073
Hg2 0.00071 -0.00050 0.00040
Hg3 -0.00123 0.00008 0.00010
Hg4 -0.00070 0.00035 0.00015
Hg5 -0.00226 -0.00258 -0.00073
Hg6 -0.00195 -0.00116 0.00072
Hg7 0.00873 0.00642 0.00658
Hg8 -0.00033 0.00000 -0.00019
Hg9 0.00160 0.00085 -0.00001

Cl26 moved by 0.00057 -0.01499 0.00000; energy -203253.097581
Cl1 0.00598 -0.00671 0.00139
Cl2 0.00054 0.00039 -0.00094
Cl3 -0.00098 -0.00051 -0.00066
Cl4 0.00075 0.00313 0.00161
Cl5 -0.00068 -0.00012 -0.00097
Cl6 -0.00120 -0.00114 -0.00010
Cl7 0.00028 -0.00030 0.00038
Cl8 -0.00149 -0.00103 0.00011
Cl9 0.00066 -0.00019 0.00081
Cl10 -0.00050 -0.00059 0.00067
Cl11 0.00230 0.00088 0.00151
Cl12 -0.00225 0.00132 0.00153
Cl13 -0.00143 -0.00010 -0.00091
Cl14 -0.00006 -0.00076 0.00011
Cl15 0.00027 -0.00041 -0.00008
Cl16 -0.00035 -0.00665 0.00115
Cl17 -0.00028 -0.00054 -0.00082
Cl18 0.00135 -0.00051 -0.00229
Cl19 -0.00044 0.00005 0.00026
Cl20 0.00064 0.00133 0.00019
Cl21 0.00126 -0.00012 -0.00011
Cl22 0.00064 0.00064 -0.00022
Cl23 -0.00050 -0.00050 -0.00006
Cl24 -0.00011 -0.00037 0.00088
Cl25 0.00017 0.00043 0.00000
Cl26 -0.00074 0.03314 0.00992
Cl27 0.00074 -0.00008 0.00049
K1 0.00005 0.00030 -0.00025
K2 -0.00126 -0.00020 -0.00074
K3 0.00067 -0.00010 0.00104
K4 -0.00210 -0.00862 -0.00365
Cs1 -0.00030 -0.00102 0.00106
Cs2 -0.00047 0.00045 -0.00044
Cs3 0.00757 -0.00543 -0.00369
Au1 0.00064 0.00013 -0.00025
Au2 0.00129 0.00029 -0.00176
Hg1 0.00197 0.00092 0.00004
Hg2 0.00012 0.00025 0.00107
Hg3 -0.00118 0.00014 0.00040
Hg4 -0.00073 0.00025 0.00048
Hg5 -0.00018 0.00050 0.00048
Hg6 -0.00186 -0.00074 -0.00246
Hg7 -0.00827 -0.00703 -0.00701
Hg8 -0.00033 0.00028 0.00052
Hg9 -0.00021 -0.00106 0.00129

Cl26 moved by -0.00185 -0.00305 0.01457; energy -203253.097528
Cl1 0.00461 -0.00639 -0.00227
Cl2 0.00005 0.00022 0.00015
Cl3 -0.00252 -0.00144 0.00197
Cl4 0.00032 -0.00027 -0.00356
Cl5 -0.00019 0.00033 0.00052
Cl6 -0.00111 -0.00080 -0.00022
Cl7 -0.00023 -0.00008 0.00043
Cl8 -0.00165 -0.00118 0.00025
Cl9 0.00048 0.00001 -0.00010
Cl10 0.00036 -0.00095 0.00106
Cl11 0.00237 0.00071 0.00145
Cl12 -0.00110 0.00027 -0.00164
Cl13 0.00076 0.00025 -0.00072
Cl14 -0.00014 -0.00029 -0.00041
Cl15 0.00050 -0.00043 0.00065
Cl16 0.00015 -0.00202 -0.00056
Cl17 -0.00033 -0.00065 -0.00030
Cl18 -0.00212 0.00148 -0.00043
Cl19 -0.00068 0.00026 0.00072
Cl20 0.00091 0.00146 0.00046
Cl21 0.00112 -0.00008 0.00069
Cl22 0.00092 0.00079 0.00043
Cl23 -0.00031 -0.00044 0.00067
Cl24 0.00056 0.00086 0.00064
Cl25 0.00038 0.00050 0.00067
Cl26 -0.04083 -0.00494 -0.04729
Cl27 0.00093 0.00002 0.00091
K1 -0.00032 0.00029 -0.00102
K2 -0.00130 -0.00019 -0.00134
K3 0.00069 -0.00019 0.00000
K4 -0.00042 0.00004 -0.00003
Cs1 -0.00058 -0.00094 0.00178
Cs2 -0.00048 0.00054 0.00008
Cs3 -0.00474 0.00257 0.00345
Au1 0.00040 -0.00013 -0.00006
Au2 -0.00064 0.00344 0.00266
Hg1 0.00141 0.00098 -0.00016
Hg2 0.00103 -0.00067 -0.00047
Hg3 -0.00141 -0.00002 -0.00081
Hg4 -0.00064 0.00032 -0.00110
Hg5 -0.00064 0.00020 0.00161
Hg6 -0.00184 -0.00024 -0.00135
Hg7 0.04581 0.00727 0.04121
Hg8 -0.00047 0.00016 -0.00094
Hg9 0.00091 -0.00063 0.00231

Cl26 moved by 0.00185 0.00305 -0.01457; energy -203253.097539
Cl1 -0.00352 0.00628 0.00185
Cl2 0.00081 0.00046 -0.00156
Cl3 0.00000 -0.00104 -0.00313
Cl4 0.00140 -0.00012 0.00659
Cl5 -0.00088 -0.00020 -0.00155
Cl6 -0.00111 -0.00092 -0.00008
Cl7 0.00051 -0.00024 0.00038
Cl8 -0.00140 -0.00122 -0.00026
Cl9 0.00106 0.00089 0.00061
Cl10 -0.00133 0.00003 -0.00011
Cl11 0.00211 0.00078 0.00104
Cl12 0.00183 0.00145 0.00080
Cl13 -0.00104 -0.00013 -0.00028
Cl14 -0.00067 -0.00027 0.00051
Cl15 0.00010 -0.00037 -0.00075
Cl16 0.00247 0.00312 0.00073
Cl17 -0.00017 -0.00055 -0.00111
Cl18 0.00210 -0.00105 -0.00173
Cl19 -0.00010 0.00001 -0.00047
Cl20 0.00057 0.00115 0.00021
Cl21 0.00133 -0.00006 -0.00082
Cl22 0.00039 0.00043 -0.00076
Cl23 -0.00077 -0.00028 -0.00024
Cl24 -0.00026 -0.00031 0.00121
Cl25 0.00009 0.00044 -0.00032
Cl26 0.03924 0.00516 0.04618
Cl27 0.00064 -0.00012 0.00019
K1 0.00016 0.00029 0.00013
K2 -0.00122 -0.00020 -0.00014
K3 0.00066 -0.00016 0.00145
K4 -0.00073 0.00051 -0.00132
Cs1 0.00098 0.00105 -0.00180
Cs2 -0.00025 0.00042 -0.00012
Cs3 0.00507 -0.00474 -0.00321
Au1 0.00061 0.00010 -0.00031
Au2 0.00205 -0.00101 -0.00345
Hg1 0.00194 0.00128 0.00093
Hg2 -0.00020 0.00042 0.00194
Hg3 -0.00100 0.00024 0.00131
Hg4 -0.00080 0.00028 0.00173
Hg5 -0.00182 -0.00226 -0.00185
Hg6 -0.00197 -0.00166 -0.00041
Hg7 -0.04717 -0.00842 -0.04226
Hg8 -0.00019 0.00013 0.00128
Hg9 0.00050 0.00041 -0.00100

Cl27 moved by 0.01500 -0.00002 0.00002; energy -203253.096857
Cl1 0.00051 -0.00001 0.00004
Cl2 0.00423 -0.00745 -0.00162
Cl3 -0.00088 -0.00099 -0.00066
Cl4 0.00087 -0.00012 0.00173
Cl5 0.00586 0.00158 0.00150
Cl6 -0.00113 -0.00094 -0.00016
Cl7 0.00012 -0.00083 -0.00060
Cl8 -0.00143 -0.00145 -0.00072
Cl9 0.00067 0.00034 -0.00020
Cl10 -0.00059 -0.00047 0.00068
Cl11 0.00469 0.00034 0.00306
Cl12 0.00033 0.00088 -0.00026
Cl13 -0.00015 0.00008 -0.00033
Cl14 -0.00046 -0.00028 0.00015
Cl15 0.00158 -0.00055 0.00033
Cl16 0.00143 0.00056 0.00026
Cl17 -0.00168 -0.00053 -0.00142
Cl18 0.00028 0.00025 -0.00083
Cl19 0.00678 0.00243 -0.00644
Cl20 0.00041 0.00118 0.00089
Cl21 -0.00016 0.00457 0.00212
Cl22 -0.00583 0.00084 -0.00350
Cl23 -0.00026 -0.00014 0.00073
Cl24 0.00050 0.00049 0.00124
Cl25 -0.00086 0.00105 -0.00084
Cl26 -0.00138 -0.00011 -0.00039
Cl27 -0.12926 -0.00243 -0.06283
K1 0.00043 -0.00080 -0.00060
K2 0.00110 -0.00445 -0.00184
K3 -0.00026 -0.00029 0.00093
K4 -0.00058 0.00027 -0.00086
Cs1 0.00001 -0.00002 -0.00055
Cs2 0.00074 0.00093 -0.00097
Cs3 0.00015 -0.00105 -0.00002
Au1 0.00065 0.00005 -0.00009
Au2 0.00032 0.00098 -0.00020
Hg1 0.00255 0.00140 0.00037
Hg2 -0.00205 0.00159 0.00128
Hg3 0.11684 0.00675 0.07115
Hg4 -0.00064 0.00026 0.00088
Hg5 -0.00123 -0.00105 -0.00047
Hg6 -0.00401 -0.00149 -0.00024
Hg7 -0.00015 -0.00053 -0.00086
Hg8 0.00130 -0.00065 -0.00020
Hg9 0.00064 -0.00021 0.00037

Cl27 moved by -0.01500 0.00002 -0.00002; energy -203253.096801
Cl1 0.00056 -0.00006 -0.00047
Cl2 -0.00338 0.00821 0.00019
Cl3 -0.00165 -0.00148 -0.00042
Cl4 0.00101 -0.00023 0.00135
Cl5 -0.00673 -0.00137 -0.00247
Cl6 -0.00110 -0.00078 -0.00014
Cl7 0.00017 0.00051 0.00142
Cl8 -0.00162 -0.00095 0.00071
Cl9 0.00087 0.00055 0.00072
Cl10 -0.00041 -0.00044 0.00025
Cl11 -0.00019 0.00112 -0.00054
Cl12 0.00037 0.00083 -0.00050
Cl13 -0.00012 0.00004 -0.00065
Cl14 -0.00035 -0.00028 -0.00004
Cl15 -0.00098 -0.00024 -0.00045
Cl16 0.00120 0.00055 -0.00008
Cl17 0.00118 -0.00067 0.00001
Cl18 -0.00027 0.00016 -0.00134
Cl19 -0.00765 -0.00222 0.00676
Cl20 0.00107 0.00143 -0.00022
Cl21 0.00262 -0.00471 -0.00225
Cl22 0.00703 0.00035 0.00300
Cl23 -0.00082 -0.00058 -0.00030
Cl24 -0.00021 0.00006 0.00062
Cl25 0.00132 -0.00010 0.00118
Cl26 -0.00159 -0.00021 -0.00074
Cl27 0.13739 0.00306 0.06873
K1 -0.00057 0.00132 -0.00030
K2 -0.00358 0.00391 0.00032
K3 0.00160 -0.00006 0.00053
K4 -0.00056 0.00034 -0.00048
Cs1 0.00044 0.00024 0.00031
Cs2 -0.00147 0.00003 0.00096
Cs3 0.00014 -0.00109 0.00021
Au1 0.00036 -0.00007 -0.00028
Au2 0.00109 0.00145 -0.00058
Hg1 0.00082 0.00086 0.00038
Hg2 0.00283 -0.00182 0.00019
Hg3 -0.12583 -0.00712 -0.07539
Hg4 -0.00082 0.00032 -0.00023
Hg5 -0.00123 -0.00102 0.00022
Hg6 0.00019 -0.00041 -0.00153
Hg7 0.00002 -0.00035 -0.00008
Hg8 -0.00196 0.00093 0.00053
Hg9 0.00077 -0.00002 0.00090

Cl27 moved by -0.00057 0.01499 0.00000; energy -203253.097574
Cl1 0.00056 0.00001 -0.00026
Cl2 -0.00265 0.00500 -0.00115
Cl3 -0.00123 -0.00098 -0.00056
Cl4 0.00096 -0.00004 0.00181
Cl5 0.00078 0.00030 -0.00007
Cl6 -0.00109 -0.00079 -0.00021
Cl7 -0.00089 0.00018 0.00122
Cl8 -0.00168 -0.00123 0.00037
Cl9 0.00070 0.00030 0.00014
Cl10 -0.00046 -0.00039 0.00072
Cl11 0.00176 0.00084 0.00067
Cl12 0.00027 0.00086 -0.00018
Cl13 -0.00013 0.00007 -0.00051
Cl14 -0.00041 -0.00032 0.00007
Cl15 -0.00023 -0.00001 -0.00024
Cl16 0.00135 0.00056 0.00013
Cl17 0.00063 0.00180 -0.00117
Cl18 0.00007 0.00017 -0.00100
Cl19 0.00123 -0.00033 -0.00111
Cl20 0.00074 0.00117 0.00021
Cl21 0.00160 0.00416 0.00240
Cl22 0.00025 -0.00344 -0.00080
Cl23 -0.00034 -0.00002 0.00023
Cl24 0.00025 0.00022 0.00105
Cl25 0.00020 0.00242 -0.00076
Cl26 -0.00148 -0.00013 -0.00049
Cl27 0.00255 -0.03385 -0.01091
K1 0.00054 0.00876 0.00345
K2 -0.00659 0.00987 0.00276
K3 0.00068 -0.00012 0.00105
K4 -0.00056 0.00029 -0.00068
Cs1 0.00009 0.00012 -0.00028
Cs2 -0.00032 0.00104 0.00017
Cs3 0.00016 -0.00113 -0.00011
Au1 0.00054 -0.00005 -0.00011
Au2 0.00060 0.00112 -0.00034
Hg1 0.00183 0.00109 -0.00027
Hg2 0.00120 0.00072 0.00038
Hg3 0.00275 0.00722 0.00364
Hg4 -0.00160 -0.00121 0.00028
Hg5 -0.00123 -0.00103 -0.00023
Hg6 -0.00194 -0.00067 -0.00051
Hg7 -0.00010 -0.00055 -0.00068
Hg8 0.00002 -0.00192 0.00133
Hg9 0.00064 -0.00006 0.00059

Cl27 moved by 0.00057 -0.01499 0.00000; energy -203253.097577
Cl1 0.00052 -0.00008 -0.00018
Cl2 0.00346 -0.00433 -0.00029
Cl3 -0.00130 -0.00149 -0.00052
Cl4 0.00093 -0.00031 0.00129
Cl5 -0.00182 -0.00017 -0.00096
Cl6 -0.00113 -0.00093 -0.00009
Cl7 0.00115 -0.00050 -0.00040
Cl8 -0.00136 -0.00116 -0.00036
Cl9 0.00083 0.00058 0.00037
Cl10 -0.00053 -0.00051 0.00021
Cl11 0.00273 0.00064 0.00182
Cl12 0.00043 0.00086 -0.00058
Cl13 -0.00014 0.00005 -0.00047
Cl14 -0.00040 -0.00025 0.00004
Cl15 0.00084 -0.00078 0.00013
Cl16 0.00129 0.00055 0.00006
Cl17 -0.00117 -0.00308 -0.00022
Cl18 -0.00005 0.00024 -0.00116
Cl19 -0.00195 0.00063 0.00131
Cl20 0.00073 0.00143 0.00046
Cl21 0.00083 -0.00429 -0.00256
Cl22 0.00096 0.00466 0.00038
Cl23 -0.00074 -0.00070 0.00019
Cl24 0.00005 0.00034 0.00080
Cl25 0.00026 -0.00143 0.00108
Cl26 -0.00149 -0.00019 -0.00064
Cl27 -0.00215 0.03369 0.01150
K1 -0.00061 -0.00770 -0.00406
K2 0.00444 -0.01079 -0.00444
K3 0.00066 -0.00022 0.00041
K4 -0.00058 0.00032 -0.00066
Cs1 0.00036 0.00009 0.00003
Cs2 -0.00040 -0.00008 -0.00019
Cs3 0.00013 -0.00101 0.00030
Au1 0.00048 0.00003 -0.00026
Au2 0.00082 0.00131 -0.00044
Hg1 0.00154 0.00117 0.00103
Hg2 -0.00038 -0.00095 0.00110
Hg3 -0.00434 -0.00689 -0.00259
Hg4 0.00018 0.00180 0.00037
Hg5 -0.00124 -0.00103 -0.00002
Hg6 -0.00189 -0.00122 -0.00123
Hg7 -0.00004 -0.00033 -0.00026
Hg8 -0.00066 0.00220 -0.00098
Hg9 0.00076 -0.00016 0.00068

Cl27 moved by -0.00185 -0.00305 0.01457; energy -203253.097605
Cl1 0.00041 -0.00007 0.00044
Cl2 0.00253 -0.00257 -0.00259
Cl3 -0.00120 -0.00121 -0.00056
Cl4 0.00106 -0.00017 0.00191
Cl5 0.00031 0.00025 -0.00063
Cl6 -0.00129 -0.00095 0.00007
Cl7 -0.00159 0.00073 0.00104
Cl8 -0.00153 -0.00068 0.00070
Cl9 0.00071 0.00047 0.00051
Cl10 -0.00042 -0.00037 0.00089
Cl11 0.00319 0.00020 0.00212
Cl12 0.00011 0.00089 0.00029
Cl13 -0.00005 0.00010 0.00012
Cl14 -0.00031 -0.00021 0.00041
Cl15 0.00042 -0.00052 -0.00041
Cl16 0.00141 0.00059 0.00036
Cl17 -0.00116 -0.00190 -0.00128
Cl18 0.00006 0.00024 -0.00073
Cl19 -0.00171 -0.00051 -0.00039
Cl20 0.00052 0.00099 0.00141
Cl21 0.00139 0.00399 0.00105
Cl22 0.00167 0.00137 -0.00453
Cl23 -0.00023 -0.00017 0.00049
Cl24 0.00026 0.00039 0.00112
Cl25 -0.00030 -0.00030 -0.00009
Cl26 -0.00139 -0.00012 -0.00022
Cl27 -0.04552 -0.00603 -0.03842
K1 0.00010 0.00147 0.00071
K2 -0.00239 0.00251 0.00083
K3 0.00067 0.00011 0.00095
K4 -0.00067 0.00033 -0.00126
Cs1 0.00013 -0.00004 -0.00064
Cs2 -0.00042 0.00075 -0.00082
Cs3 0.00016 -0.00115 -0.00049
Au1 0.00075 0.00042 -0.00031
Au2 0.00060 0.00113 -0.00028
Hg1 0.00175 0.00070 -0.00068
Hg2 0.00067 -0.00046 0.00191
Hg3 0.04487 0.00206 0.03858
Hg4 -0.00041 0.00112 0.00230
Hg5 -0.00129 -0.00122 -0.00083
Hg6 -0.00210 -0.00117 -0.00147
Hg7 -0.00017 -0.00043 -0.00130
Hg8 -0.00033 -0.00038 0.00004
Hg9 0.00074 -0.00016 -0.00033

Cl27 moved by 0.00185 0.00305 -0.01457; energy -203253.097593
Cl1 0.00067 0.00000 -0.00088
Cl2 -0.00165 0.00321 0.00117
Cl3 -0.00133 -0.00126 -0.00052
Cl4 0.00083 -0.00019 0.00118
Cl5 -0.00138 -0.00012 -0.00042
Cl6 -0.00093 -0.00076 -0.00037
Cl7 0.00183 -0.00102 -0.00022
Cl8 -0.00150 -0.00172 -0.00070
Cl9 0.00082 0.00041 0.00000
Cl10 -0.00057 -0.00054 0.00004
Cl11 0.00131 0.00127 0.00038
Cl12 0.00060 0.00083 -0.00105
Cl13 -0.00022 0.00002 -0.00109
Cl14 -0.00050 -0.00035 -0.00030
Cl15 0.00019 -0.00027 0.00030
Cl16 0.00123 0.00052 -0.00017
Cl17 0.00065 0.00067 -0.00014
Cl18 -0.00004 0.00017 -0.00144
Cl19 0.00095 0.00079 0.00058
Cl20 0.00096 0.00162 -0.00074
Cl21 0.00105 -0.00411 -0.00117
Cl22 -0.00053 -0.00018 0.00415
Cl23 -0.00085 -0.00055 -0.00006
Cl24 0.00004 0.00017 0.00073
Cl25 0.00076 0.00127 0.00043
Cl26 -0.00158 -0.00021 -0.00092
Cl27 0.04814 0.00618 0.03926
K1 -0.00024 -0.00092 -0.00161
K2 -0.00016 -0.00285 -0.00226
K3 0.00067 -0.00046 0.00050
K4 -0.00047 0.00028 -0.00008
Cs1 0.00032 0.00026 0.00040
Cs2 -0.00032 0.00019 0.00085
Cs3 0.00014 -0.00099 0.00067
Au1 0.00026 -0.00044 -0.00006
Au2 0.00081 0.00130 -0.00050
Hg1 0.00162 0.00156 0.00143
Hg2 0.00015 0.00022 -0.00042
Hg3 -0.04813 -0.00203 -0.03788
Hg4 -0.00102 -0.00052 -0.00164
Hg5 -0.00117 -0.00085 0.00058
Hg6 -0.00173 -0.00073 -0.00028
Hg7 0.00003 -0.00045 0.00036
Hg8 -0.00032 0.00065 0.00029
Hg9 0.00066 -0.00007 0.00160

K1 moved by 0.01500 -0.00002 0.00002; energy -203253.097641
Cl1 0.00069 0.00025 -0.00034
Cl2 -0.00070 0.00006 -0.00182
Cl3 -0.00225 -0.00167 -0.00045
Cl4 0.00218 -0.00072 0.00120
Cl5 0.00346 -0.00322 -0.00427
Cl6 -0.00109 -0.00087 -0.00017
Cl7 0.00837 0.00427 -0.00688
Cl8 -0.00147 -0.00118 -0.00004
Cl9 0.00035 0.00033 0.00028
Cl10 -0.00051 -0.00048 0.00037
Cl11 0.00209 0.00049 0.00100
Cl12 0.00040 0.00081 -0.00040
Cl13 -0.00010 0.00008 -0.00047
Cl14 -0.00011 -0.00023 0.00012
Cl15 -0.00061 -0.00047 -0.00006
Cl16 0.00120 0.00060 -0.00021
Cl17 0.00156 -0.00469 -0.00066
Cl18 -0.00004 0.00021 -0.00118
Cl19 -0.00125 0.00036 0.00033
Cl20 0.00082 0.00137 0.00026
Cl21 0.00152 -0.00023 -0.00062
Cl22 0.00023 0.00041 -0.00035
Cl23 -0.00068 -0.00036 -0.00028
Cl24 0.00114 -0.00068 0.00174
Cl25 0.00186 0.00103 -0.00133
Cl26 -0.00166 -0.00029 -0.00087
Cl27 0.00128 0.00057 0.00092
K1 -0.02504 0.00234 0.00796
K2 -0.00197 0.00024 -0.00105
K3 0.00128 -0.00004 0.00027
K4 -0.00053 0.00032 -0.00054
Cs1 0.00028 0.00012 0.00007
Cs2 -0.00082 0.00075 -0.00065
Cs3 0.00067 -0.00130 -0.00035
Au1 0.00039 -0.00003 -0.00014
Au2 0.00340 0.00224 0.00126
Hg1 0.00152 0.00116 0.00059
Hg2 0.00782 0.00052 0.00252
Hg3 -0.00077 0.00157 0.00110
Hg4 0.00187 -0.00094 0.00112
Hg5 -0.00168 -0.00111 0.00059
Hg6 -0.00096 -0.00125 -0.00071
Hg7 -0.00089 0.00000 -0.00015
Hg8 -0.00185 -0.00017 0.00153
Hg9 0.00062 -0.00014 0.00078

K1 moved by -0.01500 0.00002 -0.00002; energy -203253.097642
Cl1 0.00039 -0.00031 -0.00010
Cl2 0.00150 0.00062 0.00038
Cl3 -0.00028 -0.00080 -0.00064
Cl4 -0.00027 0.00035 0.00187
Cl5 -0.00415 0.00315 0.00307
Cl6 -0.00113 -0.00084 -0.00013
Cl7 -0.00865 -0.00485 0.00807
Cl8 -0.00158 -0.00121 0.00004
Cl9 0.00118 0.00056 0.00024
Cl10 -0.00048 -0.00042 0.00055
Cl11 0.00240 0.00100 0.00148
Cl12 0.00030 0.00090 -0.00036
Cl13 -0.00017 0.00004 -0.00051
Cl14 -0.00070 -0.00033 -0.00002
Cl15 0.00121 -0.00033 -0.00005
Cl16 0.00144 0.00051 0.00040
Cl17 -0.00212 0.00363 -0.00076
Cl18 0.00006 0.00020 -0.00099
Cl19 0.00047 -0.00008 -0.00008
Cl20 0.00066 0.00124 0.00041
Cl21 0.00093 0.00009 0.00049
Cl22 0.00109 0.00080 0.00002
Cl23 -0.00040 -0.00036 0.00071
Cl24 -0.00081 0.00120 0.00017
Cl25 -0.00144 -0.00009 0.00170
Cl26 -0.00131 -0.00003 -0.00027
Cl27 0.00029 -0.00062 0.00019
K1 0.02508 -0.00140 -0.00916
K2 -0.00056 -0.00063 -0.00042
K3 0.00005 -0.00031 0.00117
K4 -0.00061 0.00029 -0.00079
Cs1 0.00018 0.00010 -0.00032
Cs2 0.00010 0.00021 0.00062
Cs3 -0.00036 -0.00083 0.00055
Au1 0.00062 0.00000 -0.00023
Au2 -0.00192 0.00020 -0.00198
Hg1 0.00184 0.00110 0.00017
Hg2 -0.00700 -0.00080 -0.00103
Hg3 -0.00162 -0.00136 -0.00059
Hg4 -0.00329 0.00156 -0.00048
Hg5 -0.00078 -0.00096 -0.00084
Hg6 -0.00287 -0.00065 -0.00104
Hg7 0.00074 -0.00087 -0.00079
Hg8 0.00122 0.00045 -0.00120
Hg9 0.00078 -0.00009 0.00050

K1 moved by -0.00057 0.01499 0.00000; energy -203253.097632
Cl1 0.00060 -0.00062 -0.00039
Cl2 0.00079 0.00264 -0.00123
Cl3 -0.00104 -0.00053 -0.00083
Cl4 -0.00095 0.00168 0.00405
Cl5 -0.00261 0.00188 0.00165
Cl6 -0.00117 -0.00085 0.00000
Cl7 0.00350 0.00131 -0.00260
Cl8 -0.00163 -0.00143 -0.00017
Cl9 0.00071 0.00029 0.00031
Cl10 -0.00045 -0.00041 0.00051
Cl11 0.00152 -0.00049 0.00039
Cl12 0.00055 0.00099 -0.00093
Cl13 -0.00008 0.00000 -0.00051
Cl14 -0.00043 -0.00031 0.00021
Cl15 -0.00001 -0.00042 0.00007
Cl16 0.00139 0.00056 0.00028
Cl17 -0.00264 0.00769 -0.00025
Cl18 -0.00009 0.00018 -0.00119
Cl19 -0.00051 -0.00195 0.00030
Cl20 0.00083 0.00146 0.00015
Cl21 0.00109 -0.00127 0.00038
Cl22 0.00040 0.00059 -0.00033
Cl23 -0.00058 -0.00037 0.00006
Cl24 0.00003 0.00214 0.00011
Cl25 0.00148 0.00163 -0.00188
Cl26 -0.00149 -0.00017 -0.00056
Cl27 -0.00032 0.00786 0.00320
K1 0.00291 -0.02648 -0.00034
K2 -0.00115 0.00228 -0.00181
K3 0.00077 -0.00065 0.00105
K4 -0.00056 0.00037 -0.00066
Cs1 0.00024 0.00021 -0.00007
Cs2 -0.00025 0.00236 -0.00048
Cs3 -0.00004 -0.00140 0.00005
Au1 0.00036 -0.00008 -0.00016
Au2 0.00003 -0.00020 0.00023
Hg1 0.00174 0.00126 0.00051
Hg2 -0.00002 0.00014 0.00066
Hg3 0.00217 0.00075 0.00180
Hg4 -0.00339 0.00079 -0.00141
Hg5 -0.00110 -0.00104 -0.00073
Hg6 -0.00126 -0.00015 -0.00053
Hg7 0.00135 -0.00025 0.00057
Hg8 -0.00142 0.00002 -0.00024
Hg9 0.00072 0.00000 0.00077

K1 moved by 0.00057 -0.01499 0.00000; energy -203253.097624
Cl1 0.00048 0.00055 -0.00006
Cl2 0.00007 -0.00195 -0.00019
Cl3 -0.00149 -0.00193 -0.00025
Cl4 0.00283 -0.00199 -0.00084
Cl5 0.00164 -0.00176 -0.00271
Cl6 -0.00105 -0.00086 -0.00031
Cl7 -0.00327 -0.00159 0.00341
Cl8 -0.00142 -0.00096 0.00018
Cl9 0.00082 0.00059 0.00020
Cl10 -0.00054 -0.00049 0.00042
Cl11 0.00294 0.00198 0.00208
Cl12 0.00016 0.00072 0.00017
Cl13 -0.00019 0.00012 -0.00047
Cl14 -0.00038 -0.00025 -0.00011
Cl15 0.00061 -0.00037 -0.00018
Cl16 0.00125 0.00055 -0.00009
Cl17 0.00182 -0.00842 -0.00121
Cl18 0.00011 0.00023 -0.00098
Cl19 -0.00026 0.00221 -0.00006
Cl20 0.00064 0.00115 0.00051
Cl21 0.00136 0.00114 -0.00050
Cl22 0.00091 0.00062 -0.00001
Cl23 -0.00051 -0.00034 0.00036
Cl24 0.00030 -0.00161 0.00180
Cl25 -0.00103 -0.00071 0.00222
Cl26 -0.00148 -0.00015 -0.00057
Cl27 0.00182 -0.00847 -0.00239
K1 -0.00269 0.02706 -0.00032
K2 -0.00136 -0.00266 0.00031
K3 0.00057 0.00031 0.00040
K4 -0.00058 0.00024 -0.00067
Cs1 0.00021 0.00001 -0.00018
Cs2 -0.00049 -0.00140 0.00047
Cs3 0.00034 -0.00074 0.00013
Au1 0.00065 0.00006 -0.00021
Au2 0.00136 0.00263 -0.00102
Hg1 0.00163 0.00099 0.00025
Hg2 0.00085 -0.00038 0.00082
Hg3 -0.00460 -0.00053 -0.00130
Hg4 0.00193 -0.00019 0.00204
Hg5 -0.00137 -0.00103 0.00048
Hg6 -0.00254 -0.00174 -0.00120
Hg7 -0.00149 -0.00063 -0.00151
Hg8 0.00077 0.00025 0.00058
Hg9 0.00068 -0.00023 0.00051

K1 moved by -0.00185 -0.00305 0.01457; energy -203253.097592
Cl1 0.00071 -0.00055 -0.00097
Cl2 -0.00126 -0.00031 0.00084
Cl3 -0.00176 -0.00209 0.00003
Cl4 -0.00113 0.00230 0.00511
Cl5 -0.00204 0.00150 0.00268
Cl6 -0.00072 -0.00065 -0.00108
Cl7 -0.00683 -0.00370 0.00758
Cl8 -0.00157 -0.00126 -0.00055
Cl9 0.00072 0.00075 0.00022
Cl10 -0.00058 -0.00046 -0.00019
Cl11 0.00251 0.00104 0.00229
Cl12 0.00090 0.00082 -0.00189
Cl13 -0.00034 -0.00020 -0.00126
Cl14 -0.00033 -0.00011 -0.00053
Cl15 0.00084 -0.00005 0.00024
Cl16 0.00108 0.00058 -0.00053
Cl17 0.00030 -0.00211 0.00008
Cl18 0.00005 0.00004 -0.00167
Cl19 -0.00085 0.00088 0.00160
Cl20 0.00073 0.00103 -0.00011
Cl21 0.00086 0.00088 -0.00027
Cl22 0.00046 0.00046 -0.00029
Cl23 -0.00074 -0.00031 -0.00014
Cl24 0.00031 -0.00137 0.00331
Cl25 -0.00397 -0.00254 0.00857
Cl26 -0.00169 -0.00033 -0.00117
Cl27 0.00079 0.00186 0.00184
K1 0.01104 0.00573 -0.02939
K2 -0.00165 -0.00182 -0.00079
K3 0.00015 0.00018 0.00137
K4 -0.00043 0.00041 0.00016
Cs1 0.00033 0.00001 0.00073
Cs2 -0.00074 -0.00038 -0.00042
Cs3 -0.00025 -0.00096 0.00123
Au1 0.00074 -0.00025 -0.00022
Au2 0.00294 0.00286 -0.00012
Hg1 0.00146 0.00121 0.00176
Hg2 -0.00193 -0.00071 -0.00449
Hg3 -0.00020 0.00087 0.00010
Hg4 -0.00014 -0.00078 -0.00092
Hg5 -0.00140 -0.00103 0.00168
Hg6 -0.00160 -0.00167 -0.00192
Hg7 0.00156 0.00022 0.00214
Hg8 0.00315 -0.00035 0.00311
Hg9 0.00052 0.00035 0.00225

K1 moved by 0.00185 0.00305 -0.01457; energy -203253.097605
Cl1 0.00037 0.00048 0.00054
Cl2 0.00211 0.00100 -0.00229
Cl3 -0.00078 -0.00038 -0.00111
Cl4 0.00299 -0.00248 -0.00179
Cl5 0.00100 -0.00140 -0.00370
Cl6 -0.00150 -0.00106 0.00078
Cl7 0.00675 0.00326 -0.00666
Cl8 -0.00148 -0.00113 0.00055
Cl9 0.00082 0.00014 0.00030
Cl10 -0.00041 -0.00044 0.00112
Cl11 0.00197 0.00045 0.00020
Cl12 -0.00020 0.00090 0.00113
Cl13 0.00007 0.00032 0.00028
Cl14 -0.00049 -0.00045 0.00064
Cl15 -0.00025 -0.00075 -0.00036
Cl16 0.00156 0.00053 0.00071
Cl17 -0.00080 0.00088 -0.00147
Cl18 -0.00003 0.00037 -0.00050
Cl19 0.00007 -0.00060 -0.00135
Cl20 0.00075 0.00158 0.00077
Cl21 0.00160 -0.00104 0.00013
Cl22 0.00085 0.00075 -0.00005
Cl23 -0.00034 -0.00041 0.00057
Cl24 0.00009 0.00183 -0.00131
Cl25 0.00457 0.00370 -0.00898
Cl26 -0.00128 0.00001 0.00004
Cl27 0.00077 -0.00195 -0.00074
K1 -0.01109 -0.00531 0.02875
K2 -0.00087 0.00144 -0.00068
K3 0.00120 -0.00053 0.00009
K4 -0.00071 0.00020 -0.00150
Cs1 0.00012 0.00020 -0.00098
Cs2 0.00001 0.00133 0.00038
Cs3 0.00054 -0.00117 -0.00104
Au1 0.00027 0.00022 -0.00014
Au2 -0.00150 -0.00041 -0.00066
Hg1 0.00190 0.00105 -0.00100
Hg2 0.00275 0.00045 0.00597
Hg3 -0.00220 -0.00065 0.00041
Hg4 -0.00128 0.00137 0.00158
Hg5 -0.00106 -0.00104 -0.00193
Hg6 -0.00222 -0.00023 0.00016
Hg7 -0.00169 -0.00110 -0.00307
Hg8 -0.00384 0.00064 -0.00280
Hg9 0.00088 -0.00058 -0.00097

K2 moved by 0.01500 -0.00002 0.00002; energy -203253.097630
Cl1 0.00068 0.00000 -0.00043
Cl2 -0.00049 0.00077 -0.00056
Cl3 -0.00148 -0.00119 -0.00069
Cl4 0.00123 -0.00006 0.00163
Cl5 -0.00074 -0.00025 -0.00079
Cl6 -0.00087 -0.00064 -0.00011
Cl7 -0.00022 -0.00026 0.00046
Cl8 0.00021 0.00141 -0.00370
Cl9 0.00064 0.00040 0.00014
Cl10 -0.00042 -0.00045 0.00010
Cl11 0.00206 0.00087 0.00438
Cl12 0.00033 0.00087 -0.00027
Cl13 -0.00012 0.00004 -0.00053
Cl14 -0.00036 -0.00026 0.00008
Cl15 0.00583 -0.00466 -0.00298
Cl16 0.00129 0.00057 0.00006
Cl17 0.00114 0.00060 -0.00334
Cl18 -0.00001 0.00017 -0.00109
Cl19 -0.00182 -0.00027 0.00013
Cl20 0.00097 0.00129 0.00015
Cl21 0.00663 -0.00057 0.00334
Cl22 -0.00075 0.00051 -0.00032
Cl23 -0.00115 -0.00068 -0.00010
Cl24 0.00028 0.00020 0.00087
Cl25 0.00117 0.00102 0.00051
Cl26 -0.00152 -0.00016 -0.00062
Cl27 0.00310 -0.00540 -0.00142
K1 -0.00078 0.00036 -0.00092
K2 -0.02528 0.00532 0.00137
K3 0.00063 -0.00061 0.00032
K4 -0.00053 0.00033 -0.00052
Cs1 0.00094 0.00010 -0.00045
Cs2 -0.00036 0.00029 -0.00071
Cs3 0.00020 -0.00106 0.00012
Au1 0.00032 -0.00017 -0.00011
Au2 0.00066 0.00116 -0.00034
Hg1 -0.00023 0.00035 0.00144
Hg2 0.00130 0.00020 0.00087
Hg3 0.00276 -0.00157 0.00071
Hg4 0.00686 0.00090 0.00189
Hg5 -0.00127 -0.00101 -0.00007
Hg6 -0.00118 -0.00068 0.00009
Hg7 -0.00020 -0.00055 -0.00040
Hg8 0.00002 0.00283 0.00111
Hg9 0.00055 -0.00007 0.00069

K2 moved by -0.01500 0.00002 -0.00002; energy -203253.097667
Cl1 0.00040 -0.00007 -0.00001
Cl2 0.00134 -0.00008 -0.00085
Cl3 -0.00105 -0.00128 -0.00040
Cl4 0.00066 -0.00029 0.00145
Cl5 -0.00032 0.00038 -0.00025
Cl6 -0.00135 -0.00107 -0.00019
Cl7 0.00049 -0.00006 0.00035
Cl8 -0.00331 -0.00381 0.00369
Cl9 0.00090 0.00048 0.00037
Cl10 -0.00057 -0.00046 0.00083
Cl11 0.00239 0.00063 -0.00192
Cl12 0.00037 0.00084 -0.00049
Cl13 -0.00015 0.00008 -0.00045
Cl14 -0.00045 -0.00030 0.00002
Cl15 -0.00473 0.00360 0.00277
Cl16 0.00135 0.00054 0.00013
Cl17 -0.00182 -0.00191 0.00209
Cl18 0.00004 0.00024 -0.00108
Cl19 0.00104 0.00053 0.00010
Cl20 0.00050 0.00131 0.00051
Cl21 -0.00460 0.00039 -0.00375
Cl22 0.00205 0.00069 -0.00001
Cl23 0.00007 -0.00004 0.00054
Cl24 0.00001 0.00036 0.00097
Cl25 -0.00071 -0.00003 -0.00016
Cl26 -0.00145 -0.00016 -0.00052
Cl27 -0.00159 0.00548 0.00256
K1 0.00063 0.00021 0.00003
K2 0.02297 -0.00550 -0.00267
K3 0.00071 0.00026 0.00113
K4 -0.00061 0.00028 -0.00081
Cs1 -0.00049 0.00011 0.00019
Cs2 -0.00036 0.00067 0.00068
Cs3 0.00009 -0.00108 0.00007
Au1 0.00069 0.00014 -0.00026
Au2 0.00076 0.00128 -0.00044
Hg1 0.00362 0.00191 -0.00067
Hg2 -0.00047 -0.00044 0.00061
Hg3 -0.00516 0.00183 -0.00019
Hg4 -0.00829 -0.00032 -0.00124
Hg5 -0.00120 -0.00106 -0.00018
Hg6 -0.00266 -0.00123 -0.00184
Hg7 0.00006 -0.00033 -0.00054
Hg8 -0.00066 -0.00257 -0.00078
Hg9 0.00085 -0.00016 0.00059

K2 moved by -0.00057 0.01499 0.00000; energy -203253.097614
Cl1 0.00057 -0.00002 -0.00029
Cl2 0.00008 -0.00175 -0.00005
Cl3 -0.00144 -0.00133 -0.00028
Cl4 0.00111 -0.00009 0.00172
Cl5 -0.00131 -0.00086 -0.00108
Cl6 -0.00103 -0.00082 -0.00070
Cl7 0.00030 -0.00031 0.00046
Cl8 0.00144 0.00286 -0.00630
Cl9 0.00077 0.00038 0.00016
Cl10 -0.00033 -0.00027 0.00051
Cl11 0.00261 0.00016 0.00233
Cl12 0.00016 0.00087 0.00000
Cl13 -0.00021 -0.00001 -0.00060
Cl14 -0.00043 -0.00027 -0.00004
Cl15 -0.00257 0.00180 0.00169
Cl16 0.00135 0.00059 0.00003
Cl17 0.00008 0.00082 -0.00217
Cl18 0.00016 0.00005 -0.00099
Cl19 -0.00031 0.00135 -0.00026
Cl20 0.00069 0.00060 0.00053
Cl21 0.00178 0.00229 -0.00012
Cl22 0.00035 0.00065 -0.00011
Cl23 -0.00049 -0.00025 0.00024
Cl24 0.00012 0.00014 0.00082
Cl25 -0.00125 0.00917 0.00064
Cl26 -0.00153 -0.00016 -0.00057
Cl27 -0.00367 0.01061 0.00509
K1 0.00038 0.00277 -0.00151
K2 0.00521 -0.02841 -0.00010
K3 0.00030 0.00120 0.00077
K4 -0.00056 0.00037 -0.00057
Cs1 0.00040 -0.00034 -0.00002
Cs2 -0.00054 0.00016 0.00040
Cs3 0.00014 -0.00103 0.00004
Au1 0.00097 0.00025 -0.00027
Au2 0.00085 0.00139 -0.00045
Hg1 0.00032 -0.00031 -0.00033
Hg2 0.00106 0.00017 0.00088
Hg3 -0.00470 0.00005 -0.00104
Hg4 -0.00120 -0.00055 -0.00033
Hg5 -0.00129 -0.00108 0.00012
Hg6 -0.00195 -0.00072 -0.00040
Hg7 -0.00010 -0.00047 -0.00058
Hg8 0.00320 0.00019 0.00204
Hg9 0.00053 0.00017 0.00069

K2 moved by 0.00057 -0.01499 0.00000; energy -203253.097617
Cl1 0.00051 -0.00005 -0.00015
Cl2 0.00079 0.00242 -0.00138
Cl3 -0.00110 -0.00115 -0.00080
Cl4 0.00078 -0.00027 0.00136
Cl5 0.00022 0.00098 0.00003
Cl6 -0.00119 -0.00090 0.00040
Cl7 -0.00002 -0.00001 0.00035
Cl8 -0.00444 -0.00526 0.00616
Cl9 0.00077 0.00051 0.00036
Cl10 -0.00066 -0.00064 0.00042
Cl11 0.00186 0.00133 0.00008
Cl12 0.00055 0.00084 -0.00077
Cl13 -0.00006 0.00013 -0.00037
Cl14 -0.00038 -0.00029 0.00015
Cl15 0.00328 -0.00261 -0.00182
Cl16 0.00128 0.00052 0.00015
Cl17 -0.00061 -0.00202 0.00078
Cl18 -0.00014 0.00036 -0.00118
Cl19 -0.00045 -0.00107 0.00049
Cl20 0.00078 0.00201 0.00014
Cl21 0.00071 -0.00243 0.00001
Cl22 0.00096 0.00057 -0.00023
Cl23 -0.00059 -0.00047 0.00019
Cl24 0.00017 0.00042 0.00102
Cl25 0.00166 -0.00888 -0.00048
Cl26 -0.00144 -0.00016 -0.00057
Cl27 0.00485 -0.01015 -0.00378
K1 -0.00055 -0.00221 0.00065
K2 -0.00738 0.02816 -0.00119
K3 0.00105 -0.00154 0.00067
K4 -0.00058 0.00024 -0.00077
Cs1 0.00005 0.00055 -0.00022
Cs2 -0.00019 0.00080 -0.00043
Cs3 0.00016 -0.00111 0.00015
Au1 0.00004 -0.00027 -0.00010
Au2 0.00056 0.00105 -0.00033
Hg1 0.00305 0.00257 0.00111
Hg2 -0.00022 -0.00042 0.00060
Hg3 0.00227 0.00017 0.00154
Hg4 -0.00023 0.00115 0.00097
Hg5 -0.00117 -0.00099 -0.00037
Hg6 -0.00189 -0.00119 -0.00136
Hg7 -0.00004 -0.00040 -0.00036
Hg8 -0.00389 0.00010 -0.00171
Hg9 0.00087 -0.00040 0.00059

K2 moved by -0.00185 -0.00305 0.01457; energy -203253.097506
Cl1 0.00123 -0.00001 -0.00183
Cl2 0.00021 0.00052 0.00048
Cl3 -0.00148 -0.00058 -0.00075
Cl4 0.00082 -0.00007 0.00066
Cl5 -0.00044 0.00000 0.00014
Cl6 -0.00102 -0.00144 -0.00062
Cl7 0.00022 -0.00019 0.00048
Cl8 -0.00705 -0.00947 0.01324
Cl9 0.00033 0.00014 -0.00052
Cl10 -0.00094 -0.00080 -0.00029
Cl11 0.00407 0.00101 0.01579
Cl12 0.00120 0.00090 -0.00221
Cl13 -0.00027 0.00006 -0.00112
Cl14 -0.00054 -0.00040 -0.00042
Cl15 -0.00088 0.00074 0.00171
Cl16 0.00121 0.00044 -0.00031
Cl17 -0.00120 -0.00235 0.00399
Cl18 0.00008 0.00037 -0.00181
Cl19 -0.00109 -0.00054 0.00131
Cl20 0.00037 0.00197 0.00016
Cl21 0.00254 -0.00057 0.00354
Cl22 0.00140 0.00086 0.00064
Cl23 -0.00069 -0.00056 0.00030
Cl24 0.00030 -0.00006 0.00054
Cl25 0.00054 0.00063 0.00133
Cl26 -0.00157 -0.00016 -0.00118
Cl27 0.00031 0.00199 0.00202
K1 -0.00039 -0.00128 -0.00047
K2 0.00251 0.00521 -0.04241
K3 0.00034 -0.00042 0.00018
K4 -0.00048 0.00031 0.00014
Cs1 -0.00033 0.00029 0.00059
Cs2 -0.00100 0.00097 0.00114
Cs3 0.00023 -0.00106 0.00104
Au1 0.00051 -0.00007 -0.00017
Au2 0.00062 0.00097 -0.00040
Hg1 0.00438 0.00249 0.00528
Hg2 0.00044 0.00028 -0.00003
Hg3 -0.00159 -0.00067 -0.00231
Hg4 -0.00301 0.00016 -0.00382
Hg5 -0.00132 -0.00057 0.00104
Hg6 0.00081 0.00059 0.00192
Hg7 -0.00004 -0.00073 0.00136
Hg8 0.00003 0.00159 -0.00072
Hg9 0.00062 -0.00049 0.00237

K2 moved by 0.00185 0.00305 -0.01457; energy -203253.097521
Cl1 -0.00015 -0.00006 0.00139
Cl2 0.00065 0.00017 -0.00190
Cl3 -0.00106 -0.00188 -0.00033
Cl4 0.00107 -0.00028 0.00242
Cl5 -0.00063 0.00013 -0.00117
Cl6 -0.00120 -0.00027 0.00032
Cl7 0.00005 -0.00013 0.00033
Cl8 0.00429 0.00758 -0.01417
Cl9 0.00121 0.00075 0.00103
Cl10 -0.00004 -0.00010 0.00121
Cl11 0.00066 0.00062 -0.01245
Cl12 -0.00050 0.00081 0.00146
Cl13 0.00000 0.00006 0.00014
Cl14 -0.00028 -0.00016 0.00053
Cl15 0.00146 -0.00152 -0.00179
Cl16 0.00143 0.00067 0.00050
Cl17 0.00050 0.00105 -0.00525
Cl18 -0.00006 0.00004 -0.00036
Cl19 0.00031 0.00081 -0.00106
Cl20 0.00111 0.00063 0.00051
Cl21 -0.00015 0.00042 -0.00370
Cl22 -0.00009 0.00036 -0.00098
Cl23 -0.00040 -0.00016 0.00013
Cl24 -0.00001 0.00061 0.00131
Cl25 -0.00008 0.00035 -0.00098
Cl26 -0.00140 -0.00016 0.00004
Cl27 0.00129 -0.00212 -0.00096
K1 0.00023 0.00184 -0.00042
K2 -0.00529 -0.00612 0.04088
K3 0.00100 0.00008 0.00128
K4 -0.00067 0.00030 -0.00148
Cs1 0.00079 -0.00008 -0.00084
Cs2 0.00026 0.00000 -0.00116
Cs3 0.00006 -0.00107 -0.00085
Au1 0.00050 0.00005 -0.00020
Au2 0.00079 0.00146 -0.00038
Hg1 -0.00104 -0.00023 -0.00458
Hg2 0.00038 -0.00053 0.00149
Hg3 -0.00080 0.00088 0.00282
Hg4 0.00156 0.00044 0.00444
Hg5 -0.00114 -0.00150 -0.00129
Hg6 -0.00463 -0.00250 -0.00364
Hg7 -0.00010 -0.00015 -0.00230
Hg8 -0.00067 -0.00131 0.00108
Hg9 0.00078 0.00026 -0.00109

K3 moved by 0.01500 -0.00002 0.00002; energy -203253.097663
Cl1 0.00058 -0.00008 -0.00020
Cl2 0.00056 0.00010 -0.00090
Cl3 -0.00117 -0.00116 -0.00065
Cl4 0.00089 -0.00017 0.00145
Cl5 0.00135 0.00080 -0.00239
Cl6 0.00005 -0.00201 0.00081
Cl7 0.00001 -0.00011 -0.00011
Cl8 -0.00189 -0.00158 -0.00037
Cl9 0.00074 0.00042 0.00013
Cl10 -0.00095 -0.00057 0.00041
Cl11 0.00231 0.00076 0.00123
Cl12 0.00051 0.00111 -0.00056
Cl13 -0.00025 -0.00008 -0.00075
Cl14 -0.00047 -0.00025 -0.00029
Cl15 0.00129 -0.00007 0.00028
Cl16 0.00165 0.00057 0.00021
Cl17 -0.00082 -0.00081 -0.00088
Cl18 0.00132 -0.00024 -0.00150
Cl19 -0.00010 0.00004 -0.00044
Cl20 -0.00020 0.00096 0.00036
Cl21 0.00030 0.00025 0.00009
Cl22 0.00286 -0.00471 -0.00004
Cl23 0.00567 0.00289 -0.00618
Cl24 0.00017 0.00028 0.00093
Cl25 0.00287 -0.00159 -0.00295
Cl26 -0.00145 -0.00016 -0.00055
Cl27 -0.00014 -0.00007 0.00042
K1 0.00054 0.00041 -0.00087
K2 -0.00130 -0.00057 -0.00117
K3 -0.02291 0.00441 0.00718
K4 -0.00019 0.00008 -0.00104
Cs1 -0.00024 0.00031 -0.00075
Cs2 -0.00031 0.00049 0.00018
Cs3 0.00020 -0.00106 0.00025
Au1 0.00272 0.00082 0.00129
Au2 0.00060 0.00118 -0.00035
Hg1 0.00266 0.00091 0.00072
Hg2 -0.00129 -0.00064 0.00228
Hg3 0.00148 -0.00132 0.00141
Hg4 -0.00048 0.00177 0.00106
Hg5 -0.00178 -0.00107 0.00053
Hg6 -0.00209 -0.00091 -0.00065
Hg7 -0.00015 -0.00048 -0.00033
Hg8 0.00696 0.00088 0.00169
Hg9 -0.00011 0.00025 0.00099

K3 moved by -0.01500 0.00002 -0.00002; energy -203253.097643
Cl1 0.00050 0.00001 -0.00024
Cl2 0.00043 0.00059 -0.00045
Cl3 -0.00137 -0.00131 -0.00044
Cl4 0.00099 -0.00018 0.00164
Cl5 -0.00238 -0.00066 0.00135
Cl6 -0.00231 0.00034 -0.00118
Cl7 0.00026 -0.00021 0.00092
Cl8 -0.00117 -0.00081 0.00037
Cl9 0.00079 0.00047 0.00038
Cl10 -0.00004 -0.00033 0.00052
Cl11 0.00217 0.00073 0.00125
Cl12 0.00019 0.00060 -0.00020
Cl13 -0.00002 0.00020 -0.00023
Cl14 -0.00034 -0.00031 0.00039
Cl15 -0.00069 -0.00075 -0.00040
Cl16 0.00099 0.00054 -0.00002
Cl17 0.00032 -0.00040 -0.00053
Cl18 -0.00132 0.00066 -0.00065
Cl19 -0.00067 0.00023 0.00069
Cl20 0.00168 0.00165 0.00031
Cl21 0.00216 -0.00041 -0.00023
Cl22 -0.00148 0.00574 -0.00027
Cl23 -0.00635 -0.00343 0.00628
Cl24 0.00012 0.00028 0.00092
Cl25 -0.00275 0.00271 0.00344
Cl26 -0.00152 -0.00017 -0.00059
Cl27 0.00172 -0.00002 0.00067
K1 -0.00069 0.00016 0.00000
K2 -0.00122 0.00019 -0.00031
K3 0.02408 -0.00498 -0.00551
K4 -0.00095 0.00053 -0.00030
Cs1 0.00069 -0.00010 0.00051
Cs2 -0.00042 0.00047 -0.00021
Cs3 0.00010 -0.00108 -0.00006
Au1 -0.00176 -0.00083 -0.00171
Au2 0.00082 0.00125 -0.00043
Hg1 0.00071 0.00134 0.00004
Hg2 0.00209 0.00039 -0.00081
Hg3 -0.00390 0.00151 -0.00090
Hg4 -0.00098 -0.00116 -0.00042
Hg5 -0.00068 -0.00100 -0.00078
Hg6 -0.00173 -0.00099 -0.00110
Hg7 0.00002 -0.00040 -0.00061
Hg8 -0.00762 -0.00057 -0.00136
Hg9 0.00153 -0.00048 0.00029

K3 moved by -0.00057 0.01499 0.00000; energy -203253.097636
Cl1 0.00070 0.00009 -0.00070
Cl2 0.00077 0.00274 -0.00119
Cl3 -0.00114 -0.00107 -0.00081
Cl4 0.00083 -0.00019 0.00144
Cl5 0.00093 0.00138 -0.00288
Cl6 -0.00146 0.00140 -0.00135
Cl7 0.00010 -0.00017 0.00025
Cl8 -0.00248 -0.00236 -0.00099
Cl9 0.00081 0.00048 0.00031
Cl10 -0.00060 -0.00067 0.00042
Cl11 0.00215 0.00054 0.00103
Cl12 0.00047 0.00037 -0.00059
Cl13 -0.00013 0.00009 -0.00046
Cl14 -0.00033 -0.00027 0.00029
Cl15 -0.00129 0.00646 0.00146
Cl16 0.00127 0.00053 0.00025
Cl17 -0.00030 -0.00069 -0.00077
Cl18 -0.00162 0.00141 0.00052
Cl19 -0.00049 -0.00131 0.00044
Cl20 0.00095 0.00220 0.00012
Cl21 0.00091 -0.00183 0.00019
Cl22 -0.00289 0.01032 0.00041
Cl23 0.00159 0.00077 -0.00225
Cl24 0.00009 0.00028 0.00111
Cl25 -0.00105 0.00165 0.00188
Cl26 -0.00143 -0.00023 -0.00059
Cl27 0.00071 0.00000 0.00084
K1 0.00004 -0.00019 -0.00014
K2 -0.00170 0.00117 -0.00075
K3 0.00604 -0.02542 0.00258
K4 -0.00079 -0.00001 -0.00074
Cs1 0.00036 0.00207 -0.00057
Cs2 -0.00034 0.00057 0.00001
Cs3 0.00015 -0.00101 0.00010
Au1 -0.00041 -0.00148 0.00028
Au2 0.00056 0.00112 -0.00037
Hg1 0.00270 0.00206 0.00116
Hg2 -0.00084 -0.00034 0.00025
Hg3 -0.00369 0.00006 -0.00200
Hg4 0.00247 0.00131 0.00226
Hg5 -0.00106 -0.00107 -0.00080
Hg6 -0.00186 -0.00083 -0.00081
Hg7 -0.00004 -0.00035 -0.00034
Hg8 -0.00064 0.00049 0.00010
Hg9 0.00200 -0.00005 0.00144

K3 moved by 0.00057 -0.01499 0.00000; energy -203253.097641
Cl1 0.00038 -0.00016 0.00026
Cl2 0.00008 -0.00206 -0.00023
Cl3 -0.00139 -0.00140 -0.00028
Cl4 0.00105 -0.00016 0.00165
Cl5 -0.00199 -0.00123 0.00187
Cl6 -0.00081 -0.00307 0.00096
Cl7 0.00017 -0.00014 0.00056
Cl8 -0.00055 -0.00003 0.00101
Cl9 0.00073 0.00040 0.00021
Cl10 -0.00038 -0.00023 0.00051
Cl11 0.00233 0.00095 0.00145
Cl12 0.00023 0.00134 -0.00016
Cl13 -0.00014 0.00003 -0.00052
Cl14 -0.00048 -0.00030 -0.00018
Cl15 0.00193 -0.00679 -0.00135
Cl16 0.00136 0.00058 -0.00006
Cl17 -0.00021 -0.00052 -0.00064
Cl18 0.00165 -0.00103 -0.00276
Cl19 -0.00028 0.00157 -0.00020
Cl20 0.00052 0.00040 0.00055
Cl21 0.00154 0.00170 -0.00032
Cl22 0.00458 -0.00966 -0.00070
Cl23 -0.00264 -0.00152 0.00268
Cl24 0.00020 0.00028 0.00074
Cl25 0.00145 -0.00069 -0.00151
Cl26 -0.00154 -0.00009 -0.00054
Cl27 0.00086 -0.00009 0.00025
K1 -0.00018 0.00076 -0.00074
K2 -0.00083 -0.00156 -0.00072
K3 -0.00508 0.02514 -0.00129
K4 -0.00036 0.00062 -0.00059
Cs1 0.00011 -0.00185 0.00031
Cs2 -0.00038 0.00040 -0.00004
Cs3 0.00015 -0.00112 0.00009
Au1 0.00144 0.00146 -0.00063
Au2 0.00086 0.00131 -0.00042
Hg1 0.00065 0.00019 -0.00043
Hg2 0.00165 0.00010 0.00122
Hg3 0.00130 0.00016 0.00252
Hg4 -0.00388 -0.00071 -0.00160
Hg5 -0.00140 -0.00100 0.00055
Hg6 -0.00196 -0.00107 -0.00094
Hg7 -0.00010 -0.00053 -0.00059
Hg8 -0.00003 -0.00022 0.00024
Hg9 -0.00060 -0.00017 -0.00016

K3 moved by -0.00185 -0.00305 0.01457; energy -203253.097621
Cl1 0.00110 -0.00007 -0.00175
Cl2 -0.00067 -0.00033 0.00146
Cl3 -0.00127 -0.00147 -0.00099
Cl4 0.00100 -0.00037 0.00096
Cl5 -0.00503 -0.00353 0.00811
Cl6 -0.00067 -0.00281 0.00243
Cl7 -0.00020 -0.00015 -0.00003
Cl8 -0.00128 -0.00106 0.00092
Cl9 0.00066 0.00042 -0.00044
Cl10 -0.00053 -0.00009 0.00042
Cl11 0.00221 0.00074 0.00071
Cl12 0.00051 0.00041 -0.00111
Cl13 -0.00043 -0.00010 -0.00107
Cl14 -0.00063 -0.00026 -0.00060
Cl15 0.00037 0.00072 0.00122
Cl16 0.00141 0.00071 -0.00041
Cl17 -0.00050 -0.00076 -0.00081
Cl18 -0.00206 0.00169 0.00149
Cl19 -0.00072 0.00111 -0.00009
Cl20 0.00038 0.00039 0.00072
Cl21 0.00092 0.00052 0.00127
Cl22 0.00170 -0.00099 0.00043
Cl23 -0.00577 -0.00299 0.00728
Cl24 0.00052 0.00050 -0.00002
Cl25 -0.00087 0.00153 0.00329
Cl26 -0.00166 -0.00045 -0.00137
Cl27 0.00112 0.00027 0.00082
K1 -0.00062 0.00067 0.00020
K2 -0.00156 -0.00039 -0.00128
K3 0.00879 0.00653 -0.02685
K4 -0.00091 0.00039 0.00036
Cs1 -0.00011 -0.00082 -0.00058
Cs2 -0.00024 0.00038 0.00086
Cs3 0.00027 -0.00097 0.00102
Au1 0.00244 0.00145 0.00018
Au2 0.00085 0.00097 -0.00046
Hg1 0.00181 0.00051 -0.00056
Hg2 0.00411 -0.00052 0.00374
Hg3 -0.00072 -0.00093 -0.00076
Hg4 0.00004 0.00101 0.00015
Hg5 -0.00142 -0.00107 0.00168
Hg6 -0.00210 -0.00097 0.00064
Hg7 -0.00021 0.00008 0.00118
Hg8 -0.00246 -0.00043 -0.00553
Hg9 0.00246 0.00053 0.00315

K3 moved by 0.00185 0.00305 -0.01457; energy -203253.097602
Cl1 -0.00002 0.00000 0.00131
Cl2 0.00156 0.00101 -0.00285
Cl3 -0.00127 -0.00100 -0.00010
Cl4 0.00089 0.00002 0.00213
Cl5 0.00380 0.00343 -0.00844
Cl6 -0.00167 0.00122 -0.00289
Cl7 0.00048 -0.00017 0.00084
Cl8 -0.00177 -0.00133 -0.00092
Cl9 0.00087 0.00046 0.00096
Cl10 -0.00046 -0.00082 0.00050
Cl11 0.00227 0.00075 0.00177
Cl12 0.00020 0.00131 0.00035
Cl13 0.00016 0.00022 0.00009
Cl14 -0.00018 -0.00031 0.00071
Cl15 0.00024 -0.00152 -0.00134
Cl16 0.00123 0.00040 0.00060
Cl17 0.00000 -0.00045 -0.00060
Cl18 0.00211 -0.00142 -0.00388
Cl19 -0.00006 -0.00082 0.00034
Cl20 0.00110 0.00222 -0.00006
Cl21 0.00154 -0.00067 -0.00141
Cl22 -0.00039 0.00223 -0.00078
Cl23 0.00502 0.00239 -0.00701
Cl24 -0.00023 0.00006 0.00187
Cl25 0.00130 -0.00057 -0.00296
Cl26 -0.00131 0.00013 0.00024
Cl27 0.00045 -0.00036 0.00028
K1 0.00046 -0.00009 -0.00109
K2 -0.00096 0.00000 -0.00021
K3 -0.00751 -0.00678 0.02813
K4 -0.00023 0.00022 -0.00170
Cs1 0.00057 0.00105 0.00034
Cs2 -0.00049 0.00059 -0.00089
Cs3 0.00002 -0.00117 -0.00083
Au1 -0.00145 -0.00148 -0.00055
Au2 0.00057 0.00147 -0.00032
Hg1 0.00156 0.00175 0.00133
Hg2 -0.00325 0.00026 -0.00224
Hg3 -0.00170 0.00115 0.00125
Hg4 -0.00149 -0.00042 0.00047
Hg5 -0.00105 -0.00100 -0.00194
Hg6 -0.00172 -0.00094 -0.00239
Hg7 0.00007 -0.00096 -0.00212
Hg8 0.00180 0.00071 0.00588
Hg9 -0.00106 -0.00077 -0.00188

K4 moved by 0.01500 -0.00002 0.00002; energy -203253.097686
Cl1 -0.00070 -0.00074 -0.00098
Cl2 0.00045 0.00030 -0.00060
Cl3 -0.00112 -0.00113 -0.00060
Cl4 0.00055 -0.00039 0.00137
Cl5 -0.00058 0.00004 -0.00061
Cl6 -0.00201 -0.00111 -0.00003
Cl7 0.00018 -0.00017 0.00047
Cl8 -0.00199 -0.00128 -0.00002
Cl9 0.00185 0.00136 -0.00114
Cl10 -0.00071 -0.00063 0.00022
Cl11 0.00225 0.00075 0.00099
Cl12 -0.00046 0.00090 -0.00024
Cl13 0.00239 -0.00303 -0.00338
Cl14 -0.00250 -0.00057 -0.00008
Cl15 0.00029 -0.00039 -0.00005
Cl16 0.00217 -0.00250 0.00058
Cl17 -0.00026 -0.00058 -0.00076
Cl18 0.00423 0.00221 -0.00573
Cl19 -0.00039 0.00015 0.00017
Cl20 0.00159 0.00027 0.00145
Cl21 0.00138 0.00019 -0.00016
Cl22 0.00096 0.00063 -0.00006
Cl23 0.00100 -0.00121 -0.00066
Cl24 0.00022 0.00026 0.00074
Cl25 0.00013 0.00029 -0.00020
Cl26 -0.00095 0.00146 0.00000
Cl27 0.00078 -0.00003 0.00045
K1 -0.00003 0.00030 -0.00029
K2 -0.00122 -0.00018 -0.00063
K3 0.00105 -0.00037 0.00039
K4 -0.01854 0.00385 0.00441
Cs1 0.00003 0.00033 -0.00065
Cs2 0.00012 0.00046 -0.00027
Cs3 -0.00020 -0.00117 -0.00024
Au1 0.00240 0.00099 0.00065
Au2 0.00062 0.00111 -0.00035
Hg1 0.00257 0.00065 0.00064
Hg2 0.00030 -0.00004 0.00078
Hg3 -0.00158 0.00003 0.00056
Hg4 -0.00077 0.00026 0.00041
Hg5 0.00270 -0.00232 0.00057
Hg6 -0.00306 -0.00143 -0.00015
Hg7 0.00065 0.00119 0.00017
Hg8 -0.00138 0.00059 0.00047
Hg9 0.00758 0.00076 0.00238

K4 moved by -0.01500 0.00002 -0.00002; energy -203253.097702
Cl1 0.00172 0.00067 0.00052
Cl2 0.00041 0.00038 -0.00081
Cl3 -0.00142 -0.00134 -0.00049
Cl4 0.00134 0.00005 0.00172
Cl5 -0.00049 0.00009 -0.00043
Cl6 -0.00021 -0.00060 -0.00027
Cl7 0.00009 -0.00014 0.00035
Cl8 -0.00106 -0.00111 0.00002
Cl9 -0.00035 -0.00048 0.00167
Cl10 -0.00027 -0.00028 0.00070
Cl11 0.00223 0.00074 0.00149
Cl12 0.00116 0.00082 -0.00052
Cl13 -0.00238 0.00297 0.00227
Cl14 0.00167 0.00000 0.00019
Cl15 0.00031 -0.00041 -0.00006
Cl16 0.00043 0.00370 -0.00042
Cl17 -0.00024 -0.00062 -0.00064
Cl18 -0.00460 -0.00195 0.00382
Cl19 -0.00038 0.00012 0.00007
Cl20 -0.00006 0.00230 -0.00071
Cl21 0.00107 -0.00033 0.00003
Cl22 0.00035 0.00058 -0.00027
Cl23 -0.00206 0.00049 0.00108
Cl24 0.00007 0.00029 0.00110
Cl25 0.00033 0.00065 0.00054
Cl26 -0.00202 -0.00176 -0.00114
Cl27 0.00079 -0.00006 0.00065
K1 -0.00012 0.00028 -0.00060
K2 -0.00130 -0.00021 -0.00085
K3 0.00029 0.00003 0.00107
K4 0.01752 -0.00295 -0.00594
Cs1 0.00043 -0.00011 0.00041
Cs2 -0.00086 0.00051 0.00024
Cs3 0.00049 -0.00096 0.00043
Au1 -0.00136 -0.00101 -0.00099
Au2 0.00080 0.00133 -0.00043
Hg1 0.00078 0.00161 0.00012
Hg2 0.00052 -0.00021 0.00070
Hg3 -0.00083 0.00019 -0.00006
Hg4 -0.00067 0.00033 0.00023
Hg5 -0.00514 0.00028 -0.00083
Hg6 -0.00074 -0.00046 -0.00159
Hg7 -0.00077 -0.00209 -0.00111
Hg8 0.00070 -0.00031 -0.00014
Hg9 -0.00618 -0.00101 -0.00110

K4 moved by -0.00057 0.01499 0.00000; energy -203253.097637
Cl1 0.00060 0.00219 -0.00061
Cl2 0.00063 0.00060 -0.00127
Cl3 -0.00118 -0.00123 -0.00086
Cl4 0.00083 -0.00021 0.00147
Cl5 -0.00055 0.00003 -0.00062
Cl6 -0.00076 -0.00025 -0.00050
Cl7 0.00016 -0.00021 0.00034
Cl8 -0.00157 -0.00140 0.00002
Cl9 0.00193 0.00177 -0.00161
Cl10 -0.00131 -0.00156 -0.00024
Cl11 0.00233 0.00083 0.00122
Cl12 0.00004 -0.00091 0.00010
Cl13 -0.00167 0.00205 0.00150
Cl14 -0.00091 -0.00022 -0.00003
Cl15 0.00033 -0.00046 -0.00013
Cl16 -0.00016 0.00877 -0.00116
Cl17 -0.00030 -0.00060 -0.00082
Cl18 0.00146 0.00106 -0.00254
Cl19 -0.00052 0.00011 0.00036
Cl20 0.00049 0.00317 -0.00064
Cl21 0.00129 -0.00062 -0.00035
Cl22 0.00071 0.00061 0.00005
Cl23 -0.00263 0.00142 0.00267
Cl24 0.00006 -0.00002 0.00145
Cl25 0.00031 0.00051 0.00029
Cl26 -0.00208 0.00867 0.00091
Cl27 0.00075 -0.00006 0.00057
K1 -0.00006 0.00035 -0.00032
K2 -0.00124 -0.00013 -0.00072
K3 0.00043 -0.00049 0.00073
K4 0.00366 -0.02585 -0.00182
Cs1 0.00023 0.00186 -0.00042
Cs2 -0.00025 0.00012 0.00015
Cs3 0.00005 0.00051 -0.00006
Au1 -0.00016 -0.00121 0.00042
Au2 0.00097 0.00137 -0.00061
Hg1 0.00247 0.00209 0.00068
Hg2 0.00025 -0.00004 0.00094
Hg3 -0.00120 0.00016 -0.00007
Hg4 -0.00073 0.00035 0.00058
Hg5 -0.00425 -0.00146 -0.00070
Hg6 -0.00277 -0.00169 -0.00098
Hg7 0.00321 0.00004 0.00116
Hg8 0.00122 0.00018 0.00123
Hg9 -0.00011 -0.00021 0.00025

K4 moved by 0.00057 -0.01499 0.00000; energy -203253.097626
Cl1 0.00048 -0.00226 0.00017
Cl2 0.00023 0.00008 -0.00014
Cl3 -0.00136 -0.00124 -0.00022
Cl4 0.00105 -0.00014 0.00162
Cl5 -0.00051 0.00010 -0.00041
Cl6 -0.00146 -0.00145 0.00020
Cl7 0.00011 -0.00010 0.00047
Cl8 -0.00147 -0.00100 -0.00002
Cl9 -0.00040 -0.00091 0.00212
Cl10 0.00030 0.00064 0.00115
Cl11 0.00215 0.00067 0.00127
Cl12 0.00068 0.00261 -0.00087
Cl13 0.00150 -0.00196 -0.00252
Cl14 0.00010 -0.00034 0.00014
Cl15 0.00027 -0.00034 0.00002
Cl16 0.00254 -0.00717 0.00123
Cl17 -0.00020 -0.00061 -0.00059
Cl18 -0.00145 -0.00064 0.00036
Cl19 -0.00026 0.00016 -0.00012
Cl20 0.00102 -0.00059 0.00135
Cl21 0.00117 0.00048 0.00021
Cl22 0.00060 0.00060 -0.00039
Cl23 0.00153 -0.00210 -0.00213
Cl24 0.00023 0.00057 0.00041
Cl25 0.00015 0.00043 0.00006
Cl26 -0.00103 -0.00958 -0.00229
Cl27 0.00082 -0.00003 0.00053
K1 -0.00009 0.00022 -0.00056
K2 -0.00129 -0.00026 -0.00075
K3 0.00091 0.00014 0.00073
K4 -0.00446 0.02661 0.00075
Cs1 0.00021 -0.00165 0.00019
Cs2 -0.00049 0.00084 -0.00018
Cs3 0.00026 -0.00264 0.00024
Au1 0.00116 0.00118 -0.00079
Au2 0.00045 0.00107 -0.00018
Hg1 0.00091 0.00018 0.00010
Hg2 0.00058 -0.00021 0.00053
Hg3 -0.00120 0.00006 0.00057
Hg4 -0.00071 0.00025 0.00006
Hg5 0.00176 -0.00061 0.00045
Hg6 -0.00104 -0.00020 -0.00076
Hg7 -0.00337 -0.00093 -0.00211
Hg8 -0.00189 0.00009 -0.00089
Hg9 0.00151 -0.00001 0.00104

K4 moved by -0.00185 -0.00305 0.01457; energy -203253.097630
Cl1 -0.00101 -0.00106 0.00134
Cl2 0.00107 0.00064 -0.00234
Cl3 -0.00117 -0.00158 -0.00089
Cl4 0.00087 -0.00034 0.00153
Cl5 -0.00064 0.00011 -0.00122
Cl6 -0.00163 -0.00172 0.00054
Cl7 0.00009 0.00006 -0.00035
Cl8 -0.00167 -0.00081 -0.00010
Cl9 -0.00242 -0.00289 0.00700
Cl10 -0.00039 -0.00031 0.00120
Cl11 0.00181 0.00043 0.00042
Cl12 -0.00008 0.00149 0.00104
Cl13 -0.00107 0.00173 0.00234
Cl14 0.00041 -0.00011 0.00070
Cl15 0.00014 -0.00058 -0.00068
Cl16 0.00189 -0.00227 0.00120
Cl17 -0.00044 -0.00074 -0.00129
Cl18 -0.00373 -0.00128 0.00432
Cl19 0.00046 0.00009 -0.00171
Cl20 0.00112 -0.00035 0.00313
Cl21 0.00131 -0.00077 -0.00079
Cl22 0.00051 0.00079 -0.00096
Cl23 -0.00289 0.00210 0.00409
Cl24 -0.00009 0.00075 0.00070
Cl25 0.00000 0.00029 -0.00046
Cl26 -0.00118 0.00081 0.00035
Cl27 0.00061 -0.00006 -0.00006
K1 0.00004 0.00028 0.00036
K2 -0.00113 -0.00011 0.00009
K3 0.00030 -0.00017 0.00174
K4 0.00604 0.00403 -0.02502
Cs1 -0.00013 -0.00045 -0.00077
Cs2 -0.00081 0.00069 0.00075
Cs3 -0.00016 -0.00157 -0.00024
Au1 0.00196 0.00167 -0.00022
Au2 0.00068 0.00104 -0.00039
Hg1 0.00210 0.00021 -0.00052
Hg2 0.00038 -0.00050 0.00245
Hg3 -0.00113 -0.00006 0.00209
Hg4 -0.00071 0.00079 0.00183
Hg5 -0.00047 -0.00163 -0.00160
Hg6 0.00047 0.00054 0.00284
Hg7 0.00032 0.00064 -0.00085
Hg8 0.00142 0.00111 0.00300
Hg9 -0.00106 -0.00092 -0.00457

K4 moved by 0.00185 0.00305 -0.01457; energy -203253.097649
Cl1 0.00208 0.00099 -0.00180
Cl2 -0.00021 0.00004 0.00092
Cl3 -0.00136 -0.00088 -0.00020
Cl4 0.00101 -0.00001 0.00155
Cl5 -0.00043 0.00002 0.00018
Cl6 -0.00059 0.00001 -0.00084
Cl7 0.00018 -0.00038 0.00116
Cl8 -0.00137 -0.00159 0.00011
Cl9 0.00408 0.00395 -0.00712
Cl10 -0.00060 -0.00060 -0.00026
Cl11 0.00267 0.00106 0.00206
Cl12 0.00078 0.00022 -0.00180
Cl13 0.00083 -0.00163 -0.00331
Cl14 -0.00123 -0.00045 -0.00059
Cl15 0.00046 -0.00021 0.00056
Cl16 0.00072 0.00340 -0.00100
Cl17 -0.00006 -0.00047 -0.00011
Cl18 0.00352 0.00163 -0.00640
Cl19 -0.00124 0.00018 0.00196
Cl20 0.00048 0.00287 -0.00231
Cl21 0.00114 0.00063 0.00066
Cl22 0.00080 0.00042 0.00062
Cl23 0.00176 -0.00264 -0.00341
Cl24 0.00039 -0.00020 0.00115
Cl25 0.00046 0.00066 0.00081
Cl26 -0.00181 -0.00110 -0.00148
Cl27 0.00096 -0.00003 0.00115
K1 -0.00019 0.00029 -0.00125
K2 -0.00139 -0.00029 -0.00157
K3 0.00103 -0.00017 -0.00028
K4 -0.00715 -0.00366 0.02383
Cs1 0.00059 0.00066 0.00051
Cs2 0.00009 0.00027 -0.00077
Cs3 0.00046 -0.00056 0.00043
Au1 -0.00094 -0.00168 -0.00015
Au2 0.00074 0.00139 -0.00039
Hg1 0.00126 0.00204 0.00127
Hg2 0.00044 0.00025 -0.00097
Hg3 -0.00127 0.00028 -0.00159
Hg4 -0.00073 -0.00019 -0.00119
Hg5 -0.00198 -0.00044 0.00136
Hg6 -0.00430 -0.00244 -0.00462
Hg7 -0.00044 -0.00152 -0.00007
Hg8 -0.00207 -0.00082 -0.00266
Hg9 0.00246 0.00069 0.00584

Cs1 moved by 0.01500 -0.00002 0.00002; energy -203253.097638
Cl1 0.00083 -0.00005 -0.00055
Cl2 0.00070 0.00047 -0.00111
Cl3 -0.00123 -0.00124 -0.00051
Cl4 0.00082 -0.00018 0.00106
Cl5 -0.00047 0.00007 -0.00051
Cl6 -0.00173 -0.00106 -0.00016
Cl7 0.00009 -0.00013 0.00034
Cl8 0.00278 -0.00473 -0.00373
Cl9 0.00079 0.00046 0.00024
Cl10 0.00627 -0.00410 -0.00402
Cl11 0.00225 0.00075 0.00120
Cl12 0.00391 0.00059 0.00218
Cl13 -0.00069 0.00013 -0.00059
Cl14 -0.00075 -0.00041 -0.00016
Cl15 0.00159 -0.00021 -0.00005
Cl16 0.00247 -0.00025 -0.00087
Cl17 -0.00038 -0.00052 -0.00111
Cl18 0.00028 0.00022 -0.00123
Cl19 -0.00030 0.00020 0.00008
Cl20 -0.00071 0.00034 0.00047
Cl21 0.00281 -0.00011 0.00085
Cl22 0.00085 0.00053 0.00032
Cl23 0.00003 -0.00210 0.00031
Cl24 0.00022 0.00031 0.00091
Cl25 -0.00030 0.00062 0.00020
Cl26 -0.00007 0.00042 -0.00107
Cl27 0.00057 -0.00019 0.00039
K1 -0.00002 0.00030 -0.00032
K2 -0.00055 0.00001 -0.00117
K3 0.00021 -0.00007 0.00034
K4 -0.00077 0.00030 -0.00106
Cs1 -0.02577 0.00830 0.00197
Cs2 -0.00032 0.00048 0.00015
Cs3 0.00061 -0.00100 -0.00033
Au1 0.00180 0.00134 -0.00043
Au2 0.00065 0.00121 -0.00037
Hg1 0.00912 0.00306 0.00180
Hg2 0.00027 -0.00018 0.00091
Hg3 -0.00154 0.00110 0.00097
Hg4 -0.00194 -0.00007 0.00116
Hg5 -0.00202 0.00011 0.00120
Hg6 -0.00204 -0.00095 -0.00075
Hg7 -0.00151 -0.00088 0.00065
Hg8 0.00129 -0.00149 0.00099
Hg9 0.00193 -0.00138 0.00143

Cs1 moved by -0.01500 0.00002 -0.00002; energy -203253.097631
Cl1 0.00025 -0.00002 0.00012
Cl2 0.00017 0.00022 -0.00031
Cl3 -0.00130 -0.00123 -0.00057
Cl4 0.00107 -0.00017 0.00204
Cl5 -0.00060 0.00006 -0.00053
Cl6 -0.00055 -0.00071 -0.00014
Cl7 0.00018 -0.00019 0.00048
Cl8 -0.00615 0.00251 0.00391
Cl9 0.00075 0.00043 0.00027
Cl10 -0.00680 0.00304 0.00474
Cl11 0.00223 0.00074 0.00129
Cl12 -0.00339 0.00115 -0.00311
Cl13 0.00042 -0.00001 -0.00039
Cl14 -0.00006 -0.00015 0.00027
Cl15 -0.00099 -0.00058 -0.00005
Cl16 0.00015 0.00138 0.00108
Cl17 -0.00012 -0.00069 -0.00030
Cl18 -0.00027 0.00019 -0.00094
Cl19 -0.00047 0.00007 0.00017
Cl20 0.00219 0.00226 0.00019
Cl21 -0.00022 -0.00005 -0.00089
Cl22 0.00047 0.00063 -0.00070
Cl23 -0.00109 0.00135 0.00013
Cl24 0.00008 0.00025 0.00094
Cl25 0.00076 0.00033 0.00014
Cl26 -0.00292 -0.00074 -0.00008
Cl27 0.00100 0.00010 0.00070
K1 -0.00013 0.00027 -0.00056
K2 -0.00198 -0.00040 -0.00029
K3 0.00114 -0.00027 0.00111
K4 -0.00038 0.00030 -0.00027
Cs1 0.02622 -0.00800 -0.00209
Cs2 -0.00041 0.00049 -0.00018
Cs3 -0.00032 -0.00113 0.00051
Au1 -0.00079 -0.00136 0.00006
Au2 0.00077 0.00122 -0.00041
Hg1 -0.00577 -0.00079 -0.00105
Hg2 0.00055 -0.00008 0.00057
Hg3 -0.00089 -0.00087 -0.00047
Hg4 0.00049 0.00066 -0.00052
Hg5 -0.00042 -0.00218 -0.00145
Hg6 -0.00177 -0.00095 -0.00100
Hg7 0.00139 0.00000 -0.00159
Hg8 -0.00196 0.00175 -0.00064
Hg9 -0.00052 0.00117 -0.00016

Cs1 moved by -0.00057 0.01499 0.00000; energy -203253.097646
Cl1 0.00044 -0.00087 0.00020
Cl2 0.00021 -0.00078 -0.00007
Cl3 -0.00131 -0.00120 -0.00040
Cl4 0.00102 -0.00015 0.00162
Cl5 -0.00058 -0.00009 -0.00060
Cl6 -0.00133 -0.00151 -0.00020
Cl7 0.00016 -0.00019 0.00046
Cl8 -0.00367 0.00084 0.00214
Cl9 0.00069 0.00024 0.00006
Cl10 -0.00244 0.00104 0.00218
Cl11 0.00227 0.00079 0.00129
Cl12 -0.00016 0.00202 -0.00067
Cl13 -0.00021 0.00006 -0.00043
Cl14 -0.00059 -0.00031 -0.00012
Cl15 0.00081 0.00029 0.00016
Cl16 -0.00065 0.00353 0.00421
Cl17 -0.00023 -0.00058 -0.00064
Cl18 0.00121 0.00153 -0.00043
Cl19 -0.00018 0.00052 -0.00041
Cl20 -0.00002 -0.00035 0.00042
Cl21 0.00110 0.00153 0.00015
Cl22 -0.00093 0.00778 0.00725
Cl23 -0.00088 0.00544 0.00041
Cl24 0.00020 0.00034 0.00057
Cl25 0.00004 0.00051 0.00030
Cl26 -0.00052 0.00099 -0.00122
Cl27 0.00066 -0.00003 0.00038
K1 -0.00006 0.00039 -0.00052
K2 -0.00129 -0.00065 -0.00063
K3 0.00089 0.00179 0.00023
K4 -0.00034 0.00207 -0.00083
Cs1 0.00932 -0.02425 -0.01192
Cs2 -0.00038 0.00056 0.00004
Cs3 0.00007 -0.00146 0.00027
Au1 0.00142 0.00160 -0.00074
Au2 0.00063 0.00115 -0.00032
Hg1 0.00010 -0.00099 -0.00102
Hg2 0.00054 0.00012 0.00075
Hg3 0.00071 0.00019 0.00195
Hg4 -0.00130 -0.00008 -0.00036
Hg5 0.00073 -0.00046 0.00124
Hg6 -0.00186 -0.00080 -0.00079
Hg7 -0.00086 -0.00064 -0.00124
Hg8 -0.00235 0.00005 -0.00188
Hg9 -0.00106 0.00000 -0.00083

Cs1 moved by 0.00057 -0.01499 0.00000; energy -203253.097642
Cl1 0.00064 0.00080 -0.00063
Cl2 0.00066 0.00146 -0.00136
Cl3 -0.00122 -0.00127 -0.00068
Cl4 0.00086 -0.00020 0.00146
Cl5 -0.00049 0.00021 -0.00044
Cl6 -0.00094 -0.00026 -0.00010
Cl7 0.00011 -0.00012 0.00035
Cl8 0.00057 -0.00323 -0.00211
Cl9 0.00084 0.00065 0.00045
Cl10 0.00147 -0.00193 -0.00126
Cl11 0.00221 0.00070 0.00120
Cl12 0.00088 -0.00031 -0.00008
Cl13 -0.00006 0.00007 -0.00055
Cl14 -0.00022 -0.00026 0.00022
Cl15 -0.00021 -0.00109 -0.00025
Cl16 0.00332 -0.00251 -0.00419
Cl17 -0.00027 -0.00063 -0.00076
Cl18 -0.00123 -0.00096 -0.00175
Cl19 -0.00059 -0.00024 0.00065
Cl20 0.00150 0.00296 0.00025
Cl21 0.00135 -0.00168 -0.00029
Cl22 0.00225 -0.00635 -0.00726
Cl23 -0.00005 -0.00654 0.00008
Cl24 0.00009 0.00022 0.00128
Cl25 0.00042 0.00043 0.00005
Cl26 -0.00245 -0.00130 0.00004
Cl27 0.00091 -0.00006 0.00071
K1 -0.00009 0.00018 -0.00036
K2 -0.00123 0.00026 -0.00085
K3 0.00044 -0.00214 0.00124
K4 -0.00080 -0.00145 -0.00052
Cs1 -0.00893 0.02458 0.01147
Cs2 -0.00035 0.00040 -0.00007
Cs3 0.00022 -0.00067 -0.00008
Au1 -0.00041 -0.00161 0.00037
Au2 0.00079 0.00129 -0.00046
Hg1 0.00326 0.00324 0.00178
Hg2 0.00029 -0.00037 0.00073
Hg3 -0.00312 0.00003 -0.00144
Hg4 -0.00014 0.00068 0.00099
Hg5 -0.00320 -0.00161 -0.00150
Hg6 -0.00196 -0.00110 -0.00096
Hg7 0.00073 -0.00025 0.00031
Hg8 0.00171 0.00024 0.00225
Hg9 0.00244 -0.00025 0.00208

Cs1 moved by -0.00185 -0.00305 0.01457; energy -203253.097641
Cl1 0.00031 0.00023 -0.00077
Cl2 0.00036 0.00052 -0.00130
Cl3 -0.00093 -0.00100 -0.00141
Cl4 0.00062 -0.00027 0.00079
Cl5 -0.00061 -0.00005 -0.00137
Cl6 -0.00123 -0.00090 0.00065
Cl7 -0.00007 -0.00032 -0.00035
Cl8 -0.00390 0.00083 0.00317
Cl9 0.00067 0.00030 -0.00056
Cl10 -0.00354 0.00136 0.00356
Cl11 0.00209 0.00061 0.00040
Cl12 0.00231 0.00116 0.00298
Cl13 -0.00010 0.00040 -0.00024
Cl14 -0.00086 -0.00049 0.00001
Cl15 -0.00120 -0.00077 -0.00031
Cl16 -0.00061 0.00397 0.00524
Cl17 -0.00071 -0.00062 -0.00142
Cl18 -0.00028 0.00005 -0.00011
Cl19 0.00015 -0.00049 -0.00145
Cl20 0.00089 0.00145 0.00093
Cl21 0.00155 0.00039 0.00195
Cl22 -0.00006 0.00667 0.00512
Cl23 -0.00016 -0.00206 0.00135
Cl24 0.00031 0.00027 0.00021
Cl25 0.00031 0.00088 0.00052
Cl26 -0.00358 -0.00162 0.00083
Cl27 0.00042 -0.00020 -0.00001
K1 0.00010 0.00033 0.00045
K2 -0.00167 -0.00004 -0.00001
K3 0.00007 -0.00104 0.00025
K4 -0.00111 -0.00036 -0.00135
Cs1 0.00375 -0.00732 -0.02672
Cs2 -0.00019 0.00049 0.00101
Cs3 -0.00026 -0.00083 0.00106
Au1 0.00038 0.00010 0.00034
Au2 0.00065 0.00079 -0.00050
Hg1 0.00094 -0.00019 -0.00410
Hg2 0.00029 0.00030 0.00241
Hg3 0.00035 0.00083 0.00216
Hg4 0.00133 0.00047 0.00327
Hg5 0.00103 0.00035 0.00066
Hg6 -0.00211 -0.00076 0.00097
Hg7 0.00200 -0.00060 0.00261
Hg8 0.00068 -0.00131 -0.00070
Hg9 0.00160 -0.00150 -0.00021

Cs1 moved by 0.00185 0.00305 -0.01457; energy -203253.097645
Cl1 0.00078 -0.00031 0.00032
Cl2 0.00050 0.00017 -0.00011
Cl3 -0.00160 -0.00147 0.00032
Cl4 0.00127 -0.00008 0.00229
Cl5 -0.00046 0.00018 0.00034
Cl6 -0.00100 -0.00082 -0.00096
Cl7 0.00034 0.00000 0.00117
Cl8 0.00079 -0.00319 -0.00316
Cl9 0.00086 0.00059 0.00108
Cl10 0.00261 -0.00229 -0.00263
Cl11 0.00238 0.00088 0.00208
Cl12 -0.00172 0.00056 -0.00384
Cl13 -0.00018 -0.00028 -0.00075
Cl14 0.00004 -0.00008 0.00009
Cl15 0.00175 -0.00007 0.00033
Cl16 0.00328 -0.00304 -0.00525
Cl17 0.00021 -0.00059 0.00002
Cl18 0.00028 0.00037 -0.00206
Cl19 -0.00092 0.00075 0.00170
Cl20 0.00059 0.00116 -0.00026
Cl21 0.00097 -0.00053 -0.00201
Cl22 0.00139 -0.00526 -0.00533
Cl23 -0.00090 0.00132 -0.00092
Cl24 -0.00002 0.00029 0.00164
Cl25 0.00015 0.00007 -0.00017
Cl26 0.00068 0.00141 -0.00220
Cl27 0.00115 0.00010 0.00110
K1 -0.00025 0.00025 -0.00134
K2 -0.00087 -0.00035 -0.00147
K3 0.00127 0.00069 0.00120
K4 -0.00003 0.00098 0.00002
Cs1 -0.00333 0.00745 0.02668
Cs2 -0.00054 0.00047 -0.00104
Cs3 0.00057 -0.00131 -0.00087
Au1 0.00063 -0.00012 -0.00071
Au2 0.00077 0.00164 -0.00029
Hg1 0.00243 0.00245 0.00486
Hg2 0.00054 -0.00055 -0.00093
Hg3 -0.00276 -0.00060 -0.00166
Hg4 -0.00274 0.00013 -0.00261
Hg5 -0.00351 -0.00243 -0.00090
Hg6 -0.00171 -0.00113 -0.00272
Hg7 -0.00216 -0.00027 -0.00357
Hg8 -0.00134 0.00158 0.00102
Hg9 -0.00019 0.00127 0.00151

Cs2 moved by 0.01500 -0.00002 0.00002; energy -203253.097602
Cl1 0.00485 -0.00035 0.00280
Cl2 0.00066 0.00051 -0.00111
Cl3 -0.00262 -0.00222 -0.00027
Cl4 0.00128 -0.00077 0.00149
Cl5 -0.00107 0.00020 -0.00049
Cl6 -0.00105 -0.00083 -0.00017
Cl7 0.00067 -0.00191 0.00062
Cl8 -0.00152 -0.00121 -0.00004
Cl9 0.00749 -0.00311 -0.00473
Cl10 -0.00046 -0.00045 0.00047
Cl11 0.00887 -0.00281 -0.00402
Cl12 0.00066 0.00087 -0.00079
Cl13 0.00142 0.00056 -0.00099
Cl14 0.00060 -0.00075 -0.00042
Cl15 -0.00004 -0.00057 -0.00032
Cl16 0.00088 0.00044 -0.00008
Cl17 0.00038 -0.00080 -0.00041
Cl18 -0.00010 0.00021 -0.00162
Cl19 0.00204 -0.00013 0.00178
Cl20 0.00076 0.00130 0.00037
Cl21 0.00136 -0.00004 -0.00013
Cl22 0.00055 0.00067 -0.00056
Cl23 -0.00059 -0.00035 0.00010
Cl24 -0.00083 -0.00025 0.00109
Cl25 0.00030 0.00049 0.00018
Cl26 -0.00211 -0.00008 -0.00075
Cl27 0.00189 0.00004 0.00064
K1 -0.00054 0.00039 -0.00087
K2 -0.00126 -0.00037 -0.00143
K3 0.00073 -0.00015 0.00087
K4 -0.00008 0.00044 -0.00103
Cs1 0.00027 0.00010 0.00007
Cs2 -0.02999 0.01022 0.00198
Cs3 -0.00004 -0.00115 -0.00040
Au1 0.00044 -0.00001 -0.00017
Au2 0.00181 0.00259 -0.00094
Hg1 0.00151 0.00114 0.00052
Hg2 0.00214 -0.00156 0.00153
Hg3 -0.00232 -0.00027 0.00122
Hg4 -0.00114 0.00158 0.00125
Hg5 -0.00172 0.00005 0.00116
Hg6 0.00592 0.00071 0.00080
Hg7 0.00135 -0.00192 0.00051
Hg8 -0.00047 0.00010 0.00038
Hg9 -0.00087 -0.00055 0.00191

Cs2 moved by -0.01500 0.00002 -0.00002; energy -203253.097613
Cl1 -0.00355 0.00026 -0.00304
Cl2 0.00020 0.00017 -0.00031
Cl3 0.00008 -0.00024 -0.00081
Cl4 0.00062 0.00040 0.00160
Cl5 0.00000 -0.00007 -0.00055
Cl6 -0.00117 -0.00089 -0.00013
Cl7 -0.00041 0.00162 0.00018
Cl8 -0.00152 -0.00118 0.00004
Cl9 -0.00642 0.00416 0.00548
Cl10 -0.00053 -0.00046 0.00046
Cl11 -0.00397 0.00414 0.00627
Cl12 0.00005 0.00085 0.00003
Cl13 -0.00168 -0.00044 0.00003
Cl14 -0.00140 0.00017 0.00050
Cl15 0.00064 -0.00022 0.00021
Cl16 0.00176 0.00066 0.00026
Cl17 -0.00089 -0.00037 -0.00096
Cl18 0.00012 0.00020 -0.00055
Cl19 -0.00297 0.00042 -0.00167
Cl20 0.00071 0.00131 0.00030
Cl21 0.00110 -0.00010 -0.00001
Cl22 0.00076 0.00054 0.00022
Cl23 -0.00049 -0.00037 0.00032
Cl24 0.00116 0.00083 0.00076
Cl25 0.00016 0.00046 0.00017
Cl26 -0.00087 -0.00024 -0.00039
Cl27 -0.00032 -0.00013 0.00044
K1 0.00038 0.00019 -0.00002
K2 -0.00127 -0.00002 -0.00006
K3 0.00062 -0.00019 0.00059
K4 -0.00106 0.00017 -0.00030
Cs1 0.00019 0.00012 -0.00031
Cs2 0.02920 -0.00932 -0.00207
Cs3 0.00035 -0.00098 0.00059
Au1 0.00057 -0.00001 -0.00020
Au2 -0.00039 -0.00016 0.00016
Hg1 0.00185 0.00111 0.00024
Hg2 -0.00131 0.00133 -0.00006
Hg3 -0.00007 0.00049 -0.00072
Hg4 -0.00027 -0.00099 -0.00061
Hg5 -0.00076 -0.00211 -0.00140
Hg6 -0.00974 -0.00261 -0.00256
Hg7 -0.00149 0.00103 -0.00144
Hg8 -0.00019 0.00018 -0.00004
Hg9 0.00226 0.00032 -0.00063

Cs2 moved by -0.00057 0.01499 0.00000; energy -203253.097657
Cl1 0.00006 0.00114 -0.00040
Cl2 0.00020 -0.00071 -0.00009
Cl3 -0.00195 -0.00262 -0.00038
Cl4 0.00154 0.00271 0.00213
Cl5 -0.00070 0.00004 -0.00045
Cl6 -0.00106 -0.00084 -0.00048
Cl7 -0.00039 0.00613 0.00001
Cl8 -0.00149 -0.00113 0.00005
Cl9 -0.00144 0.00182 0.00221
Cl10 -0.00057 -0.00063 0.00034
Cl11 0.00018 0.00207 0.00340
Cl12 0.00023 0.00011 0.00013
Cl13 0.00066 0.00106 -0.00108
Cl14 -0.00205 0.00242 0.00404
Cl15 0.00031 -0.00035 -0.00007
Cl16 0.00116 0.00053 -0.00002
Cl17 -0.00195 0.00523 0.00513
Cl18 0.00008 0.00024 -0.00099
Cl19 -0.00075 0.00187 0.00030
Cl20 0.00070 0.00135 0.00050
Cl21 0.00140 0.00019 -0.00057
Cl22 0.00071 0.00062 -0.00009
Cl23 -0.00053 -0.00039 0.00027
Cl24 -0.00041 -0.00072 0.00099
Cl25 0.00021 0.00030 0.00009
Cl26 -0.00153 -0.00014 -0.00050
Cl27 0.00119 0.00054 0.00100
K1 0.00022 0.00218 -0.00088
K2 -0.00145 -0.00052 -0.00031
K3 0.00068 -0.00009 0.00063
K4 -0.00062 -0.00006 -0.00052
Cs1 0.00022 0.00019 -0.00010
Cs2 0.01055 -0.02311 -0.01002
Cs3 0.00026 0.00092 0.00004
Au1 0.00043 -0.00010 -0.00011
Au2 0.00139 0.00267 -0.00115
Hg1 0.00174 0.00125 0.00038
Hg2 -0.00169 -0.00018 -0.00116
Hg3 -0.00178 -0.00014 -0.00035
Hg4 0.00127 -0.00003 0.00161
Hg5 0.00055 -0.00054 0.00086
Hg6 -0.00347 -0.00275 -0.00224
Hg7 -0.00192 -0.00042 -0.00220
Hg8 -0.00020 0.00038 0.00013
Hg9 0.00004 -0.00047 -0.00006

Cs2 moved by 0.00057 -0.01499 0.00000; energy -203253.097642
Cl1 0.00100 -0.00122 -0.00005
Cl2 0.00066 0.00139 -0.00132
Cl3 -0.00058 0.00014 -0.00070
Cl4 0.00043 -0.00331 0.00098
Cl5 -0.00037 0.00009 -0.00058
Cl6 -0.00116 -0.00087 0.00017
Cl7 0.00052 -0.00607 0.00071
Cl8 -0.00156 -0.00126 -0.00005
Cl9 0.00296 -0.00095 -0.00170
Cl10 -0.00043 -0.00028 0.00059
Cl11 0.00431 -0.00055 -0.00092
Cl12 0.00048 0.00160 -0.00090
Cl13 -0.00093 -0.00095 0.00014
Cl14 0.00122 -0.00291 -0.00378
Cl15 0.00029 -0.00045 -0.00004
Cl16 0.00147 0.00058 0.00021
Cl17 0.00146 -0.00662 -0.00681
Cl18 -0.00006 0.00016 -0.00117
Cl19 -0.00001 -0.00159 -0.00005
Cl20 0.00078 0.00126 0.00017
Cl21 0.00105 -0.00034 0.00044
Cl22 0.00060 0.00059 -0.00025
Cl23 -0.00055 -0.00033 0.00016
Cl24 0.00072 0.00131 0.00086
Cl25 0.00025 0.00065 0.00026
Cl26 -0.00144 -0.00019 -0.00064
Cl27 0.00038 -0.00062 0.00008
K1 -0.00036 -0.00160 -0.00002
K2 -0.00107 0.00013 -0.00117
K3 0.00067 -0.00026 0.00082
K4 -0.00053 0.00067 -0.00082
Cs1 0.00023 0.00003 -0.00014
Cs2 -0.01121 0.02402 0.01016
Cs3 0.00003 -0.00305 0.00016
Au1 0.00058 0.00007 -0.00026
Au2 0.00003 -0.00024 0.00037
Hg1 0.00162 0.00101 0.00038
Hg2 0.00249 -0.00007 0.00262
Hg3 -0.00062 0.00036 0.00086
Hg4 -0.00271 0.00064 -0.00098
Hg5 -0.00301 -0.00154 -0.00110
Hg6 -0.00035 0.00085 0.00049
Hg7 0.00180 -0.00044 0.00129
Hg8 -0.00046 -0.00010 0.00021
Hg9 0.00135 0.00025 0.00133

Cs2 moved by -0.00185 -0.00305 0.01457; energy -203253.097636
Cl1 0.00288 0.00034 0.00325
Cl2 0.00044 0.00046 -0.00144
Cl3 -0.00126 -0.00128 0.00020
Cl4 0.00098 -0.00074 0.00263
Cl5 -0.00052 0.00044 -0.00027
Cl6 -0.00100 -0.00093 -0.00088
Cl7 0.00062 -0.00228 0.00161
Cl8 -0.00163 -0.00128 -0.00081
Cl9 -0.00295 0.00250 0.00415
Cl10 -0.00057 -0.00060 -0.00019
Cl11 -0.00142 0.00292 0.00531
Cl12 0.00018 0.00104 -0.00088
Cl13 -0.00225 -0.00128 0.00108
Cl14 -0.00208 0.00307 0.00527
Cl15 -0.00007 -0.00055 -0.00060
Cl16 0.00086 0.00036 -0.00001
Cl17 -0.00114 0.00427 0.00390
Cl18 -0.00038 0.00013 -0.00178
Cl19 0.00073 0.00049 0.00272
Cl20 0.00102 0.00147 -0.00048
Cl21 0.00169 -0.00056 -0.00151
Cl22 0.00008 0.00058 -0.00096
Cl23 -0.00067 -0.00051 -0.00052
Cl24 0.00011 0.00027 0.00175
Cl25 0.00011 0.00029 -0.00079
Cl26 -0.00143 0.00023 -0.00037
Cl27 -0.00036 -0.00002 -0.00052
K1 -0.00069 -0.00059 -0.00088
K2 -0.00189 0.00026 0.00041
K3 0.00085 -0.00016 0.00163
K4 -0.00088 0.00052 0.00011
Cs1 0.00038 0.00015 0.00091
Cs2 0.00331 -0.00570 -0.02728
Cs3 -0.00037 -0.00170 -0.00068
Au1 0.00056 -0.00034 -0.00023
Au2 0.00076 0.00150 0.00010
Hg1 0.00152 0.00127 0.00206
Hg2 0.00150 -0.00155 0.00028
Hg3 0.00070 0.00005 0.00281
Hg4 0.00094 0.00115 0.00215
Hg5 0.00103 0.00026 0.00045
Hg6 -0.00282 -0.00219 -0.00593
Hg7 0.00077 -0.00201 -0.00141
Hg8 -0.00049 0.00059 0.00201
Hg9 0.00286 -0.00033 0.00365

Cs2 moved by 0.00185 0.00305 -0.01457; energy -203253.097639
Cl1 -0.00169 -0.00041 -0.00360
Cl2 0.00042 0.00021 0.00002
Cl3 -0.00128 -0.00119 -0.00128
Cl4 0.00092 0.00038 0.00047
Cl5 -0.00055 -0.00031 -0.00077
Cl6 -0.00122 -0.00078 0.00058
Cl7 -0.00037 0.00200 -0.00080
Cl8 -0.00141 -0.00111 0.00082
Cl9 0.00440 -0.00157 -0.00363
Cl10 -0.00042 -0.00030 0.00112
Cl11 0.00600 -0.00147 -0.00284
Cl12 0.00052 0.00068 0.00012
Cl13 0.00190 0.00130 -0.00183
Cl14 0.00125 -0.00347 -0.00496
Cl15 0.00067 -0.00025 0.00048
Cl16 0.00178 0.00075 0.00020
Cl17 0.00063 -0.00566 -0.00544
Cl18 0.00039 0.00027 -0.00038
Cl19 -0.00159 -0.00022 -0.00256
Cl20 0.00046 0.00114 0.00115
Cl21 0.00077 0.00043 0.00138
Cl22 0.00124 0.00063 0.00062
Cl23 -0.00041 -0.00021 0.00094
Cl24 0.00019 0.00029 0.00009
Cl25 0.00036 0.00065 0.00113
Cl26 -0.00154 -0.00056 -0.00076
Cl27 0.00196 -0.00005 0.00154
K1 0.00054 0.00117 0.00000
K2 -0.00062 -0.00066 -0.00189
K3 0.00049 -0.00018 -0.00017
K4 -0.00027 0.00010 -0.00145
Cs1 0.00007 0.00007 -0.00115
Cs2 -0.00400 0.00673 0.02703
Cs3 0.00066 -0.00045 0.00085
Au1 0.00045 0.00032 -0.00014
Au2 0.00066 0.00093 -0.00088
Hg1 0.00184 0.00099 -0.00130
Hg2 -0.00067 0.00131 0.00121
Hg3 -0.00313 0.00017 -0.00231
Hg4 -0.00238 -0.00056 -0.00151
Hg5 -0.00348 -0.00232 -0.00070
Hg6 -0.00100 0.00029 0.00418
Hg7 -0.00091 0.00112 0.00045
Hg8 -0.00017 -0.00031 -0.00167
Hg9 -0.00143 0.00009 -0.00235

Cs3 moved by 0.01500 -0.00002 0.00002; energy -203253.097609
Cl1 -0.00032 0.00005 -0.00011
Cl2 0.00047 0.00031 -0.00060
Cl3 -0.00004 -0.00345 0.00193
Cl4 0.00653 0.00279 -0.00351
Cl5 -0.00062 -0.00011 -0.00087
Cl6 -0.00111 -0.00084 -0.00036
Cl7 0.00139 -0.00174 -0.00202
Cl8 -0.00154 -0.00121 -0.00024
Cl9 0.00073 0.00036 0.00003
Cl10 -0.00031 0.00010 -0.00111
Cl11 0.00186 0.00068 0.00118
Cl12 0.00064 0.00041 0.00014
Cl13 0.00056 0.00224 0.00039
Cl14 0.00223 -0.00745 0.00186
Cl15 0.00029 -0.00039 -0.00017
Cl16 -0.00017 0.00060 -0.00039
Cl17 0.00004 -0.00061 -0.00058
Cl18 -0.00042 0.00000 -0.00120
Cl19 -0.00020 0.00038 0.00000
Cl20 0.00090 0.00139 0.00027
Cl21 0.00128 -0.00006 -0.00007
Cl22 0.00065 0.00063 -0.00020
Cl23 -0.00042 -0.00036 0.00031
Cl24 -0.00089 0.00004 0.00100
Cl25 0.00019 0.00045 0.00008
Cl26 0.00592 -0.00704 -0.00602
Cl27 0.00079 -0.00003 0.00056
K1 0.00044 0.00011 -0.00082
K2 -0.00121 -0.00020 -0.00064
K3 0.00072 -0.00017 0.00086
K4 -0.00091 0.00019 -0.00105
Cs1 0.00069 0.00005 -0.00050
Cs2 -0.00056 0.00059 -0.00055
Cs3 -0.02951 0.01021 0.00521
Au1 0.00043 -0.00012 -0.00011
Au2 0.00435 0.00229 0.00171
Hg1 0.00079 0.00085 0.00125
Hg2 -0.00073 0.00024 0.00091
Hg3 -0.00128 0.00008 0.00033
Hg4 -0.00115 0.00021 0.00066
Hg5 0.00339 -0.00197 0.00062
Hg6 -0.00117 -0.00119 -0.00047
Hg7 0.00648 0.00020 0.00090
Hg8 -0.00047 0.00018 0.00021
Hg9 0.00130 0.00129 0.00118

Cs3 moved by -0.01500 0.00002 -0.00002; energy -203253.097604
Cl1 0.00141 -0.00013 -0.00033
Cl2 0.00039 0.00037 -0.00082
Cl3 -0.00252 0.00104 -0.00310
Cl4 -0.00429 -0.00297 0.00636
Cl5 -0.00045 0.00024 -0.00016
Cl6 -0.00110 -0.00088 0.00006
Cl7 -0.00116 0.00144 0.00286
Cl8 -0.00151 -0.00118 0.00024
Cl9 0.00080 0.00052 0.00048
Cl10 -0.00065 -0.00098 0.00198
Cl11 0.00262 0.00081 0.00131
Cl12 0.00019 0.00132 -0.00083
Cl13 -0.00084 -0.00214 -0.00137
Cl14 -0.00297 0.00669 -0.00169
Cl15 0.00031 -0.00041 0.00005
Cl16 0.00276 0.00049 0.00060
Cl17 -0.00054 -0.00060 -0.00083
Cl18 0.00044 0.00041 -0.00097
Cl19 -0.00057 -0.00011 0.00024
Cl20 0.00058 0.00122 0.00039
Cl21 0.00117 -0.00009 -0.00006
Cl22 0.00066 0.00058 -0.00013
Cl23 -0.00066 -0.00036 0.00012
Cl24 0.00117 0.00052 0.00086
Cl25 0.00027 0.00049 0.00027
Cl26 -0.00927 0.00703 0.00510
Cl27 0.00078 -0.00006 0.00053
K1 -0.00059 0.00046 -0.00007
K2 -0.00132 -0.00019 -0.00084
K3 0.00062 -0.00017 0.00059
K4 -0.00022 0.00043 -0.00028
Cs1 -0.00024 0.00017 0.00026
Cs2 -0.00017 0.00038 0.00052
Cs3 0.02984 -0.01270 -0.00497
Au1 0.00058 0.00010 -0.00026
Au2 -0.00304 0.00014 -0.00258
Hg1 0.00255 0.00139 -0.00050
Hg2 0.00158 -0.00049 0.00057
Hg3 -0.00113 0.00014 0.00018
Hg4 -0.00028 0.00038 -0.00002
Hg5 -0.00587 -0.00013 -0.00086
Hg6 -0.00263 -0.00071 -0.00128
Hg7 -0.00662 -0.00105 -0.00184
Hg8 -0.00019 0.00011 0.00013
Hg9 0.00008 -0.00151 0.00010

Cs3 moved by -0.00057 0.01499 0.00000; energy -203253.097543
Cl1 0.00020 -0.00192 0.00018
Cl2 0.00060 0.00060 -0.00120
Cl3 -0.00258 0.00088 -0.00290
Cl4 0.00338 0.00094 -0.00015
Cl5 -0.00047 0.00016 -0.00042
Cl6 -0.00123 -0.00106 0.00037
Cl7 -0.00268 0.00285 0.00672
Cl8 -0.00147 -0.00113 -0.00006
Cl9 -0.00021 -0.00048 -0.00074
Cl10 0.00024 0.00035 -0.00271
Cl11 0.00213 0.00054 0.00116
Cl12 0.00060 0.00290 -0.00066
Cl13 0.00013 0.01031 0.00255
Cl14 -0.00585 0.01110 -0.00289
Cl15 0.00026 -0.00042 -0.00004
Cl16 0.00112 0.00091 -0.00028
Cl17 -0.00022 -0.00065 -0.00047
Cl18 -0.00004 0.00008 -0.00112
Cl19 -0.00020 -0.00046 -0.00027
Cl20 0.00077 0.00121 -0.00006
Cl21 0.00117 -0.00009 0.00006
Cl22 0.00061 0.00060 -0.00028
Cl23 -0.00047 -0.00039 0.00020
Cl24 0.00047 0.00096 0.00052
Cl25 0.00020 0.00046 0.00007
Cl26 -0.00722 0.00428 0.00365
Cl27 0.00081 -0.00011 0.00045
K1 -0.00033 -0.00005 -0.00042
K2 -0.00126 -0.00015 -0.00073
K3 0.00068 -0.00012 0.00084
K4 -0.00067 0.00188 -0.00085
Cs1 0.00028 -0.00028 0.00007
Cs2 -0.00044 0.00246 -0.00024
Cs3 0.01252 -0.03662 -0.00362
Au1 0.00080 0.00021 -0.00039
Au2 -0.00004 -0.00005 0.00007
Hg1 0.00110 0.00043 0.00056
Hg2 0.00180 -0.00017 0.00187
Hg3 -0.00121 0.00017 0.00054
Hg4 -0.00073 0.00047 -0.00001
Hg5 -0.00343 -0.00139 -0.00056
Hg6 -0.00086 0.00009 -0.00002
Hg7 -0.00127 -0.00032 -0.00101
Hg8 -0.00050 0.00019 0.00038
Hg9 0.00350 0.00083 0.00188

Cs3 moved by 0.00057 -0.01499 0.00000; energy -203253.097576
Cl1 0.00087 0.00186 -0.00061
Cl2 0.00026 0.00008 -0.00022
Cl3 -0.00001 -0.00333 0.00174
Cl4 -0.00146 -0.00130 0.00323
Cl5 -0.00060 -0.00004 -0.00062
Cl6 -0.00099 -0.00065 -0.00067
Cl7 0.00298 -0.00318 -0.00606
Cl8 -0.00158 -0.00126 0.00006
Cl9 0.00175 0.00132 0.00127
Cl10 -0.00122 -0.00121 0.00362
Cl11 0.00235 0.00096 0.00133
Cl12 0.00011 -0.00118 -0.00010
Cl13 -0.00027 -0.00964 -0.00328
Cl14 0.00542 -0.01215 0.00318
Cl15 0.00033 -0.00038 -0.00007
Cl16 0.00150 0.00019 0.00048
Cl17 -0.00029 -0.00055 -0.00094
Cl18 0.00006 0.00033 -0.00105
Cl19 -0.00058 0.00073 0.00052
Cl20 0.00070 0.00140 0.00072
Cl21 0.00129 -0.00005 -0.00019
Cl22 0.00070 0.00061 -0.00005
Cl23 -0.00061 -0.00033 0.00023
Cl24 -0.00018 -0.00042 0.00133
Cl25 0.00027 0.00049 0.00027
Cl26 0.00405 -0.00454 -0.00468
Cl27 0.00077 0.00001 0.00064
K1 0.00018 0.00062 -0.00046
K2 -0.00127 -0.00024 -0.00075
K3 0.00066 -0.00023 0.00062
K4 -0.00049 -0.00127 -0.00047
Cs1 0.00018 0.00050 -0.00031
Cs2 -0.00028 -0.00150 0.00019
Cs3 -0.01258 0.03439 0.00352
Au1 0.00021 -0.00024 0.00002
Au2 0.00148 0.00250 -0.00083
Hg1 0.00225 0.00182 0.00019
Hg2 -0.00096 -0.00008 -0.00039
Hg3 -0.00120 0.00005 -0.00004
Hg4 -0.00071 0.00013 0.00065
Hg5 0.00099 -0.00068 0.00032
Hg6 -0.00298 -0.00200 -0.00175
Hg7 0.00112 -0.00057 0.00006
Hg8 -0.00016 0.00010 -0.00003
Hg9 -0.00207 -0.00105 -0.00058

Cs3 moved by -0.00185 -0.00305 0.01457; energy -203253.097511
Cl1 0.00018 0.00069 0.00128
Cl2 0.00113 0.00066 -0.00246
Cl3 0.00041 -0.00408 0.00396
Cl4 -0.00327 -0.00192 0.00661
Cl5 -0.00076 -0.00003 -0.00114
Cl6 -0.00134 -0.00043 -0.00047
Cl7 -0.00380 0.00554 0.01030
Cl8 -0.00190 -0.00152 -0.00080
Cl9 0.00090 0.00043 0.00130
Cl10 -0.00348 -0.00487 0.01502
Cl11 0.00213 0.00103 0.00122
Cl12 -0.00023 0.00001 0.00172
Cl13 0.00012 0.00143 0.00025
Cl14 0.00224 -0.00510 0.00153
Cl15 0.00002 -0.00041 -0.00078
Cl16 0.00194 0.00042 0.00110
Cl17 -0.00023 -0.00035 -0.00155
Cl18 -0.00008 0.00008 -0.00105
Cl19 -0.00022 -0.00061 -0.00061
Cl20 0.00079 0.00091 0.00007
Cl21 0.00197 -0.00002 -0.00179
Cl22 0.00036 0.00046 -0.00085
Cl23 -0.00056 -0.00019 -0.00062
Cl24 -0.00033 -0.00056 0.00177
Cl25 0.00010 0.00046 -0.00066
Cl26 -0.00507 0.00338 0.00289
Cl27 0.00067 -0.00024 -0.00007
K1 -0.00052 0.00032 0.00067
K2 -0.00125 -0.00025 0.00019
K3 0.00081 -0.00018 0.00163
K4 -0.00083 -0.00016 -0.00099
Cs1 -0.00026 0.00035 0.00083
Cs2 -0.00080 -0.00001 -0.00074
Cs3 0.00647 0.00156 -0.04288
Au1 0.00053 -0.00021 -0.00019
Au2 0.00351 0.00290 0.00045
Hg1 0.00397 0.00287 0.00382
Hg2 0.00223 0.00090 0.00378
Hg3 -0.00112 0.00048 0.00178
Hg4 -0.00068 0.00021 0.00236
Hg5 -0.00110 -0.00167 -0.00178
Hg6 -0.00162 -0.00160 -0.00192
Hg7 -0.00176 -0.00119 -0.00555
Hg8 -0.00042 -0.00021 0.00219
Hg9 0.00117 0.00074 0.00017

Cs3 moved by 0.00185 0.00305 -0.01457; energy -203253.097503
Cl1 0.00091 -0.00075 -0.00172
Cl2 -0.00027 0.00002 0.00105
Cl3 -0.00310 0.00174 -0.00525
Cl4 0.00536 0.00164 -0.00359
Cl5 -0.00031 0.00015 0.00010
Cl6 -0.00089 -0.00128 0.00017
Cl7 0.00418 -0.00616 -0.00994
Cl8 -0.00114 -0.00087 0.00080
Cl9 0.00063 0.00046 -0.00080
Cl10 0.00240 0.00378 -0.01321
Cl11 0.00235 0.00046 0.00126
Cl12 0.00096 0.00171 -0.00244
Cl13 -0.00037 -0.00134 -0.00124
Cl14 -0.00300 0.00450 -0.00145
Cl15 0.00058 -0.00038 0.00067
Cl16 0.00067 0.00067 -0.00090
Cl17 -0.00028 -0.00086 0.00015
Cl18 0.00010 0.00032 -0.00111
Cl19 -0.00055 0.00089 0.00085
Cl20 0.00068 0.00169 0.00060
Cl21 0.00048 -0.00012 0.00166
Cl22 0.00096 0.00075 0.00051
Cl23 -0.00052 -0.00053 0.00104
Cl24 0.00063 0.00112 0.00007
Cl25 0.00037 0.00049 0.00101
Cl26 0.00204 -0.00366 -0.00405
Cl27 0.00090 0.00015 0.00117
K1 0.00038 0.00025 -0.00156
K2 -0.00127 -0.00014 -0.00166
K3 0.00053 -0.00017 -0.00018
K4 -0.00031 0.00076 -0.00035
Cs1 0.00071 -0.00013 -0.00108
Cs2 0.00007 0.00098 0.00072
Cs3 -0.00620 -0.00334 0.04292
Au1 0.00048 0.00019 -0.00018
Au2 -0.00213 -0.00048 -0.00124
Hg1 -0.00058 -0.00060 -0.00303
Hg2 -0.00141 -0.00116 -0.00232
Hg3 -0.00129 -0.00026 -0.00127
Hg4 -0.00077 0.00039 -0.00173
Hg5 -0.00138 -0.00040 0.00152
Hg6 -0.00220 -0.00030 0.00019
Hg7 0.00163 0.00032 0.00462
Hg8 -0.00024 0.00048 -0.00185
Hg9 0.00021 -0.00097 0.00109

Au1 moved by 0.01500 -0.00002 0.00002; energy -203253.096734
Cl1 0.00041 0.00009 0.00001
Cl2 0.00012 0.00034 -0.00026
Cl3 -0.00130 -0.00128 -0.00057
Cl4 0.00104 -0.00020 0.00167
Cl5 -0.00068 0.00013 -0.00065
Cl6 0.06587 0.06664 -0.00656
Cl7 0.00016 -0.00015 0.00043
Cl8 -0.00061 -0.00202 0.00009
Cl9 0.00071 0.00050 0.00018
Cl10 -0.00004 -0.00127 0.00038
Cl11 0.00223 0.00072 0.00124
Cl12 0.00037 -0.00005 0.00034
Cl13 -0.00107 -0.00046 -0.00221
Cl14 0.00024 0.00006 0.00027
Cl15 -0.00017 -0.00054 -0.00032
Cl16 0.00086 0.00053 0.00025
Cl17 -0.00012 -0.00067 -0.00061
Cl18 0.00625 -0.00045 0.00045
Cl19 -0.00053 0.00002 0.00029
Cl20 0.06888 0.06761 -0.00918
Cl21 0.00116 -0.00055 0.00040
Cl22 0.00027 0.00064 -0.00009
Cl23 0.00476 -0.00055 0.00198
Cl24 0.00007 0.00026 0.00106
Cl25 -0.00213 -0.00004 -0.00268
Cl26 -0.00191 -0.00031 -0.00077
Cl27 0.00094 -0.00001 0.00083
K1 -0.00019 0.00014 -0.00025
K2 -0.00144 0.00026 -0.00067
K3 0.00294 -0.00101 0.00287
K4 0.00129 -0.00029 0.00092
Cs1 0.00152 0.00107 0.00012
Cs2 -0.00043 0.00040 0.00002
Cs3 0.00007 -0.00078 0.00018
Au1 -0.14671 -0.12791 0.02163
Au2 0.00077 0.00127 -0.00041
Hg1 -0.00214 0.00609 0.00106
Hg2 0.00061 -0.00014 0.00066
Hg3 -0.00064 0.00020 -0.00108
Hg4 -0.00032 0.00041 0.00024
Hg5 -0.00051 -0.00104 -0.00249
Hg6 -0.00177 -0.00094 -0.00092
Hg7 0.00030 -0.00033 -0.00066
Hg8 0.00145 -0.00394 -0.00437
Hg9 -0.00053 -0.00245 -0.00282

Au1 moved by -0.01500 0.00002 -0.00002; energy -203253.096718
Cl1 0.00067 -0.00017 -0.00044
Cl2 0.00075 0.00035 -0.00117
Cl3 -0.00123 -0.00119 -0.00051
Cl4 0.00084 -0.00015 0.00142
Cl5 -0.00039 -0.00001 -0.00039
Cl6 -0.06611 -0.06452 0.00587
Cl7 0.00012 -0.00017 0.00038
Cl8 -0.00243 -0.00036 -0.00008
Cl9 0.00083 0.00039 0.00033
Cl10 -0.00095 0.00035 0.00054
Cl11 0.00225 0.00078 0.00124
Cl12 0.00033 0.00178 -0.00111
Cl13 0.00082 0.00060 0.00126
Cl14 -0.00107 -0.00063 -0.00017
Cl15 0.00077 -0.00025 0.00021
Cl16 0.00178 0.00058 -0.00007
Cl17 -0.00038 -0.00054 -0.00079
Cl18 -0.00611 0.00080 -0.00261
Cl19 -0.00024 0.00025 -0.00005
Cl20 -0.06938 -0.06891 0.01049
Cl21 0.00130 0.00039 -0.00053
Cl22 0.00104 0.00057 -0.00023
Cl23 -0.00596 -0.00014 -0.00158
Cl24 0.00023 0.00030 0.00079
Cl25 0.00259 0.00097 0.00299
Cl26 -0.00106 -0.00001 -0.00037
Cl27 0.00064 -0.00008 0.00027
K1 0.00004 0.00044 -0.00064
K2 -0.00108 -0.00065 -0.00081
K3 -0.00154 0.00068 -0.00136
K4 -0.00247 0.00088 -0.00229
Cs1 -0.00107 -0.00085 -0.00036
Cs2 -0.00030 0.00056 -0.00005
Cs3 0.00022 -0.00136 0.00001
Au1 0.14784 0.12794 -0.02241
Au2 0.00065 0.00117 -0.00037
Hg1 0.00550 -0.00383 -0.00030
Hg2 0.00022 -0.00011 0.00081
Hg3 -0.00177 0.00002 0.00157
Hg4 -0.00112 0.00018 0.00039
Hg5 -0.00195 -0.00102 0.00227
Hg6 -0.00205 -0.00095 -0.00084
Hg7 -0.00044 -0.00056 -0.00027
Hg8 -0.00234 0.00444 0.00510
Hg9 0.00201 0.00205 0.00385

Au1 moved by -0.00057 0.01499 0.00000; energy -203253.096386
Cl1 0.00074 0.00046 -0.00052
Cl2 0.00054 0.00086 -0.00092
Cl3 -0.00129 -0.00129 -0.00047
Cl4 0.00096 -0.00018 0.00170
Cl5 -0.00043 0.00012 -0.00035
Cl6 0.06388 0.09419 -0.00913
Cl7 0.00019 -0.00012 0.00059
Cl8 -0.00113 -0.00211 -0.00020
Cl9 0.00086 0.00055 0.00043
Cl10 -0.00022 -0.00103 0.00014
Cl11 0.00227 0.00075 0.00140
Cl12 0.00056 -0.00033 -0.00038
Cl13 0.00300 0.00143 0.00257
Cl14 -0.00012 -0.00008 0.00058
Cl15 0.00000 -0.00050 -0.00030
Cl16 0.00056 0.00047 0.00043
Cl17 -0.00021 -0.00061 -0.00055
Cl18 -0.00457 0.00059 -0.00255
Cl19 -0.00063 -0.00001 0.00057
Cl20 0.06491 0.09492 -0.01426
Cl21 0.00125 -0.00082 -0.00006
Cl22 -0.00012 0.00046 0.00038
Cl23 -0.00457 0.00009 -0.00112
Cl24 0.00000 0.00021 0.00127
Cl25 0.00357 0.00144 0.00515
Cl26 -0.00176 -0.00031 -0.00075
Cl27 0.00085 -0.00008 0.00098
K1 -0.00008 0.00022 -0.00070
K2 -0.00141 0.00004 -0.00077
K3 0.00141 -0.00158 0.00196
K4 0.00034 -0.00083 0.00087
Cs1 0.00152 0.00173 0.00050
Cs2 -0.00036 0.00040 -0.00037
Cs3 0.00004 -0.00086 -0.00008
Au1 -0.12191 -0.19728 0.01273
Au2 0.00077 0.00134 -0.00039
Hg1 0.00006 0.00617 0.00149
Hg2 0.00041 -0.00026 0.00038
Hg3 -0.00068 0.00045 -0.00164
Hg4 -0.00037 0.00037 0.00012
Hg5 -0.00007 -0.00087 -0.00327
Hg6 -0.00188 -0.00105 -0.00124
Hg7 0.00026 -0.00038 -0.00072
Hg8 -0.00450 0.00149 0.00244
Hg9 -0.00262 0.00182 0.00405

Au1 moved by 0.00057 -0.01499 0.00000; energy -203253.096386
Cl1 0.00034 -0.00053 0.00009
Cl2 0.00032 -0.00017 -0.00051
Cl3 -0.00124 -0.00118 -0.00062
Cl4 0.00093 -0.00017 0.00139
Cl5 -0.00064 0.00000 -0.00069
Cl6 -0.06142 -0.09144 0.00826
Cl7 0.00008 -0.00019 0.00022
Cl8 -0.00190 -0.00029 0.00023
Cl9 0.00067 0.00034 0.00009
Cl10 -0.00079 0.00013 0.00076
Cl11 0.00221 0.00074 0.00109
Cl12 0.00014 0.00207 -0.00040
Cl13 -0.00330 -0.00130 -0.00361
Cl14 -0.00071 -0.00049 -0.00049
Cl15 0.00060 -0.00030 0.00019
Cl16 0.00209 0.00064 -0.00025
Cl17 -0.00029 -0.00060 -0.00086
Cl18 0.00459 -0.00016 0.00040
Cl19 -0.00015 0.00028 -0.00033
Cl20 -0.06819 -0.09679 0.01588
Cl21 0.00121 0.00066 -0.00007
Cl22 0.00142 0.00076 -0.00071
Cl23 0.00352 -0.00082 0.00154
Cl24 0.00029 0.00034 0.00058
Cl25 -0.00311 -0.00051 -0.00476
Cl26 -0.00122 -0.00001 -0.00039
Cl27 0.00073 -0.00001 0.00011
K1 -0.00007 0.00035 -0.00018
K2 -0.00111 -0.00043 -0.00071
K3 -0.00006 0.00124 -0.00050
K4 -0.00150 0.00143 -0.00222
Cs1 -0.00108 -0.00151 -0.00074
Cs2 -0.00037 0.00056 0.00034
Cs3 0.00025 -0.00128 0.00027
Au1 0.12305 0.19735 -0.01346
Au2 0.00065 0.00110 -0.00039
Hg1 0.00330 -0.00390 -0.00073
Hg2 0.00041 0.00001 0.00110
Hg3 -0.00172 -0.00024 0.00213
Hg4 -0.00107 0.00023 0.00051
Hg5 -0.00239 -0.00119 0.00305
Hg6 -0.00193 -0.00085 -0.00052
Hg7 -0.00040 -0.00050 -0.00021
Hg8 0.00363 -0.00107 -0.00186
Hg9 0.00421 -0.00227 -0.00304

Au1 moved by -0.00185 -0.00305 0.01457; energy -203253.097288
Cl1 0.00075 -0.00019 -0.00040
Cl2 0.00072 0.00037 -0.00105
Cl3 -0.00127 -0.00122 -0.00050
Cl4 0.00094 -0.00016 0.00153
Cl5 -0.00051 0.00002 -0.00052
Cl6 -0.02846 -0.03676 0.01678
Cl7 0.00011 -0.00016 0.00036
Cl8 -0.00175 -0.00042 0.00014
Cl9 0.00077 0.00039 0.00027
Cl10 -0.00061 0.00036 0.00069
Cl11 0.00224 0.00076 0.00123
Cl12 0.00045 0.00034 -0.00028
Cl13 0.00242 0.00149 0.00306
Cl14 -0.00006 -0.00045 0.00013
Cl15 0.00064 -0.00031 0.00020
Cl16 0.00127 0.00058 0.00007
Cl17 -0.00024 -0.00061 -0.00075
Cl18 -0.00409 0.00057 -0.00233
Cl19 -0.00033 0.00023 0.00006
Cl20 -0.03122 -0.04160 0.01919
Cl21 0.00136 -0.00065 -0.00014
Cl22 0.00051 0.00063 -0.00023
Cl23 -0.00410 -0.00026 -0.00113
Cl24 0.00022 0.00031 0.00081
Cl25 0.00469 0.00248 0.00740
Cl26 -0.00118 -0.00004 -0.00034
Cl27 0.00085 0.00003 0.00032
K1 -0.00001 0.00034 -0.00044
K2 -0.00113 -0.00038 -0.00074
K3 0.00170 0.00073 0.00086
K4 -0.00022 0.00123 -0.00099
Cs1 -0.00045 -0.00090 0.00010
Cs2 -0.00034 0.00059 0.00003
Cs3 0.00025 -0.00135 0.00009
Au1 0.06633 0.07056 -0.05097
Au2 0.00067 0.00118 -0.00038
Hg1 0.00284 -0.00155 0.00014
Hg2 0.00037 -0.00015 0.00079
Hg3 -0.00140 -0.00001 0.00050
Hg4 -0.00104 0.00025 0.00024
Hg5 -0.00216 -0.00153 0.00055
Hg6 -0.00196 -0.00093 -0.00086
Hg7 -0.00033 -0.00047 -0.00056
Hg8 -0.00596 0.00433 0.00356
Hg9 -0.00129 0.00234 0.00349

Au1 moved by 0.00185 0.00305 -0.01457; energy -203253.097296
Cl1 0.00033 0.00012 -0.00004
Cl2 0.00014 0.00032 -0.00037
Cl3 -0.00127 -0.00125 -0.00058
Cl4 0.00094 -0.00019 0.00155
Cl5 -0.00056 0.00010 -0.00052
Cl6 0.02670 0.03562 -0.01656
Cl7 0.00017 -0.00016 0.00045
Cl8 -0.00128 -0.00196 -0.00013
Cl9 0.00076 0.00050 0.00025
Cl10 -0.00039 -0.00128 0.00022
Cl11 0.00224 0.00074 0.00125
Cl12 0.00025 0.00140 -0.00050
Cl13 -0.00272 -0.00138 -0.00407
Cl14 -0.00077 -0.00010 -0.00006
Cl15 -0.00005 -0.00048 -0.00031
Cl16 0.00136 0.00053 0.00011
Cl17 -0.00026 -0.00060 -0.00065
Cl18 0.00411 -0.00017 0.00018
Cl19 -0.00044 0.00004 0.00019
Cl20 0.03201 0.04335 -0.01898
Cl21 0.00110 0.00049 0.00001
Cl22 0.00080 0.00058 -0.00009
Cl23 0.00301 -0.00045 0.00154
Cl24 0.00007 0.00024 0.00104
Cl25 -0.00414 -0.00150 -0.00697
Cl26 -0.00179 -0.00028 -0.00080
Cl27 0.00073 -0.00012 0.00077
K1 -0.00014 0.00023 -0.00044
K2 -0.00139 0.00000 -0.00074
K3 -0.00032 -0.00107 0.00060
K4 -0.00095 -0.00063 -0.00034
Cs1 0.00090 0.00111 -0.00035
Cs2 -0.00039 0.00038 -0.00006
Cs3 0.00004 -0.00079 0.00011
Au1 -0.06501 -0.07034 0.05047
Au2 0.00074 0.00125 -0.00041
Hg1 0.00052 0.00382 0.00062
Hg2 0.00046 -0.00010 0.00068
Hg3 -0.00101 0.00023 -0.00002
Hg4 -0.00040 0.00034 0.00040
Hg5 -0.00027 -0.00052 -0.00079
Hg6 -0.00186 -0.00097 -0.00089
Hg7 0.00019 -0.00041 -0.00037
Hg8 0.00494 -0.00384 -0.00300
Hg9 0.00291 -0.00279 -0.00241

Au2 moved by 0.01500 -0.00002 0.00002; energy -203253.096779
Cl1 0.00047 -0.00101 0.00054
Cl2 0.00018 0.00039 -0.00035
Cl3 0.06488 0.06888 -0.01734
Cl4 0.00749 -0.00104 0.00330
Cl5 -0.00234 -0.00047 -0.00278
Cl6 -0.00119 -0.00087 0.00001
Cl7 0.00456 -0.00060 0.00161
Cl8 -0.00153 -0.00122 0.00006
Cl9 0.00115 -0.00019 0.00008
Cl10 -0.00054 -0.00040 0.00039
Cl11 0.00305 -0.00016 0.00106
Cl12 0.00017 0.00095 -0.00005
Cl13 -0.00050 -0.00007 -0.00060
Cl14 -0.00090 -0.00030 0.00017
Cl15 0.00048 -0.00036 0.00033
Cl16 0.00189 0.00071 0.00046
Cl17 -0.00069 -0.00057 -0.00071
Cl18 0.00012 0.00018 -0.00091
Cl19 -0.00065 -0.00081 0.00076
Cl20 0.00069 0.00125 0.00034
Cl21 0.00104 -0.00011 0.00016
Cl22 0.00078 0.00056 -0.00002
Cl23 -0.00050 -0.00033 0.00031
Cl24 0.06229 0.06440 -0.01161
Cl25 0.00012 0.00055 0.00009
Cl26 -0.00234 -0.00080 -0.00220
Cl27 0.00040 -0.00017 0.00036
K1 0.00254 -0.00028 0.00203
K2 -0.00131 -0.00005 -0.00080
K3 0.00056 -0.00033 0.00083
K4 -0.00066 0.00056 -0.00066
Cs1 0.00017 0.00003 -0.00021
Cs2 0.00074 0.00121 0.00033
Cs3 0.00390 -0.00168 0.00339
Au1 0.00056 0.00005 -0.00020
Au2 -0.14097 -0.12724 0.03054
Hg1 0.00184 0.00113 0.00023
Hg2 0.00133 -0.00300 -0.00218
Hg3 -0.00081 0.00022 0.00000
Hg4 0.00021 0.00041 -0.00134
Hg5 -0.00053 -0.00101 -0.00238
Hg6 -0.00548 0.00391 0.00037
Hg7 -0.00154 -0.00239 -0.00370
Hg8 -0.00016 0.00009 0.00000
Hg9 0.00106 -0.00003 0.00032

Au2 moved by -0.01500 0.00002 -0.00002; energy -203253.096758
Cl1 0.00062 0.00092 -0.00098
Cl2 0.00067 0.00029 -0.00106
Cl3 -0.06579 -0.06770 0.01534
Cl4 -0.00574 0.00075 -0.00022
Cl5 0.00128 0.00061 0.00178
Cl6 -0.00103 -0.00084 -0.00031
Cl7 -0.00420 0.00025 -0.00077
Cl8 -0.00152 -0.00117 -0.00006
Cl9 0.00039 0.00109 0.00044
Cl10 -0.00045 -0.00050 0.00054
Cl11 0.00143 0.00164 0.00142
Cl12 0.00054 0.00077 -0.00072
Cl13 0.00023 0.00018 -0.00038
Cl14 0.00008 -0.00026 -0.00005
Cl15 0.00012 -0.00044 -0.00045
Cl16 0.00076 0.00040 -0.00027
Cl17 0.00020 -0.00064 -0.00071
Cl18 -0.00010 0.00022 -0.00126
Cl19 -0.00012 0.00109 -0.00052
Cl20 0.00079 0.00135 0.00033
Cl21 0.00142 -0.00003 -0.00030
Cl22 0.00053 0.00065 -0.00031
Cl23 -0.00058 -0.00039 0.00012
Cl24 -0.06357 -0.06741 0.01418
Cl25 0.00034 0.00039 0.00026
Cl26 -0.00065 0.00045 0.00104
Cl27 0.00117 0.00008 0.00073
K1 -0.00277 0.00084 -0.00298
K2 -0.00121 -0.00034 -0.00068
K3 0.00078 -0.00002 0.00063
K4 -0.00048 0.00005 -0.00068
Cs1 0.00029 0.00019 -0.00003
Cs2 -0.00146 -0.00023 -0.00036
Cs3 -0.00348 -0.00045 -0.00309
Au1 0.00045 -0.00007 -0.00017
Au2 0.14227 0.12957 -0.03112
Hg1 0.00152 0.00113 0.00053
Hg2 -0.00036 0.00258 0.00338
Hg3 -0.00159 0.00000 0.00050
Hg4 -0.00166 0.00019 0.00201
Hg5 -0.00194 -0.00107 0.00209
Hg6 0.00166 -0.00581 -0.00213
Hg7 0.00134 0.00166 0.00299
Hg8 -0.00050 0.00020 0.00034
Hg9 0.00034 -0.00020 0.00096

Au2 moved by -0.00057 0.01499 0.00000; energy -203253.096345
Cl1 0.00070 -0.00129 -0.00020
Cl2 0.00047 0.00084 -0.00078
Cl3 0.06735 0.10167 -0.02412
Cl4 -0.00390 0.00018 -0.00021
Cl5 0.00287 0.00129 0.00401
Cl6 -0.00125 -0.00089 0.00021
Cl7 -0.00376 0.00025 -0.00080
Cl8 -0.00150 -0.00120 0.00019
Cl9 0.00118 -0.00019 0.00007
Cl10 -0.00042 -0.00035 0.00057
Cl11 0.00261 -0.00039 0.00091
Cl12 0.00047 0.00132 -0.00061
Cl13 -0.00033 -0.00008 -0.00057
Cl14 -0.00126 -0.00043 0.00054
Cl15 0.00041 -0.00043 0.00051
Cl16 0.00175 0.00064 0.00077
Cl17 -0.00128 -0.00078 -0.00016
Cl18 0.00003 0.00019 -0.00089
Cl19 -0.00024 -0.00101 0.00007
Cl20 0.00071 0.00126 0.00042
Cl21 0.00094 -0.00015 0.00044
Cl22 0.00073 0.00061 0.00002
Cl23 -0.00047 -0.00031 0.00046
Cl24 0.06028 0.09540 -0.01643
Cl25 0.00032 0.00058 0.00039
Cl26 0.00101 0.00089 0.00233
Cl27 0.00057 -0.00014 0.00041
K1 0.00083 -0.00107 0.00098
K2 -0.00132 -0.00003 -0.00096
K3 0.00064 -0.00026 0.00044
K4 -0.00068 0.00044 -0.00083
Cs1 0.00023 0.00004 -0.00057
Cs2 0.00097 0.00197 0.00076
Cs3 0.00108 -0.00228 0.00160
Au1 0.00055 0.00011 -0.00019
Au2 -0.12257 -0.20395 0.03157
Hg1 0.00173 0.00104 -0.00002
Hg2 -0.00314 0.00098 0.00224
Hg3 -0.00090 0.00015 -0.00007
Hg4 0.00015 0.00088 -0.00220
Hg5 -0.00030 -0.00082 -0.00348
Hg6 -0.00377 0.00405 0.00050
Hg7 -0.00221 0.00135 0.00271
Hg8 -0.00030 -0.00003 -0.00032
Hg9 0.00099 -0.00002 0.00029

Au2 moved by 0.00057 -0.01499 0.00000; energy -203253.096309
Cl1 0.00037 0.00118 -0.00022
Cl2 0.00039 -0.00016 -0.00064
Cl3 -0.06511 -0.09938 0.02149
Cl4 0.00579 -0.00056 0.00328
Cl5 -0.00395 -0.00115 -0.00510
Cl6 -0.00097 -0.00083 -0.00051
Cl7 0.00401 -0.00055 0.00162
Cl8 -0.00155 -0.00119 -0.00019
Cl9 0.00037 0.00108 0.00046
Cl10 -0.00057 -0.00056 0.00035
Cl11 0.00186 0.00189 0.00156
Cl12 0.00024 0.00040 -0.00016
Cl13 0.00006 0.00019 -0.00041
Cl14 0.00043 -0.00013 -0.00043
Cl15 0.00019 -0.00036 -0.00063
Cl16 0.00090 0.00047 -0.00057
Cl17 0.00079 -0.00043 -0.00125
Cl18 -0.00001 0.00022 -0.00127
Cl19 -0.00053 0.00131 0.00015
Cl20 0.00076 0.00135 0.00025
Cl21 0.00151 0.00001 -0.00058
Cl22 0.00058 0.00060 -0.00036
Cl23 -0.00062 -0.00041 -0.00003
Cl24 -0.06470 -0.09969 0.01956
Cl25 0.00014 0.00037 -0.00004
Cl26 -0.00397 -0.00122 -0.00343
Cl27 0.00101 0.00005 0.00068
K1 -0.00100 0.00163 -0.00188
K2 -0.00120 -0.00036 -0.00052
K3 0.00070 -0.00008 0.00101
K4 -0.00047 0.00017 -0.00050
Cs1 0.00023 0.00018 0.00033
Cs2 -0.00169 -0.00100 -0.00078
Cs3 -0.00077 0.00014 -0.00139
Au1 0.00046 -0.00013 -0.00018
Au2 0.12387 0.20646 -0.03206
Hg1 0.00163 0.00122 0.00078
Hg2 0.00417 -0.00139 -0.00099
Hg3 -0.00151 0.00007 0.00057
Hg4 -0.00160 -0.00028 0.00287
Hg5 -0.00216 -0.00126 0.00319
Hg6 -0.00004 -0.00596 -0.00225
Hg7 0.00191 -0.00202 -0.00340
Hg8 -0.00036 0.00031 0.00066
Hg9 0.00041 -0.00020 0.00098

Au2 moved by -0.00185 -0.00305 0.01457; energy -203253.097177
Cl1 0.00060 -0.00055 -0.00025
Cl2 0.00065 0.00027 -0.00092
Cl3 -0.03816 -0.05175 0.02508
Cl4 -0.00351 0.00028 -0.00002
Cl5 0.00337 0.00206 0.00526
Cl6 -0.00106 -0.00084 -0.00024
Cl7 -0.00294 0.00011 -0.00051
Cl8 -0.00152 -0.00118 -0.00001
Cl9 0.00055 0.00122 0.00043
Cl10 -0.00047 -0.00049 0.00049
Cl11 0.00187 0.00171 0.00147
Cl12 0.00054 0.00078 -0.00060
Cl13 0.00011 0.00014 -0.00037
Cl14 -0.00040 -0.00026 0.00000
Cl15 0.00039 -0.00031 -0.00027
Cl16 0.00134 0.00056 -0.00019
Cl17 -0.00039 -0.00056 -0.00088
Cl18 -0.00002 0.00023 -0.00113
Cl19 -0.00023 -0.00025 -0.00003
Cl20 0.00076 0.00133 0.00037
Cl21 0.00128 -0.00002 -0.00014
Cl22 0.00067 0.00061 -0.00021
Cl23 -0.00058 -0.00037 0.00016
Cl24 -0.03328 -0.04616 0.02296
Cl25 0.00025 0.00042 0.00018
Cl26 0.00083 0.00116 0.00277
Cl27 0.00107 0.00005 0.00074
K1 0.00095 0.00130 -0.00045
K2 -0.00120 -0.00031 -0.00070
K3 0.00073 -0.00011 0.00071
K4 -0.00050 0.00004 -0.00068
Cs1 0.00026 0.00020 -0.00011
Cs2 -0.00131 -0.00067 0.00005
Cs3 0.00158 -0.00022 0.00059
Au1 0.00047 -0.00005 -0.00017
Au2 0.07425 0.09174 -0.06009
Hg1 0.00161 0.00114 0.00040
Hg2 -0.00329 0.00262 0.00263
Hg3 -0.00151 0.00006 0.00021
Hg4 -0.00089 0.00013 0.00070
Hg5 -0.00189 -0.00144 0.00084
Hg6 -0.00006 -0.00423 -0.00129
Hg7 -0.00103 0.00165 0.00238
Hg8 -0.00038 0.00014 0.00022
Hg9 0.00049 -0.00018 0.00064

Au2 moved by 0.00185 0.00305 -0.01457; energy -203253.097198
Cl1 0.00048 0.00045 -0.00017
Cl2 0.00021 0.00040 -0.00049
Cl3 0.03670 0.05070 -0.02578
Cl4 0.00540 -0.00062 0.00309
Cl5 -0.00452 -0.00197 -0.00635
Cl6 -0.00116 -0.00087 -0.00006
Cl7 0.00322 -0.00044 0.00134
Cl8 -0.00153 -0.00121 0.00002
Cl9 0.00099 -0.00033 0.00010
Cl10 -0.00052 -0.00041 0.00044
Cl11 0.00261 -0.00022 0.00101
Cl12 0.00016 0.00094 -0.00017
Cl13 -0.00038 -0.00002 -0.00061
Cl14 -0.00041 -0.00030 0.00011
Cl15 0.00021 -0.00049 0.00016
Cl16 0.00130 0.00054 0.00039
Cl17 -0.00010 -0.00065 -0.00053
Cl18 0.00004 0.00018 -0.00104
Cl19 -0.00054 0.00056 0.00025
Cl20 0.00072 0.00128 0.00030
Cl21 0.00117 -0.00012 0.00000
Cl22 0.00064 0.00060 -0.00013
Cl23 -0.00051 -0.00035 0.00027
Cl24 0.03271 0.04556 -0.02156
Cl25 0.00022 0.00052 0.00017
Cl26 -0.00378 -0.00148 -0.00389
Cl27 0.00051 -0.00014 0.00035
K1 -0.00114 -0.00073 -0.00044
K2 -0.00133 -0.00009 -0.00077
K3 0.00062 -0.00024 0.00074
K4 -0.00064 0.00058 -0.00066
Cs1 0.00020 0.00001 -0.00014
Cs2 0.00059 0.00164 -0.00008
Cs3 -0.00124 -0.00191 -0.00039
Au1 0.00054 0.00002 -0.00020
Au2 -0.07308 -0.08954 0.05937
Hg1 0.00175 0.00112 0.00036
Hg2 0.00440 -0.00305 -0.00134
Hg3 -0.00090 0.00016 0.00031
Hg4 -0.00054 0.00047 -0.00004
Hg5 -0.00059 -0.00064 -0.00110
Hg6 -0.00376 0.00232 -0.00047
Hg7 0.00069 -0.00233 -0.00312
Hg8 -0.00029 0.00014 0.00012
Hg9 0.00091 -0.00004 0.00063

Hg1 moved by 0.01500 -0.00002 0.00002; energy -203253.096512
Cl1 0.00023 -0.00044 0.00025
Cl2 -0.00005 -0.00011 -0.00005
Cl3 -0.00154 -0.00126 -0.00050
Cl4 0.00164 -0.00014 0.00304
Cl5 -0.00086 -0.00003 -0.00072
Cl6 0.00162 0.00128 -0.00003
Cl7 0.00018 -0.00027 0.00037
Cl8 0.08266 0.05225 0.06888
Cl9 0.00058 0.00033 0.00017
Cl10 0.08554 0.05763 0.06488
Cl11 0.00212 0.00070 0.00118
Cl12 0.00009 0.00002 0.00103
Cl13 0.00120 0.00002 -0.00053
Cl14 0.00104 -0.00001 0.00028
Cl15 -0.00155 -0.00047 -0.00063
Cl16 -0.00060 0.00079 0.00007
Cl17 0.00042 -0.00082 0.00042
Cl18 -0.00081 -0.00074 -0.00063
Cl19 -0.00060 0.00028 0.00023
Cl20 0.00413 0.00323 0.00011
Cl21 0.00206 -0.00080 0.00063
Cl22 -0.00085 0.00102 -0.00067
Cl23 -0.00190 -0.00112 0.00044
Cl24 0.00007 0.00029 0.00089
Cl25 0.00153 0.00031 0.00043
Cl26 -0.00359 -0.00054 -0.00118
Cl27 0.00165 0.00013 0.00076
K1 -0.00023 0.00033 -0.00068
K2 -0.00318 -0.00162 0.00150
K3 0.00165 0.00088 0.00121
K4 0.00033 0.00113 0.00005
Cs1 0.00768 -0.00119 -0.00022
Cs2 -0.00053 0.00053 -0.00019
Cs3 -0.00074 -0.00168 0.00222
Au1 -0.00332 -0.00179 0.00016
Au2 0.00087 0.00127 -0.00043
Hg1 -0.17728 -0.11381 -0.13220
Hg2 0.00102 -0.00007 0.00052
Hg3 -0.00041 -0.00156 -0.00064
Hg4 0.00154 0.00109 -0.00182
Hg5 -0.00012 -0.00294 -0.00149
Hg6 -0.00141 -0.00084 -0.00102
Hg7 0.00269 0.00084 -0.00336
Hg8 -0.00173 0.00413 -0.00154
Hg9 -0.00124 0.00377 -0.00118

Hg1 moved by -0.01500 0.00002 -0.00002; energy -203253.096460
Cl1 0.00085 0.00036 -0.00069
Cl2 0.00091 0.00080 -0.00137
Cl3 -0.00099 -0.00121 -0.00058
Cl4 0.00025 -0.00021 0.00006
Cl5 -0.00021 0.00016 -0.00031
Cl6 -0.00383 -0.00299 -0.00028
Cl7 0.00009 -0.00005 0.00044
Cl8 -0.08311 -0.05183 -0.06517
Cl9 0.00095 0.00056 0.00035
Cl10 -0.08942 -0.06184 -0.06760
Cl11 0.00236 0.00080 0.00130
Cl12 0.00065 0.00166 -0.00191
Cl13 -0.00146 0.00010 -0.00044
Cl14 -0.00185 -0.00055 -0.00016
Cl15 0.00215 -0.00032 0.00051
Cl16 0.00320 0.00032 0.00011
Cl17 -0.00092 -0.00039 -0.00183
Cl18 0.00083 0.00114 -0.00155
Cl19 -0.00018 -0.00002 0.00002
Cl20 -0.00266 -0.00062 0.00057
Cl21 0.00032 0.00067 -0.00062
Cl22 0.00220 0.00019 0.00034
Cl23 0.00081 0.00040 0.00000
Cl24 0.00022 0.00027 0.00096
Cl25 -0.00108 0.00064 -0.00009
Cl26 0.00061 0.00021 0.00005
Cl27 -0.00008 -0.00023 0.00034
K1 0.00008 0.00024 -0.00021
K2 0.00067 0.00125 -0.00300
K3 -0.00031 -0.00124 0.00026
K4 -0.00147 -0.00050 -0.00139
Cs1 -0.00721 0.00140 -0.00002
Cs2 -0.00020 0.00043 0.00016
Cs3 0.00102 -0.00046 -0.00200
Au1 0.00434 0.00176 -0.00053
Au2 0.00055 0.00116 -0.00035
Hg1 0.18094 0.11660 0.13286
Hg2 -0.00020 -0.00018 0.00095
Hg3 -0.00201 0.00180 0.00114
Hg4 -0.00299 -0.00050 0.00248
Hg5 -0.00232 0.00085 0.00122
Hg6 -0.00240 -0.00106 -0.00073
Hg7 -0.00281 -0.00171 0.00239
Hg8 0.00108 -0.00387 0.00187
Hg9 0.00262 -0.00397 0.00246

Hg1 moved by -0.00057 0.01499 0.00000; energy -203253.097176
Cl1 0.00014 -0.00040 0.00021
Cl2 0.00022 -0.00011 -0.00050
Cl3 -0.00130 -0.00111 -0.00072
Cl4 0.00101 -0.00012 0.00145
Cl5 -0.00065 -0.00006 -0.00075
Cl6 -0.00280 -0.00410 -0.00033
Cl7 0.00008 -0.00030 0.00013
Cl8 0.05039 0.04207 0.04548
Cl9 0.00068 0.00026 0.00010
Cl10 0.05476 0.04821 0.04533
Cl11 0.00216 0.00074 0.00101
Cl12 -0.00028 0.00252 0.00004
Cl13 -0.00046 -0.00008 0.00040
Cl14 -0.00029 -0.00062 -0.00047
Cl15 -0.00014 -0.00019 -0.00020
Cl16 0.00037 0.00054 -0.00009
Cl17 -0.00021 -0.00060 -0.00070
Cl18 0.00003 -0.00067 -0.00075
Cl19 -0.00020 0.00019 -0.00035
Cl20 -0.00219 -0.00172 0.00055
Cl21 0.00146 0.00158 -0.00024
Cl22 -0.00005 0.00078 -0.00080
Cl23 -0.00003 -0.00141 0.00042
Cl24 0.00024 0.00027 0.00060
Cl25 -0.00017 -0.00006 0.00044
Cl26 -0.00172 0.00005 -0.00070
Cl27 0.00102 -0.00008 0.00012
K1 -0.00004 0.00042 -0.00031
K2 -0.00196 -0.00159 0.00015
K3 0.00043 0.00071 0.00025
K4 -0.00109 0.00122 -0.00152
Cs1 0.00187 -0.00188 -0.00166
Cs2 -0.00034 0.00060 0.00016
Cs3 -0.00009 -0.00176 0.00163
Au1 0.00562 0.00529 -0.00124
Au2 0.00070 0.00112 -0.00040
Hg1 -0.10628 -0.09232 -0.08668
Hg2 0.00056 0.00010 0.00112
Hg3 -0.00145 -0.00060 0.00164
Hg4 -0.00026 0.00047 0.00023
Hg5 -0.00134 -0.00118 0.00116
Hg6 -0.00181 -0.00086 -0.00054
Hg7 0.00012 -0.00047 -0.00031
Hg8 0.00078 0.00338 -0.00141
Hg9 0.00257 0.00176 -0.00198

Hg1 moved by 0.00057 -0.01499 0.00000; energy -203253.097143
Cl1 0.00093 0.00033 -0.00064
Cl2 0.00065 0.00080 -0.00093
Cl3 -0.00124 -0.00136 -0.00036
Cl4 0.00088 -0.00023 0.00163
Cl5 -0.00041 0.00019 -0.00028
Cl6 0.00061 0.00231 0.00005
Cl7 0.00019 -0.00002 0.00068
Cl8 -0.05186 -0.04448 -0.04411
Cl9 0.00085 0.00062 0.00042
Cl10 -0.05775 -0.04948 -0.04597
Cl11 0.00232 0.00076 0.00148
Cl12 0.00095 -0.00079 -0.00076
Cl13 0.00019 0.00022 -0.00136
Cl14 -0.00052 0.00005 0.00059
Cl15 0.00073 -0.00061 0.00009
Cl16 0.00223 0.00056 0.00028
Cl17 -0.00029 -0.00061 -0.00070
Cl18 -0.00002 0.00110 -0.00141
Cl19 -0.00057 0.00008 0.00059
Cl20 0.00356 0.00445 0.00011
Cl21 0.00102 -0.00171 0.00009
Cl22 0.00140 0.00044 0.00048
Cl23 -0.00103 0.00066 0.00001
Cl24 0.00005 0.00028 0.00124
Cl25 0.00064 0.00100 -0.00012
Cl26 -0.00124 -0.00037 -0.00044
Cl27 0.00055 -0.00001 0.00097
K1 -0.00011 0.00015 -0.00057
K2 -0.00055 0.00123 -0.00167
K3 0.00092 -0.00107 0.00123
K4 -0.00006 -0.00059 0.00015
Cs1 -0.00141 0.00210 0.00142
Cs2 -0.00038 0.00036 -0.00020
Cs3 0.00039 -0.00039 -0.00141
Au1 -0.00460 -0.00530 0.00087
Au2 0.00072 0.00131 -0.00038
Hg1 0.11012 0.09484 0.08760
Hg2 0.00027 -0.00035 0.00036
Hg3 -0.00097 0.00081 -0.00113
Hg4 -0.00117 0.00013 0.00040
Hg5 -0.00109 -0.00087 -0.00145
Hg6 -0.00201 -0.00104 -0.00122
Hg7 -0.00027 -0.00042 -0.00062
Hg8 -0.00148 -0.00306 0.00179
Hg9 -0.00113 -0.00203 0.00321

Hg1 moved by -0.00185 -0.00305 0.01457; energy -203253.097295
Cl1 0.00103 0.00029 -0.00107
Cl2 0.00089 0.00057 -0.00144
Cl3 -0.00093 -0.00091 -0.00150
Cl4 0.00036 -0.00024 -0.00075
Cl5 -0.00083 -0.00010 -0.00151
Cl6 -0.00169 -0.00071 0.00148
Cl7 -0.00012 -0.00038 -0.00068
Cl8 0.04207 0.02688 0.04524
Cl9 0.00052 0.00028 -0.00069
Cl10 0.04248 0.02956 0.04095
Cl11 0.00191 0.00055 -0.00003
Cl12 0.00115 0.00214 -0.00035
Cl13 -0.00023 0.00152 -0.00066
Cl14 -0.00056 -0.00096 -0.00029
Cl15 0.00085 -0.00009 -0.00043
Cl16 0.00171 0.00005 0.00043
Cl17 -0.00098 -0.00032 -0.00267
Cl18 0.00056 0.00061 0.00106
Cl19 0.00037 -0.00040 -0.00153
Cl20 0.00002 0.00164 0.00203
Cl21 0.00176 0.00190 0.00093
Cl22 0.00071 0.00025 -0.00026
Cl23 -0.00011 -0.00016 0.00259
Cl24 0.00042 0.00026 0.00018
Cl25 -0.00005 0.00204 0.00035
Cl26 -0.00034 0.00021 -0.00083
Cl27 0.00062 -0.00070 -0.00059
K1 0.00014 0.00038 0.00099
K2 0.00018 -0.00037 0.00371
K3 0.00092 0.00029 0.00002
K4 -0.00033 0.00032 -0.00139
Cs1 0.00031 -0.00062 -0.00437
Cs2 -0.00021 0.00045 0.00167
Cs3 0.00115 -0.00064 0.00310
Au1 0.00063 0.00025 0.00006
Au2 0.00054 0.00083 -0.00047
Hg1 -0.08164 -0.05444 -0.09501
Hg2 0.00037 0.00032 0.00276
Hg3 -0.00222 0.00247 0.00203
Hg4 -0.00238 -0.00048 0.00455
Hg5 -0.00219 0.00183 0.00026
Hg6 -0.00208 -0.00065 0.00133
Hg7 -0.00247 -0.00192 0.00437
Hg8 -0.00133 -0.00582 -0.00253
Hg9 -0.00096 -0.00597 -0.00105

Hg1 moved by 0.00185 0.00305 -0.01457; energy -203253.097299
Cl1 0.00005 -0.00037 0.00062
Cl2 -0.00003 0.00013 0.00003
Cl3 -0.00161 -0.00156 0.00041
Cl4 0.00153 -0.00011 0.00385
Cl5 -0.00023 0.00023 0.00048
Cl6 -0.00054 -0.00099 -0.00178
Cl7 0.00040 0.00006 0.00149
Cl8 -0.04376 -0.02827 -0.04494
Cl9 0.00101 0.00061 0.00120
Cl10 -0.04453 -0.03133 -0.03988
Cl11 0.00257 0.00094 0.00251
Cl12 -0.00027 -0.00042 -0.00058
Cl13 -0.00004 -0.00142 -0.00033
Cl14 -0.00024 0.00041 0.00040
Cl15 -0.00023 -0.00070 0.00033
Cl16 0.00087 0.00106 -0.00025
Cl17 0.00048 -0.00088 0.00125
Cl18 -0.00055 -0.00022 -0.00325
Cl19 -0.00114 0.00066 0.00178
Cl20 0.00149 0.00094 -0.00138
Cl21 0.00053 -0.00207 -0.00090
Cl22 0.00065 0.00095 -0.00005
Cl23 -0.00097 -0.00055 -0.00214
Cl24 -0.00013 0.00029 0.00166
Cl25 0.00050 -0.00107 0.00000
Cl26 -0.00266 -0.00054 -0.00032
Cl27 0.00095 0.00060 0.00168
K1 -0.00029 0.00018 -0.00188
K2 -0.00265 0.00000 -0.00517
K3 0.00041 -0.00065 0.00142
K4 -0.00081 0.00031 0.00007
Cs1 0.00015 0.00084 0.00413
Cs2 -0.00052 0.00051 -0.00170
Cs3 -0.00088 -0.00151 -0.00289
Au1 0.00038 -0.00027 -0.00043
Au2 0.00087 0.00160 -0.00032
Hg1 0.08465 0.05659 0.09533
Hg2 0.00045 -0.00057 -0.00129
Hg3 -0.00021 -0.00220 -0.00154
Hg4 0.00090 0.00105 -0.00387
Hg5 -0.00024 -0.00394 -0.00051
Hg6 -0.00173 -0.00125 -0.00308
Hg7 0.00238 0.00106 -0.00536
Hg8 0.00067 0.00601 0.00282
Hg9 0.00237 0.00584 0.00238

Hg2 moved by 0.01500 -0.00002 0.00002; energy -203253.096150
Cl1 0.00022 0.00000 -0.00008
Cl2 0.00353 0.00274 -0.00536
Cl3 0.00006 -0.00139 -0.00078
Cl4 -0.00145 -0.00009 0.00078
Cl5 0.10634 0.00567 0.05969
Cl6 -0.00128 -0.00085 -0.00031
Cl7 0.10512 0.01087 0.07021
Cl8 -0.00184 -0.00139 -0.00023
Cl9 0.00198 0.00108 0.00020
Cl10 -0.00060 -0.00050 0.00028
Cl11 0.00223 0.00037 0.00164
Cl12 0.00010 0.00075 -0.00031
Cl13 -0.00028 -0.00004 -0.00069
Cl14 -0.00138 -0.00027 -0.00049
Cl15 0.00197 0.00010 0.00031
Cl16 0.00154 0.00043 0.00053
Cl17 -0.00100 -0.00133 -0.00076
Cl18 -0.00001 0.00018 -0.00114
Cl19 0.00075 -0.00316 -0.00071
Cl20 0.00061 0.00134 0.00039
Cl21 0.00088 -0.00007 0.00028
Cl22 0.00237 0.00068 0.00029
Cl23 0.00020 -0.00039 0.00159
Cl24 0.00010 0.00052 0.00203
Cl25 -0.00261 0.00063 -0.00082
Cl26 -0.00078 0.00016 0.00023
Cl27 -0.00166 0.00066 0.00065
K1 0.00735 0.00013 -0.00195
K2 -0.00037 0.00048 -0.00046
K3 -0.00102 -0.00149 0.00403
K4 -0.00068 0.00014 -0.00074
Cs1 0.00009 0.00023 -0.00025
Cs2 0.00136 -0.00154 0.00090
Cs3 -0.00100 0.00027 0.00210
Au1 0.00070 0.00000 -0.00020
Au2 0.00149 -0.00230 -0.00488
Hg1 0.00229 0.00130 0.00045
Hg2 -0.22403 -0.01132 -0.11641
Hg3 -0.00003 -0.00350 -0.00330
Hg4 -0.00261 0.00165 -0.00019
Hg5 -0.00011 -0.00076 -0.00107
Hg6 -0.00397 0.00035 -0.00225
Hg7 0.00143 -0.00151 -0.00130
Hg8 0.00290 0.00141 -0.00255
Hg9 0.00113 -0.00018 0.00065

Hg2 moved by -0.01500 0.00002 -0.00002; energy -203253.096131
Cl1 0.00086 -0.00007 -0.00037
Cl2 -0.00263 -0.00192 0.00363
Cl3 -0.00259 -0.00108 -0.00030
Cl4 0.00334 -0.00027 0.00231
Cl5 -0.11356 -0.00579 -0.06523
Cl6 -0.00094 -0.00086 0.00000
Cl7 -0.09983 -0.01050 -0.06485
Cl8 -0.00121 -0.00100 0.00024
Cl9 -0.00044 -0.00019 0.00032
Cl10 -0.00039 -0.00040 0.00065
Cl11 0.00224 0.00113 0.00084
Cl12 0.00061 0.00097 -0.00045
Cl13 0.00001 0.00016 -0.00029
Cl14 0.00057 -0.00029 0.00060
Cl15 -0.00137 -0.00090 -0.00043
Cl16 0.00109 0.00068 -0.00034
Cl17 0.00051 0.00011 -0.00064
Cl18 0.00003 0.00022 -0.00102
Cl19 -0.00159 0.00342 0.00094
Cl20 0.00087 0.00127 0.00028
Cl21 0.00158 -0.00007 -0.00041
Cl22 -0.00105 0.00054 -0.00063
Cl23 -0.00129 -0.00033 -0.00116
Cl24 0.00016 0.00001 -0.00016
Cl25 0.00307 0.00032 0.00117
Cl26 -0.00219 -0.00049 -0.00136
Cl27 0.00322 -0.00074 0.00044
K1 -0.00748 0.00044 0.00107
K2 -0.00215 -0.00087 -0.00103
K3 0.00236 0.00114 -0.00257
K4 -0.00046 0.00048 -0.00059
Cs1 0.00037 -0.00001 0.00000
Cs2 -0.00209 0.00251 -0.00092
Cs3 0.00131 -0.00241 -0.00192
Au1 0.00031 -0.00002 -0.00017
Au2 -0.00021 0.00495 0.00434
Hg1 0.00107 0.00096 0.00030
Hg2 0.22619 0.01034 0.11794
Hg3 -0.00238 0.00369 0.00379
Hg4 0.00116 -0.00102 0.00084
Hg5 -0.00236 -0.00131 0.00082
Hg6 0.00017 -0.00225 0.00050
Hg7 -0.00157 0.00064 0.00036
Hg8 -0.00355 -0.00113 0.00288
Hg9 0.00027 -0.00005 0.00063

Hg2 moved by -0.00057 0.01499 0.00000; energy -203253.097607
Cl1 0.00022 -0.00040 0.00043
Cl2 0.00149 0.00236 -0.00264
Cl3 -0.00081 -0.00160 -0.00088
Cl4 0.00214 -0.00042 0.00194
Cl5 0.00251 0.00412 0.00083
Cl6 -0.00112 -0.00086 -0.00016
Cl7 0.00205 0.00399 0.00123
Cl8 -0.00158 -0.00127 -0.00027
Cl9 0.00085 0.00063 0.00188
Cl10 -0.00055 -0.00055 0.00023
Cl11 0.00122 -0.00017 0.00156
Cl12 0.00051 0.00085 -0.00074
Cl13 -0.00017 -0.00006 -0.00046
Cl14 -0.00033 -0.00006 -0.00010
Cl15 -0.00085 -0.00249 -0.00131
Cl16 0.00126 0.00068 0.00000
Cl17 0.00183 -0.00295 -0.00017
Cl18 -0.00005 0.00020 -0.00112
Cl19 -0.00089 0.00919 -0.00061
Cl20 0.00081 0.00152 0.00022
Cl21 0.00151 -0.00090 -0.00059
Cl22 0.00053 0.00134 -0.00162
Cl23 -0.00018 -0.00054 0.00114
Cl24 -0.00035 0.00096 0.00114
Cl25 -0.00116 0.00020 -0.00018
Cl26 -0.00177 -0.00056 -0.00128
Cl27 0.00256 0.00082 0.00059
K1 0.00030 0.00056 -0.00083
K2 -0.00098 0.00009 -0.00024
K3 0.00021 -0.00038 0.00011
K4 -0.00048 0.00040 -0.00102
Cs1 0.00018 0.00035 0.00036
Cs2 -0.00186 0.00047 -0.00172
Cs3 0.00057 -0.00116 0.00110
Au1 0.00048 -0.00014 -0.00024
Au2 -0.00218 0.00243 0.00261
Hg1 0.00171 0.00134 0.00088
Hg2 -0.00192 -0.02945 -0.00179
Hg3 -0.00534 -0.00308 0.00592
Hg4 -0.00247 0.01128 0.00300
Hg5 -0.00135 -0.00125 0.00020
Hg6 0.00242 0.00183 -0.00650
Hg7 -0.00109 0.00075 0.00046
Hg8 0.00134 0.00190 -0.00192
Hg9 0.00080 0.00005 0.00058

Hg2 moved by 0.00057 -0.01499 0.00000; energy -203253.097607
Cl1 0.00087 0.00034 -0.00088
Cl2 -0.00063 -0.00167 0.00121
Cl3 -0.00170 -0.00079 -0.00022
Cl4 -0.00023 0.00009 0.00117
Cl5 -0.00337 -0.00377 -0.00169
Cl6 -0.00110 -0.00085 -0.00014
Cl7 -0.00190 -0.00424 -0.00048
Cl8 -0.00146 -0.00113 0.00028
Cl9 0.00067 0.00023 -0.00139
Cl10 -0.00044 -0.00036 0.00070
Cl11 0.00329 0.00167 0.00092
Cl12 0.00020 0.00087 -0.00002
Cl13 -0.00010 0.00019 -0.00052
Cl14 -0.00047 -0.00051 0.00022
Cl15 0.00147 0.00172 0.00123
Cl16 0.00137 0.00043 0.00019
Cl17 -0.00238 0.00177 -0.00124
Cl18 0.00007 0.00021 -0.00105
Cl19 0.00035 -0.01009 0.00073
Cl20 0.00067 0.00109 0.00045
Cl21 0.00093 0.00077 0.00047
Cl22 0.00081 -0.00015 0.00131
Cl23 -0.00090 -0.00018 -0.00072
Cl24 0.00067 -0.00040 0.00072
Cl25 0.00160 0.00076 0.00051
Cl26 -0.00121 0.00023 0.00014
Cl27 -0.00103 -0.00093 0.00048
K1 -0.00045 -0.00003 -0.00004
K2 -0.00155 -0.00047 -0.00125
K3 0.00111 0.00001 0.00140
K4 -0.00066 0.00021 -0.00031
Cs1 0.00027 -0.00013 -0.00061
Cs2 0.00115 0.00054 0.00171
Cs3 -0.00025 -0.00100 -0.00094
Au1 0.00053 0.00012 -0.00013
Au2 0.00347 0.00000 -0.00331
Hg1 0.00165 0.00091 -0.00013
Hg2 0.00251 0.03006 0.00320
Hg3 0.00301 0.00336 -0.00549
Hg4 0.00108 -0.01076 -0.00243
Hg5 -0.00112 -0.00082 -0.00045
Hg6 -0.00633 -0.00372 0.00486
Hg7 0.00093 -0.00163 -0.00140
Hg8 -0.00198 -0.00163 0.00227
Hg9 0.00060 -0.00027 0.00071

Hg2 moved by -0.00185 -0.00305 0.01457; energy -203253.097268
Cl1 0.00119 -0.00021 -0.00151
Cl2 -0.00401 -0.00304 0.00722
Cl3 -0.00142 -0.00073 0.00078
Cl4 0.00150 -0.00070 0.00100
Cl5 0.04862 0.00097 0.03498
Cl6 -0.00082 -0.00064 -0.00113
Cl7 0.04506 0.00349 0.03687
Cl8 -0.00171 -0.00142 -0.00075
Cl9 0.00144 0.00184 -0.00002
Cl10 -0.00061 -0.00045 -0.00067
Cl11 0.00281 0.00092 0.00270
Cl12 0.00097 0.00076 -0.00217
Cl13 -0.00063 -0.00027 -0.00165
Cl14 -0.00066 -0.00016 -0.00069
Cl15 -0.00010 0.00106 0.00026
Cl16 0.00119 0.00058 -0.00084
Cl17 0.00074 0.00041 0.00125
Cl18 -0.00026 -0.00005 -0.00220
Cl19 -0.00219 0.00011 0.00398
Cl20 0.00102 0.00119 -0.00038
Cl21 0.00163 0.00028 -0.00052
Cl22 0.00059 -0.00081 -0.00117
Cl23 -0.00132 -0.00019 -0.00252
Cl24 -0.00041 -0.00005 0.00160
Cl25 0.00234 0.00076 0.00005
Cl26 -0.00186 -0.00046 -0.00185
Cl27 0.00124 -0.00065 0.00167
K1 0.00061 0.00022 -0.00517
K2 -0.00130 -0.00019 -0.00159
K3 0.00246 -0.00038 0.00352
K4 -0.00053 0.00051 0.00117
Cs1 0.00042 0.00006 0.00149
Cs2 0.00048 -0.00104 -0.00054
Cs3 0.00039 -0.00013 0.00291
Au1 0.00041 -0.00034 -0.00020
Au2 -0.00161 0.00297 0.00162
Hg1 0.00139 0.00143 0.00234
Hg2 -0.08356 0.00022 -0.08827
Hg3 -0.00401 0.00612 0.00070
Hg4 -0.00045 -0.00586 -0.00351
Hg5 -0.00125 -0.00078 0.00193
Hg6 -0.00401 -0.00372 -0.00222
Hg7 -0.00060 0.00024 0.00208
Hg8 -0.00394 -0.00219 0.00636
Hg9 0.00080 0.00033 0.00309

Hg2 moved by 0.00185 0.00305 -0.01457; energy -203253.097246
Cl1 -0.00011 0.00014 0.00107
Cl2 0.00544 0.00412 -0.00929
Cl3 -0.00112 -0.00174 -0.00187
Cl4 0.00042 0.00036 0.00211
Cl5 -0.05118 -0.00106 -0.03594
Cl6 -0.00140 -0.00107 0.00083
Cl7 -0.04314 -0.00354 -0.03563
Cl8 -0.00134 -0.00097 0.00075
Cl9 0.00010 -0.00094 0.00055
Cl10 -0.00038 -0.00046 0.00160
Cl11 0.00167 0.00057 -0.00021
Cl12 -0.00026 0.00096 0.00141
Cl13 0.00036 0.00039 0.00068
Cl14 -0.00014 -0.00040 0.00081
Cl15 0.00071 -0.00188 -0.00037
Cl16 0.00145 0.00053 0.00103
Cl17 -0.00125 -0.00163 -0.00267
Cl18 0.00028 0.00045 0.00003
Cl19 0.00139 0.00029 -0.00374
Cl20 0.00045 0.00142 0.00104
Cl21 0.00082 -0.00043 0.00038
Cl22 0.00073 0.00205 0.00083
Cl23 0.00024 -0.00053 0.00297
Cl24 0.00070 0.00061 0.00026
Cl25 -0.00191 0.00019 0.00028
Cl26 -0.00112 0.00014 0.00071
Cl27 0.00029 0.00056 -0.00061
K1 -0.00076 0.00032 0.00430
K2 -0.00121 -0.00018 0.00012
K3 -0.00116 0.00002 -0.00206
K4 -0.00061 0.00010 -0.00251
Cs1 0.00003 0.00016 -0.00174
Cs2 -0.00122 0.00203 0.00050
Cs3 -0.00007 -0.00202 -0.00275
Au1 0.00060 0.00031 -0.00017
Au2 0.00286 -0.00042 -0.00228
Hg1 0.00198 0.00083 -0.00159
Hg2 0.08384 -0.00115 0.08980
Hg3 0.00165 -0.00600 -0.00017
Hg4 -0.00100 0.00655 0.00419
Hg5 -0.00122 -0.00129 -0.00218
Hg6 0.00018 0.00179 0.00044
Hg7 0.00045 -0.00112 -0.00303
Hg8 0.00334 0.00250 -0.00608
Hg9 0.00060 -0.00056 -0.00182

Hg3 moved by 0.01500 -0.00002 0.00002; energy -203253.095902
Cl1 0.00052 -0.00005 -0.00067
Cl2 0.00203 -0.00147 -0.00120
Cl3 -0.00159 -0.00149 -0.00038
Cl4 0.00076 -0.00024 0.00121
Cl5 -0.00317 0.00087 -0.00039
Cl6 -0.00162 -0.00098 -0.00009
Cl7 0.00205 -0.00002 0.00070
Cl8 -0.00254 -0.00121 0.00047
Cl9 0.00096 0.00064 0.00098
Cl10 -0.00030 -0.00039 0.00070
Cl11 0.00035 0.00057 0.00002
Cl12 0.00017 0.00072 -0.00057
Cl13 -0.00025 0.00008 -0.00042
Cl14 -0.00046 -0.00033 -0.00004
Cl15 -0.00017 -0.00126 -0.00007
Cl16 0.00121 0.00042 -0.00020
Cl17 0.00180 0.00023 -0.00064
Cl18 -0.00144 0.00012 -0.00211
Cl19 0.00150 0.00174 -0.00145
Cl20 0.00067 0.00104 0.00190
Cl21 0.00249 0.00152 0.00018
Cl22 0.12328 0.00548 0.07651
Cl23 0.00071 0.00040 0.00041
Cl24 -0.00043 -0.00002 0.00061
Cl25 0.00014 -0.00002 0.00081
Cl26 -0.00152 -0.00019 -0.00079
Cl27 0.12545 0.00848 0.06804
K1 0.00035 0.00368 0.00135
K2 0.00271 -0.00354 -0.00134
K3 0.00336 -0.00257 0.00107
K4 -0.00094 0.00029 -0.00064
Cs1 -0.00010 0.00202 0.00184
Cs2 -0.00149 -0.00014 0.00168
Cs3 0.00007 -0.00108 0.00017
Au1 0.00107 0.00053 -0.00020
Au2 0.00110 0.00153 -0.00059
Hg1 0.00248 0.00092 -0.00060
Hg2 0.00159 -0.00422 -0.00288
Hg3 -0.25568 -0.01133 -0.14249
Hg4 -0.00435 0.00240 0.00053
Hg5 -0.00098 -0.00100 0.00015
Hg6 0.00067 -0.00045 -0.00216
Hg7 0.00025 -0.00032 -0.00004
Hg8 -0.00261 -0.00152 -0.00048
Hg9 0.00192 0.00015 0.00111

Hg3 moved by -0.01500 0.00002 -0.00002; energy -203253.095941
Cl1 0.00056 -0.00002 0.00023
Cl2 -0.00113 0.00219 -0.00020
Cl3 -0.00094 -0.00098 -0.00071
Cl4 0.00112 -0.00011 0.00188
Cl5 0.00212 -0.00076 -0.00064
Cl6 -0.00061 -0.00074 -0.00021
Cl7 -0.00177 -0.00031 0.00011
Cl8 -0.00052 -0.00118 -0.00046
Cl9 0.00057 0.00025 -0.00047
Cl10 -0.00069 -0.00052 0.00022
Cl11 0.00413 0.00092 0.00246
Cl12 0.00054 0.00100 -0.00019
Cl13 -0.00002 0.00004 -0.00056
Cl14 -0.00035 -0.00023 0.00015
Cl15 0.00077 0.00047 -0.00005
Cl16 0.00142 0.00069 0.00038
Cl17 -0.00230 -0.00143 -0.00076
Cl18 0.00145 0.00029 -0.00006
Cl19 -0.00228 -0.00154 0.00189
Cl20 0.00081 0.00156 -0.00122
Cl21 -0.00006 -0.00167 -0.00032
Cl22 -0.12811 -0.00458 -0.08221
Cl23 -0.00179 -0.00112 0.00002
Cl24 0.00073 0.00058 0.00123
Cl25 0.00033 0.00096 -0.00046
Cl26 -0.00145 -0.00013 -0.00035
Cl27 -0.11724 -0.00793 -0.06208
K1 -0.00050 -0.00312 -0.00223
K2 -0.00522 0.00314 -0.00013
K3 -0.00202 0.00222 0.00038
K4 -0.00020 0.00032 -0.00069
Cs1 0.00055 -0.00179 -0.00208
Cs2 0.00077 0.00111 -0.00171
Cs3 0.00023 -0.00106 0.00002
Au1 -0.00006 -0.00055 -0.00017
Au2 0.00032 0.00090 -0.00020
Hg1 0.00088 0.00133 0.00136
Hg2 -0.00076 0.00402 0.00438
Hg3 0.25276 0.01127 0.14324
Hg4 0.00293 -0.00182 0.00010
Hg5 -0.00148 -0.00107 -0.00040
Hg6 -0.00450 -0.00146 0.00042
Hg7 -0.00039 -0.00055 -0.00089
Hg8 0.00194 0.00180 0.00083
Hg9 -0.00051 -0.00037 0.00017

Hg3 moved by -0.00057 0.01499 0.00000; energy -203253.097621
Cl1 0.00048 -0.00009 -0.00017
Cl2 -0.00031 0.00480 0.00041
Cl3 -0.00135 -0.00161 -0.00059
Cl4 0.00100 -0.00026 0.00145
Cl5 0.00080 0.00057 -0.00077
Cl6 -0.00116 -0.00112 -0.00005
Cl7 0.00022 0.00034 -0.00084
Cl8 -0.00055 -0.00049 0.00023
Cl9 0.00094 0.00069 0.00080
Cl10 -0.00061 -0.00068 -0.00050
Cl11 0.00145 0.00069 0.00088
Cl12 0.00049 0.00089 -0.00073
Cl13 -0.00017 0.00009 -0.00038
Cl14 -0.00040 -0.00027 -0.00001
Cl15 0.00080 -0.00203 0.00045
Cl16 0.00127 0.00053 0.00011
Cl17 -0.00103 -0.00270 -0.00063
Cl18 -0.00029 0.00028 -0.00138
Cl19 -0.00021 0.00257 -0.00052
Cl20 0.00048 0.00173 0.00116
Cl21 0.00128 -0.00298 0.00037
Cl22 0.00168 0.00600 0.00105
Cl23 -0.00112 -0.00191 0.00077
Cl24 0.00017 0.00038 0.00074
Cl25 0.00029 -0.00134 0.00116
Cl26 -0.00150 -0.00020 -0.00070
Cl27 0.00295 0.00693 0.00249
K1 0.00139 0.00082 0.00060
K2 -0.00310 -0.00015 -0.00174
K3 -0.00085 -0.00022 -0.00057
K4 -0.00064 0.00035 -0.00084
Cs1 0.00121 0.00018 0.00070
Cs2 -0.00070 0.00025 -0.00025
Cs3 0.00012 -0.00101 0.00048
Au1 0.00057 0.00031 -0.00023
Au2 0.00080 0.00125 -0.00041
Hg1 0.00000 0.00038 0.00244
Hg2 -0.00327 -0.00336 0.00599
Hg3 -0.00273 -0.02816 -0.00376
Hg4 0.00091 0.01115 -0.00167
Hg5 -0.00121 -0.00100 -0.00002
Hg6 -0.00082 -0.00083 -0.00197
Hg7 -0.00015 -0.00032 -0.00014
Hg8 0.00187 0.00978 -0.00400
Hg9 0.00098 -0.00023 0.00061

Hg3 moved by 0.00057 -0.01499 0.00000; energy -203253.097618
Cl1 0.00060 0.00002 -0.00027
Cl2 0.00104 -0.00349 -0.00174
Cl3 -0.00117 -0.00086 -0.00050
Cl4 0.00088 -0.00010 0.00164
Cl5 -0.00181 -0.00042 -0.00024
Cl6 -0.00106 -0.00059 -0.00025
Cl7 0.00003 -0.00064 0.00162
Cl8 -0.00253 -0.00194 -0.00026
Cl9 0.00060 0.00020 -0.00028
Cl10 -0.00039 -0.00023 0.00145
Cl11 0.00304 0.00079 0.00161
Cl12 0.00021 0.00082 -0.00003
Cl13 -0.00010 0.00003 -0.00060
Cl14 -0.00041 -0.00029 0.00012
Cl15 -0.00016 0.00121 -0.00055
Cl16 0.00137 0.00057 0.00008
Cl17 0.00050 0.00146 -0.00082
Cl18 0.00029 0.00013 -0.00080
Cl19 -0.00056 -0.00231 0.00076
Cl20 0.00099 0.00090 -0.00048
Cl21 0.00123 0.00263 -0.00060
Cl22 -0.00013 -0.00473 -0.00125
Cl23 0.00007 0.00121 -0.00030
Cl24 0.00013 0.00019 0.00112
Cl25 0.00012 0.00230 -0.00082
Cl26 -0.00148 -0.00013 -0.00044
Cl27 -0.00161 -0.00708 -0.00154
K1 -0.00151 -0.00031 -0.00148
K2 0.00060 -0.00016 0.00029
K3 0.00218 -0.00020 0.00201
K4 -0.00050 0.00025 -0.00050
Cs1 -0.00078 0.00009 -0.00093
Cs2 -0.00002 0.00073 0.00021
Cs3 0.00017 -0.00113 -0.00029
Au1 0.00044 -0.00034 -0.00014
Au2 0.00061 0.00118 -0.00036
Hg1 0.00343 0.00191 -0.00170
Hg2 0.00402 0.00304 -0.00444
Hg3 0.00039 0.02802 0.00424
Hg4 -0.00243 -0.01053 0.00241
Hg5 -0.00126 -0.00107 -0.00023
Hg6 -0.00300 -0.00107 0.00021
Hg7 0.00001 -0.00055 -0.00079
Hg8 -0.00246 -0.00954 0.00423
Hg9 0.00044 0.00000 0.00068

Hg3 moved by -0.00185 -0.00305 0.01457; energy -203253.097288
Cl1 0.00132 0.00011 -0.00219
Cl2 -0.00086 -0.00036 0.00256
Cl3 -0.00086 -0.00072 -0.00094
Cl4 0.00079 -0.00024 0.00068
Cl5 -0.00019 -0.00074 0.00055
Cl6 -0.00043 -0.00016 -0.00047
Cl7 0.00002 -0.00145 -0.00051
Cl8 -0.00176 -0.00211 -0.00051
Cl9 0.00040 0.00000 -0.00197
Cl10 -0.00063 -0.00078 -0.00036
Cl11 0.00366 0.00125 0.00125
Cl12 0.00089 0.00073 -0.00198
Cl13 -0.00030 -0.00014 -0.00196
Cl14 -0.00064 -0.00034 -0.00071
Cl15 0.00126 0.00001 0.00209
Cl16 0.00120 0.00042 -0.00060
Cl17 -0.00081 0.00072 0.00009
Cl18 -0.00017 0.00003 -0.00187
Cl19 -0.00203 -0.00215 0.00389
Cl20 0.00246 0.00307 -0.00150
Cl21 0.00027 -0.00071 0.00278
Cl22 0.05318 0.00224 0.04113
Cl23 -0.00073 0.00006 0.00030
Cl24 0.00050 0.00026 0.00036
Cl25 0.00118 0.00042 0.00183
Cl26 -0.00180 -0.00031 -0.00165
Cl27 0.05623 0.00337 0.03999
K1 0.00040 0.00125 -0.00063
K2 -0.00098 -0.00098 -0.00323
K3 0.00176 -0.00203 -0.00036
K4 -0.00021 0.00000 0.00118
Cs1 0.00076 0.00154 0.00182
Cs2 0.00080 0.00007 0.00238
Cs3 0.00023 -0.00079 0.00161
Au1 -0.00086 -0.00201 -0.00046
Au2 0.00039 0.00085 -0.00051
Hg1 0.00107 0.00262 0.00205
Hg2 -0.00246 0.00655 0.00128
Hg3 -0.10582 -0.00184 -0.08847
Hg4 -0.00034 -0.00562 -0.00513
Hg5 -0.00120 -0.00059 0.00152
Hg6 -0.00506 -0.00103 0.00377
Hg7 -0.00004 -0.00041 0.00169
Hg8 -0.00096 -0.00011 -0.00193
Hg9 0.00035 0.00006 0.00314

Hg3 moved by 0.00185 0.00305 -0.01457; energy -203253.097277
Cl1 -0.00024 -0.00017 0.00174
Cl2 0.00174 0.00097 -0.00398
Cl3 -0.00166 -0.00173 -0.00014
Cl4 0.00109 -0.00011 0.00241
Cl5 -0.00083 0.00086 -0.00155
Cl6 -0.00180 -0.00157 0.00016
Cl7 0.00024 0.00111 0.00132
Cl8 -0.00131 -0.00029 0.00048
Cl9 0.00113 0.00088 0.00247
Cl10 -0.00036 -0.00013 0.00128
Cl11 0.00085 0.00025 0.00125
Cl12 -0.00019 0.00098 0.00120
Cl13 0.00002 0.00026 0.00098
Cl14 -0.00018 -0.00022 0.00081
Cl15 -0.00066 -0.00080 -0.00218
Cl16 0.00143 0.00068 0.00079
Cl17 0.00029 -0.00191 -0.00148
Cl18 0.00017 0.00038 -0.00032
Cl19 0.00095 0.00222 -0.00328
Cl20 -0.00100 -0.00048 0.00218
Cl21 0.00218 0.00058 -0.00289
Cl22 -0.05369 -0.00123 -0.04185
Cl23 -0.00034 -0.00079 0.00012
Cl24 -0.00020 0.00029 0.00149
Cl25 -0.00072 0.00053 -0.00150
Cl26 -0.00117 -0.00001 0.00051
Cl27 -0.05322 -0.00315 -0.03907
K1 -0.00055 -0.00071 -0.00028
K2 -0.00157 0.00062 0.00174
K3 -0.00040 0.00165 0.00183
K4 -0.00094 0.00061 -0.00252
Cs1 -0.00031 -0.00130 -0.00204
Cs2 -0.00151 0.00090 -0.00240
Cs3 0.00006 -0.00134 -0.00141
Au1 0.00189 0.00202 0.00010
Au2 0.00102 0.00158 -0.00027
Hg1 0.00231 -0.00038 -0.00126
Hg2 0.00324 -0.00667 0.00017
Hg3 0.10412 0.00219 0.08912
Hg4 -0.00108 0.00612 0.00569
Hg5 -0.00125 -0.00148 -0.00177
Hg6 0.00118 -0.00088 -0.00548
Hg7 -0.00010 -0.00047 -0.00262
Hg8 0.00029 0.00042 0.00231
Hg9 0.00108 -0.00029 -0.00185

Hg4 moved by 0.01500 -0.00002 0.00002; energy -203253.096132
Cl1 0.00035 -0.00026 -0.00039
Cl2 0.00217 -0.00102 -0.00127
Cl3 -0.00176 -0.00176 0.00128
Cl4 -0.00081 -0.00032 0.00021
Cl5 -0.00089 -0.00032 -0.00019
Cl6 -0.00181 -0.00125 -0.00052
Cl7 0.00169 0.00084 0.00078
Cl8 -0.00300 -0.00130 -0.00071
Cl9 0.00100 0.00055 0.00057
Cl10 -0.00030 -0.00020 0.00133
Cl11 0.00076 0.00069 0.00115
Cl12 0.00028 0.00089 -0.00076
Cl13 -0.00014 0.00004 -0.00065
Cl14 -0.00052 -0.00042 -0.00023
Cl15 0.10416 0.00923 0.06109
Cl16 0.00130 0.00048 0.00002
Cl17 0.11151 -0.00226 0.06490
Cl18 -0.00013 0.00016 -0.00133
Cl19 0.00011 0.00152 -0.00029
Cl20 0.00050 0.00107 0.00045
Cl21 0.00300 0.00169 -0.00162
Cl22 0.00232 0.00139 -0.00003
Cl23 0.00105 -0.00013 0.00060
Cl24 -0.00046 0.00003 0.00097
Cl25 -0.00244 0.00132 0.00037
Cl26 -0.00157 -0.00015 -0.00049
Cl27 0.00088 -0.00094 0.00069
K1 0.00250 -0.00228 -0.00006
K2 0.00633 -0.00039 -0.00218
K3 0.00092 0.00302 0.00222
K4 -0.00062 0.00029 -0.00067
Cs1 -0.00099 -0.00052 0.00169
Cs2 -0.00080 0.00245 0.00205
Cs3 -0.00028 -0.00109 0.00009
Au1 0.00090 0.00035 -0.00039
Au2 0.00164 0.00212 -0.00026
Hg1 0.00395 0.00167 -0.00091
Hg2 -0.00147 -0.00198 0.00039
Hg3 -0.00486 0.00164 0.00049
Hg4 -0.22556 -0.00819 -0.12440
Hg5 -0.00102 -0.00101 0.00008
Hg6 -0.00071 -0.00133 -0.00204
Hg7 0.00139 -0.00011 0.00002
Hg8 0.00046 -0.00421 -0.00302
Hg9 0.00098 0.00002 0.00096

Hg4 moved by -0.01500 0.00002 -0.00002; energy -203253.096156
Cl1 0.00073 0.00020 -0.00005
Cl2 -0.00133 0.00168 -0.00017
Cl3 -0.00077 -0.00071 -0.00238
Cl4 0.00270 -0.00002 0.00288
Cl5 -0.00018 0.00045 -0.00085
Cl6 -0.00042 -0.00046 0.00022
Cl7 -0.00141 -0.00115 0.00004
Cl8 -0.00005 -0.00109 0.00072
Cl9 0.00054 0.00033 -0.00005
Cl10 -0.00069 -0.00071 -0.00041
Cl11 0.00373 0.00080 0.00133
Cl12 0.00042 0.00082 0.00000
Cl13 -0.00013 0.00008 -0.00033
Cl14 -0.00029 -0.00014 0.00033
Cl15 -0.10910 -0.01078 -0.06576
Cl16 0.00133 0.00063 0.00016
Cl17 -0.10609 0.00093 -0.06181
Cl18 0.00015 0.00025 -0.00083
Cl19 -0.00084 -0.00127 0.00054
Cl20 0.00097 0.00154 0.00021
Cl21 -0.00048 -0.00175 0.00126
Cl22 -0.00101 -0.00018 -0.00030
Cl23 -0.00213 -0.00059 -0.00017
Cl24 0.00075 0.00053 0.00088
Cl25 0.00289 -0.00036 -0.00002
Cl26 -0.00140 -0.00017 -0.00064
Cl27 0.00070 0.00084 0.00040
K1 -0.00265 0.00286 -0.00081
K2 -0.00883 0.00000 0.00070
K3 0.00042 -0.00336 -0.00076
K4 -0.00052 0.00032 -0.00067
Cs1 0.00144 0.00073 -0.00194
Cs2 0.00007 -0.00150 -0.00209
Cs3 0.00058 -0.00104 0.00010
Au1 0.00011 -0.00037 0.00002
Au2 -0.00023 0.00031 -0.00052
Hg1 -0.00058 0.00059 0.00166
Hg2 0.00231 0.00173 0.00108
Hg3 0.00243 -0.00139 0.00002
Hg4 0.22366 0.00964 0.12538
Hg5 -0.00145 -0.00106 -0.00033
Hg6 -0.00311 -0.00056 0.00029
Hg7 -0.00153 -0.00077 -0.00096
Hg8 -0.00112 0.00445 0.00334
Hg9 0.00043 -0.00025 0.00031

Hg4 moved by -0.00057 0.01499 0.00000; energy -203253.097630
Cl1 0.00075 0.00009 -0.00073
Cl2 0.00010 0.00326 0.00038
Cl3 -0.00165 -0.00083 0.00061
Cl4 0.00081 -0.00008 0.00137
Cl5 0.00003 -0.00187 0.00067
Cl6 -0.00110 -0.00081 -0.00042
Cl7 -0.00107 -0.00247 0.00047
Cl8 -0.00206 -0.00115 -0.00030
Cl9 0.00054 0.00015 -0.00117
Cl10 -0.00038 -0.00024 0.00084
Cl11 0.00388 0.00172 0.00186
Cl12 0.00031 0.00082 -0.00041
Cl13 -0.00021 0.00004 -0.00071
Cl14 -0.00050 -0.00033 -0.00004
Cl15 0.00235 0.00413 0.00097
Cl16 0.00132 0.00054 -0.00006
Cl17 -0.00071 0.00359 -0.00180
Cl18 0.00006 0.00013 -0.00124
Cl19 -0.00088 0.00037 0.00200
Cl20 0.00068 0.00095 0.00029
Cl21 0.00084 0.00234 -0.00034
Cl22 0.00013 -0.00157 0.00018
Cl23 -0.00047 -0.00007 -0.00103
Cl24 0.00014 -0.00008 0.00096
Cl25 0.00138 0.00090 -0.00017
Cl26 -0.00152 -0.00011 -0.00055
Cl27 0.00073 -0.00151 0.00106
K1 -0.00141 0.00086 -0.00162
K2 -0.00094 -0.00105 -0.00092
K3 0.00211 0.00080 0.00181
K4 -0.00061 0.00035 -0.00016
Cs1 -0.00009 -0.00027 -0.00013
Cs2 0.00095 0.00009 0.00088
Cs3 0.00008 -0.00089 0.00003
Au1 0.00061 0.00006 -0.00019
Au2 0.00078 0.00177 -0.00044
Hg1 0.00239 0.00131 -0.00021
Hg2 0.00180 0.01104 -0.00310
Hg3 0.00110 0.01097 -0.00329
Hg4 -0.00108 -0.02689 -0.00389
Hg5 -0.00118 -0.00092 0.00012
Hg6 -0.00496 -0.00179 0.00246
Hg7 0.00009 -0.00065 -0.00045
Hg8 -0.00375 -0.00266 0.00528
Hg9 0.00063 -0.00003 0.00114

Hg4 moved by 0.00057 -0.01499 0.00000; energy -203253.097620
Cl1 0.00033 -0.00015 0.00029
Cl2 0.00086 -0.00317 -0.00190
Cl3 -0.00088 -0.00166 -0.00172
Cl4 0.00111 -0.00027 0.00174
Cl5 -0.00106 0.00198 -0.00170
Cl6 -0.00113 -0.00092 0.00011
Cl7 0.00132 0.00214 0.00030
Cl8 -0.00099 -0.00122 0.00030
Cl9 0.00100 0.00074 0.00167
Cl10 -0.00061 -0.00067 0.00008
Cl11 0.00064 -0.00020 0.00066
Cl12 0.00039 0.00089 -0.00035
Cl13 -0.00006 0.00009 -0.00027
Cl14 -0.00031 -0.00024 0.00015
Cl15 -0.00156 -0.00494 -0.00099
Cl16 0.00132 0.00057 0.00025
Cl17 0.00014 -0.00487 0.00029
Cl18 -0.00003 0.00028 -0.00092
Cl19 -0.00002 0.00038 -0.00150
Cl20 0.00079 0.00166 0.00038
Cl21 0.00158 -0.00249 0.00023
Cl22 0.00121 0.00281 -0.00047
Cl23 -0.00060 -0.00066 0.00149
Cl24 0.00016 0.00063 0.00088
Cl25 -0.00098 0.00002 0.00049
Cl26 -0.00145 -0.00021 -0.00059
Cl27 0.00080 0.00144 0.00002
K1 0.00127 -0.00022 0.00075
K2 -0.00157 0.00059 -0.00055
K3 -0.00080 -0.00109 -0.00037
K4 -0.00054 0.00026 -0.00118
Cs1 0.00054 0.00047 -0.00009
Cs2 -0.00165 0.00082 -0.00092
Cs3 0.00022 -0.00123 0.00017
Au1 0.00041 -0.00007 -0.00018
Au2 0.00064 0.00067 -0.00034
Hg1 0.00098 0.00094 0.00098
Hg2 -0.00104 -0.01125 0.00466
Hg3 -0.00343 -0.01076 0.00369
Hg4 -0.00046 0.02763 0.00438
Hg5 -0.00128 -0.00115 -0.00037
Hg6 0.00107 -0.00014 -0.00417
Hg7 -0.00025 -0.00023 -0.00049
Hg8 0.00318 0.00301 -0.00502
Hg9 0.00077 -0.00020 0.00014

Hg4 moved by -0.00185 -0.00305 0.01457; energy -203253.097340
Cl1 0.00108 -0.00015 -0.00176
Cl2 -0.00109 0.00006 0.00288
Cl3 0.00077 0.00083 -0.00211
Cl4 0.00105 -0.00039 0.00090
Cl5 0.00053 -0.00023 0.00131
Cl6 -0.00088 -0.00098 -0.00078
Cl7 -0.00031 0.00000 0.00044
Cl8 -0.00058 -0.00067 -0.00026
Cl9 0.00061 0.00014 -0.00062
Cl10 -0.00079 -0.00091 -0.00172
Cl11 0.00238 0.00021 0.00113
Cl12 0.00117 0.00095 -0.00251
Cl13 -0.00053 -0.00011 -0.00159
Cl14 -0.00058 -0.00033 -0.00070
Cl15 0.04884 0.00322 0.03832
Cl16 0.00107 0.00048 -0.00068
Cl17 0.04510 -0.00281 0.03346
Cl18 -0.00017 0.00013 -0.00202
Cl19 -0.00218 0.00032 0.00375
Cl20 0.00101 0.00161 -0.00009
Cl21 0.00131 -0.00229 0.00302
Cl22 0.00065 0.00187 0.00073
Cl23 -0.00068 -0.00154 -0.00073
Cl24 0.00106 0.00132 0.00053
Cl25 0.00041 -0.00047 0.00122
Cl26 -0.00166 -0.00034 -0.00206
Cl27 0.00132 0.00035 0.00245
K1 0.00062 -0.00111 -0.00175
K2 -0.00078 -0.00059 -0.00455
K3 0.00107 0.00114 0.00065
K4 -0.00047 0.00056 0.00080
Cs1 0.00125 -0.00036 0.00256
Cs2 0.00033 0.00158 0.00173
Cs3 0.00056 -0.00141 0.00214
Au1 0.00036 -0.00026 -0.00029
Au2 -0.00107 -0.00156 -0.00077
Hg1 -0.00083 0.00086 0.00456
Hg2 -0.00011 0.00045 -0.00181
Hg3 -0.00098 -0.00424 -0.00483
Hg4 -0.09248 -0.00162 -0.07959
Hg5 -0.00121 -0.00059 0.00168
Hg6 -0.00284 0.00048 0.00082
Hg7 -0.00065 -0.00021 0.00222
Hg8 -0.00244 0.00673 0.00106
Hg9 0.00074 -0.00007 0.00288

Hg4 moved by 0.00185 0.00305 -0.01457; energy -203253.097328
Cl1 0.00000 0.00008 0.00133
Cl2 0.00193 0.00070 -0.00429
Cl3 -0.00329 -0.00327 0.00106
Cl4 0.00086 0.00004 0.00221
Cl5 -0.00160 0.00036 -0.00233
Cl6 -0.00135 -0.00073 0.00047
Cl7 0.00058 -0.00031 0.00038
Cl8 -0.00249 -0.00172 0.00025
Cl9 0.00092 0.00075 0.00114
Cl10 -0.00021 0.00001 0.00266
Cl11 0.00212 0.00129 0.00139
Cl12 -0.00047 0.00076 0.00176
Cl13 0.00026 0.00023 0.00061
Cl14 -0.00024 -0.00022 0.00081
Cl15 -0.04978 -0.00435 -0.03852
Cl16 0.00157 0.00064 0.00087
Cl17 -0.04412 0.00167 -0.03473
Cl18 0.00019 0.00028 -0.00014
Cl19 0.00139 -0.00005 -0.00355
Cl20 0.00046 0.00099 0.00075
Cl21 0.00141 0.00231 -0.00347
Cl22 0.00067 -0.00067 -0.00108
Cl23 -0.00039 0.00084 0.00116
Cl24 -0.00075 -0.00075 0.00133
Cl25 0.00001 0.00142 -0.00091
Cl26 -0.00132 0.00002 0.00092
Cl27 0.00025 -0.00044 -0.00137
K1 -0.00079 0.00173 0.00086
K2 -0.00171 0.00017 0.00311
K3 0.00028 -0.00145 0.00083
K4 -0.00067 0.00005 -0.00214
Cs1 -0.00082 0.00058 -0.00280
Cs2 -0.00105 -0.00064 -0.00179
Cs3 -0.00025 -0.00073 -0.00194
Au1 0.00065 0.00024 -0.00008
Au2 0.00246 0.00395 -0.00002
Hg1 0.00424 0.00140 -0.00384
Hg2 0.00095 -0.00073 0.00325
Hg3 -0.00144 0.00453 0.00540
Hg4 0.09084 0.00228 0.08048
Hg5 -0.00126 -0.00148 -0.00193
Hg6 -0.00100 -0.00236 -0.00260
Hg7 0.00049 -0.00067 -0.00317
Hg8 0.00182 -0.00658 -0.00070
Hg9 0.00066 -0.00016 -0.00160

Hg5 moved by 0.01500 -0.00002 0.00002; energy -203253.095336
Cl1 0.00212 0.00064 -0.00059
Cl2 0.00048 0.00040 -0.00115
Cl3 -0.00179 -0.00152 -0.00052
Cl4 0.00204 0.00040 0.00148
Cl5 -0.00057 0.00014 -0.00008
Cl6 -0.00065 -0.00079 -0.00012
Cl7 -0.00098 -0.00015 -0.00032
Cl8 -0.00137 -0.00120 0.00014
Cl9 -0.00063 0.00061 0.00035
Cl10 -0.00195 -0.00069 0.00033
Cl11 0.00245 0.00082 0.00138
Cl12 0.00178 0.00122 -0.00081
Cl13 -0.00041 -0.00138 -0.00021
Cl14 0.15681 0.03601 0.02988
Cl15 0.00037 -0.00038 -0.00011
Cl16 0.16859 0.03257 0.03323
Cl17 -0.00038 -0.00080 -0.00094
Cl18 0.00154 0.00099 -0.00118
Cl19 -0.00057 0.00005 0.00004
Cl20 0.00014 0.00091 0.00049
Cl21 0.00105 -0.00021 -0.00021
Cl22 0.00052 0.00039 -0.00041
Cl23 -0.00207 -0.00040 -0.00100
Cl24 0.00049 0.00026 0.00087
Cl25 0.00018 0.00057 0.00076
Cl26 -0.00157 -0.00121 -0.00019
Cl27 0.00078 -0.00004 0.00048
K1 -0.00052 0.00040 -0.00064
K2 -0.00130 -0.00025 -0.00085
K3 0.00012 -0.00003 0.00050
K4 0.00336 -0.00256 0.00001
Cs1 -0.00058 0.00204 0.00252
Cs2 -0.00085 0.00224 0.00262
Cs3 0.00477 -0.00311 0.00040
Au1 0.00122 0.00118 -0.00082
Au2 0.00141 0.00217 -0.00077
Hg1 0.00278 0.00105 -0.00050
Hg2 0.00154 -0.00020 0.00085
Hg3 -0.00095 0.00015 0.00032
Hg4 -0.00050 0.00036 0.00039
Hg5 -0.33133 -0.06938 -0.06367
Hg6 -0.00121 -0.00140 -0.00166
Hg7 -0.00306 -0.00065 -0.00053
Hg8 0.00131 0.00013 0.00036
Hg9 -0.00260 0.00063 -0.00011

Hg5 moved by -0.01500 0.00002 -0.00002; energy -203253.095374
Cl1 -0.00106 -0.00073 0.00014
Cl2 0.00037 0.00028 -0.00027
Cl3 -0.00074 -0.00095 -0.00056
Cl4 -0.00016 -0.00076 0.00160
Cl5 -0.00050 -0.00001 -0.00096
Cl6 -0.00157 -0.00092 -0.00013
Cl7 0.00126 -0.00017 0.00114
Cl8 -0.00167 -0.00119 -0.00014
Cl9 0.00215 0.00028 0.00017
Cl10 0.00096 -0.00022 0.00059
Cl11 0.00202 0.00067 0.00110
Cl12 -0.00105 0.00053 0.00006
Cl13 0.00014 0.00150 -0.00077
Cl14 -0.16786 -0.03954 -0.03229
Cl15 0.00022 -0.00041 0.00000
Cl16 -0.15550 -0.02901 -0.03045
Cl17 -0.00012 -0.00041 -0.00046
Cl18 -0.00151 -0.00059 -0.00099
Cl19 -0.00020 0.00021 0.00020
Cl20 0.00134 0.00170 0.00018
Cl21 0.00141 0.00007 0.00008
Cl22 0.00079 0.00082 0.00008
Cl23 0.00098 -0.00032 0.00142
Cl24 -0.00020 0.00029 0.00094
Cl25 0.00029 0.00038 -0.00041
Cl26 -0.00140 0.00088 -0.00094
Cl27 0.00079 -0.00005 0.00061
K1 0.00038 0.00017 -0.00024
K2 -0.00123 -0.00014 -0.00063
K3 0.00122 -0.00032 0.00096
K4 -0.00448 0.00316 -0.00134
Cs1 0.00103 -0.00183 -0.00277
Cs2 0.00012 -0.00128 -0.00264
Cs3 -0.00449 0.00096 -0.00021
Au1 -0.00021 -0.00120 0.00045
Au2 0.00001 0.00027 -0.00001
Hg1 0.00058 0.00121 0.00126
Hg2 -0.00071 -0.00005 0.00062
Hg3 -0.00145 0.00008 0.00019
Hg4 -0.00093 0.00024 0.00025
Hg5 0.32865 0.06781 0.06332
Hg6 -0.00261 -0.00050 -0.00010
Hg7 0.00291 -0.00023 -0.00041
Hg8 -0.00196 0.00015 -0.00001
Hg9 0.00400 -0.00086 0.00138

Hg5 moved by -0.00057 0.01499 0.00000; energy -203253.097568
Cl1 -0.00071 -0.00121 0.00139
Cl2 0.00051 0.00038 -0.00098
Cl3 -0.00125 -0.00145 -0.00047
Cl4 0.00034 -0.00191 0.00205
Cl5 -0.00058 0.00010 -0.00054
Cl6 -0.00103 0.00039 0.00035
Cl7 -0.00007 -0.00002 0.00022
Cl8 -0.00168 -0.00155 -0.00099
Cl9 0.00143 0.00094 0.00031
Cl10 0.00036 0.00024 0.00065
Cl11 0.00207 0.00050 0.00025
Cl12 -0.00011 -0.00204 0.00029
Cl13 0.00027 -0.00092 0.00030
Cl14 0.02975 0.01146 0.00507
Cl15 0.00026 -0.00040 -0.00028
Cl16 0.02728 0.01129 0.00425
Cl17 -0.00031 -0.00072 -0.00093
Cl18 -0.00079 -0.00170 -0.00041
Cl19 -0.00019 0.00016 -0.00046
Cl20 0.00078 0.00113 0.00047
Cl21 0.00140 0.00001 -0.00059
Cl22 0.00058 0.00049 -0.00041
Cl23 -0.00072 -0.00020 -0.00009
Cl24 -0.00003 0.00136 0.00177
Cl25 0.00021 0.00050 0.00013
Cl26 -0.00130 -0.00165 0.00038
Cl27 0.00077 -0.00005 0.00035
K1 -0.00013 0.00027 -0.00044
K2 -0.00124 -0.00024 -0.00026
K3 0.00066 -0.00021 0.00069
K4 -0.00201 -0.00002 -0.00157
Cs1 0.00141 0.00063 0.00148
Cs2 0.00072 0.00098 0.00147
Cs3 -0.00096 -0.00142 -0.00076
Au1 0.00047 0.00011 -0.00065
Au2 0.00071 0.00139 -0.00073
Hg1 -0.00029 0.00089 0.00311
Hg2 0.00065 -0.00033 0.00099
Hg3 -0.00118 0.00015 0.00072
Hg4 -0.00070 0.00041 0.00080
Hg5 -0.05699 -0.03600 -0.01108
Hg6 -0.00359 -0.00131 0.00171
Hg7 0.00207 0.00951 -0.00463
Hg8 -0.00011 -0.00005 0.00041
Hg9 0.00324 0.01012 -0.00334

Hg5 moved by 0.00057 -0.01499 0.00000; energy -203253.097597
Cl1 0.00190 0.00080 -0.00197
Cl2 0.00035 0.00030 -0.00044
Cl3 -0.00129 -0.00101 -0.00061
Cl4 0.00157 0.00158 0.00109
Cl5 -0.00048 0.00003 -0.00050
Cl6 -0.00119 -0.00212 -0.00068
Cl7 0.00033 -0.00030 0.00059
Cl8 -0.00137 -0.00084 0.00097
Cl9 0.00006 -0.00009 0.00016
Cl10 -0.00131 -0.00110 0.00030
Cl11 0.00241 0.00099 0.00225
Cl12 0.00072 0.00399 -0.00098
Cl13 -0.00049 0.00102 -0.00127
Cl14 -0.03077 -0.01166 -0.00499
Cl15 0.00033 -0.00039 0.00017
Cl16 -0.02466 -0.01060 -0.00408
Cl17 -0.00019 -0.00049 -0.00048
Cl18 0.00080 0.00209 -0.00180
Cl19 -0.00058 0.00011 0.00070
Cl20 0.00070 0.00147 0.00020
Cl21 0.00106 -0.00015 0.00046
Cl22 0.00073 0.00073 0.00007
Cl23 -0.00036 -0.00052 0.00052
Cl24 0.00031 -0.00079 0.00011
Cl25 0.00025 0.00045 0.00022
Cl26 -0.00173 0.00134 -0.00153
Cl27 0.00080 -0.00005 0.00074
K1 -0.00002 0.00030 -0.00044
K2 -0.00128 -0.00015 -0.00122
K3 0.00068 -0.00013 0.00077
K4 0.00089 0.00071 0.00023
Cs1 -0.00093 -0.00046 -0.00173
Cs2 -0.00148 0.00003 -0.00149
Cs3 0.00124 -0.00079 0.00096
Au1 0.00055 -0.00011 0.00027
Au2 0.00071 0.00102 -0.00005
Hg1 0.00358 0.00133 -0.00231
Hg2 0.00019 0.00008 0.00049
Hg3 -0.00123 0.00008 -0.00021
Hg4 -0.00074 0.00018 -0.00017
Hg5 0.05473 0.03410 0.01091
Hg6 -0.00016 -0.00055 -0.00348
Hg7 -0.00213 -0.01043 0.00360
Hg8 -0.00056 0.00033 -0.00008
Hg9 -0.00194 -0.01030 0.00471

Hg5 moved by -0.00185 -0.00305 0.01457; energy -203253.097686
Cl1 -0.00044 -0.00026 0.00247
Cl2 0.00114 0.00075 -0.00223
Cl3 -0.00019 0.00015 -0.00072
Cl4 0.00042 0.00064 0.00197
Cl5 -0.00040 0.00003 -0.00224
Cl6 0.00105 0.00060 0.00053
Cl7 0.00008 -0.00022 0.00004
Cl8 -0.00151 -0.00139 -0.00034
Cl9 0.00174 0.00052 0.00131
Cl10 0.00032 -0.00044 0.00136
Cl11 0.00211 0.00036 0.00074
Cl12 -0.00047 0.00032 0.00247
Cl13 0.00057 -0.00026 0.00081
Cl14 0.00187 -0.00158 0.00776
Cl15 -0.00017 -0.00052 -0.00092
Cl16 0.00368 -0.00131 0.00756
Cl17 -0.00041 -0.00063 -0.00138
Cl18 -0.00017 0.00132 -0.00039
Cl19 0.00006 -0.00015 -0.00090
Cl20 0.00169 0.00265 0.00038
Cl21 0.00159 -0.00039 -0.00100
Cl22 0.00038 0.00055 -0.00089
Cl23 -0.00062 -0.00051 -0.00009
Cl24 0.00225 0.00173 0.00187
Cl25 0.00039 0.00039 -0.00163
Cl26 -0.00073 -0.00028 0.00090
Cl27 0.00046 -0.00016 -0.00018
K1 0.00068 -0.00028 0.00136
K2 -0.00121 0.00006 0.00039
K3 0.00139 -0.00082 0.00253
K4 -0.00011 0.00025 -0.00209
Cs1 0.00139 0.00112 0.00042
Cs2 0.00071 0.00116 0.00030
Cs3 0.00049 -0.00116 -0.00139
Au1 -0.00192 -0.00338 -0.00029
Au2 -0.00154 -0.00224 -0.00027
Hg1 0.00060 0.00240 0.00039
Hg2 -0.00069 0.00020 0.00267
Hg3 -0.00098 0.00021 0.00185
Hg4 -0.00055 0.00052 0.00209
Hg5 -0.00828 0.00202 -0.02051
Hg6 -0.00339 0.00060 -0.00060
Hg7 -0.00018 -0.00143 -0.00351
Hg8 -0.00145 0.00051 0.00223
Hg9 0.00035 -0.00164 -0.00280

Hg5 moved by 0.00185 0.00305 -0.01457; energy -203253.097679
Cl1 0.00151 0.00023 -0.00289
Cl2 -0.00028 -0.00006 0.00081
Cl3 -0.00236 -0.00264 -0.00037
Cl4 0.00147 -0.00101 0.00110
Cl5 -0.00068 0.00010 0.00122
Cl6 -0.00328 -0.00230 -0.00068
Cl7 0.00018 -0.00009 0.00076
Cl8 -0.00153 -0.00100 0.00036
Cl9 -0.00024 0.00035 -0.00085
Cl10 -0.00128 -0.00044 -0.00040
Cl11 0.00236 0.00113 0.00174
Cl12 0.00119 0.00135 -0.00324
Cl13 -0.00083 0.00037 -0.00177
Cl14 -0.00227 0.00111 -0.00750
Cl15 0.00077 -0.00028 0.00080
Cl16 -0.00145 0.00232 -0.00751
Cl17 -0.00010 -0.00058 -0.00003
Cl18 0.00018 -0.00089 -0.00176
Cl19 -0.00083 0.00043 0.00113
Cl20 -0.00020 -0.00001 0.00030
Cl21 0.00086 0.00024 0.00088
Cl22 0.00094 0.00067 0.00056
Cl23 -0.00046 -0.00021 0.00053
Cl24 -0.00195 -0.00118 -0.00021
Cl25 0.00009 0.00055 0.00197
Cl26 -0.00225 -0.00004 -0.00205
Cl27 0.00112 0.00007 0.00127
K1 -0.00085 0.00087 -0.00225
K2 -0.00131 -0.00045 -0.00187
K3 -0.00003 0.00047 -0.00106
K4 -0.00104 0.00041 0.00072
Cs1 -0.00092 -0.00091 -0.00070
Cs2 -0.00145 -0.00019 -0.00029
Cs3 -0.00018 -0.00102 0.00162
Au1 0.00288 0.00330 -0.00007
Au2 0.00300 0.00474 -0.00052
Hg1 0.00273 -0.00014 0.00032
Hg2 0.00154 -0.00046 -0.00119
Hg3 -0.00144 0.00001 -0.00134
Hg4 -0.00088 0.00009 -0.00145
Hg5 0.00581 -0.00409 0.02027
Hg6 -0.00040 -0.00252 -0.00110
Hg7 0.00004 0.00057 0.00264
Hg8 0.00076 -0.00023 -0.00190
Hg9 0.00105 0.00140 0.00401

Hg6 moved by 0.01500 -0.00002 0.00002; energy -203253.096461
Cl1 0.00066 -0.00073 0.00085
Cl2 0.00004 -0.00014 -0.00014
Cl3 0.00186 0.00076 -0.00082
Cl4 0.00005 -0.00102 0.00195
Cl5 0.00088 -0.00005 -0.00050
Cl6 -0.00116 -0.00086 -0.00017
Cl7 -0.00101 -0.00118 0.00059
Cl8 -0.00155 -0.00114 -0.00016
Cl9 0.08276 0.04646 0.07446
Cl10 -0.00066 -0.00054 0.00036
Cl11 0.08794 0.04648 0.06886
Cl12 -0.00002 0.00052 0.00017
Cl13 -0.00226 -0.00024 -0.00103
Cl14 -0.00217 -0.00012 0.00005
Cl15 0.00154 -0.00005 0.00044
Cl16 0.00305 0.00060 0.00024
Cl17 -0.00274 -0.00006 -0.00138
Cl18 0.00064 0.00022 0.00035
Cl19 -0.00029 -0.00045 0.00101
Cl20 0.00051 0.00127 0.00038
Cl21 0.00080 0.00008 -0.00002
Cl22 0.00124 0.00037 0.00109
Cl23 -0.00050 -0.00041 0.00028
Cl24 0.00312 0.00163 0.00075
Cl25 -0.00008 0.00026 -0.00007
Cl26 -0.00014 -0.00015 -0.00033
Cl27 -0.00132 -0.00015 0.00007
K1 0.00088 0.00097 0.00014
K2 -0.00053 -0.00020 0.00217
K3 0.00049 -0.00012 0.00052
K4 -0.00172 -0.00060 0.00144
Cs1 0.00009 0.00015 -0.00034
Cs2 0.00747 -0.00078 -0.00023
Cs3 0.00088 0.00001 0.00072
Au1 0.00065 0.00002 -0.00021
Au2 -0.00287 -0.00079 0.00064
Hg1 0.00218 0.00124 0.00029
Hg2 -0.00166 0.00418 -0.00078
Hg3 0.00139 0.00131 -0.00239
Hg4 0.00049 -0.00268 -0.00110
Hg5 -0.00054 -0.00271 -0.00192
Hg6 -0.18035 -0.09564 -0.14175
Hg7 -0.00174 0.00312 -0.00234
Hg8 0.00023 0.00022 -0.00006
Hg9 0.00349 0.00095 -0.00207

Hg6 moved by -0.01500 0.00002 -0.00002; energy -203253.096515
Cl1 0.00037 0.00069 -0.00116
Cl2 0.00082 0.00081 -0.00128
Cl3 -0.00438 -0.00323 -0.00028
Cl4 0.00184 0.00067 0.00114
Cl5 -0.00194 0.00018 -0.00053
Cl6 -0.00106 -0.00086 -0.00014
Cl7 0.00128 0.00085 0.00021
Cl8 -0.00149 -0.00125 0.00016
Cl9 -0.07873 -0.04316 -0.07002
Cl10 -0.00033 -0.00036 0.00057
Cl11 -0.08668 -0.04773 -0.07047
Cl12 0.00072 0.00120 -0.00093
Cl13 0.00200 0.00036 0.00005
Cl14 0.00139 -0.00044 0.00005
Cl15 -0.00094 -0.00074 -0.00055
Cl16 -0.00042 0.00051 -0.00006
Cl17 0.00220 -0.00114 -0.00004
Cl18 -0.00062 0.00019 -0.00253
Cl19 -0.00043 0.00069 -0.00093
Cl20 0.00096 0.00133 0.00029
Cl21 0.00166 -0.00022 -0.00011
Cl22 0.00007 0.00084 -0.00141
Cl23 -0.00058 -0.00031 0.00015
Cl24 -0.00284 -0.00104 0.00111
Cl25 0.00054 0.00068 0.00041
Cl26 -0.00285 -0.00018 -0.00081
Cl27 0.00288 0.00006 0.00103
K1 -0.00103 -0.00039 -0.00103
K2 -0.00200 -0.00020 -0.00361
K3 0.00085 -0.00022 0.00094
K4 0.00060 0.00122 -0.00280
Cs1 0.00036 0.00007 0.00009
Cs2 -0.00819 0.00174 0.00020
Cs3 -0.00058 -0.00216 -0.00052
Au1 0.00036 -0.00004 -0.00016
Au2 0.00429 0.00323 -0.00142
Hg1 0.00119 0.00101 0.00047
Hg2 0.00247 -0.00439 0.00226
Hg3 -0.00378 -0.00107 0.00287
Hg4 -0.00191 0.00325 0.00173
Hg5 -0.00194 0.00066 0.00169
Hg6 0.17725 0.09403 0.14019
Hg7 0.00161 -0.00403 0.00141
Hg8 -0.00089 0.00006 0.00040
Hg9 -0.00211 -0.00118 0.00337

Hg6 moved by -0.00057 0.01499 0.00000; energy -203253.097326
Cl1 0.00037 0.00136 0.00002
Cl2 0.00008 -0.00010 -0.00030
Cl3 -0.00399 -0.00437 -0.00029
Cl4 0.00106 -0.00116 0.00173
Cl5 -0.00099 -0.00042 -0.00013
Cl6 -0.00102 -0.00087 -0.00043
Cl7 0.00042 -0.00085 0.00089
Cl8 -0.00155 -0.00115 -0.00027
Cl9 0.04343 0.03290 0.04064
Cl10 -0.00057 -0.00060 0.00035
Cl11 0.04664 0.03331 0.03888
Cl12 0.00005 0.00056 -0.00006
Cl13 -0.00074 0.00030 -0.00080
Cl14 -0.00082 -0.00012 -0.00014
Cl15 0.00058 -0.00044 -0.00039
Cl16 0.00143 0.00032 -0.00052
Cl17 -0.00082 -0.00055 -0.00111
Cl18 0.00003 0.00024 -0.00109
Cl19 -0.00070 0.00186 0.00016
Cl20 0.00074 0.00141 0.00020
Cl21 0.00130 -0.00014 -0.00050
Cl22 0.00054 0.00062 -0.00026
Cl23 -0.00059 -0.00046 0.00003
Cl24 -0.00189 -0.00222 0.00090
Cl25 0.00013 0.00026 -0.00002
Cl26 -0.00169 -0.00039 0.00008
Cl27 0.00033 0.00022 0.00032
K1 -0.00042 0.00105 -0.00110
K2 -0.00102 0.00005 0.00084
K3 0.00072 -0.00005 0.00075
K4 -0.00101 -0.00041 0.00055
Cs1 0.00024 0.00026 0.00011
Cs2 0.00100 -0.00121 -0.00143
Cs3 -0.00011 -0.00009 -0.00039
Au1 0.00050 -0.00011 -0.00019
Au2 0.00570 0.00649 -0.00209
Hg1 0.00177 0.00122 0.00073
Hg2 0.00182 0.00251 -0.00130
Hg3 -0.00080 0.00020 0.00037
Hg4 -0.00114 -0.00042 0.00161
Hg5 -0.00173 -0.00138 0.00143
Hg6 -0.08969 -0.06967 -0.07640
Hg7 0.00144 0.00163 -0.00246
Hg8 -0.00021 0.00040 0.00046
Hg9 0.00117 0.00003 0.00067

Hg6 moved by 0.00057 -0.01499 0.00000; energy -203253.097352
Cl1 0.00075 -0.00143 -0.00049
Cl2 0.00076 0.00077 -0.00110
Cl3 0.00154 0.00179 -0.00079
Cl4 0.00085 0.00079 0.00136
Cl5 -0.00008 0.00056 -0.00088
Cl6 -0.00120 -0.00084 0.00013
Cl7 -0.00015 0.00056 -0.00008
Cl8 -0.00149 -0.00124 0.00027
Cl9 -0.04085 -0.03226 -0.03914
Cl10 -0.00042 -0.00031 0.00057
Cl11 -0.04333 -0.03160 -0.03735
Cl12 0.00066 0.00115 -0.00071
Cl13 0.00047 -0.00018 -0.00018
Cl14 0.00005 -0.00042 0.00024
Cl15 0.00002 -0.00036 0.00028
Cl16 0.00120 0.00080 0.00069
Cl17 0.00027 -0.00067 -0.00031
Cl18 -0.00001 0.00017 -0.00108
Cl19 -0.00011 -0.00159 0.00013
Cl20 0.00074 0.00120 0.00047
Cl21 0.00115 0.00000 0.00037
Cl22 0.00077 0.00059 -0.00008
Cl23 -0.00049 -0.00026 0.00040
Cl24 0.00212 0.00286 0.00092
Cl25 0.00033 0.00068 0.00036
Cl26 -0.00128 0.00005 -0.00124
Cl27 0.00124 -0.00030 0.00077
K1 0.00025 -0.00046 0.00018
K2 -0.00150 -0.00044 -0.00228
K3 0.00062 -0.00029 0.00070
K4 -0.00012 0.00104 -0.00191
Cs1 0.00022 -0.00004 -0.00035
Cs2 -0.00173 0.00217 0.00140
Cs3 0.00042 -0.00207 0.00061
Au1 0.00051 0.00009 -0.00018
Au2 -0.00430 -0.00405 0.00131
Hg1 0.00159 0.00104 0.00004
Hg2 -0.00095 -0.00281 0.00274
Hg3 -0.00161 0.00001 0.00014
Hg4 -0.00028 0.00104 -0.00098
Hg5 -0.00076 -0.00071 -0.00163
Hg6 0.08600 0.06783 0.07463
Hg7 -0.00161 -0.00247 0.00157
Hg8 -0.00045 -0.00012 -0.00012
Hg9 0.00023 -0.00024 0.00060

Hg6 moved by -0.00185 -0.00305 0.01457; energy -203253.097187
Cl1 0.00097 0.00159 0.00051
Cl2 0.00103 0.00063 -0.00171
Cl3 -0.00228 -0.00100 0.00135
Cl4 0.00152 0.00031 0.00376
Cl5 -0.00077 0.00169 -0.00036
Cl6 -0.00087 -0.00090 -0.00102
Cl7 0.00103 0.00034 0.00273
Cl8 -0.00171 -0.00130 -0.00114
Cl9 0.05096 0.02843 0.05421
Cl10 -0.00069 -0.00065 -0.00039
Cl11 0.05178 0.02771 0.04941
Cl12 0.00087 0.00106 -0.00131
Cl13 0.00063 0.00021 -0.00104
Cl14 -0.00043 -0.00090 0.00021
Cl15 -0.00025 -0.00109 -0.00140
Cl16 0.00129 -0.00019 -0.00047
Cl17 0.00012 -0.00123 -0.00058
Cl18 -0.00059 0.00016 -0.00338
Cl19 -0.00002 0.00124 0.00068
Cl20 0.00102 0.00154 -0.00055
Cl21 0.00195 -0.00060 -0.00174
Cl22 -0.00031 0.00080 -0.00227
Cl23 -0.00080 -0.00057 -0.00094
Cl24 -0.00081 0.00020 0.00269
Cl25 -0.00011 0.00021 -0.00099
Cl26 -0.00153 0.00144 -0.00087
Cl27 0.00177 0.00029 0.00021
K1 0.00004 0.00038 -0.00133
K2 -0.00047 0.00025 0.00160
K3 0.00090 -0.00013 0.00231
K4 0.00038 0.00051 0.00260
Cs1 0.00036 0.00016 0.00173
Cs2 -0.00003 -0.00028 -0.00481
Cs3 0.00050 -0.00057 -0.00071
Au1 0.00045 -0.00035 -0.00024
Au2 0.00138 0.00179 -0.00014
Hg1 0.00145 0.00142 0.00257
Hg2 -0.00093 -0.00675 -0.00130
Hg3 -0.00286 -0.00116 0.00479
Hg4 -0.00190 0.00398 0.00248
Hg5 -0.00199 0.00177 0.00047
Hg6 -0.09756 -0.05332 -0.11127
Hg7 -0.00154 -0.00643 -0.00243
Hg8 -0.00045 0.00062 0.00262
Hg9 -0.00147 -0.00128 0.00547

Hg6 moved by 0.00185 0.00305 -0.01457; energy -203253.097202
Cl1 -0.00007 -0.00167 -0.00077
Cl2 -0.00018 0.00005 0.00029
Cl3 -0.00026 -0.00146 -0.00242
Cl4 0.00037 -0.00065 -0.00065
Cl5 -0.00029 -0.00158 -0.00069
Cl6 -0.00136 -0.00081 0.00072
Cl7 -0.00076 -0.00067 -0.00193
Cl8 -0.00133 -0.00109 0.00115
Cl9 -0.04757 -0.02633 -0.05300
Cl10 -0.00030 -0.00025 0.00132
Cl11 -0.04889 -0.02722 -0.04716
Cl12 -0.00017 0.00067 0.00055
Cl13 -0.00087 -0.00008 0.00007
Cl14 -0.00034 0.00034 -0.00010
Cl15 0.00086 0.00031 0.00129
Cl16 0.00133 0.00129 0.00066
Cl17 -0.00069 0.00003 -0.00086
Cl18 0.00061 0.00025 0.00119
Cl19 -0.00052 -0.00093 -0.00063
Cl20 0.00045 0.00107 0.00122
Cl21 0.00050 0.00046 0.00160
Cl22 0.00163 0.00041 0.00195
Cl23 -0.00028 -0.00015 0.00137
Cl24 0.00112 0.00033 -0.00085
Cl25 0.00057 0.00073 0.00133
Cl26 -0.00145 -0.00174 -0.00027
Cl27 -0.00022 -0.00038 0.00087
K1 -0.00018 0.00021 0.00046
K2 -0.00205 -0.00065 -0.00303
K3 0.00044 -0.00021 -0.00085
K4 -0.00149 0.00013 -0.00395
Cs1 0.00009 0.00005 -0.00198
Cs2 -0.00070 0.00124 0.00478
Cs3 -0.00021 -0.00159 0.00089
Au1 0.00056 0.00033 -0.00012
Au2 0.00004 0.00064 -0.00064
Hg1 0.00191 0.00083 -0.00182
Hg2 0.00176 0.00660 0.00282
Hg3 0.00050 0.00140 -0.00432
Hg4 0.00050 -0.00345 -0.00184
Hg5 -0.00049 -0.00380 -0.00072
Hg6 0.09344 0.05121 0.10905
Hg7 0.00140 0.00546 0.00146
Hg8 -0.00021 -0.00034 -0.00228
Hg9 0.00282 0.00103 -0.00414

Hg7 moved by 0.01500 -0.00002 0.00002; energy -203253.096352
Cl1 0.00172 -0.00176 -0.00044
Cl2 0.00019 0.00007 -0.00068
Cl3 -0.00067 -0.00049 0.00000
Cl4 0.09010 0.01515 0.07100
Cl5 -0.00003 0.00049 0.00048
Cl6 -0.00133 -0.00137 0.00006
Cl7 -0.00178 -0.00010 -0.00014
Cl8 -0.00129 -0.00089 0.00091
Cl9 0.00077 -0.00002 0.00078
Cl10 -0.00222 -0.00066 -0.00017
Cl11 0.00339 0.00126 0.00131
Cl12 0.00418 0.00396 -0.00482
Cl13 -0.00295 0.00078 -0.00048
Cl14 -0.00095 -0.00074 0.00001
Cl15 0.00030 -0.00044 0.00002
Cl16 0.00355 0.00171 0.00003
Cl17 -0.00183 -0.00045 -0.00155
Cl18 0.00190 0.00042 -0.00064
Cl19 -0.00075 0.00035 0.00033
Cl20 0.00007 0.00103 0.00020
Cl21 0.00101 -0.00012 -0.00020
Cl22 0.00061 0.00055 -0.00024
Cl23 -0.00073 -0.00041 -0.00004
Cl24 0.00163 -0.00010 0.00059
Cl25 0.00022 0.00043 0.00008
Cl26 0.09569 0.01244 0.06414
Cl27 0.00070 -0.00008 0.00043
K1 -0.00090 0.00168 0.00143
K2 -0.00140 -0.00023 -0.00073
K3 0.00059 -0.00014 0.00058
K4 0.00014 0.00362 0.00051
Cs1 -0.00122 -0.00074 0.00165
Cs2 0.00106 -0.00134 0.00065
Cs3 0.00670 -0.00201 -0.00102
Au1 0.00088 0.00033 -0.00033
Au2 -0.00073 -0.00095 -0.00197
Hg1 0.00443 0.00143 -0.00170
Hg2 0.00192 -0.00108 0.00019
Hg3 -0.00088 0.00004 0.00031
Hg4 0.00075 0.00052 -0.00003
Hg5 -0.00421 0.00092 -0.00021
Hg6 -0.00360 0.00051 -0.00229
Hg7 -0.19702 -0.02876 -0.12536
Hg8 0.00007 0.00032 0.00033
Hg9 0.00195 -0.00510 -0.00296

Hg7 moved by -0.01500 0.00002 -0.00002; energy -203253.096360
Cl1 -0.00059 0.00164 0.00001
Cl2 0.00067 0.00061 -0.00073
Cl3 -0.00184 -0.00197 -0.00110
Cl4 -0.09197 -0.01650 -0.07234
Cl5 -0.00103 -0.00036 -0.00151
Cl6 -0.00089 -0.00034 -0.00037
Cl7 0.00204 -0.00022 0.00094
Cl8 -0.00175 -0.00150 -0.00090
Cl9 0.00077 0.00091 -0.00027
Cl10 0.00124 -0.00025 0.00110
Cl11 0.00109 0.00023 0.00118
Cl12 -0.00355 -0.00236 0.00441
Cl13 0.00269 -0.00067 -0.00050
Cl14 0.00013 0.00019 0.00010
Cl15 0.00030 -0.00036 -0.00013
Cl16 -0.00091 -0.00059 0.00016
Cl17 0.00132 -0.00076 0.00013
Cl18 -0.00188 -0.00002 -0.00152
Cl19 -0.00002 -0.00008 -0.00009
Cl20 0.00141 0.00158 0.00047
Cl21 0.00144 -0.00002 0.00006
Cl22 0.00070 0.00066 -0.00010
Cl23 -0.00035 -0.00031 0.00047
Cl24 -0.00133 0.00068 0.00126
Cl25 0.00025 0.00052 0.00027
Cl26 -0.09373 -0.01186 -0.06085
Cl27 0.00087 -0.00001 0.00067
K1 0.00074 -0.00110 -0.00230
K2 -0.00113 -0.00016 -0.00075
K3 0.00076 -0.00020 0.00088
K4 -0.00128 -0.00302 -0.00184
Cs1 0.00168 0.00097 -0.00191
Cs2 -0.00178 0.00229 -0.00068
Cs3 -0.00640 -0.00012 0.00122
Au1 0.00013 -0.00035 -0.00004
Au2 0.00216 0.00328 0.00105
Hg1 -0.00107 0.00083 0.00246
Hg2 -0.00108 0.00082 0.00128
Hg3 -0.00153 0.00018 0.00019
Hg4 -0.00217 0.00008 0.00067
Hg5 0.00176 -0.00302 -0.00005
Hg6 -0.00024 -0.00240 0.00055
Hg7 0.19566 0.02821 0.12422
Hg8 -0.00073 -0.00003 0.00001
Hg9 -0.00053 0.00491 0.00425

Hg7 moved by -0.00057 0.01499 0.00000; energy -203253.097546
Cl1 -0.00007 0.01414 -0.00154
Cl2 0.00066 0.00039 -0.00111
Cl3 -0.00180 -0.00044 0.00002
Cl4 0.01133 0.00586 0.01003
Cl5 -0.00083 -0.00039 -0.00154
Cl6 -0.00119 -0.00127 -0.00024
Cl7 0.00100 -0.00038 0.00077
Cl8 -0.00134 -0.00086 0.00057
Cl9 -0.00026 -0.00048 0.00060
Cl10 -0.00130 -0.00073 0.00023
Cl11 0.00238 0.00104 0.00289
Cl12 0.00111 0.00383 -0.00172
Cl13 0.00164 0.00092 -0.00073
Cl14 0.00113 -0.00181 0.00010
Cl15 0.00019 -0.00035 -0.00013
Cl16 0.00015 -0.00180 0.00002
Cl17 -0.00063 -0.00030 -0.00124
Cl18 -0.00017 0.00055 -0.00314
Cl19 -0.00074 -0.00012 0.00085
Cl20 0.00085 0.00147 0.00009
Cl21 0.00121 -0.00011 -0.00012
Cl22 0.00061 0.00060 -0.00027
Cl23 -0.00056 -0.00050 0.00004
Cl24 0.00011 -0.00066 0.00127
Cl25 0.00012 0.00043 -0.00017
Cl26 0.01224 0.00660 0.00883
Cl27 0.00070 -0.00016 0.00053
K1 0.00038 0.00046 0.00028
K2 -0.00137 -0.00023 -0.00106
K3 0.00064 -0.00008 0.00129
K4 0.00105 0.00070 0.00073
Cs1 -0.00015 -0.00006 -0.00048
Cs2 -0.00190 0.00049 -0.00186
Cs3 0.00053 -0.00085 -0.00053
Au1 0.00060 0.00004 -0.00018
Au2 -0.00121 0.00289 0.00174
Hg1 0.00285 0.00114 -0.00092
Hg2 -0.00071 0.00106 0.00156
Hg3 -0.00110 0.00023 0.00032
Hg4 -0.00044 0.00009 0.00057
Hg5 -0.00134 0.00887 0.00093
Hg6 0.00177 0.00118 -0.00607
Hg7 -0.02096 -0.03839 -0.01996
Hg8 -0.00043 0.00034 0.00074
Hg9 -0.00475 -0.00334 0.00800

Hg7 moved by 0.00057 -0.01499 0.00000; energy -203253.097564
Cl1 0.00094 -0.01286 0.00119
Cl2 0.00020 0.00029 -0.00031
Cl3 -0.00076 -0.00204 -0.00111
Cl4 -0.00935 -0.00616 -0.00691
Cl5 -0.00024 0.00052 0.00052
Cl6 -0.00102 -0.00045 -0.00007
Cl7 -0.00076 0.00005 0.00002
Cl8 -0.00170 -0.00153 -0.00056
Cl9 0.00177 0.00136 -0.00008
Cl10 0.00032 -0.00019 0.00070
Cl11 0.00211 0.00048 -0.00039
Cl12 -0.00036 -0.00209 0.00093
Cl13 -0.00185 -0.00078 -0.00024
Cl14 -0.00191 0.00123 0.00001
Cl15 0.00040 -0.00045 0.00002
Cl16 0.00247 0.00289 0.00015
Cl17 0.00011 -0.00090 -0.00018
Cl18 0.00017 -0.00013 0.00094
Cl19 -0.00005 0.00039 -0.00059
Cl20 0.00063 0.00115 0.00058
Cl21 0.00124 -0.00003 -0.00001
Cl22 0.00071 0.00061 -0.00007
Cl23 -0.00053 -0.00023 0.00038
Cl24 0.00017 0.00116 0.00058
Cl25 0.00034 0.00052 0.00051
Cl26 -0.01525 -0.00725 -0.01002
Cl27 0.00087 0.00006 0.00057
K1 -0.00055 0.00015 -0.00113
K2 -0.00116 -0.00016 -0.00042
K3 0.00070 -0.00026 0.00017
K4 -0.00217 -0.00014 -0.00205
Cs1 0.00062 0.00030 0.00021
Cs2 0.00115 0.00045 0.00181
Cs3 -0.00022 -0.00123 0.00072
Au1 0.00040 -0.00007 -0.00019
Au2 0.00272 -0.00049 -0.00263
Hg1 0.00051 0.00111 0.00166
Hg2 0.00156 -0.00131 -0.00008
Hg3 -0.00131 -0.00001 0.00018
Hg4 -0.00098 0.00050 0.00007
Hg5 -0.00117 -0.01090 -0.00113
Hg6 -0.00552 -0.00308 0.00423
Hg7 0.02090 0.03651 0.01906
Hg8 -0.00023 -0.00005 -0.00040
Hg9 0.00605 0.00305 -0.00662

Hg7 moved by -0.00185 -0.00305 0.01457; energy -203253.097161
Cl1 -0.00131 0.00028 0.00379
Cl2 0.00121 0.00057 -0.00260
Cl3 -0.00161 -0.00176 0.00017
Cl4 0.04913 0.00756 0.04691
Cl5 -0.00095 -0.00019 -0.00208
Cl6 -0.00073 -0.00015 -0.00057
Cl7 0.00004 -0.00049 0.00007
Cl8 -0.00180 -0.00171 -0.00223
Cl9 0.00136 0.00064 0.00185
Cl10 0.00098 0.00025 0.00046
Cl11 0.00279 0.00200 0.00083
Cl12 -0.00544 -0.00455 0.00845
Cl13 0.00037 -0.00075 0.00077
Cl14 0.00016 0.00062 0.00137
Cl15 -0.00004 -0.00043 -0.00118
Cl16 0.00104 0.00204 0.00090
Cl17 -0.00065 -0.00046 -0.00172
Cl18 -0.00004 -0.00123 -0.00161
Cl19 0.00026 -0.00012 -0.00110
Cl20 0.00104 0.00120 -0.00005
Cl21 0.00205 0.00001 -0.00217
Cl22 0.00008 0.00039 -0.00133
Cl23 -0.00080 -0.00031 -0.00080
Cl24 0.00016 0.00013 0.00236
Cl25 -0.00011 0.00037 -0.00124
Cl26 0.05324 0.00632 0.04184
Cl27 0.00044 -0.00024 -0.00036
K1 0.00024 0.00111 0.00204
K2 -0.00116 -0.00029 0.00114
K3 0.00083 -0.00007 0.00233
K4 -0.00037 0.00138 -0.00109
Cs1 0.00160 -0.00045 0.00279
Cs2 0.00071 -0.00096 -0.00088
Cs3 0.00055 -0.00143 -0.00465
Au1 0.00024 -0.00033 -0.00034
Au2 -0.00188 0.00392 0.00221
Hg1 -0.00174 0.00113 0.00546
Hg2 -0.00035 0.00063 0.00328
Hg3 -0.00085 0.00043 0.00251
Hg4 -0.00048 0.00035 0.00308
Hg5 -0.00087 -0.00736 -0.00427
Hg6 -0.00424 -0.00359 -0.00223
Hg7 -0.09077 -0.01235 -0.10539
Hg8 -0.00038 0.00010 0.00274
Hg9 -0.00191 0.00780 0.00053

Hg7 moved by 0.00185 0.00305 -0.01457; energy -203253.097172
Cl1 0.00242 -0.00048 -0.00424
Cl2 -0.00035 0.00011 0.00117
Cl3 -0.00091 -0.00070 -0.00127
Cl4 -0.04932 -0.00845 -0.04471
Cl5 -0.00012 0.00031 0.00105
Cl6 -0.00149 -0.00155 0.00026
Cl7 0.00021 0.00017 0.00073
Cl8 -0.00124 -0.00069 0.00223
Cl9 0.00018 0.00025 -0.00134
Cl10 -0.00195 -0.00115 0.00048
Cl11 0.00169 -0.00051 0.00164
Cl12 0.00552 0.00591 -0.00856
Cl13 -0.00059 0.00087 -0.00172
Cl14 -0.00096 -0.00117 -0.00125
Cl15 0.00064 -0.00036 0.00106
Cl16 0.00158 -0.00093 -0.00070
Cl17 0.00012 -0.00074 0.00029
Cl18 0.00005 0.00162 -0.00056
Cl19 -0.00104 0.00039 0.00134
Cl20 0.00045 0.00141 0.00072
Cl21 0.00041 -0.00015 0.00202
Cl22 0.00123 0.00082 0.00099
Cl23 -0.00028 -0.00041 0.00122
Cl24 0.00014 0.00041 -0.00051
Cl25 0.00058 0.00058 0.00159
Cl26 -0.05441 -0.00620 -0.04281
Cl27 0.00114 0.00015 0.00145
K1 -0.00040 -0.00052 -0.00290
K2 -0.00136 -0.00011 -0.00262
K3 0.00052 -0.00028 -0.00087
K4 -0.00078 -0.00080 -0.00026
Cs1 -0.00111 0.00068 -0.00303
Cs2 -0.00143 0.00190 0.00086
Cs3 -0.00026 -0.00067 0.00483
Au1 0.00076 0.00030 -0.00003
Au2 0.00343 -0.00164 -0.00316
Hg1 0.00505 0.00112 -0.00466
Hg2 0.00120 -0.00088 -0.00180
Hg3 -0.00155 -0.00020 -0.00200
Hg4 -0.00093 0.00025 -0.00244
Hg5 -0.00158 0.00520 0.00398
Hg6 0.00044 0.00172 0.00050
Hg7 0.09135 0.01218 0.10471
Hg8 -0.00028 0.00018 -0.00239
Hg9 0.00326 -0.00792 0.00072

Hg8 moved by 0.01500 -0.00002 0.00002; energy -203253.096345
Cl1 0.00027 -0.00017 -0.00017
Cl2 0.00378 0.00200 -0.00547
Cl3 -0.00142 -0.00120 -0.00043
Cl4 0.00089 -0.00021 0.00146
Cl5 -0.00350 0.00019 -0.00137
Cl6 -0.00145 -0.00070 0.00108
Cl7 0.00103 -0.00033 0.00189
Cl8 -0.00149 -0.00134 0.00038
Cl9 0.00072 0.00037 0.00021
Cl10 0.00077 -0.00006 0.00081
Cl11 0.00193 0.00056 0.00092
Cl12 0.00004 0.00091 -0.00029
Cl13 0.00045 0.00051 0.00035
Cl14 -0.00037 -0.00044 0.00060
Cl15 -0.00266 0.00014 -0.00005
Cl16 0.00007 0.00077 -0.00079
Cl17 0.00186 -0.00059 -0.00038
Cl18 -0.00266 0.00028 -0.00187
Cl19 -0.00058 0.00001 0.00043
Cl20 0.00206 0.00082 0.00013
Cl21 0.00286 -0.00210 -0.00097
Cl22 0.00024 -0.00030 -0.00027
Cl23 0.09083 0.01192 0.06598
Cl24 -0.00005 0.00026 0.00077
Cl25 0.09221 -0.00066 0.05636
Cl26 -0.00157 -0.00016 -0.00072
Cl27 0.00242 0.00036 0.00084
K1 -0.00161 -0.00086 0.00272
K2 -0.00092 0.00336 0.00041
K3 0.00796 -0.00020 -0.00055
K4 -0.00161 0.00183 0.00132
Cs1 0.00185 -0.00186 0.00071
Cs2 -0.00050 0.00061 -0.00017
Cs3 0.00000 -0.00124 -0.00005
Au1 0.00251 -0.00414 -0.00656
Au2 0.00088 0.00125 -0.00041
Hg1 0.00026 0.00220 -0.00060
Hg2 0.00364 0.00165 -0.00222
Hg3 -0.00347 0.00216 -0.00025
Hg4 0.00008 -0.00311 -0.00249
Hg5 0.00041 -0.00074 -0.00100
Hg6 -0.00135 -0.00081 -0.00089
Hg7 0.00033 -0.00052 -0.00048
Hg8 -0.19768 -0.00908 -0.10880
Hg9 0.00254 -0.00131 -0.00011

Hg8 moved by -0.01500 0.00002 -0.00002; energy -203253.096360
Cl1 0.00081 0.00010 -0.00027
Cl2 -0.00297 -0.00144 0.00441
Cl3 -0.00112 -0.00127 -0.00065
Cl4 0.00099 -0.00014 0.00163
Cl5 0.00244 -0.00006 0.00034
Cl6 -0.00074 -0.00099 -0.00140
Cl7 -0.00076 0.00002 -0.00108
Cl8 -0.00155 -0.00105 -0.00037
Cl9 0.00082 0.00052 0.00031
Cl10 -0.00176 -0.00085 0.00012
Cl11 0.00255 0.00093 0.00157
Cl12 0.00066 0.00080 -0.00047
Cl13 -0.00072 -0.00039 -0.00134
Cl14 -0.00045 -0.00013 -0.00049
Cl15 0.00327 -0.00094 -0.00007
Cl16 0.00256 0.00034 0.00098
Cl17 -0.00237 -0.00062 -0.00102
Cl18 0.00267 0.00013 -0.00030
Cl19 -0.00019 0.00025 -0.00019
Cl20 -0.00058 0.00181 0.00053
Cl21 -0.00035 0.00189 0.00084
Cl22 0.00107 0.00152 -0.00006
Cl23 -0.09614 -0.01343 -0.06993
Cl24 0.00034 0.00030 0.00108
Cl25 -0.08676 0.00152 -0.05207
Cl26 -0.00141 -0.00016 -0.00041
Cl27 -0.00084 -0.00045 0.00026
K1 0.00147 0.00144 -0.00361
K2 -0.00161 -0.00376 -0.00188
K3 -0.00663 -0.00015 0.00201
K4 0.00046 -0.00121 -0.00265
Cs1 -0.00139 0.00208 -0.00096
Cs2 -0.00023 0.00036 0.00014
Cs3 0.00029 -0.00089 0.00024
Au1 -0.00129 0.00385 0.00585
Au2 0.00054 0.00118 -0.00037
Hg1 0.00308 0.00006 0.00137
Hg2 -0.00282 -0.00191 0.00370
Hg3 0.00107 -0.00197 0.00075
Hg4 -0.00150 0.00374 0.00314
Hg5 -0.00286 -0.00132 0.00074
Hg6 -0.00247 -0.00109 -0.00086
Hg7 -0.00047 -0.00036 -0.00046
Hg8 0.19602 0.01066 0.10956
Hg9 -0.00113 0.00108 0.00139

Hg8 moved by -0.00057 0.01499 0.00000; energy -203253.097602
Cl1 0.00074 -0.00007 -0.00062
Cl2 0.00164 0.00206 -0.00272
Cl3 -0.00113 -0.00100 -0.00070
Cl4 0.00082 -0.00020 0.00146
Cl5 -0.00155 -0.00021 -0.00062
Cl6 -0.00159 0.00000 -0.00003
Cl7 0.00046 -0.00040 0.00115
Cl8 -0.00241 -0.00229 0.00045
Cl9 0.00069 0.00036 0.00000
Cl10 -0.00057 -0.00042 0.00221
Cl11 0.00210 0.00062 0.00084
Cl12 -0.00001 0.00055 0.00032
Cl13 -0.00034 -0.00036 -0.00130
Cl14 -0.00043 -0.00013 -0.00015
Cl15 0.00221 0.00059 -0.00009
Cl16 0.00132 0.00084 -0.00033
Cl17 -0.00047 0.00024 -0.00245
Cl18 0.00109 0.00001 -0.00073
Cl19 -0.00005 -0.00078 -0.00039
Cl20 0.00163 0.00143 0.00018
Cl21 0.00044 0.01106 -0.00040
Cl22 0.00222 -0.00162 0.00037
Cl23 0.00300 0.00321 0.00286
Cl24 0.00017 0.00030 0.00089
Cl25 0.00094 0.00475 0.00023
Cl26 -0.00159 -0.00031 -0.00059
Cl27 -0.00008 -0.00216 -0.00055
K1 -0.00032 0.00022 -0.00116
K2 0.00144 -0.00021 0.00109
K3 0.00111 0.00023 0.00036
K4 -0.00010 0.00033 0.00033
Cs1 -0.00146 0.00001 -0.00189
Cs2 -0.00040 0.00072 0.00050
Cs3 0.00019 -0.00102 -0.00024
Au1 -0.00368 0.00127 0.00391
Au2 0.00065 0.00105 -0.00043
Hg1 0.00579 0.00446 -0.00450
Hg2 0.00156 0.00162 -0.00103
Hg3 -0.00278 0.00965 0.00183
Hg4 -0.00512 -0.00259 0.00613
Hg5 -0.00130 -0.00124 0.00025
Hg6 -0.00185 -0.00069 -0.00032
Hg7 0.00009 -0.00023 -0.00045
Hg8 -0.00269 -0.03075 -0.00528
Hg9 -0.00037 0.00109 0.00159

Hg8 moved by 0.00057 -0.01499 0.00000; energy -203253.097602
Cl1 0.00034 -0.00001 0.00018
Cl2 -0.00076 -0.00137 0.00129
Cl3 -0.00140 -0.00147 -0.00038
Cl4 0.00106 -0.00015 0.00163
Cl5 0.00050 0.00032 -0.00039
Cl6 -0.00066 -0.00172 -0.00029
Cl7 -0.00018 0.00008 -0.00033
Cl8 -0.00066 -0.00011 -0.00045
Cl9 0.00084 0.00053 0.00051
Cl10 -0.00041 -0.00046 -0.00125
Cl11 0.00238 0.00088 0.00164
Cl12 0.00071 0.00117 -0.00107
Cl13 0.00007 0.00048 0.00033
Cl14 -0.00039 -0.00044 0.00025
Cl15 -0.00157 -0.00136 -0.00001
Cl16 0.00130 0.00027 0.00050
Cl17 -0.00005 -0.00143 0.00102
Cl18 -0.00111 0.00038 -0.00145
Cl19 -0.00071 0.00104 0.00062
Cl20 -0.00017 0.00109 0.00050
Cl21 0.00183 -0.00993 0.00046
Cl22 -0.00087 0.00281 -0.00071
Cl23 -0.00389 -0.00401 -0.00232
Cl24 0.00013 0.00025 0.00095
Cl25 -0.00058 -0.00397 0.00001
Cl26 -0.00138 -0.00002 -0.00054
Cl27 0.00163 0.00205 0.00161
K1 0.00018 0.00038 0.00023
K2 -0.00393 -0.00023 -0.00255
K3 0.00023 -0.00053 0.00109
K4 -0.00107 0.00032 -0.00164
Cs1 0.00190 0.00017 0.00162
Cs2 -0.00033 0.00025 -0.00052
Cs3 0.00011 -0.00112 0.00043
Au1 0.00484 -0.00127 -0.00437
Au2 0.00077 0.00139 -0.00035
Hg1 -0.00234 -0.00220 0.00517
Hg2 -0.00074 -0.00187 0.00249
Hg3 0.00034 -0.00938 -0.00126
Hg4 0.00361 0.00314 -0.00542
Hg5 -0.00115 -0.00083 -0.00050
Hg6 -0.00197 -0.00121 -0.00143
Hg7 -0.00023 -0.00064 -0.00050
Hg8 0.00198 0.03005 0.00552
Hg9 0.00179 -0.00132 -0.00030

Hg8 moved by -0.00185 -0.00305 0.01457; energy -203253.097225
Cl1 0.00128 -0.00014 -0.00216
Cl2 -0.00539 -0.00265 0.00885
Cl3 -0.00093 -0.00126 -0.00142
Cl4 0.00071 -0.00047 0.00033
Cl5 0.00153 0.00036 -0.00093
Cl6 -0.00141 -0.00103 0.00061
Cl7 -0.00086 0.00013 -0.00248
Cl8 -0.00097 -0.00109 0.00160
Cl9 0.00058 0.00041 -0.00104
Cl10 0.00037 0.00123 0.00055
Cl11 0.00202 0.00056 0.00032
Cl12 0.00105 0.00063 -0.00178
Cl13 -0.00070 -0.00032 -0.00195
Cl14 -0.00048 -0.00024 -0.00093
Cl15 0.00101 -0.00120 0.00122
Cl16 0.00102 0.00064 -0.00055
Cl17 -0.00060 -0.00209 -0.00175
Cl18 0.00033 -0.00038 -0.00181
Cl19 -0.00001 0.00044 -0.00055
Cl20 0.00095 0.00184 0.00166
Cl21 -0.00083 0.00052 0.00410
Cl22 0.00190 0.00173 0.00212
Cl23 0.04487 0.00538 0.04040
Cl24 0.00051 0.00055 -0.00019
Cl25 0.04656 -0.00136 0.03438
Cl26 -0.00193 -0.00050 -0.00179
Cl27 0.00039 0.00144 0.00079
K1 0.00152 0.00011 0.00233
K2 -0.00093 0.00117 -0.00167
K3 0.00111 -0.00024 -0.00456
K4 -0.00025 0.00116 0.00197
Cs1 0.00115 -0.00161 -0.00104
Cs2 -0.00014 0.00039 0.00176
Cs3 0.00019 -0.00085 0.00225
Au1 -0.00336 0.00209 0.00280
Au2 0.00053 0.00077 -0.00046
Hg1 -0.00061 -0.00129 -0.00171
Hg2 -0.00292 -0.00287 0.00694
Hg3 -0.00122 -0.00617 -0.00306
Hg4 -0.00304 0.00626 0.00102
Hg5 -0.00124 -0.00078 0.00205
Hg6 -0.00222 -0.00075 0.00149
Hg7 0.00000 0.00009 0.00223
Hg8 -0.07963 -0.00122 -0.09348
Hg9 0.00009 0.00064 0.00354

Hg8 moved by 0.00185 0.00305 -0.01457; energy -203253.097222
Cl1 -0.00020 0.00007 0.00171
Cl2 0.00559 0.00295 -0.00951
Cl3 -0.00160 -0.00121 0.00034
Cl4 0.00117 0.00012 0.00276
Cl5 -0.00256 -0.00024 -0.00009
Cl6 -0.00082 -0.00069 -0.00092
Cl7 0.00113 -0.00044 0.00327
Cl8 -0.00208 -0.00130 -0.00161
Cl9 0.00096 0.00048 0.00156
Cl10 -0.00137 -0.00214 0.00035
Cl11 0.00246 0.00093 0.00217
Cl12 -0.00035 0.00108 0.00102
Cl13 0.00043 0.00044 0.00097
Cl14 -0.00034 -0.00032 0.00104
Cl15 -0.00037 0.00040 -0.00131
Cl16 0.00160 0.00047 0.00072
Cl17 0.00009 0.00086 0.00034
Cl18 -0.00035 0.00078 -0.00038
Cl19 -0.00076 -0.00016 0.00080
Cl20 0.00054 0.00075 -0.00099
Cl21 0.00331 -0.00080 -0.00426
Cl22 -0.00058 -0.00050 -0.00244
Cl23 -0.04779 -0.00648 -0.04057
Cl24 -0.00022 0.00001 0.00203
Cl25 -0.04449 0.00244 -0.03390
Cl26 -0.00104 0.00017 0.00065
Cl27 0.00117 -0.00152 0.00031
K1 -0.00163 0.00047 -0.00322
K2 -0.00159 -0.00160 0.00017
K3 0.00022 -0.00007 0.00600
K4 -0.00091 -0.00053 -0.00328
Cs1 -0.00069 0.00180 0.00081
Cs2 -0.00059 0.00058 -0.00179
Cs3 0.00010 -0.00128 -0.00206
Au1 0.00461 -0.00227 -0.00334
Au2 0.00088 0.00167 -0.00033
Hg1 0.00399 0.00358 0.00251
Hg2 0.00369 0.00259 -0.00542
Hg3 -0.00117 0.00630 0.00353
Hg4 0.00156 -0.00558 -0.00040
Hg5 -0.00120 -0.00128 -0.00230
Hg6 -0.00160 -0.00115 -0.00324
Hg7 -0.00014 -0.00097 -0.00317
Hg8 0.07961 0.00245 0.09372
Hg9 0.00133 -0.00087 -0.00225

Hg9 moved by 0.01500 -0.00002 0.00002; energy -203253.096218
Cl1 0.00459 0.00305 -0.00524
Cl2 0.00020 0.00012 -0.00073
Cl3 -0.00180 -0.00144 -0.00067
Cl4 0.00256 0.00022 0.00215
Cl5 -0.00053 0.00004 -0.00057
Cl6 0.00048 -0.00111 -0.00045
Cl7 -0.00006 -0.00021 0.00003
Cl8 -0.00030 -0.00068 0.00003
Cl9 -0.00123 0.00023 -0.00078
Cl10 -0.00044 -0.00082 0.00091
Cl11 0.00253 0.00098 0.00220
Cl12 0.00154 0.00011 -0.00045
Cl13 0.10319 0.01301 0.05793
Cl14 0.00266 0.00060 0.00022
Cl15 0.00025 -0.00042 -0.00018
Cl16 0.00075 -0.00009 0.00015
Cl17 -0.00026 -0.00065 -0.00074
Cl18 0.10116 0.01791 0.07106
Cl19 -0.00057 0.00012 -0.00001
Cl20 0.00167 0.00208 0.00107
Cl21 0.00091 0.00002 0.00011
Cl22 -0.00071 0.00065 -0.00092
Cl23 -0.00286 -0.00034 -0.00062
Cl24 -0.00011 -0.00011 0.00111
Cl25 0.00077 0.00094 0.00129
Cl26 -0.00430 0.00064 -0.00054
Cl27 0.00072 -0.00011 0.00056
K1 -0.00016 0.00031 -0.00063
K2 -0.00141 -0.00037 -0.00088
K3 -0.00015 0.00109 0.00270
K4 0.00631 -0.00024 -0.00173
Cs1 0.00145 -0.00159 0.00060
Cs2 -0.00193 -0.00024 0.00185
Cs3 0.00076 0.00175 0.00126
Au1 -0.00078 -0.00340 -0.00314
Au2 0.00107 0.00152 -0.00050
Hg1 -0.00024 0.00289 -0.00121
Hg2 0.00084 -0.00001 0.00092
Hg3 0.00001 0.00042 0.00010
Hg4 -0.00044 0.00023 0.00039
Hg5 -0.00454 0.00143 -0.00039
Hg6 0.00089 -0.00037 -0.00260
Hg7 0.00116 -0.00581 -0.00411
Hg8 0.00150 -0.00087 -0.00044
Hg9 -0.21516 -0.03146 -0.11910

Hg9 moved by -0.01500 0.00002 -0.00002; energy -203253.096190
Cl1 -0.00341 -0.00300 0.00441
Cl2 0.00066 0.00057 -0.00069
Cl3 -0.00074 -0.00103 -0.00042
Cl4 -0.00067 -0.00057 0.00093
Cl5 -0.00054 0.00009 -0.00046
Cl6 -0.00271 -0.00062 0.00015
Cl7 0.00033 -0.00010 0.00078
Cl8 -0.00275 -0.00171 -0.00003
Cl9 0.00276 0.00066 0.00129
Cl10 -0.00056 -0.00009 0.00001
Cl11 0.00195 0.00051 0.00028
Cl12 -0.00086 0.00161 -0.00032
Cl13 -0.10937 -0.01390 -0.06337
Cl14 -0.00348 -0.00116 -0.00012
Cl15 0.00034 -0.00037 0.00007
Cl16 0.00189 0.00119 0.00003
Cl17 -0.00024 -0.00055 -0.00066
Cl18 -0.09672 -0.01637 -0.06870
Cl19 -0.00021 0.00015 0.00026
Cl20 -0.00024 0.00051 -0.00038
Cl21 0.00155 -0.00016 -0.00024
Cl22 0.00203 0.00056 0.00059
Cl23 0.00179 -0.00038 0.00105
Cl24 0.00040 0.00067 0.00074
Cl25 -0.00031 0.00001 -0.00095
Cl26 0.00131 -0.00095 -0.00059
Cl27 0.00085 0.00002 0.00053
K1 0.00001 0.00027 -0.00025
K2 -0.00111 -0.00002 -0.00060
K3 0.00150 -0.00144 -0.00125
K4 -0.00745 0.00085 0.00039
Cs1 -0.00099 0.00182 -0.00084
Cs2 0.00120 0.00120 -0.00188
Cs3 -0.00046 -0.00387 -0.00106
Au1 0.00177 0.00353 0.00295
Au2 0.00035 0.00092 -0.00028
Hg1 0.00363 -0.00064 0.00196
Hg2 -0.00001 -0.00024 0.00055
Hg3 -0.00242 -0.00021 0.00040
Hg4 -0.00099 0.00036 0.00025
Hg5 0.00206 -0.00347 0.00015
Hg6 -0.00470 -0.00153 0.00085
Hg7 -0.00131 0.00488 0.00315
Hg8 -0.00217 0.00116 0.00079
Hg9 0.21806 0.03086 0.12052

Hg9 moved by -0.00057 0.01499 0.00000; energy -203253.097584
Cl1 0.00127 0.00285 -0.00168
Cl2 0.00065 0.00041 -0.00110
Cl3 -0.00119 -0.00111 -0.00078
Cl4 0.00090 0.00010 -0.00017
Cl5 -0.00063 0.00003 -0.00080
Cl6 -0.00121 -0.00170 0.00016
Cl7 0.00017 -0.00027 0.00024
Cl8 -0.00158 -0.00084 0.00130
Cl9 -0.00007 0.00037 -0.00021
Cl10 -0.00142 -0.00138 0.00072
Cl11 0.00242 0.00099 0.00176
Cl12 0.00085 0.00831 -0.00186
Cl13 0.01309 0.00662 0.00770
Cl14 -0.00198 -0.00252 0.00000
Cl15 0.00019 -0.00051 -0.00008
Cl16 0.00235 -0.00077 0.00025
Cl17 -0.00031 -0.00060 -0.00080
Cl18 0.01147 0.00680 0.00729
Cl19 -0.00040 0.00015 0.00008
Cl20 0.00010 0.00207 0.00091
Cl21 0.00089 -0.00047 0.00052
Cl22 0.00038 0.00082 -0.00056
Cl23 0.00059 -0.00048 0.00073
Cl24 0.00001 -0.00010 0.00096
Cl25 -0.00010 -0.00002 -0.00097
Cl26 0.00011 0.00080 -0.00071
Cl27 0.00070 0.00000 0.00050
K1 -0.00010 0.00040 0.00007
K2 -0.00121 0.00010 -0.00105
K3 0.00108 -0.00016 0.00137
K4 0.00004 0.00024 -0.00136
Cs1 -0.00108 0.00026 -0.00171
Cs2 -0.00074 0.00012 -0.00042
Cs3 0.00151 -0.00016 0.00131
Au1 -0.00176 0.00211 0.00276
Au2 0.00078 0.00130 -0.00043
Hg1 0.00559 0.00311 -0.00467
Hg2 0.00033 0.00003 0.00121
Hg3 -0.00100 -0.00001 0.00045
Hg4 -0.00060 0.00039 0.00040
Hg5 -0.00031 0.00910 0.00054
Hg6 -0.00095 -0.00079 -0.00182
Hg7 -0.00508 -0.00359 0.00636
Hg8 -0.00161 0.00134 0.00106
Hg9 -0.02214 -0.03332 -0.01748

Hg9 moved by 0.00057 -0.01499 0.00000; energy -203253.097585
Cl1 -0.00022 -0.00295 0.00127
Cl2 0.00021 0.00027 -0.00032
Cl3 -0.00134 -0.00137 -0.00031
Cl4 0.00099 -0.00046 0.00328
Cl5 -0.00044 0.00010 -0.00023
Cl6 -0.00100 0.00004 -0.00047
Cl7 0.00011 -0.00005 0.00057
Cl8 -0.00148 -0.00157 -0.00132
Cl9 0.00159 0.00053 0.00072
Cl10 0.00045 0.00047 0.00020
Cl11 0.00206 0.00050 0.00072
Cl12 0.00000 -0.00758 0.00103
Cl13 -0.01331 -0.00618 -0.00861
Cl14 0.00117 0.00199 0.00012
Cl15 0.00040 -0.00028 -0.00004
Cl16 0.00026 0.00190 -0.00006
Cl17 -0.00019 -0.00061 -0.00061
Cl18 -0.01154 -0.00649 -0.00949
Cl19 -0.00037 0.00012 0.00016
Cl20 0.00141 0.00054 -0.00023
Cl21 0.00158 0.00034 -0.00067
Cl22 0.00095 0.00039 0.00023
Cl23 -0.00164 -0.00022 -0.00029
Cl24 0.00028 0.00066 0.00090
Cl25 0.00056 0.00097 0.00131
Cl26 -0.00315 -0.00116 -0.00045
Cl27 0.00088 -0.00009 0.00059
K1 -0.00005 0.00017 -0.00095
K2 -0.00132 -0.00049 -0.00042
K3 0.00028 -0.00021 0.00006
K4 -0.00119 0.00032 0.00003
Cs1 0.00156 -0.00002 0.00149
Cs2 0.00001 0.00082 0.00042
Cs3 -0.00124 -0.00193 -0.00113
Au1 0.00265 -0.00208 -0.00299
Au2 0.00064 0.00114 -0.00036
Hg1 -0.00230 -0.00084 0.00552
Hg2 0.00050 -0.00028 0.00026
Hg3 -0.00142 0.00023 0.00005
Hg4 -0.00084 0.00021 0.00024
Hg5 -0.00207 -0.01120 -0.00084
Hg6 -0.00287 -0.00110 0.00009
Hg7 0.00504 0.00278 -0.00740
Hg8 0.00092 -0.00106 -0.00073
Hg9 0.02350 0.03375 0.01862

Hg9 moved by -0.00185 -0.00305 0.01457; energy -203253.097262
Cl1 -0.00375 -0.00458 0.00740
Cl2 0.00122 0.00061 -0.00262
Cl3 -0.00086 -0.00126 -0.00106
Cl4 0.00077 -0.00163 0.00081
Cl5 -0.00083 0.00006 -0.00181
Cl6 -0.00120 -0.00108 0.00116
Cl7 -0.00021 -0.00007 -0.00056
Cl8 -0.00074 0.00023 -0.00019
Cl9 0.00226 0.00101 0.00025
Cl10 0.00005 -0.00025 0.00185
Cl11 0.00178 0.00020 -0.00109
Cl12 -0.00148 0.00154 0.00390
Cl13 0.04870 0.00584 0.03480
Cl14 -0.00031 0.00095 0.00122
Cl15 -0.00015 -0.00058 -0.00102
Cl16 0.00207 0.00128 0.00142
Cl17 -0.00068 -0.00079 -0.00182
Cl18 0.04591 0.00750 0.03915
Cl19 0.00051 0.00012 -0.00207
Cl20 -0.00007 0.00083 0.00150
Cl21 0.00186 -0.00041 -0.00131
Cl22 0.00019 0.00068 -0.00112
Cl23 -0.00063 -0.00090 -0.00050
Cl24 0.00059 0.00097 0.00053
Cl25 -0.00026 0.00012 -0.00149
Cl26 -0.00091 -0.00107 0.00104
Cl27 0.00056 -0.00010 -0.00045
K1 0.00007 0.00039 0.00113
K2 -0.00120 -0.00018 0.00109
K3 0.00105 0.00044 0.00305
K4 0.00011 0.00005 -0.00544
Cs1 0.00111 -0.00107 -0.00095
Cs2 0.00113 0.00002 0.00285
Cs3 0.00031 -0.00038 -0.00043
Au1 -0.00219 0.00342 0.00295
Au2 0.00034 0.00081 -0.00048
Hg1 -0.00065 -0.00211 -0.00087
Hg2 0.00038 -0.00023 0.00306
Hg3 -0.00096 0.00008 0.00278
Hg4 -0.00047 0.00079 0.00268
Hg5 -0.00170 -0.00732 -0.00453
Hg6 -0.00510 -0.00112 0.00398
Hg7 -0.00267 0.00782 -0.00045
Hg8 -0.00106 0.00092 0.00305
Hg9 -0.08288 -0.01154 -0.09138

Hg9 moved by 0.00185 0.00305 -0.01457; energy -203253.097246
Cl1 0.00539 0.00481 -0.00843
Cl2 -0.00036 0.00007 0.00121
Cl3 -0.00168 -0.00121 -0.00003
Cl4 0.00113 0.00130 0.00228
Cl5 -0.00024 0.00006 0.00078
Cl6 -0.00103 -0.00061 -0.00146
Cl7 0.00048 -0.00025 0.00137
Cl8 -0.00230 -0.00261 0.00022
Cl9 -0.00076 -0.00012 0.00025
Cl10 -0.00104 -0.00066 -0.00092
Cl11 0.00270 0.00129 0.00359
Cl12 0.00217 0.00026 -0.00465
Cl13 -0.05034 -0.00608 -0.03561
Cl14 -0.00049 -0.00150 -0.00113
Cl15 0.00074 -0.00021 0.00091
Cl16 0.00056 -0.00018 -0.00124
Cl17 0.00018 -0.00042 0.00041
Cl18 -0.04414 -0.00664 -0.04071
Cl19 -0.00129 0.00014 0.00233
Cl20 0.00154 0.00177 -0.00082
Cl21 0.00060 0.00028 0.00118
Cl22 0.00115 0.00053 0.00081
Cl23 -0.00043 0.00018 0.00095
Cl24 -0.00030 -0.00042 0.00132
Cl25 0.00073 0.00083 0.00184
Cl26 -0.00211 0.00075 -0.00221
Cl27 0.00102 0.00001 0.00155
K1 -0.00022 0.00018 -0.00202
K2 -0.00132 -0.00021 -0.00257
K3 0.00032 -0.00080 -0.00162
K4 -0.00124 0.00053 0.00412
Cs1 -0.00066 0.00131 0.00069
Cs2 -0.00189 0.00094 -0.00288
Cs3 -0.00001 -0.00172 0.00064
Au1 0.00306 -0.00327 -0.00314
Au2 0.00109 0.00162 -0.00031
Hg1 0.00399 0.00433 0.00160
Hg2 0.00045 -0.00001 -0.00159
Hg3 -0.00147 0.00014 -0.00229
Hg4 -0.00097 -0.00020 -0.00204
Hg5 -0.00077 0.00534 0.00433
Hg6 0.00133 -0.00077 -0.00577
Hg7 0.00258 -0.00883 -0.00045
Hg8 0.00038 -0.00064 -0.00272
Hg9 0.08350 0.01068 0.09226
```

The force constants are Φ(iα, jβ) = −ΔF(jβ)/Δu(iα), with the forces at rest taken off. In the first cell the force on Cl1 changes by -0.02870 eV/Å along its shift, so its spring that way is 0.02870/0.015 = 1.914 eV/Å² from this one sense. The two senses are averaged, and symmetry supplies the other atoms.

An exact Φ is symmetric, and each row sums to zero over the atoms, since moving the whole crystal costs nothing. The raw one is asymmetric by 0.00026 eV/Å² in root mean square and 0.0058 at most, and its sums miss zero by up to 0.00011. Both faults were taken out. That repair, weighted by the masses and applied to a mode's eigenvector, measures the mode's noise, which is taken as no less than the root-mean-square asymmetry divided by the mode's mean mass, weighted by the squared displacements. For the lowest mode its size is 7.98e-06 eV/Å²/amu, which is worth 521.47 × √7.98e-06 = 1.5 cm⁻¹. A mode whose frequency is under its own noise can't be told from zero.

Each site's own block of Φ gives the springs that hold it when all other atoms stand still, and the frequencies at which it would rattle alone:

| Site | Atoms | Principal springs (eV/Å²) | Lone frequencies (cm⁻¹) |
| --- | --- | --- | --- |
| Cl1 | 1 | 1.54 2.68 3.13 | 109 143 155 |
| Cl2 | 1 | 1.18 2.54 3.73 | 95 139 169 |
| Cl3 | 1 | 1.04 1.68 12.12 | 89 114 305 |
| Cl4 | 1 | 1.39 1.85 10.20 | 103 119 280 |
| Cl5 | 1 | 0.72 2.10 10.40 | 75 127 282 |
| Cl6 | 1 | 1.46 1.76 11.31 | 106 116 295 |
| Cl7 | 1 | 1.61 2.57 9.89 | 111 140 275 |
| Cl8 | 1 | 1.15 2.43 12.24 | 94 137 306 |
| Cl9 | 1 | 0.97 2.22 12.03 | 86 131 304 |
| Cl10 | 1 | 0.94 2.36 12.96 | 85 135 315 |
| Cl11 | 1 | 0.86 1.91 12.65 | 81 121 311 |
| Cl12 | 1 | 1.55 2.32 2.84 | 109 133 148 |
| Cl13 | 1 | 1.30 2.15 10.33 | 100 129 282 |
| Cl14 | 1 | 1.10 2.34 12.16 | 92 134 305 |
| Cl15 | 1 | 0.73 1.74 10.43 | 75 116 283 |
| Cl16 | 1 | 1.19 2.04 12.06 | 96 125 304 |
| Cl17 | 1 | 1.33 2.35 10.31 | 101 134 281 |
| Cl18 | 1 | 1.23 2.09 10.28 | 97 127 281 |
| Cl19 | 1 | 1.29 2.12 3.05 | 99 128 153 |
| Cl20 | 1 | 1.17 1.76 11.66 | 95 116 299 |
| Cl21 | 1 | 1.73 2.17 2.68 | 115 129 144 |
| Cl22 | 1 | 0.74 2.50 12.28 | 75 139 307 |
| Cl23 | 1 | 1.58 2.18 9.82 | 110 129 274 |
| Cl24 | 1 | 1.50 1.63 11.70 | 107 112 300 |
| Cl25 | 1 | 1.40 2.24 8.85 | 104 131 261 |
| Cl26 | 1 | 1.22 2.48 10.08 | 97 138 278 |
| Cl27 | 1 | 0.66 2.54 11.35 | 71 140 295 |
| K1 | 1 | 1.19 1.80 2.39 | 91 112 129 |
| K2 | 1 | 1.35 2.12 2.85 | 97 121 141 |
| K3 | 1 | 1.06 1.84 2.14 | 86 113 122 |
| K4 | 1 | 0.98 1.64 1.98 | 82 107 117 |
| Cs1 | 1 | 0.85 1.68 2.79 | 42 59 76 |
| Cs2 | 1 | 0.86 1.84 2.81 | 42 61 76 |
| Cs3 | 1 | 1.36 2.56 3.34 | 53 72 83 |
| Au1 | 1 | 2.37 3.49 20.56 | 57 69 168 |
| Au2 | 1 | 2.57 3.15 21.12 | 60 66 171 |
| Hg1 | 1 | 1.09 1.61 24.72 | 38 47 183 |
| Hg2 | 1 | 1.97 2.38 19.86 | 52 57 164 |
| Hg3 | 1 | 1.50 1.91 22.86 | 45 51 176 |
| Hg4 | 1 | 1.43 1.90 20.15 | 44 51 165 |
| Hg5 | 1 | 1.26 1.50 23.88 | 41 45 180 |
| Hg6 | 1 | 1.12 1.56 23.95 | 39 46 180 |
| Hg7 | 1 | 2.09 2.36 19.81 | 53 57 164 |
| Hg8 | 1 | 1.96 2.55 18.14 | 52 59 157 |
| Hg9 | 1 | 1.92 2.39 20.07 | 51 57 165 |

#### The modes

Dividing Φ by the square roots of the two masses gives the dynamical matrix, whose eigenvalues are the squared frequencies. Three are the crystal's rigid translations, which leaves 132 optical modes. The matrix was first split by the point group's representations, so that each mode has a label however close two frequencies lie. By symmetry the optical modes are 132A, allowed in both Raman and infrared spectra.

For the highest mode the eigenvalue is 0.4876 eV/Å²/amu, and 521.47 × √0.4876 = 364.1 cm⁻¹. These are transverse frequencies, without the field of a long polar wave. The number of atoms that take part is the inverse of the sum of the squares of their shares of the kinetic energy.

| Mode | cm⁻¹ | THz | Symmetry | Allowed in | Atoms taking part | Kinetic energy and motion |
| --- | --- | --- | --- | --- | --- | --- |
| 1 | 17.2 | 0.52 | A | Raman and infrared | 3.0 | Hg 71%, Cl 18% |
| 2 | 19.8 | 0.59 | A | Raman and infrared | 13.4 | Hg 58%, Cl 22% |
| 3 | 20.5 | 0.62 | A | Raman and infrared | 13.7 | Hg 36%, Cl 26%, Au 22% |
| 4 | 20.8 | 0.62 | A | Raman and infrared | 5.6 | Hg 67%, Cl 15% |
| 5 | 22.4 | 0.67 | A | Raman and infrared | 18.8 | Hg 43%, Cl 28%, Au 15% |
| 6 | 24.8 | 0.74 | A | Raman and infrared | 11.9 | Hg 45%, Au 24%, Cl 22% |
| 7 | 25.9 | 0.78 | A | Raman and infrared | 12.2 | Hg 40%, Cs 25%, Cl 19% |
| 8 | 27.0 | 0.81 | A | Raman and infrared | 10.2 | Hg 47%, Au 23%, Cl 21% |
| 9 | 27.5 | 0.82 | A | Raman and infrared | 12.7 | Hg 49%, Cl 18%, Au 16% |
| 10 | 28.0 | 0.84 | A | Raman and infrared | 13.6 | Hg 50%, Au 18%, Cl 17% |
| 11 | 29.2 | 0.87 | A | Raman and infrared | 15.1 | Hg 58%, Cl 24% |
| 12 | 31.5 | 0.94 | A | Raman and infrared | 15.3 | Hg 52%, Cs 20%, Cl 18% |
| 13 | 32.8 | 0.98 | A | Raman and infrared | 15.2 | Hg 61%, Cl 19% |
| 14 | 33.4 | 1.00 | A | Raman and infrared | 11.9 | Hg 62%, Cl 17% |
| 15 | 34.4 | 1.03 | A | Raman and infrared | 11.2 | Hg 62%, Cl 17% |
| 16 | 35.4 | 1.06 | A | Raman and infrared | 11.9 | Hg 54%, Cl 21%, Cs 16% |
| 17 | 36.7 | 1.10 | A | Raman and infrared | 12.3 | Hg 60%, Cs 20%, Cl 16% |
| 18 | 37.3 | 1.12 | A | Raman and infrared | 17.7 | Hg 49%, Cl 21%, Cs 17% |
| 19 | 38.3 | 1.15 | A | Raman and infrared | 15.2 | Hg 39%, Au 22%, Cs 21% |
| 20 | 39.0 | 1.17 | A | Raman and infrared | 11.6 | Hg 64%, Cl 17% |
| 21 | 40.3 | 1.21 | A | Raman and infrared | 8.4 | Hg 63%, Cl 20% |
| 22 | 40.5 | 1.21 | A | Raman and infrared | 14.7 | Hg 54%, Cs 20% |
| 23 | 41.0 | 1.23 | A | Raman and infrared | 13.4 | Hg 54%, Cl 25% |
| 24 | 42.3 | 1.27 | A | Raman and infrared | 12.8 | Hg 59%, Cl 19% |
| 25 | 43.0 | 1.29 | A | Raman and infrared | 19.1 | Hg 51%, Cl 21%, Au 16% |
| 26 | 44.1 | 1.32 | A | Raman and infrared | 17.2 | Hg 53%, Cl 24% |
| 27 | 44.6 | 1.34 | A | Raman and infrared | 14.1 | Hg 46%, Cl 22%, Cs 17% |
| 28 | 45.4 | 1.36 | A | Raman and infrared | 18.0 | Hg 50%, Cl 22%, Cs 17% |
| 29 | 46.8 | 1.40 | A | Raman and infrared | 13.3 | Hg 51%, Cl 23% |
| 30 | 47.9 | 1.44 | A | Raman and infrared | 13.6 | Cl 35%, Hg 33%, Cs 20% |
| 31 | 48.8 | 1.46 | A | Raman and infrared | 14.2 | Hg 35%, Cs 27%, Cl 26% |
| 32 | 49.5 | 1.49 | A | Raman and infrared | 18.8 | Hg 37%, Cl 37%, Cs 16% |
| 33 | 51.5 | 1.54 | A | Raman and infrared | 21.3 | Hg 35%, Cl 28%, Cs 21% |
| 34 | 52.1 | 1.56 | A | Raman and infrared | 22.6 | Cl 34%, Hg 33% |
| 35 | 52.7 | 1.58 | A | Raman and infrared | 11.9 | Hg 49%, Cl 21%, Cs 16% |
| 36 | 54.0 | 1.62 | A | Raman and infrared | 18.6 | Cl 35%, Hg 29%, Cs 21% |
| 37 | 54.6 | 1.64 | A | Raman and infrared | 16.5 | Cl 34%, Hg 27%, Cs 24% |
| 38 | 56.4 | 1.69 | A | Raman and infrared | 22.3 | Cl 37%, Hg 28%, Cs 20% |
| 39 | 57.2 | 1.71 | A | Raman and infrared | 25.7 | Cl 48%, Hg 26% |
| 40 | 58.8 | 1.76 | A | Raman and infrared | 16.7 | Cl 32%, Hg 30%, Cs 26% |
| 41 | 59.2 | 1.78 | A | Raman and infrared | 16.2 | Cl 42%, Hg 33% |
| 42 | 60.8 | 1.82 | A | Raman and infrared | 14.7 | Hg 43%, Cl 37% |
| 43 | 63.9 | 1.92 | A | Raman and infrared | 22.2 | Cl 63% |
| 44 | 64.8 | 1.94 | A | Raman and infrared | 16.2 | Hg 42%, Cl 34% |
| 45 | 65.7 | 1.97 | A | Raman and infrared | 23.5 | Cl 50%, Hg 18% |
| 46 | 66.9 | 2.01 | A | Raman and infrared | 17.7 | Cl 58%, Hg 18% |
| 47 | 68.7 | 2.06 | A | Raman and infrared | 18.3 | Cl 62% |
| 48 | 70.0 | 2.10 | A | Raman and infrared | 20.7 | Cl 46%, Hg 22%, Cs 16% |
| 49 | 71.4 | 2.14 | A | Raman and infrared | 22.0 | Cl 50%, Hg 26% |
| 50 | 75.1 | 2.25 | A | Raman and infrared | 19.2 | Cl 61%, K 17% |
| 51 | 76.0 | 2.28 | A | Raman and infrared | 19.8 | Cl 60%, K 15% |
| 52 | 77.2 | 2.31 | A | Raman and infrared | 16.8 | Cl 49%, K 25% |
| 53 | 81.3 | 2.44 | A | Raman and infrared | 13.8 | Cl 73% |
| 54 | 83.5 | 2.50 | A | Raman and infrared | 23.1 | Cl 68% |
| 55 | 85.4 | 2.56 | A | Raman and infrared | 23.2 | Cl 71% |
| 56 | 86.5 | 2.59 | A | Raman and infrared | 18.2 | Cl 70%, K 18% |
| 57 | 87.8 | 2.63 | A | Raman and infrared | 16.7 | Cl 62%, K 23% |
| 58 | 87.9 | 2.63 | A | Raman and infrared | 24.3 | Cl 79% |
| 59 | 89.4 | 2.68 | A | Raman and infrared | 9.4 | K 42%, Cl 40% |
| 60 | 91.4 | 2.74 | A | Raman and infrared | 21.8 | Cl 74%, K 17% |
| 61 | 92.8 | 2.78 | A | Raman and infrared | 15.4 | Cl 73%, K 20% |
| 62 | 93.7 | 2.81 | A | Raman and infrared | 18.6 | Cl 54%, K 31% |
| 63 | 95.8 | 2.87 | A | Raman and infrared | 7.6 | Cl 55%, K 36% |
| 64 | 96.0 | 2.88 | A | Raman and infrared | 19.7 | Cl 60%, K 28% |
| 65 | 98.4 | 2.95 | A | Raman and infrared | 16.1 | Cl 71% |
| 66 | 99.4 | 2.98 | A | Raman and infrared | 18.9 | Cl 76%, K 18% |
| 67 | 102.8 | 3.08 | A | Raman and infrared | 16.3 | Cl 75% |
| 68 | 103.1 | 3.09 | A | Raman and infrared | 18.1 | Cl 73% |
| 69 | 104.3 | 3.13 | A | Raman and infrared | 13.6 | Cl 83% |
| 70 | 104.9 | 3.15 | A | Raman and infrared | 20.5 | Cl 73%, K 19% |
| 71 | 108.8 | 3.26 | A | Raman and infrared | 22.3 | Cl 85% |
| 72 | 109.4 | 3.28 | A | Raman and infrared | 23.4 | Cl 81% |
| 73 | 111.0 | 3.33 | A | Raman and infrared | 21.7 | Cl 81% |
| 74 | 111.8 | 3.35 | A | Raman and infrared | 18.1 | Cl 75% |
| 75 | 113.1 | 3.39 | A | Raman and infrared | 20.7 | Cl 90% |
| 76 | 115.2 | 3.45 | A | Raman and infrared | 16.7 | Cl 78% |
| 77 | 115.5 | 3.46 | A | Raman and infrared | 17.1 | Cl 89% |
| 78 | 116.7 | 3.50 | A | Raman and infrared | 13.4 | Cl 79%, K 16% |
| 79 | 119.4 | 3.58 | A | Raman and infrared | 11.7 | Cl 77%, K 20% |
| 80 | 121.5 | 3.64 | A | Raman and infrared | 18.4 | Cl 86% |
| 81 | 122.3 | 3.67 | A | Raman and infrared | 23.3 | Cl 76%, K 17% |
| 82 | 123.8 | 3.71 | A | Raman and infrared | 19.2 | Cl 79% |
| 83 | 124.5 | 3.73 | A | Raman and infrared | 16.7 | Cl 81% |
| 84 | 127.6 | 3.82 | A | Raman and infrared | 9.2 | Cl 82% |
| 85 | 128.8 | 3.86 | A | Raman and infrared | 15.2 | Cl 76%, K 21% |
| 86 | 129.9 | 3.90 | A | Raman and infrared | 17.6 | Cl 73%, K 21% |
| 87 | 131.2 | 3.93 | A | Raman and infrared | 15.7 | Cl 82% |
| 88 | 132.0 | 3.96 | A | Raman and infrared | 20.9 | Cl 82% |
| 89 | 134.9 | 4.05 | A | Raman and infrared | 16.9 | Cl 87% |
| 90 | 136.7 | 4.10 | A | Raman and infrared | 22.2 | Cl 77%, K 19% |
| 91 | 137.9 | 4.13 | A | Raman and infrared | 18.0 | Cl 91% |
| 92 | 138.1 | 4.14 | A | Raman and infrared | 18.5 | Cl 88% |
| 93 | 139.9 | 4.19 | A | Raman and infrared | 16.0 | Cl 75%, K 22% |
| 94 | 142.5 | 4.27 | A | Raman and infrared | 18.3 | Cl 81%, K 16% |
| 95 | 142.9 | 4.28 | A | Raman and infrared | 15.7 | Cl 86% |
| 96 | 144.1 | 4.32 | A | Raman and infrared | 14.8 | Cl 81%, K 16% |
| 97 | 146.5 | 4.39 | A | Raman and infrared | 16.0 | Cl 89% |
| 98 | 149.3 | 4.48 | A | Raman and infrared | 10.7 | Cl 92% |
| 99 | 150.4 | 4.51 | A | Raman and infrared | 14.0 | Cl 82%, K 16% |
| 100 | 153.2 | 4.59 | A | Raman and infrared | 17.8 | Cl 89% |
| 101 | 155.2 | 4.65 | A | Raman and infrared | 10.2 | Cl 79%, K 19% |
| 102 | 157.0 | 4.71 | A | Raman and infrared | 13.8 | Cl 87% |
| 103 | 157.5 | 4.72 | A | Raman and infrared | 13.8 | Cl 88% |
| 104 | 161.0 | 4.83 | A | Raman and infrared | 16.7 | Cl 81%, K 15% |
| 105 | 164.0 | 4.92 | A | Raman and infrared | 15.9 | Cl 85% |
| 106 | 166.0 | 4.98 | A | Raman and infrared | 6.8 | Cl 90% |
| 107 | 167.8 | 5.03 | A | Raman and infrared | 4.6 | Cl 92% |
| 108 | 169.8 | 5.09 | A | Raman and infrared | 7.8 | Cl 79%, K 20% |
| 109 | 174.4 | 5.23 | A | Raman and infrared | 4.8 | Cl 59%, K 40% |
| 110 | 178.4 | 5.35 | A | Raman and infrared | 5.6 | Cl 87% |
| 111 | 260.5 | 7.81 | A | Raman and infrared | 3.1 | Cl 99%; stretches Hg–Cl |
| 112 | 270.3 | 8.10 | A | Raman and infrared | 6.0 | Cl 100%; stretches Hg–Cl |
| 113 | 275.4 | 8.26 | A | Raman and infrared | 5.7 | Cl 99%; stretches Hg–Cl |
| 114 | 278.1 | 8.34 | A | Raman and infrared | 8.1 | Cl 100%; stretches Hg–Cl |
| 115 | 281.8 | 8.45 | A | Raman and infrared | 6.1 | Cl 100%; stretches Hg–Cl |
| 116 | 296.8 | 8.90 | A | Raman and infrared | 3.6 | Cl 99%; stretches Hg–Cl |
| 117 | 299.6 | 8.98 | A | Raman and infrared | 4.0 | Cl 99%; stretches Hg–Cl |
| 118 | 305.2 | 9.15 | A | Raman and infrared | 5.6 | Cl 99%; stretches Hg–Cl |
| 119 | 307.7 | 9.23 | A | Raman and infrared | 8.0 | Cl 99% |
| 120 | 312.3 | 9.36 | A | Raman and infrared | 5.0 | Cl 99% |
| 121 | 315.9 | 9.47 | A | Raman and infrared | 3.6 | Cl 78%, Hg 22%; stretches Hg–Cl |
| 122 | 316.2 | 9.48 | A | Raman and infrared | 2.7 | Cl 99%; stretches Au–Cl |
| 123 | 326.6 | 9.79 | A | Raman and infrared | 6.6 | Cl 77%, Hg 23%; stretches Hg–Cl |
| 124 | 328.3 | 9.84 | A | Raman and infrared | 5.5 | Cl 77%, Hg 22%; stretches Hg–Cl |
| 125 | 329.3 | 9.87 | A | Raman and infrared | 4.1 | Cl 75%, Au 20%; stretches Au–Cl |
| 126 | 331.7 | 9.94 | A | Raman and infrared | 5.4 | Cl 77%, Hg 19%; stretches Hg–Cl |
| 127 | 333.2 | 9.99 | A | Raman and infrared | 8.9 | Cl 77%, Hg 22%; stretches Hg–Cl |
| 128 | 335.4 | 10.06 | A | Raman and infrared | 3.0 | Cl 75%, Au 24%; stretches Au–Cl |
| 129 | 351.0 | 10.52 | A | Raman and infrared | 4.6 | Cl 76%, Hg 24%; stretches Hg–Cl |
| 130 | 355.4 | 10.66 | A | Raman and infrared | 4.9 | Cl 76%, Hg 24%; stretches Hg–Cl |
| 131 | 359.3 | 10.77 | A | Raman and infrared | 3.8 | Cl 77%, Hg 23%; stretches Hg–Cl |
| 132 | 364.1 | 10.92 | A | Raman and infrared | 3.4 | Cl 76%, Hg 24%; stretches Hg–Cl |

The eigenvectors of the lowest and highest modes follow, weighted by mass and of unit length, with one partner of any degenerate set:

| Atom | 17 cm⁻¹ (A) | 20 cm⁻¹ (A) | 21 cm⁻¹ (A) | 359 cm⁻¹ (A) | 364 cm⁻¹ (A) |
| --- | --- | --- | --- | --- | --- |
| Cl1 | 0.012 -0.007 -0.021 | 0.005 -0.064 -0.024 | 0.073 -0.018 0.009 | 0.000 -0.002 -0.004 | -0.001 0.001 -0.001 |
| Cl2 | 0.038 -0.024 -0.027 | -0.037 0.090 0.001 | -0.022 0.032 -0.016 | 0.000 0.002 0.001 | -0.001 -0.003 -0.001 |
| Cl3 | 0.018 -0.045 -0.014 | 0.010 -0.049 0.056 | 0.054 0.064 0.043 | -0.005 0.008 0.002 | -0.002 -0.003 0.003 |
| Cl4 | -0.014 -0.047 0.009 | -0.085 -0.034 0.029 | 0.061 0.048 -0.002 | 0.015 -0.001 0.025 | 0.005 0.001 0.007 |
| Cl5 | 0.027 -0.027 -0.039 | -0.020 0.085 0.007 | 0.036 0.024 0.037 | 0.026 0.002 0.014 | 0.009 0.001 0.009 |
| Cl6 | 0.006 0.042 -0.007 | 0.037 0.043 0.048 | -0.115 -0.141 -0.018 | 0.002 0.001 0.000 | 0.005 -0.001 -0.003 |
| Cl7 | 0.011 -0.014 -0.022 | 0.007 -0.011 -0.023 | 0.063 0.054 -0.004 | 0.015 -0.001 0.022 | 0.007 0.002 0.009 |
| Cl8 | -0.025 0.174 0.100 | 0.032 0.049 -0.011 | -0.079 0.010 -0.011 | -0.003 -0.002 -0.006 | -0.361 -0.236 -0.305 |
| Cl9 | 0.006 0.007 -0.031 | 0.000 -0.057 -0.019 | 0.055 0.018 -0.020 | 0.359 0.205 0.338 | 0.031 0.019 0.032 |
| Cl10 | -0.025 0.227 0.049 | 0.029 -0.022 0.053 | -0.073 -0.010 0.002 | 0.000 -0.002 -0.004 | -0.434 -0.307 -0.350 |
| Cl11 | 0.016 -0.090 0.018 | 0.009 -0.118 0.002 | 0.057 0.073 -0.056 | 0.424 0.231 0.373 | 0.039 0.022 0.037 |
| Cl12 | -0.020 0.010 0.019 | 0.011 -0.069 0.012 | -0.031 -0.042 0.013 | 0.001 0.001 0.000 | 0.007 0.001 -0.005 |
| Cl13 | -0.003 -0.016 -0.061 | -0.023 -0.138 -0.016 | 0.025 0.013 -0.020 | -0.034 0.004 -0.021 | -0.021 -0.006 -0.013 |
| Cl14 | -0.003 -0.019 0.032 | 0.016 -0.132 0.117 | 0.004 -0.012 -0.027 | -0.223 -0.051 -0.048 | 0.092 0.025 0.021 |
| Cl15 | 0.021 -0.036 -0.004 | -0.009 0.107 -0.082 | -0.045 -0.009 0.090 | -0.018 -0.003 -0.015 | 0.020 0.000 0.012 |
| Cl16 | -0.003 -0.002 0.013 | 0.025 -0.079 0.042 | -0.009 -0.052 0.043 | -0.153 -0.035 -0.037 | 0.166 0.033 0.037 |
| Cl17 | 0.009 -0.043 0.020 | -0.030 0.075 -0.034 | 0.013 0.021 0.008 | -0.062 -0.002 -0.034 | 0.005 -0.001 0.005 |
| Cl18 | -0.009 0.015 -0.041 | -0.040 0.036 -0.042 | 0.004 -0.056 0.012 | -0.010 -0.002 -0.010 | -0.016 0.002 -0.026 |
| Cl19 | -0.006 -0.038 -0.009 | -0.036 0.047 -0.032 | 0.092 0.059 -0.007 | -0.006 -0.003 0.002 | -0.002 0.001 0.001 |
| Cl20 | -0.003 0.040 -0.093 | 0.040 0.035 -0.005 | -0.130 -0.131 -0.016 | 0.002 0.003 -0.003 | 0.008 0.002 0.000 |
| Cl21 | 0.022 -0.007 0.034 | -0.004 0.077 -0.018 | -0.070 -0.025 0.003 | 0.001 -0.002 -0.003 | -0.004 0.001 0.009 |
| Cl22 | 0.087 0.010 -0.030 | 0.026 0.095 -0.051 | -0.077 -0.025 0.014 | -0.071 -0.004 -0.050 | 0.130 0.009 0.084 |
| Cl23 | 0.048 0.026 -0.046 | 0.005 0.000 -0.010 | -0.012 -0.065 -0.009 | -0.004 -0.002 -0.005 | -0.002 0.008 -0.021 |
| Cl24 | 0.007 -0.035 -0.012 | -0.024 -0.030 0.035 | 0.070 0.046 0.021 | -0.007 -0.008 0.003 | -0.003 -0.003 0.000 |
| Cl25 | 0.024 -0.042 -0.012 | -0.022 0.086 0.007 | -0.014 0.024 -0.017 | -0.010 -0.001 -0.010 | -0.010 -0.001 -0.006 |
| Cl26 | -0.015 -0.029 -0.012 | -0.021 -0.079 -0.025 | 0.010 -0.091 0.093 | 0.020 0.006 0.012 | 0.019 -0.001 0.012 |
| Cl27 | 0.009 -0.071 0.108 | -0.008 0.098 -0.005 | 0.042 0.109 -0.192 | -0.078 -0.003 -0.043 | 0.064 0.007 0.039 |
| K1 | 0.034 -0.030 -0.003 | -0.005 0.101 0.023 | 0.066 0.043 0.002 | 0.003 0.004 -0.003 | 0.000 0.000 -0.003 |
| K2 | 0.027 -0.046 0.017 | -0.014 0.097 -0.007 | -0.061 0.006 -0.020 | -0.004 -0.002 -0.022 | 0.002 0.002 -0.009 |
| K3 | 0.034 -0.026 -0.053 | -0.009 0.077 0.011 | -0.037 -0.004 0.006 | 0.000 0.000 0.003 | -0.004 -0.005 0.001 |
| K4 | -0.024 -0.025 -0.062 | 0.018 -0.089 -0.010 | -0.040 -0.059 -0.049 | -0.003 -0.001 0.004 | -0.002 -0.005 0.002 |
| Cs1 | -0.194 -0.059 0.063 | 0.046 0.044 -0.009 | -0.192 -0.184 0.118 | 0.000 0.000 0.002 | -0.004 0.002 0.004 |
| Cs2 | 0.039 -0.007 -0.022 | 0.041 0.009 0.001 | 0.168 0.100 -0.036 | 0.003 -0.002 -0.005 | 0.000 0.000 -0.001 |
| Cs3 | -0.032 -0.084 0.001 | -0.076 -0.334 0.069 | 0.120 0.038 0.030 | 0.001 0.001 0.000 | 0.000 0.000 0.002 |
| Au1 | 0.043 0.077 -0.145 | 0.083 0.094 0.037 | -0.259 -0.338 -0.003 | -0.001 -0.002 0.001 | -0.002 -0.003 0.001 |
| Au2 | 0.022 -0.093 -0.037 | -0.046 -0.076 0.116 | 0.155 0.121 0.066 | 0.001 0.003 -0.001 | 0.001 0.002 -0.001 |
| Hg1 | -0.232 0.682 0.208 | 0.111 0.028 0.003 | -0.277 0.086 0.022 | 0.004 0.002 0.005 | 0.311 0.224 0.262 |
| Hg2 | 0.036 -0.041 -0.058 | -0.035 0.145 0.001 | 0.129 0.131 0.019 | -0.017 -0.001 -0.013 | -0.007 -0.001 -0.006 |
| Hg3 | 0.065 -0.106 0.163 | 0.015 0.327 -0.069 | 0.003 0.160 -0.274 | 0.058 0.003 0.035 | -0.071 -0.003 -0.046 |
| Hg4 | 0.034 -0.150 0.033 | -0.015 0.310 -0.195 | -0.051 0.111 0.128 | 0.026 0.000 0.016 | -0.009 -0.001 -0.007 |
| Hg5 | -0.030 0.015 0.125 | 0.058 -0.279 0.197 | 0.001 -0.124 0.040 | 0.149 0.033 0.028 | -0.099 -0.021 -0.018 |
| Hg6 | 0.023 -0.095 -0.017 | 0.078 -0.273 -0.054 | 0.162 0.108 -0.118 | -0.306 -0.181 -0.277 | -0.028 -0.017 -0.027 |
| Hg7 | -0.037 -0.094 0.000 | -0.114 -0.173 -0.002 | 0.083 -0.076 0.115 | -0.014 -0.003 -0.013 | -0.009 -0.001 -0.006 |
| Hg8 | 0.094 -0.004 -0.075 | -0.015 0.158 -0.031 | -0.039 -0.014 -0.032 | 0.006 0.001 0.006 | 0.008 0.000 0.008 |
| Hg9 | 0.003 0.003 -0.152 | -0.079 -0.130 -0.064 | 0.051 -0.090 -0.015 | 0.017 0.002 0.012 | 0.015 0.002 0.013 |

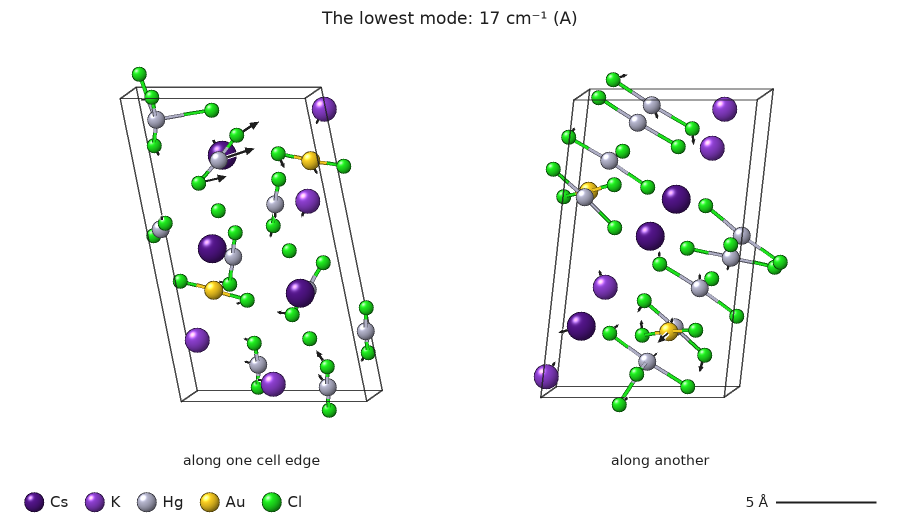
The lowest mode of ordering F1-1 (P1), at 17 cm⁻¹ (A). Its kinetic energy and motion: Hg 71%, Cl 18%. The arrows give the atoms' displacements, much enlarged and seen along two edges of the cell. Those under 15% of the largest are left out.

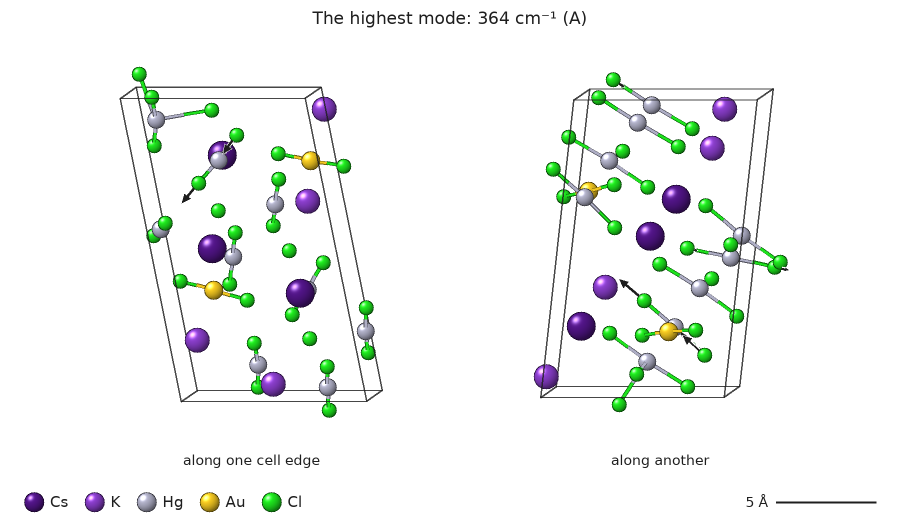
The highest mode of ordering F1-1 (P1), at 364 cm⁻¹ (A). Its kinetic energy and motion: Cl 76%, Hg 24%; stretches Hg–Cl. The arrows give the atoms' displacements, much enlarged and seen along two edges of the cell. Those under 15% of the largest are left out.

#### Convergence and error bars

To test the settings, a mode was frozen in, by 0.03 Å for the atom that moves most, in both senses. The table has its normal coordinate Q in Å √amu, and the returned forces projected on it, in eV/(Å √amu). The frequency is 521.47 times the root of (F₋ − F₊)/2Q.

| Mode | k-mesh | Cutoff (eV) | Q | F₊ | F₋ | cm⁻¹ |
| --- | --- | --- | --- | --- | --- | --- |
| 45 cm⁻¹ (A) | 3×3×2 | 500 | 1.00128 | -0.007540 | 0.007649 | 45.42 |
| 45 cm⁻¹ (A) | 4×4×3 | 500 | 1.00128 | -0.007540 | 0.007649 | 45.42 |
| 45 cm⁻¹ (A) | 3×3×2 | 650 | 1.00128 | -0.007531 | 0.007652 | 45.41 |
| 364 cm⁻¹ (A) | 3×3×2 | 500 | 0.28047 | -0.134688 | 0.139777 | 364.77 |
| 364 cm⁻¹ (A) | 4×4×3 | 500 | 0.28047 | -0.134687 | 0.139778 | 364.77 |
| 364 cm⁻¹ (A) | 3×3×2 | 650 | 0.28047 | -0.134677 | 0.139749 | 364.74 |

So the mode at 45 cm⁻¹ (A) moves by 0.00 for the finer mesh, 0.01 for the higher cutoff, 0.03 for freezing the mode in place of single atoms and 0.06 for the noise in the force constants, which add in quadrature to ±0.1 cm⁻¹.

So the mode at 364 cm⁻¹ (A) moves by 0.00 for the finer mesh, 0.03 for the higher cutoff, 0.62 for freezing the mode in place of single atoms and 0.01 for the noise in the force constants, which add in quadrature to ±0.7 cm⁻¹.

The error bars are numerical, and rounded up. They leave out the functional's own error, which is usually the larger, and all effects of temperature.

#### Against the learned potential

The search for structures calculated the same modes in its learned interatomic potential, which is neither PET-MAD nor PET-OMat, and returned the frequencies in the last column.

| Place | DFT (cm⁻¹) | Potential (cm⁻¹) |
| --- | --- | --- |
| 1 | 17 | 15 |
| 2 | 20 | 17 |
| 3 | 21 | 18 |
| 4 | 21 | 19 |
| 5 | 22 | 21 |
| 6 | 25 | 23 |
| 7 | 26 | 23 |
| 8 | 27 | 25 |
| 9 | 28 | 26 |
| 10 | 28 | 27 |
| 11 | 29 | 28 |
| 12 | 32 | 31 |
| 13 | 33 | 31 |
| 14 | 33 | 32 |
| 15 | 34 | 32 |
| 16 | 35 | 35 |
| 17 | 37 | 35 |
| 18 | 37 | 35 |
| 19 | 38 | 36 |
| 20 | 39 | 38 |
| 21 | 40 | 39 |
| 22 | 41 | 39 |
| 23 | 41 | 40 |
| 24 | 42 | 41 |
| 25 | 43 | 42 |
| 26 | 44 | 42 |
| 27 | 45 | 43 |
| 28 | 45 | 44 |
| 29 | 47 | 46 |
| 30 | 48 | 48 |
| 31 | 49 | 48 |
| 32 | 50 | 48 |
| 33 | 51 | 49 |
| 34 | 52 | 50 |
| 35 | 53 | 51 |
| 36 | 54 | 52 |
| 37 | 55 | 53 |
| 38 | 56 | 54 |
| 39 | 57 | 56 |
| 40 | 59 | 57 |
| 41 | 59 | 58 |
| 42 | 61 | 58 |
| 43 | 64 | 62 |
| 44 | 65 | 63 |
| 45 | 66 | 64 |
| 46 | 67 | 66 |
| 47 | 69 | 67 |
| 48 | 70 | 69 |
| 49 | 71 | 71 |
| 50 | 75 | 74 |
| 51 | 76 | 76 |
| 52 | 77 | 77 |
| 53 | 81 | 81 |
| 54 | 83 | 82 |
| 55 | 85 | 82 |
| 56 | 86 | 84 |
| 57 | 88 | 86 |
| 58 | 88 | 87 |
| 59 | 89 | 89 |
| 60 | 91 | 90 |
| 61 | 93 | 91 |
| 62 | 94 | 93 |
| 63 | 96 | 94 |
| 64 | 96 | 95 |
| 65 | 98 | 96 |
| 66 | 99 | 97 |
| 67 | 103 | 100 |
| 68 | 103 | 101 |
| 69 | 104 | 102 |
| 70 | 105 | 105 |
| 71 | 109 | 106 |
| 72 | 109 | 108 |
| 73 | 111 | 109 |
| 74 | 112 | 110 |
| 75 | 113 | 111 |
| 76 | 115 | 112 |
| 77 | 115 | 113 |
| 78 | 117 | 115 |
| 79 | 119 | 116 |
| 80 | 121 | 119 |
| 81 | 122 | 120 |
| 82 | 124 | 121 |
| 83 | 124 | 123 |
| 84 | 128 | 124 |
| 85 | 129 | 127 |
| 86 | 130 | 128 |
| 87 | 131 | 129 |
| 88 | 132 | 129 |
| 89 | 135 | 133 |
| 90 | 137 | 134 |
| 91 | 138 | 135 |
| 92 | 138 | 137 |
| 93 | 140 | 137 |
| 94 | 142 | 140 |
| 95 | 143 | 141 |
| 96 | 144 | 141 |
| 97 | 147 | 145 |
| 98 | 149 | 147 |
| 99 | 150 | 150 |
| 100 | 153 | 151 |
| 101 | 155 | 153 |
| 102 | 157 | 155 |
| 103 | 157 | 156 |
| 104 | 161 | 160 |
| 105 | 164 | 162 |
| 106 | 166 | 165 |
| 107 | 168 | 167 |
| 108 | 170 | 169 |
| 109 | 174 | 174 |
| 110 | 178 | 179 |
| 111 | 261 | 281 |
| 112 | 270 | 292 |
| 113 | 275 | 295 |
| 114 | 278 | 299 |
| 115 | 282 | 304 |
| 116 | 297 | 317 |
| 117 | 300 | 319 |
| 118 | 305 | 322 |
| 119 | 308 | 324 |
| 120 | 312 | 330 |
| 121 | 316 | 332 |
| 122 | 316 | 334 |
| 123 | 327 | 343 |
| 124 | 328 | 344 |
| 125 | 329 | 346 |
| 126 | 332 | 346 |
| 127 | 333 | 350 |
| 128 | 335 | 353 |
| 129 | 351 | 371 |
| 130 | 355 | 377 |
| 131 | 359 | 382 |
| 132 | 364 | 385 |

Paired in order of frequency, the learned potential's 132 optical modes differ from DFT's by 8 cm⁻¹ in root mean square, and by 23 at most. Above 100 cm⁻¹ the potential is 1.2% lower at the median. Its lowest is 15 cm⁻¹ and its highest 385. Each method is on its own relaxed cell.

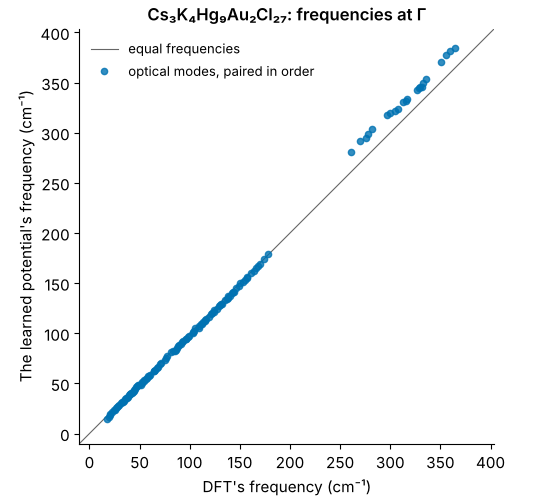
The optical frequencies at Γ of ordering F1-1 (P1), in the learned potential against DFT, paired in order of frequency and not by symmetry. An imaginary frequency is drawn as negative.

### Ordering F1-2 (P1)

#### The relaxed cell

Frequencies are curvatures of the energy at its minimum, and a low one moves a lot with a small error in the structure. So the cell and the atoms were relaxed again with the settings that give the forces: r²SCAN+rVV10 in our DFT code, with projector-augmented waves up to 500 eV and a mesh of 3×3×2 k-points through Γ. All the runs here are without spin polarisation or spin–orbit coupling. Our DFT code's steps follow, between which the energy can also shift slightly as the basis follows the cell. The aim was forces under 0.004 eV/Å and stresses under 0.01 GPa.

| Step | Energy above the lowest (meV/atom) | Largest force component (eV/Å) | Pressure (GPa) |
| --- | --- | --- | --- |
| 1 | 0.108 | 0.0283 | -0.009 |
| 2 | 0.060 | 0.0223 | 0.012 |
| 3 | 0.031 | 0.0170 | 0.009 |
| 4 | 0.015 | 0.0103 | 0.000 |
| 5 | 0.006 | 0.0065 | 0.001 |
| 6 | 0.003 | 0.0048 | -0.003 |
| 7 | 0.000 | 0.0019 | -0.001 |
| 8 | 0.007 | 0.0019 | -0.001 |

The volume went from 28.844 to 28.791 Å³ per atom. The total energy at rest is -4516.7354 eV per atom, which compares only with runs of the same build and settings. The space group is P1 and the point group 1. The gap on this mesh is 2.70 eV. The primitive cell that it returned, averaged over that symmetry, has these vectors, as rows in Å. They fix the Cartesian axes x, y and z of every tensor below:

```
 9.2198  -0.0087   0.0143
-0.3801   9.2758   0.0000
-1.9634  -3.1597  15.1467
```

| Atom | Fractional coordinates in the primitive cell |
| --- | --- |
| Cl1 | 0.91777 0.73952 0.49656 |
| Cl2 | 0.36106 0.06511 0.06293 |
| Cl3 | 0.23481 0.38368 0.31759 |
| Cl4 | 0.72211 0.35903 0.38570 |
| Cl5 | 0.99603 0.96188 0.12914 |
| Cl6 | 0.80393 0.11237 0.76537 |
| Cl7 | 0.46173 0.06313 0.30054 |
| Cl8 | 0.83394 0.54766 0.86996 |
| Cl9 | 0.27894 0.84985 0.41789 |
| Cl10 | 0.43968 0.27763 0.68628 |
| Cl11 | 0.89414 0.55072 0.24736 |
| Cl12 | 0.81065 0.38766 0.62415 |
| Cl13 | 0.54663 0.63204 0.55636 |
| Cl14 | 0.60345 0.00530 0.52674 |
| Cl15 | 0.07943 0.34013 0.01511 |
| Cl16 | 0.10288 0.13082 0.58732 |
| Cl17 | 0.55023 0.41385 0.17625 |
| Cl18 | 0.99528 0.76893 0.74088 |
| Cl19 | 0.27248 0.69106 0.18101 |
| Cl20 | 0.50505 0.73819 0.81314 |
| Cl21 | 0.46729 0.42933 0.94024 |
| Cl22 | 0.17745 0.70853 0.94242 |
| Cl23 | 0.26153 0.07629 0.82859 |
| Cl24 | 0.91535 0.01667 0.35616 |
| Cl25 | 0.73190 0.14749 0.99897 |
| Cl26 | 0.18800 0.48178 0.55407 |
| Cl27 | 0.64393 0.79126 0.10580 |
| K1 | 0.71409 0.12818 0.19768 |
| K2 | 0.78647 0.49762 0.05046 |
| K3 | 0.01665 0.99498 0.93313 |
| K4 | 0.45434 0.29355 0.48495 |
| Cs1 | 0.28780 0.84748 0.63505 |
| Cs2 | 0.13525 0.40853 0.77681 |
| Cs3 | 0.59917 0.72185 0.34092 |
| Au1 | 0.65369 0.92293 0.78645 |
| Au2 | 0.07553 0.20275 0.33994 |
| Hg1 | 0.63804 0.41148 0.77730 |
| Hg2 | 0.23321 0.00007 0.21049 |
| Hg3 | 0.40793 0.74678 0.02651 |
| Hg4 | 0.31404 0.38814 0.09579 |
| Hg5 | 0.85421 0.06368 0.55668 |
| Hg6 | 0.09248 0.69610 0.32971 |
| Hg7 | 0.94992 0.42904 0.47537 |
| Hg8 | 0.49232 0.12259 0.91765 |
| Hg9 | 0.77726 0.69669 0.64292 |

#### Displaced cells and force constants

Each atom that symmetry doesn't relate to an earlier one was moved by 0.015 Å, in as many directions as its site's symmetry needs, and in both senses unless symmetry turns one into the other. That takes 270 cells, where there would be 270 without symmetry. Our DFT code returned these energies in eV (at zero smearing) and forces along x, y and z in eV/Å, with the shifts in Å:

```
at rest; energy -203253.092065
Cl1 -0.00039 0.00019 -0.00038
Cl2 0.00040 -0.00071 0.00045
Cl3 0.00004 0.00114 -0.00038
Cl4 0.00007 0.00023 0.00034
Cl5 0.00059 -0.00021 0.00038
Cl6 0.00057 0.00112 -0.00079
Cl7 -0.00046 -0.00038 -0.00080
Cl8 -0.00037 0.00020 -0.00087
Cl9 -0.00035 0.00018 -0.00121
Cl10 0.00051 -0.00007 0.00009
Cl11 -0.00031 -0.00022 -0.00016
Cl12 0.00011 0.00004 0.00056
Cl13 0.00029 -0.00032 -0.00046
Cl14 0.00103 0.00024 0.00065
Cl15 0.00188 -0.00010 0.00066
Cl16 -0.00062 0.00011 0.00002
Cl17 -0.00085 0.00059 -0.00054
Cl18 -0.00007 0.00022 0.00001
Cl19 -0.00024 0.00001 -0.00001
Cl20 0.00012 -0.00131 0.00084
Cl21 -0.00027 0.00064 -0.00041
Cl22 -0.00026 -0.00063 0.00038
Cl23 0.00049 0.00012 -0.00015
Cl24 0.00001 -0.00041 0.00053
Cl25 -0.00098 -0.00037 -0.00049
Cl26 0.00018 0.00062 0.00003
Cl27 -0.00075 0.00089 0.00097
K1 -0.00008 0.00037 -0.00025
K2 -0.00012 -0.00101 -0.00114
K3 0.00013 0.00010 -0.00008
K4 -0.00075 -0.00090 0.00027
Cs1 -0.00013 0.00063 0.00044
Cs2 0.00023 -0.00064 -0.00019
Cs3 -0.00001 0.00006 0.00001
Au1 -0.00095 0.00042 -0.00050
Au2 -0.00002 -0.00072 -0.00069
Hg1 0.00029 0.00071 0.00051
Hg2 0.00036 -0.00015 -0.00044
Hg3 -0.00008 0.00154 -0.00027
Hg4 -0.00052 -0.00130 -0.00082
Hg5 0.00090 0.00034 -0.00032
Hg6 0.00043 0.00118 0.00190
Hg7 -0.00065 -0.00093 -0.00013
Hg8 -0.00002 -0.00058 0.00125
Hg9 0.00060 -0.00090 0.00119

Cl1 moved by 0.01500 -0.00001 0.00002; energy -203253.091844
Cl1 -0.02911 0.00010 0.00550
Cl2 0.00059 -0.00070 0.00007
Cl3 0.00025 0.00082 -0.00048
Cl4 -0.00099 0.00075 0.00084
Cl5 0.00052 -0.00017 0.00009
Cl6 0.00061 0.00093 -0.00091
Cl7 -0.00002 -0.00031 -0.00091
Cl8 -0.00035 0.00034 -0.00112
Cl9 0.00560 0.00309 -0.00127
Cl10 0.00078 -0.00010 0.00014
Cl11 -0.00200 -0.00151 -0.00332
Cl12 -0.00061 0.00069 0.00104
Cl13 0.01032 0.00279 -0.00002
Cl14 0.00505 -0.00192 0.00088
Cl15 0.00183 -0.00017 0.00040
Cl16 -0.00200 0.00045 0.00040
Cl17 -0.00100 0.00070 -0.00061
Cl18 -0.00313 0.00012 -0.00354
Cl19 0.00111 0.00017 -0.00105
Cl20 0.00062 -0.00131 0.00059
Cl21 -0.00013 0.00061 -0.00074
Cl22 -0.00058 -0.00056 -0.00009
Cl23 0.00052 0.00010 -0.00014
Cl24 -0.00051 0.00003 0.00046
Cl25 -0.00115 -0.00047 -0.00094
Cl26 0.00597 -0.00399 0.00308
Cl27 -0.00074 0.00089 0.00089
K1 0.00008 0.00050 -0.00004
K2 0.00000 -0.00103 -0.00048
K3 0.00016 0.00028 0.00050
K4 -0.00156 -0.00121 -0.00031
Cs1 0.00012 0.00086 -0.00002
Cs2 0.00052 -0.00074 -0.00039
Cs3 0.00406 -0.00035 0.00285
Au1 -0.00111 0.00054 -0.00030
Au2 -0.00003 -0.00052 -0.00053
Hg1 -0.00008 0.00035 0.00088
Hg2 0.00005 -0.00045 0.00015
Hg3 -0.00013 0.00148 0.00047
Hg4 -0.00068 -0.00114 -0.00029
Hg5 0.00244 -0.00034 -0.00113
Hg6 -0.00033 0.00082 0.00349
Hg7 0.00035 -0.00008 -0.00178
Hg8 -0.00029 -0.00044 0.00187
Hg9 0.00498 0.00008 -0.00417

Cl1 moved by -0.01500 0.00001 -0.00002; energy -203253.091855
Cl1 0.02854 0.00034 -0.00645
Cl2 0.00022 -0.00073 0.00082
Cl3 -0.00018 0.00145 -0.00028
Cl4 0.00118 -0.00028 -0.00014
Cl5 0.00066 -0.00025 0.00068
Cl6 0.00054 0.00131 -0.00068
Cl7 -0.00090 -0.00043 -0.00070
Cl8 -0.00038 0.00006 -0.00061
Cl9 -0.00613 -0.00264 -0.00117
Cl10 0.00025 -0.00003 0.00003
Cl11 0.00135 0.00106 0.00298
Cl12 0.00083 -0.00062 0.00007
Cl13 -0.00995 -0.00351 -0.00088
Cl14 -0.00303 0.00244 0.00042
Cl15 0.00193 -0.00004 0.00091
Cl16 0.00073 -0.00025 -0.00037
Cl17 -0.00070 0.00048 -0.00046
Cl18 0.00300 0.00031 0.00353
Cl19 -0.00158 -0.00015 0.00101
Cl20 -0.00038 -0.00131 0.00109
Cl21 -0.00041 0.00067 -0.00008
Cl22 0.00006 -0.00070 0.00085
Cl23 0.00047 0.00014 -0.00015
Cl24 0.00052 -0.00087 0.00062
Cl25 -0.00081 -0.00027 -0.00003
Cl26 -0.00557 0.00514 -0.00300
Cl27 -0.00076 0.00089 0.00105
K1 -0.00023 0.00025 -0.00046
K2 -0.00025 -0.00098 -0.00180
K3 0.00010 -0.00007 -0.00066
K4 0.00006 -0.00059 0.00084
Cs1 -0.00025 0.00041 0.00096
Cs2 -0.00005 -0.00055 0.00002
Cs3 -0.00428 0.00050 -0.00303
Au1 -0.00079 0.00030 -0.00070
Au2 0.00000 -0.00093 -0.00085
Hg1 0.00064 0.00107 0.00014
Hg2 0.00067 0.00014 -0.00103
Hg3 -0.00003 0.00159 -0.00100
Hg4 -0.00035 -0.00147 -0.00134
Hg5 -0.00063 0.00107 0.00051
Hg6 0.00124 0.00154 0.00024
Hg7 -0.00166 -0.00177 0.00151
Hg8 0.00024 -0.00072 0.00063
Hg9 -0.00390 -0.00199 0.00695

Cl1 moved by -0.00061 0.01499 0.00000; energy -203253.091772
Cl1 0.00057 -0.03925 0.00367
Cl2 0.00036 -0.00070 0.00057
Cl3 0.00027 0.00132 0.00014
Cl4 0.00641 0.00712 0.00642
Cl5 0.00085 -0.00013 0.00050
Cl6 0.00029 0.00093 -0.00024
Cl7 -0.00033 -0.00005 -0.00072
Cl8 -0.00036 0.00020 -0.00093
Cl9 0.00083 -0.00014 -0.00205
Cl10 0.00066 0.00065 0.00034
Cl11 -0.00049 -0.00089 0.00031
Cl12 0.00093 0.00397 -0.00081
Cl13 0.00268 -0.00078 -0.00085
Cl14 -0.00749 0.00302 0.00026
Cl15 0.00190 -0.00010 0.00070
Cl16 0.00598 0.00693 0.00302
Cl17 -0.00065 0.00041 -0.00042
Cl18 -0.00062 -0.00087 -0.00195
Cl19 -0.00021 0.00016 -0.00034
Cl20 0.00024 -0.00145 0.00076
Cl21 -0.00031 0.00067 -0.00027
Cl22 -0.00030 -0.00059 0.00035
Cl23 0.00066 0.00013 0.00003
Cl24 0.00171 0.00461 -0.00185
Cl25 -0.00102 -0.00037 -0.00040
Cl26 -0.01123 0.00664 -0.00509
Cl27 -0.00073 0.00092 0.00094
K1 0.00020 -0.00016 -0.00081
K2 -0.00012 -0.00099 -0.00119
K3 0.00009 0.00021 -0.00012
K4 -0.00066 -0.00270 0.00063
Cs1 -0.00064 0.00269 -0.00005
Cs2 0.00023 -0.00139 -0.00017
Cs3 -0.00044 0.00121 0.00044
Au1 -0.00085 0.00086 -0.00048
Au2 -0.00103 -0.00203 -0.00168
Hg1 -0.00011 0.00039 0.00064
Hg2 0.00039 -0.00046 -0.00075
Hg3 -0.00006 0.00150 -0.00022
Hg4 -0.00067 -0.00123 -0.00097
Hg5 0.00121 -0.00270 -0.00130
Hg6 -0.00014 0.00278 0.00347
Hg7 -0.00162 0.00791 0.00245
Hg8 -0.00014 -0.00060 0.00109
Hg9 0.00377 0.00234 -0.00308

Cl1 moved by 0.00061 -0.01499 0.00000; energy -203253.091761
Cl1 -0.00149 0.04047 -0.00445
Cl2 0.00045 -0.00073 0.00032
Cl3 -0.00019 0.00098 -0.00091
Cl4 -0.00646 -0.00683 -0.00592
Cl5 0.00033 -0.00030 0.00026
Cl6 0.00085 0.00130 -0.00134
Cl7 -0.00061 -0.00071 -0.00089
Cl8 -0.00037 0.00021 -0.00080
Cl9 -0.00156 0.00047 -0.00038
Cl10 0.00037 -0.00078 -0.00015
Cl11 -0.00012 0.00048 -0.00058
Cl12 -0.00074 -0.00389 0.00196
Cl13 -0.00204 0.00018 -0.00006
Cl14 0.00932 -0.00251 0.00103
Cl15 0.00186 -0.00010 0.00061
Cl16 -0.00700 -0.00655 -0.00288
Cl17 -0.00105 0.00078 -0.00065
Cl18 0.00045 0.00132 0.00190
Cl19 -0.00027 -0.00014 0.00033
Cl20 0.00000 -0.00118 0.00091
Cl21 -0.00023 0.00061 -0.00054
Cl22 -0.00021 -0.00067 0.00041
Cl23 0.00032 0.00011 -0.00032
Cl24 -0.00166 -0.00536 0.00282
Cl25 -0.00094 -0.00037 -0.00058
Cl26 0.01190 -0.00550 0.00528
Cl27 -0.00076 0.00085 0.00100
K1 -0.00036 0.00091 0.00032
K2 -0.00013 -0.00102 -0.00109
K3 0.00017 0.00000 -0.00004
K4 -0.00083 0.00089 -0.00009
Cs1 0.00040 -0.00142 0.00093
Cs2 0.00024 0.00009 -0.00022
Cs3 0.00042 -0.00110 -0.00041
Au1 -0.00104 -0.00001 -0.00052
Au2 0.00096 0.00058 0.00031
Hg1 0.00068 0.00102 0.00036
Hg2 0.00032 0.00017 -0.00012
Hg3 -0.00009 0.00158 -0.00032
Hg4 -0.00036 -0.00138 -0.00066
Hg5 0.00047 0.00376 0.00080
Hg6 0.00104 -0.00040 0.00027
Hg7 0.00054 -0.01111 -0.00291
Hg8 0.00009 -0.00056 0.00141
Hg9 -0.00267 -0.00414 0.00561

Cl1 moved by -0.00189 -0.00304 0.01457; energy -203253.091784
Cl1 0.00946 0.01263 -0.03456
Cl2 -0.00005 -0.00076 0.00166
Cl3 -0.00046 0.00147 -0.00072
Cl4 0.00134 0.00159 -0.00030
Cl5 0.00066 -0.00036 0.00106
Cl6 0.00049 0.00162 -0.00085
Cl7 -0.00045 -0.00070 -0.00046
Cl8 -0.00051 -0.00014 -0.00027
Cl9 -0.00601 -0.00269 -0.00275
Cl10 0.00037 -0.00016 0.00001
Cl11 0.00134 0.00246 0.00644
Cl12 0.00055 -0.00232 -0.00028
Cl13 -0.00919 -0.00295 -0.00307
Cl14 -0.00022 0.00059 -0.00064
Cl15 0.00206 0.00009 0.00140
Cl16 0.00032 0.00085 -0.00082
Cl17 -0.00037 0.00077 0.00022
Cl18 0.00464 0.00000 0.01349
Cl19 -0.00151 -0.00044 0.00245
Cl20 -0.00052 -0.00150 0.00158
Cl21 -0.00062 0.00080 0.00070
Cl22 0.00065 -0.00074 0.00166
Cl23 0.00073 0.00030 0.00047
Cl24 -0.00093 -0.00412 0.00137
Cl25 -0.00062 -0.00013 0.00064
Cl26 0.00099 -0.00061 -0.00184
Cl27 -0.00054 0.00085 0.00171
K1 -0.00030 0.00025 -0.00099
K2 -0.00032 -0.00099 -0.00281
K3 0.00014 -0.00043 -0.00178
K4 -0.00055 -0.00007 0.00178
Cs1 0.00058 0.00000 0.00277
Cs2 -0.00018 -0.00002 -0.00055
Cs3 0.00223 -0.00026 0.00332
Au1 -0.00066 0.00008 -0.00074
Au2 0.00092 -0.00046 -0.00037
Hg1 0.00092 0.00122 -0.00021
Hg2 0.00045 0.00055 -0.00168
Hg3 -0.00046 0.00158 -0.00248
Hg4 -0.00066 -0.00181 -0.00250
Hg5 0.00007 0.00208 0.00301
Hg6 0.00299 0.00133 0.00060
Hg7 -0.00066 -0.00489 0.00339
Hg8 0.00012 -0.00096 -0.00073
Hg9 -0.00626 -0.00361 0.01167

Cl1 moved by 0.00189 0.00304 -0.01457; energy -203253.091799
Cl1 -0.00959 -0.01196 0.03310
Cl2 0.00086 -0.00067 -0.00076
Cl3 0.00053 0.00081 -0.00004
Cl4 -0.00116 -0.00110 0.00103
Cl5 0.00052 -0.00005 -0.00029
Cl6 0.00066 0.00062 -0.00075
Cl7 -0.00047 -0.00004 -0.00113
Cl8 -0.00023 0.00053 -0.00148
Cl9 0.00544 0.00312 0.00039
Cl10 0.00065 0.00002 0.00015
Cl11 -0.00202 -0.00299 -0.00695
Cl12 -0.00033 0.00236 0.00138
Cl13 0.00963 0.00227 0.00209
Cl14 0.00234 -0.00013 0.00193
Cl15 0.00170 -0.00030 -0.00009
Cl16 -0.00158 -0.00067 0.00083
Cl17 -0.00134 0.00041 -0.00129
Cl18 -0.00463 0.00043 -0.01308
Cl19 0.00104 0.00047 -0.00248
Cl20 0.00075 -0.00113 0.00010
Cl21 0.00008 0.00047 -0.00152
Cl22 -0.00116 -0.00052 -0.00090
Cl23 0.00025 -0.00005 -0.00077
Cl24 0.00096 0.00338 -0.00033
Cl25 -0.00134 -0.00061 -0.00161
Cl26 -0.00069 0.00187 0.00186
Cl27 -0.00095 0.00093 0.00023
K1 0.00014 0.00050 0.00047
K2 0.00007 -0.00103 0.00054
K3 0.00012 0.00064 0.00160
K4 -0.00095 -0.00172 -0.00125
Cs1 -0.00078 0.00126 -0.00186
Cs2 0.00064 -0.00126 0.00020
Cs3 -0.00239 0.00038 -0.00339
Au1 -0.00124 0.00075 -0.00026
Au2 -0.00097 -0.00098 -0.00102
Hg1 -0.00035 0.00021 0.00125
Hg2 0.00026 -0.00086 0.00078
Hg3 0.00030 0.00149 0.00195
Hg4 -0.00037 -0.00079 0.00087
Hg5 0.00170 -0.00134 -0.00364
Hg6 -0.00201 0.00103 0.00303
Hg7 -0.00064 0.00300 -0.00370
Hg8 -0.00016 -0.00020 0.00322
Hg9 0.00669 0.00146 -0.00842

Cl2 moved by 0.01500 -0.00001 0.00002; energy -203253.091880
Cl1 -0.00021 0.00015 -0.00083
Cl2 -0.02517 -0.00556 0.01433
Cl3 0.00015 0.00085 -0.00066
Cl4 0.00015 0.00013 0.00018
Cl5 0.01021 0.00190 0.00003
Cl6 0.00101 0.00127 -0.00121
Cl7 -0.00371 -0.00029 -0.00360
Cl8 -0.00015 0.00020 -0.00079
Cl9 -0.00038 0.00039 -0.00160
Cl10 0.00049 0.00004 -0.00024
Cl11 -0.00009 -0.00023 -0.00003
Cl12 0.00032 0.00001 0.00009
Cl13 0.00015 -0.00044 -0.00088
Cl14 0.00093 0.00031 0.00030
Cl15 0.00611 -0.00303 0.00293
Cl16 -0.00072 0.00016 -0.00032
Cl17 -0.00249 0.00268 0.00042
Cl18 0.00006 0.00013 -0.00012
Cl19 -0.00082 0.00089 0.00041
Cl20 0.00021 -0.00162 0.00055
Cl21 -0.00076 0.00160 -0.00006
Cl22 -0.00175 0.00087 0.00108
Cl23 -0.00327 0.00041 -0.00324
Cl24 0.00049 -0.00031 0.00013
Cl25 0.00981 0.00175 -0.00055
Cl26 0.00000 0.00049 -0.00043
Cl27 0.00340 -0.00247 0.00314
K1 -0.00084 0.00065 -0.00191
K2 -0.00101 -0.00137 -0.00155
K3 -0.00022 0.00043 -0.00138
K4 -0.00072 -0.00072 0.00095
Cs1 -0.00010 0.00081 0.00121
Cs2 0.00048 -0.00087 -0.00020
Cs3 0.00023 -0.00014 -0.00006
Au1 -0.00124 0.00050 -0.00026
Au2 -0.00028 -0.00068 -0.00044
Hg1 -0.00013 0.00043 0.00098
Hg2 0.00305 0.00068 -0.00391
Hg3 0.00154 0.00069 -0.00170
Hg4 0.00118 -0.00145 -0.00206
Hg5 0.00095 0.00043 0.00043
Hg6 -0.00002 0.00089 0.00226
Hg7 -0.00088 -0.00071 0.00069
Hg8 0.00365 0.00085 -0.00405
Hg9 0.00037 -0.00069 0.00200

Cl2 moved by -0.01500 0.00001 -0.00002; energy -203253.091868
Cl1 -0.00058 0.00022 0.00007
Cl2 0.02597 0.00412 -0.01334
Cl3 -0.00008 0.00144 -0.00010
Cl4 -0.00001 0.00033 0.00050
Cl5 -0.00924 -0.00239 0.00077
Cl6 0.00014 0.00097 -0.00038
Cl7 0.00280 -0.00046 0.00197
Cl8 -0.00058 0.00020 -0.00094
Cl9 -0.00031 -0.00002 -0.00082
Cl10 0.00053 -0.00017 0.00042
Cl11 -0.00053 -0.00021 -0.00029
Cl12 -0.00011 0.00006 0.00102
Cl13 0.00043 -0.00020 -0.00003
Cl14 0.00114 0.00016 0.00099
Cl15 -0.00237 0.00288 -0.00163
Cl16 -0.00051 0.00005 0.00036
Cl17 0.00074 -0.00151 -0.00150
Cl18 -0.00020 0.00030 0.00015
Cl19 0.00036 -0.00088 -0.00044
Cl20 0.00002 -0.00101 0.00112
Cl21 0.00022 -0.00031 -0.00075
Cl22 0.00128 -0.00211 -0.00029
Cl23 0.00425 -0.00017 0.00298
Cl24 -0.00047 -0.00052 0.00093
Cl25 -0.01154 -0.00243 -0.00045
Cl26 0.00036 0.00075 0.00049
Cl27 -0.00487 0.00419 -0.00118
K1 0.00078 0.00010 0.00145
K2 0.00077 -0.00064 -0.00074
K3 0.00035 -0.00023 0.00114
K4 -0.00078 -0.00107 -0.00042
Cs1 -0.00015 0.00044 -0.00033
Cs2 -0.00002 -0.00042 -0.00018
Cs3 -0.00025 0.00026 0.00009
Au1 -0.00066 0.00035 -0.00073
Au2 0.00023 -0.00078 -0.00094
Hg1 0.00070 0.00099 0.00004
Hg2 -0.00239 -0.00107 0.00327
Hg3 -0.00172 0.00237 0.00115
Hg4 -0.00219 -0.00115 0.00044
Hg5 0.00085 0.00026 -0.00106
Hg6 0.00087 0.00148 0.00154
Hg7 -0.00042 -0.00116 -0.00095
Hg8 -0.00363 -0.00189 0.00622
Hg9 0.00083 -0.00110 0.00038

Cl2 moved by -0.00061 0.01499 0.00000; energy -203253.091730
Cl1 -0.00038 0.00020 -0.00039
Cl2 -0.00346 -0.04412 0.00576
Cl3 -0.00020 0.00059 -0.00003
Cl4 0.00039 0.00014 0.00049
Cl5 0.00439 -0.00050 0.00003
Cl6 0.00068 0.00108 -0.00113
Cl7 -0.00185 -0.00088 -0.00473
Cl8 -0.00014 0.00074 -0.00065
Cl9 -0.00031 0.00035 -0.00137
Cl10 0.00053 0.00005 -0.00004
Cl11 0.00013 0.00049 0.00036
Cl12 0.00015 0.00005 0.00051
Cl13 0.00024 -0.00036 -0.00057
Cl14 0.00094 0.00032 0.00046
Cl15 -0.00697 0.00418 -0.00311
Cl16 -0.00070 0.00017 -0.00014
Cl17 0.00791 0.00808 0.00687
Cl18 0.00029 0.00017 0.00017
Cl19 0.00007 0.00443 -0.00050
Cl20 -0.00018 -0.00185 0.00123
Cl21 0.00000 0.00487 -0.00088
Cl22 0.00724 0.00636 0.00798
Cl23 -0.00112 -0.00023 -0.00461
Cl24 0.00015 -0.00048 0.00019
Cl25 0.00277 -0.00086 -0.00068
Cl26 0.00007 0.00056 -0.00011
Cl27 -0.00938 0.00578 -0.00253
K1 -0.00035 0.00265 -0.00043
K2 0.00032 -0.00308 -0.00132
K3 -0.00012 0.00250 -0.00026
K4 -0.00079 -0.00065 0.00059
Cs1 -0.00016 0.00087 0.00079
Cs2 0.00037 -0.00173 -0.00028
Cs3 0.00013 -0.00099 -0.00003
Au1 -0.00093 0.00094 -0.00043
Au2 0.00006 -0.00024 -0.00062
Hg1 -0.00007 0.00032 0.00062
Hg2 0.00212 0.00160 -0.00263
Hg3 -0.00182 0.00601 0.00001
Hg4 -0.00217 0.00191 -0.00092
Hg5 0.00095 0.00038 0.00008
Hg6 -0.00013 0.00061 0.00196
Hg7 -0.00088 -0.00086 0.00009
Hg8 0.00185 0.00134 -0.00116
Hg9 0.00037 -0.00087 0.00137

Cl2 moved by 0.00061 -0.01499 0.00000; energy -203253.091752
Cl1 -0.00040 0.00017 -0.00036
Cl2 0.00420 0.04283 -0.00483
Cl3 0.00027 0.00169 -0.00073
Cl4 -0.00024 0.00031 0.00019
Cl5 -0.00318 0.00011 0.00073
Cl6 0.00046 0.00116 -0.00045
Cl7 0.00091 0.00016 0.00308
Cl8 -0.00060 -0.00034 -0.00110
Cl9 -0.00038 0.00003 -0.00105
Cl10 0.00049 -0.00019 0.00021
Cl11 -0.00075 -0.00092 -0.00066
Cl12 0.00006 0.00002 0.00060
Cl13 0.00034 -0.00028 -0.00034
Cl14 0.00112 0.00015 0.00083
Cl15 0.01047 -0.00431 0.00430
Cl16 -0.00054 0.00004 0.00018
Cl17 -0.00934 -0.00673 -0.00771
Cl18 -0.00043 0.00027 -0.00015
Cl19 -0.00056 -0.00442 0.00050
Cl20 0.00042 -0.00076 0.00044
Cl21 -0.00051 -0.00360 0.00004
Cl22 -0.00799 -0.00778 -0.00745
Cl23 0.00212 0.00043 0.00437
Cl24 -0.00012 -0.00034 0.00087
Cl25 -0.00477 0.00008 -0.00029
Cl26 0.00030 0.00068 0.00016
Cl27 0.00814 -0.00409 0.00458
K1 0.00022 -0.00190 -0.00005
K2 -0.00057 0.00109 -0.00096
K3 0.00035 -0.00230 0.00007
K4 -0.00071 -0.00114 -0.00005
Cs1 -0.00009 0.00038 0.00009
Cs2 0.00009 0.00046 -0.00007
Cs3 -0.00014 0.00109 0.00005
Au1 -0.00097 -0.00009 -0.00057
Au2 -0.00010 -0.00121 -0.00077
Hg1 0.00065 0.00111 0.00041
Hg2 -0.00152 -0.00196 0.00191
Hg3 0.00188 -0.00381 -0.00070
Hg4 0.00096 -0.00377 -0.00059
Hg5 0.00085 0.00031 -0.00071
Hg6 0.00098 0.00175 0.00182
Hg7 -0.00043 -0.00100 -0.00035
Hg8 -0.00178 -0.00244 0.00349
Hg9 0.00084 -0.00092 0.00101

Cl2 moved by -0.00189 -0.00304 0.01457; energy -203253.091716
Cl1 -0.00078 0.00030 0.00087
Cl2 0.01808 0.01444 -0.04316
Cl3 -0.00020 0.00179 -0.00009
Cl4 0.00025 0.00054 0.00106
Cl5 -0.00972 -0.00167 -0.00141
Cl6 0.00009 0.00085 0.00007
Cl7 0.00488 -0.00187 0.01208
Cl8 -0.00052 0.00014 -0.00094
Cl9 -0.00042 -0.00028 -0.00046
Cl10 0.00040 -0.00036 0.00081
Cl11 -0.00055 -0.00033 -0.00040
Cl12 -0.00036 0.00014 0.00184
Cl13 0.00056 -0.00007 0.00054
Cl14 0.00144 0.00008 0.00162
Cl15 0.00208 -0.00110 -0.00110
Cl16 -0.00023 0.00003 0.00093
Cl17 0.00046 0.00253 -0.00130
Cl18 0.00001 0.00051 0.00074
Cl19 0.00028 -0.00297 -0.00110
Cl20 -0.00005 -0.00069 0.00111
Cl21 0.00006 -0.00229 -0.00147
Cl22 0.00084 0.00123 -0.00013
Cl23 0.00666 -0.00223 0.01368
Cl24 -0.00053 -0.00063 0.00142
Cl25 -0.01159 -0.00180 -0.00266
Cl26 0.00058 0.00090 0.00110
Cl27 -0.00045 -0.00013 -0.00086
K1 -0.00086 -0.00063 0.00141
K2 0.00003 0.00012 0.00029
K3 -0.00019 -0.00098 0.00203
K4 -0.00066 -0.00148 -0.00159
Cs1 0.00002 0.00007 -0.00159
Cs2 -0.00022 0.00023 -0.00080
Cs3 -0.00044 0.00086 -0.00053
Au1 -0.00053 0.00018 -0.00077
Au2 0.00037 -0.00094 -0.00101
Hg1 0.00098 0.00114 -0.00040
Hg2 -0.00438 -0.00245 0.00735
Hg3 -0.00061 0.00219 0.00345
Hg4 -0.00080 -0.00121 0.00293
Hg5 0.00046 0.00004 -0.00213
Hg6 0.00119 0.00164 0.00128
Hg7 -0.00058 -0.00139 -0.00227
Hg8 -0.00571 -0.00315 0.01046
Hg9 0.00068 -0.00129 -0.00092

Cl2 moved by 0.00189 0.00304 -0.01457; energy -203253.091699
Cl1 0.00000 0.00007 -0.00163
Cl2 -0.01737 -0.01593 0.04422
Cl3 0.00028 0.00050 -0.00068
Cl4 -0.00010 -0.00009 -0.00038
Cl5 0.01071 0.00122 0.00210
Cl6 0.00106 0.00139 -0.00166
Cl7 -0.00562 0.00107 -0.01329
Cl8 -0.00020 0.00026 -0.00078
Cl9 -0.00027 0.00064 -0.00197
Cl10 0.00062 0.00023 -0.00063
Cl11 -0.00008 -0.00011 0.00007
Cl12 0.00057 -0.00006 -0.00071
Cl13 0.00002 -0.00057 -0.00146
Cl14 0.00063 0.00039 -0.00032
Cl15 0.00174 0.00087 0.00245
Cl16 -0.00101 0.00019 -0.00089
Cl17 -0.00221 -0.00138 0.00016
Cl18 -0.00014 -0.00007 -0.00071
Cl19 -0.00073 0.00294 0.00106
Cl20 0.00028 -0.00195 0.00058
Cl21 -0.00061 0.00362 0.00068
Cl22 -0.00131 -0.00245 0.00095
Cl23 -0.00588 0.00254 -0.01439
Cl24 0.00055 -0.00020 -0.00036
Cl25 0.00981 0.00108 0.00176
Cl26 -0.00021 0.00033 -0.00104
Cl27 -0.00110 0.00194 0.00277
K1 0.00074 0.00137 -0.00187
K2 -0.00028 -0.00214 -0.00258
K3 0.00039 0.00119 -0.00225
K4 -0.00083 -0.00032 0.00212
Cs1 -0.00028 0.00120 0.00248
Cs2 0.00069 -0.00153 0.00040
Cs3 0.00042 -0.00073 0.00057
Au1 -0.00138 0.00068 -0.00022
Au2 -0.00041 -0.00053 -0.00038
Hg1 -0.00041 0.00027 0.00140
Hg2 0.00449 0.00177 -0.00749
Hg3 0.00046 0.00084 -0.00398
Hg4 -0.00024 -0.00135 -0.00454
Hg5 0.00133 0.00064 0.00149
Hg6 -0.00033 0.00074 0.00253
Hg7 -0.00072 -0.00048 0.00200
Hg8 0.00642 0.00241 -0.00886
Hg9 0.00052 -0.00050 0.00330

Cl3 moved by 0.01500 -0.00001 0.00002; energy -203253.091441
Cl1 -0.00017 0.00043 -0.00081
Cl2 0.00051 -0.00095 0.00017
Cl3 -0.08302 -0.06705 0.01371
Cl4 0.00188 0.00026 0.00067
Cl5 0.00047 0.00027 0.00127
Cl6 0.00064 0.00116 -0.00090
Cl7 0.00089 -0.00385 -0.00136
Cl8 -0.00035 0.00020 -0.00097
Cl9 -0.00112 0.00001 -0.00144
Cl10 0.00050 -0.00007 0.00013
Cl11 0.00477 -0.00283 0.00256
Cl12 0.00058 0.00010 0.00005
Cl13 0.00076 -0.00019 -0.00021
Cl14 0.00150 0.00019 0.00065
Cl15 0.00153 -0.00014 0.00038
Cl16 -0.00079 0.00012 -0.00030
Cl17 0.00161 0.00115 -0.00165
Cl18 -0.00005 0.00018 -0.00017
Cl19 -0.00041 0.00125 -0.00052
Cl20 0.00013 -0.00130 0.00080
Cl21 -0.00002 0.00070 -0.00078
Cl22 -0.00040 -0.00063 0.00019
Cl23 0.00042 0.00011 -0.00030
Cl24 0.00160 0.00913 -0.00136
Cl25 -0.00087 -0.00042 -0.00052
Cl26 -0.00089 0.00009 -0.00250
Cl27 -0.00041 0.00091 0.00107
K1 -0.00107 0.00054 -0.00074
K2 -0.00033 -0.00114 -0.00145
K3 0.00022 0.00020 -0.00006
K4 0.00004 -0.00105 0.00053
Cs1 0.00004 0.00067 0.00054
Cs2 0.00025 -0.00067 0.00012
Cs3 -0.00150 -0.00079 -0.00022
Au1 -0.00100 0.00039 -0.00050
Au2 0.06924 0.06592 -0.01187
Hg1 0.00008 0.00071 0.00078
Hg2 0.00174 0.00073 0.00012
Hg3 -0.00036 0.00148 0.00006
Hg4 -0.00066 -0.00161 0.00107
Hg5 0.00028 0.00036 0.00068
Hg6 0.00385 -0.00166 0.00100
Hg7 0.00012 -0.00156 -0.00087
Hg8 -0.00017 -0.00051 0.00156
Hg9 -0.00007 -0.00084 0.00145

Cl3 moved by -0.01500 0.00001 -0.00002; energy -203253.091429
Cl1 -0.00061 -0.00006 0.00005
Cl2 0.00029 -0.00049 0.00073
Cl3 0.08527 0.07315 -0.01526
Cl4 -0.00171 0.00019 0.00002
Cl5 0.00071 -0.00068 -0.00049
Cl6 0.00050 0.00108 -0.00069
Cl7 -0.00179 0.00301 -0.00025
Cl8 -0.00038 0.00020 -0.00077
Cl9 0.00042 0.00034 -0.00100
Cl10 0.00052 -0.00007 0.00004
Cl11 -0.00551 0.00249 -0.00294
Cl12 -0.00037 -0.00004 0.00107
Cl13 -0.00017 -0.00045 -0.00070
Cl14 0.00057 0.00029 0.00064
Cl15 0.00222 -0.00007 0.00094
Cl16 -0.00045 0.00009 0.00034
Cl17 -0.00324 0.00005 0.00053
Cl18 -0.00009 0.00025 0.00019
Cl19 -0.00008 -0.00121 0.00050
Cl20 0.00011 -0.00133 0.00088
Cl21 -0.00052 0.00058 -0.00003
Cl22 -0.00012 -0.00063 0.00057
Cl23 0.00057 0.00014 0.00001
Cl24 -0.00163 -0.01025 0.00245
Cl25 -0.00108 -0.00032 -0.00045
Cl26 0.00127 0.00114 0.00255
Cl27 -0.00109 0.00087 0.00087
K1 0.00090 0.00021 0.00024
K2 0.00008 -0.00088 -0.00083
K3 0.00004 0.00001 -0.00011
K4 -0.00150 -0.00076 0.00005
Cs1 -0.00029 0.00059 0.00034
Cs2 0.00021 -0.00061 -0.00049
Cs3 0.00147 0.00088 0.00025
Au1 -0.00090 0.00045 -0.00050
Au2 -0.07134 -0.07101 0.01122
Hg1 0.00050 0.00071 0.00024
Hg2 -0.00100 -0.00103 -0.00100
Hg3 0.00020 0.00159 -0.00059
Hg4 -0.00036 -0.00100 -0.00268
Hg5 0.00151 0.00033 -0.00131
Hg6 -0.00302 0.00415 0.00283
Hg7 -0.00148 -0.00029 0.00065
Hg8 0.00012 -0.00065 0.00093
Hg9 0.00127 -0.00095 0.00093

Cl3 moved by -0.00061 0.01499 0.00000; energy -203253.091286
Cl1 -0.00072 0.00032 -0.00002
Cl2 0.00010 -0.00127 0.00097
Cl3 -0.06430 -0.10716 0.01772
Cl4 0.00111 -0.00015 0.00059
Cl5 0.00122 0.00078 0.00213
Cl6 0.00062 0.00116 -0.00090
Cl7 -0.00478 0.00389 -0.00029
Cl8 -0.00036 0.00021 -0.00101
Cl9 0.00075 0.00406 0.00074
Cl10 0.00048 -0.00012 -0.00012
Cl11 -0.00661 0.00075 -0.00331
Cl12 0.00019 -0.00011 0.00036
Cl13 0.00052 -0.00034 -0.00030
Cl14 0.00151 0.00048 0.00042
Cl15 0.00178 -0.00024 0.00031
Cl16 -0.00082 0.00018 -0.00036
Cl17 -0.00019 0.00053 -0.00149
Cl18 -0.00005 0.00021 0.00002
Cl19 0.00046 0.00389 -0.00149
Cl20 0.00014 -0.00129 0.00084
Cl21 -0.00007 0.00067 -0.00081
Cl22 -0.00043 -0.00054 0.00018
Cl23 0.00051 0.00009 -0.00010
Cl24 0.01013 0.00557 -0.00158
Cl25 -0.00099 -0.00053 -0.00049
Cl26 -0.00069 -0.00064 -0.00031
Cl27 -0.00047 0.00117 0.00114
K1 -0.00041 0.00121 -0.00109
K2 -0.00008 -0.00117 -0.00044
K3 0.00020 0.00027 -0.00031
K4 -0.00165 0.00085 -0.00102
Cs1 -0.00004 0.00056 0.00005
Cs2 0.00023 -0.00060 0.00003
Cs3 -0.00091 -0.00154 -0.00037
Au1 -0.00100 0.00037 -0.00049
Au2 0.06275 0.08995 -0.01623
Hg1 0.00027 0.00082 0.00081
Hg2 -0.00010 -0.00029 0.00003
Hg3 -0.00036 0.00113 0.00007
Hg4 -0.00082 -0.00092 0.00108
Hg5 0.00050 0.00015 0.00102
Hg6 0.00208 -0.00112 0.00199
Hg7 -0.00005 -0.00012 -0.00027
Hg8 0.00003 -0.00034 0.00120
Hg9 0.00035 -0.00078 0.00113

Cl3 moved by 0.00061 -0.01499 0.00000; energy -203253.091231
Cl1 -0.00007 0.00003 -0.00072
Cl2 0.00070 -0.00016 -0.00007
Cl3 0.06919 0.11374 -0.01953
Cl4 -0.00095 0.00059 0.00009
Cl5 -0.00005 -0.00120 -0.00136
Cl6 0.00052 0.00108 -0.00069
Cl7 0.00397 -0.00474 -0.00131
Cl8 -0.00037 0.00019 -0.00072
Cl9 -0.00141 -0.00357 -0.00310
Cl10 0.00054 -0.00002 0.00029
Cl11 0.00582 -0.00120 0.00291
Cl12 0.00003 0.00019 0.00075
Cl13 0.00006 -0.00031 -0.00061
Cl14 0.00056 0.00000 0.00088
Cl15 0.00197 0.00003 0.00100
Cl16 -0.00041 0.00004 0.00040
Cl17 -0.00153 0.00064 0.00042
Cl18 -0.00009 0.00023 0.00000
Cl19 -0.00090 -0.00378 0.00140
Cl20 0.00010 -0.00134 0.00083
Cl21 -0.00047 0.00061 0.00000
Cl22 -0.00008 -0.00072 0.00057
Cl23 0.00048 0.00015 -0.00019
Cl24 -0.01042 -0.00656 0.00270
Cl25 -0.00097 -0.00021 -0.00048
Cl26 0.00106 0.00186 0.00033
Cl27 -0.00102 0.00061 0.00080
K1 0.00024 -0.00047 0.00058
K2 -0.00017 -0.00085 -0.00182
K3 0.00006 -0.00006 0.00014
K4 0.00021 -0.00266 0.00162
Cs1 -0.00021 0.00070 0.00082
Cs2 0.00024 -0.00068 -0.00039
Cs3 0.00089 0.00165 0.00040
Au1 -0.00090 0.00047 -0.00050
Au2 -0.06730 -0.09563 0.01594
Hg1 0.00030 0.00060 0.00021
Hg2 0.00086 -0.00015 -0.00101
Hg3 0.00020 0.00194 -0.00058
Hg4 -0.00020 -0.00167 -0.00270
Hg5 0.00128 0.00053 -0.00166
Hg6 -0.00127 0.00363 0.00184
Hg7 -0.00128 -0.00171 0.00002
Hg8 -0.00007 -0.00082 0.00129
Hg9 0.00085 -0.00101 0.00125

Cl3 moved by -0.00189 -0.00304 0.01457; energy -203253.091752
Cl1 -0.00045 0.00063 -0.00064
Cl2 0.00018 -0.00025 0.00070
Cl3 0.03928 0.05205 -0.02653
Cl4 -0.00074 0.00030 -0.00009
Cl5 0.00077 -0.00022 0.00002
Cl6 0.00052 0.00108 -0.00055
Cl7 -0.00061 -0.00031 -0.00195
Cl8 -0.00031 0.00021 -0.00045
Cl9 -0.00023 -0.00010 -0.00174
Cl10 0.00064 -0.00005 0.00062
Cl11 0.00158 -0.00137 -0.00060
Cl12 -0.00034 -0.00009 0.00130
Cl13 0.00042 -0.00018 -0.00033
Cl14 0.00099 0.00008 0.00061
Cl15 0.00256 -0.00014 0.00198
Cl16 -0.00070 -0.00003 0.00021
Cl17 -0.00348 0.00009 0.00003
Cl18 -0.00012 0.00033 0.00027
Cl19 -0.00053 -0.00185 0.00045
Cl20 0.00007 -0.00131 0.00106
Cl21 -0.00081 0.00054 0.00054
Cl22 -0.00008 -0.00061 0.00073
Cl23 0.00055 0.00016 0.00023
Cl24 -0.00364 -0.00442 -0.00538
Cl25 -0.00089 -0.00024 -0.00017
Cl26 -0.00173 0.00135 0.00629
Cl27 -0.00093 0.00081 0.00091
K1 0.00016 -0.00004 0.00040
K2 -0.00022 -0.00079 -0.00148
K3 0.00003 -0.00013 -0.00051
K4 0.00031 -0.00213 0.00309
Cs1 -0.00022 0.00026 0.00014
Cs2 0.00027 -0.00050 -0.00107
Cs3 0.00055 0.00060 0.00080
Au1 -0.00094 0.00052 -0.00044
Au2 -0.03475 -0.04616 0.01977
Hg1 0.00034 0.00056 -0.00049
Hg2 0.00007 -0.00031 0.00065
Hg3 0.00017 0.00158 -0.00082
Hg4 0.00125 -0.00035 -0.00307
Hg5 0.00120 0.00050 -0.00066
Hg6 -0.00067 0.00237 0.00377
Hg7 -0.00014 -0.00049 0.00130
Hg8 0.00007 -0.00076 0.00044
Hg9 0.00060 -0.00116 0.00069

Cl3 moved by 0.00189 0.00304 -0.01457; energy -203253.091770
Cl1 -0.00033 -0.00026 -0.00012
Cl2 0.00063 -0.00119 0.00019
Cl3 -0.03860 -0.04891 0.02598
Cl4 0.00090 0.00015 0.00077
Cl5 0.00041 -0.00020 0.00077
Cl6 0.00062 0.00116 -0.00104
Cl7 -0.00033 -0.00042 0.00036
Cl8 -0.00042 0.00019 -0.00129
Cl9 -0.00047 0.00045 -0.00069
Cl10 0.00038 -0.00009 -0.00045
Cl11 -0.00218 0.00094 0.00032
Cl12 0.00056 0.00016 -0.00019
Cl13 0.00015 -0.00047 -0.00059
Cl14 0.00107 0.00040 0.00068
Cl15 0.00118 -0.00006 -0.00071
Cl16 -0.00053 0.00024 -0.00017
Cl17 0.00187 0.00110 -0.00112
Cl18 -0.00002 0.00011 -0.00025
Cl19 0.00006 0.00193 -0.00048
Cl20 0.00017 -0.00131 0.00062
Cl21 0.00028 0.00075 -0.00136
Cl22 -0.00043 -0.00065 0.00003
Cl23 0.00043 0.00008 -0.00052
Cl24 0.00360 0.00352 0.00636
Cl25 -0.00107 -0.00050 -0.00081
Cl26 0.00203 -0.00011 -0.00604
Cl27 -0.00056 0.00097 0.00103
K1 -0.00033 0.00079 -0.00092
K2 -0.00003 -0.00123 -0.00080
K3 0.00024 0.00035 0.00035
K4 -0.00168 0.00024 -0.00240
Cs1 -0.00003 0.00100 0.00075
Cs2 0.00019 -0.00079 0.00070
Cs3 -0.00057 -0.00049 -0.00078
Au1 -0.00095 0.00033 -0.00056
Au2 0.03408 0.04392 -0.02158
Hg1 0.00024 0.00087 0.00152
Hg2 0.00065 0.00003 -0.00155
Hg3 -0.00033 0.00149 0.00029
Hg4 -0.00230 -0.00227 0.00142
Hg5 0.00059 0.00019 0.00005
Hg6 0.00153 -0.00001 0.00000
Hg7 -0.00120 -0.00137 -0.00153
Hg8 -0.00012 -0.00040 0.00207
Hg9 0.00061 -0.00064 0.00170

Cl4 moved by 0.01500 -0.00001 0.00002; energy -203253.091247
Cl1 -0.00148 0.00659 0.00210
Cl2 0.00049 -0.00040 0.00070
Cl3 0.00184 0.00225 -0.00077
Cl4 -0.10984 -0.01810 -0.05643
Cl5 0.00007 -0.00058 -0.00071
Cl6 0.00045 0.00097 -0.00072
Cl7 0.00488 0.00166 0.00214
Cl8 -0.00033 0.00028 -0.00046
Cl9 0.00016 0.00021 -0.00121
Cl10 0.00025 -0.00022 -0.00022
Cl11 0.00109 0.00258 -0.00310
Cl12 -0.00351 -0.00080 0.00519
Cl13 0.00032 -0.00175 -0.00300
Cl14 0.00003 0.00058 0.00021
Cl15 0.00212 -0.00005 0.00072
Cl16 -0.00031 0.00028 0.00033
Cl17 0.00124 -0.00010 0.00206
Cl18 -0.00009 0.00029 0.00032
Cl19 0.00021 0.00002 -0.00006
Cl20 0.00013 -0.00129 0.00081
Cl21 -0.00049 0.00054 0.00019
Cl22 -0.00010 -0.00061 0.00049
Cl23 0.00060 0.00013 0.00000
Cl24 0.00010 -0.00459 -0.00014
Cl25 -0.00104 -0.00034 -0.00032
Cl26 -0.00736 0.00090 -0.00103
Cl27 -0.00083 0.00090 0.00109
K1 0.00136 -0.00141 -0.00272
K2 0.00016 -0.00084 -0.00118
K3 0.00008 0.00000 -0.00008
K4 0.00367 0.00081 -0.00250
Cs1 -0.00058 0.00058 0.00028
Cs2 0.00012 -0.00059 -0.00057
Cs3 0.00033 0.00111 0.00009
Au1 -0.00084 0.00045 -0.00051
Au2 0.00613 -0.00499 -0.00487
Hg1 0.00100 0.00076 -0.00006
Hg2 -0.00229 0.00090 -0.00033
Hg3 -0.00022 0.00155 -0.00048
Hg4 -0.00201 -0.00148 -0.00115
Hg5 0.00244 -0.00042 -0.00057
Hg6 -0.00045 0.00118 0.00230
Hg7 0.09998 0.01461 0.06199
Hg8 -0.00005 -0.00066 0.00094
Hg9 0.00260 -0.00090 0.00126

Cl4 moved by -0.01500 0.00001 -0.00002; energy -203253.091266
Cl1 0.00068 -0.00621 -0.00285
Cl2 0.00032 -0.00103 0.00019
Cl3 -0.00176 0.00003 0.00000
Cl4 0.10572 0.01766 0.05284
Cl5 0.00109 0.00016 0.00148
Cl6 0.00070 0.00128 -0.00087
Cl7 -0.00587 -0.00248 -0.00380
Cl8 -0.00040 0.00011 -0.00128
Cl9 -0.00086 0.00015 -0.00122
Cl10 0.00078 0.00008 0.00040
Cl11 -0.00171 -0.00297 0.00274
Cl12 0.00373 0.00088 -0.00412
Cl13 0.00027 0.00113 0.00212
Cl14 0.00205 -0.00010 0.00109
Cl15 0.00163 -0.00016 0.00059
Cl16 -0.00093 -0.00007 -0.00030
Cl17 -0.00293 0.00130 -0.00317
Cl18 -0.00005 0.00014 -0.00030
Cl19 -0.00068 -0.00001 0.00003
Cl20 0.00011 -0.00133 0.00087
Cl21 -0.00004 0.00074 -0.00101
Cl22 -0.00041 -0.00065 0.00026
Cl23 0.00038 0.00011 -0.00029
Cl24 -0.00009 0.00369 0.00120
Cl25 -0.00092 -0.00040 -0.00065
Cl26 0.00783 0.00039 0.00127
Cl27 -0.00066 0.00088 0.00085
K1 -0.00156 0.00216 0.00222
K2 -0.00041 -0.00117 -0.00110
K3 0.00018 0.00021 -0.00009
K4 -0.00555 -0.00275 0.00326
Cs1 0.00033 0.00067 0.00060
Cs2 0.00035 -0.00069 0.00020
Cs3 -0.00037 -0.00100 -0.00006
Au1 -0.00107 0.00040 -0.00049
Au2 -0.00607 0.00351 0.00344
Hg1 -0.00044 0.00066 0.00108
Hg2 0.00302 -0.00120 -0.00053
Hg3 0.00006 0.00152 -0.00005
Hg4 0.00098 -0.00112 -0.00048
Hg5 -0.00065 0.00109 -0.00005
Hg6 0.00134 0.00120 0.00150
Hg7 -0.09670 -0.01541 -0.05824
Hg8 0.00000 -0.00050 0.00156
Hg9 -0.00142 -0.00087 0.00114

Cl4 moved by -0.00061 0.01499 0.00000; energy -203253.091902
Cl1 0.00019 0.00693 0.00245
Cl2 0.00030 -0.00082 0.00073
Cl3 0.00000 0.00073 -0.00036
Cl4 -0.01318 -0.02256 -0.00962
Cl5 0.00062 -0.00014 0.00067
Cl6 0.00058 0.00115 -0.00080
Cl7 0.00137 0.00106 0.00048
Cl8 -0.00037 0.00017 -0.00091
Cl9 -0.00045 0.00040 -0.00131
Cl10 0.00055 -0.00010 0.00007
Cl11 0.00273 0.00290 -0.00318
Cl12 0.00002 -0.00117 -0.00046
Cl13 -0.00073 0.00044 0.00105
Cl14 0.00080 0.00089 0.00034
Cl15 0.00192 -0.00014 0.00068
Cl16 -0.00038 0.00050 0.00002
Cl17 -0.00126 0.00060 -0.00105
Cl18 0.00000 0.00017 0.00032
Cl19 -0.00015 0.00040 -0.00017
Cl20 0.00009 -0.00133 0.00095
Cl21 -0.00028 0.00063 -0.00036
Cl22 -0.00024 -0.00061 0.00043
Cl23 0.00052 0.00014 -0.00005
Cl24 -0.00316 0.00462 0.00132
Cl25 -0.00093 -0.00040 -0.00025
Cl26 -0.00145 -0.00260 -0.00096
Cl27 -0.00068 0.00102 0.00100
K1 -0.00072 0.00196 0.00205
K2 -0.00003 -0.00097 -0.00096
K3 0.00014 0.00010 -0.00027
K4 0.00133 0.00004 -0.00074
Cs1 -0.00032 0.00052 0.00027
Cs2 0.00024 -0.00061 -0.00022
Cs3 -0.00021 0.00210 -0.00005
Au1 -0.00098 0.00041 -0.00048
Au2 -0.00077 -0.00021 -0.00023
Hg1 0.00026 0.00075 0.00052
Hg2 0.00046 -0.00036 -0.00103
Hg3 -0.00012 0.00145 -0.00034
Hg4 -0.00053 -0.00122 -0.00097
Hg5 0.00163 -0.00154 0.00052
Hg6 -0.00043 0.00038 0.00186
Hg7 0.01291 0.00543 0.00829
Hg8 -0.00004 -0.00058 0.00099
Hg9 0.00078 -0.00054 -0.00022

Cl4 moved by 0.00061 -0.01499 0.00000; energy -203253.091895
Cl1 -0.00094 -0.00653 -0.00317
Cl2 0.00051 -0.00061 0.00016
Cl3 0.00007 0.00155 -0.00041
Cl4 0.01372 0.02307 0.01088
Cl5 0.00056 -0.00028 0.00010
Cl6 0.00057 0.00109 -0.00079
Cl7 -0.00236 -0.00185 -0.00211
Cl8 -0.00036 0.00022 -0.00083
Cl9 -0.00024 -0.00004 -0.00111
Cl10 0.00048 -0.00003 0.00010
Cl11 -0.00328 -0.00329 0.00279
Cl12 0.00022 0.00126 0.00150
Cl13 0.00129 -0.00107 -0.00193
Cl14 0.00127 -0.00043 0.00096
Cl15 0.00184 -0.00007 0.00063
Cl16 -0.00086 -0.00029 0.00002
Cl17 -0.00044 0.00059 -0.00002
Cl18 -0.00015 0.00026 -0.00029
Cl19 -0.00032 -0.00038 0.00014
Cl20 0.00015 -0.00130 0.00073
Cl21 -0.00026 0.00065 -0.00045
Cl22 -0.00027 -0.00065 0.00033
Cl23 0.00047 0.00011 -0.00024
Cl24 0.00331 -0.00559 -0.00029
Cl25 -0.00103 -0.00034 -0.00072
Cl26 0.00194 0.00381 0.00108
Cl27 -0.00081 0.00076 0.00094
K1 0.00056 -0.00122 -0.00263
K2 -0.00022 -0.00105 -0.00132
K3 0.00012 0.00011 0.00010
K4 -0.00282 -0.00180 0.00126
Cs1 0.00007 0.00074 0.00061
Cs2 0.00022 -0.00067 -0.00015
Cs3 0.00014 -0.00179 0.00004
Au1 -0.00092 0.00044 -0.00052
Au2 0.00069 -0.00122 -0.00113
Hg1 0.00030 0.00067 0.00050
Hg2 0.00026 0.00006 0.00015
Hg3 -0.00003 0.00163 -0.00018
Hg4 -0.00050 -0.00139 -0.00066
Hg5 0.00016 0.00221 -0.00117
Hg6 0.00128 0.00200 0.00194
Hg7 -0.01481 -0.00751 -0.00893
Hg8 -0.00001 -0.00058 0.00151
Hg9 0.00042 -0.00125 0.00260

Cl4 moved by -0.00189 -0.00304 0.01457; energy -203253.091673
Cl1 0.00012 0.00395 -0.00064
Cl2 0.00026 -0.00060 0.00109
Cl3 0.00012 0.00133 -0.00067
Cl4 -0.03621 -0.00502 -0.05990
Cl5 0.00044 -0.00032 0.00037
Cl6 0.00039 0.00081 -0.00053
Cl7 0.00112 0.00037 0.00006
Cl8 -0.00020 0.00045 0.00035
Cl9 -0.00044 0.00015 -0.00189
Cl10 -0.00004 -0.00028 0.00019
Cl11 -0.00434 -0.00508 0.00223
Cl12 -0.00237 -0.00178 0.01344
Cl13 -0.00093 0.00093 0.00048
Cl14 0.00055 -0.00013 0.00034
Cl15 0.00209 -0.00003 0.00102
Cl16 -0.00018 0.00009 -0.00009
Cl17 0.00149 -0.00014 0.00241
Cl18 0.00018 0.00053 0.00036
Cl19 -0.00041 -0.00011 0.00028
Cl20 -0.00007 -0.00130 0.00109
Cl21 -0.00070 0.00058 0.00070
Cl22 0.00000 -0.00057 0.00082
Cl23 0.00060 0.00011 0.00025
Cl24 0.00003 0.00019 -0.00058
Cl25 -0.00080 -0.00033 0.00026
Cl26 -0.00367 0.00114 -0.00508
Cl27 -0.00056 0.00109 0.00140
K1 -0.00070 0.00228 0.00318
K2 -0.00011 -0.00089 -0.00203
K3 0.00005 0.00002 -0.00066
K4 -0.00667 -0.00306 0.00533
Cs1 -0.00014 0.00062 0.00050
Cs2 -0.00025 -0.00060 -0.00088
Cs3 -0.00009 0.00003 0.00116
Au1 -0.00082 0.00061 -0.00046
Au2 0.00072 -0.00157 -0.00154
Hg1 0.00172 0.00075 -0.00160
Hg2 -0.00010 0.00013 -0.00101
Hg3 -0.00033 0.00145 -0.00121
Hg4 -0.00140 -0.00153 -0.00163
Hg5 0.00045 0.00144 0.00032
Hg6 0.00128 0.00169 0.00401
Hg7 0.04927 0.00602 0.03810
Hg8 -0.00007 -0.00063 0.00016
Hg9 0.00073 -0.00275 0.00053

Cl4 moved by 0.00189 0.00304 -0.01457; energy -203253.091665
Cl1 -0.00091 -0.00363 -0.00014
Cl2 0.00055 -0.00083 -0.00019
Cl3 -0.00005 0.00094 -0.00009
Cl4 0.03530 0.00519 0.06043
Cl5 0.00074 -0.00010 0.00041
Cl6 0.00076 0.00143 -0.00106
Cl7 -0.00207 -0.00113 -0.00166
Cl8 -0.00053 -0.00005 -0.00208
Cl9 -0.00025 0.00022 -0.00053
Cl10 0.00106 0.00015 -0.00002
Cl11 0.00384 0.00479 -0.00260
Cl12 0.00260 0.00182 -0.01207
Cl13 0.00148 -0.00155 -0.00138
Cl14 0.00151 0.00060 0.00096
Cl15 0.00167 -0.00017 0.00029
Cl16 -0.00106 0.00012 0.00013
Cl17 -0.00326 0.00136 -0.00359
Cl18 -0.00032 -0.00009 -0.00034
Cl19 -0.00006 0.00014 -0.00030
Cl20 0.00031 -0.00133 0.00058
Cl21 0.00017 0.00070 -0.00152
Cl22 -0.00052 -0.00069 -0.00007
Cl23 0.00039 0.00013 -0.00054
Cl24 -0.00002 -0.00100 0.00166
Cl25 -0.00116 -0.00041 -0.00124
Cl26 0.00417 0.00013 0.00514
Cl27 -0.00093 0.00069 0.00054
K1 0.00056 -0.00169 -0.00391
K2 -0.00014 -0.00112 -0.00024
K3 0.00021 0.00019 0.00050
K4 0.00494 0.00120 -0.00474
Cs1 -0.00011 0.00064 0.00038
Cs2 0.00071 -0.00068 0.00051
Cs3 0.00007 0.00008 -0.00114
Au1 -0.00108 0.00023 -0.00053
Au2 -0.00080 0.00016 0.00019
Hg1 -0.00113 0.00067 0.00262
Hg2 0.00082 -0.00044 0.00012
Hg3 0.00017 0.00163 0.00068
Hg4 0.00039 -0.00107 0.00000
Hg5 0.00134 -0.00075 -0.00094
Hg6 -0.00043 0.00067 -0.00025
Hg7 -0.04941 -0.00757 -0.03815
Hg8 0.00003 -0.00053 0.00235
Hg9 0.00047 0.00095 0.00188

Cl5 moved by 0.01500 -0.00001 0.00002; energy -203253.091182
Cl1 -0.00047 0.00044 -0.00027
Cl2 0.01021 0.00352 -0.00800
Cl3 -0.00008 0.00177 -0.00008
Cl4 -0.00043 0.00023 0.00012
Cl5 -0.11919 -0.00444 -0.05466
Cl6 0.00053 0.00107 -0.00062
Cl7 -0.00807 -0.00255 -0.00584
Cl8 -0.00016 0.00036 -0.00056
Cl9 -0.00042 0.00027 -0.00096
Cl10 0.00058 -0.00005 0.00021
Cl11 -0.00071 -0.00006 -0.00061
Cl12 -0.00007 -0.00002 0.00088
Cl13 0.00040 -0.00026 -0.00029
Cl14 0.00121 0.00024 0.00076
Cl15 0.00076 -0.00045 -0.00008
Cl16 -0.00079 0.00006 -0.00008
Cl17 0.00074 0.00016 -0.00023
Cl18 -0.00011 0.00027 0.00020
Cl19 0.00445 -0.01045 -0.00110
Cl20 0.00020 -0.00131 0.00096
Cl21 0.00015 0.00075 -0.00050
Cl22 -0.00013 -0.00119 -0.00070
Cl23 -0.00004 0.00023 -0.00097
Cl24 -0.00022 -0.00086 -0.00267
Cl25 0.00337 -0.00116 0.00183
Cl26 0.00045 0.00078 0.00049
Cl27 0.00519 0.00225 0.00294
K1 0.00197 -0.00073 -0.00100
K2 -0.00038 -0.00191 -0.00126
K3 0.00193 0.00166 -0.00400
K4 -0.00081 -0.00086 0.00000
Cs1 -0.00016 0.00060 0.00030
Cs2 0.00029 -0.00069 -0.00028
Cs3 -0.00057 -0.00013 -0.00004
Au1 -0.00107 0.00053 -0.00047
Au2 -0.00202 0.00255 0.00373
Hg1 0.00002 0.00061 0.00013
Hg2 0.10683 0.00976 0.06759
Hg3 -0.00269 0.00270 0.00006
Hg4 -0.00082 -0.00072 0.00038
Hg5 0.00079 0.00029 -0.00009
Hg6 0.00190 0.00073 0.00179
Hg7 -0.00017 -0.00120 -0.00060
Hg8 -0.00294 -0.00178 0.00275
Hg9 0.00059 -0.00100 0.00084

Cl5 moved by -0.01500 0.00001 -0.00002; energy -203253.091191
Cl1 -0.00032 -0.00007 -0.00049
Cl2 -0.00927 -0.00486 0.00877
Cl3 0.00015 0.00051 -0.00068
Cl4 0.00059 0.00022 0.00056
Cl5 0.11509 0.00357 0.05112
Cl6 0.00062 0.00117 -0.00097
Cl7 0.00719 0.00180 0.00436
Cl8 -0.00057 0.00003 -0.00118
Cl9 -0.00027 0.00010 -0.00147
Cl10 0.00044 -0.00009 -0.00003
Cl11 0.00009 -0.00037 0.00030
Cl12 0.00029 0.00009 0.00023
Cl13 0.00018 -0.00038 -0.00063
Cl14 0.00085 0.00024 0.00053
Cl15 0.00300 0.00024 0.00139
Cl16 -0.00044 0.00015 0.00012
Cl17 -0.00245 0.00103 -0.00084
Cl18 -0.00003 0.00017 -0.00017
Cl19 -0.00490 0.01035 0.00109
Cl20 0.00004 -0.00132 0.00071
Cl21 -0.00069 0.00053 -0.00032
Cl22 -0.00040 -0.00007 0.00144
Cl23 0.00101 0.00001 0.00068
Cl24 0.00026 0.00003 0.00376
Cl25 -0.00538 0.00046 -0.00285
Cl26 -0.00009 0.00045 -0.00044
Cl27 -0.00688 -0.00054 -0.00105
K1 -0.00241 0.00162 0.00060
K2 0.00012 -0.00011 -0.00102
K3 -0.00171 -0.00145 0.00384
K4 -0.00068 -0.00094 0.00053
Cs1 -0.00009 0.00066 0.00058
Cs2 0.00017 -0.00060 -0.00009
Cs3 0.00056 0.00025 0.00007
Au1 -0.00083 0.00031 -0.00053
Au2 0.00198 -0.00403 -0.00516
Hg1 0.00055 0.00081 0.00089
Hg2 -0.10051 -0.00964 -0.06418
Hg3 0.00259 0.00036 -0.00057
Hg4 -0.00019 -0.00188 -0.00201
Hg5 0.00100 0.00039 -0.00054
Hg6 -0.00105 0.00163 0.00202
Hg7 -0.00114 -0.00066 0.00033
Hg8 0.00291 0.00062 -0.00024
Hg9 0.00062 -0.00080 0.00154

Cl5 moved by -0.00061 0.01499 0.00000; energy -203253.091981
Cl1 -0.00035 0.00026 -0.00052
Cl2 0.00213 -0.00112 -0.00044
Cl3 0.00052 0.00212 -0.00013
Cl4 -0.00027 0.00028 0.00020
Cl5 0.00170 -0.01092 -0.00011
Cl6 0.00054 0.00113 -0.00083
Cl7 0.00067 -0.00324 0.00002
Cl8 -0.00031 0.00023 -0.00078
Cl9 -0.00040 0.00011 -0.00157
Cl10 0.00054 -0.00004 0.00015
Cl11 -0.00014 0.00024 -0.00037
Cl12 0.00003 0.00002 0.00068
Cl13 0.00032 -0.00029 -0.00046
Cl14 0.00100 0.00020 0.00066
Cl15 0.00265 0.00105 0.00065
Cl16 -0.00068 0.00006 0.00008
Cl17 -0.00150 0.00108 -0.00069
Cl18 -0.00003 0.00019 0.00000
Cl19 -0.00430 0.00636 -0.00004
Cl20 0.00005 -0.00144 0.00091
Cl21 -0.00036 0.00109 -0.00024
Cl22 -0.00112 -0.00026 0.00144
Cl23 0.00053 0.00015 -0.00018
Cl24 -0.00018 -0.00172 0.00013
Cl25 -0.00201 0.00001 -0.00129
Cl26 0.00034 0.00083 0.00037
Cl27 0.00037 0.00105 0.00136
K1 -0.00256 0.00187 0.00091
K2 -0.00047 -0.00194 -0.00149
K3 0.00077 0.00141 -0.00319
K4 -0.00092 -0.00083 0.00017
Cs1 -0.00014 0.00061 0.00048
Cs2 0.00023 -0.00078 -0.00035
Cs3 0.00016 0.00006 0.00043
Au1 -0.00088 0.00049 -0.00052
Au2 -0.00048 0.00038 0.00144
Hg1 0.00022 0.00059 0.00031
Hg2 0.00263 0.00423 0.00000
Hg3 0.00083 0.00205 -0.00097
Hg4 -0.00089 -0.00331 -0.00164
Hg5 0.00100 0.00038 -0.00032
Hg6 0.00018 0.00043 0.00349
Hg7 -0.00023 -0.00136 -0.00039
Hg8 0.00022 -0.00079 0.00145
Hg9 0.00058 -0.00093 0.00118

Cl5 moved by 0.00061 -0.01499 0.00000; energy -203253.091987
Cl1 -0.00044 0.00011 -0.00024
Cl2 -0.00136 -0.00034 0.00138
Cl3 -0.00044 0.00016 -0.00063
Cl4 0.00042 0.00017 0.00048
Cl5 0.00013 0.01071 0.00129
Cl6 0.00060 0.00111 -0.00075
Cl7 -0.00149 0.00252 -0.00153
Cl8 -0.00043 0.00017 -0.00095
Cl9 -0.00029 0.00026 -0.00086
Cl10 0.00049 -0.00010 0.00002
Cl11 -0.00048 -0.00069 0.00006
Cl12 0.00018 0.00005 0.00043
Cl13 0.00026 -0.00035 -0.00046
Cl14 0.00107 0.00027 0.00063
Cl15 0.00112 -0.00123 0.00065
Cl16 -0.00056 0.00015 -0.00004
Cl17 -0.00021 0.00010 -0.00039
Cl18 -0.00011 0.00024 0.00003
Cl19 0.00390 -0.00635 0.00005
Cl20 0.00019 -0.00119 0.00076
Cl21 -0.00018 0.00019 -0.00058
Cl22 0.00062 -0.00100 -0.00069
Cl23 0.00046 0.00009 -0.00011
Cl24 0.00021 0.00089 0.00091
Cl25 0.00002 -0.00074 0.00030
Cl26 0.00002 0.00040 -0.00032
Cl27 -0.00189 0.00072 0.00057
K1 0.00233 -0.00113 -0.00139
K2 0.00022 -0.00007 -0.00079
K3 -0.00051 -0.00124 0.00301
K4 -0.00057 -0.00096 0.00036
Cs1 -0.00011 0.00065 0.00039
Cs2 0.00023 -0.00050 -0.00002
Cs3 -0.00018 0.00005 -0.00041
Au1 -0.00102 0.00035 -0.00047
Au2 0.00046 -0.00186 -0.00285
Hg1 0.00035 0.00083 0.00071
Hg2 -0.00266 -0.00469 -0.00138
Hg3 -0.00097 0.00102 0.00044
Hg4 -0.00015 0.00070 0.00001
Hg5 0.00079 0.00031 -0.00030
Hg6 0.00067 0.00194 0.00029
Hg7 -0.00107 -0.00050 0.00013
Hg8 -0.00026 -0.00036 0.00103
Hg9 0.00063 -0.00086 0.00120

Cl5 moved by -0.00189 -0.00304 0.01457; energy -203253.091703
Cl1 -0.00068 0.00024 0.00029
Cl2 -0.00163 -0.00156 -0.00008
Cl3 0.00081 0.00259 -0.00038
Cl4 -0.00085 0.00044 0.00029
Cl5 -0.03566 -0.00051 -0.05477
Cl6 0.00056 0.00092 -0.00017
Cl7 -0.00126 -0.00075 -0.00597
Cl8 -0.00016 0.00033 -0.00041
Cl9 -0.00025 0.00009 -0.00110
Cl10 0.00062 -0.00004 0.00061
Cl11 -0.00063 -0.00036 -0.00072
Cl12 -0.00035 0.00013 0.00155
Cl13 0.00046 -0.00017 0.00005
Cl14 0.00072 0.00016 0.00096
Cl15 0.00103 -0.00112 0.00013
Cl16 -0.00040 0.00008 0.00069
Cl17 -0.00061 0.00027 -0.00108
Cl18 0.00010 0.00046 0.00081
Cl19 0.00261 -0.00425 -0.00240
Cl20 0.00007 -0.00128 0.00116
Cl21 -0.00022 0.00047 -0.00040
Cl22 -0.00199 0.00037 0.00112
Cl23 0.00015 0.00004 0.00018
Cl24 -0.00369 -0.00154 0.00726
Cl25 0.00089 -0.00100 0.00090
Cl26 0.00080 0.00109 0.00119
Cl27 0.00019 0.00118 0.00091
K1 -0.00279 0.00188 0.00271
K2 -0.00031 -0.00132 -0.00058
K3 -0.00184 -0.00269 0.00839
K4 -0.00103 -0.00084 -0.00030
Cs1 -0.00020 0.00054 -0.00038
Cs2 0.00023 -0.00070 -0.00106
Cs3 0.00006 0.00020 0.00030
Au1 -0.00105 0.00060 -0.00045
Au2 -0.00219 0.00307 0.00487
Hg1 0.00018 0.00057 -0.00057
Hg2 0.04603 0.00278 0.03596
Hg3 0.00020 0.00099 0.00079
Hg4 0.00001 0.00023 0.00116
Hg5 0.00142 0.00033 -0.00209
Hg6 0.00045 0.00164 0.00199
Hg7 0.00020 -0.00182 -0.00166
Hg8 -0.00056 -0.00056 0.00048
Hg9 0.00054 -0.00117 -0.00018

Cl5 moved by 0.00189 0.00304 -0.01457; energy -203253.091689
Cl1 -0.00010 0.00013 -0.00105
Cl2 0.00241 0.00011 0.00105
Cl3 -0.00074 -0.00030 -0.00039
Cl4 0.00100 0.00001 0.00039
Cl5 0.03571 -0.00041 0.05597
Cl6 0.00059 0.00132 -0.00142
Cl7 0.00050 0.00004 0.00441
Cl8 -0.00058 0.00006 -0.00132
Cl9 -0.00044 0.00027 -0.00133
Cl10 0.00040 -0.00009 -0.00044
Cl11 0.00001 -0.00007 0.00040
Cl12 0.00056 -0.00005 -0.00044
Cl13 0.00012 -0.00047 -0.00097
Cl14 0.00133 0.00031 0.00033
Cl15 0.00274 0.00093 0.00119
Cl16 -0.00083 0.00013 -0.00065
Cl17 -0.00110 0.00091 0.00001
Cl18 -0.00025 -0.00003 -0.00079
Cl19 -0.00310 0.00433 0.00238
Cl20 0.00017 -0.00135 0.00052
Cl21 -0.00032 0.00081 -0.00041
Cl22 0.00152 -0.00165 -0.00037
Cl23 0.00085 0.00020 -0.00047
Cl24 0.00360 0.00070 -0.00596
Cl25 -0.00290 0.00028 -0.00190
Cl26 -0.00044 0.00014 -0.00114
Cl27 -0.00168 0.00060 0.00105
K1 0.00260 -0.00111 -0.00324
K2 0.00007 -0.00069 -0.00171
K3 0.00223 0.00312 -0.00925
K4 -0.00046 -0.00095 0.00084
Cs1 -0.00005 0.00071 0.00126
Cs2 0.00024 -0.00059 0.00069
Cs3 -0.00008 -0.00008 -0.00027
Au1 -0.00085 0.00025 -0.00055
Au2 0.00216 -0.00448 -0.00620
Hg1 0.00040 0.00086 0.00159
Hg2 -0.04434 -0.00296 -0.03690
Hg3 -0.00036 0.00208 -0.00135
Hg4 -0.00104 -0.00284 -0.00281
Hg5 0.00037 0.00036 0.00145
Hg6 0.00040 0.00072 0.00182
Hg7 -0.00150 -0.00005 0.00140
Hg8 0.00054 -0.00059 0.00200
Hg9 0.00067 -0.00062 0.00257

Cl6 moved by 0.01500 -0.00001 0.00002; energy -203253.091533
Cl1 -0.00036 -0.00009 -0.00052
Cl2 0.00084 -0.00059 0.00003
Cl3 0.00011 0.00120 -0.00041
Cl4 -0.00005 0.00022 0.00013
Cl5 0.00054 -0.00024 0.00036
Cl6 -0.07137 -0.06711 0.01286
Cl7 -0.00046 -0.00038 -0.00092
Cl8 -0.00175 -0.00025 -0.00146
Cl9 -0.00036 0.00010 -0.00129
Cl10 0.00424 -0.00121 0.00254
Cl11 -0.00036 -0.00025 -0.00029
Cl12 -0.00041 0.00159 -0.00008
Cl13 0.00018 -0.00011 -0.00005
Cl14 -0.00007 0.00007 0.00138
Cl15 0.00230 0.00000 0.00092
Cl16 0.00162 0.00071 -0.00098
Cl17 -0.00081 0.00058 -0.00072
Cl18 0.00014 -0.00302 -0.00062
Cl19 -0.00010 0.00011 -0.00019
Cl20 0.00080 0.00885 -0.00089
Cl21 0.00003 0.00101 -0.00077
Cl22 0.00014 -0.00065 0.00038
Cl23 0.00237 0.00015 0.00050
Cl24 0.00018 -0.00035 0.00014
Cl25 -0.00144 -0.00055 -0.00342
Cl26 0.00052 0.00073 0.00011
Cl27 -0.00079 0.00090 0.00075
K1 -0.00006 0.00033 0.00010
K2 0.00009 -0.00098 -0.00097
K3 0.00068 0.00046 -0.00046
K4 -0.00068 -0.00096 -0.00001
Cs1 -0.00110 0.00088 -0.00012
Cs2 -0.00080 -0.00126 -0.00043
Cs3 0.00006 0.00011 0.00018
Au1 0.06164 0.06397 -0.01092
Au2 -0.00010 -0.00086 -0.00067
Hg1 0.00366 -0.00166 -0.00047
Hg2 0.00020 -0.00015 -0.00015
Hg3 -0.00062 0.00148 0.00046
Hg4 -0.00114 -0.00132 -0.00061
Hg5 0.00118 0.00021 0.00203
Hg6 0.00036 0.00126 0.00215
Hg7 -0.00090 -0.00104 0.00023
Hg8 -0.00023 -0.00108 0.00075
Hg9 0.00206 -0.00079 0.00143

Cl6 moved by -0.01500 0.00001 -0.00002; energy -203253.091508
Cl1 -0.00043 0.00046 -0.00023
Cl2 -0.00003 -0.00084 0.00087
Cl3 -0.00003 0.00109 -0.00035
Cl4 0.00020 0.00023 0.00054
Cl5 0.00064 -0.00018 0.00041
Cl6 0.07415 0.07274 -0.01510
Cl7 -0.00047 -0.00037 -0.00068
Cl8 0.00101 0.00064 -0.00028
Cl9 -0.00034 0.00027 -0.00113
Cl10 -0.00330 0.00112 -0.00242
Cl11 -0.00026 -0.00019 -0.00002
Cl12 0.00060 -0.00152 0.00121
Cl13 0.00040 -0.00052 -0.00086
Cl14 0.00214 0.00040 -0.00008
Cl15 0.00146 -0.00021 0.00040
Cl16 -0.00282 -0.00049 0.00099
Cl17 -0.00088 0.00061 -0.00035
Cl18 -0.00028 0.00339 0.00063
Cl19 -0.00037 -0.00009 0.00017
Cl20 -0.00059 -0.01175 0.00262
Cl21 -0.00056 0.00027 -0.00004
Cl22 -0.00065 -0.00061 0.00038
Cl23 -0.00135 0.00009 -0.00078
Cl24 -0.00016 -0.00048 0.00093
Cl25 -0.00051 -0.00019 0.00244
Cl26 -0.00016 0.00050 -0.00006
Cl27 -0.00071 0.00088 0.00119
K1 -0.00010 0.00041 -0.00060
K2 -0.00034 -0.00103 -0.00131
K3 -0.00039 -0.00027 0.00032
K4 -0.00082 -0.00083 0.00054
Cs1 0.00083 0.00038 0.00100
Cs2 0.00127 -0.00002 0.00006
Cs3 -0.00007 0.00000 -0.00015
Au1 -0.06508 -0.06634 0.01047
Au2 0.00006 -0.00059 -0.00072
Hg1 -0.00313 0.00322 0.00152
Hg2 0.00051 -0.00015 -0.00074
Hg3 0.00046 0.00160 -0.00099
Hg4 0.00010 -0.00129 -0.00102
Hg5 0.00062 0.00048 -0.00263
Hg6 0.00050 0.00111 0.00165
Hg7 -0.00039 -0.00083 -0.00050
Hg8 0.00012 -0.00007 0.00178
Hg9 -0.00083 -0.00101 0.00094

Cl6 moved by -0.00061 0.01499 0.00000; energy -203253.091223
Cl1 -0.00058 0.00001 0.00008
Cl2 0.00054 -0.00075 0.00019
Cl3 0.00007 0.00118 -0.00041
Cl4 -0.00008 0.00025 0.00001
Cl5 0.00055 -0.00020 0.00017
Cl6 -0.06403 -0.11533 0.01814
Cl7 -0.00048 -0.00040 -0.00089
Cl8 0.00072 0.00473 0.00167
Cl9 -0.00036 0.00011 -0.00119
Cl10 -0.00360 0.00044 -0.00228
Cl11 -0.00029 -0.00017 -0.00012
Cl12 0.00098 0.00500 -0.00240
Cl13 0.00049 0.00033 0.00024
Cl14 0.00098 -0.00039 0.00088
Cl15 0.00217 -0.00015 0.00085
Cl16 -0.00039 -0.00012 -0.00045
Cl17 -0.00079 0.00055 -0.00055
Cl18 -0.00433 0.00556 0.00122
Cl19 -0.00015 0.00017 -0.00013
Cl20 0.00982 0.00615 -0.00115
Cl21 -0.00060 0.00065 0.00001
Cl22 0.00016 -0.00040 0.00025
Cl23 0.00139 -0.00020 0.00013
Cl24 0.00007 -0.00040 0.00032
Cl25 -0.00128 -0.00160 -0.00231
Cl26 0.00039 0.00085 0.00006
Cl27 -0.00086 0.00096 0.00083
K1 -0.00009 0.00038 -0.00002
K2 0.00010 -0.00089 -0.00174
K3 -0.00036 0.00144 -0.00070
K4 -0.00077 -0.00115 0.00074
Cs1 -0.00035 0.00127 -0.00033
Cs2 -0.00032 -0.00164 -0.00048
Cs3 0.00002 0.00009 0.00000
Au1 0.06034 0.09624 -0.01509
Au2 -0.00003 -0.00077 -0.00068
Hg1 0.00120 -0.00127 0.00025
Hg2 0.00035 -0.00013 -0.00019
Hg3 -0.00029 0.00125 0.00055
Hg4 -0.00082 -0.00125 -0.00093
Hg5 0.00092 0.00152 0.00109
Hg6 0.00041 0.00114 0.00189
Hg7 -0.00105 -0.00134 0.00049
Hg8 0.00003 0.00030 0.00130
Hg9 0.00020 -0.00200 0.00065

Cl6 moved by 0.00061 -0.01499 0.00000; energy -203253.091167
Cl1 -0.00020 0.00037 -0.00083
Cl2 0.00027 -0.00067 0.00069
Cl3 0.00000 0.00110 -0.00036
Cl4 0.00022 0.00020 0.00066
Cl5 0.00063 -0.00022 0.00059
Cl6 0.07009 0.12250 -0.02084
Cl7 -0.00045 -0.00035 -0.00071
Cl8 -0.00141 -0.00418 -0.00331
Cl9 -0.00033 0.00026 -0.00124
Cl10 0.00451 -0.00059 0.00238
Cl11 -0.00033 -0.00027 -0.00019
Cl12 -0.00074 -0.00480 0.00340
Cl13 0.00009 -0.00096 -0.00115
Cl14 0.00109 0.00086 0.00043
Cl15 0.00159 -0.00005 0.00046
Cl16 -0.00087 0.00032 0.00049
Cl17 -0.00090 0.00064 -0.00052
Cl18 0.00429 -0.00525 -0.00121
Cl19 -0.00032 -0.00015 0.00011
Cl20 -0.00992 -0.00898 0.00292
Cl21 0.00006 0.00061 -0.00081
Cl22 -0.00067 -0.00086 0.00052
Cl23 -0.00040 0.00044 -0.00042
Cl24 -0.00005 -0.00043 0.00074
Cl25 -0.00067 0.00086 0.00130
Cl26 -0.00001 0.00038 -0.00001
Cl27 -0.00064 0.00082 0.00112
K1 -0.00007 0.00037 -0.00048
K2 -0.00035 -0.00112 -0.00056
K3 0.00067 -0.00127 0.00060
K4 -0.00073 -0.00064 -0.00020
Cs1 0.00009 -0.00002 0.00120
Cs2 0.00079 0.00038 0.00010
Cs3 -0.00004 0.00002 0.00003
Au1 -0.06684 -0.10033 0.01515
Au2 -0.00001 -0.00068 -0.00071
Hg1 -0.00072 0.00282 0.00078
Hg2 0.00036 -0.00016 -0.00069
Hg3 0.00013 0.00182 -0.00109
Hg4 -0.00022 -0.00135 -0.00070
Hg5 0.00088 -0.00082 -0.00172
Hg6 0.00044 0.00122 0.00191
Hg7 -0.00026 -0.00053 -0.00074
Hg8 -0.00011 -0.00143 0.00123
Hg9 0.00104 0.00011 0.00167

Cl6 moved by -0.00189 -0.00304 0.01457; energy -203253.091715
Cl1 -0.00047 0.00078 -0.00040
Cl2 -0.00008 -0.00107 0.00129
Cl3 -0.00008 0.00102 -0.00017
Cl4 0.00019 0.00022 0.00070
Cl5 0.00077 -0.00024 0.00107
Cl6 0.03785 0.05455 -0.03061
Cl7 -0.00025 -0.00034 -0.00024
Cl8 -0.00002 0.00036 -0.00131
Cl9 -0.00017 0.00045 -0.00079
Cl10 0.00129 -0.00077 -0.00057
Cl11 -0.00019 -0.00009 0.00026
Cl12 -0.00017 -0.00337 0.00162
Cl13 0.00036 -0.00043 -0.00089
Cl14 0.00485 0.00070 0.00522
Cl15 0.00220 0.00002 0.00090
Cl16 -0.00393 -0.00077 0.00081
Cl17 -0.00086 0.00073 -0.00017
Cl18 0.00036 0.00014 -0.00123
Cl19 -0.00048 0.00013 0.00060
Cl20 -0.00407 -0.00710 -0.00513
Cl21 -0.00038 0.00106 -0.00052
Cl22 -0.00028 -0.00082 0.00040
Cl23 -0.00008 0.00022 -0.00051
Cl24 -0.00043 -0.00063 0.00153
Cl25 -0.00326 -0.00056 0.00532
Cl26 -0.00002 0.00046 -0.00002
Cl27 -0.00073 0.00082 0.00125
K1 -0.00009 0.00052 -0.00122
K2 -0.00018 -0.00150 -0.00156
K3 0.00031 -0.00039 0.00139
K4 -0.00092 -0.00038 0.00002
Cs1 0.00009 0.00009 0.00135
Cs2 0.00060 -0.00030 0.00073
Cs3 -0.00004 -0.00027 -0.00075
Au1 -0.03346 -0.04433 0.01960
Au2 0.00014 -0.00037 -0.00072
Hg1 -0.00059 0.00149 0.00242
Hg2 0.00024 -0.00020 -0.00154
Hg3 0.00010 0.00170 -0.00085
Hg4 -0.00069 -0.00156 -0.00148
Hg5 0.00126 0.00087 -0.00084
Hg6 0.00044 0.00090 0.00106
Hg7 -0.00036 -0.00084 -0.00070
Hg8 0.00111 -0.00047 0.00210
Hg9 0.00016 -0.00044 0.00259

Cl6 moved by 0.00189 0.00304 -0.01457; energy -203253.091746
Cl1 -0.00032 -0.00042 -0.00035
Cl2 0.00089 -0.00036 -0.00041
Cl3 0.00016 0.00126 -0.00060
Cl4 -0.00004 0.00023 -0.00002
Cl5 0.00041 -0.00018 -0.00031
Cl6 -0.03613 -0.05144 0.02969
Cl7 -0.00069 -0.00041 -0.00136
Cl8 -0.00072 0.00001 -0.00044
Cl9 -0.00052 -0.00009 -0.00164
Cl10 -0.00024 0.00063 0.00078
Cl11 -0.00043 -0.00035 -0.00058
Cl12 0.00038 0.00354 -0.00053
Cl13 0.00023 -0.00021 -0.00001
Cl14 -0.00293 -0.00025 -0.00409
Cl15 0.00156 -0.00023 0.00041
Cl16 0.00280 0.00101 -0.00080
Cl17 -0.00084 0.00045 -0.00091
Cl18 -0.00052 0.00032 0.00128
Cl19 0.00001 -0.00011 -0.00064
Cl20 0.00425 0.00439 0.00674
Cl21 -0.00015 0.00022 -0.00029
Cl22 -0.00023 -0.00044 0.00035
Cl23 0.00108 0.00002 0.00022
Cl24 0.00046 -0.00020 -0.00048
Cl25 0.00122 -0.00021 -0.00612
Cl26 0.00039 0.00078 0.00008
Cl27 -0.00077 0.00096 0.00069
K1 -0.00006 0.00022 0.00072
K2 -0.00007 -0.00051 -0.00071
K3 0.00003 0.00052 -0.00144
K4 -0.00058 -0.00142 0.00050
Cs1 -0.00035 0.00117 -0.00049
Cs2 -0.00014 -0.00099 -0.00112
Cs3 0.00003 0.00039 0.00079
Au1 0.03104 0.04440 -0.02105
Au2 -0.00019 -0.00108 -0.00067
Hg1 0.00117 -0.00006 -0.00143
Hg2 0.00047 -0.00009 0.00067
Hg3 -0.00026 0.00137 0.00033
Hg4 -0.00034 -0.00105 -0.00014
Hg5 0.00061 -0.00020 0.00000
Hg6 0.00042 0.00148 0.00275
Hg7 -0.00094 -0.00103 0.00044
Hg8 -0.00118 -0.00069 0.00044
Hg9 0.00105 -0.00136 -0.00024

Cl7 moved by 0.01500 -0.00001 0.00002; energy -203253.091246
Cl1 0.00005 0.00035 -0.00028
Cl2 -0.00287 -0.00224 0.00515
Cl3 0.00137 -0.00315 -0.00126
Cl4 0.00549 0.00235 0.00314
Cl5 -0.00709 0.00055 -0.00145
Cl6 0.00058 0.00111 -0.00057
Cl7 -0.10809 -0.01654 -0.05188
Cl8 -0.00031 0.00021 -0.00076
Cl9 0.00170 0.00421 -0.00448
Cl10 0.00049 -0.00002 0.00029
Cl11 0.00040 -0.00021 -0.00006
Cl12 0.00014 0.00021 0.00091
Cl13 0.00024 -0.00036 -0.00023
Cl14 0.00207 -0.00041 0.00267
Cl15 0.00231 0.00012 0.00116
Cl16 -0.00033 0.00020 0.00000
Cl17 -0.00222 0.00116 -0.00137
Cl18 0.00003 0.00025 0.00015
Cl19 -0.00139 0.00721 0.00269
Cl20 0.00004 -0.00131 0.00088
Cl21 -0.00043 0.00040 -0.00038
Cl22 -0.00026 -0.00059 0.00063
Cl23 0.00068 0.00004 0.00037
Cl24 0.00207 0.00055 0.00041
Cl25 -0.00141 -0.00036 -0.00090
Cl26 -0.00014 0.00034 -0.00057
Cl27 -0.00090 0.00014 -0.00054
K1 0.00756 0.00339 -0.00529
K2 -0.00045 -0.00091 -0.00111
K3 0.00002 0.00009 -0.00043
K4 0.00082 -0.00288 -0.00239
Cs1 -0.00001 0.00070 0.00045
Cs2 0.00018 -0.00063 -0.00035
Cs3 0.00054 -0.00015 0.00035
Au1 -0.00092 0.00049 -0.00051
Au2 0.00501 -0.00447 -0.00411
Hg1 0.00033 0.00065 0.00020
Hg2 0.09563 0.00953 0.05822
Hg3 0.00154 0.00165 -0.00018
Hg4 0.00083 -0.00216 -0.00120
Hg5 -0.00057 0.00010 -0.00064
Hg6 -0.00095 0.00156 0.00221
Hg7 -0.00299 -0.00001 -0.00036
Hg8 0.00076 -0.00025 0.00057
Hg9 0.00042 -0.00091 0.00085

Cl7 moved by -0.01500 0.00001 -0.00002; energy -203253.091238
Cl1 -0.00083 0.00003 -0.00047
Cl2 0.00367 0.00080 -0.00422
Cl3 -0.00130 0.00551 0.00049
Cl4 -0.00527 -0.00183 -0.00241
Cl5 0.00818 -0.00100 0.00203
Cl6 0.00057 0.00113 -0.00102
Cl7 0.11137 0.01644 0.05467
Cl8 -0.00042 0.00019 -0.00097
Cl9 -0.00241 -0.00391 0.00211
Cl10 0.00054 -0.00011 -0.00012
Cl11 -0.00101 -0.00022 -0.00025
Cl12 0.00007 -0.00014 0.00022
Cl13 0.00033 -0.00028 -0.00069
Cl14 -0.00003 0.00088 -0.00136
Cl15 0.00145 -0.00033 0.00016
Cl16 -0.00090 0.00001 0.00004
Cl17 0.00051 0.00002 0.00030
Cl18 -0.00017 0.00018 -0.00012
Cl19 0.00094 -0.00719 -0.00272
Cl20 0.00019 -0.00132 0.00080
Cl21 -0.00011 0.00087 -0.00043
Cl22 -0.00025 -0.00066 0.00013
Cl23 0.00031 0.00020 -0.00065
Cl24 -0.00202 -0.00137 0.00066
Cl25 -0.00056 -0.00038 -0.00008
Cl26 0.00052 0.00089 0.00063
Cl27 -0.00060 0.00163 0.00246
K1 -0.00726 -0.00244 0.00446
K2 0.00020 -0.00110 -0.00117
K3 0.00023 0.00012 0.00026
K4 -0.00228 0.00109 0.00292
Cs1 -0.00024 0.00055 0.00043
Cs2 0.00028 -0.00065 -0.00002
Cs3 -0.00054 0.00025 -0.00031
Au1 -0.00098 0.00035 -0.00049
Au2 -0.00513 0.00303 0.00276
Hg1 0.00025 0.00077 0.00081
Hg2 -0.09955 -0.01070 -0.06314
Hg3 -0.00167 0.00142 -0.00036
Hg4 -0.00186 -0.00044 -0.00044
Hg5 0.00236 0.00059 -0.00001
Hg6 0.00179 0.00080 0.00159
Hg7 0.00167 -0.00185 0.00007
Hg8 -0.00079 -0.00091 0.00192
Hg9 0.00078 -0.00088 0.00153

Cl7 moved by -0.00061 0.01499 0.00000; energy -203253.091865
Cl1 -0.00035 0.00051 -0.00064
Cl2 0.00061 -0.00119 -0.00132
Cl3 -0.00350 0.00554 0.00014
Cl4 0.00195 0.00170 0.00160
Cl5 -0.00133 -0.00320 -0.00089
Cl6 0.00057 0.00109 -0.00077
Cl7 -0.01269 -0.02688 -0.00642
Cl8 -0.00034 0.00023 -0.00076
Cl9 0.00345 0.00457 -0.00434
Cl10 0.00055 -0.00007 0.00030
Cl11 -0.00051 0.00007 -0.00020
Cl12 0.00002 0.00004 0.00080
Cl13 0.00038 -0.00018 -0.00049
Cl14 0.00086 0.00019 0.00029
Cl15 0.00224 0.00027 0.00105
Cl16 -0.00060 0.00005 0.00006
Cl17 -0.00131 0.00171 -0.00114
Cl18 -0.00005 0.00024 0.00003
Cl19 0.00035 0.00688 0.00296
Cl20 0.00009 -0.00133 0.00088
Cl21 -0.00034 0.00079 -0.00030
Cl22 -0.00016 -0.00074 0.00060
Cl23 0.00044 0.00015 -0.00024
Cl24 0.00000 -0.00076 0.00057
Cl25 -0.00088 -0.00034 -0.00051
Cl26 0.00019 0.00074 0.00026
Cl27 -0.00123 0.00113 0.00164
K1 0.00320 0.00143 -0.00216
K2 -0.00020 -0.00113 -0.00119
K3 0.00015 0.00008 -0.00005
K4 -0.00162 0.00084 0.00304
Cs1 -0.00013 0.00060 0.00061
Cs2 0.00025 -0.00067 -0.00035
Cs3 -0.00144 0.00512 -0.00056
Au1 -0.00093 0.00047 -0.00049
Au2 -0.00040 -0.00014 -0.00042
Hg1 0.00024 0.00062 0.00027
Hg2 0.01170 0.00522 0.00712
Hg3 0.00004 0.00192 -0.00137
Hg4 0.00030 -0.00317 -0.00084
Hg5 0.00089 0.00049 -0.00044
Hg6 -0.00030 0.00003 0.00177
Hg7 -0.00057 -0.00113 -0.00068
Hg8 -0.00013 -0.00078 0.00139
Hg9 0.00056 -0.00102 0.00120

Cl7 moved by 0.00061 -0.01499 0.00000; energy -203253.091875
Cl1 -0.00044 -0.00014 -0.00011
Cl2 0.00017 -0.00027 0.00228
Cl3 0.00345 -0.00316 -0.00089
Cl4 -0.00175 -0.00121 -0.00089
Cl5 0.00239 0.00280 0.00159
Cl6 0.00058 0.00115 -0.00082
Cl7 0.01128 0.02629 0.00416
Cl8 -0.00040 0.00016 -0.00098
Cl9 -0.00424 -0.00428 0.00200
Cl10 0.00048 -0.00006 -0.00013
Cl11 -0.00011 -0.00051 -0.00012
Cl12 0.00019 0.00003 0.00032
Cl13 0.00020 -0.00046 -0.00042
Cl14 0.00121 0.00028 0.00101
Cl15 0.00152 -0.00048 0.00026
Cl16 -0.00064 0.00016 -0.00002
Cl17 -0.00039 -0.00051 0.00005
Cl18 -0.00009 0.00020 0.00000
Cl19 -0.00086 -0.00688 -0.00302
Cl20 0.00015 -0.00129 0.00080
Cl21 -0.00019 0.00048 -0.00052
Cl22 -0.00036 -0.00051 0.00016
Cl23 0.00055 0.00009 -0.00004
Cl24 0.00003 -0.00006 0.00049
Cl25 -0.00109 -0.00040 -0.00046
Cl26 0.00017 0.00049 -0.00020
Cl27 -0.00026 0.00064 0.00029
K1 -0.00337 -0.00073 0.00167
K2 -0.00005 -0.00088 -0.00109
K3 0.00011 0.00013 -0.00012
K4 0.00012 -0.00262 -0.00241
Cs1 -0.00012 0.00066 0.00027
Cs2 0.00022 -0.00062 -0.00002
Cs3 0.00156 -0.00532 0.00065
Au1 -0.00097 0.00038 -0.00051
Au2 0.00038 -0.00133 -0.00099
Hg1 0.00033 0.00080 0.00075
Hg2 -0.01033 -0.00536 -0.00758
Hg3 -0.00019 0.00115 0.00084
Hg4 -0.00133 0.00057 -0.00078
Hg5 0.00090 0.00020 -0.00019
Hg6 0.00116 0.00233 0.00204
Hg7 -0.00073 -0.00072 0.00042
Hg8 0.00009 -0.00038 0.00109
Hg9 0.00064 -0.00077 0.00118

Cl7 moved by -0.00189 -0.00304 0.01457; energy -203253.091645
Cl1 -0.00056 0.00018 0.00000
Cl2 -0.00194 -0.00430 0.01160
Cl3 0.00003 0.00130 -0.00150
Cl4 0.00187 0.00103 0.00123
Cl5 -0.00302 0.00084 -0.00485
Cl6 0.00046 0.00103 -0.00030
Cl7 -0.03438 0.00005 -0.06155
Cl8 -0.00030 0.00026 -0.00048
Cl9 -0.00486 -0.00561 0.00038
Cl10 0.00062 -0.00002 0.00078
Cl11 -0.00041 -0.00030 -0.00096
Cl12 0.00000 0.00019 0.00121
Cl13 0.00054 -0.00008 0.00005
Cl14 0.00258 -0.00057 0.00309
Cl15 0.00237 -0.00014 0.00094
Cl16 -0.00052 0.00016 0.00020
Cl17 -0.00164 0.00010 -0.00098
Cl18 0.00003 0.00031 0.00044
Cl19 0.00050 0.00483 0.00008
Cl20 -0.00001 -0.00130 0.00119
Cl21 -0.00048 0.00048 0.00005
Cl22 0.00007 -0.00037 0.00078
Cl23 0.00101 -0.00001 0.00127
Cl24 0.00037 -0.00021 0.00026
Cl25 -0.00167 -0.00044 -0.00024
Cl26 -0.00002 0.00056 0.00008
Cl27 -0.00133 0.00152 0.00145
K1 -0.00838 -0.00284 0.00651
K2 0.00000 -0.00097 -0.00103
K3 -0.00034 -0.00005 -0.00056
K4 -0.00164 0.00143 0.00437
Cs1 -0.00005 0.00062 -0.00041
Cs2 0.00015 -0.00059 -0.00086
Cs3 0.00032 -0.00084 0.00127
Au1 -0.00090 0.00063 -0.00048
Au2 0.00087 -0.00147 -0.00145
Hg1 0.00033 0.00054 -0.00055
Hg2 0.04961 0.00432 0.03860
Hg3 -0.00003 0.00025 -0.00120
Hg4 -0.00056 -0.00065 -0.00068
Hg5 -0.00001 0.00001 -0.00074
Hg6 0.00083 0.00157 0.00458
Hg7 -0.00114 -0.00061 -0.00069
Hg8 0.00126 0.00022 -0.00107
Hg9 0.00039 -0.00102 0.00017

Cl7 moved by 0.00189 0.00304 -0.01457; energy -203253.091664
Cl1 -0.00022 0.00019 -0.00076
Cl2 0.00273 0.00293 -0.01091
Cl3 0.00006 0.00096 0.00072
Cl4 -0.00170 -0.00057 -0.00055
Cl5 0.00406 -0.00128 0.00561
Cl6 0.00069 0.00120 -0.00128
Cl7 0.03453 -0.00064 0.06016
Cl8 -0.00043 0.00014 -0.00125
Cl9 0.00405 0.00583 -0.00278
Cl10 0.00041 -0.00011 -0.00060
Cl11 -0.00021 -0.00014 0.00064
Cl12 0.00021 -0.00012 -0.00009
Cl13 0.00004 -0.00056 -0.00096
Cl14 -0.00047 0.00101 -0.00171
Cl15 0.00139 -0.00006 0.00038
Cl16 -0.00071 0.00005 -0.00016
Cl17 -0.00007 0.00110 -0.00010
Cl18 -0.00017 0.00012 -0.00041
Cl19 -0.00097 -0.00475 -0.00007
Cl20 0.00025 -0.00133 0.00049
Cl21 -0.00006 0.00081 -0.00085
Cl22 -0.00058 -0.00089 -0.00001
Cl23 -0.00003 0.00026 -0.00157
Cl24 -0.00034 -0.00061 0.00080
Cl25 -0.00028 -0.00030 -0.00073
Cl26 0.00038 0.00067 -0.00003
Cl27 -0.00015 0.00025 0.00048
K1 0.00856 0.00370 -0.00711
K2 -0.00025 -0.00105 -0.00125
K3 0.00060 0.00026 0.00038
K4 0.00011 -0.00306 -0.00360
Cs1 -0.00020 0.00064 0.00129
Cs2 0.00032 -0.00069 0.00049
Cs3 -0.00033 0.00096 -0.00124
Au1 -0.00100 0.00022 -0.00052
Au2 -0.00088 -0.00001 0.00004
Hg1 0.00025 0.00088 0.00155
Hg2 -0.05013 -0.00491 -0.03974
Hg3 -0.00012 0.00283 0.00065
Hg4 -0.00046 -0.00197 -0.00097
Hg5 0.00179 0.00067 0.00011
Hg6 0.00003 0.00079 -0.00074
Hg7 -0.00017 -0.00124 0.00043
Hg8 -0.00131 -0.00139 0.00357
Hg9 0.00081 -0.00077 0.00221

Cl8 moved by 0.01500 -0.00001 0.00002; energy -203253.091303
Cl1 -0.00038 0.00019 -0.00052
Cl2 0.00062 -0.00048 0.00036
Cl3 0.00005 0.00114 -0.00032
Cl4 0.00011 0.00022 0.00051
Cl5 0.00079 -0.00014 0.00064
Cl6 -0.00081 0.00213 -0.00040
Cl7 -0.00041 -0.00034 -0.00072
Cl8 -0.10087 -0.04637 -0.05598
Cl9 -0.00030 0.00022 -0.00110
Cl10 -0.00421 -0.00078 -0.00070
Cl11 -0.00034 -0.00025 -0.00009
Cl12 -0.00205 -0.00035 0.00227
Cl13 0.00023 -0.00038 -0.00039
Cl14 0.00088 0.00025 0.00069
Cl15 0.00406 -0.00045 0.00191
Cl16 -0.00046 0.00010 -0.00009
Cl17 -0.00100 0.00071 -0.00090
Cl18 0.00086 0.00325 -0.00292
Cl19 -0.00024 0.00000 0.00023
Cl20 0.00470 -0.00705 0.00148
Cl21 0.00624 0.00272 -0.00555
Cl22 0.00452 0.00043 0.00246
Cl23 0.00121 0.00002 0.00002
Cl24 -0.00003 -0.00041 0.00062
Cl25 -0.00141 -0.00029 -0.00079
Cl26 0.00009 0.00059 -0.00009
Cl27 -0.00079 0.00077 0.00100
K1 -0.00003 0.00029 -0.00030
K2 0.00184 0.00190 -0.00723
K3 -0.00011 -0.00070 -0.00010
K4 -0.00072 -0.00080 -0.00009
Cs1 -0.00051 0.00051 0.00028
Cs2 0.00669 -0.00270 -0.00346
Cs3 -0.00001 0.00009 -0.00008
Au1 -0.00011 0.00082 -0.00067
Au2 -0.00003 -0.00070 -0.00069
Hg1 0.08245 0.04741 0.06717
Hg2 0.00010 -0.00022 -0.00068
Hg3 -0.00112 0.00249 -0.00036
Hg4 -0.00223 -0.00205 -0.00004
Hg5 0.00109 0.00021 -0.00037
Hg6 0.00042 0.00117 0.00171
Hg7 -0.00042 -0.00076 -0.00039
Hg8 -0.00008 -0.00157 0.00154
Hg9 0.00173 -0.00083 0.00216

Cl8 moved by -0.01500 0.00001 -0.00002; energy -203253.091303
Cl1 -0.00041 0.00018 -0.00024
Cl2 0.00019 -0.00095 0.00053
Cl3 0.00002 0.00114 -0.00044
Cl4 0.00004 0.00023 0.00017
Cl5 0.00039 -0.00028 0.00013
Cl6 0.00195 0.00012 -0.00118
Cl7 -0.00052 -0.00041 -0.00088
Cl8 0.10235 0.04924 0.05801
Cl9 -0.00039 0.00015 -0.00132
Cl10 0.00518 0.00051 0.00067
Cl11 -0.00029 -0.00019 -0.00022
Cl12 0.00223 0.00042 -0.00112
Cl13 0.00036 -0.00026 -0.00052
Cl14 0.00118 0.00022 0.00061
Cl15 -0.00028 0.00023 -0.00057
Cl16 -0.00079 0.00011 0.00013
Cl17 -0.00069 0.00047 -0.00017
Cl18 -0.00101 -0.00277 0.00289
Cl19 -0.00023 0.00002 -0.00024
Cl20 -0.00455 0.00452 0.00017
Cl21 -0.00685 -0.00148 0.00479
Cl22 -0.00486 -0.00163 -0.00162
Cl23 -0.00021 0.00022 -0.00031
Cl24 0.00006 -0.00042 0.00044
Cl25 -0.00054 -0.00045 -0.00018
Cl26 0.00027 0.00064 0.00015
Cl27 -0.00068 0.00100 0.00095
K1 -0.00013 0.00046 -0.00020
K2 -0.00201 -0.00391 0.00495
K3 0.00038 0.00090 -0.00007
K4 -0.00078 -0.00100 0.00063
Cs1 0.00026 0.00075 0.00059
Cs2 -0.00585 0.00128 0.00289
Cs3 -0.00001 0.00003 0.00011
Au1 -0.00180 0.00003 -0.00033
Au2 -0.00001 -0.00075 -0.00069
Hg1 -0.08447 -0.04835 -0.06961
Hg2 0.00061 -0.00008 -0.00020
Hg3 0.00095 0.00059 -0.00019
Hg4 0.00119 -0.00056 -0.00160
Hg5 0.00071 0.00047 -0.00027
Hg6 0.00044 0.00120 0.00209
Hg7 -0.00088 -0.00110 0.00012
Hg8 0.00001 0.00041 0.00096
Hg9 -0.00051 -0.00095 0.00022

Cl8 moved by -0.00061 0.01499 0.00000; energy -203253.091762
Cl1 -0.00025 0.00018 -0.00070
Cl2 0.00039 -0.00018 0.00050
Cl3 0.00004 0.00115 -0.00037
Cl4 0.00016 0.00020 0.00060
Cl5 0.00075 -0.00017 0.00054
Cl6 0.00019 0.00549 0.00023
Cl7 -0.00045 -0.00034 -0.00073
Cl8 -0.04352 -0.04256 -0.03203
Cl9 -0.00033 0.00022 -0.00120
Cl10 -0.00067 -0.00481 -0.00061
Cl11 -0.00039 -0.00031 -0.00021
Cl12 -0.00123 -0.00098 0.00305
Cl13 0.00034 -0.00045 -0.00056
Cl14 0.00111 0.00031 0.00075
Cl15 0.00128 0.00004 0.00002
Cl16 -0.00054 0.00021 0.00008
Cl17 -0.00094 0.00060 -0.00068
Cl18 0.00241 0.00399 -0.00381
Cl19 -0.00033 -0.00025 0.00020
Cl20 -0.00314 0.00096 -0.00049
Cl21 0.00251 0.00066 -0.00275
Cl22 0.00207 -0.00041 0.00152
Cl23 0.00048 0.00034 -0.00013
Cl24 -0.00001 -0.00038 0.00063
Cl25 -0.00083 -0.00006 -0.00053
Cl26 0.00008 0.00049 0.00005
Cl27 -0.00096 0.00085 0.00130
K1 -0.00007 0.00019 -0.00032
K2 0.00240 0.00176 -0.00831
K3 -0.00013 -0.00100 -0.00018
K4 -0.00074 -0.00082 0.00004
Cs1 -0.00018 0.00043 0.00074
Cs2 -0.00370 0.00080 0.00198
Cs3 -0.00002 0.00010 -0.00005
Au1 -0.00200 -0.00080 0.00015
Au2 -0.00004 -0.00073 -0.00069
Hg1 0.04493 0.03606 0.03956
Hg2 0.00021 -0.00022 -0.00066
Hg3 -0.00008 0.00216 -0.00093
Hg4 -0.00059 -0.00126 -0.00041
Hg5 0.00098 0.00009 -0.00070
Hg6 0.00048 0.00125 0.00183
Hg7 -0.00041 -0.00066 -0.00053
Hg8 -0.00032 -0.00153 0.00111
Hg9 0.00105 -0.00063 0.00271

Cl8 moved by 0.00061 -0.01499 0.00000; energy -203253.091758
Cl1 -0.00053 0.00019 -0.00006
Cl2 0.00041 -0.00124 0.00040
Cl3 0.00003 0.00113 -0.00039
Cl4 -0.00001 0.00025 0.00009
Cl5 0.00044 -0.00024 0.00023
Cl6 0.00095 -0.00329 -0.00184
Cl7 -0.00047 -0.00041 -0.00087
Cl8 0.04365 0.04256 0.03116
Cl9 -0.00036 0.00015 -0.00123
Cl10 0.00156 0.00469 0.00068
Cl11 -0.00024 -0.00013 -0.00010
Cl12 0.00141 0.00104 -0.00188
Cl13 0.00024 -0.00019 -0.00035
Cl14 0.00096 0.00017 0.00054
Cl15 0.00249 -0.00025 0.00130
Cl16 -0.00070 0.00001 -0.00004
Cl17 -0.00076 0.00058 -0.00040
Cl18 -0.00247 -0.00348 0.00373
Cl19 -0.00015 0.00026 -0.00021
Cl20 0.00330 -0.00359 0.00213
Cl21 -0.00302 0.00063 0.00191
Cl22 -0.00254 -0.00086 -0.00073
Cl23 0.00050 -0.00009 -0.00016
Cl24 0.00003 -0.00045 0.00043
Cl25 -0.00113 -0.00068 -0.00044
Cl26 0.00028 0.00075 0.00000
Cl27 -0.00054 0.00092 0.00065
K1 -0.00009 0.00055 -0.00018
K2 -0.00267 -0.00370 0.00609
K3 0.00039 0.00119 0.00000
K4 -0.00076 -0.00097 0.00049
Cs1 -0.00007 0.00082 0.00014
Cs2 0.00420 -0.00205 -0.00236
Cs3 0.00000 0.00001 0.00008
Au1 0.00011 0.00165 -0.00115
Au2 0.00000 -0.00072 -0.00069
Hg1 -0.04517 -0.03442 -0.03925
Hg2 0.00050 -0.00008 -0.00023
Hg3 -0.00009 0.00093 0.00038
Hg4 -0.00044 -0.00135 -0.00121
Hg5 0.00082 0.00058 0.00007
Hg6 0.00038 0.00112 0.00197
Hg7 -0.00089 -0.00120 0.00025
Hg8 0.00028 0.00035 0.00139
Hg9 0.00015 -0.00114 -0.00032

Cl8 moved by -0.00189 -0.00304 0.01457; energy -203253.091566
Cl1 -0.00068 0.00012 0.00027
Cl2 0.00045 -0.00063 0.00042
Cl3 -0.00006 0.00099 -0.00002
Cl4 0.00045 0.00021 0.00153
Cl5 0.00083 -0.00013 0.00083
Cl6 0.00026 0.00250 -0.00106
Cl7 -0.00037 -0.00028 -0.00040
Cl8 -0.03244 -0.01708 -0.07569
Cl9 -0.00022 0.00031 -0.00075
Cl10 -0.00024 0.00035 -0.00464
Cl11 0.00013 0.00003 0.00091
Cl12 -0.00388 0.00024 0.00901
Cl13 0.00047 -0.00055 -0.00029
Cl14 0.00127 0.00044 0.00088
Cl15 0.00348 -0.00055 0.00169
Cl16 -0.00068 0.00031 0.00010
Cl17 -0.00104 0.00054 -0.00020
Cl18 -0.00297 -0.00373 0.00203
Cl19 -0.00050 0.00026 0.00068
Cl20 0.00239 -0.00358 -0.00028
Cl21 -0.00177 -0.00043 -0.00155
Cl22 0.00157 -0.00035 0.00101
Cl23 0.00040 0.00002 -0.00084
Cl24 -0.00012 -0.00038 0.00093
Cl25 -0.00146 -0.00097 -0.00119
Cl26 -0.00025 0.00055 0.00030
Cl27 -0.00130 0.00121 0.00135
K1 -0.00013 0.00030 -0.00086
K2 -0.00561 -0.00821 0.01652
K3 -0.00007 -0.00037 0.00062
K4 -0.00102 -0.00098 -0.00044
Cs1 -0.00011 0.00063 0.00038
Cs2 -0.00444 0.00116 0.00333
Cs3 -0.00005 0.00007 -0.00081
Au1 -0.00102 0.00030 -0.00049
Au2 0.00003 -0.00056 -0.00069
Hg1 0.04702 0.02812 0.04924
Hg2 0.00023 -0.00041 -0.00130
Hg3 0.00031 0.00152 -0.00043
Hg4 -0.00115 -0.00166 -0.00143
Hg5 0.00101 -0.00065 -0.00089
Hg6 0.00026 0.00086 0.00076
Hg7 0.00027 -0.00039 -0.00225
Hg8 0.00041 0.00026 0.00283
Hg9 0.00038 0.00059 0.00089

Cl8 moved by 0.00189 0.00304 -0.01457; energy -203253.091597
Cl1 -0.00011 0.00026 -0.00101
Cl2 0.00036 -0.00079 0.00047
Cl3 0.00014 0.00129 -0.00075
Cl4 -0.00030 0.00024 -0.00085
Cl5 0.00035 -0.00029 -0.00006
Cl6 0.00088 -0.00024 -0.00052
Cl7 -0.00055 -0.00048 -0.00120
Cl8 0.03306 0.01877 0.07323
Cl9 -0.00047 0.00006 -0.00167
Cl10 0.00112 -0.00059 0.00479
Cl11 -0.00075 -0.00046 -0.00121
Cl12 0.00410 -0.00021 -0.00800
Cl13 0.00011 -0.00009 -0.00062
Cl14 0.00080 0.00003 0.00042
Cl15 0.00031 0.00033 -0.00036
Cl16 -0.00055 -0.00010 -0.00006
Cl17 -0.00067 0.00064 -0.00087
Cl18 0.00292 0.00427 -0.00204
Cl19 0.00003 -0.00024 -0.00070
Cl20 -0.00212 0.00092 0.00196
Cl21 0.00124 0.00170 0.00068
Cl22 -0.00206 -0.00091 -0.00024
Cl23 0.00059 0.00023 0.00054
Cl24 0.00015 -0.00045 0.00013
Cl25 -0.00051 0.00023 0.00020
Cl26 0.00062 0.00068 -0.00023
Cl27 -0.00020 0.00057 0.00060
K1 -0.00003 0.00044 0.00036
K2 0.00503 0.00576 -0.01772
K3 0.00034 0.00058 -0.00078
K4 -0.00048 -0.00081 0.00097
Cs1 -0.00014 0.00063 0.00049
Cs2 0.00499 -0.00249 -0.00369
Cs3 0.00003 0.00004 0.00083
Au1 -0.00088 0.00055 -0.00051
Au2 -0.00007 -0.00089 -0.00070
Hg1 -0.04756 -0.02748 -0.04841
Hg2 0.00048 0.00011 0.00041
Hg3 -0.00046 0.00157 -0.00011
Hg4 0.00011 -0.00096 -0.00019
Hg5 0.00079 0.00134 0.00025
Hg6 0.00059 0.00150 0.00302
Hg7 -0.00158 -0.00148 0.00198
Hg8 -0.00045 -0.00142 -0.00032
Hg9 0.00082 -0.00237 0.00146

Cl9 moved by 0.01500 -0.00001 0.00002; energy -203253.091333
Cl1 0.00544 0.00161 -0.00518
Cl2 0.00037 -0.00068 0.00037
Cl3 -0.00074 0.00219 -0.00014
Cl4 0.00059 0.00014 0.00029
Cl5 0.00052 -0.00027 0.00046
Cl6 0.00056 0.00110 -0.00062
Cl7 0.00160 0.00358 -0.00433
Cl8 -0.00032 0.00021 -0.00073
Cl9 -0.09695 -0.05651 -0.05849
Cl10 0.00064 0.00002 0.00026
Cl11 -0.00465 0.00015 0.00053
Cl12 0.00029 0.00024 0.00054
Cl13 0.00217 -0.00023 0.00057
Cl14 0.00595 0.00155 0.00260
Cl15 0.00179 -0.00007 0.00074
Cl16 -0.00038 -0.00050 -0.00091
Cl17 -0.00057 0.00058 -0.00056
Cl18 -0.00037 0.00021 -0.00046
Cl19 -0.00270 -0.00061 0.00151
Cl20 0.00014 -0.00134 0.00096
Cl21 -0.00032 0.00070 -0.00023
Cl22 -0.00018 -0.00065 0.00055
Cl23 0.00051 0.00019 0.00004
Cl24 0.00362 -0.00358 0.00070
Cl25 -0.00089 -0.00031 -0.00034
Cl26 -0.00018 0.00063 -0.00027
Cl27 -0.00088 0.00082 0.00086
K1 -0.00054 0.00023 -0.00034
K2 -0.00026 -0.00095 -0.00163
K3 0.00012 0.00014 -0.00019
K4 -0.00097 -0.00171 0.00020
Cs1 0.00003 0.00133 -0.00225
Cs2 0.00026 -0.00071 -0.00030
Cs3 0.00644 -0.00172 -0.00254
Au1 -0.00100 0.00049 -0.00047
Au2 0.00042 -0.00048 -0.00072
Hg1 0.00011 0.00062 0.00024
Hg2 0.00163 -0.00010 0.00063
Hg3 0.00011 0.00171 -0.00058
Hg4 -0.00034 -0.00147 -0.00098
Hg5 -0.00045 0.00097 0.00054
Hg6 0.08107 0.05655 0.06623
Hg7 -0.00062 -0.00174 0.00029
Hg8 -0.00012 -0.00065 0.00104
Hg9 -0.00095 -0.00166 0.00212

Cl9 moved by -0.01500 0.00001 -0.00002; energy -203253.091335
Cl1 -0.00630 -0.00127 0.00447
Cl2 0.00043 -0.00075 0.00052
Cl3 0.00081 0.00010 -0.00062
Cl4 -0.00044 0.00031 0.00039
Cl5 0.00067 -0.00015 0.00031
Cl6 0.00058 0.00114 -0.00097
Cl7 -0.00251 -0.00426 0.00266
Cl8 -0.00041 0.00018 -0.00100
Cl9 0.09804 0.05967 0.05954
Cl10 0.00039 -0.00015 -0.00009
Cl11 0.00394 -0.00075 -0.00104
Cl12 -0.00008 -0.00016 0.00058
Cl13 -0.00157 -0.00042 -0.00147
Cl14 -0.00372 -0.00101 -0.00122
Cl15 0.00197 -0.00013 0.00057
Cl16 -0.00082 0.00073 0.00096
Cl17 -0.00114 0.00060 -0.00052
Cl18 0.00023 0.00022 0.00049
Cl19 0.00220 0.00063 -0.00148
Cl20 0.00009 -0.00129 0.00072
Cl21 -0.00022 0.00058 -0.00059
Cl22 -0.00033 -0.00061 0.00022
Cl23 0.00048 0.00005 -0.00033
Cl24 -0.00366 0.00281 0.00034
Cl25 -0.00107 -0.00043 -0.00064
Cl26 0.00055 0.00060 0.00032
Cl27 -0.00062 0.00096 0.00107
K1 0.00038 0.00052 -0.00016
K2 0.00001 -0.00107 -0.00064
K3 0.00014 0.00007 0.00002
K4 -0.00052 -0.00009 0.00034
Cs1 -0.00024 -0.00006 0.00305
Cs2 0.00020 -0.00058 -0.00007
Cs3 -0.00605 0.00170 0.00240
Au1 -0.00090 0.00035 -0.00053
Au2 -0.00047 -0.00096 -0.00067
Hg1 0.00046 0.00080 0.00078
Hg2 -0.00091 -0.00019 -0.00151
Hg3 -0.00026 0.00137 0.00004
Hg4 -0.00068 -0.00115 -0.00065
Hg5 0.00221 -0.00028 -0.00117
Hg6 -0.08238 -0.05685 -0.06558
Hg7 -0.00069 -0.00012 -0.00056
Hg8 0.00008 -0.00051 0.00146
Hg9 0.00215 -0.00014 0.00025

Cl9 moved by -0.00061 0.01499 0.00000; energy -203253.091684
Cl1 0.00225 -0.00006 -0.00285
Cl2 0.00061 -0.00055 0.00004
Cl3 -0.00010 0.00489 0.00009
Cl4 0.00008 0.00045 0.00036
Cl5 0.00068 -0.00028 0.00028
Cl6 0.00048 0.00104 -0.00055
Cl7 0.00358 0.00410 -0.00511
Cl8 -0.00034 0.00023 -0.00073
Cl9 -0.05359 -0.05323 -0.04559
Cl10 0.00059 0.00003 0.00022
Cl11 -0.00187 -0.00503 -0.00048
Cl12 0.00003 0.00071 0.00067
Cl13 -0.00004 -0.00024 -0.00095
Cl14 0.00379 0.00052 0.00150
Cl15 0.00189 -0.00002 0.00078
Cl16 -0.00179 0.00071 0.00110
Cl17 -0.00061 0.00076 -0.00038
Cl18 -0.00022 0.00019 -0.00017
Cl19 -0.00233 -0.00151 0.00373
Cl20 0.00013 -0.00137 0.00091
Cl21 -0.00035 0.00073 -0.00020
Cl22 -0.00007 -0.00070 0.00073
Cl23 0.00053 0.00010 -0.00017
Cl24 -0.00167 0.00018 -0.00024
Cl25 -0.00094 -0.00031 -0.00045
Cl26 0.00044 0.00100 -0.00017
Cl27 -0.00100 0.00072 0.00091
K1 -0.00019 0.00017 0.00011
K2 -0.00016 -0.00103 -0.00150
K3 0.00009 0.00013 -0.00009
K4 -0.00093 -0.00201 0.00014
Cs1 0.00039 0.00145 -0.00363
Cs2 0.00023 -0.00082 -0.00040
Cs3 -0.00369 0.00154 0.00180
Au1 -0.00090 0.00053 -0.00051
Au2 -0.00086 -0.00133 -0.00009
Hg1 0.00020 0.00055 0.00024
Hg2 0.00067 0.00005 0.00138
Hg3 0.00025 0.00190 -0.00081
Hg4 -0.00043 -0.00169 -0.00122
Hg5 0.00070 0.00086 -0.00022
Hg6 0.05507 0.05016 0.04881
Hg7 -0.00104 -0.00180 -0.00018
Hg8 -0.00008 -0.00069 0.00122
Hg9 0.00050 -0.00108 0.00169

Cl9 moved by 0.00061 -0.01499 0.00000; energy -203253.091678
Cl1 -0.00301 0.00043 0.00207
Cl2 0.00020 -0.00088 0.00085
Cl3 0.00017 -0.00263 -0.00086
Cl4 0.00006 0.00000 0.00032
Cl5 0.00050 -0.00014 0.00048
Cl6 0.00066 0.00120 -0.00104
Cl7 -0.00438 -0.00476 0.00340
Cl8 -0.00040 0.00017 -0.00100
Cl9 0.05445 0.05367 0.04473
Cl10 0.00044 -0.00016 -0.00004
Cl11 0.00110 0.00461 0.00005
Cl12 0.00018 -0.00063 0.00045
Cl13 0.00063 -0.00040 0.00004
Cl14 -0.00168 -0.00006 -0.00020
Cl15 0.00187 -0.00018 0.00054
Cl16 0.00053 -0.00049 -0.00104
Cl17 -0.00109 0.00043 -0.00069
Cl18 0.00008 0.00024 0.00019
Cl19 0.00182 0.00153 -0.00370
Cl20 0.00011 -0.00126 0.00077
Cl21 -0.00019 0.00055 -0.00061
Cl22 -0.00043 -0.00056 0.00004
Cl23 0.00046 0.00014 -0.00013
Cl24 0.00165 -0.00103 0.00128
Cl25 -0.00101 -0.00043 -0.00052
Cl26 -0.00007 0.00023 0.00024
Cl27 -0.00051 0.00106 0.00103
K1 0.00003 0.00057 -0.00060
K2 -0.00009 -0.00099 -0.00078
K3 0.00017 0.00008 -0.00008
K4 -0.00057 0.00020 0.00039
Cs1 -0.00064 -0.00014 0.00447
Cs2 0.00023 -0.00047 0.00003
Cs3 0.00370 -0.00139 -0.00178
Au1 -0.00100 0.00032 -0.00049
Au2 0.00082 -0.00011 -0.00129
Hg1 0.00038 0.00087 0.00077
Hg2 0.00004 -0.00033 -0.00225
Hg3 -0.00040 0.00118 0.00026
Hg4 -0.00060 -0.00093 -0.00041
Hg5 0.00108 -0.00017 -0.00040
Hg6 -0.05573 -0.04806 -0.04637
Hg7 -0.00026 -0.00008 -0.00009
Hg8 0.00003 -0.00047 0.00128
Hg9 0.00070 -0.00072 0.00070

Cl9 moved by -0.00189 -0.00304 0.01457; energy -203253.091610
Cl1 -0.00176 -0.00078 -0.00100
Cl2 -0.00002 -0.00092 0.00122
Cl3 -0.00005 0.00211 -0.00068
Cl4 0.00001 0.00009 -0.00036
Cl5 0.00083 -0.00052 0.00048
Cl6 0.00051 0.00116 -0.00045
Cl7 -0.00470 -0.00496 0.00102
Cl8 -0.00027 0.00021 -0.00044
Cl9 -0.03311 -0.02697 -0.07136
Cl10 0.00066 0.00005 0.00042
Cl11 -0.00141 0.00025 -0.00462
Cl12 0.00014 0.00014 0.00059
Cl13 0.00122 -0.00048 0.00018
Cl14 0.00366 0.00094 0.00111
Cl15 0.00226 0.00019 0.00123
Cl16 -0.00178 0.00086 0.00071
Cl17 -0.00105 0.00080 -0.00048
Cl18 -0.00031 0.00019 0.00020
Cl19 -0.00492 0.00069 0.00985
Cl20 0.00029 -0.00158 0.00148
Cl21 -0.00059 0.00092 0.00037
Cl22 0.00024 -0.00076 0.00144
Cl23 0.00065 0.00048 0.00088
Cl24 0.00169 -0.00156 -0.00030
Cl25 -0.00087 -0.00027 0.00005
Cl26 -0.00033 0.00015 -0.00047
Cl27 -0.00124 0.00077 0.00111
K1 -0.00001 0.00040 -0.00029
K2 -0.00021 -0.00108 -0.00173
K3 0.00004 0.00014 -0.00076
K4 -0.00096 -0.00140 0.00087
Cs1 -0.00169 -0.00275 0.01456
Cs2 0.00024 -0.00074 -0.00088
Cs3 -0.00405 0.00148 0.00292
Au1 -0.00104 0.00050 -0.00046
Au2 -0.00003 -0.00101 -0.00064
Hg1 0.00020 0.00062 -0.00034
Hg2 0.00042 0.00138 -0.00016
Hg3 0.00073 0.00211 -0.00231
Hg4 -0.00022 -0.00270 -0.00183
Hg5 0.00085 0.00024 0.00051
Hg6 0.04603 0.03374 0.04634
Hg7 -0.00012 -0.00032 0.00134
Hg8 -0.00014 -0.00079 -0.00008
Hg9 0.00020 -0.00102 0.00076

Cl9 moved by 0.00189 0.00304 -0.01457; energy -203253.091650
Cl1 0.00098 0.00114 0.00020
Cl2 0.00082 -0.00051 -0.00031
Cl3 0.00012 0.00020 -0.00008
Cl4 0.00014 0.00036 0.00104
Cl5 0.00035 0.00010 0.00030
Cl6 0.00063 0.00108 -0.00114
Cl7 0.00388 0.00432 -0.00263
Cl8 -0.00046 0.00019 -0.00130
Cl9 0.03323 0.02825 0.06828
Cl10 0.00036 -0.00019 -0.00025
Cl11 0.00065 -0.00078 0.00431
Cl12 0.00007 -0.00006 0.00052
Cl13 -0.00063 -0.00017 -0.00108
Cl14 -0.00154 -0.00046 0.00017
Cl15 0.00149 -0.00039 0.00009
Cl16 0.00053 -0.00063 -0.00066
Cl17 -0.00065 0.00039 -0.00058
Cl18 0.00017 0.00024 -0.00018
Cl19 0.00448 -0.00073 -0.01003
Cl20 -0.00004 -0.00106 0.00020
Cl21 0.00005 0.00036 -0.00118
Cl22 -0.00075 -0.00050 -0.00067
Cl23 0.00033 -0.00023 -0.00115
Cl24 -0.00165 0.00071 0.00136
Cl25 -0.00108 -0.00047 -0.00101
Cl26 0.00069 0.00108 0.00052
Cl27 -0.00025 0.00100 0.00084
K1 -0.00015 0.00034 -0.00022
K2 -0.00004 -0.00093 -0.00056
K3 0.00022 0.00007 0.00059
K4 -0.00054 -0.00040 -0.00032
Cs1 0.00137 0.00384 -0.01288
Cs2 0.00023 -0.00055 0.00051
Cs3 0.00410 -0.00139 -0.00287
Au1 -0.00086 0.00034 -0.00054
Au2 -0.00002 -0.00043 -0.00075
Hg1 0.00037 0.00080 0.00135
Hg2 0.00027 -0.00164 -0.00079
Hg3 -0.00089 0.00096 0.00177
Hg4 -0.00081 0.00009 0.00018
Hg5 0.00093 0.00045 -0.00113
Hg6 -0.04599 -0.03209 -0.04250
Hg7 -0.00118 -0.00155 -0.00158
Hg8 0.00008 -0.00037 0.00256
Hg9 0.00100 -0.00078 0.00163

Cl10 moved by 0.01500 -0.00001 0.00002; energy -203253.091282
Cl1 -0.00013 0.00035 -0.00046
Cl2 0.00038 -0.00069 0.00034
Cl3 0.00003 0.00111 -0.00025
Cl4 -0.00019 0.00025 -0.00026
Cl5 0.00066 -0.00018 0.00052
Cl6 0.00436 -0.00282 -0.00032
Cl7 -0.00049 -0.00034 -0.00068
Cl8 -0.00504 -0.00104 -0.00236
Cl9 -0.00022 0.00026 -0.00102
Cl10 -0.10530 -0.04747 -0.06236
Cl11 -0.00023 -0.00017 -0.00004
Cl12 0.00839 0.00232 -0.00560
Cl13 -0.00013 -0.00019 -0.00080
Cl14 0.00164 -0.00118 -0.00120
Cl15 0.00185 -0.00015 0.00058
Cl16 0.00425 0.00120 0.00163
Cl17 -0.00081 0.00056 -0.00037
Cl18 0.00050 0.00013 0.00001
Cl19 -0.00033 0.00008 0.00016
Cl20 -0.00062 -0.00034 0.00121
Cl21 -0.00214 0.00020 0.00129
Cl22 -0.00011 -0.00068 0.00031
Cl23 0.00129 0.00218 -0.00259
Cl24 0.00001 -0.00043 0.00075
Cl25 -0.00100 -0.00042 -0.00034
Cl26 0.00322 0.00021 0.00168
Cl27 -0.00080 0.00093 0.00106
K1 -0.00011 0.00042 -0.00034
K2 -0.00007 -0.00088 -0.00156
K3 -0.00028 0.00004 -0.00023
K4 0.00033 0.00029 -0.00269
Cs1 -0.00017 -0.00040 0.00035
Cs2 0.00697 -0.00254 -0.00347
Cs3 0.00002 -0.00002 -0.00007
Au1 -0.00053 0.00089 -0.00056
Au2 -0.00008 -0.00063 -0.00067
Hg1 0.08595 0.05135 0.07356
Hg2 0.00031 -0.00022 -0.00062
Hg3 0.00015 0.00139 -0.00043
Hg4 -0.00031 -0.00118 -0.00109
Hg5 -0.00058 0.00108 0.00059
Hg6 0.00026 0.00109 0.00162
Hg7 -0.00269 -0.00187 0.00111
Hg8 0.00118 -0.00052 0.00208
Hg9 0.00063 -0.00197 0.00157

Cl10 moved by -0.01500 0.00001 -0.00002; energy -203253.091279
Cl1 -0.00066 0.00003 -0.00030
Cl2 0.00043 -0.00073 0.00056
Cl3 0.00005 0.00117 -0.00051
Cl4 0.00034 0.00020 0.00094
Cl5 0.00052 -0.00024 0.00025
Cl6 -0.00317 0.00500 -0.00124
Cl7 -0.00044 -0.00041 -0.00091
Cl8 0.00435 0.00156 0.00081
Cl9 -0.00047 0.00010 -0.00140
Cl10 0.10391 0.04468 0.05866
Cl11 -0.00039 -0.00026 -0.00027
Cl12 -0.00808 -0.00220 0.00666
Cl13 0.00071 -0.00045 -0.00012
Cl14 0.00038 0.00163 0.00247
Cl15 0.00191 -0.00006 0.00073
Cl16 -0.00565 -0.00105 -0.00167
Cl17 -0.00089 0.00063 -0.00070
Cl18 -0.00065 0.00031 0.00001
Cl19 -0.00014 -0.00005 -0.00018
Cl20 0.00086 -0.00230 0.00047
Cl21 0.00162 0.00108 -0.00213
Cl22 -0.00040 -0.00058 0.00046
Cl23 -0.00030 -0.00197 0.00234
Cl24 0.00002 -0.00039 0.00031
Cl25 -0.00096 -0.00032 -0.00063
Cl26 -0.00289 0.00104 -0.00166
Cl27 -0.00069 0.00084 0.00088
K1 -0.00005 0.00032 -0.00016
K2 -0.00017 -0.00113 -0.00072
K3 0.00054 0.00017 0.00007
K4 -0.00187 -0.00209 0.00324
Cs1 -0.00009 0.00166 0.00052
Cs2 -0.00692 0.00140 0.00331
Cs3 -0.00003 0.00014 0.00010
Au1 -0.00137 -0.00005 -0.00043
Au2 0.00003 -0.00082 -0.00071
Hg1 -0.08253 -0.04745 -0.06893
Hg2 0.00040 -0.00008 -0.00026
Hg3 -0.00031 0.00168 -0.00010
Hg4 -0.00073 -0.00143 -0.00054
Hg5 0.00241 -0.00040 -0.00123
Hg6 0.00060 0.00128 0.00218
Hg7 0.00140 0.00001 -0.00137
Hg8 -0.00124 -0.00066 0.00042
Hg9 0.00059 0.00018 0.00081

Cl10 moved by -0.00061 0.01499 0.00000; energy -203253.091788
Cl1 -0.00044 0.00089 -0.00032
Cl2 0.00051 -0.00059 0.00019
Cl3 0.00004 0.00109 -0.00038
Cl4 -0.00006 0.00019 0.00012
Cl5 0.00061 -0.00018 0.00041
Cl6 -0.00073 0.00176 -0.00158
Cl7 -0.00042 -0.00038 -0.00075
Cl8 -0.00076 -0.00452 -0.00134
Cl9 -0.00027 0.00028 -0.00107
Cl10 -0.04162 -0.03862 -0.03735
Cl11 -0.00027 -0.00016 -0.00006
Cl12 0.00339 -0.00008 -0.00210
Cl13 0.00061 0.00043 -0.00077
Cl14 -0.00115 0.00154 0.00262
Cl15 0.00185 -0.00023 0.00067
Cl16 0.00165 0.00031 0.00065
Cl17 -0.00077 0.00055 -0.00033
Cl18 0.00000 0.00043 0.00004
Cl19 -0.00032 0.00007 0.00017
Cl20 0.00007 0.00159 0.00145
Cl21 -0.00125 -0.00036 0.00147
Cl22 -0.00010 -0.00051 0.00052
Cl23 0.00218 0.00229 -0.00296
Cl24 -0.00010 -0.00052 0.00078
Cl25 -0.00086 -0.00046 -0.00050
Cl26 -0.00075 0.00103 -0.00089
Cl27 -0.00075 0.00094 0.00107
K1 -0.00010 0.00041 -0.00027
K2 -0.00010 -0.00087 -0.00145
K3 0.00004 -0.00008 0.00016
K4 0.00011 0.00041 -0.00276
Cs1 -0.00020 -0.00023 0.00027
Cs2 -0.00385 0.00073 0.00193
Cs3 0.00000 -0.00015 -0.00016
Au1 -0.00161 -0.00025 0.00007
Au2 0.00005 -0.00062 -0.00072
Hg1 0.04417 0.03534 0.03960
Hg2 0.00029 -0.00022 -0.00050
Hg3 -0.00002 0.00137 -0.00061
Hg4 -0.00036 -0.00115 -0.00111
Hg5 0.00110 0.00090 -0.00016
Hg6 0.00033 0.00100 0.00168
Hg7 -0.00079 -0.00105 0.00041
Hg8 0.00052 -0.00049 0.00271
Hg9 0.00013 -0.00182 0.00112

Cl10 moved by 0.00061 -0.01499 0.00000; energy -203253.091788
Cl1 -0.00034 -0.00053 -0.00043
Cl2 0.00030 -0.00084 0.00071
Cl3 0.00003 0.00119 -0.00039
Cl4 0.00021 0.00027 0.00057
Cl5 0.00057 -0.00024 0.00036
Cl6 0.00190 0.00050 0.00001
Cl7 -0.00051 -0.00037 -0.00085
Cl8 0.00016 0.00492 -0.00028
Cl9 -0.00043 0.00009 -0.00136
Cl10 0.04181 0.03891 0.03677
Cl11 -0.00036 -0.00028 -0.00025
Cl12 -0.00322 0.00014 0.00326
Cl13 -0.00002 -0.00106 -0.00015
Cl14 0.00325 -0.00108 -0.00137
Cl15 0.00191 0.00002 0.00065
Cl16 -0.00293 -0.00010 -0.00062
Cl17 -0.00093 0.00063 -0.00075
Cl18 -0.00014 0.00000 -0.00002
Cl19 -0.00015 -0.00005 -0.00020
Cl20 0.00017 -0.00421 0.00023
Cl21 0.00074 0.00165 -0.00232
Cl22 -0.00042 -0.00075 0.00024
Cl23 -0.00125 -0.00209 0.00274
Cl24 0.00012 -0.00031 0.00027
Cl25 -0.00110 -0.00027 -0.00047
Cl26 0.00111 0.00021 0.00093
Cl27 -0.00075 0.00084 0.00087
K1 -0.00005 0.00033 -0.00023
K2 -0.00014 -0.00114 -0.00083
K3 0.00022 0.00029 -0.00034
K4 -0.00161 -0.00224 0.00330
Cs1 -0.00006 0.00146 0.00061
Cs2 0.00429 -0.00205 -0.00230
Cs3 -0.00002 0.00027 0.00019
Au1 -0.00030 0.00109 -0.00107
Au2 -0.00009 -0.00083 -0.00067
Hg1 -0.04280 -0.03419 -0.03794
Hg2 0.00042 -0.00007 -0.00038
Hg3 -0.00014 0.00171 0.00008
Hg4 -0.00068 -0.00146 -0.00052
Hg5 0.00071 -0.00022 -0.00048
Hg6 0.00053 0.00137 0.00212
Hg7 -0.00051 -0.00081 -0.00069
Hg8 -0.00057 -0.00068 -0.00024
Hg9 0.00107 0.00004 0.00126

Cl10 moved by -0.00189 -0.00304 0.01457; energy -203253.091660
Cl1 -0.00036 0.00026 -0.00039
Cl2 0.00006 -0.00088 0.00116
Cl3 0.00008 0.00096 0.00010
Cl4 -0.00016 0.00021 0.00053
Cl5 0.00069 -0.00015 0.00091
Cl6 0.00273 -0.00064 -0.00151
Cl7 -0.00028 -0.00017 -0.00007
Cl8 -0.00023 0.00073 -0.00547
Cl9 -0.00021 0.00029 -0.00088
Cl10 -0.03622 -0.02493 -0.06541
Cl11 -0.00019 -0.00016 0.00030
Cl12 -0.00122 -0.00088 -0.00070
Cl13 -0.00038 -0.00107 -0.00089
Cl14 -0.00124 0.00201 0.00220
Cl15 0.00164 -0.00016 0.00087
Cl16 0.00169 0.00069 0.00029
Cl17 -0.00048 0.00048 0.00038
Cl18 -0.00007 0.00007 -0.00073
Cl19 -0.00059 0.00027 0.00077
Cl20 0.00002 -0.00034 0.00065
Cl21 -0.00313 0.00062 0.00639
Cl22 -0.00020 -0.00051 0.00055
Cl23 -0.00208 -0.00267 0.00156
Cl24 -0.00009 -0.00040 0.00094
Cl25 -0.00078 -0.00061 -0.00035
Cl26 0.00217 0.00009 0.00132
Cl27 -0.00053 0.00110 0.00146
K1 -0.00018 0.00040 -0.00092
K2 -0.00045 -0.00102 -0.00188
K3 0.00018 0.00018 -0.00022
K4 -0.00245 -0.00318 0.00791
Cs1 -0.00030 0.00003 0.00128
Cs2 -0.00497 0.00113 0.00338
Cs3 -0.00003 -0.00006 -0.00073
Au1 -0.00099 0.00036 -0.00051
Au2 -0.00008 -0.00060 -0.00066
Hg1 0.04686 0.02835 0.04912
Hg2 0.00030 -0.00036 -0.00162
Hg3 0.00010 0.00077 -0.00120
Hg4 0.00009 -0.00105 -0.00253
Hg5 0.00120 0.00029 0.00055
Hg6 0.00041 0.00108 0.00103
Hg7 -0.00130 -0.00123 -0.00055
Hg8 -0.00025 0.00101 0.00069
Hg9 0.00121 -0.00029 0.00289

Cl10 moved by 0.00189 0.00304 -0.01457; energy -203253.091656
Cl1 -0.00042 0.00011 -0.00036
Cl2 0.00075 -0.00055 -0.00027
Cl3 -0.00001 0.00132 -0.00087
Cl4 0.00032 0.00025 0.00015
Cl5 0.00049 -0.00027 -0.00015
Cl6 -0.00161 0.00290 -0.00008
Cl7 -0.00065 -0.00059 -0.00154
Cl8 -0.00036 -0.00023 0.00377
Cl9 -0.00048 0.00008 -0.00155
Cl10 0.03611 0.02384 0.06600
Cl11 -0.00044 -0.00028 -0.00062
Cl12 0.00141 0.00095 0.00189
Cl13 0.00097 0.00044 -0.00001
Cl14 0.00334 -0.00158 -0.00093
Cl15 0.00212 -0.00004 0.00043
Cl16 -0.00297 -0.00049 -0.00024
Cl17 -0.00122 0.00070 -0.00146
Cl18 -0.00008 0.00037 0.00076
Cl19 0.00012 -0.00025 -0.00080
Cl20 0.00022 -0.00231 0.00102
Cl21 0.00258 0.00069 -0.00713
Cl22 -0.00031 -0.00075 0.00020
Cl23 0.00299 0.00284 -0.00182
Cl24 0.00012 -0.00042 0.00012
Cl25 -0.00117 -0.00013 -0.00063
Cl26 -0.00185 0.00116 -0.00128
Cl27 -0.00096 0.00068 0.00048
K1 0.00002 0.00035 0.00042
K2 0.00020 -0.00099 -0.00040
K3 0.00008 0.00003 0.00006
K4 0.00106 0.00155 -0.00801
Cs1 0.00005 0.00124 -0.00042
Cs2 0.00534 -0.00237 -0.00377
Cs3 0.00002 0.00018 0.00077
Au1 -0.00090 0.00048 -0.00049
Au2 0.00004 -0.00085 -0.00072
Hg1 -0.04519 -0.02621 -0.04802
Hg2 0.00041 0.00007 0.00075
Hg3 -0.00025 0.00230 0.00068
Hg4 -0.00112 -0.00155 0.00091
Hg5 0.00061 0.00038 -0.00119
Hg6 0.00045 0.00129 0.00278
Hg7 0.00001 -0.00062 0.00028
Hg8 0.00020 -0.00218 0.00183
Hg9 -0.00001 -0.00150 -0.00053

Cl11 moved by 0.01500 -0.00001 0.00002; energy -203253.091263
Cl1 -0.00207 -0.00007 0.00108
Cl2 0.00063 -0.00027 0.00032
Cl3 0.00522 -0.00492 0.00099
Cl4 0.00147 0.00326 -0.00301
Cl5 0.00019 -0.00006 0.00004
Cl6 0.00052 0.00114 -0.00067
Cl7 0.00024 -0.00055 -0.00085
Cl8 -0.00039 0.00012 -0.00043
Cl9 -0.00462 -0.00140 -0.00310
Cl10 0.00059 -0.00002 0.00024
Cl11 -0.10706 -0.05768 -0.06703
Cl12 0.00005 0.00005 0.00052
Cl13 0.00021 -0.00036 -0.00058
Cl14 0.00132 0.00023 0.00056
Cl15 0.00178 -0.00033 0.00044
Cl16 -0.00073 0.00012 0.00009
Cl17 0.00609 0.00182 0.00229
Cl18 -0.00008 0.00020 0.00021
Cl19 0.00647 0.00190 -0.00514
Cl20 0.00016 -0.00132 0.00091
Cl21 -0.00012 0.00060 -0.00011
Cl22 -0.00039 -0.00052 -0.00002
Cl23 0.00055 0.00017 -0.00005
Cl24 -0.00099 0.00006 0.00076
Cl25 -0.00070 -0.00015 -0.00012
Cl26 0.00010 0.00059 0.00019
Cl27 0.00103 0.00072 0.00170
K1 -0.00040 -0.00072 -0.00017
K2 -0.00023 -0.00083 0.00062
K3 0.00021 0.00000 -0.00013
K4 -0.00123 -0.00096 -0.00002
Cs1 -0.00015 0.00067 0.00002
Cs2 0.00024 -0.00061 -0.00033
Cs3 0.00407 -0.00164 -0.00201
Au1 -0.00096 0.00045 -0.00049
Au2 0.00089 -0.00030 -0.00075
Hg1 0.00017 0.00062 0.00016
Hg2 0.00040 -0.00099 0.00005
Hg3 -0.00164 0.00087 0.00065
Hg4 -0.00197 0.00017 -0.00073
Hg5 0.00106 0.00017 -0.00038
Hg6 0.08898 0.06204 0.07174
Hg7 0.00065 -0.00086 0.00070
Hg8 -0.00038 -0.00073 0.00096
Hg9 0.00084 -0.00070 0.00088

Cl11 moved by -0.01500 0.00001 -0.00002; energy -203253.091286
Cl1 0.00130 0.00044 -0.00186
Cl2 0.00018 -0.00117 0.00057
Cl3 -0.00505 0.00710 -0.00171
Cl4 -0.00133 -0.00286 0.00375
Cl5 0.00099 -0.00036 0.00073
Cl6 0.00062 0.00110 -0.00092
Cl7 -0.00117 -0.00020 -0.00075
Cl8 -0.00034 0.00028 -0.00130
Cl9 0.00397 0.00192 0.00084
Cl10 0.00043 -0.00012 -0.00006
Cl11 0.10368 0.05420 0.06296
Cl12 0.00017 0.00002 0.00060
Cl13 0.00038 -0.00028 -0.00033
Cl14 0.00075 0.00025 0.00073
Cl15 0.00196 0.00013 0.00086
Cl16 -0.00050 0.00009 -0.00005
Cl17 -0.00803 -0.00071 -0.00347
Cl18 -0.00007 0.00024 -0.00019
Cl19 -0.00688 -0.00185 0.00508
Cl20 0.00008 -0.00130 0.00077
Cl21 -0.00042 0.00068 -0.00070
Cl22 -0.00013 -0.00074 0.00078
Cl23 0.00043 0.00007 -0.00024
Cl24 0.00102 -0.00089 0.00030
Cl25 -0.00126 -0.00059 -0.00085
Cl26 0.00027 0.00065 -0.00013
Cl27 -0.00253 0.00107 0.00023
K1 0.00023 0.00147 -0.00033
K2 0.00000 -0.00119 -0.00285
K3 0.00006 0.00021 -0.00004
K4 -0.00026 -0.00083 0.00055
Cs1 -0.00010 0.00059 0.00085
Cs2 0.00022 -0.00068 -0.00005
Cs3 -0.00436 0.00189 0.00218
Au1 -0.00093 0.00040 -0.00051
Au2 -0.00093 -0.00116 -0.00063
Hg1 0.00040 0.00080 0.00086
Hg2 0.00032 0.00069 -0.00093
Hg3 0.00150 0.00220 -0.00118
Hg4 0.00096 -0.00279 -0.00088
Hg5 0.00073 0.00051 -0.00024
Hg6 -0.08507 -0.05671 -0.06450
Hg7 -0.00197 -0.00101 -0.00096
Hg8 0.00033 -0.00042 0.00154
Hg9 0.00035 -0.00110 0.00151

Cl11 moved by -0.00061 0.01499 0.00000; energy -203253.091724
Cl1 -0.00161 -0.00054 0.00202
Cl2 0.00039 -0.00004 0.00048
Cl3 -0.00280 0.00227 -0.00177
Cl4 0.00276 0.00329 -0.00352
Cl5 0.00076 0.00025 0.00036
Cl6 0.00055 0.00117 -0.00066
Cl7 -0.00049 -0.00008 -0.00082
Cl8 -0.00040 0.00011 -0.00066
Cl9 0.00035 -0.00455 -0.00149
Cl10 0.00056 -0.00001 0.00016
Cl11 -0.05255 -0.04756 -0.04017
Cl12 0.00024 0.00007 0.00029
Cl13 0.00015 -0.00050 -0.00045
Cl14 0.00134 0.00041 0.00074
Cl15 0.00144 -0.00014 0.00105
Cl16 -0.00054 0.00021 0.00010
Cl17 0.00245 0.00061 0.00093
Cl18 -0.00001 0.00019 0.00032
Cl19 0.00303 0.00008 -0.00266
Cl20 0.00015 -0.00132 0.00086
Cl21 -0.00030 0.00044 -0.00013
Cl22 -0.00038 -0.00062 0.00020
Cl23 0.00049 0.00018 -0.00005
Cl24 -0.00014 0.00214 0.00105
Cl25 -0.00075 -0.00025 -0.00023
Cl26 0.00023 0.00046 -0.00010
Cl27 -0.00106 0.00095 0.00046
K1 -0.00052 -0.00093 -0.00035
K2 -0.00040 -0.00122 -0.00332
K3 0.00015 -0.00013 -0.00018
K4 -0.00081 -0.00111 0.00059
Cs1 -0.00014 0.00069 0.00006
Cs2 0.00023 -0.00059 -0.00030
Cs3 -0.00362 0.00194 0.00205
Au1 -0.00098 0.00042 -0.00048
Au2 -0.00077 -0.00152 -0.00024
Hg1 0.00024 0.00070 0.00033
Hg2 0.00018 -0.00122 -0.00054
Hg3 -0.00012 0.00146 0.00032
Hg4 -0.00063 -0.00024 -0.00134
Hg5 0.00085 -0.00003 -0.00060
Hg6 0.05203 0.04623 0.04470
Hg7 -0.00022 -0.00043 0.00131
Hg8 -0.00022 -0.00070 0.00097
Hg9 0.00090 -0.00056 0.00069

Cl11 moved by 0.00061 -0.01499 0.00000; energy -203253.091729
Cl1 0.00084 0.00091 -0.00281
Cl2 0.00042 -0.00140 0.00041
Cl3 0.00293 0.00004 0.00104
Cl4 -0.00269 -0.00289 0.00429
Cl5 0.00042 -0.00067 0.00040
Cl6 0.00060 0.00107 -0.00093
Cl7 -0.00044 -0.00067 -0.00078
Cl8 -0.00033 0.00029 -0.00108
Cl9 -0.00090 0.00492 -0.00081
Cl10 0.00047 -0.00012 0.00001
Cl11 0.05054 0.04716 0.03851
Cl12 -0.00003 0.00000 0.00084
Cl13 0.00044 -0.00014 -0.00046
Cl14 0.00072 0.00006 0.00055
Cl15 0.00232 -0.00006 0.00026
Cl16 -0.00070 0.00000 -0.00006
Cl17 -0.00420 0.00060 -0.00203
Cl18 -0.00013 0.00025 -0.00030
Cl19 -0.00353 -0.00007 0.00267
Cl20 0.00009 -0.00131 0.00082
Cl21 -0.00024 0.00085 -0.00069
Cl22 -0.00013 -0.00064 0.00057
Cl23 0.00049 0.00006 -0.00025
Cl24 0.00017 -0.00296 0.00002
Cl25 -0.00121 -0.00049 -0.00075
Cl26 0.00013 0.00077 0.00016
Cl27 -0.00045 0.00083 0.00148
K1 0.00036 0.00169 -0.00015
K2 0.00017 -0.00084 0.00114
K3 0.00011 0.00034 0.00001
K4 -0.00068 -0.00068 -0.00006
Cs1 -0.00011 0.00056 0.00082
Cs2 0.00023 -0.00070 -0.00007
Cs3 0.00354 -0.00184 -0.00198
Au1 -0.00092 0.00042 -0.00051
Au2 0.00073 0.00006 -0.00114
Hg1 0.00033 0.00073 0.00068
Hg2 0.00053 0.00094 -0.00034
Hg3 -0.00004 0.00161 -0.00087
Hg4 -0.00039 -0.00238 -0.00027
Hg5 0.00094 0.00072 -0.00004
Hg6 -0.04981 -0.04384 -0.03990
Hg7 -0.00109 -0.00145 -0.00159
Hg8 0.00018 -0.00046 0.00153
Hg9 0.00030 -0.00124 0.00170

Cl11 moved by -0.00189 -0.00304 0.01457; energy -203253.091692
Cl1 -0.00299 0.00069 0.00533
Cl2 0.00050 -0.00042 0.00034
Cl3 0.00259 -0.00118 -0.00101
Cl4 -0.00357 -0.00388 0.00303
Cl5 0.00018 -0.00055 -0.00022
Cl6 0.00045 0.00114 -0.00043
Cl7 -0.00046 -0.00045 -0.00159
Cl8 -0.00029 0.00018 0.00008
Cl9 0.00094 0.00120 -0.00527
Cl10 0.00060 0.00001 0.00055
Cl11 -0.03885 -0.02417 -0.06113
Cl12 -0.00025 -0.00002 0.00129
Cl13 0.00000 -0.00039 -0.00024
Cl14 0.00111 0.00037 0.00074
Cl15 0.00116 0.00012 0.00117
Cl16 -0.00042 0.00027 0.00023
Cl17 0.00156 0.00092 0.00014
Cl18 0.00016 0.00023 0.00095
Cl19 -0.00102 -0.00099 -0.00102
Cl20 0.00004 -0.00141 0.00118
Cl21 -0.00018 0.00079 0.00035
Cl22 -0.00012 -0.00063 0.00061
Cl23 0.00056 0.00023 0.00023
Cl24 -0.00019 0.00014 0.00032
Cl25 -0.00065 -0.00005 0.00003
Cl26 0.00033 0.00046 0.00017
Cl27 0.00025 0.00057 0.00150
K1 -0.00032 -0.00035 0.00053
K2 0.00277 -0.00179 0.01377
K3 0.00012 -0.00008 -0.00057
K4 -0.00071 -0.00087 0.00010
Cs1 -0.00032 0.00056 -0.00033
Cs2 0.00019 -0.00060 -0.00095
Cs3 -0.00346 0.00183 0.00295
Au1 -0.00092 0.00058 -0.00046
Au2 0.00012 -0.00088 -0.00066
Hg1 0.00025 0.00049 -0.00074
Hg2 0.00072 0.00048 0.00120
Hg3 -0.00076 0.00142 -0.00073
Hg4 -0.00022 -0.00115 -0.00084
Hg5 0.00097 -0.00041 -0.00078
Hg6 0.03990 0.02878 0.04086
Hg7 -0.00075 0.00023 -0.00054
Hg8 -0.00029 -0.00093 0.00042
Hg9 0.00129 -0.00050 -0.00055

Cl11 moved by 0.00189 0.00304 -0.01457; energy -203253.091688
Cl1 0.00220 -0.00029 -0.00602
Cl2 0.00030 -0.00102 0.00055
Cl3 -0.00253 0.00349 0.00023
Cl4 0.00360 0.00422 -0.00230
Cl5 0.00101 0.00014 0.00100
Cl6 0.00069 0.00110 -0.00117
Cl7 -0.00047 -0.00030 -0.00001
Cl8 -0.00044 0.00022 -0.00183
Cl9 -0.00150 -0.00072 0.00289
Cl10 0.00042 -0.00015 -0.00038
Cl11 0.03801 0.02325 0.06180
Cl12 0.00046 0.00009 -0.00018
Cl13 0.00058 -0.00025 -0.00068
Cl14 0.00095 0.00010 0.00055
Cl15 0.00261 -0.00032 0.00013
Cl16 -0.00081 -0.00006 -0.00019
Cl17 -0.00330 0.00027 -0.00122
Cl18 -0.00030 0.00020 -0.00092
Cl19 0.00052 0.00101 0.00105
Cl20 0.00020 -0.00121 0.00050
Cl21 -0.00036 0.00049 -0.00117
Cl22 -0.00039 -0.00063 0.00015
Cl23 0.00042 0.00001 -0.00053
Cl24 0.00022 -0.00098 0.00074
Cl25 -0.00131 -0.00069 -0.00101
Cl26 0.00004 0.00077 -0.00011
Cl27 -0.00176 0.00121 0.00044
K1 0.00016 0.00110 -0.00105
K2 -0.00327 -0.00024 -0.01693
K3 0.00015 0.00030 0.00040
K4 -0.00079 -0.00093 0.00043
Cs1 0.00007 0.00070 0.00121
Cs2 0.00027 -0.00069 0.00058
Cs3 0.00338 -0.00168 -0.00293
Au1 -0.00098 0.00026 -0.00054
Au2 -0.00016 -0.00058 -0.00072
Hg1 0.00032 0.00093 0.00177
Hg2 -0.00001 -0.00078 -0.00210
Hg3 0.00062 0.00166 0.00019
Hg4 -0.00081 -0.00148 -0.00079
Hg5 0.00082 0.00110 0.00015
Hg6 -0.03846 -0.02599 -0.03735
Hg7 -0.00054 -0.00210 0.00031
Hg8 0.00025 -0.00023 0.00208
Hg9 -0.00009 -0.00129 0.00294

Cl12 moved by 0.01500 -0.00001 0.00002; energy -203253.091845
Cl1 -0.00111 0.00099 0.00015
Cl2 0.00062 -0.00066 0.00001
Cl3 0.00051 0.00124 -0.00076
Cl4 -0.00354 -0.00002 -0.00270
Cl5 0.00041 -0.00029 -0.00012
Cl6 0.00008 0.00196 -0.00097
Cl7 -0.00042 -0.00046 -0.00092
Cl8 -0.00247 -0.00120 -0.00551
Cl9 -0.00016 0.00012 -0.00117
Cl10 0.00863 0.00352 0.00056
Cl11 -0.00037 -0.00009 -0.00050
Cl12 -0.02949 0.00390 0.00985
Cl13 0.00594 -0.00555 0.00323
Cl14 0.00001 0.00108 0.00122
Cl15 0.00180 -0.00009 0.00050
Cl16 0.00459 -0.00328 -0.00011
Cl17 -0.00110 0.00069 -0.00105
Cl18 -0.00097 0.00088 0.00068
Cl19 -0.00002 -0.00006 -0.00042
Cl20 0.00034 -0.00170 0.00076
Cl21 0.00107 0.00080 -0.00161
Cl22 -0.00041 -0.00051 0.00028
Cl23 0.00089 0.00016 -0.00020
Cl24 -0.00002 -0.00065 0.00041
Cl25 -0.00105 -0.00032 -0.00080
Cl26 0.00920 0.00265 0.00003
Cl27 -0.00078 0.00080 0.00068
K1 -0.00003 0.00054 0.00038
K2 -0.00018 -0.00119 -0.00025
K3 0.00029 0.00018 0.00014
K4 -0.00209 -0.00087 -0.00157
Cs1 -0.00100 0.00023 -0.00017
Cs2 0.00423 -0.00094 0.00249
Cs3 0.00029 -0.00005 -0.00018
Au1 -0.00102 0.00058 -0.00041
Au2 -0.00017 -0.00053 -0.00045
Hg1 0.00122 0.00052 -0.00023
Hg2 0.00011 0.00004 0.00031
Hg3 -0.00026 0.00168 0.00034
Hg4 -0.00057 -0.00133 0.00003
Hg5 0.00235 -0.00075 -0.00136
Hg6 0.00010 0.00080 0.00232
Hg7 0.00301 -0.00004 -0.00404
Hg8 -0.00036 -0.00095 0.00181
Hg9 0.00192 -0.00183 -0.00067

Cl12 moved by -0.01500 0.00001 -0.00002; energy -203253.091843
Cl1 0.00032 -0.00062 -0.00090
Cl2 0.00019 -0.00077 0.00088
Cl3 -0.00044 0.00104 -0.00001
Cl4 0.00368 0.00047 0.00342
Cl5 0.00077 -0.00013 0.00089
Cl6 0.00108 0.00029 -0.00063
Cl7 -0.00050 -0.00029 -0.00068
Cl8 0.00178 0.00161 0.00381
Cl9 -0.00053 0.00025 -0.00126
Cl10 -0.00782 -0.00376 -0.00039
Cl11 -0.00025 -0.00035 0.00019
Cl12 0.02952 -0.00383 -0.00877
Cl13 -0.00539 0.00502 -0.00418
Cl14 0.00209 -0.00059 0.00008
Cl15 0.00196 -0.00011 0.00082
Cl16 -0.00577 0.00340 0.00013
Cl17 -0.00059 0.00050 -0.00002
Cl18 0.00079 -0.00047 -0.00068
Cl19 -0.00046 0.00008 0.00040
Cl20 -0.00010 -0.00092 0.00092
Cl21 -0.00161 0.00048 0.00081
Cl22 -0.00010 -0.00074 0.00048
Cl23 0.00010 0.00008 -0.00008
Cl24 0.00004 -0.00018 0.00065
Cl25 -0.00091 -0.00042 -0.00017
Cl26 -0.00865 -0.00136 0.00001
Cl27 -0.00072 0.00098 0.00126
K1 -0.00013 0.00021 -0.00089
K2 -0.00007 -0.00082 -0.00204
K3 -0.00003 0.00003 -0.00031
K4 0.00053 -0.00092 0.00208
Cs1 0.00075 0.00102 0.00105
Cs2 -0.00356 -0.00038 -0.00266
Cs3 -0.00031 0.00016 0.00020
Au1 -0.00088 0.00026 -0.00058
Au2 0.00013 -0.00091 -0.00094
Hg1 -0.00075 0.00090 0.00147
Hg2 0.00060 -0.00034 -0.00120
Hg3 0.00011 0.00139 -0.00087
Hg4 -0.00046 -0.00127 -0.00167
Hg5 -0.00057 0.00140 0.00072
Hg6 0.00076 0.00156 0.00148
Hg7 -0.00421 -0.00172 0.00344
Hg8 0.00031 -0.00021 0.00068
Hg9 -0.00070 0.00002 0.00306

Cl12 moved by -0.00061 0.01499 0.00000; energy -203253.091733
Cl1 0.00031 0.00411 -0.00192
Cl2 0.00037 -0.00070 0.00057
Cl3 0.00009 0.00099 -0.00051
Cl4 -0.00060 -0.00103 -0.00172
Cl5 0.00054 -0.00022 0.00049
Cl6 0.00215 0.00601 -0.00306
Cl7 -0.00029 -0.00036 -0.00061
Cl8 -0.00067 -0.00078 -0.00074
Cl9 -0.00016 0.00086 -0.00095
Cl10 0.00246 -0.00021 -0.00057
Cl11 -0.00030 -0.00019 -0.00019
Cl12 0.00521 -0.04437 0.00352
Cl13 -0.01200 0.00586 -0.00709
Cl14 0.00737 0.00629 0.00350
Cl15 0.00189 -0.00006 0.00063
Cl16 -0.01079 0.00349 0.00006
Cl17 -0.00091 0.00063 -0.00060
Cl18 0.00594 0.00733 0.00693
Cl19 -0.00030 0.00003 0.00013
Cl20 0.00029 -0.00117 0.00125
Cl21 -0.00014 0.00084 -0.00081
Cl22 -0.00002 -0.00081 0.00050
Cl23 0.00061 0.00043 -0.00009
Cl24 -0.00029 -0.00068 0.00115
Cl25 -0.00076 -0.00027 -0.00036
Cl26 0.00212 0.00016 -0.00030
Cl27 -0.00071 0.00089 0.00100
K1 -0.00013 0.00050 -0.00029
K2 -0.00011 -0.00102 -0.00106
K3 0.00038 -0.00038 -0.00070
K4 -0.00137 0.00123 -0.00036
Cs1 -0.00002 -0.00121 0.00079
Cs2 -0.00025 0.00055 0.00029
Cs3 -0.00001 -0.00077 0.00014
Au1 -0.00183 -0.00080 -0.00138
Au2 0.00012 -0.00021 -0.00072
Hg1 -0.00055 0.00210 0.00228
Hg2 0.00024 -0.00018 -0.00058
Hg3 -0.00025 0.00157 -0.00042
Hg4 -0.00052 -0.00135 -0.00072
Hg5 0.00154 -0.00039 -0.00067
Hg6 0.00011 0.00081 0.00200
Hg7 0.00213 0.00188 -0.00376
Hg8 0.00003 -0.00091 0.00095
Hg9 -0.00093 0.01153 0.00403

Cl12 moved by 0.00061 -0.01499 0.00000; energy -203253.091736
Cl1 -0.00108 -0.00374 0.00113
Cl2 0.00044 -0.00073 0.00033
Cl3 -0.00001 0.00129 -0.00025
Cl4 0.00077 0.00146 0.00247
Cl5 0.00064 -0.00020 0.00028
Cl6 -0.00103 -0.00385 0.00156
Cl7 -0.00064 -0.00039 -0.00099
Cl8 -0.00008 0.00115 -0.00106
Cl9 -0.00054 -0.00050 -0.00149
Cl10 -0.00139 0.00012 0.00076
Cl11 -0.00033 -0.00025 -0.00012
Cl12 -0.00485 0.04358 -0.00228
Cl13 0.01225 -0.00641 0.00600
Cl14 -0.00551 -0.00596 -0.00231
Cl15 0.00186 -0.00014 0.00068
Cl16 0.00985 -0.00331 -0.00002
Cl17 -0.00079 0.00055 -0.00047
Cl18 -0.00590 -0.00674 -0.00671
Cl19 -0.00016 -0.00001 -0.00016
Cl20 -0.00006 -0.00147 0.00044
Cl21 -0.00039 0.00044 -0.00002
Cl22 -0.00049 -0.00045 0.00026
Cl23 0.00038 -0.00017 -0.00020
Cl24 0.00031 -0.00014 -0.00009
Cl25 -0.00120 -0.00046 -0.00060
Cl26 -0.00181 0.00105 0.00036
Cl27 -0.00078 0.00089 0.00094
K1 -0.00002 0.00024 -0.00022
K2 -0.00014 -0.00100 -0.00121
K3 -0.00012 0.00059 0.00051
K4 -0.00015 -0.00304 0.00088
Cs1 -0.00023 0.00248 0.00008
Cs2 0.00072 -0.00183 -0.00066
Cs3 -0.00001 0.00089 -0.00009
Au1 -0.00004 0.00164 0.00037
Au2 -0.00016 -0.00124 -0.00066
Hg1 0.00108 -0.00070 -0.00122
Hg2 0.00047 -0.00012 -0.00030
Hg3 0.00009 0.00151 -0.00011
Hg4 -0.00052 -0.00126 -0.00091
Hg5 0.00035 0.00060 -0.00014
Hg6 0.00076 0.00157 0.00182
Hg7 -0.00334 -0.00374 0.00336
Hg8 -0.00007 -0.00026 0.00154
Hg9 0.00190 -0.01191 -0.00146

Cl12 moved by -0.00189 -0.00304 0.01457; energy -203253.091768
Cl1 0.00003 -0.00203 -0.00118
Cl2 -0.00007 -0.00079 0.00168
Cl3 -0.00053 0.00095 0.00033
Cl4 0.00511 -0.00025 0.01414
Cl5 0.00094 -0.00006 0.00149
Cl6 -0.00031 -0.00289 0.00011
Cl7 -0.00017 -0.00012 -0.00008
Cl8 0.00165 0.00310 0.00911
Cl9 -0.00043 0.00016 -0.00121
Cl10 -0.00700 -0.00340 -0.00254
Cl11 -0.00035 -0.00051 0.00057
Cl12 0.01199 0.01151 -0.03735
Cl13 0.00220 -0.00253 -0.00194
Cl14 0.00230 0.00116 0.00003
Cl15 0.00222 -0.00014 0.00141
Cl16 -0.00282 0.00088 -0.00150
Cl17 -0.00009 0.00043 0.00077
Cl18 0.00093 0.00145 -0.00072
Cl19 -0.00074 0.00021 0.00119
Cl20 -0.00039 -0.00090 0.00057
Cl21 -0.00162 0.00015 0.00211
Cl22 0.00025 -0.00044 0.00116
Cl23 0.00050 -0.00024 0.00007
Cl24 -0.00004 0.00010 0.00049
Cl25 -0.00090 -0.00052 0.00019
Cl26 -0.00850 -0.00114 -0.00150
Cl27 -0.00063 0.00110 0.00175
K1 -0.00005 -0.00017 -0.00198
K2 0.00003 -0.00063 -0.00309
K3 -0.00009 0.00000 -0.00079
K4 -0.00138 -0.00181 0.00190
Cs1 0.00010 0.00149 0.00208
Cs2 0.00265 -0.00092 0.00318
Cs3 -0.00040 0.00067 -0.00052
Au1 -0.00003 0.00071 -0.00021
Au2 0.00022 -0.00112 -0.00095
Hg1 -0.00013 0.00052 0.00252
Hg2 0.00043 -0.00054 -0.00245
Hg3 -0.00019 0.00115 -0.00204
Hg4 -0.00090 -0.00136 -0.00302
Hg5 0.00030 0.00201 0.00279
Hg6 0.00106 0.00170 0.00102
Hg7 -0.00586 -0.00307 0.00759
Hg8 0.00017 0.00021 0.00006
Hg9 0.00056 -0.00407 0.00476

Cl12 moved by 0.00189 0.00304 -0.01457; energy -203253.091750
Cl1 -0.00083 0.00244 0.00044
Cl2 0.00088 -0.00064 -0.00079
Cl3 0.00061 0.00133 -0.00110
Cl4 -0.00514 0.00072 -0.01389
Cl5 0.00024 -0.00036 -0.00072
Cl6 0.00145 0.00503 -0.00167
Cl7 -0.00076 -0.00063 -0.00152
Cl8 -0.00231 -0.00260 -0.01055
Cl9 -0.00026 0.00021 -0.00120
Cl10 0.00789 0.00321 0.00264
Cl11 -0.00027 0.00008 -0.00088
Cl12 -0.01210 -0.01170 0.03888
Cl13 -0.00156 0.00187 0.00108
Cl14 -0.00021 -0.00066 0.00129
Cl15 0.00153 -0.00007 -0.00010
Cl16 0.00152 -0.00065 0.00155
Cl17 -0.00161 0.00075 -0.00184
Cl18 -0.00110 -0.00105 0.00069
Cl19 0.00026 -0.00018 -0.00121
Cl20 0.00063 -0.00172 0.00110
Cl21 0.00108 0.00112 -0.00292
Cl22 -0.00076 -0.00082 -0.00040
Cl23 0.00048 0.00048 -0.00037
Cl24 0.00006 -0.00093 0.00058
Cl25 -0.00106 -0.00022 -0.00117
Cl26 0.00902 0.00241 0.00160
Cl27 -0.00087 0.00068 0.00019
K1 -0.00011 0.00092 0.00148
K2 -0.00028 -0.00138 0.00079
K3 0.00035 0.00021 0.00064
K4 -0.00016 0.00002 -0.00141
Cs1 -0.00035 -0.00023 -0.00120
Cs2 -0.00206 -0.00037 -0.00346
Cs3 0.00039 -0.00056 0.00053
Au1 -0.00186 0.00013 -0.00078
Au2 -0.00026 -0.00031 -0.00043
Hg1 0.00035 0.00086 -0.00115
Hg2 0.00028 0.00025 0.00157
Hg3 0.00004 0.00192 0.00151
Hg4 -0.00013 -0.00125 0.00139
Hg5 0.00152 -0.00138 -0.00344
Hg6 -0.00021 0.00065 0.00276
Hg7 0.00525 0.00151 -0.00863
Hg8 -0.00022 -0.00136 0.00245
Hg9 0.00064 0.00230 -0.00234

Cl13 moved by 0.01500 -0.00001 0.00002; energy -203253.091182
Cl1 0.00983 0.00300 -0.00824
Cl2 0.00026 -0.00077 0.00070
Cl3 0.00050 0.00138 -0.00013
Cl4 0.00009 -0.00079 -0.00112
Cl5 0.00070 -0.00018 0.00058
Cl6 0.00046 0.00132 -0.00070
Cl7 -0.00051 -0.00029 -0.00053
Cl8 -0.00043 0.00025 -0.00068
Cl9 0.00151 -0.00006 -0.00008
Cl10 0.00010 0.00023 -0.00060
Cl11 -0.00040 -0.00037 -0.00050
Cl12 0.00578 -0.01196 0.00076
Cl13 -0.11879 -0.00888 -0.05965
Cl14 -0.00070 0.00089 0.00003
Cl15 0.00200 -0.00009 0.00078
Cl16 0.00096 -0.00025 0.00020
Cl17 -0.00091 0.00062 -0.00039
Cl18 -0.00684 -0.00112 -0.00567
Cl19 -0.00024 0.00007 0.00019
Cl20 -0.00070 -0.00203 0.00009
Cl21 -0.00032 0.00070 -0.00035
Cl22 -0.00010 -0.00066 0.00060
Cl23 0.00012 0.00007 -0.00064
Cl24 0.00033 -0.00008 0.00039
Cl25 -0.00077 -0.00020 0.00012
Cl26 0.00606 0.00169 0.00176
Cl27 -0.00075 0.00089 0.00107
K1 -0.00005 0.00042 -0.00041
K2 -0.00010 -0.00107 -0.00126
K3 -0.00001 0.00008 -0.00034
K4 -0.00024 -0.00147 0.00051
Cs1 0.00731 -0.00470 -0.00325
Cs2 -0.00038 -0.00070 -0.00022
Cs3 0.00145 0.00108 -0.00176
Au1 -0.00176 0.00274 0.00207
Au2 -0.00046 -0.00100 -0.00049
Hg1 0.00181 0.00053 0.00056
Hg2 0.00027 -0.00025 -0.00091
Hg3 -0.00016 0.00151 -0.00047
Hg4 -0.00053 -0.00134 -0.00116
Hg5 0.00083 0.00050 0.00042
Hg6 -0.00135 0.00091 0.00247
Hg7 -0.00338 0.00084 0.00046
Hg8 0.00065 -0.00080 0.00085
Hg9 0.09886 0.01932 0.07497

Cl13 moved by -0.01500 0.00001 -0.00002; energy -203253.091196
Cl1 -0.01046 -0.00255 0.00736
Cl2 0.00054 -0.00066 0.00019
Cl3 -0.00043 0.00089 -0.00064
Cl4 0.00004 0.00123 0.00178
Cl5 0.00048 -0.00024 0.00018
Cl6 0.00068 0.00093 -0.00088
Cl7 -0.00042 -0.00046 -0.00107
Cl8 -0.00030 0.00015 -0.00106
Cl9 -0.00222 0.00046 -0.00237
Cl10 0.00093 -0.00037 0.00077
Cl11 -0.00023 -0.00007 0.00018
Cl12 -0.00554 0.01187 0.00039
Cl13 0.11479 0.00697 0.05430
Cl14 0.00275 -0.00044 0.00126
Cl15 0.00176 -0.00012 0.00053
Cl16 -0.00221 0.00047 -0.00016
Cl17 -0.00079 0.00056 -0.00068
Cl18 0.00673 0.00157 0.00580
Cl19 -0.00023 -0.00005 -0.00022
Cl20 0.00095 -0.00059 0.00160
Cl21 -0.00022 0.00058 -0.00046
Cl22 -0.00041 -0.00060 0.00016
Cl23 0.00088 0.00018 0.00036
Cl24 -0.00031 -0.00075 0.00067
Cl25 -0.00119 -0.00054 -0.00110
Cl26 -0.00587 -0.00051 -0.00174
Cl27 -0.00074 0.00089 0.00088
K1 -0.00011 0.00032 -0.00010
K2 -0.00015 -0.00095 -0.00102
K3 0.00028 0.00012 0.00017
K4 -0.00126 -0.00030 0.00003
Cs1 -0.00790 0.00624 0.00432
Cs2 0.00084 -0.00059 -0.00015
Cs3 -0.00148 -0.00096 0.00178
Au1 -0.00014 -0.00191 -0.00308
Au2 0.00042 -0.00044 -0.00090
Hg1 -0.00124 0.00089 0.00047
Hg2 0.00044 -0.00005 0.00003
Hg3 0.00000 0.00157 -0.00006
Hg4 -0.00050 -0.00127 -0.00047
Hg5 0.00099 0.00019 -0.00105
Hg6 0.00221 0.00146 0.00135
Hg7 0.00212 -0.00271 -0.00071
Hg8 -0.00071 -0.00036 0.00164
Hg9 -0.09275 -0.02002 -0.06830

Cl13 moved by -0.00061 0.01499 0.00000; energy -203253.091809
Cl1 0.00231 -0.00029 -0.00239
Cl2 0.00029 -0.00076 0.00067
Cl3 0.00014 0.00112 -0.00023
Cl4 -0.00135 0.00096 0.00162
Cl5 0.00065 -0.00018 0.00055
Cl6 0.00078 0.00176 -0.00075
Cl7 -0.00050 -0.00024 -0.00054
Cl8 -0.00042 0.00007 -0.00115
Cl9 -0.00033 0.00028 -0.00139
Cl10 0.00066 0.00066 -0.00048
Cl11 -0.00035 -0.00039 -0.00025
Cl12 -0.00535 0.00643 -0.00113
Cl13 -0.00251 -0.03388 -0.01262
Cl14 0.00270 0.00734 -0.00040
Cl15 0.00193 -0.00007 0.00071
Cl16 -0.00095 0.00059 -0.00004
Cl17 -0.00084 0.00055 -0.00049
Cl18 -0.00005 -0.00322 -0.00030
Cl19 -0.00027 0.00004 0.00003
Cl20 -0.00017 -0.00206 0.00094
Cl21 -0.00021 0.00075 -0.00054
Cl22 -0.00022 -0.00069 0.00048
Cl23 0.00033 0.00027 -0.00013
Cl24 0.00011 -0.00013 0.00046
Cl25 -0.00083 -0.00017 0.00000
Cl26 0.00159 0.00078 0.00048
Cl27 -0.00073 0.00090 0.00099
K1 -0.00008 0.00028 -0.00056
K2 -0.00014 -0.00106 -0.00113
K3 0.00002 0.00010 -0.00027
K4 0.00068 0.00740 0.00313
Cs1 -0.00772 0.00515 0.00423
Cs2 0.00032 -0.00060 0.00023
Cs3 0.00055 0.00122 -0.00119
Au1 -0.00157 0.00138 0.00086
Au2 -0.00017 -0.00087 -0.00062
Hg1 0.00027 0.00043 0.00222
Hg2 0.00035 -0.00029 -0.00077
Hg3 -0.00006 0.00157 -0.00042
Hg4 -0.00054 -0.00133 -0.00096
Hg5 -0.00016 -0.00118 -0.00091
Hg6 0.00018 0.00140 0.00219
Hg7 0.00020 0.00013 -0.00074
Hg8 0.00030 -0.00095 0.00088
Hg9 0.01120 0.00678 0.00972

Cl13 moved by 0.00061 -0.01499 0.00000; energy -203253.091816
Cl1 -0.00315 0.00064 0.00168
Cl2 0.00052 -0.00067 0.00022
Cl3 -0.00007 0.00116 -0.00054
Cl4 0.00153 -0.00051 -0.00096
Cl5 0.00053 -0.00024 0.00022
Cl6 0.00036 0.00047 -0.00084
Cl7 -0.00043 -0.00052 -0.00106
Cl8 -0.00031 0.00033 -0.00059
Cl9 -0.00037 0.00009 -0.00104
Cl10 0.00036 -0.00081 0.00067
Cl11 -0.00028 -0.00004 -0.00006
Cl12 0.00567 -0.00638 0.00232
Cl13 0.00378 0.03384 0.01226
Cl14 -0.00058 -0.00660 0.00165
Cl15 0.00183 -0.00013 0.00060
Cl16 -0.00028 -0.00038 0.00008
Cl17 -0.00086 0.00063 -0.00059
Cl18 0.00001 0.00366 0.00043
Cl19 -0.00020 -0.00002 -0.00005
Cl20 0.00042 -0.00057 0.00072
Cl21 -0.00033 0.00053 -0.00027
Cl22 -0.00029 -0.00057 0.00028
Cl23 0.00066 -0.00003 -0.00016
Cl24 -0.00009 -0.00071 0.00060
Cl25 -0.00113 -0.00057 -0.00097
Cl26 -0.00126 0.00045 -0.00043
Cl27 -0.00077 0.00088 0.00095
K1 -0.00008 0.00046 0.00006
K2 -0.00011 -0.00095 -0.00115
K3 0.00024 0.00011 0.00010
K4 -0.00231 -0.00971 -0.00283
Cs1 0.00727 -0.00385 -0.00327
Cs2 0.00014 -0.00068 -0.00061
Cs3 -0.00056 -0.00111 0.00119
Au1 -0.00031 -0.00055 -0.00188
Au2 0.00013 -0.00058 -0.00076
Hg1 0.00030 0.00098 -0.00121
Hg2 0.00037 0.00000 -0.00011
Hg3 -0.00009 0.00150 -0.00011
Hg4 -0.00049 -0.00128 -0.00067
Hg5 0.00194 0.00188 0.00027
Hg6 0.00069 0.00096 0.00160
Hg7 -0.00149 -0.00201 0.00048
Hg8 -0.00035 -0.00020 0.00162
Hg9 -0.01056 -0.00887 -0.00782

Cl13 moved by -0.00189 -0.00304 0.01457; energy -203253.091774
Cl1 -0.00190 -0.00046 -0.00148
Cl2 0.00003 -0.00083 0.00128
Cl3 0.00018 0.00127 -0.00025
Cl4 -0.00210 0.00154 0.00115
Cl5 0.00073 -0.00021 0.00085
Cl6 0.00094 0.00166 -0.00106
Cl7 -0.00023 -0.00044 -0.00036
Cl8 -0.00029 0.00012 -0.00069
Cl9 0.00038 -0.00023 -0.00067
Cl10 0.00021 -0.00058 -0.00025
Cl11 -0.00041 -0.00016 0.00012
Cl12 0.00405 -0.00586 -0.00147
Cl13 -0.03927 -0.00702 -0.04602
Cl14 -0.00009 -0.00225 0.00001
Cl15 0.00206 -0.00003 0.00102
Cl16 -0.00041 0.00009 -0.00043
Cl17 -0.00065 0.00075 0.00004
Cl18 0.00008 0.00036 -0.00478
Cl19 -0.00038 0.00001 0.00079
Cl20 -0.00112 -0.00137 0.00346
Cl21 -0.00052 0.00077 0.00017
Cl22 -0.00026 -0.00068 0.00079
Cl23 0.00017 0.00022 -0.00009
Cl24 0.00000 -0.00034 0.00045
Cl25 -0.00063 -0.00007 0.00057
Cl26 0.00113 0.00079 -0.00013
Cl27 -0.00059 0.00086 0.00162
K1 -0.00006 0.00035 -0.00097
K2 -0.00015 -0.00108 -0.00177
K3 -0.00007 0.00010 -0.00067
K4 -0.00060 -0.00101 0.00094
Cs1 -0.00498 0.00426 0.00363
Cs2 0.00014 -0.00056 -0.00009
Cs3 -0.00082 -0.00092 0.00179
Au1 -0.00229 0.00242 0.00230
Au2 -0.00013 -0.00083 -0.00058
Hg1 0.00031 0.00146 0.00007
Hg2 0.00020 -0.00013 -0.00148
Hg3 -0.00004 0.00161 -0.00160
Hg4 -0.00070 -0.00150 -0.00186
Hg5 0.00149 0.00153 0.00133
Hg6 0.00025 0.00106 0.00130
Hg7 -0.00037 -0.00140 0.00143
Hg8 0.00059 -0.00112 -0.00004
Hg9 0.04613 0.00787 0.04161

Cl13 moved by 0.00189 0.00304 -0.01457; energy -203253.091785
Cl1 0.00109 0.00082 0.00081
Cl2 0.00077 -0.00060 -0.00040
Cl3 -0.00012 0.00101 -0.00051
Cl4 0.00230 -0.00112 -0.00049
Cl5 0.00045 -0.00021 -0.00009
Cl6 0.00021 0.00058 -0.00053
Cl7 -0.00070 -0.00031 -0.00124
Cl8 -0.00045 0.00028 -0.00106
Cl9 -0.00109 0.00061 -0.00177
Cl10 0.00082 0.00043 0.00043
Cl11 -0.00021 -0.00027 -0.00043
Cl12 -0.00385 0.00597 0.00257
Cl13 0.03857 0.00583 0.04517
Cl14 0.00216 0.00273 0.00130
Cl15 0.00169 -0.00018 0.00029
Cl16 -0.00083 0.00012 0.00047
Cl17 -0.00105 0.00044 -0.00111
Cl18 -0.00005 0.00013 0.00487
Cl19 -0.00009 0.00001 -0.00082
Cl20 0.00134 -0.00125 -0.00170
Cl21 -0.00002 0.00051 -0.00099
Cl22 -0.00026 -0.00058 -0.00004
Cl23 0.00082 0.00002 -0.00020
Cl24 0.00002 -0.00049 0.00062
Cl25 -0.00133 -0.00067 -0.00155
Cl26 -0.00075 0.00045 0.00021
Cl27 -0.00091 0.00092 0.00032
K1 -0.00010 0.00040 0.00047
K2 -0.00010 -0.00093 -0.00050
K3 0.00034 0.00011 0.00050
K4 -0.00089 -0.00073 -0.00040
Cs1 0.00470 -0.00298 -0.00280
Cs2 0.00032 -0.00073 -0.00028
Cs3 0.00087 0.00114 -0.00198
Au1 0.00039 -0.00157 -0.00329
Au2 0.00009 -0.00062 -0.00081
Hg1 0.00026 -0.00004 0.00097
Hg2 0.00051 -0.00017 0.00060
Hg3 -0.00011 0.00147 0.00107
Hg4 -0.00033 -0.00111 0.00024
Hg5 0.00030 -0.00085 -0.00198
Hg6 0.00062 0.00131 0.00249
Hg7 -0.00093 -0.00047 -0.00173
Hg8 -0.00064 -0.00004 0.00254
Hg9 -0.04382 -0.00939 -0.03921

Cl14 moved by 0.01500 -0.00001 0.00002; energy -203253.090804
Cl1 0.00366 -0.00810 -0.00290
Cl2 0.00030 -0.00081 0.00083
Cl3 0.00050 0.00163 -0.00026
Cl4 -0.00094 -0.00005 -0.00034
Cl5 0.00077 -0.00024 0.00009
Cl6 -0.00054 0.00102 0.00306
Cl7 0.00060 -0.00051 0.00089
Cl8 -0.00052 0.00027 -0.00063
Cl9 0.00441 0.00307 0.00264
Cl10 0.00116 -0.00222 -0.00261
Cl11 -0.00004 0.00009 0.00002
Cl12 -0.00094 0.00644 0.00305
Cl13 -0.00142 0.00126 -0.00151
Cl14 -0.17104 -0.02885 -0.03206
Cl15 0.00200 -0.00006 0.00078
Cl16 -0.00625 -0.00117 -0.00034
Cl17 -0.00087 0.00065 -0.00049
Cl18 0.00044 0.00057 0.00059
Cl19 -0.00046 0.00014 0.00046
Cl20 -0.00011 -0.00157 0.00076
Cl21 -0.00024 0.00068 -0.00049
Cl22 -0.00011 -0.00061 0.00055
Cl23 0.00071 0.00011 -0.00013
Cl24 0.00272 0.00017 -0.00305
Cl25 -0.00110 -0.00040 -0.00034
Cl26 0.00153 0.00057 0.00040
Cl27 -0.00083 0.00088 0.00104
K1 0.00027 0.00033 -0.00009
K2 -0.00009 -0.00102 -0.00127
K3 0.00004 0.00015 -0.00030
K4 0.00007 -0.00208 0.00068
Cs1 -0.00159 0.00042 0.00081
Cs2 -0.00020 -0.00082 -0.00076
Cs3 0.00119 -0.00189 -0.00219
Au1 -0.00042 0.00083 -0.00031
Au2 -0.00052 -0.00156 -0.00100
Hg1 0.00212 0.00095 0.00065
Hg2 -0.00086 -0.00016 -0.00086
Hg3 -0.00009 0.00154 -0.00053
Hg4 -0.00061 -0.00141 -0.00097
Hg5 0.16646 0.03389 0.03186
Hg6 -0.00109 0.00016 0.00146
Hg7 -0.00117 0.00027 0.00079
Hg8 0.00015 -0.00062 0.00114
Hg9 0.00295 -0.00195 0.00090

Cl14 moved by -0.01500 0.00001 -0.00002; energy -203253.090825
Cl1 -0.00442 0.00840 0.00214
Cl2 0.00051 -0.00062 0.00006
Cl3 -0.00043 0.00064 -0.00051
Cl4 0.00109 0.00050 0.00103
Cl5 0.00041 -0.00018 0.00068
Cl6 0.00167 0.00122 -0.00464
Cl7 -0.00151 -0.00024 -0.00249
Cl8 -0.00021 0.00013 -0.00111
Cl9 -0.00525 -0.00281 -0.00520
Cl10 -0.00011 0.00213 0.00284
Cl11 -0.00061 -0.00055 -0.00035
Cl12 0.00114 -0.00636 -0.00193
Cl13 0.00203 -0.00186 0.00060
Cl14 0.16266 0.02683 0.03088
Cl15 0.00175 -0.00014 0.00053
Cl16 0.00525 0.00147 0.00047
Cl17 -0.00083 0.00053 -0.00058
Cl18 -0.00059 -0.00014 -0.00057
Cl19 0.00000 -0.00012 -0.00050
Cl20 0.00035 -0.00106 0.00092
Cl21 -0.00030 0.00060 -0.00032
Cl22 -0.00040 -0.00064 0.00020
Cl23 0.00028 0.00013 -0.00016
Cl24 -0.00268 -0.00099 0.00407
Cl25 -0.00085 -0.00034 -0.00063
Cl26 -0.00118 0.00066 -0.00035
Cl27 -0.00066 0.00090 0.00090
K1 -0.00043 0.00042 -0.00042
K2 -0.00016 -0.00099 -0.00101
K3 0.00022 0.00006 0.00013
K4 -0.00160 0.00036 -0.00016
Cs1 0.00130 0.00083 0.00007
Cs2 0.00067 -0.00047 0.00038
Cs3 -0.00124 0.00201 0.00224
Au1 -0.00148 0.00001 -0.00069
Au2 0.00048 0.00011 -0.00038
Hg1 -0.00158 0.00047 0.00037
Hg2 0.00157 -0.00015 -0.00002
Hg3 -0.00007 0.00153 0.00000
Hg4 -0.00043 -0.00119 -0.00066
Hg5 -0.15426 -0.03077 -0.03000
Hg6 0.00196 0.00223 0.00236
Hg7 -0.00010 -0.00213 -0.00106
Hg8 -0.00021 -0.00054 0.00136
Hg9 -0.00175 0.00014 0.00150

Cl14 moved by -0.00061 0.01499 0.00000; energy -203253.091832
Cl1 -0.00272 0.00322 0.00038
Cl2 0.00049 -0.00062 0.00030
Cl3 -0.00003 0.00136 -0.00051
Cl4 0.00046 0.00092 0.00018
Cl5 0.00058 -0.00025 0.00031
Cl6 0.00046 0.00049 -0.00064
Cl7 -0.00115 -0.00044 -0.00178
Cl8 -0.00035 0.00027 -0.00065
Cl9 0.00073 0.00040 -0.00042
Cl10 -0.00093 0.00128 0.00214
Cl11 -0.00033 -0.00005 0.00001
Cl12 0.00101 0.00594 0.00280
Cl13 0.00101 0.00648 -0.00141
Cl14 -0.01951 -0.03214 -0.00919
Cl15 0.00187 -0.00010 0.00068
Cl16 -0.00037 -0.00395 0.00017
Cl17 -0.00073 0.00084 -0.00023
Cl18 0.00009 0.00059 0.00007
Cl19 -0.00017 -0.00019 0.00011
Cl20 0.00014 -0.00121 0.00076
Cl21 -0.00034 0.00062 -0.00019
Cl22 -0.00022 -0.00061 0.00042
Cl23 0.00055 0.00005 -0.00013
Cl24 0.00050 -0.00061 -0.00017
Cl25 -0.00099 -0.00041 -0.00055
Cl26 -0.00004 0.00089 -0.00001
Cl27 -0.00073 0.00085 0.00106
K1 -0.00008 0.00035 -0.00009
K2 -0.00010 -0.00099 -0.00127
K3 0.00017 0.00010 -0.00004
K4 -0.00392 0.00676 -0.00149
Cs1 0.00001 0.00102 0.00037
Cs2 0.00014 -0.00068 -0.00039
Cs3 -0.00086 0.00304 0.00400
Au1 -0.00079 0.00051 -0.00049
Au2 -0.00003 -0.00081 -0.00069
Hg1 0.00030 0.00042 -0.00039
Hg2 0.00060 0.00014 -0.00027
Hg3 -0.00015 0.00155 -0.00034
Hg4 -0.00064 -0.00134 -0.00095
Hg5 0.02515 0.01111 0.00316
Hg6 0.00070 0.00121 0.00147
Hg7 -0.00125 -0.00242 0.00022
Hg8 -0.00017 -0.00045 0.00130
Hg9 0.00166 -0.00313 0.00239

Cl14 moved by 0.00061 -0.01499 0.00000; energy -203253.091825
Cl1 0.00196 -0.00281 -0.00112
Cl2 0.00032 -0.00081 0.00059
Cl3 0.00010 0.00092 -0.00026
Cl4 -0.00030 -0.00046 0.00050
Cl5 0.00060 -0.00017 0.00046
Cl6 0.00069 0.00175 -0.00099
Cl7 0.00022 -0.00032 0.00018
Cl8 -0.00039 0.00013 -0.00109
Cl9 -0.00143 -0.00004 -0.00202
Cl10 0.00192 -0.00140 -0.00194
Cl11 -0.00029 -0.00038 -0.00033
Cl12 -0.00075 -0.00585 -0.00165
Cl13 -0.00048 -0.00739 0.00053
Cl14 0.02243 0.03286 0.01083
Cl15 0.00188 -0.00010 0.00063
Cl16 -0.00073 0.00417 -0.00010
Cl17 -0.00097 0.00034 -0.00084
Cl18 -0.00023 -0.00015 -0.00005
Cl19 -0.00030 0.00021 -0.00014
Cl20 0.00010 -0.00141 0.00092
Cl21 -0.00020 0.00066 -0.00062
Cl22 -0.00029 -0.00065 0.00034
Cl23 0.00043 0.00019 -0.00016
Cl24 -0.00050 -0.00022 0.00125
Cl25 -0.00096 -0.00033 -0.00042
Cl26 0.00040 0.00034 0.00007
Cl27 -0.00076 0.00093 0.00088
K1 -0.00008 0.00040 -0.00041
K2 -0.00015 -0.00102 -0.00101
K3 0.00009 0.00010 -0.00013
K4 0.00217 -0.00811 0.00191
Cs1 -0.00027 0.00023 0.00051
Cs2 0.00032 -0.00061 0.00002
Cs3 0.00086 -0.00300 -0.00413
Au1 -0.00112 0.00033 -0.00051
Au2 0.00000 -0.00063 -0.00069
Hg1 0.00027 0.00100 0.00140
Hg2 0.00012 -0.00044 -0.00062
Hg3 -0.00001 0.00152 -0.00019
Hg4 -0.00039 -0.00127 -0.00068
Hg5 -0.02405 -0.01085 -0.00396
Hg6 0.00017 0.00116 0.00233
Hg7 -0.00006 0.00055 -0.00048
Hg8 0.00012 -0.00071 0.00120
Hg9 -0.00047 0.00133 -0.00001

Cl14 moved by -0.00189 -0.00304 0.01457; energy -203253.091936
Cl1 -0.00025 0.00034 -0.00151
Cl2 0.00006 -0.00091 0.00131
Cl3 -0.00001 0.00081 -0.00045
Cl4 -0.00029 -0.00019 0.00003
Cl5 0.00068 -0.00018 0.00077
Cl6 0.00148 0.00152 0.00349
Cl7 0.00146 -0.00061 0.00173
Cl8 -0.00031 0.00028 -0.00069
Cl9 0.00063 0.00064 -0.00100
Cl10 -0.00109 0.00184 0.00177
Cl11 -0.00043 -0.00020 -0.00011
Cl12 0.00063 0.00079 -0.00021
Cl13 -0.00023 -0.00297 -0.00106
Cl14 -0.00235 -0.00026 -0.01850
Cl15 0.00207 -0.00006 0.00094
Cl16 0.00007 0.00106 -0.00415
Cl17 -0.00072 0.00082 0.00001
Cl18 0.00007 0.00015 -0.00009
Cl19 -0.00023 0.00024 0.00032
Cl20 -0.00012 -0.00158 0.00097
Cl21 -0.00047 0.00071 0.00009
Cl22 -0.00015 -0.00061 0.00065
Cl23 0.00045 0.00014 0.00008
Cl24 -0.00147 -0.00099 0.00175
Cl25 -0.00100 -0.00029 0.00010
Cl26 0.00006 0.00056 -0.00040
Cl27 -0.00064 0.00093 0.00132
K1 -0.00002 0.00054 -0.00079
K2 -0.00010 -0.00108 -0.00156
K3 -0.00013 0.00026 -0.00067
K4 0.00022 -0.00336 0.00154
Cs1 -0.00049 0.00018 0.00127
Cs2 0.00016 -0.00074 -0.00023
Cs3 -0.00090 0.00353 0.00518
Au1 -0.00078 0.00098 -0.00059
Au2 0.00020 -0.00022 -0.00056
Hg1 0.00018 0.00009 0.00004
Hg2 -0.00034 -0.00061 -0.00119
Hg3 -0.00014 0.00144 -0.00101
Hg4 -0.00074 -0.00135 -0.00150
Hg5 0.00434 -0.00115 0.00747
Hg6 0.00059 0.00115 0.00225
Hg7 -0.00037 -0.00062 0.00105
Hg8 0.00041 -0.00069 0.00032
Hg9 0.00002 -0.00033 0.00179

Cl14 moved by 0.00189 0.00304 -0.01457; energy -203253.091922
Cl1 -0.00056 0.00008 0.00078
Cl2 0.00075 -0.00051 -0.00042
Cl3 0.00008 0.00147 -0.00031
Cl4 0.00045 0.00065 0.00065
Cl5 0.00050 -0.00024 0.00000
Cl6 -0.00028 0.00074 -0.00500
Cl7 -0.00244 -0.00013 -0.00341
Cl8 -0.00042 0.00012 -0.00105
Cl9 -0.00134 -0.00029 -0.00143
Cl10 0.00207 -0.00193 -0.00158
Cl11 -0.00020 -0.00023 -0.00020
Cl12 -0.00041 -0.00079 0.00130
Cl13 0.00081 0.00230 0.00014
Cl14 0.00539 0.00106 0.02018
Cl15 0.00169 -0.00014 0.00037
Cl16 -0.00118 -0.00081 0.00421
Cl17 -0.00098 0.00036 -0.00108
Cl18 -0.00021 0.00028 0.00010
Cl19 -0.00024 -0.00022 -0.00035
Cl20 0.00036 -0.00105 0.00071
Cl21 -0.00007 0.00057 -0.00091
Cl22 -0.00036 -0.00065 0.00011
Cl23 0.00053 0.00011 -0.00037
Cl24 0.00150 0.00017 -0.00068
Cl25 -0.00096 -0.00045 -0.00107
Cl26 0.00030 0.00067 0.00046
Cl27 -0.00085 0.00085 0.00062
K1 -0.00014 0.00020 0.00028
K2 -0.00014 -0.00093 -0.00072
K3 0.00039 -0.00005 0.00050
K4 -0.00174 0.00158 -0.00099
Cs1 0.00022 0.00106 -0.00039
Cs2 0.00031 -0.00055 -0.00013
Cs3 0.00091 -0.00360 -0.00533
Au1 -0.00112 -0.00014 -0.00040
Au2 -0.00024 -0.00123 -0.00082
Hg1 0.00039 0.00133 0.00099
Hg2 0.00106 0.00032 0.00030
Hg3 -0.00001 0.00164 0.00048
Hg4 -0.00029 -0.00126 -0.00013
Hg5 -0.00356 0.00160 -0.00837
Hg6 0.00028 0.00123 0.00154
Hg7 -0.00092 -0.00126 -0.00133
Hg8 -0.00045 -0.00047 0.00218
Hg9 0.00118 -0.00145 0.00060

Cl15 moved by 0.01500 -0.00001 0.00002; energy -203253.091120
Cl1 -0.00045 0.00021 -0.00019
Cl2 0.00465 -0.00932 -0.00061
Cl3 -0.00031 0.00103 0.00026
Cl4 0.00032 0.00028 0.00060
Cl5 -0.00052 0.00051 -0.00049
Cl6 0.00099 0.00143 -0.00035
Cl7 -0.00004 0.00000 -0.00016
Cl8 0.00179 -0.00031 0.00092
Cl9 -0.00043 0.00019 -0.00083
Cl10 0.00048 -0.00010 -0.00017
Cl11 -0.00040 -0.00066 -0.00100
Cl12 0.00003 0.00005 0.00091
Cl13 0.00041 -0.00027 -0.00024
Cl14 0.00116 0.00024 0.00086
Cl15 -0.12876 -0.00516 -0.06596
Cl16 -0.00068 0.00011 0.00013
Cl17 -0.00760 0.00200 -0.00322
Cl18 -0.00019 0.00026 0.00020
Cl19 -0.00144 0.00653 0.00361
Cl20 0.00051 -0.00110 0.00074
Cl21 0.00694 0.00206 -0.00577
Cl22 -0.00148 -0.00044 -0.00064
Cl23 0.00041 -0.00056 -0.00132
Cl24 -0.00006 -0.00050 0.00057
Cl25 0.00505 0.00105 0.00148
Cl26 0.00018 0.00064 0.00023
Cl27 0.00053 0.00041 0.00115
K1 -0.00096 0.00010 0.00007
K2 0.00434 -0.00343 -0.00212
K3 0.00105 -0.00141 -0.00020
K4 -0.00077 -0.00094 -0.00001
Cs1 -0.00015 0.00065 0.00027
Cs2 0.00139 -0.00019 -0.00112
Cs3 -0.00034 0.00003 -0.00043
Au1 -0.00137 0.00013 -0.00028
Au2 0.00014 -0.00064 -0.00060
Hg1 -0.00152 0.00014 0.00068
Hg2 0.00197 -0.00130 -0.00092
Hg3 -0.00052 0.00198 0.00083
Hg4 0.11611 0.00529 0.07012
Hg5 0.00092 0.00030 -0.00075
Hg6 0.00169 0.00159 0.00163
Hg7 -0.00066 -0.00103 -0.00047
Hg8 -0.00295 0.00115 0.00188
Hg9 0.00055 -0.00097 0.00072

Cl15 moved by -0.01500 0.00001 -0.00002; energy -203253.091092
Cl1 -0.00034 0.00017 -0.00056
Cl2 -0.00384 0.00781 0.00152
Cl3 0.00038 0.00125 -0.00103
Cl4 -0.00017 0.00017 0.00008
Cl5 0.00171 -0.00093 0.00125
Cl6 0.00015 0.00081 -0.00125
Cl7 -0.00089 -0.00075 -0.00144
Cl8 -0.00254 0.00073 -0.00269
Cl9 -0.00026 0.00017 -0.00160
Cl10 0.00054 -0.00004 0.00034
Cl11 -0.00021 0.00023 0.00070
Cl12 0.00019 0.00002 0.00021
Cl13 0.00017 -0.00037 -0.00067
Cl14 0.00091 0.00024 0.00043
Cl15 0.12690 0.00405 0.06258
Cl16 -0.00055 0.00010 -0.00009
Cl17 0.00600 -0.00080 0.00231
Cl18 0.00006 0.00018 -0.00018
Cl19 0.00096 -0.00651 -0.00363
Cl20 -0.00028 -0.00153 0.00093
Cl21 -0.00740 -0.00074 0.00488
Cl22 0.00096 -0.00083 0.00140
Cl23 0.00056 0.00081 0.00102
Cl24 0.00008 -0.00033 0.00049
Cl25 -0.00718 -0.00186 -0.00250
Cl26 0.00019 0.00059 -0.00017
Cl27 -0.00204 0.00138 0.00079
K1 0.00081 0.00065 -0.00058
K2 -0.00502 0.00165 -0.00008
K3 -0.00081 0.00165 0.00004
K4 -0.00073 -0.00085 0.00054
Cs1 -0.00010 0.00060 0.00060
Cs2 -0.00093 -0.00108 0.00073
Cs3 0.00033 0.00008 0.00046
Au1 -0.00053 0.00071 -0.00072
Au2 -0.00018 -0.00081 -0.00078
Hg1 0.00211 0.00129 0.00035
Hg2 -0.00126 0.00101 0.00005
Hg3 0.00039 0.00110 -0.00136
Hg4 -0.11110 -0.00720 -0.06717
Hg5 0.00087 0.00038 0.00012
Hg6 -0.00086 0.00077 0.00217
Hg7 -0.00065 -0.00083 0.00021
Hg8 0.00295 -0.00232 0.00063
Hg9 0.00065 -0.00082 0.00167

Cl15 moved by -0.00061 0.01499 0.00000; energy -203253.091892
Cl1 -0.00046 0.00018 -0.00019
Cl2 -0.00270 0.00375 -0.00003
Cl3 0.00002 0.00101 -0.00049
Cl4 0.00012 0.00019 0.00040
Cl5 0.00030 0.00087 -0.00044
Cl6 0.00066 0.00106 -0.00068
Cl7 -0.00026 -0.00001 -0.00076
Cl8 -0.00080 0.00035 -0.00141
Cl9 -0.00031 0.00026 -0.00091
Cl10 0.00047 -0.00019 0.00000
Cl11 -0.00054 -0.00025 0.00006
Cl12 0.00012 0.00007 0.00052
Cl13 0.00030 -0.00029 -0.00038
Cl14 0.00106 0.00024 0.00068
Cl15 0.00291 -0.02275 -0.00711
Cl16 -0.00062 0.00007 0.00004
Cl17 -0.00232 -0.00277 -0.00155
Cl18 -0.00006 0.00032 0.00024
Cl19 0.00003 0.00487 0.00303
Cl20 0.00015 -0.00107 0.00084
Cl21 0.00101 0.00014 -0.00146
Cl22 0.00064 0.00214 -0.00021
Cl23 -0.00047 0.00044 0.00062
Cl24 0.00002 -0.00036 0.00047
Cl25 0.00033 -0.00021 0.00005
Cl26 0.00019 0.00063 0.00000
Cl27 -0.00095 0.00128 0.00089
K1 -0.00010 0.00038 0.00007
K2 -0.00426 0.00106 -0.00002
K3 0.00044 0.00713 0.00253
K4 -0.00074 -0.00091 0.00025
Cs1 -0.00011 0.00057 0.00024
Cs2 0.00029 -0.00012 -0.00005
Cs3 -0.00018 0.00009 -0.00015
Au1 -0.00106 0.00034 -0.00045
Au2 0.00002 -0.00075 -0.00062
Hg1 0.00025 0.00097 0.00079
Hg2 0.00081 -0.00213 0.00061
Hg3 -0.00095 -0.00008 -0.00033
Hg4 0.00458 0.00354 0.00251
Hg5 0.00090 0.00034 -0.00041
Hg6 0.00074 0.00118 0.00120
Hg7 -0.00069 -0.00088 -0.00017
Hg8 0.00067 0.00030 0.00079
Hg9 0.00057 -0.00100 0.00098

Cl15 moved by 0.00061 -0.01499 0.00000; energy -203253.091895
Cl1 -0.00033 0.00019 -0.00056
Cl2 0.00355 -0.00519 0.00095
Cl3 0.00006 0.00128 -0.00028
Cl4 0.00003 0.00026 0.00028
Cl5 0.00089 -0.00132 0.00122
Cl6 0.00049 0.00118 -0.00091
Cl7 -0.00067 -0.00075 -0.00084
Cl8 0.00006 0.00005 -0.00033
Cl9 -0.00038 0.00010 -0.00152
Cl10 0.00056 0.00006 0.00017
Cl11 -0.00009 -0.00018 -0.00038
Cl12 0.00009 0.00000 0.00060
Cl13 0.00028 -0.00035 -0.00054
Cl14 0.00100 0.00023 0.00061
Cl15 0.00165 0.02315 0.00909
Cl16 -0.00061 0.00014 0.00000
Cl17 0.00074 0.00393 0.00055
Cl18 -0.00009 0.00011 -0.00022
Cl19 -0.00047 -0.00488 -0.00305
Cl20 0.00008 -0.00156 0.00084
Cl21 -0.00159 0.00113 0.00068
Cl22 -0.00111 -0.00331 0.00094
Cl23 0.00146 -0.00019 -0.00092
Cl24 0.00000 -0.00046 0.00059
Cl25 -0.00233 -0.00054 -0.00102
Cl26 0.00018 0.00061 0.00005
Cl27 -0.00055 0.00049 0.00106
K1 -0.00005 0.00036 -0.00057
K2 0.00392 -0.00309 -0.00225
K3 -0.00023 -0.00739 -0.00293
K4 -0.00076 -0.00088 0.00028
Cs1 -0.00014 0.00068 0.00064
Cs2 0.00017 -0.00117 -0.00033
Cs3 0.00017 0.00002 0.00018
Au1 -0.00083 0.00051 -0.00055
Au2 -0.00006 -0.00070 -0.00077
Hg1 0.00033 0.00045 0.00022
Hg2 -0.00011 0.00184 -0.00150
Hg3 0.00079 0.00316 -0.00022
Hg4 -0.00641 -0.00625 -0.00466
Hg5 0.00090 0.00034 -0.00022
Hg6 0.00011 0.00119 0.00261
Hg7 -0.00061 -0.00098 -0.00009
Hg8 -0.00070 -0.00148 0.00170
Hg9 0.00063 -0.00079 0.00140

Cl15 moved by -0.00189 -0.00304 0.01457; energy -203253.091840
Cl1 -0.00062 0.00022 0.00028
Cl2 0.00267 -0.00396 -0.00153
Cl3 -0.00019 0.00084 0.00079
Cl4 0.00009 0.00026 0.00067
Cl5 0.00009 -0.00056 0.00005
Cl6 0.00075 0.00129 -0.00056
Cl7 -0.00008 -0.00010 -0.00047
Cl8 0.00062 -0.00033 0.00005
Cl9 -0.00026 0.00028 -0.00072
Cl10 0.00045 -0.00003 0.00035
Cl11 -0.00046 0.00023 0.00049
Cl12 -0.00004 0.00000 0.00125
Cl13 0.00039 -0.00028 -0.00011
Cl14 0.00113 0.00026 0.00092
Cl15 -0.04399 -0.00542 -0.03814
Cl16 -0.00052 0.00019 0.00038
Cl17 -0.00151 0.00181 -0.00512
Cl18 0.00004 0.00022 0.00037
Cl19 0.00010 0.00523 0.00183
Cl20 0.00020 -0.00129 0.00082
Cl21 -0.00124 0.00022 -0.00102
Cl22 -0.00130 -0.00207 -0.00028
Cl23 -0.00122 0.00103 0.00040
Cl24 -0.00020 -0.00052 0.00078
Cl25 -0.00020 -0.00008 -0.00077
Cl26 0.00027 0.00067 0.00065
Cl27 -0.00049 0.00072 0.00063
K1 0.00002 0.00056 -0.00007
K2 -0.00254 0.00044 0.00044
K3 0.00023 0.00042 0.00095
K4 -0.00086 -0.00088 -0.00034
Cs1 -0.00011 0.00055 -0.00015
Cs2 0.00023 -0.00036 -0.00100
Cs3 -0.00016 0.00001 -0.00047
Au1 -0.00108 0.00029 -0.00038
Au2 0.00024 -0.00029 -0.00082
Hg1 0.00004 0.00049 -0.00010
Hg2 0.00043 -0.00083 -0.00061
Hg3 0.00012 0.00226 0.00184
Hg4 0.04731 0.00049 0.03723
Hg5 0.00084 0.00015 -0.00105
Hg6 0.00061 0.00078 0.00076
Hg7 -0.00058 -0.00098 -0.00111
Hg8 0.00029 -0.00103 0.00257
Hg9 0.00051 -0.00087 0.00036

Cl15 moved by 0.00189 0.00304 -0.01457; energy -203253.091826
Cl1 -0.00017 0.00016 -0.00103
Cl2 -0.00189 0.00258 0.00242
Cl3 0.00026 0.00144 -0.00155
Cl4 0.00005 0.00020 0.00001
Cl5 0.00110 0.00013 0.00073
Cl6 0.00039 0.00095 -0.00103
Cl7 -0.00085 -0.00066 -0.00114
Cl8 -0.00138 0.00074 -0.00181
Cl9 -0.00043 0.00008 -0.00171
Cl10 0.00057 -0.00011 -0.00018
Cl11 -0.00017 -0.00066 -0.00079
Cl12 0.00025 0.00007 -0.00013
Cl13 0.00019 -0.00036 -0.00081
Cl14 0.00094 0.00021 0.00037
Cl15 0.04661 0.00488 0.03963
Cl16 -0.00072 0.00002 -0.00034
Cl17 -0.00002 -0.00061 0.00408
Cl18 -0.00018 0.00022 -0.00034
Cl19 -0.00056 -0.00523 -0.00187
Cl20 0.00004 -0.00134 0.00086
Cl21 0.00069 0.00105 0.00025
Cl22 0.00080 0.00084 0.00105
Cl23 0.00224 -0.00081 -0.00071
Cl24 0.00022 -0.00030 0.00028
Cl25 -0.00175 -0.00066 -0.00019
Cl26 0.00010 0.00057 -0.00060
Cl27 -0.00101 0.00106 0.00131
K1 -0.00018 0.00019 -0.00043
K2 0.00233 -0.00247 -0.00276
K3 0.00002 -0.00017 -0.00111
K4 -0.00064 -0.00091 0.00088
Cs1 -0.00014 0.00070 0.00103
Cs2 0.00026 -0.00090 0.00056
Cs3 0.00015 0.00010 0.00050
Au1 -0.00082 0.00056 -0.00062
Au2 -0.00028 -0.00116 -0.00056
Hg1 0.00054 0.00093 0.00112
Hg2 0.00027 0.00054 -0.00027
Hg3 -0.00028 0.00081 -0.00239
Hg4 -0.04739 -0.00287 -0.03895
Hg5 0.00096 0.00054 0.00043
Hg6 0.00024 0.00159 0.00304
Hg7 -0.00072 -0.00088 0.00085
Hg8 -0.00034 -0.00013 -0.00010
Hg9 0.00070 -0.00092 0.00203

Cl16 moved by 0.01500 -0.00001 0.00002; energy -203253.090815
Cl1 -0.00175 0.00663 0.00177
Cl2 0.00030 -0.00080 0.00082
Cl3 -0.00014 0.00093 -0.00054
Cl4 0.00039 0.00048 0.00089
Cl5 0.00042 -0.00028 0.00057
Cl6 0.00279 0.00144 -0.00388
Cl7 -0.00018 -0.00034 -0.00066
Cl8 -0.00019 0.00029 -0.00089
Cl9 -0.00013 -0.00098 -0.00263
Cl10 0.00555 0.00247 0.00372
Cl11 -0.00043 -0.00014 0.00004
Cl12 0.00526 -0.01003 -0.00311
Cl13 0.00188 -0.00059 -0.00009
Cl14 -0.00484 0.00013 0.00048
Cl15 0.00181 -0.00011 0.00075
Cl16 -0.16444 -0.02725 -0.03327
Cl17 -0.00071 0.00060 -0.00036
Cl18 -0.00109 -0.00018 -0.00078
Cl19 -0.00019 0.00006 -0.00005
Cl20 0.00067 -0.00090 0.00116
Cl21 -0.00035 0.00073 0.00000
Cl22 -0.00024 -0.00052 0.00052
Cl23 0.00131 0.00007 0.00076
Cl24 -0.00146 -0.00066 0.00555
Cl25 -0.00087 -0.00038 -0.00067
Cl26 -0.00182 0.00401 -0.00143
Cl27 -0.00063 0.00092 0.00112
K1 -0.00017 0.00047 -0.00052
K2 -0.00015 -0.00099 -0.00126
K3 0.00040 0.00010 0.00000
K4 -0.00285 -0.00152 0.00080
Cs1 0.00275 -0.00548 0.00237
Cs2 0.00118 -0.00229 -0.00215
Cs3 -0.00037 -0.00014 -0.00053
Au1 -0.00140 -0.00040 -0.00071
Au2 0.00065 -0.00035 -0.00021
Hg1 -0.00181 0.00013 0.00040
Hg2 0.00045 -0.00018 -0.00053
Hg3 -0.00021 0.00149 -0.00049
Hg4 -0.00057 -0.00131 -0.00107
Hg5 0.15815 0.03596 0.02918
Hg6 0.00176 0.00131 0.00205
Hg7 0.00229 -0.00232 -0.00003
Hg8 -0.00100 -0.00056 0.00082
Hg9 -0.00004 0.00049 0.00209

Cl16 moved by -0.01500 0.00001 -0.00002; energy -203253.090781
Cl1 0.00097 -0.00625 -0.00252
Cl2 0.00051 -0.00063 0.00007
Cl3 0.00020 0.00135 -0.00023
Cl4 -0.00023 -0.00002 -0.00020
Cl5 0.00076 -0.00014 0.00020
Cl6 -0.00165 0.00078 0.00232
Cl7 -0.00075 -0.00041 -0.00095
Cl8 -0.00052 0.00012 -0.00083
Cl9 -0.00058 0.00132 0.00017
Cl10 -0.00435 -0.00251 -0.00341
Cl11 -0.00020 -0.00029 -0.00035
Cl12 -0.00510 0.01020 0.00425
Cl13 -0.00129 -0.00005 -0.00082
Cl14 0.00666 0.00024 0.00072
Cl15 0.00194 -0.00009 0.00056
Cl16 0.17359 0.03046 0.03577
Cl17 -0.00099 0.00058 -0.00071
Cl18 0.00095 0.00062 0.00080
Cl19 -0.00028 -0.00004 0.00003
Cl20 -0.00043 -0.00171 0.00052
Cl21 -0.00020 0.00055 -0.00081
Cl22 -0.00028 -0.00074 0.00023
Cl23 -0.00033 0.00017 -0.00104
Cl24 0.00150 -0.00017 -0.00450
Cl25 -0.00109 -0.00036 -0.00030
Cl26 0.00213 -0.00280 0.00149
Cl27 -0.00087 0.00086 0.00083
K1 0.00000 0.00028 0.00001
K2 -0.00010 -0.00103 -0.00102
K3 -0.00013 0.00011 -0.00016
K4 0.00132 -0.00030 -0.00025
Cs1 -0.00294 0.00657 -0.00145
Cs2 -0.00069 0.00098 0.00175
Cs3 0.00034 0.00025 0.00056
Au1 -0.00050 0.00124 -0.00029
Au2 -0.00069 -0.00110 -0.00117
Hg1 0.00235 0.00127 0.00059
Hg2 0.00027 -0.00012 -0.00035
Hg3 0.00006 0.00159 -0.00005
Hg4 -0.00046 -0.00129 -0.00056
Hg5 -0.16663 -0.03812 -0.03236
Hg6 -0.00087 0.00106 0.00175
Hg7 -0.00358 0.00048 -0.00026
Hg8 0.00095 -0.00059 0.00167
Hg9 0.00122 -0.00230 0.00030

Cl16 moved by -0.00061 0.01499 0.00000; energy -203253.091771
Cl1 0.00000 0.00665 0.00176
Cl2 0.00046 -0.00064 0.00037
Cl3 0.00006 0.00122 -0.00050
Cl4 0.00024 0.00062 0.00041
Cl5 0.00055 -0.00026 0.00034
Cl6 0.00109 0.00091 -0.00156
Cl7 -0.00038 -0.00043 -0.00075
Cl8 -0.00038 0.00029 -0.00063
Cl9 -0.00096 0.00080 -0.00035
Cl10 0.00144 0.00009 0.00076
Cl11 -0.00029 -0.00011 0.00003
Cl12 -0.00347 0.00371 0.00175
Cl13 -0.00013 0.00016 -0.00044
Cl14 -0.00012 -0.00386 0.00057
Cl15 0.00189 -0.00014 0.00073
Cl16 -0.02294 -0.04044 -0.00991
Cl17 -0.00081 0.00061 -0.00050
Cl18 0.00012 0.00065 -0.00006
Cl19 -0.00031 0.00000 0.00018
Cl20 -0.00001 -0.00104 0.00055
Cl21 -0.00023 0.00048 -0.00026
Cl22 -0.00013 -0.00036 0.00070
Cl23 0.00025 0.00002 -0.00043
Cl24 -0.00026 -0.00123 0.00117
Cl25 -0.00097 -0.00042 -0.00057
Cl26 0.00237 0.01018 -0.00140
Cl27 -0.00075 0.00089 0.00100
K1 -0.00004 0.00038 -0.00022
K2 -0.00011 -0.00097 -0.00124
K3 0.00016 0.00007 0.00006
K4 -0.00097 -0.00084 0.00041
Cs1 -0.00755 0.01268 -0.00298
Cs2 -0.00028 0.00232 0.00424
Cs3 -0.00014 0.00004 -0.00020
Au1 -0.00093 0.00034 -0.00049
Au2 0.00024 -0.00054 -0.00073
Hg1 0.00055 0.00090 -0.00012
Hg2 0.00022 -0.00002 -0.00042
Hg3 -0.00023 0.00150 -0.00038
Hg4 -0.00057 -0.00131 -0.00090
Hg5 0.03238 0.01216 0.00479
Hg6 0.00059 0.00089 0.00126
Hg7 0.00019 -0.00316 0.00084
Hg8 0.00003 -0.00035 0.00143
Hg9 0.00014 -0.00245 0.00172

Cl16 moved by 0.00061 -0.01499 0.00000; energy -203253.091769
Cl1 -0.00082 -0.00632 -0.00254
Cl2 0.00035 -0.00078 0.00052
Cl3 0.00002 0.00106 -0.00026
Cl4 -0.00009 -0.00017 0.00026
Cl5 0.00062 -0.00016 0.00044
Cl6 0.00007 0.00133 -0.00005
Cl7 -0.00055 -0.00032 -0.00085
Cl8 -0.00035 0.00011 -0.00110
Cl9 0.00028 -0.00044 -0.00209
Cl10 -0.00040 -0.00022 -0.00056
Cl11 -0.00033 -0.00032 -0.00034
Cl12 0.00362 -0.00365 -0.00063
Cl13 0.00072 -0.00080 -0.00048
Cl14 0.00205 0.00436 0.00069
Cl15 0.00187 -0.00007 0.00058
Cl16 0.02085 0.04030 0.00957
Cl17 -0.00089 0.00058 -0.00057
Cl18 -0.00027 -0.00022 0.00008
Cl19 -0.00016 0.00002 -0.00020
Cl20 0.00025 -0.00158 0.00114
Cl21 -0.00031 0.00080 -0.00055
Cl22 -0.00038 -0.00090 0.00006
Cl23 0.00074 0.00022 0.00014
Cl24 0.00028 0.00040 -0.00006
Cl25 -0.00098 -0.00032 -0.00040
Cl26 -0.00189 -0.00860 0.00141
Cl27 -0.00075 0.00088 0.00095
K1 -0.00012 0.00036 -0.00028
K2 -0.00014 -0.00104 -0.00104
K3 0.00010 0.00014 -0.00023
K4 -0.00053 -0.00095 0.00013
Cs1 0.00770 -0.01192 0.00402
Cs2 0.00073 -0.00355 -0.00445
Cs3 0.00012 0.00007 0.00023
Au1 -0.00097 0.00050 -0.00051
Au2 -0.00028 -0.00090 -0.00066
Hg1 0.00001 0.00053 0.00112
Hg2 0.00049 -0.00028 -0.00046
Hg3 0.00007 0.00157 -0.00016
Hg4 -0.00046 -0.00129 -0.00074
Hg5 -0.03003 -0.01102 -0.00529
Hg6 0.00027 0.00148 0.00254
Hg7 -0.00151 0.00132 -0.00112
Hg8 -0.00008 -0.00081 0.00106
Hg9 0.00106 0.00066 0.00066

Cl16 moved by -0.00189 -0.00304 0.01457; energy -203253.091935
Cl1 0.00008 0.00092 -0.00126
Cl2 0.00008 -0.00089 0.00124
Cl3 -0.00026 0.00077 -0.00027
Cl4 0.00031 0.00013 0.00019
Cl5 0.00052 -0.00014 0.00104
Cl6 -0.00079 0.00062 0.00035
Cl7 -0.00054 -0.00033 -0.00064
Cl8 -0.00049 0.00022 -0.00083
Cl9 -0.00115 0.00121 -0.00043
Cl10 0.00127 0.00026 0.00009
Cl11 -0.00023 -0.00017 0.00002
Cl12 0.00003 0.00064 -0.00074
Cl13 0.00034 -0.00043 -0.00094
Cl14 0.00158 0.00118 -0.00354
Cl15 0.00200 -0.00007 0.00101
Cl16 -0.00744 0.00112 -0.01866
Cl17 -0.00076 0.00060 -0.00026
Cl18 -0.00032 -0.00001 -0.00033
Cl19 -0.00048 0.00011 0.00050
Cl20 0.00006 -0.00161 0.00086
Cl21 -0.00026 0.00081 -0.00002
Cl22 -0.00007 -0.00034 0.00100
Cl23 0.00162 0.00007 0.00085
Cl24 0.00140 0.00025 0.00659
Cl25 -0.00090 -0.00033 -0.00006
Cl26 -0.00103 -0.00330 -0.00073
Cl27 -0.00057 0.00094 0.00128
K1 -0.00043 0.00058 -0.00090
K2 -0.00016 -0.00107 -0.00155
K3 0.00017 0.00025 -0.00063
K4 -0.00054 -0.00091 0.00079
Cs1 0.00275 -0.00390 0.00185
Cs2 -0.00024 0.00325 0.00555
Cs3 -0.00015 -0.00008 0.00003
Au1 -0.00079 0.00097 -0.00042
Au2 0.00020 -0.00020 -0.00063
Hg1 0.00045 0.00054 0.00085
Hg2 0.00088 -0.00033 -0.00134
Hg3 -0.00033 0.00152 -0.00102
Hg4 -0.00058 -0.00142 -0.00157
Hg5 0.00521 -0.00028 0.00771
Hg6 0.00043 0.00079 0.00155
Hg7 -0.00111 -0.00037 0.00075
Hg8 -0.00049 -0.00081 0.00037
Hg9 0.00072 -0.00072 0.00231

Cl16 moved by 0.00189 0.00304 -0.01457; energy -203253.091934
Cl1 -0.00087 -0.00048 0.00053
Cl2 0.00073 -0.00054 -0.00035
Cl3 0.00033 0.00151 -0.00050
Cl4 -0.00015 0.00033 0.00050
Cl5 0.00065 -0.00028 -0.00027
Cl6 0.00192 0.00161 -0.00195
Cl7 -0.00039 -0.00042 -0.00095
Cl8 -0.00024 0.00018 -0.00091
Cl9 0.00048 -0.00086 -0.00201
Cl10 -0.00023 -0.00038 0.00009
Cl11 -0.00039 -0.00026 -0.00032
Cl12 0.00021 -0.00064 0.00183
Cl13 0.00025 -0.00021 0.00003
Cl14 0.00036 -0.00073 0.00482
Cl15 0.00176 -0.00013 0.00030
Cl16 0.00528 -0.00130 0.01844
Cl17 -0.00094 0.00059 -0.00081
Cl18 0.00017 0.00044 0.00035
Cl19 0.00001 -0.00009 -0.00052
Cl20 0.00018 -0.00102 0.00081
Cl21 -0.00028 0.00047 -0.00079
Cl22 -0.00044 -0.00091 -0.00023
Cl23 -0.00062 0.00017 -0.00111
Cl24 -0.00146 -0.00111 -0.00566
Cl25 -0.00106 -0.00041 -0.00091
Cl26 0.00140 0.00457 0.00080
Cl27 -0.00092 0.00084 0.00066
K1 0.00027 0.00016 0.00039
K2 -0.00009 -0.00095 -0.00073
K3 0.00010 -0.00005 0.00047
K4 -0.00096 -0.00088 -0.00026
Cs1 -0.00298 0.00515 -0.00101
Cs2 0.00070 -0.00434 -0.00573
Cs3 0.00013 0.00020 -0.00001
Au1 -0.00111 -0.00013 -0.00058
Au2 -0.00024 -0.00124 -0.00078
Hg1 0.00010 0.00088 0.00018
Hg2 -0.00018 0.00003 0.00045
Hg3 0.00017 0.00156 0.00049
Hg4 -0.00045 -0.00118 -0.00006
Hg5 -0.00238 0.00121 -0.00809
Hg6 0.00043 0.00158 0.00224
Hg7 -0.00019 -0.00150 -0.00103
Hg8 0.00043 -0.00035 0.00212
Hg9 0.00048 -0.00106 0.00008

Cl17 moved by 0.01500 -0.00001 0.00002; energy -203253.091158
Cl1 -0.00055 0.00038 0.00015
Cl2 -0.00120 0.00785 0.00339
Cl3 0.00245 0.00190 -0.00265
Cl4 0.00216 -0.00011 0.00301
Cl5 0.00219 -0.00079 0.00072
Cl6 0.00061 0.00118 -0.00079
Cl7 -0.00183 -0.00089 -0.00190
Cl8 -0.00053 0.00010 -0.00110
Cl9 -0.00005 0.00045 -0.00132
Cl10 0.00055 0.00001 0.00049
Cl11 0.00687 0.00346 0.00409
Cl12 -0.00015 -0.00003 0.00130
Cl13 0.00023 -0.00031 -0.00025
Cl14 0.00101 0.00036 0.00080
Cl15 -0.00497 -0.00191 -0.00146
Cl16 -0.00048 0.00015 0.00014
Cl17 -0.11912 0.00332 -0.06160
Cl18 0.00010 0.00025 0.00028
Cl19 0.00549 -0.01197 -0.00442
Cl20 -0.00005 -0.00148 0.00095
Cl21 -0.00387 -0.00013 0.00353
Cl22 0.00023 -0.00034 0.00107
Cl23 0.00055 0.00019 0.00030
Cl24 0.00046 -0.00009 0.00069
Cl25 -0.00088 -0.00167 -0.00297
Cl26 0.00033 0.00061 -0.00008
Cl27 -0.00223 0.00180 -0.00003
K1 0.00179 -0.00205 0.00019
K2 0.00146 -0.00041 -0.00173
K3 -0.00042 -0.00002 -0.00042
K4 -0.00045 -0.00083 0.00028
Cs1 -0.00012 0.00059 0.00018
Cs2 0.00012 -0.00062 -0.00070
Cs3 0.00059 -0.00158 -0.00108
Au1 -0.00082 0.00049 -0.00046
Au2 -0.00042 -0.00152 -0.00104
Hg1 0.00092 0.00074 -0.00021
Hg2 -0.00041 0.00197 0.00111
Hg3 0.00199 0.00082 -0.00073
Hg4 0.10918 0.00271 0.05973
Hg5 0.00078 0.00027 -0.00055
Hg6 -0.00216 -0.00006 0.00194
Hg7 -0.00202 -0.00119 -0.00077
Hg8 0.00208 -0.00063 0.00123
Hg9 0.00058 -0.00094 0.00069

Cl17 moved by -0.01500 0.00001 -0.00002; energy -203253.091155
Cl1 -0.00025 -0.00001 -0.00089
Cl2 0.00203 -0.00929 -0.00250
Cl3 -0.00241 0.00036 0.00192
Cl4 -0.00201 0.00055 -0.00230
Cl5 -0.00100 0.00037 0.00004
Cl6 0.00054 0.00106 -0.00080
Cl7 0.00090 0.00015 0.00029
Cl8 -0.00021 0.00030 -0.00064
Cl9 -0.00062 -0.00006 -0.00109
Cl10 0.00048 -0.00015 -0.00031
Cl11 -0.00725 -0.00377 -0.00426
Cl12 0.00036 0.00010 -0.00017
Cl13 0.00035 -0.00033 -0.00066
Cl14 0.00105 0.00012 0.00048
Cl15 0.00863 0.00170 0.00260
Cl16 -0.00076 0.00006 -0.00010
Cl17 0.12309 -0.00222 0.06502
Cl18 -0.00024 0.00018 -0.00025
Cl19 -0.00600 0.01211 0.00441
Cl20 0.00029 -0.00115 0.00073
Cl21 0.00334 0.00141 -0.00431
Cl22 -0.00074 -0.00092 -0.00031
Cl23 0.00044 0.00005 -0.00058
Cl24 -0.00044 -0.00074 0.00038
Cl25 -0.00109 0.00091 0.00196
Cl26 0.00004 0.00063 0.00014
Cl27 0.00072 -0.00004 0.00197
K1 -0.00190 0.00267 -0.00067
K2 -0.00153 -0.00152 -0.00068
K3 0.00068 0.00024 0.00025
K4 -0.00105 -0.00097 0.00025
Cs1 -0.00013 0.00067 0.00069
Cs2 0.00034 -0.00066 0.00032
Cs3 -0.00059 0.00164 0.00106
Au1 -0.00108 0.00036 -0.00054
Au2 0.00038 0.00008 -0.00034
Hg1 -0.00033 0.00069 0.00122
Hg2 0.00110 -0.00228 -0.00198
Hg3 -0.00215 0.00227 0.00019
Hg4 -0.11621 -0.00531 -0.06571
Hg5 0.00101 0.00041 -0.00008
Hg6 0.00299 0.00240 0.00184
Hg7 0.00071 -0.00067 0.00050
Hg8 -0.00210 -0.00054 0.00125
Hg9 0.00063 -0.00085 0.00169

Cl17 moved by -0.00061 0.01499 0.00000; energy -203253.091837
Cl1 -0.00028 0.00000 -0.00023
Cl2 0.00252 0.00639 0.00413
Cl3 0.00049 0.00108 -0.00075
Cl4 -0.00070 0.00021 -0.00063
Cl5 0.00009 0.00029 0.00008
Cl6 0.00056 0.00107 -0.00066
Cl7 0.00016 0.00076 -0.00096
Cl8 -0.00024 0.00022 -0.00089
Cl9 -0.00037 0.00033 -0.00096
Cl10 0.00047 -0.00011 -0.00005
Cl11 0.00066 -0.00031 0.00019
Cl12 0.00021 0.00008 0.00039
Cl13 0.00032 -0.00036 -0.00031
Cl14 0.00109 0.00049 0.00094
Cl15 0.00350 -0.00334 0.00144
Cl16 -0.00062 0.00012 0.00003
Cl17 0.00640 -0.03082 -0.00490
Cl18 -0.00008 0.00024 0.00006
Cl19 -0.00464 0.00646 0.00178
Cl20 0.00015 -0.00120 0.00085
Cl21 0.00034 0.00010 -0.00315
Cl22 -0.00008 -0.00014 0.00051
Cl23 0.00049 -0.00003 0.00007
Cl24 -0.00003 -0.00017 0.00035
Cl25 -0.00171 0.00024 0.00095
Cl26 0.00016 0.00056 -0.00003
Cl27 -0.00063 0.00351 0.00014
K1 -0.00422 0.00819 -0.00078
K2 0.00113 0.00044 -0.00239
K3 -0.00006 0.00002 -0.00027
K4 -0.00075 -0.00092 0.00045
Cs1 -0.00010 0.00063 0.00031
Cs2 0.00031 -0.00062 -0.00017
Cs3 -0.00017 0.00628 0.00660
Au1 -0.00101 0.00041 -0.00050
Au2 0.00002 -0.00087 -0.00069
Hg1 0.00004 0.00072 0.00077
Hg2 -0.00030 -0.00257 -0.00006
Hg3 0.00071 -0.00057 0.00077
Hg4 -0.00569 0.00285 -0.00435
Hg5 0.00070 0.00022 -0.00039
Hg6 0.00110 0.00145 0.00140
Hg7 -0.00046 -0.00065 0.00006
Hg8 -0.00006 0.00022 -0.00015
Hg9 0.00056 -0.00090 0.00102

Cl17 moved by 0.00061 -0.01499 0.00000; energy -203253.091816
Cl1 -0.00051 0.00037 -0.00052
Cl2 -0.00180 -0.00788 -0.00332
Cl3 -0.00041 0.00121 -0.00003
Cl4 0.00086 0.00024 0.00132
Cl5 0.00109 -0.00071 0.00068
Cl6 0.00059 0.00117 -0.00093
Cl7 -0.00110 -0.00154 -0.00064
Cl8 -0.00050 0.00018 -0.00084
Cl9 -0.00033 0.00003 -0.00146
Cl10 0.00055 -0.00002 0.00023
Cl11 -0.00128 -0.00013 -0.00049
Cl12 0.00000 -0.00001 0.00073
Cl13 0.00026 -0.00028 -0.00060
Cl14 0.00097 -0.00001 0.00036
Cl15 0.00015 0.00310 -0.00020
Cl16 -0.00062 0.00009 0.00001
Cl17 -0.00900 0.03237 0.00317
Cl18 -0.00006 0.00019 -0.00003
Cl19 0.00410 -0.00644 -0.00182
Cl20 0.00009 -0.00143 0.00083
Cl21 -0.00091 0.00115 0.00240
Cl22 -0.00043 -0.00112 0.00025
Cl23 0.00049 0.00028 -0.00036
Cl24 0.00005 -0.00066 0.00072
Cl25 -0.00024 -0.00098 -0.00194
Cl26 0.00021 0.00067 0.00009
Cl27 -0.00085 -0.00165 0.00177
K1 0.00438 -0.00788 0.00035
K2 -0.00136 -0.00247 0.00010
K3 0.00032 0.00019 0.00010
K4 -0.00075 -0.00087 0.00008
Cs1 -0.00015 0.00062 0.00056
Cs2 0.00015 -0.00067 -0.00021
Cs3 0.00016 -0.00600 -0.00630
Au1 -0.00088 0.00044 -0.00049
Au2 -0.00007 -0.00059 -0.00070
Hg1 0.00054 0.00071 0.00023
Hg2 0.00102 0.00228 -0.00082
Hg3 -0.00085 0.00366 -0.00130
Hg4 0.00545 -0.00544 0.00319
Hg5 0.00109 0.00046 -0.00025
Hg6 -0.00026 0.00092 0.00239
Hg7 -0.00085 -0.00121 -0.00033
Hg8 0.00002 -0.00140 0.00264
Hg9 0.00064 -0.00090 0.00136

Cl17 moved by -0.00189 -0.00304 0.01457; energy -203253.091709
Cl1 -0.00047 0.00031 0.00029
Cl2 0.00112 0.00384 0.00019
Cl3 -0.00146 0.00007 0.00023
Cl4 0.00252 -0.00014 0.00348
Cl5 0.00078 -0.00037 -0.00014
Cl6 0.00039 0.00110 -0.00048
Cl7 -0.00122 -0.00116 -0.00130
Cl8 -0.00072 0.00006 -0.00057
Cl9 -0.00040 0.00027 -0.00117
Cl10 0.00067 0.00014 0.00104
Cl11 0.00134 0.00088 0.00058
Cl12 -0.00038 -0.00005 0.00172
Cl13 0.00043 -0.00026 0.00009
Cl14 0.00106 0.00047 0.00118
Cl15 -0.00030 -0.00036 -0.00443
Cl16 -0.00047 0.00014 0.00031
Cl17 -0.04709 0.00010 -0.05440
Cl18 0.00000 0.00026 0.00042
Cl19 0.00134 -0.00220 -0.00272
Cl20 -0.00003 -0.00150 0.00108
Cl21 -0.00215 -0.00158 0.00959
Cl22 0.00011 -0.00061 0.00048
Cl23 0.00081 0.00040 0.00023
Cl24 -0.00003 -0.00066 0.00057
Cl25 -0.00204 0.00083 0.00040
Cl26 0.00038 0.00073 0.00049
Cl27 -0.00132 -0.00023 0.00043
K1 0.00069 -0.00068 0.00066
K2 -0.00318 -0.00289 0.00306
K3 0.00008 0.00004 -0.00012
K4 -0.00069 -0.00070 -0.00047
Cs1 -0.00016 0.00052 -0.00019
Cs2 -0.00014 -0.00060 -0.00089
Cs3 0.00032 0.00501 0.00479
Au1 -0.00084 0.00060 -0.00049
Au2 0.00011 -0.00003 -0.00060
Hg1 0.00133 0.00070 -0.00135
Hg2 0.00055 0.00066 0.00140
Hg3 -0.00043 0.00209 0.00041
Hg4 0.04958 -0.00109 0.03607
Hg5 0.00073 0.00014 -0.00106
Hg6 -0.00007 0.00057 0.00197
Hg7 -0.00128 -0.00139 -0.00120
Hg8 0.00000 -0.00241 0.00028
Hg9 0.00056 -0.00098 0.00013

Cl17 moved by 0.00189 0.00304 -0.01457; energy -203253.091725
Cl1 -0.00032 0.00007 -0.00104
Cl2 -0.00031 -0.00521 0.00074
Cl3 0.00150 0.00220 -0.00099
Cl4 -0.00230 0.00056 -0.00270
Cl5 0.00041 -0.00006 0.00090
Cl6 0.00075 0.00114 -0.00111
Cl7 0.00028 0.00039 -0.00031
Cl8 -0.00001 0.00034 -0.00115
Cl9 -0.00029 0.00010 -0.00126
Cl10 0.00035 -0.00028 -0.00087
Cl11 -0.00196 -0.00130 -0.00089
Cl12 0.00059 0.00012 -0.00059
Cl13 0.00015 -0.00038 -0.00100
Cl14 0.00100 0.00000 0.00012
Cl15 0.00391 0.00012 0.00573
Cl16 -0.00076 0.00007 -0.00027
Cl17 0.04627 0.00089 0.05347
Cl18 -0.00013 0.00017 -0.00039
Cl19 -0.00177 0.00215 0.00267
Cl20 0.00027 -0.00112 0.00060
Cl21 0.00161 0.00291 -0.01062
Cl22 -0.00062 -0.00065 0.00028
Cl23 0.00018 -0.00016 -0.00052
Cl24 0.00005 -0.00017 0.00049
Cl25 0.00011 -0.00158 -0.00138
Cl26 0.00000 0.00050 -0.00043
Cl27 -0.00018 0.00202 0.00151
K1 -0.00085 0.00145 -0.00116
K2 0.00314 0.00098 -0.00547
K3 0.00018 0.00017 -0.00005
K4 -0.00080 -0.00109 0.00100
Cs1 -0.00009 0.00074 0.00106
Cs2 0.00061 -0.00069 0.00051
Cs3 -0.00031 -0.00473 -0.00466
Au1 -0.00106 0.00025 -0.00051
Au2 -0.00015 -0.00141 -0.00079
Hg1 -0.00076 0.00072 0.00236
Hg2 0.00015 -0.00094 -0.00226
Hg3 0.00028 0.00097 -0.00095
Hg4 -0.05162 -0.00157 -0.03769
Hg5 0.00107 0.00055 0.00042
Hg6 0.00092 0.00180 0.00183
Hg7 -0.00003 -0.00048 0.00093
Hg8 -0.00004 0.00126 0.00219
Hg9 0.00064 -0.00082 0.00224

Cl18 moved by 0.01500 -0.00001 0.00002; energy -203253.091306
Cl1 -0.00348 -0.00048 0.00390
Cl2 0.00053 -0.00035 0.00062
Cl3 0.00006 0.00116 -0.00043
Cl4 0.00006 0.00030 0.00061
Cl5 0.00055 -0.00018 0.00057
Cl6 0.00079 -0.00316 -0.00121
Cl7 -0.00036 -0.00035 -0.00067
Cl8 0.00057 0.00265 -0.00324
Cl9 -0.00065 0.00002 -0.00154
Cl10 0.00109 0.00003 0.00019
Cl11 -0.00032 -0.00016 0.00009
Cl12 -0.00076 0.00593 0.00272
Cl13 -0.00654 -0.00066 -0.00144
Cl14 0.00156 0.00042 0.00089
Cl15 0.00175 -0.00009 0.00075
Cl16 -0.00164 0.00026 -0.00033
Cl17 -0.00068 0.00059 -0.00045
Cl18 -0.10058 -0.01738 -0.05904
Cl19 -0.00044 -0.00014 0.00056
Cl20 0.00186 -0.00014 0.00033
Cl21 0.00018 0.00063 -0.00042
Cl22 0.00236 -0.00127 0.00327
Cl23 0.00489 0.00125 0.00198
Cl24 -0.00012 -0.00053 0.00059
Cl25 -0.00166 -0.00074 -0.00172
Cl26 0.00000 0.00006 -0.00123
Cl27 -0.00048 0.00096 0.00106
K1 -0.00013 0.00026 -0.00024
K2 -0.00013 -0.00084 -0.00103
K3 0.00133 -0.00151 -0.00241
K4 -0.00111 -0.00107 0.00013
Cs1 0.00574 0.00335 -0.00303
Cs2 0.00049 0.00017 -0.00005
Cs3 -0.00015 0.00015 -0.00035
Au1 0.00537 -0.00385 -0.00508
Au2 0.00008 -0.00070 -0.00067
Hg1 -0.00064 0.00082 0.00096
Hg2 0.00032 -0.00025 -0.00071
Hg3 -0.00164 0.00113 -0.00062
Hg4 -0.00068 -0.00123 -0.00099
Hg5 0.00197 -0.00015 -0.00070
Hg6 0.00107 0.00128 0.00145
Hg7 0.00085 -0.00104 -0.00007
Hg8 -0.00250 0.00047 0.00175
Hg9 0.09125 0.01437 0.06526

Cl18 moved by -0.01500 0.00001 -0.00002; energy -203253.091290
Cl1 0.00268 0.00085 -0.00461
Cl2 0.00027 -0.00108 0.00028
Cl3 0.00002 0.00112 -0.00034
Cl4 0.00010 0.00015 0.00007
Cl5 0.00063 -0.00024 0.00020
Cl6 0.00037 0.00547 -0.00037
Cl7 -0.00057 -0.00040 -0.00092
Cl8 -0.00129 -0.00229 0.00154
Cl9 -0.00005 0.00034 -0.00090
Cl10 -0.00006 -0.00016 -0.00001
Cl11 -0.00031 -0.00027 -0.00040
Cl12 0.00099 -0.00586 -0.00160
Cl13 0.00703 -0.00004 0.00033
Cl14 0.00052 0.00006 0.00040
Cl15 0.00200 -0.00011 0.00056
Cl16 0.00039 -0.00005 0.00037
Cl17 -0.00102 0.00059 -0.00062
Cl18 0.10404 0.01862 0.06338
Cl19 -0.00003 0.00016 -0.00057
Cl20 -0.00164 -0.00250 0.00135
Cl21 -0.00071 0.00066 -0.00039
Cl22 -0.00287 -0.00001 -0.00246
Cl23 -0.00386 -0.00096 -0.00223
Cl24 0.00014 -0.00030 0.00048
Cl25 -0.00029 0.00000 0.00076
Cl26 0.00035 0.00117 0.00127
Cl27 -0.00101 0.00081 0.00089
K1 -0.00003 0.00048 -0.00027
K2 -0.00012 -0.00117 -0.00124
K3 -0.00103 0.00171 0.00222
K4 -0.00039 -0.00072 0.00041
Cs1 -0.00566 -0.00195 0.00371
Cs2 -0.00001 -0.00147 -0.00032
Cs3 0.00012 -0.00004 0.00037
Au1 -0.00738 0.00473 0.00413
Au2 -0.00012 -0.00074 -0.00071
Hg1 0.00119 0.00060 0.00006
Hg2 0.00040 -0.00005 -0.00018
Hg3 0.00147 0.00195 0.00009
Hg4 -0.00035 -0.00138 -0.00065
Hg5 -0.00017 0.00084 0.00005
Hg6 -0.00020 0.00108 0.00234
Hg7 -0.00213 -0.00084 -0.00021
Hg8 0.00244 -0.00163 0.00072
Hg9 -0.09388 -0.01714 -0.06697

Cl18 moved by -0.00061 0.01499 0.00000; energy -203253.091905
Cl1 -0.00038 -0.00090 -0.00097
Cl2 0.00031 -0.00078 0.00071
Cl3 0.00000 0.00113 -0.00027
Cl4 0.00015 0.00018 0.00065
Cl5 0.00064 -0.00023 0.00063
Cl6 -0.00270 0.00664 -0.00017
Cl7 -0.00043 -0.00035 -0.00070
Cl8 0.00258 0.00392 -0.00364
Cl9 -0.00034 0.00016 -0.00123
Cl10 0.00039 0.00014 -0.00004
Cl11 -0.00033 -0.00025 -0.00016
Cl12 0.00080 0.00684 0.00330
Cl13 -0.00084 -0.00380 -0.00124
Cl14 0.00136 0.00061 0.00069
Cl15 0.00192 0.00001 0.00068
Cl16 -0.00097 0.00052 -0.00017
Cl17 -0.00082 0.00062 -0.00048
Cl18 -0.01405 -0.02222 -0.01131
Cl19 -0.00025 -0.00001 0.00008
Cl20 -0.00002 -0.00180 0.00085
Cl21 -0.00016 0.00099 -0.00056
Cl22 -0.00059 -0.00062 -0.00013
Cl23 0.00159 0.00108 0.00060
Cl24 0.00000 -0.00040 0.00056
Cl25 -0.00093 -0.00025 -0.00019
Cl26 -0.00029 0.00087 0.00065
Cl27 -0.00072 0.00085 0.00102
K1 -0.00008 0.00035 -0.00044
K2 -0.00016 -0.00113 -0.00099
K3 -0.00036 0.00140 0.00209
K4 -0.00094 -0.00095 0.00008
Cs1 0.00242 0.00162 -0.00061
Cs2 -0.00007 0.00139 -0.00010
Cs3 -0.00001 0.00009 -0.00006
Au1 -0.00198 0.00091 0.00009
Au2 -0.00004 -0.00073 -0.00068
Hg1 -0.00054 -0.00042 0.00067
Hg2 0.00033 -0.00017 -0.00072
Hg3 -0.00015 0.00162 -0.00048
Hg4 -0.00057 -0.00138 -0.00090
Hg5 0.00146 -0.00132 0.00029
Hg6 0.00046 0.00124 0.00184
Hg7 -0.00036 -0.00064 -0.00145
Hg8 0.00020 -0.00084 0.00063
Hg9 0.01445 0.00603 0.01161

Cl18 moved by 0.00061 -0.01499 0.00000; energy -203253.091898
Cl1 -0.00044 0.00125 0.00030
Cl2 0.00049 -0.00064 0.00018
Cl3 0.00007 0.00115 -0.00049
Cl4 0.00000 0.00027 0.00003
Cl5 0.00054 -0.00019 0.00014
Cl6 0.00372 -0.00426 -0.00139
Cl7 -0.00049 -0.00040 -0.00090
Cl8 -0.00338 -0.00359 0.00200
Cl9 -0.00036 0.00020 -0.00120
Cl10 0.00063 -0.00028 0.00021
Cl11 -0.00029 -0.00018 -0.00015
Cl12 -0.00062 -0.00680 -0.00222
Cl13 0.00130 0.00317 0.00026
Cl14 0.00070 -0.00014 0.00060
Cl15 0.00183 -0.00021 0.00064
Cl16 -0.00026 -0.00031 0.00020
Cl17 -0.00088 0.00057 -0.00059
Cl18 0.01354 0.02261 0.01074
Cl19 -0.00022 0.00003 -0.00010
Cl20 0.00026 -0.00082 0.00082
Cl21 -0.00038 0.00029 -0.00025
Cl22 0.00008 -0.00064 0.00089
Cl23 -0.00057 -0.00082 -0.00087
Cl24 0.00002 -0.00043 0.00050
Cl25 -0.00104 -0.00049 -0.00079
Cl26 0.00066 0.00036 -0.00060
Cl27 -0.00078 0.00093 0.00093
K1 -0.00008 0.00039 -0.00006
K2 -0.00009 -0.00089 -0.00129
K3 0.00062 -0.00119 -0.00220
K4 -0.00056 -0.00085 0.00045
Cs1 -0.00267 -0.00039 0.00149
Cs2 0.00061 -0.00287 -0.00024
Cs3 -0.00001 0.00003 0.00009
Au1 0.00011 -0.00009 -0.00111
Au2 0.00000 -0.00072 -0.00070
Hg1 0.00112 0.00183 0.00035
Hg2 0.00038 -0.00013 -0.00017
Hg3 0.00000 0.00145 -0.00006
Hg4 -0.00047 -0.00123 -0.00073
Hg5 0.00034 0.00201 -0.00091
Hg6 0.00041 0.00113 0.00195
Hg7 -0.00094 -0.00123 0.00119
Hg8 -0.00026 -0.00031 0.00187
Hg9 -0.01264 -0.00758 -0.00881

Cl18 moved by -0.00189 -0.00304 0.01457; energy -203253.091633
Cl1 -0.00344 -0.00150 0.01150
Cl2 0.00027 -0.00059 0.00111
Cl3 -0.00013 0.00114 -0.00016
Cl4 0.00036 0.00053 0.00069
Cl5 0.00076 -0.00022 0.00114
Cl6 0.00060 0.00174 -0.00196
Cl7 -0.00036 -0.00036 -0.00039
Cl8 -0.00397 -0.00475 0.00092
Cl9 -0.00077 0.00002 -0.00107
Cl10 0.00046 -0.00009 -0.00064
Cl11 -0.00011 0.00009 0.00084
Cl12 0.00075 0.00454 0.00049
Cl13 -0.00421 -0.00018 -0.00586
Cl14 0.00146 0.00022 0.00060
Cl15 0.00207 0.00011 0.00107
Cl16 -0.00117 -0.00010 -0.00036
Cl17 -0.00062 0.00064 -0.00011
Cl18 -0.04208 -0.00576 -0.06600
Cl19 -0.00075 -0.00007 0.00114
Cl20 0.00010 -0.00119 0.00047
Cl21 -0.00039 0.00061 -0.00012
Cl22 0.00243 -0.00139 0.00367
Cl23 0.00199 0.00071 0.00057
Cl24 -0.00020 -0.00070 0.00081
Cl25 -0.00116 -0.00047 -0.00055
Cl26 -0.00047 0.00112 0.00018
Cl27 -0.00052 0.00097 0.00137
K1 -0.00017 0.00028 -0.00085
K2 -0.00011 -0.00090 -0.00186
K3 -0.00024 0.00186 0.00312
K4 -0.00082 -0.00095 0.00029
Cs1 -0.00627 -0.00168 0.00527
Cs2 0.00016 -0.00054 0.00096
Cs3 -0.00051 0.00011 -0.00075
Au1 0.00013 -0.00066 -0.00158
Au2 0.00012 -0.00057 -0.00068
Hg1 0.00089 0.00108 0.00290
Hg2 0.00029 -0.00020 -0.00155
Hg3 -0.00097 0.00120 -0.00117
Hg4 -0.00077 -0.00146 -0.00173
Hg5 0.00055 0.00134 0.00020
Hg6 0.00163 0.00112 0.00001
Hg7 -0.00034 -0.00285 -0.00083
Hg8 -0.00052 -0.00033 0.00065
Hg9 0.05605 0.00810 0.04824

Cl18 moved by 0.00189 0.00304 -0.01457; energy -203253.091632
Cl1 0.00266 0.00190 -0.01246
Cl2 0.00054 -0.00083 -0.00021
Cl3 0.00021 0.00114 -0.00061
Cl4 -0.00021 -0.00008 -0.00001
Cl5 0.00042 -0.00020 -0.00036
Cl6 0.00056 0.00048 0.00036
Cl7 -0.00057 -0.00039 -0.00121
Cl8 0.00314 0.00500 -0.00262
Cl9 0.00008 0.00035 -0.00135
Cl10 0.00056 -0.00004 0.00081
Cl11 -0.00051 -0.00052 -0.00115
Cl12 -0.00053 -0.00443 0.00065
Cl13 0.00466 -0.00051 0.00494
Cl14 0.00061 0.00026 0.00069
Cl15 0.00169 -0.00031 0.00025
Cl16 -0.00006 0.00031 0.00040
Cl17 -0.00108 0.00054 -0.00096
Cl18 0.04352 0.00663 0.06653
Cl19 0.00027 0.00009 -0.00115
Cl20 0.00014 -0.00143 0.00120
Cl21 -0.00015 0.00067 -0.00069
Cl22 -0.00286 0.00010 -0.00280
Cl23 -0.00099 -0.00046 -0.00087
Cl24 0.00022 -0.00012 0.00026
Cl25 -0.00080 -0.00028 -0.00043
Cl26 0.00085 0.00011 -0.00012
Cl27 -0.00097 0.00081 0.00057
K1 0.00001 0.00046 0.00034
K2 -0.00014 -0.00111 -0.00042
K3 0.00050 -0.00151 -0.00307
K4 -0.00068 -0.00084 0.00024
Cs1 0.00622 0.00300 -0.00444
Cs2 0.00031 -0.00075 -0.00133
Cs3 0.00049 0.00000 0.00077
Au1 -0.00198 0.00146 0.00056
Au2 -0.00016 -0.00088 -0.00071
Hg1 -0.00032 0.00034 -0.00185
Hg2 0.00042 -0.00009 0.00065
Hg3 0.00080 0.00186 0.00064
Hg4 -0.00026 -0.00115 0.00010
Hg5 0.00124 -0.00066 -0.00084
Hg6 -0.00078 0.00125 0.00378
Hg7 -0.00096 0.00099 0.00054
Hg8 0.00046 -0.00082 0.00185
Hg9 -0.05655 -0.01033 -0.04648

Cl19 moved by 0.01500 -0.00001 0.00002; energy -203253.091888
Cl1 0.00095 0.00027 -0.00149
Cl2 -0.00019 -0.00042 0.00095
Cl3 -0.00012 0.00181 -0.00057
Cl4 0.00052 0.00032 0.00024
Cl5 0.00526 -0.00409 0.00310
Cl6 0.00071 0.00121 -0.00101
Cl7 -0.00165 0.00017 -0.00009
Cl8 -0.00037 0.00011 -0.00116
Cl9 -0.00276 -0.00197 -0.00678
Cl10 0.00042 -0.00016 -0.00031
Cl11 0.00628 0.00329 0.00065
Cl12 0.00033 -0.00003 0.00006
Cl13 0.00029 -0.00036 -0.00061
Cl14 0.00081 0.00029 0.00063
Cl15 0.00070 0.00010 0.00090
Cl16 -0.00057 0.00004 -0.00024
Cl17 0.00491 -0.00359 0.00094
Cl18 -0.00027 0.00019 -0.00054
Cl19 -0.02348 0.00427 0.00783
Cl20 0.00041 -0.00106 0.00022
Cl21 0.00011 -0.00017 -0.00105
Cl22 -0.00330 -0.00026 -0.00208
Cl23 0.00032 0.00003 -0.00044
Cl24 0.00039 -0.00058 0.00043
Cl25 -0.00061 -0.00044 -0.00045
Cl26 0.00014 0.00067 -0.00028
Cl27 0.00697 0.00288 0.00098
K1 -0.00097 0.00006 -0.00095
K2 -0.00165 -0.00089 -0.00203
K3 0.00042 -0.00003 -0.00043
K4 -0.00057 -0.00076 0.00051
Cs1 -0.00008 0.00054 0.00136
Cs2 0.00031 -0.00043 0.00045
Cs3 0.00277 -0.00017 0.00150
Au1 -0.00112 0.00012 -0.00053
Au2 -0.00025 -0.00066 -0.00051
Hg1 0.00009 0.00088 0.00134
Hg2 0.00152 -0.00054 -0.00258
Hg3 0.00197 0.00196 -0.00174
Hg4 0.00014 -0.00201 -0.00278
Hg5 0.00074 0.00052 0.00012
Hg6 0.00138 0.00141 0.00210
Hg7 -0.00105 -0.00131 0.00052
Hg8 -0.00023 -0.00031 0.00170
Hg9 0.00040 -0.00092 0.00211

Cl19 moved by -0.01500 0.00001 -0.00002; energy -203253.091896
Cl1 -0.00174 0.00010 0.00075
Cl2 0.00099 -0.00100 -0.00006
Cl3 0.00021 0.00047 -0.00020
Cl4 -0.00037 0.00012 0.00044
Cl5 -0.00409 0.00374 -0.00235
Cl6 0.00043 0.00103 -0.00058
Cl7 0.00069 -0.00094 -0.00153
Cl8 -0.00036 0.00029 -0.00057
Cl9 0.00212 0.00236 0.00440
Cl10 0.00061 0.00002 0.00048
Cl11 -0.00706 -0.00382 -0.00097
Cl12 -0.00011 0.00010 0.00106
Cl13 0.00029 -0.00028 -0.00030
Cl14 0.00126 0.00018 0.00066
Cl15 0.00310 -0.00029 0.00044
Cl16 -0.00066 0.00018 0.00028
Cl17 -0.00657 0.00469 -0.00202
Cl18 0.00014 0.00024 0.00057
Cl19 0.02284 -0.00421 -0.00804
Cl20 -0.00017 -0.00157 0.00145
Cl21 -0.00065 0.00144 0.00024
Cl22 0.00279 -0.00101 0.00286
Cl23 0.00067 0.00021 0.00016
Cl24 -0.00036 -0.00024 0.00063
Cl25 -0.00134 -0.00030 -0.00052
Cl26 0.00023 0.00056 0.00034
Cl27 -0.00831 -0.00105 0.00094
K1 0.00082 0.00069 0.00045
K2 0.00140 -0.00111 -0.00024
K3 -0.00017 0.00023 0.00026
K4 -0.00093 -0.00104 0.00003
Cs1 -0.00017 0.00071 -0.00049
Cs2 0.00015 -0.00086 -0.00083
Cs3 -0.00263 0.00026 -0.00132
Au1 -0.00078 0.00072 -0.00047
Au2 0.00020 -0.00079 -0.00087
Hg1 0.00048 0.00054 -0.00033
Hg2 -0.00077 0.00024 0.00171
Hg3 -0.00207 0.00119 0.00101
Hg4 -0.00120 -0.00062 0.00113
Hg5 0.00105 0.00016 -0.00075
Hg6 -0.00066 0.00093 0.00191
Hg7 -0.00025 -0.00055 -0.00079
Hg8 0.00019 -0.00086 0.00079
Hg9 0.00080 -0.00087 0.00026

Cl19 moved by -0.00061 0.01499 0.00000; energy -203253.091760
Cl1 -0.00028 0.00034 -0.00075
Cl2 0.00133 0.00375 -0.00158
Cl3 0.00127 0.00498 -0.00133
Cl4 0.00008 0.00061 0.00030
Cl5 -0.01012 0.00594 -0.00431
Cl6 0.00067 0.00128 -0.00062
Cl7 0.00688 0.00686 0.00663
Cl8 -0.00038 -0.00005 -0.00066
Cl9 -0.00088 -0.00129 -0.00070
Cl10 0.00058 0.00000 0.00039
Cl11 0.00131 -0.00019 -0.00093
Cl12 0.00003 0.00006 0.00078
Cl13 0.00035 -0.00028 -0.00044
Cl14 0.00117 0.00004 0.00086
Cl15 0.00835 0.00498 0.00786
Cl16 -0.00057 0.00010 0.00014
Cl17 -0.01294 0.00667 -0.00311
Cl18 -0.00021 0.00019 -0.00007
Cl19 0.00493 -0.04075 -0.00365
Cl20 0.00026 -0.00123 0.00065
Cl21 -0.00111 0.00016 0.00090
Cl22 -0.00139 -0.00101 -0.00270
Cl23 0.00018 0.00035 -0.00029
Cl24 0.00017 -0.00038 0.00107
Cl25 -0.00072 0.00025 -0.00034
Cl26 0.00037 0.00071 0.00023
Cl27 0.00152 0.00046 0.00057
K1 0.00027 -0.00165 0.00011
K2 -0.00050 0.00023 -0.00165
K3 0.00001 -0.00139 0.00063
K4 -0.00049 -0.00146 -0.00052
Cs1 -0.00011 0.00060 0.00039
Cs2 0.00029 -0.00028 -0.00070
Cs3 -0.00040 0.00176 0.00063
Au1 -0.00104 0.00028 -0.00045
Au2 -0.00068 -0.00170 -0.00156
Hg1 0.00042 0.00070 -0.00008
Hg2 -0.00180 0.00810 0.00167
Hg3 0.00150 0.00391 -0.00169
Hg4 0.00096 -0.00139 -0.00054
Hg5 0.00078 0.00038 -0.00068
Hg6 -0.00006 0.00309 0.00361
Hg7 -0.00048 -0.00128 -0.00056
Hg8 -0.00010 -0.00154 0.00132
Hg9 0.00059 -0.00090 0.00118

Cl19 moved by 0.00061 -0.01499 0.00000; energy -203253.091762
Cl1 -0.00050 0.00004 -0.00002
Cl2 -0.00051 -0.00515 0.00245
Cl3 -0.00122 -0.00273 0.00060
Cl4 0.00008 -0.00015 0.00038
Cl5 0.01102 -0.00625 0.00495
Cl6 0.00048 0.00096 -0.00098
Cl7 -0.00760 -0.00745 -0.00803
Cl8 -0.00035 0.00045 -0.00108
Cl9 0.00017 0.00162 -0.00181
Cl10 0.00044 -0.00014 -0.00022
Cl11 -0.00189 -0.00020 0.00064
Cl12 0.00018 0.00001 0.00034
Cl13 0.00023 -0.00036 -0.00048
Cl14 0.00089 0.00043 0.00043
Cl15 -0.00476 -0.00528 -0.00672
Cl16 -0.00067 0.00011 -0.00010
Cl17 0.01157 -0.00559 0.00211
Cl18 0.00007 0.00024 0.00009
Cl19 -0.00539 0.04011 0.00385
Cl20 -0.00003 -0.00141 0.00103
Cl21 0.00058 0.00114 -0.00172
Cl22 0.00089 -0.00027 0.00350
Cl23 0.00080 -0.00011 0.00000
Cl24 -0.00016 -0.00046 0.00000
Cl25 -0.00125 -0.00099 -0.00065
Cl26 0.00000 0.00053 -0.00016
Cl27 -0.00305 0.00129 0.00137
K1 -0.00044 0.00241 -0.00061
K2 0.00025 -0.00226 -0.00064
K3 0.00024 0.00162 -0.00078
K4 -0.00100 -0.00034 0.00103
Cs1 -0.00014 0.00065 0.00049
Cs2 0.00018 -0.00101 0.00033
Cs3 0.00039 -0.00165 -0.00060
Au1 -0.00085 0.00057 -0.00055
Au2 0.00067 0.00025 0.00016
Hg1 0.00015 0.00072 0.00110
Hg2 0.00222 -0.00713 -0.00232
Hg3 -0.00156 -0.00080 0.00102
Hg4 -0.00185 -0.00185 -0.00145
Hg5 0.00101 0.00031 0.00005
Hg6 0.00086 -0.00073 0.00026
Hg7 -0.00082 -0.00060 0.00028
Hg8 0.00005 0.00038 0.00119
Hg9 0.00061 -0.00090 0.00121

Cl19 moved by -0.00189 -0.00304 0.01457; energy -203253.091807
Cl1 -0.00160 -0.00022 0.00211
Cl2 0.00070 -0.00211 -0.00033
Cl3 -0.00069 -0.00118 -0.00006
Cl4 -0.00003 -0.00002 0.00061
Cl5 0.00108 -0.00103 -0.00156
Cl6 0.00036 0.00096 -0.00023
Cl7 0.00083 0.00109 -0.00136
Cl8 -0.00014 0.00047 -0.00011
Cl9 0.00155 0.00451 0.01049
Cl10 0.00068 0.00012 0.00093
Cl11 -0.00655 -0.00352 -0.00239
Cl12 -0.00031 0.00016 0.00175
Cl13 0.00048 -0.00028 0.00040
Cl14 0.00150 0.00041 0.00103
Cl15 0.00423 0.00193 0.00211
Cl16 -0.00067 0.00030 0.00058
Cl17 -0.00345 0.00149 -0.00313
Cl18 0.00053 0.00034 0.00135
Cl19 0.00953 0.00423 -0.03331
Cl20 -0.00039 -0.00179 0.00196
Cl21 -0.00083 0.00195 0.00018
Cl22 0.00460 -0.00276 0.01101
Cl23 0.00060 0.00022 0.00049
Cl24 -0.00043 -0.00006 0.00032
Cl25 -0.00110 -0.00033 -0.00047
Cl26 0.00023 0.00048 0.00059
Cl27 -0.00864 -0.00072 -0.00068
K1 0.00023 0.00107 0.00132
K2 0.00016 -0.00171 0.00010
K3 -0.00044 0.00071 -0.00035
K4 -0.00096 -0.00110 -0.00039
Cs1 -0.00014 0.00079 -0.00152
Cs2 0.00018 -0.00124 -0.00185
Cs3 0.00147 -0.00004 0.00278
Au1 -0.00071 0.00100 -0.00042
Au2 0.00073 -0.00056 -0.00058
Hg1 0.00036 0.00028 -0.00128
Hg2 -0.00014 -0.00219 0.00331
Hg3 -0.00256 0.00007 0.00366
Hg4 -0.00118 0.00038 0.00313
Hg5 0.00078 -0.00024 -0.00140
Hg6 -0.00030 0.00013 0.00318
Hg7 -0.00040 -0.00015 -0.00127
Hg8 0.00032 -0.00085 0.00048
Hg9 0.00054 -0.00095 -0.00115

Cl19 moved by 0.00189 0.00304 -0.01457; energy -203253.091806
Cl1 0.00081 0.00059 -0.00286
Cl2 0.00009 0.00071 0.00124
Cl3 0.00076 0.00341 -0.00070
Cl4 0.00018 0.00047 0.00006
Cl5 0.00017 0.00056 0.00237
Cl6 0.00078 0.00128 -0.00136
Cl7 -0.00180 -0.00188 -0.00029
Cl8 -0.00060 -0.00008 -0.00162
Cl9 -0.00219 -0.00400 -0.01257
Cl10 0.00035 -0.00025 -0.00075
Cl11 0.00582 0.00303 0.00203
Cl12 0.00052 -0.00009 -0.00064
Cl13 0.00010 -0.00036 -0.00131
Cl14 0.00057 0.00006 0.00026
Cl15 -0.00047 -0.00213 -0.00077
Cl16 -0.00056 -0.00009 -0.00054
Cl17 0.00169 -0.00027 0.00206
Cl18 -0.00068 0.00010 -0.00132
Cl19 -0.01011 -0.00440 0.03338
Cl20 0.00063 -0.00083 -0.00029
Cl21 0.00030 -0.00068 -0.00099
Cl22 -0.00527 0.00157 -0.01059
Cl23 0.00039 0.00003 -0.00077
Cl24 0.00045 -0.00076 0.00073
Cl25 -0.00085 -0.00041 -0.00048
Cl26 0.00013 0.00075 -0.00054
Cl27 0.00730 0.00253 0.00268
K1 -0.00039 -0.00032 -0.00182
K2 -0.00042 -0.00029 -0.00238
K3 0.00071 -0.00051 0.00016
K4 -0.00054 -0.00070 0.00094
Cs1 -0.00011 0.00047 0.00239
Cs2 0.00028 -0.00003 0.00148
Cs3 -0.00138 0.00015 -0.00266
Au1 -0.00119 -0.00016 -0.00057
Au2 -0.00077 -0.00089 -0.00080
Hg1 0.00022 0.00115 0.00229
Hg2 0.00085 0.00193 -0.00417
Hg3 0.00285 0.00324 -0.00472
Hg4 0.00019 -0.00310 -0.00478
Hg5 0.00101 0.00093 0.00077
Hg6 0.00078 0.00215 0.00095
Hg7 -0.00090 -0.00170 0.00102
Hg8 -0.00037 -0.00031 0.00200
Hg9 0.00068 -0.00084 0.00353

Cl20 moved by 0.01500 -0.00001 0.00002; energy -203253.091481
Cl1 0.00011 0.00033 -0.00094
Cl2 0.00050 -0.00101 0.00023
Cl3 0.00004 0.00116 -0.00043
Cl4 0.00008 0.00019 0.00014
Cl5 0.00067 -0.00028 0.00033
Cl6 0.00128 0.01115 -0.00295
Cl7 -0.00054 -0.00041 -0.00095
Cl8 0.00431 -0.00289 0.00145
Cl9 -0.00032 0.00019 -0.00104
Cl10 -0.00022 -0.00015 -0.00013
Cl11 -0.00027 -0.00019 -0.00023
Cl12 0.00033 0.00022 0.00010
Cl13 -0.00053 -0.00065 -0.00190
Cl14 0.00080 0.00024 0.00037
Cl15 0.00227 -0.00005 0.00080
Cl16 -0.00007 0.00000 0.00000
Cl17 -0.00102 0.00061 -0.00071
Cl18 0.00168 0.00015 0.00020
Cl19 0.00005 0.00017 -0.00046
Cl20 -0.07841 -0.07532 0.01655
Cl21 -0.00046 0.00205 -0.00093
Cl22 0.00260 0.00002 -0.00063
Cl23 0.00102 -0.00152 -0.00023
Cl24 0.00009 -0.00039 0.00042
Cl25 -0.00109 0.00022 0.00053
Cl26 0.00046 0.00069 0.00010
Cl27 -0.00121 0.00088 0.00055
K1 0.00001 0.00049 -0.00022
K2 0.00013 -0.00109 -0.00150
K3 -0.00080 0.00030 -0.00061
K4 -0.00060 -0.00080 0.00040
Cs1 0.00117 -0.00070 0.00235
Cs2 -0.00110 -0.00140 -0.00047
Cs3 0.00004 0.00001 0.00032
Au1 0.06490 0.07130 -0.01518
Au2 -0.00006 -0.00075 -0.00070
Hg1 0.00340 -0.00182 -0.00059
Hg2 0.00022 -0.00004 -0.00013
Hg3 -0.00041 0.00123 0.00146
Hg4 -0.00080 -0.00142 -0.00056
Hg5 0.00038 0.00036 0.00064
Hg6 0.00015 0.00113 0.00217
Hg7 -0.00117 -0.00087 0.00021
Hg8 0.00122 0.00006 0.00137
Hg9 0.00118 -0.00139 0.00080

Cl20 moved by -0.01500 0.00001 -0.00002; energy -203253.091486
Cl1 -0.00090 0.00004 0.00018
Cl2 0.00031 -0.00041 0.00067
Cl3 0.00003 0.00112 -0.00034
Cl4 0.00007 0.00026 0.00054
Cl5 0.00050 -0.00014 0.00044
Cl6 -0.00011 -0.00865 0.00132
Cl7 -0.00039 -0.00034 -0.00065
Cl8 -0.00494 0.00318 -0.00313
Cl9 -0.00037 0.00017 -0.00139
Cl10 0.00126 0.00002 0.00031
Cl11 -0.00035 -0.00025 -0.00008
Cl12 -0.00012 -0.00015 0.00102
Cl13 0.00111 0.00001 0.00098
Cl14 0.00126 0.00023 0.00092
Cl15 0.00148 -0.00015 0.00051
Cl16 -0.00117 0.00022 0.00004
Cl17 -0.00068 0.00057 -0.00036
Cl18 -0.00182 0.00029 -0.00018
Cl19 -0.00052 -0.00015 0.00045
Cl20 0.07701 0.06922 -0.01400
Cl21 -0.00006 -0.00078 0.00012
Cl22 -0.00320 -0.00130 0.00144
Cl23 -0.00004 0.00181 -0.00005
Cl24 -0.00007 -0.00043 0.00065
Cl25 -0.00087 -0.00096 -0.00152
Cl26 -0.00010 0.00054 -0.00005
Cl27 -0.00028 0.00090 0.00139
K1 -0.00017 0.00025 -0.00028
K2 -0.00037 -0.00092 -0.00078
K3 0.00108 -0.00009 0.00045
K4 -0.00089 -0.00099 0.00013
Cs1 -0.00145 0.00199 -0.00154
Cs2 0.00158 0.00012 0.00010
Cs3 -0.00005 0.00010 -0.00029
Au1 -0.06524 -0.06710 0.01340
Au2 0.00002 -0.00070 -0.00068
Hg1 -0.00280 0.00314 0.00157
Hg2 0.00049 -0.00026 -0.00075
Hg3 0.00025 0.00184 -0.00201
Hg4 -0.00023 -0.00119 -0.00107
Hg5 0.00142 0.00033 -0.00127
Hg6 0.00071 0.00124 0.00163
Hg7 -0.00012 -0.00099 -0.00047
Hg8 -0.00130 -0.00122 0.00113
Hg9 0.00007 -0.00042 0.00154

Cl20 moved by -0.00061 0.01499 0.00000; energy -203253.091160
Cl1 -0.00042 0.00004 -0.00057
Cl2 0.00010 -0.00126 0.00095
Cl3 0.00005 0.00116 -0.00038
Cl4 0.00009 0.00022 0.00036
Cl5 0.00059 -0.00033 0.00039
Cl6 0.01101 0.00880 -0.00366
Cl7 -0.00045 -0.00040 -0.00078
Cl8 -0.00624 0.00235 -0.00355
Cl9 -0.00037 0.00013 -0.00150
Cl10 0.00150 0.00282 0.00181
Cl11 -0.00032 -0.00022 -0.00026
Cl12 -0.00029 0.00017 0.00097
Cl13 -0.00040 -0.00107 -0.00071
Cl14 0.00079 0.00032 0.00037
Cl15 0.00208 0.00015 0.00076
Cl16 -0.00023 0.00040 -0.00018
Cl17 -0.00101 0.00070 -0.00072
Cl18 0.00103 -0.00022 0.00019
Cl19 0.00001 0.00011 -0.00043
Cl20 -0.07162 -0.12326 0.02786
Cl21 0.00031 0.00465 -0.00190
Cl22 0.00077 -0.00079 -0.00053
Cl23 -0.00231 0.00251 -0.00016
Cl24 0.00006 -0.00037 0.00044
Cl25 -0.00029 0.00079 0.00144
Cl26 0.00037 0.00056 0.00014
Cl27 -0.00089 0.00073 0.00055
K1 -0.00001 0.00052 -0.00046
K2 -0.00012 -0.00168 -0.00056
K3 -0.00023 0.00086 -0.00079
K4 -0.00066 -0.00091 -0.00009
Cs1 -0.00258 0.00284 -0.00281
Cs2 -0.00073 -0.00213 -0.00060
Cs3 -0.00001 0.00009 0.00020
Au1 0.06764 0.10500 -0.02164
Au2 -0.00007 -0.00077 -0.00069
Hg1 0.00242 -0.00271 0.00030
Hg2 0.00038 0.00005 -0.00046
Hg3 -0.00046 0.00200 0.00168
Hg4 -0.00073 -0.00165 -0.00054
Hg5 0.00064 0.00013 0.00090
Hg6 0.00040 0.00130 0.00220
Hg7 -0.00083 -0.00080 -0.00021
Hg8 -0.00035 -0.00076 0.00173
Hg9 0.00139 -0.00006 0.00094

Cl20 moved by 0.00061 -0.01499 0.00000; energy -203253.091223
Cl1 -0.00038 0.00033 -0.00018
Cl2 0.00071 -0.00017 -0.00006
Cl3 0.00003 0.00112 -0.00039
Cl4 0.00006 0.00024 0.00032
Cl5 0.00058 -0.00009 0.00037
Cl6 -0.00953 -0.00636 0.00199
Cl7 -0.00048 -0.00036 -0.00082
Cl8 0.00568 -0.00197 0.00191
Cl9 -0.00032 0.00024 -0.00092
Cl10 -0.00052 -0.00306 -0.00171
Cl11 -0.00030 -0.00021 -0.00005
Cl12 0.00051 -0.00008 0.00014
Cl13 0.00098 0.00045 -0.00019
Cl14 0.00128 0.00015 0.00092
Cl15 0.00168 -0.00035 0.00055
Cl16 -0.00100 -0.00019 0.00021
Cl17 -0.00069 0.00048 -0.00034
Cl18 -0.00118 0.00066 -0.00016
Cl19 -0.00048 -0.00008 0.00041
Cl20 0.06679 0.11564 -0.02471
Cl21 -0.00087 -0.00347 0.00115
Cl22 -0.00126 -0.00045 0.00129
Cl23 0.00324 -0.00222 -0.00014
Cl24 -0.00004 -0.00045 0.00063
Cl25 -0.00165 -0.00153 -0.00241
Cl26 0.00000 0.00068 -0.00008
Cl27 -0.00061 0.00105 0.00139
K1 -0.00015 0.00022 -0.00003
K2 -0.00013 -0.00034 -0.00173
K3 0.00050 -0.00064 0.00063
K4 -0.00084 -0.00089 0.00063
Cs1 0.00226 -0.00157 0.00359
Cs2 0.00120 0.00085 0.00023
Cs3 -0.00001 0.00002 -0.00017
Au1 -0.06481 -0.09926 0.01921
Au2 0.00003 -0.00067 -0.00070
Hg1 -0.00183 0.00405 0.00068
Hg2 0.00033 -0.00035 -0.00043
Hg3 0.00030 0.00106 -0.00222
Hg4 -0.00030 -0.00096 -0.00110
Hg5 0.00116 0.00056 -0.00153
Hg6 0.00046 0.00106 0.00160
Hg7 -0.00047 -0.00107 -0.00005
Hg8 0.00024 -0.00026 0.00087
Hg9 -0.00016 -0.00177 0.00142

Cl20 moved by -0.00189 -0.00304 0.01457; energy -203253.091741
Cl1 -0.00070 0.00011 0.00044
Cl2 0.00018 -0.00019 0.00068
Cl3 -0.00001 0.00114 -0.00016
Cl4 0.00004 0.00034 0.00064
Cl5 0.00070 -0.00010 0.00074
Cl6 -0.00327 -0.00375 -0.00647
Cl7 -0.00042 -0.00032 -0.00042
Cl8 0.00085 -0.00108 -0.00193
Cl9 -0.00023 0.00027 -0.00050
Cl10 0.00077 -0.00004 -0.00025
Cl11 -0.00025 -0.00020 0.00023
Cl12 0.00008 0.00037 0.00034
Cl13 -0.00019 -0.00004 0.00225
Cl14 0.00103 0.00014 0.00084
Cl15 0.00169 -0.00017 0.00058
Cl16 -0.00046 -0.00021 0.00007
Cl17 -0.00069 0.00058 -0.00022
Cl18 -0.00103 0.00031 -0.00048
Cl19 -0.00093 -0.00024 0.00114
Cl20 0.03914 0.05814 -0.02849
Cl21 -0.00046 -0.00135 0.00002
Cl22 -0.00363 -0.00127 0.00072
Cl23 0.00019 0.00027 -0.00108
Cl24 -0.00005 -0.00044 0.00083
Cl25 -0.00079 -0.00035 -0.00092
Cl26 0.00034 0.00076 0.00020
Cl27 0.00014 0.00075 0.00281
K1 -0.00020 0.00009 -0.00074
K2 -0.00040 -0.00059 -0.00128
K3 0.00040 -0.00034 0.00058
K4 -0.00083 -0.00121 -0.00009
Cs1 0.00272 -0.00193 0.00558
Cs2 0.00083 -0.00008 0.00072
Cs3 0.00000 0.00019 -0.00086
Au1 -0.03716 -0.05039 0.02334
Au2 -0.00002 -0.00063 -0.00065
Hg1 -0.00069 0.00185 0.00252
Hg2 0.00044 -0.00034 -0.00132
Hg3 0.00167 0.00251 -0.00204
Hg4 -0.00030 -0.00125 -0.00126
Hg5 0.00103 0.00046 -0.00081
Hg6 0.00054 0.00100 0.00083
Hg7 -0.00068 -0.00121 -0.00071
Hg8 -0.00034 -0.00112 0.00239
Hg9 0.00093 -0.00043 0.00221

Cl20 moved by 0.00189 0.00304 -0.01457; energy -203253.091709
Cl1 -0.00009 0.00026 -0.00118
Cl2 0.00063 -0.00123 0.00021
Cl3 0.00008 0.00114 -0.00060
Cl4 0.00011 0.00012 0.00005
Cl5 0.00048 -0.00032 0.00003
Cl6 0.00448 0.00608 0.00497
Cl7 -0.00051 -0.00043 -0.00118
Cl8 -0.00160 0.00148 0.00016
Cl9 -0.00046 0.00010 -0.00192
Cl10 0.00026 -0.00008 0.00043
Cl11 -0.00038 -0.00024 -0.00054
Cl12 0.00013 -0.00031 0.00078
Cl13 0.00079 -0.00059 -0.00324
Cl14 0.00103 0.00034 0.00045
Cl15 0.00206 -0.00004 0.00073
Cl16 -0.00078 0.00043 -0.00003
Cl17 -0.00101 0.00060 -0.00085
Cl18 0.00088 0.00012 0.00050
Cl19 0.00045 0.00026 -0.00115
Cl20 -0.03956 -0.06200 0.02983
Cl21 -0.00008 0.00256 -0.00082
Cl22 0.00301 -0.00001 0.00004
Cl23 0.00081 -0.00003 0.00078
Cl24 0.00007 -0.00039 0.00024
Cl25 -0.00116 -0.00039 -0.00007
Cl26 0.00004 0.00048 -0.00014
Cl27 -0.00160 0.00102 -0.00081
K1 0.00004 0.00065 0.00023
K2 0.00014 -0.00142 -0.00099
K3 -0.00013 0.00054 -0.00073
K4 -0.00066 -0.00059 0.00061
Cs1 -0.00313 0.00333 -0.00492
Cs2 -0.00037 -0.00120 -0.00107
Cs3 -0.00001 -0.00008 0.00088
Au1 0.03607 0.05233 -0.02391
Au2 -0.00002 -0.00082 -0.00073
Hg1 0.00126 -0.00042 -0.00147
Hg2 0.00027 0.00004 0.00043
Hg3 -0.00183 0.00058 0.00156
Hg4 -0.00073 -0.00136 -0.00037
Hg5 0.00077 0.00022 0.00017
Hg6 0.00032 0.00137 0.00296
Hg7 -0.00063 -0.00066 0.00043
Hg8 0.00028 -0.00005 0.00014
Hg9 0.00031 -0.00137 0.00013

Cl21 moved by 0.01500 -0.00001 0.00002; energy -203253.091861
Cl1 -0.00025 0.00015 -0.00072
Cl2 -0.00008 -0.00048 0.00077
Cl3 0.00029 0.00135 -0.00087
Cl4 -0.00015 0.00021 -0.00014
Cl5 0.00101 -0.00028 0.00048
Cl6 0.00086 0.00080 -0.00094
Cl7 -0.00062 -0.00046 -0.00106
Cl8 0.00625 0.00327 -0.00094
Cl9 -0.00040 0.00010 -0.00156
Cl10 -0.00138 -0.00114 -0.00331
Cl11 -0.00016 -0.00024 -0.00004
Cl12 0.00145 0.00021 -0.00062
Cl13 0.00024 -0.00026 -0.00071
Cl14 0.00106 0.00017 0.00043
Cl15 0.00897 0.00147 0.00093
Cl16 -0.00069 0.00014 0.00003
Cl17 -0.00443 0.00107 -0.00283
Cl18 0.00038 0.00035 -0.00003
Cl19 0.00014 -0.00081 -0.00071
Cl20 -0.00008 -0.00074 0.00074
Cl21 -0.02707 0.00193 -0.00138
Cl22 0.00393 -0.00376 0.00166
Cl23 -0.00004 0.00188 0.00121
Cl24 0.00014 -0.00034 0.00036
Cl25 0.00309 -0.00418 0.00207
Cl26 0.00019 0.00059 -0.00013
Cl27 -0.00227 0.00107 0.00084
K1 0.00022 0.00028 -0.00060
K2 0.00597 -0.00022 0.00145
K3 -0.00079 -0.00014 -0.00054
K4 -0.00073 -0.00099 0.00097
Cs1 0.00005 0.00075 0.00056
Cs2 0.00160 -0.00075 0.00032
Cs3 0.00012 0.00023 0.00054
Au1 -0.00104 0.00053 -0.00039
Au2 -0.00019 -0.00096 -0.00070
Hg1 0.00053 0.00049 0.00161
Hg2 0.00002 0.00015 -0.00001
Hg3 0.00110 0.00189 -0.00094
Hg4 0.00101 -0.00172 -0.00032
Hg5 0.00070 0.00052 0.00012
Hg6 -0.00001 0.00125 0.00257
Hg7 -0.00085 -0.00095 0.00066
Hg8 0.00160 -0.00116 -0.00048
Hg9 0.00031 -0.00125 0.00167

Cl21 moved by -0.01500 0.00001 -0.00002; energy -203253.091870
Cl1 -0.00054 0.00022 -0.00003
Cl2 0.00090 -0.00094 0.00011
Cl3 -0.00021 0.00093 0.00010
Cl4 0.00030 0.00025 0.00082
Cl5 0.00017 -0.00013 0.00029
Cl6 0.00028 0.00143 -0.00065
Cl7 -0.00031 -0.00029 -0.00054
Cl8 -0.00683 -0.00279 -0.00081
Cl9 -0.00030 0.00027 -0.00086
Cl10 0.00237 0.00100 0.00347
Cl11 -0.00046 -0.00019 -0.00026
Cl12 -0.00123 -0.00014 0.00173
Cl13 0.00034 -0.00038 -0.00021
Cl14 0.00100 0.00030 0.00086
Cl15 -0.00536 -0.00172 0.00039
Cl16 -0.00054 0.00007 0.00001
Cl17 0.00275 0.00012 0.00173
Cl18 -0.00052 0.00009 0.00005
Cl19 -0.00061 0.00084 0.00070
Cl20 0.00031 -0.00189 0.00094
Cl21 0.02627 -0.00077 0.00038
Cl22 -0.00448 0.00256 -0.00090
Cl23 0.00108 -0.00163 -0.00147
Cl24 -0.00012 -0.00049 0.00070
Cl25 -0.00506 0.00340 -0.00304
Cl26 0.00018 0.00064 0.00018
Cl27 0.00075 0.00070 0.00108
K1 -0.00037 0.00047 0.00010
K2 -0.00579 -0.00175 -0.00345
K3 0.00105 0.00035 0.00037
K4 -0.00076 -0.00081 -0.00044
Cs1 -0.00030 0.00050 0.00031
Cs2 -0.00126 -0.00051 -0.00081
Cs3 -0.00014 -0.00012 -0.00051
Au1 -0.00085 0.00032 -0.00061
Au2 0.00014 -0.00049 -0.00068
Hg1 0.00012 0.00093 -0.00073
Hg2 0.00068 -0.00045 -0.00086
Hg3 -0.00125 0.00121 0.00043
Hg4 -0.00212 -0.00094 -0.00114
Hg5 0.00109 0.00017 -0.00075
Hg6 0.00086 0.00111 0.00122
Hg7 -0.00045 -0.00092 -0.00092
Hg8 -0.00169 0.00001 0.00297
Hg9 0.00090 -0.00055 0.00071

Cl21 moved by -0.00061 0.01499 0.00000; energy -203253.091770
Cl1 -0.00043 0.00021 -0.00019
Cl2 0.00138 0.00355 -0.00158
Cl3 0.00009 0.00116 -0.00046
Cl4 -0.00002 0.00021 0.00028
Cl5 0.00069 0.00025 0.00032
Cl6 0.00093 0.00118 -0.00031
Cl7 -0.00069 -0.00023 -0.00096
Cl8 0.00145 0.00016 -0.00167
Cl9 -0.00028 0.00028 -0.00088
Cl10 0.00015 -0.00103 -0.00005
Cl11 -0.00036 -0.00043 -0.00006
Cl12 0.00021 0.00023 0.00018
Cl13 0.00035 -0.00021 -0.00029
Cl14 0.00107 0.00022 0.00073
Cl15 0.00300 -0.00059 0.00031
Cl16 -0.00052 -0.00005 0.00017
Cl17 -0.00148 0.00003 -0.00299
Cl18 -0.00011 0.00056 0.00005
Cl19 -0.00106 -0.00049 0.00116
Cl20 0.00156 0.00281 -0.00015
Cl21 0.00212 -0.03976 -0.00209
Cl22 -0.00869 0.00401 -0.00187
Cl23 0.00985 0.00769 0.00793
Cl24 0.00008 -0.00029 0.00065
Cl25 -0.01135 0.00570 -0.00544
Cl26 0.00025 0.00068 0.00004
Cl27 0.00380 0.00508 0.00665
K1 -0.00024 -0.00077 0.00047
K2 -0.00078 0.00122 -0.00127
K3 0.00042 -0.00167 0.00026
K4 -0.00074 -0.00092 0.00025
Cs1 0.00013 0.00009 -0.00043
Cs2 0.00012 0.00094 0.00059
Cs3 0.00002 0.00032 -0.00048
Au1 -0.00179 -0.00053 -0.00122
Au2 -0.00007 -0.00079 -0.00066
Hg1 -0.00058 0.00227 0.00248
Hg2 0.00034 -0.00091 -0.00029
Hg3 0.00153 -0.00150 -0.00140
Hg4 0.00115 0.00125 -0.00238
Hg5 0.00081 0.00040 -0.00061
Hg6 0.00063 0.00118 0.00138
Hg7 -0.00068 -0.00095 -0.00013
Hg8 -0.00299 0.01068 0.00313
Hg9 0.00072 -0.00120 0.00083

Cl21 moved by 0.00061 -0.01499 0.00000; energy -203253.091744
Cl1 -0.00036 0.00016 -0.00056
Cl2 -0.00058 -0.00498 0.00249
Cl3 -0.00002 0.00112 -0.00031
Cl4 0.00016 0.00024 0.00040
Cl5 0.00050 -0.00067 0.00046
Cl6 0.00022 0.00108 -0.00129
Cl7 -0.00024 -0.00052 -0.00064
Cl8 -0.00222 0.00021 -0.00007
Cl9 -0.00041 0.00008 -0.00155
Cl10 0.00088 0.00092 0.00028
Cl11 -0.00027 -0.00001 -0.00026
Cl12 -0.00001 -0.00017 0.00096
Cl13 0.00023 -0.00043 -0.00063
Cl14 0.00099 0.00025 0.00056
Cl15 0.00079 0.00041 0.00100
Cl16 -0.00071 0.00027 -0.00014
Cl17 -0.00024 0.00118 0.00187
Cl18 -0.00004 -0.00013 -0.00004
Cl19 0.00058 0.00049 -0.00117
Cl20 -0.00129 -0.00538 0.00178
Cl21 -0.00271 0.04240 0.00133
Cl22 0.00794 -0.00519 0.00256
Cl23 -0.00913 -0.00760 -0.00845
Cl24 -0.00006 -0.00053 0.00042
Cl25 0.00967 -0.00655 0.00460
Cl26 0.00011 0.00056 0.00002
Cl27 -0.00516 -0.00322 -0.00456
K1 0.00009 0.00149 -0.00099
K2 0.00053 -0.00323 -0.00100
K3 -0.00015 0.00187 -0.00043
K4 -0.00075 -0.00087 0.00027
Cs1 -0.00039 0.00117 0.00133
Cs2 0.00033 -0.00222 -0.00097
Cs3 -0.00004 -0.00020 0.00051
Au1 -0.00013 0.00137 0.00023
Au2 0.00002 -0.00066 -0.00073
Hg1 0.00120 -0.00083 -0.00152
Hg2 0.00036 0.00061 -0.00062
Hg3 -0.00177 0.00486 0.00102
Hg4 -0.00226 -0.00388 0.00085
Hg5 0.00098 0.00028 -0.00002
Hg6 0.00023 0.00119 0.00242
Hg7 -0.00061 -0.00091 -0.00015
Hg8 0.00322 -0.01343 -0.00086
Hg9 0.00049 -0.00058 0.00157

Cl21 moved by -0.00189 -0.00304 0.01457; energy -203253.091839
Cl1 -0.00073 0.00030 0.00072
Cl2 0.00061 -0.00205 -0.00031
Cl3 -0.00038 0.00070 0.00052
Cl4 0.00071 0.00030 0.00162
Cl5 0.00042 -0.00013 0.00041
Cl6 0.00011 0.00153 -0.00095
Cl7 -0.00037 -0.00029 -0.00026
Cl8 -0.00658 -0.00265 -0.00295
Cl9 -0.00018 0.00038 -0.00039
Cl10 0.00246 0.00214 0.00783
Cl11 -0.00004 0.00011 0.00066
Cl12 -0.00127 -0.00046 0.00306
Cl13 0.00034 -0.00047 0.00011
Cl14 0.00094 0.00045 0.00119
Cl15 -0.00454 -0.00148 -0.00089
Cl16 -0.00023 0.00029 0.00046
Cl17 0.00362 -0.00194 0.01051
Cl18 -0.00013 -0.00002 0.00026
Cl19 -0.00075 0.00148 0.00061
Cl20 -0.00065 -0.00370 0.00109
Cl21 0.00205 0.00713 -0.02882
Cl22 -0.00189 -0.00034 -0.00175
Cl23 0.00206 0.00201 -0.00069
Cl24 -0.00020 -0.00054 0.00110
Cl25 -0.00010 -0.00160 -0.00223
Cl26 0.00042 0.00068 0.00091
Cl27 0.00065 0.00249 0.00184
K1 -0.00063 0.00102 -0.00061
K2 0.00284 -0.00141 0.00293
K3 0.00031 0.00072 0.00134
K4 -0.00072 -0.00069 -0.00147
Cs1 -0.00028 0.00036 -0.00024
Cs2 0.00090 -0.00070 0.00163
Cs3 -0.00009 -0.00052 -0.00155
Au1 -0.00025 0.00063 -0.00040
Au2 0.00020 -0.00023 -0.00067
Hg1 0.00226 0.00082 -0.00015
Hg2 0.00074 -0.00055 -0.00113
Hg3 -0.00030 0.00243 0.00313
Hg4 -0.00216 -0.00196 0.00207
Hg5 0.00086 -0.00023 -0.00144
Hg6 0.00049 0.00068 0.00022
Hg7 -0.00076 -0.00098 -0.00237
Hg8 -0.00052 -0.00357 0.00493
Hg9 0.00076 -0.00016 0.00014

Cl21 moved by 0.00189 0.00304 -0.01457; energy -203253.091855
Cl1 -0.00006 0.00007 -0.00147
Cl2 0.00020 0.00060 0.00119
Cl3 0.00045 0.00158 -0.00128
Cl4 -0.00055 0.00015 -0.00094
Cl5 0.00075 -0.00029 0.00035
Cl6 0.00104 0.00070 -0.00063
Cl7 -0.00056 -0.00047 -0.00135
Cl8 0.00597 0.00310 0.00128
Cl9 -0.00051 -0.00002 -0.00203
Cl10 -0.00150 -0.00236 -0.00790
Cl11 -0.00059 -0.00055 -0.00098
Cl12 0.00149 0.00054 -0.00195
Cl13 0.00024 -0.00016 -0.00102
Cl14 0.00113 0.00002 0.00010
Cl15 0.00818 0.00125 0.00217
Cl16 -0.00100 -0.00008 -0.00042
Cl17 -0.00518 0.00304 -0.01124
Cl18 0.00000 0.00046 -0.00023
Cl19 0.00027 -0.00145 -0.00063
Cl20 0.00090 0.00112 0.00059
Cl21 -0.00252 -0.00579 0.02776
Cl22 0.00143 -0.00094 0.00252
Cl23 -0.00103 -0.00173 0.00046
Cl24 0.00022 -0.00029 -0.00005
Cl25 -0.00192 0.00091 0.00122
Cl26 -0.00005 0.00055 -0.00085
Cl27 -0.00215 -0.00072 0.00008
K1 0.00046 -0.00026 0.00012
K2 -0.00298 -0.00059 -0.00518
K3 -0.00005 -0.00051 -0.00151
K4 -0.00078 -0.00111 0.00202
Cs1 0.00004 0.00090 0.00111
Cs2 -0.00052 -0.00057 -0.00207
Cs3 0.00007 0.00063 0.00158
Au1 -0.00165 0.00022 -0.00060
Au2 -0.00024 -0.00121 -0.00072
Hg1 -0.00149 0.00063 0.00093
Hg2 -0.00003 0.00025 0.00027
Hg3 0.00011 0.00071 -0.00365
Hg4 0.00075 -0.00080 -0.00329
Hg5 0.00094 0.00091 0.00080
Hg6 0.00036 0.00168 0.00358
Hg7 -0.00054 -0.00089 0.00210
Hg8 0.00047 0.00239 -0.00247
Hg9 0.00044 -0.00164 0.00223

Cl22 moved by 0.01500 -0.00001 0.00002; energy -203253.091100
Cl1 -0.00071 0.00013 0.00050
Cl2 -0.00112 0.00685 0.00293
Cl3 -0.00011 0.00096 -0.00026
Cl4 0.00023 0.00025 0.00063
Cl5 0.00073 -0.00106 -0.00157
Cl6 0.00097 0.00155 -0.00068
Cl7 -0.00047 -0.00028 -0.00045
Cl8 0.00424 0.00265 0.00208
Cl9 -0.00027 0.00037 -0.00066
Cl10 0.00065 0.00009 0.00019
Cl11 -0.00044 -0.00035 -0.00006
Cl12 -0.00004 0.00027 0.00110
Cl13 0.00044 -0.00028 -0.00043
Cl14 0.00117 0.00028 0.00078
Cl15 0.00067 0.00072 -0.00041
Cl16 -0.00060 0.00024 0.00024
Cl17 -0.00037 0.00078 -0.00006
Cl18 0.00254 0.00000 0.00301
Cl19 -0.00329 -0.00126 0.00441
Cl20 0.00304 -0.00017 -0.00198
Cl21 0.00395 -0.00755 -0.00328
Cl22 -0.12941 -0.00079 -0.07711
Cl23 -0.00089 -0.00023 -0.00107
Cl24 0.00006 -0.00034 0.00058
Cl25 0.00028 -0.00081 -0.00028
Cl26 0.00015 0.00063 0.00028
Cl27 -0.00742 0.00023 0.00061
K1 -0.00051 0.00015 -0.00056
K2 -0.00158 -0.00145 -0.00065
K3 0.00237 -0.00350 0.00042
K4 -0.00077 -0.00095 -0.00002
Cs1 0.00016 0.00066 0.00037
Cs2 0.00048 -0.00244 -0.00157
Cs3 -0.00013 0.00010 -0.00058
Au1 -0.00136 -0.00057 -0.00092
Au2 0.00010 -0.00066 -0.00064
Hg1 -0.00125 0.00016 0.00026
Hg2 0.00205 -0.00028 -0.00041
Hg3 0.12532 0.00782 0.07320
Hg4 0.00119 -0.00179 -0.00066
Hg5 0.00075 0.00026 -0.00060
Hg6 0.00105 0.00114 0.00100
Hg7 -0.00067 -0.00099 -0.00071
Hg8 -0.00040 0.00085 0.00264
Hg9 -0.00082 -0.00136 0.00039

Cl22 moved by -0.01500 0.00001 -0.00002; energy -203253.091137
Cl1 -0.00007 0.00025 -0.00126
Cl2 0.00190 -0.00828 -0.00204
Cl3 0.00018 0.00132 -0.00051
Cl4 -0.00008 0.00020 0.00004
Cl5 0.00046 0.00066 0.00237
Cl6 0.00018 0.00069 -0.00091
Cl7 -0.00046 -0.00048 -0.00116
Cl8 -0.00514 -0.00235 -0.00393
Cl9 -0.00042 0.00000 -0.00178
Cl10 0.00036 -0.00024 -0.00003
Cl11 -0.00018 -0.00009 -0.00025
Cl12 0.00027 -0.00020 0.00001
Cl13 0.00013 -0.00036 -0.00049
Cl14 0.00089 0.00019 0.00051
Cl15 0.00310 -0.00092 0.00173
Cl16 -0.00064 -0.00002 -0.00020
Cl17 -0.00134 0.00040 -0.00101
Cl18 -0.00269 0.00045 -0.00303
Cl19 0.00282 0.00128 -0.00446
Cl20 -0.00276 -0.00243 0.00362
Cl21 -0.00447 0.00876 0.00246
Cl22 0.12290 -0.00095 0.07294
Cl23 0.00187 0.00047 0.00079
Cl24 -0.00004 -0.00048 0.00048
Cl25 -0.00225 0.00007 -0.00069
Cl26 0.00022 0.00061 -0.00022
Cl27 0.00606 0.00157 0.00154
K1 0.00036 0.00058 0.00006
K2 0.00135 -0.00054 -0.00164
K3 -0.00217 0.00386 -0.00060
K4 -0.00073 -0.00085 0.00055
Cs1 -0.00041 0.00060 0.00050
Cs2 -0.00004 0.00121 0.00125
Cs3 0.00012 0.00001 0.00061
Au1 -0.00054 0.00141 -0.00008
Au2 -0.00014 -0.00079 -0.00074
Hg1 0.00184 0.00127 0.00078
Hg2 -0.00136 0.00000 -0.00046
Hg3 -0.11943 -0.00440 -0.06887
Hg4 -0.00223 -0.00083 -0.00097
Hg5 0.00104 0.00043 -0.00003
Hg6 -0.00021 0.00123 0.00281
Hg7 -0.00063 -0.00087 0.00045
Hg8 0.00037 -0.00200 -0.00015
Hg9 0.00203 -0.00043 0.00200

Cl22 moved by -0.00061 0.01499 0.00000; energy -203253.091818
Cl1 -0.00031 0.00023 -0.00051
Cl2 0.00199 0.00613 0.00396
Cl3 0.00004 0.00124 -0.00035
Cl4 0.00008 0.00025 0.00039
Cl5 0.00003 0.00018 0.00151
Cl6 0.00053 0.00133 -0.00096
Cl7 -0.00043 -0.00050 -0.00057
Cl8 0.00046 0.00036 -0.00052
Cl9 -0.00037 0.00010 -0.00139
Cl10 0.00045 0.00004 0.00023
Cl11 -0.00020 -0.00019 -0.00014
Cl12 0.00023 -0.00015 0.00071
Cl13 0.00026 -0.00038 -0.00052
Cl14 0.00104 0.00025 0.00067
Cl15 0.00212 0.00255 -0.00018
Cl16 -0.00051 0.00037 0.00037
Cl17 -0.00058 0.00109 -0.00039
Cl18 -0.00081 0.00021 -0.00097
Cl19 0.00028 -0.00028 -0.00247
Cl20 0.00065 -0.00151 0.00037
Cl21 -0.00357 0.00544 0.00055
Cl22 0.00552 -0.03220 -0.00955
Cl23 0.00108 0.00135 -0.00041
Cl24 -0.00002 -0.00045 0.00068
Cl25 -0.00137 0.00009 -0.00073
Cl26 0.00022 0.00059 0.00020
Cl27 -0.00022 -0.00294 0.00099
K1 -0.00027 0.00036 -0.00043
K2 -0.00018 -0.00096 -0.00090
K3 -0.00550 0.01047 -0.00026
K4 -0.00073 -0.00089 0.00014
Cs1 -0.00012 0.00061 0.00068
Cs2 -0.00014 0.00584 0.00727
Cs3 0.00007 0.00007 0.00004
Au1 -0.00089 0.00032 -0.00047
Au2 -0.00007 -0.00073 -0.00071
Hg1 0.00076 0.00084 0.00023
Hg2 0.00035 0.00060 -0.00170
Hg3 0.00000 0.00669 0.00043
Hg4 0.00023 -0.00341 0.00014
Hg5 0.00069 0.00023 -0.00040
Hg6 0.00017 0.00118 0.00214
Hg7 -0.00071 -0.00093 -0.00033
Hg8 -0.00096 -0.00285 0.00178
Hg9 0.00070 -0.00064 0.00139

Cl22 moved by 0.00061 -0.01499 0.00000; energy -203253.091839
Cl1 -0.00048 0.00014 -0.00025
Cl2 -0.00112 -0.00752 -0.00299
Cl3 0.00003 0.00104 -0.00042
Cl4 0.00007 0.00020 0.00028
Cl5 0.00115 -0.00060 -0.00073
Cl6 0.00061 0.00091 -0.00064
Cl7 -0.00050 -0.00026 -0.00103
Cl8 -0.00121 0.00004 -0.00123
Cl9 -0.00032 0.00026 -0.00104
Cl10 0.00057 -0.00018 -0.00006
Cl11 -0.00042 -0.00024 -0.00018
Cl12 -0.00002 0.00022 0.00041
Cl13 0.00032 -0.00026 -0.00039
Cl14 0.00102 0.00022 0.00062
Cl15 0.00162 -0.00284 0.00153
Cl16 -0.00073 -0.00017 -0.00034
Cl17 -0.00112 0.00010 -0.00068
Cl18 0.00066 0.00023 0.00098
Cl19 -0.00072 0.00033 0.00239
Cl20 -0.00043 -0.00113 0.00133
Cl21 0.00308 -0.00416 -0.00135
Cl22 -0.00494 0.03063 0.01107
Cl23 -0.00009 -0.00108 0.00012
Cl24 0.00005 -0.00038 0.00038
Cl25 -0.00059 -0.00083 -0.00024
Cl26 0.00014 0.00065 -0.00015
Cl27 -0.00116 0.00474 0.00101
K1 0.00011 0.00039 -0.00007
K2 -0.00007 -0.00105 -0.00138
K3 0.00538 -0.00973 0.00006
K4 -0.00077 -0.00090 0.00039
Cs1 -0.00013 0.00065 0.00020
Cs2 0.00060 -0.00729 -0.00794
Cs3 -0.00008 0.00004 0.00000
Au1 -0.00100 0.00053 -0.00052
Au2 0.00003 -0.00072 -0.00068
Hg1 -0.00017 0.00057 0.00079
Hg2 0.00035 -0.00088 0.00082
Hg3 -0.00106 -0.00369 -0.00149
Hg4 -0.00127 0.00079 -0.00179
Hg5 0.00111 0.00046 -0.00023
Hg6 0.00068 0.00119 0.00167
Hg7 -0.00059 -0.00094 0.00007
Hg8 0.00091 0.00168 0.00071
Hg9 0.00051 -0.00116 0.00100

Cl22 moved by -0.00189 -0.00304 0.01457; energy -203253.091730
Cl1 -0.00082 0.00013 0.00073
Cl2 0.00096 0.00439 0.00051
Cl3 -0.00013 0.00094 -0.00012
Cl4 0.00016 0.00027 0.00076
Cl5 -0.00036 0.00083 0.00125
Cl6 0.00053 0.00089 -0.00078
Cl7 -0.00023 -0.00014 -0.00042
Cl8 0.00082 0.00100 -0.00022
Cl9 -0.00019 0.00052 -0.00011
Cl10 0.00043 0.00003 0.00024
Cl11 -0.00071 -0.00040 -0.00004
Cl12 0.00001 0.00016 0.00124
Cl13 0.00049 -0.00021 0.00002
Cl14 0.00118 0.00027 0.00093
Cl15 0.00100 -0.00137 0.00006
Cl16 -0.00050 0.00035 0.00061
Cl17 -0.00030 0.00062 -0.00041
Cl18 0.00247 -0.00012 0.00327
Cl19 -0.00234 -0.00290 0.00981
Cl20 -0.00137 -0.00234 0.00133
Cl21 0.00107 -0.00132 -0.00262
Cl22 -0.05782 -0.00725 -0.05562
Cl23 -0.00030 -0.00059 -0.00072
Cl24 -0.00017 -0.00043 0.00088
Cl25 -0.00076 -0.00056 -0.00101
Cl26 0.00034 0.00068 0.00059
Cl27 -0.00307 0.00107 -0.00393
K1 -0.00017 0.00028 -0.00036
K2 -0.00007 -0.00094 -0.00045
K3 0.00095 -0.00070 0.00062
K4 -0.00081 -0.00100 -0.00033
Cs1 -0.00004 0.00086 -0.00040
Cs2 0.00043 0.00516 0.00560
Cs3 -0.00041 0.00010 -0.00074
Au1 -0.00091 0.00109 -0.00051
Au2 0.00009 -0.00057 -0.00070
Hg1 -0.00013 0.00027 0.00036
Hg2 0.00059 -0.00169 -0.00150
Hg3 0.05904 0.00403 0.04109
Hg4 -0.00077 -0.00050 0.00002
Hg5 0.00069 0.00013 -0.00104
Hg6 0.00168 0.00121 0.00004
Hg7 -0.00068 -0.00103 -0.00119
Hg8 0.00010 0.00012 0.00325
Hg9 0.00003 -0.00138 0.00003

Cl22 moved by 0.00189 0.00304 -0.01457; energy -203253.091713
Cl1 0.00004 0.00024 -0.00150
Cl2 -0.00015 -0.00586 0.00035
Cl3 0.00020 0.00134 -0.00064
Cl4 -0.00001 0.00018 -0.00008
Cl5 0.00152 -0.00123 -0.00046
Cl6 0.00062 0.00135 -0.00081
Cl7 -0.00070 -0.00061 -0.00118
Cl8 -0.00155 -0.00061 -0.00152
Cl9 -0.00050 -0.00015 -0.00232
Cl10 0.00059 -0.00016 -0.00006
Cl11 0.00008 -0.00004 -0.00028
Cl12 0.00021 -0.00009 -0.00013
Cl13 0.00008 -0.00044 -0.00094
Cl14 0.00088 0.00020 0.00036
Cl15 0.00276 0.00115 0.00126
Cl16 -0.00073 -0.00014 -0.00058
Cl17 -0.00140 0.00056 -0.00067
Cl18 -0.00269 0.00058 -0.00335
Cl19 0.00188 0.00287 -0.00966
Cl20 0.00165 -0.00027 0.00035
Cl21 -0.00164 0.00264 0.00183
Cl22 0.05592 0.00604 0.05633
Cl23 0.00130 0.00085 0.00044
Cl24 0.00019 -0.00040 0.00018
Cl25 -0.00120 -0.00018 0.00004
Cl26 0.00003 0.00055 -0.00053
Cl27 0.00174 0.00073 0.00588
K1 0.00002 0.00047 -0.00014
K2 -0.00018 -0.00108 -0.00183
K3 -0.00067 0.00085 -0.00079
K4 -0.00069 -0.00079 0.00086
Cs1 -0.00022 0.00040 0.00128
Cs2 0.00001 -0.00665 -0.00611
Cs3 0.00039 0.00001 0.00077
Au1 -0.00098 -0.00025 -0.00049
Au2 -0.00014 -0.00088 -0.00068
Hg1 0.00070 0.00116 0.00066
Hg2 0.00012 0.00139 0.00063
Hg3 -0.05791 -0.00079 -0.04151
Hg4 -0.00026 -0.00211 -0.00164
Hg5 0.00110 0.00055 0.00042
Hg6 -0.00082 0.00116 0.00376
Hg7 -0.00062 -0.00084 0.00094
Hg8 -0.00014 -0.00129 -0.00078
Hg9 0.00118 -0.00041 0.00235

Cl23 moved by 0.01500 -0.00001 0.00002; energy -203253.091255
Cl1 -0.00037 0.00036 -0.00009
Cl2 -0.00337 -0.00249 0.00605
Cl3 -0.00004 0.00115 -0.00033
Cl4 0.00018 0.00026 0.00047
Cl5 0.00008 -0.00020 -0.00003
Cl6 0.00242 0.00209 -0.00095
Cl7 -0.00028 -0.00042 -0.00025
Cl8 0.00034 0.00022 -0.00087
Cl9 -0.00033 0.00022 -0.00104
Cl10 0.00130 0.00169 -0.00207
Cl11 -0.00025 -0.00022 -0.00008
Cl12 0.00050 0.00017 0.00065
Cl13 -0.00010 -0.00051 -0.00089
Cl14 0.00124 0.00031 0.00065
Cl15 0.00181 -0.00106 -0.00133
Cl16 0.00021 -0.00010 0.00123
Cl17 -0.00079 0.00059 -0.00021
Cl18 0.00428 0.00145 0.00236
Cl19 -0.00041 -0.00031 0.00001
Cl20 0.00065 -0.00410 0.00001
Cl21 -0.00084 0.01014 0.00309
Cl22 -0.00163 -0.00010 -0.00051
Cl23 -0.10919 -0.00909 -0.05507
Cl24 0.00002 -0.00042 0.00075
Cl25 -0.00937 0.00066 -0.00294
Cl26 0.00016 0.00057 0.00028
Cl27 -0.00040 0.00112 0.00146
K1 -0.00024 0.00031 -0.00051
K2 -0.00084 -0.00095 -0.00137
K3 0.00661 0.00299 -0.00442
K4 -0.00070 -0.00087 0.00024
Cs1 0.00136 -0.00223 -0.00418
Cs2 0.00074 -0.00109 0.00030
Cs3 -0.00005 0.00008 -0.00017
Au1 0.00378 -0.00336 -0.00417
Au2 0.00001 -0.00066 -0.00072
Hg1 -0.00087 0.00095 0.00135
Hg2 0.00118 0.00027 -0.00121
Hg3 0.00133 0.00088 -0.00052
Hg4 0.00141 -0.00113 -0.00064
Hg5 -0.00026 0.00010 -0.00058
Hg6 0.00048 0.00114 0.00167
Hg7 -0.00083 -0.00093 -0.00047
Hg8 0.10242 0.00258 0.06407
Hg9 -0.00136 -0.00004 0.00098

Cl23 moved by -0.01500 0.00001 -0.00002; energy -203253.091263
Cl1 -0.00042 0.00001 -0.00067
Cl2 0.00418 0.00107 -0.00519
Cl3 0.00011 0.00113 -0.00044
Cl4 -0.00004 0.00019 0.00021
Cl5 0.00112 -0.00022 0.00081
Cl6 -0.00130 0.00015 -0.00065
Cl7 -0.00065 -0.00033 -0.00136
Cl8 -0.00108 0.00018 -0.00086
Cl9 -0.00036 0.00015 -0.00138
Cl10 -0.00028 -0.00180 0.00221
Cl11 -0.00037 -0.00022 -0.00024
Cl12 -0.00029 -0.00010 0.00047
Cl13 0.00067 -0.00013 -0.00004
Cl14 0.00082 0.00017 0.00064
Cl15 0.00196 0.00087 0.00267
Cl16 -0.00143 0.00032 -0.00121
Cl17 -0.00091 0.00059 -0.00087
Cl18 -0.00447 -0.00107 -0.00238
Cl19 -0.00006 0.00033 -0.00003
Cl20 -0.00041 0.00142 0.00167
Cl21 0.00028 -0.00882 -0.00389
Cl22 0.00113 -0.00116 0.00127
Cl23 0.10575 0.00911 0.05027
Cl24 0.00000 -0.00041 0.00031
Cl25 0.00747 -0.00137 0.00213
Cl26 0.00021 0.00067 -0.00022
Cl27 -0.00110 0.00065 0.00048
K1 0.00009 0.00044 0.00000
K2 0.00060 -0.00107 -0.00091
K3 -0.00676 -0.00299 0.00455
K4 -0.00080 -0.00092 0.00029
Cs1 -0.00167 0.00350 0.00508
Cs2 -0.00028 -0.00019 -0.00068
Cs3 0.00004 0.00004 0.00020
Au1 -0.00563 0.00420 0.00314
Au2 -0.00006 -0.00078 -0.00067
Hg1 0.00146 0.00047 -0.00033
Hg2 -0.00049 -0.00057 0.00033
Hg3 -0.00149 0.00218 -0.00001
Hg4 -0.00246 -0.00147 -0.00098
Hg5 0.00206 0.00058 -0.00004
Hg6 0.00037 0.00122 0.00213
Hg7 -0.00047 -0.00093 0.00021
Hg8 -0.09760 -0.00332 -0.05745
Hg9 0.00258 -0.00175 0.00143

Cl23 moved by -0.00061 0.01499 0.00000; energy -203253.091883
Cl1 -0.00042 0.00019 -0.00021
Cl2 0.00087 -0.00094 -0.00230
Cl3 0.00002 0.00111 -0.00035
Cl4 0.00008 0.00024 0.00033
Cl5 0.00072 -0.00018 0.00034
Cl6 0.00052 0.00076 -0.00075
Cl7 -0.00055 -0.00035 -0.00097
Cl8 -0.00049 0.00041 -0.00094
Cl9 -0.00028 0.00017 -0.00085
Cl10 0.00258 0.00216 -0.00194
Cl11 -0.00026 -0.00016 -0.00002
Cl12 0.00013 0.00033 0.00025
Cl13 0.00025 -0.00017 -0.00031
Cl14 0.00101 0.00016 0.00065
Cl15 0.00119 0.00022 0.00166
Cl16 -0.00070 0.00001 -0.00011
Cl17 -0.00078 0.00044 -0.00028
Cl18 0.00083 0.00115 0.00086
Cl19 -0.00032 0.00025 0.00012
Cl20 -0.00154 0.00108 0.00129
Cl21 0.00154 0.00798 0.00324
Cl22 -0.00055 0.00054 -0.00011
Cl23 -0.00387 -0.02468 -0.00403
Cl24 0.00002 -0.00043 0.00051
Cl25 -0.00206 -0.00316 -0.00127
Cl26 0.00025 0.00078 -0.00006
Cl27 -0.00056 0.00126 0.00129
K1 -0.00004 0.00038 -0.00020
K2 -0.00043 -0.00092 -0.00141
K3 0.00384 0.00174 -0.00261
K4 -0.00077 -0.00095 0.00049
Cs1 -0.00191 0.00357 0.00663
Cs2 -0.00165 0.00605 -0.00158
Cs3 0.00002 0.00002 -0.00012
Au1 -0.00162 0.00103 0.00002
Au2 0.00000 -0.00069 -0.00068
Hg1 -0.00061 -0.00004 0.00068
Hg2 0.00018 -0.00041 -0.00016
Hg3 0.00070 -0.00017 -0.00016
Hg4 -0.00041 -0.00092 -0.00206
Hg5 0.00100 0.00051 -0.00031
Hg6 0.00032 0.00103 0.00166
Hg7 -0.00068 -0.00106 -0.00004
Hg8 0.00364 0.00280 0.00306
Hg9 0.00077 -0.00112 0.00079

Cl23 moved by 0.00061 -0.01499 0.00000; energy -203253.091882
Cl1 -0.00037 0.00018 -0.00055
Cl2 -0.00003 -0.00045 0.00312
Cl3 0.00005 0.00117 -0.00041
Cl4 0.00007 0.00021 0.00035
Cl5 0.00047 -0.00024 0.00043
Cl6 0.00061 0.00148 -0.00084
Cl7 -0.00038 -0.00040 -0.00064
Cl8 -0.00024 -0.00001 -0.00079
Cl9 -0.00041 0.00020 -0.00158
Cl10 -0.00151 -0.00225 0.00206
Cl11 -0.00036 -0.00028 -0.00029
Cl12 0.00008 -0.00026 0.00086
Cl13 0.00033 -0.00047 -0.00060
Cl14 0.00105 0.00031 0.00065
Cl15 0.00256 -0.00043 -0.00034
Cl16 -0.00053 0.00020 0.00015
Cl17 -0.00092 0.00074 -0.00079
Cl18 -0.00101 -0.00074 -0.00085
Cl19 -0.00015 -0.00023 -0.00015
Cl20 0.00183 -0.00375 0.00038
Cl21 -0.00201 -0.00667 -0.00400
Cl22 0.00003 -0.00183 0.00089
Cl23 0.00555 0.02452 0.00441
Cl24 0.00000 -0.00039 0.00055
Cl25 0.00023 0.00240 0.00038
Cl26 0.00011 0.00046 0.00012
Cl27 -0.00094 0.00051 0.00066
K1 -0.00012 0.00037 -0.00030
K2 0.00019 -0.00109 -0.00087
K3 -0.00361 -0.00149 0.00244
K4 -0.00073 -0.00084 0.00005
Cs1 0.00167 -0.00231 -0.00587
Cs2 0.00196 -0.00696 0.00110
Cs3 -0.00004 0.00009 0.00015
Au1 -0.00031 -0.00016 -0.00099
Au2 -0.00004 -0.00076 -0.00070
Hg1 0.00118 0.00147 0.00033
Hg2 0.00052 0.00011 -0.00071
Hg3 -0.00086 0.00324 -0.00038
Hg4 -0.00062 -0.00168 0.00043
Hg5 0.00079 0.00017 -0.00031
Hg6 0.00053 0.00134 0.00214
Hg7 -0.00062 -0.00081 -0.00022
Hg8 -0.00444 -0.00400 -0.00103
Hg9 0.00044 -0.00068 0.00159

Cl23 moved by -0.00189 -0.00304 0.01457; energy -203253.091621
Cl1 -0.00039 0.00033 0.00021
Cl2 -0.00222 -0.00495 0.01306
Cl3 -0.00011 0.00118 -0.00004
Cl4 0.00020 0.00032 0.00076
Cl5 -0.00017 -0.00028 0.00065
Cl6 0.00095 0.00135 -0.00101
Cl7 0.00002 -0.00046 0.00063
Cl8 -0.00028 0.00017 -0.00151
Cl9 -0.00019 0.00017 -0.00028
Cl10 -0.00237 -0.00356 0.00154
Cl11 -0.00024 -0.00013 0.00022
Cl12 -0.00001 0.00001 0.00083
Cl13 -0.00013 -0.00033 -0.00043
Cl14 0.00102 0.00025 0.00088
Cl15 0.00088 0.00067 0.00128
Cl16 0.00015 -0.00008 0.00091
Cl17 -0.00044 0.00085 -0.00015
Cl18 0.00119 0.00065 0.00067
Cl19 -0.00049 -0.00015 0.00051
Cl20 0.00030 -0.00144 -0.00008
Cl21 0.00075 0.00587 -0.00036
Cl22 -0.00091 -0.00124 -0.00016
Cl23 -0.03575 0.00020 -0.06537
Cl24 -0.00012 -0.00049 0.00102
Cl25 -0.00499 0.00079 -0.00565
Cl26 0.00059 0.00103 0.00066
Cl27 -0.00033 0.00078 0.00121
K1 -0.00057 0.00021 -0.00071
K2 -0.00027 -0.00099 -0.00103
K3 -0.00810 -0.00390 0.00676
K4 -0.00069 -0.00095 -0.00054
Cs1 -0.00246 0.00593 0.01003
Cs2 0.00072 -0.00223 0.00119
Cs3 -0.00009 0.00011 -0.00069
Au1 -0.00011 -0.00038 -0.00125
Au2 0.00002 -0.00054 -0.00071
Hg1 0.00088 0.00131 0.00262
Hg2 0.00165 0.00074 -0.00288
Hg3 -0.00019 0.00257 -0.00001
Hg4 -0.00041 -0.00265 -0.00172
Hg5 0.00028 0.00013 -0.00082
Hg6 0.00047 0.00096 0.00082
Hg7 -0.00097 -0.00110 -0.00116
Hg8 0.05265 -0.00017 0.03920
Hg9 0.00026 -0.00058 0.00091

Cl23 moved by 0.00189 0.00304 -0.01457; energy -203253.091628
Cl1 -0.00040 0.00004 -0.00096
Cl2 0.00304 0.00345 -0.01195
Cl3 0.00018 0.00110 -0.00073
Cl4 -0.00005 0.00013 -0.00008
Cl5 0.00135 -0.00014 0.00011
Cl6 0.00018 0.00088 -0.00057
Cl7 -0.00094 -0.00030 -0.00223
Cl8 -0.00046 0.00022 -0.00021
Cl9 -0.00051 0.00020 -0.00215
Cl10 0.00348 0.00353 -0.00141
Cl11 -0.00038 -0.00031 -0.00053
Cl12 0.00022 0.00006 0.00029
Cl13 0.00072 -0.00031 -0.00047
Cl14 0.00104 0.00022 0.00042
Cl15 0.00286 -0.00086 0.00004
Cl16 -0.00141 0.00030 -0.00091
Cl17 -0.00126 0.00034 -0.00092
Cl18 -0.00135 -0.00022 -0.00065
Cl19 0.00002 0.00017 -0.00054
Cl20 -0.00007 -0.00117 0.00177
Cl21 -0.00129 -0.00465 -0.00049
Cl22 0.00040 -0.00003 0.00092
Cl23 0.03555 0.00017 0.06497
Cl24 0.00014 -0.00034 0.00004
Cl25 0.00317 -0.00152 0.00468
Cl26 -0.00023 0.00020 -0.00061
Cl27 -0.00117 0.00099 0.00073
K1 0.00041 0.00053 0.00021
K2 0.00003 -0.00102 -0.00124
K3 0.00802 0.00398 -0.00681
K4 -0.00080 -0.00084 0.00108
Cs1 0.00230 -0.00495 -0.00956
Cs2 -0.00027 0.00096 -0.00156
Cs3 0.00008 0.00000 0.00072
Au1 -0.00182 0.00125 0.00029
Au2 -0.00007 -0.00091 -0.00068
Hg1 -0.00031 0.00011 -0.00163
Hg2 -0.00093 -0.00103 0.00200
Hg3 0.00003 0.00052 -0.00051
Hg4 -0.00062 0.00004 0.00010
Hg5 0.00152 0.00056 0.00019
Hg6 0.00039 0.00141 0.00299
Hg7 -0.00032 -0.00076 0.00090
Hg8 -0.05140 -0.00077 -0.03647
Hg9 0.00095 -0.00122 0.00147

Cl24 moved by 0.01500 -0.00001 0.00002; energy -203253.091477
Cl1 -0.00090 0.00184 -0.00108
Cl2 0.00088 -0.00056 -0.00002
Cl3 0.00168 0.01163 -0.00178
Cl4 0.00018 -0.00298 -0.00029
Cl5 0.00034 -0.00041 -0.00344
Cl6 0.00074 0.00119 -0.00121
Cl7 0.00156 -0.00031 -0.00016
Cl8 -0.00041 0.00017 -0.00102
Cl9 0.00334 -0.00136 0.00069
Cl10 0.00051 -0.00018 -0.00005
Cl11 -0.00131 -0.00041 -0.00054
Cl12 0.00008 -0.00026 0.00044
Cl13 0.00061 -0.00020 -0.00040
Cl14 0.00371 0.00084 -0.00038
Cl15 0.00181 -0.00010 0.00043
Cl16 -0.00209 -0.00022 0.00124
Cl17 -0.00040 0.00057 -0.00052
Cl18 -0.00020 0.00021 -0.00022
Cl19 0.00014 0.00019 -0.00038
Cl20 0.00020 -0.00126 0.00080
Cl21 -0.00014 0.00071 -0.00059
Cl22 -0.00021 -0.00066 0.00020
Cl23 0.00050 0.00013 -0.00027
Cl24 -0.07891 -0.07246 0.01132
Cl25 -0.00102 -0.00041 -0.00047
Cl26 0.00015 0.00095 0.00071
Cl27 -0.00031 0.00102 0.00125
K1 0.00154 -0.00040 0.00106
K2 0.00002 -0.00104 -0.00101
K3 0.00014 0.00003 0.00033
K4 -0.00170 -0.00057 -0.00035
Cs1 -0.00013 0.00050 0.00020
Cs2 0.00030 -0.00058 -0.00003
Cs3 -0.00073 -0.00030 -0.00029
Au1 -0.00103 0.00027 -0.00049
Au2 0.06719 0.06626 -0.00951
Hg1 0.00023 0.00081 0.00081
Hg2 0.00016 -0.00062 -0.00104
Hg3 -0.00074 0.00154 -0.00002
Hg4 -0.00105 -0.00134 -0.00008
Hg5 0.00140 0.00043 0.00173
Hg6 0.00280 -0.00002 0.00134
Hg7 0.00098 -0.00102 -0.00005
Hg8 -0.00022 -0.00059 0.00158
Hg9 0.00036 -0.00102 0.00158

Cl24 moved by -0.01500 0.00001 -0.00002; energy -203253.091487
Cl1 0.00013 -0.00147 0.00031
Cl2 -0.00008 -0.00087 0.00091
Cl3 -0.00156 -0.00905 0.00096
Cl4 -0.00002 0.00349 0.00098
Cl5 0.00082 0.00000 0.00420
Cl6 0.00040 0.00105 -0.00037
Cl7 -0.00253 -0.00044 -0.00145
Cl8 -0.00032 0.00022 -0.00072
Cl9 -0.00394 0.00167 -0.00307
Cl10 0.00052 0.00004 0.00022
Cl11 0.00069 -0.00002 0.00023
Cl12 0.00014 0.00033 0.00068
Cl13 -0.00003 -0.00044 -0.00051
Cl14 -0.00169 -0.00038 0.00171
Cl15 0.00195 -0.00011 0.00088
Cl16 0.00085 0.00043 -0.00121
Cl17 -0.00130 0.00061 -0.00055
Cl18 0.00006 0.00023 0.00025
Cl19 -0.00062 -0.00017 0.00035
Cl20 0.00004 -0.00137 0.00088
Cl21 -0.00040 0.00057 -0.00023
Cl22 -0.00030 -0.00060 0.00056
Cl23 0.00049 0.00011 -0.00002
Cl24 0.07687 0.06786 -0.00963
Cl25 -0.00094 -0.00032 -0.00050
Cl26 0.00021 0.00028 -0.00066
Cl27 -0.00119 0.00076 0.00069
K1 -0.00174 0.00119 -0.00164
K2 -0.00027 -0.00098 -0.00127
K3 0.00012 0.00018 -0.00050
K4 0.00022 -0.00122 0.00088
Cs1 -0.00011 0.00076 0.00067
Cs2 0.00017 -0.00070 -0.00034
Cs3 0.00069 0.00039 0.00032
Au1 -0.00087 0.00058 -0.00051
Au2 -0.06524 -0.06419 0.00766
Hg1 0.00035 0.00061 0.00021
Hg2 0.00061 0.00030 0.00013
Hg3 0.00059 0.00153 -0.00051
Hg4 0.00002 -0.00127 -0.00155
Hg5 0.00039 0.00025 -0.00238
Hg6 -0.00190 0.00232 0.00244
Hg7 -0.00231 -0.00083 -0.00020
Hg8 0.00018 -0.00057 0.00092
Hg9 0.00084 -0.00077 0.00080

Cl24 moved by -0.00061 0.01499 0.00000; energy -203253.091252
Cl1 0.00008 0.00506 -0.00305
Cl2 0.00049 -0.00079 0.00025
Cl3 0.00982 0.00726 -0.00184
Cl4 -0.00411 0.00535 0.00148
Cl5 0.00015 -0.00152 -0.00092
Cl6 0.00063 0.00113 -0.00099
Cl7 0.00041 -0.00069 -0.00056
Cl8 -0.00036 0.00023 -0.00082
Cl9 -0.00364 0.00073 -0.00275
Cl10 0.00049 -0.00017 0.00008
Cl11 0.00019 0.00232 0.00101
Cl12 -0.00013 -0.00024 0.00100
Cl13 0.00061 -0.00002 -0.00028
Cl14 0.00151 0.00005 0.00013
Cl15 0.00180 -0.00006 0.00055
Cl16 -0.00081 -0.00070 0.00045
Cl17 -0.00055 0.00085 -0.00070
Cl18 -0.00018 0.00023 -0.00028
Cl19 -0.00042 0.00005 0.00034
Cl20 0.00014 -0.00127 0.00083
Cl21 -0.00020 0.00076 -0.00049
Cl22 -0.00019 -0.00066 0.00037
Cl23 0.00049 0.00010 -0.00022
Cl24 -0.06935 -0.11167 0.01710
Cl25 -0.00101 -0.00036 -0.00068
Cl26 0.00042 0.00125 0.00090
Cl27 -0.00047 0.00086 0.00118
K1 -0.00184 0.00306 -0.00293
K2 -0.00017 -0.00115 -0.00142
K3 0.00012 0.00011 0.00008
K4 -0.00096 -0.00027 -0.00050
Cs1 -0.00011 0.00038 0.00081
Cs2 0.00026 -0.00060 -0.00024
Cs3 -0.00029 -0.00077 -0.00020
Au1 -0.00097 0.00038 -0.00049
Au2 0.06562 0.09365 -0.01256
Hg1 0.00031 0.00072 0.00046
Hg2 0.00072 0.00058 -0.00055
Hg3 -0.00042 0.00162 -0.00035
Hg4 -0.00062 -0.00161 -0.00012
Hg5 0.00086 0.00149 0.00167
Hg6 0.00260 -0.00218 0.00152
Hg7 -0.00103 -0.00161 -0.00042
Hg8 -0.00002 -0.00057 0.00146
Hg9 0.00011 -0.00129 0.00170

Cl24 moved by 0.00061 -0.01499 0.00000; energy -203253.091286
Cl1 -0.00088 -0.00481 0.00240
Cl2 0.00031 -0.00064 0.00065
Cl3 -0.00942 -0.00482 0.00101
Cl4 0.00416 -0.00478 -0.00078
Cl5 0.00102 0.00111 0.00173
Cl6 0.00051 0.00111 -0.00060
Cl7 -0.00134 -0.00006 -0.00104
Cl8 -0.00038 0.00016 -0.00092
Cl9 0.00304 -0.00035 0.00037
Cl10 0.00053 0.00003 0.00009
Cl11 -0.00084 -0.00284 -0.00137
Cl12 0.00034 0.00030 0.00011
Cl13 -0.00003 -0.00062 -0.00063
Cl14 0.00057 0.00044 0.00116
Cl15 0.00196 -0.00015 0.00076
Cl16 -0.00044 0.00092 -0.00044
Cl17 -0.00116 0.00033 -0.00038
Cl18 0.00004 0.00020 0.00032
Cl19 -0.00005 -0.00001 -0.00037
Cl20 0.00010 -0.00135 0.00085
Cl21 -0.00034 0.00052 -0.00032
Cl22 -0.00032 -0.00060 0.00039
Cl23 0.00050 0.00014 -0.00007
Cl24 0.06476 0.10641 -0.01523
Cl25 -0.00095 -0.00038 -0.00029
Cl26 -0.00005 -0.00003 -0.00084
Cl27 -0.00103 0.00092 0.00076
K1 0.00160 -0.00228 0.00231
K2 -0.00008 -0.00087 -0.00085
K3 0.00014 0.00010 -0.00026
K4 -0.00053 -0.00152 0.00103
Cs1 -0.00015 0.00087 0.00006
Cs2 0.00020 -0.00068 -0.00013
Cs3 0.00025 0.00085 0.00023
Au1 -0.00093 0.00047 -0.00051
Au2 -0.06123 -0.09081 0.01043
Hg1 0.00026 0.00071 0.00056
Hg2 0.00002 -0.00091 -0.00035
Hg3 0.00027 0.00146 -0.00018
Hg4 -0.00040 -0.00099 -0.00150
Hg5 0.00093 -0.00084 -0.00232
Hg6 -0.00175 0.00453 0.00226
Hg7 -0.00030 -0.00016 0.00021
Hg8 -0.00002 -0.00059 0.00103
Hg9 0.00110 -0.00050 0.00066

Cl24 moved by -0.00189 -0.00304 0.01457; energy -203253.091710
Cl1 -0.00050 -0.00336 0.00065
Cl2 -0.00007 -0.00107 0.00132
Cl3 -0.00394 -0.00359 -0.00644
Cl4 0.00026 0.00038 -0.00086
Cl5 -0.00237 -0.00041 0.00716
Cl6 0.00015 0.00089 0.00022
Cl7 -0.00104 -0.00029 -0.00121
Cl8 -0.00028 0.00030 -0.00042
Cl9 0.00000 -0.00045 -0.00212
Cl10 0.00073 0.00023 0.00060
Cl11 -0.00005 -0.00020 -0.00042
Cl12 0.00004 0.00073 0.00055
Cl13 0.00004 -0.00047 -0.00062
Cl14 -0.00294 -0.00065 0.00150
Cl15 0.00194 -0.00017 0.00095
Cl16 0.00458 0.00113 0.00680
Cl17 -0.00082 0.00037 -0.00048
Cl18 0.00002 0.00024 0.00039
Cl19 -0.00034 0.00050 -0.00014
Cl20 -0.00001 -0.00143 0.00111
Cl21 -0.00047 0.00071 0.00022
Cl22 -0.00023 -0.00047 0.00079
Cl23 0.00071 0.00011 0.00041
Cl24 0.03412 0.04691 -0.03529
Cl25 -0.00077 -0.00038 0.00028
Cl26 0.00025 0.00052 -0.00055
Cl27 -0.00048 0.00104 0.00122
K1 0.00166 -0.00182 0.00365
K2 -0.00017 -0.00109 -0.00151
K3 0.00013 0.00029 -0.00111
K4 -0.00044 -0.00142 0.00123
Cs1 -0.00034 0.00124 0.00020
Cs2 0.00020 -0.00102 -0.00104
Cs3 0.00019 0.00024 0.00093
Au1 -0.00080 0.00082 -0.00049
Au2 -0.02990 -0.03938 0.01805
Hg1 0.00025 0.00039 -0.00044
Hg2 0.00148 -0.00003 0.00063
Hg3 -0.00027 0.00131 -0.00098
Hg4 -0.00039 -0.00120 -0.00141
Hg5 0.00029 0.00062 0.00096
Hg6 -0.00012 0.00175 0.00363
Hg7 -0.00110 -0.00038 0.00139
Hg8 -0.00015 -0.00058 0.00005
Hg9 0.00095 -0.00084 0.00066

Cl24 moved by 0.00189 0.00304 -0.01457; energy -203253.091694
Cl1 -0.00028 0.00363 -0.00137
Cl2 0.00087 -0.00036 -0.00042
Cl3 0.00408 0.00594 0.00573
Cl4 -0.00009 0.00005 0.00152
Cl5 0.00366 0.00001 -0.00661
Cl6 0.00099 0.00135 -0.00179
Cl7 0.00011 -0.00046 -0.00039
Cl8 -0.00046 0.00010 -0.00131
Cl9 -0.00072 0.00082 -0.00033
Cl10 0.00030 -0.00036 -0.00042
Cl11 -0.00057 -0.00022 0.00011
Cl12 0.00017 -0.00065 0.00056
Cl13 0.00053 -0.00017 -0.00030
Cl14 0.00489 0.00110 -0.00018
Cl15 0.00182 -0.00004 0.00037
Cl16 -0.00563 -0.00088 -0.00654
Cl17 -0.00088 0.00081 -0.00058
Cl18 -0.00016 0.00019 -0.00037
Cl19 -0.00013 -0.00048 0.00012
Cl20 0.00025 -0.00120 0.00057
Cl21 -0.00007 0.00057 -0.00102
Cl22 -0.00028 -0.00079 -0.00003
Cl23 0.00028 0.00013 -0.00069
Cl24 -0.03444 -0.04840 0.03568
Cl25 -0.00118 -0.00036 -0.00124
Cl26 0.00011 0.00070 0.00059
Cl27 -0.00101 0.00074 0.00073
K1 -0.00199 0.00272 -0.00437
K2 -0.00008 -0.00092 -0.00077
K3 0.00013 -0.00008 0.00093
K4 -0.00104 -0.00038 -0.00068
Cs1 0.00009 0.00003 0.00068
Cs2 0.00026 -0.00028 0.00066
Cs3 -0.00021 -0.00012 -0.00089
Au1 -0.00110 0.00003 -0.00050
Au2 0.03024 0.03845 -0.01898
Hg1 0.00032 0.00103 0.00144
Hg2 -0.00074 -0.00027 -0.00155
Hg3 0.00011 0.00176 0.00043
Hg4 -0.00063 -0.00141 -0.00023
Hg5 0.00136 0.00006 -0.00127
Hg6 0.00099 0.00060 0.00018
Hg7 -0.00021 -0.00147 -0.00162
Hg8 0.00011 -0.00058 0.00244
Hg9 0.00025 -0.00095 0.00172

Cl25 moved by 0.01500 -0.00001 0.00002; energy -203253.091236
Cl1 -0.00057 0.00014 -0.00004
Cl2 0.01101 0.00345 -0.00824
Cl3 0.00014 0.00114 -0.00028
Cl4 0.00001 0.00027 0.00053
Cl5 0.00499 -0.00107 0.00276
Cl6 0.00010 0.00079 -0.00323
Cl7 -0.00088 -0.00029 -0.00155
Cl8 -0.00080 0.00033 -0.00139
Cl9 -0.00026 0.00022 -0.00108
Cl10 0.00049 0.00005 0.00031
Cl11 -0.00003 0.00002 0.00027
Cl12 0.00003 0.00025 0.00068
Cl13 0.00051 -0.00016 -0.00003
Cl14 0.00091 0.00022 0.00061
Cl15 0.00808 0.00152 0.00260
Cl16 -0.00051 0.00012 0.00012
Cl17 -0.00074 -0.00013 -0.00177
Cl18 -0.00076 0.00024 -0.00026
Cl19 0.00013 0.00029 -0.00004
Cl20 0.00001 -0.00064 0.00115
Cl21 0.00380 -0.00967 -0.00111
Cl22 0.00101 -0.00097 0.00070
Cl23 -0.00793 -0.00136 -0.00580
Cl24 -0.00004 -0.00045 0.00073
Cl25 -0.10882 0.00341 -0.04504
Cl26 0.00028 0.00068 0.00020
Cl27 -0.00183 0.00086 0.00027
K1 0.00168 0.00165 -0.00420
K2 0.00085 -0.00258 -0.00104
K3 0.00410 -0.00161 -0.00151
K4 -0.00079 -0.00092 0.00013
Cs1 -0.00023 0.00071 0.00021
Cs2 -0.00027 -0.00084 -0.00025
Cs3 0.00006 0.00004 -0.00010
Au1 -0.00322 0.00376 0.00453
Au2 -0.00015 -0.00065 -0.00068
Hg1 0.00154 0.00038 0.00027
Hg2 -0.00241 -0.00154 0.00099
Hg3 -0.00024 0.00150 0.00072
Hg4 -0.00327 -0.00016 -0.00085
Hg5 0.00089 0.00031 -0.00027
Hg6 0.00006 0.00104 0.00149
Hg7 -0.00065 -0.00103 -0.00049
Hg8 0.09259 0.00189 0.05928
Hg9 0.00112 -0.00119 0.00071

Cl25 moved by -0.01500 0.00001 -0.00002; energy -203253.091241
Cl1 -0.00022 0.00023 -0.00071
Cl2 -0.01037 -0.00497 0.00927
Cl3 -0.00007 0.00115 -0.00048
Cl4 0.00013 0.00018 0.00015
Cl5 -0.00376 0.00061 -0.00194
Cl6 0.00103 0.00145 0.00163
Cl7 -0.00003 -0.00046 -0.00004
Cl8 0.00006 0.00007 -0.00035
Cl9 -0.00044 0.00015 -0.00134
Cl10 0.00054 -0.00018 -0.00014
Cl11 -0.00059 -0.00046 -0.00058
Cl12 0.00018 -0.00018 0.00044
Cl13 0.00008 -0.00048 -0.00088
Cl14 0.00116 0.00026 0.00069
Cl15 -0.00415 -0.00165 -0.00124
Cl16 -0.00073 0.00010 -0.00008
Cl17 -0.00094 0.00132 0.00072
Cl18 0.00061 0.00019 0.00028
Cl19 -0.00060 -0.00027 0.00002
Cl20 0.00023 -0.00200 0.00052
Cl21 -0.00435 0.01107 0.00029
Cl22 -0.00152 -0.00029 0.00006
Cl23 0.00890 0.00163 0.00543
Cl24 0.00005 -0.00038 0.00033
Cl25 0.11166 -0.00406 0.04800
Cl26 0.00009 0.00056 -0.00014
Cl27 0.00034 0.00093 0.00168
K1 -0.00179 -0.00090 0.00369
K2 -0.00108 0.00053 -0.00125
K3 -0.00348 0.00165 0.00121
K4 -0.00070 -0.00087 0.00040
Cs1 -0.00002 0.00054 0.00067
Cs2 0.00073 -0.00045 -0.00012
Cs3 -0.00008 0.00008 0.00013
Au1 0.00133 -0.00288 -0.00548
Au2 0.00011 -0.00080 -0.00070
Hg1 -0.00096 0.00105 0.00074
Hg2 0.00310 0.00124 -0.00190
Hg3 0.00006 0.00156 -0.00125
Hg4 0.00220 -0.00244 -0.00081
Hg5 0.00091 0.00038 -0.00037
Hg6 0.00080 0.00133 0.00230
Hg7 -0.00065 -0.00084 0.00022
Hg8 -0.09784 -0.00305 -0.06071
Hg9 0.00009 -0.00061 0.00167

Cl25 moved by -0.00061 0.01499 0.00000; energy -203253.091898
Cl1 -0.00049 0.00018 -0.00015
Cl2 0.00208 -0.00126 -0.00051
Cl3 -0.00002 0.00098 -0.00029
Cl4 0.00011 0.00019 0.00037
Cl5 -0.00039 0.00016 -0.00040
Cl6 0.00041 -0.00011 -0.00115
Cl7 -0.00044 -0.00035 -0.00084
Cl8 -0.00027 0.00051 -0.00139
Cl9 -0.00029 0.00025 -0.00109
Cl10 0.00046 -0.00017 -0.00019
Cl11 -0.00010 -0.00010 0.00021
Cl12 0.00016 0.00013 0.00043
Cl13 0.00045 -0.00012 -0.00010
Cl14 0.00101 0.00019 0.00072
Cl15 0.00309 0.00006 0.00111
Cl16 -0.00063 0.00006 0.00004
Cl17 -0.00215 0.00118 0.00071
Cl18 -0.00041 0.00032 -0.00010
Cl19 -0.00032 0.00062 0.00015
Cl20 0.00071 -0.00015 0.00116
Cl21 -0.00425 0.00704 -0.00093
Cl22 -0.00075 -0.00017 0.00021
Cl23 0.00179 -0.00257 0.00079
Cl24 -0.00003 -0.00040 0.00051
Cl25 0.00692 -0.02189 0.00015
Cl26 0.00022 0.00065 0.00006
Cl27 -0.00015 0.00280 0.00067
K1 0.00043 0.00146 -0.00281
K2 0.00021 0.00789 0.00076
K3 -0.00267 0.00144 0.00118
K4 -0.00077 -0.00093 0.00025
Cs1 -0.00031 0.00070 0.00024
Cs2 0.00039 -0.00063 0.00024
Cs3 0.00000 -0.00012 -0.00020
Au1 -0.00145 0.00126 0.00161
Au2 0.00006 -0.00063 -0.00071
Hg1 0.00010 0.00038 0.00199
Hg2 0.00059 -0.00036 -0.00023
Hg3 -0.00053 -0.00023 -0.00078
Hg4 0.00041 -0.00088 -0.00149
Hg5 0.00098 0.00038 -0.00041
Hg6 0.00022 0.00095 0.00159
Hg7 -0.00069 -0.00097 -0.00023
Hg8 -0.00473 0.00361 -0.00196
Hg9 0.00104 -0.00136 0.00079

Cl25 moved by 0.00061 -0.01499 0.00000; energy -203253.091911
Cl1 -0.00030 0.00019 -0.00060
Cl2 -0.00122 -0.00014 0.00135
Cl3 0.00009 0.00130 -0.00048
Cl4 0.00004 0.00026 0.00031
Cl5 0.00159 -0.00059 0.00118
Cl6 0.00073 0.00234 -0.00043
Cl7 -0.00049 -0.00040 -0.00076
Cl8 -0.00047 -0.00011 -0.00035
Cl9 -0.00040 0.00012 -0.00133
Cl10 0.00056 0.00003 0.00036
Cl11 -0.00052 -0.00034 -0.00052
Cl12 0.00005 -0.00005 0.00069
Cl13 0.00013 -0.00052 -0.00081
Cl14 0.00106 0.00028 0.00057
Cl15 0.00069 -0.00026 0.00020
Cl16 -0.00060 0.00015 0.00000
Cl17 0.00044 0.00000 -0.00177
Cl18 0.00026 0.00012 0.00012
Cl19 -0.00015 -0.00060 -0.00017
Cl20 -0.00048 -0.00247 0.00051
Cl21 0.00365 -0.00575 0.00008
Cl22 0.00024 -0.00108 0.00055
Cl23 -0.00092 0.00279 -0.00117
Cl24 0.00005 -0.00043 0.00056
Cl25 -0.00952 0.02048 -0.00166
Cl26 0.00015 0.00058 -0.00001
Cl27 -0.00137 -0.00107 0.00129
K1 -0.00058 -0.00069 0.00230
K2 -0.00040 -0.00929 -0.00287
K3 0.00299 -0.00121 -0.00137
K4 -0.00072 -0.00087 0.00028
Cs1 0.00006 0.00056 0.00064
Cs2 0.00008 -0.00066 -0.00061
Cs3 -0.00002 0.00023 0.00022
Au1 -0.00047 -0.00038 -0.00256
Au2 -0.00011 -0.00082 -0.00068
Hg1 0.00048 0.00104 -0.00097
Hg2 0.00011 0.00005 -0.00065
Hg3 0.00040 0.00330 0.00025
Hg4 -0.00145 -0.00172 -0.00013
Hg5 0.00082 0.00031 -0.00023
Hg6 0.00064 0.00142 0.00221
Hg7 -0.00062 -0.00090 -0.00004
Hg8 0.00533 -0.00477 0.00489
Hg9 0.00017 -0.00043 0.00158

Cl25 moved by -0.00189 -0.00304 0.01457; energy -203253.091707
Cl1 -0.00080 0.00026 0.00062
Cl2 -0.00140 -0.00134 -0.00049
Cl3 0.00000 0.00117 -0.00010
Cl4 0.00024 0.00046 0.00113
Cl5 0.00250 -0.00087 0.00179
Cl6 -0.00215 -0.00045 0.00447
Cl7 -0.00082 -0.00043 -0.00051
Cl8 -0.00063 0.00006 -0.00144
Cl9 -0.00022 0.00020 -0.00070
Cl10 0.00067 -0.00007 0.00027
Cl11 -0.00003 -0.00001 0.00033
Cl12 -0.00020 0.00010 0.00124
Cl13 0.00082 0.00011 0.00066
Cl14 0.00119 0.00019 0.00123
Cl15 0.00275 0.00025 0.00038
Cl16 -0.00081 0.00002 0.00038
Cl17 -0.00301 0.00188 0.00024
Cl18 -0.00111 0.00044 -0.00009
Cl19 -0.00023 0.00000 0.00000
Cl20 0.00101 0.00027 0.00083
Cl21 0.00248 -0.00407 -0.00261
Cl22 -0.00013 -0.00090 -0.00018
Cl23 -0.00119 -0.00005 -0.00528
Cl24 0.00004 -0.00061 0.00123
Cl25 -0.03237 0.00269 -0.05266
Cl26 0.00038 0.00077 0.00055
Cl27 -0.00171 -0.00043 0.00053
K1 -0.00211 -0.00201 0.00893
K2 -0.00004 -0.00217 -0.00021
K3 -0.00324 0.00179 0.00283
K4 -0.00083 -0.00100 -0.00049
Cs1 -0.00047 0.00072 -0.00019
Cs2 0.00027 -0.00057 0.00001
Cs3 -0.00001 0.00002 -0.00085
Au1 -0.00310 0.00443 0.00609
Au2 -0.00013 -0.00060 -0.00069
Hg1 0.00026 0.00125 0.00033
Hg2 -0.00019 -0.00025 -0.00105
Hg3 0.00055 0.00284 0.00178
Hg4 -0.00018 -0.00181 0.00039
Hg5 0.00133 0.00032 -0.00196
Hg6 0.00023 0.00098 0.00091
Hg7 -0.00072 -0.00123 -0.00149
Hg8 0.04166 -0.00060 0.03423
Hg9 0.00148 -0.00175 -0.00040

Cl25 moved by 0.00189 0.00304 -0.01457; energy -203253.091719
Cl1 0.00001 0.00011 -0.00137
Cl2 0.00223 -0.00006 0.00130
Cl3 0.00007 0.00111 -0.00066
Cl4 -0.00009 -0.00001 -0.00045
Cl5 -0.00127 0.00042 -0.00100
Cl6 0.00337 0.00271 -0.00625
Cl7 -0.00012 -0.00032 -0.00110
Cl8 -0.00011 0.00034 -0.00030
Cl9 -0.00047 0.00017 -0.00173
Cl10 0.00036 -0.00006 -0.00009
Cl11 -0.00059 -0.00043 -0.00064
Cl12 0.00041 -0.00002 -0.00011
Cl13 -0.00024 -0.00075 -0.00157
Cl14 0.00087 0.00028 0.00007
Cl15 0.00100 -0.00046 0.00091
Cl16 -0.00042 0.00019 -0.00034
Cl17 0.00127 -0.00068 -0.00130
Cl18 0.00097 0.00000 0.00012
Cl19 -0.00024 0.00002 -0.00003
Cl20 -0.00078 -0.00291 0.00085
Cl21 -0.00299 0.00530 0.00180
Cl22 -0.00038 -0.00036 0.00093
Cl23 0.00202 0.00027 0.00496
Cl24 -0.00001 -0.00022 -0.00016
Cl25 0.03151 -0.00297 0.05124
Cl26 -0.00001 0.00047 -0.00049
Cl27 0.00021 0.00219 0.00141
K1 0.00183 0.00256 -0.00873
K2 -0.00021 0.00010 -0.00206
K3 0.00353 -0.00161 -0.00297
K4 -0.00066 -0.00079 0.00102
Cs1 0.00022 0.00054 0.00106
Cs2 0.00019 -0.00072 -0.00039
Cs3 -0.00001 0.00009 0.00088
Au1 0.00119 -0.00365 -0.00716
Au2 0.00008 -0.00085 -0.00070
Hg1 0.00032 0.00017 0.00067
Hg2 0.00089 -0.00005 0.00019
Hg3 -0.00070 0.00023 -0.00230
Hg4 -0.00084 -0.00079 -0.00200
Hg5 0.00046 0.00037 0.00133
Hg6 0.00063 0.00138 0.00288
Hg7 -0.00059 -0.00064 0.00122
Hg8 -0.04264 -0.00062 -0.03170
Hg9 -0.00028 -0.00004 0.00278

Cl26 moved by 0.01500 -0.00001 0.00002; energy -203253.091192
Cl1 0.00537 -0.01109 -0.00115
Cl2 0.00022 -0.00084 0.00080
Cl3 -0.00105 0.00022 -0.00264
Cl4 -0.00754 -0.00179 -0.00516
Cl5 0.00086 -0.00004 0.00110
Cl6 0.00092 0.00133 -0.00092
Cl7 -0.00080 -0.00038 -0.00105
Cl8 -0.00046 0.00010 -0.00135
Cl9 -0.00071 0.00042 -0.00174
Cl10 0.00358 -0.00090 0.00241
Cl11 -0.00040 -0.00017 -0.00001
Cl12 0.00898 0.00234 -0.00676
Cl13 0.00635 0.00139 0.00166
Cl14 0.00239 0.00007 0.00067
Cl15 0.00188 -0.00010 0.00075
Cl16 -0.00258 0.00216 -0.00106
Cl17 -0.00071 0.00057 -0.00033
Cl18 -0.00024 -0.00027 -0.00079
Cl19 -0.00028 0.00020 0.00008
Cl20 0.00040 -0.00112 0.00107
Cl21 -0.00027 0.00071 -0.00015
Cl22 -0.00029 -0.00059 0.00054
Cl23 0.00046 0.00019 0.00029
Cl24 -0.00002 -0.00018 0.00065
Cl25 -0.00088 -0.00033 -0.00026
Cl26 -0.11564 -0.00990 -0.05417
Cl27 -0.00063 0.00092 0.00113
K1 -0.00022 0.00040 -0.00055
K2 -0.00017 -0.00106 -0.00127
K3 0.00017 0.00017 -0.00029
K4 0.00196 -0.00259 -0.00079
Cs1 0.00060 0.00077 0.00080
Cs2 0.00172 0.00013 -0.00182
Cs3 -0.00061 -0.00007 -0.00004
Au1 -0.00131 0.00022 -0.00035
Au2 -0.00115 0.00258 0.00277
Hg1 -0.00211 0.00003 0.00110
Hg2 0.00097 -0.00038 -0.00094
Hg3 -0.00010 0.00149 -0.00066
Hg4 -0.00063 -0.00137 -0.00097
Hg5 0.00062 0.00083 0.00057
Hg6 0.00163 0.00091 0.00203
Hg7 0.10224 0.01515 0.06435
Hg8 -0.00014 -0.00063 0.00068
Hg9 -0.00239 0.00050 0.00176

Cl26 moved by -0.01500 0.00001 -0.00002; energy -203253.091159
Cl1 -0.00618 0.01161 0.00037
Cl2 0.00058 -0.00059 0.00009
Cl3 0.00111 0.00206 0.00187
Cl4 0.00764 0.00223 0.00573
Cl5 0.00032 -0.00038 -0.00032
Cl6 0.00023 0.00090 -0.00067
Cl7 -0.00014 -0.00037 -0.00055
Cl8 -0.00027 0.00030 -0.00038
Cl9 0.00002 -0.00005 -0.00069
Cl10 -0.00252 0.00072 -0.00219
Cl11 -0.00023 -0.00026 -0.00031
Cl12 -0.00890 -0.00233 0.00799
Cl13 -0.00558 -0.00195 -0.00252
Cl14 -0.00032 0.00040 0.00063
Cl15 0.00188 -0.00011 0.00057
Cl16 0.00138 -0.00192 0.00110
Cl17 -0.00100 0.00062 -0.00075
Cl18 0.00011 0.00070 0.00082
Cl19 -0.00019 -0.00018 -0.00010
Cl20 -0.00016 -0.00151 0.00061
Cl21 -0.00027 0.00057 -0.00066
Cl22 -0.00023 -0.00067 0.00022
Cl23 0.00052 0.00005 -0.00058
Cl24 0.00004 -0.00066 0.00041
Cl25 -0.00108 -0.00041 -0.00071
Cl26 0.12154 0.01212 0.05856
Cl27 -0.00086 0.00086 0.00082
K1 0.00005 0.00035 0.00005
K2 -0.00008 -0.00096 -0.00101
K3 0.00009 0.00004 0.00012
K4 -0.00319 0.00062 0.00122
Cs1 -0.00086 0.00044 0.00006
Cs2 -0.00124 -0.00142 0.00146
Cs3 0.00059 0.00017 0.00007
Au1 -0.00059 0.00062 -0.00065
Au2 0.00112 -0.00401 -0.00414
Hg1 0.00267 0.00139 -0.00011
Hg2 -0.00025 0.00008 0.00005
Hg3 -0.00006 0.00158 0.00012
Hg4 -0.00039 -0.00124 -0.00067
Hg5 0.00115 -0.00015 -0.00120
Hg6 -0.00077 0.00146 0.00175
Hg7 -0.10934 -0.01793 -0.06890
Hg8 0.00010 -0.00053 0.00181
Hg9 0.00354 -0.00228 0.00060

Cl26 moved by -0.00061 0.01499 0.00000; energy -203253.091833
Cl1 -0.00522 0.00653 -0.00101
Cl2 0.00028 -0.00078 0.00070
Cl3 -0.00045 -0.00009 0.00014
Cl4 0.00058 -0.00290 0.00040
Cl5 0.00074 0.00000 0.00091
Cl6 0.00067 0.00135 -0.00088
Cl7 -0.00073 -0.00026 -0.00086
Cl8 -0.00039 0.00007 -0.00095
Cl9 -0.00032 0.00057 -0.00159
Cl10 -0.00002 0.00036 -0.00052
Cl11 -0.00034 -0.00038 -0.00036
Cl12 0.00178 -0.00041 -0.00081
Cl13 0.00116 -0.00018 -0.00018
Cl14 0.00093 0.00052 0.00064
Cl15 0.00190 -0.00009 0.00071
Cl16 0.00281 0.00938 -0.00153
Cl17 -0.00087 0.00054 -0.00044
Cl18 -0.00062 0.00047 0.00054
Cl19 -0.00018 0.00010 -0.00012
Cl20 0.00018 -0.00138 0.00097
Cl21 -0.00029 0.00070 -0.00034
Cl22 -0.00025 -0.00066 0.00044
Cl23 0.00044 0.00028 0.00030
Cl24 0.00035 0.00023 0.00061
Cl25 -0.00092 -0.00033 -0.00032
Cl26 -0.00631 -0.03197 -0.00918
Cl27 -0.00069 0.00092 0.00104
K1 -0.00024 0.00039 -0.00043
K2 -0.00013 -0.00102 -0.00116
K3 0.00015 0.00006 -0.00037
K4 -0.00393 0.00113 0.00208
Cs1 0.00211 0.01093 0.00443
Cs2 0.00059 0.00025 -0.00096
Cs3 0.00010 0.00006 0.00040
Au1 -0.00106 0.00030 -0.00047
Au2 -0.00049 0.00050 0.00094
Hg1 0.00007 0.00095 0.00068
Hg2 0.00078 -0.00057 -0.00081
Hg3 -0.00010 0.00150 -0.00044
Hg4 -0.00048 -0.00126 -0.00103
Hg5 -0.00045 -0.00077 -0.00109
Hg6 0.00034 0.00110 0.00330
Hg7 0.00713 0.00471 0.00522
Hg8 -0.00010 -0.00071 0.00085
Hg9 0.00147 -0.00013 0.00055

Cl26 moved by 0.00061 -0.01499 0.00000; energy -203253.091817
Cl1 0.00435 -0.00616 0.00021
Cl2 0.00053 -0.00065 0.00020
Cl3 0.00051 0.00238 -0.00088
Cl4 -0.00055 0.00333 0.00019
Cl5 0.00044 -0.00042 -0.00014
Cl6 0.00047 0.00089 -0.00070
Cl7 -0.00021 -0.00049 -0.00074
Cl8 -0.00035 0.00032 -0.00079
Cl9 -0.00038 -0.00019 -0.00084
Cl10 0.00106 -0.00050 0.00071
Cl11 -0.00029 -0.00006 0.00005
Cl12 -0.00151 0.00050 0.00188
Cl13 -0.00055 -0.00046 -0.00073
Cl14 0.00113 -0.00004 0.00065
Cl15 0.00185 -0.00011 0.00060
Cl16 -0.00418 -0.00952 0.00162
Cl17 -0.00083 0.00064 -0.00063
Cl18 0.00048 -0.00003 -0.00051
Cl19 -0.00029 -0.00008 0.00010
Cl20 0.00006 -0.00125 0.00071
Cl21 -0.00024 0.00059 -0.00047
Cl22 -0.00027 -0.00060 0.00032
Cl23 0.00054 -0.00003 -0.00058
Cl24 -0.00033 -0.00105 0.00045
Cl25 -0.00103 -0.00041 -0.00064
Cl26 0.00601 0.03279 0.00860
Cl27 -0.00081 0.00086 0.00090
K1 0.00008 0.00035 -0.00007
K2 -0.00012 -0.00100 -0.00112
K3 0.00012 0.00015 0.00019
K4 0.00254 -0.00293 -0.00159
Cs1 -0.00222 -0.00918 -0.00332
Cs2 -0.00013 -0.00154 0.00061
Cs3 -0.00012 0.00005 -0.00036
Au1 -0.00084 0.00055 -0.00053
Au2 0.00043 -0.00193 -0.00230
Hg1 0.00050 0.00048 0.00035
Hg2 -0.00006 0.00027 -0.00008
Hg3 -0.00006 0.00157 -0.00010
Hg4 -0.00055 -0.00135 -0.00061
Hg5 0.00226 0.00143 0.00047
Hg6 0.00052 0.00127 0.00050
Hg7 -0.00775 -0.00633 -0.00503
Hg8 0.00005 -0.00046 0.00164
Hg9 -0.00028 -0.00164 0.00183

Cl26 moved by -0.00189 -0.00304 0.01457; energy -203253.091800
Cl1 0.00277 -0.00453 -0.00264
Cl2 0.00000 -0.00083 0.00133
Cl3 -0.00215 0.00109 0.00547
Cl4 -0.00021 0.00007 -0.00445
Cl5 0.00097 0.00008 0.00148
Cl6 0.00059 0.00108 -0.00079
Cl7 -0.00095 -0.00020 -0.00073
Cl8 -0.00047 0.00026 -0.00054
Cl9 -0.00059 -0.00013 -0.00164
Cl10 0.00185 -0.00088 0.00126
Cl11 -0.00014 -0.00031 0.00000
Cl12 -0.00140 -0.00050 0.00017
Cl13 0.00101 -0.00006 -0.00065
Cl14 0.00124 0.00018 0.00026
Cl15 0.00207 -0.00012 0.00128
Cl16 -0.00248 -0.00351 -0.00078
Cl17 -0.00098 0.00054 -0.00015
Cl18 -0.00116 0.00080 0.00013
Cl19 -0.00054 0.00015 0.00057
Cl20 0.00014 -0.00122 0.00098
Cl21 -0.00042 0.00063 0.00041
Cl22 -0.00001 -0.00045 0.00098
Cl23 0.00075 0.00000 0.00036
Cl24 0.00062 0.00030 0.00020
Cl25 -0.00084 -0.00034 0.00001
Cl26 -0.03687 -0.00199 -0.04159
Cl27 -0.00060 0.00096 0.00134
K1 -0.00033 0.00040 -0.00077
K2 -0.00017 -0.00100 -0.00176
K3 0.00014 0.00010 -0.00079
K4 -0.00320 0.00082 0.00291
Cs1 0.00022 0.00146 0.00109
Cs2 -0.00042 -0.00138 0.00110
Cs3 -0.00004 0.00011 0.00023
Au1 -0.00100 0.00040 -0.00042
Au2 -0.00150 0.00180 0.00275
Hg1 0.00006 0.00044 -0.00025
Hg2 0.00102 -0.00082 -0.00172
Hg3 -0.00024 0.00139 -0.00135
Hg4 -0.00039 -0.00125 -0.00225
Hg5 0.00151 0.00132 0.00134
Hg6 0.00025 0.00210 0.00158
Hg7 0.04132 0.00516 0.03349
Hg8 -0.00016 -0.00054 0.00014
Hg9 0.00075 -0.00155 0.00243

Cl26 moved by 0.00189 0.00304 -0.01457; energy -203253.091805
Cl1 -0.00353 0.00484 0.00190
Cl2 0.00080 -0.00060 -0.00043
Cl3 0.00229 0.00117 -0.00645
Cl4 0.00020 0.00034 0.00507
Cl5 0.00021 -0.00050 -0.00071
Cl6 0.00056 0.00116 -0.00080
Cl7 0.00002 -0.00056 -0.00087
Cl8 -0.00027 0.00014 -0.00120
Cl9 -0.00010 0.00051 -0.00078
Cl10 -0.00079 0.00072 -0.00106
Cl11 -0.00048 -0.00013 -0.00031
Cl12 0.00164 0.00058 0.00088
Cl13 -0.00043 -0.00058 -0.00029
Cl14 0.00083 0.00030 0.00103
Cl15 0.00169 -0.00009 0.00004
Cl16 0.00124 0.00371 0.00079
Cl17 -0.00072 0.00064 -0.00092
Cl18 0.00100 -0.00035 -0.00010
Cl19 0.00007 -0.00012 -0.00059
Cl20 0.00010 -0.00141 0.00070
Cl21 -0.00012 0.00065 -0.00122
Cl22 -0.00050 -0.00081 -0.00021
Cl23 0.00024 0.00024 -0.00065
Cl24 -0.00060 -0.00113 0.00086
Cl25 -0.00112 -0.00040 -0.00098
Cl26 0.03809 0.00369 0.04157
Cl27 -0.00089 0.00082 0.00061
K1 0.00017 0.00035 0.00027
K2 -0.00008 -0.00101 -0.00053
K3 0.00012 0.00011 0.00062
K4 0.00173 -0.00263 -0.00235
Cs1 -0.00047 -0.00026 -0.00023
Cs2 0.00083 0.00001 -0.00128
Cs3 0.00002 0.00000 -0.00020
Au1 -0.00090 0.00044 -0.00057
Au2 0.00145 -0.00326 -0.00414
Hg1 0.00050 0.00098 0.00127
Hg2 -0.00031 0.00053 0.00083
Hg3 0.00008 0.00168 0.00081
Hg4 -0.00064 -0.00136 0.00061
Hg5 0.00028 -0.00063 -0.00196
Hg6 0.00061 0.00026 0.00221
Hg7 -0.04338 -0.00718 -0.03355
Hg8 0.00011 -0.00062 0.00235
Hg9 0.00046 -0.00024 -0.00002

Cl27 moved by 0.01500 -0.00001 0.00002; energy -203253.091123
Cl1 -0.00038 0.00020 -0.00016
Cl2 0.00453 -0.00928 -0.00049
Cl3 0.00038 0.00143 -0.00047
Cl4 -0.00002 0.00029 0.00053
Cl5 0.00672 0.00121 0.00245
Cl6 0.00053 0.00100 -0.00080
Cl7 -0.00061 -0.00087 -0.00153
Cl8 -0.00042 -0.00001 -0.00149
Cl9 -0.00048 -0.00007 -0.00179
Cl10 0.00046 -0.00007 0.00030
Cl11 0.00148 -0.00046 0.00107
Cl12 0.00008 0.00007 0.00069
Cl13 0.00029 -0.00030 -0.00029
Cl14 0.00095 0.00025 0.00075
Cl15 0.00316 -0.00025 0.00105
Cl16 -0.00050 0.00011 0.00022
Cl17 -0.00232 0.00064 -0.00130
Cl18 0.00019 0.00026 0.00029
Cl19 0.00736 0.00258 -0.00664
Cl20 -0.00035 -0.00147 0.00165
Cl21 -0.00178 0.00507 0.00176
Cl22 -0.00704 -0.00044 -0.00301
Cl23 0.00085 0.00033 0.00038
Cl24 0.00045 -0.00011 0.00092
Cl25 -0.00207 0.00019 -0.00150
Cl26 0.00030 0.00068 0.00021
Cl27 -0.12376 -0.00156 -0.05976
K1 0.00048 -0.00081 -0.00043
K2 0.00243 -0.00548 -0.00234
K3 -0.00084 -0.00008 0.00016
K4 -0.00074 -0.00087 0.00015
Cs1 -0.00012 0.00061 0.00024
Cs2 0.00003 -0.00075 -0.00060
Cs3 0.00121 0.00059 -0.00116
Au1 -0.00080 0.00051 -0.00037
Au2 -0.00046 -0.00099 -0.00049
Hg1 0.00108 0.00093 0.00043
Hg2 -0.00214 0.00156 0.00010
Hg3 0.11162 0.00885 0.06835
Hg4 -0.00043 -0.00125 -0.00032
Hg5 0.00094 0.00033 -0.00070
Hg6 -0.00172 0.00075 0.00268
Hg7 -0.00073 -0.00106 -0.00054
Hg8 0.00165 -0.00126 0.00091
Hg9 0.00053 -0.00100 0.00090

Cl27 moved by -0.01500 0.00001 -0.00002; energy -203253.091115
Cl1 -0.00040 0.00017 -0.00060
Cl2 -0.00374 0.00794 0.00137
Cl3 -0.00031 0.00085 -0.00029
Cl4 0.00016 0.00016 0.00015
Cl5 -0.00535 -0.00155 -0.00162
Cl6 0.00061 0.00123 -0.00078
Cl7 -0.00031 0.00012 -0.00006
Cl8 -0.00032 0.00040 -0.00026
Cl9 -0.00021 0.00044 -0.00063
Cl10 0.00057 -0.00007 -0.00013
Cl11 -0.00209 0.00001 -0.00136
Cl12 0.00014 0.00000 0.00043
Cl13 0.00029 -0.00034 -0.00063
Cl14 0.00112 0.00023 0.00054
Cl15 0.00060 0.00005 0.00026
Cl16 -0.00074 0.00010 -0.00018
Cl17 0.00063 0.00055 0.00023
Cl18 -0.00033 0.00018 -0.00026
Cl19 -0.00794 -0.00262 0.00671
Cl20 0.00058 -0.00115 0.00003
Cl21 0.00124 -0.00378 -0.00257
Cl22 0.00643 -0.00083 0.00362
Cl23 0.00014 -0.00008 -0.00067
Cl24 -0.00042 -0.00071 0.00014
Cl25 0.00010 -0.00094 0.00053
Cl26 0.00007 0.00055 -0.00015
Cl27 0.12840 0.00407 0.06635
K1 -0.00063 0.00151 -0.00009
K2 -0.00263 0.00331 0.00001
K3 0.00109 0.00028 -0.00033
K4 -0.00076 -0.00092 0.00038
Cs1 -0.00013 0.00065 0.00064
Cs2 0.00043 -0.00053 0.00023
Cs3 -0.00122 -0.00048 0.00120
Au1 -0.00110 0.00034 -0.00063
Au2 0.00042 -0.00046 -0.00089
Hg1 -0.00049 0.00049 0.00059
Hg2 0.00281 -0.00184 -0.00099
Hg3 -0.11792 -0.00639 -0.07346
Hg4 -0.00062 -0.00137 -0.00131
Hg5 0.00086 0.00035 0.00007
Hg6 0.00257 0.00161 0.00110
Hg7 -0.00057 -0.00081 0.00027
Hg8 -0.00169 0.00010 0.00158
Hg9 0.00067 -0.00079 0.00148

Cl27 moved by -0.00061 0.01499 0.00000; energy -203253.091824
Cl1 -0.00039 0.00022 -0.00042
Cl2 -0.00312 0.00444 -0.00003
Cl3 0.00005 0.00141 -0.00040
Cl4 0.00009 0.00036 0.00057
Cl5 0.00175 -0.00004 0.00083
Cl6 0.00058 0.00120 -0.00085
Cl7 -0.00121 -0.00014 -0.00016
Cl8 -0.00048 0.00017 -0.00054
Cl9 -0.00041 0.00002 -0.00136
Cl10 0.00056 -0.00001 0.00031
Cl11 -0.00055 -0.00015 -0.00054
Cl12 0.00002 0.00003 0.00076
Cl13 0.00029 -0.00031 -0.00049
Cl14 0.00103 0.00019 0.00067
Cl15 0.00134 0.00028 0.00048
Cl16 -0.00059 0.00011 0.00007
Cl17 0.00012 0.00317 -0.00099
Cl18 -0.00001 0.00018 0.00009
Cl19 0.00144 -0.00041 -0.00125
Cl20 0.00013 -0.00147 0.00064
Cl21 -0.00003 0.00462 0.00204
Cl22 -0.00071 -0.00450 -0.00024
Cl23 0.00071 0.00050 -0.00016
Cl24 0.00012 -0.00045 0.00068
Cl25 -0.00097 0.00156 -0.00141
Cl26 0.00021 0.00065 0.00011
Cl27 0.00104 -0.03310 -0.01015
K1 0.00047 0.00843 0.00344
K2 -0.00574 0.00929 0.00255
K3 0.00014 0.00015 0.00025
K4 -0.00074 -0.00096 0.00007
Cs1 -0.00011 0.00061 0.00044
Cs2 0.00011 -0.00063 -0.00033
Cs3 0.00009 0.00075 -0.00001
Au1 -0.00093 0.00038 -0.00042
Au2 -0.00014 -0.00083 -0.00065
Hg1 0.00044 0.00065 -0.00011
Hg2 0.00112 0.00070 -0.00092
Hg3 0.00419 0.00861 0.00320
Hg4 -0.00140 -0.00288 -0.00094
Hg5 0.00091 0.00034 -0.00043
Hg6 0.00044 0.00141 0.00230
Hg7 -0.00068 -0.00105 -0.00033
Hg8 0.00026 -0.00262 0.00250
Hg9 0.00055 -0.00085 0.00116

Cl27 moved by 0.00061 -0.01499 0.00000; energy -203253.091797
Cl1 -0.00040 0.00015 -0.00033
Cl2 0.00387 -0.00587 0.00089
Cl3 0.00003 0.00087 -0.00037
Cl4 0.00006 0.00010 0.00012
Cl5 -0.00054 -0.00038 -0.00006
Cl6 0.00056 0.00104 -0.00074
Cl7 0.00027 -0.00061 -0.00143
Cl8 -0.00025 0.00023 -0.00120
Cl9 -0.00028 0.00034 -0.00108
Cl10 0.00047 -0.00012 -0.00014
Cl11 -0.00006 -0.00028 0.00023
Cl12 0.00019 0.00004 0.00036
Cl13 0.00029 -0.00033 -0.00042
Cl14 0.00104 0.00028 0.00062
Cl15 0.00242 -0.00048 0.00084
Cl16 -0.00064 0.00010 -0.00003
Cl17 -0.00185 -0.00206 -0.00006
Cl18 -0.00013 0.00025 -0.00006
Cl19 -0.00186 0.00046 0.00118
Cl20 0.00011 -0.00116 0.00105
Cl21 -0.00053 -0.00333 -0.00287
Cl22 0.00009 0.00325 0.00092
Cl23 0.00027 -0.00025 -0.00013
Cl24 -0.00010 -0.00037 0.00038
Cl25 -0.00099 -0.00225 0.00041
Cl26 0.00016 0.00059 -0.00005
Cl27 -0.00365 0.03481 0.01163
K1 -0.00056 -0.00722 -0.00366
K2 0.00588 -0.01182 -0.00505
K3 0.00011 0.00006 -0.00041
K4 -0.00076 -0.00083 0.00046
Cs1 -0.00014 0.00064 0.00043
Cs2 0.00035 -0.00066 -0.00004
Cs3 -0.00010 -0.00064 0.00004
Au1 -0.00097 0.00047 -0.00058
Au2 0.00010 -0.00062 -0.00073
Hg1 0.00013 0.00077 0.00112
Hg2 -0.00042 -0.00098 0.00004
Hg3 -0.00357 -0.00542 -0.00321
Hg4 0.00038 0.00026 -0.00068
Hg5 0.00088 0.00034 -0.00020
Hg6 0.00040 0.00096 0.00151
Hg7 -0.00062 -0.00081 0.00006
Hg8 -0.00029 0.00146 0.00001
Hg9 0.00066 -0.00094 0.00122

Cl27 moved by -0.00189 -0.00304 0.01457; energy -203253.091847
Cl1 -0.00047 0.00015 0.00033
Cl2 0.00267 -0.00400 -0.00158
Cl3 0.00008 0.00122 -0.00038
Cl4 0.00020 0.00022 0.00072
Cl5 0.00149 0.00003 0.00029
Cl6 0.00036 0.00097 -0.00056
Cl7 -0.00177 0.00025 -0.00040
Cl8 -0.00031 0.00055 -0.00041
Cl9 -0.00042 0.00019 -0.00100
Cl10 0.00060 0.00003 0.00054
Cl11 0.00022 -0.00067 0.00029
Cl12 -0.00016 0.00005 0.00125
Cl13 0.00038 -0.00030 0.00020
Cl14 0.00111 0.00034 0.00101
Cl15 0.00199 -0.00024 0.00031
Cl16 -0.00050 0.00013 0.00032
Cl17 -0.00183 -0.00079 -0.00119
Cl18 -0.00003 0.00026 0.00038
Cl19 -0.00157 -0.00064 -0.00066
Cl20 -0.00024 -0.00169 0.00243
Cl21 -0.00024 0.00469 0.00082
Cl22 0.00020 0.00009 -0.00405
Cl23 0.00088 0.00035 0.00016
Cl24 0.00020 -0.00023 0.00078
Cl25 -0.00152 -0.00115 -0.00077
Cl26 0.00031 0.00068 0.00039
Cl27 -0.04490 -0.00480 -0.03783
K1 0.00011 0.00140 0.00092
K2 -0.00142 0.00198 0.00063
K3 0.00015 0.00038 0.00016
K4 -0.00074 -0.00097 -0.00030
Cs1 -0.00022 0.00065 -0.00022
Cs2 0.00011 -0.00077 -0.00072
Cs3 -0.00021 0.00010 -0.00026
Au1 -0.00063 0.00095 -0.00060
Au2 -0.00017 -0.00085 -0.00058
Hg1 0.00042 0.00035 -0.00055
Hg2 0.00059 -0.00049 0.00065
Hg3 0.04463 0.00378 0.03770
Hg4 -0.00019 -0.00046 0.00117
Hg5 0.00082 0.00014 -0.00110
Hg6 0.00019 0.00109 0.00136
Hg7 -0.00077 -0.00094 -0.00100
Hg8 -0.00006 -0.00105 0.00118
Hg9 0.00063 -0.00096 0.00015

Cl27 moved by 0.00189 0.00304 -0.01457; energy -203253.091823
Cl1 -0.00031 0.00022 -0.00108
Cl2 -0.00184 0.00252 0.00247
Cl3 -0.00001 0.00106 -0.00039
Cl4 -0.00005 0.00023 -0.00005
Cl5 -0.00031 -0.00045 0.00046
Cl6 0.00079 0.00127 -0.00102
Cl7 0.00081 -0.00099 -0.00119
Cl8 -0.00042 -0.00016 -0.00133
Cl9 -0.00028 0.00017 -0.00143
Cl10 0.00042 -0.00016 -0.00036
Cl11 -0.00083 0.00022 -0.00059
Cl12 0.00037 0.00002 -0.00013
Cl13 0.00020 -0.00034 -0.00111
Cl14 0.00095 0.00014 0.00029
Cl15 0.00177 0.00003 0.00101
Cl16 -0.00073 0.00008 -0.00028
Cl17 0.00012 0.00195 0.00011
Cl18 -0.00010 0.00017 -0.00035
Cl19 0.00111 0.00067 0.00058
Cl20 0.00047 -0.00094 -0.00076
Cl21 -0.00031 -0.00339 -0.00161
Cl22 -0.00088 -0.00137 0.00477
Cl23 0.00011 -0.00010 -0.00045
Cl24 -0.00017 -0.00059 0.00029
Cl25 -0.00044 0.00044 -0.00021
Cl26 0.00005 0.00056 -0.00033
Cl27 0.04450 0.00684 0.03956
K1 -0.00026 -0.00069 -0.00144
K2 0.00115 -0.00395 -0.00285
K3 0.00011 -0.00017 -0.00033
K4 -0.00075 -0.00082 0.00083
Cs1 -0.00004 0.00060 0.00110
Cs2 0.00035 -0.00051 0.00035
Cs3 0.00017 -0.00003 0.00038
Au1 -0.00127 -0.00011 -0.00040
Au2 0.00013 -0.00060 -0.00081
Hg1 0.00016 0.00107 0.00156
Hg2 0.00012 0.00020 -0.00151
Hg3 -0.04568 -0.00090 -0.03810
Hg4 -0.00084 -0.00214 -0.00279
Hg5 0.00097 0.00054 0.00046
Hg6 0.00065 0.00128 0.00244
Hg7 -0.00054 -0.00092 0.00072
Hg8 0.00002 -0.00012 0.00130
Hg9 0.00057 -0.00083 0.00222

K1 moved by 0.01500 -0.00001 0.00002; energy -203253.091893
Cl1 -0.00024 0.00047 -0.00052
Cl2 -0.00045 -0.00104 -0.00056
Cl3 -0.00095 0.00077 -0.00034
Cl4 0.00154 -0.00036 -0.00024
Cl5 0.00294 -0.00265 -0.00266
Cl6 0.00060 0.00111 -0.00081
Cl7 0.00670 0.00311 -0.00762
Cl8 -0.00032 0.00021 -0.00091
Cl9 -0.00080 0.00005 -0.00123
Cl10 0.00048 -0.00009 -0.00003
Cl11 -0.00062 -0.00067 -0.00053
Cl12 0.00016 -0.00002 0.00058
Cl13 0.00032 -0.00031 -0.00044
Cl14 0.00138 0.00025 0.00075
Cl15 0.00099 -0.00017 0.00063
Cl16 -0.00070 0.00014 -0.00035
Cl17 0.00096 -0.00357 -0.00040
Cl18 -0.00012 0.00022 -0.00009
Cl19 -0.00114 0.00034 0.00026
Cl20 0.00021 -0.00124 0.00075
Cl21 0.00002 0.00049 -0.00096
Cl22 -0.00069 -0.00083 0.00018
Cl23 0.00033 0.00016 -0.00066
Cl24 0.00167 -0.00210 0.00232
Cl25 0.00074 0.00020 -0.00215
Cl26 0.00005 0.00045 -0.00028
Cl27 -0.00019 0.00144 0.00135
K1 -0.02291 0.00353 0.00597
K2 -0.00081 -0.00064 -0.00144
K3 0.00075 0.00024 -0.00053
K4 -0.00031 -0.00113 -0.00011
Cs1 -0.00008 0.00064 0.00059
Cs2 0.00028 -0.00063 0.00002
Cs3 -0.00048 0.00031 -0.00062
Au1 -0.00106 0.00040 -0.00045
Au2 0.00264 0.00020 0.00102
Hg1 0.00015 0.00075 0.00073
Hg2 0.00756 0.00064 0.00130
Hg3 0.00030 0.00301 0.00055
Hg4 0.00201 -0.00257 0.00007
Hg5 0.00031 0.00029 0.00043
Hg6 0.00148 0.00102 0.00217
Hg7 -0.00161 -0.00053 0.00023
Hg8 -0.00160 -0.00095 0.00267
Hg9 0.00052 -0.00093 0.00134

K1 moved by -0.01500 0.00001 -0.00002; energy -203253.091894
Cl1 -0.00055 -0.00010 -0.00023
Cl2 0.00118 -0.00040 0.00143
Cl3 0.00102 0.00151 -0.00043
Cl4 -0.00137 0.00080 0.00090
Cl5 -0.00145 0.00207 0.00330
Cl6 0.00055 0.00113 -0.00078
Cl7 -0.00812 -0.00407 0.00638
Cl8 -0.00042 0.00019 -0.00083
Cl9 0.00011 0.00031 -0.00120
Cl10 0.00054 -0.00004 0.00020
Cl11 0.00001 0.00024 0.00022
Cl12 0.00006 0.00009 0.00054
Cl13 0.00026 -0.00033 -0.00048
Cl14 0.00068 0.00022 0.00054
Cl15 0.00276 -0.00005 0.00068
Cl16 -0.00053 0.00007 0.00038
Cl17 -0.00273 0.00490 -0.00070
Cl18 -0.00002 0.00022 0.00011
Cl19 0.00066 -0.00030 -0.00028
Cl20 0.00003 -0.00139 0.00093
Cl21 -0.00056 0.00079 0.00015
Cl22 0.00018 -0.00042 0.00058
Cl23 0.00065 0.00009 0.00038
Cl24 -0.00161 0.00122 -0.00118
Cl25 -0.00273 -0.00095 0.00119
Cl26 0.00032 0.00078 0.00033
Cl27 -0.00131 0.00037 0.00060
K1 0.02297 -0.00250 -0.00682
K2 0.00055 -0.00138 -0.00084
K3 -0.00050 -0.00003 0.00036
K4 -0.00118 -0.00066 0.00065
Cs1 -0.00017 0.00062 0.00029
Cs2 0.00019 -0.00065 -0.00039
Cs3 0.00047 -0.00020 0.00065
Au1 -0.00084 0.00045 -0.00054
Au2 -0.00262 -0.00166 -0.00234
Hg1 0.00043 0.00067 0.00028
Hg2 -0.00685 -0.00096 -0.00218
Hg3 -0.00042 0.00005 -0.00109
Hg4 -0.00303 -0.00001 -0.00170
Hg5 0.00148 0.00040 -0.00106
Hg6 -0.00063 0.00135 0.00163
Hg7 0.00029 -0.00133 -0.00050
Hg8 0.00158 -0.00021 -0.00018
Hg9 0.00069 -0.00086 0.00104

K1 moved by -0.00061 0.01499 0.00000; energy -203253.091874
Cl1 -0.00027 -0.00035 -0.00059
Cl2 0.00071 0.00159 -0.00004
Cl3 0.00025 0.00201 -0.00062
Cl4 -0.00178 0.00178 0.00254
Cl5 -0.00064 0.00133 0.00219
Cl6 0.00053 0.00112 -0.00064
Cl7 0.00214 0.00069 -0.00325
Cl8 -0.00046 0.00001 -0.00099
Cl9 -0.00048 -0.00002 -0.00124
Cl10 0.00056 -0.00002 0.00013
Cl11 -0.00141 -0.00156 -0.00132
Cl12 0.00027 0.00017 0.00005
Cl13 0.00034 -0.00041 -0.00050
Cl14 0.00097 0.00021 0.00081
Cl15 0.00164 -0.00010 0.00081
Cl16 -0.00052 0.00012 0.00026
Cl17 -0.00344 0.00894 -0.00032
Cl18 -0.00018 0.00019 -0.00010
Cl19 -0.00051 -0.00205 0.00022
Cl20 0.00023 -0.00116 0.00061
Cl21 -0.00038 -0.00048 0.00003
Cl22 -0.00045 -0.00065 0.00026
Cl23 0.00043 0.00012 -0.00029
Cl24 -0.00082 0.00226 -0.00138
Cl25 0.00022 0.00072 -0.00237
Cl26 0.00021 0.00065 0.00008
Cl27 -0.00196 0.00840 0.00337
K1 0.00401 -0.02582 0.00172
K2 -0.00005 0.00132 -0.00217
K3 0.00022 -0.00037 0.00023
K4 -0.00097 -0.00122 0.00021
Cs1 -0.00013 0.00069 0.00045
Cs2 0.00025 -0.00055 -0.00015
Cs3 0.00012 0.00206 -0.00049
Au1 -0.00109 0.00033 -0.00047
Au2 -0.00091 -0.00222 -0.00016
Hg1 0.00031 0.00080 0.00059
Hg2 -0.00014 0.00018 -0.00065
Hg3 0.00323 0.00214 0.00130
Hg4 -0.00308 -0.00092 -0.00258
Hg5 0.00107 0.00032 -0.00102
Hg6 0.00161 0.00211 0.00255
Hg7 0.00075 -0.00083 0.00077
Hg8 -0.00105 -0.00077 0.00083
Hg9 0.00064 -0.00079 0.00133

K1 moved by 0.00061 -0.01499 0.00000; energy -203253.091862
Cl1 -0.00051 0.00072 -0.00016
Cl2 0.00009 -0.00301 0.00092
Cl3 -0.00017 0.00028 -0.00015
Cl4 0.00192 -0.00130 -0.00176
Cl5 0.00189 -0.00176 -0.00144
Cl6 0.00061 0.00111 -0.00095
Cl7 -0.00309 -0.00141 0.00165
Cl8 -0.00028 0.00039 -0.00074
Cl9 -0.00022 0.00038 -0.00118
Cl10 0.00046 -0.00011 0.00004
Cl11 0.00076 0.00112 0.00099
Cl12 -0.00006 -0.00010 0.00107
Cl13 0.00024 -0.00023 -0.00042
Cl14 0.00109 0.00026 0.00048
Cl15 0.00212 -0.00010 0.00050
Cl16 -0.00071 0.00009 -0.00022
Cl17 0.00143 -0.00728 -0.00082
Cl18 0.00004 0.00024 0.00012
Cl19 0.00004 0.00206 -0.00025
Cl20 0.00000 -0.00147 0.00107
Cl21 -0.00016 0.00177 -0.00084
Cl22 -0.00006 -0.00062 0.00050
Cl23 0.00055 0.00012 0.00000
Cl24 0.00090 -0.00314 0.00254
Cl25 -0.00219 -0.00148 0.00139
Cl26 0.00016 0.00059 -0.00002
Cl27 0.00040 -0.00712 -0.00170
K1 -0.00384 0.02659 -0.00201
K2 -0.00019 -0.00332 -0.00014
K3 0.00004 0.00059 -0.00040
K4 -0.00052 -0.00058 0.00032
Cs1 -0.00013 0.00057 0.00043
Cs2 0.00022 -0.00073 -0.00023
Cs3 -0.00015 -0.00195 0.00053
Au1 -0.00081 0.00051 -0.00053
Au2 0.00085 0.00076 -0.00124
Hg1 0.00027 0.00062 0.00043
Hg2 0.00085 -0.00047 -0.00023
Hg3 -0.00340 0.00093 -0.00184
Hg4 0.00203 -0.00169 0.00094
Hg5 0.00073 0.00036 0.00039
Hg6 -0.00073 0.00026 0.00127
Hg7 -0.00206 -0.00104 -0.00104
Hg8 0.00102 -0.00040 0.00168
Hg9 0.00057 -0.00100 0.00105

K1 moved by -0.00189 -0.00304 0.01457; energy -203253.091824
Cl1 -0.00024 -0.00029 -0.00113
Cl2 -0.00119 -0.00139 0.00204
Cl3 -0.00035 0.00019 0.00008
Cl4 -0.00217 0.00225 0.00379
Cl5 -0.00021 0.00087 0.00352
Cl6 0.00092 0.00136 -0.00170
Cl7 -0.00690 -0.00318 0.00647
Cl8 -0.00040 0.00016 -0.00147
Cl9 -0.00035 0.00058 -0.00118
Cl10 0.00042 -0.00010 -0.00059
Cl11 0.00003 0.00003 0.00091
Cl12 0.00069 0.00001 -0.00099
Cl13 0.00013 -0.00061 -0.00125
Cl14 0.00116 0.00041 0.00012
Cl15 0.00236 0.00023 0.00092
Cl16 -0.00088 0.00011 -0.00066
Cl17 -0.00019 -0.00103 0.00025
Cl18 -0.00003 0.00004 -0.00058
Cl19 -0.00074 0.00071 0.00146
Cl20 0.00012 -0.00156 0.00037
Cl21 -0.00062 0.00158 -0.00069
Cl22 -0.00046 -0.00078 0.00024
Cl23 0.00028 0.00015 -0.00053
Cl24 0.00135 -0.00331 0.00446
Cl25 -0.00523 -0.00321 0.00754
Cl26 -0.00009 0.00045 -0.00054
Cl27 -0.00075 0.00269 0.00229
K1 0.00849 0.00732 -0.03017
K2 -0.00051 -0.00255 -0.00117
K3 -0.00039 0.00048 0.00055
K4 -0.00111 -0.00082 0.00128
Cs1 0.00000 0.00071 0.00135
Cs2 0.00035 -0.00072 0.00070
Cs3 -0.00039 -0.00091 -0.00048
Au1 -0.00077 0.00016 -0.00059
Au2 0.00218 0.00086 -0.00036
Hg1 0.00008 0.00075 0.00201
Hg2 -0.00182 -0.00092 -0.00584
Hg3 0.00091 0.00232 -0.00034
Hg4 0.00006 -0.00237 -0.00185
Hg5 0.00071 0.00031 0.00157
Hg6 0.00054 0.00063 0.00078
Hg7 0.00113 -0.00015 0.00238
Hg8 0.00346 -0.00103 0.00418
Hg9 0.00046 -0.00041 0.00285

K1 moved by 0.00189 0.00304 -0.01457; energy -203253.091833
Cl1 -0.00055 0.00065 0.00038
Cl2 0.00199 -0.00004 -0.00118
Cl3 0.00043 0.00209 -0.00085
Cl4 0.00228 -0.00164 -0.00287
Cl5 0.00142 -0.00131 -0.00275
Cl6 0.00022 0.00088 0.00011
Cl7 0.00563 0.00232 -0.00794
Cl8 -0.00033 0.00023 -0.00027
Cl9 -0.00034 -0.00022 -0.00124
Cl10 0.00061 -0.00004 0.00077
Cl11 -0.00065 -0.00046 -0.00122
Cl12 -0.00047 0.00006 0.00211
Cl13 0.00045 -0.00003 0.00034
Cl14 0.00090 0.00007 0.00117
Cl15 0.00139 -0.00044 0.00039
Cl16 -0.00035 0.00010 0.00070
Cl17 -0.00151 0.00219 -0.00131
Cl18 -0.00011 0.00040 0.00061
Cl19 0.00027 -0.00068 -0.00148
Cl20 0.00012 -0.00106 0.00130
Cl21 0.00009 -0.00031 -0.00013
Cl22 -0.00005 -0.00048 0.00051
Cl23 0.00071 0.00009 0.00024
Cl24 -0.00117 0.00233 -0.00318
Cl25 0.00342 0.00267 -0.00924
Cl26 0.00046 0.00079 0.00060
Cl27 -0.00076 -0.00091 -0.00034
K1 -0.00859 -0.00666 0.02981
K2 0.00026 0.00055 -0.00110
K3 0.00066 -0.00028 -0.00072
K4 -0.00039 -0.00097 -0.00075
Cs1 -0.00025 0.00054 -0.00047
Cs2 0.00011 -0.00056 -0.00107
Cs3 0.00037 0.00101 0.00050
Au1 -0.00113 0.00069 -0.00040
Au2 -0.00220 -0.00230 -0.00103
Hg1 0.00049 0.00067 -0.00100
Hg2 0.00253 0.00063 0.00495
Hg3 -0.00105 0.00075 -0.00017
Hg4 -0.00108 -0.00023 0.00024
Hg5 0.00109 0.00037 -0.00220
Hg6 0.00031 0.00174 0.00301
Hg7 -0.00243 -0.00171 -0.00264
Hg8 -0.00354 -0.00012 -0.00171
Hg9 0.00075 -0.00138 -0.00047

K2 moved by 0.01500 -0.00001 0.00002; energy -203253.091884
Cl1 -0.00026 0.00019 -0.00056
Cl2 -0.00049 -0.00030 0.00058
Cl3 -0.00016 0.00117 -0.00050
Cl4 0.00036 0.00033 0.00041
Cl5 0.00034 -0.00057 0.00008
Cl6 0.00079 0.00135 -0.00077
Cl7 -0.00079 -0.00046 -0.00073
Cl8 0.00152 0.00280 -0.00552
Cl9 -0.00048 0.00014 -0.00133
Cl10 0.00056 -0.00005 -0.00024
Cl11 -0.00045 -0.00050 0.00289
Cl12 0.00005 0.00004 0.00071
Cl13 0.00031 -0.00034 -0.00048
Cl14 0.00107 0.00026 0.00068
Cl15 0.00680 -0.00413 -0.00211
Cl16 -0.00064 0.00012 -0.00002
Cl17 0.00056 0.00185 -0.00323
Cl18 -0.00008 0.00018 0.00002
Cl19 -0.00176 -0.00044 -0.00001
Cl20 0.00037 -0.00129 0.00060
Cl21 0.00540 0.00021 0.00314
Cl22 -0.00172 -0.00075 0.00022
Cl23 -0.00023 -0.00022 -0.00047
Cl24 0.00016 -0.00045 0.00049
Cl25 -0.00001 -0.00001 -0.00020
Cl26 0.00014 0.00061 -0.00003
Cl27 0.00175 -0.00473 -0.00119
K1 -0.00076 0.00041 -0.00073
K2 -0.02395 0.00501 0.00194
K3 0.00009 -0.00029 -0.00049
K4 -0.00071 -0.00090 0.00030
Cs1 -0.00009 0.00065 0.00060
Cs2 0.00089 -0.00066 -0.00042
Cs3 0.00003 -0.00012 -0.00072
Au1 -0.00116 0.00024 -0.00042
Au2 -0.00005 -0.00078 -0.00063
Hg1 -0.00158 0.00000 0.00143
Hg2 0.00122 0.00019 -0.00030
Hg3 0.00399 -0.00014 0.00021
Hg4 0.00694 -0.00069 0.00078
Hg5 0.00085 0.00035 -0.00028
Hg6 0.00117 0.00145 0.00299
Hg7 -0.00077 -0.00103 -0.00004
Hg8 0.00032 0.00213 0.00212
Hg9 0.00045 -0.00084 0.00124

K2 moved by -0.01500 0.00001 -0.00002; energy -203253.091887
Cl1 -0.00052 0.00018 -0.00019
Cl2 0.00129 -0.00112 0.00032
Cl3 0.00024 0.00111 -0.00027
Cl4 -0.00021 0.00012 0.00027
Cl5 0.00084 0.00015 0.00069
Cl6 0.00036 0.00088 -0.00082
Cl7 -0.00014 -0.00029 -0.00087
Cl8 -0.00232 -0.00241 0.00377
Cl9 -0.00021 0.00022 -0.00110
Cl10 0.00046 -0.00009 0.00042
Cl11 -0.00020 0.00008 -0.00323
Cl12 0.00016 0.00003 0.00041
Cl13 0.00027 -0.00030 -0.00043
Cl14 0.00100 0.00021 0.00061
Cl15 -0.00257 0.00367 0.00333
Cl16 -0.00059 0.00009 0.00006
Cl17 -0.00244 -0.00076 0.00232
Cl18 -0.00006 0.00025 0.00001
Cl19 0.00129 0.00044 -0.00003
Cl20 -0.00013 -0.00133 0.00108
Cl21 -0.00636 0.00104 -0.00423
Cl22 0.00120 -0.00052 0.00054
Cl23 0.00122 0.00046 0.00018
Cl24 -0.00013 -0.00037 0.00057
Cl25 -0.00195 -0.00069 -0.00077
Cl26 0.00023 0.00062 0.00009
Cl27 -0.00331 0.00669 0.00319
K1 0.00060 0.00034 0.00023
K2 0.02398 -0.00683 -0.00404
K3 0.00016 0.00050 0.00032
K4 -0.00079 -0.00089 0.00024
Cs1 -0.00016 0.00060 0.00028
Cs2 -0.00043 -0.00062 0.00004
Cs3 -0.00004 0.00024 0.00075
Au1 -0.00074 0.00060 -0.00057
Au2 0.00001 -0.00067 -0.00075
Hg1 0.00218 0.00143 -0.00041
Hg2 -0.00051 -0.00048 -0.00058
Hg3 -0.00414 0.00324 -0.00073
Hg4 -0.00796 -0.00194 -0.00240
Hg5 0.00094 0.00033 -0.00035
Hg6 -0.00034 0.00091 0.00082
Hg7 -0.00054 -0.00083 -0.00023
Hg8 -0.00035 -0.00331 0.00037
Hg9 0.00075 -0.00096 0.00114

K2 moved by -0.00061 0.01499 0.00000; energy -203253.091847
Cl1 -0.00043 0.00020 -0.00035
Cl2 0.00008 -0.00283 0.00111
Cl3 -0.00009 0.00097 -0.00021
Cl4 0.00023 0.00027 0.00048
Cl5 -0.00031 -0.00117 -0.00026
Cl6 0.00059 0.00122 -0.00128
Cl7 -0.00035 -0.00049 -0.00077
Cl8 0.00247 0.00291 -0.00693
Cl9 -0.00028 0.00017 -0.00128
Cl10 0.00064 0.00007 0.00013
Cl11 -0.00013 -0.00037 -0.00113
Cl12 -0.00007 0.00002 0.00091
Cl13 0.00023 -0.00038 -0.00055
Cl14 0.00101 0.00025 0.00058
Cl15 -0.00079 0.00202 0.00234
Cl16 -0.00059 0.00014 -0.00003
Cl17 -0.00037 0.00202 -0.00202
Cl18 0.00010 0.00011 0.00011
Cl19 -0.00005 0.00128 -0.00047
Cl20 0.00002 -0.00199 0.00112
Cl21 0.00027 0.00291 -0.00040
Cl22 -0.00065 -0.00060 0.00041
Cl23 0.00058 0.00022 -0.00009
Cl24 -0.00002 -0.00055 0.00041
Cl25 -0.00258 0.00782 -0.00017
Cl26 0.00014 0.00060 0.00003
Cl27 -0.00544 0.01178 0.00582
K1 0.00032 0.00270 -0.00128
K2 0.00694 -0.02790 0.00106
K3 -0.00020 0.00152 -0.00008
K4 -0.00075 -0.00086 0.00023
Cs1 -0.00011 0.00069 0.00053
Cs2 0.00039 -0.00103 -0.00010
Cs3 -0.00016 -0.00030 0.00048
Au1 -0.00051 0.00071 -0.00061
Au2 0.00015 -0.00057 -0.00075
Hg1 -0.00081 -0.00046 0.00001
Hg2 0.00108 0.00006 -0.00021
Hg3 -0.00361 0.00152 -0.00158
Hg4 -0.00106 -0.00211 -0.00142
Hg5 0.00085 0.00028 -0.00011
Hg6 0.00005 0.00104 0.00229
Hg7 -0.00069 -0.00091 -0.00023
Hg8 0.00348 -0.00035 0.00302
Hg9 0.00046 -0.00065 0.00122

K2 moved by 0.00061 -0.01499 0.00000; energy -203253.091876
Cl1 -0.00036 0.00017 -0.00040
Cl2 0.00074 0.00140 -0.00023
Cl3 0.00016 0.00130 -0.00056
Cl4 -0.00008 0.00018 0.00019
Cl5 0.00147 0.00075 0.00101
Cl6 0.00055 0.00101 -0.00031
Cl7 -0.00057 -0.00026 -0.00083
Cl8 -0.00319 -0.00257 0.00512
Cl9 -0.00041 0.00020 -0.00114
Cl10 0.00039 -0.00021 0.00004
Cl11 -0.00050 -0.00004 0.00074
Cl12 0.00029 0.00005 0.00020
Cl13 0.00035 -0.00026 -0.00036
Cl14 0.00105 0.00022 0.00072
Cl15 0.00466 -0.00224 -0.00104
Cl16 -0.00064 0.00007 0.00007
Cl17 -0.00136 -0.00083 0.00097
Cl18 -0.00024 0.00033 -0.00009
Cl19 -0.00041 -0.00125 0.00044
Cl20 0.00021 -0.00064 0.00056
Cl21 -0.00078 -0.00163 -0.00039
Cl22 0.00014 -0.00066 0.00035
Cl23 0.00040 0.00002 -0.00020
Cl24 0.00005 -0.00028 0.00065
Cl25 0.00058 -0.00920 -0.00097
Cl26 0.00023 0.00063 0.00003
Cl27 0.00355 -0.00944 -0.00365
K1 -0.00049 -0.00197 0.00080
K2 -0.00681 0.02602 -0.00326
K3 0.00047 -0.00131 -0.00009
K4 -0.00074 -0.00094 0.00031
Cs1 -0.00014 0.00057 0.00035
Cs2 0.00007 -0.00026 -0.00027
Cs3 0.00015 0.00041 -0.00046
Au1 -0.00139 0.00013 -0.00038
Au2 -0.00019 -0.00088 -0.00063
Hg1 0.00139 0.00189 0.00102
Hg2 -0.00036 -0.00036 -0.00067
Hg3 0.00343 0.00155 0.00104
Hg4 0.00003 -0.00050 -0.00022
Hg5 0.00094 0.00041 -0.00052
Hg6 0.00079 0.00131 0.00150
Hg7 -0.00062 -0.00095 -0.00004
Hg8 -0.00356 -0.00080 -0.00055
Hg9 0.00074 -0.00115 0.00116

K2 moved by -0.00189 -0.00304 0.01457; energy -203253.091708
Cl1 0.00024 0.00016 -0.00196
Cl2 0.00019 -0.00053 0.00164
Cl3 -0.00022 0.00183 -0.00065
Cl4 -0.00003 0.00037 -0.00057
Cl5 0.00069 -0.00031 0.00103
Cl6 0.00070 0.00050 -0.00122
Cl7 -0.00041 -0.00039 -0.00071
Cl8 -0.00698 -0.00773 0.01526
Cl9 -0.00082 -0.00018 -0.00191
Cl10 0.00008 -0.00041 -0.00074
Cl11 0.00146 -0.00225 0.01522
Cl12 0.00102 0.00014 -0.00134
Cl13 0.00019 -0.00030 -0.00108
Cl14 0.00090 0.00010 0.00019
Cl15 0.00080 0.00104 0.00238
Cl16 -0.00074 0.00000 -0.00041
Cl17 -0.00176 -0.00115 0.00415
Cl18 0.00000 0.00039 -0.00069
Cl19 -0.00094 -0.00071 0.00110
Cl20 -0.00024 -0.00063 0.00074
Cl21 0.00117 0.00020 0.00344
Cl22 0.00050 -0.00037 0.00120
Cl23 0.00035 -0.00012 -0.00009
Cl24 0.00013 -0.00065 0.00015
Cl25 -0.00069 -0.00035 0.00070
Cl26 0.00007 0.00060 -0.00060
Cl27 -0.00131 0.00313 0.00264
K1 -0.00036 -0.00111 -0.00026
K2 0.00451 0.00572 -0.04634
K3 -0.00019 -0.00015 -0.00065
K4 -0.00067 -0.00093 0.00118
Cs1 -0.00002 0.00068 0.00129
Cs2 -0.00029 -0.00048 0.00050
Cs3 -0.00066 0.00059 0.00123
Au1 -0.00099 0.00034 -0.00051
Au2 -0.00011 -0.00098 -0.00067
Hg1 0.00287 0.00227 0.00521
Hg2 0.00036 0.00023 -0.00117
Hg3 -0.00049 0.00073 -0.00300
Hg4 -0.00278 -0.00145 -0.00496
Hg5 0.00082 0.00082 0.00085
Hg6 0.00343 0.00298 0.00449
Hg7 -0.00066 -0.00124 0.00177
Hg8 0.00035 0.00093 0.00026
Hg9 0.00054 -0.00130 0.00290

K2 moved by 0.00189 0.00304 -0.01457; energy -203253.091734
Cl1 -0.00103 0.00021 0.00120
Cl2 0.00061 -0.00089 -0.00074
Cl3 0.00028 0.00046 -0.00012
Cl4 0.00018 0.00008 0.00124
Cl5 0.00049 -0.00011 -0.00026
Cl6 0.00044 0.00174 -0.00037
Cl7 -0.00051 -0.00036 -0.00089
Cl8 0.00659 0.00858 -0.01812
Cl9 0.00013 0.00055 -0.00051
Cl10 0.00095 0.00028 0.00091
Cl11 -0.00183 0.00181 -0.01460
Cl12 -0.00081 -0.00008 0.00246
Cl13 0.00039 -0.00034 0.00017
Cl14 0.00116 0.00037 0.00110
Cl15 0.00294 -0.00124 -0.00104
Cl16 -0.00050 0.00022 0.00045
Cl17 -0.00012 0.00224 -0.00508
Cl18 -0.00014 0.00004 0.00071
Cl19 0.00047 0.00073 -0.00111
Cl20 0.00049 -0.00201 0.00094
Cl21 -0.00178 0.00107 -0.00429
Cl22 -0.00102 -0.00089 -0.00044
Cl23 0.00064 0.00036 -0.00020
Cl24 -0.00011 -0.00018 0.00091
Cl25 -0.00128 -0.00035 -0.00167
Cl26 0.00030 0.00064 0.00066
Cl27 -0.00017 -0.00139 -0.00074
K1 0.00020 0.00184 -0.00025
K2 -0.00508 -0.00808 0.04413
K3 0.00045 0.00036 0.00048
K4 -0.00083 -0.00086 -0.00065
Cs1 -0.00023 0.00058 -0.00041
Cs2 0.00076 -0.00080 -0.00087
Cs3 0.00064 -0.00047 -0.00120
Au1 -0.00091 0.00050 -0.00049
Au2 0.00007 -0.00047 -0.00071
Hg1 -0.00232 -0.00085 -0.00424
Hg2 0.00035 -0.00053 0.00028
Hg3 0.00036 0.00234 0.00248
Hg4 0.00174 -0.00115 0.00330
Hg5 0.00098 -0.00014 -0.00148
Hg6 -0.00256 -0.00062 -0.00066
Hg7 -0.00064 -0.00063 -0.00204
Hg8 -0.00038 -0.00208 0.00225
Hg9 0.00066 -0.00049 -0.00051

K3 moved by 0.01500 -0.00001 0.00002; energy -203253.091883
Cl1 -0.00036 0.00015 -0.00037
Cl2 0.00017 -0.00096 0.00009
Cl3 0.00013 0.00121 -0.00047
Cl4 0.00002 0.00023 0.00025
Cl5 0.00242 0.00050 -0.00132
Cl6 0.00109 0.00064 -0.00070
Cl7 -0.00056 -0.00036 -0.00129
Cl8 -0.00062 -0.00007 -0.00116
Cl9 -0.00036 0.00015 -0.00132
Cl10 0.00010 -0.00017 0.00007
Cl11 -0.00024 -0.00019 -0.00016
Cl12 0.00027 0.00029 0.00040
Cl13 0.00015 -0.00043 -0.00071
Cl14 0.00094 0.00027 0.00037
Cl15 0.00281 0.00025 0.00096
Cl16 -0.00035 0.00015 0.00010
Cl17 -0.00140 0.00038 -0.00070
Cl18 0.00110 -0.00022 -0.00030
Cl19 0.00006 -0.00009 -0.00059
Cl20 -0.00082 -0.00172 0.00091
Cl21 -0.00119 0.00089 -0.00029
Cl22 0.00205 -0.00607 0.00040
Cl23 0.00740 0.00424 -0.00690
Cl24 0.00002 -0.00042 0.00054
Cl25 0.00262 -0.00295 -0.00396
Cl26 0.00022 0.00063 0.00005
Cl27 -0.00171 0.00087 0.00086
K1 0.00055 0.00049 -0.00069
K2 -0.00016 -0.00135 -0.00155
K3 -0.02447 0.00380 0.00818
K4 -0.00071 -0.00088 0.00039
Cs1 0.00034 0.00042 0.00005
Cs2 -0.00018 -0.00045 -0.00081
Cs3 0.00005 0.00007 0.00020
Au1 0.00120 0.00131 0.00090
Au2 -0.00014 -0.00075 -0.00065
Hg1 0.00119 0.00040 0.00076
Hg2 -0.00130 -0.00061 0.00102
Hg3 0.00269 0.00010 0.00084
Hg4 -0.00025 0.00019 -0.00007
Hg5 0.00048 0.00030 0.00029
Hg6 0.00023 0.00121 0.00211
Hg7 -0.00073 -0.00096 0.00000
Hg8 0.00737 0.00007 0.00277
Hg9 -0.00014 -0.00055 0.00148

K3 moved by -0.01500 0.00001 -0.00002; energy -203253.091880
Cl1 -0.00043 0.00023 -0.00038
Cl2 0.00075 -0.00046 0.00086
Cl3 -0.00005 0.00107 -0.00030
Cl4 0.00013 0.00022 0.00043
Cl5 -0.00121 -0.00091 0.00208
Cl6 0.00003 0.00163 -0.00093
Cl7 -0.00036 -0.00039 -0.00031
Cl8 -0.00012 0.00047 -0.00057
Cl9 -0.00034 0.00022 -0.00111
Cl10 0.00092 0.00004 0.00011
Cl11 -0.00039 -0.00024 -0.00016
Cl12 -0.00005 -0.00022 0.00071
Cl13 0.00043 -0.00021 -0.00020
Cl14 0.00112 0.00020 0.00092
Cl15 0.00095 -0.00049 0.00034
Cl16 -0.00088 0.00006 -0.00006
Cl17 -0.00030 0.00080 -0.00037
Cl18 -0.00126 0.00066 0.00034
Cl19 -0.00053 0.00011 0.00056
Cl20 0.00106 -0.00091 0.00078
Cl21 0.00066 0.00038 -0.00053
Cl22 -0.00249 0.00463 0.00037
Cl23 -0.00598 -0.00376 0.00627
Cl24 0.00000 -0.00041 0.00053
Cl25 -0.00496 0.00240 0.00314
Cl26 0.00015 0.00060 0.00001
Cl27 0.00022 0.00092 0.00108
K1 -0.00070 0.00026 0.00019
K2 -0.00009 -0.00066 -0.00073
K3 0.02458 -0.00386 -0.00814
K4 -0.00079 -0.00091 0.00014
Cs1 -0.00060 0.00084 0.00082
Cs2 0.00064 -0.00084 0.00044
Cs3 -0.00007 0.00005 -0.00017
Au1 -0.00316 -0.00046 -0.00195
Au2 0.00010 -0.00070 -0.00073
Hg1 -0.00061 0.00102 0.00026
Hg2 0.00199 0.00031 -0.00190
Hg3 -0.00286 0.00295 -0.00137
Hg4 -0.00081 -0.00279 -0.00156
Hg5 0.00132 0.00039 -0.00092
Hg6 0.00063 0.00115 0.00169
Hg7 -0.00057 -0.00090 -0.00027
Hg8 -0.00741 -0.00120 -0.00029
Hg9 0.00136 -0.00125 0.00090

K3 moved by -0.00061 0.01499 0.00000; energy -203253.091872
Cl1 -0.00022 0.00030 -0.00088
Cl2 0.00075 0.00171 -0.00010
Cl3 0.00013 0.00131 -0.00058
Cl4 -0.00003 0.00021 0.00024
Cl5 0.00208 0.00116 -0.00203
Cl6 0.00090 0.00253 -0.00095
Cl7 -0.00047 -0.00040 -0.00095
Cl8 -0.00115 -0.00092 -0.00167
Cl9 -0.00032 0.00021 -0.00116
Cl10 0.00047 -0.00024 0.00012
Cl11 -0.00042 -0.00046 -0.00042
Cl12 0.00018 -0.00046 0.00037
Cl13 0.00027 -0.00032 -0.00046
Cl14 0.00108 0.00024 0.00082
Cl15 0.00034 0.00733 0.00237
Cl16 -0.00064 0.00007 0.00016
Cl17 -0.00096 0.00051 -0.00063
Cl18 -0.00172 0.00146 0.00176
Cl19 -0.00038 -0.00150 0.00030
Cl20 0.00035 -0.00054 0.00057
Cl21 -0.00048 -0.00114 -0.00018
Cl22 -0.00383 0.00926 0.00120
Cl23 0.00323 0.00168 -0.00318
Cl24 -0.00006 -0.00041 0.00072
Cl25 -0.00280 0.00100 0.00147
Cl26 0.00025 0.00058 0.00002
Cl27 -0.00089 0.00093 0.00124
K1 0.00003 -0.00011 0.00008
K2 -0.00052 0.00040 -0.00115
K3 0.00472 -0.02567 0.00028
K4 -0.00074 -0.00084 0.00027
Cs1 -0.00030 0.00032 0.00035
Cs2 0.00030 0.00111 -0.00053
Cs3 0.00001 0.00016 0.00006
Au1 -0.00173 -0.00096 0.00002
Au2 -0.00018 -0.00080 -0.00067
Hg1 0.00099 0.00160 0.00100
Hg2 -0.00092 -0.00032 -0.00090
Hg3 -0.00264 0.00149 -0.00253
Hg4 0.00277 -0.00023 0.00110
Hg5 0.00104 0.00033 -0.00089
Hg6 0.00053 0.00136 0.00200
Hg7 -0.00063 -0.00084 -0.00002
Hg8 -0.00027 -0.00033 0.00127
Hg9 0.00186 -0.00074 0.00209

K3 moved by 0.00061 -0.01499 0.00000; energy -203253.091869
Cl1 -0.00057 0.00007 0.00013
Cl2 0.00006 -0.00314 0.00100
Cl3 -0.00006 0.00098 -0.00019
Cl4 0.00018 0.00024 0.00044
Cl5 -0.00089 -0.00156 0.00282
Cl6 0.00021 -0.00025 -0.00068
Cl7 -0.00045 -0.00035 -0.00065
Cl8 0.00043 0.00132 -0.00004
Cl9 -0.00038 0.00015 -0.00127
Cl10 0.00056 0.00011 0.00005
Cl11 -0.00020 0.00002 0.00010
Cl12 0.00003 0.00053 0.00075
Cl13 0.00031 -0.00032 -0.00046
Cl14 0.00098 0.00024 0.00047
Cl15 0.00346 -0.00704 -0.00083
Cl16 -0.00060 0.00014 -0.00012
Cl17 -0.00075 0.00067 -0.00044
Cl18 0.00159 -0.00104 -0.00182
Cl19 -0.00009 0.00151 -0.00034
Cl20 -0.00011 -0.00209 0.00111
Cl21 -0.00006 0.00244 -0.00063
Cl22 0.00370 -0.01108 -0.00040
Cl23 -0.00220 -0.00146 0.00288
Cl24 0.00008 -0.00042 0.00035
Cl25 0.00077 -0.00174 -0.00242
Cl26 0.00012 0.00066 0.00004
Cl27 -0.00061 0.00085 0.00070
K1 -0.00019 0.00085 -0.00058
K2 0.00026 -0.00242 -0.00113
K3 -0.00489 0.02594 -0.00063
K4 -0.00076 -0.00095 0.00026
Cs1 0.00005 0.00094 0.00053
Cs2 0.00017 -0.00239 0.00014
Cs3 -0.00003 -0.00004 -0.00003
Au1 -0.00016 0.00181 -0.00101
Au2 0.00014 -0.00065 -0.00071
Hg1 -0.00043 -0.00018 -0.00001
Hg2 0.00162 0.00003 0.00001
Hg3 0.00251 0.00158 0.00201
Hg4 -0.00378 -0.00238 -0.00272
Hg5 0.00075 0.00036 0.00026
Hg6 0.00032 0.00101 0.00181
Hg7 -0.00067 -0.00102 -0.00024
Hg8 0.00022 -0.00084 0.00122
Hg9 -0.00065 -0.00105 0.00030

K3 moved by -0.00189 -0.00304 0.01457; energy -203253.091853
Cl1 0.00013 0.00015 -0.00190
Cl2 -0.00084 -0.00139 0.00256
Cl3 0.00003 0.00087 -0.00081
Cl4 0.00011 0.00005 -0.00024
Cl5 -0.00385 -0.00388 0.00913
Cl6 0.00001 0.00029 0.00039
Cl7 -0.00078 -0.00036 -0.00121
Cl8 -0.00019 0.00037 0.00001
Cl9 -0.00045 0.00018 -0.00190
Cl10 0.00043 0.00022 -0.00003
Cl11 -0.00034 -0.00027 -0.00061
Cl12 0.00029 -0.00048 -0.00019
Cl13 0.00006 -0.00049 -0.00108
Cl14 0.00083 0.00027 0.00004
Cl15 0.00196 0.00103 0.00186
Cl16 -0.00057 0.00025 -0.00053
Cl17 -0.00108 0.00045 -0.00061
Cl18 -0.00213 0.00195 0.00279
Cl19 -0.00058 0.00101 -0.00015
Cl20 -0.00032 -0.00213 0.00133
Cl21 -0.00055 0.00129 0.00097
Cl22 0.00069 -0.00209 0.00095
Cl23 -0.00515 -0.00330 0.00695
Cl24 0.00043 -0.00023 -0.00043
Cl25 -0.00246 0.00091 0.00256
Cl26 -0.00003 0.00034 -0.00076
Cl27 -0.00035 0.00121 0.00128
K1 -0.00062 0.00075 0.00039
K2 -0.00043 -0.00126 -0.00170
K3 0.01035 0.00566 -0.02654
K4 -0.00061 -0.00078 0.00112
Cs1 -0.00046 0.00071 0.00155
Cs2 -0.00008 -0.00138 -0.00057
Cs3 0.00011 -0.00006 0.00086
Au1 0.00099 0.00190 -0.00018
Au2 0.00018 -0.00094 -0.00071
Hg1 0.00058 -0.00006 -0.00030
Hg2 0.00402 -0.00051 0.00260
Hg3 0.00041 0.00048 -0.00147
Hg4 0.00023 -0.00060 -0.00110
Hg5 0.00073 0.00035 0.00141
Hg6 0.00021 0.00119 0.00326
Hg7 -0.00083 -0.00042 0.00148
Hg8 -0.00231 -0.00098 -0.00428
Hg9 0.00226 -0.00028 0.00381

K3 moved by 0.00189 0.00304 -0.01457; energy -203253.091858
Cl1 -0.00092 0.00022 0.00114
Cl2 0.00167 -0.00005 -0.00164
Cl3 0.00005 0.00140 0.00004
Cl4 0.00005 0.00040 0.00092
Cl5 0.00488 0.00322 -0.00764
Cl6 0.00106 0.00202 -0.00209
Cl7 -0.00014 -0.00040 -0.00038
Cl8 -0.00055 0.00002 -0.00176
Cl9 -0.00024 0.00019 -0.00053
Cl10 0.00059 -0.00035 0.00020
Cl11 -0.00028 -0.00017 0.00030
Cl12 -0.00008 0.00055 0.00131
Cl13 0.00052 -0.00015 0.00017
Cl14 0.00124 0.00021 0.00125
Cl15 0.00181 -0.00125 -0.00055
Cl16 -0.00066 -0.00004 0.00057
Cl17 -0.00062 0.00074 -0.00046
Cl18 0.00202 -0.00165 -0.00300
Cl19 0.00010 -0.00098 0.00014
Cl20 0.00056 -0.00050 0.00035
Cl21 0.00001 -0.00001 -0.00178
Cl22 -0.00121 0.00087 -0.00020
Cl23 0.00648 0.00368 -0.00738
Cl24 -0.00041 -0.00060 0.00150
Cl25 0.00047 -0.00163 -0.00355
Cl26 0.00040 0.00089 0.00082
Cl27 -0.00114 0.00056 0.00067
K1 0.00045 0.00000 -0.00089
K2 0.00018 -0.00076 -0.00058
K3 -0.01021 -0.00532 0.02613
K4 -0.00089 -0.00102 -0.00059
Cs1 0.00022 0.00054 -0.00068
Cs2 0.00055 0.00010 0.00020
Cs3 -0.00013 0.00018 -0.00084
Au1 -0.00291 -0.00106 -0.00081
Au2 -0.00022 -0.00051 -0.00068
Hg1 -0.00001 0.00149 0.00133
Hg2 -0.00328 0.00020 -0.00346
Hg3 -0.00057 0.00259 0.00092
Hg4 -0.00128 -0.00201 -0.00055
Hg5 0.00106 0.00034 -0.00204
Hg6 0.00065 0.00117 0.00053
Hg7 -0.00047 -0.00145 -0.00174
Hg8 0.00227 -0.00018 0.00678
Hg9 -0.00106 -0.00152 -0.00145

K4 moved by 0.01500 -0.00001 0.00002; energy -203253.091918
Cl1 -0.00120 0.00024 -0.00026
Cl2 0.00043 -0.00075 0.00053
Cl3 0.00079 0.00026 0.00052
Cl4 0.00489 0.00257 -0.00469
Cl5 0.00052 -0.00039 0.00005
Cl6 0.00065 0.00110 -0.00097
Cl7 0.00108 -0.00118 -0.00166
Cl8 -0.00033 0.00021 -0.00114
Cl9 -0.00057 -0.00001 -0.00150
Cl10 0.00162 0.00084 -0.00138
Cl11 -0.00080 -0.00030 -0.00020
Cl12 -0.00117 -0.00063 -0.00037
Cl13 0.00080 0.00118 0.00007
Cl14 0.00188 -0.00283 0.00115
Cl15 0.00186 -0.00009 0.00054
Cl16 -0.00269 -0.00020 -0.00010
Cl17 -0.00055 0.00060 -0.00044
Cl18 -0.00043 0.00001 -0.00015
Cl19 -0.00005 0.00027 -0.00015
Cl20 0.00027 -0.00122 0.00079
Cl21 -0.00025 0.00065 -0.00037
Cl22 -0.00028 -0.00061 0.00032
Cl23 0.00054 0.00011 -0.00009
Cl24 -0.00095 -0.00067 0.00067
Cl25 -0.00102 -0.00040 -0.00058
Cl26 0.00262 -0.00242 -0.00276
Cl27 -0.00074 0.00090 0.00098
K1 0.00035 0.00016 -0.00061
K2 -0.00008 -0.00101 -0.00105
K3 0.00017 0.00011 0.00007
K4 -0.01897 0.00229 0.00582
Cs1 -0.00048 0.00054 0.00009
Cs2 0.00070 -0.00067 -0.00045
Cs3 -0.00022 0.00029 -0.00053
Au1 -0.00102 0.00031 -0.00047
Au2 0.00191 0.00027 0.00025
Hg1 -0.00097 0.00024 0.00142
Hg2 -0.00069 0.00028 -0.00013
Hg3 -0.00014 0.00150 -0.00016
Hg4 -0.00091 -0.00138 -0.00045
Hg5 0.00486 -0.00088 0.00040
Hg6 0.00128 0.00069 0.00225
Hg7 0.00617 -0.00008 0.00160
Hg8 -0.00014 -0.00051 0.00130
Hg9 0.00130 0.00061 0.00180

K4 moved by -0.01500 0.00001 -0.00002; energy -203253.091941
Cl1 0.00042 0.00013 -0.00050
Cl2 0.00037 -0.00068 0.00036
Cl3 -0.00076 0.00206 -0.00136
Cl4 -0.00434 -0.00196 0.00511
Cl5 0.00066 -0.00003 0.00072
Cl6 0.00050 0.00114 -0.00062
Cl7 -0.00203 0.00043 0.00007
Cl8 -0.00040 0.00019 -0.00060
Cl9 -0.00013 0.00038 -0.00093
Cl10 -0.00057 -0.00096 0.00154
Cl11 0.00017 -0.00013 -0.00012
Cl12 0.00144 0.00070 0.00150
Cl13 -0.00022 -0.00185 -0.00099
Cl14 0.00022 0.00321 0.00016
Cl15 0.00190 -0.00011 0.00077
Cl16 0.00147 0.00042 0.00013
Cl17 -0.00115 0.00058 -0.00063
Cl18 0.00029 0.00042 0.00017
Cl19 -0.00042 -0.00025 0.00013
Cl20 -0.00003 -0.00141 0.00089
Cl21 -0.00029 0.00064 -0.00044
Cl22 -0.00024 -0.00065 0.00044
Cl23 0.00044 0.00014 -0.00020
Cl24 0.00097 -0.00015 0.00040
Cl25 -0.00093 -0.00034 -0.00039
Cl26 -0.00254 0.00385 0.00295
Cl27 -0.00076 0.00088 0.00096
K1 -0.00051 0.00058 0.00010
K2 -0.00017 -0.00100 -0.00123
K3 0.00009 0.00009 -0.00024
K4 0.01735 -0.00439 -0.00508
Cs1 0.00024 0.00072 0.00079
Cs2 -0.00023 -0.00061 0.00008
Cs3 0.00020 -0.00017 0.00056
Au1 -0.00088 0.00053 -0.00053
Au2 -0.00199 -0.00172 -0.00167
Hg1 0.00152 0.00117 -0.00041
Hg2 0.00142 -0.00058 -0.00075
Hg3 -0.00001 0.00157 -0.00037
Hg4 -0.00012 -0.00123 -0.00118
Hg5 -0.00308 0.00154 -0.00103
Hg6 -0.00041 0.00167 0.00155
Hg7 -0.00747 -0.00176 -0.00187
Hg8 0.00009 -0.00065 0.00119
Hg9 -0.00012 -0.00238 0.00058

K4 moved by -0.00061 0.01499 0.00000; energy -203253.091863
Cl1 -0.00068 -0.00162 0.00005
Cl2 0.00058 -0.00046 -0.00008
Cl3 -0.00016 0.00294 -0.00132
Cl4 0.00168 0.00112 -0.00121
Cl5 0.00063 -0.00014 0.00047
Cl6 0.00050 0.00086 -0.00032
Cl7 -0.00250 0.00129 0.00157
Cl8 -0.00027 0.00028 -0.00091
Cl9 -0.00114 -0.00094 -0.00205
Cl10 0.00167 0.00128 -0.00184
Cl11 -0.00036 -0.00043 -0.00018
Cl12 0.00019 0.00220 0.00011
Cl13 -0.00025 0.00843 0.00120
Cl14 -0.00009 0.00752 -0.00047
Cl15 0.00183 -0.00012 0.00066
Cl16 -0.00114 0.00015 -0.00007
Cl17 -0.00079 0.00057 -0.00033
Cl18 -0.00023 0.00017 -0.00007
Cl19 -0.00010 -0.00056 -0.00031
Cl20 0.00021 -0.00132 0.00053
Cl21 -0.00036 0.00061 -0.00021
Cl22 -0.00030 -0.00063 0.00027
Cl23 0.00052 0.00007 -0.00021
Cl24 0.00037 0.00023 0.00017
Cl25 -0.00100 -0.00040 -0.00060
Cl26 -0.00158 0.00273 0.00215
Cl27 -0.00072 0.00082 0.00089
K1 -0.00033 0.00005 -0.00025
K2 -0.00013 -0.00096 -0.00117
K3 0.00014 0.00016 0.00005
K4 0.00315 -0.02611 -0.00093
Cs1 -0.00022 0.00221 0.00027
Cs2 0.00034 -0.00100 -0.00003
Cs3 -0.00001 0.00182 -0.00031
Au1 -0.00070 0.00057 -0.00070
Au2 -0.00071 -0.00194 -0.00010
Hg1 -0.00065 -0.00008 0.00054
Hg2 0.00190 -0.00009 0.00059
Hg3 -0.00008 0.00160 0.00000
Hg4 -0.00051 -0.00118 -0.00112
Hg5 -0.00205 -0.00013 -0.00075
Hg6 0.00114 0.00219 0.00238
Hg7 -0.00148 -0.00092 -0.00054
Hg8 -0.00019 -0.00049 0.00147
Hg9 0.00387 -0.00031 0.00271

K4 moved by 0.00061 -0.01499 0.00000; energy -203253.091889
Cl1 -0.00012 0.00200 -0.00080
Cl2 0.00023 -0.00097 0.00097
Cl3 0.00019 -0.00063 0.00050
Cl4 -0.00151 -0.00068 0.00190
Cl5 0.00055 -0.00028 0.00029
Cl6 0.00064 0.00138 -0.00127
Cl7 0.00160 -0.00207 -0.00329
Cl8 -0.00047 0.00012 -0.00082
Cl9 0.00046 0.00132 -0.00036
Cl10 -0.00064 -0.00139 0.00201
Cl11 -0.00027 0.00000 -0.00014
Cl12 0.00003 -0.00212 0.00102
Cl13 0.00095 -0.00851 -0.00188
Cl14 0.00240 -0.00750 0.00188
Cl15 0.00192 -0.00008 0.00065
Cl16 -0.00009 0.00006 0.00011
Cl17 -0.00091 0.00062 -0.00074
Cl18 0.00009 0.00027 0.00010
Cl19 -0.00037 0.00057 0.00029
Cl20 0.00003 -0.00130 0.00114
Cl21 -0.00018 0.00067 -0.00060
Cl22 -0.00021 -0.00063 0.00049
Cl23 0.00047 0.00017 -0.00008
Cl24 -0.00035 -0.00106 0.00090
Cl25 -0.00095 -0.00034 -0.00037
Cl26 0.00184 -0.00146 -0.00204
Cl27 -0.00077 0.00095 0.00106
K1 0.00017 0.00069 -0.00024
K2 -0.00012 -0.00105 -0.00111
K3 0.00012 0.00005 -0.00021
K4 -0.00496 0.02417 0.00120
Cs1 -0.00004 -0.00096 0.00062
Cs2 0.00012 -0.00029 -0.00035
Cs3 0.00000 -0.00170 0.00032
Au1 -0.00120 0.00027 -0.00030
Au2 0.00069 0.00050 -0.00127
Hg1 0.00121 0.00149 0.00047
Hg2 -0.00119 -0.00020 -0.00147
Hg3 -0.00008 0.00148 -0.00053
Hg4 -0.00053 -0.00143 -0.00051
Hg5 0.00387 0.00082 0.00012
Hg6 -0.00030 0.00017 0.00139
Hg7 0.00017 -0.00095 0.00026
Hg8 0.00015 -0.00066 0.00103
Hg9 -0.00264 -0.00147 -0.00031

K4 moved by -0.00189 -0.00304 0.01457; energy -203253.091879
Cl1 -0.00079 0.00087 0.00103
Cl2 0.00103 -0.00042 -0.00116
Cl3 0.00014 -0.00033 0.00211
Cl4 -0.00355 -0.00132 0.00572
Cl5 0.00034 -0.00030 -0.00021
Cl6 0.00031 0.00162 -0.00105
Cl7 -0.00282 0.00185 0.00287
Cl8 -0.00074 -0.00005 -0.00162
Cl9 -0.00022 0.00031 -0.00045
Cl10 -0.00283 -0.00361 0.00795
Cl11 -0.00052 0.00014 -0.00029
Cl12 -0.00151 -0.00099 0.00207
Cl13 0.00058 0.00065 0.00046
Cl14 0.00159 -0.00252 0.00179
Cl15 0.00162 -0.00013 0.00002
Cl16 0.00028 0.00030 0.00068
Cl17 -0.00089 0.00078 -0.00128
Cl18 -0.00012 0.00007 0.00002
Cl19 -0.00005 -0.00065 -0.00072
Cl20 0.00022 -0.00167 0.00050
Cl21 0.00044 0.00066 -0.00211
Cl22 -0.00052 -0.00076 -0.00025
Cl23 0.00046 0.00035 -0.00091
Cl24 -0.00053 -0.00128 0.00130
Cl25 -0.00110 -0.00038 -0.00122
Cl26 -0.00081 0.00236 0.00285
Cl27 -0.00086 0.00070 0.00037
K1 -0.00046 0.00040 0.00075
K2 -0.00010 -0.00105 -0.00024
K3 0.00025 0.00010 0.00074
K4 0.00617 0.00306 -0.02475
Cs1 -0.00044 0.00009 0.00011
Cs2 -0.00023 -0.00042 0.00061
Cs3 -0.00038 -0.00050 -0.00066
Au1 -0.00097 0.00023 -0.00051
Au2 0.00154 0.00094 -0.00072
Hg1 0.00299 0.00225 0.00403
Hg2 0.00217 0.00080 0.00222
Hg3 -0.00003 0.00189 0.00121
Hg4 -0.00050 -0.00137 0.00103
Hg5 0.00162 -0.00021 -0.00190
Hg6 0.00084 0.00022 0.00107
Hg7 -0.00252 -0.00183 -0.00528
Hg8 -0.00009 -0.00093 0.00302
Hg9 0.00099 0.00008 0.00080

K4 moved by 0.00189 0.00304 -0.01457; energy -203253.091864
Cl1 0.00000 -0.00050 -0.00179
Cl2 -0.00022 -0.00100 0.00205
Cl3 -0.00018 0.00270 -0.00303
Cl4 0.00394 0.00184 -0.00512
Cl5 0.00084 -0.00012 0.00098
Cl6 0.00083 0.00062 -0.00054
Cl7 0.00194 -0.00277 -0.00473
Cl8 0.00001 0.00045 -0.00012
Cl9 -0.00047 0.00006 -0.00199
Cl10 0.00373 0.00330 -0.00712
Cl11 -0.00011 -0.00058 -0.00003
Cl12 0.00173 0.00106 -0.00093
Cl13 0.00001 -0.00132 -0.00138
Cl14 0.00050 0.00298 -0.00051
Cl15 0.00213 -0.00008 0.00129
Cl16 -0.00151 -0.00008 -0.00063
Cl17 -0.00081 0.00040 0.00022
Cl18 -0.00001 0.00036 0.00001
Cl19 -0.00042 0.00068 0.00070
Cl20 0.00002 -0.00096 0.00118
Cl21 -0.00097 0.00062 0.00129
Cl22 0.00001 -0.00050 0.00101
Cl23 0.00053 -0.00010 0.00062
Cl24 0.00056 0.00045 -0.00024
Cl25 -0.00086 -0.00036 0.00025
Cl26 0.00114 -0.00111 -0.00281
Cl27 -0.00063 0.00107 0.00157
K1 0.00030 0.00035 -0.00125
K2 -0.00015 -0.00096 -0.00204
K3 0.00002 0.00011 -0.00091
K4 -0.00772 -0.00462 0.02512
Cs1 0.00019 0.00116 0.00076
Cs2 0.00069 -0.00087 -0.00099
Cs3 0.00036 0.00062 0.00069
Au1 -0.00093 0.00061 -0.00049
Au2 -0.00160 -0.00240 -0.00066
Hg1 -0.00240 -0.00082 -0.00298
Hg2 -0.00147 -0.00111 -0.00312
Hg3 -0.00013 0.00118 -0.00175
Hg4 -0.00054 -0.00124 -0.00266
Hg5 0.00015 0.00089 0.00127
Hg6 0.00002 0.00214 0.00274
Hg7 0.00122 -0.00003 0.00502
Hg8 0.00004 -0.00023 -0.00052
Hg9 0.00020 -0.00187 0.00156

Cs1 moved by 0.01500 -0.00001 0.00002; energy -203253.091834
Cl1 -0.00028 -0.00033 0.00021
Cl2 0.00043 -0.00075 0.00059
Cl3 0.00020 0.00123 -0.00044
Cl4 -0.00038 0.00001 0.00022
Cl5 0.00055 -0.00023 0.00029
Cl6 -0.00039 0.00086 -0.00075
Cl7 -0.00035 -0.00037 -0.00071
Cl8 -0.00075 0.00013 -0.00091
Cl9 -0.00023 0.00069 -0.00261
Cl10 0.00048 -0.00014 -0.00011
Cl11 -0.00034 -0.00023 -0.00037
Cl12 -0.00077 0.00011 0.00069
Cl13 0.00808 -0.00767 -0.00606
Cl14 -0.00039 0.00033 0.00010
Cl15 0.00185 -0.00009 0.00067
Cl16 0.00219 -0.00732 0.00174
Cl17 -0.00085 0.00061 -0.00057
Cl18 0.00545 0.00292 -0.00497
Cl19 -0.00019 0.00003 -0.00002
Cl20 0.00144 -0.00372 0.00358
Cl21 -0.00009 0.00091 -0.00049
Cl22 0.00003 -0.00061 0.00051
Cl23 0.00203 -0.00161 -0.00275
Cl24 0.00000 -0.00039 0.00031
Cl25 -0.00108 -0.00056 -0.00090
Cl26 0.00092 0.00282 0.00094
Cl27 -0.00074 0.00090 0.00088
K1 -0.00003 0.00037 -0.00011
K2 -0.00009 -0.00099 -0.00102
K3 0.00060 -0.00005 -0.00040
K4 -0.00111 -0.00101 -0.00013
Cs1 -0.03078 0.01302 0.00545
Cs2 0.00004 -0.00054 -0.00072
Cs3 0.00048 0.00000 -0.00038
Au1 0.00279 0.00149 0.00170
Au2 -0.00011 -0.00083 -0.00061
Hg1 0.00107 0.00050 0.00087
Hg2 0.00022 -0.00010 -0.00042
Hg3 -0.00048 0.00145 0.00001
Hg4 -0.00058 -0.00133 -0.00075
Hg5 0.00559 -0.00059 0.00045
Hg6 -0.00031 0.00091 0.00257
Hg7 -0.00005 0.00057 0.00042
Hg8 -0.00129 -0.00018 0.00143
Hg9 0.00724 -0.00018 0.00255

Cs1 moved by -0.01500 0.00001 -0.00002; energy -203253.091838
Cl1 -0.00064 0.00069 -0.00103
Cl2 0.00038 -0.00068 0.00030
Cl3 -0.00012 0.00105 -0.00033
Cl4 0.00053 0.00044 0.00046
Cl5 0.00063 -0.00019 0.00047
Cl6 0.00154 0.00138 -0.00084
Cl7 -0.00058 -0.00038 -0.00089
Cl8 0.00002 0.00027 -0.00082
Cl9 -0.00050 -0.00035 0.00023
Cl10 0.00056 0.00001 0.00029
Cl11 -0.00028 -0.00020 0.00005
Cl12 0.00098 -0.00003 0.00043
Cl13 -0.00713 0.00671 0.00493
Cl14 0.00250 0.00016 0.00117
Cl15 0.00190 -0.00011 0.00065
Cl16 -0.00350 0.00774 -0.00176
Cl17 -0.00085 0.00057 -0.00050
Cl18 -0.00596 -0.00264 0.00523
Cl19 -0.00028 0.00000 -0.00001
Cl20 -0.00118 0.00103 -0.00182
Cl21 -0.00044 0.00038 -0.00032
Cl22 -0.00055 -0.00065 0.00025
Cl23 -0.00100 0.00184 0.00245
Cl24 0.00002 -0.00044 0.00075
Cl25 -0.00087 -0.00018 -0.00008
Cl26 -0.00054 -0.00157 -0.00088
Cl27 -0.00076 0.00087 0.00106
K1 -0.00013 0.00037 -0.00039
K2 -0.00016 -0.00102 -0.00126
K3 -0.00034 0.00026 0.00024
K4 -0.00039 -0.00079 0.00066
Cs1 0.03051 -0.01143 -0.00465
Cs2 0.00043 -0.00074 0.00034
Cs3 -0.00050 0.00012 0.00040
Au1 -0.00459 -0.00064 -0.00261
Au2 0.00007 -0.00062 -0.00078
Hg1 -0.00051 0.00092 0.00015
Hg2 0.00049 -0.00020 -0.00046
Hg3 0.00032 0.00162 -0.00054
Hg4 -0.00045 -0.00128 -0.00088
Hg5 -0.00378 0.00130 -0.00109
Hg6 0.00119 0.00147 0.00123
Hg7 -0.00123 -0.00245 -0.00069
Hg8 0.00122 -0.00098 0.00106
Hg9 -0.00603 -0.00164 -0.00017

Cs1 moved by -0.00061 0.01499 0.00000; energy -203253.091799
Cl1 -0.00017 0.00227 -0.00059
Cl2 0.00059 -0.00046 -0.00006
Cl3 0.00007 0.00107 -0.00077
Cl4 0.00005 0.00012 0.00031
Cl5 0.00056 -0.00023 0.00029
Cl6 0.00086 0.00179 -0.00118
Cl7 -0.00039 -0.00041 -0.00081
Cl8 -0.00047 0.00000 -0.00092
Cl9 0.00034 0.00097 -0.00427
Cl10 -0.00052 -0.00093 -0.00085
Cl11 -0.00027 -0.00015 -0.00020
Cl12 -0.00026 -0.00183 0.00100
Cl13 -0.00538 0.00421 0.00363
Cl14 0.00090 0.00062 0.00027
Cl15 0.00190 -0.00016 0.00057
Cl16 -0.00694 0.01273 -0.00306
Cl17 -0.00089 0.00059 -0.00065
Cl18 0.00233 0.00122 -0.00161
Cl19 -0.00032 -0.00002 0.00014
Cl20 -0.00124 0.00092 -0.00166
Cl21 -0.00015 0.00009 -0.00078
Cl22 -0.00024 -0.00065 0.00061
Cl23 -0.00245 0.00302 0.00585
Cl24 -0.00012 -0.00066 0.00109
Cl25 -0.00089 -0.00029 -0.00035
Cl26 0.00026 0.01031 0.00287
Cl27 -0.00077 0.00087 0.00099
K1 -0.00007 0.00043 -0.00016
K2 -0.00010 -0.00095 -0.00108
K3 -0.00010 -0.00021 -0.00008
K4 -0.00082 0.00069 0.00004
Cs1 0.01349 -0.03557 -0.00246
Cs2 0.00017 0.00133 -0.00039
Cs3 0.00004 -0.00034 0.00022
Au1 -0.00173 -0.00085 -0.00006
Au2 0.00029 -0.00049 -0.00088
Hg1 0.00147 0.00178 0.00124
Hg2 0.00019 -0.00010 -0.00026
Hg3 -0.00008 0.00161 -0.00060
Hg4 -0.00054 -0.00124 -0.00053
Hg5 -0.00138 0.00003 -0.00090
Hg6 -0.00007 0.00052 0.00194
Hg7 0.00214 -0.00013 0.00110
Hg8 0.00136 -0.00070 0.00234
Hg9 -0.00068 -0.00085 0.00066

Cs1 moved by 0.00061 -0.01499 0.00000; energy -203253.091780
Cl1 -0.00062 -0.00190 -0.00016
Cl2 0.00022 -0.00097 0.00096
Cl3 0.00000 0.00121 0.00001
Cl4 0.00010 0.00033 0.00037
Cl5 0.00062 -0.00019 0.00048
Cl6 0.00028 0.00046 -0.00041
Cl7 -0.00053 -0.00035 -0.00079
Cl8 -0.00026 0.00039 -0.00082
Cl9 -0.00105 -0.00064 0.00186
Cl10 0.00153 0.00084 0.00102
Cl11 -0.00036 -0.00029 -0.00012
Cl12 0.00047 0.00190 0.00012
Cl13 0.00617 -0.00493 -0.00464
Cl14 0.00118 -0.00014 0.00102
Cl15 0.00185 -0.00005 0.00074
Cl16 0.00531 -0.01200 0.00293
Cl17 -0.00081 0.00059 -0.00042
Cl18 -0.00250 -0.00077 0.00163
Cl19 -0.00015 0.00004 -0.00016
Cl20 0.00154 -0.00357 0.00342
Cl21 -0.00039 0.00119 -0.00004
Cl22 -0.00028 -0.00061 0.00015
Cl23 0.00341 -0.00276 -0.00599
Cl24 0.00014 -0.00016 -0.00002
Cl25 -0.00107 -0.00045 -0.00062
Cl26 -0.00002 -0.00962 -0.00307
Cl27 -0.00073 0.00090 0.00095
K1 -0.00009 0.00031 -0.00035
K2 -0.00015 -0.00106 -0.00120
K3 0.00036 0.00041 -0.00009
K4 -0.00067 -0.00248 0.00047
Cs1 -0.01338 0.03689 0.00364
Cs2 0.00028 -0.00262 0.00003
Cs3 -0.00006 0.00045 -0.00019
Au1 -0.00020 0.00169 -0.00095
Au2 -0.00034 -0.00096 -0.00050
Hg1 -0.00087 -0.00034 -0.00020
Hg2 0.00052 -0.00020 -0.00062
Hg3 -0.00008 0.00147 0.00007
Hg4 -0.00049 -0.00136 -0.00110
Hg5 0.00314 0.00066 0.00026
Hg6 0.00094 0.00185 0.00187
Hg7 -0.00347 -0.00175 -0.00139
Hg8 -0.00141 -0.00047 0.00015
Hg9 0.00189 -0.00093 0.00173

Cs1 moved by -0.00189 -0.00304 0.01457; energy -203253.091754
Cl1 -0.00096 -0.00066 0.00172
Cl2 0.00112 -0.00039 -0.00133
Cl3 0.00010 0.00077 -0.00067
Cl4 -0.00002 0.00010 0.00037
Cl5 0.00047 -0.00017 -0.00042
Cl6 0.00010 0.00025 -0.00003
Cl7 -0.00048 -0.00021 -0.00162
Cl8 -0.00044 0.00053 -0.00087
Cl9 -0.00307 -0.00400 0.01172
Cl10 0.00065 -0.00005 0.00111
Cl11 -0.00072 -0.00061 -0.00102
Cl12 -0.00030 0.00072 0.00209
Cl13 -0.00321 0.00319 0.00293
Cl14 0.00162 0.00010 0.00166
Cl15 0.00172 -0.00030 0.00002
Cl16 0.00207 -0.00470 0.00139
Cl17 -0.00109 0.00046 -0.00119
Cl18 -0.00471 -0.00154 0.00525
Cl19 0.00067 0.00000 -0.00188
Cl20 0.00218 -0.00456 0.00597
Cl21 -0.00020 -0.00014 -0.00115
Cl22 -0.00036 -0.00039 -0.00049
Cl23 -0.00368 0.00581 0.00966
Cl24 -0.00018 -0.00001 0.00025
Cl25 -0.00120 -0.00056 -0.00115
Cl26 0.00041 0.00210 0.00081
Cl27 -0.00094 0.00089 0.00029
K1 0.00006 0.00037 0.00064
K2 0.00002 -0.00093 -0.00028
K3 -0.00026 0.00009 0.00100
K4 -0.00102 -0.00138 -0.00005
Cs1 0.00624 0.00342 -0.04155
Cs2 -0.00020 -0.00117 -0.00089
Cs3 -0.00050 0.00030 0.00093
Au1 0.00188 0.00214 0.00042
Au2 -0.00001 -0.00092 -0.00069
Hg1 0.00057 0.00009 -0.00061
Hg2 0.00030 -0.00052 0.00152
Hg3 -0.00001 0.00134 0.00175
Hg4 -0.00047 -0.00079 0.00074
Hg5 0.00099 -0.00033 -0.00187
Hg6 0.00230 0.00288 0.00558
Hg7 -0.00012 -0.00005 -0.00058
Hg8 0.00174 0.00048 0.00444
Hg9 -0.00106 -0.00165 -0.00389

Cs1 moved by 0.00189 0.00304 -0.01457; energy -203253.091744
Cl1 0.00014 0.00103 -0.00250
Cl2 -0.00031 -0.00104 0.00222
Cl3 -0.00003 0.00151 -0.00010
Cl4 0.00017 0.00035 0.00031
Cl5 0.00071 -0.00025 0.00118
Cl6 0.00105 0.00198 -0.00156
Cl7 -0.00045 -0.00055 0.00002
Cl8 -0.00029 -0.00014 -0.00086
Cl9 0.00245 0.00455 -0.01500
Cl10 0.00038 -0.00009 -0.00093
Cl11 0.00009 0.00018 0.00071
Cl12 0.00051 -0.00065 -0.00096
Cl13 0.00384 -0.00387 -0.00381
Cl14 0.00046 0.00039 -0.00038
Cl15 0.00204 0.00009 0.00129
Cl16 -0.00335 0.00494 -0.00131
Cl17 -0.00061 0.00073 0.00012
Cl18 0.00436 0.00192 -0.00516
Cl19 -0.00115 0.00002 0.00186
Cl20 -0.00178 0.00179 -0.00406
Cl21 -0.00034 0.00141 0.00034
Cl22 -0.00015 -0.00086 0.00124
Cl23 0.00455 -0.00527 -0.00952
Cl24 0.00021 -0.00082 0.00081
Cl25 -0.00075 -0.00018 0.00019
Cl26 -0.00005 -0.00084 -0.00074
Cl27 -0.00056 0.00089 0.00165
K1 -0.00022 0.00037 -0.00114
K2 -0.00027 -0.00109 -0.00200
K3 0.00052 0.00012 -0.00117
K4 -0.00047 -0.00040 0.00059
Cs1 -0.00646 -0.00248 0.04253
Cs2 0.00066 -0.00012 0.00051
Cs3 0.00049 -0.00019 -0.00090
Au1 -0.00374 -0.00128 -0.00141
Au2 -0.00003 -0.00053 -0.00070
Hg1 0.00000 0.00133 0.00162
Hg2 0.00041 0.00023 -0.00240
Hg3 -0.00014 0.00173 -0.00228
Hg4 -0.00056 -0.00182 -0.00238
Hg5 0.00083 0.00102 0.00124
Hg6 -0.00146 -0.00052 -0.00182
Hg7 -0.00116 -0.00182 0.00033
Hg8 -0.00177 -0.00163 -0.00192
Hg9 0.00225 -0.00015 0.00626

Cs2 moved by 0.01500 -0.00001 0.00002; energy -203253.091859
Cl1 -0.00011 0.00019 -0.00076
Cl2 0.00066 -0.00056 0.00004
Cl3 0.00006 0.00114 -0.00034
Cl4 -0.00004 0.00023 -0.00017
Cl5 0.00065 -0.00021 0.00039
Cl6 -0.00048 0.00051 -0.00067
Cl7 -0.00051 -0.00036 -0.00089
Cl8 0.00570 -0.00341 -0.00557
Cl9 -0.00031 0.00019 -0.00120
Cl10 0.00768 -0.00394 -0.00523
Cl11 -0.00030 -0.00022 -0.00020
Cl12 0.00390 -0.00028 0.00334
Cl13 -0.00032 -0.00026 -0.00062
Cl14 0.00060 0.00013 0.00049
Cl15 0.00304 0.00000 0.00082
Cl16 0.00031 -0.00034 -0.00041
Cl17 -0.00096 0.00067 -0.00092
Cl18 0.00017 -0.00011 -0.00011
Cl19 -0.00015 0.00007 -0.00004
Cl20 -0.00122 -0.00234 0.00107
Cl21 0.00123 0.00059 0.00056
Cl22 0.00001 -0.00101 0.00053
Cl23 0.00101 -0.00168 0.00007
Cl24 0.00007 -0.00038 0.00052
Cl25 -0.00148 -0.00023 -0.00048
Cl26 0.00166 0.00104 -0.00034
Cl27 -0.00095 0.00076 0.00080
K1 -0.00003 0.00039 -0.00012
K2 0.00054 -0.00082 -0.00155
K3 -0.00027 0.00015 -0.00045
K4 -0.00028 -0.00077 -0.00012
Cs1 -0.00033 0.00056 -0.00004
Cs2 -0.02774 0.00919 0.00267
Cs3 0.00003 0.00004 0.00018
Au1 0.00015 0.00185 -0.00098
Au2 -0.00008 -0.00072 -0.00067
Hg1 0.00800 0.00242 0.00214
Hg2 0.00024 -0.00020 -0.00026
Hg3 -0.00051 0.00245 0.00043
Hg4 -0.00168 -0.00163 -0.00001
Hg5 0.00042 0.00142 0.00090
Hg6 0.00029 0.00119 0.00201
Hg7 -0.00211 -0.00133 0.00106
Hg8 0.00152 -0.00211 0.00203
Hg9 0.00197 -0.00224 0.00214

Cs2 moved by -0.01500 0.00001 -0.00002; energy -203253.091852
Cl1 -0.00068 0.00018 0.00001
Cl2 0.00015 -0.00087 0.00085
Cl3 0.00002 0.00114 -0.00042
Cl4 0.00019 0.00022 0.00085
Cl5 0.00053 -0.00021 0.00038
Cl6 0.00160 0.00171 -0.00091
Cl7 -0.00042 -0.00039 -0.00071
Cl8 -0.00684 0.00397 0.00406
Cl9 -0.00038 0.00018 -0.00122
Cl10 -0.00620 0.00363 0.00516
Cl11 -0.00032 -0.00022 -0.00012
Cl12 -0.00390 0.00037 -0.00240
Cl13 0.00090 -0.00039 -0.00030
Cl14 0.00146 0.00035 0.00080
Cl15 0.00072 -0.00021 0.00051
Cl16 -0.00156 0.00058 0.00049
Cl17 -0.00074 0.00052 -0.00015
Cl18 -0.00033 0.00055 0.00012
Cl19 -0.00032 -0.00005 0.00002
Cl20 0.00146 -0.00029 0.00061
Cl21 -0.00164 0.00068 -0.00127
Cl22 -0.00051 -0.00030 0.00018
Cl23 -0.00001 0.00190 -0.00035
Cl24 -0.00005 -0.00045 0.00055
Cl25 -0.00048 -0.00050 -0.00049
Cl26 -0.00130 0.00020 0.00039
Cl27 -0.00055 0.00102 0.00115
K1 -0.00013 0.00035 -0.00038
K2 -0.00079 -0.00119 -0.00072
K3 0.00054 0.00006 0.00028
K4 -0.00121 -0.00103 0.00064
Cs1 0.00007 0.00069 0.00092
Cs2 0.02829 -0.01042 -0.00293
Cs3 -0.00005 0.00007 -0.00015
Au1 -0.00205 -0.00100 -0.00002
Au2 0.00004 -0.00073 -0.00071
Hg1 -0.00743 -0.00099 -0.00112
Hg2 0.00047 -0.00010 -0.00062
Hg3 0.00033 0.00063 -0.00097
Hg4 0.00064 -0.00098 -0.00162
Hg5 0.00139 -0.00074 -0.00153
Hg6 0.00057 0.00118 0.00179
Hg7 0.00083 -0.00053 -0.00133
Hg8 -0.00158 0.00093 0.00047
Hg9 -0.00076 0.00047 0.00024

Cs2 moved by -0.00061 0.01499 0.00000; energy -203253.091871
Cl1 -0.00051 -0.00056 0.00011
Cl2 0.00017 -0.00182 0.00111
Cl3 0.00001 0.00118 -0.00023
Cl4 0.00013 0.00026 0.00041
Cl5 0.00054 -0.00035 0.00029
Cl6 -0.00001 0.00009 -0.00073
Cl7 -0.00045 -0.00040 -0.00075
Cl8 -0.00262 0.00169 0.00124
Cl9 -0.00041 0.00001 -0.00136
Cl10 -0.00173 0.00141 0.00212
Cl11 -0.00028 -0.00016 -0.00009
Cl12 -0.00032 0.00123 0.00037
Cl13 0.00026 -0.00028 -0.00036
Cl14 0.00088 0.00020 0.00053
Cl15 0.00228 0.00043 0.00110
Cl16 -0.00228 0.00296 0.00425
Cl17 -0.00082 0.00062 -0.00047
Cl18 0.00071 0.00250 0.00067
Cl19 -0.00002 0.00038 -0.00052
Cl20 -0.00059 -0.00279 0.00099
Cl21 -0.00045 0.00221 -0.00020
Cl22 -0.00210 0.00597 0.00772
Cl23 0.00010 0.00648 -0.00045
Cl24 0.00007 -0.00038 0.00017
Cl25 -0.00115 -0.00037 -0.00044
Cl26 0.00090 0.00153 -0.00039
Cl27 -0.00085 0.00091 0.00083
K1 -0.00007 0.00046 -0.00032
K2 -0.00017 -0.00140 -0.00104
K3 0.00034 0.00186 -0.00043
K4 -0.00080 -0.00126 0.00044
Cs1 -0.00001 0.00261 0.00033
Cs2 0.01113 -0.02479 -0.01232
Cs3 -0.00001 0.00014 0.00005
Au1 -0.00024 0.00194 -0.00122
Au2 -0.00011 -0.00082 -0.00062
Hg1 -0.00130 -0.00121 -0.00087
Hg2 0.00048 0.00008 -0.00045
Hg3 0.00180 0.00162 0.00139
Hg4 -0.00103 -0.00167 -0.00147
Hg5 0.00272 0.00087 0.00071
Hg6 0.00044 0.00129 0.00195
Hg7 -0.00128 -0.00124 -0.00078
Hg8 -0.00216 -0.00049 -0.00073
Hg9 -0.00114 -0.00093 -0.00053

Cs2 moved by 0.00061 -0.01499 0.00000; energy -203253.091890
Cl1 -0.00028 0.00093 -0.00086
Cl2 0.00064 0.00039 -0.00022
Cl3 0.00007 0.00110 -0.00054
Cl4 0.00002 0.00019 0.00026
Cl5 0.00064 -0.00007 0.00047
Cl6 0.00114 0.00211 -0.00085
Cl7 -0.00048 -0.00035 -0.00085
Cl8 0.00187 -0.00131 -0.00296
Cl9 -0.00028 0.00036 -0.00107
Cl10 0.00277 -0.00152 -0.00195
Cl11 -0.00035 -0.00028 -0.00022
Cl12 0.00055 -0.00115 0.00075
Cl13 0.00032 -0.00035 -0.00055
Cl14 0.00119 0.00027 0.00077
Cl15 0.00148 -0.00065 0.00022
Cl16 0.00106 -0.00282 -0.00437
Cl17 -0.00087 0.00057 -0.00060
Cl18 -0.00091 -0.00186 -0.00066
Cl19 -0.00045 -0.00036 0.00050
Cl20 0.00082 0.00017 0.00069
Cl21 -0.00009 -0.00094 -0.00062
Cl22 0.00158 -0.00704 -0.00665
Cl23 0.00103 -0.00664 0.00026
Cl24 -0.00005 -0.00045 0.00089
Cl25 -0.00080 -0.00037 -0.00054
Cl26 -0.00053 -0.00029 0.00042
Cl27 -0.00065 0.00087 0.00111
K1 -0.00009 0.00028 -0.00018
K2 -0.00008 -0.00061 -0.00124
K3 -0.00009 -0.00165 0.00027
K4 -0.00070 -0.00054 0.00010
Cs1 -0.00023 -0.00136 0.00053
Cs2 -0.01074 0.02362 0.01173
Cs3 0.00000 -0.00003 -0.00002
Au1 -0.00166 -0.00110 0.00022
Au2 0.00007 -0.00063 -0.00076
Hg1 0.00187 0.00263 0.00188
Hg2 0.00023 -0.00038 -0.00043
Hg3 -0.00195 0.00145 -0.00191
Hg4 0.00000 -0.00093 -0.00017
Hg5 -0.00093 -0.00018 -0.00135
Hg6 0.00042 0.00107 0.00185
Hg7 -0.00001 -0.00063 0.00052
Hg8 0.00214 -0.00067 0.00325
Hg9 0.00233 -0.00088 0.00289

Cs2 moved by -0.00189 -0.00304 0.01457; energy -203253.091877
Cl1 -0.00061 0.00035 -0.00082
Cl2 0.00041 -0.00061 -0.00025
Cl3 0.00034 0.00135 -0.00122
Cl4 -0.00029 0.00017 -0.00036
Cl5 0.00050 -0.00034 -0.00052
Cl6 0.00059 0.00111 0.00001
Cl7 -0.00062 -0.00054 -0.00153
Cl8 -0.00389 0.00239 0.00288
Cl9 -0.00045 0.00000 -0.00194
Cl10 -0.00321 0.00204 0.00391
Cl11 -0.00045 -0.00035 -0.00097
Cl12 0.00211 0.00040 0.00393
Cl13 0.00034 0.00007 -0.00028
Cl14 0.00057 0.00004 0.00052
Cl15 0.00073 -0.00015 -0.00029
Cl16 -0.00230 0.00364 0.00536
Cl17 -0.00133 0.00057 -0.00126
Cl18 -0.00015 -0.00010 0.00107
Cl19 0.00033 -0.00055 -0.00159
Cl20 0.00017 -0.00129 0.00155
Cl21 0.00016 0.00110 0.00155
Cl22 -0.00129 0.00554 0.00618
Cl23 0.00101 -0.00227 0.00107
Cl24 0.00014 -0.00047 -0.00023
Cl25 -0.00094 0.00003 -0.00021
Cl26 -0.00172 -0.00041 0.00087
Cl27 -0.00110 0.00074 0.00040
K1 0.00011 0.00040 0.00067
K2 -0.00043 -0.00088 -0.00044
K3 -0.00046 -0.00061 -0.00050
K4 -0.00105 -0.00070 0.00108
Cs1 -0.00063 0.00001 -0.00029
Cs2 0.00451 -0.00866 -0.02699
Cs3 0.00017 0.00008 0.00105
Au1 -0.00096 0.00066 0.00003
Au2 -0.00001 -0.00107 -0.00071
Hg1 -0.00068 -0.00055 -0.00441
Hg2 0.00019 0.00031 0.00131
Hg3 0.00156 0.00229 0.00173
Hg4 0.00138 -0.00117 0.00191
Hg5 0.00315 0.00161 0.00038
Hg6 0.00022 0.00134 0.00362
Hg7 0.00146 -0.00115 0.00278
Hg8 0.00105 -0.00204 0.00071
Hg9 0.00141 -0.00235 0.00026

Cs2 moved by 0.00189 0.00304 -0.01457; energy -203253.091878
Cl1 -0.00017 0.00002 0.00006
Cl2 0.00040 -0.00081 0.00115
Cl3 -0.00026 0.00093 0.00045
Cl4 0.00044 0.00028 0.00104
Cl5 0.00068 -0.00008 0.00129
Cl6 0.00055 0.00112 -0.00159
Cl7 -0.00031 -0.00021 -0.00007
Cl8 0.00306 -0.00196 -0.00460
Cl9 -0.00024 0.00036 -0.00049
Cl10 0.00433 -0.00222 -0.00375
Cl11 -0.00017 -0.00009 0.00065
Cl12 -0.00201 -0.00033 -0.00290
Cl13 0.00024 -0.00071 -0.00064
Cl14 0.00150 0.00044 0.00077
Cl15 0.00299 -0.00009 0.00168
Cl16 0.00108 -0.00361 -0.00553
Cl17 -0.00037 0.00061 0.00020
Cl18 -0.00001 0.00055 -0.00105
Cl19 -0.00080 0.00057 0.00156
Cl20 0.00007 -0.00134 0.00013
Cl21 -0.00062 0.00017 -0.00229
Cl22 0.00078 -0.00659 -0.00526
Cl23 0.00001 0.00247 -0.00136
Cl24 -0.00012 -0.00036 0.00129
Cl25 -0.00102 -0.00076 -0.00075
Cl26 0.00216 0.00173 -0.00102
Cl27 -0.00039 0.00103 0.00154
K1 -0.00027 0.00035 -0.00117
K2 0.00017 -0.00113 -0.00185
K3 0.00072 0.00081 0.00033
K4 -0.00043 -0.00110 -0.00055
Cs1 0.00038 0.00125 0.00117
Cs2 -0.00407 0.00731 0.02682
Cs3 -0.00019 0.00003 -0.00102
Au1 -0.00093 0.00018 -0.00103
Au2 -0.00003 -0.00038 -0.00067
Hg1 0.00125 0.00197 0.00543
Hg2 0.00053 -0.00061 -0.00220
Hg3 -0.00171 0.00080 -0.00227
Hg4 -0.00239 -0.00144 -0.00353
Hg5 -0.00137 -0.00093 -0.00100
Hg6 0.00064 0.00103 0.00018
Hg7 -0.00279 -0.00071 -0.00306
Hg8 -0.00110 0.00088 0.00176
Hg9 -0.00020 0.00057 0.00214

Cs3 moved by 0.01500 -0.00001 0.00002; energy -203253.091866
Cl1 0.00388 -0.00009 0.00259
Cl2 0.00064 -0.00057 0.00006
Cl3 -0.00145 0.00018 -0.00020
Cl4 0.00043 0.00006 0.00027
Cl5 0.00002 -0.00006 0.00042
Cl6 0.00064 0.00115 -0.00081
Cl7 0.00007 -0.00185 -0.00071
Cl8 -0.00037 0.00019 -0.00091
Cl9 0.00568 -0.00318 -0.00522
Cl10 0.00054 -0.00006 0.00007
Cl11 0.00406 -0.00371 -0.00393
Cl12 0.00041 0.00005 0.00019
Cl13 0.00176 0.00029 -0.00099
Cl14 0.00226 -0.00058 -0.00030
Cl15 0.00154 -0.00029 0.00041
Cl16 -0.00097 -0.00004 -0.00020
Cl17 -0.00026 0.00048 -0.00014
Cl18 -0.00020 0.00021 -0.00053
Cl19 0.00238 -0.00027 0.00168
Cl20 0.00017 -0.00131 0.00085
Cl21 -0.00014 0.00067 -0.00047
Cl22 -0.00038 -0.00056 -0.00003
Cl23 0.00045 0.00015 -0.00023
Cl24 -0.00068 -0.00069 0.00058
Cl25 -0.00091 -0.00036 -0.00047
Cl26 -0.00041 0.00070 -0.00007
Cl27 0.00046 0.00103 0.00096
K1 -0.00056 0.00049 -0.00068
K2 -0.00009 -0.00116 -0.00184
K3 0.00019 0.00012 0.00005
K4 -0.00095 -0.00091 -0.00015
Cs1 0.00036 0.00070 0.00001
Cs2 0.00027 -0.00065 0.00000
Cs3 -0.02659 0.00836 0.00044
Au1 -0.00101 0.00041 -0.00048
Au2 0.00130 0.00059 -0.00104
Hg1 0.00013 0.00072 0.00066
Hg2 0.00207 -0.00168 0.00039
Hg3 -0.00126 0.00113 0.00074
Hg4 -0.00093 0.00000 0.00012
Hg5 0.00008 0.00151 0.00104
Hg6 0.00784 0.00318 0.00330
Hg7 0.00066 -0.00238 0.00069
Hg8 -0.00018 -0.00062 0.00145
Hg9 -0.00092 -0.00139 0.00245

Cs3 moved by -0.01500 0.00001 -0.00002; energy -203253.091866
Cl1 -0.00446 0.00043 -0.00315
Cl2 0.00016 -0.00086 0.00083
Cl3 0.00152 0.00211 -0.00057
Cl4 -0.00027 0.00038 0.00041
Cl5 0.00116 -0.00036 0.00036
Cl6 0.00051 0.00109 -0.00077
Cl7 -0.00101 0.00112 -0.00090
Cl8 -0.00036 0.00021 -0.00082
Cl9 -0.00682 0.00371 0.00298
Cl10 0.00049 -0.00008 0.00011
Cl11 -0.00437 0.00311 0.00345
Cl12 -0.00019 0.00002 0.00092
Cl13 -0.00117 -0.00094 0.00010
Cl14 -0.00018 0.00104 0.00157
Cl15 0.00222 0.00009 0.00090
Cl16 -0.00026 0.00025 0.00024
Cl17 -0.00144 0.00075 -0.00089
Cl18 0.00006 0.00022 0.00055
Cl19 -0.00302 0.00031 -0.00184
Cl20 0.00007 -0.00132 0.00083
Cl21 -0.00040 0.00061 -0.00034
Cl22 -0.00014 -0.00070 0.00080
Cl23 0.00054 0.00009 -0.00006
Cl24 0.00075 -0.00010 0.00048
Cl25 -0.00105 -0.00038 -0.00050
Cl26 0.00078 0.00053 0.00012
Cl27 -0.00196 0.00074 0.00097
K1 0.00039 0.00026 0.00018
K2 -0.00016 -0.00086 -0.00045
K3 0.00007 0.00009 -0.00022
K4 -0.00054 -0.00088 0.00068
Cs1 -0.00061 0.00056 0.00087
Cs2 0.00019 -0.00064 -0.00037
Cs3 0.02662 -0.00832 -0.00050
Au1 -0.00089 0.00043 -0.00052
Au2 -0.00134 -0.00204 -0.00034
Hg1 0.00044 0.00070 0.00036
Hg2 -0.00135 0.00140 -0.00128
Hg3 0.00112 0.00195 -0.00127
Hg4 -0.00008 -0.00262 -0.00175
Hg5 0.00169 -0.00082 -0.00167
Hg6 -0.00698 -0.00083 0.00049
Hg7 -0.00198 0.00050 -0.00095
Hg8 0.00013 -0.00054 0.00105
Hg9 0.00211 -0.00041 -0.00007

Cs3 moved by -0.00061 0.01499 0.00000; energy -203253.091891
Cl1 -0.00099 0.00133 -0.00065
Cl2 0.00019 -0.00177 0.00104
Cl3 -0.00074 -0.00045 -0.00028
Cl4 0.00114 0.00212 0.00088
Cl5 0.00042 -0.00022 0.00050
Cl6 0.00062 0.00116 -0.00111
Cl7 -0.00075 0.00507 -0.00069
Cl8 -0.00034 0.00025 -0.00084
Cl9 -0.00232 0.00171 0.00050
Cl10 0.00043 -0.00028 -0.00009
Cl11 -0.00222 0.00174 0.00194
Cl12 -0.00001 -0.00080 0.00102
Cl13 0.00125 0.00086 -0.00109
Cl14 -0.00098 0.00325 0.00480
Cl15 0.00187 -0.00006 0.00062
Cl16 -0.00080 0.00009 -0.00015
Cl17 -0.00248 0.00657 0.00538
Cl18 0.00003 0.00025 0.00011
Cl19 -0.00055 0.00172 0.00015
Cl20 0.00007 -0.00128 0.00098
Cl21 -0.00010 0.00090 -0.00092
Cl22 -0.00021 -0.00062 0.00045
Cl23 0.00051 0.00008 -0.00009
Cl24 -0.00028 -0.00120 0.00050
Cl25 -0.00100 -0.00055 -0.00056
Cl26 0.00009 0.00061 0.00007
Cl27 -0.00026 0.00161 0.00125
K1 0.00020 0.00239 -0.00078
K2 -0.00030 -0.00136 -0.00066
K3 0.00014 0.00020 -0.00019
K4 -0.00051 0.00087 0.00012
Cs1 -0.00021 0.00022 0.00061
Cs2 0.00022 -0.00056 -0.00015
Cs3 0.00943 -0.02302 -0.01019
Au1 -0.00102 0.00035 -0.00043
Au2 0.00090 0.00085 -0.00131
Hg1 0.00038 0.00087 0.00055
Hg2 -0.00164 -0.00032 -0.00236
Hg3 -0.00071 0.00129 -0.00089
Hg4 0.00145 -0.00159 0.00050
Hg5 0.00285 0.00091 0.00099
Hg6 -0.00115 -0.00093 0.00049
Hg7 -0.00252 -0.00081 -0.00164
Hg8 0.00010 -0.00033 0.00122
Hg9 -0.00019 -0.00115 0.00040

Cs3 moved by 0.00061 -0.01499 0.00000; energy -203253.091889
Cl1 0.00019 -0.00096 -0.00012
Cl2 0.00061 0.00034 -0.00014
Cl3 0.00081 0.00273 -0.00049
Cl4 -0.00094 -0.00187 -0.00018
Cl5 0.00076 -0.00020 0.00027
Cl6 0.00052 0.00108 -0.00047
Cl7 -0.00031 -0.00548 -0.00096
Cl8 -0.00040 0.00015 -0.00090
Cl9 0.00161 -0.00136 -0.00292
Cl10 0.00059 0.00015 0.00026
Cl11 0.00165 -0.00218 -0.00228
Cl12 0.00022 0.00087 0.00009
Cl13 -0.00068 -0.00151 0.00022
Cl14 0.00302 -0.00270 -0.00334
Cl15 0.00189 -0.00014 0.00069
Cl16 -0.00044 0.00012 0.00018
Cl17 0.00079 -0.00558 -0.00673
Cl18 -0.00017 0.00018 -0.00008
Cl19 0.00009 -0.00169 -0.00017
Cl20 0.00017 -0.00135 0.00070
Cl21 -0.00044 0.00038 0.00011
Cl22 -0.00031 -0.00064 0.00031
Cl23 0.00047 0.00016 -0.00020
Cl24 0.00035 0.00042 0.00056
Cl25 -0.00096 -0.00019 -0.00041
Cl26 0.00028 0.00062 -0.00002
Cl27 -0.00123 0.00018 0.00068
K1 -0.00035 -0.00164 0.00026
K2 0.00006 -0.00065 -0.00161
K3 0.00012 0.00000 0.00002
K4 -0.00099 -0.00267 0.00043
Cs1 -0.00004 0.00103 0.00026
Cs2 0.00025 -0.00072 -0.00022
Cs3 -0.00940 0.02307 0.01036
Au1 -0.00088 0.00049 -0.00057
Au2 -0.00095 -0.00231 -0.00007
Hg1 0.00020 0.00055 0.00047
Hg2 0.00233 0.00001 0.00146
Hg3 0.00056 0.00178 0.00036
Hg4 -0.00248 -0.00101 -0.00214
Hg5 -0.00106 -0.00023 -0.00161
Hg6 0.00201 0.00330 0.00331
Hg7 0.00124 -0.00104 0.00140
Hg8 -0.00015 -0.00083 0.00127
Hg9 0.00139 -0.00064 0.00197

Cs3 moved by -0.00189 -0.00304 0.01457; energy -203253.091877
Cl1 0.00208 0.00052 0.00318
Cl2 0.00034 -0.00057 -0.00019
Cl3 0.00016 0.00121 0.00025
Cl4 -0.00011 -0.00021 0.00140
Cl5 0.00064 0.00018 0.00071
Cl6 0.00071 0.00110 -0.00147
Cl7 -0.00019 -0.00181 0.00034
Cl8 -0.00046 0.00012 -0.00171
Cl9 -0.00322 0.00199 0.00192
Cl10 0.00045 -0.00020 -0.00067
Cl11 -0.00249 0.00170 0.00297
Cl12 -0.00010 0.00031 -0.00001
Cl13 -0.00187 -0.00193 0.00127
Cl14 -0.00090 0.00369 0.00583
Cl15 0.00149 -0.00026 0.00012
Cl16 -0.00106 -0.00010 -0.00001
Cl17 -0.00164 0.00552 0.00401
Cl18 -0.00042 0.00012 -0.00076
Cl19 0.00079 0.00035 0.00272
Cl20 0.00042 -0.00113 0.00002
Cl21 0.00019 0.00013 -0.00189
Cl22 -0.00082 -0.00065 -0.00041
Cl23 0.00032 -0.00002 -0.00090
Cl24 -0.00013 -0.00043 0.00136
Cl25 -0.00109 -0.00055 -0.00140
Cl26 0.00023 0.00097 0.00032
Cl27 -0.00214 0.00068 0.00037
K1 -0.00069 -0.00057 -0.00076
K2 -0.00080 -0.00049 0.00006
K3 0.00030 0.00013 0.00080
K4 -0.00130 -0.00158 -0.00046
Cs1 -0.00056 0.00088 0.00137
Cs2 0.00039 -0.00062 0.00084
Cs3 0.00216 -0.00631 -0.02700
Au1 -0.00096 0.00003 -0.00061
Au2 -0.00008 -0.00056 -0.00020
Hg1 0.00012 0.00088 0.00230
Hg2 0.00138 -0.00154 -0.00124
Hg3 0.00194 0.00149 0.00246
Hg4 0.00108 -0.00048 0.00104
Hg5 0.00317 0.00177 0.00036
Hg6 -0.00019 -0.00012 -0.00260
Hg7 0.00029 -0.00243 -0.00105
Hg8 -0.00014 -0.00017 0.00302
Hg9 0.00269 -0.00104 0.00432

Cs3 moved by 0.00189 0.00304 -0.01457; energy -203253.091878
Cl1 -0.00274 -0.00015 -0.00383
Cl2 0.00047 -0.00087 0.00108
Cl3 -0.00009 0.00107 -0.00102
Cl4 0.00027 0.00064 -0.00071
Cl5 0.00053 -0.00060 0.00005
Cl6 0.00043 0.00114 -0.00011
Cl7 -0.00076 0.00108 -0.00194
Cl8 -0.00027 0.00028 -0.00002
Cl9 0.00247 -0.00159 -0.00434
Cl10 0.00058 0.00006 0.00084
Cl11 0.00193 -0.00217 -0.00330
Cl12 0.00031 -0.00023 0.00114
Cl13 0.00237 0.00118 -0.00195
Cl14 0.00293 -0.00305 -0.00435
Cl15 0.00226 0.00005 0.00119
Cl16 -0.00017 0.00031 0.00006
Cl17 -0.00007 -0.00451 -0.00521
Cl18 0.00028 0.00031 0.00078
Cl19 -0.00135 -0.00033 -0.00282
Cl20 -0.00018 -0.00150 0.00166
Cl21 -0.00072 0.00116 0.00107
Cl22 0.00031 -0.00061 0.00117
Cl23 0.00067 0.00026 0.00061
Cl24 0.00015 -0.00039 -0.00029
Cl25 -0.00086 -0.00019 0.00043
Cl26 0.00014 0.00026 -0.00026
Cl27 0.00068 0.00114 0.00145
K1 0.00053 0.00132 0.00027
K2 0.00057 -0.00153 -0.00235
K3 -0.00004 0.00008 -0.00097
K4 -0.00020 -0.00022 0.00099
Cs1 0.00030 0.00037 -0.00049
Cs2 0.00008 -0.00067 -0.00122
Cs3 -0.00214 0.00652 0.02683
Au1 -0.00094 0.00082 -0.00038
Au2 0.00003 -0.00090 -0.00119
Hg1 0.00045 0.00054 -0.00128
Hg2 -0.00066 0.00125 0.00038
Hg3 -0.00212 0.00159 -0.00301
Hg4 -0.00211 -0.00214 -0.00267
Hg5 -0.00136 -0.00108 -0.00099
Hg6 0.00105 0.00248 0.00640
Hg7 -0.00160 0.00055 0.00076
Hg8 0.00009 -0.00099 -0.00052
Hg9 -0.00146 -0.00076 -0.00192

Au1 moved by 0.01500 -0.00001 0.00002; energy -203253.090997
Cl1 -0.00056 0.00027 -0.00007
Cl2 0.00011 -0.00070 0.00085
Cl3 -0.00001 0.00109 -0.00039
Cl4 0.00019 0.00020 0.00048
Cl5 0.00047 -0.00014 0.00028
Cl6 0.06471 0.06900 -0.01224
Cl7 -0.00043 -0.00035 -0.00074
Cl8 0.00048 -0.00082 -0.00104
Cl9 -0.00039 0.00023 -0.00130
Cl10 0.00093 -0.00071 -0.00004
Cl11 -0.00033 -0.00025 -0.00013
Cl12 0.00003 -0.00085 0.00130
Cl13 -0.00051 -0.00098 -0.00206
Cl14 0.00155 0.00042 0.00093
Cl15 0.00146 -0.00024 0.00044
Cl16 -0.00106 0.00011 0.00012
Cl17 -0.00072 0.00053 -0.00042
Cl18 0.00637 -0.00060 0.00177
Cl19 -0.00041 -0.00009 0.00019
Cl20 0.06439 0.06565 -0.01358
Cl21 -0.00036 -0.00020 0.00013
Cl22 -0.00067 -0.00059 0.00037
Cl23 0.00515 -0.00033 0.00123
Cl24 -0.00007 -0.00044 0.00067
Cl25 -0.00324 -0.00096 -0.00312
Cl26 -0.00017 0.00050 -0.00010
Cl27 -0.00060 0.00092 0.00132
K1 -0.00019 0.00023 -0.00011
K2 -0.00033 -0.00058 -0.00112
K3 0.00234 -0.00058 0.00209
K4 -0.00082 -0.00065 0.00029
Cs1 0.00351 0.00001 0.00363
Cs2 0.00133 0.00011 0.00010
Cs3 -0.00007 -0.00002 -0.00002
Au1 -0.14166 -0.12926 0.02680
Au2 0.00004 -0.00067 -0.00071
Hg1 -0.00344 0.00572 0.00161
Hg2 0.00052 -0.00018 -0.00056
Hg3 0.00073 0.00163 -0.00175
Hg4 -0.00013 -0.00119 -0.00095
Hg5 0.00151 0.00034 -0.00228
Hg6 0.00058 0.00120 0.00180
Hg7 -0.00032 -0.00085 -0.00041
Hg8 0.00125 -0.00353 -0.00158
Hg9 -0.00114 -0.00240 -0.00167

Au1 moved by -0.01500 0.00001 -0.00002; energy -203253.091024
Cl1 -0.00024 0.00010 -0.00067
Cl2 0.00070 -0.00072 0.00004
Cl3 0.00008 0.00119 -0.00037
Cl4 -0.00004 0.00025 0.00019
Cl5 0.00071 -0.00028 0.00049
Cl6 -0.06202 -0.06319 0.01004
Cl7 -0.00050 -0.00040 -0.00086
Cl8 -0.00121 0.00122 -0.00069
Cl9 -0.00030 0.00014 -0.00112
Cl10 0.00009 0.00056 0.00021
Cl11 -0.00030 -0.00019 -0.00018
Cl12 0.00018 0.00094 -0.00019
Cl13 0.00110 0.00035 0.00117
Cl14 0.00050 0.00005 0.00036
Cl15 0.00230 0.00003 0.00087
Cl16 -0.00016 0.00010 -0.00009
Cl17 -0.00098 0.00065 -0.00065
Cl18 -0.00636 0.00097 -0.00173
Cl19 -0.00006 0.00011 -0.00021
Cl20 -0.06575 -0.07194 0.01610
Cl21 -0.00017 0.00147 -0.00094
Cl22 0.00015 -0.00066 0.00039
Cl23 -0.00425 0.00060 -0.00155
Cl24 0.00009 -0.00039 0.00039
Cl25 0.00129 0.00020 0.00211
Cl26 0.00054 0.00074 0.00015
Cl27 -0.00090 0.00086 0.00062
K1 0.00003 0.00052 -0.00039
K2 0.00009 -0.00144 -0.00116
K3 -0.00201 0.00080 -0.00220
K4 -0.00067 -0.00115 0.00024
Cs1 -0.00387 0.00123 -0.00286
Cs2 -0.00087 -0.00140 -0.00047
Cs3 0.00005 0.00013 0.00005
Au1 0.13994 0.13018 -0.02807
Au2 -0.00008 -0.00078 -0.00067
Hg1 0.00402 -0.00431 -0.00059
Hg2 0.00019 -0.00012 -0.00033
Hg3 -0.00088 0.00145 0.00119
Hg4 -0.00090 -0.00142 -0.00068
Hg5 0.00029 0.00035 0.00169
Hg6 0.00027 0.00117 0.00199
Hg7 -0.00098 -0.00102 0.00014
Hg8 -0.00148 0.00255 0.00439
Hg9 0.00239 0.00047 0.00385

Au1 moved by -0.00061 0.01499 0.00000; energy -203253.090559
Cl1 -0.00027 0.00062 -0.00062
Cl2 0.00049 -0.00019 0.00029
Cl3 0.00001 0.00109 -0.00030
Cl4 0.00010 0.00021 0.00053
Cl5 0.00070 -0.00014 0.00060
Cl6 0.06560 0.10184 -0.01704
Cl7 -0.00039 -0.00033 -0.00057
Cl8 0.00000 -0.00097 -0.00118
Cl9 -0.00027 0.00029 -0.00109
Cl10 0.00096 -0.00069 -0.00006
Cl11 -0.00029 -0.00022 0.00001
Cl12 0.00027 -0.00112 0.00059
Cl13 0.00264 0.00077 0.00216
Cl14 0.00141 0.00034 0.00128
Cl15 0.00161 -0.00019 0.00047
Cl16 -0.00142 0.00000 0.00045
Cl17 -0.00079 0.00058 -0.00036
Cl18 -0.00461 0.00059 -0.00163
Cl19 -0.00053 -0.00014 0.00050
Cl20 0.06434 0.09841 -0.01982
Cl21 -0.00016 -0.00029 -0.00040
Cl22 -0.00124 -0.00078 0.00091
Cl23 -0.00346 0.00057 -0.00144
Cl24 -0.00014 -0.00047 0.00090
Cl25 0.00242 0.00060 0.00443
Cl26 0.00000 0.00049 -0.00004
Cl27 -0.00067 0.00085 0.00151
K1 -0.00010 0.00029 -0.00055
K2 -0.00030 -0.00074 -0.00119
K3 0.00093 -0.00122 0.00119
K4 -0.00085 -0.00076 0.00009
Cs1 0.00078 -0.00058 0.00193
Cs2 0.00161 0.00090 0.00056
Cs3 -0.00001 -0.00001 -0.00041
Au1 -0.12501 -0.20661 0.02797
Au2 0.00004 -0.00061 -0.00069
Hg1 -0.00168 0.00594 0.00181
Hg2 0.00036 -0.00030 -0.00088
Hg3 0.00068 0.00193 -0.00255
Hg4 -0.00019 -0.00123 -0.00106
Hg5 0.00185 0.00050 -0.00346
Hg6 0.00050 0.00110 0.00150
Hg7 -0.00036 -0.00085 -0.00048
Hg8 -0.00359 0.00050 0.00272
Hg9 -0.00094 0.00003 0.00344

Au1 moved by 0.00061 -0.01499 0.00000; energy -203253.090546
Cl1 -0.00052 -0.00025 -0.00013
Cl2 0.00032 -0.00123 0.00060
Cl3 0.00006 0.00119 -0.00047
Cl4 0.00005 0.00024 0.00015
Cl5 0.00048 -0.00028 0.00017
Cl6 -0.05970 -0.09464 0.01435
Cl7 -0.00053 -0.00042 -0.00103
Cl8 -0.00072 0.00137 -0.00054
Cl9 -0.00042 0.00008 -0.00133
Cl10 0.00005 0.00056 0.00021
Cl11 -0.00034 -0.00022 -0.00033
Cl12 -0.00005 0.00122 0.00051
Cl13 -0.00208 -0.00141 -0.00312
Cl14 0.00064 0.00013 0.00000
Cl15 0.00215 -0.00002 0.00084
Cl16 0.00019 0.00022 -0.00042
Cl17 -0.00091 0.00060 -0.00071
Cl18 0.00448 -0.00012 0.00167
Cl19 0.00006 0.00016 -0.00052
Cl20 -0.06892 -0.10588 0.02294
Cl21 -0.00038 0.00154 -0.00040
Cl22 0.00071 -0.00048 -0.00015
Cl23 0.00447 -0.00034 0.00115
Cl24 0.00017 -0.00036 0.00016
Cl25 -0.00439 -0.00136 -0.00536
Cl26 0.00037 0.00075 0.00010
Cl27 -0.00083 0.00093 0.00044
K1 -0.00006 0.00046 0.00005
K2 0.00005 -0.00127 -0.00109
K3 -0.00066 0.00143 -0.00135
K4 -0.00064 -0.00103 0.00045
Cs1 -0.00104 0.00183 -0.00108
Cs2 -0.00115 -0.00219 -0.00094
Cs3 0.00000 0.00012 0.00043
Au1 0.12326 0.20737 -0.02934
Au2 -0.00008 -0.00084 -0.00069
Hg1 0.00226 -0.00452 -0.00079
Hg2 0.00035 0.00001 0.00000
Hg3 -0.00083 0.00114 0.00199
Hg4 -0.00084 -0.00137 -0.00057
Hg5 -0.00005 0.00019 0.00287
Hg6 0.00035 0.00126 0.00229
Hg7 -0.00094 -0.00102 0.00022
Hg8 0.00333 -0.00151 0.00001
Hg9 0.00228 -0.00200 -0.00127

Au1 moved by -0.00189 -0.00304 0.01457; energy -203253.091442
Cl1 -0.00021 0.00011 -0.00058
Cl2 0.00065 -0.00074 0.00019
Cl3 0.00005 0.00116 -0.00034
Cl4 0.00005 0.00025 0.00032
Cl5 0.00061 -0.00026 0.00040
Cl6 -0.03069 -0.04229 0.01995
Cl7 -0.00049 -0.00038 -0.00083
Cl8 -0.00071 0.00120 -0.00065
Cl9 -0.00032 0.00015 -0.00118
Cl10 0.00030 0.00069 0.00022
Cl11 -0.00030 -0.00020 -0.00015
Cl12 0.00017 -0.00044 0.00056
Cl13 0.00240 0.00098 0.00263
Cl14 0.00107 0.00021 0.00041
Cl15 0.00221 -0.00001 0.00089
Cl16 -0.00060 0.00013 -0.00003
Cl17 -0.00084 0.00060 -0.00057
Cl18 -0.00447 0.00065 -0.00144
Cl19 -0.00018 0.00010 -0.00006
Cl20 -0.03653 -0.05232 0.02452
Cl21 -0.00017 0.00022 -0.00050
Cl22 -0.00041 -0.00060 0.00022
Cl23 -0.00289 0.00044 -0.00124
Cl24 0.00006 -0.00039 0.00045
Cl25 0.00353 0.00176 0.00664
Cl26 0.00042 0.00069 0.00016
Cl27 -0.00065 0.00098 0.00075
K1 -0.00002 0.00044 -0.00029
K2 0.00001 -0.00122 -0.00116
K3 0.00108 0.00103 -0.00001
K4 -0.00069 -0.00116 0.00025
Cs1 0.00127 0.00147 0.00099
Cs2 -0.00066 -0.00178 -0.00006
Cs3 0.00002 0.00015 0.00000
Au1 0.07002 0.08885 -0.05749
Au2 -0.00006 -0.00076 -0.00068
Hg1 0.00205 -0.00252 0.00024
Hg2 0.00032 -0.00016 -0.00043
Hg3 -0.00027 0.00140 0.00008
Hg4 -0.00083 -0.00138 -0.00092
Hg5 0.00029 -0.00001 0.00055
Hg6 0.00036 0.00119 0.00189
Hg7 -0.00084 -0.00099 -0.00017
Hg8 -0.00446 0.00254 0.00329
Hg9 0.00035 0.00024 0.00319

Au1 moved by 0.00189 0.00304 -0.01457; energy -203253.091457
Cl1 -0.00058 0.00026 -0.00018
Cl2 0.00016 -0.00068 0.00070
Cl3 0.00002 0.00112 -0.00043
Cl4 0.00010 0.00020 0.00036
Cl5 0.00056 -0.00016 0.00037
Cl6 0.03257 0.04553 -0.02104
Cl7 -0.00044 -0.00037 -0.00077
Cl8 -0.00001 -0.00080 -0.00107
Cl9 -0.00037 0.00022 -0.00125
Cl10 0.00072 -0.00083 -0.00006
Cl11 -0.00032 -0.00024 -0.00016
Cl12 0.00005 0.00054 0.00054
Cl13 -0.00185 -0.00163 -0.00357
Cl14 0.00099 0.00027 0.00087
Cl15 0.00155 -0.00019 0.00043
Cl16 -0.00064 0.00008 0.00006
Cl17 -0.00086 0.00058 -0.00050
Cl18 0.00433 -0.00022 0.00149
Cl19 -0.00029 -0.00008 0.00004
Cl20 0.03579 0.04840 -0.02326
Cl21 -0.00037 0.00103 -0.00030
Cl22 -0.00010 -0.00066 0.00055
Cl23 0.00387 -0.00019 0.00093
Cl24 -0.00004 -0.00044 0.00062
Cl25 -0.00540 -0.00245 -0.00752
Cl26 -0.00005 0.00054 -0.00011
Cl27 -0.00084 0.00080 0.00119
K1 -0.00014 0.00030 -0.00021
K2 -0.00026 -0.00078 -0.00112
K3 -0.00079 -0.00081 -0.00015
K4 -0.00081 -0.00064 0.00028
Cs1 -0.00156 -0.00022 -0.00012
Cs2 0.00112 0.00050 -0.00031
Cs3 -0.00003 -0.00003 0.00002
Au1 -0.07158 -0.08777 0.05635
Au2 0.00002 -0.00069 -0.00070
Hg1 -0.00147 0.00395 0.00079
Hg2 0.00039 -0.00014 -0.00046
Hg3 0.00011 0.00167 -0.00064
Hg4 -0.00020 -0.00123 -0.00072
Hg5 0.00153 0.00070 -0.00117
Hg6 0.00049 0.00118 0.00191
Hg7 -0.00047 -0.00088 -0.00009
Hg8 0.00410 -0.00352 -0.00060
Hg9 0.00102 -0.00220 -0.00099

Au2 moved by 0.01500 -0.00001 0.00002; energy -203253.090946
Cl1 -0.00041 -0.00082 0.00039
Cl2 0.00015 -0.00065 0.00083
Cl3 0.07137 0.07094 -0.01289
Cl4 0.00611 -0.00023 0.00181
Cl5 -0.00141 -0.00075 -0.00221
Cl6 0.00049 0.00110 -0.00064
Cl7 0.00466 -0.00057 0.00073
Cl8 -0.00038 0.00017 -0.00083
Cl9 0.00010 -0.00063 -0.00132
Cl10 0.00046 0.00000 0.00003
Cl11 0.00059 -0.00094 -0.00005
Cl12 -0.00004 0.00017 0.00081
Cl13 -0.00015 -0.00049 -0.00066
Cl14 0.00053 0.00020 0.00081
Cl15 0.00204 -0.00005 0.00096
Cl16 0.00006 0.00040 0.00039
Cl17 -0.00125 0.00062 -0.00045
Cl18 0.00003 0.00020 0.00017
Cl19 -0.00047 -0.00067 0.00059
Cl20 0.00008 -0.00136 0.00082
Cl21 -0.00043 0.00059 -0.00021
Cl22 -0.00014 -0.00068 0.00050
Cl23 0.00053 0.00014 -0.00009
Cl24 0.06521 0.06372 -0.00774
Cl25 -0.00111 -0.00029 -0.00059
Cl26 -0.00096 0.00010 -0.00175
Cl27 -0.00119 0.00075 0.00073
K1 0.00251 -0.00041 0.00215
K2 -0.00015 -0.00084 -0.00120
K3 0.00001 -0.00006 0.00008
K4 0.00122 -0.00151 0.00202
Cs1 -0.00022 0.00094 0.00050
Cs2 0.00017 -0.00073 -0.00020
Cs3 0.00131 0.00104 0.00033
Au1 -0.00089 0.00048 -0.00052
Au2 -0.14939 -0.12817 0.02566
Hg1 0.00043 0.00070 0.00042
Hg2 0.00183 -0.00420 -0.00490
Hg3 0.00034 0.00165 -0.00046
Hg4 0.00013 -0.00121 -0.00227
Hg5 0.00175 0.00034 -0.00293
Hg6 -0.00323 0.00595 0.00267
Hg7 -0.00148 -0.00354 -0.00354
Hg8 0.00016 -0.00062 0.00113
Hg9 0.00102 -0.00077 0.00093

Au2 moved by -0.01500 0.00001 -0.00002; energy -203253.090948
Cl1 -0.00037 0.00118 -0.00114
Cl2 0.00065 -0.00078 0.00007
Cl3 -0.06921 -0.06471 0.01134
Cl4 -0.00608 0.00073 -0.00113
Cl5 0.00258 0.00035 0.00301
Cl6 0.00066 0.00114 -0.00095
Cl7 -0.00547 -0.00021 -0.00231
Cl8 -0.00036 0.00022 -0.00091
Cl9 -0.00079 0.00101 -0.00109
Cl10 0.00057 -0.00013 0.00014
Cl11 -0.00122 0.00049 -0.00027
Cl12 0.00026 -0.00010 0.00030
Cl13 0.00073 -0.00016 -0.00026
Cl14 0.00153 0.00027 0.00049
Cl15 0.00172 -0.00015 0.00035
Cl16 -0.00128 -0.00018 -0.00035
Cl17 -0.00044 0.00056 -0.00063
Cl18 -0.00017 0.00024 -0.00014
Cl19 -0.00001 0.00071 -0.00061
Cl20 0.00016 -0.00126 0.00085
Cl21 -0.00010 0.00069 -0.00061
Cl22 -0.00038 -0.00058 0.00026
Cl23 0.00046 0.00010 -0.00020
Cl24 -0.06721 -0.06841 0.00934
Cl25 -0.00085 -0.00045 -0.00038
Cl26 0.00130 0.00111 0.00178
Cl27 -0.00031 0.00103 0.00121
K1 -0.00275 0.00114 -0.00272
K2 -0.00010 -0.00117 -0.00108
K3 0.00025 0.00027 -0.00025
K4 -0.00267 -0.00027 -0.00146
Cs1 -0.00003 0.00032 0.00038
Cs2 0.00030 -0.00055 -0.00017
Cs3 -0.00133 -0.00092 -0.00031
Au1 -0.00101 0.00036 -0.00048
Au2 0.14922 0.12664 -0.02669
Hg1 0.00014 0.00072 0.00060
Hg2 -0.00092 0.00369 0.00367
Hg3 -0.00050 0.00143 -0.00007
Hg4 -0.00116 -0.00140 0.00066
Hg5 0.00004 0.00033 0.00226
Hg6 0.00409 -0.00358 0.00112
Hg7 0.00009 0.00187 0.00354
Hg8 -0.00021 -0.00054 0.00136
Hg9 0.00018 -0.00102 0.00145

Au2 moved by -0.00061 0.01499 0.00000; energy -203253.090636
Cl1 -0.00019 -0.00108 -0.00038
Cl2 0.00046 -0.00023 0.00033
Cl3 0.06801 0.09606 -0.01797
Cl4 -0.00441 0.00057 -0.00110
Cl5 0.00395 0.00107 0.00503
Cl6 0.00044 0.00107 -0.00047
Cl7 -0.00443 0.00008 -0.00200
Cl8 -0.00035 0.00020 -0.00070
Cl9 -0.00012 -0.00038 -0.00159
Cl10 0.00061 0.00004 0.00025
Cl11 0.00007 -0.00095 -0.00043
Cl12 0.00030 0.00056 0.00027
Cl13 0.00003 -0.00047 -0.00062
Cl14 0.00021 0.00012 0.00103
Cl15 0.00195 -0.00013 0.00109
Cl16 -0.00026 0.00029 0.00064
Cl17 -0.00163 0.00041 0.00003
Cl18 -0.00005 0.00021 0.00017
Cl19 -0.00017 -0.00092 -0.00007
Cl20 0.00009 -0.00136 0.00092
Cl21 -0.00050 0.00057 0.00004
Cl22 -0.00020 -0.00062 0.00054
Cl23 0.00055 0.00015 0.00005
Cl24 0.06028 0.08962 -0.01053
Cl25 -0.00090 -0.00028 -0.00032
Cl26 0.00353 0.00198 0.00344
Cl27 -0.00099 0.00078 0.00079
K1 0.00073 -0.00105 0.00109
K2 -0.00018 -0.00086 -0.00138
K3 0.00011 0.00003 -0.00033
K4 0.00017 -0.00205 0.00181
Cs1 -0.00023 0.00084 0.00027
Cs2 0.00024 -0.00073 -0.00056
Cs3 0.00125 0.00165 0.00069
Au1 -0.00090 0.00054 -0.00050
Au2 -0.12147 -0.19504 0.01703
Hg1 0.00029 0.00060 0.00015
Hg2 -0.00388 0.00121 0.00179
Hg3 0.00024 0.00158 -0.00053
Hg4 0.00003 -0.00083 -0.00281
Hg5 0.00204 0.00055 -0.00365
Hg6 -0.00107 0.00605 0.00303
Hg7 -0.00460 0.00171 0.00367
Hg8 0.00000 -0.00072 0.00085
Hg9 0.00092 -0.00082 0.00092

Au2 moved by 0.00061 -0.01499 0.00000; energy -203253.090657
Cl1 -0.00060 0.00142 -0.00036
Cl2 0.00034 -0.00121 0.00057
Cl3 -0.06331 -0.08957 0.01610
Cl4 0.00457 -0.00014 0.00176
Cl5 -0.00277 -0.00148 -0.00432
Cl6 0.00071 0.00117 -0.00112
Cl7 0.00348 -0.00082 0.00041
Cl8 -0.00039 0.00020 -0.00104
Cl9 -0.00056 0.00074 -0.00081
Cl10 0.00042 -0.00018 -0.00008
Cl11 -0.00072 0.00053 0.00010
Cl12 -0.00009 -0.00048 0.00084
Cl13 0.00055 -0.00017 -0.00029
Cl14 0.00184 0.00036 0.00027
Cl15 0.00180 -0.00008 0.00021
Cl16 -0.00096 -0.00008 -0.00058
Cl17 -0.00006 0.00077 -0.00111
Cl18 -0.00008 0.00022 -0.00014
Cl19 -0.00030 0.00097 0.00003
Cl20 0.00015 -0.00126 0.00076
Cl21 -0.00004 0.00072 -0.00086
Cl22 -0.00031 -0.00063 0.00021
Cl23 0.00043 0.00009 -0.00034
Cl24 -0.06488 -0.09477 0.01236
Cl25 -0.00106 -0.00046 -0.00065
Cl26 -0.00314 -0.00076 -0.00333
Cl27 -0.00050 0.00100 0.00115
K1 -0.00091 0.00179 -0.00160
K2 -0.00007 -0.00115 -0.00090
K3 0.00015 0.00018 0.00016
K4 -0.00165 0.00026 -0.00126
Cs1 -0.00002 0.00041 0.00060
Cs2 0.00023 -0.00055 0.00019
Cs3 -0.00126 -0.00154 -0.00066
Au1 -0.00100 0.00030 -0.00050
Au2 0.12139 0.19365 -0.01812
Hg1 0.00028 0.00082 0.00087
Hg2 0.00482 -0.00165 -0.00292
Hg3 -0.00040 0.00149 0.00000
Hg4 -0.00106 -0.00178 0.00121
Hg5 -0.00024 0.00012 0.00298
Hg6 0.00193 -0.00369 0.00077
Hg7 0.00308 -0.00334 -0.00365
Hg8 -0.00005 -0.00044 0.00164
Hg9 0.00028 -0.00097 0.00145

Au2 moved by -0.00189 -0.00304 0.01457; energy -203253.091488
Cl1 -0.00028 -0.00040 -0.00032
Cl2 0.00067 -0.00074 0.00015
Cl3 -0.03354 -0.04236 0.02077
Cl4 -0.00386 0.00050 -0.00091
Cl5 0.00444 0.00185 0.00632
Cl6 0.00064 0.00115 -0.00090
Cl7 -0.00367 -0.00031 -0.00190
Cl8 -0.00037 0.00021 -0.00090
Cl9 -0.00047 0.00099 -0.00094
Cl10 0.00052 -0.00012 0.00008
Cl11 -0.00057 0.00046 -0.00001
Cl12 0.00033 -0.00010 0.00035
Cl13 0.00060 -0.00019 -0.00024
Cl14 0.00097 0.00025 0.00064
Cl15 0.00193 -0.00003 0.00043
Cl16 -0.00030 0.00001 0.00000
Cl17 -0.00097 0.00061 -0.00062
Cl18 -0.00006 0.00023 -0.00002
Cl19 -0.00005 -0.00052 -0.00013
Cl20 0.00012 -0.00129 0.00086
Cl21 -0.00021 0.00070 -0.00050
Cl22 -0.00024 -0.00064 0.00032
Cl23 0.00045 0.00012 -0.00021
Cl24 -0.03024 -0.03986 0.01877
Cl25 -0.00097 -0.00041 -0.00050
Cl26 0.00303 0.00212 0.00382
Cl27 -0.00044 0.00097 0.00119
K1 0.00101 0.00136 -0.00018
K2 -0.00005 -0.00111 -0.00107
K3 0.00019 0.00016 -0.00006
K4 -0.00025 0.00003 -0.00006
Cs1 -0.00001 0.00036 0.00044
Cs2 0.00026 -0.00054 -0.00011
Cs3 -0.00078 -0.00101 0.00016
Au1 -0.00098 0.00039 -0.00049
Au2 0.07000 0.07377 -0.05428
Hg1 0.00023 0.00073 0.00056
Hg2 -0.00444 0.00363 0.00264
Hg3 -0.00039 0.00151 -0.00028
Hg4 -0.00070 -0.00143 -0.00052
Hg5 -0.00006 -0.00019 0.00040
Hg6 0.00170 -0.00159 0.00154
Hg7 -0.00339 0.00226 0.00321
Hg8 -0.00007 -0.00059 0.00134
Hg9 0.00031 -0.00093 0.00115

Au2 moved by 0.00189 0.00304 -0.01457; energy -203253.091503
Cl1 -0.00051 0.00075 -0.00042
Cl2 0.00014 -0.00069 0.00074
Cl3 0.03445 0.04566 -0.02111
Cl4 0.00402 -0.00004 0.00157
Cl5 -0.00334 -0.00230 -0.00561
Cl6 0.00051 0.00109 -0.00069
Cl7 0.00276 -0.00046 0.00032
Cl8 -0.00036 0.00019 -0.00083
Cl9 -0.00022 -0.00062 -0.00148
Cl10 0.00051 -0.00001 0.00009
Cl11 -0.00006 -0.00090 -0.00032
Cl12 -0.00011 0.00018 0.00077
Cl13 -0.00002 -0.00045 -0.00067
Cl14 0.00110 0.00022 0.00066
Cl15 0.00183 -0.00018 0.00089
Cl16 -0.00092 0.00019 0.00007
Cl17 -0.00072 0.00057 -0.00046
Cl18 -0.00007 0.00020 0.00005
Cl19 -0.00042 0.00056 0.00009
Cl20 0.00012 -0.00133 0.00082
Cl21 -0.00032 0.00058 -0.00032
Cl22 -0.00028 -0.00062 0.00043
Cl23 0.00053 0.00012 -0.00008
Cl24 0.02964 0.03828 -0.01822
Cl25 -0.00099 -0.00033 -0.00047
Cl26 -0.00262 -0.00088 -0.00375
Cl27 -0.00105 0.00080 0.00075
K1 -0.00121 -0.00062 -0.00032
K2 -0.00020 -0.00090 -0.00121
K3 0.00008 0.00005 -0.00011
K4 -0.00122 -0.00182 0.00059
Cs1 -0.00024 0.00090 0.00044
Cs2 0.00021 -0.00074 -0.00026
Cs3 0.00077 0.00113 -0.00013
Au1 -0.00091 0.00046 -0.00051
Au2 -0.07031 -0.07547 0.05299
Hg1 0.00034 0.00069 0.00046
Hg2 0.00547 -0.00413 -0.00372
Hg3 0.00024 0.00156 -0.00024
Hg4 -0.00032 -0.00117 -0.00109
Hg5 0.00182 0.00085 -0.00104
Hg6 -0.00083 0.00394 0.00225
Hg7 0.00185 -0.00389 -0.00327
Hg8 0.00002 -0.00057 0.00116
Hg9 0.00089 -0.00086 0.00123

Hg1 moved by 0.01500 -0.00001 0.00002; energy -203253.090739
Cl1 -0.00075 -0.00023 0.00014
Cl2 -0.00001 -0.00109 0.00103
Cl3 -0.00017 0.00112 -0.00037
Cl4 0.00079 0.00023 0.00190
Cl5 0.00032 -0.00028 0.00022
Cl6 0.00398 0.00220 -0.00104
Cl7 -0.00042 -0.00042 -0.00077
Cl8 0.08442 0.05006 0.07077
Cl9 -0.00052 0.00008 -0.00134
Cl10 0.08327 0.04561 0.06631
Cl11 -0.00043 -0.00027 -0.00022
Cl12 0.00113 -0.00075 0.00018
Cl13 0.00182 -0.00027 -0.00022
Cl14 0.00288 0.00033 0.00080
Cl15 0.00007 -0.00021 0.00014
Cl16 -0.00272 0.00029 -0.00003
Cl17 -0.00023 0.00037 0.00057
Cl18 -0.00099 -0.00065 0.00034
Cl19 -0.00043 0.00014 0.00006
Cl20 0.00322 0.00094 0.00071
Cl21 -0.00008 -0.00023 0.00141
Cl22 -0.00179 -0.00023 -0.00016
Cl23 -0.00067 -0.00082 0.00013
Cl24 -0.00005 -0.00039 0.00049
Cl25 0.00027 -0.00050 -0.00039
Cl26 -0.00221 0.00030 -0.00057
Cl27 0.00004 0.00107 0.00125
K1 -0.00022 0.00038 -0.00048
K2 -0.00200 -0.00217 0.00103
K3 0.00103 0.00084 0.00050
K4 -0.00200 -0.00188 0.00269
Cs1 0.00066 0.00184 0.00108
Cs2 0.00795 -0.00192 -0.00046
Cs3 -0.00016 0.00014 -0.00016
Au1 -0.00469 -0.00171 0.00039
Au2 0.00012 -0.00071 -0.00073
Hg1 -0.17703 -0.09672 -0.13624
Hg2 0.00085 -0.00011 -0.00065
Hg3 0.00079 -0.00010 -0.00107
Hg4 0.00173 -0.00049 -0.00285
Hg5 0.00176 -0.00168 -0.00212
Hg6 0.00091 0.00132 0.00180
Hg7 0.00243 0.00032 -0.00322
Hg8 -0.00163 0.00321 -0.00017
Hg9 -0.00124 0.00306 -0.00069

Hg1 moved by -0.01500 0.00001 -0.00002; energy -203253.090729
Cl1 -0.00003 0.00059 -0.00090
Cl2 0.00082 -0.00033 -0.00014
Cl3 0.00025 0.00116 -0.00040
Cl4 -0.00064 0.00022 -0.00121
Cl5 0.00086 -0.00013 0.00055
Cl6 -0.00282 -0.00001 -0.00057
Cl7 -0.00051 -0.00033 -0.00084
Cl8 -0.08249 -0.04704 -0.06864
Cl9 -0.00017 0.00028 -0.00109
Cl10 -0.08521 -0.04843 -0.07008
Cl11 -0.00020 -0.00017 -0.00009
Cl12 -0.00084 0.00080 0.00074
Cl13 -0.00123 -0.00037 -0.00069
Cl14 -0.00082 0.00015 0.00050
Cl15 0.00370 0.00001 0.00117
Cl16 0.00145 -0.00008 0.00007
Cl17 -0.00147 0.00082 -0.00165
Cl18 0.00085 0.00108 -0.00032
Cl19 -0.00004 -0.00012 -0.00008
Cl20 -0.00299 -0.00358 0.00097
Cl21 -0.00049 0.00153 -0.00214
Cl22 0.00130 -0.00103 0.00093
Cl23 0.00166 0.00107 -0.00041
Cl24 0.00007 -0.00044 0.00057
Cl25 -0.00223 -0.00024 -0.00059
Cl26 0.00257 0.00093 0.00063
Cl27 -0.00154 0.00070 0.00070
K1 0.00006 0.00036 -0.00003
K2 0.00176 0.00018 -0.00335
K3 -0.00077 -0.00065 -0.00066
K4 0.00049 0.00008 -0.00214
Cs1 -0.00091 -0.00057 -0.00021
Cs2 -0.00748 0.00063 0.00008
Cs3 0.00014 -0.00003 0.00019
Au1 0.00279 0.00255 -0.00139
Au2 -0.00016 -0.00074 -0.00065
Hg1 0.17784 0.09826 0.13746
Hg2 -0.00014 -0.00019 -0.00023
Hg3 -0.00096 0.00319 0.00054
Hg4 -0.00277 -0.00213 0.00124
Hg5 0.00005 0.00235 0.00147
Hg6 -0.00005 0.00105 0.00200
Hg7 -0.00370 -0.00217 0.00292
Hg8 0.00159 -0.00440 0.00267
Hg9 0.00243 -0.00482 0.00307

Hg1 moved by -0.00061 0.01499 0.00000; energy -203253.091559
Cl1 -0.00075 -0.00013 0.00001
Cl2 0.00015 -0.00110 0.00074
Cl3 0.00005 0.00125 -0.00052
Cl4 0.00009 0.00027 0.00033
Cl5 0.00050 -0.00033 0.00020
Cl6 -0.00196 -0.00113 -0.00074
Cl7 -0.00052 -0.00047 -0.00100
Cl8 0.04463 0.03535 0.03939
Cl9 -0.00043 0.00003 -0.00134
Cl10 0.04577 0.03489 0.03892
Cl11 -0.00039 -0.00023 -0.00039
Cl12 -0.00015 0.00146 0.00069
Cl13 0.00005 -0.00060 0.00023
Cl14 0.00120 -0.00005 -0.00002
Cl15 0.00138 0.00014 0.00042
Cl16 -0.00112 0.00025 -0.00019
Cl17 -0.00085 0.00061 -0.00059
Cl18 0.00006 -0.00086 0.00016
Cl19 -0.00005 0.00000 -0.00044
Cl20 -0.00253 -0.00484 0.00096
Cl21 -0.00048 0.00221 -0.00010
Cl22 -0.00073 -0.00053 -0.00010
Cl23 0.00079 -0.00059 0.00034
Cl24 0.00011 -0.00041 0.00022
Cl25 -0.00137 -0.00072 -0.00007
Cl26 -0.00040 0.00084 -0.00027
Cl27 -0.00056 0.00084 0.00061
K1 -0.00003 0.00047 -0.00017
K2 -0.00076 -0.00215 0.00001
K3 -0.00021 0.00094 -0.00075
K4 -0.00117 -0.00167 0.00153
Cs1 -0.00037 0.00164 -0.00005
Cs2 0.00162 -0.00244 -0.00164
Cs3 0.00000 0.00022 0.00022
Au1 0.00422 0.00594 -0.00208
Au2 -0.00003 -0.00084 -0.00069
Hg1 -0.08980 -0.07192 -0.07593
Hg2 0.00046 0.00007 -0.00013
Hg3 -0.00035 0.00099 0.00100
Hg4 -0.00009 -0.00115 -0.00077
Hg5 0.00034 0.00002 0.00132
Hg6 0.00051 0.00128 0.00223
Hg7 -0.00020 -0.00081 -0.00010
Hg8 0.00106 0.00178 -0.00048
Hg9 0.00230 0.00149 -0.00097

Hg1 moved by 0.00061 -0.01499 0.00000; energy -203253.091539
Cl1 -0.00005 0.00050 -0.00075
Cl2 0.00067 -0.00032 0.00014
Cl3 0.00003 0.00103 -0.00025
Cl4 0.00006 0.00019 0.00035
Cl5 0.00068 -0.00009 0.00056
Cl6 0.00320 0.00324 -0.00082
Cl7 -0.00040 -0.00028 -0.00060
Cl8 -0.04413 -0.03507 -0.04003
Cl9 -0.00027 0.00034 -0.00108
Cl10 -0.04596 -0.03483 -0.03977
Cl11 -0.00023 -0.00020 0.00008
Cl12 0.00031 -0.00139 0.00048
Cl13 0.00053 -0.00003 -0.00113
Cl14 0.00087 0.00052 0.00132
Cl15 0.00238 -0.00035 0.00089
Cl16 -0.00015 -0.00005 0.00023
Cl17 -0.00085 0.00058 -0.00048
Cl18 -0.00022 0.00132 -0.00013
Cl19 -0.00042 0.00002 0.00042
Cl20 0.00270 0.00231 0.00071
Cl21 -0.00002 -0.00094 -0.00074
Cl22 0.00025 -0.00072 0.00087
Cl23 0.00021 0.00082 -0.00063
Cl24 -0.00009 -0.00042 0.00084
Cl25 -0.00059 -0.00004 -0.00093
Cl26 0.00077 0.00040 0.00033
Cl27 -0.00094 0.00095 0.00133
K1 -0.00013 0.00028 -0.00032
K2 0.00052 0.00017 -0.00233
K3 0.00049 -0.00075 0.00061
K4 -0.00033 -0.00014 -0.00097
Cs1 0.00011 -0.00036 0.00090
Cs2 -0.00115 0.00116 0.00126
Cs3 -0.00002 -0.00010 -0.00020
Au1 -0.00612 -0.00511 0.00108
Au2 -0.00001 -0.00061 -0.00069
Hg1 0.09032 0.07328 0.07684
Hg2 0.00025 -0.00037 -0.00075
Hg3 0.00017 0.00206 -0.00152
Hg4 -0.00094 -0.00145 -0.00086
Hg5 0.00148 0.00069 -0.00199
Hg6 0.00035 0.00108 0.00157
Hg7 -0.00111 -0.00107 -0.00015
Hg8 -0.00115 -0.00289 0.00302
Hg9 -0.00106 -0.00332 0.00330

Hg1 moved by -0.00189 -0.00304 0.01457; energy -203253.091451
Cl1 0.00008 0.00045 -0.00118
Cl2 0.00097 -0.00046 -0.00050
Cl3 0.00033 0.00142 -0.00126
Cl4 -0.00057 0.00020 -0.00205
Cl5 0.00028 -0.00038 -0.00072
Cl6 -0.00034 0.00113 0.00097
Cl7 -0.00075 -0.00060 -0.00190
Cl8 0.04657 0.02811 0.04793
Cl9 -0.00057 -0.00004 -0.00210
Cl10 0.04823 0.02656 0.04880
Cl11 -0.00062 -0.00039 -0.00144
Cl12 -0.00067 0.00153 0.00253
Cl13 0.00019 0.00139 -0.00072
Cl14 0.00089 -0.00058 0.00012
Cl15 0.00240 0.00015 0.00025
Cl16 -0.00036 -0.00056 0.00026
Cl17 -0.00163 0.00085 -0.00258
Cl18 0.00045 0.00072 0.00240
Cl19 0.00057 -0.00055 -0.00173
Cl20 -0.00081 -0.00112 0.00263
Cl21 0.00081 0.00242 -0.00062
Cl22 -0.00018 -0.00099 0.00032
Cl23 0.00141 0.00060 0.00200
Cl24 0.00029 -0.00045 -0.00031
Cl25 -0.00130 0.00116 -0.00049
Cl26 0.00120 0.00080 -0.00048
Cl27 -0.00097 0.00027 -0.00018
K1 0.00015 0.00044 0.00131
K2 0.00117 -0.00106 0.00308
K3 0.00032 0.00033 -0.00071
K4 0.00037 -0.00055 0.00333
Cs1 0.00017 0.00099 -0.00047
Cs2 0.00051 -0.00138 -0.00484
Cs3 0.00015 0.00006 0.00182
Au1 -0.00043 0.00089 -0.00016
Au2 -0.00013 -0.00106 -0.00072
Hg1 -0.09045 -0.05122 -0.10706
Hg2 0.00028 0.00032 0.00183
Hg3 -0.00101 0.00390 0.00159
Hg4 -0.00208 -0.00204 0.00337
Hg5 0.00000 0.00344 0.00027
Hg6 0.00020 0.00149 0.00407
Hg7 -0.00307 -0.00232 0.00498
Hg8 -0.00116 -0.00660 -0.00057
Hg9 -0.00088 -0.00727 -0.00105

Hg1 moved by 0.00189 0.00304 -0.01457; energy -203253.091442
Cl1 -0.00087 -0.00009 0.00042
Cl2 -0.00016 -0.00096 0.00140
Cl3 -0.00025 0.00086 0.00050
Cl4 0.00073 0.00025 0.00274
Cl5 0.00091 -0.00004 0.00150
Cl6 0.00146 0.00113 -0.00255
Cl7 -0.00018 -0.00015 0.00031
Cl8 -0.04572 -0.02664 -0.04924
Cl9 -0.00012 0.00040 -0.00033
Cl10 -0.04879 -0.02773 -0.04892
Cl11 -0.00001 -0.00005 0.00113
Cl12 0.00116 -0.00143 -0.00166
Cl13 0.00040 -0.00205 -0.00020
Cl14 0.00118 0.00106 0.00117
Cl15 0.00138 -0.00035 0.00107
Cl16 -0.00093 0.00077 -0.00023
Cl17 -0.00008 0.00034 0.00149
Cl18 -0.00060 -0.00030 -0.00239
Cl19 -0.00104 0.00057 0.00171
Cl20 0.00107 -0.00152 -0.00097
Cl21 -0.00150 -0.00116 -0.00006
Cl22 -0.00029 -0.00028 0.00046
Cl23 -0.00041 -0.00034 -0.00227
Cl24 -0.00027 -0.00037 0.00137
Cl25 -0.00067 -0.00188 -0.00048
Cl26 -0.00086 0.00043 0.00052
Cl27 -0.00053 0.00150 0.00213
K1 -0.00030 0.00030 -0.00182
K2 -0.00137 -0.00093 -0.00536
K3 -0.00007 -0.00013 0.00053
K4 -0.00190 -0.00127 -0.00278
Cs1 -0.00042 0.00029 0.00136
Cs2 -0.00004 0.00009 0.00447
Cs3 -0.00017 0.00006 -0.00179
Au1 -0.00147 -0.00005 -0.00084
Au2 0.00009 -0.00039 -0.00066
Hg1 0.09087 0.05257 0.10805
Hg2 0.00043 -0.00062 -0.00271
Hg3 0.00083 -0.00078 -0.00214
Hg4 0.00101 -0.00059 -0.00497
Hg5 0.00182 -0.00280 -0.00090
Hg6 0.00066 0.00088 -0.00027
Hg7 0.00182 0.00048 -0.00529
Hg8 0.00111 0.00535 0.00303
Hg9 0.00209 0.00558 0.00347

Hg2 moved by 0.01500 -0.00001 0.00002; energy -203253.090466
Cl1 -0.00070 0.00021 -0.00031
Cl2 0.00314 0.00127 -0.00349
Cl3 0.00141 0.00071 -0.00059
Cl4 -0.00258 0.00022 -0.00048
Cl5 0.10140 0.00652 0.05967
Cl6 0.00042 0.00111 -0.00094
Cl7 0.09940 0.01515 0.06865
Cl8 -0.00062 0.00004 -0.00107
Cl9 0.00092 0.00056 -0.00090
Cl10 0.00047 -0.00013 0.00001
Cl11 -0.00027 -0.00039 0.00019
Cl12 -0.00014 -0.00009 0.00058
Cl13 0.00020 -0.00033 -0.00063
Cl14 -0.00018 0.00043 -0.00019
Cl15 0.00349 0.00043 0.00106
Cl16 -0.00053 -0.00002 0.00055
Cl17 -0.00160 -0.00010 -0.00057
Cl18 -0.00011 0.00019 -0.00007
Cl19 0.00088 -0.00195 -0.00078
Cl20 -0.00001 -0.00129 0.00091
Cl21 -0.00060 0.00062 -0.00006
Cl22 0.00145 -0.00056 0.00086
Cl23 0.00132 -0.00001 0.00126
Cl24 -0.00024 -0.00009 0.00173
Cl25 -0.00373 -0.00024 -0.00137
Cl26 0.00079 0.00106 0.00089
Cl27 -0.00323 0.00156 0.00104
K1 0.00714 0.00017 -0.00161
K2 0.00075 -0.00025 -0.00087
K3 -0.00152 -0.00124 0.00319
K4 -0.00180 0.00061 0.00232
Cs1 -0.00026 0.00046 0.00033
Cs2 0.00011 -0.00052 -0.00035
Cs3 0.00170 -0.00186 0.00089
Au1 -0.00078 0.00043 -0.00051
Au2 0.00127 -0.00489 -0.00636
Hg1 0.00078 0.00083 0.00052
Hg2 -0.21323 -0.01769 -0.11681
Hg3 0.00100 -0.00182 -0.00357
Hg4 -0.00229 -0.00010 -0.00151
Hg5 0.00246 0.00065 -0.00125
Hg6 -0.00132 0.00262 0.00072
Hg7 0.00116 -0.00206 -0.00080
Hg8 0.00313 0.00078 -0.00146
Hg9 0.00098 -0.00096 0.00121

Hg2 moved by -0.01500 0.00001 -0.00002; energy -203253.090448
Cl1 -0.00009 0.00016 -0.00044
Cl2 -0.00230 -0.00258 0.00409
Cl3 -0.00133 0.00156 -0.00018
Cl4 0.00274 0.00023 0.00116
Cl5 -0.10594 -0.00727 -0.06332
Cl6 0.00073 0.00113 -0.00065
Cl7 -0.09577 -0.01492 -0.06581
Cl8 -0.00011 0.00036 -0.00067
Cl9 -0.00162 -0.00019 -0.00153
Cl10 0.00056 0.00000 0.00017
Cl11 -0.00036 -0.00005 -0.00051
Cl12 0.00035 0.00016 0.00054
Cl13 0.00038 -0.00031 -0.00028
Cl14 0.00225 0.00005 0.00149
Cl15 0.00026 -0.00064 0.00025
Cl16 -0.00070 0.00024 -0.00051
Cl17 -0.00009 0.00127 -0.00050
Cl18 -0.00003 0.00025 0.00009
Cl19 -0.00141 0.00198 0.00074
Cl20 0.00025 -0.00134 0.00076
Cl21 0.00006 0.00066 -0.00075
Cl22 -0.00196 -0.00069 -0.00010
Cl23 -0.00034 0.00026 -0.00155
Cl24 0.00022 -0.00077 -0.00064
Cl25 0.00177 -0.00050 0.00040
Cl26 -0.00042 0.00017 -0.00083
Cl27 0.00172 0.00022 0.00091
K1 -0.00728 0.00057 0.00111
K2 -0.00099 -0.00176 -0.00141
K3 0.00177 0.00145 -0.00335
K4 0.00031 -0.00241 -0.00179
Cs1 0.00001 0.00080 0.00054
Cs2 0.00035 -0.00077 -0.00003
Cs3 -0.00172 0.00197 -0.00085
Au1 -0.00111 0.00041 -0.00048
Au2 -0.00148 0.00369 0.00528
Hg1 -0.00021 0.00059 0.00049
Hg2 0.21534 0.01642 0.11590
Hg3 -0.00117 0.00486 0.00302
Hg4 0.00125 -0.00248 -0.00011
Hg5 -0.00068 0.00003 0.00062
Hg6 0.00220 -0.00025 0.00307
Hg7 -0.00246 0.00020 0.00054
Hg8 -0.00317 -0.00194 0.00395
Hg9 0.00022 -0.00083 0.00117

Hg2 moved by -0.00061 0.01499 0.00000; energy -203253.091840
Cl1 -0.00067 -0.00014 0.00023
Cl2 0.00116 0.00102 -0.00108
Cl3 0.00087 0.00117 -0.00045
Cl4 0.00125 0.00007 0.00078
Cl5 0.00612 0.00450 0.00317
Cl6 0.00058 0.00114 -0.00084
Cl7 0.00558 0.00472 0.00367
Cl8 -0.00043 0.00013 -0.00115
Cl9 -0.00036 0.00035 0.00036
Cl10 0.00045 -0.00014 -0.00015
Cl11 -0.00114 -0.00132 0.00013
Cl12 0.00031 0.00002 0.00017
Cl13 0.00020 -0.00047 -0.00048
Cl14 0.00108 0.00051 0.00027
Cl15 0.00067 -0.00215 -0.00062
Cl16 -0.00065 0.00024 -0.00016
Cl17 0.00128 -0.00170 0.00007
Cl18 -0.00017 0.00019 -0.00006
Cl19 -0.00057 0.00717 -0.00064
Cl20 0.00024 -0.00111 0.00070
Cl21 0.00004 -0.00010 -0.00094
Cl22 -0.00045 0.00009 -0.00107
Cl23 0.00088 -0.00012 0.00071
Cl24 -0.00042 0.00030 0.00070
Cl25 -0.00227 -0.00063 -0.00080
Cl26 -0.00007 0.00017 -0.00082
Cl27 0.00103 0.00175 0.00101
K1 0.00042 0.00071 -0.00081
K2 0.00017 -0.00081 -0.00067
K3 -0.00027 -0.00004 -0.00066
K4 -0.00026 -0.00091 0.00122
Cs1 -0.00007 0.00069 0.00008
Cs2 0.00019 -0.00042 0.00033
Cs3 -0.00160 -0.00007 -0.00170
Au1 -0.00099 0.00027 -0.00055
Au2 -0.00410 0.00072 0.00335
Hg1 0.00030 0.00092 0.00104
Hg2 -0.00799 -0.03010 -0.00939
Hg3 -0.00408 -0.00172 0.00525
Hg4 -0.00240 0.00912 0.00172
Hg5 0.00079 0.00015 0.00009
Hg6 0.00493 0.00509 -0.00335
Hg7 -0.00177 0.00032 0.00078
Hg8 0.00148 0.00113 -0.00065
Hg9 0.00073 -0.00071 0.00122

Hg2 moved by 0.00061 -0.01499 0.00000; energy -203253.091841
Cl1 -0.00011 0.00051 -0.00100
Cl2 -0.00037 -0.00245 0.00197
Cl3 -0.00077 0.00120 -0.00032
Cl4 -0.00106 0.00040 -0.00008
Cl5 -0.00477 -0.00464 -0.00225
Cl6 0.00057 0.00110 -0.00075
Cl7 -0.00662 -0.00546 -0.00532
Cl8 -0.00031 0.00026 -0.00058
Cl9 -0.00034 -0.00001 -0.00281
Cl10 0.00058 0.00001 0.00033
Cl11 0.00054 0.00089 -0.00045
Cl12 -0.00010 0.00005 0.00095
Cl13 0.00038 -0.00017 -0.00044
Cl14 0.00099 -0.00005 0.00104
Cl15 0.00311 0.00196 0.00197
Cl16 -0.00058 -0.00003 0.00020
Cl17 -0.00302 0.00291 -0.00114
Cl18 0.00003 0.00024 0.00008
Cl19 0.00030 -0.00819 0.00046
Cl20 0.00000 -0.00152 0.00098
Cl21 -0.00059 0.00139 0.00014
Cl22 -0.00004 -0.00137 0.00186
Cl23 0.00011 0.00036 -0.00101
Cl24 0.00047 -0.00113 0.00037
Cl25 0.00029 -0.00010 -0.00019
Cl26 0.00044 0.00107 0.00088
Cl27 -0.00257 0.00000 0.00091
K1 -0.00058 -0.00002 0.00032
K2 -0.00043 -0.00120 -0.00162
K3 0.00051 0.00023 0.00054
K4 -0.00121 -0.00092 -0.00072
Cs1 -0.00018 0.00057 0.00080
Cs2 0.00028 -0.00087 -0.00071
Cs3 0.00160 0.00022 0.00174
Au1 -0.00091 0.00058 -0.00045
Au2 0.00390 -0.00217 -0.00462
Hg1 0.00027 0.00050 -0.00003
Hg2 0.00855 0.03056 0.00844
Hg3 0.00400 0.00484 -0.00585
Hg4 0.00141 -0.01182 -0.00343
Hg5 0.00098 0.00054 -0.00073
Hg6 -0.00417 -0.00273 0.00725
Hg7 0.00044 -0.00219 -0.00106
Hg8 -0.00151 -0.00229 0.00316
Hg9 0.00047 -0.00109 0.00117

Hg2 moved by -0.00189 -0.00304 0.01457; energy -203253.091468
Cl1 0.00028 -0.00003 -0.00172
Cl2 -0.00335 -0.00350 0.00743
Cl3 0.00022 0.00173 0.00093
Cl4 0.00031 -0.00031 -0.00030
Cl5 0.04869 0.00112 0.03699
Cl6 0.00088 0.00138 -0.00178
Cl7 0.04490 0.00633 0.03831
Cl8 -0.00055 0.00001 -0.00172
Cl9 0.00053 0.00191 -0.00073
Cl10 0.00036 -0.00011 -0.00108
Cl11 0.00032 -0.00005 0.00144
Cl12 0.00084 -0.00005 -0.00130
Cl13 -0.00013 -0.00063 -0.00160
Cl14 0.00078 0.00030 0.00008
Cl15 0.00144 0.00124 0.00084
Cl16 -0.00071 0.00011 -0.00092
Cl17 0.00031 0.00157 0.00145
Cl18 -0.00030 -0.00005 -0.00115
Cl19 -0.00241 0.00062 0.00408
Cl20 0.00041 -0.00136 0.00002
Cl21 0.00012 0.00097 -0.00096
Cl22 -0.00042 -0.00200 -0.00070
Cl23 -0.00044 0.00042 -0.00298
Cl24 -0.00043 -0.00072 0.00134
Cl25 0.00103 -0.00007 -0.00069
Cl26 -0.00033 0.00028 -0.00133
Cl27 -0.00027 0.00017 0.00199
K1 0.00055 0.00017 -0.00515
K2 -0.00016 -0.00091 -0.00193
K3 0.00182 -0.00007 0.00274
K4 -0.00039 -0.00009 0.00270
Cs1 -0.00010 0.00082 0.00253
Cs2 0.00043 -0.00071 0.00151
Cs3 0.00089 -0.00147 -0.00084
Au1 -0.00108 0.00002 -0.00058
Au2 -0.00366 0.00176 0.00244
Hg1 0.00001 0.00094 0.00270
Hg2 -0.08223 -0.00538 -0.09330
Hg3 -0.00266 0.00745 0.00064
Hg4 -0.00044 -0.00703 -0.00408
Hg5 0.00086 0.00060 0.00172
Hg6 -0.00190 -0.00174 -0.00066
Hg7 -0.00122 -0.00022 0.00250
Hg8 -0.00351 -0.00299 0.00737
Hg9 0.00067 -0.00044 0.00375

Hg2 moved by 0.00189 0.00304 -0.01457; energy -203253.091480
Cl1 -0.00107 0.00040 0.00097
Cl2 0.00470 0.00243 -0.00716
Cl3 -0.00016 0.00056 -0.00171
Cl4 -0.00013 0.00077 0.00100
Cl5 -0.04907 -0.00176 -0.03623
Cl6 0.00027 0.00086 0.00019
Cl7 -0.04412 -0.00669 -0.03942
Cl8 -0.00018 0.00038 -0.00002
Cl9 -0.00122 -0.00154 -0.00165
Cl10 0.00066 -0.00003 0.00125
Cl11 -0.00095 -0.00039 -0.00174
Cl12 -0.00062 0.00012 0.00242
Cl13 0.00071 -0.00001 0.00069
Cl14 0.00129 0.00016 0.00123
Cl15 0.00233 -0.00147 0.00046
Cl16 -0.00052 0.00010 0.00096
Cl17 -0.00202 -0.00041 -0.00254
Cl18 0.00016 0.00049 0.00118
Cl19 0.00190 -0.00049 -0.00407
Cl20 -0.00018 -0.00126 0.00165
Cl21 -0.00066 0.00031 0.00014
Cl22 -0.00009 0.00076 0.00147
Cl23 0.00143 -0.00018 0.00271
Cl24 0.00046 -0.00010 -0.00026
Cl25 -0.00303 -0.00067 -0.00029
Cl26 0.00069 0.00096 0.00138
Cl27 -0.00126 0.00160 -0.00008
K1 -0.00070 0.00054 0.00467
K2 -0.00009 -0.00109 -0.00035
K3 -0.00160 0.00027 -0.00290
K4 -0.00108 -0.00172 -0.00220
Cs1 -0.00015 0.00044 -0.00165
Cs2 0.00003 -0.00058 -0.00188
Cs3 -0.00092 0.00161 0.00086
Au1 -0.00082 0.00083 -0.00042
Au2 0.00341 -0.00305 -0.00367
Hg1 0.00057 0.00048 -0.00169
Hg2 0.08249 0.00431 0.09241
Hg3 0.00256 -0.00447 -0.00115
Hg4 -0.00061 0.00451 0.00249
Hg5 0.00091 0.00008 -0.00236
Hg6 0.00274 0.00407 0.00441
Hg7 -0.00010 -0.00164 -0.00278
Hg8 0.00352 0.00186 -0.00493
Hg9 0.00053 -0.00135 -0.00137

Hg3 moved by 0.01500 -0.00001 0.00002; energy -203253.090231
Cl1 -0.00044 0.00020 -0.00077
Cl2 0.00205 -0.00249 -0.00025
Cl3 -0.00024 0.00085 -0.00023
Cl4 -0.00007 0.00017 0.00005
Cl5 -0.00204 0.00058 0.00050
Cl6 0.00003 0.00089 -0.00073
Cl7 0.00114 -0.00020 -0.00051
Cl8 -0.00141 0.00016 -0.00061
Cl9 -0.00016 0.00052 -0.00029
Cl10 0.00074 0.00000 0.00031
Cl11 -0.00188 -0.00032 -0.00109
Cl12 -0.00008 -0.00015 0.00037
Cl13 0.00021 -0.00031 -0.00043
Cl14 0.00102 0.00017 0.00056
Cl15 0.00142 -0.00098 0.00062
Cl16 -0.00075 -0.00005 -0.00029
Cl17 0.00122 0.00147 -0.00045
Cl18 -0.00163 0.00008 -0.00114
Cl19 0.00178 0.00158 -0.00208
Cl20 -0.00022 -0.00171 0.00252
Cl21 0.00089 0.00234 -0.00011
Cl22 0.11910 0.00474 0.07510
Cl23 0.00191 0.00097 0.00010
Cl24 -0.00065 -0.00078 0.00017
Cl25 -0.00112 -0.00084 0.00005
Cl26 0.00016 0.00060 -0.00014
Cl27 0.11713 0.00980 0.06660
K1 0.00028 0.00370 0.00150
K2 0.00395 -0.00437 -0.00175
K3 0.00290 -0.00236 0.00026
K4 -0.00081 -0.00090 0.00031
Cs1 -0.00053 0.00061 0.00045
Cs2 -0.00019 0.00122 0.00184
Cs3 -0.00120 -0.00063 0.00181
Au1 -0.00014 0.00121 -0.00042
Au2 0.00040 -0.00039 -0.00089
Hg1 0.00116 0.00049 -0.00037
Hg2 0.00144 -0.00411 -0.00382
Hg3 -0.24442 -0.01112 -0.13923
Hg4 -0.00424 0.00088 -0.00055
Hg5 0.00112 0.00038 -0.00007
Hg6 0.00307 0.00169 0.00037
Hg7 -0.00035 -0.00080 0.00023
Hg8 -0.00242 -0.00216 0.00082
Hg9 0.00187 -0.00059 0.00169

Hg3 moved by -0.01500 0.00001 -0.00002; energy -203253.090234
Cl1 -0.00035 0.00018 0.00002
Cl2 -0.00121 0.00109 0.00116
Cl3 0.00032 0.00144 -0.00054
Cl4 0.00022 0.00028 0.00063
Cl5 0.00324 -0.00101 0.00027
Cl6 0.00111 0.00135 -0.00086
Cl7 -0.00207 -0.00055 -0.00109
Cl8 0.00067 0.00024 -0.00112
Cl9 -0.00053 -0.00015 -0.00214
Cl10 0.00028 -0.00014 -0.00014
Cl11 0.00126 -0.00011 0.00078
Cl12 0.00029 0.00022 0.00074
Cl13 0.00037 -0.00033 -0.00048
Cl14 0.00104 0.00030 0.00073
Cl15 0.00233 0.00079 0.00069
Cl16 -0.00049 0.00026 0.00033
Cl17 -0.00292 -0.00027 -0.00062
Cl18 0.00148 0.00035 0.00116
Cl19 -0.00227 -0.00164 0.00227
Cl20 0.00045 -0.00092 -0.00082
Cl21 -0.00145 -0.00106 -0.00071
Cl22 -0.12563 -0.00635 -0.07958
Cl23 -0.00092 -0.00072 -0.00039
Cl24 0.00068 -0.00004 0.00089
Cl25 -0.00083 0.00010 -0.00101
Cl26 0.00020 0.00064 0.00020
Cl27 -0.11243 -0.00738 -0.05993
K1 -0.00044 -0.00297 -0.00200
K2 -0.00418 0.00235 -0.00052
K3 -0.00264 0.00257 -0.00044
K4 -0.00068 -0.00089 0.00022
Cs1 0.00027 0.00065 0.00043
Cs2 0.00065 -0.00250 -0.00220
Cs3 0.00119 0.00074 -0.00178
Au1 -0.00175 -0.00036 -0.00058
Au2 -0.00044 -0.00106 -0.00049
Hg1 -0.00059 0.00093 0.00139
Hg2 -0.00073 0.00386 0.00295
Hg3 0.24407 0.01395 0.13896
Hg4 0.00322 -0.00351 -0.00110
Hg5 0.00067 0.00031 -0.00056
Hg6 -0.00222 0.00067 0.00344
Hg7 -0.00095 -0.00106 -0.00050
Hg8 0.00236 0.00100 0.00168
Hg9 -0.00066 -0.00120 0.00069

Hg3 moved by -0.00061 0.01499 0.00000; energy -203253.091874
Cl1 -0.00045 0.00015 -0.00033
Cl2 -0.00057 0.00458 0.00214
Cl3 0.00000 0.00074 -0.00044
Cl4 0.00009 0.00014 0.00024
Cl5 0.00190 0.00033 0.00010
Cl6 0.00053 0.00084 -0.00069
Cl7 -0.00042 0.00001 -0.00206
Cl8 0.00061 0.00084 -0.00066
Cl9 -0.00018 0.00054 -0.00056
Cl10 0.00036 -0.00025 -0.00076
Cl11 -0.00091 -0.00032 -0.00035
Cl12 0.00026 0.00008 0.00020
Cl13 0.00026 -0.00029 -0.00038
Cl14 0.00104 0.00025 0.00055
Cl15 0.00236 -0.00168 0.00113
Cl16 -0.00066 0.00008 0.00000
Cl17 -0.00168 -0.00160 -0.00053
Cl18 -0.00043 0.00029 -0.00033
Cl19 0.00007 0.00231 -0.00101
Cl20 -0.00017 -0.00083 0.00183
Cl21 0.00004 -0.00269 -0.00020
Cl22 0.00095 0.00461 0.00169
Cl23 -0.00020 -0.00164 0.00047
Cl24 0.00005 -0.00031 0.00033
Cl25 -0.00103 -0.00211 0.00046
Cl26 0.00014 0.00058 -0.00013
Cl27 0.00207 0.00782 0.00325
K1 0.00140 0.00088 0.00083
K2 -0.00197 -0.00091 -0.00217
K3 -0.00141 0.00007 -0.00140
K4 -0.00078 -0.00084 0.00064
Cs1 -0.00020 0.00069 0.00024
Cs2 0.00115 -0.00057 0.00065
Cs3 -0.00037 -0.00017 -0.00023
Au1 -0.00089 0.00078 -0.00055
Au2 0.00007 -0.00070 -0.00068
Hg1 -0.00136 0.00013 0.00260
Hg2 -0.00307 -0.00343 0.00472
Hg3 -0.00259 -0.02728 -0.00443
Hg4 0.00097 0.00976 -0.00279
Hg5 0.00093 0.00038 -0.00019
Hg6 0.00150 0.00136 0.00072
Hg7 -0.00072 -0.00079 0.00021
Hg8 0.00242 0.00920 -0.00330
Hg9 0.00089 -0.00099 0.00116

Hg3 moved by 0.00061 -0.01499 0.00000; energy -203253.091830
Cl1 -0.00034 0.00023 -0.00043
Cl2 0.00124 -0.00532 -0.00113
Cl3 0.00008 0.00154 -0.00033
Cl4 0.00005 0.00031 0.00044
Cl5 -0.00065 -0.00073 0.00069
Cl6 0.00061 0.00140 -0.00089
Cl7 -0.00052 -0.00075 0.00043
Cl8 -0.00138 -0.00047 -0.00111
Cl9 -0.00051 -0.00017 -0.00187
Cl10 0.00066 0.00011 0.00095
Cl11 0.00029 -0.00013 0.00004
Cl12 -0.00005 -0.00001 0.00092
Cl13 0.00032 -0.00035 -0.00053
Cl14 0.00103 0.00022 0.00074
Cl15 0.00144 0.00145 0.00019
Cl16 -0.00057 0.00013 0.00004
Cl17 -0.00005 0.00276 -0.00058
Cl18 0.00027 0.00014 0.00033
Cl19 -0.00054 -0.00229 0.00099
Cl20 0.00041 -0.00178 -0.00014
Cl21 -0.00053 0.00379 -0.00071
Cl22 -0.00124 -0.00581 -0.00080
Cl23 0.00122 0.00190 -0.00072
Cl24 -0.00002 -0.00051 0.00074
Cl25 -0.00098 0.00138 -0.00144
Cl26 0.00023 0.00065 0.00018
Cl27 -0.00376 -0.00612 -0.00142
K1 -0.00153 -0.00019 -0.00132
K2 0.00174 -0.00103 -0.00008
K3 0.00166 0.00007 0.00121
K4 -0.00072 -0.00096 -0.00011
Cs1 -0.00006 0.00056 0.00063
Cs2 -0.00071 -0.00066 -0.00100
Cs3 0.00036 0.00030 0.00024
Au1 -0.00101 0.00005 -0.00045
Au2 -0.00012 -0.00076 -0.00070
Hg1 0.00200 0.00132 -0.00160
Hg2 0.00371 0.00307 -0.00553
Hg3 0.00249 0.02992 0.00381
Hg4 -0.00208 -0.01234 0.00125
Hg5 0.00087 0.00030 -0.00044
Hg6 -0.00065 0.00101 0.00306
Hg7 -0.00059 -0.00107 -0.00047
Hg8 -0.00239 -0.01039 0.00569
Hg9 0.00033 -0.00079 0.00122

Hg3 moved by -0.00189 -0.00304 0.01457; energy -203253.091511
Cl1 0.00034 0.00027 -0.00244
Cl2 -0.00101 -0.00123 0.00380
Cl3 0.00040 0.00159 -0.00084
Cl4 -0.00012 0.00017 -0.00060
Cl5 0.00101 -0.00110 0.00142
Cl6 0.00135 0.00202 -0.00115
Cl7 -0.00061 -0.00156 -0.00172
Cl8 -0.00052 -0.00057 -0.00127
Cl9 -0.00070 -0.00047 -0.00367
Cl10 0.00035 -0.00038 -0.00080
Cl11 0.00092 0.00043 -0.00020
Cl12 0.00069 -0.00007 -0.00107
Cl13 0.00011 -0.00049 -0.00187
Cl14 0.00077 0.00016 -0.00012
Cl15 0.00291 0.00033 0.00282
Cl16 -0.00080 0.00001 -0.00074
Cl17 -0.00141 0.00191 0.00028
Cl18 -0.00015 0.00000 -0.00077
Cl19 -0.00209 -0.00216 0.00441
Cl20 0.00190 0.00060 -0.00076
Cl21 -0.00116 -0.00013 0.00256
Cl22 0.05109 0.00123 0.04060
Cl23 0.00021 0.00046 -0.00007
Cl24 0.00034 -0.00046 -0.00006
Cl25 0.00000 -0.00041 0.00131
Cl26 -0.00018 0.00045 -0.00109
Cl27 0.05276 0.00442 0.04003
K1 0.00037 0.00136 -0.00037
K2 0.00016 -0.00180 -0.00379
K3 0.00115 -0.00174 -0.00137
K4 -0.00064 -0.00065 0.00173
Cs1 0.00020 0.00031 0.00246
Cs2 0.00077 0.00074 0.00182
Cs3 0.00121 -0.00037 0.00257
Au1 -0.00248 -0.00200 -0.00079
Au2 -0.00029 -0.00104 -0.00077
Hg1 -0.00027 0.00205 0.00223
Hg2 -0.00233 0.00637 0.00054
Hg3 -0.10133 -0.00043 -0.08872
Hg4 -0.00016 -0.00711 -0.00636
Hg5 0.00097 0.00080 0.00143
Hg6 -0.00287 0.00091 0.00666
Hg7 -0.00064 -0.00088 0.00211
Hg8 -0.00049 -0.00081 -0.00121
Hg9 0.00023 -0.00070 0.00386

Hg3 moved by 0.00189 0.00304 -0.01457; energy -203253.091529
Cl1 -0.00113 0.00010 0.00168
Cl2 0.00184 -0.00028 -0.00292
Cl3 -0.00032 0.00070 0.00007
Cl4 0.00027 0.00029 0.00127
Cl5 0.00021 0.00067 -0.00061
Cl6 -0.00022 0.00020 -0.00044
Cl7 -0.00033 0.00079 0.00012
Cl8 -0.00023 0.00096 -0.00050
Cl9 0.00001 0.00083 0.00123
Cl10 0.00067 0.00025 0.00097
Cl11 -0.00152 -0.00086 -0.00010
Cl12 -0.00048 0.00014 0.00218
Cl13 0.00047 -0.00015 0.00096
Cl14 0.00129 0.00031 0.00141
Cl15 0.00086 -0.00052 -0.00149
Cl16 -0.00043 0.00020 0.00078
Cl17 -0.00030 -0.00072 -0.00134
Cl18 -0.00002 0.00043 0.00077
Cl19 0.00127 0.00196 -0.00404
Cl20 -0.00168 -0.00324 0.00243
Cl21 0.00062 0.00142 -0.00335
Cl22 -0.05339 -0.00269 -0.04019
Cl23 0.00079 -0.00022 -0.00023
Cl24 -0.00031 -0.00037 0.00113
Cl25 -0.00196 -0.00032 -0.00230
Cl26 0.00055 0.00079 0.00114
Cl27 -0.05278 -0.00233 -0.03817
K1 -0.00053 -0.00065 -0.00016
K2 -0.00043 -0.00017 0.00151
K3 -0.00087 0.00191 0.00121
K4 -0.00086 -0.00115 -0.00120
Cs1 -0.00047 0.00095 -0.00158
Cs2 -0.00032 -0.00200 -0.00216
Cs3 -0.00120 0.00048 -0.00254
Au1 0.00062 0.00288 -0.00020
Au2 0.00024 -0.00041 -0.00062
Hg1 0.00086 -0.00064 -0.00118
Hg2 0.00299 -0.00655 -0.00144
Hg3 0.10183 0.00367 0.08821
Hg4 -0.00085 0.00441 0.00465
Hg5 0.00083 -0.00011 -0.00206
Hg6 0.00367 0.00145 -0.00282
Hg7 -0.00067 -0.00099 -0.00237
Hg8 0.00043 -0.00033 0.00374
Hg9 0.00100 -0.00109 -0.00147

Hg4 moved by 0.01500 -0.00001 0.00002; energy -203253.090289
Cl1 -0.00056 0.00002 -0.00058
Cl2 0.00207 -0.00223 0.00006
Cl3 -0.00011 0.00083 0.00134
Cl4 -0.00142 0.00015 -0.00079
Cl5 0.00028 -0.00059 0.00081
Cl6 -0.00005 0.00079 -0.00113
Cl7 0.00088 0.00049 -0.00050
Cl8 -0.00207 0.00006 -0.00177
Cl9 -0.00017 0.00028 -0.00087
Cl10 0.00072 0.00010 0.00077
Cl11 -0.00177 -0.00040 -0.00009
Cl12 0.00005 0.00003 0.00015
Cl13 0.00027 -0.00035 -0.00066
Cl14 0.00094 0.00011 0.00037
Cl15 0.11249 0.00967 0.06399
Cl16 -0.00067 0.00005 -0.00007
Cl17 0.11484 -0.00042 0.06841
Cl18 -0.00024 0.00016 -0.00028
Cl19 0.00046 0.00144 -0.00032
Cl20 -0.00016 -0.00154 0.00098
Cl21 0.00133 0.00244 -0.00143
Cl22 0.00145 0.00019 0.00051
Cl23 0.00243 0.00031 0.00025
Cl24 -0.00052 -0.00054 0.00056
Cl25 -0.00372 0.00045 -0.00033
Cl26 0.00006 0.00064 0.00014
Cl27 -0.00065 0.00000 0.00114
K1 0.00244 -0.00208 0.00015
K2 0.00734 -0.00125 -0.00256
K3 0.00041 0.00340 0.00141
K4 -0.00114 -0.00090 0.00024
Cs1 -0.00019 0.00060 0.00047
Cs2 -0.00093 -0.00120 0.00149
Cs3 -0.00043 0.00200 0.00201
Au1 -0.00056 0.00077 -0.00070
Au2 0.00062 -0.00016 -0.00069
Hg1 0.00254 0.00123 -0.00068
Hg2 -0.00141 -0.00213 -0.00100
Hg3 -0.00382 0.00291 -0.00010
Hg4 -0.23624 -0.01023 -0.13102
Hg5 0.00113 0.00037 -0.00007
Hg6 0.00170 0.00099 0.00059
Hg7 0.00065 -0.00066 0.00031
Hg8 0.00087 -0.00502 -0.00212
Hg9 0.00089 -0.00077 0.00158

Hg4 moved by -0.01500 0.00001 -0.00002; energy -203253.090305
Cl1 -0.00023 0.00035 -0.00017
Cl2 -0.00129 0.00077 0.00081
Cl3 0.00019 0.00146 -0.00213
Cl4 0.00157 0.00031 0.00147
Cl5 0.00090 0.00017 -0.00004
Cl6 0.00119 0.00144 -0.00046
Cl7 -0.00181 -0.00125 -0.00110
Cl8 0.00134 0.00034 0.00003
Cl9 -0.00052 0.00009 -0.00155
Cl10 0.00030 -0.00023 -0.00059
Cl11 0.00116 -0.00003 -0.00023
Cl12 0.00016 0.00004 0.00097
Cl13 0.00031 -0.00029 -0.00026
Cl14 0.00112 0.00037 0.00092
Cl15 -0.11473 -0.01065 -0.06742
Cl16 -0.00056 0.00016 0.00010
Cl17 -0.11052 0.00153 -0.06480
Cl18 0.00010 0.00027 0.00031
Cl19 -0.00088 -0.00144 0.00030
Cl20 0.00040 -0.00108 0.00070
Cl21 -0.00180 -0.00109 0.00040
Cl22 -0.00197 -0.00146 0.00025
Cl23 -0.00144 -0.00006 -0.00054
Cl24 0.00055 -0.00028 0.00050
Cl25 0.00175 -0.00118 -0.00064
Cl26 0.00031 0.00059 -0.00009
Cl27 -0.00084 0.00177 0.00080
K1 -0.00260 0.00283 -0.00065
K2 -0.00757 -0.00077 0.00027
K3 -0.00015 -0.00318 -0.00158
K4 -0.00035 -0.00089 0.00029
Cs1 -0.00006 0.00065 0.00040
Cs2 0.00139 -0.00008 -0.00186
Cs3 0.00042 -0.00190 -0.00199
Au1 -0.00133 0.00008 -0.00030
Au2 -0.00066 -0.00129 -0.00070
Hg1 -0.00196 0.00019 0.00169
Hg2 0.00213 0.00183 0.00011
Hg3 0.00365 0.00019 -0.00042
Hg4 0.23510 0.00848 0.12972
Hg5 0.00066 0.00031 -0.00057
Hg6 -0.00084 0.00137 0.00321
Hg7 -0.00195 -0.00121 -0.00058
Hg8 -0.00092 0.00381 0.00460
Hg9 0.00032 -0.00102 0.00079

Hg4 moved by -0.00061 0.01499 0.00000; energy -203253.091842
Cl1 -0.00022 0.00028 -0.00085
Cl2 0.00023 0.00189 0.00107
Cl3 -0.00026 0.00150 0.00056
Cl4 -0.00003 0.00031 0.00015
Cl5 0.00120 -0.00218 0.00161
Cl6 0.00058 0.00118 -0.00104
Cl7 -0.00139 -0.00232 -0.00067
Cl8 -0.00104 0.00023 -0.00129
Cl9 -0.00051 -0.00021 -0.00278
Cl10 0.00063 0.00009 0.00036
Cl11 0.00125 0.00094 0.00046
Cl12 0.00008 -0.00001 0.00050
Cl13 0.00026 -0.00034 -0.00066
Cl14 0.00093 0.00020 0.00059
Cl15 0.00358 0.00462 0.00164
Cl16 -0.00062 0.00010 -0.00010
Cl17 -0.00149 0.00490 -0.00164
Cl18 0.00002 0.00015 -0.00014
Cl19 -0.00102 0.00039 0.00187
Cl20 0.00001 -0.00166 0.00081
Cl21 -0.00073 0.00311 -0.00048
Cl22 -0.00080 -0.00277 0.00072
Cl23 0.00060 0.00049 -0.00143
Cl24 0.00000 -0.00072 0.00057
Cl25 0.00024 0.00005 -0.00078
Cl26 0.00012 0.00066 0.00008
Cl27 -0.00072 -0.00063 0.00151
K1 -0.00145 0.00084 -0.00146
K2 0.00020 -0.00181 -0.00131
K3 0.00159 0.00113 0.00100
K4 -0.00081 -0.00077 0.00022
Cs1 -0.00015 0.00069 0.00097
Cs2 -0.00005 -0.00101 -0.00023
Cs3 0.00133 -0.00028 0.00090
Au1 -0.00084 0.00048 -0.00054
Au2 0.00005 -0.00026 -0.00072
Hg1 0.00102 0.00087 -0.00004
Hg2 0.00160 0.01047 -0.00395
Hg3 0.00233 0.01261 -0.00364
Hg4 -0.00030 -0.02846 -0.00498
Hg5 0.00095 0.00045 -0.00008
Hg6 -0.00262 0.00001 0.00516
Hg7 -0.00051 -0.00113 -0.00006
Hg8 -0.00372 -0.00321 0.00646
Hg9 0.00051 -0.00083 0.00167

Hg4 moved by 0.00061 -0.01499 0.00000; energy -203253.091880
Cl1 -0.00057 0.00010 0.00010
Cl2 0.00067 -0.00389 -0.00025
Cl3 0.00034 0.00076 -0.00134
Cl4 0.00020 0.00014 0.00055
Cl5 0.00002 0.00175 -0.00084
Cl6 0.00056 0.00105 -0.00055
Cl7 0.00044 0.00155 -0.00098
Cl8 0.00030 0.00018 -0.00046
Cl9 -0.00018 0.00058 0.00033
Cl10 0.00040 -0.00022 -0.00020
Cl11 -0.00183 -0.00133 -0.00073
Cl12 0.00013 0.00008 0.00061
Cl13 0.00032 -0.00030 -0.00026
Cl14 0.00113 0.00027 0.00070
Cl15 0.00041 -0.00485 -0.00021
Cl16 -0.00061 0.00011 0.00014
Cl17 -0.00029 -0.00379 0.00047
Cl18 -0.00015 0.00029 0.00016
Cl19 0.00043 0.00010 -0.00164
Cl20 0.00022 -0.00097 0.00088
Cl21 0.00017 -0.00184 -0.00033
Cl22 0.00031 0.00154 0.00008
Cl23 0.00041 -0.00026 0.00117
Cl24 0.00003 -0.00011 0.00049
Cl25 -0.00226 -0.00082 -0.00021
Cl26 0.00025 0.00058 -0.00002
Cl27 -0.00082 0.00243 0.00043
K1 0.00130 -0.00003 0.00097
K2 -0.00044 -0.00027 -0.00096
K3 -0.00136 -0.00087 -0.00118
K4 -0.00069 -0.00102 0.00032
Cs1 -0.00010 0.00057 -0.00009
Cs2 0.00051 -0.00029 -0.00012
Cs3 -0.00132 0.00035 -0.00088
Au1 -0.00105 0.00037 -0.00046
Au2 -0.00009 -0.00118 -0.00067
Hg1 -0.00044 0.00055 0.00107
Hg2 -0.00095 -0.01073 0.00317
Hg3 -0.00239 -0.00956 0.00300
Hg4 -0.00087 0.02600 0.00316
Hg5 0.00084 0.00024 -0.00054
Hg6 0.00340 0.00231 -0.00133
Hg7 -0.00081 -0.00074 -0.00021
Hg8 0.00376 0.00212 -0.00405
Hg9 0.00069 -0.00097 0.00071

Hg4 moved by -0.00189 -0.00304 0.01457; energy -203253.091565
Cl1 0.00010 0.00006 -0.00190
Cl2 -0.00101 -0.00127 0.00390
Cl3 0.00195 0.00303 -0.00242
Cl4 -0.00002 0.00005 -0.00035
Cl5 0.00167 -0.00052 0.00206
Cl6 0.00085 0.00105 -0.00137
Cl7 -0.00083 -0.00014 -0.00078
Cl8 0.00074 0.00063 -0.00111
Cl9 -0.00049 -0.00015 -0.00205
Cl10 0.00020 -0.00042 -0.00187
Cl11 -0.00034 -0.00093 -0.00040
Cl12 0.00094 0.00017 -0.00144
Cl13 -0.00004 -0.00047 -0.00151
Cl14 0.00092 0.00013 -0.00004
Cl15 0.05215 0.00362 0.03969
Cl16 -0.00085 0.00003 -0.00075
Cl17 0.04573 -0.00130 0.03536
Cl18 -0.00023 0.00015 -0.00087
Cl19 -0.00209 0.00014 0.00344
Cl20 0.00042 -0.00094 0.00047
Cl21 0.00012 -0.00158 0.00201
Cl22 -0.00022 0.00063 0.00134
Cl23 0.00039 -0.00117 -0.00107
Cl24 0.00080 0.00037 0.00017
Cl25 -0.00091 -0.00123 0.00059
Cl26 0.00007 0.00040 -0.00149
Cl27 -0.00029 0.00121 0.00285
K1 0.00071 -0.00104 -0.00134
K2 0.00038 -0.00135 -0.00494
K3 0.00052 0.00136 -0.00028
K4 -0.00032 -0.00120 0.00211
Cs1 -0.00006 0.00090 0.00195
Cs2 0.00121 -0.00110 0.00229
Cs3 0.00069 0.00117 0.00180
Au1 -0.00115 0.00012 -0.00064
Au2 -0.00156 -0.00292 -0.00101
Hg1 -0.00213 0.00058 0.00467
Hg2 -0.00033 0.00043 -0.00251
Hg3 0.00021 -0.00282 -0.00546
Hg4 -0.09551 -0.00363 -0.08137
Hg5 0.00090 0.00078 0.00137
Hg6 -0.00056 0.00274 0.00358
Hg7 -0.00115 -0.00072 0.00233
Hg8 -0.00225 0.00601 0.00165
Hg9 0.00066 -0.00088 0.00334

Hg4 moved by 0.00189 0.00304 -0.01457; energy -203253.091578
Cl1 -0.00089 0.00031 0.00115
Cl2 0.00180 -0.00008 -0.00301
Cl3 -0.00186 -0.00073 0.00165
Cl4 0.00018 0.00040 0.00105
Cl5 -0.00049 0.00010 -0.00128
Cl6 0.00029 0.00119 -0.00023
Cl7 -0.00010 -0.00060 -0.00081
Cl8 -0.00150 -0.00024 -0.00064
Cl9 -0.00020 0.00052 -0.00037
Cl10 0.00083 0.00029 0.00206
Cl11 -0.00026 0.00051 0.00012
Cl12 -0.00073 -0.00010 0.00257
Cl13 0.00061 -0.00017 0.00060
Cl14 0.00114 0.00035 0.00133
Cl15 -0.04987 -0.00416 -0.03835
Cl16 -0.00038 0.00019 0.00079
Cl17 -0.04590 0.00255 -0.03625
Cl18 0.00009 0.00028 0.00090
Cl19 0.00160 -0.00013 -0.00350
Cl20 -0.00019 -0.00170 0.00120
Cl21 -0.00043 0.00301 -0.00308
Cl22 -0.00029 -0.00191 -0.00059
Cl23 0.00061 0.00143 0.00078
Cl24 -0.00077 -0.00119 0.00090
Cl25 -0.00109 0.00049 -0.00160
Cl26 0.00030 0.00084 0.00154
Cl27 -0.00121 0.00057 -0.00093
K1 -0.00089 0.00182 0.00083
K2 -0.00059 -0.00069 0.00269
K3 -0.00026 -0.00112 0.00014
K4 -0.00116 -0.00060 -0.00158
Cs1 -0.00020 0.00036 -0.00108
Cs2 -0.00077 -0.00019 -0.00267
Cs3 -0.00069 -0.00108 -0.00180
Au1 -0.00074 0.00073 -0.00036
Au2 0.00149 0.00144 -0.00038
Hg1 0.00275 0.00085 -0.00369
Hg2 0.00105 -0.00075 0.00160
Hg3 -0.00038 0.00595 0.00499
Hg4 0.09418 0.00109 0.07983
Hg5 0.00088 -0.00010 -0.00200
Hg6 0.00139 -0.00036 0.00019
Hg7 -0.00017 -0.00114 -0.00260
Hg8 0.00224 -0.00730 0.00087
Hg9 0.00055 -0.00091 -0.00096

Hg5 moved by 0.01500 -0.00001 0.00002; energy -203253.089617
Cl1 0.00113 0.00060 -0.00093
Cl2 0.00045 -0.00066 0.00001
Cl3 -0.00057 0.00073 -0.00023
Cl4 0.00162 0.00103 0.00025
Cl5 0.00049 -0.00011 0.00093
Cl6 0.00086 0.00115 -0.00040
Cl7 -0.00192 -0.00044 -0.00193
Cl8 -0.00018 0.00029 -0.00071
Cl9 -0.00167 -0.00006 -0.00147
Cl10 -0.00098 0.00006 0.00022
Cl11 -0.00015 -0.00026 -0.00007
Cl12 0.00158 0.00070 0.00026
Cl13 0.00021 -0.00137 -0.00007
Cl14 0.15621 0.03020 0.03076
Cl15 0.00191 -0.00010 0.00060
Cl16 0.16687 0.03950 0.03423
Cl17 -0.00097 0.00039 -0.00077
Cl18 0.00100 0.00082 -0.00008
Cl19 -0.00039 -0.00011 -0.00018
Cl20 -0.00040 -0.00159 0.00085
Cl21 -0.00046 0.00055 -0.00049
Cl22 -0.00040 -0.00084 0.00010
Cl23 -0.00067 0.00018 -0.00092
Cl24 0.00052 -0.00043 0.00002
Cl25 -0.00099 -0.00029 -0.00003
Cl26 -0.00008 -0.00075 0.00035
Cl27 -0.00071 0.00090 0.00090
K1 -0.00066 0.00052 -0.00049
K2 -0.00017 -0.00105 -0.00123
K3 -0.00029 0.00023 -0.00028
K4 0.00321 -0.00369 0.00095
Cs1 0.00457 -0.00144 0.00069
Cs2 -0.00025 0.00117 0.00245
Cs3 -0.00082 0.00198 0.00265
Au1 -0.00034 0.00139 -0.00085
Au2 0.00084 0.00044 -0.00131
Hg1 0.00114 0.00018 -0.00043
Hg2 0.00192 -0.00018 -0.00027
Hg3 0.00015 0.00157 -0.00016
Hg4 -0.00028 -0.00124 -0.00076
Hg5 -0.32744 -0.06903 -0.06515
Hg6 0.00131 0.00122 0.00132
Hg7 -0.00387 -0.00056 -0.00077
Hg8 0.00116 -0.00064 0.00137
Hg9 -0.00247 -0.00096 0.00106

Hg5 moved by -0.01500 0.00001 -0.00002; energy -203253.089589
Cl1 -0.00194 -0.00027 0.00016
Cl2 0.00035 -0.00077 0.00088
Cl3 0.00065 0.00155 -0.00053
Cl4 -0.00148 -0.00058 0.00043
Cl5 0.00069 -0.00031 -0.00016
Cl6 0.00029 0.00109 -0.00115
Cl7 0.00100 -0.00031 0.00034
Cl8 -0.00055 0.00011 -0.00102
Cl9 0.00098 0.00043 -0.00095
Cl10 0.00202 -0.00020 -0.00006
Cl11 -0.00048 -0.00018 -0.00025
Cl12 -0.00134 -0.00062 0.00086
Cl13 0.00037 0.00074 -0.00084
Cl14 -0.16450 -0.03223 -0.03203
Cl15 0.00185 -0.00010 0.00071
Cl16 -0.15790 -0.03633 -0.03155
Cl17 -0.00073 0.00079 -0.00030
Cl18 -0.00114 -0.00039 0.00010
Cl19 -0.00008 0.00013 0.00015
Cl20 0.00064 -0.00103 0.00083
Cl21 -0.00007 0.00074 -0.00032
Cl22 -0.00011 -0.00042 0.00066
Cl23 0.00165 0.00007 0.00063
Cl24 -0.00050 -0.00040 0.00098
Cl25 -0.00097 -0.00045 -0.00094
Cl26 0.00045 0.00198 -0.00029
Cl27 -0.00078 0.00087 0.00104
K1 0.00050 0.00023 -0.00002
K2 -0.00008 -0.00096 -0.00105
K3 0.00055 -0.00002 0.00011
K4 -0.00473 0.00190 -0.00042
Cs1 -0.00480 0.00270 0.00018
Cs2 0.00072 -0.00245 -0.00283
Cs3 0.00080 -0.00187 -0.00262
Au1 -0.00156 -0.00055 -0.00014
Au2 -0.00087 -0.00189 -0.00008
Hg1 -0.00057 0.00124 0.00145
Hg2 -0.00121 -0.00012 -0.00062
Hg3 -0.00030 0.00150 -0.00038
Hg4 -0.00075 -0.00137 -0.00087
Hg5 0.32940 0.06926 0.06448
Hg6 -0.00045 0.00115 0.00248
Hg7 0.00256 -0.00131 0.00051
Hg8 -0.00121 -0.00052 0.00112
Hg9 0.00368 -0.00083 0.00132

Hg5 moved by -0.00061 0.01499 0.00000; energy -203253.091822
Cl1 -0.00112 -0.00321 0.00059
Cl2 0.00049 -0.00068 0.00017
Cl3 0.00008 0.00097 -0.00026
Cl4 -0.00073 -0.00170 0.00099
Cl5 0.00055 -0.00018 0.00034
Cl6 0.00044 0.00228 -0.00004
Cl7 -0.00065 -0.00024 -0.00110
Cl8 -0.00050 -0.00005 -0.00198
Cl9 0.00031 0.00072 -0.00113
Cl10 0.00134 0.00054 0.00027
Cl11 -0.00049 -0.00060 -0.00103
Cl12 -0.00109 -0.00035 0.00213
Cl13 0.00048 -0.00181 0.00046
Cl14 0.02674 0.01146 0.00470
Cl15 0.00184 -0.00011 0.00045
Cl16 0.02981 0.01147 0.00545
Cl17 -0.00091 0.00048 -0.00077
Cl18 -0.00062 -0.00150 0.00061
Cl19 -0.00005 0.00005 -0.00058
Cl20 0.00015 -0.00152 0.00091
Cl21 -0.00008 0.00071 -0.00095
Cl22 -0.00034 -0.00074 0.00014
Cl23 0.00031 0.00028 -0.00033
Cl24 0.00007 0.00076 0.00111
Cl25 -0.00101 -0.00034 -0.00053
Cl26 0.00065 -0.00039 0.00085
Cl27 -0.00076 0.00089 0.00076
K1 -0.00011 0.00034 -0.00029
K2 -0.00011 -0.00107 -0.00066
K3 0.00010 0.00009 -0.00008
K4 -0.00213 -0.00134 -0.00059
Cs1 -0.00125 0.00040 -0.00047
Cs2 0.00134 -0.00016 0.00126
Cs3 0.00118 0.00061 0.00165
Au1 -0.00098 0.00055 -0.00082
Au2 -0.00005 -0.00057 -0.00115
Hg1 -0.00181 0.00030 0.00342
Hg2 0.00060 -0.00033 -0.00018
Hg3 -0.00005 0.00158 0.00022
Hg4 -0.00050 -0.00120 -0.00034
Hg5 -0.05477 -0.03511 -0.01171
Hg6 -0.00109 0.00103 0.00417
Hg7 0.00177 0.00947 -0.00409
Hg8 0.00018 -0.00078 0.00150
Hg9 0.00280 0.00903 -0.00309

Hg5 moved by 0.00061 -0.01499 0.00000; energy -203253.091813
Cl1 0.00044 0.00334 -0.00143
Cl2 0.00032 -0.00075 0.00072
Cl3 0.00000 0.00132 -0.00050
Cl4 0.00090 0.00218 -0.00027
Cl5 0.00064 -0.00024 0.00042
Cl6 0.00072 -0.00005 -0.00157
Cl7 -0.00028 -0.00052 -0.00051
Cl8 -0.00023 0.00045 0.00022
Cl9 -0.00104 -0.00039 -0.00132
Cl10 -0.00027 -0.00063 -0.00006
Cl11 -0.00014 0.00016 0.00073
Cl12 0.00119 0.00078 -0.00088
Cl13 0.00016 0.00115 -0.00136
Cl14 -0.02469 -0.01058 -0.00340
Cl15 0.00192 -0.00010 0.00086
Cl16 -0.03085 -0.01164 -0.00538
Cl17 -0.00078 0.00071 -0.00030
Cl18 0.00046 0.00191 -0.00063
Cl19 -0.00042 -0.00004 0.00055
Cl20 0.00009 -0.00111 0.00076
Cl21 -0.00045 0.00057 0.00014
Cl22 -0.00018 -0.00052 0.00062
Cl23 0.00069 -0.00003 0.00004
Cl24 -0.00007 -0.00158 -0.00001
Cl25 -0.00095 -0.00040 -0.00044
Cl26 -0.00034 0.00165 -0.00081
Cl27 -0.00074 0.00089 0.00118
K1 -0.00005 0.00040 -0.00022
K2 -0.00014 -0.00094 -0.00162
K3 0.00016 0.00013 -0.00009
K4 0.00061 -0.00052 0.00113
Cs1 0.00102 0.00094 0.00133
Cs2 -0.00085 -0.00116 -0.00165
Cs3 -0.00122 -0.00046 -0.00162
Au1 -0.00092 0.00032 -0.00018
Au2 0.00000 -0.00090 -0.00023
Hg1 0.00230 0.00109 -0.00237
Hg2 0.00012 0.00003 -0.00070
Hg3 -0.00010 0.00150 -0.00074
Hg4 -0.00053 -0.00140 -0.00130
Hg5 0.05641 0.03564 0.01098
Hg6 0.00200 0.00137 -0.00040
Hg7 -0.00297 -0.01138 0.00373
Hg8 -0.00023 -0.00038 0.00100
Hg9 -0.00168 -0.01079 0.00556

Hg5 moved by -0.00189 -0.00304 0.01457; energy -203253.091912
Cl1 -0.00125 -0.00024 0.00250
Cl2 0.00110 -0.00032 -0.00107
Cl3 0.00107 0.00256 -0.00038
Cl4 -0.00022 0.00131 0.00098
Cl5 0.00083 -0.00023 -0.00142
Cl6 0.00283 0.00234 -0.00076
Cl7 -0.00054 -0.00053 -0.00109
Cl8 -0.00041 -0.00014 -0.00132
Cl9 0.00051 0.00022 -0.00026
Cl10 0.00145 0.00000 0.00108
Cl11 -0.00037 -0.00041 -0.00053
Cl12 -0.00087 -0.00026 0.00321
Cl13 0.00098 -0.00043 0.00095
Cl14 0.00451 -0.00145 0.00848
Cl15 0.00146 -0.00021 -0.00011
Cl16 0.00109 -0.00125 0.00749
Cl17 -0.00105 0.00056 -0.00125
Cl18 -0.00047 0.00106 0.00050
Cl19 0.00018 -0.00032 -0.00098
Cl20 0.00112 0.00000 0.00071
Cl21 0.00014 0.00037 -0.00140
Cl22 -0.00050 -0.00067 -0.00032
Cl23 0.00043 0.00007 -0.00054
Cl24 0.00194 0.00136 0.00217
Cl25 -0.00091 -0.00047 -0.00220
Cl26 0.00097 0.00029 0.00142
Cl27 -0.00112 0.00076 0.00017
K1 0.00072 -0.00029 0.00162
K2 -0.00009 -0.00078 -0.00002
K3 0.00079 -0.00045 0.00164
K4 -0.00030 -0.00086 -0.00121
Cs1 0.00022 0.00045 -0.00101
Cs2 0.00126 0.00006 0.00020
Cs3 0.00116 0.00101 0.00047
Au1 -0.00298 -0.00292 -0.00044
Au2 -0.00263 -0.00421 -0.00082
Hg1 -0.00117 0.00241 0.00070
Hg2 -0.00080 0.00025 0.00148
Hg3 0.00012 0.00165 0.00142
Hg4 -0.00031 -0.00110 0.00084
Hg5 -0.00665 0.00319 -0.02078
Hg6 -0.00064 0.00226 0.00198
Hg7 -0.00097 -0.00243 -0.00354
Hg8 -0.00108 -0.00027 0.00330
Hg9 0.00046 -0.00194 -0.00189

Hg5 moved by 0.00189 0.00304 -0.01457; energy -203253.091926
Cl1 0.00045 0.00066 -0.00324
Cl2 -0.00030 -0.00111 0.00196
Cl3 -0.00101 -0.00031 -0.00039
Cl4 0.00038 -0.00088 -0.00032
Cl5 0.00034 -0.00019 0.00220
Cl6 -0.00168 -0.00009 -0.00070
Cl7 -0.00040 -0.00022 -0.00052
Cl8 -0.00031 0.00054 -0.00041
Cl9 -0.00123 0.00013 -0.00220
Cl10 -0.00039 -0.00011 -0.00086
Cl11 -0.00026 -0.00003 0.00020
Cl12 0.00109 0.00028 -0.00211
Cl13 -0.00039 -0.00022 -0.00185
Cl14 -0.00205 0.00201 -0.00703
Cl15 0.00230 0.00000 0.00142
Cl16 -0.00273 0.00137 -0.00758
Cl17 -0.00065 0.00062 0.00017
Cl18 0.00033 -0.00061 -0.00045
Cl19 -0.00064 0.00034 0.00094
Cl20 -0.00087 -0.00260 0.00097
Cl21 -0.00068 0.00091 0.00060
Cl22 -0.00001 -0.00058 0.00108
Cl23 0.00056 0.00017 0.00026
Cl24 -0.00189 -0.00221 -0.00133
Cl25 -0.00103 -0.00027 0.00122
Cl26 -0.00061 0.00095 -0.00138
Cl27 -0.00037 0.00102 0.00178
K1 -0.00089 0.00105 -0.00214
K2 -0.00016 -0.00122 -0.00227
K3 -0.00051 0.00065 -0.00180
K4 -0.00118 -0.00098 0.00178
Cs1 -0.00048 0.00085 0.00184
Cs2 -0.00078 -0.00136 -0.00062
Cs3 -0.00120 -0.00089 -0.00040
Au1 0.00104 0.00370 -0.00056
Au2 0.00265 0.00283 -0.00057
Hg1 0.00171 -0.00097 0.00026
Hg2 0.00154 -0.00056 -0.00236
Hg3 -0.00029 0.00142 -0.00196
Hg4 -0.00072 -0.00150 -0.00248
Hg5 0.00842 -0.00250 0.02022
Hg6 0.00152 0.00010 0.00186
Hg7 -0.00032 0.00059 0.00335
Hg8 0.00101 -0.00088 -0.00081
Hg9 0.00074 0.00013 0.00421

Hg6 moved by 0.01500 -0.00001 0.00002; energy -203253.090729
Cl1 -0.00119 -0.00042 0.00199
Cl2 -0.00004 -0.00129 0.00105
Cl3 0.00348 0.00296 -0.00069
Cl4 -0.00082 -0.00066 0.00093
Cl5 0.00207 -0.00039 0.00057
Cl6 0.00050 0.00110 -0.00079
Cl7 -0.00184 -0.00117 -0.00073
Cl8 -0.00038 0.00025 -0.00103
Cl9 0.08247 0.06052 0.07086
Cl10 0.00034 -0.00017 0.00002
Cl11 0.08511 0.05275 0.06104
Cl12 -0.00023 -0.00030 0.00110
Cl13 -0.00149 -0.00065 -0.00095
Cl14 -0.00047 0.00044 0.00065
Cl15 0.00315 0.00027 0.00109
Cl16 0.00070 0.00032 0.00023
Cl17 -0.00344 0.00117 -0.00127
Cl18 0.00056 0.00027 0.00134
Cl19 0.00084 -0.00041 -0.00063
Cl20 -0.00016 -0.00135 0.00091
Cl21 -0.00070 0.00082 -0.00036
Cl22 0.00037 -0.00086 0.00170
Cl23 0.00055 0.00002 -0.00012
Cl24 0.00236 0.00186 0.00074
Cl25 -0.00135 -0.00060 -0.00079
Cl26 0.00138 0.00058 -0.00001
Cl27 -0.00289 0.00082 0.00045
K1 0.00097 0.00160 0.00025
K2 0.00063 -0.00135 0.00199
K3 -0.00007 0.00020 -0.00031
K4 0.00010 -0.00015 0.00096
Cs1 -0.00087 0.00010 0.00216
Cs2 0.00009 -0.00064 -0.00042
Cs3 0.00740 -0.00122 0.00007
Au1 -0.00080 0.00050 -0.00053
Au2 -0.00369 -0.00237 -0.00021
Hg1 0.00077 0.00081 0.00036
Hg2 -0.00141 0.00434 -0.00212
Hg3 0.00258 0.00272 -0.00305
Hg4 0.00076 -0.00427 -0.00227
Hg5 0.00177 -0.00116 -0.00162
Hg6 -0.17832 -0.11720 -0.13002
Hg7 -0.00236 0.00260 -0.00218
Hg8 0.00064 -0.00048 0.00102
Hg9 0.00295 0.00013 -0.00133

Hg6 moved by -0.01500 0.00001 -0.00002; energy -203253.090712
Cl1 0.00038 0.00082 -0.00269
Cl2 0.00085 -0.00015 -0.00016
Cl3 -0.00340 -0.00068 -0.00009
Cl4 0.00097 0.00112 -0.00024
Cl5 -0.00088 -0.00003 0.00021
Cl6 0.00064 0.00114 -0.00079
Cl7 0.00091 0.00041 -0.00088
Cl8 -0.00035 0.00015 -0.00071
Cl9 -0.08096 -0.05716 -0.06973
Cl10 0.00069 0.00004 0.00015
Cl11 -0.08895 -0.05639 -0.06509
Cl12 0.00044 0.00038 0.00002
Cl13 0.00208 0.00001 0.00003
Cl14 0.00257 0.00004 0.00064
Cl15 0.00061 -0.00047 0.00022
Cl16 -0.00194 -0.00011 -0.00020
Cl17 0.00170 0.00002 0.00018
Cl18 -0.00070 0.00017 -0.00133
Cl19 -0.00120 0.00043 0.00038
Cl20 0.00040 -0.00127 0.00077
Cl21 0.00016 0.00046 -0.00045
Cl22 -0.00088 -0.00040 -0.00093
Cl23 0.00044 0.00023 -0.00017
Cl24 -0.00234 -0.00270 0.00032
Cl25 -0.00061 -0.00014 -0.00018
Cl26 -0.00102 0.00066 0.00007
Cl27 0.00139 0.00096 0.00150
K1 -0.00113 -0.00083 -0.00076
K2 -0.00087 -0.00067 -0.00424
K3 0.00033 0.00001 0.00014
K4 -0.00159 -0.00166 -0.00042
Cs1 0.00063 0.00117 -0.00131
Cs2 0.00037 -0.00065 0.00005
Cs3 -0.00742 0.00133 -0.00004
Au1 -0.00110 0.00034 -0.00047
Au2 0.00364 0.00093 -0.00118
Hg1 -0.00020 0.00061 0.00066
Hg2 0.00211 -0.00461 0.00125
Hg3 -0.00272 0.00036 0.00250
Hg4 -0.00177 0.00164 0.00064
Hg5 0.00000 0.00185 0.00100
Hg6 0.18011 0.11976 0.13420
Hg7 0.00107 -0.00449 0.00192
Hg8 -0.00068 -0.00068 0.00148
Hg9 -0.00176 -0.00193 0.00374

Hg6 moved by -0.00061 0.01499 0.00000; energy -203253.091389
Cl1 -0.00071 0.00179 -0.00005
Cl2 0.00012 -0.00128 0.00073
Cl3 -0.00295 -0.00150 -0.00004
Cl4 0.00011 -0.00056 0.00067
Cl5 0.00008 -0.00097 0.00064
Cl6 0.00065 0.00109 -0.00109
Cl7 -0.00004 -0.00146 -0.00059
Cl8 -0.00038 0.00026 -0.00118
Cl9 0.05387 0.04939 0.04869
Cl10 0.00042 -0.00025 -0.00007
Cl11 0.05451 0.04497 0.04235
Cl12 -0.00026 -0.00034 0.00094
Cl13 0.00009 -0.00010 -0.00056
Cl14 0.00008 0.00021 0.00047
Cl15 0.00224 -0.00011 0.00028
Cl16 -0.00054 -0.00019 -0.00045
Cl17 -0.00199 0.00078 -0.00126
Cl18 0.00000 0.00027 -0.00008
Cl19 -0.00005 0.00194 -0.00059
Cl20 0.00007 -0.00119 0.00066
Cl21 -0.00018 0.00063 -0.00092
Cl22 -0.00033 -0.00063 0.00034
Cl23 0.00045 -0.00003 -0.00042
Cl24 -0.00126 -0.00389 0.00024
Cl25 -0.00111 -0.00060 -0.00075
Cl26 -0.00014 0.00052 0.00091
Cl27 -0.00109 0.00110 0.00088
K1 -0.00029 0.00125 -0.00069
K2 0.00011 -0.00112 0.00061
K3 0.00017 0.00028 -0.00003
K4 -0.00126 0.00005 -0.00059
Cs1 -0.00038 -0.00002 0.00193
Cs2 0.00024 -0.00053 0.00001
Cs3 0.00169 -0.00192 -0.00149
Au1 -0.00094 0.00034 -0.00051
Au2 0.00489 0.00440 -0.00188
Hg1 0.00040 0.00081 0.00087
Hg2 0.00189 0.00362 -0.00237
Hg3 0.00032 0.00168 -0.00032
Hg4 -0.00075 -0.00233 0.00057
Hg5 0.00088 0.00022 0.00084
Hg6 -0.11061 -0.09598 -0.08707
Hg7 0.00109 0.00066 -0.00264
Hg8 0.00014 -0.00030 0.00163
Hg9 0.00076 -0.00095 0.00137

Hg6 moved by 0.00061 -0.01499 0.00000; energy -203253.091355
Cl1 -0.00006 -0.00142 -0.00073
Cl2 0.00068 -0.00016 0.00017
Cl3 0.00315 0.00363 -0.00072
Cl4 0.00006 0.00099 0.00001
Cl5 0.00110 0.00056 0.00015
Cl6 0.00050 0.00115 -0.00050
Cl7 -0.00090 0.00074 -0.00101
Cl8 -0.00035 0.00014 -0.00056
Cl9 -0.05267 -0.04865 -0.04942
Cl10 0.00060 0.00011 0.00024
Cl11 -0.05694 -0.04549 -0.04402
Cl12 0.00048 0.00041 0.00017
Cl13 0.00048 -0.00055 -0.00036
Cl14 0.00202 0.00027 0.00082
Cl15 0.00152 -0.00010 0.00104
Cl16 -0.00069 0.00041 0.00047
Cl17 0.00025 0.00040 0.00018
Cl18 -0.00014 0.00016 0.00011
Cl19 -0.00045 -0.00194 0.00059
Cl20 0.00017 -0.00144 0.00102
Cl21 -0.00036 0.00065 0.00010
Cl22 -0.00019 -0.00063 0.00041
Cl23 0.00053 0.00027 0.00013
Cl24 0.00127 0.00310 0.00080
Cl25 -0.00085 -0.00014 -0.00022
Cl26 0.00051 0.00070 -0.00087
Cl27 -0.00040 0.00068 0.00106
K1 0.00012 -0.00048 0.00016
K2 -0.00036 -0.00090 -0.00285
K3 0.00009 -0.00006 -0.00015
K4 -0.00022 -0.00187 0.00115
Cs1 0.00013 0.00129 -0.00108
Cs2 0.00022 -0.00075 -0.00038
Cs3 -0.00171 0.00203 0.00152
Au1 -0.00096 0.00050 -0.00049
Au2 -0.00495 -0.00587 0.00050
Hg1 0.00017 0.00061 0.00015
Hg2 -0.00113 -0.00396 0.00145
Hg3 -0.00048 0.00138 -0.00020
Hg4 -0.00026 -0.00026 -0.00221
Hg5 0.00089 0.00044 -0.00143
Hg6 0.11132 0.09822 0.09054
Hg7 -0.00243 -0.00249 0.00242
Hg8 -0.00019 -0.00085 0.00086
Hg9 0.00045 -0.00084 0.00101

Hg6 moved by -0.00189 -0.00304 0.01457; energy -203253.091590
Cl1 0.00132 0.00156 -0.00139
Cl2 0.00087 -0.00045 -0.00026
Cl3 -0.00071 0.00147 0.00137
Cl4 0.00058 0.00049 0.00238
Cl5 0.00039 0.00151 0.00070
Cl6 0.00081 0.00113 -0.00154
Cl7 -0.00007 -0.00017 0.00181
Cl8 -0.00055 0.00011 -0.00195
Cl9 0.04246 0.03176 0.04244
Cl10 0.00028 -0.00024 -0.00083
Cl11 0.04227 0.02672 0.03951
Cl12 0.00063 0.00027 -0.00038
Cl13 0.00112 -0.00001 -0.00082
Cl14 0.00102 -0.00022 0.00090
Cl15 0.00138 -0.00084 -0.00064
Cl16 -0.00067 -0.00048 -0.00037
Cl17 -0.00026 0.00000 -0.00033
Cl18 -0.00060 0.00013 -0.00211
Cl19 -0.00021 0.00133 0.00154
Cl20 0.00043 -0.00103 -0.00010
Cl21 0.00043 0.00014 -0.00201
Cl22 -0.00120 -0.00040 -0.00171
Cl23 0.00027 -0.00007 -0.00126
Cl24 -0.00058 -0.00039 0.00214
Cl25 -0.00130 -0.00061 -0.00150
Cl26 0.00022 0.00202 -0.00016
Cl27 0.00037 0.00127 0.00070
K1 0.00009 0.00068 -0.00117
K2 0.00078 -0.00052 0.00092
K3 0.00035 0.00016 0.00135
K4 -0.00042 -0.00071 -0.00034
Cs1 0.00068 0.00091 0.00368
Cs2 0.00035 -0.00061 0.00155
Cs3 0.00002 -0.00068 -0.00428
Au1 -0.00106 0.00004 -0.00060
Au2 0.00023 -0.00041 -0.00054
Hg1 0.00009 0.00099 0.00267
Hg2 -0.00086 -0.00667 -0.00356
Hg3 -0.00199 0.00016 0.00439
Hg4 -0.00189 0.00237 0.00128
Hg5 0.00020 0.00278 0.00008
Hg6 -0.08134 -0.05497 -0.08895
Hg7 -0.00245 -0.00627 -0.00159
Hg8 -0.00010 -0.00014 0.00339
Hg9 -0.00138 -0.00207 0.00561

Hg6 moved by 0.00189 0.00304 -0.01457; energy -203253.091544
Cl1 -0.00219 -0.00119 0.00073
Cl2 -0.00006 -0.00099 0.00114
Cl3 0.00076 0.00084 -0.00213
Cl4 -0.00043 -0.00002 -0.00168
Cl5 0.00080 -0.00195 0.00006
Cl6 0.00034 0.00111 -0.00004
Cl7 -0.00086 -0.00060 -0.00343
Cl8 -0.00018 0.00029 0.00022
Cl9 -0.04189 -0.03032 -0.04463
Cl10 0.00074 0.00011 0.00100
Cl11 -0.04396 -0.02794 -0.03968
Cl12 -0.00042 -0.00019 0.00150
Cl13 -0.00052 -0.00062 -0.00008
Cl14 0.00109 0.00069 0.00040
Cl15 0.00239 0.00065 0.00196
Cl16 -0.00057 0.00068 0.00041
Cl17 -0.00151 0.00120 -0.00077
Cl18 0.00046 0.00030 0.00212
Cl19 -0.00003 -0.00125 -0.00177
Cl20 -0.00019 -0.00160 0.00178
Cl21 -0.00097 0.00115 0.00119
Cl22 0.00069 -0.00086 0.00249
Cl23 0.00071 0.00032 0.00097
Cl24 0.00061 -0.00044 -0.00108
Cl25 -0.00066 -0.00013 0.00052
Cl26 0.00014 -0.00077 0.00022
Cl27 -0.00189 0.00050 0.00123
K1 -0.00024 0.00009 0.00068
K2 -0.00103 -0.00151 -0.00315
K3 -0.00010 0.00006 -0.00152
K4 -0.00109 -0.00110 0.00086
Cs1 -0.00091 0.00037 -0.00283
Cs2 0.00011 -0.00068 -0.00193
Cs3 -0.00004 0.00080 0.00431
Au1 -0.00084 0.00081 -0.00040
Au2 -0.00027 -0.00104 -0.00085
Hg1 0.00048 0.00042 -0.00166
Hg2 0.00157 0.00646 0.00274
Hg3 0.00188 0.00293 -0.00496
Hg4 0.00090 -0.00505 -0.00290
Hg5 0.00156 -0.00206 -0.00071
Hg6 0.08187 0.05699 0.09247
Hg7 0.00114 0.00432 0.00129
Hg8 0.00006 -0.00101 -0.00089
Hg9 0.00253 0.00025 -0.00319

Hg7 moved by 0.01500 -0.00001 0.00002; energy -203253.090434
Cl1 0.00063 -0.00087 -0.00045
Cl2 0.00017 -0.00095 0.00044
Cl3 0.00086 0.00179 0.00039
Cl4 0.09615 0.01755 0.06550
Cl5 0.00107 0.00023 0.00142
Cl6 0.00032 0.00071 -0.00062
Cl7 -0.00281 -0.00039 -0.00161
Cl8 -0.00014 0.00045 0.00016
Cl9 -0.00031 -0.00020 -0.00074
Cl10 -0.00153 -0.00030 -0.00090
Cl11 0.00100 0.00027 0.00000
Cl12 0.00367 0.00286 -0.00388
Cl13 -0.00245 0.00040 -0.00038
Cl14 0.00049 -0.00038 0.00073
Cl15 0.00187 -0.00015 0.00072
Cl16 0.00232 0.00108 0.00013
Cl17 -0.00222 0.00073 -0.00133
Cl18 0.00142 0.00056 0.00060
Cl19 -0.00063 0.00017 0.00022
Cl20 -0.00040 -0.00151 0.00070
Cl21 -0.00047 0.00060 -0.00056
Cl22 -0.00028 -0.00069 0.00033
Cl23 0.00031 0.00008 -0.00051
Cl24 0.00166 -0.00070 0.00022
Cl25 -0.00098 -0.00041 -0.00056
Cl26 0.10894 0.01285 0.06210
Cl27 -0.00083 0.00086 0.00083
K1 -0.00103 0.00174 0.00175
K2 -0.00024 -0.00105 -0.00116
K3 0.00005 0.00012 -0.00027
K4 0.00607 -0.00144 -0.00089
Cs1 0.00046 0.00345 0.00164
Cs2 -0.00124 -0.00134 0.00166
Cs3 0.00131 -0.00178 0.00077
Au1 -0.00062 0.00072 -0.00058
Au2 -0.00078 -0.00468 -0.00440
Hg1 0.00335 0.00129 -0.00148
Hg2 0.00217 -0.00118 -0.00099
Hg3 0.00022 0.00148 -0.00022
Hg4 0.00079 -0.00110 -0.00111
Hg5 -0.00232 0.00255 -0.00061
Hg6 -0.00130 0.00287 0.00018
Hg7 -0.21704 -0.03008 -0.11626
Hg8 0.00040 -0.00044 0.00144
Hg9 0.00188 -0.00580 -0.00243

Hg7 moved by -0.01500 0.00001 -0.00002; energy -203253.090461
Cl1 -0.00138 0.00122 -0.00028
Cl2 0.00063 -0.00048 0.00046
Cl3 -0.00074 0.00050 -0.00118
Cl4 -0.10051 -0.01829 -0.06925
Cl5 0.00011 -0.00065 -0.00064
Cl6 0.00083 0.00153 -0.00097
Cl7 0.00186 -0.00036 0.00000
Cl8 -0.00059 -0.00005 -0.00190
Cl9 -0.00038 0.00057 -0.00168
Cl10 0.00256 0.00016 0.00107
Cl11 -0.00162 -0.00071 -0.00032
Cl12 -0.00355 -0.00290 0.00537
Cl13 0.00305 -0.00105 -0.00054
Cl14 0.00156 0.00086 0.00056
Cl15 0.00188 -0.00006 0.00059
Cl16 -0.00355 -0.00087 -0.00009
Cl17 0.00051 0.00045 0.00025
Cl18 -0.00156 -0.00013 -0.00057
Cl19 0.00016 -0.00014 -0.00025
Cl20 0.00064 -0.00111 0.00098
Cl21 -0.00007 0.00068 -0.00026
Cl22 -0.00024 -0.00057 0.00043
Cl23 0.00067 0.00016 0.00022
Cl24 -0.00163 -0.00011 0.00084
Cl25 -0.00098 -0.00033 -0.00041
Cl26 -0.10264 -0.01074 -0.05764
Cl27 -0.00067 0.00092 0.00111
K1 0.00086 -0.00099 -0.00225
K2 -0.00001 -0.00097 -0.00111
K3 0.00021 0.00009 0.00010
K4 -0.00757 -0.00035 0.00143
Cs1 -0.00071 -0.00221 -0.00076
Cs2 0.00171 0.00006 -0.00204
Cs3 -0.00133 0.00189 -0.00075
Au1 -0.00128 0.00012 -0.00041
Au2 0.00078 0.00306 0.00281
Hg1 -0.00278 0.00013 0.00249
Hg2 -0.00145 0.00088 0.00011
Hg3 -0.00038 0.00159 -0.00031
Hg4 -0.00181 -0.00151 -0.00053
Hg5 0.00412 -0.00189 -0.00003
Hg6 0.00214 -0.00050 0.00362
Hg7 0.21426 0.02881 0.11584
Hg8 -0.00045 -0.00072 0.00106
Hg9 -0.00066 0.00405 0.00482

Hg7 moved by -0.00061 0.01499 0.00000; energy -203253.091799
Cl1 0.00034 0.01033 -0.00229
Cl2 0.00064 -0.00063 0.00002
Cl3 -0.00064 0.00188 0.00011
Cl4 0.01107 0.00661 0.00800
Cl5 0.00030 -0.00067 -0.00069
Cl6 0.00048 0.00072 -0.00081
Cl7 0.00054 -0.00055 -0.00037
Cl8 -0.00021 0.00047 -0.00026
Cl9 -0.00117 -0.00069 -0.00089
Cl10 -0.00034 -0.00022 -0.00034
Cl11 -0.00029 0.00028 0.00116
Cl12 0.00082 0.00278 -0.00091
Cl13 0.00221 0.00081 -0.00046
Cl14 0.00227 -0.00118 0.00083
Cl15 0.00178 -0.00006 0.00060
Cl16 -0.00214 -0.00224 -0.00007
Cl17 -0.00106 0.00086 -0.00096
Cl18 -0.00024 0.00050 -0.00196
Cl19 -0.00060 -0.00035 0.00066
Cl20 0.00020 -0.00116 0.00060
Cl21 -0.00028 0.00062 -0.00045
Cl22 -0.00032 -0.00063 0.00028
Cl23 0.00050 0.00000 -0.00033
Cl24 -0.00016 -0.00116 0.00094
Cl25 -0.00107 -0.00041 -0.00081
Cl26 0.01233 0.00617 0.00732
Cl27 -0.00087 0.00076 0.00092
K1 0.00035 0.00046 0.00056
K2 -0.00022 -0.00099 -0.00146
K3 0.00010 0.00020 0.00047
K4 -0.00018 -0.00080 -0.00049
Cs1 0.00137 0.00136 0.00168
Cs2 -0.00010 -0.00092 -0.00061
Cs3 -0.00151 0.00017 -0.00174
Au1 -0.00088 0.00049 -0.00052
Au2 -0.00262 0.00181 0.00270
Hg1 0.00140 0.00087 -0.00066
Hg2 -0.00083 0.00110 0.00042
Hg3 0.00004 0.00168 -0.00017
Hg4 -0.00029 -0.00150 -0.00059
Hg5 0.00138 0.01071 0.00039
Hg6 0.00408 0.00283 -0.00270
Hg7 -0.02118 -0.03566 -0.01747
Hg8 -0.00012 -0.00042 0.00180
Hg9 -0.00485 -0.00421 0.00856

Hg7 moved by 0.00061 -0.01499 0.00000; energy -203253.091830
Cl1 -0.00129 -0.00884 0.00162
Cl2 0.00017 -0.00081 0.00087
Cl3 0.00069 0.00040 -0.00089
Cl4 -0.01085 -0.00610 -0.00730
Cl5 0.00088 0.00025 0.00147
Cl6 0.00067 0.00151 -0.00079
Cl7 -0.00150 -0.00022 -0.00125
Cl8 -0.00052 -0.00007 -0.00147
Cl9 0.00046 0.00106 -0.00154
Cl10 0.00137 0.00007 0.00052
Cl11 -0.00032 -0.00069 -0.00145
Cl12 -0.00057 -0.00268 0.00201
Cl13 -0.00156 -0.00141 -0.00043
Cl14 -0.00017 0.00164 0.00046
Cl15 0.00198 -0.00015 0.00071
Cl16 0.00090 0.00243 0.00009
Cl17 -0.00065 0.00033 -0.00013
Cl18 0.00008 -0.00005 0.00195
Cl19 0.00012 0.00037 -0.00067
Cl20 0.00004 -0.00146 0.00108
Cl21 -0.00026 0.00066 -0.00036
Cl22 -0.00020 -0.00063 0.00048
Cl23 0.00048 0.00024 0.00004
Cl24 0.00018 0.00028 0.00012
Cl25 -0.00089 -0.00033 -0.00017
Cl26 -0.01204 -0.00525 -0.00735
Cl27 -0.00063 0.00101 0.00102
K1 -0.00053 0.00032 -0.00104
K2 -0.00003 -0.00103 -0.00082
K3 0.00016 0.00002 -0.00064
K4 -0.00130 -0.00095 0.00102
Cs1 -0.00159 -0.00015 -0.00080
Cs2 0.00057 -0.00034 0.00022
Cs3 0.00147 -0.00009 0.00174
Au1 -0.00102 0.00035 -0.00047
Au2 0.00272 -0.00333 -0.00424
Hg1 -0.00083 0.00055 0.00166
Hg2 0.00157 -0.00139 -0.00129
Hg3 -0.00019 0.00139 -0.00037
Hg4 -0.00073 -0.00111 -0.00104
Hg5 0.00034 -0.00999 -0.00098
Hg6 -0.00316 -0.00047 0.00642
Hg7 0.01997 0.03306 0.01735
Hg8 0.00007 -0.00074 0.00070
Hg9 0.00595 0.00235 -0.00607

Hg7 moved by -0.00189 -0.00304 0.01457; energy -203253.091514
Cl1 -0.00228 0.00087 0.00389
Cl2 0.00119 -0.00045 -0.00145
Cl3 -0.00068 0.00074 0.00069
Cl4 0.04215 0.00708 0.03743
Cl5 0.00014 -0.00044 -0.00118
Cl6 0.00098 0.00187 -0.00121
Cl7 -0.00058 -0.00089 -0.00149
Cl8 -0.00067 -0.00028 -0.00337
Cl9 0.00022 0.00039 0.00017
Cl10 0.00218 0.00058 0.00018
Cl11 0.00031 0.00106 -0.00048
Cl12 -0.00444 -0.00467 0.00867
Cl13 0.00086 -0.00121 0.00109
Cl14 0.00176 0.00099 0.00198
Cl15 0.00157 -0.00016 -0.00038
Cl16 -0.00060 0.00141 0.00113
Cl17 -0.00125 0.00068 -0.00147
Cl18 -0.00018 -0.00117 -0.00061
Cl19 0.00053 -0.00032 -0.00132
Cl20 0.00051 -0.00138 0.00037
Cl21 0.00053 0.00069 -0.00251
Cl22 -0.00081 -0.00084 -0.00078
Cl23 0.00018 0.00023 -0.00111
Cl24 -0.00010 -0.00054 0.00195
Cl25 -0.00131 -0.00047 -0.00184
Cl26 0.04880 0.00567 0.03393
Cl27 -0.00110 0.00071 0.00004
K1 0.00030 0.00108 0.00207
K2 0.00000 -0.00109 0.00083
K3 0.00028 0.00020 0.00148
K4 -0.00009 -0.00114 -0.00443
Cs1 0.00003 0.00131 -0.00011
Cs2 0.00167 -0.00107 0.00260
Cs3 0.00092 -0.00118 -0.00083
Au1 -0.00128 0.00001 -0.00063
Au2 -0.00274 0.00260 0.00251
Hg1 -0.00337 0.00050 0.00576
Hg2 -0.00029 0.00060 0.00220
Hg3 0.00021 0.00186 0.00207
Hg4 -0.00030 -0.00120 0.00172
Hg5 0.00061 -0.00593 -0.00476
Hg6 -0.00205 -0.00190 0.00084
Hg7 -0.07971 -0.01121 -0.08853
Hg8 -0.00009 -0.00067 0.00368
Hg9 -0.00200 0.00711 0.00121

Hg7 moved by 0.00189 0.00304 -0.01457; energy -203253.091510
Cl1 0.00152 -0.00061 -0.00466
Cl2 -0.00038 -0.00098 0.00233
Cl3 0.00076 0.00155 -0.00147
Cl4 -0.04361 -0.00706 -0.03725
Cl5 0.00104 0.00003 0.00195
Cl6 0.00017 0.00038 -0.00038
Cl7 -0.00037 0.00013 -0.00013
Cl8 -0.00006 0.00067 0.00161
Cl9 -0.00092 -0.00002 -0.00260
Cl10 -0.00113 -0.00071 0.00001
Cl11 -0.00094 -0.00150 0.00014
Cl12 0.00410 0.00444 -0.00694
Cl13 -0.00024 0.00057 -0.00197
Cl14 0.00031 -0.00050 -0.00068
Cl15 0.00218 -0.00004 0.00169
Cl16 -0.00065 -0.00120 -0.00108
Cl17 -0.00047 0.00051 0.00038
Cl18 0.00003 0.00159 0.00064
Cl19 -0.00101 0.00034 0.00129
Cl20 -0.00026 -0.00124 0.00132
Cl21 -0.00106 0.00059 0.00168
Cl22 0.00029 -0.00042 0.00153
Cl23 0.00080 0.00002 0.00082
Cl24 0.00013 -0.00030 -0.00088
Cl25 -0.00065 -0.00027 0.00086
Cl26 -0.04710 -0.00411 -0.03403
Cl27 -0.00039 0.00106 0.00190
K1 -0.00048 -0.00032 -0.00255
K2 -0.00025 -0.00092 -0.00310
K3 -0.00001 0.00001 -0.00165
K4 -0.00142 -0.00062 0.00495
Cs1 -0.00029 -0.00009 0.00096
Cs2 -0.00118 -0.00021 -0.00297
Cs3 -0.00093 0.00127 0.00087
Au1 -0.00063 0.00083 -0.00037
Au2 0.00286 -0.00423 -0.00407
Hg1 0.00388 0.00092 -0.00470
Hg2 0.00102 -0.00090 -0.00307
Hg3 -0.00036 0.00122 -0.00259
Hg4 -0.00071 -0.00141 -0.00334
Hg5 0.00119 0.00652 0.00408
Hg6 0.00294 0.00430 0.00299
Hg7 0.07907 0.01003 0.08853
Hg8 0.00004 -0.00049 -0.00118
Hg9 0.00316 -0.00878 0.00113

Hg8 moved by 0.01500 -0.00001 0.00002; energy -203253.090500
Cl1 -0.00066 0.00006 -0.00029
Cl2 0.00401 0.00117 -0.00471
Cl3 -0.00010 0.00119 -0.00030
Cl4 0.00005 0.00021 0.00028
Cl5 -0.00233 -0.00009 -0.00054
Cl6 0.00041 0.00119 0.00037
Cl7 0.00031 -0.00045 0.00061
Cl8 -0.00041 -0.00010 -0.00049
Cl9 -0.00045 0.00012 -0.00135
Cl10 0.00172 0.00053 0.00013
Cl11 -0.00067 -0.00043 -0.00052
Cl12 -0.00023 0.00007 0.00072
Cl13 0.00097 0.00003 0.00033
Cl14 0.00121 0.00010 0.00109
Cl15 -0.00107 0.00045 0.00071
Cl16 -0.00159 0.00012 -0.00058
Cl17 0.00124 0.00063 -0.00023
Cl18 -0.00255 0.00034 -0.00079
Cl19 -0.00045 -0.00007 0.00030
Cl20 0.00138 -0.00155 0.00064
Cl21 0.00140 -0.00243 -0.00133
Cl22 -0.00065 -0.00157 0.00026
Cl23 0.09809 0.00802 0.06591
Cl24 -0.00019 -0.00042 0.00037
Cl25 0.09690 -0.00156 0.05713
Cl26 0.00006 0.00054 -0.00014
Cl27 0.00092 0.00124 0.00122
K1 -0.00167 -0.00073 0.00292
K2 0.00021 0.00253 0.00002
K3 0.00752 0.00016 -0.00148
K4 -0.00086 -0.00107 0.00015
Cs1 -0.00139 0.00197 0.00237
Cs2 0.00179 -0.00274 0.00069
Cs3 -0.00016 0.00017 -0.00009
Au1 0.00050 -0.00310 -0.00558
Au2 0.00016 -0.00069 -0.00071
Hg1 -0.00133 0.00175 -0.00065
Hg2 0.00350 0.00147 -0.00330
Hg3 -0.00246 0.00382 -0.00058
Hg4 0.00038 -0.00498 -0.00378
Hg5 0.00209 0.00060 -0.00118
Hg6 0.00109 0.00137 0.00194
Hg7 -0.00023 -0.00101 -0.00016
Hg8 -0.20872 -0.00488 -0.10971
Hg9 0.00221 -0.00200 0.00035

Hg8 moved by -0.01500 0.00001 -0.00002; energy -203253.090504
Cl1 -0.00013 0.00031 -0.00046
Cl2 -0.00326 -0.00274 0.00598
Cl3 0.00018 0.00110 -0.00047
Cl4 0.00010 0.00025 0.00040
Cl5 0.00352 -0.00033 0.00131
Cl6 0.00077 0.00107 -0.00197
Cl7 -0.00124 -0.00030 -0.00220
Cl8 -0.00032 0.00050 -0.00124
Cl9 -0.00025 0.00025 -0.00107
Cl10 -0.00070 -0.00067 0.00004
Cl11 0.00004 0.00000 0.00021
Cl12 0.00044 0.00000 0.00040
Cl13 -0.00039 -0.00067 -0.00125
Cl14 0.00085 0.00037 0.00021
Cl15 0.00484 -0.00067 0.00059
Cl16 0.00036 0.00009 0.00062
Cl17 -0.00294 0.00055 -0.00084
Cl18 0.00240 0.00009 0.00081
Cl19 -0.00002 0.00009 -0.00032
Cl20 -0.00114 -0.00107 0.00104
Cl21 -0.00188 0.00366 0.00052
Cl22 0.00013 0.00032 0.00050
Cl23 -0.10190 -0.00827 -0.07073
Cl24 0.00021 -0.00041 0.00070
Cl25 -0.09353 0.00073 -0.05405
Cl26 0.00031 0.00070 0.00020
Cl27 -0.00242 0.00055 0.00073
K1 0.00151 0.00148 -0.00343
K2 -0.00046 -0.00455 -0.00229
K3 -0.00727 0.00005 0.00131
K4 -0.00063 -0.00072 0.00038
Cs1 0.00113 -0.00071 -0.00148
Cs2 -0.00132 0.00144 -0.00106
Cs3 0.00015 -0.00006 0.00012
Au1 -0.00223 0.00372 0.00430
Au2 -0.00021 -0.00075 -0.00067
Hg1 0.00189 -0.00032 0.00167
Hg2 -0.00280 -0.00177 0.00242
Hg3 0.00232 -0.00077 0.00004
Hg4 -0.00140 0.00241 0.00216
Hg5 -0.00028 0.00009 0.00054
Hg6 -0.00023 0.00099 0.00186
Hg7 -0.00108 -0.00085 -0.00011
Hg8 0.20793 0.00467 0.11259
Hg9 -0.00101 0.00020 0.00203

Hg8 moved by -0.00061 0.01499 0.00000; energy -203253.091824
Cl1 -0.00024 0.00017 -0.00075
Cl2 0.00164 0.00116 -0.00161
Cl3 0.00012 0.00138 -0.00051
Cl4 0.00000 0.00022 0.00028
Cl5 -0.00048 -0.00049 0.00024
Cl6 0.00006 0.00196 -0.00062
Cl7 -0.00017 -0.00056 -0.00003
Cl8 -0.00137 -0.00077 -0.00035
Cl9 -0.00041 0.00007 -0.00146
Cl10 0.00054 0.00002 0.00177
Cl11 -0.00045 -0.00034 -0.00055
Cl12 -0.00026 -0.00031 0.00125
Cl13 0.00005 -0.00072 -0.00115
Cl14 0.00098 0.00037 0.00054
Cl15 0.00376 0.00085 0.00063
Cl16 -0.00056 0.00034 -0.00015
Cl17 -0.00099 0.00141 -0.00229
Cl18 0.00107 -0.00002 0.00038
Cl19 0.00006 -0.00094 -0.00047
Cl20 0.00069 -0.00157 0.00034
Cl21 -0.00101 0.01347 -0.00093
Cl22 0.00120 -0.00281 0.00083
Cl23 -0.00056 0.00324 -0.00146
Cl24 0.00001 -0.00041 0.00054
Cl25 -0.00246 0.00391 -0.00158
Cl26 0.00013 0.00049 0.00005
Cl27 -0.00150 -0.00120 -0.00005
K1 -0.00037 0.00022 -0.00096
K2 0.00260 -0.00084 0.00079
K3 0.00046 0.00041 -0.00031
K4 -0.00067 -0.00080 -0.00006
Cs1 0.00031 0.00049 0.00149
Cs2 -0.00135 -0.00055 -0.00192
Cs3 -0.00004 0.00031 0.00049
Au1 -0.00398 0.00145 0.00257
Au2 -0.00007 -0.00087 -0.00074
Hg1 0.00420 0.00315 -0.00462
Hg2 0.00158 0.00155 -0.00228
Hg3 -0.00157 0.01120 0.00136
Hg4 -0.00501 -0.00402 0.00502
Hg5 0.00079 0.00013 -0.00001
Hg6 0.00050 0.00146 0.00242
Hg7 -0.00052 -0.00076 -0.00018
Hg8 0.00371 -0.03171 0.00196
Hg9 -0.00040 0.00025 0.00212

Hg8 moved by 0.00061 -0.01499 0.00000; energy -203253.091846
Cl1 -0.00055 0.00019 0.00000
Cl2 -0.00082 -0.00257 0.00249
Cl3 -0.00004 0.00091 -0.00026
Cl4 0.00015 0.00023 0.00040
Cl5 0.00168 0.00006 0.00055
Cl6 0.00105 0.00027 -0.00098
Cl7 -0.00076 -0.00019 -0.00157
Cl8 0.00061 0.00117 -0.00138
Cl9 -0.00028 0.00030 -0.00097
Cl10 0.00050 -0.00013 -0.00157
Cl11 -0.00017 -0.00010 0.00023
Cl12 0.00046 0.00038 -0.00012
Cl13 0.00053 0.00008 0.00024
Cl14 0.00108 0.00010 0.00076
Cl15 0.00005 -0.00103 0.00070
Cl16 -0.00068 -0.00012 0.00018
Cl17 -0.00073 -0.00021 0.00119
Cl18 -0.00124 0.00044 -0.00037
Cl19 -0.00051 0.00095 0.00044
Cl20 -0.00048 -0.00113 0.00136
Cl21 0.00028 -0.01084 0.00026
Cl22 -0.00168 0.00153 -0.00007
Cl23 0.00173 -0.00313 0.00128
Cl24 0.00001 -0.00042 0.00053
Cl25 0.00039 -0.00476 0.00051
Cl26 0.00023 0.00074 0.00001
Cl27 -0.00001 0.00296 0.00197
K1 0.00023 0.00054 0.00041
K2 -0.00280 -0.00122 -0.00305
K3 -0.00020 -0.00015 0.00013
K4 -0.00082 -0.00099 0.00059
Cs1 -0.00059 0.00080 -0.00058
Cs2 0.00180 -0.00078 0.00153
Cs3 0.00003 -0.00019 -0.00046
Au1 0.00221 -0.00059 -0.00365
Au2 0.00003 -0.00058 -0.00064
Hg1 -0.00355 -0.00174 0.00555
Hg2 -0.00089 -0.00184 0.00138
Hg3 0.00138 -0.00808 -0.00182
Hg4 0.00391 0.00137 -0.00658
Hg5 0.00101 0.00056 -0.00062
Hg6 0.00035 0.00091 0.00138
Hg7 -0.00077 -0.00110 -0.00010
Hg8 -0.00375 0.02949 0.00046
Hg9 0.00162 -0.00204 0.00027

Hg8 moved by -0.00189 -0.00304 0.01457; energy -203253.091510
Cl1 0.00022 0.00007 -0.00224
Cl2 -0.00568 -0.00402 0.01045
Cl3 0.00035 0.00105 -0.00115
Cl4 -0.00021 -0.00004 -0.00083
Cl5 0.00267 0.00009 0.00003
Cl6 0.00019 0.00095 -0.00023
Cl7 -0.00128 -0.00021 -0.00354
Cl8 0.00012 0.00031 0.00056
Cl9 -0.00052 0.00018 -0.00250
Cl10 0.00115 0.00130 -0.00043
Cl11 -0.00052 -0.00045 -0.00095
Cl12 0.00077 -0.00017 -0.00078
Cl13 -0.00013 -0.00066 -0.00184
Cl14 0.00091 0.00027 -0.00032
Cl15 0.00253 -0.00078 0.00199
Cl16 -0.00091 0.00022 -0.00077
Cl17 -0.00112 -0.00094 -0.00147
Cl18 0.00051 -0.00034 -0.00062
Cl19 0.00018 0.00030 -0.00065
Cl20 -0.00005 -0.00081 0.00220
Cl21 -0.00202 0.00038 0.00371
Cl22 0.00086 0.00052 0.00262
Cl23 0.04536 0.00266 0.03713
Cl24 0.00036 -0.00019 -0.00056
Cl25 0.04547 -0.00196 0.03261
Cl26 -0.00034 0.00025 -0.00122
Cl27 -0.00115 0.00247 0.00129
K1 0.00160 0.00020 0.00251
K2 0.00013 0.00023 -0.00221
K3 0.00056 0.00014 -0.00518
K4 -0.00069 -0.00067 0.00217
Cs1 0.00011 0.00156 0.00341
Cs2 0.00110 -0.00230 -0.00077
Cs3 0.00021 -0.00003 0.00172
Au1 -0.00331 0.00181 0.00129
Au2 -0.00015 -0.00109 -0.00069
Hg1 -0.00165 -0.00167 -0.00063
Hg2 -0.00298 -0.00269 0.00574
Hg3 0.00013 -0.00516 -0.00401
Hg4 -0.00301 0.00476 -0.00060
Hg5 0.00089 0.00060 0.00186
Hg6 0.00010 0.00147 0.00398
Hg7 -0.00055 -0.00042 0.00245
Hg8 -0.08023 0.00298 -0.08754
Hg9 0.00003 -0.00017 0.00397

Hg8 moved by 0.00189 0.00304 -0.01457; energy -203253.091472
Cl1 -0.00101 0.00030 0.00148
Cl2 0.00582 0.00220 -0.00881
Cl3 -0.00027 0.00123 0.00038
Cl4 0.00035 0.00049 0.00151
Cl5 -0.00145 -0.00051 0.00076
Cl6 0.00094 0.00128 -0.00137
Cl7 0.00035 -0.00054 0.00192
Cl8 -0.00085 0.00009 -0.00230
Cl9 -0.00017 0.00019 0.00007
Cl10 -0.00013 -0.00144 0.00058
Cl11 -0.00011 0.00001 0.00064
Cl12 -0.00056 0.00023 0.00190
Cl13 0.00072 0.00002 0.00093
Cl14 0.00115 0.00020 0.00162
Cl15 0.00127 0.00058 -0.00065
Cl16 -0.00033 -0.00001 0.00079
Cl17 -0.00059 0.00211 0.00040
Cl18 -0.00069 0.00077 0.00063
Cl19 -0.00064 -0.00027 0.00063
Cl20 0.00030 -0.00182 -0.00052
Cl21 0.00152 0.00075 -0.00453
Cl22 -0.00136 -0.00176 -0.00185
Cl23 -0.04611 -0.00266 -0.03789
Cl24 -0.00034 -0.00064 0.00162
Cl25 -0.04592 0.00137 -0.03354
Cl26 0.00071 0.00099 0.00127
Cl27 -0.00036 -0.00067 0.00065
K1 -0.00172 0.00055 -0.00302
K2 -0.00038 -0.00228 -0.00009
K3 -0.00031 0.00010 0.00500
K4 -0.00080 -0.00112 -0.00164
Cs1 -0.00039 -0.00029 -0.00251
Cs2 -0.00063 0.00098 0.00041
Cs3 -0.00023 0.00014 -0.00169
Au1 0.00160 -0.00109 -0.00241
Au2 0.00011 -0.00036 -0.00070
Hg1 0.00224 0.00312 0.00168
Hg2 0.00364 0.00236 -0.00657
Hg3 -0.00027 0.00814 0.00344
Hg4 0.00194 -0.00728 -0.00106
Hg5 0.00092 0.00009 -0.00249
Hg6 0.00075 0.00090 -0.00018
Hg7 -0.00075 -0.00145 -0.00271
Hg8 0.08085 -0.00336 0.08982
Hg9 0.00119 -0.00163 -0.00159

Hg9 moved by 0.01500 -0.00001 0.00002; energy -203253.090584
Cl1 0.00409 0.00364 -0.00593
Cl2 0.00018 -0.00096 0.00045
Cl3 -0.00064 0.00086 -0.00054
Cl4 0.00209 0.00049 0.00079
Cl5 0.00057 -0.00024 0.00031
Cl6 0.00201 0.00075 -0.00114
Cl7 -0.00065 -0.00043 -0.00105
Cl8 0.00075 0.00070 -0.00085
Cl9 -0.00189 0.00002 -0.00186
Cl10 0.00053 -0.00054 0.00062
Cl11 -0.00007 0.00009 0.00065
Cl12 0.00139 -0.00131 0.00040
Cl13 0.09358 0.01396 0.05925
Cl14 0.00338 0.00140 0.00060
Cl15 0.00183 -0.00013 0.00055
Cl16 -0.00124 -0.00039 -0.00003
Cl17 -0.00088 0.00055 -0.00059
Cl18 0.09435 0.01812 0.07595
Cl19 -0.00043 -0.00001 -0.00012
Cl20 0.00067 -0.00053 0.00141
Cl21 -0.00056 0.00074 -0.00026
Cl22 -0.00167 -0.00059 -0.00038
Cl23 -0.00147 0.00021 -0.00073
Cl24 -0.00023 -0.00092 0.00075
Cl25 -0.00047 0.00009 0.00058
Cl26 -0.00279 0.00137 -0.00004
Cl27 -0.00082 0.00083 0.00098
K1 -0.00016 0.00040 -0.00040
K2 -0.00027 -0.00115 -0.00125
K3 -0.00062 0.00133 0.00178
K4 -0.00003 0.00240 0.00145
Cs1 0.00651 -0.00039 -0.00063
Cs2 0.00159 -0.00233 0.00047
Cs3 -0.00153 -0.00080 0.00179
Au1 -0.00272 -0.00121 -0.00136
Au2 0.00040 -0.00039 -0.00086
Hg1 -0.00154 0.00231 -0.00093
Hg2 0.00074 0.00000 -0.00028
Hg3 0.00118 0.00187 -0.00042
Hg4 -0.00023 -0.00138 -0.00073
Hg5 -0.00218 0.00245 -0.00042
Hg6 0.00278 0.00144 0.00025
Hg7 0.00061 -0.00629 -0.00376
Hg8 0.00158 -0.00152 0.00067
Hg9 -0.19772 -0.03451 -0.12512

Hg9 moved by -0.01500 0.00001 -0.00002; energy -203253.090560
Cl1 -0.00479 -0.00315 0.00479
Cl2 0.00063 -0.00047 0.00044
Cl3 0.00071 0.00142 -0.00023
Cl4 -0.00193 -0.00003 -0.00011
Cl5 0.00060 -0.00018 0.00046
Cl6 -0.00087 0.00147 -0.00045
Cl7 -0.00028 -0.00033 -0.00055
Cl8 -0.00149 -0.00030 -0.00088
Cl9 0.00120 0.00034 -0.00057
Cl10 0.00049 0.00040 -0.00045
Cl11 -0.00056 -0.00053 -0.00096
Cl12 -0.00122 0.00142 0.00070
Cl13 -0.09805 -0.01570 -0.06458
Cl14 -0.00132 -0.00093 0.00070
Cl15 0.00193 -0.00007 0.00077
Cl16 0.00002 0.00059 0.00007
Cl17 -0.00082 0.00063 -0.00048
Cl18 -0.09075 -0.01661 -0.07142
Cl19 -0.00004 0.00003 0.00009
Cl20 -0.00045 -0.00211 0.00029
Cl21 0.00002 0.00054 -0.00056
Cl22 0.00117 -0.00067 0.00115
Cl23 0.00247 0.00004 0.00045
Cl24 0.00025 0.00009 0.00031
Cl25 -0.00150 -0.00083 -0.00156
Cl26 0.00314 -0.00013 0.00010
Cl27 -0.00068 0.00095 0.00096
K1 0.00000 0.00034 -0.00010
K2 0.00003 -0.00086 -0.00103
K3 0.00089 -0.00113 -0.00196
K4 -0.00146 -0.00418 -0.00092
Cs1 -0.00676 0.00164 0.00150
Cs2 -0.00114 0.00105 -0.00084
Cs3 0.00151 0.00091 -0.00175
Au1 0.00082 0.00215 0.00048
Au2 -0.00044 -0.00106 -0.00052
Hg1 0.00213 -0.00089 0.00193
Hg2 -0.00002 -0.00029 -0.00060
Hg3 -0.00135 0.00120 -0.00011
Hg4 -0.00080 -0.00123 -0.00090
Hg5 0.00396 -0.00174 -0.00020
Hg6 -0.00192 0.00093 0.00355
Hg7 -0.00193 0.00438 0.00347
Hg8 -0.00164 0.00037 0.00184
Hg9 0.20025 0.03253 0.12768

Hg9 moved by -0.00061 0.01499 0.00000; energy -203253.091783
Cl1 0.00044 0.00331 -0.00192
Cl2 0.00062 -0.00067 0.00008
Cl3 0.00011 0.00127 -0.00061
Cl4 -0.00001 0.00056 -0.00149
Cl5 0.00049 -0.00025 0.00008
Cl6 0.00062 0.00011 -0.00051
Cl7 -0.00047 -0.00050 -0.00094
Cl8 -0.00036 0.00042 0.00070
Cl9 -0.00105 -0.00002 -0.00146
Cl10 -0.00055 -0.00102 0.00034
Cl11 -0.00012 0.00012 0.00031
Cl12 -0.00076 0.01117 -0.00044
Cl13 0.01600 0.00787 0.01025
Cl14 -0.00011 -0.00208 0.00063
Cl15 0.00181 -0.00021 0.00065
Cl16 0.00078 -0.00136 0.00007
Cl17 -0.00089 0.00059 -0.00062
Cl18 0.01182 0.00690 0.01006
Cl19 -0.00025 0.00001 -0.00006
Cl20 -0.00037 -0.00050 0.00141
Cl21 -0.00061 0.00031 0.00023
Cl22 -0.00065 -0.00039 -0.00009
Cl23 0.00144 -0.00006 0.00029
Cl24 -0.00011 -0.00079 0.00049
Cl25 -0.00129 -0.00087 -0.00156
Cl26 0.00167 0.00139 -0.00030
Cl27 -0.00085 0.00093 0.00090
K1 -0.00011 0.00048 0.00027
K2 -0.00006 -0.00075 -0.00148
K3 0.00052 0.00021 0.00055
K4 0.00070 -0.00036 0.00154
Cs1 0.00033 0.00072 -0.00018
Cs2 -0.00116 -0.00064 -0.00190
Cs3 -0.00044 -0.00019 -0.00031
Au1 -0.00235 0.00145 0.00084
Au2 0.00009 -0.00066 -0.00069
Hg1 0.00427 0.00321 -0.00495
Hg2 0.00028 0.00003 0.00005
Hg3 0.00017 0.00144 -0.00004
Hg4 -0.00040 -0.00123 -0.00077
Hg5 0.00099 0.01015 0.00066
Hg6 0.00137 0.00116 0.00092
Hg7 -0.00560 -0.00417 0.00677
Hg8 -0.00120 0.00056 0.00211
Hg9 -0.02475 -0.03767 -0.01988

Hg9 moved by 0.00061 -0.01499 0.00000; energy -203253.091806
Cl1 -0.00127 -0.00297 0.00120
Cl2 0.00019 -0.00076 0.00082
Cl3 -0.00005 0.00101 -0.00016
Cl4 0.00018 -0.00012 0.00220
Cl5 0.00069 -0.00017 0.00069
Cl6 0.00053 0.00218 -0.00108
Cl7 -0.00046 -0.00025 -0.00066
Cl8 -0.00038 -0.00005 -0.00246
Cl9 0.00035 0.00039 -0.00098
Cl10 0.00160 0.00089 -0.00017
Cl11 -0.00050 -0.00056 -0.00063
Cl12 0.00118 -0.01230 0.00147
Cl13 -0.01543 -0.00817 -0.01113
Cl14 0.00218 0.00257 0.00068
Cl15 0.00195 0.00000 0.00066
Cl16 -0.00205 0.00159 -0.00003
Cl17 -0.00081 0.00059 -0.00045
Cl18 -0.01205 -0.00657 -0.01006
Cl19 -0.00022 0.00001 0.00004
Cl20 0.00063 -0.00212 0.00027
Cl21 0.00008 0.00097 -0.00106
Cl22 0.00016 -0.00087 0.00086
Cl23 -0.00043 0.00031 -0.00056
Cl24 0.00012 -0.00003 0.00059
Cl25 -0.00067 0.00013 0.00057
Cl26 -0.00136 -0.00018 0.00034
Cl27 -0.00065 0.00084 0.00104
K1 -0.00005 0.00027 -0.00077
K2 -0.00019 -0.00127 -0.00079
K3 -0.00024 -0.00003 -0.00075
K4 -0.00222 -0.00138 -0.00102
Cs1 -0.00059 0.00049 0.00105
Cs2 0.00165 -0.00062 0.00154
Cs3 0.00042 0.00029 0.00036
Au1 0.00038 -0.00059 -0.00177
Au2 -0.00013 -0.00079 -0.00069
Hg1 -0.00378 -0.00180 0.00606
Hg2 0.00043 -0.00033 -0.00093
Hg3 -0.00034 0.00164 -0.00050
Hg4 -0.00063 -0.00138 -0.00086
Hg5 0.00086 -0.00950 -0.00134
Hg6 -0.00050 0.00121 0.00290
Hg7 0.00438 0.00236 -0.00714
Hg8 0.00113 -0.00172 0.00038
Hg9 0.02591 0.03680 0.02225

Hg9 moved by -0.00189 -0.00304 0.01457; energy -203253.091429
Cl1 -0.00625 -0.00518 0.00873
Cl2 0.00118 -0.00048 -0.00144
Cl3 0.00036 0.00110 -0.00080
Cl4 -0.00011 -0.00124 -0.00030
Cl5 0.00027 -0.00022 -0.00097
Cl6 0.00060 0.00090 0.00054
Cl7 -0.00076 -0.00035 -0.00180
Cl8 0.00043 0.00160 -0.00103
Cl9 0.00091 0.00076 -0.00129
Cl10 0.00109 0.00013 0.00171
Cl11 -0.00069 -0.00082 -0.00224
Cl12 -0.00170 0.00049 0.00463
Cl13 0.05288 0.00720 0.04084
Cl14 0.00066 0.00170 0.00145
Cl15 0.00144 -0.00030 -0.00027
Cl16 0.00005 0.00101 0.00135
Cl17 -0.00132 0.00041 -0.00167
Cl18 0.05024 0.00936 0.04684
Cl19 0.00070 0.00003 -0.00220
Cl20 -0.00022 -0.00184 0.00160
Cl21 0.00031 0.00035 -0.00161
Cl22 -0.00075 -0.00053 -0.00064
Cl23 0.00036 -0.00025 -0.00054
Cl24 0.00045 0.00025 0.00014
Cl25 -0.00145 -0.00074 -0.00215
Cl26 0.00082 -0.00024 0.00126
Cl27 -0.00100 0.00085 -0.00010
K1 0.00008 0.00049 0.00137
K2 -0.00007 -0.00101 0.00066
K3 0.00044 0.00079 0.00237
K4 -0.00054 0.00007 -0.00013
Cs1 0.00022 0.00026 -0.00429
Cs2 0.00126 -0.00203 -0.00109
Cs3 0.00149 -0.00049 0.00297
Au1 -0.00317 0.00269 0.00163
Au2 -0.00034 -0.00105 -0.00080
Hg1 -0.00212 -0.00218 -0.00115
Hg2 0.00034 -0.00018 0.00200
Hg3 0.00017 0.00150 0.00243
Hg4 -0.00020 -0.00083 0.00146
Hg5 0.00117 -0.00610 -0.00443
Hg6 -0.00253 0.00123 0.00641
Hg7 -0.00330 0.00735 -0.00001
Hg8 -0.00083 0.00018 0.00400
Hg9 -0.09055 -0.01468 -0.10346

Hg9 moved by 0.00189 0.00304 -0.01457; energy -203253.091392
Cl1 0.00613 0.00591 -0.01017
Cl2 -0.00037 -0.00094 0.00234
Cl3 -0.00030 0.00117 0.00003
Cl4 0.00027 0.00171 0.00098
Cl5 0.00091 -0.00020 0.00174
Cl6 0.00053 0.00135 -0.00213
Cl7 -0.00016 -0.00041 0.00020
Cl8 -0.00116 -0.00120 -0.00069
Cl9 -0.00162 -0.00040 -0.00115
Cl10 -0.00007 -0.00027 -0.00154
Cl11 0.00006 0.00039 0.00194
Cl12 0.00189 -0.00031 -0.00351
Cl13 -0.05398 -0.00832 -0.04181
Cl14 0.00142 -0.00123 -0.00017
Cl15 0.00232 0.00010 0.00159
Cl16 -0.00128 -0.00081 -0.00133
Cl17 -0.00038 0.00077 0.00060
Cl18 -0.04830 -0.00836 -0.04590
Cl19 -0.00117 -0.00002 0.00219
Cl20 0.00044 -0.00080 0.00009
Cl21 -0.00084 0.00093 0.00080
Cl22 0.00026 -0.00074 0.00142
Cl23 0.00065 0.00050 0.00026
Cl24 -0.00043 -0.00108 0.00093
Cl25 -0.00051 -0.00001 0.00118
Cl26 -0.00049 0.00147 -0.00123
Cl27 -0.00049 0.00093 0.00204
K1 -0.00024 0.00025 -0.00187
K2 -0.00018 -0.00101 -0.00294
K3 -0.00016 -0.00060 -0.00257
K4 -0.00095 -0.00183 0.00069
Cs1 -0.00047 0.00097 0.00518
Cs2 -0.00080 0.00076 0.00071
Cs3 -0.00153 0.00060 -0.00295
Au1 0.00116 -0.00171 -0.00248
Au2 0.00031 -0.00040 -0.00059
Hg1 0.00267 0.00357 0.00213
Hg2 0.00037 -0.00012 -0.00289
Hg3 -0.00035 0.00157 -0.00297
Hg4 -0.00083 -0.00178 -0.00310
Hg5 0.00061 0.00687 0.00384
Hg6 0.00342 0.00114 -0.00264
Hg7 0.00204 -0.00934 -0.00023
Hg8 0.00076 -0.00134 -0.00152
Hg9 0.09086 0.01222 0.10549
```

The force constants are Φ(iα, jβ) = −ΔF(jβ)/Δu(iα), with the forces at rest taken off. In the first cell the force on Cl1 changes by -0.02870 eV/Å along its shift, so its spring that way is 0.02870/0.015 = 1.914 eV/Å² from this one sense. The two senses are averaged, and symmetry supplies the other atoms.

An exact Φ is symmetric, and each row sums to zero over the atoms, since moving the whole crystal costs nothing. The raw one is asymmetric by 0.00026 eV/Å² in root mean square and 0.0056 at most, and its sums miss zero by up to 0.00072. Both faults were taken out. That repair, weighted by the masses and applied to a mode's eigenvector, measures the mode's noise, which is taken as no less than the root-mean-square asymmetry divided by the mode's mean mass, weighted by the squared displacements. For the lowest mode its size is 6.48e-06 eV/Å²/amu, which is worth 521.47 × √6.48e-06 = 1.3 cm⁻¹. A mode whose frequency is under its own noise can't be told from zero.

Each site's own block of Φ gives the springs that hold it when all other atoms stand still, and the frequencies at which it would rattle alone:

| Site | Atoms | Principal springs (eV/Å²) | Lone frequencies (cm⁻¹) |
| --- | --- | --- | --- |
| Cl1 | 1 | 1.61 2.33 2.85 | 111 134 148 |
| Cl2 | 1 | 1.17 2.58 3.66 | 95 141 168 |
| Cl3 | 1 | 1.15 1.81 11.62 | 94 118 299 |
| Cl4 | 1 | 1.32 2.15 10.06 | 101 128 278 |
| Cl5 | 1 | 0.72 2.12 9.99 | 74 128 277 |
| Cl6 | 1 | 1.40 1.54 11.71 | 104 109 300 |
| Cl7 | 1 | 1.57 2.33 9.97 | 110 134 277 |
| Cl8 | 1 | 1.16 2.74 11.92 | 94 145 302 |
| Cl9 | 1 | 0.94 2.35 12.89 | 85 134 314 |
| Cl10 | 1 | 0.97 2.19 12.11 | 86 130 305 |
| Cl11 | 1 | 0.99 1.83 12.87 | 87 119 314 |
| Cl12 | 1 | 1.47 2.89 3.02 | 106 149 152 |
| Cl13 | 1 | 1.20 2.49 10.20 | 96 138 280 |
| Cl14 | 1 | 1.14 2.01 11.97 | 94 124 303 |
| Cl15 | 1 | 0.68 1.77 10.98 | 72 117 290 |
| Cl16 | 1 | 1.13 2.40 12.23 | 93 136 306 |
| Cl17 | 1 | 1.32 2.38 10.81 | 100 135 288 |
| Cl18 | 1 | 1.28 1.90 10.44 | 99 121 283 |
| Cl19 | 1 | 1.25 2.29 2.96 | 98 132 151 |
| Cl20 | 1 | 1.01 1.72 12.13 | 88 115 305 |
| Cl21 | 1 | 1.75 1.98 2.76 | 116 123 146 |
| Cl22 | 1 | 0.79 2.49 11.90 | 78 138 302 |
| Cl23 | 1 | 1.60 2.43 9.82 | 111 136 274 |
| Cl24 | 1 | 1.47 1.97 11.34 | 106 123 295 |
| Cl25 | 1 | 1.36 2.18 9.19 | 102 129 265 |
| Cl26 | 1 | 1.25 2.16 10.18 | 98 129 279 |
| Cl27 | 1 | 0.70 2.54 10.83 | 73 140 288 |
| K1 | 1 | 1.16 1.84 2.24 | 90 113 125 |
| K2 | 1 | 1.25 2.09 3.08 | 93 121 146 |
| K3 | 1 | 1.05 1.75 2.26 | 86 110 125 |
| K4 | 1 | 0.97 1.62 1.97 | 82 106 117 |
| Cs1 | 1 | 1.37 2.60 3.34 | 53 73 83 |
| Cs2 | 1 | 0.79 1.73 2.92 | 40 60 77 |
| Cs3 | 1 | 0.81 1.82 2.64 | 41 61 73 |
| Au1 | 1 | 2.57 3.08 21.17 | 60 65 171 |
| Au2 | 1 | 2.40 3.52 20.56 | 58 70 168 |
| Hg1 | 1 | 1.15 1.69 23.79 | 39 48 180 |
| Hg2 | 1 | 1.92 2.52 19.48 | 51 58 163 |
| Hg3 | 1 | 1.54 1.92 22.16 | 46 51 173 |
| Hg4 | 1 | 1.38 1.91 21.04 | 43 51 169 |
| Hg5 | 1 | 1.26 1.51 23.83 | 41 45 180 |
| Hg6 | 1 | 1.06 1.48 24.89 | 38 45 184 |
| Hg7 | 1 | 1.96 2.47 19.70 | 52 58 163 |
| Hg8 | 1 | 2.04 2.36 18.63 | 53 57 159 |
| Hg9 | 1 | 2.10 2.23 20.13 | 53 55 165 |

#### The modes

Dividing Φ by the square roots of the two masses gives the dynamical matrix, whose eigenvalues are the squared frequencies. Three are the crystal's rigid translations, which leaves 132 optical modes. The matrix was first split by the point group's representations, so that each mode has a label however close two frequencies lie. By symmetry the optical modes are 132A, allowed in both Raman and infrared spectra.

For the highest mode the eigenvalue is 0.4922 eV/Å²/amu, and 521.47 × √0.4922 = 365.8 cm⁻¹. These are transverse frequencies, without the field of a long polar wave. The number of atoms that take part is the inverse of the sum of the squares of their shares of the kinetic energy.

| Mode | cm⁻¹ | THz | Symmetry | Allowed in | Atoms taking part | Kinetic energy and motion |
| --- | --- | --- | --- | --- | --- | --- |
| 1 | 16.9 | 0.51 | A | Raman and infrared | 2.7 | Hg 75%, Cl 16% |
| 2 | 18.8 | 0.56 | A | Raman and infrared | 7.6 | Hg 64%, Cl 19% |
| 3 | 20.0 | 0.60 | A | Raman and infrared | 9.6 | Hg 60%, Cl 20%, Cs 17% |
| 4 | 20.5 | 0.62 | A | Raman and infrared | 16.9 | Hg 34%, Cl 28%, Au 22% |
| 5 | 22.8 | 0.68 | A | Raman and infrared | 15.2 | Hg 45%, Cl 23%, Au 18% |
| 6 | 24.4 | 0.73 | A | Raman and infrared | 13.2 | Hg 29%, Au 28%, Cl 24% |
| 7 | 25.1 | 0.75 | A | Raman and infrared | 12.6 | Hg 39%, Au 29%, Cl 22% |
| 8 | 26.6 | 0.80 | A | Raman and infrared | 15.6 | Hg 57%, Cl 20% |
| 9 | 27.3 | 0.82 | A | Raman and infrared | 12.2 | Hg 54%, Cs 20% |
| 10 | 28.0 | 0.84 | A | Raman and infrared | 15.1 | Hg 48%, Au 21%, Cl 20% |
| 11 | 29.1 | 0.87 | A | Raman and infrared | 18.0 | Hg 43%, Cl 23%, Au 16% |
| 12 | 30.5 | 0.91 | A | Raman and infrared | 11.6 | Hg 57%, Cs 20%, Cl 17% |
| 13 | 32.2 | 0.97 | A | Raman and infrared | 13.3 | Hg 68%, Cl 18% |
| 14 | 33.0 | 0.99 | A | Raman and infrared | 9.8 | Hg 58%, Cl 20% |
| 15 | 35.0 | 1.05 | A | Raman and infrared | 8.8 | Hg 49%, Cs 34% |
| 16 | 35.3 | 1.06 | A | Raman and infrared | 10.2 | Hg 69%, Cl 18% |
| 17 | 36.8 | 1.10 | A | Raman and infrared | 12.5 | Hg 59%, Cl 23% |
| 18 | 37.1 | 1.11 | A | Raman and infrared | 13.8 | Hg 60% |
| 19 | 38.0 | 1.14 | A | Raman and infrared | 16.4 | Hg 50%, Cl 27% |
| 20 | 39.0 | 1.17 | A | Raman and infrared | 15.2 | Hg 53%, Cl 18%, Au 16% |
| 21 | 40.1 | 1.20 | A | Raman and infrared | 18.5 | Hg 55%, Cl 18% |
| 22 | 40.5 | 1.21 | A | Raman and infrared | 16.9 | Hg 48%, Cs 24%, Cl 17% |
| 23 | 41.5 | 1.24 | A | Raman and infrared | 14.6 | Hg 57%, Cl 21% |
| 24 | 41.9 | 1.26 | A | Raman and infrared | 12.7 | Hg 61%, Cl 18%, Au 16% |
| 25 | 43.0 | 1.29 | A | Raman and infrared | 17.7 | Hg 51%, Cl 24% |
| 26 | 44.4 | 1.33 | A | Raman and infrared | 12.5 | Hg 44%, Au 21%, Cl 20% |
| 27 | 44.9 | 1.35 | A | Raman and infrared | 13.3 | Hg 56%, Cl 20%, Cs 16% |
| 28 | 45.1 | 1.35 | A | Raman and infrared | 17.7 | Hg 53%, Cl 23% |
| 29 | 46.9 | 1.40 | A | Raman and infrared | 17.2 | Hg 42%, Cl 35% |
| 30 | 47.5 | 1.42 | A | Raman and infrared | 12.4 | Hg 44%, Cl 21%, Cs 21% |
| 31 | 48.8 | 1.46 | A | Raman and infrared | 18.3 | Hg 37%, Cl 27%, Cs 21% |
| 32 | 49.6 | 1.49 | A | Raman and infrared | 17.3 | Hg 37%, Cl 34%, Cs 21% |
| 33 | 51.0 | 1.53 | A | Raman and infrared | 22.4 | Hg 38%, Cl 35% |
| 34 | 52.3 | 1.57 | A | Raman and infrared | 14.7 | Hg 34%, Cl 24%, Cs 18% |
| 35 | 53.1 | 1.59 | A | Raman and infrared | 12.4 | Hg 35%, Cl 27%, Cs 22% |
| 36 | 53.8 | 1.61 | A | Raman and infrared | 13.3 | Hg 40%, Cl 26%, Cs 23% |
| 37 | 54.9 | 1.65 | A | Raman and infrared | 23.6 | Cl 38%, Hg 25%, Cs 18% |
| 38 | 55.8 | 1.67 | A | Raman and infrared | 18.0 | Cl 45%, Hg 26%, Cs 21% |
| 39 | 57.9 | 1.74 | A | Raman and infrared | 17.0 | Cl 39%, Cs 24%, Hg 20% |
| 40 | 58.9 | 1.77 | A | Raman and infrared | 16.6 | Cl 52%, Hg 32% |
| 41 | 59.5 | 1.78 | A | Raman and infrared | 12.5 | Hg 45%, Cl 29% |
| 42 | 61.4 | 1.84 | A | Raman and infrared | 20.5 | Cl 43%, Hg 25%, Cs 17% |
| 43 | 63.6 | 1.91 | A | Raman and infrared | 22.5 | Cl 47%, Hg 30% |
| 44 | 63.9 | 1.91 | A | Raman and infrared | 16.5 | Cl 56%, Hg 19% |
| 45 | 65.2 | 1.95 | A | Raman and infrared | 22.7 | Cl 53%, Hg 22% |
| 46 | 66.8 | 2.00 | A | Raman and infrared | 20.1 | Cl 60%, Hg 23% |
| 47 | 69.1 | 2.07 | A | Raman and infrared | 25.2 | Cl 54%, K 18%, Hg 15% |
| 48 | 70.1 | 2.10 | A | Raman and infrared | 23.1 | Cl 46%, Hg 29% |
| 49 | 71.0 | 2.13 | A | Raman and infrared | 19.9 | Cl 52%, Hg 21%, Cs 15% |
| 50 | 74.3 | 2.23 | A | Raman and infrared | 17.5 | Cl 55% |
| 51 | 76.1 | 2.28 | A | Raman and infrared | 23.7 | Cl 61% |
| 52 | 77.3 | 2.32 | A | Raman and infrared | 17.1 | Cl 54%, K 25% |
| 53 | 79.6 | 2.39 | A | Raman and infrared | 19.6 | Cl 64% |
| 54 | 83.4 | 2.50 | A | Raman and infrared | 24.5 | Cl 69%, K 17% |
| 55 | 83.9 | 2.52 | A | Raman and infrared | 16.2 | Cl 71%, K 17% |
| 56 | 85.9 | 2.58 | A | Raman and infrared | 16.3 | Cl 69%, K 23% |
| 57 | 87.1 | 2.61 | A | Raman and infrared | 20.3 | Cl 74% |
| 58 | 87.6 | 2.63 | A | Raman and infrared | 14.6 | Cl 45%, K 33% |
| 59 | 88.0 | 2.64 | A | Raman and infrared | 19.2 | Cl 66%, K 23% |
| 60 | 91.8 | 2.75 | A | Raman and infrared | 18.3 | Cl 43%, K 39% |
| 61 | 92.0 | 2.76 | A | Raman and infrared | 23.2 | Cl 71%, K 19% |
| 62 | 93.4 | 2.80 | A | Raman and infrared | 14.7 | Cl 65%, K 26% |
| 63 | 94.5 | 2.83 | A | Raman and infrared | 23.3 | Cl 71% |
| 64 | 97.0 | 2.91 | A | Raman and infrared | 16.7 | Cl 65%, K 23% |
| 65 | 98.4 | 2.95 | A | Raman and infrared | 21.4 | Cl 65%, K 21% |
| 66 | 99.4 | 2.98 | A | Raman and infrared | 20.5 | Cl 72%, K 18% |
| 67 | 101.7 | 3.05 | A | Raman and infrared | 16.2 | Cl 77% |
| 68 | 104.0 | 3.12 | A | Raman and infrared | 19.6 | Cl 73%, K 17% |
| 69 | 105.1 | 3.15 | A | Raman and infrared | 14.7 | Cl 83% |
| 70 | 106.2 | 3.18 | A | Raman and infrared | 23.1 | Cl 77% |
| 71 | 107.5 | 3.22 | A | Raman and infrared | 22.1 | Cl 83% |
| 72 | 110.0 | 3.30 | A | Raman and infrared | 26.5 | Cl 76% |
| 73 | 110.9 | 3.32 | A | Raman and infrared | 14.8 | Cl 83% |
| 74 | 112.2 | 3.36 | A | Raman and infrared | 17.1 | Cl 81% |
| 75 | 113.0 | 3.39 | A | Raman and infrared | 17.7 | Cl 90% |
| 76 | 114.2 | 3.42 | A | Raman and infrared | 20.2 | Cl 80% |
| 77 | 115.6 | 3.47 | A | Raman and infrared | 18.3 | Cl 91% |
| 78 | 117.8 | 3.53 | A | Raman and infrared | 18.6 | Cl 76%, K 17% |
| 79 | 119.7 | 3.59 | A | Raman and infrared | 16.5 | Cl 72%, K 23% |
| 80 | 121.3 | 3.64 | A | Raman and infrared | 20.6 | Cl 74%, K 19% |
| 81 | 121.9 | 3.65 | A | Raman and infrared | 13.8 | Cl 74%, K 19% |
| 82 | 122.6 | 3.68 | A | Raman and infrared | 22.4 | Cl 88% |
| 83 | 126.3 | 3.79 | A | Raman and infrared | 18.5 | Cl 79% |
| 84 | 127.8 | 3.83 | A | Raman and infrared | 15.6 | Cl 73%, K 23% |
| 85 | 128.5 | 3.85 | A | Raman and infrared | 18.0 | Cl 84% |
| 86 | 130.9 | 3.92 | A | Raman and infrared | 19.2 | Cl 85% |
| 87 | 131.1 | 3.93 | A | Raman and infrared | 18.8 | Cl 84% |
| 88 | 132.5 | 3.97 | A | Raman and infrared | 20.3 | Cl 82% |
| 89 | 135.3 | 4.06 | A | Raman and infrared | 18.9 | Cl 79%, K 19% |
| 90 | 135.9 | 4.07 | A | Raman and infrared | 13.0 | Cl 71%, K 26% |
| 91 | 137.1 | 4.11 | A | Raman and infrared | 15.8 | Cl 88% |
| 92 | 138.0 | 4.14 | A | Raman and infrared | 13.8 | Cl 89% |
| 93 | 142.0 | 4.26 | A | Raman and infrared | 14.5 | Cl 87% |
| 94 | 142.8 | 4.28 | A | Raman and infrared | 13.8 | Cl 86% |
| 95 | 144.0 | 4.32 | A | Raman and infrared | 19.4 | Cl 86% |
| 96 | 144.7 | 4.34 | A | Raman and infrared | 17.9 | Cl 82% |
| 97 | 146.7 | 4.40 | A | Raman and infrared | 14.7 | Cl 92% |
| 98 | 149.5 | 4.48 | A | Raman and infrared | 13.9 | Cl 90% |
| 99 | 150.6 | 4.52 | A | Raman and infrared | 12.2 | Cl 85% |
| 100 | 153.7 | 4.61 | A | Raman and infrared | 19.0 | Cl 80%, K 18% |
| 101 | 155.7 | 4.67 | A | Raman and infrared | 10.4 | Cl 81%, K 18% |
| 102 | 157.3 | 4.72 | A | Raman and infrared | 12.3 | Cl 84%, K 15% |
| 103 | 158.5 | 4.75 | A | Raman and infrared | 8.1 | Cl 91% |
| 104 | 160.2 | 4.80 | A | Raman and infrared | 19.6 | Cl 81%, K 15% |
| 105 | 165.3 | 4.95 | A | Raman and infrared | 8.3 | Cl 93% |
| 106 | 165.7 | 4.97 | A | Raman and infrared | 5.4 | Cl 91% |
| 107 | 167.7 | 5.03 | A | Raman and infrared | 8.1 | Cl 88% |
| 108 | 169.8 | 5.09 | A | Raman and infrared | 7.4 | Cl 78%, K 21% |
| 109 | 176.9 | 5.30 | A | Raman and infrared | 5.2 | Cl 90% |
| 110 | 183.3 | 5.49 | A | Raman and infrared | 3.1 | Cl 56%, K 43% |
| 111 | 263.7 | 7.91 | A | Raman and infrared | 3.6 | Cl 99%; stretches Hg–Cl |
| 112 | 267.9 | 8.03 | A | Raman and infrared | 5.8 | Cl 100%; stretches Hg–Cl |
| 113 | 274.8 | 8.24 | A | Raman and infrared | 7.4 | Cl 99%; stretches Hg–Cl |
| 114 | 279.4 | 8.38 | A | Raman and infrared | 5.3 | Cl 100%; stretches Hg–Cl |
| 115 | 286.3 | 8.58 | A | Raman and infrared | 3.3 | Cl 100%; stretches Hg–Cl |
| 116 | 291.8 | 8.75 | A | Raman and infrared | 3.6 | Cl 99%; stretches Hg–Cl |
| 117 | 298.0 | 8.93 | A | Raman and infrared | 5.1 | Cl 99%; stretches Hg–Cl |
| 118 | 303.1 | 9.09 | A | Raman and infrared | 5.7 | Cl 99%; stretches Hg–Cl |
| 119 | 308.8 | 9.26 | A | Raman and infrared | 3.2 | Cl 100%; stretches Au–Cl |
| 120 | 314.5 | 9.43 | A | Raman and infrared | 4.4 | Cl 99%; stretches Hg–Cl |
| 121 | 316.3 | 9.48 | A | Raman and infrared | 2.6 | Cl 99%; stretches Au–Cl |
| 122 | 318.6 | 9.55 | A | Raman and infrared | 4.1 | Cl 77%, Hg 23%; stretches Hg–Cl |
| 123 | 324.8 | 9.74 | A | Raman and infrared | 8.0 | Cl 77%, Hg 22%; stretches Hg–Cl |
| 124 | 329.0 | 9.86 | A | Raman and infrared | 7.7 | Cl 77%, Hg 21%; stretches Hg–Cl |
| 125 | 329.5 | 9.88 | A | Raman and infrared | 4.4 | Cl 75%, Au 20%; stretches Au–Cl |
| 126 | 331.5 | 9.94 | A | Raman and infrared | 5.0 | Cl 77%, Hg 20%; stretches Hg–Cl |
| 127 | 335.3 | 10.05 | A | Raman and infrared | 2.9 | Cl 75%, Au 24%; stretches Au–Cl |
| 128 | 338.1 | 10.14 | A | Raman and infrared | 3.8 | Cl 77%, Hg 23%; stretches Hg–Cl |
| 129 | 346.2 | 10.38 | A | Raman and infrared | 3.7 | Cl 77%, Hg 23%; stretches Hg–Cl |
| 130 | 354.3 | 10.62 | A | Raman and infrared | 7.0 | Cl 76%, Hg 24%; stretches Hg–Cl |
| 131 | 357.3 | 10.71 | A | Raman and infrared | 5.8 | Cl 76%, Hg 24%; stretches Hg–Cl |
| 132 | 365.8 | 10.97 | A | Raman and infrared | 3.2 | Cl 76%, Hg 23%; stretches Hg–Cl |

The eigenvectors of the lowest and highest modes follow, weighted by mass and of unit length, with one partner of any degenerate set:

| Atom | 17 cm⁻¹ (A) | 19 cm⁻¹ (A) | 20 cm⁻¹ (A) | 357 cm⁻¹ (A) | 366 cm⁻¹ (A) |
| --- | --- | --- | --- | --- | --- |
| Cl1 | -0.001 0.005 -0.012 | 0.003 -0.033 0.025 | 0.032 -0.072 -0.025 | -0.002 -0.002 -0.002 | -0.003 0.000 0.001 |
| Cl2 | -0.030 0.015 0.030 | -0.059 0.075 0.010 | -0.002 0.066 -0.020 | 0.000 -0.002 -0.001 | 0.000 0.000 0.001 |
| Cl3 | 0.069 -0.019 0.076 | 0.002 0.017 0.018 | 0.024 0.003 0.021 | -0.003 -0.003 0.002 | -0.009 0.002 0.001 |
| Cl4 | -0.039 -0.006 0.040 | -0.009 0.030 -0.004 | -0.014 0.009 -0.030 | 0.019 0.003 0.016 | 0.009 -0.003 0.022 |
| Cl5 | -0.019 0.017 0.021 | -0.041 0.070 0.013 | 0.026 0.070 -0.001 | 0.002 0.001 0.005 | 0.014 0.001 0.009 |
| Cl6 | -0.010 0.054 0.023 | -0.016 -0.076 0.015 | -0.027 -0.002 0.036 | 0.005 0.003 -0.003 | 0.002 0.002 -0.001 |
| Cl7 | -0.035 -0.036 0.041 | -0.019 -0.001 0.001 | 0.048 0.011 -0.022 | -0.007 -0.001 -0.004 | 0.004 -0.007 0.022 |
| Cl8 | -0.025 0.086 0.012 | 0.018 -0.125 -0.086 | -0.015 0.054 0.024 | -0.302 -0.180 -0.268 | -0.022 -0.013 -0.023 |
| Cl9 | 0.026 -0.187 -0.043 | 0.009 -0.045 0.039 | 0.020 0.042 -0.008 | 0.013 0.013 0.017 | 0.394 0.297 0.362 |
| Cl10 | -0.018 0.024 0.040 | 0.016 -0.163 -0.043 | -0.020 0.061 0.023 | -0.341 -0.192 -0.285 | -0.023 -0.014 -0.022 |
| Cl11 | 0.048 -0.223 -0.040 | 0.006 0.023 -0.020 | 0.035 0.024 -0.012 | 0.038 0.024 0.032 | 0.415 0.263 0.329 |
| Cl12 | -0.031 0.014 0.020 | 0.037 -0.054 -0.016 | -0.023 -0.055 -0.003 | 0.000 0.006 0.002 | 0.001 -0.001 0.000 |
| Cl13 | -0.011 0.028 -0.004 | 0.006 -0.060 0.055 | -0.004 -0.069 -0.078 | -0.018 -0.008 -0.009 | -0.018 0.000 -0.011 |
| Cl14 | -0.001 0.001 -0.006 | 0.041 -0.046 -0.006 | -0.032 -0.088 0.078 | 0.325 0.070 0.072 | -0.133 -0.027 -0.030 |
| Cl15 | -0.002 0.039 -0.079 | -0.027 0.092 -0.026 | 0.019 0.072 -0.049 | 0.024 0.000 0.013 | -0.025 -0.003 -0.019 |
| Cl16 | -0.002 0.019 -0.010 | 0.035 -0.045 0.024 | -0.043 -0.145 0.151 | 0.418 0.095 0.096 | -0.069 -0.019 -0.018 |
| Cl17 | -0.025 0.016 -0.025 | -0.018 0.073 -0.035 | 0.008 0.039 -0.011 | 0.003 -0.001 0.003 | -0.080 -0.003 -0.045 |
| Cl18 | -0.018 0.043 -0.009 | -0.003 -0.014 0.034 | -0.057 -0.012 -0.028 | -0.012 0.001 -0.022 | -0.004 -0.001 -0.007 |
| Cl19 | -0.008 -0.007 -0.041 | -0.017 0.058 0.006 | 0.025 0.054 -0.034 | -0.002 0.001 0.000 | 0.001 -0.002 -0.010 |
| Cl20 | -0.011 0.050 -0.002 | -0.027 -0.047 0.108 | 0.001 -0.041 -0.055 | 0.002 -0.005 -0.001 | 0.002 0.003 -0.003 |
| Cl21 | -0.005 0.025 -0.011 | -0.030 0.054 -0.026 | -0.007 0.013 -0.012 | 0.001 0.002 0.001 | 0.000 -0.001 -0.002 |
| Cl22 | 0.022 0.044 -0.033 | -0.095 0.037 0.027 | 0.031 0.068 -0.053 | 0.089 0.006 0.058 | -0.015 -0.001 -0.011 |
| Cl23 | -0.014 0.005 0.021 | -0.027 0.017 0.011 | 0.053 -0.047 -0.054 | -0.015 0.002 -0.021 | -0.007 -0.002 -0.009 |
| Cl24 | 0.007 0.024 0.026 | -0.002 0.018 0.015 | 0.029 0.004 0.053 | -0.002 -0.001 -0.005 | -0.005 -0.001 0.003 |
| Cl25 | -0.026 0.007 0.034 | -0.033 0.094 0.014 | 0.012 0.032 -0.003 | -0.014 -0.001 -0.008 | -0.010 -0.002 -0.009 |
| Cl26 | -0.027 0.014 0.029 | 0.013 -0.032 0.001 | -0.027 -0.170 0.031 | 0.038 -0.008 0.025 | 0.016 0.005 0.010 |
| Cl27 | 0.000 0.029 0.003 | -0.036 0.110 -0.078 | 0.028 0.069 -0.055 | 0.042 0.005 0.026 | -0.024 0.000 -0.013 |
| K1 | -0.023 0.031 0.054 | -0.031 0.074 0.014 | 0.054 0.049 0.014 | 0.000 0.000 -0.002 | 0.004 0.006 -0.003 |
| K2 | -0.010 0.017 -0.012 | -0.030 0.110 -0.016 | -0.009 0.023 0.004 | 0.000 0.000 -0.003 | -0.002 0.001 -0.015 |
| K3 | -0.034 0.011 0.010 | -0.031 0.088 0.028 | 0.017 0.056 -0.017 | -0.003 -0.003 0.002 | 0.000 0.000 0.003 |
| K4 | 0.001 0.010 0.068 | 0.014 -0.048 -0.006 | 0.024 -0.080 -0.004 | 0.006 0.001 -0.004 | 0.002 0.005 -0.001 |
| Cs1 | -0.024 0.048 -0.005 | 0.043 -0.086 0.097 | -0.068 -0.321 -0.085 | 0.000 0.001 -0.001 | 0.000 0.000 -0.002 |
| Cs2 | -0.101 -0.023 0.027 | 0.193 0.145 -0.064 | -0.117 -0.135 0.117 | -0.003 0.002 0.004 | 0.000 0.000 0.002 |
| Cs3 | 0.169 0.032 -0.072 | 0.009 0.003 0.007 | 0.063 0.058 -0.024 | 0.000 0.000 0.000 | 0.004 -0.003 -0.005 |
| Au1 | -0.020 0.123 0.019 | -0.083 -0.128 0.178 | -0.014 -0.065 -0.040 | 0.000 -0.001 0.001 | -0.001 -0.002 0.001 |
| Au2 | 0.042 0.031 0.136 | -0.009 0.049 0.048 | 0.081 -0.013 0.064 | 0.001 0.002 -0.001 | 0.002 0.003 -0.001 |
| Hg1 | -0.056 0.153 0.053 | 0.166 -0.504 -0.180 | -0.131 0.239 0.079 | 0.249 0.155 0.222 | 0.019 0.012 0.018 |
| Hg2 | -0.079 -0.042 0.094 | -0.071 0.108 0.004 | 0.081 0.147 -0.030 | 0.001 0.000 -0.001 | -0.011 0.000 -0.010 |
| Hg3 | 0.025 0.125 -0.043 | -0.105 0.258 -0.143 | 0.046 0.233 -0.096 | -0.048 -0.003 -0.031 | 0.015 0.001 0.010 |
| Hg4 | 0.011 0.066 -0.194 | -0.043 0.282 -0.104 | 0.042 0.210 -0.086 | -0.010 -0.001 -0.007 | 0.034 0.000 0.021 |
| Hg5 | 0.009 0.019 -0.076 | 0.126 -0.181 -0.061 | -0.120 -0.253 0.422 | -0.296 -0.066 -0.059 | 0.077 0.017 0.014 |
| Hg6 | 0.302 -0.696 -0.160 | 0.064 -0.053 -0.005 | 0.030 0.120 -0.018 | -0.023 -0.016 -0.020 | -0.316 -0.233 -0.266 |
| Hg7 | -0.090 0.010 0.099 | 0.000 -0.019 0.011 | -0.031 -0.204 -0.023 | -0.023 -0.002 -0.015 | -0.012 -0.002 -0.010 |
| Hg8 | -0.037 0.001 0.045 | -0.087 0.143 0.051 | 0.072 0.044 -0.076 | 0.013 0.000 0.010 | 0.007 0.001 0.006 |
| Hg9 | -0.033 0.100 -0.024 | -0.009 -0.117 0.131 | -0.044 -0.151 -0.146 | 0.011 0.003 0.011 | 0.008 0.001 0.006 |

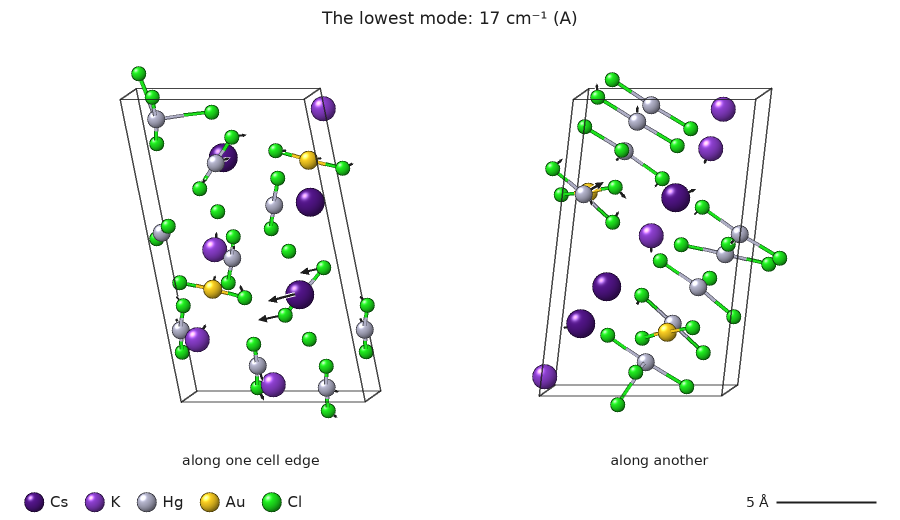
The lowest mode of ordering F1-2 (P1), at 17 cm⁻¹ (A). Its kinetic energy and motion: Hg 75%, Cl 16%. The arrows give the atoms' displacements, much enlarged and seen along two edges of the cell. Those under 15% of the largest are left out.

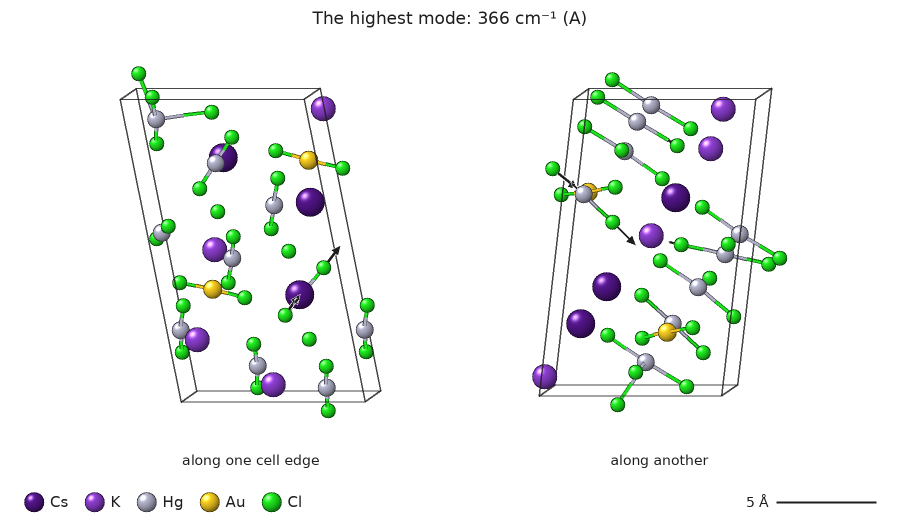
The highest mode of ordering F1-2 (P1), at 366 cm⁻¹ (A). Its kinetic energy and motion: Cl 76%, Hg 23%; stretches Hg–Cl. The arrows give the atoms' displacements, much enlarged and seen along two edges of the cell. Those under 15% of the largest are left out.

#### Convergence and error bars

To test the settings, a mode was frozen in, by 0.03 Å for the atom that moves most, in both senses. The table has its normal coordinate Q in Å √amu, and the returned forces projected on it, in eV/(Å √amu). The frequency is 521.47 times the root of (F₋ − F₊)/2Q.

| Mode | k-mesh | Cutoff (eV) | Q | F₊ | F₋ | cm⁻¹ |
| --- | --- | --- | --- | --- | --- | --- |
| 45 cm⁻¹ (A) | 3×3×2 | 500 | 1.03798 | -0.007744 | 0.007812 | 45.14 |
| 45 cm⁻¹ (A) | 4×4×3 | 500 | 1.03798 | -0.007744 | 0.007812 | 45.14 |
| 45 cm⁻¹ (A) | 3×3×2 | 650 | 1.03798 | -0.007741 | 0.007805 | 45.13 |
| 366 cm⁻¹ (A) | 3×3×2 | 500 | 0.29196 | -0.143814 | 0.144729 | 366.57 |
| 366 cm⁻¹ (A) | 4×4×3 | 500 | 0.29196 | -0.143813 | 0.144729 | 366.57 |
| 366 cm⁻¹ (A) | 3×3×2 | 650 | 0.29196 | -0.143803 | 0.144701 | 366.54 |

So the mode at 45 cm⁻¹ (A) moves by 0.00 for the finer mesh, 0.01 for the higher cutoff, 0.03 for freezing the mode in place of single atoms and 0.06 for the noise in the force constants, which add in quadrature to ±0.1 cm⁻¹.

So the mode at 366 cm⁻¹ (A) moves by 0.00 for the finer mesh, 0.03 for the higher cutoff, 0.73 for freezing the mode in place of single atoms and 0.01 for the noise in the force constants, which add in quadrature to ±0.8 cm⁻¹.

The error bars are numerical, and rounded up. They leave out the functional's own error, which is usually the larger, and all effects of temperature.

#### Against the learned potential

The search for structures calculated the same modes in its learned interatomic potential, which is neither PET-MAD nor PET-OMat, and returned the frequencies in the last column.

| Place | DFT (cm⁻¹) | Potential (cm⁻¹) |
| --- | --- | --- |
| 1 | 17 | 15 |
| 2 | 19 | 16 |
| 3 | 20 | 19 |
| 4 | 21 | 19 |
| 5 | 23 | 21 |
| 6 | 24 | 23 |
| 7 | 25 | 23 |
| 8 | 27 | 24 |
| 9 | 27 | 26 |
| 10 | 28 | 27 |
| 11 | 29 | 28 |
| 12 | 31 | 30 |
| 13 | 32 | 30 |
| 14 | 33 | 31 |
| 15 | 35 | 33 |
| 16 | 35 | 34 |
| 17 | 37 | 35 |
| 18 | 37 | 36 |
| 19 | 38 | 37 |
| 20 | 39 | 37 |
| 21 | 40 | 38 |
| 22 | 40 | 39 |
| 23 | 41 | 40 |
| 24 | 42 | 41 |
| 25 | 43 | 41 |
| 26 | 44 | 42 |
| 27 | 45 | 44 |
| 28 | 45 | 44 |
| 29 | 47 | 45 |
| 30 | 48 | 47 |
| 31 | 49 | 48 |
| 32 | 50 | 49 |
| 33 | 51 | 49 |
| 34 | 52 | 50 |
| 35 | 53 | 51 |
| 36 | 54 | 52 |
| 37 | 55 | 53 |
| 38 | 56 | 55 |
| 39 | 58 | 56 |
| 40 | 59 | 56 |
| 41 | 59 | 58 |
| 42 | 61 | 60 |
| 43 | 64 | 62 |
| 44 | 64 | 62 |
| 45 | 65 | 64 |
| 46 | 67 | 65 |
| 47 | 69 | 68 |
| 48 | 70 | 69 |
| 49 | 71 | 70 |
| 50 | 74 | 74 |
| 51 | 76 | 75 |
| 52 | 77 | 77 |
| 53 | 80 | 78 |
| 54 | 83 | 81 |
| 55 | 84 | 83 |
| 56 | 86 | 84 |
| 57 | 87 | 85 |
| 58 | 88 | 86 |
| 59 | 88 | 88 |
| 60 | 92 | 89 |
| 61 | 92 | 92 |
| 62 | 93 | 92 |
| 63 | 95 | 93 |
| 64 | 97 | 95 |
| 65 | 98 | 96 |
| 66 | 99 | 98 |
| 67 | 102 | 100 |
| 68 | 104 | 102 |
| 69 | 105 | 103 |
| 70 | 106 | 104 |
| 71 | 107 | 106 |
| 72 | 110 | 108 |
| 73 | 111 | 109 |
| 74 | 112 | 110 |
| 75 | 113 | 111 |
| 76 | 114 | 112 |
| 77 | 116 | 113 |
| 78 | 118 | 115 |
| 79 | 120 | 116 |
| 80 | 121 | 119 |
| 81 | 122 | 119 |
| 82 | 123 | 121 |
| 83 | 126 | 123 |
| 84 | 128 | 126 |
| 85 | 129 | 126 |
| 86 | 131 | 128 |
| 87 | 131 | 129 |
| 88 | 133 | 130 |
| 89 | 135 | 132 |
| 90 | 136 | 135 |
| 91 | 137 | 136 |
| 92 | 138 | 137 |
| 93 | 142 | 139 |
| 94 | 143 | 141 |
| 95 | 144 | 142 |
| 96 | 145 | 143 |
| 97 | 147 | 145 |
| 98 | 149 | 147 |
| 99 | 151 | 149 |
| 100 | 154 | 152 |
| 101 | 156 | 153 |
| 102 | 157 | 155 |
| 103 | 159 | 158 |
| 104 | 160 | 160 |
| 105 | 165 | 163 |
| 106 | 166 | 164 |
| 107 | 168 | 166 |
| 108 | 170 | 168 |
| 109 | 177 | 177 |
| 110 | 183 | 183 |
| 111 | 264 | 285 |
| 112 | 268 | 290 |
| 113 | 275 | 295 |
| 114 | 279 | 299 |
| 115 | 286 | 308 |
| 116 | 292 | 313 |
| 117 | 298 | 319 |
| 118 | 303 | 321 |
| 119 | 309 | 323 |
| 120 | 314 | 329 |
| 121 | 316 | 335 |
| 122 | 319 | 336 |
| 123 | 325 | 341 |
| 124 | 329 | 344 |
| 125 | 330 | 347 |
| 126 | 331 | 347 |
| 127 | 335 | 349 |
| 128 | 338 | 359 |
| 129 | 346 | 367 |
| 130 | 354 | 376 |
| 131 | 357 | 379 |
| 132 | 366 | 386 |

Paired in order of frequency, the learned potential's 132 optical modes differ from DFT's by 8 cm⁻¹ in root mean square, and by 22 at most. Above 100 cm⁻¹ the potential is 0.9% lower at the median. Its lowest is 15 cm⁻¹ and its highest 386. Each method is on its own relaxed cell.

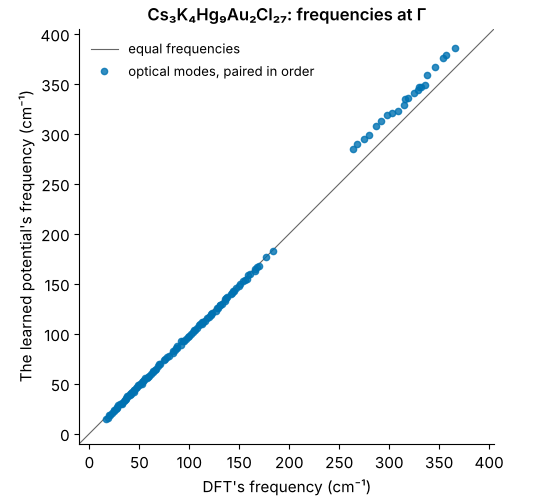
The optical frequencies at Γ of ordering F1-2 (P1), in the learned potential against DFT, paired in order of frequency and not by symmetry. An imaginary frequency is drawn as negative.

### Ordering F1-4 (P1)

#### The relaxed cell

Frequencies are curvatures of the energy at its minimum, and a low one moves a lot with a small error in the structure. So the cell and the atoms were relaxed again with the settings that give the forces: r²SCAN+rVV10 in our DFT code, with projector-augmented waves up to 500 eV and a mesh of 3×3×2 k-points through Γ. All the runs here are without spin polarisation or spin–orbit coupling. Our DFT code's steps follow, between which the energy can also shift slightly as the basis follows the cell. The aim was forces under 0.004 eV/Å and stresses under 0.01 GPa.

| Step | Energy above the lowest (meV/atom) | Largest force component (eV/Å) | Pressure (GPa) |
| --- | --- | --- | --- |
| 1 | 0.047 | 0.0244 | -0.002 |
| 2 | 0.017 | 0.0103 | 0.009 |
| 3 | 0.008 | 0.0087 | 0.004 |
| 4 | 0.005 | 0.0038 | 0.002 |
| 5 | 0.003 | 0.0026 | -0.001 |
| 6 | 0.002 | 0.0032 | -0.003 |
| 7 | 0.000 | 0.0030 | -0.002 |
| 8 | 0.009 | 0.0030 | -0.003 |

The volume went from 28.952 to 28.888 Å³ per atom. The total energy at rest is -4516.7337 eV per atom, which compares only with runs of the same build and settings. The space group is P1 and the point group 1. The gap on this mesh is 2.69 eV. The primitive cell that it returned, averaged over that symmetry, has these vectors, as rows in Å. They fix the Cartesian axes x, y and z of every tensor below:

```
 9.2139  -0.0009   0.0137
-0.4557   9.2725   0.0033
-1.8198  -3.1785  15.2118
```

| Atom | Fractional coordinates in the primitive cell |
| --- | --- |
| Cl1 | 0.92099 0.73791 0.49840 |
| Cl2 | 0.36368 0.06902 0.06006 |
| Cl3 | 0.24141 0.39541 0.32247 |
| Cl4 | 0.72377 0.37221 0.39449 |
| Cl5 | 0.00267 0.94929 0.12132 |
| Cl6 | 0.80392 0.10216 0.76014 |
| Cl7 | 0.44841 0.06506 0.30763 |
| Cl8 | 0.82830 0.56606 0.87099 |
| Cl9 | 0.28758 0.83027 0.43287 |
| Cl10 | 0.44241 0.28068 0.69054 |
| Cl11 | 0.89714 0.56161 0.24644 |
| Cl12 | 0.81188 0.38895 0.62763 |
| Cl13 | 0.54205 0.64631 0.56345 |
| Cl14 | 0.61453 0.01537 0.52398 |
| Cl15 | 0.07484 0.33269 0.01473 |
| Cl16 | 0.11704 0.11207 0.59910 |
| Cl17 | 0.54422 0.43360 0.17334 |
| Cl18 | 0.00418 0.76237 0.73597 |
| Cl19 | 0.27305 0.69465 0.18459 |
| Cl20 | 0.48509 0.73318 0.79979 |
| Cl21 | 0.46041 0.42569 0.93772 |
| Cl22 | 0.17216 0.70399 0.94407 |
| Cl23 | 0.26132 0.05840 0.81725 |
| Cl24 | 0.94092 0.01620 0.36581 |
| Cl25 | 0.72968 0.15221 0.98384 |
| Cl26 | 0.19056 0.47956 0.56193 |
| Cl27 | 0.64191 0.78803 0.09663 |
| K1 | 0.78684 0.49866 0.04858 |
| K2 | 0.01294 0.98709 0.92498 |
| K3 | 0.26719 0.82379 0.63214 |
| K4 | 0.45937 0.30222 0.49278 |
| Cs1 | 0.73053 0.14415 0.19950 |
| Cs2 | 0.12962 0.40110 0.77992 |
| Cs3 | 0.60301 0.72756 0.34438 |
| Au1 | 0.64410 0.91559 0.77737 |
| Au2 | 0.09025 0.20889 0.34688 |
| Hg1 | 0.63302 0.42691 0.78011 |
| Hg2 | 0.23166 0.99870 0.20893 |
| Hg3 | 0.40334 0.74696 0.02443 |
| Hg4 | 0.30982 0.39079 0.09258 |
| Hg5 | 0.86569 0.06293 0.56273 |
| Hg6 | 0.10040 0.69270 0.33475 |
| Hg7 | 0.95416 0.43173 0.48157 |
| Hg8 | 0.48687 0.11826 0.90876 |
| Hg9 | 0.77861 0.69803 0.64392 |

#### Displaced cells and force constants

Each atom that symmetry doesn't relate to an earlier one was moved by 0.015 Å, in as many directions as its site's symmetry needs, and in both senses unless symmetry turns one into the other. That takes 270 cells, where there would be 270 without symmetry. Our DFT code returned these energies in eV (at zero smearing) and forces along x, y and z in eV/Å, with the shifts in Å:

```
at rest; energy -203253.016738
Cl1 -0.00013 0.00020 0.00057
Cl2 0.00079 0.00031 -0.00023
Cl3 -0.00017 -0.00160 -0.00006
Cl4 0.00076 0.00036 -0.00036
Cl5 -0.00147 -0.00013 -0.00035
Cl6 -0.00279 -0.00132 -0.00175
Cl7 0.00022 -0.00038 -0.00007
Cl8 -0.00049 -0.00166 0.00078
Cl9 0.00037 0.00023 0.00023
Cl10 -0.00062 -0.00183 -0.00085
Cl11 -0.00004 -0.00053 -0.00059
Cl12 0.00049 -0.00153 -0.00041
Cl13 0.00012 0.00092 -0.00005
Cl14 -0.00001 -0.00023 0.00047
Cl15 0.00003 -0.00024 0.00139
Cl16 0.00030 -0.00060 0.00041
Cl17 0.00191 0.00043 -0.00014
Cl18 0.00102 -0.00042 -0.00100
Cl19 0.00046 -0.00007 0.00064
Cl20 0.00086 0.00302 -0.00086
Cl21 -0.00036 0.00020 0.00006
Cl22 -0.00204 -0.00082 0.00070
Cl23 -0.00059 0.00105 -0.00114
Cl24 0.00206 0.00101 0.00053
Cl25 -0.00161 0.00074 0.00075
Cl26 -0.00082 -0.00011 -0.00003
Cl27 0.00059 0.00092 -0.00039
K1 0.00067 0.00056 -0.00044
K2 0.00072 0.00062 -0.00053
K3 -0.00058 -0.00042 0.00036
K4 0.00000 0.00032 -0.00070
Cs1 -0.00114 0.00015 -0.00039
Cs2 -0.00008 -0.00044 -0.00025
Cs3 -0.00100 -0.00027 0.00110
Au1 -0.00015 0.00021 0.00076
Au2 0.00007 -0.00093 -0.00066
Hg1 0.00168 0.00165 0.00128
Hg2 0.00137 -0.00003 0.00037
Hg3 0.00112 -0.00040 -0.00086
Hg4 -0.00168 0.00052 0.00026
Hg5 0.00007 0.00035 0.00061
Hg6 -0.00065 -0.00004 0.00009
Hg7 -0.00173 0.00011 0.00030
Hg8 0.00149 -0.00059 0.00095
Hg9 0.00097 0.00069 -0.00048

Cl1 moved by 0.01500 0.00000 0.00002; energy -203253.016524
Cl1 -0.02842 -0.00096 0.00810
Cl2 0.00097 0.00035 -0.00065
Cl3 0.00005 -0.00196 -0.00016
Cl4 -0.00049 0.00140 0.00023
Cl5 -0.00154 -0.00009 -0.00065
Cl6 -0.00281 -0.00155 -0.00184
Cl7 0.00063 -0.00035 -0.00013
Cl8 -0.00050 -0.00148 0.00051
Cl9 0.00804 0.00323 0.00004
Cl10 -0.00037 -0.00189 -0.00075
Cl11 -0.00181 -0.00166 -0.00379
Cl12 -0.00028 -0.00089 0.00014
Cl13 0.00996 0.00338 0.00012
Cl14 0.00357 -0.00244 0.00089
Cl15 -0.00001 -0.00032 0.00113
Cl16 -0.00105 0.00034 0.00098
Cl17 0.00180 0.00051 -0.00022
Cl18 -0.00265 -0.00047 -0.00406
Cl19 0.00171 0.00018 -0.00050
Cl20 0.00135 0.00313 -0.00120
Cl21 -0.00020 0.00014 -0.00030
Cl22 -0.00232 -0.00075 0.00024
Cl23 -0.00052 0.00097 -0.00122
Cl24 0.00167 0.00164 0.00040
Cl25 -0.00180 0.00061 0.00027
Cl26 0.00478 -0.00451 0.00313
Cl27 0.00060 0.00092 -0.00051
K1 0.00080 0.00055 0.00023
K2 0.00076 0.00078 0.00006
K3 -0.00150 -0.00044 -0.00114
K4 -0.00084 0.00007 -0.00123
Cs1 -0.00096 0.00033 -0.00015
Cs2 0.00019 -0.00052 -0.00049
Cs3 0.00276 -0.00081 0.00380
Au1 -0.00034 0.00043 0.00102
Au2 -0.00004 -0.00069 -0.00055
Hg1 0.00135 0.00119 0.00163
Hg2 0.00110 -0.00030 0.00090
Hg3 0.00108 -0.00046 -0.00009
Hg4 -0.00185 0.00071 0.00085
Hg5 0.00161 -0.00018 -0.00025
Hg6 -0.00101 -0.00035 0.00111
Hg7 -0.00062 0.00070 -0.00134
Hg8 0.00124 -0.00040 0.00167
Hg9 0.00592 0.00190 -0.00620

Cl1 moved by -0.01500 0.00000 -0.00002; energy -203253.016527
Cl1 0.02835 0.00139 -0.00712
Cl2 0.00061 0.00028 0.00019
Cl3 -0.00041 -0.00124 0.00004
Cl4 0.00206 -0.00066 -0.00092
Cl5 -0.00139 -0.00017 -0.00005
Cl6 -0.00277 -0.00108 -0.00167
Cl7 -0.00018 -0.00041 0.00000
Cl8 -0.00048 -0.00183 0.00105
Cl9 -0.00709 -0.00268 0.00039
Cl10 -0.00086 -0.00176 -0.00095
Cl11 0.00170 0.00060 0.00259
Cl12 0.00127 -0.00218 -0.00097
Cl13 -0.00991 -0.00160 -0.00020
Cl14 -0.00363 0.00203 0.00005
Cl15 0.00008 -0.00017 0.00166
Cl16 0.00161 -0.00154 -0.00016
Cl17 0.00201 0.00035 -0.00005
Cl18 0.00469 -0.00036 0.00203
Cl19 -0.00078 -0.00031 0.00177
Cl20 0.00037 0.00290 -0.00053
Cl21 -0.00053 0.00025 0.00042
Cl22 -0.00176 -0.00089 0.00115
Cl23 -0.00065 0.00113 -0.00107
Cl24 0.00245 0.00036 0.00066
Cl25 -0.00143 0.00088 0.00122
Cl26 -0.00641 0.00422 -0.00316
Cl27 0.00058 0.00092 -0.00027
K1 0.00055 0.00057 -0.00111
K2 0.00068 0.00047 -0.00112
K3 0.00044 -0.00039 0.00191
K4 0.00083 0.00057 -0.00017
Cs1 -0.00131 -0.00003 -0.00064
Cs2 -0.00035 -0.00036 -0.00001
Cs3 -0.00496 0.00030 -0.00180
Au1 0.00003 -0.00002 0.00050
Au2 0.00019 -0.00116 -0.00076
Hg1 0.00200 0.00212 0.00094
Hg2 0.00164 0.00024 -0.00016
Hg3 0.00116 -0.00035 -0.00162
Hg4 -0.00152 0.00032 -0.00033
Hg5 -0.00145 0.00092 0.00148
Hg6 -0.00023 0.00026 -0.00102
Hg7 -0.00286 -0.00045 0.00194
Hg8 0.00174 -0.00079 0.00024
Hg9 -0.00410 -0.00065 0.00566

Cl1 moved by -0.00074 0.01498 0.00001; energy -203253.016406
Cl1 0.00000 -0.04436 0.00427
Cl2 0.00076 0.00031 -0.00009
Cl3 0.00016 -0.00140 0.00045
Cl4 0.00887 0.00818 0.00655
Cl5 -0.00136 -0.00004 -0.00027
Cl6 -0.00314 -0.00162 -0.00115
Cl7 0.00020 -0.00012 -0.00001
Cl8 -0.00049 -0.00166 0.00072
Cl9 0.00172 -0.00023 -0.00064
Cl10 -0.00050 -0.00109 -0.00065
Cl11 -0.00018 -0.00119 -0.00027
Cl12 0.00130 0.00218 -0.00202
Cl13 0.00197 0.00025 -0.00044
Cl14 -0.00790 0.00307 -0.00026
Cl15 0.00005 -0.00024 0.00143
Cl16 0.00699 0.00607 0.00406
Cl17 0.00204 0.00029 -0.00008
Cl18 0.00047 -0.00161 -0.00310
Cl19 0.00044 0.00010 0.00035
Cl20 0.00091 0.00288 -0.00099
Cl21 -0.00040 0.00025 0.00017
Cl22 -0.00208 -0.00078 0.00066
Cl23 -0.00037 0.00107 -0.00093
Cl24 0.00416 0.00648 -0.00178
Cl25 -0.00166 0.00073 0.00088
Cl26 -0.01169 0.00558 -0.00518
Cl27 0.00062 0.00097 -0.00039
K1 0.00068 0.00056 -0.00048
K2 0.00068 0.00075 -0.00058
K3 -0.00129 0.00172 -0.00011
K4 0.00006 -0.00144 -0.00032
Cs1 -0.00089 -0.00039 -0.00109
Cs2 -0.00008 -0.00127 -0.00021
Cs3 -0.00144 0.00092 0.00152
Au1 -0.00002 0.00074 0.00080
Au2 -0.00095 -0.00229 -0.00162
Hg1 0.00129 0.00137 0.00143
Hg2 0.00144 -0.00030 0.00011
Hg3 0.00111 -0.00043 -0.00081
Hg4 -0.00179 0.00056 0.00013
Hg5 0.00021 -0.00175 -0.00008
Hg6 -0.00132 0.00138 0.00173
Hg7 -0.00445 0.01244 0.00271
Hg8 0.00134 -0.00063 0.00079
Hg9 0.00457 0.00400 -0.00522

Cl1 moved by 0.00074 -0.01498 -0.00001; energy -203253.016395
Cl1 -0.00044 0.04579 -0.00316
Cl2 0.00083 0.00032 -0.00037
Cl3 -0.00050 -0.00178 -0.00058
Cl4 -0.00758 -0.00763 -0.00748
Cl5 -0.00157 -0.00022 -0.00044
Cl6 -0.00244 -0.00103 -0.00235
Cl7 0.00024 -0.00064 -0.00013
Cl8 -0.00049 -0.00164 0.00084
Cl9 -0.00103 0.00065 0.00108
Cl10 -0.00073 -0.00256 -0.00104
Cl11 0.00011 0.00016 -0.00086
Cl12 -0.00034 -0.00523 0.00124
Cl13 -0.00165 0.00162 0.00035
Cl14 0.00766 -0.00348 0.00117
Cl15 0.00002 -0.00024 0.00136
Cl16 -0.00618 -0.00711 -0.00312
Cl17 0.00178 0.00058 -0.00020
Cl18 0.00154 0.00080 0.00102
Cl19 0.00048 -0.00024 0.00094
Cl20 0.00081 0.00316 -0.00074
Cl21 -0.00033 0.00015 -0.00005
Cl22 -0.00200 -0.00085 0.00072
Cl23 -0.00080 0.00103 -0.00135
Cl24 0.00001 -0.00437 0.00274
Cl25 -0.00157 0.00075 0.00061
Cl26 0.01033 -0.00588 0.00527
Cl27 0.00055 0.00086 -0.00038
K1 0.00067 0.00055 -0.00041
K2 0.00076 0.00050 -0.00047
K3 0.00016 -0.00254 0.00086
K4 -0.00006 0.00206 -0.00107
Cs1 -0.00138 0.00069 0.00032
Cs2 -0.00008 0.00037 -0.00031
Cs3 -0.00057 -0.00147 0.00067
Au1 -0.00028 -0.00032 0.00072
Au2 0.00107 0.00043 0.00032
Hg1 0.00206 0.00191 0.00111
Hg2 0.00129 0.00026 0.00063
Hg3 0.00113 -0.00038 -0.00091
Hg4 -0.00158 0.00046 0.00039
Hg5 -0.00018 0.00284 0.00144
Hg6 0.00007 -0.00145 -0.00160
Hg7 0.00130 -0.01375 -0.00229
Hg8 0.00165 -0.00055 0.00112
Hg9 -0.00273 -0.00263 0.00440

Cl1 moved by -0.00174 -0.00305 0.01458; energy -203253.016450
Cl1 0.01120 0.01366 -0.03595
Cl2 0.00038 0.00027 0.00102
Cl3 -0.00070 -0.00128 -0.00039
Cl4 0.00210 0.00214 -0.00103
Cl5 -0.00138 -0.00028 0.00033
Cl6 -0.00282 -0.00075 -0.00188
Cl7 0.00026 -0.00065 0.00021
Cl8 -0.00064 -0.00207 0.00141
Cl9 -0.00607 -0.00234 -0.00193
Cl10 -0.00074 -0.00191 -0.00094
Cl11 0.00175 0.00182 0.00599
Cl12 0.00098 -0.00386 -0.00127
Cl13 -0.00924 -0.00110 -0.00198
Cl14 -0.00117 0.00002 -0.00090
Cl15 0.00019 -0.00005 0.00215
Cl16 0.00138 0.00045 -0.00023
Cl17 0.00240 0.00064 0.00067
Cl18 0.00647 -0.00116 0.01370
Cl19 -0.00070 -0.00059 0.00310
Cl20 0.00029 0.00281 -0.00020
Cl21 -0.00075 0.00037 0.00120
Cl22 -0.00117 -0.00091 0.00193
Cl23 -0.00035 0.00130 -0.00048
Cl24 0.00087 -0.00305 0.00130
Cl25 -0.00123 0.00101 0.00184
Cl26 0.00017 -0.00156 -0.00176
Cl27 0.00080 0.00092 0.00032
K1 0.00049 0.00056 -0.00210
K2 0.00078 0.00007 -0.00226
K3 -0.00071 -0.00124 0.00247
K4 0.00014 0.00106 0.00079
Cs1 -0.00134 -0.00007 -0.00117
Cs2 -0.00047 0.00020 -0.00065
Cs3 0.00115 -0.00062 0.00419
Au1 0.00012 -0.00030 0.00044
Au2 0.00105 -0.00059 -0.00030
Hg1 0.00231 0.00230 0.00056
Hg2 0.00143 0.00065 -0.00079
Hg3 0.00069 -0.00040 -0.00295
Hg4 -0.00182 0.00000 -0.00148
Hg5 -0.00067 0.00231 0.00406
Hg6 0.00156 0.00011 -0.00057
Hg7 -0.00155 -0.00448 0.00368
Hg8 0.00157 -0.00100 -0.00106
Hg9 -0.00698 -0.00242 0.01093

Cl1 moved by 0.00174 0.00305 -0.01458; energy -203253.016439
Cl1 -0.01081 -0.01297 0.03627
Cl2 0.00121 0.00036 -0.00148
Cl3 0.00036 -0.00193 0.00027
Cl4 -0.00053 -0.00137 0.00036
Cl5 -0.00155 0.00002 -0.00103
Cl6 -0.00275 -0.00187 -0.00163
Cl7 0.00019 -0.00010 -0.00034
Cl8 -0.00035 -0.00125 0.00015
Cl9 0.00693 0.00285 0.00247
Cl10 -0.00050 -0.00174 -0.00079
Cl11 -0.00189 -0.00295 -0.00737
Cl12 0.00002 0.00076 0.00043
Cl13 0.00935 0.00290 0.00184
Cl14 0.00120 -0.00050 0.00183
Cl15 -0.00012 -0.00043 0.00064
Cl16 -0.00081 -0.00167 0.00103
Cl17 0.00141 0.00023 -0.00094
Cl18 -0.00426 0.00031 -0.01527
Cl19 0.00163 0.00047 -0.00183
Cl20 0.00142 0.00322 -0.00152
Cl21 0.00003 0.00002 -0.00109
Cl22 -0.00291 -0.00073 -0.00054
Cl23 -0.00083 0.00080 -0.00181
Cl24 0.00328 0.00517 -0.00027
Cl25 -0.00199 0.00048 -0.00035
Cl26 -0.00187 0.00138 0.00167
Cl27 0.00038 0.00092 -0.00110
K1 0.00086 0.00055 0.00123
K2 0.00067 0.00117 0.00120
K3 -0.00039 0.00041 -0.00170
K4 -0.00014 -0.00042 -0.00219
Cs1 -0.00093 0.00037 0.00037
Cs2 0.00030 -0.00107 0.00016
Cs3 -0.00329 0.00007 -0.00210
Au1 -0.00041 0.00069 0.00107
Au2 -0.00092 -0.00126 -0.00101
Hg1 0.00106 0.00102 0.00202
Hg2 0.00130 -0.00071 0.00152
Hg3 0.00155 -0.00041 0.00124
Hg4 -0.00155 0.00104 0.00200
Hg5 0.00079 -0.00155 -0.00284
Hg6 -0.00272 -0.00019 0.00057
Hg7 -0.00190 0.00470 -0.00313
Hg8 0.00142 -0.00019 0.00297
Hg9 0.00810 0.00344 -0.01099

Cl2 moved by 0.01500 0.00000 0.00002; energy -203253.016560
Cl1 0.00005 0.00017 0.00016
Cl2 -0.02447 -0.00298 0.01114
Cl3 -0.00004 -0.00179 -0.00031
Cl4 0.00081 0.00036 -0.00038
Cl5 0.00793 0.00264 -0.00063
Cl6 -0.00237 -0.00121 -0.00218
Cl7 -0.00210 -0.00024 -0.00302
Cl8 -0.00029 -0.00167 0.00086
Cl9 0.00035 0.00030 -0.00008
Cl10 -0.00063 -0.00170 -0.00115
Cl11 0.00016 -0.00049 -0.00053
Cl12 0.00068 -0.00156 -0.00079
Cl13 -0.00005 0.00080 -0.00047
Cl14 -0.00020 -0.00017 0.00011
Cl15 0.00475 -0.00335 0.00369
Cl16 0.00016 -0.00052 0.00007
Cl17 0.00017 0.00139 0.00029
Cl18 0.00110 -0.00051 -0.00110
Cl19 -0.00003 0.00072 0.00098
Cl20 0.00094 0.00273 -0.00107
Cl21 -0.00092 0.00118 0.00041
Cl22 -0.00324 0.00045 0.00130
Cl23 -0.00350 0.00116 -0.00375
Cl24 0.00260 0.00100 0.00024
Cl25 0.00810 0.00283 0.00039
Cl26 -0.00097 -0.00021 -0.00043
Cl27 0.00443 -0.00213 0.00143
K1 -0.00019 0.00020 -0.00086
K2 -0.00024 0.00082 -0.00224
K3 -0.00055 -0.00025 0.00098
K4 0.00004 0.00049 -0.00008
Cs1 -0.00007 0.00063 -0.00063
Cs2 0.00015 -0.00063 -0.00037
Cs3 -0.00077 -0.00043 0.00112
Au1 -0.00036 0.00033 0.00100
Au2 -0.00013 -0.00096 -0.00052
Hg1 0.00128 0.00143 0.00163
Hg2 0.00304 0.00012 -0.00199
Hg3 0.00254 -0.00087 -0.00214
Hg4 -0.00005 0.00047 -0.00098
Hg5 0.00018 0.00043 0.00130
Hg6 -0.00105 -0.00025 0.00056
Hg7 -0.00198 0.00028 0.00097
Hg8 0.00402 0.00012 -0.00319
Hg9 0.00074 0.00088 0.00025

Cl2 moved by -0.01500 0.00000 -0.00002; energy -203253.016537
Cl1 -0.00031 0.00022 0.00097
Cl2 0.02603 0.00361 -0.01159
Cl3 -0.00031 -0.00140 0.00018
Cl4 0.00071 0.00037 -0.00034
Cl5 -0.01107 -0.00299 -0.00005
Cl6 -0.00321 -0.00142 -0.00134
Cl7 0.00255 -0.00052 0.00287
Cl8 -0.00069 -0.00164 0.00070
Cl9 0.00038 0.00016 0.00054
Cl10 -0.00061 -0.00195 -0.00056
Cl11 -0.00024 -0.00056 -0.00064
Cl12 0.00031 -0.00150 -0.00003
Cl13 0.00030 0.00104 0.00037
Cl14 0.00018 -0.00029 0.00082
Cl15 -0.00471 0.00293 -0.00092
Cl16 0.00044 -0.00068 0.00076
Cl17 0.00361 -0.00054 -0.00058
Cl18 0.00093 -0.00033 -0.00090
Cl19 0.00097 -0.00086 0.00029
Cl20 0.00078 0.00329 -0.00065
Cl21 0.00018 -0.00077 -0.00029
Cl22 -0.00081 -0.00207 0.00012
Cl23 0.00232 0.00093 0.00149
Cl24 0.00153 0.00102 0.00081
Cl25 -0.01112 -0.00128 0.00107
Cl26 -0.00067 0.00000 0.00038
Cl27 -0.00324 0.00392 -0.00220
K1 0.00154 0.00091 -0.00003
K2 0.00160 0.00042 0.00114
K3 -0.00060 -0.00058 -0.00025
K4 -0.00003 0.00015 -0.00131
Cs1 -0.00205 -0.00032 -0.00007
Cs2 -0.00032 -0.00026 -0.00014
Cs3 -0.00123 -0.00012 0.00108
Au1 0.00006 0.00009 0.00052
Au2 0.00028 -0.00089 -0.00079
Hg1 0.00209 0.00188 0.00093
Hg2 -0.00035 -0.00024 0.00292
Hg3 -0.00032 0.00006 0.00041
Hg4 -0.00330 0.00058 0.00152
Hg5 -0.00004 0.00028 -0.00008
Hg6 -0.00025 0.00017 -0.00038
Hg7 -0.00147 -0.00006 -0.00038
Hg8 -0.00101 -0.00123 0.00483
Hg9 0.00120 0.00049 -0.00121

Cl2 moved by -0.00074 0.01498 0.00001; energy -203253.016449
Cl1 -0.00010 0.00019 0.00054
Cl2 -0.00124 -0.03888 0.00387
Cl3 -0.00036 -0.00204 0.00024
Cl4 0.00101 0.00028 -0.00031
Cl5 0.00251 -0.00012 -0.00067
Cl6 -0.00266 -0.00138 -0.00209
Cl7 -0.00077 -0.00072 -0.00326
Cl8 -0.00011 -0.00103 0.00115
Cl9 0.00038 0.00032 0.00008
Cl10 -0.00060 -0.00172 -0.00101
Cl11 0.00042 0.00007 -0.00010
Cl12 0.00053 -0.00152 -0.00046
Cl13 0.00001 0.00086 -0.00018
Cl14 -0.00014 -0.00014 0.00030
Cl15 -0.00917 0.00383 -0.00233
Cl16 0.00018 -0.00051 0.00023
Cl17 0.00984 0.00748 0.00659
Cl18 0.00131 -0.00050 -0.00086
Cl19 0.00076 0.00402 0.00020
Cl20 0.00063 0.00250 -0.00054
Cl21 0.00010 0.00478 -0.00071
Cl22 0.00498 0.00577 0.00735
Cl23 -0.00177 0.00041 -0.00457
Cl24 0.00230 0.00097 0.00023
Cl25 0.00169 0.00032 0.00034
Cl26 -0.00093 -0.00016 -0.00017
Cl27 -0.00815 0.00584 -0.00352
K1 0.00106 -0.00153 -0.00062
K2 0.00039 0.00294 -0.00079
K3 -0.00061 -0.00019 0.00066
K4 -0.00002 0.00053 -0.00040
Cs1 -0.00148 0.00228 -0.00049
Cs2 0.00007 -0.00147 -0.00030
Cs3 -0.00086 -0.00118 0.00097
Au1 -0.00009 0.00071 0.00085
Au2 0.00012 -0.00054 -0.00064
Hg1 0.00117 0.00120 0.00141
Hg2 0.00222 0.00148 -0.00094
Hg3 0.00013 0.00226 -0.00088
Hg4 -0.00308 0.00252 -0.00011
Hg5 0.00015 0.00038 0.00099
Hg6 -0.00117 -0.00053 0.00022
Hg7 -0.00192 0.00021 0.00053
Hg8 0.00251 0.00125 -0.00053
Hg9 0.00074 0.00076 -0.00027

Cl2 moved by 0.00074 -0.01498 -0.00001; energy -203253.016440
Cl1 -0.00016 0.00020 0.00059
Cl2 0.00286 0.03962 -0.00431
Cl3 0.00001 -0.00117 -0.00037
Cl4 0.00052 0.00044 -0.00041
Cl5 -0.00542 -0.00011 -0.00004
Cl6 -0.00292 -0.00125 -0.00142
Cl7 0.00120 -0.00001 0.00310
Cl8 -0.00087 -0.00229 0.00040
Cl9 0.00036 0.00015 0.00038
Cl10 -0.00064 -0.00194 -0.00071
Cl11 -0.00049 -0.00112 -0.00106
Cl12 0.00045 -0.00155 -0.00036
Cl13 0.00024 0.00098 0.00009
Cl14 0.00012 -0.00031 0.00064
Cl15 0.00897 -0.00425 0.00501
Cl16 0.00042 -0.00069 0.00060
Cl17 -0.00578 -0.00645 -0.00666
Cl18 0.00072 -0.00033 -0.00114
Cl19 0.00015 -0.00415 0.00111
Cl20 0.00109 0.00354 -0.00118
Cl21 -0.00080 -0.00438 0.00079
Cl22 -0.00927 -0.00756 -0.00616
Cl23 0.00061 0.00166 0.00234
Cl24 0.00183 0.00105 0.00082
Cl25 -0.00497 0.00113 0.00115
Cl26 -0.00072 -0.00005 0.00011
Cl27 0.00957 -0.00410 0.00284
K1 0.00028 0.00266 -0.00026
K2 0.00102 -0.00171 -0.00030
K3 -0.00055 -0.00065 0.00006
K4 0.00002 0.00011 -0.00100
Cs1 -0.00078 -0.00197 -0.00028
Cs2 -0.00024 0.00061 -0.00019
Cs3 -0.00114 0.00062 0.00120
Au1 -0.00022 -0.00029 0.00067
Au2 0.00003 -0.00131 -0.00068
Hg1 0.00219 0.00212 0.00117
Hg2 0.00041 -0.00159 0.00183
Hg3 0.00228 -0.00387 -0.00097
Hg4 -0.00048 -0.00078 0.00074
Hg5 0.00000 0.00032 0.00022
Hg6 -0.00014 0.00044 -0.00005
Hg7 -0.00153 0.00002 0.00007
Hg8 0.00058 -0.00237 0.00228
Hg9 0.00121 0.00061 -0.00070

Cl2 moved by -0.00174 -0.00305 0.01458; energy -203253.016435
Cl1 -0.00057 0.00031 0.00184
Cl2 0.01542 0.01322 -0.03647
Cl3 -0.00042 -0.00104 0.00022
Cl4 0.00092 0.00061 0.00034
Cl5 -0.01144 -0.00225 -0.00273
Cl6 -0.00334 -0.00154 -0.00081
Cl7 0.00421 -0.00134 0.01038
Cl8 -0.00070 -0.00174 0.00063
Cl9 0.00032 0.00000 0.00095
Cl10 -0.00073 -0.00216 -0.00016
Cl11 -0.00027 -0.00063 -0.00074
Cl12 0.00002 -0.00143 0.00084
Cl13 0.00052 0.00120 0.00103
Cl14 0.00057 -0.00035 0.00147
Cl15 0.00021 -0.00122 -0.00052
Cl16 0.00086 -0.00077 0.00149
Cl17 0.00300 0.00197 -0.00094
Cl18 0.00120 -0.00009 -0.00027
Cl19 0.00092 -0.00295 -0.00042
Cl20 0.00063 0.00369 -0.00063
Cl21 -0.00004 -0.00311 -0.00092
Cl22 -0.00117 0.00064 -0.00004
Cl23 0.00470 -0.00006 0.01105
Cl24 0.00136 0.00075 0.00152
Cl25 -0.01219 -0.00097 -0.00080
Cl26 -0.00045 0.00017 0.00106
Cl27 0.00087 0.00007 -0.00212
K1 0.00085 0.00170 0.00107
K2 0.00001 -0.00055 0.00133
K3 -0.00049 -0.00102 -0.00151
K4 0.00002 -0.00022 -0.00251
Cs1 -0.00085 -0.00061 0.00169
Cs2 -0.00055 0.00041 -0.00076
Cs3 -0.00144 0.00043 0.00049
Au1 0.00023 -0.00010 0.00043
Au2 0.00045 -0.00100 -0.00083
Hg1 0.00250 0.00201 0.00049
Hg2 -0.00060 -0.00072 0.00557
Hg3 0.00063 0.00023 0.00297
Hg4 -0.00197 0.00040 0.00433
Hg5 -0.00049 0.00007 -0.00133
Hg6 0.00005 0.00030 -0.00079
Hg7 -0.00158 -0.00035 -0.00183
Hg8 -0.00225 -0.00218 0.00859
Hg9 0.00109 0.00025 -0.00266

Cl2 moved by 0.00174 0.00305 -0.01458; energy -203253.016445
Cl1 0.00031 0.00007 -0.00071
Cl2 -0.01402 -0.01268 0.03637
Cl3 0.00007 -0.00215 -0.00035
Cl4 0.00060 0.00012 -0.00107
Cl5 0.00833 0.00196 0.00194
Cl6 -0.00224 -0.00109 -0.00270
Cl7 -0.00363 0.00055 -0.01021
Cl8 -0.00027 -0.00157 0.00094
Cl9 0.00041 0.00045 -0.00050
Cl10 -0.00050 -0.00148 -0.00154
Cl11 0.00018 -0.00042 -0.00045
Cl12 0.00096 -0.00164 -0.00166
Cl13 -0.00027 0.00064 -0.00113
Cl14 -0.00059 -0.00011 -0.00053
Cl15 -0.00008 0.00071 0.00334
Cl16 -0.00027 -0.00042 -0.00067
Cl17 0.00077 -0.00115 0.00062
Cl18 0.00083 -0.00074 -0.00172
Cl19 0.00002 0.00277 0.00168
Cl20 0.00108 0.00234 -0.00109
Cl21 -0.00070 0.00356 0.00106
Cl22 -0.00286 -0.00224 0.00149
Cl23 -0.00605 0.00220 -0.01369
Cl24 0.00277 0.00127 -0.00047
Cl25 0.00915 0.00248 0.00235
Cl26 -0.00119 -0.00038 -0.00111
Cl27 0.00024 0.00180 0.00131
K1 0.00050 -0.00059 -0.00196
K2 0.00138 0.00179 -0.00244
K3 -0.00067 0.00019 0.00225
K4 -0.00002 0.00085 0.00110
Cs1 -0.00136 0.00091 -0.00243
Cs2 0.00039 -0.00130 0.00024
Cs3 -0.00057 -0.00097 0.00173
Au1 -0.00054 0.00053 0.00110
Au2 -0.00030 -0.00087 -0.00049
Hg1 0.00085 0.00128 0.00205
Hg2 0.00288 0.00036 -0.00423
Hg3 0.00163 -0.00109 -0.00469
Hg4 -0.00141 0.00069 -0.00379
Hg5 0.00064 0.00064 0.00255
Hg6 -0.00134 -0.00037 0.00099
Hg7 -0.00187 0.00058 0.00243
Hg8 0.00591 0.00138 -0.00760
Hg9 0.00086 0.00113 0.00170

Cl3 moved by 0.01500 0.00000 0.00002; energy -203253.016154
Cl1 0.00010 0.00054 0.00012
Cl2 0.00092 0.00014 -0.00050
Cl3 -0.07748 -0.06907 0.01577
Cl4 0.00247 0.00045 0.00003
Cl5 -0.00161 0.00009 0.00010
Cl6 -0.00271 -0.00127 -0.00186
Cl7 0.00118 -0.00387 -0.00068
Cl8 -0.00047 -0.00166 0.00070
Cl9 -0.00078 -0.00015 -0.00024
Cl10 -0.00063 -0.00182 -0.00080
Cl11 0.00499 -0.00254 0.00244
Cl12 0.00095 -0.00145 -0.00089
Cl13 0.00058 0.00104 0.00017
Cl14 0.00042 -0.00028 0.00048
Cl15 -0.00025 -0.00027 0.00119
Cl16 0.00012 -0.00057 0.00013
Cl17 0.00409 0.00107 -0.00135
Cl18 0.00103 -0.00045 -0.00119
Cl19 0.00023 0.00110 0.00013
Cl20 0.00085 0.00302 -0.00089
Cl21 -0.00015 0.00024 -0.00029
Cl22 -0.00216 -0.00082 0.00053
Cl23 -0.00066 0.00103 -0.00129
Cl24 0.00259 0.01055 -0.00139
Cl25 -0.00153 0.00071 0.00074
Cl26 -0.00181 -0.00052 -0.00224
Cl27 0.00087 0.00097 -0.00032
K1 0.00046 0.00046 -0.00077
K2 0.00078 0.00069 -0.00047
K3 -0.00043 -0.00036 0.00047
K4 0.00043 0.00051 -0.00102
Cs1 -0.00210 0.00029 -0.00081
Cs2 -0.00006 -0.00047 0.00002
Cs3 -0.00244 -0.00109 0.00089
Au1 -0.00020 0.00019 0.00076
Au2 0.06525 0.06601 -0.01267
Hg1 0.00148 0.00165 0.00152
Hg2 0.00267 0.00070 0.00100
Hg3 0.00089 -0.00045 -0.00054
Hg4 -0.00165 0.00027 0.00198
Hg5 -0.00051 0.00036 0.00153
Hg6 0.00367 -0.00460 -0.00113
Hg7 -0.00106 -0.00055 -0.00041
Hg8 0.00138 -0.00053 0.00125
Hg9 0.00032 0.00073 -0.00022

Cl3 moved by -0.01500 0.00000 -0.00002; energy -203253.016151
Cl1 -0.00036 -0.00015 0.00101
Cl2 0.00066 0.00049 0.00004
Cl3 0.07877 0.06929 -0.01664
Cl4 -0.00093 0.00028 -0.00075
Cl5 -0.00132 -0.00034 -0.00080
Cl6 -0.00286 -0.00136 -0.00165
Cl7 -0.00072 0.00303 0.00053
Cl8 -0.00051 -0.00166 0.00086
Cl9 0.00150 0.00059 0.00067
Cl10 -0.00061 -0.00184 -0.00091
Cl11 -0.00518 0.00156 -0.00368
Cl12 0.00004 -0.00162 0.00006
Cl13 -0.00032 0.00080 -0.00026
Cl14 -0.00044 -0.00018 0.00045
Cl15 0.00032 -0.00022 0.00160
Cl16 0.00047 -0.00062 0.00069
Cl17 -0.00022 -0.00019 0.00103
Cl18 0.00101 -0.00039 -0.00081
Cl19 0.00068 -0.00122 0.00115
Cl20 0.00087 0.00302 -0.00084
Cl21 -0.00058 0.00015 0.00041
Cl22 -0.00192 -0.00082 0.00086
Cl23 -0.00051 0.00107 -0.00100
Cl24 0.00152 -0.00880 0.00247
Cl25 -0.00169 0.00078 0.00075
Cl26 0.00018 0.00031 0.00218
Cl27 0.00030 0.00086 -0.00046
K1 0.00088 0.00066 -0.00011
K2 0.00066 0.00056 -0.00059
K3 -0.00073 -0.00048 0.00026
K4 -0.00039 0.00012 -0.00034
Cs1 -0.00019 0.00002 0.00002
Cs2 -0.00010 -0.00041 -0.00052
Cs3 0.00041 0.00052 0.00130
Au1 -0.00010 0.00023 0.00076
Au2 -0.06665 -0.07117 0.01207
Hg1 0.00188 0.00166 0.00105
Hg2 0.00010 -0.00075 -0.00027
Hg3 0.00135 -0.00036 -0.00117
Hg4 -0.00170 0.00076 -0.00143
Hg5 0.00065 0.00034 -0.00031
Hg6 -0.00499 0.00470 0.00135
Hg7 -0.00245 0.00080 0.00105
Hg8 0.00161 -0.00065 0.00066
Hg9 0.00162 0.00064 -0.00074

Cl3 moved by -0.00074 0.01498 0.00001; energy -203253.015830
Cl1 -0.00050 0.00034 0.00092
Cl2 0.00059 -0.00012 0.00023
Cl3 -0.06296 -0.12193 0.02029
Cl4 0.00181 0.00001 -0.00006
Cl5 -0.00107 0.00056 0.00078
Cl6 -0.00273 -0.00126 -0.00187
Cl7 -0.00432 0.00465 0.00073
Cl8 -0.00049 -0.00165 0.00063
Cl9 0.00207 0.00541 0.00372
Cl10 -0.00065 -0.00187 -0.00107
Cl11 -0.00653 0.00028 -0.00417
Cl12 0.00062 -0.00164 -0.00064
Cl13 0.00037 0.00087 0.00010
Cl14 0.00054 -0.00002 0.00026
Cl15 -0.00002 -0.00039 0.00114
Cl16 0.00000 -0.00047 0.00008
Cl17 0.00241 0.00034 -0.00112
Cl18 0.00106 -0.00044 -0.00100
Cl19 0.00128 0.00401 -0.00119
Cl20 0.00086 0.00303 -0.00086
Cl21 -0.00019 0.00019 -0.00033
Cl22 -0.00222 -0.00074 0.00048
Cl23 -0.00059 0.00103 -0.00113
Cl24 0.01255 0.00869 -0.00189
Cl25 -0.00164 0.00061 0.00078
Cl26 -0.00153 -0.00136 -0.00090
Cl27 0.00079 0.00114 -0.00031
K1 0.00071 0.00048 0.00027
K2 0.00077 0.00073 -0.00069
K3 -0.00041 -0.00031 -0.00015
K4 -0.00052 0.00170 -0.00141
Cs1 -0.00143 0.00099 -0.00118
Cs2 -0.00009 -0.00041 -0.00001
Cs3 -0.00192 -0.00176 0.00071
Au1 -0.00021 0.00015 0.00076
Au2 0.06206 0.09630 -0.01800
Hg1 0.00166 0.00177 0.00160
Hg2 0.00092 -0.00083 0.00039
Hg3 0.00091 -0.00078 -0.00045
Hg4 -0.00180 0.00105 0.00179
Hg5 -0.00037 0.00019 0.00198
Hg6 -0.00061 0.00007 0.00015
Hg7 -0.00141 0.00094 0.00029
Hg8 0.00155 -0.00039 0.00092
Hg9 0.00070 0.00083 -0.00055

Cl3 moved by 0.00074 -0.01498 -0.00001; energy -203253.015855
Cl1 0.00024 0.00003 0.00022
Cl2 0.00099 0.00075 -0.00069
Cl3 0.06767 0.12355 -0.02172
Cl4 -0.00027 0.00071 -0.00066
Cl5 -0.00187 -0.00081 -0.00148
Cl6 -0.00285 -0.00137 -0.00164
Cl7 0.00487 -0.00553 -0.00087
Cl8 -0.00049 -0.00166 0.00093
Cl9 -0.00127 -0.00479 -0.00313
Cl10 -0.00059 -0.00178 -0.00064
Cl11 0.00627 -0.00135 0.00289
Cl12 0.00038 -0.00143 -0.00019
Cl13 -0.00012 0.00096 -0.00019
Cl14 -0.00055 -0.00044 0.00068
Cl15 0.00008 -0.00010 0.00165
Cl16 0.00059 -0.00071 0.00074
Cl17 0.00139 0.00051 0.00085
Cl18 0.00098 -0.00039 -0.00100
Cl19 -0.00032 -0.00405 0.00240
Cl20 0.00085 0.00300 -0.00086
Cl21 -0.00054 0.00020 0.00045
Cl22 -0.00186 -0.00090 0.00090
Cl23 -0.00058 0.00107 -0.00116
Cl24 -0.00876 -0.00688 0.00302
Cl25 -0.00159 0.00088 0.00072
Cl26 -0.00011 0.00114 0.00081
Cl27 0.00038 0.00069 -0.00047
K1 0.00064 0.00064 -0.00114
K2 0.00067 0.00051 -0.00037
K3 -0.00074 -0.00052 0.00087
K4 0.00057 -0.00108 0.00007
Cs1 -0.00085 -0.00069 0.00038
Cs2 -0.00007 -0.00047 -0.00048
Cs3 -0.00010 0.00121 0.00148
Au1 -0.00010 0.00026 0.00076
Au2 -0.06655 -0.10304 0.01798
Hg1 0.00170 0.00153 0.00097
Hg2 0.00185 0.00066 0.00026
Hg3 0.00133 -0.00003 -0.00125
Hg4 -0.00156 0.00001 -0.00127
Hg5 0.00051 0.00051 -0.00077
Hg6 -0.00085 0.00013 0.00006
Hg7 -0.00207 -0.00068 0.00034
Hg8 0.00144 -0.00079 0.00099
Hg9 0.00125 0.00055 -0.00041

Cl3 moved by -0.00174 -0.00305 0.01458; energy -203253.016440
Cl1 -0.00018 0.00062 0.00031
Cl2 0.00058 0.00070 0.00003
Cl3 0.03907 0.05381 -0.02522
Cl4 0.00000 0.00044 -0.00078
Cl5 -0.00132 -0.00016 -0.00062
Cl6 -0.00285 -0.00134 -0.00153
Cl7 0.00046 -0.00055 -0.00128
Cl8 -0.00044 -0.00164 0.00116
Cl9 0.00060 0.00015 -0.00040
Cl10 -0.00051 -0.00182 -0.00035
Cl11 0.00191 -0.00161 -0.00084
Cl12 0.00004 -0.00167 0.00031
Cl13 0.00028 0.00106 0.00010
Cl14 -0.00006 -0.00038 0.00043
Cl15 0.00059 -0.00024 0.00248
Cl16 0.00029 -0.00073 0.00059
Cl17 -0.00049 -0.00019 0.00060
Cl18 0.00094 -0.00030 -0.00075
Cl19 0.00012 -0.00215 0.00128
Cl20 0.00083 0.00303 -0.00066
Cl21 -0.00089 0.00011 0.00099
Cl22 -0.00186 -0.00081 0.00102
Cl23 -0.00053 0.00109 -0.00081
Cl24 -0.00164 -0.00366 -0.00537
Cl25 -0.00151 0.00088 0.00102
Cl26 -0.00244 0.00042 0.00541
Cl27 0.00044 0.00083 -0.00038
K1 0.00061 0.00072 -0.00081
K2 0.00063 0.00042 -0.00095
K3 -0.00068 -0.00085 0.00014
K4 0.00056 -0.00044 0.00135
Cs1 -0.00099 -0.00028 0.00021
Cs2 -0.00005 -0.00030 -0.00108
Cs3 -0.00043 0.00026 0.00188
Au1 -0.00016 0.00027 0.00080
Au2 -0.03460 -0.05012 0.02076
Hg1 0.00177 0.00150 0.00034
Hg2 0.00110 -0.00014 0.00133
Hg3 0.00130 -0.00036 -0.00142
Hg4 -0.00014 0.00138 -0.00211
Hg5 0.00034 0.00050 0.00021
Hg6 -0.00200 0.00133 0.00179
Hg7 -0.00119 0.00050 0.00158
Hg8 0.00157 -0.00077 0.00018
Hg9 0.00097 0.00045 -0.00092

Cl3 moved by 0.00174 0.00305 -0.01458; energy -203253.016432
Cl1 -0.00008 -0.00022 0.00082
Cl2 0.00101 -0.00008 -0.00049
Cl3 -0.03878 -0.05601 0.02538
Cl4 0.00154 0.00029 0.00006
Cl5 -0.00162 -0.00010 -0.00007
Cl6 -0.00273 -0.00129 -0.00198
Cl7 -0.00004 -0.00019 0.00116
Cl8 -0.00054 -0.00167 0.00039
Cl9 0.00012 0.00028 0.00085
Cl10 -0.00073 -0.00184 -0.00137
Cl11 -0.00197 0.00057 -0.00030
Cl12 0.00095 -0.00140 -0.00114
Cl13 -0.00004 0.00078 -0.00020
Cl14 0.00004 -0.00008 0.00051
Cl15 -0.00055 -0.00024 0.00027
Cl16 0.00031 -0.00046 0.00023
Cl17 0.00440 0.00108 -0.00089
Cl18 0.00109 -0.00053 -0.00125
Cl19 0.00081 0.00209 -0.00001
Cl20 0.00088 0.00300 -0.00107
Cl21 0.00017 0.00028 -0.00089
Cl22 -0.00222 -0.00083 0.00036
Cl23 -0.00065 0.00100 -0.00148
Cl24 0.00571 0.00560 0.00633
Cl25 -0.00171 0.00061 0.00047
Cl26 0.00073 -0.00063 -0.00530
Cl27 0.00074 0.00100 -0.00039
K1 0.00074 0.00039 -0.00008
K2 0.00082 0.00082 -0.00011
K3 -0.00047 0.00001 0.00060
K4 -0.00047 0.00100 -0.00261
Cs1 -0.00129 0.00059 -0.00101
Cs2 -0.00011 -0.00059 0.00058
Cs3 -0.00158 -0.00082 0.00030
Au1 -0.00014 0.00014 0.00071
Au2 0.03411 0.04736 -0.02250
Hg1 0.00159 0.00180 0.00223
Hg2 0.00164 0.00009 -0.00062
Hg3 0.00094 -0.00045 -0.00029
Hg4 -0.00325 -0.00036 0.00263
Hg5 -0.00019 0.00021 0.00102
Hg6 0.00072 -0.00143 -0.00165
Hg7 -0.00229 -0.00027 -0.00094
Hg8 0.00141 -0.00041 0.00174
Hg9 0.00098 0.00092 -0.00003

Cl4 moved by 0.01500 0.00000 0.00002; energy -203253.015934
Cl1 -0.00142 0.00839 0.00347
Cl2 0.00085 0.00057 -0.00001
Cl3 0.00153 -0.00047 -0.00042
Cl4 -0.10866 -0.01530 -0.05465
Cl5 -0.00203 -0.00033 -0.00110
Cl6 -0.00295 -0.00150 -0.00168
Cl7 0.00444 0.00069 0.00232
Cl8 -0.00044 -0.00153 0.00125
Cl9 0.00090 0.00032 0.00023
Cl10 -0.00094 -0.00201 -0.00122
Cl11 0.00069 0.00131 -0.00295
Cl12 -0.00366 -0.00248 0.00511
Cl13 0.00021 -0.00052 -0.00252
Cl14 -0.00119 0.00022 -0.00011
Cl15 0.00019 -0.00020 0.00147
Cl16 0.00070 -0.00035 0.00074
Cl17 0.00331 0.00022 0.00142
Cl18 0.00104 -0.00033 -0.00062
Cl19 0.00083 -0.00004 0.00062
Cl20 0.00088 0.00308 -0.00095
Cl21 -0.00057 0.00012 0.00060
Cl22 -0.00189 -0.00080 0.00082
Cl23 -0.00046 0.00106 -0.00099
Cl24 0.00188 -0.00146 -0.00003
Cl25 -0.00159 0.00075 0.00095
Cl26 -0.00889 0.00011 -0.00199
Cl27 0.00058 0.00092 -0.00023
K1 0.00092 0.00071 -0.00054
K2 0.00070 0.00053 -0.00060
K3 -0.00110 -0.00050 0.00020
K4 0.00549 0.00252 -0.00400
Cs1 -0.00002 -0.00234 -0.00446
Cs2 -0.00023 -0.00039 -0.00066
Cs3 -0.00072 0.00071 0.00125
Au1 -0.00001 0.00024 0.00078
Au2 0.00503 -0.00496 -0.00468
Hg1 0.00250 0.00169 0.00066
Hg2 -0.00075 0.00088 0.00033
Hg3 0.00093 -0.00039 -0.00108
Hg4 -0.00283 0.00034 -0.00014
Hg5 0.00163 -0.00037 0.00031
Hg6 -0.00147 -0.00012 0.00072
Hg7 0.10206 0.01100 0.06216
Hg8 0.00141 -0.00064 0.00066
Hg9 0.00315 0.00068 -0.00042

Cl4 moved by -0.01500 0.00000 -0.00002; energy -203253.015934
Cl1 0.00114 -0.00797 -0.00234
Cl2 0.00074 0.00006 -0.00046
Cl3 -0.00188 -0.00273 0.00029
Cl4 0.10568 0.01534 0.04948
Cl5 -0.00091 0.00007 0.00039
Cl6 -0.00262 -0.00113 -0.00183
Cl7 -0.00405 -0.00149 -0.00250
Cl8 -0.00054 -0.00178 0.00031
Cl9 -0.00017 0.00014 0.00023
Cl10 -0.00028 -0.00164 -0.00048
Cl11 -0.00078 -0.00233 0.00174
Cl12 0.00464 -0.00059 -0.00598
Cl13 0.00006 0.00238 0.00246
Cl14 0.00118 -0.00068 0.00105
Cl15 -0.00013 -0.00028 0.00132
Cl16 -0.00011 -0.00085 0.00008
Cl17 0.00051 0.00065 -0.00172
Cl18 0.00099 -0.00050 -0.00139
Cl19 0.00009 -0.00010 0.00066
Cl20 0.00083 0.00296 -0.00077
Cl21 -0.00016 0.00028 -0.00049
Cl22 -0.00220 -0.00084 0.00057
Cl23 -0.00072 0.00104 -0.00129
Cl24 0.00224 0.00343 0.00107
Cl25 -0.00163 0.00073 0.00055
Cl26 0.00732 -0.00027 0.00211
Cl27 0.00060 0.00092 -0.00055
K1 0.00043 0.00041 -0.00035
K2 0.00075 0.00071 -0.00046
K3 -0.00005 -0.00034 0.00053
K4 -0.00591 -0.00206 0.00286
Cs1 -0.00232 0.00266 0.00373
Cs2 0.00007 -0.00049 0.00015
Cs3 -0.00131 -0.00126 0.00094
Au1 -0.00029 0.00017 0.00074
Au2 -0.00481 0.00309 0.00334
Hg1 0.00084 0.00162 0.00191
Hg2 0.00349 -0.00093 0.00043
Hg3 0.00131 -0.00042 -0.00063
Hg4 -0.00053 0.00069 0.00067
Hg5 -0.00149 0.00107 0.00092
Hg6 0.00020 0.00004 -0.00054
Hg7 -0.10059 -0.00995 -0.05748
Hg8 0.00158 -0.00054 0.00125
Hg9 -0.00123 0.00071 -0.00053

Cl4 moved by -0.00074 0.01498 0.00001; energy -203253.016591
Cl1 0.00099 0.00777 0.00404
Cl2 0.00078 0.00022 -0.00001
Cl3 -0.00018 -0.00200 -0.00003
Cl4 -0.00900 -0.02047 -0.01024
Cl5 -0.00152 -0.00003 -0.00019
Cl6 -0.00279 -0.00126 -0.00174
Cl7 0.00099 0.00039 0.00067
Cl8 -0.00051 -0.00171 0.00069
Cl9 0.00032 0.00036 0.00012
Cl10 -0.00054 -0.00183 -0.00085
Cl11 0.00222 0.00171 -0.00296
Cl12 0.00063 -0.00263 -0.00229
Cl13 -0.00093 0.00167 0.00140
Cl14 -0.00026 0.00067 0.00004
Cl15 0.00006 -0.00028 0.00140
Cl16 0.00056 -0.00015 0.00051
Cl17 0.00169 0.00035 -0.00035
Cl18 0.00109 -0.00050 -0.00065
Cl19 0.00055 0.00030 0.00042
Cl20 0.00083 0.00299 -0.00073
Cl21 -0.00034 0.00019 0.00005
Cl22 -0.00203 -0.00080 0.00073
Cl23 -0.00056 0.00108 -0.00106
Cl24 0.00057 0.00357 0.00097
Cl25 -0.00151 0.00066 0.00115
Cl26 -0.00187 -0.00329 -0.00079
Cl27 0.00068 0.00110 -0.00035
K1 0.00076 0.00061 -0.00025
K2 0.00074 0.00060 -0.00071
K3 -0.00080 -0.00045 0.00014
K4 0.00266 0.00143 -0.00219
Cs1 -0.00249 0.00304 0.00596
Cs2 -0.00005 -0.00043 -0.00028
Cs3 -0.00129 0.00223 0.00084
Au1 -0.00021 0.00018 0.00077
Au2 -0.00069 -0.00045 -0.00008
Hg1 0.00156 0.00171 0.00138
Hg2 0.00151 -0.00028 -0.00008
Hg3 0.00103 -0.00050 -0.00090
Hg4 -0.00165 0.00063 0.00024
Hg5 0.00093 -0.00152 0.00120
Hg6 -0.00162 -0.00061 0.00026
Hg7 0.00709 0.00516 0.00514
Hg8 0.00139 -0.00061 0.00069
Hg9 0.00120 0.00118 -0.00208

Cl4 moved by 0.00074 -0.01498 -0.00001; energy -203253.016582
Cl1 -0.00119 -0.00734 -0.00285
Cl2 0.00080 0.00041 -0.00045
Cl3 -0.00018 -0.00120 -0.00009
Cl4 0.01106 0.02105 0.01012
Cl5 -0.00141 -0.00023 -0.00051
Cl6 -0.00279 -0.00137 -0.00177
Cl7 -0.00058 -0.00117 -0.00082
Cl8 -0.00047 -0.00161 0.00087
Cl9 0.00041 0.00009 0.00034
Cl10 -0.00069 -0.00182 -0.00086
Cl11 -0.00225 -0.00273 0.00173
Cl12 0.00038 -0.00041 0.00138
Cl13 0.00116 0.00018 -0.00147
Cl14 0.00023 -0.00114 0.00091
Cl15 0.00001 -0.00020 0.00139
Cl16 0.00003 -0.00104 0.00031
Cl17 0.00212 0.00052 0.00007
Cl18 0.00094 -0.00033 -0.00135
Cl19 0.00038 -0.00043 0.00085
Cl20 0.00089 0.00304 -0.00099
Cl21 -0.00038 0.00021 0.00006
Cl22 -0.00205 -0.00084 0.00066
Cl23 -0.00061 0.00102 -0.00123
Cl24 0.00362 -0.00162 0.00007
Cl25 -0.00171 0.00083 0.00034
Cl26 0.00035 0.00307 0.00081
Cl27 0.00049 0.00073 -0.00043
K1 0.00059 0.00050 -0.00064
K2 0.00070 0.00064 -0.00035
K3 -0.00036 -0.00039 0.00059
K4 -0.00266 -0.00075 0.00077
Cs1 0.00023 -0.00274 -0.00686
Cs2 -0.00011 -0.00045 -0.00022
Cs3 -0.00078 -0.00257 0.00131
Au1 -0.00010 0.00023 0.00075
Au2 0.00081 -0.00138 -0.00120
Hg1 0.00179 0.00160 0.00120
Hg2 0.00122 0.00022 0.00081
Hg3 0.00121 -0.00031 -0.00081
Hg4 -0.00172 0.00040 0.00029
Hg5 -0.00079 0.00222 0.00000
Hg6 0.00032 0.00054 -0.00008
Hg7 -0.01124 -0.00508 -0.00496
Hg8 0.00160 -0.00058 0.00122
Hg9 0.00073 0.00020 0.00112

Cl4 moved by -0.00174 -0.00305 0.01458; energy -203253.016293
Cl1 0.00037 0.00445 0.00029
Cl2 0.00076 0.00035 0.00041
Cl3 -0.00002 -0.00136 -0.00033
Cl4 -0.03472 -0.00586 -0.06579
Cl5 -0.00186 -0.00018 -0.00042
Cl6 -0.00300 -0.00161 -0.00148
Cl7 0.00136 0.00000 0.00056
Cl8 -0.00031 -0.00135 0.00199
Cl9 0.00035 0.00019 -0.00043
Cl10 -0.00119 -0.00206 -0.00074
Cl11 -0.00324 -0.00430 0.00143
Cl12 -0.00190 -0.00368 0.01361
Cl13 -0.00107 0.00206 0.00072
Cl14 -0.00050 -0.00070 0.00016
Cl15 0.00014 -0.00021 0.00174
Cl16 0.00070 -0.00060 0.00036
Cl17 0.00312 0.00022 0.00119
Cl18 0.00131 -0.00009 -0.00065
Cl19 0.00033 -0.00013 0.00087
Cl20 0.00068 0.00305 -0.00063
Cl21 -0.00076 0.00013 0.00111
Cl22 -0.00177 -0.00075 0.00113
Cl23 -0.00049 0.00106 -0.00075
Cl24 0.00218 0.00115 -0.00029
Cl25 -0.00134 0.00070 0.00171
Cl26 -0.00448 0.00051 -0.00513
Cl27 0.00093 0.00135 0.00017
K1 0.00070 0.00069 -0.00132
K2 0.00066 0.00054 -0.00115
K3 -0.00062 -0.00045 0.00043
K4 -0.00691 -0.00245 0.00483
Cs1 -0.00293 0.00561 0.00979
Cs2 -0.00058 -0.00039 -0.00097
Cs3 -0.00105 -0.00047 0.00230
Au1 -0.00003 0.00036 0.00076
Au2 0.00083 -0.00174 -0.00152
Hg1 0.00316 0.00160 -0.00084
Hg2 0.00103 0.00025 0.00009
Hg3 0.00069 -0.00053 -0.00177
Hg4 -0.00231 0.00038 -0.00058
Hg5 -0.00036 0.00133 0.00116
Hg6 0.00019 0.00053 0.00208
Hg7 0.04946 0.00426 0.03727
Hg8 0.00131 -0.00063 -0.00019
Hg9 0.00118 -0.00125 -0.00114

Cl4 moved by 0.00174 0.00305 -0.01458; energy -203253.016308
Cl1 -0.00063 -0.00412 0.00082
Cl2 0.00082 0.00028 -0.00087
Cl3 -0.00034 -0.00185 0.00021
Cl4 0.03512 0.00658 0.06507
Cl5 -0.00106 -0.00008 -0.00028
Cl6 -0.00258 -0.00102 -0.00204
Cl7 -0.00094 -0.00076 -0.00069
Cl8 -0.00067 -0.00196 -0.00043
Cl9 0.00038 0.00026 0.00090
Cl10 -0.00005 -0.00160 -0.00097
Cl11 0.00326 0.00337 -0.00267
Cl12 0.00292 0.00057 -0.01415
Cl13 0.00130 -0.00021 -0.00080
Cl14 0.00048 0.00023 0.00077
Cl15 -0.00007 -0.00028 0.00104
Cl16 -0.00011 -0.00060 0.00046
Cl17 0.00066 0.00066 -0.00151
Cl18 0.00072 -0.00074 -0.00135
Cl19 0.00060 0.00000 0.00042
Cl20 0.00103 0.00298 -0.00110
Cl21 0.00003 0.00026 -0.00100
Cl22 -0.00231 -0.00089 0.00026
Cl23 -0.00069 0.00104 -0.00154
Cl24 0.00194 0.00088 0.00135
Cl25 -0.00188 0.00079 -0.00023
Cl26 0.00297 -0.00069 0.00508
Cl27 0.00024 0.00048 -0.00095
K1 0.00064 0.00043 0.00044
K2 0.00078 0.00071 0.00010
K3 -0.00054 -0.00038 0.00031
K4 0.00665 0.00301 -0.00616
Cs1 0.00072 -0.00560 -0.01100
Cs2 0.00042 -0.00049 0.00047
Cs3 -0.00097 -0.00008 -0.00012
Au1 -0.00027 0.00006 0.00075
Au2 -0.00072 -0.00007 0.00024
Hg1 0.00021 0.00171 0.00341
Hg2 0.00171 -0.00031 0.00064
Hg3 0.00156 -0.00028 0.00006
Hg4 -0.00105 0.00065 0.00111
Hg5 0.00050 -0.00062 0.00007
Hg6 -0.00149 -0.00062 -0.00193
Hg7 -0.05173 -0.00376 -0.03648
Hg8 0.00168 -0.00055 0.00210
Hg9 0.00076 0.00262 0.00021

Cl5 moved by 0.01500 0.00000 0.00002; energy -203253.015807
Cl1 -0.00020 0.00030 0.00066
Cl2 0.01038 0.00480 -0.00839
Cl3 -0.00032 -0.00120 0.00016
Cl4 0.00021 0.00029 -0.00085
Cl5 -0.12340 -0.00341 -0.05950
Cl6 -0.00280 -0.00134 -0.00157
Cl7 -0.00632 -0.00208 -0.00546
Cl8 -0.00019 -0.00145 0.00114
Cl9 0.00033 0.00034 0.00049
Cl10 -0.00053 -0.00179 -0.00074
Cl11 -0.00055 -0.00043 -0.00116
Cl12 0.00033 -0.00155 -0.00015
Cl13 0.00022 0.00096 0.00009
Cl14 0.00015 -0.00025 0.00064
Cl15 -0.00103 -0.00058 0.00075
Cl16 0.00018 -0.00061 0.00037
Cl17 0.00386 -0.00027 0.00033
Cl18 0.00099 -0.00037 -0.00079
Cl19 0.00550 -0.01170 0.00017
Cl20 0.00094 0.00298 -0.00076
Cl21 -0.00002 0.00051 -0.00002
Cl22 -0.00165 -0.00178 -0.00104
Cl23 -0.00108 0.00107 -0.00189
Cl24 0.00140 0.00040 -0.00076
Cl25 0.00137 0.00053 0.00194
Cl26 -0.00060 0.00007 0.00043
Cl27 0.00571 0.00173 0.00116
K1 0.00032 -0.00047 -0.00063
K2 0.00217 0.00209 -0.00398
K3 -0.00060 -0.00043 0.00024
K4 -0.00012 0.00031 -0.00093
Cs1 0.00703 -0.00475 -0.00407
Cs2 0.00000 -0.00050 -0.00037
Cs3 -0.00158 -0.00039 0.00107
Au1 -0.00026 0.00027 0.00076
Au2 -0.00111 0.00159 0.00262
Hg1 0.00130 0.00150 0.00089
Hg2 0.10341 0.01507 0.07588
Hg3 -0.00130 0.00067 -0.00034
Hg4 -0.00203 0.00099 0.00136
Hg5 0.00003 0.00031 0.00060
Hg6 0.00089 -0.00028 -0.00016
Hg7 -0.00109 -0.00015 -0.00007
Hg8 -0.00087 -0.00163 0.00267
Hg9 0.00094 0.00064 -0.00079

Cl5 moved by -0.01500 0.00000 -0.00002; energy -203253.015874
Cl1 -0.00006 0.00009 0.00047
Cl2 -0.00865 -0.00408 0.00782
Cl3 -0.00003 -0.00199 -0.00028
Cl4 0.00133 0.00045 0.00014
Cl5 0.11580 0.00230 0.05413
Cl6 -0.00277 -0.00129 -0.00194
Cl7 0.00680 0.00132 0.00546
Cl8 -0.00079 -0.00187 0.00042
Cl9 0.00040 0.00012 -0.00003
Cl10 -0.00070 -0.00186 -0.00097
Cl11 0.00048 -0.00061 -0.00002
Cl12 0.00066 -0.00152 -0.00068
Cl13 0.00003 0.00088 -0.00018
Cl14 -0.00017 -0.00021 0.00030
Cl15 0.00109 0.00009 0.00204
Cl16 0.00041 -0.00059 0.00046
Cl17 -0.00006 0.00114 -0.00061
Cl18 0.00105 -0.00046 -0.00121
Cl19 -0.00454 0.01144 0.00112
Cl20 0.00078 0.00305 -0.00097
Cl21 -0.00071 -0.00011 0.00013
Cl22 -0.00245 0.00013 0.00240
Cl23 -0.00011 0.00103 -0.00040
Cl24 0.00274 0.00161 0.00182
Cl25 -0.00462 0.00097 -0.00047
Cl26 -0.00105 -0.00029 -0.00049
Cl27 -0.00471 0.00005 -0.00198
K1 0.00102 0.00159 -0.00025
K2 -0.00077 -0.00086 0.00294
K3 -0.00055 -0.00041 0.00049
K4 0.00012 0.00033 -0.00047
Cs1 -0.00972 0.00533 0.00349
Cs2 -0.00017 -0.00038 -0.00013
Cs3 -0.00043 -0.00016 0.00112
Au1 -0.00005 0.00014 0.00076
Au2 0.00126 -0.00346 -0.00396
Hg1 0.00206 0.00181 0.00167
Hg2 -0.09561 -0.01445 -0.07067
Hg3 0.00359 -0.00149 -0.00136
Hg4 -0.00132 0.00005 -0.00084
Hg5 0.00011 0.00040 0.00062
Hg6 -0.00220 0.00020 0.00035
Hg7 -0.00237 0.00038 0.00067
Hg8 0.00387 0.00044 -0.00074
Hg9 0.00100 0.00073 -0.00017

Cl5 moved by -0.00074 0.01498 0.00001; energy -203253.016630
Cl1 -0.00009 0.00028 0.00043
Cl2 0.00312 0.00021 -0.00161
Cl3 0.00005 -0.00093 0.00007
Cl4 0.00060 0.00045 -0.00039
Cl5 0.00190 -0.01417 -0.00428
Cl6 -0.00282 -0.00132 -0.00181
Cl7 0.00076 -0.00363 0.00054
Cl8 -0.00044 -0.00163 0.00083
Cl9 0.00031 0.00017 -0.00009
Cl10 -0.00060 -0.00180 -0.00080
Cl11 0.00012 0.00002 -0.00087
Cl12 0.00043 -0.00154 -0.00029
Cl13 0.00013 0.00094 -0.00005
Cl14 0.00000 -0.00027 0.00050
Cl15 0.00075 0.00104 0.00129
Cl16 0.00027 -0.00062 0.00042
Cl17 0.00120 0.00103 -0.00027
Cl18 0.00105 -0.00045 -0.00102
Cl19 -0.00407 0.00650 -0.00001
Cl20 0.00080 0.00289 -0.00080
Cl21 -0.00041 0.00063 0.00018
Cl22 -0.00345 -0.00012 0.00240
Cl23 -0.00057 0.00108 -0.00125
Cl24 0.00203 0.00025 0.00013
Cl25 -0.00186 0.00084 0.00048
Cl26 -0.00071 0.00005 0.00022
Cl27 0.00154 0.00099 -0.00007
K1 0.00031 -0.00039 -0.00084
K2 0.00131 0.00197 -0.00365
K3 -0.00060 -0.00044 0.00042
K4 -0.00011 0.00034 -0.00079
Cs1 -0.00831 0.00369 0.00279
Cs2 -0.00008 -0.00060 -0.00038
Cs3 -0.00087 -0.00024 0.00150
Au1 -0.00008 0.00029 0.00075
Au2 -0.00041 -0.00014 0.00080
Hg1 0.00161 0.00154 0.00111
Hg2 0.00702 0.00501 0.00319
Hg3 0.00198 0.00022 -0.00144
Hg4 -0.00203 -0.00146 -0.00060
Hg5 0.00010 0.00038 0.00064
Hg6 -0.00084 -0.00068 0.00165
Hg7 -0.00149 -0.00019 0.00011
Hg8 0.00154 -0.00086 0.00133
Hg9 0.00095 0.00066 -0.00047

Cl5 moved by 0.00074 -0.01498 -0.00001; energy -203253.016631
Cl1 -0.00017 0.00011 0.00070
Cl2 -0.00157 0.00039 0.00120
Cl3 -0.00039 -0.00228 -0.00019
Cl4 0.00093 0.00027 -0.00033
Cl5 -0.00412 0.01420 0.00400
Cl6 -0.00276 -0.00131 -0.00170
Cl7 -0.00022 0.00290 -0.00057
Cl8 -0.00054 -0.00169 0.00073
Cl9 0.00043 0.00029 0.00055
Cl10 -0.00064 -0.00186 -0.00091
Cl11 -0.00020 -0.00108 -0.00030
Cl12 0.00056 -0.00153 -0.00053
Cl13 0.00012 0.00089 -0.00004
Cl14 -0.00002 -0.00019 0.00044
Cl15 -0.00067 -0.00150 0.00149
Cl16 0.00033 -0.00058 0.00040
Cl17 0.00261 -0.00017 0.00000
Cl18 0.00098 -0.00039 -0.00098
Cl19 0.00508 -0.00664 0.00134
Cl20 0.00092 0.00314 -0.00093
Cl21 -0.00031 -0.00024 -0.00006
Cl22 -0.00061 -0.00152 -0.00103
Cl23 -0.00060 0.00102 -0.00104
Cl24 0.00211 0.00177 0.00091
Cl25 -0.00137 0.00065 0.00101
Cl26 -0.00094 -0.00027 -0.00028
Cl27 -0.00039 0.00084 -0.00071
K1 0.00104 0.00151 -0.00004
K2 0.00013 -0.00076 0.00257
K3 -0.00056 -0.00040 0.00031
K4 0.00011 0.00030 -0.00061
Cs1 0.00587 -0.00339 -0.00351
Cs2 -0.00008 -0.00028 -0.00012
Cs3 -0.00113 -0.00031 0.00069
Au1 -0.00022 0.00012 0.00077
Au2 0.00057 -0.00173 -0.00214
Hg1 0.00175 0.00177 0.00145
Hg2 -0.00501 -0.00531 -0.00303
Hg3 0.00027 -0.00103 -0.00027
Hg4 -0.00134 0.00249 0.00112
Hg5 0.00005 0.00033 0.00059
Hg6 -0.00047 0.00061 -0.00148
Hg7 -0.00196 0.00043 0.00050
Hg8 0.00146 -0.00032 0.00057
Hg9 0.00099 0.00071 -0.00049

Cl5 moved by -0.00174 -0.00305 0.01458; energy -203253.016345
Cl1 -0.00042 0.00023 0.00123
Cl2 -0.00117 -0.00056 -0.00132
Cl3 0.00024 -0.00066 -0.00011
Cl4 0.00014 0.00048 -0.00043
Cl5 -0.04290 -0.00387 -0.05957
Cl6 -0.00280 -0.00149 -0.00112
Cl7 -0.00002 -0.00057 -0.00532
Cl8 -0.00024 -0.00149 0.00121
Cl9 0.00045 0.00022 0.00042
Cl10 -0.00053 -0.00181 -0.00038
Cl11 -0.00039 -0.00076 -0.00108
Cl12 0.00008 -0.00145 0.00050
Cl13 0.00031 0.00106 0.00046
Cl14 -0.00018 -0.00028 0.00081
Cl15 -0.00084 -0.00134 0.00084
Cl16 0.00049 -0.00062 0.00099
Cl17 0.00227 0.00018 -0.00067
Cl18 0.00119 -0.00020 -0.00022
Cl19 0.00409 -0.00591 -0.00171
Cl20 0.00080 0.00303 -0.00059
Cl21 -0.00033 0.00019 0.00002
Cl22 -0.00459 0.00079 0.00218
Cl23 -0.00097 0.00097 -0.00091
Cl24 -0.00004 0.00052 0.00422
Cl25 -0.00039 0.00048 0.00142
Cl26 -0.00035 0.00029 0.00101
Cl27 0.00167 0.00108 -0.00037
K1 0.00043 0.00012 0.00015
K2 -0.00075 -0.00209 0.00724
K3 -0.00064 -0.00050 -0.00035
K4 -0.00024 0.00031 -0.00132
Cs1 -0.00646 0.00348 0.00320
Cs2 -0.00007 -0.00052 -0.00108
Cs3 -0.00103 -0.00012 0.00121
Au1 -0.00025 0.00034 0.00078
Au2 -0.00171 0.00174 0.00345
Hg1 0.00153 0.00145 0.00030
Hg2 0.05234 0.00602 0.04559
Hg3 0.00152 -0.00085 0.00047
Hg4 -0.00113 0.00215 0.00236
Hg5 0.00045 0.00033 -0.00097
Hg6 -0.00047 0.00039 -0.00013
Hg7 -0.00101 -0.00058 -0.00109
Hg8 0.00105 -0.00062 0.00044
Hg9 0.00089 0.00045 -0.00177

Cl5 moved by 0.00174 0.00305 -0.01458; energy -203253.016347
Cl1 0.00017 0.00016 -0.00011
Cl2 0.00274 0.00117 0.00094
Cl3 -0.00058 -0.00253 -0.00002
Cl4 0.00139 0.00025 -0.00030
Cl5 0.03835 0.00306 0.05916
Cl6 -0.00279 -0.00114 -0.00240
Cl7 0.00064 -0.00014 0.00525
Cl8 -0.00074 -0.00182 0.00035
Cl9 0.00028 0.00024 0.00003
Cl10 -0.00071 -0.00184 -0.00133
Cl11 0.00031 -0.00029 -0.00010
Cl12 0.00091 -0.00162 -0.00133
Cl13 -0.00006 0.00077 -0.00056
Cl14 0.00015 -0.00017 0.00012
Cl15 0.00092 0.00087 0.00196
Cl16 0.00011 -0.00057 -0.00016
Cl17 0.00154 0.00069 0.00040
Cl18 0.00084 -0.00064 -0.00178
Cl19 -0.00318 0.00583 0.00298
Cl20 0.00091 0.00300 -0.00113
Cl21 -0.00040 0.00020 0.00011
Cl22 0.00057 -0.00247 -0.00082
Cl23 -0.00019 0.00113 -0.00137
Cl24 0.00412 0.00150 -0.00304
Cl25 -0.00287 0.00102 0.00006
Cl26 -0.00130 -0.00051 -0.00107
Cl27 -0.00049 0.00075 -0.00040
K1 0.00092 0.00100 -0.00105
K2 0.00228 0.00355 -0.00896
K3 -0.00051 -0.00034 0.00108
K4 0.00025 0.00033 -0.00007
Cs1 0.00416 -0.00316 -0.00404
Cs2 -0.00009 -0.00036 0.00058
Cs3 -0.00098 -0.00043 0.00099
Au1 -0.00006 0.00008 0.00074
Au2 0.00187 -0.00358 -0.00474
Hg1 0.00184 0.00186 0.00227
Hg2 -0.04820 -0.00586 -0.04463
Hg3 0.00072 0.00004 -0.00221
Hg4 -0.00224 -0.00112 -0.00186
Hg5 -0.00030 0.00037 0.00219
Hg6 -0.00083 -0.00047 0.00032
Hg7 -0.00245 0.00081 0.00170
Hg8 0.00196 -0.00056 0.00145
Hg9 0.00105 0.00092 0.00082

Cl6 moved by 0.01500 0.00000 0.00002; energy -203253.016130
Cl1 -0.00015 -0.00016 0.00045
Cl2 0.00122 0.00046 -0.00071
Cl3 -0.00010 -0.00153 -0.00010
Cl4 0.00060 0.00036 -0.00060
Cl5 -0.00148 -0.00016 -0.00036
Cl6 -0.07803 -0.07232 0.01156
Cl7 0.00024 -0.00038 -0.00020
Cl8 -0.00144 -0.00178 0.00042
Cl9 0.00037 0.00013 0.00010
Cl10 0.00217 -0.00293 0.00088
Cl11 -0.00010 -0.00056 -0.00074
Cl12 -0.00009 0.00018 -0.00102
Cl13 0.00014 0.00135 0.00071
Cl14 -0.00135 -0.00043 0.00119
Cl15 0.00037 -0.00014 0.00162
Cl16 0.00355 0.00006 -0.00081
Cl17 0.00194 0.00042 -0.00032
Cl18 0.00127 -0.00350 -0.00161
Cl19 0.00060 0.00000 0.00043
Cl20 0.00219 0.01332 -0.00237
Cl21 -0.00007 0.00040 -0.00024
Cl22 -0.00163 -0.00082 0.00070
Cl23 0.00132 0.00106 -0.00057
Cl24 0.00229 0.00110 0.00004
Cl25 -0.00204 0.00037 -0.00327
Cl26 -0.00046 0.00000 0.00005
Cl27 0.00055 0.00093 -0.00059
K1 0.00088 0.00065 -0.00029
K2 0.00152 0.00076 -0.00058
K3 -0.00155 -0.00008 -0.00024
K4 0.00004 0.00016 -0.00094
Cs1 -0.00108 0.00013 -0.00003
Cs2 -0.00094 -0.00098 -0.00057
Cs3 -0.00093 -0.00019 0.00126
Au1 0.06506 0.06465 -0.00765
Au2 -0.00002 -0.00110 -0.00064
Hg1 0.00404 0.00058 0.00063
Hg2 0.00119 -0.00003 0.00069
Hg3 0.00065 -0.00048 -0.00018
Hg4 -0.00226 0.00051 0.00051
Hg5 0.00033 0.00030 0.00227
Hg6 -0.00070 0.00003 0.00039
Hg7 -0.00196 0.00001 0.00066
Hg8 0.00131 -0.00103 0.00042
Hg9 0.00258 0.00066 -0.00036

Cl6 moved by -0.01500 0.00000 -0.00002; energy -203253.016203
Cl1 -0.00011 0.00055 0.00068
Cl2 0.00037 0.00016 0.00025
Cl3 -0.00025 -0.00166 -0.00003
Cl4 0.00093 0.00037 -0.00013
Cl5 -0.00145 -0.00010 -0.00034
Cl6 0.07440 0.07345 -0.01568
Cl7 0.00020 -0.00038 0.00007
Cl8 0.00046 -0.00153 0.00113
Cl9 0.00037 0.00033 0.00036
Cl10 -0.00347 -0.00068 -0.00263
Cl11 0.00002 -0.00049 -0.00044
Cl12 0.00106 -0.00325 0.00021
Cl13 0.00012 0.00049 -0.00080
Cl14 0.00134 -0.00003 -0.00025
Cl15 -0.00030 -0.00035 0.00117
Cl16 -0.00290 -0.00124 0.00160
Cl17 0.00188 0.00045 0.00005
Cl18 0.00077 0.00260 -0.00041
Cl19 0.00032 -0.00013 0.00085
Cl20 -0.00052 -0.00758 0.00069
Cl21 -0.00065 -0.00001 0.00037
Cl22 -0.00245 -0.00082 0.00070
Cl23 -0.00246 0.00103 -0.00170
Cl24 0.00184 0.00091 0.00101
Cl25 -0.00116 0.00111 0.00476
Cl26 -0.00118 -0.00021 -0.00011
Cl27 0.00062 0.00091 -0.00019
K1 0.00047 0.00047 -0.00060
K2 -0.00004 0.00046 -0.00044
K3 0.00038 -0.00076 0.00097
K4 -0.00004 0.00048 -0.00045
Cs1 -0.00119 0.00017 -0.00076
Cs2 0.00079 0.00011 0.00006
Cs3 -0.00107 -0.00036 0.00094
Au1 -0.06728 -0.06774 0.00968
Au2 0.00017 -0.00075 -0.00067
Hg1 -0.00072 0.00279 0.00195
Hg2 0.00153 -0.00002 0.00004
Hg3 0.00159 -0.00033 -0.00153
Hg4 -0.00111 0.00052 0.00001
Hg5 -0.00019 0.00041 -0.00104
Hg6 -0.00059 -0.00012 -0.00021
Hg7 -0.00149 0.00021 -0.00005
Hg8 0.00162 -0.00014 0.00152
Hg9 -0.00061 0.00070 -0.00061

Cl6 moved by -0.00074 0.01498 0.00001; energy -203253.015934
Cl1 -0.00037 -0.00009 0.00105
Cl2 0.00088 0.00025 -0.00044
Cl3 -0.00013 -0.00154 -0.00007
Cl4 0.00059 0.00041 -0.00067
Cl5 -0.00149 -0.00013 -0.00054
Cl6 -0.06956 -0.10881 0.01408
Cl7 0.00021 -0.00040 -0.00015
Cl8 -0.00008 0.00087 0.00198
Cl9 0.00035 0.00014 0.00022
Cl10 -0.00350 -0.00110 -0.00232
Cl11 -0.00002 -0.00049 -0.00056
Cl12 0.00106 0.00376 -0.00314
Cl13 0.00047 0.00175 0.00098
Cl14 -0.00030 -0.00091 0.00030
Cl15 0.00028 -0.00026 0.00157
Cl16 0.00101 -0.00085 -0.00019
Cl17 0.00195 0.00041 -0.00014
Cl18 -0.00305 0.00426 -0.00007
Cl19 0.00053 0.00006 0.00053
Cl20 0.01026 0.00932 -0.00237
Cl21 -0.00057 0.00017 0.00036
Cl22 -0.00177 -0.00059 0.00052
Cl23 0.00029 0.00075 -0.00095
Cl24 0.00217 0.00106 0.00028
Cl25 -0.00209 -0.00089 -0.00072
Cl26 -0.00054 0.00016 0.00010
Cl27 0.00049 0.00096 -0.00051
K1 0.00083 0.00059 -0.00086
K2 -0.00002 0.00229 -0.00152
K3 -0.00082 0.00020 -0.00043
K4 0.00002 -0.00004 -0.00035
Cs1 -0.00113 0.00018 -0.00022
Cs2 -0.00058 -0.00145 -0.00053
Cs3 -0.00097 -0.00019 0.00106
Au1 0.06163 0.09201 -0.01089
Au2 0.00004 -0.00100 -0.00065
Hg1 0.00386 -0.00200 0.00089
Hg2 0.00137 0.00000 0.00059
Hg3 0.00103 -0.00061 -0.00015
Hg4 -0.00197 0.00053 0.00018
Hg5 -0.00010 0.00138 0.00260
Hg6 -0.00065 -0.00007 0.00008
Hg7 -0.00215 -0.00030 0.00081
Hg8 0.00188 0.00019 0.00089
Hg9 0.00068 0.00004 -0.00066

Cl6 moved by 0.00074 -0.01498 -0.00001; energy -203253.015948
Cl1 0.00010 0.00049 0.00008
Cl2 0.00071 0.00039 -0.00003
Cl3 -0.00021 -0.00165 -0.00006
Cl4 0.00093 0.00032 -0.00006
Cl5 -0.00144 -0.00013 -0.00017
Cl6 0.06865 0.11070 -0.01842
Cl7 0.00024 -0.00036 0.00001
Cl8 -0.00088 -0.00410 -0.00037
Cl9 0.00038 0.00032 0.00024
Cl10 0.00218 -0.00256 0.00056
Cl11 -0.00006 -0.00056 -0.00062
Cl12 -0.00006 -0.00669 0.00221
Cl13 -0.00022 0.00010 -0.00107
Cl14 0.00030 0.00045 0.00066
Cl15 -0.00021 -0.00023 0.00122
Cl16 -0.00044 -0.00036 0.00102
Cl17 0.00187 0.00045 -0.00013
Cl18 0.00518 -0.00520 -0.00194
Cl19 0.00040 -0.00019 0.00075
Cl20 -0.00888 -0.00346 0.00072
Cl21 -0.00016 0.00021 -0.00024
Cl22 -0.00231 -0.00104 0.00088
Cl23 -0.00147 0.00135 -0.00134
Cl24 0.00196 0.00096 0.00078
Cl25 -0.00112 0.00237 0.00217
Cl26 -0.00110 -0.00037 -0.00016
Cl27 0.00068 0.00087 -0.00027
K1 0.00052 0.00053 -0.00003
K2 0.00152 -0.00108 0.00053
K3 -0.00034 -0.00105 0.00115
K4 -0.00002 0.00069 -0.00104
Cs1 -0.00114 0.00012 -0.00056
Cs2 0.00043 0.00059 0.00002
Cs3 -0.00104 -0.00036 0.00113
Au1 -0.06639 -0.09598 0.01322
Au2 0.00011 -0.00085 -0.00066
Hg1 -0.00049 0.00531 0.00168
Hg2 0.00136 -0.00005 0.00015
Hg3 0.00120 -0.00020 -0.00157
Hg4 -0.00140 0.00050 0.00034
Hg5 0.00025 -0.00064 -0.00135
Hg6 -0.00065 -0.00002 0.00010
Hg7 -0.00131 0.00052 -0.00019
Hg8 0.00108 -0.00134 0.00104
Hg9 0.00130 0.00123 -0.00037

Cl6 moved by -0.00174 -0.00305 0.01458; energy -203253.016361
Cl1 -0.00017 0.00088 0.00047
Cl2 0.00031 -0.00004 0.00069
Cl3 -0.00029 -0.00173 0.00013
Cl4 0.00089 0.00037 0.00002
Cl5 -0.00128 -0.00017 0.00033
Cl6 0.03437 0.04697 -0.03651
Cl7 0.00046 -0.00031 0.00055
Cl8 -0.00027 -0.00164 0.00047
Cl9 0.00055 0.00048 0.00075
Cl10 -0.00027 -0.00253 -0.00175
Cl11 0.00009 -0.00039 -0.00012
Cl12 0.00039 -0.00489 0.00038
Cl13 0.00015 0.00080 -0.00061
Cl14 0.00479 -0.00006 0.00641
Cl15 0.00032 -0.00010 0.00163
Cl16 -0.00437 -0.00150 0.00124
Cl17 0.00193 0.00056 0.00025
Cl18 0.00125 -0.00046 -0.00222
Cl19 0.00022 0.00005 0.00132
Cl20 -0.00322 -0.00196 -0.00696
Cl21 -0.00051 0.00070 -0.00005
Cl22 -0.00202 -0.00102 0.00074
Cl23 -0.00114 0.00114 -0.00149
Cl24 0.00153 0.00075 0.00167
Cl25 -0.00502 0.00076 0.00904
Cl26 -0.00106 -0.00024 -0.00016
Cl27 0.00060 0.00087 -0.00012
K1 0.00062 0.00005 -0.00090
K2 0.00107 -0.00009 0.00122
K3 -0.00026 -0.00099 0.00129
K4 -0.00021 0.00095 -0.00084
Cs1 -0.00118 0.00024 -0.00141
Cs2 0.00014 -0.00019 0.00068
Cs3 -0.00103 -0.00068 0.00027
Au1 -0.03022 -0.03969 0.01920
Au2 0.00025 -0.00051 -0.00064
Hg1 0.00112 0.00230 0.00313
Hg2 0.00121 -0.00010 -0.00080
Hg3 0.00128 -0.00025 -0.00144
Hg4 -0.00187 0.00022 -0.00045
Hg5 -0.00030 0.00078 0.00256
Hg6 -0.00068 -0.00030 -0.00087
Hg7 -0.00143 0.00020 -0.00013
Hg8 0.00275 -0.00046 0.00195
Hg9 0.00053 0.00126 0.00108

Cl6 moved by 0.00174 0.00305 -0.01458; energy -203253.016392
Cl1 -0.00010 -0.00050 0.00067
Cl2 0.00127 0.00067 -0.00116
Cl3 -0.00006 -0.00146 -0.00026
Cl4 0.00064 0.00036 -0.00074
Cl5 -0.00166 -0.00009 -0.00105
Cl6 -0.03954 -0.04902 0.03373
Cl7 -0.00002 -0.00044 -0.00069
Cl8 -0.00071 -0.00169 0.00109
Cl9 0.00018 -0.00003 -0.00029
Cl10 -0.00095 -0.00112 0.00007
Cl11 -0.00018 -0.00066 -0.00107
Cl12 0.00059 0.00191 -0.00122
Cl13 0.00010 0.00104 0.00053
Cl14 -0.00499 -0.00040 -0.00568
Cl15 -0.00026 -0.00039 0.00115
Cl16 0.00510 0.00033 -0.00044
Cl17 0.00188 0.00031 -0.00053
Cl18 0.00076 -0.00034 0.00024
Cl19 0.00071 -0.00018 -0.00005
Cl20 0.00488 0.00793 0.00517
Cl21 -0.00021 -0.00030 0.00017
Cl22 -0.00206 -0.00062 0.00064
Cl23 -0.00003 0.00096 -0.00080
Cl24 0.00261 0.00127 -0.00064
Cl25 0.00168 0.00071 -0.00728
Cl26 -0.00058 0.00004 0.00012
Cl27 0.00057 0.00096 -0.00066
K1 0.00073 0.00107 0.00003
K2 0.00046 0.00124 -0.00215
K3 -0.00090 0.00016 -0.00058
K4 0.00021 -0.00033 -0.00056
Cs1 -0.00109 0.00006 0.00063
Cs2 -0.00031 -0.00070 -0.00120
Cs3 -0.00098 0.00014 0.00194
Au1 0.02952 0.03957 -0.01813
Au2 -0.00011 -0.00135 -0.00067
Hg1 0.00223 0.00102 -0.00059
Hg2 0.00153 0.00005 0.00155
Hg3 0.00096 -0.00056 -0.00026
Hg4 -0.00149 0.00082 0.00099
Hg5 0.00060 -0.00006 -0.00172
Hg6 -0.00062 0.00022 0.00106
Hg7 -0.00202 0.00003 0.00073
Hg8 0.00022 -0.00072 -0.00001
Hg9 0.00142 0.00011 -0.00207

Cl7 moved by 0.01500 0.00000 0.00002; energy -203253.015981
Cl1 0.00028 0.00020 0.00065
Cl2 -0.00155 -0.00080 0.00333
Cl3 0.00078 -0.00611 -0.00065
Cl4 0.00503 0.00138 0.00156
Cl5 -0.00808 0.00002 -0.00155
Cl6 -0.00277 -0.00133 -0.00151
Cl7 -0.10051 -0.01465 -0.05807
Cl8 -0.00044 -0.00164 0.00086
Cl9 0.00103 0.00242 -0.00200
Cl10 -0.00063 -0.00177 -0.00065
Cl11 0.00071 -0.00042 -0.00042
Cl12 0.00061 -0.00130 -0.00021
Cl13 0.00007 0.00089 0.00015
Cl14 0.00174 -0.00088 0.00274
Cl15 0.00044 -0.00003 0.00181
Cl16 0.00054 -0.00050 0.00036
Cl17 0.00051 0.00076 -0.00081
Cl18 0.00114 -0.00040 -0.00090
Cl19 -0.00065 0.00714 0.00339
Cl20 0.00078 0.00299 -0.00082
Cl21 -0.00053 0.00007 0.00013
Cl22 -0.00207 -0.00079 0.00090
Cl23 -0.00049 0.00103 -0.00076
Cl24 0.00387 0.00208 0.00016
Cl25 -0.00213 0.00074 0.00025
Cl26 -0.00136 -0.00045 -0.00084
Cl27 0.00030 0.00057 -0.00121
K1 0.00042 0.00047 -0.00038
K2 0.00062 0.00066 -0.00086
K3 -0.00051 -0.00031 0.00040
K4 0.00127 -0.00150 -0.00298
Cs1 0.00682 0.00411 -0.00540
Cs2 -0.00013 -0.00046 -0.00036
Cs3 -0.00049 -0.00065 0.00146
Au1 -0.00010 0.00028 0.00073
Au2 0.00605 -0.00501 -0.00500
Hg1 0.00169 0.00158 0.00103
Hg2 0.09018 0.01033 0.06505
Hg3 0.00240 -0.00029 -0.00089
Hg4 -0.00053 -0.00029 -0.00019
Hg5 -0.00155 0.00003 0.00061
Hg6 -0.00180 0.00038 0.00072
Hg7 -0.00396 0.00111 0.00053
Hg8 0.00223 -0.00036 0.00037
Hg9 0.00076 0.00072 -0.00074

Cl7 moved by -0.01500 0.00000 -0.00002; energy -203253.015957
Cl1 -0.00053 0.00020 0.00048
Cl2 0.00312 0.00141 -0.00375
Cl3 -0.00112 0.00299 0.00052
Cl4 -0.00345 -0.00061 -0.00224
Cl5 0.00505 -0.00032 0.00064
Cl6 -0.00281 -0.00130 -0.00200
Cl7 0.10446 0.01449 0.06235
Cl8 -0.00054 -0.00167 0.00070
Cl9 -0.00029 -0.00199 0.00248
Cl10 -0.00061 -0.00188 -0.00106
Cl11 -0.00078 -0.00063 -0.00075
Cl12 0.00037 -0.00177 -0.00061
Cl13 0.00018 0.00094 -0.00025
Cl14 -0.00177 0.00041 -0.00176
Cl15 -0.00037 -0.00045 0.00098
Cl16 0.00006 -0.00069 0.00047
Cl17 0.00329 0.00011 0.00053
Cl18 0.00089 -0.00043 -0.00110
Cl19 0.00160 -0.00725 -0.00211
Cl20 0.00094 0.00304 -0.00091
Cl21 -0.00020 0.00033 -0.00001
Cl22 -0.00200 -0.00085 0.00049
Cl23 -0.00068 0.00107 -0.00152
Cl24 0.00026 -0.00007 0.00090
Cl25 -0.00111 0.00076 0.00123
Cl26 -0.00028 0.00024 0.00079
Cl27 0.00086 0.00126 0.00042
K1 0.00093 0.00064 -0.00051
K2 0.00081 0.00057 -0.00019
K3 -0.00065 -0.00053 0.00033
K4 -0.00123 0.00213 0.00157
Cs1 -0.00870 -0.00362 0.00435
Cs2 -0.00004 -0.00042 -0.00014
Cs3 -0.00150 0.00007 0.00075
Au1 -0.00020 0.00013 0.00079
Au2 -0.00600 0.00319 0.00373
Hg1 0.00168 0.00173 0.00153
Hg2 -0.09125 -0.01120 -0.06841
Hg3 -0.00013 -0.00053 -0.00083
Hg4 -0.00283 0.00132 0.00070
Hg5 0.00168 0.00068 0.00060
Hg6 0.00047 -0.00046 -0.00053
Hg7 0.00049 -0.00088 0.00005
Hg8 0.00078 -0.00082 0.00152
Hg9 0.00119 0.00066 -0.00022

Cl7 moved by -0.00074 0.01498 0.00001; energy -203253.016549
Cl1 -0.00012 0.00046 0.00034
Cl2 0.00104 0.00001 -0.00140
Cl3 -0.00373 0.00361 0.00040
Cl4 0.00166 0.00116 0.00025
Cl5 -0.00290 -0.00348 -0.00146
Cl6 -0.00279 -0.00134 -0.00171
Cl7 -0.00955 -0.02532 -0.00816
Cl8 -0.00046 -0.00162 0.00090
Cl9 0.00294 0.00391 -0.00236
Cl10 -0.00059 -0.00182 -0.00063
Cl11 -0.00027 -0.00026 -0.00074
Cl12 0.00041 -0.00150 -0.00018
Cl13 0.00018 0.00104 -0.00007
Cl14 -0.00012 -0.00028 0.00022
Cl15 0.00041 0.00013 0.00180
Cl16 0.00034 -0.00065 0.00046
Cl17 0.00127 0.00102 -0.00049
Cl18 0.00104 -0.00039 -0.00097
Cl19 0.00117 0.00758 0.00403
Cl20 0.00083 0.00300 -0.00081
Cl21 -0.00047 0.00032 0.00022
Cl22 -0.00192 -0.00092 0.00094
Cl23 -0.00062 0.00107 -0.00118
Cl24 0.00197 0.00059 0.00055
Cl25 -0.00156 0.00079 0.00071
Cl26 -0.00080 0.00005 0.00020
Cl27 0.00026 0.00094 -0.00008
K1 0.00062 0.00046 -0.00050
K2 0.00072 0.00060 -0.00054
K3 -0.00060 -0.00047 0.00053
K4 -0.00066 0.00197 0.00189
Cs1 0.00230 0.00131 -0.00210
Cs2 -0.00007 -0.00046 -0.00044
Cs3 -0.00246 0.00416 0.00082
Au1 -0.00013 0.00025 0.00077
Au2 -0.00084 -0.00038 -0.00017
Hg1 0.00166 0.00155 0.00101
Hg2 0.01202 0.00560 0.00874
Hg3 0.00133 -0.00004 -0.00192
Hg4 -0.00094 -0.00129 0.00005
Hg5 -0.00001 0.00045 0.00045
Hg6 -0.00140 -0.00144 0.00033
Hg7 -0.00156 -0.00017 -0.00024
Hg8 0.00145 -0.00076 0.00101
Hg9 0.00094 0.00058 -0.00049

Cl7 moved by 0.00074 -0.01498 -0.00001; energy -203253.016560
Cl1 -0.00014 -0.00007 0.00080
Cl2 0.00052 0.00059 0.00099
Cl3 0.00326 -0.00668 -0.00052
Cl4 -0.00010 -0.00041 -0.00095
Cl5 -0.00015 0.00324 0.00068
Cl6 -0.00279 -0.00129 -0.00180
Cl7 0.00951 0.02468 0.00736
Cl8 -0.00052 -0.00169 0.00066
Cl9 -0.00228 -0.00352 0.00290
Cl10 -0.00065 -0.00183 -0.00108
Cl11 0.00019 -0.00079 -0.00044
Cl12 0.00057 -0.00156 -0.00064
Cl13 0.00007 0.00079 -0.00002
Cl14 0.00010 -0.00018 0.00072
Cl15 -0.00035 -0.00061 0.00099
Cl16 0.00026 -0.00054 0.00037
Cl17 0.00254 -0.00014 0.00021
Cl18 0.00100 -0.00044 -0.00103
Cl19 -0.00028 -0.00774 -0.00280
Cl20 0.00089 0.00304 -0.00091
Cl21 -0.00026 0.00007 -0.00011
Cl22 -0.00216 -0.00072 0.00045
Cl23 -0.00055 0.00103 -0.00110
Cl24 0.00217 0.00143 0.00050
Cl25 -0.00167 0.00070 0.00078
Cl26 -0.00085 -0.00026 -0.00026
Cl27 0.00091 0.00089 -0.00070
K1 0.00072 0.00065 -0.00039
K2 0.00072 0.00064 -0.00052
K3 -0.00056 -0.00037 0.00019
K4 0.00066 -0.00131 -0.00320
Cs1 -0.00458 -0.00105 0.00133
Cs2 -0.00009 -0.00042 -0.00006
Cs3 0.00059 -0.00499 0.00143
Au1 -0.00017 0.00016 0.00075
Au2 0.00101 -0.00150 -0.00117
Hg1 0.00170 0.00176 0.00155
Hg2 -0.00863 -0.00548 -0.00752
Hg3 0.00092 -0.00077 0.00020
Hg4 -0.00243 0.00232 0.00049
Hg5 0.00015 0.00025 0.00076
Hg6 0.00011 0.00135 -0.00014
Hg7 -0.00190 0.00041 0.00085
Hg8 0.00155 -0.00042 0.00088
Hg9 0.00100 0.00080 -0.00047

Cl7 moved by -0.00174 -0.00305 0.01458; energy -203253.016296
Cl1 -0.00025 0.00020 0.00088
Cl2 -0.00184 -0.00271 0.00878
Cl3 -0.00016 -0.00133 -0.00122
Cl4 0.00240 0.00093 0.00036
Cl5 -0.00573 0.00080 -0.00586
Cl6 -0.00293 -0.00139 -0.00121
Cl7 -0.04246 -0.00368 -0.06633
Cl8 -0.00042 -0.00159 0.00117
Cl9 -0.00271 -0.00445 0.00161
Cl10 -0.00052 -0.00178 -0.00017
Cl11 -0.00007 -0.00060 -0.00135
Cl12 0.00040 -0.00136 0.00022
Cl13 0.00039 0.00119 0.00048
Cl14 0.00195 -0.00096 0.00299
Cl15 0.00051 -0.00024 0.00172
Cl16 0.00042 -0.00054 0.00061
Cl17 0.00106 0.00032 -0.00074
Cl18 0.00114 -0.00033 -0.00059
Cl19 0.00115 0.00597 0.00107
Cl20 0.00072 0.00304 -0.00055
Cl21 -0.00061 0.00001 0.00055
Cl22 -0.00175 -0.00061 0.00108
Cl23 -0.00017 0.00102 0.00007
Cl24 0.00221 0.00116 0.00016
Cl25 -0.00220 0.00071 0.00098
Cl26 -0.00109 -0.00021 -0.00003
Cl27 0.00027 0.00116 -0.00031
K1 0.00073 0.00062 -0.00039
K2 0.00034 0.00048 -0.00105
K3 -0.00053 -0.00043 -0.00040
K4 -0.00043 0.00224 0.00251
Cs1 -0.00930 -0.00321 0.00571
Cs2 -0.00017 -0.00041 -0.00092
Cs3 -0.00079 -0.00066 0.00226
Au1 -0.00011 0.00039 0.00075
Au2 0.00135 -0.00196 -0.00186
Hg1 0.00174 0.00146 0.00024
Hg2 0.05768 0.00599 0.05049
Hg3 0.00129 -0.00148 -0.00175
Hg4 -0.00154 0.00094 0.00025
Hg5 -0.00088 0.00001 0.00019
Hg6 -0.00024 0.00033 0.00265
Hg7 -0.00225 0.00039 -0.00024
Hg8 0.00261 0.00006 -0.00135
Hg9 0.00076 0.00054 -0.00145

Cl7 moved by 0.00174 0.00305 -0.01458; energy -203253.016295
Cl1 -0.00001 0.00019 0.00025
Cl2 0.00344 0.00338 -0.00937
Cl3 -0.00017 -0.00189 0.00108
Cl4 -0.00086 -0.00019 -0.00108
Cl5 0.00265 -0.00110 0.00515
Cl6 -0.00265 -0.00124 -0.00230
Cl7 0.04461 0.00328 0.06683
Cl8 -0.00056 -0.00173 0.00040
Cl9 0.00336 0.00478 -0.00112
Cl10 -0.00071 -0.00187 -0.00153
Cl11 -0.00001 -0.00045 0.00016
Cl12 0.00059 -0.00170 -0.00104
Cl13 -0.00014 0.00065 -0.00057
Cl14 -0.00191 0.00047 -0.00196
Cl15 -0.00044 -0.00024 0.00107
Cl16 0.00018 -0.00065 0.00021
Cl17 0.00275 0.00055 0.00047
Cl18 0.00089 -0.00050 -0.00140
Cl19 -0.00022 -0.00606 0.00024
Cl20 0.00099 0.00299 -0.00117
Cl21 -0.00012 0.00038 -0.00042
Cl22 -0.00233 -0.00103 0.00031
Cl23 -0.00101 0.00108 -0.00236
Cl24 0.00192 0.00086 0.00089
Cl25 -0.00102 0.00078 0.00052
Cl26 -0.00057 0.00000 -0.00003
Cl27 0.00090 0.00067 -0.00047
K1 0.00061 0.00049 -0.00050
K2 0.00110 0.00076 -0.00001
K3 -0.00063 -0.00041 0.00112
K4 0.00042 -0.00145 -0.00370
Cs1 0.00730 0.00360 -0.00656
Cs2 0.00000 -0.00047 0.00041
Cs3 -0.00121 0.00012 -0.00006
Au1 -0.00019 0.00003 0.00076
Au2 -0.00116 0.00008 0.00053
Hg1 0.00161 0.00185 0.00231
Hg2 -0.05683 -0.00648 -0.05052
Hg3 0.00096 0.00068 0.00002
Hg4 -0.00182 0.00008 0.00026
Hg5 0.00101 0.00069 0.00103
Hg6 -0.00106 -0.00041 -0.00244
Hg7 -0.00121 -0.00015 0.00084
Hg8 0.00037 -0.00125 0.00326
Hg9 0.00118 0.00083 0.00049

Cl8 moved by 0.01500 0.00000 0.00002; energy -203253.015993
Cl1 -0.00014 0.00019 0.00042
Cl2 0.00099 0.00071 -0.00035
Cl3 -0.00016 -0.00160 -0.00001
Cl4 0.00082 0.00035 -0.00017
Cl5 -0.00117 -0.00007 -0.00004
Cl6 -0.00374 -0.00096 -0.00156
Cl7 0.00028 -0.00035 0.00002
Cl8 -0.09842 -0.05144 -0.05523
Cl9 0.00042 0.00026 0.00035
Cl10 -0.00541 -0.00350 -0.00204
Cl11 -0.00006 -0.00056 -0.00049
Cl12 -0.00163 -0.00182 0.00126
Cl13 0.00004 0.00087 0.00008
Cl14 -0.00015 -0.00021 0.00051
Cl15 0.00176 -0.00036 0.00223
Cl16 0.00056 -0.00061 0.00032
Cl17 0.00167 0.00051 -0.00054
Cl18 0.00246 0.00277 -0.00446
Cl19 0.00044 -0.00015 0.00091
Cl20 0.00565 -0.00258 0.00023
Cl21 0.00598 0.00266 -0.00494
Cl22 0.00391 0.00046 0.00325
Cl23 0.00009 0.00088 -0.00108
Cl24 0.00202 0.00102 0.00062
Cl25 -0.00209 0.00082 0.00044
Cl26 -0.00090 -0.00014 -0.00013
Cl27 0.00068 0.00078 -0.00044
K1 0.00224 0.00345 -0.00577
K2 0.00036 -0.00042 -0.00055
K3 -0.00104 -0.00046 0.00015
K4 0.00003 0.00041 -0.00108
Cs1 -0.00106 0.00005 -0.00048
Cs2 0.00411 -0.00216 -0.00228
Cs3 -0.00101 -0.00024 0.00099
Au1 0.00072 0.00069 0.00068
Au2 0.00006 -0.00090 -0.00063
Hg1 0.08203 0.05174 0.06729
Hg2 0.00104 -0.00010 0.00008
Hg3 0.00001 0.00050 -0.00103
Hg4 -0.00324 -0.00010 0.00118
Hg5 0.00024 0.00022 0.00058
Hg6 -0.00067 -0.00005 -0.00013
Hg7 -0.00152 0.00031 0.00003
Hg8 0.00158 -0.00154 0.00129
Hg9 0.00222 0.00071 0.00052

Cl8 moved by -0.01500 0.00000 -0.00002; energy -203253.015996
Cl1 -0.00012 0.00019 0.00071
Cl2 0.00060 -0.00007 -0.00011
Cl3 -0.00019 -0.00160 -0.00011
Cl4 0.00071 0.00038 -0.00055
Cl5 -0.00177 -0.00019 -0.00066
Cl6 -0.00184 -0.00167 -0.00194
Cl7 0.00017 -0.00041 -0.00015
Cl8 0.09966 0.05065 0.06046
Cl9 0.00031 0.00020 0.00011
Cl10 0.00413 -0.00029 0.00015
Cl11 -0.00003 -0.00049 -0.00069
Cl12 0.00259 -0.00125 -0.00205
Cl13 0.00021 0.00096 -0.00017
Cl14 0.00013 -0.00025 0.00043
Cl15 -0.00168 -0.00013 0.00057
Cl16 0.00003 -0.00058 0.00050
Cl17 0.00216 0.00036 0.00027
Cl18 -0.00042 -0.00355 0.00240
Cl19 0.00049 0.00002 0.00037
Cl20 -0.00402 0.00870 -0.00199
Cl21 -0.00678 -0.00231 0.00510
Cl22 -0.00778 -0.00203 -0.00177
Cl23 -0.00126 0.00122 -0.00120
Cl24 0.00211 0.00100 0.00043
Cl25 -0.00113 0.00067 0.00105
Cl26 -0.00075 -0.00007 0.00007
Cl27 0.00052 0.00105 -0.00033
K1 -0.00081 -0.00232 0.00485
K2 0.00109 0.00165 -0.00051
K3 -0.00012 -0.00037 0.00057
K4 -0.00003 0.00022 -0.00031
Cs1 -0.00121 0.00025 -0.00030
Cs2 -0.00400 0.00116 0.00164
Cs3 -0.00100 -0.00031 0.00121
Au1 -0.00103 -0.00027 0.00083
Au2 0.00009 -0.00095 -0.00068
Hg1 -0.08126 -0.05087 -0.06812
Hg2 0.00169 0.00005 0.00065
Hg3 0.00221 -0.00129 -0.00071
Hg4 -0.00013 0.00113 -0.00066
Hg5 -0.00009 0.00048 0.00063
Hg6 -0.00062 -0.00003 0.00031
Hg7 -0.00192 -0.00007 0.00056
Hg8 0.00139 0.00036 0.00062
Hg9 -0.00026 0.00067 -0.00148

Cl8 moved by -0.00074 0.01498 0.00001; energy -203253.016398
Cl1 0.00005 0.00020 0.00017
Cl2 0.00077 0.00093 -0.00018
Cl3 -0.00018 -0.00160 -0.00005
Cl4 0.00089 0.00032 -0.00004
Cl5 -0.00127 -0.00009 -0.00016
Cl6 -0.00287 0.00114 -0.00124
Cl7 0.00024 -0.00034 0.00001
Cl8 -0.04610 -0.04609 -0.02966
Cl9 0.00038 0.00026 0.00026
Cl10 -0.00074 -0.00669 -0.00091
Cl11 -0.00015 -0.00064 -0.00068
Cl12 -0.00099 -0.00244 0.00239
Cl13 0.00018 0.00075 -0.00019
Cl14 0.00004 -0.00014 0.00054
Cl15 -0.00033 -0.00015 0.00095
Cl16 0.00051 -0.00044 0.00048
Cl17 0.00182 0.00043 -0.00032
Cl18 0.00383 0.00284 -0.00509
Cl19 0.00034 -0.00035 0.00090
Cl20 -0.00185 0.00424 -0.00217
Cl21 0.00269 0.00051 -0.00243
Cl22 0.00048 -0.00076 0.00195
Cl23 -0.00062 0.00132 -0.00110
Cl24 0.00204 0.00104 0.00062
Cl25 -0.00142 0.00121 0.00077
Cl26 -0.00095 -0.00027 -0.00001
Cl27 0.00029 0.00090 0.00016
K1 0.00305 0.00425 -0.00819
K2 0.00031 -0.00055 -0.00074
K3 -0.00063 -0.00060 0.00074
K4 0.00001 0.00043 -0.00100
Cs1 -0.00112 -0.00008 -0.00050
Cs2 -0.00349 0.00132 0.00159
Cs3 -0.00102 -0.00022 0.00103
Au1 -0.00089 -0.00064 0.00124
Au2 0.00005 -0.00093 -0.00064
Hg1 0.04531 0.04027 0.04014
Hg2 0.00117 -0.00010 0.00010
Hg3 0.00114 0.00020 -0.00159
Hg4 -0.00175 0.00055 0.00080
Hg5 0.00009 0.00005 0.00035
Hg6 -0.00057 0.00005 0.00002
Hg7 -0.00145 0.00046 -0.00015
Hg8 0.00125 -0.00169 0.00072
Hg9 0.00141 0.00114 0.00110

Cl8 moved by 0.00074 -0.01498 -0.00001; energy -203253.016448
Cl1 -0.00031 0.00019 0.00095
Cl2 0.00081 -0.00029 -0.00028
Cl3 -0.00017 -0.00160 -0.00008
Cl4 0.00064 0.00041 -0.00067
Cl5 -0.00166 -0.00017 -0.00054
Cl6 -0.00272 -0.00378 -0.00228
Cl7 0.00021 -0.00041 -0.00014
Cl8 0.04607 0.04249 0.03210
Cl9 0.00035 0.00020 0.00020
Cl10 -0.00063 0.00303 -0.00092
Cl11 0.00006 -0.00042 -0.00050
Cl12 0.00194 -0.00062 -0.00317
Cl13 0.00006 0.00108 0.00009
Cl14 -0.00006 -0.00031 0.00040
Cl15 0.00040 -0.00033 0.00184
Cl16 0.00009 -0.00075 0.00034
Cl17 0.00200 0.00043 0.00005
Cl18 -0.00172 -0.00361 0.00299
Cl19 0.00059 0.00021 0.00039
Cl20 0.00351 0.00177 0.00041
Cl21 -0.00339 -0.00010 0.00252
Cl22 -0.00453 -0.00089 -0.00054
Cl23 -0.00056 0.00078 -0.00119
Cl24 0.00209 0.00097 0.00043
Cl25 -0.00181 0.00027 0.00073
Cl26 -0.00071 0.00006 -0.00004
Cl27 0.00088 0.00093 -0.00092
K1 -0.00173 -0.00308 0.00742
K2 0.00113 0.00179 -0.00032
K3 -0.00052 -0.00024 -0.00001
K4 -0.00001 0.00021 -0.00040
Cs1 -0.00116 0.00038 -0.00028
Cs2 0.00338 -0.00219 -0.00212
Cs3 -0.00099 -0.00033 0.00116
Au1 0.00059 0.00106 0.00028
Au2 0.00009 -0.00093 -0.00067
Hg1 -0.04286 -0.03677 -0.03834
Hg2 0.00155 0.00005 0.00063
Hg3 0.00109 -0.00100 -0.00015
Hg4 -0.00162 0.00048 -0.00027
Hg5 0.00006 0.00065 0.00086
Hg6 -0.00072 -0.00013 0.00016
Hg7 -0.00199 -0.00023 0.00074
Hg8 0.00174 0.00049 0.00119
Hg9 0.00053 0.00025 -0.00204

Cl8 moved by -0.00174 -0.00305 0.01458; energy -203253.016281
Cl1 -0.00043 0.00012 0.00125
Cl2 0.00085 0.00051 -0.00030
Cl3 -0.00026 -0.00175 0.00027
Cl4 0.00118 0.00031 0.00081
Cl5 -0.00119 -0.00008 0.00006
Cl6 -0.00300 -0.00073 -0.00200
Cl7 0.00029 -0.00027 0.00033
Cl8 -0.03407 -0.01833 -0.07197
Cl9 0.00048 0.00031 0.00073
Cl10 -0.00092 -0.00183 -0.00562
Cl11 0.00042 -0.00029 0.00048
Cl12 -0.00342 -0.00104 0.00745
Cl13 0.00028 0.00070 0.00007
Cl14 0.00023 -0.00002 0.00072
Cl15 0.00117 -0.00052 0.00200
Cl16 0.00036 -0.00043 0.00048
Cl17 0.00160 0.00038 0.00014
Cl18 -0.00247 -0.00448 0.00158
Cl19 0.00018 0.00011 0.00138
Cl20 0.00350 0.00047 -0.00155
Cl21 -0.00152 -0.00087 -0.00120
Cl22 0.00013 -0.00042 0.00139
Cl23 -0.00062 0.00090 -0.00188
Cl24 0.00193 0.00102 0.00092
Cl25 -0.00214 0.00009 0.00002
Cl26 -0.00125 -0.00017 0.00022
Cl27 -0.00015 0.00129 0.00022
K1 -0.00398 -0.00751 0.01659
K2 0.00046 -0.00004 0.00021
K3 -0.00053 -0.00034 0.00022
K4 -0.00026 0.00024 -0.00140
Cs1 -0.00116 0.00010 -0.00109
Cs2 -0.00333 0.00109 0.00268
Cs3 -0.00105 -0.00026 0.00027
Au1 0.00000 0.00013 0.00078
Au2 0.00012 -0.00074 -0.00060
Hg1 0.04676 0.03080 0.04892
Hg2 0.00118 -0.00031 -0.00050
Hg3 0.00163 -0.00042 -0.00105
Hg4 -0.00219 0.00024 -0.00019
Hg5 0.00016 -0.00052 0.00009
Hg6 -0.00085 -0.00029 -0.00113
Hg7 -0.00086 0.00066 -0.00172
Hg8 0.00196 0.00019 0.00264
Hg9 0.00077 0.00199 -0.00075

Cl8 moved by 0.00174 0.00305 -0.01458; energy -203253.016252
Cl1 0.00017 0.00027 -0.00011
Cl2 0.00074 0.00012 -0.00016
Cl3 -0.00009 -0.00145 -0.00040
Cl4 0.00034 0.00042 -0.00152
Cl5 -0.00174 -0.00018 -0.00076
Cl6 -0.00258 -0.00189 -0.00151
Cl7 0.00015 -0.00049 -0.00046
Cl8 0.03437 0.01634 0.07281
Cl9 0.00025 0.00015 -0.00027
Cl10 -0.00045 -0.00193 0.00389
Cl11 -0.00050 -0.00076 -0.00165
Cl12 0.00442 -0.00206 -0.00836
Cl13 -0.00003 0.00114 -0.00016
Cl14 -0.00025 -0.00044 0.00021
Cl15 -0.00108 0.00003 0.00079
Cl16 0.00024 -0.00076 0.00034
Cl17 0.00221 0.00049 -0.00042
Cl18 0.00461 0.00376 -0.00363
Cl19 0.00074 -0.00024 -0.00009
Cl20 -0.00177 0.00553 -0.00017
Cl21 0.00081 0.00126 0.00127
Cl22 -0.00419 -0.00123 0.00001
Cl23 -0.00055 0.00120 -0.00041
Cl24 0.00220 0.00099 0.00013
Cl25 -0.00109 0.00139 0.00146
Cl26 -0.00040 -0.00004 -0.00027
Cl27 0.00131 0.00054 -0.00099
K1 0.00505 0.00813 -0.01644
K2 0.00098 0.00128 -0.00126
K3 -0.00063 -0.00049 0.00050
K4 0.00026 0.00040 -0.00001
Cs1 -0.00112 0.00020 0.00030
Cs2 0.00322 -0.00201 -0.00317
Cs3 -0.00096 -0.00029 0.00192
Au1 -0.00031 0.00029 0.00074
Au2 0.00003 -0.00111 -0.00071
Hg1 -0.04448 -0.02825 -0.04649
Hg2 0.00155 0.00025 0.00123
Hg3 0.00062 -0.00038 -0.00067
Hg4 -0.00119 0.00078 0.00072
Hg5 -0.00002 0.00123 0.00112
Hg6 -0.00046 0.00020 0.00130
Hg7 -0.00260 -0.00044 0.00231
Hg8 0.00103 -0.00137 -0.00072
Hg9 0.00117 -0.00060 -0.00025

Cl9 moved by 0.01500 0.00000 0.00002; energy -203253.016030
Cl1 0.00739 0.00192 -0.00482
Cl2 0.00078 0.00032 -0.00028
Cl3 -0.00132 0.00003 0.00039
Cl4 0.00130 0.00034 -0.00031
Cl5 -0.00150 -0.00019 -0.00028
Cl6 -0.00279 -0.00133 -0.00156
Cl7 0.00088 0.00228 -0.00257
Cl8 -0.00043 -0.00164 0.00091
Cl9 -0.09438 -0.04455 -0.05933
Cl10 -0.00052 -0.00176 -0.00070
Cl11 -0.00443 -0.00055 0.00014
Cl12 0.00075 -0.00148 -0.00047
Cl13 0.00361 0.00028 0.00201
Cl14 0.00433 0.00097 0.00200
Cl15 -0.00003 -0.00020 0.00149
Cl16 0.00056 -0.00137 -0.00062
Cl17 0.00202 0.00041 -0.00022
Cl18 0.00079 -0.00036 -0.00153
Cl19 -0.00163 -0.00060 0.00250
Cl20 0.00083 0.00298 -0.00072
Cl21 -0.00043 0.00025 0.00023
Cl22 -0.00197 -0.00084 0.00086
Cl23 -0.00061 0.00108 -0.00102
Cl24 0.00536 -0.00237 0.00062
Cl25 -0.00153 0.00080 0.00091
Cl26 -0.00116 0.00000 -0.00036
Cl27 0.00045 0.00088 -0.00046
K1 0.00055 0.00060 -0.00087
K2 0.00069 0.00066 -0.00063
K3 0.00047 0.00077 -0.00288
K4 -0.00008 -0.00025 -0.00068
Cs1 -0.00151 -0.00001 -0.00047
Cs2 -0.00006 -0.00051 -0.00035
Cs3 0.00658 -0.00160 -0.00247
Au1 -0.00022 0.00030 0.00079
Au2 0.00048 -0.00061 -0.00074
Hg1 0.00152 0.00159 0.00100
Hg2 0.00242 0.00017 0.00117
Hg3 0.00131 -0.00025 -0.00118
Hg4 -0.00146 0.00033 0.00008
Hg5 -0.00125 0.00119 0.00126
Hg6 0.07569 0.04419 0.06715
Hg7 -0.00182 -0.00087 0.00068
Hg8 0.00145 -0.00067 0.00074
Hg9 -0.00106 -0.00033 0.00065

Cl9 moved by -0.01500 0.00000 -0.00002; energy -203253.016011
Cl1 -0.00776 -0.00158 0.00601
Cl2 0.00081 0.00031 -0.00018
Cl3 0.00096 -0.00321 -0.00051
Cl4 0.00023 0.00038 -0.00040
Cl5 -0.00143 -0.00007 -0.00042
Cl6 -0.00279 -0.00130 -0.00194
Cl7 -0.00045 -0.00300 0.00240
Cl8 -0.00054 -0.00167 0.00065
Cl9 0.09674 0.04727 0.06338
Cl10 -0.00072 -0.00189 -0.00100
Cl11 0.00426 -0.00064 -0.00152
Cl12 0.00024 -0.00159 -0.00035
Cl13 -0.00331 0.00152 -0.00206
Cl14 -0.00421 -0.00137 -0.00099
Cl15 0.00010 -0.00028 0.00130
Cl16 0.00007 0.00018 0.00145
Cl17 0.00178 0.00045 -0.00006
Cl18 0.00126 -0.00046 -0.00046
Cl19 0.00253 0.00046 -0.00117
Cl20 0.00088 0.00305 -0.00100
Cl21 -0.00030 0.00014 -0.00011
Cl22 -0.00211 -0.00080 0.00053
Cl23 -0.00057 0.00101 -0.00126
Cl24 -0.00128 0.00444 0.00041
Cl25 -0.00169 0.00068 0.00058
Cl26 -0.00048 -0.00021 0.00031
Cl27 0.00072 0.00096 -0.00032
K1 0.00080 0.00052 -0.00001
K2 0.00075 0.00059 -0.00043
K3 -0.00158 -0.00160 0.00359
K4 0.00009 0.00089 -0.00071
Cs1 -0.00076 0.00032 -0.00032
Cs2 -0.00010 -0.00037 -0.00015
Cs3 -0.00814 0.00095 0.00445
Au1 -0.00008 0.00011 0.00073
Au2 -0.00034 -0.00124 -0.00057
Hg1 0.00184 0.00171 0.00156
Hg2 0.00032 -0.00020 -0.00044
Hg3 0.00094 -0.00055 -0.00054
Hg4 -0.00190 0.00070 0.00044
Hg5 0.00136 -0.00048 -0.00004
Hg6 -0.07899 -0.04638 -0.07026
Hg7 -0.00165 0.00110 -0.00008
Hg8 0.00154 -0.00052 0.00116
Hg9 0.00299 0.00169 -0.00162

Cl9 moved by -0.00074 0.01498 0.00001; energy -203253.016456
Cl1 0.00247 -0.00018 -0.00156
Cl2 0.00087 0.00040 -0.00044
Cl3 -0.00049 0.00338 0.00085
Cl4 0.00083 0.00051 -0.00036
Cl5 -0.00135 -0.00019 -0.00037
Cl6 -0.00289 -0.00142 -0.00153
Cl7 0.00244 0.00336 -0.00367
Cl8 -0.00046 -0.00163 0.00087
Cl9 -0.04036 -0.03992 -0.03826
Cl10 -0.00056 -0.00176 -0.00077
Cl11 -0.00173 -0.00506 -0.00101
Cl12 0.00047 -0.00095 -0.00039
Cl13 -0.00102 0.00125 -0.00114
Cl14 0.00239 0.00016 0.00125
Cl15 0.00004 -0.00020 0.00149
Cl16 -0.00115 0.00023 0.00165
Cl17 0.00200 0.00051 -0.00001
Cl18 0.00087 -0.00046 -0.00117
Cl19 -0.00074 -0.00132 0.00288
Cl20 0.00087 0.00297 -0.00083
Cl21 -0.00043 0.00026 0.00022
Cl22 -0.00193 -0.00085 0.00091
Cl23 -0.00054 0.00106 -0.00108
Cl24 0.00044 0.00229 -0.00032
Cl25 -0.00160 0.00079 0.00076
Cl26 -0.00046 0.00057 -0.00041
Cl27 0.00045 0.00082 -0.00040
K1 0.00066 0.00052 -0.00068
K2 0.00070 0.00065 -0.00056
K3 0.00037 0.00072 -0.00294
K4 -0.00006 -0.00072 -0.00071
Cs1 -0.00123 -0.00001 -0.00018
Cs2 -0.00008 -0.00062 -0.00039
Cs3 -0.00438 0.00062 0.00290
Au1 -0.00009 0.00029 0.00074
Au2 -0.00090 -0.00201 0.00006
Hg1 0.00159 0.00152 0.00110
Hg2 0.00192 0.00004 0.00184
Hg3 0.00130 -0.00021 -0.00120
Hg4 -0.00159 0.00033 -0.00012
Hg5 0.00016 0.00090 0.00059
Hg6 0.04324 0.03396 0.04129
Hg7 -0.00232 -0.00058 0.00030
Hg8 0.00144 -0.00067 0.00088
Hg9 0.00089 0.00061 -0.00009

Cl9 moved by 0.00074 -0.01498 -0.00001; energy -203253.016452
Cl1 -0.00269 0.00058 0.00266
Cl2 0.00072 0.00023 -0.00003
Cl3 0.00014 -0.00662 -0.00100
Cl4 0.00070 0.00023 -0.00036
Cl5 -0.00158 -0.00008 -0.00034
Cl6 -0.00269 -0.00122 -0.00197
Cl7 -0.00192 -0.00403 0.00344
Cl8 -0.00052 -0.00168 0.00069
Cl9 0.04188 0.03996 0.03960
Cl10 -0.00067 -0.00189 -0.00093
Cl11 0.00151 0.00402 -0.00027
Cl12 0.00051 -0.00210 -0.00043
Cl13 0.00128 0.00058 0.00105
Cl14 -0.00235 -0.00063 -0.00030
Cl15 0.00002 -0.00029 0.00130
Cl16 0.00172 -0.00142 -0.00080
Cl17 0.00182 0.00035 -0.00026
Cl18 0.00117 -0.00038 -0.00083
Cl19 0.00164 0.00118 -0.00155
Cl20 0.00084 0.00306 -0.00089
Cl21 -0.00030 0.00013 -0.00010
Cl22 -0.00215 -0.00079 0.00049
Cl23 -0.00063 0.00104 -0.00121
Cl24 0.00365 -0.00028 0.00135
Cl25 -0.00162 0.00070 0.00073
Cl26 -0.00120 -0.00080 0.00037
Cl27 0.00072 0.00101 -0.00038
K1 0.00069 0.00059 -0.00021
K2 0.00075 0.00059 -0.00051
K3 -0.00152 -0.00150 0.00365
K4 0.00006 0.00135 -0.00069
Cs1 -0.00104 0.00031 -0.00060
Cs2 -0.00009 -0.00026 -0.00012
Cs3 0.00237 -0.00113 -0.00070
Au1 -0.00021 0.00012 0.00078
Au2 0.00106 0.00016 -0.00138
Hg1 0.00177 0.00178 0.00146
Hg2 0.00081 -0.00007 -0.00108
Hg3 0.00095 -0.00060 -0.00053
Hg4 -0.00177 0.00069 0.00064
Hg5 -0.00003 -0.00018 0.00063
Hg6 -0.04527 -0.03378 -0.04185
Hg7 -0.00112 0.00080 0.00030
Hg8 0.00155 -0.00051 0.00102
Hg9 0.00106 0.00076 -0.00085

Cl9 moved by -0.00174 -0.00305 0.01458; energy -203253.016253
Cl1 -0.00177 -0.00080 -0.00074
Cl2 0.00048 0.00013 0.00048
Cl3 -0.00041 0.00050 -0.00029
Cl4 0.00069 0.00023 -0.00105
Cl5 -0.00123 -0.00041 -0.00019
Cl6 -0.00290 -0.00131 -0.00132
Cl7 -0.00245 -0.00408 0.00150
Cl8 -0.00039 -0.00163 0.00127
Cl9 -0.03794 -0.02600 -0.07662
Cl10 -0.00048 -0.00174 -0.00049
Cl11 -0.00230 -0.00050 -0.00533
Cl12 0.00055 -0.00151 -0.00035
Cl13 0.00260 0.00022 0.00165
Cl14 0.00238 0.00025 0.00071
Cl15 0.00037 0.00002 0.00196
Cl16 -0.00133 0.00047 0.00135
Cl17 0.00169 0.00066 -0.00004
Cl18 0.00080 -0.00041 -0.00077
Cl19 -0.00396 -0.00047 0.00991
Cl20 0.00088 0.00282 -0.00034
Cl21 -0.00072 0.00046 0.00090
Cl22 -0.00151 -0.00091 0.00177
Cl23 -0.00042 0.00126 -0.00038
Cl24 0.00409 -0.00061 -0.00048
Cl25 -0.00148 0.00088 0.00131
Cl26 -0.00153 -0.00104 -0.00049
Cl27 0.00007 0.00081 -0.00018
K1 0.00059 0.00047 -0.00109
K2 0.00061 0.00066 -0.00125
K3 -0.00268 -0.00296 0.01008
K4 -0.00013 -0.00004 0.00009
Cs1 -0.00110 0.00018 -0.00041
Cs2 -0.00010 -0.00057 -0.00106
Cs3 -0.00620 0.00104 0.00486
Au1 -0.00023 0.00035 0.00080
Au2 -0.00018 -0.00107 -0.00061
Hg1 0.00164 0.00157 0.00030
Hg2 0.00103 0.00179 0.00012
Hg3 0.00184 0.00013 -0.00296
Hg4 -0.00139 -0.00081 -0.00089
Hg5 0.00005 0.00045 0.00135
Hg6 0.05192 0.03121 0.05633
Hg7 -0.00112 0.00084 0.00199
Hg8 0.00145 -0.00084 -0.00036
Hg9 0.00022 0.00030 -0.00101

Cl9 moved by 0.00174 0.00305 -0.01458; energy -203253.016252
Cl1 0.00152 0.00118 0.00182
Cl2 0.00110 0.00050 -0.00093
Cl3 0.00006 -0.00367 0.00017
Cl4 0.00084 0.00049 0.00033
Cl5 -0.00170 0.00015 -0.00051
Cl6 -0.00268 -0.00132 -0.00219
Cl7 0.00296 0.00342 -0.00166
Cl8 -0.00059 -0.00168 0.00029
Cl9 0.04023 0.02776 0.07710
Cl10 -0.00075 -0.00191 -0.00122
Cl11 0.00207 -0.00065 0.00415
Cl12 0.00043 -0.00155 -0.00047
Cl13 -0.00230 0.00159 -0.00172
Cl14 -0.00237 -0.00071 0.00022
Cl15 -0.00031 -0.00050 0.00084
Cl16 0.00190 -0.00164 -0.00050
Cl17 0.00212 0.00021 -0.00023
Cl18 0.00123 -0.00042 -0.00124
Cl19 0.00491 0.00031 -0.00874
Cl20 0.00083 0.00321 -0.00138
Cl21 -0.00001 -0.00006 -0.00078
Cl22 -0.00257 -0.00072 -0.00037
Cl23 -0.00076 0.00084 -0.00189
Cl24 0.00006 0.00261 0.00153
Cl25 -0.00174 0.00061 0.00019
Cl26 -0.00013 0.00081 0.00043
Cl27 0.00110 0.00102 -0.00059
K1 0.00075 0.00064 0.00020
K2 0.00083 0.00058 0.00019
K3 0.00139 0.00196 -0.00864
K4 0.00014 0.00068 -0.00147
Cs1 -0.00118 0.00013 -0.00038
Cs2 -0.00006 -0.00031 0.00055
Cs3 0.00430 -0.00163 -0.00265
Au1 -0.00007 0.00007 0.00072
Au2 0.00033 -0.00078 -0.00070
Hg1 0.00171 0.00174 0.00225
Hg2 0.00169 -0.00183 0.00059
Hg3 0.00040 -0.00094 0.00123
Hg4 -0.00198 0.00184 0.00140
Hg5 0.00008 0.00026 -0.00012
Hg6 -0.05472 -0.03238 -0.05675
Hg7 -0.00233 -0.00061 -0.00136
Hg8 0.00153 -0.00035 0.00226
Hg9 0.00172 0.00106 0.00006

Cl10 moved by 0.01500 0.00000 0.00002; energy -203253.015970
Cl1 0.00011 0.00033 0.00050
Cl2 0.00078 0.00034 -0.00034
Cl3 -0.00018 -0.00163 0.00004
Cl4 0.00043 0.00043 -0.00098
Cl5 -0.00138 -0.00010 -0.00024
Cl6 0.00005 -0.00405 -0.00163
Cl7 0.00021 -0.00035 0.00004
Cl8 -0.00523 -0.00187 0.00000
Cl9 0.00047 0.00029 0.00039
Cl10 -0.10208 -0.05679 -0.06285
Cl11 0.00003 -0.00049 -0.00048
Cl12 0.00888 0.00061 -0.00654
Cl13 -0.00023 0.00103 -0.00034
Cl14 0.00047 -0.00128 -0.00097
Cl15 -0.00006 -0.00029 0.00128
Cl16 0.00552 0.00086 0.00232
Cl17 0.00196 0.00041 0.00002
Cl18 0.00154 -0.00043 -0.00097
Cl19 0.00039 -0.00002 0.00079
Cl20 -0.00006 0.00427 -0.00050
Cl21 -0.00239 -0.00037 0.00159
Cl22 -0.00185 -0.00086 0.00067
Cl23 0.00045 0.00350 -0.00353
Cl24 0.00205 0.00099 0.00071
Cl25 -0.00166 0.00069 0.00080
Cl26 0.00240 -0.00060 0.00172
Cl27 0.00050 0.00095 -0.00032
K1 0.00073 0.00072 -0.00083
K2 0.00034 0.00047 -0.00061
K3 -0.00076 -0.00114 0.00032
K4 0.00096 0.00161 -0.00376
Cs1 -0.00117 0.00019 -0.00046
Cs2 0.00595 -0.00182 -0.00319
Cs3 -0.00097 -0.00036 0.00102
Au1 0.00020 0.00049 0.00071
Au2 0.00002 -0.00083 -0.00063
Hg1 0.08469 0.05582 0.07253
Hg2 0.00130 -0.00009 0.00021
Hg3 0.00132 -0.00052 -0.00098
Hg4 -0.00147 0.00063 0.00001
Hg5 -0.00127 0.00123 0.00135
Hg6 -0.00081 -0.00010 -0.00016
Hg7 -0.00374 -0.00090 0.00155
Hg8 0.00259 -0.00056 0.00190
Hg9 0.00099 -0.00040 -0.00017

Cl10 moved by -0.01500 0.00000 -0.00002; energy -203253.015998
Cl1 -0.00037 0.00007 0.00063
Cl2 0.00080 0.00029 -0.00012
Cl3 -0.00016 -0.00157 -0.00017
Cl4 0.00109 0.00030 0.00025
Cl5 -0.00155 -0.00016 -0.00046
Cl6 -0.00559 0.00137 -0.00186
Cl7 0.00023 -0.00041 -0.00017
Cl8 0.00431 -0.00130 0.00176
Cl9 0.00027 0.00017 0.00007
Cl10 0.09888 0.05041 0.05757
Cl11 -0.00012 -0.00057 -0.00069
Cl12 -0.00779 -0.00364 0.00566
Cl13 0.00048 0.00080 0.00025
Cl14 -0.00052 0.00081 0.00188
Cl15 0.00013 -0.00019 0.00151
Cl16 -0.00510 -0.00213 -0.00159
Cl17 0.00186 0.00046 -0.00029
Cl18 0.00049 -0.00040 -0.00103
Cl19 0.00054 -0.00011 0.00049
Cl20 0.00177 0.00175 -0.00123
Cl21 0.00168 0.00077 -0.00151
Cl22 -0.00222 -0.00078 0.00073
Cl23 -0.00163 -0.00144 0.00128
Cl24 0.00208 0.00103 0.00034
Cl25 -0.00156 0.00080 0.00068
Cl26 -0.00408 0.00042 -0.00181
Cl27 0.00067 0.00088 -0.00046
K1 0.00063 0.00040 -0.00006
K2 0.00111 0.00077 -0.00045
K3 -0.00040 0.00031 0.00041
K4 -0.00101 -0.00098 0.00239
Cs1 -0.00111 0.00011 -0.00032
Cs2 -0.00651 0.00105 0.00288
Cs3 -0.00103 -0.00019 0.00117
Au1 -0.00049 -0.00007 0.00081
Au2 0.00013 -0.00102 -0.00068
Hg1 -0.07894 -0.04993 -0.06665
Hg2 0.00142 0.00004 0.00052
Hg3 0.00092 -0.00028 -0.00073
Hg4 -0.00190 0.00040 0.00051
Hg5 0.00145 -0.00053 -0.00013
Hg6 -0.00049 0.00002 0.00034
Hg7 0.00031 0.00113 -0.00094
Hg8 0.00039 -0.00063 0.00001
Hg9 0.00097 0.00178 -0.00079

Cl10 moved by -0.00074 0.01498 0.00001; energy -203253.016377
Cl1 -0.00021 0.00091 0.00063
Cl2 0.00092 0.00043 -0.00053
Cl3 -0.00016 -0.00164 -0.00006
Cl4 0.00059 0.00034 -0.00059
Cl5 -0.00144 -0.00010 -0.00033
Cl6 -0.00403 -0.00051 -0.00247
Cl7 0.00028 -0.00037 -0.00002
Cl8 -0.00179 -0.00659 -0.00030
Cl9 0.00043 0.00030 0.00033
Cl10 -0.04977 -0.04873 -0.04327
Cl11 0.00000 -0.00048 -0.00050
Cl12 0.00390 -0.00175 -0.00310
Cl13 0.00047 0.00156 -0.00031
Cl14 -0.00171 0.00067 0.00200
Cl15 -0.00007 -0.00036 0.00137
Cl16 0.00326 -0.00021 0.00136
Cl17 0.00201 0.00040 0.00010
Cl18 0.00106 -0.00021 -0.00096
Cl19 0.00039 -0.00001 0.00081
Cl20 0.00057 0.00708 -0.00010
Cl21 -0.00156 -0.00106 0.00221
Cl22 -0.00186 -0.00072 0.00084
Cl23 0.00161 0.00401 -0.00419
Cl24 0.00194 0.00091 0.00077
Cl25 -0.00149 0.00067 0.00072
Cl26 -0.00194 0.00029 -0.00112
Cl27 0.00058 0.00096 -0.00030
K1 0.00068 0.00069 -0.00069
K2 0.00062 0.00043 -0.00027
K3 -0.00072 -0.00151 0.00028
K4 0.00096 0.00181 -0.00438
Cs1 -0.00116 0.00020 -0.00040
Cs2 -0.00367 0.00079 0.00160
Cs3 -0.00100 -0.00048 0.00094
Au1 -0.00103 -0.00060 0.00136
Au2 0.00013 -0.00082 -0.00069
Hg1 0.05225 0.04374 0.04679
Hg2 0.00129 -0.00011 0.00032
Hg3 0.00118 -0.00056 -0.00121
Hg4 -0.00149 0.00068 -0.00005
Hg5 0.00010 0.00097 0.00067
Hg6 -0.00073 -0.00018 -0.00010
Hg7 -0.00180 -0.00003 0.00086
Hg8 0.00194 -0.00065 0.00258
Hg9 0.00050 -0.00017 -0.00059

Cl10 moved by 0.00074 -0.01498 -0.00001; energy -203253.016430
Cl1 -0.00005 -0.00054 0.00050
Cl2 0.00066 0.00020 0.00008
Cl3 -0.00018 -0.00156 -0.00006
Cl4 0.00093 0.00039 -0.00013
Cl5 -0.00149 -0.00016 -0.00037
Cl6 -0.00152 -0.00212 -0.00102
Cl7 0.00016 -0.00039 -0.00012
Cl8 0.00095 0.00326 0.00197
Cl9 0.00030 0.00016 0.00012
Cl10 0.04733 0.04523 0.04042
Cl11 -0.00008 -0.00057 -0.00068
Cl12 -0.00295 -0.00133 0.00232
Cl13 -0.00021 0.00028 0.00021
Cl14 0.00172 -0.00113 -0.00110
Cl15 0.00014 -0.00012 0.00142
Cl16 -0.00272 -0.00097 -0.00055
Cl17 0.00181 0.00046 -0.00038
Cl18 0.00098 -0.00062 -0.00104
Cl19 0.00054 -0.00013 0.00047
Cl20 0.00115 -0.00102 -0.00162
Cl21 0.00085 0.00146 -0.00213
Cl22 -0.00222 -0.00093 0.00055
Cl23 -0.00286 -0.00198 0.00198
Cl24 0.00219 0.00111 0.00027
Cl25 -0.00173 0.00082 0.00078
Cl26 0.00027 -0.00050 0.00106
Cl27 0.00059 0.00087 -0.00048
K1 0.00067 0.00042 -0.00020
K2 0.00082 0.00081 -0.00080
K3 -0.00043 0.00069 0.00045
K4 -0.00096 -0.00122 0.00298
Cs1 -0.00111 0.00010 -0.00038
Cs2 0.00349 -0.00171 -0.00210
Cs3 -0.00101 -0.00007 0.00126
Au1 0.00072 0.00101 0.00015
Au2 0.00001 -0.00103 -0.00062
Hg1 -0.04771 -0.04045 -0.04321
Hg2 0.00144 0.00006 0.00042
Hg3 0.00106 -0.00024 -0.00051
Hg4 -0.00189 0.00034 0.00058
Hg5 0.00006 -0.00028 0.00054
Hg6 -0.00056 0.00010 0.00029
Hg7 -0.00165 0.00027 -0.00028
Hg8 0.00105 -0.00055 -0.00069
Hg9 0.00144 0.00156 -0.00037

Cl10 moved by -0.00174 -0.00305 0.01458; energy -203253.016313
Cl1 -0.00005 0.00022 0.00054
Cl2 0.00048 0.00013 0.00047
Cl3 -0.00013 -0.00180 0.00039
Cl4 0.00049 0.00035 -0.00016
Cl5 -0.00137 -0.00008 0.00012
Cl6 -0.00119 -0.00245 -0.00260
Cl7 0.00041 -0.00016 0.00066
Cl8 -0.00059 -0.00061 -0.00375
Cl9 0.00049 0.00029 0.00059
Cl10 -0.03700 -0.02962 -0.06830
Cl11 0.00010 -0.00046 -0.00010
Cl12 -0.00094 -0.00245 -0.00161
Cl13 -0.00050 0.00014 -0.00055
Cl14 -0.00192 0.00109 0.00174
Cl15 -0.00032 -0.00034 0.00157
Cl16 0.00284 0.00003 0.00067
Cl17 0.00234 0.00035 0.00092
Cl18 0.00096 -0.00054 -0.00174
Cl19 0.00012 0.00021 0.00145
Cl20 0.00072 0.00432 -0.00110
Cl21 -0.00378 -0.00002 0.00808
Cl22 -0.00199 -0.00068 0.00085
Cl23 -0.00335 -0.00215 0.00027
Cl24 0.00196 0.00101 0.00093
Cl25 -0.00138 0.00045 0.00081
Cl26 0.00131 -0.00071 0.00137
Cl27 0.00080 0.00114 0.00006
K1 0.00033 0.00054 -0.00114
K2 0.00077 0.00064 -0.00058
K3 -0.00073 -0.00079 0.00106
K4 -0.00188 -0.00254 0.00833
Cs1 -0.00125 0.00018 -0.00111
Cs2 -0.00467 0.00099 0.00311
Cs3 -0.00103 -0.00040 0.00036
Au1 -0.00027 0.00004 0.00079
Au2 0.00001 -0.00078 -0.00059
Hg1 0.04854 0.03255 0.04999
Hg2 0.00129 -0.00025 -0.00080
Hg3 0.00130 -0.00120 -0.00174
Hg4 -0.00093 0.00080 -0.00163
Hg5 0.00022 0.00038 0.00150
Hg6 -0.00069 -0.00009 -0.00083
Hg7 -0.00237 -0.00018 -0.00015
Hg8 0.00134 0.00115 0.00072
Hg9 0.00152 0.00131 0.00115

Cl10 moved by 0.00174 0.00305 -0.01458; energy -203253.016321
Cl1 -0.00021 0.00016 0.00059
Cl2 0.00110 0.00050 -0.00093
Cl3 -0.00022 -0.00140 -0.00053
Cl4 0.00105 0.00038 -0.00055
Cl5 -0.00157 -0.00018 -0.00084
Cl6 -0.00441 -0.00017 -0.00091
Cl7 0.00003 -0.00060 -0.00080
Cl8 -0.00024 -0.00260 0.00535
Cl9 0.00025 0.00016 -0.00013
Cl10 0.03469 0.02489 0.06708
Cl11 -0.00019 -0.00059 -0.00108
Cl12 0.00190 -0.00061 0.00085
Cl13 0.00075 0.00170 0.00046
Cl14 0.00194 -0.00158 -0.00083
Cl15 0.00039 -0.00015 0.00121
Cl16 -0.00228 -0.00122 0.00016
Cl17 0.00147 0.00051 -0.00119
Cl18 0.00108 -0.00029 -0.00026
Cl19 0.00081 -0.00034 -0.00017
Cl20 0.00100 0.00168 -0.00063
Cl21 0.00304 0.00045 -0.00785
Cl22 -0.00209 -0.00096 0.00053
Cl23 0.00210 0.00417 -0.00254
Cl24 0.00217 0.00101 0.00012
Cl25 -0.00184 0.00104 0.00067
Cl26 -0.00299 0.00052 -0.00144
Cl27 0.00037 0.00070 -0.00084
K1 0.00102 0.00057 0.00027
K2 0.00067 0.00060 -0.00047
K3 -0.00043 -0.00005 -0.00035
K4 0.00200 0.00338 -0.01044
Cs1 -0.00103 0.00012 0.00034
Cs2 0.00441 -0.00183 -0.00362
Cs3 -0.00098 -0.00014 0.00184
Au1 -0.00003 0.00037 0.00073
Au2 0.00014 -0.00107 -0.00072
Hg1 -0.04416 -0.02844 -0.04739
Hg2 0.00144 0.00020 0.00155
Hg3 0.00094 0.00039 0.00004
Hg4 -0.00243 0.00023 0.00216
Hg5 -0.00006 0.00032 -0.00029
Hg6 -0.00061 0.00001 0.00102
Hg7 -0.00107 0.00042 0.00074
Hg8 0.00166 -0.00235 0.00123
Hg9 0.00042 0.00007 -0.00213

Cl11 moved by 0.01500 0.00000 0.00002; energy -203253.015978
Cl1 -0.00188 -0.00003 0.00218
Cl2 0.00100 0.00078 -0.00034
Cl3 0.00496 -0.00781 0.00127
Cl4 0.00150 0.00262 -0.00312
Cl5 -0.00198 0.00000 -0.00074
Cl6 -0.00285 -0.00130 -0.00162
Cl7 0.00096 -0.00057 -0.00005
Cl8 -0.00050 -0.00176 0.00123
Cl9 -0.00396 -0.00155 -0.00285
Cl10 -0.00054 -0.00178 -0.00069
Cl11 -0.10169 -0.04623 -0.06725
Cl12 0.00042 -0.00154 -0.00044
Cl13 0.00010 0.00089 -0.00010
Cl14 0.00018 -0.00028 0.00036
Cl15 -0.00010 -0.00045 0.00121
Cl16 0.00020 -0.00058 0.00050
Cl17 0.00812 0.00131 0.00248
Cl18 0.00104 -0.00044 -0.00076
Cl19 0.00813 0.00242 -0.00545
Cl20 0.00089 0.00300 -0.00080
Cl21 -0.00026 0.00016 0.00043
Cl22 -0.00218 -0.00072 0.00027
Cl23 -0.00052 0.00110 -0.00105
Cl24 0.00098 0.00163 0.00085
Cl25 -0.00136 0.00100 0.00111
Cl26 -0.00089 -0.00014 0.00018
Cl27 0.00246 0.00090 0.00029
K1 0.00071 0.00078 0.00085
K2 0.00079 0.00051 -0.00059
K3 -0.00056 -0.00036 -0.00007
K4 -0.00047 0.00032 -0.00100
Cs1 -0.00115 -0.00083 -0.00033
Cs2 -0.00008 -0.00040 -0.00042
Cs3 0.00291 -0.00186 -0.00089
Au1 -0.00017 0.00023 0.00077
Au2 0.00091 -0.00025 -0.00081
Hg1 0.00157 0.00158 0.00088
Hg2 0.00150 -0.00107 0.00084
Hg3 -0.00054 -0.00107 0.00024
Hg4 -0.00329 0.00192 0.00031
Hg5 0.00030 0.00022 0.00045
Hg6 0.08339 0.04931 0.07190
Hg7 -0.00038 0.00022 0.00097
Hg8 0.00116 -0.00077 0.00065
Hg9 0.00120 0.00087 -0.00086

Cl11 moved by -0.01500 0.00000 -0.00002; energy -203253.015993
Cl1 0.00164 0.00043 -0.00107
Cl2 0.00059 -0.00016 -0.00012
Cl3 -0.00522 0.00452 -0.00136
Cl4 0.00003 -0.00193 0.00244
Cl5 -0.00095 -0.00027 0.00004
Cl6 -0.00273 -0.00133 -0.00189
Cl7 -0.00053 -0.00018 -0.00008
Cl8 -0.00047 -0.00155 0.00033
Cl9 0.00472 0.00212 0.00347
Cl10 -0.00069 -0.00187 -0.00102
Cl11 0.09877 0.04262 0.06221
Cl12 0.00057 -0.00153 -0.00038
Cl13 0.00016 0.00095 0.00001
Cl14 -0.00019 -0.00018 0.00058
Cl15 0.00015 -0.00004 0.00157
Cl16 0.00039 -0.00062 0.00032
Cl17 -0.00452 -0.00050 -0.00285
Cl18 0.00099 -0.00039 -0.00124
Cl19 -0.00712 -0.00250 0.00667
Cl20 0.00082 0.00303 -0.00093
Cl21 -0.00046 0.00023 -0.00032
Cl22 -0.00190 -0.00092 0.00111
Cl23 -0.00065 0.00100 -0.00124
Cl24 0.00316 0.00038 0.00020
Cl25 -0.00186 0.00049 0.00038
Cl26 -0.00076 -0.00007 -0.00024
Cl27 -0.00130 0.00094 -0.00108
K1 0.00065 0.00033 -0.00170
K2 0.00065 0.00073 -0.00047
K3 -0.00059 -0.00048 0.00080
K4 0.00048 0.00032 -0.00040
Cs1 -0.00113 0.00114 -0.00046
Cs2 -0.00009 -0.00048 -0.00008
Cs3 -0.00519 0.00144 0.00324
Au1 -0.00013 0.00018 0.00075
Au2 -0.00076 -0.00161 -0.00050
Hg1 0.00178 0.00173 0.00168
Hg2 0.00125 0.00102 -0.00010
Hg3 0.00279 0.00026 -0.00195
Hg4 -0.00005 -0.00090 0.00023
Hg5 -0.00017 0.00049 0.00077
Hg6 -0.08158 -0.04691 -0.06813
Hg7 -0.00308 -0.00001 -0.00036
Hg8 0.00183 -0.00041 0.00126
Hg9 0.00073 0.00050 -0.00009

Cl11 moved by -0.00074 0.01498 0.00001; energy -203253.016492
Cl1 -0.00116 -0.00052 0.00263
Cl2 0.00082 0.00089 -0.00020
Cl3 -0.00245 -0.00057 -0.00133
Cl4 0.00252 0.00254 -0.00343
Cl5 -0.00135 0.00042 -0.00045
Cl6 -0.00282 -0.00128 -0.00162
Cl7 0.00029 -0.00010 -0.00007
Cl8 -0.00052 -0.00176 0.00097
Cl9 0.00068 -0.00422 -0.00042
Cl10 -0.00058 -0.00178 -0.00078
Cl11 -0.03979 -0.03423 -0.03401
Cl12 0.00061 -0.00152 -0.00066
Cl13 0.00010 0.00075 0.00005
Cl14 0.00014 -0.00009 0.00056
Cl15 -0.00043 -0.00025 0.00181
Cl16 0.00036 -0.00052 0.00052
Cl17 0.00439 0.00044 0.00102
Cl18 0.00109 -0.00045 -0.00071
Cl19 0.00386 0.00012 -0.00222
Cl20 0.00087 0.00301 -0.00084
Cl21 -0.00042 0.00002 0.00035
Cl22 -0.00217 -0.00082 0.00051
Cl23 -0.00058 0.00110 -0.00105
Cl24 0.00194 0.00370 0.00110
Cl25 -0.00141 0.00086 0.00099
Cl26 -0.00076 -0.00025 -0.00011
Cl27 0.00047 0.00102 -0.00066
K1 0.00049 0.00041 -0.00195
K2 0.00074 0.00040 -0.00061
K3 -0.00056 -0.00033 0.00001
K4 -0.00006 0.00016 -0.00041
Cs1 -0.00121 -0.00051 -0.00050
Cs2 -0.00008 -0.00039 -0.00038
Cs3 -0.00436 0.00137 0.00307
Au1 -0.00018 0.00021 0.00077
Au2 -0.00064 -0.00177 -0.00011
Hg1 0.00165 0.00166 0.00110
Hg2 0.00108 -0.00109 0.00026
Hg3 0.00099 -0.00051 -0.00031
Hg4 -0.00168 0.00139 -0.00018
Hg5 0.00010 0.00009 0.00026
Hg6 0.03876 0.03159 0.03565
Hg7 -0.00123 0.00055 0.00166
Hg8 0.00130 -0.00072 0.00070
Hg9 0.00119 0.00097 -0.00096

Cl11 moved by 0.00074 -0.01498 -0.00001; energy -203253.016505
Cl1 0.00093 0.00091 -0.00154
Cl2 0.00077 -0.00027 -0.00026
Cl3 0.00214 -0.00259 0.00123
Cl4 -0.00104 -0.00185 0.00277
Cl5 -0.00158 -0.00068 -0.00026
Cl6 -0.00276 -0.00135 -0.00189
Cl7 0.00015 -0.00066 -0.00006
Cl8 -0.00046 -0.00155 0.00058
Cl9 0.00017 0.00468 0.00100
Cl10 -0.00065 -0.00187 -0.00093
Cl11 0.03902 0.03357 0.03205
Cl12 0.00038 -0.00154 -0.00016
Cl13 0.00016 0.00108 -0.00014
Cl14 -0.00016 -0.00037 0.00038
Cl15 0.00050 -0.00023 0.00097
Cl16 0.00023 -0.00067 0.00030
Cl17 -0.00061 0.00044 -0.00132
Cl18 0.00094 -0.00038 -0.00129
Cl19 -0.00297 -0.00027 0.00354
Cl20 0.00085 0.00302 -0.00089
Cl21 -0.00030 0.00037 -0.00023
Cl22 -0.00191 -0.00082 0.00088
Cl23 -0.00060 0.00100 -0.00123
Cl24 0.00219 -0.00166 -0.00004
Cl25 -0.00182 0.00063 0.00049
Cl26 -0.00089 0.00005 0.00005
Cl27 0.00069 0.00081 -0.00012
K1 0.00087 0.00067 0.00115
K2 0.00070 0.00084 -0.00045
K3 -0.00059 -0.00050 0.00072
K4 0.00006 0.00049 -0.00099
Cs1 -0.00109 0.00076 -0.00029
Cs2 -0.00008 -0.00049 -0.00012
Cs3 0.00229 -0.00194 -0.00085
Au1 -0.00012 0.00020 0.00075
Au2 0.00078 -0.00009 -0.00120
Hg1 0.00171 0.00164 0.00146
Hg2 0.00165 0.00105 0.00048
Hg3 0.00125 -0.00029 -0.00141
Hg4 -0.00168 -0.00037 0.00072
Hg5 0.00004 0.00063 0.00096
Hg6 -0.03937 -0.03197 -0.03498
Hg7 -0.00223 -0.00034 -0.00107
Hg8 0.00169 -0.00046 0.00121
Hg9 0.00075 0.00040 0.00001

Cl11 moved by -0.00174 -0.00305 0.01458; energy -203253.016338
Cl1 -0.00281 0.00051 0.00630
Cl2 0.00082 0.00060 -0.00026
Cl3 0.00262 -0.00431 -0.00058
Cl4 -0.00202 -0.00281 0.00192
Cl5 -0.00197 -0.00056 -0.00090
Cl6 -0.00292 -0.00130 -0.00134
Cl7 0.00027 -0.00055 -0.00083
Cl8 -0.00038 -0.00170 0.00174
Cl9 0.00175 0.00110 -0.00391
Cl10 -0.00053 -0.00175 -0.00037
Cl11 -0.04252 -0.02358 -0.06430
Cl12 0.00015 -0.00159 0.00033
Cl13 -0.00013 0.00089 0.00027
Cl14 0.00012 -0.00011 0.00057
Cl15 -0.00069 -0.00001 0.00199
Cl16 0.00049 -0.00043 0.00067
Cl17 0.00431 0.00079 0.00067
Cl18 0.00130 -0.00043 -0.00001
Cl19 -0.00027 -0.00109 -0.00079
Cl20 0.00078 0.00292 -0.00053
Cl21 -0.00038 0.00034 0.00088
Cl22 -0.00191 -0.00081 0.00091
Cl23 -0.00051 0.00116 -0.00076
Cl24 0.00180 0.00177 0.00036
Cl25 -0.00127 0.00112 0.00128
Cl26 -0.00069 -0.00028 0.00014
Cl27 0.00160 0.00073 0.00012
K1 0.00318 0.00035 0.01188
K2 0.00070 0.00044 -0.00109
K3 -0.00079 -0.00047 -0.00040
K4 0.00004 0.00040 -0.00088
Cs1 -0.00135 -0.00068 0.00055
Cs2 -0.00013 -0.00040 -0.00106
Cs3 -0.00462 0.00145 0.00428
Au1 -0.00014 0.00035 0.00078
Au2 0.00016 -0.00092 -0.00071
Hg1 0.00166 0.00145 -0.00002
Hg2 0.00181 0.00066 0.00203
Hg3 0.00036 -0.00055 -0.00124
Hg4 -0.00135 0.00066 0.00007
Hg5 0.00012 -0.00034 0.00002
Hg6 0.04238 0.02552 0.04488
Hg7 -0.00193 0.00134 -0.00038
Hg8 0.00124 -0.00095 0.00005
Hg9 0.00167 0.00107 -0.00231

Cl11 moved by 0.00174 0.00305 -0.01458; energy -203253.016348
Cl1 0.00254 -0.00010 -0.00511
Cl2 0.00077 0.00002 -0.00019
Cl3 -0.00298 0.00114 0.00044
Cl4 0.00346 0.00345 -0.00259
Cl5 -0.00095 0.00030 0.00020
Cl6 -0.00265 -0.00133 -0.00217
Cl7 0.00017 -0.00021 0.00070
Cl8 -0.00060 -0.00160 -0.00019
Cl9 -0.00087 -0.00054 0.00443
Cl10 -0.00070 -0.00190 -0.00134
Cl11 0.04175 0.02186 0.06367
Cl12 0.00083 -0.00148 -0.00116
Cl13 0.00038 0.00094 -0.00037
Cl14 -0.00014 -0.00035 0.00036
Cl15 0.00077 -0.00048 0.00079
Cl16 0.00010 -0.00077 0.00015
Cl17 -0.00052 0.00008 -0.00095
Cl18 0.00074 -0.00040 -0.00199
Cl19 0.00117 0.00096 0.00215
Cl20 0.00094 0.00311 -0.00119
Cl21 -0.00036 0.00006 -0.00077
Cl22 -0.00217 -0.00083 0.00049
Cl23 -0.00067 0.00094 -0.00153
Cl24 0.00233 0.00023 0.00069
Cl25 -0.00196 0.00036 0.00020
Cl26 -0.00095 0.00007 -0.00020
Cl27 -0.00044 0.00111 -0.00090
K1 -0.00205 0.00073 -0.01351
K2 0.00074 0.00080 0.00003
K3 -0.00037 -0.00036 0.00114
K4 -0.00004 0.00023 -0.00051
Cs1 -0.00093 0.00099 -0.00136
Cs2 -0.00004 -0.00048 0.00056
Cs3 0.00254 -0.00196 -0.00208
Au1 -0.00016 0.00006 0.00074
Au2 -0.00001 -0.00094 -0.00060
Hg1 0.00170 0.00186 0.00259
Hg2 0.00092 -0.00070 -0.00132
Hg3 0.00190 -0.00025 -0.00049
Hg4 -0.00201 0.00036 0.00045
Hg5 0.00002 0.00104 0.00121
Hg6 -0.04269 -0.02499 -0.04469
Hg7 -0.00152 -0.00112 0.00101
Hg8 0.00176 -0.00023 0.00186
Hg9 0.00028 0.00031 0.00136

Cl12 moved by 0.01500 0.00000 0.00002; energy -203253.016528
Cl1 -0.00091 0.00098 0.00113
Cl2 0.00098 0.00036 -0.00068
Cl3 0.00028 -0.00146 -0.00044
Cl4 -0.00338 0.00028 -0.00331
Cl5 -0.00163 -0.00020 -0.00081
Cl6 -0.00336 -0.00078 -0.00182
Cl7 0.00034 -0.00045 -0.00017
Cl8 -0.00257 -0.00321 -0.00380
Cl9 0.00062 0.00022 0.00032
Cl10 0.00760 0.00195 -0.00051
Cl11 -0.00012 -0.00041 -0.00092
Cl12 -0.02846 -0.00209 0.00872
Cl13 0.00530 -0.00328 0.00297
Cl14 -0.00135 0.00072 0.00106
Cl15 0.00002 -0.00023 0.00128
Cl16 0.00417 -0.00288 0.00078
Cl17 0.00169 0.00049 -0.00063
Cl18 -0.00010 0.00046 -0.00030
Cl19 0.00068 -0.00012 0.00021
Cl20 0.00108 0.00258 -0.00093
Cl21 0.00108 0.00049 -0.00118
Cl22 -0.00220 -0.00070 0.00058
Cl23 -0.00014 0.00109 -0.00122
Cl24 0.00205 0.00079 0.00042
Cl25 -0.00170 0.00081 0.00044
Cl26 0.00903 0.00219 0.00011
Cl27 0.00057 0.00082 -0.00069
K1 0.00064 0.00035 0.00044
K2 0.00090 0.00077 -0.00032
K3 -0.00141 -0.00077 -0.00024
K4 -0.00122 0.00037 -0.00245
Cs1 -0.00108 0.00033 0.00032
Cs2 0.00420 -0.00095 0.00284
Cs3 -0.00072 -0.00039 0.00095
Au1 -0.00015 0.00047 0.00093
Au2 -0.00013 -0.00076 -0.00048
Hg1 0.00234 0.00124 0.00071
Hg2 0.00115 0.00017 0.00111
Hg3 0.00094 -0.00026 -0.00025
Hg4 -0.00182 0.00049 0.00113
Hg5 0.00147 0.00006 -0.00019
Hg6 -0.00097 -0.00050 0.00054
Hg7 0.00287 0.00122 -0.00495
Hg8 0.00118 -0.00097 0.00153
Hg9 0.00223 0.00072 -0.00219

Cl12 moved by -0.01500 0.00000 -0.00002; energy -203253.016515
Cl1 0.00064 -0.00059 0.00001
Cl2 0.00061 0.00027 0.00022
Cl3 -0.00063 -0.00174 0.00032
Cl4 0.00490 0.00044 0.00263
Cl5 -0.00131 -0.00006 0.00011
Cl6 -0.00221 -0.00184 -0.00170
Cl7 0.00010 -0.00030 0.00003
Cl8 0.00164 -0.00008 0.00540
Cl9 0.00011 0.00024 0.00014
Cl10 -0.00905 -0.00572 -0.00119
Cl11 0.00003 -0.00064 -0.00025
Cl12 0.02928 -0.00102 -0.00957
Cl13 -0.00507 0.00520 -0.00309
Cl14 0.00136 -0.00117 -0.00011
Cl15 0.00005 -0.00026 0.00151
Cl16 -0.00354 0.00164 0.00004
Cl17 0.00213 0.00037 0.00037
Cl18 0.00209 -0.00131 -0.00173
Cl19 0.00025 -0.00001 0.00107
Cl20 0.00064 0.00346 -0.00079
Cl21 -0.00182 -0.00010 0.00131
Cl22 -0.00188 -0.00094 0.00081
Cl23 -0.00104 0.00101 -0.00106
Cl24 0.00208 0.00123 0.00063
Cl25 -0.00152 0.00068 0.00105
Cl26 -0.01048 -0.00234 -0.00018
Cl27 0.00060 0.00102 -0.00009
K1 0.00070 0.00077 -0.00133
K2 0.00055 0.00047 -0.00073
K3 0.00026 -0.00007 0.00097
K4 0.00114 0.00026 0.00102
Cs1 -0.00119 -0.00003 -0.00110
Cs2 -0.00415 0.00003 -0.00314
Cs3 -0.00129 -0.00016 0.00124
Au1 -0.00017 -0.00006 0.00059
Au2 0.00028 -0.00109 -0.00083
Hg1 0.00091 0.00208 0.00206
Hg2 0.00158 -0.00022 -0.00038
Hg3 0.00130 -0.00055 -0.00147
Hg4 -0.00155 0.00054 -0.00061
Hg5 -0.00133 0.00062 0.00139
Hg6 -0.00033 0.00042 -0.00037
Hg7 -0.00620 -0.00088 0.00517
Hg8 0.00181 -0.00020 0.00038
Hg9 -0.00027 0.00064 0.00124

Cl12 moved by -0.00074 0.01498 0.00001; energy -203253.016400
Cl1 0.00057 0.00389 -0.00100
Cl2 0.00075 0.00033 -0.00010
Cl3 -0.00011 -0.00171 -0.00019
Cl4 0.00004 -0.00080 -0.00271
Cl5 -0.00147 -0.00014 -0.00025
Cl6 -0.00106 0.00392 -0.00388
Cl7 0.00045 -0.00033 0.00015
Cl8 -0.00068 -0.00252 0.00127
Cl9 0.00041 0.00081 0.00037
Cl10 0.00112 -0.00210 -0.00158
Cl11 -0.00005 -0.00052 -0.00063
Cl12 0.00145 -0.04362 0.00328
Cl13 -0.01059 0.00639 -0.00504
Cl14 0.00623 0.00599 0.00416
Cl15 0.00005 -0.00021 0.00136
Cl16 -0.00723 0.00250 -0.00007
Cl17 0.00188 0.00046 -0.00017
Cl18 0.00788 0.00692 0.00581
Cl19 0.00043 -0.00003 0.00075
Cl20 0.00115 0.00311 -0.00038
Cl21 -0.00038 0.00041 -0.00025
Cl22 -0.00184 -0.00100 0.00079
Cl23 -0.00045 0.00139 -0.00105
Cl24 0.00172 0.00078 0.00111
Cl25 -0.00134 0.00084 0.00085
Cl26 0.00099 -0.00073 -0.00038
Cl27 0.00062 0.00092 -0.00035
K1 0.00069 0.00057 -0.00041
K2 0.00100 0.00012 -0.00114
K3 -0.00049 -0.00207 0.00070
K4 -0.00068 0.00239 -0.00122
Cs1 -0.00117 0.00026 -0.00046
Cs2 -0.00062 0.00068 0.00010
Cs3 -0.00099 -0.00109 0.00112
Au1 -0.00121 -0.00102 -0.00022
Au2 0.00015 -0.00045 -0.00067
Hg1 0.00060 0.00306 0.00309
Hg2 0.00123 -0.00008 0.00019
Hg3 0.00098 -0.00039 -0.00100
Hg4 -0.00168 0.00049 0.00033
Hg5 0.00043 -0.00184 -0.00025
Hg6 -0.00091 -0.00021 0.00018
Hg7 0.00186 0.00318 -0.00438
Hg8 0.00154 -0.00090 0.00060
Hg9 -0.00123 0.01236 0.00157

Cl12 moved by 0.00074 -0.01498 -0.00001; energy -203253.016451
Cl1 -0.00080 -0.00351 0.00209
Cl2 0.00083 0.00030 -0.00036
Cl3 -0.00024 -0.00149 0.00007
Cl4 0.00151 0.00151 0.00206
Cl5 -0.00146 -0.00013 -0.00046
Cl6 -0.00455 -0.00665 0.00046
Cl7 -0.00001 -0.00042 -0.00029
Cl8 -0.00031 -0.00082 0.00022
Cl9 0.00032 -0.00035 0.00007
Cl10 -0.00231 -0.00151 -0.00011
Cl11 -0.00004 -0.00053 -0.00056
Cl12 -0.00031 0.03968 -0.00402
Cl13 0.01055 -0.00447 0.00481
Cl14 -0.00645 -0.00660 -0.00335
Cl15 0.00001 -0.00028 0.00143
Cl16 0.00805 -0.00374 0.00091
Cl17 0.00194 0.00040 -0.00010
Cl18 -0.00564 -0.00759 -0.00762
Cl19 0.00050 -0.00010 0.00052
Cl20 0.00056 0.00290 -0.00134
Cl21 -0.00034 -0.00001 0.00035
Cl22 -0.00224 -0.00064 0.00060
Cl23 -0.00072 0.00072 -0.00123
Cl24 0.00241 0.00124 -0.00006
Cl25 -0.00188 0.00065 0.00065
Cl26 -0.00270 0.00049 0.00032
Cl27 0.00056 0.00092 -0.00043
K1 0.00065 0.00054 -0.00047
K2 0.00045 0.00112 0.00007
K3 -0.00066 0.00125 0.00003
K4 0.00066 -0.00177 -0.00020
Cs1 -0.00110 0.00003 -0.00033
Cs2 0.00046 -0.00156 -0.00060
Cs3 -0.00103 0.00055 0.00109
Au1 0.00094 0.00144 0.00172
Au2 -0.00001 -0.00141 -0.00064
Hg1 0.00271 0.00023 -0.00048
Hg2 0.00151 0.00003 0.00055
Hg3 0.00126 -0.00042 -0.00071
Hg4 -0.00169 0.00054 0.00019
Hg5 -0.00017 0.00216 0.00134
Hg6 -0.00038 0.00015 0.00002
Hg7 -0.00521 -0.00295 0.00485
Hg8 0.00145 -0.00030 0.00129
Hg9 0.00291 -0.00962 -0.00238

Cl12 moved by -0.00174 -0.00305 0.01458; energy -203253.016414
Cl1 0.00036 -0.00220 -0.00029
Cl2 0.00041 0.00024 0.00099
Cl3 -0.00070 -0.00184 0.00063
Cl4 0.00671 -0.00090 0.01448
Cl5 -0.00119 0.00001 0.00066
Cl6 -0.00367 -0.00513 -0.00112
Cl7 0.00035 -0.00014 0.00060
Cl8 0.00144 0.00155 0.01007
Cl9 0.00027 0.00013 0.00025
Cl10 -0.00801 -0.00521 -0.00334
Cl11 -0.00006 -0.00078 0.00016
Cl12 0.01270 0.01084 -0.04033
Cl13 0.00137 -0.00069 -0.00163
Cl14 0.00120 0.00091 -0.00007
Cl15 0.00025 -0.00029 0.00212
Cl16 -0.00126 -0.00022 -0.00093
Cl17 0.00255 0.00036 0.00110
Cl18 0.00203 0.00089 -0.00195
Cl19 -0.00002 0.00012 0.00187
Cl20 0.00038 0.00352 -0.00123
Cl21 -0.00165 -0.00044 0.00256
Cl22 -0.00152 -0.00062 0.00147
Cl23 -0.00059 0.00073 -0.00088
Cl24 0.00206 0.00145 0.00046
Cl25 -0.00154 0.00055 0.00139
Cl26 -0.00991 -0.00194 -0.00186
Cl27 0.00069 0.00117 0.00039
K1 0.00078 0.00097 -0.00232
K2 0.00049 0.00045 -0.00119
K3 -0.00040 0.00039 0.00191
K4 -0.00048 -0.00063 0.00116
Cs1 -0.00109 -0.00040 -0.00224
Cs2 0.00272 -0.00083 0.00339
Cs3 -0.00141 0.00038 0.00058
Au1 0.00075 0.00038 0.00105
Au2 0.00035 -0.00128 -0.00080
Hg1 0.00163 0.00164 0.00302
Hg2 0.00142 -0.00040 -0.00156
Hg3 0.00096 -0.00079 -0.00256
Hg4 -0.00193 0.00043 -0.00195
Hg5 -0.00049 0.00185 0.00385
Hg6 -0.00006 0.00056 -0.00086
Hg7 -0.00843 -0.00237 0.00996
Hg8 0.00157 0.00023 -0.00017
Hg9 0.00100 -0.00265 0.00318

Cl12 moved by 0.00174 0.00305 -0.01458; energy -203253.016415
Cl1 -0.00063 0.00262 0.00144
Cl2 0.00118 0.00039 -0.00145
Cl3 0.00036 -0.00136 -0.00076
Cl4 -0.00538 0.00167 -0.01566
Cl5 -0.00174 -0.00027 -0.00137
Cl6 -0.00191 0.00241 -0.00237
Cl7 0.00009 -0.00061 -0.00074
Cl8 -0.00235 -0.00475 -0.00824
Cl9 0.00047 0.00033 0.00022
Cl10 0.00664 0.00149 0.00155
Cl11 -0.00002 -0.00026 -0.00133
Cl12 -0.01215 -0.01425 0.04010
Cl13 -0.00107 0.00250 0.00158
Cl14 -0.00120 -0.00135 0.00103
Cl15 -0.00018 -0.00020 0.00067
Cl16 0.00181 -0.00095 0.00176
Cl17 0.00127 0.00051 -0.00137
Cl18 -0.00003 -0.00176 -0.00011
Cl19 0.00095 -0.00025 -0.00058
Cl20 0.00134 0.00252 -0.00050
Cl21 0.00092 0.00083 -0.00243
Cl22 -0.00256 -0.00102 -0.00008
Cl23 -0.00059 0.00137 -0.00141
Cl24 0.00207 0.00056 0.00061
Cl25 -0.00168 0.00093 0.00009
Cl26 0.00841 0.00176 0.00186
Cl27 0.00048 0.00066 -0.00116
K1 0.00057 0.00015 0.00142
K2 0.00095 0.00079 0.00014
K3 -0.00076 -0.00123 -0.00117
K4 0.00043 0.00127 -0.00260
Cs1 -0.00119 0.00070 0.00146
Cs2 -0.00274 -0.00006 -0.00379
Cs3 -0.00059 -0.00094 0.00160
Au1 -0.00104 0.00003 0.00048
Au2 -0.00021 -0.00055 -0.00050
Hg1 0.00142 0.00166 -0.00014
Hg2 0.00131 0.00035 0.00229
Hg3 0.00128 -0.00002 0.00084
Hg4 -0.00143 0.00060 0.00247
Hg5 0.00066 -0.00120 -0.00264
Hg6 -0.00125 -0.00066 0.00102
Hg7 0.00575 0.00294 -0.01021
Hg8 0.00142 -0.00140 0.00209
Hg9 0.00094 0.00406 -0.00409

Cl13 moved by 0.01500 0.00000 0.00002; energy -203253.015850
Cl1 0.00989 0.00253 -0.00738
Cl2 0.00062 0.00020 0.00013
Cl3 0.00027 -0.00133 0.00021
Cl4 0.00083 -0.00068 -0.00180
Cl5 -0.00137 -0.00012 -0.00015
Cl6 -0.00278 -0.00097 -0.00165
Cl7 0.00017 -0.00033 0.00021
Cl8 -0.00058 -0.00160 0.00094
Cl9 0.00380 -0.00073 0.00293
Cl10 -0.00097 -0.00150 -0.00147
Cl11 -0.00007 -0.00056 -0.00086
Cl12 0.00569 -0.01193 -0.00069
Cl13 -0.11927 -0.00690 -0.05763
Cl14 -0.00165 0.00041 -0.00020
Cl15 0.00016 -0.00020 0.00155
Cl16 0.00147 -0.00072 0.00045
Cl17 0.00187 0.00047 0.00002
Cl18 -0.00683 -0.00195 -0.00686
Cl19 0.00039 0.00000 0.00096
Cl20 -0.00008 0.00215 -0.00309
Cl21 -0.00041 0.00040 0.00015
Cl22 -0.00189 -0.00083 0.00090
Cl23 -0.00097 0.00107 -0.00138
Cl24 0.00248 0.00127 0.00039
Cl25 -0.00127 0.00098 0.00145
Cl26 0.00561 0.00140 0.00194
Cl27 0.00057 0.00092 -0.00031
K1 0.00069 0.00047 -0.00060
K2 0.00060 0.00067 -0.00080
K3 0.00170 -0.00168 -0.00064
K4 0.00066 -0.00081 -0.00066
Cs1 -0.00113 0.00020 -0.00060
Cs2 -0.00064 -0.00058 -0.00029
Cs3 0.00049 0.00059 -0.00054
Au1 -0.00166 0.00346 0.00452
Au2 -0.00035 -0.00121 -0.00044
Hg1 0.00307 0.00137 0.00138
Hg2 0.00129 -0.00006 -0.00014
Hg3 0.00103 -0.00043 -0.00102
Hg4 -0.00170 0.00042 -0.00014
Hg5 0.00008 0.00050 0.00145
Hg6 -0.00262 -0.00073 0.00036
Hg7 -0.00466 0.00207 0.00076
Hg8 0.00208 -0.00085 0.00042
Hg9 0.10543 0.01515 0.06824

Cl13 moved by -0.01500 0.00000 -0.00002; energy -203253.015873
Cl1 -0.01000 -0.00208 0.00839
Cl2 0.00097 0.00044 -0.00059
Cl3 -0.00062 -0.00187 -0.00034
Cl4 0.00068 0.00140 0.00105
Cl5 -0.00156 -0.00014 -0.00056
Cl6 -0.00280 -0.00166 -0.00185
Cl7 0.00028 -0.00043 -0.00034
Cl8 -0.00040 -0.00171 0.00062
Cl9 -0.00311 0.00124 -0.00253
Cl10 -0.00026 -0.00215 -0.00024
Cl11 -0.00002 -0.00050 -0.00032
Cl12 -0.00469 0.00873 -0.00011
Cl13 0.11432 0.00785 0.05332
Cl14 0.00161 -0.00089 0.00114
Cl15 -0.00010 -0.00028 0.00124
Cl16 -0.00088 -0.00047 0.00038
Cl17 0.00195 0.00040 -0.00029
Cl18 0.00890 0.00112 0.00496
Cl19 0.00055 -0.00013 0.00031
Cl20 0.00181 0.00388 0.00137
Cl21 -0.00031 0.00000 -0.00003
Cl22 -0.00219 -0.00081 0.00049
Cl23 -0.00019 0.00103 -0.00090
Cl24 0.00165 0.00074 0.00066
Cl25 -0.00195 0.00050 0.00003
Cl26 -0.00744 -0.00169 -0.00204
Cl27 0.00060 0.00092 -0.00046
K1 0.00066 0.00065 -0.00028
K2 0.00085 0.00057 -0.00026
K3 -0.00313 0.00100 0.00147
K4 -0.00067 0.00148 -0.00073
Cs1 -0.00114 0.00010 -0.00019
Cs2 0.00048 -0.00030 -0.00022
Cs3 -0.00251 -0.00113 0.00271
Au1 0.00135 -0.00307 -0.00302
Au2 0.00050 -0.00064 -0.00087
Hg1 0.00029 0.00193 0.00120
Hg2 0.00144 0.00001 0.00088
Hg3 0.00120 -0.00038 -0.00070
Hg4 -0.00167 0.00061 0.00067
Hg5 0.00009 0.00021 -0.00023
Hg6 0.00133 0.00066 -0.00015
Hg7 0.00125 -0.00186 -0.00014
Hg8 0.00090 -0.00034 0.00149
Hg9 -0.09799 -0.01295 -0.06496

Cl13 moved by -0.00074 0.01498 0.00001; energy -203253.016552
Cl1 0.00184 -0.00049 -0.00090
Cl2 0.00068 0.00026 0.00001
Cl3 -0.00008 -0.00165 0.00007
Cl4 -0.00068 0.00108 0.00083
Cl5 -0.00143 -0.00011 -0.00021
Cl6 -0.00236 -0.00049 -0.00166
Cl7 0.00020 -0.00026 0.00022
Cl8 -0.00053 -0.00183 0.00051
Cl9 -0.00043 0.00059 -0.00062
Cl10 -0.00048 -0.00120 -0.00147
Cl11 -0.00007 -0.00069 -0.00064
Cl12 -0.00395 0.00419 -0.00143
Cl13 -0.00118 -0.02574 -0.00685
Cl14 0.00178 0.00607 -0.00067
Cl15 0.00010 -0.00021 0.00145
Cl16 0.00011 -0.00029 0.00036
Cl17 0.00191 0.00040 -0.00009
Cl18 0.00152 -0.00352 -0.00098
Cl19 0.00043 -0.00002 0.00069
Cl20 0.00040 0.00167 -0.00056
Cl21 -0.00030 0.00033 -0.00008
Cl22 -0.00205 -0.00087 0.00077
Cl23 -0.00092 0.00117 -0.00124
Cl24 0.00217 0.00125 0.00048
Cl25 -0.00140 0.00104 0.00135
Cl26 0.00051 0.00009 0.00041
Cl27 0.00061 0.00093 -0.00034
K1 0.00066 0.00048 -0.00045
K2 0.00056 0.00066 -0.00071
K3 -0.00351 0.00133 0.00202
K4 0.00085 0.00777 0.00174
Cs1 -0.00113 0.00006 -0.00071
Cs2 0.00002 -0.00044 0.00017
Cs3 -0.00063 0.00068 0.00033
Au1 -0.00079 0.00140 0.00255
Au2 -0.00005 -0.00105 -0.00058
Hg1 0.00156 0.00157 0.00304
Hg2 0.00135 -0.00014 0.00004
Hg3 0.00115 -0.00037 -0.00103
Hg4 -0.00172 0.00048 0.00011
Hg5 -0.00099 -0.00096 0.00007
Hg6 -0.00083 0.00030 0.00024
Hg7 -0.00078 0.00105 -0.00028
Hg8 0.00198 -0.00106 0.00054
Hg9 0.00591 0.00652 0.00351

Cl13 moved by 0.00074 -0.01498 -0.00001; energy -203253.016522
Cl1 -0.00216 0.00086 0.00208
Cl2 0.00090 0.00037 -0.00047
Cl3 -0.00027 -0.00155 -0.00020
Cl4 0.00223 -0.00036 -0.00157
Cl5 -0.00150 -0.00016 -0.00050
Cl6 -0.00322 -0.00215 -0.00185
Cl7 0.00024 -0.00050 -0.00036
Cl8 -0.00045 -0.00148 0.00105
Cl9 0.00114 -0.00012 0.00107
Cl10 -0.00075 -0.00246 -0.00023
Cl11 -0.00001 -0.00036 -0.00054
Cl12 0.00502 -0.00726 0.00065
Cl13 0.00210 0.02812 0.00739
Cl14 -0.00174 -0.00629 0.00156
Cl15 -0.00003 -0.00028 0.00133
Cl16 0.00048 -0.00091 0.00046
Cl17 0.00191 0.00047 -0.00018
Cl18 0.00063 0.00270 -0.00092
Cl19 0.00049 -0.00012 0.00059
Cl20 0.00133 0.00435 -0.00119
Cl21 -0.00043 0.00007 0.00020
Cl22 -0.00203 -0.00077 0.00062
Cl23 -0.00025 0.00093 -0.00104
Cl24 0.00196 0.00076 0.00057
Cl25 -0.00182 0.00044 0.00014
Cl26 -0.00219 -0.00031 -0.00047
Cl27 0.00056 0.00091 -0.00043
K1 0.00069 0.00063 -0.00043
K2 0.00088 0.00058 -0.00035
K3 0.00226 -0.00217 -0.00126
K4 -0.00095 -0.00763 -0.00335
Cs1 -0.00114 0.00024 -0.00007
Cs2 -0.00018 -0.00044 -0.00068
Cs3 -0.00138 -0.00123 0.00185
Au1 0.00050 -0.00101 -0.00106
Au2 0.00020 -0.00081 -0.00073
Hg1 0.00179 0.00173 -0.00049
Hg2 0.00139 0.00010 0.00070
Hg3 0.00109 -0.00044 -0.00068
Hg4 -0.00165 0.00056 0.00041
Hg5 0.00111 0.00168 0.00114
Hg6 -0.00046 -0.00039 -0.00007
Hg7 -0.00266 -0.00084 0.00088
Hg8 0.00101 -0.00011 0.00137
Hg9 -0.00464 -0.00535 -0.00495

Cl13 moved by -0.00174 -0.00305 0.01458; energy -203253.016449
Cl1 -0.00164 -0.00034 -0.00006
Cl2 0.00043 0.00019 0.00067
Cl3 -0.00004 -0.00147 0.00008
Cl4 -0.00135 0.00162 0.00031
Cl5 -0.00135 -0.00014 0.00012
Cl6 -0.00214 -0.00049 -0.00205
Cl7 0.00042 -0.00042 0.00038
Cl8 -0.00035 -0.00176 0.00092
Cl9 0.00204 -0.00068 0.00176
Cl10 -0.00089 -0.00227 -0.00125
Cl11 -0.00008 -0.00040 -0.00021
Cl12 0.00369 -0.00602 -0.00239
Cl13 -0.03913 -0.00247 -0.04449
Cl14 -0.00113 -0.00269 -0.00008
Cl15 0.00021 -0.00016 0.00177
Cl16 0.00045 -0.00069 0.00000
Cl17 0.00215 0.00058 0.00047
Cl18 0.00063 -0.00044 -0.00588
Cl19 0.00025 -0.00007 0.00152
Cl20 -0.00139 0.00266 0.00470
Cl21 -0.00063 0.00035 0.00064
Cl22 -0.00212 -0.00087 0.00108
Cl23 -0.00113 0.00123 -0.00109
Cl24 0.00211 0.00099 0.00048
Cl25 -0.00114 0.00116 0.00193
Cl26 -0.00003 0.00012 -0.00025
Cl27 0.00075 0.00092 0.00020
K1 0.00064 0.00047 -0.00110
K2 0.00049 0.00067 -0.00106
K3 -0.00308 0.00120 0.00296
K4 0.00005 0.00012 0.00005
Cs1 -0.00113 0.00011 -0.00118
Cs2 -0.00012 -0.00040 -0.00005
Cs3 -0.00164 -0.00090 0.00215
Au1 -0.00184 0.00304 0.00467
Au2 -0.00002 -0.00101 -0.00053
Hg1 0.00145 0.00255 0.00103
Hg2 0.00124 0.00001 -0.00069
Hg3 0.00121 -0.00031 -0.00224
Hg4 -0.00184 0.00029 -0.00082
Hg5 0.00060 0.00138 0.00243
Hg6 -0.00080 -0.00038 -0.00072
Hg7 -0.00146 -0.00040 0.00175
Hg8 0.00219 -0.00127 -0.00041
Hg9 0.04551 0.00639 0.03450

Cl13 moved by 0.00174 0.00305 -0.01458; energy -203253.016455
Cl1 0.00136 0.00072 0.00127
Cl2 0.00116 0.00044 -0.00114
Cl3 -0.00031 -0.00173 -0.00021
Cl4 0.00292 -0.00092 -0.00104
Cl5 -0.00158 -0.00012 -0.00082
Cl6 -0.00344 -0.00214 -0.00146
Cl7 0.00001 -0.00033 -0.00052
Cl8 -0.00063 -0.00155 0.00064
Cl9 -0.00136 0.00116 -0.00133
Cl10 -0.00035 -0.00139 -0.00046
Cl11 0.00000 -0.00065 -0.00097
Cl12 -0.00272 0.00300 0.00156
Cl13 0.03836 0.00384 0.04444
Cl14 0.00112 0.00225 0.00103
Cl15 -0.00014 -0.00033 0.00102
Cl16 0.00014 -0.00050 0.00083
Cl17 0.00167 0.00028 -0.00075
Cl18 0.00157 -0.00035 0.00394
Cl19 0.00067 -0.00006 -0.00024
Cl20 0.00304 0.00339 -0.00623
Cl21 -0.00010 0.00004 -0.00053
Cl22 -0.00196 -0.00077 0.00030
Cl23 -0.00004 0.00087 -0.00120
Cl24 0.00201 0.00103 0.00058
Cl25 -0.00209 0.00033 -0.00044
Cl26 -0.00160 -0.00032 0.00022
Cl27 0.00042 0.00091 -0.00098
K1 0.00071 0.00065 0.00021
K2 0.00096 0.00057 0.00000
K3 0.00190 -0.00201 -0.00226
K4 -0.00005 0.00057 -0.00144
Cs1 -0.00114 0.00019 0.00040
Cs2 -0.00005 -0.00048 -0.00045
Cs3 -0.00031 0.00044 -0.00014
Au1 0.00155 -0.00261 -0.00313
Au2 0.00017 -0.00084 -0.00078
Hg1 0.00190 0.00076 0.00155
Hg2 0.00150 -0.00007 0.00143
Hg3 0.00104 -0.00050 0.00052
Hg4 -0.00152 0.00075 0.00135
Hg5 -0.00046 -0.00068 -0.00122
Hg6 -0.00048 0.00031 0.00090
Hg7 -0.00199 0.00062 -0.00118
Hg8 0.00080 0.00009 0.00233
Hg9 -0.04266 -0.00482 -0.03559

Cl14 moved by 0.01500 0.00000 0.00002; energy -203253.015479
Cl1 0.00349 -0.00745 -0.00182
Cl2 0.00060 0.00017 0.00031
Cl3 0.00026 -0.00104 0.00006
Cl4 -0.00042 0.00006 -0.00106
Cl5 -0.00131 -0.00011 -0.00050
Cl6 -0.00415 -0.00169 0.00305
Cl7 0.00198 -0.00040 0.00212
Cl8 -0.00063 -0.00161 0.00102
Cl9 0.00457 0.00276 0.00366
Cl10 -0.00011 -0.00349 -0.00310
Cl11 0.00013 -0.00037 -0.00041
Cl12 -0.00087 0.00475 0.00197
Cl13 -0.00149 0.00261 -0.00105
Cl14 -0.16951 -0.01898 -0.04192
Cl15 0.00017 -0.00020 0.00155
Cl16 -0.00562 -0.00133 0.00040
Cl17 0.00190 0.00051 -0.00005
Cl18 0.00135 -0.00018 -0.00047
Cl19 0.00030 0.00016 0.00113
Cl20 0.00067 0.00271 -0.00096
Cl21 -0.00034 0.00028 0.00002
Cl22 -0.00190 -0.00080 0.00089
Cl23 -0.00030 0.00110 -0.00094
Cl24 0.00513 0.00161 -0.00334
Cl25 -0.00179 0.00072 0.00099
Cl26 0.00039 -0.00029 0.00024
Cl27 0.00054 0.00091 -0.00029
K1 0.00071 0.00052 -0.00060
K2 0.00062 0.00071 -0.00084
K3 -0.00244 -0.00103 0.00090
K4 0.00109 -0.00147 -0.00018
Cs1 -0.00080 0.00012 -0.00031
Cs2 -0.00046 -0.00065 -0.00079
Cs3 0.00001 -0.00241 -0.00117
Au1 0.00047 0.00062 0.00111
Au2 -0.00045 -0.00187 -0.00099
Hg1 0.00328 0.00197 0.00142
Hg2 -0.00006 -0.00028 -0.00017
Hg3 0.00109 -0.00042 -0.00119
Hg4 -0.00179 0.00040 0.00003
Hg5 0.16502 0.02353 0.04050
Hg6 -0.00206 -0.00048 -0.00057
Hg7 -0.00212 0.00126 0.00122
Hg8 0.00164 -0.00067 0.00071
Hg9 0.00322 -0.00025 -0.00057

Cl14 moved by -0.01500 0.00000 -0.00002; energy -203253.015531
Cl1 -0.00372 0.00777 0.00294
Cl2 0.00098 0.00046 -0.00078
Cl3 -0.00061 -0.00217 -0.00018
Cl4 0.00195 0.00067 0.00035
Cl5 -0.00163 -0.00015 -0.00021
Cl6 -0.00145 -0.00095 -0.00654
Cl7 -0.00153 -0.00035 -0.00226
Cl8 -0.00035 -0.00170 0.00054
Cl9 -0.00397 -0.00240 -0.00333
Cl10 -0.00111 -0.00012 0.00144
Cl11 -0.00024 -0.00069 -0.00079
Cl12 0.00185 -0.00781 -0.00279
Cl13 0.00177 -0.00075 0.00095
Cl14 0.15920 0.01671 0.03970
Cl15 -0.00011 -0.00029 0.00123
Cl16 0.00644 0.00019 0.00053
Cl17 0.00192 0.00036 -0.00022
Cl18 0.00068 -0.00066 -0.00153
Cl19 0.00064 -0.00028 0.00014
Cl20 0.00105 0.00332 -0.00077
Cl21 -0.00039 0.00011 0.00010
Cl22 -0.00218 -0.00084 0.00050
Cl23 -0.00088 0.00100 -0.00134
Cl24 -0.00098 0.00042 0.00435
Cl25 -0.00143 0.00077 0.00049
Cl26 -0.00204 0.00008 -0.00030
Cl27 0.00064 0.00092 -0.00049
K1 0.00064 0.00059 -0.00028
K2 0.00083 0.00054 -0.00021
K3 0.00131 0.00022 -0.00018
K4 -0.00114 0.00221 -0.00123
Cs1 -0.00147 0.00019 -0.00048
Cs2 0.00030 -0.00023 0.00029
Cs3 -0.00206 0.00188 0.00339
Au1 -0.00079 -0.00021 0.00041
Au2 0.00060 0.00002 -0.00032
Hg1 0.00004 0.00134 0.00115
Hg2 0.00280 0.00023 0.00091
Hg3 0.00115 -0.00039 -0.00053
Hg4 -0.00158 0.00063 0.00049
Hg5 -0.15467 -0.02111 -0.03611
Hg6 0.00078 0.00042 0.00078
Hg7 -0.00131 -0.00102 -0.00062
Hg8 0.00134 -0.00051 0.00119
Hg9 -0.00128 0.00161 -0.00038

Cl14 moved by -0.00074 0.01498 0.00001; energy -203253.016508
Cl1 -0.00252 0.00375 0.00135
Cl2 0.00086 0.00041 -0.00036
Cl3 -0.00024 -0.00142 -0.00019
Cl4 0.00128 0.00131 -0.00056
Cl5 -0.00150 -0.00017 -0.00041
Cl6 -0.00292 -0.00198 -0.00201
Cl7 -0.00051 -0.00046 -0.00100
Cl8 -0.00047 -0.00157 0.00100
Cl9 0.00131 0.00055 0.00077
Cl10 -0.00170 -0.00089 0.00069
Cl11 -0.00010 -0.00039 -0.00045
Cl12 0.00153 0.00452 0.00209
Cl13 0.00083 0.00693 -0.00114
Cl14 -0.00920 -0.03088 -0.00955
Cl15 0.00002 -0.00025 0.00142
Cl16 0.00031 -0.00478 0.00052
Cl17 0.00208 0.00069 0.00024
Cl18 0.00118 -0.00002 -0.00092
Cl19 0.00056 -0.00029 0.00072
Cl20 0.00090 0.00315 -0.00097
Cl21 -0.00044 0.00016 0.00029
Cl22 -0.00200 -0.00080 0.00073
Cl23 -0.00052 0.00099 -0.00109
Cl24 0.00244 0.00072 -0.00001
Cl25 -0.00162 0.00071 0.00067
Cl26 -0.00108 0.00021 -0.00011
Cl27 0.00061 0.00089 -0.00031
K1 0.00070 0.00058 -0.00056
K2 0.00077 0.00060 -0.00048
K3 -0.00076 -0.00032 0.00050
K4 -0.00385 0.00863 -0.00214
Cs1 -0.00114 0.00014 -0.00019
Cs2 -0.00018 -0.00041 -0.00042
Cs3 -0.00196 0.00354 0.00611
Au1 -0.00004 0.00022 0.00087
Au2 0.00008 -0.00096 -0.00062
Hg1 0.00178 0.00135 0.00046
Hg2 0.00159 0.00025 0.00058
Hg3 0.00105 -0.00040 -0.00092
Hg4 -0.00183 0.00050 0.00012
Hg5 0.01413 0.00866 0.00314
Hg6 -0.00028 0.00004 -0.00023
Hg7 -0.00244 -0.00150 0.00064
Hg8 0.00133 -0.00046 0.00099
Hg9 0.00196 -0.00155 0.00075

Cl14 moved by 0.00074 -0.01498 -0.00001; energy -203253.016515
Cl1 0.00229 -0.00333 -0.00021
Cl2 0.00072 0.00022 -0.00011
Cl3 -0.00011 -0.00178 0.00006
Cl4 0.00026 -0.00057 -0.00017
Cl5 -0.00144 -0.00009 -0.00029
Cl6 -0.00265 -0.00064 -0.00156
Cl7 0.00095 -0.00030 0.00086
Cl8 -0.00051 -0.00174 0.00056
Cl9 -0.00060 -0.00010 -0.00033
Cl10 0.00045 -0.00275 -0.00238
Cl11 0.00002 -0.00066 -0.00073
Cl12 -0.00049 -0.00755 -0.00287
Cl13 -0.00063 -0.00533 0.00108
Cl14 0.01027 0.03050 0.01093
Cl15 0.00004 -0.00024 0.00137
Cl16 0.00041 0.00359 0.00034
Cl17 0.00173 0.00017 -0.00052
Cl18 0.00085 -0.00080 -0.00108
Cl19 0.00037 0.00016 0.00055
Cl20 0.00082 0.00288 -0.00076
Cl21 -0.00029 0.00023 -0.00017
Cl22 -0.00208 -0.00083 0.00066
Cl23 -0.00066 0.00111 -0.00120
Cl24 0.00166 0.00129 0.00109
Cl25 -0.00161 0.00078 0.00082
Cl26 -0.00057 -0.00042 0.00005
Cl27 0.00057 0.00095 -0.00047
K1 0.00065 0.00054 -0.00032
K2 0.00067 0.00064 -0.00057
K3 -0.00040 -0.00051 0.00022
K4 0.00356 -0.00753 0.00065
Cs1 -0.00113 0.00016 -0.00059
Cs2 0.00002 -0.00047 -0.00008
Cs3 -0.00002 -0.00418 -0.00411
Au1 -0.00027 0.00018 0.00066
Au2 0.00007 -0.00088 -0.00069
Hg1 0.00158 0.00196 0.00210
Hg2 0.00115 -0.00031 0.00016
Hg3 0.00120 -0.00041 -0.00079
Hg4 -0.00154 0.00053 0.00040
Hg5 -0.01489 -0.00824 -0.00216
Hg6 -0.00101 -0.00013 0.00042
Hg7 -0.00102 0.00173 -0.00005
Hg8 0.00165 -0.00072 0.00092
Hg9 -0.00002 0.00291 -0.00171

Cl14 moved by -0.00174 -0.00305 0.01458; energy -203253.016600
Cl1 0.00030 -0.00021 -0.00074
Cl2 0.00046 0.00013 0.00064
Cl3 -0.00020 -0.00191 -0.00013
Cl4 0.00025 -0.00024 -0.00070
Cl5 -0.00132 -0.00009 0.00005
Cl6 -0.00187 -0.00127 0.00383
Cl7 0.00230 -0.00049 0.00251
Cl8 -0.00044 -0.00161 0.00098
Cl9 0.00108 0.00066 0.00026
Cl10 -0.00187 -0.00034 0.00055
Cl11 -0.00016 -0.00049 -0.00053
Cl12 0.00103 0.00010 -0.00094
Cl13 -0.00047 -0.00167 -0.00056
Cl14 -0.01651 -0.00351 -0.02207
Cl15 0.00022 -0.00019 0.00170
Cl16 0.00045 0.00025 -0.00373
Cl17 0.00211 0.00067 0.00048
Cl18 0.00126 -0.00045 -0.00109
Cl19 0.00044 0.00019 0.00105
Cl20 0.00058 0.00269 -0.00075
Cl21 -0.00059 0.00027 0.00060
Cl22 -0.00192 -0.00080 0.00099
Cl23 -0.00064 0.00109 -0.00095
Cl24 0.00064 0.00048 0.00155
Cl25 -0.00168 0.00084 0.00140
Cl26 -0.00086 -0.00020 -0.00046
Cl27 0.00069 0.00095 -0.00005
K1 0.00069 0.00049 -0.00090
K2 0.00043 0.00081 -0.00117
K3 -0.00034 -0.00040 0.00082
K4 0.00104 -0.00186 0.00031
Cs1 -0.00107 0.00033 -0.00104
Cs2 -0.00021 -0.00057 -0.00035
Cs3 -0.00183 0.00397 0.00677
Au1 0.00020 0.00089 0.00059
Au2 0.00022 -0.00043 -0.00061
Hg1 0.00163 0.00118 0.00079
Hg2 0.00073 -0.00051 -0.00051
Hg3 0.00105 -0.00049 -0.00160
Hg4 -0.00193 0.00043 -0.00048
Hg5 0.01581 0.00060 0.01127
Hg6 -0.00063 -0.00016 0.00041
Hg7 -0.00147 0.00051 0.00167
Hg8 0.00196 -0.00072 0.00000
Hg9 0.00044 0.00109 0.00015

Cl14 moved by 0.00174 0.00305 -0.01458; energy -203253.016583
Cl1 -0.00059 0.00065 0.00189
Cl2 0.00113 0.00050 -0.00111
Cl3 -0.00015 -0.00129 0.00001
Cl4 0.00129 0.00098 -0.00002
Cl5 -0.00162 -0.00017 -0.00076
Cl6 -0.00364 -0.00135 -0.00724
Cl7 -0.00192 -0.00025 -0.00273
Cl8 -0.00054 -0.00170 0.00058
Cl9 -0.00036 -0.00021 0.00019
Cl10 0.00060 -0.00328 -0.00224
Cl11 0.00008 -0.00056 -0.00065
Cl12 -0.00004 -0.00323 0.00009
Cl13 0.00072 0.00348 0.00046
Cl14 0.01725 0.00332 0.02351
Cl15 -0.00015 -0.00029 0.00108
Cl16 0.00027 -0.00141 0.00456
Cl17 0.00171 0.00020 -0.00075
Cl18 0.00077 -0.00038 -0.00092
Cl19 0.00049 -0.00032 0.00022
Cl20 0.00113 0.00334 -0.00098
Cl21 -0.00014 0.00012 -0.00049
Cl22 -0.00216 -0.00084 0.00040
Cl23 -0.00054 0.00101 -0.00134
Cl24 0.00350 0.00154 -0.00048
Cl25 -0.00154 0.00065 0.00009
Cl26 -0.00079 -0.00001 0.00040
Cl27 0.00049 0.00088 -0.00072
K1 0.00065 0.00063 0.00001
K2 0.00101 0.00043 0.00012
K3 -0.00082 -0.00044 -0.00009
K4 -0.00105 0.00249 -0.00169
Cs1 -0.00120 -0.00003 0.00025
Cs2 0.00004 -0.00031 -0.00015
Cs3 -0.00016 -0.00471 -0.00475
Au1 -0.00051 -0.00049 0.00094
Au2 -0.00007 -0.00142 -0.00070
Hg1 0.00173 0.00213 0.00179
Hg2 0.00201 0.00047 0.00124
Hg3 0.00119 -0.00031 -0.00011
Hg4 -0.00144 0.00060 0.00100
Hg5 -0.01651 -0.00001 -0.01044
Hg6 -0.00065 0.00009 -0.00023
Hg7 -0.00198 -0.00029 -0.00108
Hg8 0.00103 -0.00047 0.00191
Hg9 0.00150 0.00030 -0.00110

Cl15 moved by 0.01500 0.00000 0.00002; energy -203253.015755
Cl1 -0.00018 0.00021 0.00072
Cl2 0.00553 -0.00858 -0.00136
Cl3 -0.00046 -0.00166 0.00048
Cl4 0.00092 0.00039 -0.00023
Cl5 -0.00252 0.00053 -0.00125
Cl6 -0.00245 -0.00106 -0.00137
Cl7 0.00062 0.00002 0.00055
Cl8 0.00122 -0.00193 0.00207
Cl9 0.00030 0.00024 0.00057
Cl10 -0.00071 -0.00194 -0.00126
Cl11 -0.00016 -0.00100 -0.00145
Cl12 0.00048 -0.00152 -0.00019
Cl13 0.00025 0.00099 0.00016
Cl14 0.00013 -0.00023 0.00068
Cl15 -0.13203 -0.01148 -0.06370
Cl16 0.00021 -0.00059 0.00052
Cl17 -0.00490 0.00118 -0.00331
Cl18 0.00088 -0.00036 -0.00082
Cl19 -0.00052 0.00544 0.00393
Cl20 0.00119 0.00328 -0.00093
Cl21 0.00720 0.00174 -0.00578
Cl22 -0.00322 -0.00066 -0.00024
Cl23 -0.00074 0.00055 -0.00196
Cl24 0.00196 0.00092 0.00057
Cl25 0.00568 0.00251 0.00328
Cl26 -0.00082 -0.00008 0.00015
Cl27 0.00191 0.00041 -0.00021
K1 0.00518 -0.00204 -0.00140
K2 0.00160 -0.00098 -0.00079
K3 -0.00058 -0.00039 0.00022
K4 -0.00003 0.00027 -0.00091
Cs1 -0.00230 -0.00030 0.00012
Cs2 0.00110 0.00005 -0.00126
Cs3 -0.00132 -0.00030 0.00069
Au1 -0.00059 -0.00002 0.00098
Au2 0.00023 -0.00082 -0.00061
Hg1 -0.00011 0.00114 0.00171
Hg2 0.00293 -0.00099 -0.00007
Hg3 0.00078 0.00017 0.00010
Hg4 0.11506 0.01444 0.07078
Hg5 0.00011 0.00034 0.00017
Hg6 0.00058 0.00032 -0.00022
Hg7 -0.00170 0.00003 0.00003
Hg8 -0.00167 0.00120 0.00174
Hg9 0.00094 0.00057 -0.00091

Cl15 moved by -0.01500 0.00000 -0.00002; energy -203253.015782
Cl1 -0.00008 0.00019 0.00041
Cl2 -0.00393 0.00912 0.00091
Cl3 0.00012 -0.00154 -0.00060
Cl4 0.00060 0.00033 -0.00049
Cl5 -0.00041 -0.00079 0.00054
Cl6 -0.00313 -0.00158 -0.00215
Cl7 -0.00019 -0.00078 -0.00069
Cl8 -0.00221 -0.00136 -0.00054
Cl9 0.00043 0.00022 -0.00012
Cl10 -0.00053 -0.00172 -0.00046
Cl11 0.00009 -0.00005 0.00028
Cl12 0.00051 -0.00155 -0.00064
Cl13 0.00000 0.00085 -0.00026
Cl14 -0.00015 -0.00023 0.00026
Cl15 0.12640 0.00970 0.06189
Cl16 0.00038 -0.00061 0.00031
Cl17 0.00881 -0.00029 0.00320
Cl18 0.00116 -0.00047 -0.00117
Cl19 0.00144 -0.00557 -0.00265
Cl20 0.00052 0.00275 -0.00080
Cl21 -0.00785 -0.00130 0.00582
Cl22 -0.00087 -0.00099 0.00163
Cl23 -0.00046 0.00155 -0.00034
Cl24 0.00217 0.00110 0.00048
Cl25 -0.00912 -0.00111 -0.00186
Cl26 -0.00082 -0.00013 -0.00021
Cl27 -0.00075 0.00143 -0.00056
K1 -0.00426 0.00339 0.00059
K2 -0.00017 0.00225 -0.00027
K3 -0.00057 -0.00045 0.00050
K4 0.00003 0.00037 -0.00048
Cs1 0.00003 0.00062 -0.00091
Cs2 -0.00128 -0.00093 0.00074
Cs3 -0.00069 -0.00026 0.00151
Au1 0.00029 0.00043 0.00054
Au2 -0.00009 -0.00103 -0.00070
Hg1 0.00347 0.00217 0.00087
Hg2 -0.00020 0.00094 0.00081
Hg3 0.00149 -0.00096 -0.00182
Hg4 -0.11228 -0.01231 -0.06576
Hg5 0.00004 0.00036 0.00105
Hg6 -0.00189 -0.00040 0.00041
Hg7 -0.00176 0.00020 0.00058
Hg8 0.00471 -0.00240 0.00018
Hg9 0.00100 0.00081 -0.00004

Cl15 moved by -0.00074 0.01498 0.00001; energy -203253.016563
Cl1 -0.00020 0.00019 0.00074
Cl2 -0.00255 0.00464 -0.00071
Cl3 -0.00019 -0.00174 -0.00012
Cl4 0.00079 0.00032 -0.00034
Cl5 -0.00174 0.00108 -0.00122
Cl6 -0.00270 -0.00134 -0.00162
Cl7 0.00041 -0.00002 0.00000
Cl8 -0.00069 -0.00156 0.00044
Cl9 0.00041 0.00027 0.00049
Cl10 -0.00066 -0.00194 -0.00096
Cl11 -0.00024 -0.00052 -0.00033
Cl12 0.00051 -0.00150 -0.00046
Cl13 0.00016 0.00095 0.00004
Cl14 0.00003 -0.00023 0.00051
Cl15 -0.00382 -0.02323 -0.00870
Cl16 0.00030 -0.00064 0.00044
Cl17 0.00055 -0.00302 -0.00111
Cl18 0.00102 -0.00030 -0.00078
Cl19 0.00054 0.00420 0.00333
Cl20 0.00088 0.00327 -0.00088
Cl21 0.00108 -0.00029 -0.00115
Cl22 -0.00112 0.00201 0.00010
Cl23 -0.00122 0.00121 -0.00062
Cl24 0.00206 0.00106 0.00048
Cl25 0.00009 0.00105 0.00136
Cl26 -0.00082 -0.00010 -0.00005
Cl27 0.00038 0.00130 -0.00044
K1 -0.00388 0.00301 0.00074
K2 0.00089 0.00650 0.00188
K3 -0.00057 -0.00048 0.00017
K4 0.00001 0.00031 -0.00071
Cs1 -0.00130 0.00013 0.00003
Cs2 0.00002 0.00020 -0.00029
Cs3 -0.00116 -0.00027 0.00094
Au1 -0.00028 0.00011 0.00080
Au2 0.00012 -0.00094 -0.00062
Hg1 0.00165 0.00183 0.00162
Hg2 0.00187 -0.00187 0.00144
Hg3 0.00029 -0.00196 -0.00101
Hg4 0.00814 0.00695 0.00662
Hg5 0.00007 0.00036 0.00049
Hg6 -0.00040 -0.00002 -0.00060
Hg7 -0.00175 0.00016 0.00027
Hg8 0.00207 0.00028 0.00046
Hg9 0.00095 0.00057 -0.00069

Cl15 moved by 0.00074 -0.01498 -0.00001; energy -203253.016567
Cl1 -0.00006 0.00020 0.00039
Cl2 0.00419 -0.00401 0.00028
Cl3 -0.00016 -0.00145 -0.00001
Cl4 0.00073 0.00041 -0.00039
Cl5 -0.00118 -0.00137 0.00053
Cl6 -0.00288 -0.00129 -0.00190
Cl7 0.00003 -0.00074 -0.00014
Cl8 -0.00030 -0.00175 0.00112
Cl9 0.00032 0.00018 -0.00004
Cl10 -0.00057 -0.00171 -0.00074
Cl11 0.00016 -0.00053 -0.00085
Cl12 0.00048 -0.00157 -0.00037
Cl13 0.00009 0.00088 -0.00014
Cl14 -0.00005 -0.00023 0.00042
Cl15 0.00465 0.02339 0.01209
Cl16 0.00030 -0.00056 0.00038
Cl17 0.00338 0.00387 0.00092
Cl18 0.00102 -0.00053 -0.00122
Cl19 0.00041 -0.00437 -0.00205
Cl20 0.00084 0.00276 -0.00085
Cl21 -0.00186 0.00067 0.00131
Cl22 -0.00293 -0.00356 0.00126
Cl23 0.00005 0.00089 -0.00167
Cl24 0.00207 0.00096 0.00057
Cl25 -0.00336 0.00043 0.00012
Cl26 -0.00082 -0.00011 0.00000
Cl27 0.00079 0.00053 -0.00034
K1 0.00511 -0.00190 -0.00161
K2 0.00051 -0.00565 -0.00316
K3 -0.00059 -0.00036 0.00056
K4 -0.00001 0.00033 -0.00069
Cs1 -0.00097 0.00017 -0.00082
Cs2 -0.00019 -0.00108 -0.00022
Cs3 -0.00085 -0.00028 0.00126
Au1 -0.00002 0.00031 0.00071
Au2 0.00002 -0.00092 -0.00069
Hg1 0.00171 0.00147 0.00094
Hg2 0.00084 0.00183 -0.00071
Hg3 0.00194 0.00116 -0.00071
Hg4 -0.01224 -0.00614 -0.00658
Hg5 0.00007 0.00035 0.00073
Hg6 -0.00090 -0.00006 0.00078
Hg7 -0.00170 0.00007 0.00034
Hg8 0.00093 -0.00148 0.00145
Hg9 0.00100 0.00080 -0.00027

Cl15 moved by -0.00174 -0.00305 0.01458; energy -203253.016543
Cl1 -0.00037 0.00022 0.00124
Cl2 0.00311 -0.00288 -0.00237
Cl3 -0.00034 -0.00182 0.00091
Cl4 0.00081 0.00038 -0.00002
Cl5 -0.00191 -0.00060 -0.00072
Cl6 -0.00264 -0.00116 -0.00153
Cl7 0.00053 -0.00009 0.00029
Cl8 0.00013 -0.00203 0.00130
Cl9 0.00046 0.00032 0.00072
Cl10 -0.00070 -0.00181 -0.00062
Cl11 -0.00016 -0.00006 0.00013
Cl12 0.00038 -0.00158 0.00027
Cl13 0.00025 0.00097 0.00032
Cl14 0.00012 -0.00020 0.00077
Cl15 -0.04424 -0.00744 -0.03495
Cl16 0.00040 -0.00049 0.00078
Cl17 0.00178 0.00146 -0.00469
Cl18 0.00114 -0.00043 -0.00063
Cl19 0.00074 0.00436 0.00227
Cl20 0.00090 0.00308 -0.00086
Cl21 -0.00148 -0.00029 -0.00048
Cl22 -0.00307 -0.00226 0.00005
Cl23 -0.00178 0.00159 -0.00087
Cl24 0.00186 0.00091 0.00079
Cl25 -0.00047 0.00104 0.00071
Cl26 -0.00073 -0.00008 0.00061
Cl27 0.00079 0.00074 -0.00076
K1 -0.00147 0.00194 0.00110
K2 0.00079 0.00106 0.00059
K3 -0.00057 -0.00048 -0.00019
K4 -0.00010 0.00033 -0.00130
Cs1 -0.00084 0.00047 -0.00032
Cs2 -0.00018 -0.00031 -0.00070
Cs3 -0.00114 -0.00035 0.00058
Au1 -0.00029 0.00010 0.00088
Au2 0.00029 -0.00051 -0.00076
Hg1 0.00149 0.00153 0.00073
Hg2 0.00142 -0.00062 0.00022
Hg3 0.00143 0.00032 0.00115
Hg4 0.04337 0.00513 0.03662
Hg5 -0.00002 0.00018 -0.00020
Hg6 -0.00054 -0.00042 -0.00112
Hg7 -0.00167 0.00007 -0.00069
Hg8 0.00166 -0.00097 0.00211
Hg9 0.00088 0.00069 -0.00133

Cl15 moved by 0.00174 0.00305 -0.01458; energy -203253.016499
Cl1 0.00011 0.00017 -0.00011
Cl2 -0.00155 0.00356 0.00191
Cl3 -0.00001 -0.00138 -0.00103
Cl4 0.00071 0.00035 -0.00070
Cl5 -0.00102 0.00032 0.00002
Cl6 -0.00295 -0.00147 -0.00198
Cl7 -0.00009 -0.00067 -0.00044
Cl8 -0.00113 -0.00127 0.00025
Cl9 0.00027 0.00014 -0.00027
Cl10 -0.00053 -0.00184 -0.00109
Cl11 0.00007 -0.00098 -0.00130
Cl12 0.00060 -0.00148 -0.00110
Cl13 -0.00001 0.00087 -0.00041
Cl14 -0.00014 -0.00026 0.00017
Cl15 0.04331 0.00661 0.03798
Cl16 0.00020 -0.00070 0.00005
Cl17 0.00221 -0.00057 0.00446
Cl18 0.00090 -0.00040 -0.00137
Cl19 0.00020 -0.00452 -0.00101
Cl20 0.00081 0.00295 -0.00087
Cl21 0.00073 0.00068 0.00065
Cl22 -0.00100 0.00064 0.00135
Cl23 0.00062 0.00049 -0.00142
Cl24 0.00227 0.00111 0.00026
Cl25 -0.00275 0.00044 0.00079
Cl26 -0.00091 -0.00013 -0.00067
Cl27 0.00038 0.00109 -0.00002
K1 0.00286 -0.00084 -0.00203
K2 0.00065 0.00021 -0.00164
K3 -0.00059 -0.00036 0.00092
K4 0.00010 0.00031 -0.00010
Cs1 -0.00143 -0.00016 -0.00046
Cs2 0.00004 -0.00053 0.00011
Cs3 -0.00086 -0.00021 0.00162
Au1 -0.00001 0.00032 0.00064
Au2 -0.00014 -0.00135 -0.00055
Hg1 0.00188 0.00178 0.00183
Hg2 0.00130 0.00058 0.00052
Hg3 0.00081 -0.00114 -0.00288
Hg4 -0.04593 -0.00386 -0.03627
Hg5 0.00016 0.00053 0.00142
Hg6 -0.00076 0.00033 0.00131
Hg7 -0.00178 0.00016 0.00129
Hg8 0.00133 -0.00022 -0.00022
Hg9 0.00107 0.00068 0.00038

Cl16 moved by 0.01500 0.00000 0.00002; energy -203253.015524
Cl1 -0.00145 0.00672 0.00289
Cl2 0.00065 0.00019 0.00031
Cl3 -0.00035 -0.00191 -0.00016
Cl4 0.00117 0.00065 0.00016
Cl5 -0.00158 -0.00016 -0.00018
Cl6 0.00043 -0.00044 -0.00603
Cl7 0.00046 -0.00033 0.00009
Cl8 -0.00021 -0.00142 0.00093
Cl9 0.00061 -0.00121 -0.00172
Cl10 0.00478 0.00149 0.00316
Cl11 -0.00014 -0.00046 -0.00038
Cl12 0.00434 -0.00896 -0.00309
Cl13 0.00130 0.00079 0.00023
Cl14 -0.00615 -0.00060 -0.00029
Cl15 -0.00005 -0.00025 0.00148
Cl16 -0.16036 -0.01966 -0.03828
Cl17 0.00206 0.00044 0.00006
Cl18 -0.00004 -0.00067 -0.00167
Cl19 0.00051 0.00001 0.00058
Cl20 0.00135 0.00360 -0.00070
Cl21 -0.00050 0.00034 0.00053
Cl22 -0.00202 -0.00076 0.00078
Cl23 0.00081 0.00082 0.00106
Cl24 0.00042 0.00081 0.00528
Cl25 -0.00140 0.00072 0.00043
Cl26 -0.00251 0.00173 -0.00103
Cl27 0.00070 0.00096 -0.00026
K1 0.00064 0.00060 -0.00058
K2 0.00110 0.00058 -0.00041
K3 0.00052 -0.00225 0.00088
K4 -0.00197 -0.00040 -0.00010
Cs1 -0.00121 0.00022 -0.00067
Cs2 0.00098 -0.00246 -0.00244
Cs3 -0.00138 -0.00048 0.00056
Au1 -0.00071 -0.00081 0.00036
Au2 0.00064 -0.00058 -0.00028
Hg1 -0.00012 0.00082 0.00093
Hg2 0.00152 -0.00006 0.00015
Hg3 0.00101 -0.00045 -0.00104
Hg4 -0.00169 0.00049 -0.00004
Hg5 0.15603 0.02223 0.03706
Hg6 0.00076 0.00016 0.00032
Hg7 0.00051 -0.00096 0.00027
Hg8 0.00006 -0.00070 0.00042
Hg9 0.00051 0.00164 0.00044

Cl16 moved by -0.01500 0.00000 -0.00002; energy -203253.015463
Cl1 0.00121 -0.00633 -0.00176
Cl2 0.00093 0.00044 -0.00077
Cl3 0.00000 -0.00130 0.00003
Cl4 0.00037 0.00008 -0.00088
Cl5 -0.00135 -0.00010 -0.00052
Cl6 -0.00603 -0.00220 0.00257
Cl7 -0.00002 -0.00043 -0.00023
Cl8 -0.00074 -0.00187 0.00065
Cl9 0.00011 0.00163 0.00214
Cl10 -0.00584 -0.00502 -0.00473
Cl11 0.00006 -0.00059 -0.00079
Cl12 -0.00337 0.00596 0.00227
Cl13 -0.00104 0.00105 -0.00032
Cl14 0.00590 0.00008 0.00112
Cl15 0.00012 -0.00024 0.00130
Cl16 0.17136 0.02037 0.04207
Cl17 0.00176 0.00042 -0.00033
Cl18 0.00208 -0.00016 -0.00033
Cl19 0.00042 -0.00014 0.00070
Cl20 0.00036 0.00244 -0.00102
Cl21 -0.00024 0.00005 -0.00040
Cl22 -0.00206 -0.00088 0.00061
Cl23 -0.00201 0.00127 -0.00334
Cl24 0.00373 0.00121 -0.00423
Cl25 -0.00182 0.00077 0.00106
Cl26 0.00083 -0.00197 0.00098
Cl27 0.00047 0.00088 -0.00051
K1 0.00070 0.00052 -0.00031
K2 0.00034 0.00066 -0.00065
K3 -0.00163 0.00133 -0.00013
K4 0.00195 0.00101 -0.00128
Cs1 -0.00107 0.00008 -0.00012
Cs2 -0.00111 0.00156 0.00192
Cs3 -0.00064 -0.00007 0.00164
Au1 0.00041 0.00122 0.00116
Au2 -0.00049 -0.00127 -0.00102
Hg1 0.00345 0.00247 0.00160
Hg2 0.00122 0.00001 0.00058
Hg3 0.00124 -0.00036 -0.00068
Hg4 -0.00167 0.00054 0.00056
Hg5 -0.16622 -0.02335 -0.03887
Hg6 -0.00203 -0.00024 -0.00014
Hg7 -0.00395 0.00120 0.00032
Hg8 0.00293 -0.00048 0.00149
Hg9 0.00141 -0.00028 -0.00138

Cl16 moved by -0.00074 0.01498 0.00001; energy -203253.016500
Cl1 0.00085 0.00649 0.00302
Cl2 0.00088 0.00042 -0.00041
Cl3 -0.00015 -0.00146 -0.00017
Cl4 0.00099 0.00081 -0.00026
Cl5 -0.00147 -0.00015 -0.00040
Cl6 -0.00229 -0.00157 -0.00247
Cl7 0.00030 -0.00043 -0.00002
Cl8 -0.00052 -0.00152 0.00097
Cl9 -0.00041 0.00108 0.00146
Cl10 0.00063 -0.00154 -0.00012
Cl11 -0.00002 -0.00045 -0.00041
Cl12 -0.00197 0.00183 0.00045
Cl13 -0.00006 0.00123 -0.00011
Cl14 -0.00054 -0.00443 0.00036
Cl15 0.00005 -0.00028 0.00149
Cl16 -0.01207 -0.03176 -0.00932
Cl17 0.00194 0.00045 -0.00010
Cl18 0.00144 0.00037 -0.00121
Cl19 0.00038 -0.00009 0.00086
Cl20 0.00079 0.00323 -0.00099
Cl21 -0.00028 -0.00003 0.00016
Cl22 -0.00190 -0.00052 0.00104
Cl23 -0.00141 0.00103 -0.00230
Cl24 0.00192 0.00026 0.00048
Cl25 -0.00162 0.00070 0.00067
Cl26 0.00001 0.00661 -0.00117
Cl27 0.00058 0.00092 -0.00037
K1 0.00069 0.00059 -0.00054
K2 0.00072 0.00060 -0.00036
K3 -0.00408 0.00763 -0.00111
K4 -0.00020 0.00039 -0.00056
Cs1 -0.00108 0.00013 -0.00034
Cs2 -0.00093 0.00315 0.00449
Cs3 -0.00112 -0.00024 0.00094
Au1 -0.00016 0.00013 0.00078
Au2 0.00018 -0.00089 -0.00056
Hg1 0.00211 0.00177 0.00082
Hg2 0.00121 0.00008 0.00041
Hg3 0.00097 -0.00044 -0.00100
Hg4 -0.00176 0.00051 0.00018
Hg5 0.01664 0.00912 0.00369
Hg6 -0.00060 -0.00030 -0.00060
Hg7 -0.00068 -0.00226 0.00152
Hg8 0.00175 -0.00030 0.00116
Hg9 0.00026 -0.00085 -0.00008

Cl16 moved by 0.00074 -0.01498 -0.00001; energy -203253.016518
Cl1 -0.00116 -0.00614 -0.00193
Cl2 0.00071 0.00021 -0.00005
Cl3 -0.00021 -0.00174 0.00004
Cl4 0.00053 -0.00008 -0.00046
Cl5 -0.00146 -0.00011 -0.00031
Cl6 -0.00327 -0.00105 -0.00107
Cl7 0.00014 -0.00033 -0.00011
Cl8 -0.00046 -0.00180 0.00059
Cl9 0.00117 -0.00063 -0.00103
Cl10 -0.00184 -0.00212 -0.00157
Cl11 -0.00007 -0.00060 -0.00077
Cl12 0.00293 -0.00492 -0.00128
Cl13 0.00031 0.00061 0.00002
Cl14 0.00039 0.00398 0.00054
Cl15 0.00002 -0.00020 0.00130
Cl16 0.01159 0.03048 0.00970
Cl17 0.00188 0.00042 -0.00017
Cl18 0.00058 -0.00121 -0.00079
Cl19 0.00054 -0.00004 0.00042
Cl20 0.00093 0.00281 -0.00073
Cl21 -0.00045 0.00042 -0.00003
Cl22 -0.00218 -0.00111 0.00035
Cl23 0.00023 0.00107 0.00002
Cl24 0.00220 0.00175 0.00063
Cl25 -0.00160 0.00079 0.00082
Cl26 -0.00160 -0.00657 0.00107
Cl27 0.00059 0.00092 -0.00041
K1 0.00066 0.00052 -0.00035
K2 0.00072 0.00064 -0.00070
K3 0.00321 -0.00894 0.00194
K4 0.00020 0.00025 -0.00084
Cs1 -0.00120 0.00017 -0.00045
Cs2 0.00075 -0.00394 -0.00481
Cs3 -0.00089 -0.00031 0.00126
Au1 -0.00015 0.00027 0.00074
Au2 -0.00002 -0.00096 -0.00076
Hg1 0.00124 0.00154 0.00173
Hg2 0.00152 -0.00014 0.00032
Hg3 0.00127 -0.00037 -0.00072
Hg4 -0.00161 0.00052 0.00034
Hg5 -0.01560 -0.00812 -0.00223
Hg6 -0.00070 0.00021 0.00079
Hg7 -0.00277 0.00249 -0.00091
Hg8 0.00124 -0.00088 0.00075
Hg9 0.00169 0.00223 -0.00087

Cl16 moved by -0.00174 -0.00305 0.01458; energy -203253.016594
Cl1 0.00038 0.00164 -0.00005
Cl2 0.00046 0.00011 0.00074
Cl3 -0.00043 -0.00192 0.00004
Cl4 0.00099 0.00035 -0.00043
Cl5 -0.00149 -0.00011 0.00021
Cl6 -0.00448 -0.00203 -0.00052
Cl7 0.00012 -0.00033 0.00011
Cl8 -0.00061 -0.00165 0.00079
Cl9 -0.00050 0.00137 0.00126
Cl10 0.00037 -0.00127 -0.00080
Cl11 0.00005 -0.00044 -0.00036
Cl12 0.00088 -0.00176 -0.00166
Cl13 0.00005 0.00083 -0.00049
Cl14 0.00072 0.00074 -0.00357
Cl15 0.00014 -0.00020 0.00175
Cl16 -0.01575 -0.00304 -0.02281
Cl17 0.00203 0.00044 0.00017
Cl18 0.00061 -0.00092 -0.00132
Cl19 0.00023 0.00001 0.00119
Cl20 0.00081 0.00266 -0.00095
Cl21 -0.00036 0.00045 0.00045
Cl22 -0.00185 -0.00055 0.00127
Cl23 0.00176 0.00066 0.00203
Cl24 0.00302 0.00131 0.00672
Cl25 -0.00150 0.00082 0.00119
Cl26 -0.00142 -0.00282 -0.00056
Cl27 0.00074 0.00096 -0.00011
K1 0.00064 0.00049 -0.00086
K2 0.00078 0.00080 -0.00107
K3 0.00053 -0.00282 0.00141
K4 0.00027 0.00036 -0.00026
Cs1 -0.00145 0.00032 -0.00105
Cs2 -0.00082 0.00362 0.00523
Cs3 -0.00113 -0.00041 0.00101
Au1 0.00006 0.00079 0.00088
Au2 0.00046 -0.00022 -0.00081
Hg1 0.00170 0.00153 0.00169
Hg2 0.00182 -0.00012 -0.00057
Hg3 0.00088 -0.00040 -0.00156
Hg4 -0.00176 0.00035 -0.00052
Hg5 0.01405 0.00038 0.01073
Hg6 -0.00065 -0.00045 -0.00041
Hg7 -0.00229 0.00054 0.00091
Hg8 0.00077 -0.00110 0.00011
Hg9 0.00119 0.00106 0.00088

Cl16 moved by 0.00174 0.00305 -0.01458; energy -203253.016581
Cl1 -0.00065 -0.00119 0.00121
Cl2 0.00113 0.00052 -0.00119
Cl3 0.00008 -0.00127 -0.00017
Cl4 0.00054 0.00038 -0.00029
Cl5 -0.00144 -0.00015 -0.00091
Cl6 -0.00111 -0.00061 -0.00301
Cl7 0.00032 -0.00043 -0.00024
Cl8 -0.00037 -0.00166 0.00077
Cl9 0.00126 -0.00093 -0.00081
Cl10 -0.00159 -0.00238 -0.00091
Cl11 -0.00014 -0.00061 -0.00082
Cl12 0.00013 -0.00135 0.00081
Cl13 0.00020 0.00101 0.00040
Cl14 -0.00087 -0.00122 0.00449
Cl15 -0.00007 -0.00028 0.00104
Cl16 0.01554 0.00158 0.02316
Cl17 0.00179 0.00043 -0.00043
Cl18 0.00141 0.00008 -0.00068
Cl19 0.00070 -0.00014 0.00009
Cl20 0.00091 0.00337 -0.00078
Cl21 -0.00037 -0.00005 -0.00032
Cl22 -0.00223 -0.00108 0.00013
Cl23 -0.00288 0.00141 -0.00421
Cl24 0.00104 0.00068 -0.00580
Cl25 -0.00172 0.00067 0.00030
Cl26 -0.00023 0.00264 0.00052
Cl27 0.00043 0.00087 -0.00067
K1 0.00071 0.00062 -0.00003
K2 0.00066 0.00045 0.00001
K3 -0.00167 0.00198 -0.00070
K4 -0.00027 0.00028 -0.00114
Cs1 -0.00082 -0.00002 0.00026
Cs2 0.00064 -0.00432 -0.00556
Cs3 -0.00088 -0.00014 0.00118
Au1 -0.00037 -0.00038 0.00064
Au2 -0.00031 -0.00163 -0.00051
Hg1 0.00165 0.00177 0.00087
Hg2 0.00091 0.00008 0.00130
Hg3 0.00136 -0.00041 -0.00015
Hg4 -0.00161 0.00068 0.00104
Hg5 -0.01300 0.00046 -0.00912
Hg6 -0.00064 0.00037 0.00058
Hg7 -0.00115 -0.00033 -0.00031
Hg8 0.00221 -0.00009 0.00180
Hg9 0.00075 0.00032 -0.00182

Cl17 moved by 0.01500 0.00000 0.00002; energy -203253.015849
Cl1 -0.00024 0.00032 0.00110
Cl2 -0.00092 0.00806 0.00233
Cl3 0.00197 -0.00100 -0.00217
Cl4 0.00216 0.00022 0.00105
Cl5 0.00050 -0.00074 0.00013
Cl6 -0.00276 -0.00128 -0.00172
Cl7 -0.00117 -0.00108 -0.00125
Cl8 -0.00074 -0.00175 0.00041
Cl9 0.00050 0.00033 0.00005
Cl10 -0.00057 -0.00173 -0.00038
Cl11 0.00639 0.00234 0.00331
Cl12 0.00027 -0.00158 0.00021
Cl13 0.00009 0.00092 0.00019
Cl14 -0.00002 -0.00006 0.00071
Cl15 -0.00688 -0.00201 -0.00012
Cl16 0.00045 -0.00056 0.00056
Cl17 -0.11948 0.00085 -0.06135
Cl18 0.00118 -0.00039 -0.00074
Cl19 0.00744 -0.01364 -0.00460
Cl20 0.00071 0.00289 -0.00077
Cl21 -0.00421 -0.00081 0.00457
Cl22 -0.00163 -0.00058 0.00126
Cl23 -0.00055 0.00114 -0.00074
Cl24 0.00263 0.00133 0.00088
Cl25 -0.00182 0.00007 -0.00060
Cl26 -0.00072 -0.00012 -0.00010
Cl27 -0.00111 0.00222 -0.00175
K1 0.00304 0.00158 -0.00173
K2 0.00027 0.00045 -0.00084
K3 -0.00059 -0.00045 0.00013
K4 0.00025 0.00040 -0.00073
Cs1 0.00295 -0.00697 0.00105
Cs2 -0.00022 -0.00040 -0.00075
Cs3 -0.00047 -0.00152 0.00012
Au1 -0.00005 0.00026 0.00080
Au2 -0.00033 -0.00173 -0.00093
Hg1 0.00241 0.00176 0.00057
Hg2 0.00048 0.00233 0.00165
Hg3 0.00342 -0.00113 -0.00114
Hg4 0.10943 0.01287 0.06145
Hg5 -0.00007 0.00027 0.00028
Hg6 -0.00333 -0.00103 0.00025
Hg7 -0.00281 0.00000 -0.00032
Hg8 0.00321 -0.00069 0.00068
Hg9 0.00095 0.00066 -0.00100

Cl17 moved by -0.01500 0.00000 -0.00002; energy -203253.015763
Cl1 -0.00003 0.00008 0.00005
Cl2 0.00252 -0.00743 -0.00279
Cl3 -0.00234 -0.00223 0.00208
Cl4 -0.00064 0.00051 -0.00176
Cl5 -0.00342 0.00048 -0.00083
Cl6 -0.00282 -0.00135 -0.00179
Cl7 0.00161 0.00033 0.00112
Cl8 -0.00025 -0.00156 0.00114
Cl9 0.00025 0.00014 0.00042
Cl10 -0.00066 -0.00193 -0.00133
Cl11 -0.00625 -0.00329 -0.00435
Cl12 0.00071 -0.00149 -0.00103
Cl13 0.00016 0.00092 -0.00029
Cl14 0.00000 -0.00040 0.00022
Cl15 0.00684 0.00150 0.00272
Cl16 0.00015 -0.00064 0.00026
Cl17 0.12895 0.00057 0.06567
Cl18 0.00086 -0.00044 -0.00125
Cl19 -0.00658 0.01367 0.00590
Cl20 0.00100 0.00314 -0.00096
Cl21 0.00349 0.00120 -0.00441
Cl22 -0.00244 -0.00106 0.00013
Cl23 -0.00063 0.00097 -0.00154
Cl24 0.00150 0.00069 0.00018
Cl25 -0.00142 0.00141 0.00207
Cl26 -0.00092 -0.00009 0.00004
Cl27 0.00226 -0.00039 0.00097
K1 -0.00148 -0.00037 0.00067
K2 0.00116 0.00080 -0.00022
K3 -0.00056 -0.00039 0.00060
K4 -0.00025 0.00024 -0.00066
Cs1 -0.00515 0.00705 -0.00179
Cs2 0.00004 -0.00048 0.00024
Cs3 -0.00152 0.00092 0.00202
Au1 -0.00026 0.00015 0.00072
Au2 0.00047 -0.00012 -0.00038
Hg1 0.00097 0.00154 0.00199
Hg2 0.00223 -0.00239 -0.00091
Hg3 -0.00117 0.00034 -0.00058
Hg4 -0.11877 -0.01240 -0.06535
Hg5 0.00021 0.00044 0.00094
Hg6 0.00200 0.00093 -0.00009
Hg7 -0.00064 0.00023 0.00092
Hg8 -0.00020 -0.00051 0.00122
Hg9 0.00100 0.00071 0.00003

Cl17 moved by -0.00074 0.01498 0.00001; energy -203253.016481
Cl1 -0.00004 0.00005 0.00073
Cl2 0.00180 0.00692 0.00279
Cl3 0.00036 -0.00168 -0.00055
Cl4 0.00048 0.00028 -0.00070
Cl5 -0.00226 0.00046 -0.00061
Cl6 -0.00281 -0.00134 -0.00163
Cl7 0.00061 0.00025 0.00003
Cl8 -0.00041 -0.00165 0.00075
Cl9 0.00034 0.00030 0.00048
Cl10 -0.00064 -0.00186 -0.00097
Cl11 0.00056 -0.00061 -0.00029
Cl12 0.00056 -0.00150 -0.00050
Cl13 0.00016 0.00088 0.00009
Cl14 0.00007 0.00003 0.00076
Cl15 0.00104 -0.00358 0.00185
Cl16 0.00030 -0.00058 0.00042
Cl17 0.00762 -0.03424 -0.00750
Cl18 0.00103 -0.00040 -0.00095
Cl19 -0.00519 0.00670 0.00258
Cl20 0.00086 0.00310 -0.00085
Cl21 0.00000 -0.00057 -0.00207
Cl22 -0.00188 -0.00039 0.00081
Cl23 -0.00057 0.00095 -0.00093
Cl24 0.00192 0.00131 0.00018
Cl25 -0.00191 0.00099 0.00137
Cl26 -0.00083 -0.00016 -0.00009
Cl27 0.00099 0.00456 -0.00173
K1 0.00188 0.00169 -0.00152
K2 0.00053 0.00053 -0.00070
K3 -0.00056 -0.00042 0.00024
K4 0.00003 0.00029 -0.00055
Cs1 -0.00951 0.01274 -0.00215
Cs2 -0.00002 -0.00041 -0.00027
Cs3 -0.00092 0.00529 0.00801
Au1 -0.00020 0.00019 0.00076
Au2 0.00015 -0.00105 -0.00066
Hg1 0.00152 0.00164 0.00146
Hg2 0.00101 -0.00236 0.00087
Hg3 0.00204 -0.00234 0.00016
Hg4 0.00130 0.00436 0.00129
Hg5 -0.00014 0.00026 0.00055
Hg6 -0.00011 0.00029 -0.00054
Hg7 -0.00167 0.00034 0.00046
Hg8 0.00160 0.00002 -0.00026
Hg9 0.00093 0.00069 -0.00066

Cl17 moved by 0.00074 -0.01498 -0.00001; energy -203253.016469
Cl1 -0.00022 0.00034 0.00040
Cl2 -0.00028 -0.00634 -0.00332
Cl3 -0.00069 -0.00151 0.00042
Cl4 0.00105 0.00045 -0.00002
Cl5 -0.00066 -0.00073 -0.00010
Cl6 -0.00277 -0.00130 -0.00188
Cl7 -0.00017 -0.00101 -0.00017
Cl8 -0.00058 -0.00167 0.00081
Cl9 0.00040 0.00015 -0.00002
Cl10 -0.00059 -0.00179 -0.00073
Cl11 -0.00063 -0.00043 -0.00088
Cl12 0.00042 -0.00157 -0.00032
Cl13 0.00009 0.00095 -0.00018
Cl14 -0.00009 -0.00048 0.00018
Cl15 -0.00109 0.00306 0.00087
Cl16 0.00030 -0.00061 0.00041
Cl17 -0.00483 0.03531 0.00649
Cl18 0.00101 -0.00044 -0.00105
Cl19 0.00601 -0.00681 -0.00131
Cl20 0.00086 0.00293 -0.00088
Cl21 -0.00076 0.00094 0.00226
Cl22 -0.00220 -0.00125 0.00058
Cl23 -0.00060 0.00115 -0.00135
Cl24 0.00221 0.00070 0.00088
Cl25 -0.00132 0.00050 0.00011
Cl26 -0.00081 -0.00005 0.00004
Cl27 0.00021 -0.00261 0.00090
K1 -0.00052 -0.00060 0.00064
K2 0.00091 0.00071 -0.00036
K3 -0.00060 -0.00042 0.00048
K4 -0.00003 0.00035 -0.00085
Cs1 0.00767 -0.01295 0.00147
Cs2 -0.00014 -0.00047 -0.00024
Cs3 -0.00107 -0.00572 -0.00557
Au1 -0.00010 0.00022 0.00076
Au2 -0.00001 -0.00081 -0.00065
Hg1 0.00185 0.00167 0.00109
Hg2 0.00171 0.00232 -0.00013
Hg3 0.00021 0.00154 -0.00187
Hg4 -0.00384 -0.00316 -0.00028
Hg5 0.00028 0.00045 0.00066
Hg6 -0.00120 -0.00036 0.00071
Hg7 -0.00178 -0.00012 0.00013
Hg8 0.00140 -0.00122 0.00216
Hg9 0.00101 0.00069 -0.00031

Cl17 moved by -0.00174 -0.00305 0.01458; energy -203253.016380
Cl1 -0.00022 0.00026 0.00127
Cl2 0.00122 0.00448 -0.00054
Cl3 -0.00173 -0.00268 0.00070
Cl4 0.00219 0.00027 0.00107
Cl5 -0.00109 -0.00028 -0.00086
Cl6 -0.00297 -0.00133 -0.00142
Cl7 -0.00034 -0.00079 -0.00070
Cl8 -0.00087 -0.00185 0.00103
Cl9 0.00028 0.00032 0.00031
Cl10 -0.00047 -0.00159 0.00023
Cl11 0.00163 0.00041 0.00026
Cl12 0.00002 -0.00159 0.00070
Cl13 0.00028 0.00098 0.00053
Cl14 0.00006 0.00007 0.00108
Cl15 -0.00255 -0.00050 -0.00372
Cl16 0.00047 -0.00056 0.00072
Cl17 -0.04485 -0.00240 -0.05447
Cl18 0.00110 -0.00039 -0.00058
Cl19 0.00186 -0.00204 -0.00255
Cl20 0.00071 0.00281 -0.00062
Cl21 -0.00244 -0.00184 0.01126
Cl22 -0.00169 -0.00082 0.00074
Cl23 -0.00030 0.00134 -0.00078
Cl24 0.00202 0.00077 0.00063
Cl25 -0.00223 0.00154 0.00106
Cl26 -0.00068 -0.00003 0.00045
Cl27 -0.00024 -0.00088 -0.00077
K1 -0.00311 -0.00130 0.00430
K2 0.00066 0.00057 -0.00055
K3 -0.00063 -0.00051 -0.00023
K4 0.00005 0.00051 -0.00145
Cs1 0.00092 -0.00257 0.00043
Cs2 -0.00049 -0.00040 -0.00096
Cs3 -0.00042 0.00513 0.00674
Au1 -0.00005 0.00037 0.00076
Au2 0.00015 -0.00019 -0.00056
Hg1 0.00286 0.00174 -0.00067
Hg2 0.00140 0.00064 0.00200
Hg3 0.00074 0.00012 -0.00013
Hg4 0.04965 0.00478 0.03774
Hg5 -0.00014 0.00015 -0.00023
Hg6 -0.00114 -0.00070 0.00013
Hg7 -0.00219 -0.00015 -0.00084
Hg8 0.00164 -0.00251 0.00004
Hg9 0.00095 0.00064 -0.00157

Cl17 moved by 0.00174 0.00305 -0.01458; energy -203253.016393
Cl1 -0.00004 0.00013 -0.00014
Cl2 0.00036 -0.00380 0.00010
Cl3 0.00134 -0.00054 -0.00082
Cl4 -0.00062 0.00045 -0.00174
Cl5 -0.00183 0.00002 0.00016
Cl6 -0.00261 -0.00130 -0.00209
Cl7 0.00077 0.00002 0.00055
Cl8 -0.00011 -0.00146 0.00054
Cl9 0.00046 0.00014 0.00015
Cl10 -0.00077 -0.00206 -0.00194
Cl11 -0.00170 -0.00145 -0.00143
Cl12 0.00097 -0.00148 -0.00151
Cl13 -0.00003 0.00086 -0.00062
Cl14 -0.00008 -0.00052 -0.00014
Cl15 0.00247 -0.00002 0.00651
Cl16 0.00013 -0.00063 0.00010
Cl17 0.04956 0.00312 0.05442
Cl18 0.00094 -0.00044 -0.00141
Cl19 -0.00088 0.00182 0.00379
Cl20 0.00100 0.00322 -0.00110
Cl21 0.00169 0.00228 -0.01138
Cl22 -0.00238 -0.00082 0.00066
Cl23 -0.00087 0.00076 -0.00150
Cl24 0.00211 0.00124 0.00042
Cl25 -0.00099 -0.00006 0.00043
Cl26 -0.00096 -0.00018 -0.00050
Cl27 0.00141 0.00273 -0.00001
K1 0.00469 0.00250 -0.00533
K2 0.00078 0.00068 -0.00052
K3 -0.00052 -0.00033 0.00095
K4 -0.00004 0.00013 0.00004
Cs1 -0.00321 0.00292 -0.00123
Cs2 0.00033 -0.00048 0.00045
Cs3 -0.00156 -0.00549 -0.00440
Au1 -0.00026 0.00005 0.00076
Au2 -0.00001 -0.00166 -0.00075
Hg1 0.00049 0.00156 0.00323
Hg2 0.00132 -0.00067 -0.00124
Hg3 0.00151 -0.00093 -0.00161
Hg4 -0.05404 -0.00390 -0.03723
Hg5 0.00029 0.00055 0.00144
Hg6 -0.00017 0.00061 0.00005
Hg7 -0.00127 0.00037 0.00143
Hg8 0.00136 0.00133 0.00185
Hg9 0.00099 0.00073 0.00060

Cl18 moved by 0.01500 0.00000 0.00002; energy -203253.015975
Cl1 -0.00382 -0.00053 0.00554
Cl2 0.00087 0.00062 0.00003
Cl3 -0.00017 -0.00156 -0.00013
Cl4 0.00080 0.00044 -0.00003
Cl5 -0.00150 -0.00010 -0.00017
Cl6 -0.00254 -0.00539 -0.00233
Cl7 0.00034 -0.00035 0.00008
Cl8 0.00095 0.00117 -0.00206
Cl9 0.00013 0.00007 -0.00006
Cl10 -0.00009 -0.00176 -0.00084
Cl11 -0.00002 -0.00045 -0.00028
Cl12 -0.00060 0.00518 0.00192
Cl13 -0.00779 0.00095 -0.00156
Cl14 0.00033 -0.00005 0.00080
Cl15 -0.00011 -0.00025 0.00150
Cl16 -0.00077 -0.00022 -0.00005
Cl17 0.00207 0.00045 -0.00003
Cl18 -0.10203 -0.01660 -0.05449
Cl19 0.00026 -0.00019 0.00122
Cl20 0.00264 0.00416 -0.00118
Cl21 0.00009 0.00037 0.00010
Cl22 0.00013 -0.00138 0.00325
Cl23 0.00503 0.00343 0.00199
Cl24 0.00190 0.00084 0.00059
Cl25 -0.00221 0.00031 -0.00030
Cl26 -0.00089 -0.00120 -0.00200
Cl27 0.00088 0.00099 -0.00029
K1 0.00066 0.00070 -0.00034
K2 0.00214 -0.00112 -0.00302
K3 0.00461 0.00151 -0.00303
K4 -0.00046 0.00024 -0.00085
Cs1 -0.00116 0.00006 -0.00043
Cs2 0.00025 0.00062 -0.00013
Cs3 -0.00115 -0.00022 0.00071
Au1 0.00601 -0.00396 -0.00337
Au2 0.00020 -0.00089 -0.00063
Hg1 0.00071 0.00164 0.00179
Hg2 0.00131 -0.00010 0.00005
Hg3 -0.00033 -0.00079 -0.00128
Hg4 -0.00182 0.00056 0.00006
Hg5 0.00152 -0.00020 0.00020
Hg6 0.00002 -0.00001 -0.00045
Hg7 0.00017 0.00000 0.00044
Hg8 -0.00108 0.00047 0.00096
Hg9 0.09453 0.01253 0.05810

Cl18 moved by -0.01500 0.00000 -0.00002; energy -203253.015924
Cl1 0.00355 0.00092 -0.00436
Cl2 0.00071 0.00001 -0.00049
Cl3 -0.00019 -0.00164 0.00001
Cl4 0.00074 0.00029 -0.00068
Cl5 -0.00144 -0.00016 -0.00054
Cl6 -0.00303 0.00283 -0.00117
Cl7 0.00010 -0.00041 -0.00022
Cl8 -0.00193 -0.00452 0.00367
Cl9 0.00060 0.00039 0.00050
Cl10 -0.00114 -0.00189 -0.00087
Cl11 -0.00006 -0.00060 -0.00090
Cl12 0.00160 -0.00826 -0.00274
Cl13 0.00795 0.00083 0.00128
Cl14 -0.00034 -0.00041 0.00014
Cl15 0.00017 -0.00024 0.00129
Cl16 0.00135 -0.00097 0.00087
Cl17 0.00175 0.00042 -0.00024
Cl18 0.10810 0.01643 0.05675
Cl19 0.00067 0.00006 0.00006
Cl20 -0.00092 0.00187 -0.00054
Cl21 -0.00081 0.00004 0.00002
Cl22 -0.00421 -0.00028 -0.00182
Cl23 -0.00614 -0.00125 -0.00422
Cl24 0.00223 0.00117 0.00047
Cl25 -0.00100 0.00118 0.00180
Cl26 -0.00077 0.00097 0.00192
Cl27 0.00030 0.00085 -0.00049
K1 0.00069 0.00041 -0.00055
K2 -0.00066 0.00235 0.00195
K3 -0.00539 -0.00220 0.00351
K4 0.00045 0.00041 -0.00055
Cs1 -0.00111 0.00024 -0.00035
Cs2 -0.00039 -0.00150 -0.00036
Cs3 -0.00087 -0.00033 0.00149
Au1 -0.00640 0.00439 0.00493
Au2 -0.00005 -0.00097 -0.00068
Hg1 0.00263 0.00166 0.00077
Hg2 0.00142 0.00005 0.00068
Hg3 0.00256 -0.00002 -0.00044
Hg4 -0.00155 0.00047 0.00046
Hg5 -0.00137 0.00092 0.00101
Hg6 -0.00130 -0.00007 0.00062
Hg7 -0.00359 0.00021 0.00014
Hg8 0.00406 -0.00165 0.00092
Hg9 -0.09694 -0.01201 -0.06307

Cl18 moved by -0.00074 0.01498 0.00001; energy -203253.016568
Cl1 -0.00002 -0.00099 -0.00064
Cl2 0.00070 0.00021 0.00006
Cl3 -0.00021 -0.00163 0.00004
Cl4 0.00085 0.00028 -0.00005
Cl5 -0.00142 -0.00016 -0.00014
Cl6 -0.00591 0.00353 -0.00119
Cl7 0.00023 -0.00036 0.00002
Cl8 0.00256 0.00156 -0.00219
Cl9 0.00043 0.00020 0.00025
Cl10 -0.00066 -0.00162 -0.00094
Cl11 -0.00006 -0.00056 -0.00063
Cl12 0.00140 0.00541 0.00244
Cl13 -0.00109 -0.00226 -0.00090
Cl14 0.00021 0.00016 0.00053
Cl15 0.00009 -0.00012 0.00141
Cl16 0.00010 0.00017 0.00005
Cl17 0.00193 0.00045 -0.00010
Cl18 -0.01054 -0.02269 -0.00913
Cl19 0.00047 -0.00007 0.00068
Cl20 0.00079 0.00257 -0.00085
Cl21 -0.00028 0.00065 -0.00008
Cl22 -0.00242 -0.00082 0.00018
Cl23 0.00151 0.00270 0.00033
Cl24 0.00208 0.00104 0.00052
Cl25 -0.00156 0.00086 0.00105
Cl26 -0.00156 0.00044 0.00103
Cl27 0.00062 0.00088 -0.00036
K1 0.00065 0.00041 -0.00029
K2 0.00007 0.00219 0.00199
K3 0.00162 0.00053 -0.00083
K4 -0.00019 0.00028 -0.00088
Cs1 -0.00113 0.00012 -0.00057
Cs2 -0.00026 0.00138 -0.00027
Cs3 -0.00099 -0.00025 0.00106
Au1 -0.00099 0.00079 0.00129
Au2 0.00004 -0.00094 -0.00063
Hg1 0.00070 0.00088 0.00141
Hg2 0.00134 -0.00004 0.00013
Hg3 0.00112 -0.00030 -0.00100
Hg4 -0.00173 0.00043 0.00020
Hg5 0.00078 -0.00135 0.00137
Hg6 -0.00069 0.00001 0.00010
Hg7 -0.00153 0.00051 -0.00114
Hg8 0.00165 -0.00077 0.00030
Hg9 0.01130 0.00630 0.00639

Cl18 moved by 0.00074 -0.01498 -0.00001; energy -203253.016582
Cl1 -0.00027 0.00136 0.00186
Cl2 0.00089 0.00041 -0.00052
Cl3 -0.00014 -0.00157 -0.00017
Cl4 0.00068 0.00045 -0.00067
Cl5 -0.00151 -0.00010 -0.00057
Cl6 0.00021 -0.00604 -0.00230
Cl7 0.00021 -0.00040 -0.00015
Cl8 -0.00361 -0.00492 0.00383
Cl9 0.00030 0.00026 0.00021
Cl10 -0.00058 -0.00203 -0.00077
Cl11 -0.00002 -0.00049 -0.00055
Cl12 -0.00047 -0.00852 -0.00332
Cl13 0.00121 0.00411 0.00074
Cl14 -0.00023 -0.00062 0.00041
Cl15 -0.00003 -0.00036 0.00138
Cl16 0.00050 -0.00135 0.00077
Cl17 0.00189 0.00041 -0.00017
Cl18 0.01213 0.02188 0.00651
Cl19 0.00046 -0.00006 0.00061
Cl20 0.00093 0.00347 -0.00088
Cl21 -0.00045 -0.00026 0.00020
Cl22 -0.00166 -0.00082 0.00122
Cl23 -0.00263 -0.00056 -0.00258
Cl24 0.00205 0.00098 0.00053
Cl25 -0.00167 0.00062 0.00044
Cl26 -0.00007 -0.00066 -0.00111
Cl27 0.00055 0.00095 -0.00041
K1 0.00070 0.00070 -0.00060
K2 0.00137 -0.00094 -0.00297
K3 -0.00278 -0.00140 0.00158
K4 0.00019 0.00036 -0.00051
Cs1 -0.00114 0.00018 -0.00021
Cs2 0.00016 -0.00245 -0.00019
Cs3 -0.00102 -0.00029 0.00113
Au1 0.00072 -0.00040 0.00020
Au2 0.00011 -0.00091 -0.00068
Hg1 0.00267 0.00242 0.00116
Hg2 0.00139 -0.00002 0.00060
Hg3 0.00112 -0.00051 -0.00072
Hg4 -0.00163 0.00060 0.00032
Hg5 -0.00063 0.00206 -0.00014
Hg6 -0.00060 -0.00009 0.00007
Hg7 -0.00192 -0.00029 0.00175
Hg8 0.00134 -0.00040 0.00161
Hg9 -0.00869 -0.00476 -0.00693

Cl18 moved by -0.00174 -0.00305 0.01458; energy -203253.016300
Cl1 -0.00268 -0.00162 0.01375
Cl2 0.00070 0.00043 0.00042
Cl3 -0.00035 -0.00161 0.00015
Cl4 0.00112 0.00073 0.00001
Cl5 -0.00127 -0.00014 0.00038
Cl6 -0.00277 -0.00090 -0.00292
Cl7 0.00030 -0.00035 0.00032
Cl8 -0.00470 -0.00685 0.00313
Cl9 -0.00013 0.00006 0.00040
Cl10 -0.00064 -0.00183 -0.00157
Cl11 0.00019 -0.00023 0.00046
Cl12 0.00114 0.00280 -0.00074
Cl13 -0.00445 0.00124 -0.00536
Cl14 0.00042 -0.00023 0.00041
Cl15 0.00021 -0.00004 0.00182
Cl16 -0.00018 -0.00103 0.00010
Cl17 0.00213 0.00049 0.00030
Cl18 -0.03672 -0.00391 -0.06422
Cl19 -0.00001 -0.00016 0.00181
Cl20 0.00103 0.00325 -0.00116
Cl21 -0.00053 0.00016 0.00038
Cl22 0.00032 -0.00146 0.00365
Cl23 0.00124 0.00196 -0.00022
Cl24 0.00185 0.00071 0.00076
Cl25 -0.00183 0.00062 0.00067
Cl26 -0.00177 0.00079 0.00046
Cl27 0.00080 0.00102 -0.00001
K1 0.00069 0.00068 -0.00119
K2 0.00012 0.00268 0.00328
K3 -0.00665 -0.00271 0.00589
K4 -0.00004 0.00028 -0.00062
Cs1 -0.00121 0.00004 -0.00104
Cs2 -0.00016 -0.00040 0.00093
Cs3 -0.00152 -0.00022 0.00038
Au1 0.00097 -0.00082 -0.00032
Au2 0.00023 -0.00074 -0.00061
Hg1 0.00236 0.00217 0.00368
Hg2 0.00126 -0.00009 -0.00072
Hg3 0.00024 -0.00076 -0.00171
Hg4 -0.00193 0.00036 -0.00067
Hg5 -0.00041 0.00137 0.00126
Hg6 0.00057 -0.00010 -0.00186
Hg7 -0.00152 -0.00199 -0.00037
Hg8 0.00095 -0.00026 0.00036
Hg9 0.05267 0.00664 0.04014

Cl18 moved by 0.00174 0.00305 -0.01458; energy -203253.016330
Cl1 0.00241 0.00204 -0.01287
Cl2 0.00089 0.00020 -0.00088
Cl3 0.00000 -0.00159 -0.00028
Cl4 0.00041 0.00000 -0.00072
Cl5 -0.00166 -0.00012 -0.00108
Cl6 -0.00279 -0.00175 -0.00060
Cl7 0.00014 -0.00040 -0.00045
Cl8 0.00360 0.00339 -0.00151
Cl9 0.00087 0.00040 0.00007
Cl10 -0.00059 -0.00182 -0.00015
Cl11 -0.00028 -0.00082 -0.00164
Cl12 -0.00015 -0.00581 -0.00005
Cl13 0.00457 0.00057 0.00527
Cl14 -0.00043 -0.00023 0.00052
Cl15 -0.00014 -0.00044 0.00097
Cl16 0.00077 -0.00016 0.00073
Cl17 0.00169 0.00038 -0.00057
Cl18 0.04003 0.00334 0.06253
Cl19 0.00094 0.00002 -0.00052
Cl20 0.00069 0.00279 -0.00057
Cl21 -0.00020 0.00023 -0.00026
Cl22 -0.00433 -0.00021 -0.00216
Cl23 -0.00241 0.00015 -0.00208
Cl24 0.00228 0.00131 0.00030
Cl25 -0.00140 0.00087 0.00081
Cl26 0.00014 -0.00101 -0.00052
Cl27 0.00038 0.00081 -0.00076
K1 0.00066 0.00044 0.00030
K2 0.00131 -0.00129 -0.00410
K3 0.00575 0.00195 -0.00525
K4 0.00003 0.00036 -0.00078
Cs1 -0.00106 0.00026 0.00026
Cs2 0.00000 -0.00048 -0.00142
Cs3 -0.00048 -0.00033 0.00181
Au1 -0.00123 0.00120 0.00181
Au2 -0.00009 -0.00111 -0.00070
Hg1 0.00100 0.00114 -0.00108
Hg2 0.00147 0.00004 0.00144
Hg3 0.00199 -0.00006 -0.00001
Hg4 -0.00144 0.00068 0.00119
Hg5 0.00056 -0.00067 -0.00005
Hg6 -0.00188 0.00002 0.00204
Hg7 -0.00193 0.00222 0.00095
Hg8 0.00203 -0.00091 0.00155
Hg9 -0.05213 -0.00558 -0.04149

Cl19 moved by 0.01500 0.00000 0.00002; energy -203253.016564
Cl1 0.00112 0.00023 -0.00047
Cl2 0.00029 0.00060 0.00023
Cl3 -0.00040 -0.00081 -0.00028
Cl4 0.00113 0.00047 -0.00043
Cl5 0.00354 -0.00443 0.00306
Cl6 -0.00265 -0.00124 -0.00197
Cl7 -0.00092 0.00028 0.00063
Cl8 -0.00051 -0.00178 0.00047
Cl9 -0.00168 -0.00105 -0.00482
Cl10 -0.00069 -0.00190 -0.00123
Cl11 0.00749 0.00321 0.00037
Cl12 0.00070 -0.00156 -0.00089
Cl13 0.00005 0.00088 -0.00028
Cl14 -0.00018 -0.00014 0.00044
Cl15 -0.00092 -0.00021 0.00157
Cl16 0.00035 -0.00067 0.00016
Cl17 0.00895 -0.00489 0.00100
Cl18 0.00081 -0.00042 -0.00151
Cl19 -0.02373 0.00767 0.00752
Cl20 0.00109 0.00322 -0.00138
Cl21 -0.00006 -0.00050 -0.00053
Cl22 -0.00475 -0.00061 -0.00145
Cl23 -0.00074 0.00098 -0.00140
Cl24 0.00239 0.00075 0.00042
Cl25 -0.00134 0.00066 0.00075
Cl26 -0.00086 -0.00004 -0.00031
Cl27 0.00745 0.00248 -0.00080
K1 -0.00077 0.00067 -0.00130
K2 0.00099 0.00049 -0.00084
K3 -0.00060 -0.00054 0.00124
K4 0.00015 0.00038 -0.00048
Cs1 -0.00204 -0.00025 -0.00107
Cs2 0.00000 -0.00024 0.00034
Cs3 0.00116 -0.00043 0.00198
Au1 -0.00030 -0.00005 0.00074
Au2 -0.00012 -0.00086 -0.00052
Hg1 0.00148 0.00183 0.00209
Hg2 0.00267 -0.00231 -0.00203
Hg3 0.00247 -0.00026 -0.00114
Hg4 -0.00113 0.00000 -0.00149
Hg5 -0.00010 0.00048 0.00109
Hg6 0.00020 -0.00018 -0.00024
Hg7 -0.00210 -0.00026 0.00091
Hg8 0.00129 -0.00034 0.00144
Hg9 0.00082 0.00066 0.00041

Cl19 moved by -0.01500 0.00000 -0.00002; energy -203253.016551
Cl1 -0.00137 0.00016 0.00161
Cl2 0.00129 0.00003 -0.00069
Cl3 0.00006 -0.00239 0.00015
Cl4 0.00039 0.00026 -0.00029
Cl5 -0.00649 0.00425 -0.00380
Cl6 -0.00293 -0.00139 -0.00154
Cl7 0.00133 -0.00106 -0.00080
Cl8 -0.00047 -0.00153 0.00110
Cl9 0.00245 0.00152 0.00531
Cl10 -0.00054 -0.00175 -0.00048
Cl11 -0.00775 -0.00436 -0.00155
Cl12 0.00028 -0.00151 0.00007
Cl13 0.00020 0.00095 0.00018
Cl14 0.00016 -0.00032 0.00050
Cl15 0.00102 -0.00026 0.00124
Cl16 0.00025 -0.00052 0.00067
Cl17 -0.00505 0.00563 -0.00128
Cl18 0.00122 -0.00041 -0.00049
Cl19 0.02450 -0.00768 -0.00645
Cl20 0.00063 0.00281 -0.00035
Cl21 -0.00067 0.00089 0.00064
Cl22 0.00067 -0.00104 0.00286
Cl23 -0.00044 0.00113 -0.00088
Cl24 0.00174 0.00127 0.00063
Cl25 -0.00189 0.00083 0.00074
Cl26 -0.00079 -0.00017 0.00026
Cl27 -0.00614 -0.00060 -0.00001
K1 0.00212 0.00045 0.00042
K2 0.00045 0.00075 -0.00022
K3 -0.00055 -0.00030 -0.00051
K4 -0.00015 0.00026 -0.00091
Cs1 -0.00023 0.00055 0.00029
Cs2 -0.00016 -0.00065 -0.00085
Cs3 -0.00303 -0.00014 0.00034
Au1 -0.00001 0.00047 0.00078
Au2 0.00026 -0.00100 -0.00079
Hg1 0.00188 0.00147 0.00047
Hg2 0.00011 0.00224 0.00278
Hg3 -0.00020 -0.00050 -0.00072
Hg4 -0.00226 0.00101 0.00200
Hg5 0.00025 0.00022 0.00012
Hg6 -0.00161 0.00008 0.00065
Hg7 -0.00135 0.00050 -0.00031
Hg8 0.00170 -0.00085 0.00047
Hg9 0.00112 0.00071 -0.00138

Cl19 moved by -0.00074 0.01498 0.00001; energy -203253.016395
Cl1 0.00006 0.00038 0.00013
Cl2 0.00162 0.00443 -0.00225
Cl3 0.00098 0.00243 -0.00121
Cl4 0.00078 0.00073 -0.00034
Cl5 -0.01341 0.00614 -0.00676
Cl6 -0.00273 -0.00120 -0.00159
Cl7 0.00755 0.00769 0.00873
Cl8 -0.00058 -0.00193 0.00091
Cl9 -0.00007 -0.00100 -0.00029
Cl10 -0.00057 -0.00176 -0.00054
Cl11 0.00206 -0.00038 -0.00132
Cl12 0.00043 -0.00150 -0.00020
Cl13 0.00020 0.00097 -0.00002
Cl14 0.00022 -0.00044 0.00071
Cl15 0.00550 0.00427 0.00748
Cl16 0.00037 -0.00062 0.00051
Cl17 -0.01188 0.00672 -0.00250
Cl18 0.00090 -0.00043 -0.00109
Cl19 0.00937 -0.04541 -0.00232
Cl20 0.00095 0.00308 -0.00100
Cl21 -0.00118 -0.00029 0.00138
Cl22 -0.00296 -0.00134 -0.00178
Cl23 -0.00078 0.00122 -0.00127
Cl24 0.00211 0.00103 0.00099
Cl25 -0.00121 0.00130 0.00092
Cl26 -0.00062 0.00003 0.00020
Cl27 0.00248 0.00053 -0.00081
K1 0.00044 0.00172 -0.00107
K2 0.00058 -0.00071 0.00027
K3 -0.00057 -0.00046 0.00038
K4 0.00025 -0.00027 -0.00154
Cs1 -0.00074 -0.00177 -0.00010
Cs2 -0.00005 -0.00012 -0.00076
Cs3 -0.00133 0.00145 0.00190
Au1 -0.00023 0.00012 0.00080
Au2 -0.00053 -0.00194 -0.00145
Hg1 0.00190 0.00170 0.00073
Hg2 -0.00148 0.01294 0.00309
Hg3 0.00228 0.00188 -0.00200
Hg4 0.00068 -0.00012 0.00040
Hg5 -0.00010 0.00039 0.00028
Hg6 -0.00135 0.00168 0.00194
Hg7 -0.00158 -0.00034 -0.00014
Hg8 0.00131 -0.00147 0.00107
Hg9 0.00095 0.00064 -0.00047

Cl19 moved by 0.00074 -0.01498 -0.00001; energy -203253.016403
Cl1 -0.00031 0.00002 0.00099
Cl2 -0.00002 -0.00379 0.00177
Cl3 -0.00136 -0.00566 0.00113
Cl4 0.00075 0.00000 -0.00038
Cl5 0.01017 -0.00629 0.00589
Cl6 -0.00285 -0.00144 -0.00192
Cl7 -0.00691 -0.00827 -0.00863
Cl8 -0.00040 -0.00137 0.00066
Cl9 0.00078 0.00143 0.00067
Cl10 -0.00067 -0.00189 -0.00117
Cl11 -0.00210 -0.00063 0.00017
Cl12 0.00056 -0.00157 -0.00062
Cl13 0.00005 0.00086 -0.00007
Cl14 -0.00024 -0.00002 0.00022
Cl15 -0.00557 -0.00483 -0.00484
Cl16 0.00023 -0.00058 0.00032
Cl17 0.01607 -0.00597 0.00230
Cl18 0.00113 -0.00040 -0.00092
Cl19 -0.00834 0.04423 0.00374
Cl20 0.00076 0.00295 -0.00072
Cl21 0.00045 0.00070 -0.00126
Cl22 -0.00110 -0.00033 0.00321
Cl23 -0.00039 0.00088 -0.00102
Cl24 0.00201 0.00097 0.00007
Cl25 -0.00202 0.00019 0.00056
Cl26 -0.00102 -0.00023 -0.00025
Cl27 -0.00135 0.00128 0.00004
K1 0.00091 -0.00062 0.00018
K2 0.00085 0.00197 -0.00131
K3 -0.00058 -0.00038 0.00036
K4 -0.00024 0.00091 0.00013
Cs1 -0.00154 0.00208 -0.00068
Cs2 -0.00011 -0.00077 0.00026
Cs3 -0.00067 -0.00200 0.00030
Au1 -0.00007 0.00030 0.00071
Au2 0.00070 0.00009 0.00012
Hg1 0.00146 0.00160 0.00184
Hg2 0.00386 -0.01147 -0.00211
Hg3 0.00004 -0.00266 0.00016
Hg4 -0.00397 0.00063 -0.00021
Hg5 0.00025 0.00032 0.00094
Hg6 -0.00001 -0.00178 -0.00168
Hg7 -0.00188 0.00055 0.00074
Hg8 0.00168 0.00029 0.00085
Hg9 0.00100 0.00073 -0.00049

Cl19 moved by -0.00174 -0.00305 0.01458; energy -203253.016517
Cl1 -0.00143 -0.00019 0.00305
Cl2 0.00102 -0.00097 -0.00097
Cl3 -0.00088 -0.00432 0.00042
Cl4 0.00070 0.00007 -0.00018
Cl5 -0.00012 -0.00155 -0.00201
Cl6 -0.00302 -0.00147 -0.00113
Cl7 0.00155 0.00135 -0.00050
Cl8 -0.00021 -0.00132 0.00161
Cl9 0.00252 0.00292 0.01113
Cl10 -0.00048 -0.00166 -0.00001
Cl11 -0.00738 -0.00416 -0.00341
Cl12 0.00006 -0.00145 0.00080
Cl13 0.00043 0.00097 0.00091
Cl14 0.00044 -0.00009 0.00091
Cl15 0.00223 0.00161 0.00273
Cl16 0.00022 -0.00037 0.00101
Cl17 -0.00127 0.00147 -0.00323
Cl18 0.00163 -0.00035 0.00033
Cl19 0.00855 0.00546 -0.02875
Cl20 0.00040 0.00260 0.00016
Cl21 -0.00088 0.00143 0.00065
Cl22 0.00267 -0.00250 0.01044
Cl23 -0.00050 0.00114 -0.00054
Cl24 0.00160 0.00140 0.00036
Cl25 -0.00166 0.00084 0.00085
Cl26 -0.00079 -0.00028 0.00055
Cl27 -0.00702 -0.00050 -0.00147
K1 0.00094 -0.00016 0.00079
K2 0.00017 0.00121 -0.00098
K3 -0.00050 -0.00017 -0.00163
K4 -0.00019 0.00022 -0.00138
Cs1 -0.00082 0.00091 0.00136
Cs2 -0.00014 -0.00102 -0.00193
Cs3 0.00008 -0.00033 0.00349
Au1 0.00006 0.00074 0.00081
Au2 0.00086 -0.00070 -0.00057
Hg1 0.00179 0.00117 -0.00057
Hg2 0.00092 -0.00230 0.00400
Hg3 -0.00016 -0.00141 0.00151
Hg4 -0.00180 0.00172 0.00421
Hg5 -0.00001 -0.00014 -0.00066
Hg6 -0.00087 -0.00053 0.00152
Hg7 -0.00141 0.00095 -0.00084
Hg8 0.00185 -0.00089 0.00000
Hg9 0.00088 0.00067 -0.00286

Cl19 moved by 0.00174 0.00305 -0.01458; energy -203253.016499
Cl1 0.00117 0.00058 -0.00191
Cl2 0.00055 0.00162 0.00053
Cl3 0.00053 0.00106 -0.00054
Cl4 0.00083 0.00066 -0.00055
Cl5 -0.00274 0.00125 0.00137
Cl6 -0.00256 -0.00116 -0.00238
Cl7 -0.00114 -0.00215 0.00030
Cl8 -0.00077 -0.00199 -0.00005
Cl9 -0.00172 -0.00237 -0.01036
Cl10 -0.00076 -0.00199 -0.00170
Cl11 0.00717 0.00304 0.00217
Cl12 0.00093 -0.00162 -0.00162
Cl13 -0.00018 0.00086 -0.00101
Cl14 -0.00046 -0.00037 0.00001
Cl15 -0.00216 -0.00209 0.00008
Cl16 0.00038 -0.00082 -0.00019
Cl17 0.00502 -0.00056 0.00296
Cl18 0.00040 -0.00048 -0.00233
Cl19 -0.00762 -0.00565 0.03005
Cl20 0.00132 0.00343 -0.00189
Cl21 0.00015 -0.00105 -0.00053
Cl22 -0.00690 0.00092 -0.00936
Cl23 -0.00068 0.00096 -0.00174
Cl24 0.00253 0.00061 0.00068
Cl25 -0.00156 0.00065 0.00066
Cl26 -0.00086 0.00007 -0.00061
Cl27 0.00835 0.00236 0.00073
K1 0.00040 0.00128 -0.00168
K2 0.00128 0.00001 -0.00010
K3 -0.00065 -0.00066 0.00235
K4 0.00019 0.00042 -0.00001
Cs1 -0.00145 -0.00061 -0.00214
Cs2 -0.00002 0.00015 0.00143
Cs3 -0.00199 -0.00022 -0.00121
Au1 -0.00037 -0.00033 0.00071
Au2 -0.00070 -0.00116 -0.00074
Hg1 0.00158 0.00214 0.00313
Hg2 0.00180 0.00228 -0.00323
Hg3 0.00276 0.00080 -0.00370
Hg4 -0.00152 -0.00080 -0.00373
Hg5 0.00016 0.00084 0.00188
Hg6 -0.00082 0.00035 -0.00095
Hg7 -0.00204 -0.00071 0.00146
Hg8 0.00114 -0.00029 0.00188
Hg9 0.00107 0.00071 0.00190

Cl20 moved by 0.01500 0.00000 0.00002; energy -203253.016126
Cl1 0.00036 0.00027 0.00006
Cl2 0.00087 0.00009 -0.00050
Cl3 -0.00018 -0.00159 -0.00009
Cl4 0.00079 0.00033 -0.00055
Cl5 -0.00139 -0.00018 -0.00041
Cl6 -0.00141 0.00847 -0.00377
Cl7 0.00014 -0.00041 -0.00022
Cl8 0.00440 -0.00414 0.00359
Cl9 0.00034 0.00024 0.00025
Cl10 -0.00152 -0.00216 -0.00117
Cl11 -0.00001 -0.00051 -0.00066
Cl12 0.00072 -0.00123 -0.00082
Cl13 -0.00082 0.00041 -0.00254
Cl14 -0.00020 -0.00020 0.00017
Cl15 0.00037 -0.00021 0.00149
Cl16 0.00079 -0.00064 0.00041
Cl17 0.00176 0.00043 -0.00030
Cl18 0.00279 -0.00040 -0.00061
Cl19 0.00069 0.00004 0.00022
Cl20 -0.08278 -0.06997 0.01455
Cl21 -0.00067 0.00121 -0.00038
Cl22 0.00026 -0.00024 -0.00039
Cl23 0.00055 -0.00206 -0.00167
Cl24 0.00216 0.00105 0.00042
Cl25 -0.00171 0.00127 0.00158
Cl26 -0.00035 0.00002 0.00022
Cl27 0.00022 0.00092 -0.00064
K1 0.00089 0.00053 -0.00083
K2 -0.00020 0.00078 -0.00095
K3 0.00004 -0.00042 0.00037
K4 0.00017 0.00039 -0.00059
Cs1 -0.00107 0.00022 -0.00034
Cs2 -0.00153 -0.00131 -0.00049
Cs3 -0.00098 -0.00030 0.00139
Au1 0.07013 0.07083 -0.01121
Au2 0.00002 -0.00096 -0.00066
Hg1 0.00521 -0.00128 0.00016
Hg2 0.00127 0.00005 0.00068
Hg3 0.00110 -0.00064 0.00088
Hg4 -0.00193 0.00045 0.00053
Hg5 -0.00054 0.00034 0.00165
Hg6 -0.00086 -0.00005 0.00037
Hg7 -0.00241 0.00018 0.00055
Hg8 0.00279 0.00029 0.00154
Hg9 0.00174 0.00005 -0.00130

Cl20 moved by -0.01500 0.00000 -0.00002; energy -203253.016111
Cl1 -0.00062 0.00012 0.00107
Cl2 0.00071 0.00054 0.00004
Cl3 -0.00017 -0.00160 -0.00004
Cl4 0.00074 0.00039 -0.00018
Cl5 -0.00155 -0.00008 -0.00029
Cl6 -0.00412 -0.01082 0.00023
Cl7 0.00030 -0.00035 0.00009
Cl8 -0.00527 0.00075 -0.00196
Cl9 0.00040 0.00022 0.00020
Cl10 0.00030 -0.00148 -0.00052
Cl11 -0.00008 -0.00054 -0.00052
Cl12 0.00027 -0.00184 -0.00001
Cl13 0.00106 0.00143 0.00245
Cl14 0.00018 -0.00026 0.00076
Cl15 -0.00031 -0.00028 0.00130
Cl16 -0.00020 -0.00055 0.00041
Cl17 0.00205 0.00044 0.00003
Cl18 -0.00077 -0.00043 -0.00139
Cl19 0.00023 -0.00017 0.00106
Cl20 0.08245 0.07226 -0.01549
Cl21 -0.00005 -0.00082 0.00050
Cl22 -0.00440 -0.00142 0.00183
Cl23 -0.00174 0.00424 -0.00060
Cl24 0.00197 0.00096 0.00064
Cl25 -0.00152 0.00021 -0.00011
Cl26 -0.00130 -0.00023 -0.00029
Cl27 0.00096 0.00092 -0.00013
K1 0.00046 0.00058 -0.00006
K2 0.00166 0.00046 -0.00010
K3 -0.00124 -0.00040 0.00031
K4 -0.00017 0.00025 -0.00081
Cs1 -0.00120 0.00008 -0.00044
Cs2 0.00138 0.00044 -0.00001
Cs3 -0.00103 -0.00025 0.00080
Au1 -0.06850 -0.06684 0.01201
Au2 0.00012 -0.00090 -0.00065
Hg1 -0.00182 0.00445 0.00237
Hg2 0.00146 -0.00010 0.00006
Hg3 0.00113 -0.00017 -0.00262
Hg4 -0.00144 0.00058 -0.00001
Hg5 0.00069 0.00037 -0.00043
Hg6 -0.00043 -0.00003 -0.00019
Hg7 -0.00103 0.00004 0.00005
Hg8 0.00016 -0.00148 0.00037
Hg9 0.00027 0.00130 0.00030

Cl20 moved by -0.00074 0.01498 0.00001; energy -203253.015957
Cl1 -0.00004 0.00006 0.00037
Cl2 0.00051 -0.00021 0.00033
Cl3 -0.00017 -0.00159 -0.00005
Cl4 0.00082 0.00034 -0.00031
Cl5 -0.00150 -0.00025 -0.00037
Cl6 0.00774 0.00520 -0.00408
Cl7 0.00020 -0.00040 -0.00004
Cl8 -0.00627 -0.00057 -0.00238
Cl9 0.00033 0.00018 0.00002
Cl10 0.00066 0.00223 0.00149
Cl11 -0.00006 -0.00053 -0.00069
Cl12 0.00005 -0.00146 0.00008
Cl13 -0.00069 -0.00043 -0.00067
Cl14 -0.00031 -0.00011 0.00014
Cl15 0.00028 0.00002 0.00154
Cl16 0.00085 -0.00036 0.00016
Cl17 0.00179 0.00051 -0.00033
Cl18 0.00206 -0.00081 -0.00073
Cl19 0.00066 0.00001 0.00027
Cl20 -0.06859 -0.11132 0.01863
Cl21 0.00019 0.00382 -0.00131
Cl22 -0.00138 -0.00095 -0.00024
Cl23 -0.00480 0.00522 -0.00061
Cl24 0.00214 0.00106 0.00043
Cl25 -0.00092 0.00194 0.00248
Cl26 -0.00055 -0.00013 0.00016
Cl27 0.00049 0.00079 -0.00071
K1 0.00066 -0.00008 0.00014
K2 0.00044 0.00146 -0.00131
K3 -0.00143 0.00126 -0.00081
K4 0.00013 0.00037 -0.00116
Cs1 -0.00110 0.00024 -0.00058
Cs2 -0.00098 -0.00203 -0.00058
Cs3 -0.00101 -0.00023 0.00129
Au1 0.06668 0.09661 -0.01618
Au2 0.00002 -0.00098 -0.00065
Hg1 0.00321 -0.00050 0.00124
Hg2 0.00145 0.00018 0.00034
Hg3 0.00096 0.00014 0.00079
Hg4 -0.00196 0.00016 0.00053
Hg5 -0.00030 0.00011 0.00204
Hg6 -0.00067 0.00006 0.00036
Hg7 -0.00200 0.00029 0.00015
Hg8 0.00095 -0.00079 0.00134
Hg9 0.00148 0.00151 -0.00053

Cl20 moved by 0.00074 -0.01498 -0.00001; energy -203253.015888
Cl1 -0.00022 0.00033 0.00077
Cl2 0.00108 0.00084 -0.00079
Cl3 -0.00017 -0.00161 -0.00008
Cl4 0.00070 0.00039 -0.00041
Cl5 -0.00143 -0.00001 -0.00034
Cl6 -0.01300 -0.00766 0.00051
Cl7 0.00024 -0.00036 -0.00009
Cl8 0.00545 -0.00273 0.00403
Cl9 0.00040 0.00028 0.00044
Cl10 -0.00194 -0.00602 -0.00328
Cl11 -0.00003 -0.00052 -0.00049
Cl12 0.00094 -0.00159 -0.00092
Cl13 0.00094 0.00228 0.00062
Cl14 0.00028 -0.00035 0.00080
Cl15 -0.00022 -0.00051 0.00125
Cl16 -0.00026 -0.00084 0.00066
Cl17 0.00203 0.00035 0.00007
Cl18 -0.00004 -0.00001 -0.00127
Cl19 0.00027 -0.00013 0.00101
Cl20 0.06546 0.11298 -0.01926
Cl21 -0.00094 -0.00351 0.00148
Cl22 -0.00269 -0.00068 0.00163
Cl23 0.00352 -0.00302 -0.00167
Cl24 0.00199 0.00096 0.00062
Cl25 -0.00230 -0.00046 -0.00098
Cl26 -0.00109 -0.00007 -0.00021
Cl27 0.00068 0.00105 -0.00006
K1 0.00069 0.00120 -0.00104
K2 0.00101 -0.00021 0.00025
K3 0.00023 -0.00207 0.00146
K4 -0.00013 0.00026 -0.00023
Cs1 -0.00117 0.00007 -0.00020
Cs2 0.00082 0.00115 0.00008
Cs3 -0.00100 -0.00031 0.00090
Au1 -0.06248 -0.09187 0.01659
Au2 0.00013 -0.00087 -0.00066
Hg1 0.00022 0.00365 0.00129
Hg2 0.00128 -0.00023 0.00039
Hg3 0.00127 -0.00096 -0.00251
Hg4 -0.00140 0.00087 -0.00002
Hg5 0.00045 0.00060 -0.00081
Hg6 -0.00062 -0.00015 -0.00019
Hg7 -0.00145 -0.00007 0.00045
Hg8 0.00199 -0.00026 0.00066
Hg9 0.00049 -0.00017 -0.00045

Cl20 moved by -0.00174 -0.00305 0.01458; energy -203253.016416
Cl1 -0.00054 0.00007 0.00127
Cl2 0.00064 0.00076 -0.00004
Cl3 -0.00020 -0.00160 0.00014
Cl4 0.00066 0.00049 -0.00010
Cl5 -0.00137 -0.00003 -0.00005
Cl6 -0.00652 -0.00538 -0.00757
Cl7 0.00028 -0.00032 0.00027
Cl8 0.00116 -0.00277 0.00025
Cl9 0.00051 0.00027 0.00082
Cl10 -0.00041 -0.00186 -0.00133
Cl11 0.00002 -0.00050 -0.00021
Cl12 0.00049 -0.00112 -0.00074
Cl13 -0.00173 0.00146 0.00556
Cl14 -0.00002 -0.00036 0.00065
Cl15 -0.00013 -0.00032 0.00134
Cl16 0.00028 -0.00076 0.00037
Cl17 0.00205 0.00043 0.00018
Cl18 0.00026 -0.00033 -0.00144
Cl19 -0.00011 -0.00026 0.00170
Cl20 0.03926 0.05354 -0.02669
Cl21 -0.00056 -0.00149 0.00052
Cl22 -0.00477 -0.00143 0.00120
Cl23 -0.00069 0.00110 -0.00226
Cl24 0.00200 0.00097 0.00076
Cl25 -0.00146 0.00069 0.00040
Cl26 -0.00065 0.00002 0.00013
Cl27 0.00131 0.00083 0.00095
K1 0.00047 0.00092 -0.00065
K2 0.00096 0.00021 0.00008
K3 0.00021 -0.00142 0.00278
K4 -0.00011 -0.00011 -0.00097
Cs1 -0.00123 -0.00007 -0.00088
Cs2 0.00047 0.00013 0.00054
Cs3 -0.00098 -0.00013 0.00025
Au1 -0.03355 -0.04468 0.02157
Au2 0.00008 -0.00084 -0.00059
Hg1 0.00057 0.00271 0.00325
Hg2 0.00141 -0.00023 -0.00042
Hg3 0.00268 0.00039 -0.00291
Hg4 -0.00147 0.00056 -0.00022
Hg5 0.00033 0.00053 0.00021
Hg6 -0.00056 -0.00018 -0.00092
Hg7 -0.00174 -0.00014 -0.00013
Hg8 0.00123 -0.00085 0.00203
Hg9 0.00149 0.00109 0.00090

Cl20 moved by 0.00174 0.00305 -0.01458; energy -203253.016462
Cl1 0.00028 0.00032 -0.00013
Cl2 0.00095 -0.00012 -0.00042
Cl3 -0.00015 -0.00160 -0.00026
Cl4 0.00087 0.00023 -0.00062
Cl5 -0.00156 -0.00023 -0.00066
Cl6 0.00100 0.00282 0.00414
Cl7 0.00016 -0.00044 -0.00040
Cl8 -0.00216 -0.00054 0.00127
Cl9 0.00022 0.00018 -0.00035
Cl10 -0.00082 -0.00178 -0.00037
Cl11 -0.00010 -0.00056 -0.00096
Cl12 0.00050 -0.00195 -0.00008
Cl13 0.00205 0.00038 -0.00583
Cl14 0.00000 -0.00009 0.00029
Cl15 0.00019 -0.00017 0.00144
Cl16 0.00031 -0.00044 0.00045
Cl17 0.00177 0.00043 -0.00045
Cl18 0.00176 -0.00050 -0.00056
Cl19 0.00103 0.00012 -0.00041
Cl20 -0.03812 -0.04835 0.02471
Cl21 -0.00017 0.00183 -0.00038
Cl22 0.00060 -0.00023 0.00021
Cl23 -0.00047 0.00098 -0.00004
Cl24 0.00213 0.00105 0.00030
Cl25 -0.00177 0.00080 0.00108
Cl26 -0.00099 -0.00023 -0.00017
Cl27 -0.00011 0.00100 -0.00169
K1 0.00088 0.00020 -0.00023
K2 0.00050 0.00103 -0.00113
K3 -0.00148 0.00067 -0.00220
K4 0.00011 0.00075 -0.00044
Cs1 -0.00105 0.00036 0.00009
Cs2 -0.00062 -0.00100 -0.00102
Cs3 -0.00103 -0.00042 0.00194
Au1 0.03384 0.04585 -0.01962
Au2 0.00007 -0.00101 -0.00072
Hg1 0.00278 0.00060 -0.00066
Hg2 0.00132 0.00017 0.00115
Hg3 -0.00042 -0.00119 0.00121
Hg4 -0.00190 0.00047 0.00074
Hg5 -0.00018 0.00018 0.00099
Hg6 -0.00073 0.00010 0.00109
Hg7 -0.00172 0.00037 0.00072
Hg8 0.00175 -0.00034 -0.00010
Hg9 0.00048 0.00027 -0.00189

Cl21 moved by 0.01500 0.00000 0.00002; energy -203253.016537
Cl1 0.00004 0.00017 0.00018
Cl2 0.00025 0.00074 0.00012
Cl3 0.00004 -0.00141 -0.00054
Cl4 0.00056 0.00037 -0.00079
Cl5 -0.00112 -0.00016 -0.00029
Cl6 -0.00250 -0.00151 -0.00191
Cl7 0.00006 -0.00049 -0.00036
Cl8 0.00595 0.00175 0.00104
Cl9 0.00031 0.00016 -0.00015
Cl10 -0.00266 -0.00313 -0.00488
Cl11 0.00006 -0.00058 -0.00059
Cl12 0.00194 -0.00148 -0.00155
Cl13 0.00008 0.00098 -0.00031
Cl14 0.00001 -0.00030 0.00022
Cl15 0.00748 0.00157 0.00155
Cl16 0.00017 -0.00052 0.00042
Cl17 -0.00192 0.00062 -0.00268
Cl18 0.00147 -0.00030 -0.00109
Cl19 0.00077 -0.00086 -0.00002
Cl20 0.00054 0.00356 -0.00099
Cl21 -0.02644 0.00270 0.00230
Cl22 0.00199 -0.00390 0.00181
Cl23 -0.00127 0.00213 0.00000
Cl24 0.00221 0.00108 0.00034
Cl25 0.00341 -0.00367 0.00323
Cl26 -0.00082 -0.00013 -0.00018
Cl27 -0.00085 0.00127 -0.00027
K1 0.00448 0.00118 0.00064
K2 -0.00024 0.00028 -0.00108
K3 -0.00043 -0.00036 0.00050
K4 0.00002 0.00021 0.00007
Cs1 -0.00089 0.00003 -0.00071
Cs2 0.00186 -0.00052 0.00059
Cs3 -0.00089 -0.00008 0.00167
Au1 -0.00022 0.00027 0.00092
Au2 -0.00008 -0.00119 -0.00068
Hg1 0.00235 0.00164 0.00184
Hg2 0.00109 0.00027 0.00083
Hg3 0.00240 -0.00028 -0.00155
Hg4 0.00029 0.00048 0.00024
Hg5 -0.00012 0.00049 0.00104
Hg6 -0.00103 0.00006 0.00087
Hg7 -0.00196 0.00007 0.00111
Hg8 0.00299 -0.00153 -0.00102
Hg9 0.00064 0.00031 0.00008

Cl21 moved by -0.01500 0.00000 -0.00002; energy -203253.016549
Cl1 -0.00029 0.00022 0.00095
Cl2 0.00135 -0.00011 -0.00060
Cl3 -0.00039 -0.00178 0.00042
Cl4 0.00096 0.00035 0.00006
Cl5 -0.00181 -0.00010 -0.00042
Cl6 -0.00308 -0.00113 -0.00160
Cl7 0.00038 -0.00027 0.00022
Cl8 -0.00679 -0.00496 0.00051
Cl9 0.00043 0.00030 0.00061
Cl10 0.00139 -0.00053 0.00315
Cl11 -0.00014 -0.00047 -0.00058
Cl12 -0.00096 -0.00159 0.00072
Cl13 0.00017 0.00086 0.00022
Cl14 -0.00004 -0.00016 0.00071
Cl15 -0.00756 -0.00211 0.00125
Cl16 0.00043 -0.00068 0.00041
Cl17 0.00575 0.00025 0.00237
Cl18 0.00057 -0.00052 -0.00091
Cl19 0.00016 0.00073 0.00130
Cl20 0.00116 0.00247 -0.00073
Cl21 0.02557 -0.00241 -0.00230
Cl22 -0.00611 0.00233 -0.00042
Cl23 0.00014 -0.00001 -0.00225
Cl24 0.00192 0.00093 0.00071
Cl25 -0.00662 0.00509 -0.00174
Cl26 -0.00082 -0.00008 0.00012
Cl27 0.00200 0.00056 -0.00053
K1 -0.00280 -0.00003 -0.00132
K2 0.00167 0.00096 0.00002
K3 -0.00073 -0.00048 0.00022
K4 -0.00002 0.00043 -0.00147
Cs1 -0.00138 0.00028 -0.00007
Cs2 -0.00217 -0.00034 -0.00122
Cs3 -0.00112 -0.00047 0.00053
Au1 -0.00007 0.00014 0.00059
Au2 0.00022 -0.00066 -0.00064
Hg1 0.00111 0.00168 0.00056
Hg2 0.00164 -0.00033 -0.00009
Hg3 -0.00015 -0.00051 -0.00015
Hg4 -0.00374 0.00051 0.00048
Hg5 0.00027 0.00022 0.00017
Hg6 -0.00027 -0.00014 -0.00069
Hg7 -0.00150 0.00016 -0.00050
Hg8 -0.00003 0.00034 0.00292
Hg9 0.00131 0.00105 -0.00104

Cl21 moved by -0.00074 0.01498 0.00001; energy -203253.016448
Cl1 -0.00019 0.00024 0.00077
Cl2 0.00179 0.00492 -0.00258
Cl3 -0.00014 -0.00161 -0.00012
Cl4 0.00069 0.00035 -0.00042
Cl5 -0.00117 0.00032 -0.00023
Cl6 -0.00260 -0.00131 -0.00121
Cl7 0.00010 -0.00025 -0.00023
Cl8 0.00167 -0.00141 0.00005
Cl9 0.00043 0.00030 0.00054
Cl10 -0.00108 -0.00304 -0.00120
Cl11 -0.00008 -0.00070 -0.00049
Cl12 0.00072 -0.00131 -0.00092
Cl13 0.00032 0.00105 0.00017
Cl14 0.00007 -0.00025 0.00056
Cl15 0.00120 -0.00073 0.00098
Cl16 0.00045 -0.00082 0.00064
Cl17 0.00109 -0.00037 -0.00244
Cl18 0.00115 0.00003 -0.00092
Cl19 -0.00025 -0.00056 0.00176
Cl20 0.00190 0.00672 -0.00169
Cl21 0.00340 -0.03855 -0.00149
Cl22 -0.01007 0.00352 -0.00123
Cl23 0.00677 0.00801 0.00623
Cl24 0.00206 0.00109 0.00062
Cl25 -0.01301 0.00676 -0.00375
Cl26 -0.00076 -0.00005 -0.00002
Cl27 0.00515 0.00494 0.00490
K1 -0.00010 0.00287 -0.00065
K2 0.00104 -0.00116 -0.00017
K3 -0.00032 -0.00096 -0.00042
K4 0.00001 0.00030 -0.00068
Cs1 -0.00118 -0.00073 0.00028
Cs2 -0.00025 0.00106 0.00047
Cs3 -0.00099 -0.00009 0.00066
Au1 -0.00085 -0.00072 -0.00007
Au2 0.00006 -0.00095 -0.00063
Hg1 0.00075 0.00307 0.00342
Hg2 0.00116 -0.00082 0.00048
Hg3 0.00249 -0.00313 -0.00199
Hg4 0.00024 0.00317 -0.00145
Hg5 -0.00008 0.00043 0.00027
Hg6 -0.00047 -0.00002 -0.00044
Hg7 -0.00177 0.00004 0.00034
Hg8 -0.00042 0.01011 0.00324
Hg9 0.00107 0.00026 -0.00095

Cl21 moved by 0.00074 -0.01498 -0.00001; energy -203253.016435
Cl1 -0.00007 0.00015 0.00036
Cl2 -0.00022 -0.00430 0.00215
Cl3 -0.00021 -0.00159 -0.00001
Cl4 0.00083 0.00038 -0.00030
Cl5 -0.00175 -0.00058 -0.00047
Cl6 -0.00298 -0.00131 -0.00230
Cl7 0.00034 -0.00050 0.00010
Cl8 -0.00268 -0.00194 0.00150
Cl9 0.00031 0.00016 -0.00008
Cl10 -0.00014 -0.00060 -0.00045
Cl11 0.00000 -0.00035 -0.00069
Cl12 0.00026 -0.00176 0.00011
Cl13 -0.00008 0.00078 -0.00027
Cl14 -0.00010 -0.00020 0.00038
Cl15 -0.00109 0.00026 0.00181
Cl16 0.00015 -0.00037 0.00018
Cl17 0.00271 0.00126 0.00211
Cl18 0.00087 -0.00087 -0.00108
Cl19 0.00117 0.00041 -0.00047
Cl20 -0.00016 -0.00065 -0.00008
Cl21 -0.00427 0.04024 0.00171
Cl22 0.00576 -0.00508 0.00256
Cl23 -0.00815 -0.00606 -0.00872
Cl24 0.00207 0.00092 0.00044
Cl25 0.01009 -0.00537 0.00537
Cl26 -0.00089 -0.00016 -0.00004
Cl27 -0.00385 -0.00302 -0.00553
K1 0.00146 -0.00174 -0.00022
K2 0.00041 0.00239 -0.00089
K3 -0.00084 0.00013 0.00116
K4 0.00000 0.00034 -0.00073
Cs1 -0.00109 0.00101 -0.00108
Cs2 0.00007 -0.00194 -0.00097
Cs3 -0.00102 -0.00045 0.00153
Au1 0.00052 0.00113 0.00160
Au2 0.00009 -0.00091 -0.00068
Hg1 0.00265 0.00026 -0.00091
Hg2 0.00157 0.00077 0.00023
Hg3 -0.00032 0.00259 0.00041
Hg4 -0.00368 -0.00215 0.00207
Hg5 0.00022 0.00028 0.00095
Hg6 -0.00083 -0.00005 0.00062
Hg7 -0.00168 0.00019 0.00026
Hg8 0.00367 -0.01281 -0.00161
Hg9 0.00087 0.00113 0.00000

Cl21 moved by -0.00174 -0.00305 0.01458; energy -203253.016490
Cl1 -0.00049 0.00028 0.00170
Cl2 0.00101 -0.00140 -0.00090
Cl3 -0.00055 -0.00202 0.00083
Cl4 0.00134 0.00039 0.00083
Cl5 -0.00164 -0.00011 -0.00042
Cl6 -0.00316 -0.00102 -0.00193
Cl7 0.00033 -0.00023 0.00053
Cl8 -0.00656 -0.00475 -0.00145
Cl9 0.00052 0.00039 0.00111
Cl10 0.00120 0.00072 0.00819
Cl11 0.00032 -0.00018 0.00032
Cl12 -0.00095 -0.00194 0.00211
Cl13 0.00018 0.00075 0.00051
Cl14 -0.00007 0.00000 0.00106
Cl15 -0.00685 -0.00186 -0.00011
Cl16 0.00074 -0.00045 0.00083
Cl17 0.00699 -0.00135 0.01228
Cl18 0.00097 -0.00066 -0.00071
Cl19 0.00000 0.00140 0.00128
Cl20 0.00026 0.00085 -0.00058
Cl21 0.00449 0.00649 -0.03219
Cl22 -0.00372 -0.00052 -0.00141
Cl23 0.00092 0.00272 -0.00150
Cl24 0.00183 0.00087 0.00114
Cl25 -0.00109 -0.00032 -0.00127
Cl26 -0.00061 -0.00006 0.00085
Cl27 0.00196 0.00242 0.00024
K1 0.00256 -0.00002 0.00307
K2 0.00094 0.00131 0.00097
K3 -0.00073 -0.00055 -0.00031
K4 0.00002 0.00057 -0.00252
Cs1 -0.00172 0.00087 -0.00082
Cs2 0.00095 -0.00054 0.00198
Cs3 -0.00109 -0.00088 -0.00056
Au1 0.00054 0.00043 0.00089
Au2 0.00029 -0.00039 -0.00060
Hg1 0.00274 0.00144 0.00156
Hg2 0.00175 -0.00046 -0.00041
Hg3 0.00103 0.00053 0.00240
Hg4 -0.00439 -0.00078 0.00407
Hg5 -0.00003 -0.00016 -0.00055
Hg6 -0.00061 -0.00049 -0.00176
Hg7 -0.00176 0.00014 -0.00195
Hg8 0.00098 -0.00289 0.00477
Hg9 0.00117 0.00147 -0.00160

Cl21 moved by 0.00174 0.00305 -0.01458; energy -203253.016490
Cl1 0.00023 0.00011 -0.00056
Cl2 0.00059 0.00201 0.00042
Cl3 0.00020 -0.00118 -0.00095
Cl4 0.00019 0.00034 -0.00155
Cl5 -0.00130 -0.00016 -0.00030
Cl6 -0.00242 -0.00162 -0.00157
Cl7 0.00011 -0.00053 -0.00067
Cl8 0.00569 0.00150 0.00307
Cl9 0.00021 0.00007 -0.00065
Cl10 -0.00249 -0.00447 -0.01018
Cl11 -0.00040 -0.00087 -0.00150
Cl12 0.00194 -0.00113 -0.00294
Cl13 0.00007 0.00109 -0.00060
Cl14 0.00005 -0.00046 -0.00013
Cl15 0.00680 0.00135 0.00286
Cl16 -0.00014 -0.00075 0.00000
Cl17 -0.00301 0.00216 -0.01217
Cl18 0.00107 -0.00017 -0.00129
Cl19 0.00093 -0.00152 0.00000
Cl20 0.00146 0.00524 -0.00116
Cl21 -0.00511 -0.00603 0.03203
Cl22 -0.00031 -0.00114 0.00280
Cl23 -0.00206 -0.00058 -0.00073
Cl24 0.00230 0.00115 -0.00009
Cl25 -0.00221 0.00185 0.00272
Cl26 -0.00104 -0.00015 -0.00090
Cl27 -0.00079 -0.00058 -0.00104
K1 -0.00112 0.00115 -0.00392
K2 0.00050 -0.00006 -0.00203
K3 -0.00042 -0.00029 0.00103
K4 -0.00002 0.00007 0.00113
Cs1 -0.00056 -0.00056 0.00005
Cs2 -0.00121 -0.00034 -0.00256
Cs3 -0.00092 0.00032 0.00275
Au1 -0.00085 -0.00001 0.00063
Au2 -0.00014 -0.00146 -0.00071
Hg1 0.00088 0.00193 0.00072
Hg2 0.00098 0.00040 0.00116
Hg3 0.00118 -0.00127 -0.00410
Hg4 0.00058 0.00164 -0.00307
Hg5 0.00017 0.00087 0.00177
Hg6 -0.00069 0.00041 0.00194
Hg7 -0.00169 0.00008 0.00255
Hg8 0.00201 0.00169 -0.00289
Hg9 0.00077 -0.00011 0.00062

Cl22 moved by 0.01500 0.00000 0.00002; energy -203253.015671
Cl1 -0.00041 0.00014 0.00141
Cl2 -0.00043 0.00740 0.00197
Cl3 -0.00030 -0.00179 0.00006
Cl4 0.00092 0.00038 -0.00006
Cl5 -0.00106 -0.00152 -0.00322
Cl6 -0.00238 -0.00102 -0.00163
Cl7 0.00018 -0.00026 0.00025
Cl8 0.00524 0.00108 0.00422
Cl9 0.00043 0.00034 0.00081
Cl10 -0.00044 -0.00164 -0.00075
Cl11 -0.00018 -0.00066 -0.00050
Cl12 0.00034 -0.00134 0.00014
Cl13 0.00027 0.00091 -0.00011
Cl14 0.00013 -0.00018 0.00062
Cl15 -0.00114 0.00061 0.00037
Cl16 0.00032 -0.00045 0.00064
Cl17 0.00231 0.00061 0.00030
Cl18 0.00319 -0.00069 0.00158
Cl19 -0.00225 -0.00114 0.00502
Cl20 0.00320 0.00380 -0.00320
Cl21 0.00370 -0.00757 -0.00283
Cl22 -0.14118 -0.00390 -0.07787
Cl23 -0.00174 0.00070 -0.00198
Cl24 0.00208 0.00104 0.00060
Cl25 -0.00035 0.00032 0.00088
Cl26 -0.00086 -0.00009 0.00023
Cl27 -0.00551 0.00070 0.00032
K1 -0.00090 0.00015 0.00014
K2 0.00282 -0.00296 0.00017
K3 -0.00027 -0.00036 0.00026
K4 -0.00002 0.00030 -0.00097
Cs1 -0.00159 -0.00005 -0.00073
Cs2 0.00019 -0.00217 -0.00156
Cs3 -0.00112 -0.00024 0.00051
Au1 -0.00051 -0.00058 0.00040
Au2 0.00020 -0.00086 -0.00064
Hg1 0.00008 0.00100 0.00105
Hg2 0.00319 -0.00026 0.00043
Hg3 0.13492 0.00879 0.07287
Hg4 0.00014 -0.00005 0.00043
Hg5 -0.00009 0.00028 0.00029
Hg6 -0.00002 -0.00003 -0.00087
Hg7 -0.00174 0.00007 -0.00029
Hg8 0.00104 0.00078 0.00249
Hg9 -0.00038 0.00040 -0.00123

Cl22 moved by -0.01500 0.00000 -0.00002; energy -203253.015765
Cl1 0.00015 0.00025 -0.00029
Cl2 0.00200 -0.00676 -0.00243
Cl3 -0.00005 -0.00141 -0.00019
Cl4 0.00061 0.00035 -0.00066
Cl5 -0.00186 0.00128 0.00257
Cl6 -0.00320 -0.00161 -0.00188
Cl7 0.00026 -0.00050 -0.00039
Cl8 -0.00644 -0.00450 -0.00280
Cl9 0.00030 0.00011 -0.00035
Cl10 -0.00081 -0.00202 -0.00097
Cl11 0.00010 -0.00039 -0.00067
Cl12 0.00066 -0.00173 -0.00098
Cl13 -0.00002 0.00092 0.00002
Cl14 -0.00016 -0.00028 0.00031
Cl15 0.00122 -0.00109 0.00242
Cl16 0.00028 -0.00074 0.00019
Cl17 0.00150 0.00025 -0.00058
Cl18 -0.00116 -0.00013 -0.00361
Cl19 0.00318 0.00100 -0.00376
Cl20 -0.00146 0.00226 0.00144
Cl21 -0.00441 0.00789 0.00294
Cl22 0.13058 0.00153 0.07416
Cl23 0.00057 0.00139 -0.00030
Cl24 0.00205 0.00097 0.00046
Cl25 -0.00288 0.00117 0.00061
Cl26 -0.00078 -0.00012 -0.00029
Cl27 0.00685 0.00116 -0.00088
K1 0.00226 0.00098 -0.00103
K2 -0.00143 0.00435 -0.00125
K3 -0.00089 -0.00048 0.00047
K4 0.00002 0.00035 -0.00042
Cs1 -0.00068 0.00034 -0.00006
Cs2 -0.00038 0.00134 0.00111
Cs3 -0.00088 -0.00031 0.00168
Au1 0.00021 0.00099 0.00111
Au2 -0.00005 -0.00100 -0.00067
Hg1 0.00330 0.00232 0.00154
Hg2 -0.00049 0.00022 0.00031
Hg3 -0.12609 -0.00901 -0.06957
Hg4 -0.00351 0.00107 0.00010
Hg5 0.00023 0.00043 0.00093
Hg6 -0.00128 -0.00005 0.00106
Hg7 -0.00171 0.00016 0.00090
Hg8 0.00197 -0.00195 -0.00059
Hg9 0.00234 0.00097 0.00028

Cl22 moved by -0.00074 0.01498 0.00001; energy -203253.016493
Cl1 -0.00005 0.00024 0.00044
Cl2 0.00214 0.00671 0.00273
Cl3 -0.00017 -0.00151 -0.00004
Cl4 0.00077 0.00038 -0.00030
Cl5 -0.00245 0.00059 0.00150
Cl6 -0.00281 -0.00111 -0.00192
Cl7 0.00025 -0.00048 0.00012
Cl8 0.00046 -0.00166 0.00119
Cl9 0.00034 0.00019 0.00009
Cl10 -0.00067 -0.00173 -0.00070
Cl11 0.00006 -0.00051 -0.00057
Cl12 0.00062 -0.00172 -0.00026
Cl13 0.00010 0.00087 -0.00011
Cl14 0.00000 -0.00022 0.00049
Cl15 0.00025 0.00246 0.00057
Cl16 0.00035 -0.00031 0.00074
Cl17 0.00213 0.00087 -0.00003
Cl18 0.00036 -0.00043 -0.00185
Cl19 0.00083 -0.00049 -0.00144
Cl20 0.00133 0.00287 -0.00131
Cl21 -0.00365 0.00472 0.00102
Cl22 0.00248 -0.03193 -0.01006
Cl23 -0.00008 0.00212 -0.00143
Cl24 0.00204 0.00098 0.00066
Cl25 -0.00202 0.00121 0.00054
Cl26 -0.00078 -0.00014 0.00014
Cl27 0.00058 -0.00317 -0.00062
K1 0.00056 0.00059 -0.00021
K2 -0.00481 0.01096 -0.00127
K3 -0.00056 -0.00042 0.00055
K4 0.00001 0.00032 -0.00081
Cs1 -0.00130 0.00008 -0.00056
Cs2 -0.00039 0.00590 0.00689
Cs3 -0.00094 -0.00025 0.00112
Au1 -0.00011 0.00009 0.00077
Au2 0.00003 -0.00093 -0.00064
Hg1 0.00211 0.00189 0.00098
Hg2 0.00122 0.00066 -0.00083
Hg3 0.00366 0.00536 0.00109
Hg4 -0.00085 -0.00153 0.00128
Hg5 -0.00013 0.00024 0.00052
Hg6 -0.00088 -0.00006 0.00031
Hg7 -0.00178 0.00012 0.00011
Hg8 0.00067 -0.00276 0.00143
Hg9 0.00109 0.00092 -0.00031

Cl22 moved by 0.00074 -0.01498 -0.00001; energy -203253.016516
Cl1 -0.00021 0.00015 0.00068
Cl2 -0.00049 -0.00605 -0.00313
Cl3 -0.00018 -0.00169 -0.00009
Cl4 0.00075 0.00034 -0.00042
Cl5 -0.00049 -0.00085 -0.00218
Cl6 -0.00277 -0.00153 -0.00159
Cl7 0.00019 -0.00028 -0.00025
Cl8 -0.00145 -0.00164 0.00035
Cl9 0.00039 0.00026 0.00036
Cl10 -0.00057 -0.00192 -0.00101
Cl11 -0.00014 -0.00054 -0.00060
Cl12 0.00036 -0.00135 -0.00057
Cl13 0.00015 0.00097 0.00002
Cl14 -0.00002 -0.00024 0.00045
Cl15 -0.00020 -0.00304 0.00225
Cl16 0.00024 -0.00089 0.00008
Cl17 0.00169 0.00000 -0.00024
Cl18 0.00167 -0.00040 -0.00016
Cl19 0.00013 0.00039 0.00266
Cl20 0.00037 0.00316 -0.00040
Cl21 0.00297 -0.00433 -0.00089
Cl22 -0.00542 0.03005 0.01223
Cl23 -0.00109 0.00000 -0.00087
Cl24 0.00210 0.00104 0.00039
Cl25 -0.00121 0.00028 0.00095
Cl26 -0.00086 -0.00007 -0.00020
Cl27 0.00072 0.00501 -0.00010
K1 0.00079 0.00052 -0.00068
K2 0.00588 -0.00919 0.00013
K3 -0.00060 -0.00042 0.00018
K4 -0.00001 0.00032 -0.00058
Cs1 -0.00097 0.00023 -0.00023
Cs2 0.00022 -0.00695 -0.00768
Cs3 -0.00106 -0.00030 0.00108
Au1 -0.00019 0.00033 0.00075
Au2 0.00012 -0.00093 -0.00067
Hg1 0.00126 0.00141 0.00159
Hg2 0.00151 -0.00070 0.00156
Hg3 -0.00237 -0.00629 -0.00332
Hg4 -0.00253 0.00255 -0.00077
Hg5 0.00028 0.00047 0.00071
Hg6 -0.00043 -0.00002 -0.00012
Hg7 -0.00167 0.00011 0.00050
Hg8 0.00232 0.00157 0.00046
Hg9 0.00086 0.00045 -0.00064

Cl22 moved by -0.00174 -0.00305 0.01458; energy -203253.016422
Cl1 -0.00056 0.00014 0.00165
Cl2 0.00125 0.00470 -0.00043
Cl3 -0.00032 -0.00181 0.00018
Cl4 0.00086 0.00040 0.00005
Cl5 -0.00301 0.00151 0.00128
Cl6 -0.00284 -0.00157 -0.00172
Cl7 0.00042 -0.00013 0.00031
Cl8 0.00102 -0.00068 0.00151
Cl9 0.00052 0.00043 0.00131
Cl10 -0.00066 -0.00173 -0.00071
Cl11 -0.00046 -0.00071 -0.00049
Cl12 0.00037 -0.00143 0.00026
Cl13 0.00030 0.00102 0.00040
Cl14 0.00016 -0.00020 0.00077
Cl15 -0.00077 -0.00153 0.00081
Cl16 0.00036 -0.00033 0.00096
Cl17 0.00236 0.00046 -0.00008
Cl18 0.00331 -0.00075 0.00191
Cl19 -0.00137 -0.00239 0.00970
Cl20 -0.00059 0.00199 -0.00032
Cl21 0.00087 -0.00152 -0.00211
Cl22 -0.06008 -0.00864 -0.05346
Cl23 -0.00128 0.00039 -0.00164
Cl24 0.00188 0.00099 0.00086
Cl25 -0.00141 0.00055 0.00025
Cl26 -0.00069 -0.00004 0.00052
Cl27 -0.00164 0.00142 -0.00516
K1 0.00070 0.00064 0.00027
K2 0.00181 -0.00080 0.00021
K3 -0.00052 -0.00024 -0.00035
K4 -0.00006 0.00023 -0.00127
Cs1 -0.00121 0.00004 -0.00051
Cs2 0.00015 0.00516 0.00525
Cs3 -0.00137 -0.00024 0.00038
Au1 -0.00003 0.00089 0.00086
Au2 0.00019 -0.00075 -0.00063
Hg1 0.00129 0.00109 0.00116
Hg2 0.00152 -0.00155 -0.00059
Hg3 0.06073 0.00301 0.03883
Hg4 -0.00193 0.00126 0.00111
Hg5 -0.00013 0.00018 -0.00017
Hg6 0.00055 0.00008 -0.00180
Hg7 -0.00173 0.00003 -0.00073
Hg8 0.00165 0.00010 0.00289
Hg9 0.00039 0.00030 -0.00155

Cl22 moved by 0.00174 0.00305 -0.01458; energy -203253.016388
Cl1 0.00030 0.00025 -0.00053
Cl2 0.00033 -0.00411 -0.00005
Cl3 -0.00003 -0.00139 -0.00031
Cl4 0.00066 0.00033 -0.00077
Cl5 0.00004 -0.00173 -0.00196
Cl6 -0.00274 -0.00106 -0.00179
Cl7 0.00002 -0.00063 -0.00045
Cl8 -0.00200 -0.00264 0.00004
Cl9 0.00021 0.00002 -0.00086
Cl10 -0.00057 -0.00193 -0.00100
Cl11 0.00037 -0.00034 -0.00070
Cl12 0.00062 -0.00164 -0.00109
Cl13 -0.00006 0.00082 -0.00050
Cl14 -0.00018 -0.00026 0.00016
Cl15 0.00084 0.00102 0.00198
Cl16 0.00023 -0.00086 -0.00015
Cl17 0.00145 0.00040 -0.00020
Cl18 -0.00134 -0.00006 -0.00401
Cl19 0.00231 0.00223 -0.00827
Cl20 0.00234 0.00406 -0.00142
Cl21 -0.00163 0.00195 0.00225
Cl22 0.05477 0.00698 0.05489
Cl23 0.00011 0.00173 -0.00064
Cl24 0.00225 0.00103 0.00019
Cl25 -0.00182 0.00094 0.00124
Cl26 -0.00096 -0.00017 -0.00057
Cl27 0.00297 0.00045 0.00437
K1 0.00064 0.00047 -0.00115
K2 -0.00036 0.00200 -0.00126
K3 -0.00064 -0.00060 0.00108
K4 0.00006 0.00041 -0.00012
Cs1 -0.00106 0.00026 -0.00027
Cs2 -0.00034 -0.00624 -0.00588
Cs3 -0.00064 -0.00031 0.00182
Au1 -0.00027 -0.00048 0.00065
Au2 -0.00004 -0.00110 -0.00068
Hg1 0.00208 0.00222 0.00141
Hg2 0.00121 0.00150 0.00134
Hg3 -0.05734 -0.00362 -0.04053
Hg4 -0.00144 -0.00023 -0.00058
Hg5 0.00028 0.00052 0.00139
Hg6 -0.00184 -0.00016 0.00199
Hg7 -0.00172 0.00020 0.00134
Hg8 0.00135 -0.00130 -0.00100
Hg9 0.00156 0.00108 0.00060

Cl23 moved by 0.01500 0.00000 0.00002; energy -203253.015899
Cl1 -0.00006 0.00041 0.00087
Cl2 -0.00213 -0.00102 0.00467
Cl3 -0.00025 -0.00161 -0.00001
Cl4 0.00089 0.00040 -0.00023
Cl5 -0.00195 -0.00014 -0.00081
Cl6 -0.00091 -0.00034 -0.00190
Cl7 0.00032 -0.00041 0.00037
Cl8 0.00018 -0.00165 0.00082
Cl9 0.00035 0.00027 0.00041
Cl10 0.00043 0.00048 -0.00307
Cl11 0.00002 -0.00051 -0.00049
Cl12 0.00094 -0.00138 -0.00033
Cl13 -0.00027 0.00057 -0.00073
Cl14 0.00028 -0.00015 0.00047
Cl15 -0.00010 -0.00088 0.00002
Cl16 0.00172 -0.00135 0.00280
Cl17 0.00195 0.00045 0.00016
Cl18 0.00657 0.00190 0.00201
Cl19 0.00032 -0.00027 0.00068
Cl20 0.00200 -0.00113 -0.00170
Cl21 -0.00108 0.00765 0.00306
Cl22 -0.00319 -0.00037 -0.00006
Cl23 -0.11194 -0.01372 -0.06221
Cl24 0.00205 0.00098 0.00081
Cl25 -0.00917 0.00157 -0.00006
Cl26 -0.00090 -0.00014 0.00018
Cl27 0.00086 0.00109 -0.00003
K1 0.00011 0.00052 -0.00065
K2 0.00670 0.00310 -0.00476
K3 0.00087 -0.00224 -0.00202
K4 0.00006 0.00041 -0.00066
Cs1 -0.00133 0.00011 -0.00065
Cs2 0.00047 -0.00074 0.00008
Cs3 -0.00106 -0.00029 0.00096
Au1 0.00517 -0.00353 -0.00292
Au2 0.00013 -0.00084 -0.00068
Hg1 0.00043 0.00205 0.00188
Hg2 0.00212 0.00036 -0.00023
Hg3 0.00234 -0.00083 -0.00099
Hg4 -0.00008 0.00065 0.00029
Hg5 -0.00144 0.00006 0.00043
Hg6 -0.00061 -0.00009 -0.00016
Hg7 -0.00190 0.00010 -0.00001
Hg8 0.10248 0.00883 0.06508
Hg9 -0.00137 0.00169 -0.00067

Cl23 moved by -0.01500 0.00000 -0.00002; energy -203253.015937
Cl1 -0.00019 -0.00002 0.00026
Cl2 0.00372 0.00166 -0.00517
Cl3 -0.00010 -0.00159 -0.00011
Cl4 0.00064 0.00033 -0.00049
Cl5 -0.00097 -0.00012 0.00011
Cl6 -0.00469 -0.00229 -0.00162
Cl7 0.00012 -0.00034 -0.00051
Cl8 -0.00117 -0.00166 0.00074
Cl9 0.00039 0.00018 0.00005
Cl10 -0.00166 -0.00409 0.00133
Cl11 -0.00011 -0.00054 -0.00068
Cl12 0.00004 -0.00169 -0.00050
Cl13 0.00051 0.00127 0.00063
Cl14 -0.00030 -0.00031 0.00046
Cl15 0.00018 0.00040 0.00279
Cl16 -0.00110 0.00016 -0.00200
Cl17 0.00187 0.00041 -0.00044
Cl18 -0.00461 -0.00281 -0.00407
Cl19 0.00061 0.00014 0.00060
Cl20 -0.00028 0.00708 -0.00003
Cl21 0.00033 -0.00724 -0.00294
Cl22 -0.00088 -0.00127 0.00146
Cl23 0.10655 0.01529 0.05544
Cl24 0.00208 0.00103 0.00024
Cl25 0.00605 -0.00004 0.00174
Cl26 -0.00075 -0.00007 -0.00023
Cl27 0.00031 0.00074 -0.00075
K1 0.00125 0.00059 -0.00024
K2 -0.00564 -0.00204 0.00399
K3 -0.00206 0.00141 0.00275
K4 -0.00006 0.00024 -0.00074
Cs1 -0.00094 0.00019 -0.00013
Cs2 -0.00064 -0.00012 -0.00059
Cs3 -0.00095 -0.00026 0.00124
Au1 -0.00540 0.00394 0.00441
Au2 0.00002 -0.00102 -0.00063
Hg1 0.00295 0.00126 0.00068
Hg2 0.00060 -0.00041 0.00097
Hg3 -0.00010 0.00001 -0.00072
Hg4 -0.00331 0.00039 0.00024
Hg5 0.00159 0.00064 0.00080
Hg6 -0.00069 0.00001 0.00034
Hg7 -0.00155 0.00013 0.00061
Hg8 -0.09496 -0.00925 -0.05902
Hg9 0.00333 -0.00032 -0.00027

Cl23 moved by -0.00074 0.01498 0.00001; energy -203253.016572
Cl1 -0.00022 0.00020 0.00080
Cl2 0.00106 -0.00022 -0.00178
Cl3 -0.00019 -0.00162 -0.00003
Cl4 0.00077 0.00039 -0.00035
Cl5 -0.00142 -0.00010 -0.00040
Cl6 -0.00287 -0.00166 -0.00172
Cl7 0.00019 -0.00036 -0.00012
Cl8 -0.00069 -0.00139 0.00066
Cl9 0.00040 0.00024 0.00044
Cl10 0.00183 0.00120 -0.00308
Cl11 0.00000 -0.00047 -0.00046
Cl12 0.00051 -0.00120 -0.00067
Cl13 0.00017 0.00106 0.00020
Cl14 0.00003 -0.00029 0.00050
Cl15 -0.00046 -0.00008 0.00200
Cl16 0.00000 -0.00059 -0.00013
Cl17 0.00199 0.00033 0.00014
Cl18 0.00305 0.00119 0.00041
Cl19 0.00040 0.00011 0.00076
Cl20 -0.00230 0.00713 -0.00031
Cl21 0.00076 0.00693 0.00323
Cl22 -0.00233 0.00019 0.00023
Cl23 -0.00941 -0.02367 -0.00621
Cl24 0.00206 0.00099 0.00054
Cl25 -0.00326 -0.00220 -0.00027
Cl26 -0.00077 0.00002 -0.00009
Cl27 0.00079 0.00124 -0.00013
K1 0.00037 0.00062 -0.00064
K2 0.00377 0.00190 -0.00252
K3 -0.00138 0.00118 0.00268
K4 -0.00002 0.00025 -0.00052
Cs1 -0.00112 0.00017 -0.00036
Cs2 -0.00178 0.00526 -0.00090
Cs3 -0.00099 -0.00030 0.00094
Au1 -0.00072 0.00083 0.00117
Au2 0.00009 -0.00089 -0.00065
Hg1 0.00100 0.00049 0.00140
Hg2 0.00131 -0.00021 0.00048
Hg3 0.00181 -0.00185 -0.00064
Hg4 -0.00149 0.00078 -0.00090
Hg5 0.00008 0.00049 0.00047
Hg6 -0.00070 -0.00014 -0.00014
Hg7 -0.00174 -0.00001 0.00033
Hg8 0.01030 0.00355 0.00668
Hg9 0.00112 0.00052 -0.00104

Cl23 moved by 0.00074 -0.01498 -0.00001; energy -203253.016541
Cl1 -0.00004 0.00019 0.00033
Cl2 0.00055 0.00088 0.00124
Cl3 -0.00016 -0.00158 -0.00010
Cl4 0.00075 0.00034 -0.00037
Cl5 -0.00151 -0.00016 -0.00030
Cl6 -0.00272 -0.00097 -0.00179
Cl7 0.00025 -0.00040 -0.00002
Cl8 -0.00028 -0.00192 0.00090
Cl9 0.00033 0.00022 0.00001
Cl10 -0.00301 -0.00480 0.00131
Cl11 -0.00009 -0.00058 -0.00072
Cl12 0.00048 -0.00186 -0.00016
Cl13 0.00008 0.00078 -0.00029
Cl14 -0.00005 -0.00017 0.00043
Cl15 0.00052 -0.00041 0.00080
Cl16 0.00059 -0.00060 0.00095
Cl17 0.00183 0.00053 -0.00041
Cl18 -0.00107 -0.00206 -0.00244
Cl19 0.00053 -0.00024 0.00053
Cl20 0.00412 -0.00120 -0.00143
Cl21 -0.00145 -0.00652 -0.00307
Cl22 -0.00175 -0.00185 0.00118
Cl23 0.00884 0.02559 0.00459
Cl24 0.00207 0.00103 0.00052
Cl25 0.00017 0.00367 0.00182
Cl26 -0.00088 -0.00023 0.00003
Cl27 0.00038 0.00060 -0.00065
K1 0.00098 0.00049 -0.00024
K2 -0.00234 -0.00062 0.00145
K3 0.00023 -0.00202 -0.00204
K4 0.00002 0.00039 -0.00087
Cs1 -0.00115 0.00013 -0.00042
Cs2 0.00147 -0.00581 0.00033
Cs3 -0.00102 -0.00025 0.00125
Au1 0.00039 -0.00040 0.00037
Au2 0.00005 -0.00097 -0.00066
Hg1 0.00236 0.00282 0.00116
Hg2 0.00141 0.00015 0.00026
Hg3 0.00043 0.00104 -0.00109
Hg4 -0.00189 0.00026 0.00142
Hg5 0.00007 0.00022 0.00076
Hg6 -0.00060 0.00006 0.00033
Hg7 -0.00171 0.00024 0.00027
Hg8 -0.00803 -0.00486 -0.00523
Hg9 0.00083 0.00084 0.00008

Cl23 moved by -0.00174 -0.00305 0.01458; energy -203253.016305
Cl1 -0.00020 0.00037 0.00117
Cl2 -0.00145 -0.00292 0.01088
Cl3 -0.00030 -0.00159 0.00024
Cl4 0.00089 0.00044 0.00005
Cl5 -0.00214 -0.00027 -0.00017
Cl6 -0.00246 -0.00115 -0.00197
Cl7 0.00058 -0.00040 0.00115
Cl8 -0.00048 -0.00166 0.00008
Cl9 0.00048 0.00029 0.00094
Cl10 -0.00354 -0.00579 0.00033
Cl11 0.00003 -0.00045 -0.00021
Cl12 0.00035 -0.00154 -0.00010
Cl13 -0.00007 0.00083 0.00000
Cl14 0.00014 -0.00017 0.00069
Cl15 -0.00064 0.00028 0.00173
Cl16 0.00228 -0.00151 0.00332
Cl17 0.00228 0.00067 0.00022
Cl18 0.00290 0.00051 -0.00005
Cl19 0.00024 -0.00021 0.00115
Cl20 0.00084 0.00319 -0.00193
Cl21 0.00059 0.00520 0.00030
Cl22 -0.00266 -0.00140 0.00023
Cl23 -0.04263 -0.00024 -0.06322
Cl24 0.00190 0.00093 0.00108
Cl25 -0.00667 0.00168 -0.00430
Cl26 -0.00058 0.00014 0.00049
Cl27 0.00101 0.00086 -0.00018
K1 0.00053 0.00058 -0.00031
K2 -0.00701 -0.00279 0.00624
K3 -0.00128 0.00128 0.00337
K4 0.00003 0.00031 -0.00145
Cs1 -0.00157 0.00002 -0.00088
Cs2 0.00023 -0.00129 0.00097
Cs3 -0.00110 -0.00025 0.00044
Au1 0.00087 -0.00060 -0.00011
Au2 0.00015 -0.00071 -0.00063
Hg1 0.00216 0.00210 0.00349
Hg2 0.00251 0.00080 -0.00179
Hg3 0.00098 0.00058 -0.00065
Hg4 -0.00154 -0.00079 -0.00058
Hg5 -0.00086 -0.00001 0.00021
Hg6 -0.00058 -0.00020 -0.00096
Hg7 -0.00192 -0.00003 -0.00066
Hg8 0.05724 0.00392 0.04249
Hg9 0.00047 0.00099 -0.00109

Cl23 moved by 0.00174 0.00305 -0.01458; energy -203253.016344
Cl1 -0.00006 0.00002 -0.00004
Cl2 0.00305 0.00351 -0.01116
Cl3 -0.00004 -0.00161 -0.00037
Cl4 0.00063 0.00029 -0.00077
Cl5 -0.00080 0.00001 -0.00054
Cl6 -0.00312 -0.00149 -0.00153
Cl7 -0.00014 -0.00036 -0.00128
Cl8 -0.00050 -0.00165 0.00148
Cl9 0.00026 0.00017 -0.00049
Cl10 0.00239 0.00225 -0.00207
Cl11 -0.00012 -0.00060 -0.00097
Cl12 0.00063 -0.00153 -0.00073
Cl13 0.00032 0.00101 -0.00009
Cl14 -0.00016 -0.00029 0.00024
Cl15 0.00070 -0.00076 0.00107
Cl16 -0.00175 0.00035 -0.00261
Cl17 0.00154 0.00019 -0.00050
Cl18 -0.00088 -0.00135 -0.00194
Cl19 0.00069 0.00008 0.00013
Cl20 0.00086 0.00286 0.00022
Cl21 -0.00132 -0.00485 -0.00021
Cl22 -0.00142 -0.00025 0.00116
Cl23 0.04021 0.00217 0.06061
Cl24 0.00223 0.00109 -0.00003
Cl25 0.00357 -0.00016 0.00578
Cl26 -0.00107 -0.00036 -0.00054
Cl27 0.00016 0.00097 -0.00060
K1 0.00082 0.00053 -0.00057
K2 0.00812 0.00392 -0.00718
K3 0.00015 -0.00226 -0.00285
K4 -0.00003 0.00033 0.00006
Cs1 -0.00070 0.00028 0.00010
Cs2 -0.00040 0.00041 -0.00147
Cs3 -0.00091 -0.00030 0.00176
Au1 -0.00121 0.00104 0.00166
Au2 0.00000 -0.00114 -0.00068
Hg1 0.00120 0.00121 -0.00096
Hg2 0.00023 -0.00084 0.00252
Hg3 0.00126 -0.00137 -0.00105
Hg4 -0.00183 0.00181 0.00111
Hg5 0.00102 0.00072 0.00100
Hg6 -0.00072 0.00012 0.00115
Hg7 -0.00153 0.00026 0.00127
Hg8 -0.05278 -0.00479 -0.04021
Hg9 0.00148 0.00037 0.00012

Cl24 moved by 0.01500 0.00000 0.00002; energy -203253.016231
Cl1 -0.00051 0.00224 -0.00029
Cl2 0.00133 0.00058 -0.00083
Cl3 0.00036 0.00922 -0.00158
Cl4 0.00059 -0.00115 -0.00058
Cl5 -0.00214 -0.00020 -0.00258
Cl6 -0.00257 -0.00120 -0.00226
Cl7 0.00202 -0.00039 0.00029
Cl8 -0.00054 -0.00168 0.00063
Cl9 0.00373 -0.00125 0.00242
Cl10 -0.00063 -0.00195 -0.00099
Cl11 -0.00113 -0.00070 -0.00102
Cl12 0.00048 -0.00188 -0.00049
Cl13 0.00054 0.00104 0.00008
Cl14 0.00301 0.00031 -0.00051
Cl15 -0.00007 -0.00025 0.00117
Cl16 -0.00136 -0.00082 0.00119
Cl17 0.00247 0.00031 -0.00014
Cl18 0.00085 -0.00041 -0.00124
Cl19 0.00079 0.00001 0.00021
Cl20 0.00095 0.00309 -0.00090
Cl21 -0.00022 0.00020 -0.00016
Cl22 -0.00203 -0.00085 0.00050
Cl23 -0.00060 0.00105 -0.00131
Cl24 -0.06999 -0.07211 0.01103
Cl25 -0.00156 0.00070 0.00093
Cl26 -0.00086 0.00028 0.00071
Cl27 0.00084 0.00100 -0.00032
K1 0.00079 0.00062 -0.00031
K2 0.00077 0.00054 -0.00015
K3 -0.00049 -0.00059 0.00009
K4 -0.00093 0.00063 -0.00138
Cs1 0.00072 -0.00195 0.00233
Cs2 -0.00002 -0.00034 -0.00008
Cs3 -0.00183 -0.00071 0.00078
Au1 -0.00027 0.00003 0.00078
Au2 0.06163 0.06678 -0.01075
Hg1 0.00163 0.00176 0.00158
Hg2 0.00168 -0.00046 -0.00003
Hg3 0.00063 -0.00039 -0.00051
Hg4 -0.00215 0.00053 0.00097
Hg5 0.00040 0.00031 0.00220
Hg6 0.00203 -0.00181 -0.00079
Hg7 -0.00022 -0.00007 0.00009
Hg8 0.00121 -0.00060 0.00132
Hg9 0.00065 0.00054 -0.00010

Cl24 moved by -0.01500 0.00000 -0.00002; energy -203253.016176
Cl1 0.00027 -0.00186 0.00142
Cl2 0.00026 0.00005 0.00037
Cl3 -0.00070 -0.01216 0.00141
Cl4 0.00094 0.00192 -0.00014
Cl5 -0.00080 -0.00005 0.00187
Cl6 -0.00301 -0.00143 -0.00125
Cl7 -0.00159 -0.00037 -0.00043
Cl8 -0.00044 -0.00163 0.00093
Cl9 -0.00292 0.00165 -0.00192
Cl10 -0.00060 -0.00170 -0.00072
Cl11 0.00105 -0.00035 -0.00015
Cl12 0.00051 -0.00119 -0.00033
Cl13 -0.00029 0.00080 -0.00017
Cl14 -0.00309 -0.00077 0.00147
Cl15 0.00014 -0.00023 0.00162
Cl16 0.00194 -0.00037 -0.00038
Cl17 0.00134 0.00055 -0.00013
Cl18 0.00118 -0.00042 -0.00076
Cl19 0.00014 -0.00013 0.00107
Cl20 0.00077 0.00294 -0.00082
Cl21 -0.00051 0.00019 0.00028
Cl22 -0.00205 -0.00079 0.00089
Cl23 -0.00058 0.00105 -0.00097
Cl24 0.07265 0.07076 -0.00935
Cl25 -0.00166 0.00079 0.00056
Cl26 -0.00079 -0.00050 -0.00077
Cl27 0.00033 0.00083 -0.00046
K1 0.00055 0.00049 -0.00057
K2 0.00067 0.00070 -0.00092
K3 -0.00067 -0.00024 0.00064
K4 0.00094 0.00001 -0.00001
Cs1 -0.00303 0.00231 -0.00320
Cs2 -0.00015 -0.00054 -0.00043
Cs3 -0.00019 0.00014 0.00142
Au1 -0.00003 0.00039 0.00074
Au2 -0.06007 -0.06545 0.00896
Hg1 0.00173 0.00155 0.00098
Hg2 0.00110 0.00039 0.00072
Hg3 0.00161 -0.00042 -0.00121
Hg4 -0.00121 0.00050 -0.00044
Hg5 -0.00025 0.00038 -0.00099
Hg6 -0.00330 0.00165 0.00094
Hg7 -0.00326 0.00031 0.00052
Hg8 0.00178 -0.00059 0.00059
Hg9 0.00130 0.00084 -0.00086

Cl24 moved by -0.00074 0.01498 0.00001; energy -203253.015858
Cl1 0.00052 0.00548 -0.00234
Cl2 0.00076 0.00026 -0.00047
Cl3 0.00964 0.00625 -0.00191
Cl4 -0.00169 0.00294 0.00001
Cl5 -0.00204 -0.00092 -0.00098
Cl6 -0.00270 -0.00126 -0.00198
Cl7 0.00120 -0.00075 0.00012
Cl8 -0.00048 -0.00162 0.00081
Cl9 -0.00314 0.00142 -0.00167
Cl10 -0.00064 -0.00193 -0.00087
Cl11 0.00062 0.00215 0.00083
Cl12 0.00028 -0.00176 -0.00003
Cl13 0.00037 0.00117 0.00001
Cl14 0.00045 -0.00050 -0.00001
Cl15 -0.00005 -0.00020 0.00130
Cl16 0.00017 -0.00134 0.00050
Cl17 0.00220 0.00076 -0.00027
Cl18 0.00086 -0.00039 -0.00131
Cl19 0.00019 -0.00004 0.00103
Cl20 0.00090 0.00306 -0.00088
Cl21 -0.00030 0.00028 -0.00005
Cl22 -0.00201 -0.00084 0.00068
Cl23 -0.00061 0.00103 -0.00123
Cl24 -0.06833 -0.12254 0.02324
Cl25 -0.00163 0.00077 0.00044
Cl26 -0.00055 0.00064 0.00094
Cl27 0.00073 0.00083 -0.00032
K1 0.00059 0.00042 -0.00073
K2 0.00072 0.00065 -0.00038
K3 -0.00058 -0.00073 0.00076
K4 -0.00029 0.00085 -0.00144
Cs1 -0.00441 0.00330 -0.00473
Cs2 -0.00004 -0.00038 -0.00028
Cs3 -0.00161 -0.00118 0.00081
Au1 -0.00018 0.00015 0.00077
Au2 0.06638 0.10499 -0.01555
Hg1 0.00169 0.00163 0.00128
Hg2 0.00220 0.00078 0.00007
Hg3 0.00094 -0.00030 -0.00089
Hg4 -0.00173 0.00022 0.00091
Hg5 -0.00010 0.00125 0.00246
Hg6 0.00142 -0.00363 -0.00015
Hg7 -0.00179 -0.00072 0.00015
Hg8 0.00153 -0.00058 0.00122
Hg9 0.00056 0.00035 0.00010

Cl24 moved by 0.00074 -0.01498 -0.00001; energy -203253.015856
Cl1 -0.00081 -0.00524 0.00359
Cl2 0.00083 0.00036 0.00002
Cl3 -0.00964 -0.00923 0.00170
Cl4 0.00318 -0.00216 -0.00073
Cl5 -0.00090 0.00066 0.00029
Cl6 -0.00287 -0.00136 -0.00154
Cl7 -0.00077 0.00000 -0.00025
Cl8 -0.00050 -0.00169 0.00075
Cl9 0.00398 -0.00096 0.00220
Cl10 -0.00060 -0.00173 -0.00084
Cl11 -0.00074 -0.00329 -0.00207
Cl12 0.00071 -0.00131 -0.00079
Cl13 -0.00012 0.00067 -0.00010
Cl14 -0.00044 0.00006 0.00094
Cl15 0.00012 -0.00029 0.00148
Cl16 0.00041 0.00015 0.00029
Cl17 0.00161 0.00010 -0.00001
Cl18 0.00118 -0.00044 -0.00068
Cl19 0.00074 -0.00007 0.00024
Cl20 0.00082 0.00297 -0.00084
Cl21 -0.00043 0.00011 0.00016
Cl22 -0.00207 -0.00079 0.00071
Cl23 -0.00057 0.00107 -0.00106
Cl24 0.06751 0.11930 -0.02107
Cl25 -0.00159 0.00072 0.00106
Cl26 -0.00109 -0.00086 -0.00100
Cl27 0.00044 0.00101 -0.00046
K1 0.00076 0.00070 -0.00014
K2 0.00072 0.00060 -0.00068
K3 -0.00058 -0.00011 -0.00004
K4 0.00030 -0.00020 0.00004
Cs1 0.00204 -0.00296 0.00381
Cs2 -0.00012 -0.00050 -0.00022
Cs3 -0.00041 0.00060 0.00139
Au1 -0.00013 0.00027 0.00075
Au2 -0.06155 -0.10165 0.01324
Hg1 0.00167 0.00167 0.00129
Hg2 0.00056 -0.00087 0.00064
Hg3 0.00130 -0.00051 -0.00082
Hg4 -0.00163 0.00081 -0.00038
Hg5 0.00024 -0.00056 -0.00126
Hg6 -0.00270 0.00352 0.00031
Hg7 -0.00169 0.00104 0.00052
Hg8 0.00146 -0.00060 0.00069
Hg9 0.00140 0.00102 -0.00108

Cl24 moved by -0.00174 -0.00305 0.01458; energy -203253.016357
Cl1 -0.00034 -0.00341 0.00161
Cl2 0.00045 -0.00001 0.00080
Cl3 -0.00404 -0.00697 -0.00607
Cl4 0.00075 0.00045 -0.00121
Cl5 -0.00251 -0.00039 0.00339
Cl6 -0.00331 -0.00161 -0.00060
Cl7 -0.00058 -0.00030 -0.00056
Cl8 -0.00039 -0.00156 0.00122
Cl9 0.00077 -0.00064 -0.00082
Cl10 -0.00043 -0.00153 -0.00035
Cl11 0.00028 -0.00048 -0.00083
Cl12 0.00044 -0.00088 -0.00045
Cl13 -0.00011 0.00080 -0.00016
Cl14 -0.00429 -0.00097 0.00111
Cl15 0.00011 -0.00029 0.00171
Cl16 0.00523 -0.00025 0.00725
Cl17 0.00212 0.00006 -0.00003
Cl18 0.00113 -0.00042 -0.00067
Cl19 0.00038 0.00037 0.00054
Cl20 0.00073 0.00290 -0.00066
Cl21 -0.00058 0.00026 0.00072
Cl22 -0.00198 -0.00067 0.00110
Cl23 -0.00031 0.00108 -0.00051
Cl24 0.03469 0.05626 -0.03644
Cl25 -0.00145 0.00077 0.00161
Cl26 -0.00078 -0.00021 -0.00057
Cl27 0.00076 0.00105 -0.00020
K1 0.00065 0.00054 -0.00086
K2 0.00070 0.00077 -0.00148
K3 -0.00080 0.00020 0.00024
K4 0.00030 -0.00022 0.00020
Cs1 0.00227 -0.00341 0.00549
Cs2 -0.00010 -0.00085 -0.00109
Cs3 -0.00064 0.00007 0.00206
Au1 0.00003 0.00060 0.00075
Au2 -0.03035 -0.04484 0.01929
Hg1 0.00164 0.00134 0.00035
Hg2 0.00187 0.00030 0.00136
Hg3 0.00097 -0.00064 -0.00156
Hg4 -0.00166 0.00060 -0.00043
Hg5 -0.00072 0.00091 0.00247
Hg6 -0.00126 0.00063 0.00182
Hg7 -0.00221 0.00049 0.00167
Hg8 0.00131 -0.00065 -0.00032
Hg9 0.00128 0.00076 -0.00091

Cl24 moved by 0.00174 0.00305 -0.01458; energy -203253.016359
Cl1 0.00008 0.00370 -0.00044
Cl2 0.00113 0.00064 -0.00125
Cl3 0.00375 0.00384 0.00601
Cl4 0.00079 0.00027 0.00048
Cl5 -0.00038 0.00015 -0.00421
Cl6 -0.00228 -0.00103 -0.00290
Cl7 0.00100 -0.00046 0.00043
Cl8 -0.00059 -0.00175 0.00034
Cl9 -0.00005 0.00110 0.00125
Cl10 -0.00080 -0.00211 -0.00135
Cl11 -0.00035 -0.00056 -0.00034
Cl12 0.00055 -0.00218 -0.00038
Cl13 0.00035 0.00103 0.00006
Cl14 0.00415 0.00049 -0.00016
Cl15 -0.00004 -0.00019 0.00108
Cl16 -0.00446 -0.00092 -0.00619
Cl17 0.00170 0.00081 -0.00024
Cl18 0.00091 -0.00041 -0.00133
Cl19 0.00055 -0.00050 0.00075
Cl20 0.00099 0.00313 -0.00107
Cl21 -0.00015 0.00014 -0.00060
Cl22 -0.00210 -0.00096 0.00030
Cl23 -0.00087 0.00102 -0.00177
Cl24 -0.03083 -0.05508 0.03666
Cl25 -0.00177 0.00072 -0.00012
Cl26 -0.00087 -0.00001 0.00050
Cl27 0.00042 0.00078 -0.00057
K1 0.00070 0.00057 -0.00004
K2 0.00074 0.00048 0.00041
K3 -0.00036 -0.00103 0.00049
K4 -0.00030 0.00085 -0.00158
Cs1 -0.00473 0.00388 -0.00650
Cs2 -0.00006 -0.00004 0.00057
Cs3 -0.00136 -0.00061 0.00015
Au1 -0.00033 -0.00018 0.00077
Au2 0.03093 0.04365 -0.02011
Hg1 0.00171 0.00196 0.00220
Hg2 0.00090 -0.00037 -0.00067
Hg3 0.00127 -0.00017 -0.00016
Hg4 -0.00170 0.00043 0.00094
Hg5 0.00071 -0.00020 -0.00093
Hg6 -0.00003 -0.00072 -0.00162
Hg7 -0.00125 -0.00025 -0.00104
Hg8 0.00168 -0.00054 0.00222
Hg9 0.00067 0.00062 -0.00004

Cl25 moved by 0.01500 0.00000 0.00002; energy -203253.015873
Cl1 -0.00032 0.00014 0.00093
Cl2 0.01034 0.00408 -0.00919
Cl3 -0.00010 -0.00162 0.00005
Cl4 0.00078 0.00047 -0.00006
Cl5 0.00154 -0.00024 0.00128
Cl6 -0.00324 -0.00182 -0.00535
Cl7 -0.00028 -0.00034 -0.00073
Cl8 -0.00097 -0.00148 0.00022
Cl9 0.00045 0.00024 0.00038
Cl10 -0.00067 -0.00171 -0.00060
Cl11 0.00021 -0.00031 -0.00016
Cl12 0.00040 -0.00127 -0.00029
Cl13 0.00046 0.00115 0.00053
Cl14 -0.00019 -0.00024 0.00037
Cl15 0.00754 0.00189 0.00392
Cl16 0.00050 -0.00060 0.00055
Cl17 0.00172 0.00013 -0.00085
Cl18 0.00041 -0.00039 -0.00129
Cl19 0.00074 0.00035 0.00071
Cl20 0.00077 0.00370 -0.00057
Cl21 0.00464 -0.01105 -0.00114
Cl22 -0.00078 -0.00117 0.00098
Cl23 -0.00820 -0.00103 -0.00780
Cl24 0.00211 0.00099 0.00069
Cl25 -0.11283 -0.00023 -0.04338
Cl26 -0.00071 -0.00004 0.00014
Cl27 -0.00056 0.00079 -0.00105
K1 0.00162 -0.00106 -0.00048
K2 0.00425 -0.00111 -0.00153
K3 -0.00068 -0.00035 0.00011
K4 -0.00002 0.00026 -0.00087
Cs1 -0.00033 0.00087 -0.00393
Cs2 -0.00070 -0.00065 -0.00026
Cs3 -0.00094 -0.00028 0.00093
Au1 -0.00243 0.00379 0.00574
Au2 -0.00003 -0.00088 -0.00060
Hg1 0.00313 0.00132 0.00107
Hg2 -0.00096 -0.00133 0.00171
Hg3 0.00104 -0.00036 0.00012
Hg4 -0.00477 0.00154 0.00034
Hg5 -0.00005 0.00030 0.00082
Hg6 -0.00098 -0.00018 -0.00033
Hg7 -0.00179 0.00002 -0.00008
Hg8 0.09831 0.00734 0.05996
Hg9 0.00156 0.00039 -0.00101

Cl25 moved by -0.01500 0.00000 -0.00002; energy -203253.015894
Cl1 0.00006 0.00025 0.00021
Cl2 -0.00890 -0.00353 0.00887
Cl3 -0.00025 -0.00158 -0.00017
Cl4 0.00075 0.00026 -0.00066
Cl5 -0.00445 -0.00004 -0.00195
Cl6 -0.00236 -0.00081 0.00183
Cl7 0.00074 -0.00041 0.00060
Cl8 -0.00001 -0.00183 0.00134
Cl9 0.00029 0.00021 0.00008
Cl10 -0.00057 -0.00194 -0.00111
Cl11 -0.00030 -0.00074 -0.00102
Cl12 0.00058 -0.00179 -0.00053
Cl13 -0.00021 0.00069 -0.00062
Cl14 0.00017 -0.00022 0.00056
Cl15 -0.00726 -0.00229 -0.00107
Cl16 0.00009 -0.00059 0.00027
Cl17 0.00212 0.00074 0.00059
Cl18 0.00162 -0.00044 -0.00072
Cl19 0.00019 -0.00048 0.00058
Cl20 0.00095 0.00232 -0.00116
Cl21 -0.00540 0.01160 0.00125
Cl22 -0.00330 -0.00047 0.00041
Cl23 0.00700 0.00315 0.00545
Cl24 0.00201 0.00102 0.00036
Cl25 0.11496 0.00209 0.04886
Cl26 -0.00093 -0.00017 -0.00019
Cl27 0.00174 0.00105 0.00027
K1 -0.00026 0.00213 -0.00041
K2 -0.00247 0.00218 0.00036
K3 -0.00048 -0.00049 0.00062
K4 0.00002 0.00038 -0.00053
Cs1 -0.00190 -0.00056 0.00308
Cs2 0.00053 -0.00023 -0.00024
Cs3 -0.00107 -0.00027 0.00126
Au1 0.00214 -0.00335 -0.00418
Au2 0.00018 -0.00097 -0.00071
Hg1 0.00023 0.00199 0.00149
Hg2 0.00369 0.00127 -0.00100
Hg3 0.00118 -0.00045 -0.00184
Hg4 0.00135 -0.00050 0.00016
Hg5 0.00020 0.00041 0.00040
Hg6 -0.00032 0.00010 0.00050
Hg7 -0.00165 0.00021 0.00068
Hg8 -0.10107 -0.00888 -0.06201
Hg9 0.00040 0.00098 0.00005

Cl25 moved by -0.00074 0.01498 0.00001; energy -203253.016592
Cl1 -0.00025 0.00018 0.00081
Cl2 0.00240 -0.00016 -0.00141
Cl3 -0.00021 -0.00174 0.00004
Cl4 0.00077 0.00028 -0.00043
Cl5 -0.00182 -0.00004 -0.00071
Cl6 -0.00315 -0.00294 -0.00193
Cl7 0.00023 -0.00034 -0.00007
Cl8 -0.00039 -0.00119 0.00024
Cl9 0.00042 0.00027 0.00037
Cl10 -0.00067 -0.00191 -0.00119
Cl11 0.00020 -0.00041 -0.00016
Cl12 0.00056 -0.00145 -0.00058
Cl13 0.00035 0.00122 0.00045
Cl14 -0.00003 -0.00027 0.00055
Cl15 0.00149 0.00006 0.00188
Cl16 0.00026 -0.00065 0.00047
Cl17 0.00124 0.00066 0.00069
Cl18 0.00061 -0.00032 -0.00115
Cl19 0.00037 0.00047 0.00084
Cl20 0.00139 0.00421 -0.00062
Cl21 -0.00502 0.00661 -0.00032
Cl22 -0.00253 -0.00036 0.00053
Cl23 0.00054 -0.00176 -0.00043
Cl24 0.00202 0.00103 0.00055
Cl25 0.00247 -0.02030 -0.00179
Cl26 -0.00078 -0.00006 0.00002
Cl27 0.00098 0.00228 -0.00061
K1 0.00104 0.00986 0.00230
K2 -0.00226 0.00222 0.00081
K3 -0.00078 -0.00037 0.00018
K4 -0.00004 0.00026 -0.00071
Cs1 -0.00084 0.00095 -0.00371
Cs2 0.00008 -0.00040 0.00025
Cs3 -0.00099 -0.00041 0.00083
Au1 -0.00073 0.00137 0.00318
Au2 0.00014 -0.00083 -0.00066
Hg1 0.00156 0.00106 0.00299
Hg2 0.00154 -0.00028 0.00053
Hg3 0.00081 -0.00204 -0.00128
Hg4 -0.00085 0.00094 -0.00056
Hg5 0.00019 0.00038 0.00044
Hg6 -0.00086 -0.00024 -0.00028
Hg7 -0.00171 0.00007 0.00022
Hg8 0.00075 0.00395 0.00033
Hg9 0.00151 0.00015 -0.00090

Cl25 moved by 0.00074 -0.01498 -0.00001; energy -203253.016571
Cl1 -0.00001 0.00021 0.00033
Cl2 -0.00076 0.00083 0.00089
Cl3 -0.00014 -0.00146 -0.00016
Cl4 0.00075 0.00045 -0.00029
Cl5 -0.00109 -0.00022 0.00001
Cl6 -0.00245 0.00031 -0.00155
Cl7 0.00021 -0.00042 -0.00007
Cl8 -0.00059 -0.00212 0.00131
Cl9 0.00031 0.00019 0.00008
Cl10 -0.00057 -0.00174 -0.00052
Cl11 -0.00028 -0.00064 -0.00101
Cl12 0.00043 -0.00162 -0.00024
Cl13 -0.00010 0.00062 -0.00054
Cl14 0.00001 -0.00019 0.00038
Cl15 -0.00140 -0.00053 0.00091
Cl16 0.00033 -0.00055 0.00036
Cl17 0.00256 0.00021 -0.00096
Cl18 0.00142 -0.00051 -0.00086
Cl19 0.00056 -0.00060 0.00044
Cl20 0.00032 0.00183 -0.00111
Cl21 0.00422 -0.00620 0.00040
Cl22 -0.00155 -0.00128 0.00087
Cl23 -0.00181 0.00382 -0.00195
Cl24 0.00211 0.00099 0.00051
Cl25 -0.00637 0.02101 0.00273
Cl26 -0.00087 -0.00015 -0.00007
Cl27 0.00017 -0.00047 -0.00015
K1 0.00037 -0.00813 -0.00296
K2 0.00378 -0.00097 -0.00189
K3 -0.00038 -0.00046 0.00055
K4 0.00004 0.00038 -0.00069
Cs1 -0.00142 -0.00061 0.00289
Cs2 -0.00024 -0.00048 -0.00075
Cs3 -0.00102 -0.00014 0.00136
Au1 0.00040 -0.00092 -0.00163
Au2 0.00001 -0.00102 -0.00065
Hg1 0.00181 0.00225 -0.00041
Hg2 0.00119 0.00022 0.00021
Hg3 0.00145 0.00123 -0.00043
Hg4 -0.00252 0.00010 0.00108
Hg5 -0.00004 0.00032 0.00077
Hg6 -0.00044 0.00016 0.00046
Hg7 -0.00174 0.00015 0.00038
Hg8 0.00290 -0.00503 0.00203
Hg9 0.00043 0.00122 -0.00006

Cl25 moved by -0.00174 -0.00305 0.01458; energy -203253.016383
Cl1 -0.00055 0.00031 0.00153
Cl2 -0.00106 -0.00046 -0.00060
Cl3 -0.00018 -0.00154 0.00019
Cl4 0.00096 0.00078 0.00070
Cl5 -0.00058 -0.00034 0.00030
Cl6 -0.00652 -0.00251 0.00595
Cl7 -0.00020 -0.00045 0.00017
Cl8 -0.00075 -0.00177 0.00021
Cl9 0.00050 0.00024 0.00076
Cl10 -0.00054 -0.00185 -0.00074
Cl11 0.00023 -0.00032 -0.00010
Cl12 0.00019 -0.00150 0.00024
Cl13 0.00073 0.00145 0.00118
Cl14 0.00025 -0.00028 0.00113
Cl15 0.00131 0.00016 0.00139
Cl16 -0.00002 -0.00068 0.00077
Cl17 0.00076 0.00097 0.00006
Cl18 0.00015 -0.00019 -0.00107
Cl19 0.00045 -0.00005 0.00072
Cl20 0.00158 0.00441 -0.00083
Cl21 0.00238 -0.00403 -0.00233
Cl22 -0.00197 -0.00106 0.00017
Cl23 -0.00082 0.00081 -0.00585
Cl24 0.00225 0.00071 0.00133
Cl25 -0.03247 0.00095 -0.05324
Cl26 -0.00063 0.00005 0.00049
Cl27 -0.00023 0.00012 -0.00082
K1 0.00084 0.00038 0.00042
K2 -0.00216 0.00223 0.00199
K3 -0.00085 -0.00038 -0.00022
K4 -0.00007 0.00022 -0.00144
Cs1 -0.00292 -0.00333 0.01338
Cs2 -0.00004 -0.00030 0.00001
Cs3 -0.00098 -0.00026 0.00028
Au1 -0.00213 0.00406 0.00666
Au2 -0.00005 -0.00086 -0.00060
Hg1 0.00177 0.00206 0.00123
Hg2 0.00108 0.00001 -0.00013
Hg3 0.00175 0.00076 0.00084
Hg4 -0.00168 0.00006 0.00112
Hg5 0.00059 0.00040 -0.00134
Hg6 -0.00086 -0.00020 -0.00091
Hg7 -0.00187 -0.00018 -0.00108
Hg8 0.04053 0.00155 0.03008
Hg9 0.00185 -0.00016 -0.00201

Cl25 moved by 0.00174 0.00305 -0.01458; energy -203253.016364
Cl1 0.00029 0.00008 -0.00039
Cl2 0.00266 0.00111 0.00005
Cl3 -0.00016 -0.00166 -0.00031
Cl4 0.00057 -0.00004 -0.00141
Cl5 -0.00232 0.00007 -0.00100
Cl6 0.00106 -0.00010 -0.00975
Cl7 0.00063 -0.00031 -0.00032
Cl8 -0.00023 -0.00154 0.00136
Cl9 0.00023 0.00022 -0.00031
Cl10 -0.00069 -0.00180 -0.00096
Cl11 -0.00031 -0.00073 -0.00108
Cl12 0.00079 -0.00156 -0.00106
Cl13 -0.00048 0.00039 -0.00127
Cl14 -0.00028 -0.00018 -0.00020
Cl15 -0.00124 -0.00064 0.00139
Cl16 0.00063 -0.00052 0.00005
Cl17 0.00304 -0.00010 -0.00033
Cl18 0.00188 -0.00064 -0.00092
Cl19 0.00048 -0.00008 0.00055
Cl20 0.00013 0.00162 -0.00089
Cl21 -0.00308 0.00435 0.00245
Cl22 -0.00211 -0.00058 0.00121
Cl23 -0.00052 0.00125 0.00351
Cl24 0.00189 0.00130 -0.00027
Cl25 0.03002 0.00101 0.05416
Cl26 -0.00101 -0.00026 -0.00054
Cl27 0.00139 0.00170 0.00003
K1 0.00051 0.00068 -0.00131
K2 0.00361 -0.00100 -0.00301
K3 -0.00031 -0.00045 0.00095
K4 0.00007 0.00042 0.00004
Cs1 0.00057 0.00344 -0.01338
Cs2 -0.00013 -0.00059 -0.00052
Cs3 -0.00103 -0.00029 0.00192
Au1 0.00181 -0.00370 -0.00520
Au2 0.00019 -0.00100 -0.00071
Hg1 0.00159 0.00124 0.00131
Hg2 0.00164 -0.00006 0.00088
Hg3 0.00050 -0.00156 -0.00254
Hg4 -0.00169 0.00098 -0.00058
Hg5 -0.00044 0.00030 0.00256
Hg6 -0.00044 0.00012 0.00109
Hg7 -0.00158 0.00041 0.00167
Hg8 -0.03823 -0.00281 -0.02797
Hg9 0.00009 0.00154 0.00105

Cl26 moved by 0.01500 0.00000 0.00002; energy -203253.015842
Cl1 0.00546 -0.01049 0.00002
Cl2 0.00064 0.00020 0.00011
Cl3 -0.00117 -0.00236 -0.00197
Cl4 -0.00736 -0.00115 -0.00554
Cl5 -0.00124 -0.00001 0.00019
Cl6 -0.00243 -0.00102 -0.00190
Cl7 -0.00032 -0.00038 -0.00040
Cl8 -0.00056 -0.00178 0.00031
Cl9 0.00002 0.00058 -0.00046
Cl10 0.00264 -0.00280 0.00158
Cl11 -0.00010 -0.00046 -0.00045
Cl12 0.01019 0.00076 -0.00812
Cl13 0.00675 0.00263 0.00191
Cl14 0.00121 -0.00043 0.00054
Cl15 0.00003 -0.00024 0.00149
Cl16 -0.00136 0.00014 -0.00025
Cl17 0.00201 0.00043 0.00002
Cl18 0.00096 -0.00116 -0.00214
Cl19 0.00043 0.00014 0.00071
Cl20 0.00134 0.00331 -0.00057
Cl21 -0.00037 0.00026 0.00030
Cl22 -0.00208 -0.00078 0.00084
Cl23 -0.00067 0.00110 -0.00089
Cl24 0.00203 0.00127 0.00063
Cl25 -0.00150 0.00079 0.00097
Cl26 -0.11769 -0.00541 -0.05362
Cl27 0.00069 0.00094 -0.00025
K1 0.00063 0.00051 -0.00056
K2 0.00074 0.00069 -0.00070
K3 0.00010 -0.00162 0.00040
K4 0.00370 -0.00178 -0.00228
Cs1 -0.00128 0.00020 -0.00064
Cs2 0.00144 0.00045 -0.00204
Cs3 -0.00157 -0.00041 0.00104
Au1 -0.00061 -0.00007 0.00097
Au2 -0.00108 0.00229 0.00306
Hg1 -0.00068 0.00101 0.00188
Hg2 0.00193 -0.00030 -0.00006
Hg3 0.00111 -0.00045 -0.00123
Hg4 -0.00175 0.00046 0.00010
Hg5 0.00000 0.00067 0.00145
Hg6 0.00055 -0.00026 0.00025
Hg7 0.09984 0.01284 0.06478
Hg8 0.00145 -0.00066 0.00042
Hg9 -0.00206 0.00234 0.00009

Cl26 moved by -0.01500 0.00000 -0.00002; energy -203253.015840
Cl1 -0.00574 0.01102 0.00109
Cl2 0.00095 0.00043 -0.00057
Cl3 0.00082 -0.00084 0.00184
Cl4 0.00884 0.00187 0.00471
Cl5 -0.00169 -0.00025 -0.00090
Cl6 -0.00315 -0.00161 -0.00161
Cl7 0.00076 -0.00038 0.00026
Cl8 -0.00041 -0.00153 0.00126
Cl9 0.00071 -0.00012 0.00091
Cl10 -0.00383 -0.00090 -0.00323
Cl11 0.00002 -0.00058 -0.00073
Cl12 -0.00935 -0.00390 0.00742
Cl13 -0.00630 -0.00071 -0.00196
Cl14 -0.00122 -0.00003 0.00040
Cl15 0.00003 -0.00024 0.00130
Cl16 0.00198 -0.00131 0.00107
Cl17 0.00181 0.00044 -0.00029
Cl18 0.00109 0.00033 0.00015
Cl19 0.00050 -0.00027 0.00057
Cl20 0.00038 0.00272 -0.00115
Cl21 -0.00037 0.00013 -0.00017
Cl22 -0.00200 -0.00086 0.00055
Cl23 -0.00052 0.00100 -0.00139
Cl24 0.00210 0.00074 0.00043
Cl25 -0.00172 0.00070 0.00053
Cl26 0.12133 0.00601 0.05791
Cl27 0.00049 0.00089 -0.00053
K1 0.00072 0.00061 -0.00033
K2 0.00070 0.00055 -0.00037
K3 -0.00125 0.00075 0.00032
K4 -0.00338 0.00223 0.00075
Cs1 -0.00100 0.00010 -0.00014
Cs2 -0.00159 -0.00134 0.00155
Cs3 -0.00044 -0.00015 0.00116
Au1 0.00030 0.00049 0.00055
Au2 0.00123 -0.00412 -0.00435
Hg1 0.00404 0.00229 0.00065
Hg2 0.00081 0.00025 0.00080
Hg3 0.00113 -0.00036 -0.00049
Hg4 -0.00161 0.00057 0.00042
Hg5 0.00012 0.00003 -0.00023
Hg6 -0.00184 0.00018 -0.00008
Hg7 -0.10892 -0.01334 -0.06847
Hg8 0.00154 -0.00053 0.00148
Hg9 0.00396 -0.00095 -0.00107

Cl26 moved by -0.00074 0.01498 0.00001; energy -203253.016527
Cl1 -0.00480 0.00624 -0.00031
Cl2 0.00069 0.00026 0.00001
Cl3 -0.00055 -0.00283 0.00026
Cl4 0.00129 -0.00275 -0.00019
Cl5 -0.00130 0.00003 0.00009
Cl6 -0.00270 -0.00106 -0.00182
Cl7 -0.00010 -0.00024 -0.00017
Cl8 -0.00053 -0.00182 0.00070
Cl9 0.00049 0.00091 -0.00054
Cl10 -0.00127 -0.00142 -0.00158
Cl11 -0.00007 -0.00068 -0.00081
Cl12 0.00231 -0.00214 -0.00179
Cl13 0.00136 0.00111 0.00033
Cl14 -0.00026 0.00009 0.00040
Cl15 0.00006 -0.00023 0.00142
Cl16 0.00219 0.00592 -0.00072
Cl17 0.00188 0.00038 -0.00008
Cl18 -0.00007 0.00012 -0.00004
Cl19 0.00053 0.00006 0.00049
Cl20 0.00096 0.00298 -0.00073
Cl21 -0.00039 0.00025 0.00010
Cl22 -0.00202 -0.00085 0.00075
Cl23 -0.00062 0.00117 -0.00088
Cl24 0.00246 0.00177 0.00063
Cl25 -0.00156 0.00079 0.00091
Cl26 -0.00103 -0.02826 -0.00610
Cl27 0.00064 0.00095 -0.00033
K1 0.00067 0.00055 -0.00046
K2 0.00073 0.00055 -0.00084
K3 0.00030 0.00802 0.00317
K4 -0.00356 0.00236 0.00124
Cs1 -0.00129 0.00019 -0.00059
Cs2 0.00033 0.00057 -0.00121
Cs3 -0.00090 -0.00027 0.00151
Au1 -0.00028 0.00007 0.00081
Au2 -0.00044 0.00022 0.00102
Hg1 0.00149 0.00196 0.00148
Hg2 0.00177 -0.00048 -0.00002
Hg3 0.00109 -0.00045 -0.00101
Hg4 -0.00165 0.00056 0.00010
Hg5 -0.00097 -0.00098 0.00006
Hg6 -0.00069 0.00002 0.00165
Hg7 0.00236 0.00556 0.00361
Hg8 0.00148 -0.00072 0.00061
Hg9 0.00197 0.00152 -0.00115

Cl26 moved by 0.00074 -0.01498 -0.00001; energy -203253.016531
Cl1 0.00447 -0.00585 0.00139
Cl2 0.00089 0.00037 -0.00047
Cl3 0.00019 -0.00037 -0.00037
Cl4 0.00012 0.00345 -0.00063
Cl5 -0.00163 -0.00029 -0.00079
Cl6 -0.00288 -0.00157 -0.00169
Cl7 0.00054 -0.00052 0.00004
Cl8 -0.00045 -0.00149 0.00086
Cl9 0.00025 -0.00043 0.00098
Cl10 0.00006 -0.00225 -0.00012
Cl11 -0.00001 -0.00037 -0.00037
Cl12 -0.00127 -0.00091 0.00091
Cl13 -0.00108 0.00073 -0.00042
Cl14 0.00024 -0.00054 0.00053
Cl15 0.00001 -0.00025 0.00136
Cl16 -0.00167 -0.00736 0.00159
Cl17 0.00193 0.00049 -0.00020
Cl18 0.00209 -0.00095 -0.00195
Cl19 0.00040 -0.00019 0.00079
Cl20 0.00076 0.00305 -0.00099
Cl21 -0.00034 0.00015 0.00002
Cl22 -0.00206 -0.00079 0.00064
Cl23 -0.00055 0.00094 -0.00141
Cl24 0.00167 0.00025 0.00042
Cl25 -0.00167 0.00070 0.00058
Cl26 -0.00134 0.02752 0.00541
Cl27 0.00053 0.00089 -0.00045
K1 0.00068 0.00056 -0.00043
K2 0.00072 0.00069 -0.00022
K3 -0.00136 -0.00833 -0.00222
K4 0.00366 -0.00172 -0.00267
Cs1 -0.00098 0.00011 -0.00020
Cs2 -0.00049 -0.00145 0.00072
Cs3 -0.00111 -0.00028 0.00069
Au1 -0.00003 0.00034 0.00070
Au2 0.00057 -0.00205 -0.00231
Hg1 0.00186 0.00135 0.00109
Hg2 0.00096 0.00042 0.00075
Hg3 0.00115 -0.00036 -0.00071
Hg4 -0.00172 0.00047 0.00042
Hg5 0.00114 0.00167 0.00117
Hg6 -0.00060 -0.00010 -0.00145
Hg7 -0.00510 -0.00515 -0.00252
Hg8 0.00150 -0.00047 0.00130
Hg9 -0.00004 -0.00013 0.00019

Cl26 moved by -0.00174 -0.00305 0.01458; energy -203253.016453
Cl1 0.00318 -0.00463 -0.00157
Cl2 0.00044 0.00018 0.00068
Cl3 -0.00210 -0.00219 0.00493
Cl4 -0.00040 0.00029 -0.00531
Cl5 -0.00108 0.00009 0.00064
Cl6 -0.00277 -0.00127 -0.00183
Cl7 -0.00044 -0.00022 -0.00006
Cl8 -0.00057 -0.00160 0.00109
Cl9 0.00006 -0.00034 -0.00011
Cl10 0.00085 -0.00278 0.00041
Cl11 0.00018 -0.00057 -0.00038
Cl12 -0.00094 -0.00203 -0.00111
Cl13 0.00098 0.00119 -0.00028
Cl14 0.00015 -0.00033 0.00006
Cl15 0.00020 -0.00026 0.00204
Cl16 -0.00086 -0.00318 -0.00017
Cl17 0.00183 0.00038 0.00029
Cl18 -0.00068 0.00053 -0.00059
Cl19 0.00017 0.00009 0.00126
Cl20 0.00103 0.00318 -0.00071
Cl21 -0.00050 0.00018 0.00088
Cl22 -0.00178 -0.00064 0.00128
Cl23 -0.00037 0.00097 -0.00070
Cl24 0.00271 0.00180 0.00025
Cl25 -0.00147 0.00078 0.00123
Cl26 -0.03935 -0.00172 -0.04423
Cl27 0.00072 0.00099 -0.00003
K1 0.00064 0.00056 -0.00106
K2 0.00073 0.00061 -0.00126
K3 -0.00049 -0.00065 0.00111
K4 -0.00297 0.00225 0.00205
Cs1 -0.00141 0.00019 -0.00097
Cs2 -0.00090 -0.00133 0.00146
Cs3 -0.00104 -0.00025 0.00128
Au1 -0.00027 0.00010 0.00087
Au2 -0.00139 0.00185 0.00326
Hg1 0.00146 0.00138 0.00058
Hg2 0.00198 -0.00068 -0.00094
Hg3 0.00094 -0.00056 -0.00193
Hg4 -0.00163 0.00051 -0.00115
Hg5 0.00058 0.00142 0.00238
Hg6 -0.00089 0.00086 -0.00024
Hg7 0.04302 0.00531 0.03576
Hg8 0.00137 -0.00056 -0.00016
Hg9 0.00110 0.00013 0.00099

Cl26 moved by 0.00174 0.00305 -0.01458; energy -203253.016452
Cl1 -0.00342 0.00498 0.00271
Cl2 0.00114 0.00045 -0.00114
Cl3 0.00181 -0.00101 -0.00523
Cl4 0.00176 0.00040 0.00454
Cl5 -0.00185 -0.00035 -0.00134
Cl6 -0.00280 -0.00136 -0.00168
Cl7 0.00088 -0.00054 -0.00007
Cl8 -0.00041 -0.00171 0.00047
Cl9 0.00067 0.00081 0.00057
Cl10 -0.00204 -0.00090 -0.00209
Cl11 -0.00026 -0.00048 -0.00079
Cl12 0.00196 -0.00103 0.00021
Cl13 -0.00074 0.00065 0.00016
Cl14 -0.00017 -0.00013 0.00088
Cl15 -0.00014 -0.00023 0.00076
Cl16 0.00145 0.00197 0.00098
Cl17 0.00199 0.00049 -0.00056
Cl18 0.00268 -0.00134 -0.00140
Cl19 0.00075 -0.00022 0.00003
Cl20 0.00069 0.00286 -0.00102
Cl21 -0.00022 0.00021 -0.00076
Cl22 -0.00229 -0.00100 0.00011
Cl23 -0.00080 0.00112 -0.00159
Cl24 0.00142 0.00022 0.00080
Cl25 -0.00175 0.00071 0.00026
Cl26 0.03875 0.00198 0.04412
Cl27 0.00045 0.00084 -0.00075
K1 0.00071 0.00056 0.00017
K2 0.00071 0.00063 0.00019
K3 -0.00066 -0.00024 -0.00039
K4 0.00299 -0.00164 -0.00342
Cs1 -0.00087 0.00011 0.00018
Cs2 0.00067 0.00035 -0.00175
Cs3 -0.00097 -0.00030 0.00091
Au1 -0.00003 0.00031 0.00065
Au2 0.00153 -0.00372 -0.00459
Hg1 0.00188 0.00192 0.00199
Hg2 0.00075 0.00063 0.00166
Hg3 0.00130 -0.00025 0.00021
Hg4 -0.00174 0.00052 0.00167
Hg5 -0.00044 -0.00071 -0.00115
Hg6 -0.00040 -0.00094 0.00040
Hg7 -0.04740 -0.00527 -0.03506
Hg8 0.00162 -0.00062 0.00206
Hg9 0.00084 0.00125 -0.00192

Cl27 moved by 0.01500 0.00000 0.00002; energy -203253.015733
Cl1 -0.00012 0.00023 0.00079
Cl2 0.00462 -0.00833 -0.00127
Cl3 0.00011 -0.00138 -0.00014
Cl4 0.00075 0.00046 0.00001
Cl5 0.00383 0.00113 0.00167
Cl6 -0.00282 -0.00141 -0.00176
Cl7 -0.00005 -0.00072 -0.00049
Cl8 -0.00041 -0.00195 -0.00003
Cl9 0.00024 0.00009 -0.00035
Cl10 -0.00070 -0.00184 -0.00065
Cl11 0.00184 -0.00055 0.00069
Cl12 0.00048 -0.00151 -0.00029
Cl13 0.00011 0.00094 0.00012
Cl14 -0.00006 -0.00021 0.00057
Cl15 0.00137 -0.00038 0.00174
Cl16 0.00041 -0.00060 0.00059
Cl17 0.00023 0.00074 -0.00112
Cl18 0.00130 -0.00037 -0.00074
Cl19 0.00722 0.00216 -0.00594
Cl20 0.00049 0.00290 -0.00020
Cl21 -0.00179 0.00464 0.00223
Cl22 -0.00828 -0.00120 -0.00258
Cl23 -0.00031 0.00127 -0.00062
Cl24 0.00232 0.00117 0.00076
Cl25 -0.00277 0.00109 -0.00015
Cl26 -0.00072 -0.00005 0.00014
Cl27 -0.13330 -0.00226 -0.06216
K1 0.00378 -0.00509 -0.00175
K2 -0.00030 0.00049 -0.00027
K3 -0.00059 -0.00045 0.00018
K4 0.00003 0.00034 -0.00082
Cs1 -0.00068 0.00017 -0.00025
Cs2 -0.00031 -0.00059 -0.00071
Cs3 0.00004 0.00008 0.00019
Au1 0.00002 0.00030 0.00086
Au2 -0.00026 -0.00111 -0.00051
Hg1 0.00262 0.00191 0.00127
Hg2 -0.00097 0.00156 0.00084
Hg3 0.12481 0.00853 0.06845
Hg4 -0.00165 0.00075 0.00092
Hg5 0.00005 0.00034 0.00028
Hg6 -0.00276 -0.00060 0.00091
Hg7 -0.00189 -0.00001 -0.00010
Hg8 0.00320 -0.00127 0.00044
Hg9 0.00090 0.00057 -0.00075

Cl27 moved by -0.01500 0.00000 -0.00002; energy -203253.015680
Cl1 -0.00014 0.00016 0.00034
Cl2 -0.00305 0.00905 0.00080
Cl3 -0.00046 -0.00182 0.00001
Cl4 0.00077 0.00027 -0.00073
Cl5 -0.00659 -0.00132 -0.00231
Cl6 -0.00276 -0.00122 -0.00174
Cl7 0.00051 -0.00004 0.00036
Cl8 -0.00058 -0.00137 0.00158
Cl9 0.00050 0.00037 0.00081
Cl10 -0.00053 -0.00181 -0.00106
Cl11 -0.00191 -0.00052 -0.00185
Cl12 0.00051 -0.00156 -0.00053
Cl13 0.00014 0.00089 -0.00022
Cl14 0.00004 -0.00025 0.00037
Cl15 -0.00129 -0.00010 0.00105
Cl16 0.00018 -0.00060 0.00024
Cl17 0.00360 0.00014 0.00085
Cl18 0.00073 -0.00047 -0.00126
Cl19 -0.00638 -0.00234 0.00730
Cl20 0.00123 0.00313 -0.00153
Cl21 0.00107 -0.00424 -0.00211
Cl22 0.00407 -0.00046 0.00381
Cl23 -0.00086 0.00084 -0.00166
Cl24 0.00181 0.00085 0.00029
Cl25 -0.00046 0.00040 0.00164
Cl26 -0.00092 -0.00016 -0.00019
Cl27 0.14165 0.00493 0.06622
K1 -0.00237 0.00601 0.00081
K2 0.00174 0.00074 -0.00079
K3 -0.00057 -0.00039 0.00054
K4 -0.00003 0.00030 -0.00057
Cs1 -0.00159 0.00007 -0.00056
Cs2 0.00014 -0.00029 0.00020
Cs3 -0.00204 -0.00064 0.00202
Au1 -0.00032 0.00011 0.00066
Au2 0.00040 -0.00074 -0.00080
Hg1 0.00076 0.00140 0.00129
Hg2 0.00366 -0.00159 -0.00011
Hg3 -0.12974 -0.00999 -0.07488
Hg4 -0.00174 0.00026 -0.00040
Hg5 0.00010 0.00036 0.00093
Hg6 0.00146 0.00052 -0.00074
Hg7 -0.00156 0.00023 0.00070
Hg8 -0.00020 0.00009 0.00146
Hg9 0.00105 0.00080 -0.00021

Cl27 moved by -0.00074 0.01498 0.00001; energy -203253.016467
Cl1 -0.00013 0.00025 0.00057
Cl2 -0.00244 0.00556 -0.00043
Cl3 -0.00013 -0.00138 -0.00009
Cl4 0.00076 0.00055 0.00011
Cl5 -0.00087 -0.00007 -0.00015
Cl6 -0.00278 -0.00127 -0.00179
Cl7 -0.00011 -0.00035 0.00016
Cl8 -0.00063 -0.00166 0.00118
Cl9 0.00033 0.00014 0.00013
Cl10 -0.00058 -0.00178 -0.00063
Cl11 -0.00015 -0.00042 -0.00083
Cl12 0.00039 -0.00154 -0.00017
Cl13 0.00013 0.00093 -0.00005
Cl14 -0.00001 -0.00026 0.00049
Cl15 -0.00054 0.00012 0.00121
Cl16 0.00033 -0.00059 0.00046
Cl17 0.00327 0.00401 -0.00100
Cl18 0.00107 -0.00045 -0.00090
Cl19 0.00170 -0.00047 -0.00041
Cl20 0.00088 0.00289 -0.00101
Cl21 0.00005 0.00398 0.00236
Cl22 -0.00202 -0.00490 0.00042
Cl23 -0.00043 0.00137 -0.00114
Cl24 0.00214 0.00091 0.00065
Cl25 -0.00169 0.00211 0.00024
Cl26 -0.00080 -0.00008 0.00005
Cl27 0.00311 -0.03684 -0.01293
K1 -0.00618 0.01252 0.00343
K2 0.00071 0.00068 -0.00025
K3 -0.00057 -0.00043 0.00035
K4 0.00002 0.00029 -0.00087
Cs1 0.00076 0.01106 0.00523
Cs2 -0.00021 -0.00043 -0.00041
Cs3 -0.00099 0.00018 0.00138
Au1 -0.00013 0.00018 0.00083
Au2 -0.00002 -0.00102 -0.00065
Hg1 0.00179 0.00162 0.00061
Hg2 0.00203 0.00067 -0.00001
Hg3 0.00431 0.00617 0.00140
Hg4 -0.00258 -0.00095 0.00008
Hg5 0.00008 0.00035 0.00049
Hg6 -0.00069 0.00009 0.00039
Hg7 -0.00183 0.00000 0.00003
Hg8 0.00173 -0.00247 0.00203
Hg9 0.00091 0.00073 -0.00057

Cl27 moved by 0.00074 -0.01498 -0.00001; energy -203253.016440
Cl1 -0.00013 0.00014 0.00056
Cl2 0.00398 -0.00493 -0.00005
Cl3 -0.00021 -0.00181 -0.00003
Cl4 0.00076 0.00018 -0.00082
Cl5 -0.00204 -0.00019 -0.00055
Cl6 -0.00280 -0.00137 -0.00172
Cl7 0.00055 -0.00040 -0.00030
Cl8 -0.00035 -0.00165 0.00038
Cl9 0.00040 0.00031 0.00033
Cl10 -0.00065 -0.00187 -0.00108
Cl11 0.00007 -0.00063 -0.00035
Cl12 0.00059 -0.00153 -0.00065
Cl13 0.00012 0.00091 -0.00004
Cl14 -0.00001 -0.00020 0.00044
Cl15 0.00061 -0.00061 0.00158
Cl16 0.00026 -0.00060 0.00037
Cl17 0.00050 -0.00326 0.00077
Cl18 0.00096 -0.00038 -0.00109
Cl19 -0.00072 0.00036 0.00164
Cl20 0.00084 0.00314 -0.00071
Cl21 -0.00080 -0.00358 -0.00226
Cl22 -0.00217 0.00326 0.00089
Cl23 -0.00075 0.00073 -0.00115
Cl24 0.00200 0.00110 0.00041
Cl25 -0.00154 -0.00059 0.00124
Cl26 -0.00084 -0.00013 -0.00010
Cl27 -0.00321 0.03874 0.01163
K1 0.00797 -0.01201 -0.00453
K2 0.00073 0.00057 -0.00081
K3 -0.00059 -0.00040 0.00038
K4 -0.00002 0.00036 -0.00053
Cs1 -0.00292 -0.01028 -0.00570
Cs2 0.00004 -0.00045 -0.00009
Cs3 -0.00102 -0.00073 0.00082
Au1 -0.00017 0.00024 0.00069
Au2 0.00016 -0.00084 -0.00066
Hg1 0.00157 0.00168 0.00195
Hg2 0.00068 -0.00071 0.00075
Hg3 -0.00121 -0.00686 -0.00260
Hg4 -0.00078 0.00197 0.00045
Hg5 0.00007 0.00036 0.00072
Hg6 -0.00062 -0.00017 -0.00020
Hg7 -0.00162 0.00022 0.00057
Hg8 0.00127 0.00128 -0.00012
Hg9 0.00103 0.00064 -0.00039

Cl27 moved by -0.00174 -0.00305 0.01458; energy -203253.016525
Cl1 -0.00025 0.00017 0.00123
Cl2 0.00274 -0.00269 -0.00220
Cl3 -0.00015 -0.00159 -0.00002
Cl4 0.00092 0.00036 0.00009
Cl5 -0.00071 0.00009 -0.00037
Cl6 -0.00298 -0.00144 -0.00152
Cl7 -0.00048 -0.00007 -0.00001
Cl8 -0.00052 -0.00110 0.00150
Cl9 0.00032 0.00025 0.00051
Cl10 -0.00055 -0.00174 -0.00045
Cl11 0.00042 -0.00078 -0.00016
Cl12 0.00022 -0.00151 0.00027
Cl13 0.00020 0.00096 0.00054
Cl14 0.00009 -0.00014 0.00081
Cl15 0.00016 -0.00034 0.00103
Cl16 0.00040 -0.00057 0.00068
Cl17 0.00051 -0.00171 -0.00065
Cl18 0.00107 -0.00039 -0.00066
Cl19 -0.00102 -0.00069 0.00043
Cl20 0.00065 0.00273 0.00030
Cl21 -0.00015 0.00396 0.00104
Cl22 -0.00077 -0.00018 -0.00361
Cl23 -0.00030 0.00123 -0.00090
Cl24 0.00209 0.00108 0.00068
Cl25 -0.00209 0.00018 0.00040
Cl26 -0.00071 -0.00005 0.00033
Cl27 -0.04458 -0.00585 -0.03512
K1 -0.00054 0.00323 0.00093
K2 0.00077 0.00094 -0.00032
K3 -0.00068 -0.00039 -0.00022
K4 0.00000 0.00027 -0.00122
Cs1 -0.00048 0.00293 0.00101
Cs2 -0.00018 -0.00060 -0.00075
Cs3 -0.00100 0.00001 -0.00001
Au1 0.00010 0.00066 0.00063
Au2 0.00000 -0.00097 -0.00058
Hg1 0.00173 0.00122 0.00022
Hg2 0.00155 -0.00048 0.00121
Hg3 0.04556 0.00192 0.03442
Hg4 -0.00126 0.00132 0.00233
Hg5 -0.00001 0.00019 -0.00014
Hg6 -0.00082 -0.00015 -0.00056
Hg7 -0.00184 0.00010 -0.00054
Hg8 0.00152 -0.00099 0.00087
Hg9 0.00104 0.00064 -0.00144

Cl27 moved by 0.00174 0.00305 -0.01458; energy -203253.016547
Cl1 -0.00001 0.00022 -0.00010
Cl2 -0.00113 0.00327 0.00173
Cl3 -0.00020 -0.00160 -0.00011
Cl4 0.00061 0.00037 -0.00081
Cl5 -0.00221 -0.00035 -0.00034
Cl6 -0.00260 -0.00119 -0.00198
Cl7 0.00090 -0.00068 -0.00012
Cl8 -0.00045 -0.00222 0.00005
Cl9 0.00041 0.00020 -0.00006
Cl10 -0.00069 -0.00191 -0.00125
Cl11 -0.00049 -0.00028 -0.00101
Cl12 0.00076 -0.00155 -0.00109
Cl13 0.00005 0.00088 -0.00063
Cl14 -0.00011 -0.00032 0.00012
Cl15 -0.00009 -0.00014 0.00176
Cl16 0.00020 -0.00062 0.00014
Cl17 0.00329 0.00254 0.00037
Cl18 0.00097 -0.00045 -0.00134
Cl19 0.00196 0.00057 0.00081
Cl20 0.00106 0.00330 -0.00203
Cl21 -0.00059 -0.00354 -0.00091
Cl22 -0.00348 -0.00149 0.00496
Cl23 -0.00087 0.00087 -0.00138
Cl24 0.00204 0.00094 0.00037
Cl25 -0.00113 0.00133 0.00108
Cl26 -0.00094 -0.00016 -0.00038
Cl27 0.04660 0.00788 0.03403
K1 0.00185 -0.00205 -0.00175
K2 0.00067 0.00031 -0.00074
K3 -0.00047 -0.00045 0.00095
K4 0.00000 0.00037 -0.00018
Cs1 -0.00179 -0.00265 -0.00182
Cs2 0.00001 -0.00028 0.00024
Cs3 -0.00102 -0.00058 0.00225
Au1 -0.00041 -0.00025 0.00089
Au2 0.00014 -0.00089 -0.00073
Hg1 0.00163 0.00209 0.00234
Hg2 0.00118 0.00044 -0.00047
Hg3 -0.04397 -0.00288 -0.03582
Hg4 -0.00211 -0.00028 -0.00179
Hg5 0.00015 0.00051 0.00135
Hg6 -0.00049 0.00006 0.00074
Hg7 -0.00161 0.00013 0.00114
Hg8 0.00148 -0.00020 0.00103
Hg9 0.00091 0.00073 0.00047

K1 moved by 0.01500 0.00000 0.00002; energy -203253.016578
Cl1 0.00000 0.00020 0.00039
Cl2 -0.00008 0.00066 -0.00008
Cl3 -0.00038 -0.00157 -0.00015
Cl4 0.00101 0.00046 -0.00028
Cl5 -0.00181 -0.00052 -0.00073
Cl6 -0.00259 -0.00115 -0.00175
Cl7 -0.00003 -0.00044 -0.00005
Cl8 0.00100 0.00080 -0.00314
Cl9 0.00024 0.00021 0.00012
Cl10 -0.00057 -0.00182 -0.00120
Cl11 -0.00002 -0.00072 0.00208
Cl12 0.00047 -0.00152 -0.00030
Cl13 0.00014 0.00090 -0.00009
Cl14 0.00002 -0.00020 0.00049
Cl15 0.00498 -0.00464 -0.00121
Cl16 0.00027 -0.00058 0.00038
Cl17 0.00406 0.00169 -0.00350
Cl18 0.00100 -0.00044 -0.00100
Cl19 -0.00099 -0.00038 0.00068
Cl20 0.00107 0.00301 -0.00105
Cl21 0.00311 -0.00042 0.00217
Cl22 -0.00362 -0.00101 0.00050
Cl23 -0.00116 0.00071 -0.00143
Cl24 0.00219 0.00093 0.00050
Cl25 -0.00067 0.00115 0.00112
Cl26 -0.00086 -0.00011 -0.00007
Cl27 0.00362 -0.00590 -0.00266
K1 -0.02193 0.00820 0.00433
K2 0.00064 0.00027 -0.00095
K3 -0.00054 -0.00040 0.00050
K4 0.00003 0.00032 -0.00066
Cs1 -0.00202 0.00029 -0.00089
Cs2 0.00061 -0.00046 -0.00057
Cs3 -0.00101 -0.00045 0.00042
Au1 -0.00032 0.00008 0.00084
Au2 0.00007 -0.00096 -0.00064
Hg1 -0.00012 0.00094 0.00235
Hg2 0.00225 0.00025 0.00056
Hg3 0.00525 -0.00195 -0.00028
Hg4 0.00586 0.00131 0.00176
Hg5 0.00003 0.00037 0.00065
Hg6 0.00013 0.00017 0.00106
Hg7 -0.00183 0.00002 0.00038
Hg8 0.00169 0.00196 0.00182
Hg9 0.00083 0.00073 -0.00043

K1 moved by -0.01500 0.00000 -0.00002; energy -203253.016557
Cl1 -0.00026 0.00019 0.00074
Cl2 0.00166 -0.00003 -0.00038
Cl3 0.00003 -0.00163 0.00003
Cl4 0.00052 0.00027 -0.00044
Cl5 -0.00112 0.00025 0.00002
Cl6 -0.00299 -0.00148 -0.00176
Cl7 0.00047 -0.00032 -0.00009
Cl8 -0.00204 -0.00412 0.00471
Cl9 0.00049 0.00025 0.00033
Cl10 -0.00067 -0.00184 -0.00050
Cl11 -0.00008 -0.00033 -0.00327
Cl12 0.00052 -0.00155 -0.00052
Cl13 0.00011 0.00093 -0.00001
Cl14 -0.00004 -0.00025 0.00044
Cl15 -0.00446 0.00389 0.00390
Cl16 0.00033 -0.00061 0.00045
Cl17 -0.00047 -0.00093 0.00342
Cl18 0.00104 -0.00039 -0.00100
Cl19 0.00191 0.00023 0.00059
Cl20 0.00064 0.00302 -0.00068
Cl21 -0.00417 0.00078 -0.00225
Cl22 -0.00047 -0.00063 0.00089
Cl23 -0.00002 0.00139 -0.00085
Cl24 0.00195 0.00109 0.00056
Cl25 -0.00255 0.00038 0.00038
Cl26 -0.00078 -0.00010 0.00002
Cl27 -0.00253 0.00795 0.00194
K1 0.02351 -0.00692 -0.00519
K2 0.00079 0.00096 -0.00012
K3 -0.00062 -0.00044 0.00023
K4 -0.00003 0.00032 -0.00074
Cs1 -0.00025 0.00002 0.00011
Cs2 -0.00077 -0.00042 0.00005
Cs3 -0.00100 -0.00010 0.00178
Au1 0.00002 0.00033 0.00068
Au2 0.00008 -0.00090 -0.00067
Hg1 0.00351 0.00238 0.00022
Hg2 0.00048 -0.00029 0.00018
Hg3 -0.00301 0.00117 -0.00142
Hg4 -0.00922 -0.00030 -0.00123
Hg5 0.00011 0.00034 0.00056
Hg6 -0.00145 -0.00026 -0.00087
Hg7 -0.00162 0.00021 0.00022
Hg8 0.00132 -0.00316 0.00009
Hg9 0.00112 0.00064 -0.00053

K1 moved by -0.00074 0.01498 0.00001; energy -203253.016514
Cl1 -0.00015 0.00020 0.00059
Cl2 0.00048 -0.00182 0.00045
Cl3 -0.00026 -0.00169 0.00009
Cl4 0.00090 0.00042 -0.00020
Cl5 -0.00249 -0.00112 -0.00113
Cl6 -0.00271 -0.00130 -0.00226
Cl7 0.00015 -0.00047 -0.00004
Cl8 0.00234 0.00202 -0.00597
Cl9 0.00041 0.00020 0.00014
Cl10 -0.00046 -0.00169 -0.00081
Cl11 0.00018 -0.00062 -0.00095
Cl12 0.00028 -0.00153 -0.00002
Cl13 0.00003 0.00084 -0.00017
Cl14 -0.00005 -0.00021 0.00039
Cl15 -0.00285 0.00228 0.00309
Cl16 0.00034 -0.00056 0.00036
Cl17 0.00276 0.00157 -0.00155
Cl18 0.00116 -0.00055 -0.00089
Cl19 0.00065 0.00113 0.00015
Cl20 0.00082 0.00237 -0.00062
Cl21 0.00007 0.00256 -0.00008
Cl22 -0.00238 -0.00079 0.00074
Cl23 -0.00059 0.00113 -0.00109
Cl24 0.00212 0.00088 0.00049
Cl25 -0.00328 0.00933 0.00214
Cl26 -0.00087 -0.00012 -0.00003
Cl27 -0.00535 0.01356 0.00440
K1 0.00954 -0.02989 0.00166
K2 0.00042 0.00202 -0.00058
K3 -0.00057 -0.00035 0.00044
K4 0.00000 0.00035 -0.00074
Cs1 -0.00084 0.00276 -0.00177
Cs2 0.00007 -0.00088 -0.00015
Cs3 -0.00113 -0.00055 0.00152
Au1 0.00030 0.00048 0.00069
Au2 0.00017 -0.00084 -0.00073
Hg1 0.00036 0.00043 0.00065
Hg2 0.00225 0.00018 0.00077
Hg3 -0.00241 -0.00039 -0.00198
Hg4 -0.00255 -0.00029 -0.00043
Hg5 0.00003 0.00028 0.00083
Hg6 -0.00099 -0.00007 0.00045
Hg7 -0.00176 0.00014 0.00020
Hg8 0.00501 -0.00037 0.00244
Hg9 0.00081 0.00097 -0.00046

K1 moved by 0.00074 -0.01498 -0.00001; energy -203253.016499
Cl1 -0.00011 0.00019 0.00055
Cl2 0.00111 0.00244 -0.00091
Cl3 -0.00009 -0.00151 -0.00021
Cl4 0.00063 0.00030 -0.00052
Cl5 -0.00047 0.00085 0.00041
Cl6 -0.00287 -0.00134 -0.00124
Cl7 0.00030 -0.00028 -0.00010
Cl8 -0.00329 -0.00536 0.00741
Cl9 0.00032 0.00026 0.00032
Cl10 -0.00078 -0.00197 -0.00090
Cl11 -0.00027 -0.00041 -0.00030
Cl12 0.00070 -0.00154 -0.00080
Cl13 0.00022 0.00100 0.00007
Cl14 0.00003 -0.00025 0.00054
Cl15 0.00305 -0.00279 -0.00033
Cl16 0.00026 -0.00063 0.00046
Cl17 0.00103 -0.00069 0.00128
Cl18 0.00087 -0.00028 -0.00111
Cl19 0.00028 -0.00125 0.00112
Cl20 0.00089 0.00366 -0.00110
Cl21 -0.00078 -0.00217 0.00022
Cl22 -0.00170 -0.00084 0.00065
Cl23 -0.00058 0.00097 -0.00120
Cl24 0.00200 0.00114 0.00056
Cl25 0.00001 -0.00847 -0.00087
Cl26 -0.00077 -0.00009 -0.00002
Cl27 0.00606 -0.01110 -0.00495
K1 -0.00779 0.03106 -0.00235
K2 0.00103 -0.00077 -0.00049
K3 -0.00059 -0.00049 0.00029
K4 0.00001 0.00029 -0.00065
Cs1 -0.00145 -0.00247 0.00102
Cs2 -0.00024 0.00000 -0.00035
Cs3 -0.00087 0.00000 0.00067
Au1 -0.00061 -0.00007 0.00083
Au2 -0.00002 -0.00101 -0.00058
Hg1 0.00301 0.00288 0.00193
Hg2 0.00049 -0.00024 -0.00003
Hg3 0.00463 -0.00042 0.00027
Hg4 -0.00081 0.00132 0.00096
Hg5 0.00012 0.00042 0.00039
Hg6 -0.00033 -0.00003 -0.00027
Hg7 -0.00169 0.00009 0.00041
Hg8 -0.00206 -0.00081 -0.00055
Hg9 0.00114 0.00040 -0.00050

K1 moved by -0.00174 -0.00305 0.01458; energy -203253.016407
Cl1 0.00051 0.00019 -0.00100
Cl2 0.00056 0.00051 0.00104
Cl3 -0.00046 -0.00091 -0.00035
Cl4 0.00061 0.00053 -0.00126
Cl5 -0.00140 -0.00028 0.00035
Cl6 -0.00268 -0.00174 -0.00218
Cl7 0.00033 -0.00040 -0.00002
Cl8 -0.00630 -0.01032 0.01635
Cl9 -0.00005 -0.00001 -0.00049
Cl10 -0.00103 -0.00211 -0.00162
Cl11 0.00125 -0.00192 0.01208
Cl12 0.00140 -0.00147 -0.00226
Cl13 -0.00001 0.00092 -0.00070
Cl14 -0.00016 -0.00036 -0.00002
Cl15 -0.00094 0.00088 0.00306
Cl16 0.00016 -0.00070 -0.00002
Cl17 0.00016 -0.00111 0.00511
Cl18 0.00109 -0.00023 -0.00172
Cl19 -0.00023 -0.00092 0.00174
Cl20 0.00046 0.00370 -0.00103
Cl21 0.00001 -0.00037 0.00337
Cl22 -0.00121 -0.00054 0.00154
Cl23 -0.00072 0.00087 -0.00106
Cl24 0.00217 0.00076 0.00008
Cl25 -0.00144 0.00146 0.00180
Cl26 -0.00092 -0.00012 -0.00066
Cl27 0.00013 0.00307 0.00092
K1 0.00635 0.00779 -0.04237
K2 0.00036 0.00029 -0.00107
K3 -0.00049 -0.00042 0.00119
K4 0.00008 0.00028 0.00021
Cs1 -0.00138 -0.00176 -0.00026
Cs2 -0.00063 -0.00025 0.00046
Cs3 -0.00161 0.00020 0.00229
Au1 -0.00018 0.00007 0.00076
Au2 0.00001 -0.00117 -0.00066
Hg1 0.00446 0.00300 0.00593
Hg2 0.00134 0.00045 -0.00033
Hg3 0.00062 -0.00114 -0.00343
Hg4 -0.00381 0.00016 -0.00391
Hg5 0.00001 0.00076 0.00184
Hg6 0.00239 0.00144 0.00271
Hg7 -0.00174 -0.00017 0.00214
Hg8 0.00201 0.00076 0.00016
Hg9 0.00089 0.00030 0.00127

K1 moved by 0.00174 0.00305 -0.01458; energy -203253.016424
Cl1 -0.00077 0.00020 0.00213
Cl2 0.00102 0.00012 -0.00150
Cl3 0.00010 -0.00228 0.00022
Cl4 0.00091 0.00020 0.00053
Cl5 -0.00153 0.00002 -0.00105
Cl6 -0.00290 -0.00089 -0.00133
Cl7 0.00011 -0.00035 -0.00011
Cl8 0.00561 0.00753 -0.01587
Cl9 0.00078 0.00047 0.00095
Cl10 -0.00021 -0.00154 -0.00009
Cl11 -0.00110 0.00089 -0.01246
Cl12 -0.00042 -0.00160 0.00144
Cl13 0.00026 0.00092 0.00060
Cl14 0.00014 -0.00010 0.00095
Cl15 0.00099 -0.00136 -0.00024
Cl16 0.00043 -0.00049 0.00084
Cl17 0.00343 0.00189 -0.00523
Cl18 0.00094 -0.00060 -0.00028
Cl19 0.00115 0.00078 -0.00044
Cl20 0.00125 0.00233 -0.00070
Cl21 -0.00079 0.00076 -0.00328
Cl22 -0.00288 -0.00110 -0.00015
Cl23 -0.00046 0.00123 -0.00124
Cl24 0.00196 0.00125 0.00097
Cl25 -0.00180 0.00006 -0.00030
Cl26 -0.00073 -0.00009 0.00060
Cl27 0.00108 -0.00129 -0.00174
K1 -0.00525 -0.00710 0.04163
K2 0.00108 0.00095 0.00002
K3 -0.00067 -0.00041 -0.00046
K4 -0.00008 0.00036 -0.00161
Cs1 -0.00089 0.00204 -0.00054
Cs2 0.00047 -0.00064 -0.00096
Cs3 -0.00041 -0.00075 -0.00009
Au1 -0.00012 0.00035 0.00076
Au2 0.00014 -0.00069 -0.00065
Hg1 -0.00113 0.00031 -0.00342
Hg2 0.00139 -0.00050 0.00106
Hg3 0.00164 0.00032 0.00173
Hg4 0.00043 0.00087 0.00441
Hg5 0.00013 -0.00005 -0.00062
Hg6 -0.00368 -0.00153 -0.00250
Hg7 -0.00171 0.00040 -0.00153
Hg8 0.00099 -0.00194 0.00177
Hg9 0.00106 0.00107 -0.00222

K2 moved by 0.01500 0.00000 0.00002; energy -203253.016580
Cl1 -0.00009 0.00016 0.00061
Cl2 -0.00009 -0.00004 -0.00110
Cl3 -0.00011 -0.00155 -0.00014
Cl4 0.00074 0.00039 -0.00042
Cl5 0.00001 0.00053 -0.00160
Cl6 -0.00203 -0.00204 -0.00152
Cl7 0.00013 -0.00038 -0.00047
Cl8 -0.00085 -0.00208 0.00038
Cl9 0.00034 0.00020 0.00010
Cl10 -0.00100 -0.00194 -0.00087
Cl11 0.00003 -0.00050 -0.00060
Cl12 0.00067 -0.00125 -0.00057
Cl13 0.00000 0.00075 -0.00034
Cl14 -0.00011 -0.00019 0.00016
Cl15 0.00092 -0.00002 0.00162
Cl16 0.00068 -0.00058 0.00052
Cl17 0.00146 0.00022 -0.00030
Cl18 0.00240 -0.00099 -0.00155
Cl19 0.00074 -0.00019 0.00008
Cl20 -0.00007 0.00269 -0.00080
Cl21 -0.00132 0.00046 0.00022
Cl22 0.00012 -0.00615 0.00098
Cl23 0.00579 0.00451 -0.00764
Cl24 0.00212 0.00101 0.00051
Cl25 0.00157 -0.00201 -0.00235
Cl26 -0.00080 -0.00010 -0.00002
Cl27 -0.00043 0.00086 -0.00047
K1 0.00060 0.00025 -0.00089
K2 -0.02176 0.00557 0.00733
K3 -0.00020 -0.00064 -0.00001
K4 0.00005 0.00033 -0.00058
Cs1 -0.00056 0.00016 -0.00093
Cs2 -0.00053 -0.00024 -0.00086
Cs3 -0.00096 -0.00025 0.00128
Au1 0.00184 0.00109 0.00190
Au2 -0.00002 -0.00096 -0.00061
Hg1 0.00264 0.00150 0.00163
Hg2 -0.00003 -0.00046 0.00164
Hg3 0.00390 -0.00172 0.00033
Hg4 -0.00150 0.00188 0.00093
Hg5 -0.00049 0.00028 0.00134
Hg6 -0.00082 -0.00002 0.00033
Hg7 -0.00183 0.00008 0.00043
Hg8 0.00878 0.00030 0.00246
Hg9 0.00008 0.00107 -0.00015

K2 moved by -0.01500 0.00000 -0.00002; energy -203253.016559
Cl1 -0.00017 0.00023 0.00052
Cl2 0.00175 0.00068 0.00067
Cl3 -0.00024 -0.00165 0.00002
Cl4 0.00079 0.00034 -0.00030
Cl5 -0.00291 -0.00078 0.00087
Cl6 -0.00359 -0.00057 -0.00203
Cl7 0.00031 -0.00037 0.00033
Cl8 -0.00013 -0.00123 0.00118
Cl9 0.00040 0.00026 0.00036
Cl10 -0.00023 -0.00171 -0.00084
Cl11 -0.00012 -0.00055 -0.00058
Cl12 0.00032 -0.00182 -0.00025
Cl13 0.00025 0.00109 0.00025
Cl14 0.00009 -0.00027 0.00077
Cl15 -0.00085 -0.00049 0.00116
Cl16 -0.00008 -0.00062 0.00031
Cl17 0.00236 0.00064 0.00002
Cl18 -0.00039 0.00017 -0.00043
Cl19 0.00019 0.00006 0.00120
Cl20 0.00179 0.00335 -0.00092
Cl21 0.00059 -0.00008 -0.00011
Cl22 -0.00413 0.00434 0.00044
Cl23 -0.00655 -0.00222 0.00502
Cl24 0.00201 0.00100 0.00054
Cl25 -0.00515 0.00370 0.00397
Cl26 -0.00084 -0.00011 -0.00004
Cl27 0.00161 0.00098 -0.00031
K1 0.00075 0.00086 0.00000
K2 0.02309 -0.00460 -0.00815
K3 -0.00096 -0.00020 0.00073
K4 -0.00005 0.00031 -0.00082
Cs1 -0.00171 0.00014 0.00015
Cs2 0.00036 -0.00064 0.00036
Cs3 -0.00105 -0.00030 0.00092
Au1 -0.00218 -0.00067 -0.00042
Au2 0.00016 -0.00090 -0.00070
Hg1 0.00073 0.00180 0.00093
Hg2 0.00273 0.00040 -0.00090
Hg3 -0.00167 0.00088 -0.00205
Hg4 -0.00189 -0.00084 -0.00041
Hg5 0.00064 0.00043 -0.00013
Hg6 -0.00048 -0.00006 -0.00015
Hg7 -0.00162 0.00015 0.00017
Hg8 -0.00579 -0.00145 -0.00056
Hg9 0.00188 0.00030 -0.00081

K2 moved by -0.00074 0.01498 0.00001; energy -203253.016557
Cl1 0.00002 0.00033 0.00004
Cl2 0.00104 0.00267 -0.00088
Cl3 -0.00011 -0.00149 -0.00023
Cl4 0.00067 0.00034 -0.00046
Cl5 -0.00006 0.00129 -0.00269
Cl6 -0.00270 0.00043 -0.00210
Cl7 0.00027 -0.00040 -0.00019
Cl8 -0.00150 -0.00285 -0.00025
Cl9 0.00040 0.00026 0.00029
Cl10 -0.00075 -0.00201 -0.00089
Cl11 -0.00015 -0.00075 -0.00084
Cl12 0.00063 -0.00204 -0.00067
Cl13 0.00018 0.00097 0.00004
Cl14 0.00008 -0.00025 0.00068
Cl15 -0.00161 0.00595 0.00299
Cl16 0.00024 -0.00062 0.00058
Cl17 0.00175 0.00034 -0.00023
Cl18 -0.00079 0.00108 0.00112
Cl19 0.00032 -0.00141 0.00098
Cl20 0.00106 0.00387 -0.00109
Cl21 -0.00066 -0.00160 0.00034
Cl22 -0.00561 0.00905 0.00091
Cl23 0.00169 0.00226 -0.00368
Cl24 0.00199 0.00103 0.00067
Cl25 -0.00347 0.00241 0.00270
Cl26 -0.00076 -0.00017 -0.00005
Cl27 0.00051 0.00097 -0.00007
K1 0.00033 0.00195 -0.00051
K2 0.00672 -0.02443 0.00013
K3 -0.00080 -0.00074 0.00029
K4 0.00001 0.00038 -0.00069
Cs1 -0.00108 -0.00032 -0.00002
Cs2 -0.00001 0.00153 -0.00067
Cs3 -0.00099 -0.00020 0.00113
Au1 -0.00107 -0.00112 0.00123
Au2 -0.00004 -0.00097 -0.00060
Hg1 0.00280 0.00247 0.00204
Hg2 0.00005 -0.00022 -0.00006
Hg3 -0.00143 -0.00066 -0.00303
Hg4 0.00156 0.00163 0.00192
Hg5 0.00024 0.00036 -0.00009
Hg6 -0.00054 0.00011 0.00016
Hg7 -0.00171 0.00021 0.00044
Hg8 0.00095 -0.00033 0.00093
Hg9 0.00234 0.00071 0.00039

K2 moved by 0.00074 -0.01498 -0.00001; energy -203253.016538
Cl1 -0.00028 0.00006 0.00109
Cl2 0.00055 -0.00204 0.00042
Cl3 -0.00024 -0.00171 0.00011
Cl4 0.00085 0.00039 -0.00026
Cl5 -0.00287 -0.00153 0.00201
Cl6 -0.00292 -0.00302 -0.00146
Cl7 0.00017 -0.00036 0.00006
Cl8 0.00054 -0.00046 0.00183
Cl9 0.00033 0.00019 0.00017
Cl10 -0.00048 -0.00163 -0.00081
Cl11 0.00007 -0.00030 -0.00034
Cl12 0.00035 -0.00103 -0.00015
Cl13 0.00007 0.00087 -0.00013
Cl14 -0.00010 -0.00021 0.00025
Cl15 0.00170 -0.00602 0.00001
Cl16 0.00035 -0.00057 0.00025
Cl17 0.00207 0.00052 -0.00005
Cl18 0.00283 -0.00194 -0.00322
Cl19 0.00061 0.00127 0.00029
Cl20 0.00065 0.00215 -0.00063
Cl21 -0.00007 0.00201 -0.00022
Cl22 0.00191 -0.01125 0.00055
Cl23 -0.00284 -0.00019 0.00139
Cl24 0.00214 0.00099 0.00038
Cl25 0.00015 -0.00091 -0.00118
Cl26 -0.00089 -0.00004 -0.00001
Cl27 0.00066 0.00086 -0.00071
K1 0.00101 -0.00084 -0.00037
K2 -0.00565 0.02579 -0.00140
K3 -0.00035 -0.00009 0.00044
K4 0.00000 0.00026 -0.00071
Cs1 -0.00119 0.00062 -0.00076
Cs2 -0.00015 -0.00241 0.00015
Cs3 -0.00102 -0.00035 0.00107
Au1 0.00079 0.00154 0.00030
Au2 0.00018 -0.00088 -0.00071
Hg1 0.00055 0.00083 0.00050
Hg2 0.00267 0.00017 0.00079
Hg3 0.00369 -0.00015 0.00133
Hg4 -0.00490 -0.00060 -0.00138
Hg5 -0.00010 0.00034 0.00131
Hg6 -0.00076 -0.00019 0.00002
Hg7 -0.00174 0.00002 0.00016
Hg8 0.00204 -0.00086 0.00097
Hg9 -0.00039 0.00067 -0.00134

K2 moved by -0.00174 -0.00305 0.01458; energy -203253.016520
Cl1 0.00041 0.00015 -0.00100
Cl2 -0.00078 -0.00044 0.00165
Cl3 -0.00014 -0.00178 -0.00046
Cl4 0.00072 0.00019 -0.00100
Cl5 -0.00537 -0.00382 0.00766
Cl6 -0.00302 -0.00254 -0.00032
Cl7 -0.00010 -0.00040 -0.00056
Cl8 -0.00026 -0.00157 0.00173
Cl9 0.00027 0.00020 -0.00050
Cl10 -0.00062 -0.00152 -0.00086
Cl11 -0.00009 -0.00056 -0.00112
Cl12 0.00064 -0.00204 -0.00111
Cl13 -0.00013 0.00074 -0.00063
Cl14 -0.00032 -0.00020 -0.00021
Cl15 0.00001 0.00095 0.00265
Cl16 0.00038 -0.00043 -0.00012
Cl17 0.00170 0.00030 -0.00018
Cl18 -0.00119 0.00156 0.00238
Cl19 0.00015 0.00098 0.00033
Cl20 0.00052 0.00210 -0.00043
Cl21 -0.00072 0.00085 0.00148
Cl22 -0.00086 -0.00285 0.00130
Cl23 -0.00593 -0.00171 0.00585
Cl24 0.00245 0.00117 -0.00036
Cl25 -0.00260 0.00204 0.00340
Cl26 -0.00100 -0.00040 -0.00083
Cl27 0.00098 0.00120 -0.00014
K1 0.00035 0.00024 -0.00098
K2 0.00977 0.00630 -0.02663
K3 -0.00094 -0.00035 0.00142
K4 0.00014 0.00044 0.00014
Cs1 -0.00182 0.00064 0.00050
Cs2 -0.00041 -0.00132 -0.00076
Cs3 -0.00087 -0.00038 0.00200
Au1 0.00158 0.00163 0.00095
Au2 0.00021 -0.00120 -0.00085
Hg1 0.00176 0.00119 0.00028
Hg2 0.00499 -0.00020 0.00339
Hg3 0.00168 -0.00137 -0.00183
Hg4 -0.00084 0.00116 0.00003
Hg5 -0.00006 0.00029 0.00254
Hg6 -0.00086 -0.00002 0.00162
Hg7 -0.00187 0.00062 0.00192
Hg8 -0.00065 -0.00129 -0.00448
Hg9 0.00275 0.00142 0.00217

K2 moved by 0.00174 0.00305 -0.01458; energy -203253.016543
Cl1 -0.00067 0.00024 0.00213
Cl2 0.00238 0.00107 -0.00208
Cl3 -0.00021 -0.00142 0.00034
Cl4 0.00081 0.00054 0.00028
Cl5 0.00233 0.00332 -0.00768
Cl6 -0.00264 -0.00001 -0.00332
Cl7 0.00054 -0.00035 0.00042
Cl8 -0.00073 -0.00175 -0.00018
Cl9 0.00047 0.00026 0.00096
Cl10 -0.00062 -0.00213 -0.00086
Cl11 0.00000 -0.00049 -0.00005
Cl12 0.00035 -0.00102 0.00028
Cl13 0.00038 0.00110 0.00054
Cl14 0.00030 -0.00026 0.00115
Cl15 0.00007 -0.00144 0.00013
Cl16 0.00022 -0.00077 0.00095
Cl17 0.00212 0.00057 -0.00008
Cl18 0.00326 -0.00256 -0.00464
Cl19 0.00077 -0.00110 0.00096
Cl20 0.00120 0.00393 -0.00130
Cl21 -0.00001 -0.00046 -0.00137
Cl22 -0.00322 0.00124 0.00008
Cl23 0.00508 0.00393 -0.00829
Cl24 0.00168 0.00085 0.00142
Cl25 -0.00064 -0.00054 -0.00193
Cl26 -0.00065 0.00019 0.00078
Cl27 0.00020 0.00064 -0.00063
K1 0.00100 0.00086 0.00009
K2 -0.00850 -0.00489 0.02542
K3 -0.00022 -0.00049 -0.00069
K4 -0.00014 0.00020 -0.00154
Cs1 -0.00046 -0.00033 -0.00128
Cs2 0.00025 0.00044 0.00027
Cs3 -0.00114 -0.00017 0.00020
Au1 -0.00190 -0.00123 0.00057
Au2 -0.00006 -0.00065 -0.00047
Hg1 0.00160 0.00212 0.00229
Hg2 -0.00224 0.00014 -0.00263
Hg3 0.00055 0.00056 0.00009
Hg4 -0.00254 -0.00013 0.00047
Hg5 0.00020 0.00041 -0.00132
Hg6 -0.00043 -0.00007 -0.00144
Hg7 -0.00158 -0.00039 -0.00132
Hg8 0.00364 0.00011 0.00640
Hg9 -0.00081 -0.00005 -0.00314

K3 moved by 0.01500 0.00000 0.00002; energy -203253.016587
Cl1 -0.00115 -0.00058 0.00011
Cl2 0.00082 0.00028 -0.00014
Cl3 -0.00002 -0.00143 -0.00012
Cl4 0.00024 0.00012 -0.00051
Cl5 -0.00149 -0.00015 -0.00043
Cl6 -0.00376 -0.00161 -0.00160
Cl7 0.00029 -0.00039 -0.00001
Cl8 -0.00095 -0.00173 0.00076
Cl9 0.00137 0.00121 -0.00151
Cl10 -0.00080 -0.00198 -0.00106
Cl11 -0.00003 -0.00051 -0.00080
Cl12 -0.00034 -0.00149 -0.00031
Cl13 0.00269 -0.00194 -0.00296
Cl14 -0.00189 -0.00050 0.00044
Cl15 0.00003 -0.00023 0.00140
Cl16 0.00135 -0.00414 0.00091
Cl17 0.00189 0.00045 -0.00019
Cl18 0.00582 0.00195 -0.00612
Cl19 0.00044 -0.00006 0.00071
Cl20 0.00152 0.00220 -0.00005
Cl21 -0.00021 0.00046 -0.00003
Cl22 -0.00173 -0.00079 0.00080
Cl23 0.00088 0.00031 -0.00186
Cl24 0.00215 0.00101 0.00031
Cl25 -0.00171 0.00054 0.00041
Cl26 -0.00015 0.00078 0.00033
Cl27 0.00058 0.00093 -0.00049
K1 0.00071 0.00057 -0.00034
K2 0.00111 0.00042 -0.00089
K3 -0.01954 0.00323 0.00628
K4 -0.00029 0.00007 -0.00102
Cs1 -0.00109 0.00016 -0.00024
Cs2 -0.00032 -0.00023 -0.00079
Cs3 -0.00051 -0.00030 0.00087
Au1 0.00179 0.00125 0.00175
Au2 -0.00005 -0.00106 -0.00059
Hg1 0.00258 0.00114 0.00154
Hg2 0.00125 0.00006 0.00042
Hg3 0.00076 -0.00049 -0.00054
Hg4 -0.00174 0.00048 0.00034
Hg5 0.00387 -0.00087 0.00123
Hg6 -0.00172 -0.00054 0.00068
Hg7 -0.00113 0.00192 0.00099
Hg8 0.00050 -0.00015 0.00123
Hg9 0.00800 0.00162 0.00113

K3 moved by -0.01500 0.00000 -0.00002; energy -203253.016603
Cl1 0.00080 0.00097 0.00099
Cl2 0.00077 0.00035 -0.00032
Cl3 -0.00032 -0.00177 -0.00001
Cl4 0.00129 0.00061 -0.00021
Cl5 -0.00144 -0.00011 -0.00028
Cl6 -0.00182 -0.00103 -0.00191
Cl7 0.00015 -0.00036 -0.00012
Cl8 -0.00003 -0.00158 0.00080
Cl9 -0.00067 -0.00077 0.00199
Cl10 -0.00043 -0.00168 -0.00065
Cl11 -0.00006 -0.00054 -0.00038
Cl12 0.00132 -0.00158 -0.00051
Cl13 -0.00215 0.00360 0.00273
Cl14 0.00186 0.00004 0.00050
Cl15 0.00004 -0.00025 0.00138
Cl16 -0.00080 0.00306 -0.00011
Cl17 0.00192 0.00041 -0.00008
Cl18 -0.00419 -0.00294 0.00440
Cl19 0.00049 -0.00007 0.00057
Cl20 0.00024 0.00380 -0.00161
Cl21 -0.00051 -0.00007 0.00015
Cl22 -0.00235 -0.00085 0.00059
Cl23 -0.00204 0.00178 -0.00044
Cl24 0.00197 0.00100 0.00074
Cl25 -0.00151 0.00095 0.00108
Cl26 -0.00150 -0.00095 -0.00038
Cl27 0.00060 0.00091 -0.00028
K1 0.00063 0.00055 -0.00054
K2 0.00034 0.00083 -0.00016
K3 0.01855 -0.00380 -0.00576
K4 0.00029 0.00057 -0.00038
Cs1 -0.00118 0.00014 -0.00054
Cs2 0.00017 -0.00065 0.00028
Cs3 -0.00151 -0.00025 0.00132
Au1 -0.00205 -0.00084 -0.00020
Au2 0.00020 -0.00079 -0.00072
Hg1 0.00077 0.00216 0.00103
Hg2 0.00148 -0.00011 0.00032
Hg3 0.00148 -0.00032 -0.00118
Hg4 -0.00163 0.00055 0.00018
Hg5 -0.00371 0.00161 -0.00002
Hg6 0.00044 0.00047 -0.00049
Hg7 -0.00229 -0.00171 -0.00039
Hg8 0.00247 -0.00103 0.00068
Hg9 -0.00606 -0.00027 -0.00208

K3 moved by -0.00074 0.01498 0.00001; energy -203253.016545
Cl1 -0.00011 0.00236 0.00018
Cl2 0.00096 0.00056 -0.00078
Cl3 -0.00012 -0.00150 -0.00047
Cl4 0.00071 0.00034 -0.00041
Cl5 -0.00148 -0.00015 -0.00044
Cl6 -0.00240 -0.00066 -0.00218
Cl7 0.00033 -0.00042 -0.00008
Cl8 -0.00051 -0.00184 0.00081
Cl9 0.00150 0.00133 -0.00182
Cl10 -0.00134 -0.00296 -0.00156
Cl11 0.00002 -0.00044 -0.00061
Cl12 0.00019 -0.00322 0.00002
Cl13 -0.00129 0.00273 0.00192
Cl14 -0.00054 -0.00015 0.00043
Cl15 0.00006 -0.00030 0.00132
Cl16 -0.00169 0.00802 -0.00063
Cl17 0.00188 0.00043 -0.00023
Cl18 0.00262 0.00053 -0.00269
Cl19 0.00035 -0.00011 0.00087
Cl20 0.00083 0.00471 -0.00160
Cl21 -0.00031 -0.00035 -0.00018
Cl22 -0.00200 -0.00082 0.00088
Cl23 -0.00250 0.00261 0.00086
Cl24 0.00189 0.00069 0.00108
Cl25 -0.00154 0.00080 0.00082
Cl26 -0.00208 0.00769 0.00119
Cl27 0.00055 0.00090 -0.00036
K1 0.00069 0.00063 -0.00044
K2 0.00048 0.00030 -0.00053
K3 0.00404 -0.02515 0.00002
K4 -0.00024 0.00170 -0.00074
Cs1 -0.00112 0.00021 -0.00026
Cs2 -0.00006 0.00133 -0.00057
Cs3 -0.00089 -0.00064 0.00123
Au1 -0.00089 -0.00101 0.00130
Au2 0.00038 -0.00070 -0.00085
Hg1 0.00235 0.00260 0.00163
Hg2 0.00118 0.00006 0.00056
Hg3 0.00115 -0.00038 -0.00118
Hg4 -0.00169 0.00058 0.00050
Hg5 -0.00279 -0.00021 0.00002
Hg6 -0.00133 -0.00078 0.00000
Hg7 0.00155 0.00056 0.00183
Hg8 0.00299 -0.00054 0.00201
Hg9 0.00024 0.00066 -0.00086

K3 moved by 0.00074 -0.01498 -0.00001; energy -203253.016556
Cl1 -0.00015 -0.00197 0.00095
Cl2 0.00063 0.00007 0.00032
Cl3 -0.00023 -0.00170 0.00035
Cl4 0.00082 0.00038 -0.00032
Cl5 -0.00146 -0.00011 -0.00027
Cl6 -0.00317 -0.00197 -0.00134
Cl7 0.00011 -0.00033 -0.00006
Cl8 -0.00047 -0.00148 0.00075
Cl9 -0.00077 -0.00091 0.00228
Cl10 0.00009 -0.00071 -0.00017
Cl11 -0.00010 -0.00061 -0.00057
Cl12 0.00080 0.00014 -0.00085
Cl13 0.00163 -0.00091 -0.00205
Cl14 0.00052 -0.00030 0.00050
Cl15 0.00000 -0.00018 0.00147
Cl16 0.00199 -0.00872 0.00135
Cl17 0.00194 0.00043 -0.00004
Cl18 -0.00060 -0.00134 0.00068
Cl19 0.00058 -0.00002 0.00041
Cl20 0.00092 0.00130 -0.00008
Cl21 -0.00041 0.00075 0.00029
Cl22 -0.00209 -0.00082 0.00051
Cl23 0.00130 -0.00048 -0.00305
Cl24 0.00224 0.00133 -0.00003
Cl25 -0.00169 0.00069 0.00067
Cl26 0.00036 -0.00846 -0.00147
Cl27 0.00062 0.00093 -0.00042
K1 0.00065 0.00049 -0.00045
K2 0.00096 0.00095 -0.00053
K3 -0.00486 0.02441 0.00093
K4 0.00025 -0.00106 -0.00067
Cs1 -0.00115 0.00009 -0.00053
Cs2 -0.00011 -0.00221 0.00008
Cs3 -0.00112 0.00009 0.00097
Au1 0.00058 0.00142 0.00021
Au2 -0.00023 -0.00115 -0.00045
Hg1 0.00102 0.00071 0.00095
Hg2 0.00155 -0.00012 0.00017
Hg3 0.00110 -0.00043 -0.00054
Hg4 -0.00168 0.00045 0.00002
Hg5 0.00292 0.00091 0.00119
Hg6 0.00004 0.00071 0.00020
Hg7 -0.00503 -0.00033 -0.00124
Hg8 -0.00001 -0.00065 -0.00010
Hg9 0.00171 0.00072 -0.00009

K3 moved by -0.00174 -0.00305 0.01458; energy -203253.016545
Cl1 -0.00151 -0.00069 0.00248
Cl2 0.00136 0.00059 -0.00187
Cl3 -0.00010 -0.00213 -0.00029
Cl4 0.00068 0.00017 -0.00034
Cl5 -0.00158 -0.00008 -0.00105
Cl6 -0.00333 -0.00221 -0.00099
Cl7 0.00023 -0.00020 -0.00079
Cl8 -0.00063 -0.00126 0.00069
Cl9 -0.00308 -0.00341 0.00878
Cl10 -0.00049 -0.00166 0.00000
Cl11 -0.00048 -0.00091 -0.00145
Cl12 0.00007 -0.00090 0.00102
Cl13 -0.00090 0.00243 0.00273
Cl14 0.00086 -0.00005 0.00102
Cl15 -0.00011 -0.00043 0.00079
Cl16 0.00101 -0.00330 0.00137
Cl17 0.00169 0.00030 -0.00075
Cl18 -0.00326 -0.00228 0.00497
Cl19 0.00134 -0.00001 -0.00129
Cl20 0.00087 0.00162 0.00153
Cl21 -0.00026 -0.00049 -0.00069
Cl22 -0.00219 -0.00065 -0.00005
Cl23 -0.00274 0.00309 0.00195
Cl24 0.00182 0.00145 0.00036
Cl25 -0.00186 0.00057 0.00012
Cl26 -0.00063 0.00078 0.00097
Cl27 0.00042 0.00089 -0.00099
K1 0.00080 0.00062 0.00040
K2 0.00036 0.00062 0.00051
K3 0.00684 0.00394 -0.02525
K4 -0.00024 0.00004 -0.00112
Cs1 -0.00101 0.00019 0.00046
Cs2 -0.00043 -0.00108 -0.00084
Cs3 -0.00146 -0.00009 0.00182
Au1 0.00142 0.00187 0.00081
Au2 0.00010 -0.00106 -0.00069
Hg1 0.00213 0.00066 0.00029
Hg2 0.00139 -0.00038 0.00206
Hg3 0.00116 -0.00056 0.00099
Hg4 -0.00165 0.00103 0.00175
Hg5 0.00071 -0.00015 -0.00100
Hg6 0.00149 0.00167 0.00395
Hg7 -0.00122 0.00119 -0.00025
Hg8 0.00324 0.00030 0.00374
Hg9 -0.00081 -0.00008 -0.00584

K3 moved by 0.00174 0.00305 -0.01458; energy -203253.016529
Cl1 0.00123 0.00108 -0.00138
Cl2 0.00023 0.00003 0.00141
Cl3 -0.00025 -0.00106 0.00016
Cl4 0.00084 0.00056 -0.00038
Cl5 -0.00135 -0.00019 0.00034
Cl6 -0.00225 -0.00042 -0.00252
Cl7 0.00021 -0.00056 0.00066
Cl8 -0.00035 -0.00206 0.00088
Cl9 0.00396 0.00404 -0.00907
Cl10 -0.00074 -0.00199 -0.00170
Cl11 0.00039 -0.00014 0.00028
Cl12 0.00092 -0.00217 -0.00184
Cl13 0.00118 -0.00061 -0.00281
Cl14 -0.00088 -0.00041 -0.00009
Cl15 0.00017 -0.00006 0.00200
Cl16 -0.00044 0.00211 -0.00052
Cl17 0.00213 0.00056 0.00048
Cl18 0.00503 0.00138 -0.00686
Cl19 -0.00042 -0.00012 0.00257
Cl20 0.00095 0.00432 -0.00310
Cl21 -0.00047 0.00088 0.00081
Cl22 -0.00189 -0.00099 0.00144
Cl23 0.00151 -0.00083 -0.00401
Cl24 0.00231 0.00056 0.00069
Cl25 -0.00136 0.00092 0.00137
Cl26 -0.00103 -0.00096 -0.00101
Cl27 0.00075 0.00094 0.00021
K1 0.00055 0.00049 -0.00129
K2 0.00108 0.00062 -0.00157
K3 -0.00794 -0.00497 0.02626
K4 0.00024 0.00060 -0.00027
Cs1 -0.00127 0.00011 -0.00124
Cs2 0.00027 0.00019 0.00032
Cs3 -0.00054 -0.00047 0.00038
Au1 -0.00171 -0.00145 0.00071
Au2 0.00005 -0.00080 -0.00062
Hg1 0.00123 0.00264 0.00226
Hg2 0.00134 0.00033 -0.00132
Hg3 0.00109 -0.00024 -0.00270
Hg4 -0.00172 0.00000 -0.00123
Hg5 -0.00055 0.00085 0.00223
Hg6 -0.00280 -0.00176 -0.00381
Hg7 -0.00221 -0.00097 0.00087
Hg8 -0.00024 -0.00148 -0.00182
Hg9 0.00275 0.00145 0.00487

K4 moved by 0.01500 0.00000 0.00002; energy -203253.016583
Cl1 -0.00096 0.00021 0.00062
Cl2 0.00083 0.00030 -0.00022
Cl3 0.00022 -0.00211 0.00038
Cl4 0.00669 0.00340 -0.00617
Cl5 -0.00159 -0.00025 -0.00064
Cl6 -0.00274 -0.00130 -0.00196
Cl7 0.00146 -0.00097 -0.00047
Cl8 -0.00046 -0.00164 0.00051
Cl9 0.00028 0.00017 0.00007
Cl10 0.00038 -0.00082 -0.00252
Cl11 -0.00052 -0.00061 -0.00063
Cl12 -0.00065 -0.00226 -0.00116
Cl13 0.00079 0.00184 0.00028
Cl14 0.00113 -0.00395 0.00093
Cl15 0.00000 -0.00024 0.00129
Cl16 -0.00166 -0.00089 0.00039
Cl17 0.00216 0.00048 -0.00005
Cl18 0.00056 -0.00063 -0.00114
Cl19 0.00061 0.00018 0.00052
Cl20 0.00103 0.00315 -0.00092
Cl21 -0.00035 0.00020 0.00008
Cl22 -0.00206 -0.00081 0.00063
Cl23 -0.00053 0.00104 -0.00111
Cl24 0.00113 0.00067 0.00066
Cl25 -0.00163 0.00071 0.00066
Cl26 0.00255 -0.00344 -0.00331
Cl27 0.00061 0.00094 -0.00038
K1 0.00071 0.00055 -0.00035
K2 0.00077 0.00063 -0.00038
K3 -0.00086 -0.00067 0.00003
K4 -0.02074 0.00363 0.00635
Cs1 -0.00066 -0.00008 -0.00081
Cs2 0.00041 -0.00046 -0.00051
Cs3 -0.00126 -0.00006 0.00053
Au1 -0.00026 0.00009 0.00084
Au2 0.00207 0.00009 0.00041
Hg1 0.00045 0.00114 0.00222
Hg2 0.00054 0.00038 0.00062
Hg3 0.00106 -0.00042 -0.00074
Hg4 -0.00199 0.00045 0.00061
Hg5 0.00396 -0.00080 0.00128
Hg6 0.00017 -0.00061 0.00036
Hg7 0.00540 0.00094 0.00200
Hg8 0.00135 -0.00052 0.00103
Hg9 0.00160 0.00235 0.00019

K4 moved by -0.01500 0.00000 -0.00002; energy -203253.016583
Cl1 0.00071 0.00017 0.00051
Cl2 0.00076 0.00033 -0.00025
Cl3 -0.00060 -0.00106 -0.00056
Cl4 -0.00472 -0.00248 0.00516
Cl5 -0.00135 -0.00001 -0.00006
Cl6 -0.00283 -0.00133 -0.00155
Cl7 -0.00104 0.00022 0.00035
Cl8 -0.00052 -0.00167 0.00104
Cl9 0.00045 0.00029 0.00039
Cl10 -0.00158 -0.00282 0.00079
Cl11 0.00043 -0.00044 -0.00055
Cl12 0.00171 -0.00081 0.00036
Cl13 -0.00054 -0.00003 -0.00038
Cl14 -0.00110 0.00337 0.00003
Cl15 0.00006 -0.00025 0.00150
Cl16 0.00226 -0.00030 0.00043
Cl17 0.00166 0.00039 -0.00022
Cl18 0.00147 -0.00021 -0.00087
Cl19 0.00032 -0.00032 0.00076
Cl20 0.00069 0.00288 -0.00080
Cl21 -0.00038 0.00019 0.00004
Cl22 -0.00202 -0.00083 0.00076
Cl23 -0.00065 0.00106 -0.00118
Cl24 0.00300 0.00135 0.00040
Cl25 -0.00159 0.00078 0.00083
Cl26 -0.00454 0.00344 0.00341
Cl27 0.00056 0.00090 -0.00039
K1 0.00064 0.00056 -0.00053
K2 0.00067 0.00061 -0.00068
K3 -0.00028 -0.00016 0.00070
K4 0.02059 -0.00331 -0.00755
Cs1 -0.00161 0.00038 0.00002
Cs2 -0.00057 -0.00042 0.00002
Cs3 -0.00076 -0.00049 0.00166
Au1 -0.00005 0.00032 0.00068
Au2 -0.00196 -0.00195 -0.00176
Hg1 0.00289 0.00216 0.00034
Hg2 0.00221 -0.00043 0.00012
Hg3 0.00118 -0.00039 -0.00097
Hg4 -0.00138 0.00058 -0.00009
Hg5 -0.00383 0.00148 -0.00006
Hg6 -0.00146 0.00053 -0.00018
Hg7 -0.00885 -0.00069 -0.00141
Hg8 0.00163 -0.00066 0.00088
Hg9 0.00032 -0.00096 -0.00115

K4 moved by -0.00074 0.01498 0.00001; energy -203253.016558
Cl1 -0.00034 -0.00156 0.00093
Cl2 0.00097 0.00054 -0.00071
Cl3 -0.00001 -0.00016 -0.00053
Cl4 0.00278 0.00141 -0.00235
Cl5 -0.00147 -0.00011 -0.00034
Cl6 -0.00296 -0.00169 -0.00119
Cl7 -0.00165 0.00119 0.00190
Cl8 -0.00040 -0.00154 0.00075
Cl9 -0.00019 -0.00082 -0.00041
Cl10 0.00063 -0.00028 -0.00332
Cl11 -0.00002 -0.00068 -0.00053
Cl12 0.00061 0.00059 -0.00091
Cl13 -0.00100 0.00878 0.00128
Cl14 -0.00176 0.00770 -0.00030
Cl15 -0.00001 -0.00025 0.00140
Cl16 -0.00031 -0.00054 0.00038
Cl17 0.00198 0.00040 0.00006
Cl18 0.00095 -0.00045 -0.00105
Cl19 0.00052 -0.00067 0.00043
Cl20 0.00092 0.00306 -0.00129
Cl21 -0.00048 0.00017 0.00030
Cl22 -0.00206 -0.00082 0.00061
Cl23 -0.00051 0.00099 -0.00116
Cl24 0.00242 0.00156 0.00012
Cl25 -0.00167 0.00069 0.00062
Cl26 -0.00306 0.00202 0.00232
Cl27 0.00060 0.00088 -0.00045
K1 0.00067 0.00059 -0.00049
K2 0.00073 0.00068 -0.00040
K3 -0.00082 0.00096 0.00035
K4 0.00432 -0.02411 -0.00139
Cs1 -0.00134 -0.00016 -0.00040
Cs2 0.00004 -0.00082 -0.00012
Cs3 -0.00098 0.00145 0.00081
Au1 0.00022 0.00044 0.00060
Au2 -0.00049 -0.00218 -0.00004
Hg1 0.00079 0.00068 0.00130
Hg2 0.00283 0.00015 0.00141
Hg3 0.00111 -0.00035 -0.00063
Hg4 -0.00167 0.00060 -0.00002
Hg5 -0.00270 -0.00007 -0.00010
Hg6 -0.00023 0.00087 0.00039
Hg7 -0.00249 0.00017 -0.00004
Hg8 0.00130 -0.00046 0.00117
Hg9 0.00424 0.00117 0.00103

K4 moved by 0.00074 -0.01498 -0.00001; energy -203253.016549
Cl1 0.00007 0.00196 0.00021
Cl2 0.00062 0.00009 0.00025
Cl3 -0.00037 -0.00301 0.00036
Cl4 -0.00124 -0.00071 0.00164
Cl5 -0.00146 -0.00015 -0.00036
Cl6 -0.00262 -0.00094 -0.00233
Cl7 0.00210 -0.00197 -0.00215
Cl8 -0.00058 -0.00176 0.00081
Cl9 0.00094 0.00129 0.00089
Cl10 -0.00186 -0.00334 0.00162
Cl11 -0.00007 -0.00036 -0.00064
Cl12 0.00038 -0.00365 0.00009
Cl13 0.00134 -0.00642 -0.00116
Cl14 0.00203 -0.00864 0.00133
Cl15 0.00008 -0.00023 0.00139
Cl16 0.00091 -0.00065 0.00045
Cl17 0.00184 0.00046 -0.00033
Cl18 0.00108 -0.00038 -0.00095
Cl19 0.00041 0.00054 0.00086
Cl20 0.00080 0.00297 -0.00044
Cl21 -0.00026 0.00022 -0.00017
Cl22 -0.00202 -0.00082 0.00078
Cl23 -0.00067 0.00111 -0.00113
Cl24 0.00171 0.00045 0.00093
Cl25 -0.00155 0.00080 0.00086
Cl26 0.00130 -0.00220 -0.00233
Cl27 0.00057 0.00095 -0.00033
K1 0.00068 0.00052 -0.00040
K2 0.00071 0.00056 -0.00066
K3 -0.00035 -0.00180 0.00038
K4 -0.00464 0.02467 -0.00024
Cs1 -0.00093 0.00046 -0.00038
Cs2 -0.00020 -0.00006 -0.00039
Cs3 -0.00102 -0.00199 0.00137
Au1 -0.00052 -0.00003 0.00092
Au2 0.00065 0.00033 -0.00126
Hg1 0.00256 0.00262 0.00125
Hg2 -0.00010 -0.00020 -0.00067
Hg3 0.00113 -0.00046 -0.00109
Hg4 -0.00170 0.00043 0.00054
Hg5 0.00287 0.00078 0.00132
Hg6 -0.00108 -0.00096 -0.00023
Hg7 -0.00097 0.00005 0.00063
Hg8 0.00169 -0.00072 0.00074
Hg9 -0.00227 0.00021 -0.00198

K4 moved by -0.00174 -0.00305 0.01458; energy -203253.016525
Cl1 -0.00050 0.00089 0.00198
Cl2 0.00135 0.00059 -0.00180
Cl3 -0.00064 -0.00252 0.00169
Cl4 -0.00358 -0.00179 0.00548
Cl5 -0.00168 -0.00022 -0.00099
Cl6 -0.00300 -0.00092 -0.00195
Cl7 -0.00176 0.00166 0.00279
Cl8 -0.00088 -0.00199 0.00001
Cl9 0.00050 0.00044 0.00116
Cl10 -0.00406 -0.00611 0.00848
Cl11 -0.00028 -0.00021 -0.00076
Cl12 -0.00107 -0.00245 0.00136
Cl13 0.00032 0.00171 0.00093
Cl14 0.00075 -0.00276 0.00135
Cl15 -0.00016 -0.00026 0.00078
Cl16 0.00125 -0.00041 0.00097
Cl17 0.00183 0.00058 -0.00090
Cl18 0.00094 -0.00057 -0.00094
Cl19 0.00065 -0.00077 -0.00013
Cl20 0.00093 0.00254 -0.00111
Cl21 0.00041 0.00027 -0.00171
Cl22 -0.00230 -0.00095 0.00009
Cl23 -0.00057 0.00124 -0.00186
Cl24 0.00144 0.00018 0.00125
Cl25 -0.00176 0.00075 0.00002
Cl26 -0.00232 0.00174 0.00286
Cl27 0.00046 0.00075 -0.00095
K1 0.00071 0.00051 0.00047
K2 0.00083 0.00062 0.00028
K3 -0.00081 -0.00072 -0.00006
K4 0.00846 0.00474 -0.02643
Cs1 -0.00149 0.00023 0.00073
Cs2 -0.00054 -0.00023 0.00051
Cs3 -0.00137 -0.00087 0.00051
Au1 -0.00012 0.00009 0.00076
Au2 0.00181 0.00077 -0.00054
Hg1 0.00415 0.00355 0.00493
Hg2 0.00301 0.00071 0.00301
Hg3 0.00119 -0.00007 0.00055
Hg4 -0.00172 0.00052 0.00209
Hg5 0.00057 -0.00020 -0.00089
Hg6 -0.00017 -0.00111 -0.00079
Hg7 -0.00367 -0.00066 -0.00491
Hg8 0.00148 -0.00097 0.00274
Hg9 0.00142 0.00169 -0.00106

K4 moved by 0.00174 0.00305 -0.01458; energy -203253.016549
Cl1 0.00024 -0.00050 -0.00086
Cl2 0.00023 0.00004 0.00134
Cl3 0.00020 -0.00060 -0.00194
Cl4 0.00537 0.00260 -0.00629
Cl5 -0.00126 -0.00004 0.00028
Cl6 -0.00258 -0.00171 -0.00156
Cl7 0.00223 -0.00258 -0.00315
Cl8 -0.00010 -0.00132 0.00155
Cl9 0.00023 0.00001 -0.00071
Cl10 0.00270 0.00224 -0.00945
Cl11 0.00020 -0.00084 -0.00042
Cl12 0.00207 -0.00062 -0.00215
Cl13 -0.00006 0.00009 -0.00103
Cl14 -0.00076 0.00230 -0.00043
Cl15 0.00023 -0.00022 0.00201
Cl16 -0.00065 -0.00079 -0.00014
Cl17 0.00199 0.00029 0.00063
Cl18 0.00110 -0.00026 -0.00105
Cl19 0.00028 0.00064 0.00141
Cl20 0.00079 0.00349 -0.00061
Cl21 -0.00113 0.00013 0.00183
Cl22 -0.00178 -0.00069 0.00130
Cl23 -0.00060 0.00086 -0.00043
Cl24 0.00269 0.00183 -0.00020
Cl25 -0.00146 0.00074 0.00147
Cl26 0.00064 -0.00193 -0.00293
Cl27 0.00071 0.00109 0.00017
K1 0.00064 0.00060 -0.00135
K2 0.00061 0.00062 -0.00134
K3 -0.00035 -0.00012 0.00079
K4 -0.00852 -0.00387 0.02474
Cs1 -0.00077 0.00007 -0.00152
Cs2 0.00037 -0.00065 -0.00102
Cs3 -0.00064 0.00032 0.00170
Au1 -0.00018 0.00033 0.00076
Au2 -0.00168 -0.00263 -0.00077
Hg1 -0.00077 -0.00024 -0.00234
Hg2 -0.00028 -0.00077 -0.00229
Hg3 0.00105 -0.00074 -0.00227
Hg4 -0.00165 0.00051 -0.00157
Hg5 -0.00044 0.00090 0.00210
Hg6 -0.00113 0.00103 0.00098
Hg7 0.00023 0.00089 0.00552
Hg8 0.00151 -0.00022 -0.00083
Hg9 0.00050 -0.00031 0.00008

Cs1 moved by 0.01500 0.00000 0.00002; energy -203253.016464
Cl1 0.00004 0.00045 0.00043
Cl2 0.00171 0.00000 0.00005
Cl3 -0.00113 -0.00194 -0.00010
Cl4 0.00193 -0.00094 -0.00237
Cl5 0.00713 -0.00697 -0.00632
Cl6 -0.00273 -0.00130 -0.00179
Cl7 0.00777 0.00335 -0.00671
Cl8 -0.00041 -0.00163 0.00077
Cl9 -0.00001 0.00011 0.00020
Cl10 -0.00065 -0.00185 -0.00098
Cl11 -0.00004 -0.00058 -0.00081
Cl12 0.00055 -0.00157 -0.00036
Cl13 0.00012 0.00092 -0.00005
Cl14 0.00032 -0.00022 0.00057
Cl15 -0.00114 -0.00046 0.00152
Cl16 0.00023 -0.00054 0.00009
Cl17 0.00591 -0.00785 0.00070
Cl18 0.00099 -0.00041 -0.00108
Cl19 -0.00045 0.00030 0.00094
Cl20 0.00092 0.00305 -0.00094
Cl21 -0.00012 0.00016 -0.00052
Cl22 -0.00250 -0.00101 0.00053
Cl23 -0.00078 0.00105 -0.00161
Cl24 0.00395 -0.00218 0.00375
Cl25 -0.00084 0.00106 -0.00085
Cl26 -0.00096 -0.00027 -0.00036
Cl27 0.00105 0.00281 0.00074
K1 -0.00022 0.00081 -0.00074
K2 0.00129 0.00071 -0.00115
K3 -0.00053 -0.00040 0.00051
K4 0.00048 0.00014 -0.00105
Cs1 -0.03544 0.01255 0.00483
Cs2 -0.00003 -0.00043 -0.00009
Cs3 -0.00147 -0.00012 0.00049
Au1 -0.00024 0.00017 0.00079
Au2 0.00441 0.00017 0.00206
Hg1 0.00151 0.00166 0.00150
Hg2 0.00835 0.00055 0.00195
Hg3 0.00148 0.00095 -0.00017
Hg4 0.00131 -0.00074 0.00138
Hg5 -0.00048 0.00029 0.00127
Hg6 0.00032 -0.00005 0.00038
Hg7 -0.00281 0.00045 0.00059
Hg8 0.00034 -0.00090 0.00237
Hg9 0.00088 0.00065 -0.00034

Cs1 moved by -0.01500 0.00000 -0.00002; energy -203253.016498
Cl1 -0.00030 -0.00006 0.00070
Cl2 -0.00027 0.00061 -0.00059
Cl3 0.00079 -0.00126 -0.00003
Cl4 -0.00036 0.00165 0.00161
Cl5 -0.00962 0.00639 0.00538
Cl6 -0.00284 -0.00133 -0.00172
Cl7 -0.00776 -0.00431 0.00689
Cl8 -0.00057 -0.00168 0.00079
Cl9 0.00074 0.00034 0.00026
Cl10 -0.00059 -0.00180 -0.00073
Cl11 -0.00003 -0.00046 -0.00036
Cl12 0.00044 -0.00150 -0.00046
Cl13 0.00012 0.00091 -0.00005
Cl14 -0.00035 -0.00024 0.00036
Cl15 0.00120 -0.00003 0.00128
Cl16 0.00037 -0.00066 0.00074
Cl17 -0.00219 0.00896 -0.00102
Cl18 0.00104 -0.00042 -0.00092
Cl19 0.00137 -0.00041 0.00035
Cl20 0.00079 0.00298 -0.00078
Cl21 -0.00061 0.00023 0.00064
Cl22 -0.00158 -0.00063 0.00087
Cl23 -0.00039 0.00105 -0.00067
Cl24 0.00020 0.00411 -0.00260
Cl25 -0.00242 0.00041 0.00238
Cl26 -0.00069 0.00006 0.00030
Cl27 0.00014 -0.00094 -0.00150
K1 0.00156 0.00029 -0.00014
K2 0.00015 0.00054 0.00007
K3 -0.00062 -0.00044 0.00022
K4 -0.00047 0.00050 -0.00034
Cs1 0.03321 -0.01188 -0.00579
Cs2 -0.00014 -0.00045 -0.00041
Cs3 -0.00053 -0.00043 0.00170
Au1 -0.00006 0.00024 0.00073
Au2 -0.00415 -0.00202 -0.00327
Hg1 0.00185 0.00164 0.00107
Hg2 -0.00562 -0.00063 -0.00122
Hg3 0.00079 -0.00177 -0.00155
Hg4 -0.00467 0.00179 -0.00086
Hg5 0.00063 0.00042 -0.00005
Hg6 -0.00163 -0.00002 -0.00019
Hg7 -0.00066 -0.00022 0.00001
Hg8 0.00268 -0.00028 -0.00047
Hg9 0.00107 0.00072 -0.00062

Cs1 moved by -0.00074 0.01498 0.00001; energy -203253.016445
Cl1 0.00004 -0.00035 0.00026
Cl2 0.00122 0.00248 -0.00052
Cl3 0.00001 -0.00073 -0.00031
Cl4 -0.00181 0.00320 0.00585
Cl5 -0.00683 0.00347 0.00340
Cl6 -0.00281 -0.00129 -0.00166
Cl7 0.00368 0.00082 -0.00248
Cl8 -0.00059 -0.00189 0.00067
Cl9 0.00022 0.00007 0.00020
Cl10 -0.00058 -0.00178 -0.00081
Cl11 -0.00102 -0.00117 -0.00169
Cl12 0.00067 -0.00141 -0.00093
Cl13 0.00017 0.00083 -0.00010
Cl14 -0.00006 -0.00024 0.00064
Cl15 -0.00037 -0.00027 0.00165
Cl16 0.00037 -0.00062 0.00060
Cl17 -0.00552 0.01363 -0.00128
Cl18 0.00093 -0.00045 -0.00113
Cl19 0.00011 -0.00203 0.00096
Cl20 0.00093 0.00310 -0.00105
Cl21 -0.00050 -0.00068 0.00062
Cl22 -0.00221 -0.00090 0.00055
Cl23 -0.00062 0.00107 -0.00125
Cl24 -0.00010 0.00416 -0.00293
Cl25 -0.00094 0.00153 -0.00239
Cl26 -0.00076 -0.00006 0.00005
Cl27 0.00056 0.01124 0.00450
K1 0.00086 0.00317 -0.00183
K2 0.00070 0.00015 -0.00010
K3 -0.00057 -0.00036 0.00042
K4 -0.00025 0.00001 -0.00070
Cs1 0.01295 -0.03868 -0.00311
Cs2 -0.00007 -0.00035 -0.00022
Cs3 -0.00094 0.00179 0.00071
Au1 -0.00025 0.00013 0.00077
Au2 -0.00088 -0.00242 -0.00028
Hg1 0.00173 0.00176 0.00135
Hg2 0.00019 0.00024 -0.00010
Hg3 0.00400 0.00032 0.00041
Hg4 -0.00400 0.00105 -0.00135
Hg5 0.00020 0.00037 0.00000
Hg6 0.00074 0.00100 0.00087
Hg7 -0.00038 0.00018 0.00134
Hg8 0.00082 -0.00088 0.00069
Hg9 0.00097 0.00080 -0.00027

Cs1 moved by 0.00074 -0.01498 -0.00001; energy -203253.016439
Cl1 -0.00030 0.00074 0.00087
Cl2 0.00037 -0.00185 0.00006
Cl3 -0.00036 -0.00246 0.00019
Cl4 0.00332 -0.00246 -0.00642
Cl5 0.00407 -0.00377 -0.00418
Cl6 -0.00277 -0.00134 -0.00186
Cl7 -0.00328 -0.00155 0.00235
Cl8 -0.00038 -0.00142 0.00090
Cl9 0.00051 0.00039 0.00025
Cl10 -0.00066 -0.00188 -0.00090
Cl11 0.00094 0.00018 0.00051
Cl12 0.00031 -0.00166 0.00011
Cl13 0.00008 0.00100 0.00001
Cl14 0.00004 -0.00022 0.00029
Cl15 0.00044 -0.00021 0.00114
Cl16 0.00023 -0.00057 0.00022
Cl17 0.00888 -0.01221 0.00090
Cl18 0.00111 -0.00038 -0.00087
Cl19 0.00082 0.00189 0.00032
Cl20 0.00079 0.00293 -0.00067
Cl21 -0.00023 0.00108 -0.00050
Cl22 -0.00187 -0.00074 0.00084
Cl23 -0.00056 0.00103 -0.00103
Cl24 0.00432 -0.00219 0.00411
Cl25 -0.00230 -0.00007 0.00388
Cl26 -0.00088 -0.00015 -0.00010
Cl27 0.00052 -0.00993 -0.00560
K1 0.00050 -0.00205 0.00092
K2 0.00074 0.00110 -0.00096
K3 -0.00059 -0.00048 0.00031
K4 0.00025 0.00063 -0.00071
Cs1 -0.01483 0.03892 0.00258
Cs2 -0.00009 -0.00053 -0.00028
Cs3 -0.00107 -0.00234 0.00151
Au1 -0.00005 0.00028 0.00075
Au2 0.00099 0.00056 -0.00105
Hg1 0.00163 0.00155 0.00120
Hg2 0.00255 -0.00028 0.00085
Hg3 -0.00178 -0.00113 -0.00214
Hg4 0.00061 0.00000 0.00186
Hg5 -0.00005 0.00034 0.00122
Hg6 -0.00202 -0.00106 -0.00067
Hg7 -0.00308 0.00005 -0.00074
Hg8 0.00218 -0.00031 0.00123
Hg9 0.00098 0.00057 -0.00069

Cs1 moved by -0.00174 -0.00305 0.01458; energy -203253.016392
Cl1 0.00005 -0.00040 -0.00024
Cl2 0.00029 -0.00021 0.00177
Cl3 -0.00050 -0.00251 0.00039
Cl4 -0.00291 0.00615 0.01005
Cl5 -0.00507 0.00284 0.00341
Cl6 -0.00244 -0.00114 -0.00271
Cl7 -0.00636 -0.00305 0.00650
Cl8 -0.00057 -0.00172 0.00007
Cl9 0.00037 0.00048 0.00026
Cl10 -0.00069 -0.00185 -0.00159
Cl11 0.00022 -0.00048 0.00061
Cl12 0.00114 -0.00159 -0.00208
Cl13 -0.00008 0.00061 -0.00092
Cl14 0.00004 -0.00003 -0.00018
Cl15 0.00076 0.00023 0.00155
Cl16 0.00002 -0.00056 -0.00026
Cl17 0.00424 -0.00283 0.00063
Cl18 0.00100 -0.00059 -0.00165
Cl19 -0.00001 0.00054 0.00226
Cl20 0.00089 0.00281 -0.00133
Cl21 -0.00068 0.00102 -0.00032
Cl22 -0.00228 -0.00096 0.00055
Cl23 -0.00081 0.00106 -0.00158
Cl24 0.00506 -0.00336 0.00644
Cl25 -0.00523 -0.00275 0.01343
Cl26 -0.00106 -0.00030 -0.00064
Cl27 0.00066 0.00385 0.00099
K1 0.00026 -0.00138 -0.00033
K2 0.00013 0.00104 0.00035
K3 -0.00044 -0.00030 0.00123
K4 -0.00042 0.00038 0.00042
Cs1 0.00562 0.00391 -0.04568
Cs2 0.00004 -0.00053 0.00073
Cs3 -0.00143 -0.00114 0.00057
Au1 0.00005 -0.00001 0.00071
Au2 0.00332 0.00066 0.00056
Hg1 0.00143 0.00178 0.00291
Hg2 -0.00064 -0.00069 -0.00485
Hg3 0.00230 0.00038 -0.00091
Hg4 -0.00133 -0.00072 -0.00101
Hg5 0.00006 0.00029 0.00258
Hg6 -0.00053 -0.00038 -0.00104
Hg7 0.00006 0.00110 0.00327
Hg8 0.00464 -0.00085 0.00383
Hg9 0.00081 0.00118 0.00126

Cs1 moved by 0.00174 0.00305 -0.01458; energy -203253.016400
Cl1 -0.00031 0.00079 0.00137
Cl2 0.00127 0.00084 -0.00227
Cl3 0.00015 -0.00069 -0.00051
Cl4 0.00434 -0.00511 -0.01031
Cl5 0.00219 -0.00314 -0.00409
Cl6 -0.00314 -0.00149 -0.00080
Cl7 0.00652 0.00220 -0.00654
Cl8 -0.00041 -0.00159 0.00149
Cl9 0.00036 -0.00002 0.00020
Cl10 -0.00055 -0.00180 -0.00012
Cl11 -0.00030 -0.00057 -0.00178
Cl12 -0.00016 -0.00148 0.00126
Cl13 0.00033 0.00123 0.00083
Cl14 -0.00006 -0.00043 0.00111
Cl15 -0.00071 -0.00072 0.00123
Cl16 0.00057 -0.00064 0.00109
Cl17 -0.00043 0.00368 -0.00087
Cl18 0.00103 -0.00024 -0.00034
Cl19 0.00094 -0.00067 -0.00098
Cl20 0.00083 0.00322 -0.00039
Cl21 -0.00004 -0.00064 0.00043
Cl22 -0.00181 -0.00068 0.00084
Cl23 -0.00037 0.00104 -0.00072
Cl24 -0.00074 0.00519 -0.00515
Cl25 0.00210 0.00444 -0.01278
Cl26 -0.00058 0.00009 0.00059
Cl27 0.00050 -0.00202 -0.00176
K1 0.00108 0.00251 -0.00055
K2 0.00132 0.00020 -0.00141
K3 -0.00072 -0.00054 -0.00050
K4 0.00041 0.00026 -0.00181
Cs1 -0.00786 -0.00380 0.04491
Cs2 -0.00020 -0.00035 -0.00123
Cs3 -0.00058 0.00059 0.00162
Au1 -0.00036 0.00042 0.00081
Au2 -0.00313 -0.00250 -0.00186
Hg1 0.00193 0.00153 -0.00034
Hg2 0.00336 0.00064 0.00557
Hg3 -0.00004 -0.00119 -0.00079
Hg4 -0.00202 0.00175 0.00155
Hg5 0.00009 0.00041 -0.00136
Hg6 -0.00077 0.00029 0.00121
Hg7 -0.00350 -0.00086 -0.00265
Hg8 -0.00169 -0.00033 -0.00195
Hg9 0.00114 0.00019 -0.00222

Cs2 moved by 0.01500 0.00000 0.00002; energy -203253.016542
Cl1 0.00014 0.00021 0.00021
Cl2 0.00103 0.00048 -0.00065
Cl3 -0.00016 -0.00161 -0.00003
Cl4 0.00061 0.00039 -0.00089
Cl5 -0.00138 -0.00013 -0.00033
Cl6 -0.00367 -0.00188 -0.00174
Cl7 0.00018 -0.00037 -0.00016
Cl8 0.00341 -0.00482 -0.00270
Cl9 0.00039 0.00023 0.00021
Cl10 0.00583 -0.00517 -0.00557
Cl11 -0.00004 -0.00052 -0.00064
Cl12 0.00456 -0.00185 0.00273
Cl13 -0.00043 0.00099 -0.00013
Cl14 -0.00039 -0.00035 0.00027
Cl15 0.00122 -0.00008 0.00146
Cl16 0.00133 -0.00137 -0.00036
Cl17 0.00178 0.00049 -0.00057
Cl18 0.00133 -0.00061 -0.00108
Cl19 0.00055 -0.00003 0.00060
Cl20 -0.00059 0.00204 -0.00068
Cl21 0.00173 0.00013 0.00147
Cl22 -0.00176 -0.00112 0.00091
Cl23 -0.00002 -0.00057 -0.00108
Cl24 0.00213 0.00105 0.00052
Cl25 -0.00222 0.00088 0.00074
Cl26 0.00069 0.00038 -0.00056
Cl27 0.00036 0.00078 -0.00054
K1 0.00137 0.00075 -0.00088
K2 0.00028 0.00067 -0.00092
K3 -0.00083 -0.00041 -0.00002
K4 0.00049 0.00047 -0.00109
Cs1 -0.00108 0.00016 -0.00026
Cs2 -0.02602 0.00807 0.00068
Cs3 -0.00096 -0.00028 0.00126
Au1 0.00113 0.00158 0.00037
Au2 0.00001 -0.00093 -0.00064
Hg1 0.00914 0.00353 0.00270
Hg2 0.00124 -0.00008 0.00054
Hg3 0.00071 0.00051 -0.00015
Hg4 -0.00291 0.00016 0.00122
Hg5 -0.00060 0.00145 0.00193
Hg6 -0.00078 -0.00003 0.00022
Hg7 -0.00322 -0.00032 0.00151
Hg8 0.00316 -0.00218 0.00180
Hg9 0.00228 -0.00067 0.00033

Cs2 moved by -0.01500 0.00000 -0.00002; energy -203253.016545
Cl1 -0.00040 0.00018 0.00093
Cl2 0.00056 0.00015 0.00019
Cl3 -0.00019 -0.00159 -0.00009
Cl4 0.00091 0.00034 0.00017
Cl5 -0.00155 -0.00013 -0.00037
Cl6 -0.00195 -0.00078 -0.00177
Cl7 0.00026 -0.00039 0.00002
Cl8 -0.00471 0.00166 0.00442
Cl9 0.00035 0.00022 0.00025
Cl10 -0.00664 0.00138 0.00364
Cl11 -0.00005 -0.00053 -0.00054
Cl12 -0.00379 -0.00118 -0.00375
Cl13 0.00068 0.00084 0.00004
Cl14 0.00037 -0.00011 0.00067
Cl15 -0.00115 -0.00041 0.00134
Cl16 -0.00076 0.00020 0.00121
Cl17 0.00204 0.00038 0.00029
Cl18 0.00069 -0.00021 -0.00092
Cl19 0.00038 -0.00010 0.00069
Cl20 0.00232 0.00398 -0.00105
Cl21 -0.00230 0.00025 -0.00123
Cl22 -0.00232 -0.00056 0.00044
Cl23 -0.00114 0.00264 -0.00120
Cl24 0.00200 0.00097 0.00053
Cl25 -0.00100 0.00062 0.00075
Cl26 -0.00234 -0.00059 0.00049
Cl27 0.00081 0.00105 -0.00023
K1 -0.00002 0.00037 0.00001
K2 0.00117 0.00058 -0.00014
K3 -0.00034 -0.00043 0.00075
K4 -0.00049 0.00018 -0.00032
Cs1 -0.00119 0.00014 -0.00053
Cs2 0.02584 -0.00890 -0.00103
Cs3 -0.00105 -0.00027 0.00093
Au1 -0.00144 -0.00116 0.00115
Au2 0.00013 -0.00093 -0.00067
Hg1 -0.00578 -0.00021 -0.00014
Hg2 0.00149 0.00002 0.00019
Hg3 0.00151 -0.00131 -0.00157
Hg4 -0.00048 0.00087 -0.00070
Hg5 0.00077 -0.00074 -0.00071
Hg6 -0.00051 -0.00005 -0.00004
Hg7 -0.00021 0.00055 -0.00091
Hg8 -0.00018 0.00098 0.00012
Hg9 -0.00032 0.00206 -0.00130

Cs2 moved by -0.00074 0.01498 0.00001; energy -203253.016551
Cl1 -0.00023 -0.00063 0.00106
Cl2 0.00060 -0.00074 0.00042
Cl3 -0.00020 -0.00157 0.00009
Cl4 0.00082 0.00038 -0.00027
Cl5 -0.00153 -0.00030 -0.00048
Cl6 -0.00331 -0.00236 -0.00177
Cl7 0.00020 -0.00040 -0.00004
Cl8 -0.00237 0.00018 0.00271
Cl9 0.00030 0.00004 0.00005
Cl10 -0.00235 -0.00048 0.00090
Cl11 0.00000 -0.00047 -0.00053
Cl12 -0.00019 -0.00042 -0.00079
Cl13 0.00001 0.00091 -0.00002
Cl14 -0.00020 -0.00021 0.00032
Cl15 0.00047 0.00041 0.00171
Cl16 -0.00176 0.00284 0.00492
Cl17 0.00196 0.00046 -0.00006
Cl18 0.00203 0.00166 -0.00043
Cl19 0.00067 0.00027 0.00013
Cl20 0.00005 0.00143 -0.00074
Cl21 -0.00056 0.00169 0.00019
Cl22 -0.00382 0.00563 0.00781
Cl23 -0.00086 0.00647 -0.00088
Cl24 0.00216 0.00107 0.00014
Cl25 -0.00179 0.00077 0.00088
Cl26 0.00000 0.00093 -0.00056
Cl27 0.00045 0.00093 -0.00056
K1 0.00062 0.00011 -0.00032
K2 0.00094 0.00259 -0.00097
K3 -0.00035 0.00136 0.00012
K4 -0.00004 -0.00007 -0.00055
Cs1 -0.00113 0.00024 -0.00047
Cs2 0.00966 -0.02409 -0.01178
Cs3 -0.00101 -0.00018 0.00115
Au1 0.00079 0.00183 0.00009
Au2 -0.00003 -0.00104 -0.00059
Hg1 0.00006 -0.00033 -0.00009
Hg2 0.00152 0.00021 0.00039
Hg3 0.00300 -0.00021 0.00075
Hg4 -0.00225 0.00010 -0.00038
Hg5 0.00209 0.00079 0.00189
Hg6 -0.00064 0.00007 0.00018
Hg7 -0.00239 -0.00006 -0.00046
Hg8 -0.00052 -0.00065 -0.00108
Hg9 -0.00085 0.00083 -0.00207

Cs2 moved by 0.00074 -0.01498 -0.00001; energy -203253.016563
Cl1 -0.00004 0.00102 0.00008
Cl2 0.00099 0.00137 -0.00089
Cl3 -0.00015 -0.00163 -0.00021
Cl4 0.00070 0.00035 -0.00045
Cl5 -0.00140 0.00004 -0.00023
Cl6 -0.00230 -0.00031 -0.00173
Cl7 0.00024 -0.00035 -0.00010
Cl8 0.00135 -0.00349 -0.00113
Cl9 0.00044 0.00041 0.00041
Cl10 0.00112 -0.00316 -0.00261
Cl11 -0.00008 -0.00058 -0.00065
Cl12 0.00119 -0.00264 -0.00002
Cl13 0.00024 0.00093 -0.00008
Cl14 0.00018 -0.00025 0.00062
Cl15 -0.00040 -0.00090 0.00109
Cl16 0.00238 -0.00414 -0.00428
Cl17 0.00186 0.00040 -0.00021
Cl18 -0.00005 -0.00229 -0.00159
Cl19 0.00026 -0.00040 0.00115
Cl20 0.00166 0.00461 -0.00098
Cl21 -0.00018 -0.00131 -0.00008
Cl22 -0.00027 -0.00708 -0.00612
Cl23 -0.00018 -0.00473 -0.00135
Cl24 0.00197 0.00094 0.00092
Cl25 -0.00143 0.00072 0.00061
Cl26 -0.00164 -0.00113 0.00047
Cl27 0.00072 0.00091 -0.00022
K1 0.00073 0.00100 -0.00057
K2 0.00049 -0.00136 -0.00007
K3 -0.00080 -0.00220 0.00059
K4 0.00004 0.00071 -0.00084
Cs1 -0.00114 0.00006 -0.00031
Cs2 -0.00987 0.02329 0.01112
Cs3 -0.00100 -0.00037 0.00105
Au1 -0.00110 -0.00142 0.00143
Au2 0.00017 -0.00082 -0.00072
Hg1 0.00330 0.00363 0.00265
Hg2 0.00121 -0.00026 0.00034
Hg3 -0.00076 -0.00060 -0.00246
Hg4 -0.00112 0.00093 0.00089
Hg5 -0.00195 -0.00008 -0.00068
Hg6 -0.00066 -0.00015 0.00000
Hg7 -0.00105 0.00028 0.00108
Hg8 0.00353 -0.00053 0.00301
Hg9 0.00277 0.00053 0.00108

Cs2 moved by -0.00174 -0.00305 0.01458; energy -203253.016548
Cl1 -0.00037 0.00040 0.00008
Cl2 0.00069 0.00045 -0.00084
Cl3 0.00009 -0.00136 -0.00085
Cl4 0.00038 0.00031 -0.00109
Cl5 -0.00158 -0.00023 -0.00120
Cl6 -0.00289 -0.00132 -0.00091
Cl7 0.00012 -0.00056 -0.00078
Cl8 -0.00256 0.00011 0.00390
Cl9 0.00028 0.00013 -0.00058
Cl10 -0.00397 -0.00005 0.00273
Cl11 -0.00021 -0.00067 -0.00145
Cl12 0.00294 -0.00123 0.00325
Cl13 0.00018 0.00132 0.00023
Cl14 -0.00045 -0.00041 0.00032
Cl15 -0.00120 -0.00050 0.00084
Cl16 -0.00153 0.00312 0.00555
Cl17 0.00144 0.00038 -0.00086
Cl18 0.00087 -0.00082 0.00007
Cl19 0.00100 -0.00060 -0.00096
Cl20 0.00097 0.00313 -0.00023
Cl21 0.00033 0.00064 0.00243
Cl22 -0.00302 0.00505 0.00620
Cl23 -0.00025 -0.00048 -0.00006
Cl24 0.00221 0.00097 -0.00021
Cl25 -0.00150 0.00121 0.00109
Cl26 -0.00289 -0.00135 0.00121
Cl27 0.00020 0.00075 -0.00092
K1 0.00029 0.00071 0.00028
K2 0.00013 -0.00022 -0.00107
K3 -0.00111 -0.00112 -0.00025
K4 -0.00031 0.00050 0.00008
Cs1 -0.00099 0.00017 0.00061
Cs2 0.00205 -0.00783 -0.02729
Cs3 -0.00083 -0.00024 0.00213
Au1 -0.00021 0.00040 0.00127
Au2 0.00007 -0.00130 -0.00077
Hg1 0.00106 0.00037 -0.00350
Hg2 0.00128 0.00044 0.00209
Hg3 0.00274 0.00037 0.00105
Hg4 0.00033 0.00074 0.00302
Hg5 0.00230 0.00160 0.00138
Hg6 -0.00080 0.00005 0.00192
Hg7 0.00037 -0.00017 0.00328
Hg8 0.00247 -0.00210 0.00012
Hg9 0.00188 -0.00076 -0.00131

Cs2 moved by 0.00174 0.00305 -0.01458; energy -203253.016551
Cl1 0.00012 -0.00001 0.00104
Cl2 0.00089 0.00018 0.00038
Cl3 -0.00044 -0.00184 0.00072
Cl4 0.00115 0.00041 0.00036
Cl5 -0.00136 -0.00003 0.00049
Cl6 -0.00270 -0.00131 -0.00260
Cl7 0.00032 -0.00019 0.00064
Cl8 0.00152 -0.00339 -0.00233
Cl9 0.00045 0.00033 0.00103
Cl10 0.00282 -0.00364 -0.00445
Cl11 0.00013 -0.00038 0.00027
Cl12 -0.00209 -0.00183 -0.00417
Cl13 0.00007 0.00052 -0.00034
Cl14 0.00043 -0.00005 0.00061
Cl15 0.00123 -0.00003 0.00206
Cl16 0.00215 -0.00450 -0.00491
Cl17 0.00238 0.00048 0.00059
Cl18 0.00115 0.00000 -0.00208
Cl19 -0.00007 0.00047 0.00224
Cl20 0.00074 0.00291 -0.00150
Cl21 -0.00098 -0.00025 -0.00224
Cl22 -0.00105 -0.00648 -0.00466
Cl23 -0.00090 0.00256 -0.00222
Cl24 0.00192 0.00105 0.00126
Cl25 -0.00171 0.00028 0.00041
Cl26 0.00132 0.00124 -0.00149
Cl27 0.00097 0.00108 0.00015
K1 0.00105 0.00041 -0.00117
K2 0.00131 0.00146 0.00000
K3 -0.00004 0.00029 0.00099
K4 0.00031 0.00014 -0.00147
Cs1 -0.00128 0.00013 -0.00140
Cs2 -0.00227 0.00686 0.02699
Cs3 -0.00118 -0.00031 0.00007
Au1 -0.00009 0.00002 0.00024
Au2 0.00008 -0.00055 -0.00054
Hg1 0.00230 0.00293 0.00606
Hg2 0.00146 -0.00049 -0.00136
Hg3 -0.00050 -0.00117 -0.00277
Hg4 -0.00367 0.00029 -0.00248
Hg5 -0.00216 -0.00090 -0.00015
Hg6 -0.00049 -0.00013 -0.00174
Hg7 -0.00384 0.00040 -0.00270
Hg8 0.00052 0.00091 0.00176
Hg9 0.00006 0.00214 0.00037

Cs3 moved by 0.01500 0.00000 0.00002; energy -203253.016525
Cl1 0.00383 -0.00007 0.00336
Cl2 0.00102 0.00046 -0.00062
Cl3 -0.00160 -0.00258 0.00015
Cl4 0.00107 0.00012 -0.00041
Cl5 -0.00204 -0.00003 -0.00042
Cl6 -0.00272 -0.00128 -0.00177
Cl7 0.00072 -0.00186 -0.00011
Cl8 -0.00049 -0.00167 0.00073
Cl9 0.00748 -0.00272 -0.00479
Cl10 -0.00059 -0.00182 -0.00088
Cl11 0.00416 -0.00373 -0.00452
Cl12 0.00078 -0.00150 -0.00079
Cl13 0.00163 0.00136 -0.00045
Cl14 0.00103 -0.00115 -0.00047
Cl15 -0.00028 -0.00041 0.00118
Cl16 -0.00007 -0.00073 0.00021
Cl17 0.00243 0.00056 0.00057
Cl18 0.00088 -0.00040 -0.00155
Cl19 0.00249 -0.00029 0.00185
Cl20 0.00088 0.00301 -0.00084
Cl21 -0.00025 0.00021 -0.00002
Cl22 -0.00216 -0.00076 0.00031
Cl23 -0.00064 0.00106 -0.00125
Cl24 0.00127 0.00038 0.00067
Cl25 -0.00154 0.00076 0.00078
Cl26 -0.00139 -0.00002 -0.00011
Cl27 0.00163 0.00098 -0.00024
K1 0.00067 0.00043 -0.00109
K2 0.00077 0.00064 -0.00038
K3 -0.00008 -0.00028 -0.00002
K4 -0.00025 0.00033 -0.00110
Cs1 -0.00161 0.00019 -0.00087
Cs2 -0.00004 -0.00045 -0.00007
Cs3 -0.02741 0.00782 0.00256
Au1 -0.00022 0.00020 0.00078
Au2 0.00126 0.00058 -0.00109
Hg1 0.00152 0.00167 0.00143
Hg2 0.00313 -0.00138 0.00127
Hg3 0.00011 -0.00074 0.00012
Hg4 -0.00206 0.00168 0.00114
Hg5 -0.00061 0.00149 0.00190
Hg6 0.00687 0.00165 0.00177
Hg7 -0.00035 -0.00132 0.00108
Hg8 0.00136 -0.00063 0.00117
Hg9 -0.00056 0.00023 0.00082

Cs3 moved by -0.01500 0.00000 -0.00002; energy -203253.016554
Cl1 -0.00389 0.00042 -0.00204
Cl2 0.00056 0.00016 0.00016
Cl3 0.00125 -0.00061 -0.00028
Cl4 0.00048 0.00060 -0.00030
Cl5 -0.00089 -0.00023 -0.00028
Cl6 -0.00286 -0.00135 -0.00174
Cl7 -0.00030 0.00114 -0.00004
Cl8 -0.00049 -0.00164 0.00083
Cl9 -0.00724 0.00331 0.00550
Cl10 -0.00065 -0.00183 -0.00083
Cl11 -0.00394 0.00253 0.00317
Cl12 0.00021 -0.00157 -0.00003
Cl13 -0.00137 0.00047 0.00037
Cl14 -0.00103 0.00067 0.00137
Cl15 0.00035 -0.00007 0.00161
Cl16 0.00067 -0.00047 0.00061
Cl17 0.00138 0.00035 -0.00079
Cl18 0.00116 -0.00043 -0.00045
Cl19 -0.00171 0.00017 -0.00069
Cl20 0.00083 0.00302 -0.00088
Cl21 -0.00048 0.00018 0.00013
Cl22 -0.00192 -0.00088 0.00108
Cl23 -0.00053 0.00104 -0.00104
Cl24 0.00290 0.00166 0.00038
Cl25 -0.00168 0.00073 0.00071
Cl26 -0.00025 -0.00019 0.00006
Cl27 -0.00046 0.00085 -0.00054
K1 0.00068 0.00069 0.00020
K2 0.00067 0.00061 -0.00068
K3 -0.00108 -0.00056 0.00075
K4 0.00025 0.00032 -0.00030
Cs1 -0.00068 0.00011 0.00009
Cs2 -0.00013 -0.00044 -0.00043
Cs3 0.02550 -0.00841 -0.00052
Au1 -0.00008 0.00021 0.00074
Au2 -0.00111 -0.00243 -0.00021
Hg1 0.00184 0.00163 0.00113
Hg2 -0.00039 0.00135 -0.00055
Hg3 0.00215 -0.00006 -0.00184
Hg4 -0.00129 -0.00065 -0.00062
Hg5 0.00073 -0.00078 -0.00068
Hg6 -0.00816 -0.00174 -0.00160
Hg7 -0.00311 0.00153 -0.00048
Hg8 0.00163 -0.00055 0.00074
Hg9 0.00249 0.00114 -0.00177

Cs3 moved by -0.00074 0.01498 0.00001; energy -203253.016564
Cl1 -0.00088 0.00137 0.00025
Cl2 0.00063 -0.00060 0.00030
Cl3 -0.00091 -0.00308 0.00007
Cl4 0.00176 0.00271 0.00009
Cl5 -0.00156 -0.00011 -0.00019
Cl6 -0.00271 -0.00123 -0.00215
Cl7 -0.00024 0.00440 0.00042
Cl8 -0.00045 -0.00160 0.00081
Cl9 -0.00126 0.00118 0.00187
Cl10 -0.00070 -0.00204 -0.00104
Cl11 -0.00187 0.00120 0.00147
Cl12 0.00037 -0.00237 0.00010
Cl13 0.00091 0.00189 -0.00039
Cl14 -0.00223 0.00363 0.00560
Cl15 0.00003 -0.00023 0.00133
Cl16 0.00011 -0.00056 0.00027
Cl17 0.00065 0.00580 0.00615
Cl18 0.00108 -0.00039 -0.00091
Cl19 0.00022 0.00167 0.00086
Cl20 0.00083 0.00305 -0.00071
Cl21 -0.00017 0.00039 -0.00049
Cl22 -0.00200 -0.00080 0.00076
Cl23 -0.00060 0.00102 -0.00112
Cl24 0.00169 0.00015 0.00063
Cl25 -0.00162 0.00061 0.00073
Cl26 -0.00092 -0.00011 -0.00001
Cl27 0.00089 0.00139 0.00004
K1 0.00049 0.00028 0.00000
K2 0.00074 0.00070 -0.00062
K3 -0.00062 -0.00079 0.00050
K4 0.00022 0.00205 -0.00090
Cs1 -0.00096 0.00222 -0.00082
Cs2 -0.00009 -0.00034 -0.00020
Cs3 0.00843 -0.02263 -0.01123
Au1 -0.00027 0.00009 0.00082
Au2 0.00076 0.00060 -0.00134
Hg1 0.00175 0.00180 0.00135
Hg2 -0.00046 -0.00032 -0.00163
Hg3 0.00065 -0.00064 -0.00133
Hg4 0.00011 0.00043 0.00155
Hg5 0.00214 0.00073 0.00195
Hg6 -0.00220 -0.00187 -0.00127
Hg7 -0.00364 0.00023 -0.00123
Hg8 0.00159 -0.00036 0.00091
Hg9 0.00032 0.00048 -0.00125

Cs3 moved by 0.00074 -0.01498 -0.00001; energy -203253.016571
Cl1 0.00061 -0.00098 0.00087
Cl2 0.00096 0.00123 -0.00076
Cl3 0.00056 -0.00013 -0.00019
Cl4 -0.00017 -0.00221 -0.00077
Cl5 -0.00138 -0.00015 -0.00051
Cl6 -0.00287 -0.00140 -0.00136
Cl7 0.00054 -0.00486 -0.00060
Cl8 -0.00053 -0.00171 0.00075
Cl9 0.00201 -0.00075 -0.00142
Cl10 -0.00053 -0.00161 -0.00067
Cl11 0.00183 -0.00225 -0.00267
Cl12 0.00062 -0.00071 -0.00093
Cl13 -0.00066 -0.00007 0.00033
Cl14 0.00217 -0.00398 -0.00447
Cl15 0.00004 -0.00025 0.00146
Cl16 0.00049 -0.00063 0.00056
Cl17 0.00316 -0.00509 -0.00669
Cl18 0.00096 -0.00044 -0.00109
Cl19 0.00072 -0.00179 0.00042
Cl20 0.00089 0.00298 -0.00101
Cl21 -0.00056 0.00000 0.00061
Cl22 -0.00208 -0.00084 0.00063
Cl23 -0.00058 0.00108 -0.00117
Cl24 0.00246 0.00190 0.00042
Cl25 -0.00160 0.00088 0.00076
Cl26 -0.00072 -0.00011 -0.00004
Cl27 0.00028 0.00045 -0.00083
K1 0.00085 0.00083 -0.00088
K2 0.00070 0.00054 -0.00044
K3 -0.00053 -0.00005 0.00023
K4 -0.00023 -0.00141 -0.00049
Cs1 -0.00131 -0.00192 0.00001
Cs2 -0.00007 -0.00054 -0.00030
Cs3 -0.01041 0.02204 0.01350
Au1 -0.00003 0.00032 0.00070
Au2 -0.00061 -0.00246 0.00003
Hg1 0.00161 0.00151 0.00122
Hg2 0.00317 0.00026 0.00234
Hg3 0.00160 -0.00017 -0.00038
Hg4 -0.00348 0.00060 -0.00103
Hg5 -0.00199 -0.00003 -0.00073
Hg6 0.00091 0.00179 0.00146
Hg7 0.00021 0.00001 0.00186
Hg8 0.00140 -0.00083 0.00099
Hg9 0.00162 0.00090 0.00028

Cs3 moved by -0.00174 -0.00305 0.01458; energy -203253.016571
Cl1 0.00231 0.00053 0.00392
Cl2 0.00082 0.00037 -0.00093
Cl3 -0.00005 -0.00156 0.00057
Cl4 0.00068 -0.00034 0.00074
Cl5 -0.00140 0.00024 -0.00019
Cl6 -0.00266 -0.00136 -0.00250
Cl7 0.00057 -0.00140 0.00097
Cl8 -0.00060 -0.00173 -0.00007
Cl9 -0.00365 0.00201 0.00423
Cl10 -0.00068 -0.00194 -0.00159
Cl11 -0.00215 0.00131 0.00278
Cl12 0.00034 -0.00136 -0.00099
Cl13 -0.00185 -0.00020 0.00097
Cl14 -0.00193 0.00407 0.00616
Cl15 -0.00032 -0.00040 0.00083
Cl16 -0.00014 -0.00077 0.00028
Cl17 0.00116 0.00577 0.00522
Cl18 0.00065 -0.00047 -0.00171
Cl19 0.00101 0.00043 0.00302
Cl20 0.00115 0.00321 -0.00166
Cl21 0.00014 -0.00024 -0.00149
Cl22 -0.00260 -0.00084 -0.00006
Cl23 -0.00071 0.00090 -0.00184
Cl24 0.00193 0.00097 0.00134
Cl25 -0.00178 0.00051 -0.00015
Cl26 -0.00079 0.00028 0.00025
Cl27 -0.00048 0.00105 -0.00171
K1 0.00005 0.00101 0.00074
K2 0.00089 0.00064 0.00040
K3 -0.00086 -0.00025 0.00110
K4 -0.00056 -0.00034 -0.00133
Cs1 -0.00170 -0.00069 -0.00093
Cs2 0.00007 -0.00040 0.00077
Cs3 0.00200 -0.00865 -0.02571
Au1 -0.00010 -0.00012 0.00072
Au2 0.00008 -0.00068 -0.00011
Hg1 0.00150 0.00177 0.00306
Hg2 0.00224 -0.00154 -0.00033
Hg3 0.00299 -0.00045 0.00153
Hg4 -0.00001 0.00135 0.00232
Hg5 0.00234 0.00157 0.00151
Hg6 -0.00147 -0.00121 -0.00488
Hg7 -0.00076 -0.00137 -0.00049
Hg8 0.00136 -0.00014 0.00274
Hg9 0.00301 0.00046 0.00252

Cs3 moved by 0.00174 0.00305 -0.01458; energy -203253.016535
Cl1 -0.00245 -0.00015 -0.00269
Cl2 0.00077 0.00026 0.00046
Cl3 -0.00031 -0.00164 -0.00069
Cl4 0.00086 0.00104 -0.00146
Cl5 -0.00153 -0.00051 -0.00052
Cl6 -0.00292 -0.00127 -0.00101
Cl7 -0.00015 0.00066 -0.00111
Cl8 -0.00038 -0.00158 0.00163
Cl9 0.00428 -0.00152 -0.00376
Cl10 -0.00056 -0.00171 -0.00011
Cl11 0.00214 -0.00240 -0.00398
Cl12 0.00064 -0.00170 0.00017
Cl13 0.00202 0.00195 -0.00086
Cl14 0.00188 -0.00433 -0.00504
Cl15 0.00039 -0.00008 0.00196
Cl16 0.00074 -0.00043 0.00055
Cl17 0.00264 -0.00511 -0.00566
Cl18 0.00139 -0.00036 -0.00028
Cl19 -0.00015 -0.00056 -0.00181
Cl20 0.00056 0.00282 -0.00006
Cl21 -0.00087 0.00064 0.00161
Cl22 -0.00148 -0.00080 0.00145
Cl23 -0.00046 0.00120 -0.00044
Cl24 0.00220 0.00105 -0.00029
Cl25 -0.00144 0.00098 0.00164
Cl26 -0.00085 -0.00049 -0.00029
Cl27 0.00168 0.00080 0.00088
K1 0.00130 0.00010 -0.00163
K2 0.00056 0.00060 -0.00146
K3 -0.00031 -0.00059 -0.00038
K4 0.00056 0.00097 -0.00007
Cs1 -0.00057 0.00100 0.00016
Cs2 -0.00024 -0.00048 -0.00128
Cs3 -0.00393 0.00822 0.02771
Au1 -0.00020 0.00054 0.00080
Au2 0.00006 -0.00118 -0.00120
Hg1 0.00186 0.00153 -0.00050
Hg2 0.00050 0.00150 0.00109
Hg3 -0.00077 -0.00035 -0.00326
Hg4 -0.00336 -0.00033 -0.00180
Hg5 -0.00218 -0.00086 -0.00030
Hg6 0.00018 0.00113 0.00507
Hg7 -0.00269 0.00159 0.00107
Hg8 0.00163 -0.00105 -0.00083
Hg9 -0.00103 0.00091 -0.00346

Au1 moved by 0.01500 0.00000 0.00002; energy -203253.015633
Cl1 -0.00032 0.00031 0.00085
Cl2 0.00058 0.00037 0.00015
Cl3 -0.00022 -0.00166 -0.00009
Cl4 0.00090 0.00032 -0.00023
Cl5 -0.00157 -0.00007 -0.00045
Cl6 0.06435 0.06790 -0.01076
Cl7 0.00027 -0.00035 -0.00001
Cl8 0.00039 -0.00235 0.00090
Cl9 0.00030 0.00028 0.00015
Cl10 -0.00027 -0.00269 -0.00112
Cl11 -0.00006 -0.00056 -0.00059
Cl12 0.00050 -0.00261 0.00028
Cl13 -0.00136 0.00021 -0.00209
Cl14 0.00061 -0.00009 0.00093
Cl15 -0.00041 -0.00039 0.00116
Cl16 -0.00026 -0.00063 0.00055
Cl17 0.00202 0.00039 -0.00002
Cl18 0.00727 -0.00099 0.00077
Cl19 0.00032 -0.00015 0.00083
Cl20 0.06919 0.06909 -0.01261
Cl21 -0.00044 -0.00050 0.00063
Cl22 -0.00240 -0.00080 0.00079
Cl23 0.00463 0.00077 0.00048
Cl24 0.00194 0.00097 0.00069
Cl25 -0.00389 0.00006 -0.00170
Cl26 -0.00128 -0.00025 -0.00024
Cl27 0.00076 0.00095 -0.00010
K1 0.00050 0.00100 -0.00040
K2 0.00276 -0.00021 0.00135
K3 0.00132 -0.00106 0.00205
K4 -0.00010 0.00069 -0.00060
Cs1 -0.00122 0.00005 -0.00022
Cs2 0.00120 0.00056 0.00005
Cs3 -0.00107 -0.00040 0.00111
Au1 -0.14727 -0.12846 0.02738
Au2 0.00015 -0.00085 -0.00068
Hg1 -0.00203 0.00640 0.00217
Hg2 0.00150 -0.00007 0.00027
Hg3 0.00165 -0.00036 -0.00224
Hg4 -0.00128 0.00065 0.00013
Hg5 0.00100 0.00044 -0.00207
Hg6 -0.00050 -0.00002 0.00003
Hg7 -0.00132 0.00022 0.00009
Hg8 0.00221 -0.00374 -0.00265
Hg9 0.00096 -0.00238 -0.00491

Au1 moved by -0.01500 0.00000 -0.00002; energy -203253.015637
Cl1 0.00005 0.00007 0.00030
Cl2 0.00101 0.00026 -0.00061
Cl3 -0.00012 -0.00154 -0.00003
Cl4 0.00062 0.00041 -0.00049
Cl5 -0.00136 -0.00020 -0.00026
Cl6 -0.06799 -0.06670 0.00668
Cl7 0.00017 -0.00040 -0.00012
Cl8 -0.00136 -0.00095 0.00066
Cl9 0.00044 0.00017 0.00031
Cl10 -0.00096 -0.00098 -0.00060
Cl11 -0.00002 -0.00049 -0.00059
Cl12 0.00048 -0.00045 -0.00111
Cl13 0.00163 0.00165 0.00203
Cl14 -0.00065 -0.00037 0.00000
Cl15 0.00048 -0.00009 0.00163
Cl16 0.00086 -0.00056 0.00026
Cl17 0.00180 0.00048 -0.00024
Cl18 -0.00512 0.00011 -0.00275
Cl19 0.00061 0.00002 0.00045
Cl20 -0.06944 -0.06695 0.01165
Cl21 -0.00029 0.00088 -0.00051
Cl22 -0.00169 -0.00084 0.00061
Cl23 -0.00592 0.00136 -0.00280
Cl24 0.00219 0.00104 0.00036
Cl25 0.00066 0.00141 0.00316
Cl26 -0.00037 0.00005 0.00018
Cl27 0.00042 0.00089 -0.00068
K1 0.00085 0.00011 -0.00049
K2 -0.00126 0.00146 -0.00236
K3 -0.00252 0.00022 -0.00136
K4 0.00010 -0.00005 -0.00080
Cs1 -0.00105 0.00025 -0.00057
Cs2 -0.00137 -0.00145 -0.00055
Cs3 -0.00093 -0.00015 0.00108
Au1 0.14704 0.12895 -0.02608
Au2 0.00000 -0.00101 -0.00063
Hg1 0.00538 -0.00309 0.00039
Hg2 0.00123 0.00002 0.00046
Hg3 0.00059 -0.00045 0.00050
Hg4 -0.00209 0.00039 0.00039
Hg5 -0.00085 0.00028 0.00333
Hg6 -0.00080 -0.00006 0.00015
Hg7 -0.00213 0.00000 0.00051
Hg8 0.00060 0.00275 0.00488
Hg9 0.00111 0.00354 0.00364

Au1 moved by -0.00074 0.01498 0.00001; energy -203253.015306
Cl1 0.00011 0.00073 0.00019
Cl2 0.00092 0.00082 -0.00046
Cl3 -0.00019 -0.00165 -0.00001
Cl4 0.00079 0.00034 -0.00021
Cl5 -0.00139 -0.00005 -0.00019
Cl6 0.06244 0.09482 -0.01424
Cl7 0.00029 -0.00033 0.00013
Cl8 -0.00004 -0.00245 0.00059
Cl9 0.00046 0.00031 0.00041
Cl10 -0.00036 -0.00258 -0.00115
Cl11 -0.00002 -0.00052 -0.00043
Cl12 0.00075 -0.00269 -0.00050
Cl13 0.00345 0.00233 0.00361
Cl14 0.00037 -0.00019 0.00120
Cl15 -0.00017 -0.00035 0.00124
Cl16 -0.00068 -0.00072 0.00086
Cl17 0.00196 0.00042 0.00003
Cl18 -0.00346 0.00001 -0.00253
Cl19 0.00021 -0.00016 0.00113
Cl20 0.06394 0.09515 -0.01760
Cl21 -0.00030 -0.00070 0.00008
Cl22 -0.00281 -0.00098 0.00127
Cl23 -0.00457 0.00149 -0.00243
Cl24 0.00189 0.00094 0.00088
Cl25 0.00207 0.00209 0.00558
Cl26 -0.00108 -0.00024 -0.00019
Cl27 0.00067 0.00089 0.00007
K1 0.00056 0.00081 -0.00055
K2 0.00150 -0.00062 0.00069
K3 0.00036 -0.00156 0.00186
K4 -0.00011 0.00053 -0.00079
Cs1 -0.00116 0.00008 -0.00064
Cs2 0.00122 0.00120 0.00045
Cs3 -0.00100 -0.00038 0.00074
Au1 -0.12156 -0.19734 0.01863
Au2 0.00014 -0.00080 -0.00065
Hg1 -0.00002 0.00658 0.00246
Hg2 0.00135 -0.00018 -0.00002
Hg3 0.00161 -0.00012 -0.00287
Hg4 -0.00141 0.00060 0.00001
Hg5 0.00124 0.00066 -0.00291
Hg6 -0.00062 -0.00012 -0.00029
Hg7 -0.00141 0.00018 0.00008
Hg8 -0.00266 0.00068 0.00317
Hg9 -0.00327 0.00306 0.00329

Au1 moved by 0.00074 -0.01498 -0.00001; energy -203253.015300
Cl1 -0.00037 -0.00034 0.00095
Cl2 0.00067 -0.00019 -0.00001
Cl3 -0.00015 -0.00154 -0.00012
Cl4 0.00074 0.00039 -0.00051
Cl5 -0.00154 -0.00021 -0.00052
Cl6 -0.06338 -0.09305 0.00988
Cl7 0.00015 -0.00043 -0.00027
Cl8 -0.00092 -0.00087 0.00099
Cl9 0.00027 0.00014 0.00005
Cl10 -0.00089 -0.00108 -0.00057
Cl11 -0.00007 -0.00053 -0.00075
Cl12 0.00023 -0.00035 -0.00034
Cl13 -0.00322 -0.00048 -0.00375
Cl14 -0.00040 -0.00026 -0.00029
Cl15 0.00024 -0.00014 0.00154
Cl16 0.00129 -0.00048 -0.00004
Cl17 0.00186 0.00044 -0.00030
Cl18 0.00548 -0.00082 0.00055
Cl19 0.00072 0.00003 0.00015
Cl20 -0.06686 -0.09342 0.01699
Cl21 -0.00043 0.00107 0.00005
Cl22 -0.00127 -0.00066 0.00012
Cl23 0.00341 0.00060 0.00013
Cl24 0.00224 0.00107 0.00017
Cl25 -0.00528 -0.00062 -0.00404
Cl26 -0.00057 0.00003 0.00014
Cl27 0.00050 0.00095 -0.00085
K1 0.00079 0.00031 -0.00034
K2 -0.00005 0.00187 -0.00174
K3 -0.00153 0.00071 -0.00114
K4 0.00011 0.00011 -0.00060
Cs1 -0.00111 0.00022 -0.00014
Cs2 -0.00139 -0.00208 -0.00095
Cs3 -0.00101 -0.00017 0.00146
Au1 0.12123 0.19772 -0.01733
Au2 0.00001 -0.00106 -0.00066
Hg1 0.00337 -0.00328 0.00011
Hg2 0.00138 0.00013 0.00075
Hg3 0.00064 -0.00069 0.00113
Hg4 -0.00196 0.00043 0.00051
Hg5 -0.00109 0.00005 0.00416
Hg6 -0.00068 0.00003 0.00047
Hg7 -0.00204 0.00004 0.00052
Hg8 0.00545 -0.00172 -0.00103
Hg9 0.00546 -0.00190 -0.00455

Au1 moved by -0.00174 -0.00305 0.01458; energy -203253.016178
Cl1 0.00010 0.00012 0.00033
Cl2 0.00102 0.00031 -0.00052
Cl3 -0.00016 -0.00158 -0.00003
Cl4 0.00076 0.00038 -0.00040
Cl5 -0.00147 -0.00016 -0.00035
Cl6 -0.03206 -0.04068 0.01717
Cl7 0.00017 -0.00038 -0.00012
Cl8 -0.00076 -0.00094 0.00092
Cl9 0.00038 0.00018 0.00024
Cl10 -0.00077 -0.00099 -0.00062
Cl11 -0.00004 -0.00051 -0.00060
Cl12 0.00060 -0.00208 -0.00038
Cl13 0.00327 0.00266 0.00420
Cl14 0.00017 -0.00013 0.00014
Cl15 0.00034 -0.00015 0.00161
Cl16 0.00018 -0.00057 0.00037
Cl17 0.00193 0.00044 -0.00017
Cl18 -0.00289 -0.00011 -0.00238
Cl19 0.00052 0.00001 0.00057
Cl20 -0.03290 -0.04175 0.01976
Cl21 -0.00021 -0.00035 -0.00003
Cl22 -0.00218 -0.00079 0.00064
Cl23 -0.00401 0.00122 -0.00237
Cl24 0.00213 0.00104 0.00043
Cl25 0.00279 0.00315 0.00715
Cl26 -0.00051 0.00001 0.00018
Cl27 0.00065 0.00099 -0.00062
K1 0.00080 0.00039 -0.00043
K2 0.00146 0.00149 -0.00058
K3 -0.00008 0.00047 0.00013
K4 0.00011 0.00008 -0.00071
Cs1 -0.00109 0.00019 -0.00040
Cs2 -0.00089 -0.00157 -0.00010
Cs3 -0.00098 -0.00018 0.00114
Au1 0.06925 0.07553 -0.05346
Au2 0.00003 -0.00096 -0.00064
Hg1 0.00303 -0.00105 0.00094
Hg2 0.00135 -0.00003 0.00042
Hg3 0.00092 -0.00051 -0.00059
Hg4 -0.00199 0.00046 0.00020
Hg5 -0.00070 -0.00012 0.00143
Hg6 -0.00071 -0.00003 0.00011
Hg7 -0.00201 0.00008 0.00025
Hg8 -0.00315 0.00270 0.00390
Hg9 -0.00239 0.00376 0.00325

Au1 moved by 0.00174 0.00305 -0.01458; energy -203253.016157
Cl1 -0.00036 0.00027 0.00080
Cl2 0.00056 0.00033 0.00006
Cl3 -0.00018 -0.00162 -0.00010
Cl4 0.00076 0.00035 -0.00032
Cl5 -0.00147 -0.00010 -0.00035
Cl6 0.02711 0.03881 -0.02018
Cl7 0.00027 -0.00037 -0.00001
Cl8 -0.00021 -0.00237 0.00065
Cl9 0.00035 0.00028 0.00022
Cl10 -0.00047 -0.00268 -0.00110
Cl11 -0.00005 -0.00054 -0.00058
Cl12 0.00038 -0.00096 -0.00046
Cl13 -0.00307 -0.00083 -0.00431
Cl14 -0.00020 -0.00032 0.00078
Cl15 -0.00028 -0.00034 0.00118
Cl16 0.00042 -0.00063 0.00044
Cl17 0.00190 0.00043 -0.00009
Cl18 0.00492 -0.00073 0.00039
Cl19 0.00041 -0.00014 0.00071
Cl20 0.03381 0.04678 -0.02193
Cl21 -0.00052 0.00072 0.00016
Cl22 -0.00190 -0.00084 0.00077
Cl23 0.00282 0.00089 0.00006
Cl24 0.00199 0.00098 0.00062
Cl25 -0.00592 -0.00162 -0.00560
Cl26 -0.00114 -0.00022 -0.00024
Cl27 0.00053 0.00084 -0.00015
K1 0.00055 0.00074 -0.00046
K2 0.00002 -0.00025 -0.00048
K3 -0.00110 -0.00131 0.00060
K4 -0.00011 0.00056 -0.00069
Cs1 -0.00118 0.00011 -0.00038
Cs2 0.00072 0.00069 -0.00040
Cs3 -0.00103 -0.00037 0.00105
Au1 -0.06938 -0.07487 0.05492
Au2 0.00011 -0.00089 -0.00067
Hg1 0.00032 0.00437 0.00162
Hg2 0.00138 -0.00002 0.00031
Hg3 0.00131 -0.00030 -0.00115
Hg4 -0.00138 0.00058 0.00031
Hg5 0.00087 0.00084 -0.00019
Hg6 -0.00059 -0.00005 0.00007
Hg7 -0.00144 0.00014 0.00035
Hg8 0.00584 -0.00370 -0.00180
Hg9 0.00462 -0.00263 -0.00444

Au2 moved by 0.01500 0.00000 0.00002; energy -203253.015689
Cl1 -0.00024 -0.00083 0.00136
Cl2 0.00059 0.00035 0.00014
Cl3 0.06656 0.06779 -0.01374
Cl4 0.00564 -0.00013 0.00091
Cl5 -0.00264 -0.00067 -0.00243
Cl6 -0.00289 -0.00136 -0.00159
Cl7 0.00631 -0.00103 0.00182
Cl8 -0.00050 -0.00168 0.00082
Cl9 0.00078 -0.00073 -0.00018
Cl10 -0.00067 -0.00177 -0.00091
Cl11 0.00079 -0.00120 -0.00054
Cl12 0.00029 -0.00146 -0.00014
Cl13 -0.00030 0.00077 -0.00023
Cl14 -0.00054 -0.00025 0.00055
Cl15 0.00019 -0.00019 0.00164
Cl16 0.00087 -0.00047 0.00091
Cl17 0.00152 0.00049 -0.00009
Cl18 0.00114 -0.00044 -0.00083
Cl19 0.00027 -0.00068 0.00129
Cl20 0.00081 0.00296 -0.00088
Cl21 -0.00052 0.00017 0.00025
Cl22 -0.00192 -0.00086 0.00082
Cl23 -0.00053 0.00107 -0.00105
Cl24 0.06220 0.06623 -0.00942
Cl25 -0.00172 0.00080 0.00062
Cl26 -0.00198 -0.00067 -0.00179
Cl27 0.00026 0.00081 -0.00052
K1 0.00067 0.00065 -0.00049
K2 0.00063 0.00051 -0.00043
K3 -0.00070 -0.00012 0.00043
K4 0.00204 -0.00014 0.00126
Cs1 0.00308 -0.00058 0.00323
Cs2 -0.00014 -0.00054 -0.00029
Cs3 0.00018 0.00047 0.00141
Au1 -0.00008 0.00028 0.00074
Au2 -0.13995 -0.13042 0.02476
Hg1 0.00182 0.00166 0.00118
Hg2 0.00103 -0.00307 -0.00381
Hg3 0.00141 -0.00032 -0.00111
Hg4 -0.00120 0.00054 -0.00095
Hg5 0.00108 0.00040 -0.00175
Hg6 -0.00461 0.00519 0.00111
Hg7 -0.00205 -0.00170 -0.00208
Hg8 0.00165 -0.00063 0.00080
Hg9 0.00141 0.00080 -0.00077

Au2 moved by -0.01500 0.00000 -0.00002; energy -203253.015688
Cl1 -0.00001 0.00121 -0.00022
Cl2 0.00099 0.00027 -0.00059
Cl3 -0.06533 -0.06734 0.01286
Cl4 -0.00419 0.00089 -0.00164
Cl5 -0.00029 0.00042 0.00175
Cl6 -0.00269 -0.00127 -0.00192
Cl7 -0.00573 0.00023 -0.00193
Cl8 -0.00048 -0.00163 0.00074
Cl9 -0.00004 0.00119 0.00065
Cl10 -0.00056 -0.00188 -0.00080
Cl11 -0.00088 0.00013 -0.00064
Cl12 0.00070 -0.00160 -0.00069
Cl13 0.00055 0.00106 0.00013
Cl14 0.00051 -0.00020 0.00039
Cl15 -0.00013 -0.00030 0.00114
Cl16 -0.00026 -0.00072 -0.00008
Cl17 0.00231 0.00037 -0.00019
Cl18 0.00090 -0.00039 -0.00117
Cl19 0.00066 0.00057 -0.00001
Cl20 0.00091 0.00307 -0.00085
Cl21 -0.00021 0.00022 -0.00014
Cl22 -0.00217 -0.00078 0.00057
Cl23 -0.00064 0.00103 -0.00123
Cl24 -0.05950 -0.06773 0.01101
Cl25 -0.00151 0.00069 0.00087
Cl26 0.00032 0.00045 0.00171
Cl27 0.00092 0.00103 -0.00025
K1 0.00068 0.00046 -0.00039
K2 0.00081 0.00074 -0.00063
K3 -0.00045 -0.00072 0.00029
K4 -0.00199 0.00080 -0.00261
Cs1 -0.00548 0.00087 -0.00413
Cs2 -0.00002 -0.00034 -0.00022
Cs3 -0.00219 -0.00102 0.00079
Au1 -0.00023 0.00014 0.00078
Au2 0.13997 0.12846 -0.02573
Hg1 0.00153 0.00165 0.00138
Hg2 0.00180 0.00285 0.00427
Hg3 0.00083 -0.00049 -0.00060
Hg4 -0.00217 0.00049 0.00149
Hg5 -0.00094 0.00030 0.00293
Hg6 0.00333 -0.00528 -0.00092
Hg7 -0.00149 0.00210 0.00292
Hg8 0.00134 -0.00055 0.00110
Hg9 0.00054 0.00058 -0.00019

Au2 moved by -0.00074 0.01498 0.00001; energy -203253.015193
Cl1 0.00011 -0.00112 0.00063
Cl2 0.00077 0.00069 -0.00024
Cl3 0.06753 0.10055 -0.02042
Cl4 -0.00349 0.00064 -0.00171
Cl5 0.00110 0.00082 0.00295
Cl6 -0.00296 -0.00140 -0.00138
Cl7 -0.00417 0.00002 -0.00161
Cl8 -0.00046 -0.00165 0.00097
Cl9 0.00067 -0.00079 -0.00007
Cl10 -0.00052 -0.00172 -0.00067
Cl11 0.00059 -0.00130 -0.00068
Cl12 0.00067 -0.00105 -0.00068
Cl13 -0.00014 0.00079 -0.00019
Cl14 -0.00094 -0.00031 0.00084
Cl15 0.00013 -0.00025 0.00182
Cl16 0.00062 -0.00055 0.00117
Cl17 0.00113 0.00027 0.00049
Cl18 0.00105 -0.00043 -0.00082
Cl19 0.00054 -0.00103 0.00063
Cl20 0.00083 0.00296 -0.00079
Cl21 -0.00062 0.00016 0.00056
Cl22 -0.00198 -0.00082 0.00088
Cl23 -0.00050 0.00109 -0.00091
Cl24 0.06275 0.10168 -0.01376
Cl25 -0.00156 0.00084 0.00085
Cl26 0.00244 0.00121 0.00360
Cl27 0.00042 0.00082 -0.00047
K1 0.00064 0.00064 -0.00067
K2 0.00070 0.00058 -0.00083
K3 -0.00070 -0.00022 0.00025
K4 0.00092 -0.00086 0.00083
Cs1 -0.00026 -0.00125 0.00088
Cs2 -0.00008 -0.00055 -0.00066
Cs3 0.00044 0.00129 0.00185
Au1 -0.00008 0.00034 0.00076
Au2 -0.12240 -0.21128 0.02474
Hg1 0.00170 0.00155 0.00088
Hg2 -0.00139 0.00112 0.00287
Hg3 0.00136 -0.00036 -0.00120
Hg4 -0.00125 0.00087 -0.00170
Hg5 0.00136 0.00056 -0.00276
Hg6 -0.00271 0.00544 0.00127
Hg7 -0.00510 0.00198 0.00274
Hg8 0.00154 -0.00074 0.00052
Hg9 0.00132 0.00076 -0.00078

Au2 moved by 0.00074 -0.01498 -0.00001; energy -203253.015220
Cl1 -0.00037 0.00148 0.00052
Cl2 0.00082 -0.00007 -0.00022
Cl3 -0.06313 -0.09889 0.01898
Cl4 0.00503 0.00006 0.00098
Cl5 -0.00405 -0.00107 -0.00370
Cl6 -0.00262 -0.00123 -0.00213
Cl7 0.00460 -0.00076 0.00150
Cl8 -0.00052 -0.00166 0.00059
Cl9 0.00007 0.00125 0.00055
Cl10 -0.00071 -0.00193 -0.00104
Cl11 -0.00069 0.00025 -0.00052
Cl12 0.00032 -0.00202 -0.00015
Cl13 0.00039 0.00104 0.00009
Cl14 0.00090 -0.00015 0.00009
Cl15 -0.00007 -0.00023 0.00096
Cl16 -0.00001 -0.00064 -0.00033
Cl17 0.00270 0.00059 -0.00076
Cl18 0.00098 -0.00040 -0.00118
Cl19 0.00039 0.00093 0.00063
Cl20 0.00089 0.00307 -0.00094
Cl21 -0.00011 0.00023 -0.00045
Cl22 -0.00210 -0.00082 0.00051
Cl23 -0.00067 0.00101 -0.00138
Cl24 -0.06345 -0.10487 0.01584
Cl25 -0.00166 0.00065 0.00064
Cl26 -0.00407 -0.00143 -0.00360
Cl27 0.00075 0.00101 -0.00031
K1 0.00070 0.00048 -0.00021
K2 0.00075 0.00066 -0.00023
K3 -0.00045 -0.00062 0.00047
K4 -0.00091 0.00151 -0.00222
Cs1 -0.00203 0.00155 -0.00168
Cs2 -0.00008 -0.00034 0.00015
Cs3 -0.00245 -0.00184 0.00034
Au1 -0.00023 0.00008 0.00076
Au2 0.12262 0.20972 -0.02580
Hg1 0.00166 0.00176 0.00169
Hg2 0.00429 -0.00134 -0.00237
Hg3 0.00087 -0.00045 -0.00052
Hg4 -0.00212 0.00016 0.00224
Hg5 -0.00121 0.00013 0.00394
Hg6 0.00143 -0.00552 -0.00109
Hg7 0.00145 -0.00153 -0.00188
Hg8 0.00145 -0.00044 0.00139
Hg9 0.00062 0.00062 -0.00018

Au2 moved by -0.00174 -0.00305 0.01458; energy -203253.016149
Cl1 -0.00006 -0.00037 0.00064
Cl2 0.00096 0.00026 -0.00042
Cl3 -0.03341 -0.04793 0.02224
Cl4 -0.00289 0.00073 -0.00153
Cl5 0.00133 0.00132 0.00402
Cl6 -0.00273 -0.00128 -0.00183
Cl7 -0.00388 -0.00010 -0.00162
Cl8 -0.00047 -0.00163 0.00080
Cl9 0.00018 0.00126 0.00053
Cl10 -0.00061 -0.00189 -0.00083
Cl11 -0.00043 0.00024 -0.00055
Cl12 0.00065 -0.00164 -0.00052
Cl13 0.00044 0.00105 0.00017
Cl14 -0.00008 -0.00019 0.00040
Cl15 0.00003 -0.00021 0.00118
Cl16 0.00053 -0.00051 0.00012
Cl17 0.00185 0.00044 -0.00022
Cl18 0.00102 -0.00039 -0.00100
Cl19 0.00060 -0.00053 0.00050
Cl20 0.00087 0.00304 -0.00081
Cl21 -0.00031 0.00023 -0.00001
Cl22 -0.00206 -0.00080 0.00067
Cl23 -0.00064 0.00104 -0.00118
Cl24 -0.02836 -0.04336 0.02008
Cl25 -0.00156 0.00072 0.00080
Cl26 0.00228 0.00150 0.00420
Cl27 0.00081 0.00096 -0.00026
K1 0.00070 0.00046 -0.00041
K2 0.00078 0.00070 -0.00066
K3 -0.00047 -0.00069 0.00031
K4 0.00063 0.00127 -0.00087
Cs1 0.00071 0.00102 0.00050
Cs2 -0.00006 -0.00034 -0.00026
Cs3 -0.00187 -0.00137 0.00126
Au1 -0.00020 0.00017 0.00078
Au2 0.06714 0.08390 -0.05467
Hg1 0.00163 0.00166 0.00124
Hg2 -0.00072 0.00263 0.00337
Hg3 0.00092 -0.00047 -0.00089
Hg4 -0.00183 0.00042 0.00063
Hg5 -0.00071 -0.00010 0.00135
Hg6 0.00110 -0.00328 -0.00002
Hg7 -0.00395 0.00203 0.00241
Hg8 0.00145 -0.00058 0.00095
Hg9 0.00071 0.00061 -0.00060

Au2 moved by 0.00174 0.00305 -0.01458; energy -203253.016162
Cl1 -0.00020 0.00073 0.00052
Cl2 0.00063 0.00037 -0.00004
Cl3 0.03390 0.04589 -0.02195
Cl4 0.00442 0.00001 0.00080
Cl5 -0.00431 -0.00161 -0.00477
Cl6 -0.00285 -0.00135 -0.00168
Cl7 0.00433 -0.00066 0.00151
Cl8 -0.00051 -0.00168 0.00076
Cl9 0.00056 -0.00079 -0.00006
Cl10 -0.00063 -0.00177 -0.00088
Cl11 0.00034 -0.00129 -0.00064
Cl12 0.00034 -0.00142 -0.00030
Cl13 -0.00019 0.00079 -0.00027
Cl14 0.00006 -0.00027 0.00054
Cl15 0.00003 -0.00028 0.00160
Cl16 0.00008 -0.00069 0.00071
Cl17 0.00197 0.00042 -0.00006
Cl18 0.00102 -0.00045 -0.00100
Cl19 0.00032 0.00043 0.00077
Cl20 0.00085 0.00299 -0.00092
Cl21 -0.00042 0.00016 0.00012
Cl22 -0.00202 -0.00084 0.00071
Cl23 -0.00054 0.00106 -0.00111
Cl24 0.03187 0.04451 -0.01957
Cl25 -0.00166 0.00077 0.00069
Cl26 -0.00388 -0.00170 -0.00423
Cl27 0.00037 0.00087 -0.00052
K1 0.00065 0.00065 -0.00047
K2 0.00066 0.00054 -0.00041
K3 -0.00068 -0.00015 0.00042
K4 -0.00059 -0.00063 -0.00052
Cs1 -0.00303 -0.00073 -0.00130
Cs2 -0.00011 -0.00054 -0.00024
Cs3 -0.00013 0.00082 0.00094
Au1 -0.00010 0.00024 0.00074
Au2 -0.06723 -0.08600 0.05351
Hg1 0.00173 0.00165 0.00133
Hg2 0.00370 -0.00288 -0.00285
Hg3 0.00132 -0.00034 -0.00082
Hg4 -0.00154 0.00061 -0.00009
Hg5 0.00083 0.00079 -0.00014
Hg6 -0.00239 0.00318 0.00019
Hg7 0.00028 -0.00161 -0.00162
Hg8 0.00154 -0.00060 0.00096
Hg9 0.00123 0.00076 -0.00036

Hg1 moved by 0.01500 0.00000 0.00002; energy -203253.015464
Cl1 -0.00045 -0.00021 0.00109
Cl2 0.00039 -0.00021 0.00046
Cl3 -0.00037 -0.00163 -0.00001
Cl4 0.00159 0.00029 0.00124
Cl5 -0.00185 -0.00022 -0.00058
Cl6 -0.00041 0.00098 -0.00156
Cl7 0.00023 -0.00040 -0.00001
Cl8 0.08250 0.04788 0.06952
Cl9 0.00021 0.00013 0.00015
Cl10 0.07997 0.05086 0.06616
Cl11 -0.00015 -0.00056 -0.00063
Cl12 0.00124 -0.00257 -0.00052
Cl13 0.00152 0.00088 -0.00012
Cl14 0.00161 -0.00005 0.00065
Cl15 -0.00175 -0.00036 0.00095
Cl16 -0.00150 -0.00025 0.00030
Cl17 0.00262 0.00031 0.00113
Cl18 0.00005 -0.00145 -0.00064
Cl19 0.00027 0.00014 0.00077
Cl20 0.00436 0.00470 -0.00122
Cl21 0.00023 -0.00071 0.00097
Cl22 -0.00364 -0.00047 0.00017
Cl23 -0.00184 0.00031 -0.00095
Cl24 0.00201 0.00101 0.00048
Cl25 -0.00017 0.00069 0.00100
Cl26 -0.00319 -0.00041 -0.00059
Cl27 0.00152 0.00107 -0.00019
K1 -0.00113 -0.00085 0.00191
K2 0.00168 0.00179 -0.00009
K3 0.00033 0.00030 0.00108
K4 -0.00123 -0.00063 0.00151
Cs1 -0.00130 0.00019 -0.00066
Cs2 0.00739 -0.00170 -0.00027
Cs3 -0.00116 -0.00021 0.00091
Au1 -0.00385 -0.00168 0.00132
Au2 0.00022 -0.00090 -0.00069
Hg1 -0.17146 -0.10358 -0.13261
Hg2 0.00194 0.00001 0.00013
Hg3 0.00193 -0.00192 -0.00180
Hg4 0.00063 0.00129 -0.00219
Hg5 0.00101 -0.00158 -0.00080
Hg6 -0.00017 0.00007 -0.00008
Hg7 0.00132 0.00145 -0.00279
Hg8 -0.00015 0.00318 -0.00058
Hg9 -0.00096 0.00504 -0.00233

Hg1 moved by -0.01500 0.00000 -0.00002; energy -203253.015414
Cl1 0.00019 0.00059 0.00005
Cl2 0.00120 0.00085 -0.00092
Cl3 0.00002 -0.00156 -0.00012
Cl4 -0.00006 0.00044 -0.00195
Cl5 -0.00108 -0.00004 -0.00013
Cl6 -0.00516 -0.00361 -0.00195
Cl7 0.00022 -0.00036 -0.00013
Cl8 -0.08078 -0.04852 -0.06418
Cl9 0.00052 0.00033 0.00030
Cl10 -0.08367 -0.05737 -0.07156
Cl11 0.00006 -0.00049 -0.00055
Cl12 -0.00018 -0.00053 -0.00048
Cl13 -0.00126 0.00096 0.00003
Cl14 -0.00163 -0.00041 0.00029
Cl15 0.00183 -0.00012 0.00183
Cl16 0.00206 -0.00094 0.00053
Cl17 0.00119 0.00056 -0.00141
Cl18 0.00198 0.00061 -0.00137
Cl19 0.00066 -0.00027 0.00052
Cl20 -0.00266 0.00135 -0.00049
Cl21 -0.00101 0.00112 -0.00071
Cl22 -0.00041 -0.00117 0.00123
Cl23 0.00067 0.00179 -0.00133
Cl24 0.00212 0.00100 0.00057
Cl25 -0.00307 0.00080 0.00049
Cl26 0.00153 0.00020 0.00054
Cl27 -0.00035 0.00076 -0.00058
K1 0.00250 0.00198 -0.00283
K2 -0.00024 -0.00056 -0.00097
K3 -0.00148 -0.00112 -0.00036
K4 0.00122 0.00126 -0.00288
Cs1 -0.00097 0.00010 -0.00013
Cs2 -0.00754 0.00081 -0.00023
Cs3 -0.00084 -0.00034 0.00128
Au1 0.00356 0.00209 0.00020
Au2 -0.00007 -0.00095 -0.00062
Hg1 0.17455 0.10708 0.13512
Hg2 0.00079 -0.00006 0.00060
Hg3 0.00030 0.00113 0.00008
Hg4 -0.00401 -0.00027 0.00273
Hg5 -0.00084 0.00227 0.00201
Hg6 -0.00112 -0.00015 0.00026
Hg7 -0.00474 -0.00121 0.00336
Hg8 0.00315 -0.00439 0.00248
Hg9 0.00289 -0.00363 0.00137

Hg1 moved by -0.00074 0.01498 0.00001; energy -203253.016181
Cl1 -0.00058 -0.00008 0.00109
Cl2 0.00059 -0.00013 -0.00002
Cl3 -0.00017 -0.00148 -0.00020
Cl4 0.00076 0.00043 -0.00048
Cl5 -0.00160 -0.00025 -0.00060
Cl6 -0.00401 -0.00515 -0.00200
Cl7 0.00015 -0.00049 -0.00030
Cl8 0.04736 0.03694 0.04312
Cl9 0.00032 0.00010 0.00011
Cl10 0.04736 0.04015 0.04209
Cl11 -0.00011 -0.00051 -0.00080
Cl12 0.00001 -0.00008 -0.00015
Cl13 -0.00022 0.00083 0.00083
Cl14 0.00023 -0.00054 -0.00005
Cl15 -0.00040 -0.00008 0.00125
Cl16 -0.00046 -0.00054 0.00021
Cl17 0.00198 0.00043 -0.00009
Cl18 0.00105 -0.00112 -0.00065
Cl19 0.00066 -0.00002 0.00017
Cl20 -0.00224 0.00080 -0.00056
Cl21 -0.00040 0.00165 0.00004
Cl22 -0.00260 -0.00063 0.00011
Cl23 -0.00013 -0.00007 -0.00089
Cl24 0.00217 0.00099 0.00022
Cl25 -0.00202 0.00013 0.00097
Cl26 -0.00134 0.00018 -0.00030
Cl27 0.00080 0.00090 -0.00082
K1 0.00005 -0.00062 0.00046
K2 0.00053 0.00136 -0.00087
K3 -0.00114 0.00048 -0.00057
K4 -0.00046 -0.00064 0.00089
Cs1 -0.00112 0.00025 -0.00022
Cs2 0.00142 -0.00227 -0.00174
Cs3 -0.00098 -0.00013 0.00126
Au1 0.00478 0.00548 -0.00041
Au2 0.00007 -0.00103 -0.00067
Hg1 -0.09477 -0.08047 -0.08108
Hg2 0.00151 0.00020 0.00077
Hg3 0.00086 -0.00108 0.00058
Hg4 -0.00121 0.00071 0.00007
Hg5 -0.00020 0.00018 0.00181
Hg6 -0.00057 -0.00003 0.00041
Hg7 -0.00140 0.00010 0.00053
Hg8 0.00253 0.00267 -0.00042
Hg9 0.00297 0.00246 -0.00313

Hg1 moved by 0.00074 -0.01498 -0.00001; energy -203253.016134
Cl1 0.00032 0.00047 0.00006
Cl2 0.00100 0.00076 -0.00045
Cl3 -0.00018 -0.00172 0.00007
Cl4 0.00077 0.00030 -0.00024
Cl5 -0.00133 -0.00001 -0.00011
Cl6 -0.00157 0.00249 -0.00148
Cl7 0.00029 -0.00027 0.00017
Cl8 -0.04700 -0.04041 -0.04042
Cl9 0.00042 0.00036 0.00035
Cl10 -0.05014 -0.04392 -0.04516
Cl11 0.00003 -0.00053 -0.00037
Cl12 0.00093 -0.00298 -0.00062
Cl13 0.00047 0.00102 -0.00091
Cl14 -0.00024 0.00007 0.00099
Cl15 0.00046 -0.00041 0.00153
Cl16 0.00101 -0.00066 0.00061
Cl17 0.00183 0.00043 -0.00017
Cl18 0.00097 0.00031 -0.00135
Cl19 0.00027 -0.00011 0.00111
Cl20 0.00382 0.00539 -0.00116
Cl21 -0.00030 -0.00125 0.00004
Cl22 -0.00144 -0.00101 0.00129
Cl23 -0.00103 0.00215 -0.00140
Cl24 0.00196 0.00102 0.00083
Cl25 -0.00120 0.00135 0.00049
Cl26 -0.00030 -0.00039 0.00025
Cl27 0.00037 0.00094 0.00004
K1 0.00131 0.00176 -0.00138
K2 0.00093 -0.00014 -0.00017
K3 -0.00003 -0.00129 0.00127
K4 0.00045 0.00126 -0.00225
Cs1 -0.00116 0.00005 -0.00055
Cs2 -0.00158 0.00139 0.00124
Cs3 -0.00103 -0.00042 0.00093
Au1 -0.00507 -0.00504 0.00192
Au2 0.00008 -0.00082 -0.00064
Hg1 0.09845 0.08386 0.08382
Hg2 0.00122 -0.00025 -0.00003
Hg3 0.00136 0.00025 -0.00228
Hg4 -0.00215 0.00033 0.00044
Hg5 0.00038 0.00055 -0.00063
Hg6 -0.00072 -0.00006 -0.00023
Hg7 -0.00205 0.00011 0.00008
Hg8 0.00042 -0.00381 0.00238
Hg9 -0.00098 -0.00113 0.00212

Hg1 moved by -0.00174 -0.00305 0.01458; energy -203253.016129
Cl1 0.00034 0.00047 -0.00026
Cl2 0.00122 0.00061 -0.00107
Cl3 0.00008 -0.00130 -0.00090
Cl4 0.00005 0.00042 -0.00271
Cl5 -0.00177 -0.00028 -0.00134
Cl6 -0.00348 -0.00125 -0.00003
Cl7 0.00000 -0.00063 -0.00115
Cl8 0.04610 0.02634 0.04826
Cl9 0.00013 0.00008 -0.00078
Cl10 0.04595 0.02933 0.04807
Cl11 -0.00040 -0.00072 -0.00193
Cl12 -0.00004 0.00001 0.00129
Cl13 0.00011 0.00265 -0.00011
Cl14 -0.00013 -0.00098 -0.00010
Cl15 0.00077 0.00009 0.00105
Cl16 0.00032 -0.00111 0.00074
Cl17 0.00111 0.00060 -0.00231
Cl18 0.00162 0.00000 0.00134
Cl19 0.00124 -0.00060 -0.00114
Cl20 -0.00003 0.00318 0.00093
Cl21 0.00010 0.00214 0.00099
Cl22 -0.00193 -0.00122 0.00067
Cl23 0.00007 0.00152 0.00111
Cl24 0.00234 0.00102 -0.00029
Cl25 -0.00192 0.00253 0.00094
Cl26 0.00016 0.00009 -0.00050
Cl27 0.00041 0.00025 -0.00152
K1 0.00209 0.00042 0.00375
K2 0.00097 0.00107 -0.00132
K3 -0.00033 -0.00033 -0.00042
K4 0.00114 0.00069 0.00247
Cs1 -0.00091 0.00020 0.00127
Cs2 0.00006 -0.00117 -0.00483
Cs3 -0.00084 -0.00024 0.00290
Au1 0.00017 0.00056 0.00094
Au2 -0.00004 -0.00131 -0.00079
Hg1 -0.08683 -0.05489 -0.10609
Hg2 0.00135 0.00047 0.00258
Hg3 0.00011 0.00193 0.00089
Hg4 -0.00351 -0.00022 0.00473
Hg5 -0.00074 0.00309 0.00106
Hg6 -0.00080 0.00020 0.00242
Hg7 -0.00403 -0.00132 0.00520
Hg8 0.00052 -0.00686 -0.00168
Hg9 -0.00078 -0.00552 -0.00234

Hg1 moved by 0.00174 0.00305 -0.01458; energy -203253.016108
Cl1 -0.00060 -0.00009 0.00138
Cl2 0.00036 0.00003 0.00061
Cl3 -0.00043 -0.00189 0.00077
Cl4 0.00147 0.00031 0.00201
Cl5 -0.00116 0.00002 0.00064
Cl6 -0.00210 -0.00138 -0.00348
Cl7 0.00044 -0.00013 0.00101
Cl8 -0.04554 -0.02858 -0.04633
Cl9 0.00061 0.00038 0.00124
Cl10 -0.04867 -0.03413 -0.05004
Cl11 0.00031 -0.00033 0.00075
Cl12 0.00127 -0.00307 -0.00233
Cl13 0.00014 -0.00084 0.00001
Cl14 0.00011 0.00053 0.00103
Cl15 -0.00068 -0.00057 0.00174
Cl16 0.00022 -0.00008 0.00008
Cl17 0.00270 0.00027 0.00202
Cl18 0.00041 -0.00084 -0.00336
Cl19 -0.00031 0.00047 0.00242
Cl20 0.00178 0.00282 -0.00267
Cl21 -0.00101 -0.00178 -0.00069
Cl22 -0.00210 -0.00043 0.00075
Cl23 -0.00123 0.00059 -0.00338
Cl24 0.00179 0.00100 0.00134
Cl25 -0.00131 -0.00102 0.00055
Cl26 -0.00184 -0.00030 0.00043
Cl27 0.00075 0.00158 0.00075
K1 -0.00069 0.00073 -0.00463
K2 0.00046 0.00015 0.00025
K3 -0.00082 -0.00049 0.00116
K4 -0.00117 -0.00007 -0.00386
Cs1 -0.00136 0.00009 -0.00206
Cs2 -0.00022 0.00030 0.00432
Cs3 -0.00116 -0.00030 -0.00070
Au1 -0.00049 -0.00015 0.00058
Au2 0.00019 -0.00055 -0.00052
Hg1 0.09004 0.05831 0.10858
Hg2 0.00138 -0.00052 -0.00185
Hg3 0.00210 -0.00270 -0.00262
Hg4 0.00010 0.00123 -0.00417
Hg5 0.00092 -0.00242 0.00016
Hg6 -0.00049 -0.00027 -0.00224
Hg7 0.00063 0.00157 -0.00464
Hg8 0.00246 0.00558 0.00354
Hg9 0.00273 0.00699 0.00142

Hg2 moved by 0.01500 0.00000 0.00002; energy -203253.015254
Cl1 -0.00040 0.00026 0.00061
Cl2 0.00249 0.00134 -0.00169
Cl3 0.00111 -0.00201 -0.00027
Cl4 -0.00135 0.00041 -0.00095
Cl5 0.09545 0.01045 0.06332
Cl6 -0.00296 -0.00132 -0.00194
Cl7 0.09278 0.01487 0.07510
Cl8 -0.00082 -0.00186 0.00051
Cl9 0.00142 0.00084 0.00014
Cl10 -0.00068 -0.00190 -0.00095
Cl11 0.00008 -0.00081 -0.00018
Cl12 0.00028 -0.00169 -0.00042
Cl13 0.00005 0.00089 -0.00020
Cl14 -0.00144 -0.00008 -0.00033
Cl15 0.00160 0.00035 0.00177
Cl16 0.00045 -0.00074 0.00087
Cl17 0.00104 0.00003 -0.00028
Cl18 0.00096 -0.00044 -0.00112
Cl19 0.00171 -0.00266 -0.00021
Cl20 0.00077 0.00309 -0.00082
Cl21 -0.00064 -0.00002 0.00038
Cl22 -0.00020 -0.00088 0.00106
Cl23 0.00017 0.00103 0.00011
Cl24 0.00234 0.00183 0.00125
Cl25 -0.00394 0.00081 0.00019
Cl26 -0.00027 0.00033 0.00076
Cl27 -0.00173 0.00148 -0.00035
K1 0.00156 0.00148 -0.00017
K2 -0.00067 -0.00077 0.00274
K3 -0.00070 -0.00061 0.00034
K4 -0.00083 0.00174 0.00119
Cs1 0.00585 -0.00069 -0.00180
Cs2 -0.00021 -0.00029 -0.00032
Cs3 0.00075 -0.00200 0.00184
Au1 -0.00002 0.00020 0.00075
Au2 -0.00035 -0.00370 -0.00346
Hg1 0.00226 0.00182 0.00137
Hg2 -0.19875 -0.02092 -0.13048
Hg3 0.00197 -0.00353 -0.00419
Hg4 -0.00329 0.00149 -0.00047
Hg5 0.00157 0.00067 -0.00028
Hg6 -0.00274 0.00105 -0.00081
Hg7 -0.00025 -0.00084 -0.00030
Hg8 0.00421 0.00065 -0.00190
Hg9 0.00137 0.00063 -0.00042

Hg2 moved by -0.01500 0.00000 -0.00002; energy -203253.015205
Cl1 0.00014 0.00014 0.00052
Cl2 -0.00090 -0.00064 0.00104
Cl3 -0.00146 -0.00120 0.00014
Cl4 0.00289 0.00032 0.00024
Cl5 -0.10358 -0.01134 -0.06867
Cl6 -0.00262 -0.00132 -0.00157
Cl7 -0.08863 -0.01472 -0.07077
Cl8 -0.00016 -0.00145 0.00105
Cl9 -0.00068 -0.00038 0.00032
Cl10 -0.00056 -0.00175 -0.00075
Cl11 -0.00017 -0.00024 -0.00100
Cl12 0.00071 -0.00138 -0.00041
Cl13 0.00020 0.00094 0.00010
Cl14 0.00142 -0.00038 0.00127
Cl15 -0.00153 -0.00084 0.00102
Cl16 0.00015 -0.00045 -0.00004
Cl17 0.00279 0.00082 0.00001
Cl18 0.00107 -0.00039 -0.00088
Cl19 -0.00085 0.00255 0.00147
Cl20 0.00095 0.00294 -0.00091
Cl21 -0.00009 0.00041 -0.00026
Cl22 -0.00388 -0.00076 0.00033
Cl23 -0.00135 0.00107 -0.00240
Cl24 0.00176 0.00016 -0.00017
Cl25 0.00071 0.00068 0.00130
Cl26 -0.00138 -0.00054 -0.00082
Cl27 0.00289 0.00036 -0.00042
K1 -0.00021 -0.00037 -0.00072
K2 0.00210 0.00200 -0.00379
K3 -0.00046 -0.00022 0.00039
K4 0.00084 -0.00111 -0.00260
Cs1 -0.00812 0.00099 0.00101
Cs2 0.00004 -0.00059 -0.00018
Cs3 -0.00276 0.00146 0.00035
Au1 -0.00029 0.00022 0.00076
Au2 0.00043 0.00201 0.00235
Hg1 0.00111 0.00148 0.00119
Hg2 0.20314 0.02037 0.13137
Hg3 0.00026 0.00269 0.00246
Hg4 -0.00009 -0.00043 0.00100
Hg5 -0.00144 0.00003 0.00151
Hg6 0.00147 -0.00113 0.00099
Hg7 -0.00321 0.00108 0.00090
Hg8 -0.00121 -0.00183 0.00380
Hg9 0.00057 0.00075 -0.00054

Hg2 moved by -0.00074 0.01498 0.00001; energy -203253.016488
Cl1 -0.00038 -0.00010 0.00117
Cl2 0.00088 0.00181 -0.00037
Cl3 0.00050 -0.00225 -0.00024
Cl4 0.00178 0.00016 0.00003
Cl5 0.00847 0.00538 0.00560
Cl6 -0.00279 -0.00129 -0.00182
Cl7 0.00646 0.00497 0.00530
Cl8 -0.00055 -0.00172 0.00048
Cl9 0.00049 0.00025 0.00211
Cl10 -0.00068 -0.00191 -0.00110
Cl11 -0.00108 -0.00163 -0.00027
Cl12 0.00070 -0.00157 -0.00078
Cl13 0.00009 0.00080 -0.00003
Cl14 -0.00019 0.00003 0.00004
Cl15 -0.00100 -0.00216 0.00026
Cl16 0.00026 -0.00048 0.00030
Cl17 0.00429 -0.00176 0.00036
Cl18 0.00095 -0.00043 -0.00108
Cl19 -0.00173 0.01150 0.00050
Cl20 0.00094 0.00322 -0.00102
Cl21 -0.00006 -0.00057 -0.00052
Cl22 -0.00236 -0.00015 -0.00077
Cl23 -0.00024 0.00089 -0.00035
Cl24 0.00164 0.00177 0.00096
Cl25 -0.00280 0.00043 0.00058
Cl26 -0.00112 -0.00059 -0.00087
Cl27 0.00225 0.00165 -0.00052
K1 0.00090 0.00074 0.00011
K2 0.00035 0.00046 -0.00093
K3 -0.00049 -0.00031 0.00003
K4 0.00045 0.00043 0.00004
Cs1 -0.00089 0.00045 -0.00088
Cs2 -0.00013 -0.00022 0.00027
Cs3 -0.00245 -0.00053 -0.00073
Au1 -0.00020 0.00005 0.00071
Au2 -0.00292 0.00030 0.00224
Hg1 0.00169 0.00187 0.00183
Hg2 -0.00951 -0.03352 -0.01329
Hg3 -0.00261 -0.00350 0.00483
Hg4 -0.00362 0.01039 0.00321
Hg5 0.00009 0.00022 0.00090
Hg6 0.00345 0.00374 -0.00595
Hg7 -0.00280 0.00131 0.00117
Hg8 0.00291 0.00102 -0.00104
Hg9 0.00106 0.00084 -0.00049

Hg2 moved by 0.00074 -0.01498 -0.00001; energy -203253.016486
Cl1 0.00013 0.00049 -0.00004
Cl2 0.00069 -0.00118 -0.00009
Cl3 -0.00083 -0.00088 0.00010
Cl4 -0.00023 0.00058 -0.00074
Cl5 -0.01126 -0.00531 -0.00615
Cl6 -0.00279 -0.00134 -0.00169
Cl7 -0.00616 -0.00572 -0.00550
Cl8 -0.00043 -0.00159 0.00108
Cl9 0.00023 0.00018 -0.00168
Cl10 -0.00055 -0.00174 -0.00060
Cl11 0.00102 0.00059 -0.00091
Cl12 0.00029 -0.00150 -0.00004
Cl13 0.00016 0.00104 -0.00007
Cl14 0.00018 -0.00049 0.00091
Cl15 0.00108 0.00170 0.00256
Cl16 0.00034 -0.00071 0.00052
Cl17 -0.00051 0.00265 -0.00063
Cl18 0.00109 -0.00040 -0.00092
Cl19 0.00294 -0.01293 0.00062
Cl20 0.00077 0.00281 -0.00071
Cl21 -0.00069 0.00097 0.00065
Cl22 -0.00170 -0.00150 0.00218
Cl23 -0.00093 0.00121 -0.00193
Cl24 0.00252 0.00025 0.00010
Cl25 -0.00044 0.00107 0.00090
Cl26 -0.00052 0.00038 0.00081
Cl27 -0.00113 0.00017 -0.00027
K1 0.00045 0.00038 -0.00100
K2 0.00107 0.00076 -0.00008
K3 -0.00067 -0.00052 0.00070
K4 -0.00043 0.00018 -0.00147
Cs1 -0.00139 -0.00020 0.00010
Cs2 -0.00004 -0.00067 -0.00078
Cs3 0.00045 0.00002 0.00294
Au1 -0.00010 0.00037 0.00080
Au2 0.00296 -0.00215 -0.00346
Hg1 0.00168 0.00143 0.00072
Hg2 0.01203 0.03443 0.01398
Hg3 0.00492 0.00274 -0.00662
Hg4 0.00029 -0.00944 -0.00276
Hg5 0.00004 0.00049 0.00031
Hg6 -0.00484 -0.00383 0.00624
Hg7 -0.00068 -0.00109 -0.00057
Hg8 0.00010 -0.00220 0.00295
Hg9 0.00088 0.00053 -0.00047

Hg2 moved by -0.00174 -0.00305 0.01458; energy -203253.016041
Cl1 0.00048 0.00002 -0.00070
Cl2 -0.00162 -0.00143 0.00403
Cl3 0.00014 -0.00131 0.00107
Cl4 0.00079 -0.00003 -0.00073
Cl5 0.05411 0.00374 0.04498
Cl6 -0.00245 -0.00109 -0.00281
Cl7 0.05340 0.00802 0.05072
Cl8 -0.00071 -0.00188 -0.00008
Cl9 0.00100 0.00161 0.00003
Cl10 -0.00074 -0.00186 -0.00200
Cl11 0.00061 -0.00035 0.00101
Cl12 0.00121 -0.00164 -0.00220
Cl13 -0.00036 0.00060 -0.00122
Cl14 -0.00031 -0.00013 -0.00024
Cl15 -0.00037 0.00109 0.00159
Cl16 0.00008 -0.00057 -0.00058
Cl17 0.00277 0.00147 0.00166
Cl18 0.00074 -0.00065 -0.00213
Cl19 -0.00159 0.00026 0.00460
Cl20 0.00115 0.00296 -0.00159
Cl21 0.00005 0.00052 -0.00057
Cl22 -0.00214 -0.00210 -0.00025
Cl23 -0.00133 0.00116 -0.00366
Cl24 0.00175 0.00045 0.00127
Cl25 0.00023 0.00102 0.00054
Cl26 -0.00125 -0.00045 -0.00139
Cl27 0.00098 0.00035 0.00044
K1 0.00071 0.00081 -0.00118
K2 0.00218 0.00047 0.00223
K3 -0.00053 -0.00022 0.00217
K4 0.00027 0.00113 0.00179
Cs1 -0.00052 -0.00021 -0.00521
Cs2 0.00011 -0.00047 0.00140
Cs3 -0.00005 -0.00188 0.00037
Au1 -0.00025 -0.00014 0.00073
Au2 -0.00330 0.00162 0.00235
Hg1 0.00138 0.00197 0.00342
Hg2 -0.09839 -0.01037 -0.10979
Hg3 -0.00129 0.00524 -0.00004
Hg4 -0.00148 -0.00517 -0.00299
Hg5 0.00016 0.00055 0.00291
Hg6 -0.00255 -0.00242 -0.00189
Hg7 -0.00237 0.00083 0.00286
Hg8 -0.00169 -0.00264 0.00705
Hg9 0.00103 0.00112 0.00199

Hg2 moved by 0.00174 0.00305 -0.01458; energy -203253.016036
Cl1 -0.00073 0.00037 0.00184
Cl2 0.00364 0.00237 -0.00498
Cl3 -0.00050 -0.00187 -0.00120
Cl4 0.00076 0.00076 0.00002
Cl5 -0.05903 -0.00436 -0.04596
Cl6 -0.00313 -0.00154 -0.00070
Cl7 -0.05068 -0.00824 -0.04983
Cl8 -0.00027 -0.00143 0.00164
Cl9 -0.00026 -0.00114 0.00045
Cl10 -0.00049 -0.00180 0.00029
Cl11 -0.00070 -0.00070 -0.00218
Cl12 -0.00022 -0.00142 0.00138
Cl13 0.00060 0.00124 0.00113
Cl14 0.00030 -0.00034 0.00119
Cl15 0.00045 -0.00159 0.00119
Cl16 0.00052 -0.00063 0.00140
Cl17 0.00104 -0.00062 -0.00194
Cl18 0.00130 -0.00018 0.00014
Cl19 0.00248 -0.00025 -0.00331
Cl20 0.00056 0.00308 -0.00014
Cl21 -0.00078 -0.00013 0.00068
Cl22 -0.00193 0.00048 0.00164
Cl23 0.00016 0.00093 0.00139
Cl24 0.00237 0.00156 -0.00020
Cl25 -0.00348 0.00046 0.00094
Cl26 -0.00040 0.00024 0.00133
Cl27 0.00016 0.00149 -0.00125
K1 0.00064 0.00032 0.00030
K2 -0.00078 0.00076 -0.00328
K3 -0.00062 -0.00061 -0.00144
K4 -0.00025 -0.00051 -0.00322
Cs1 -0.00175 0.00048 0.00445
Cs2 -0.00027 -0.00041 -0.00191
Cs3 -0.00197 0.00135 0.00181
Au1 -0.00005 0.00055 0.00078
Au2 0.00327 -0.00331 -0.00348
Hg1 0.00199 0.00134 -0.00086
Hg2 0.10062 0.00956 0.11009
Hg3 0.00358 -0.00615 -0.00166
Hg4 -0.00191 0.00629 0.00355
Hg5 -0.00003 0.00015 -0.00169
Hg6 0.00124 0.00231 0.00203
Hg7 -0.00110 -0.00060 -0.00227
Hg8 0.00473 0.00149 -0.00520
Hg9 0.00091 0.00025 -0.00296

Hg3 moved by 0.01500 0.00000 0.00002; energy -203253.014770
Cl1 -0.00017 0.00018 0.00011
Cl2 0.00223 -0.00069 -0.00077
Cl3 -0.00040 -0.00182 0.00004
Cl4 0.00057 0.00026 -0.00085
Cl5 -0.00390 0.00060 -0.00008
Cl6 -0.00326 -0.00142 -0.00167
Cl7 0.00148 -0.00011 0.00031
Cl8 -0.00160 -0.00168 0.00116
Cl9 0.00055 0.00041 0.00102
Cl10 -0.00042 -0.00175 -0.00063
Cl11 -0.00170 -0.00074 -0.00163
Cl12 0.00031 -0.00168 -0.00063
Cl13 0.00004 0.00094 0.00003
Cl14 -0.00004 -0.00031 0.00037
Cl15 -0.00032 -0.00108 0.00150
Cl16 0.00018 -0.00075 0.00011
Cl17 0.00420 0.00147 -0.00004
Cl18 -0.00043 -0.00048 -0.00209
Cl19 0.00180 0.00109 -0.00036
Cl20 0.00084 0.00286 0.00070
Cl21 0.00090 0.00166 0.00045
Cl22 0.12518 0.00829 0.07641
Cl23 0.00063 0.00180 -0.00098
Cl24 0.00158 0.00081 0.00027
Cl25 -0.00168 0.00041 0.00131
Cl26 -0.00083 -0.00013 -0.00022
Cl27 0.13148 0.01026 0.06529
K1 0.00481 -0.00277 -0.00117
K2 0.00351 -0.00181 -0.00013
K3 -0.00094 -0.00041 0.00036
K4 -0.00006 0.00031 -0.00064
Cs1 -0.00080 0.00306 0.00146
Cs2 -0.00048 0.00143 0.00176
Cs3 -0.00202 -0.00080 0.00280
Au1 0.00037 0.00072 0.00073
Au2 0.00037 -0.00067 -0.00077
Hg1 0.00250 0.00144 0.00031
Hg2 0.00222 -0.00372 -0.00280
Hg3 -0.26352 -0.01769 -0.14194
Hg4 -0.00553 0.00243 0.00022
Hg5 0.00033 0.00039 0.00086
Hg6 0.00184 0.00059 -0.00131
Hg7 -0.00137 0.00025 0.00075
Hg8 -0.00066 -0.00208 0.00038
Hg9 0.00220 0.00093 0.00002

Hg3 moved by -0.01500 0.00000 -0.00002; energy -203253.014740
Cl1 -0.00009 0.00021 0.00102
Cl2 -0.00062 0.00132 0.00033
Cl3 0.00006 -0.00137 -0.00017
Cl4 0.00095 0.00047 0.00013
Cl5 0.00098 -0.00087 -0.00063
Cl6 -0.00232 -0.00121 -0.00183
Cl7 -0.00104 -0.00065 -0.00044
Cl8 0.00061 -0.00163 0.00040
Cl9 0.00018 0.00004 -0.00057
Cl10 -0.00082 -0.00190 -0.00108
Cl11 0.00162 -0.00031 0.00045
Cl12 0.00067 -0.00139 -0.00019
Cl13 0.00021 0.00089 -0.00013
Cl14 0.00002 -0.00015 0.00056
Cl15 0.00039 0.00061 0.00129
Cl16 0.00041 -0.00044 0.00071
Cl17 -0.00038 -0.00060 -0.00023
Cl18 0.00246 -0.00035 0.00009
Cl19 -0.00087 -0.00128 0.00180
Cl20 0.00087 0.00317 -0.00241
Cl21 -0.00165 -0.00128 -0.00034
Cl22 -0.13580 -0.01054 -0.08040
Cl23 -0.00180 0.00030 -0.00131
Cl24 0.00256 0.00121 0.00078
Cl25 -0.00154 0.00107 0.00018
Cl26 -0.00081 -0.00008 0.00016
Cl27 -0.12309 -0.00775 -0.06122
K1 -0.00345 0.00388 0.00029
K2 -0.00207 0.00305 -0.00094
K3 -0.00022 -0.00043 0.00037
K4 0.00006 0.00033 -0.00076
Cs1 -0.00148 -0.00277 -0.00224
Cs2 0.00032 -0.00230 -0.00226
Cs3 0.00002 0.00026 -0.00061
Au1 -0.00068 -0.00030 0.00079
Au2 -0.00022 -0.00119 -0.00054
Hg1 0.00086 0.00186 0.00225
Hg2 0.00051 0.00371 0.00356
Hg3 0.26505 0.01688 0.14056
Hg4 0.00217 -0.00142 0.00030
Hg5 -0.00019 0.00032 0.00036
Hg6 -0.00315 -0.00068 0.00150
Hg7 -0.00209 -0.00003 -0.00014
Hg8 0.00363 0.00089 0.00154
Hg9 -0.00025 0.00045 -0.00098

Hg3 moved by -0.00074 0.01498 0.00001; energy -203253.016528
Cl1 -0.00018 0.00017 0.00058
Cl2 0.00020 0.00371 0.00111
Cl3 -0.00021 -0.00196 -0.00011
Cl4 0.00078 0.00027 -0.00048
Cl5 -0.00024 0.00053 -0.00054
Cl6 -0.00284 -0.00152 -0.00165
Cl7 0.00028 -0.00002 -0.00112
Cl8 0.00044 -0.00103 0.00096
Cl9 0.00051 0.00042 0.00080
Cl10 -0.00075 -0.00200 -0.00172
Cl11 -0.00062 -0.00066 -0.00080
Cl12 0.00064 -0.00151 -0.00077
Cl13 0.00010 0.00095 0.00005
Cl14 -0.00002 -0.00022 0.00038
Cl15 0.00063 -0.00174 0.00189
Cl16 0.00026 -0.00062 0.00042
Cl17 0.00105 -0.00161 -0.00012
Cl18 0.00070 -0.00033 -0.00134
Cl19 0.00052 0.00215 0.00006
Cl20 0.00063 0.00357 -0.00004
Cl21 -0.00029 -0.00282 0.00034
Cl22 0.00060 0.00500 0.00272
Cl23 -0.00105 -0.00045 -0.00048
Cl24 0.00211 0.00113 0.00032
Cl25 -0.00159 -0.00086 0.00157
Cl26 -0.00086 -0.00015 -0.00019
Cl27 0.00349 0.00739 0.00149
K1 -0.00108 0.00070 -0.00135
K2 -0.00072 0.00039 -0.00177
K3 -0.00064 -0.00040 0.00019
K4 -0.00001 0.00038 -0.00035
Cs1 0.00021 0.00077 0.00066
Cs2 0.00083 -0.00026 0.00061
Cs3 -0.00129 -0.00050 0.00086
Au1 -0.00014 0.00046 0.00072
Au2 0.00014 -0.00090 -0.00069
Hg1 0.00015 0.00094 0.00336
Hg2 -0.00183 -0.00315 0.00535
Hg3 -0.00318 -0.02772 -0.00558
Hg4 -0.00021 0.01162 -0.00169
Hg5 0.00010 0.00039 0.00072
Hg6 0.00032 0.00022 -0.00100
Hg7 -0.00179 0.00025 0.00064
Hg8 0.00363 0.00843 -0.00354
Hg9 0.00126 0.00057 -0.00047

Hg3 moved by 0.00074 -0.01498 -0.00001; energy -203253.016544
Cl1 -0.00008 0.00022 0.00055
Cl2 0.00128 -0.00247 -0.00146
Cl3 -0.00014 -0.00123 -0.00003
Cl4 0.00074 0.00045 -0.00024
Cl5 -0.00264 -0.00076 -0.00014
Cl6 -0.00274 -0.00111 -0.00185
Cl7 0.00015 -0.00073 0.00096
Cl8 -0.00146 -0.00232 0.00056
Cl9 0.00023 0.00004 -0.00034
Cl10 -0.00049 -0.00166 0.00003
Cl11 0.00054 -0.00040 -0.00037
Cl12 0.00034 -0.00156 -0.00005
Cl13 0.00015 0.00088 -0.00014
Cl14 0.00000 -0.00024 0.00056
Cl15 -0.00053 0.00123 0.00090
Cl16 0.00034 -0.00057 0.00041
Cl17 0.00274 0.00244 -0.00019
Cl18 0.00132 -0.00050 -0.00067
Cl19 0.00041 -0.00229 0.00123
Cl20 0.00109 0.00248 -0.00167
Cl21 -0.00039 0.00304 -0.00031
Cl22 -0.00440 -0.00659 -0.00119
Cl23 -0.00010 0.00256 -0.00176
Cl24 0.00202 0.00090 0.00073
Cl25 -0.00168 0.00237 -0.00009
Cl26 -0.00078 -0.00006 0.00013
Cl27 -0.00255 -0.00566 -0.00240
K1 0.00244 0.00049 0.00048
K2 0.00215 0.00079 0.00070
K3 -0.00052 -0.00044 0.00053
K4 0.00002 0.00026 -0.00105
Cs1 -0.00246 -0.00053 -0.00144
Cs2 -0.00102 -0.00057 -0.00110
Cs3 -0.00071 -0.00004 0.00132
Au1 -0.00017 -0.00006 0.00080
Au2 0.00000 -0.00096 -0.00061
Hg1 0.00328 0.00240 -0.00082
Hg2 0.00449 0.00303 -0.00455
Hg3 0.00546 0.02659 0.00381
Hg4 -0.00324 -0.01057 0.00230
Hg5 0.00005 0.00031 0.00049
Hg6 -0.00162 -0.00030 0.00117
Hg7 -0.00166 -0.00002 -0.00004
Hg8 -0.00057 -0.00964 0.00534
Hg9 0.00070 0.00080 -0.00048

Hg3 moved by -0.00174 -0.00305 0.01458; energy -203253.016221
Cl1 0.00063 0.00029 -0.00138
Cl2 -0.00051 -0.00024 0.00325
Cl3 0.00017 -0.00108 -0.00052
Cl4 0.00056 0.00034 -0.00123
Cl5 -0.00089 -0.00090 0.00096
Cl6 -0.00207 -0.00054 -0.00215
Cl7 0.00002 -0.00153 -0.00101
Cl8 -0.00071 -0.00250 0.00032
Cl9 0.00001 -0.00018 -0.00220
Cl10 -0.00074 -0.00215 -0.00168
Cl11 0.00137 0.00012 -0.00053
Cl12 0.00108 -0.00163 -0.00197
Cl13 -0.00002 0.00073 -0.00151
Cl14 -0.00033 -0.00030 -0.00031
Cl15 0.00089 0.00007 0.00340
Cl16 0.00014 -0.00072 -0.00031
Cl17 0.00151 0.00169 0.00076
Cl18 0.00085 -0.00058 -0.00174
Cl19 -0.00005 -0.00182 0.00342
Cl20 0.00260 0.00461 -0.00273
Cl21 -0.00122 -0.00059 0.00287
Cl22 0.04928 0.00222 0.03939
Cl23 -0.00077 0.00147 -0.00107
Cl24 0.00246 0.00099 -0.00006
Cl25 -0.00066 0.00075 0.00222
Cl26 -0.00117 -0.00026 -0.00112
Cl27 0.05411 0.00394 0.03566
K1 0.00106 -0.00009 -0.00290
K2 0.00183 -0.00111 -0.00158
K3 -0.00022 -0.00072 0.00222
K4 0.00012 0.00054 0.00070
Cs1 -0.00078 0.00091 -0.00057
Cs2 0.00046 0.00090 0.00166
Cs3 0.00015 -0.00058 0.00335
Au1 -0.00155 -0.00191 0.00048
Au2 -0.00023 -0.00131 -0.00077
Hg1 0.00099 0.00317 0.00292
Hg2 -0.00136 0.00655 0.00130
Hg3 -0.10140 -0.00388 -0.08287
Hg4 -0.00151 -0.00496 -0.00532
Hg5 0.00016 0.00073 0.00238
Hg6 -0.00393 -0.00057 0.00497
Hg7 -0.00176 0.00014 0.00243
Hg8 0.00086 -0.00086 -0.00115
Hg9 0.00057 0.00087 0.00200

Hg3 moved by 0.00174 0.00305 -0.01458; energy -203253.016247
Cl1 -0.00089 0.00010 0.00250
Cl2 0.00212 0.00080 -0.00372
Cl3 -0.00051 -0.00210 0.00039
Cl4 0.00096 0.00039 0.00051
Cl5 -0.00200 0.00063 -0.00162
Cl6 -0.00352 -0.00210 -0.00137
Cl7 0.00042 0.00075 0.00087
Cl8 -0.00029 -0.00083 0.00121
Cl9 0.00073 0.00063 0.00264
Cl10 -0.00050 -0.00150 -0.00003
Cl11 -0.00142 -0.00116 -0.00063
Cl12 -0.00009 -0.00143 0.00114
Cl13 0.00026 0.00111 0.00142
Cl14 0.00030 -0.00016 0.00124
Cl15 -0.00082 -0.00055 -0.00059
Cl16 0.00045 -0.00048 0.00113
Cl17 0.00229 -0.00081 -0.00102
Cl18 0.00117 -0.00025 -0.00028
Cl19 0.00073 0.00151 -0.00181
Cl20 -0.00090 0.00141 0.00101
Cl21 0.00049 0.00100 -0.00273
Cl22 -0.05502 -0.00410 -0.03826
Cl23 -0.00040 0.00062 -0.00123
Cl24 0.00167 0.00102 0.00112
Cl25 -0.00256 0.00074 -0.00074
Cl26 -0.00048 0.00005 0.00106
Cl27 -0.05169 -0.00183 -0.03672
K1 0.00027 0.00125 0.00201
K2 -0.00037 0.00232 0.00053
K3 -0.00095 -0.00011 -0.00149
K4 -0.00012 0.00010 -0.00209
Cs1 -0.00150 -0.00064 -0.00025
Cs2 -0.00063 -0.00176 -0.00213
Cs3 -0.00213 0.00003 -0.00115
Au1 0.00127 0.00235 0.00105
Au2 0.00037 -0.00055 -0.00054
Hg1 0.00240 0.00013 -0.00033
Hg2 0.00404 -0.00647 -0.00059
Hg3 0.10434 0.00326 0.08134
Hg4 -0.00183 0.00590 0.00576
Hg5 -0.00001 -0.00002 -0.00116
Hg6 0.00257 0.00047 -0.00474
Hg7 -0.00170 0.00009 -0.00182
Hg8 0.00212 -0.00030 0.00309
Hg9 0.00140 0.00051 -0.00295

Hg4 moved by 0.01500 0.00000 0.00002; energy -203253.014928
Cl1 -0.00030 0.00008 0.00038
Cl2 0.00240 -0.00092 -0.00059
Cl3 -0.00015 -0.00171 0.00150
Cl4 -0.00039 0.00034 -0.00115
Cl5 -0.00182 -0.00049 0.00010
Cl6 -0.00337 -0.00163 -0.00209
Cl7 0.00137 0.00042 0.00038
Cl8 -0.00205 -0.00180 0.00005
Cl9 0.00058 0.00033 0.00058
Cl10 -0.00040 -0.00162 -0.00002
Cl11 -0.00165 -0.00061 -0.00046
Cl12 0.00036 -0.00154 -0.00068
Cl13 0.00011 0.00088 -0.00022
Cl14 -0.00012 -0.00038 0.00017
Cl15 0.11065 0.01496 0.06199
Cl16 0.00029 -0.00067 0.00032
Cl17 0.11899 0.00887 0.07104
Cl18 0.00088 -0.00047 -0.00128
Cl19 0.00105 0.00227 0.00106
Cl20 0.00062 0.00272 -0.00073
Cl21 0.00169 0.00229 -0.00194
Cl22 -0.00022 0.00011 0.00085
Cl23 0.00103 0.00133 -0.00075
Cl24 0.00159 0.00094 0.00047
Cl25 -0.00468 0.00143 0.00053
Cl26 -0.00089 -0.00008 0.00003
Cl27 0.00064 0.00001 -0.00013
K1 0.00822 0.00006 -0.00183
K2 0.00092 0.00387 0.00104
K3 -0.00063 -0.00043 0.00039
K4 -0.00030 0.00032 -0.00077
Cs1 0.00185 -0.00201 -0.00013
Cs2 -0.00130 -0.00107 0.00153
Cs3 -0.00139 0.00150 0.00314
Au1 0.00026 0.00050 0.00055
Au2 0.00055 -0.00047 -0.00065
Hg1 0.00400 0.00224 -0.00018
Hg2 -0.00023 -0.00206 -0.00003
Hg3 -0.00274 0.00093 -0.00088
Hg4 -0.23954 -0.02483 -0.12970
Hg5 0.00029 0.00037 0.00091
Hg6 0.00049 -0.00023 -0.00126
Hg7 -0.00068 0.00030 0.00065
Hg8 0.00279 -0.00489 -0.00209
Hg9 0.00125 0.00084 -0.00012

Hg4 moved by -0.01500 0.00000 -0.00002; energy -203253.014978
Cl1 0.00004 0.00031 0.00075
Cl2 -0.00085 0.00152 0.00010
Cl3 -0.00020 -0.00148 -0.00164
Cl4 0.00192 0.00038 0.00043
Cl5 -0.00111 0.00024 -0.00081
Cl6 -0.00221 -0.00100 -0.00142
Cl7 -0.00093 -0.00118 -0.00051
Cl8 0.00106 -0.00151 0.00151
Cl9 0.00015 0.00013 -0.00012
Cl10 -0.00083 -0.00204 -0.00169
Cl11 0.00158 -0.00044 -0.00072
Cl12 0.00063 -0.00153 -0.00014
Cl13 0.00014 0.00095 0.00013
Cl14 0.00009 -0.00008 0.00076
Cl15 -0.11670 -0.01662 -0.06384
Cl16 0.00031 -0.00052 0.00051
Cl17 -0.10919 -0.00746 -0.06652
Cl18 0.00115 -0.00036 -0.00072
Cl19 -0.00008 -0.00244 0.00022
Cl20 0.00110 0.00331 -0.00099
Cl21 -0.00235 -0.00182 0.00181
Cl22 -0.00386 -0.00176 0.00053
Cl23 -0.00220 0.00078 -0.00154
Cl24 0.00254 0.00108 0.00058
Cl25 0.00144 0.00007 0.00096
Cl26 -0.00075 -0.00013 -0.00008
Cl27 0.00054 0.00181 -0.00065
K1 -0.00686 0.00105 0.00094
K2 0.00053 -0.00262 -0.00210
K3 -0.00053 -0.00041 0.00034
K4 0.00030 0.00032 -0.00063
Cs1 -0.00413 0.00232 -0.00064
Cs2 0.00113 0.00019 -0.00204
Cs3 -0.00062 -0.00206 -0.00096
Au1 -0.00056 -0.00009 0.00096
Au2 -0.00041 -0.00138 -0.00066
Hg1 -0.00063 0.00107 0.00273
Hg2 0.00297 0.00201 0.00076
Hg3 0.00496 -0.00172 -0.00083
Hg4 0.23624 0.02651 0.13039
Hg5 -0.00014 0.00033 0.00031
Hg6 -0.00178 0.00015 0.00144
Hg7 -0.00277 -0.00007 -0.00005
Hg8 0.00020 0.00366 0.00398
Hg9 0.00070 0.00054 -0.00084

Hg4 moved by -0.00074 0.01498 0.00001; energy -203253.016551
Cl1 0.00008 0.00026 0.00008
Cl2 0.00071 0.00175 -0.00005
Cl3 -0.00042 -0.00110 0.00082
Cl4 0.00065 0.00047 -0.00046
Cl5 -0.00096 -0.00207 0.00095
Cl6 -0.00277 -0.00129 -0.00205
Cl7 -0.00066 -0.00227 -0.00015
Cl8 -0.00103 -0.00164 0.00046
Cl9 0.00017 0.00004 -0.00122
Cl10 -0.00051 -0.00166 -0.00055
Cl11 0.00147 0.00045 -0.00005
Cl12 0.00047 -0.00156 -0.00050
Cl13 0.00003 0.00087 -0.00030
Cl14 -0.00012 -0.00024 0.00038
Cl15 0.00790 0.00624 0.00608
Cl16 0.00027 -0.00060 0.00024
Cl17 0.00889 0.00433 0.00334
Cl18 0.00107 -0.00049 -0.00116
Cl19 -0.00012 -0.00039 0.00188
Cl20 0.00080 0.00267 -0.00090
Cl21 -0.00049 0.00275 -0.00053
Cl22 -0.00268 -0.00291 0.00097
Cl23 -0.00053 0.00130 -0.00241
Cl24 0.00211 0.00072 0.00055
Cl25 -0.00048 0.00116 0.00049
Cl26 -0.00087 -0.00006 -0.00004
Cl27 0.00080 -0.00047 0.00014
K1 0.00111 -0.00022 -0.00080
K2 0.00205 0.00167 0.00046
K3 -0.00061 -0.00035 0.00090
K4 -0.00005 0.00041 -0.00068
Cs1 -0.00254 0.00075 -0.00172
Cs2 -0.00038 -0.00085 -0.00023
Cs3 0.00019 -0.00041 0.00198
Au1 -0.00004 0.00029 0.00074
Au2 0.00008 -0.00059 -0.00067
Hg1 0.00235 0.00185 0.00076
Hg2 0.00238 0.01006 -0.00326
Hg3 0.00328 0.01071 -0.00391
Hg4 -0.01570 -0.02623 -0.01063
Hg5 0.00014 0.00044 0.00092
Hg6 -0.00347 -0.00127 0.00342
Hg7 -0.00161 -0.00006 0.00045
Hg8 -0.00185 -0.00321 0.00617
Hg9 0.00089 0.00078 0.00006

Hg4 moved by 0.00074 -0.01498 -0.00001; energy -203253.016533
Cl1 -0.00033 0.00013 0.00106
Cl2 0.00098 -0.00166 -0.00046
Cl3 0.00008 -0.00212 -0.00096
Cl4 0.00089 0.00025 -0.00025
Cl5 -0.00193 0.00180 -0.00166
Cl6 -0.00282 -0.00135 -0.00147
Cl7 0.00107 0.00150 -0.00003
Cl8 0.00005 -0.00166 0.00109
Cl9 0.00056 0.00042 0.00166
Cl10 -0.00073 -0.00199 -0.00116
Cl11 -0.00150 -0.00146 -0.00108
Cl12 0.00051 -0.00151 -0.00033
Cl13 0.00021 0.00096 0.00020
Cl14 0.00010 -0.00021 0.00056
Cl15 -0.00767 -0.00661 -0.00321
Cl16 0.00032 -0.00060 0.00058
Cl17 -0.00517 -0.00363 -0.00371
Cl18 0.00097 -0.00034 -0.00084
Cl19 0.00095 0.00064 -0.00039
Cl20 0.00091 0.00336 -0.00082
Cl21 -0.00026 -0.00236 0.00066
Cl22 -0.00138 0.00131 0.00045
Cl23 -0.00063 0.00079 0.00016
Cl24 0.00203 0.00130 0.00050
Cl25 -0.00282 0.00030 0.00097
Cl26 -0.00077 -0.00015 -0.00002
Cl27 0.00032 0.00233 -0.00093
K1 0.00024 0.00127 -0.00008
K2 -0.00064 -0.00038 -0.00154
K3 -0.00055 -0.00048 -0.00017
K4 0.00006 0.00024 -0.00072
Cs1 0.00027 -0.00038 0.00095
Cs2 0.00021 -0.00005 -0.00025
Cs3 -0.00217 -0.00018 0.00019
Au1 -0.00026 0.00013 0.00078
Au2 0.00007 -0.00126 -0.00064
Hg1 0.00101 0.00145 0.00182
Hg2 0.00029 -0.01007 0.00408
Hg3 -0.00095 -0.01154 0.00210
Hg4 0.01225 0.02740 0.01102
Hg5 0.00001 0.00027 0.00030
Hg6 0.00209 0.00116 -0.00320
Hg7 -0.00185 0.00028 0.00015
Hg8 0.00493 0.00210 -0.00435
Hg9 0.00105 0.00059 -0.00102

Hg4 moved by -0.00174 -0.00305 0.01458; energy -203253.016248
Cl1 0.00042 0.00010 -0.00100
Cl2 -0.00062 -0.00032 0.00359
Cl3 0.00154 -0.00011 -0.00230
Cl4 0.00055 0.00030 -0.00113
Cl5 -0.00045 -0.00047 0.00140
Cl6 -0.00248 -0.00135 -0.00236
Cl7 -0.00019 -0.00033 -0.00021
Cl8 0.00070 -0.00107 0.00070
Cl9 0.00021 -0.00012 -0.00077
Cl10 -0.00091 -0.00220 -0.00300
Cl11 -0.00009 -0.00114 -0.00097
Cl12 0.00136 -0.00142 -0.00244
Cl13 -0.00025 0.00077 -0.00114
Cl14 -0.00020 -0.00035 -0.00027
Cl15 0.04970 0.00594 0.03898
Cl16 0.00001 -0.00068 -0.00037
Cl17 0.04839 0.00247 0.03622
Cl18 0.00083 -0.00046 -0.00190
Cl19 -0.00121 -0.00004 0.00415
Cl20 0.00116 0.00340 -0.00126
Cl21 -0.00058 -0.00222 0.00345
Cl22 -0.00197 0.00049 0.00169
Cl23 -0.00077 -0.00015 -0.00201
Cl24 0.00281 0.00175 0.00007
Cl25 -0.00141 -0.00022 0.00150
Cl26 -0.00096 -0.00028 -0.00150
Cl27 0.00117 0.00116 0.00156
K1 0.00111 0.00015 -0.00429
K2 0.00108 0.00166 -0.00072
K3 -0.00049 -0.00020 0.00180
K4 0.00039 0.00004 0.00112
Cs1 -0.00015 -0.00118 -0.00162
Cs2 0.00105 -0.00086 0.00226
Cs3 -0.00034 0.00081 0.00308
Au1 -0.00035 -0.00009 0.00067
Au2 -0.00118 -0.00304 -0.00085
Hg1 -0.00112 0.00124 0.00565
Hg2 0.00064 0.00104 -0.00161
Hg3 0.00114 -0.00474 -0.00616
Hg4 -0.09527 -0.00753 -0.08054
Hg5 0.00015 0.00075 0.00243
Hg6 -0.00171 0.00151 0.00212
Hg7 -0.00222 0.00029 0.00278
Hg8 -0.00046 0.00604 0.00152
Hg9 0.00097 0.00068 0.00170

Hg4 moved by 0.00174 0.00305 -0.01458; energy -203253.016237
Cl1 -0.00068 0.00029 0.00214
Cl2 0.00219 0.00102 -0.00405
Cl3 -0.00187 -0.00308 0.00215
Cl4 0.00099 0.00042 0.00043
Cl5 -0.00248 0.00021 -0.00210
Cl6 -0.00310 -0.00129 -0.00115
Cl7 0.00062 -0.00042 0.00009
Cl8 -0.00170 -0.00224 0.00085
Cl9 0.00053 0.00058 0.00123
Cl10 -0.00033 -0.00144 0.00131
Cl11 0.00004 0.00010 -0.00017
Cl12 -0.00038 -0.00165 0.00163
Cl13 0.00049 0.00107 0.00105
Cl14 0.00018 -0.00010 0.00121
Cl15 -0.05098 -0.00680 -0.03605
Cl16 0.00059 -0.00051 0.00120
Cl17 -0.04303 -0.00140 -0.03627
Cl18 0.00121 -0.00037 -0.00010
Cl19 0.00212 -0.00007 -0.00290
Cl20 0.00055 0.00263 -0.00046
Cl21 0.00013 0.00278 -0.00366
Cl22 -0.00210 -0.00214 -0.00031
Cl23 -0.00039 0.00227 -0.00027
Cl24 0.00133 0.00028 0.00099
Cl25 -0.00187 0.00172 -0.00004
Cl26 -0.00068 0.00007 0.00144
Cl27 0.00000 0.00067 -0.00236
K1 0.00027 0.00093 0.00344
K2 0.00036 -0.00038 -0.00032
K3 -0.00067 -0.00064 -0.00108
K4 -0.00038 0.00059 -0.00252
Cs1 -0.00215 0.00152 0.00083
Cs2 -0.00124 -0.00003 -0.00277
Cs3 -0.00166 -0.00138 -0.00091
Au1 0.00005 0.00051 0.00085
Au2 0.00131 0.00116 -0.00046
Hg1 0.00453 0.00207 -0.00313
Hg2 0.00209 -0.00111 0.00231
Hg3 0.00109 0.00400 0.00451
Hg4 0.09143 0.00850 0.08106
Hg5 -0.00001 -0.00005 -0.00121
Hg6 0.00039 -0.00158 -0.00197
Hg7 -0.00126 -0.00006 -0.00219
Hg8 0.00350 -0.00735 0.00041
Hg9 0.00098 0.00070 -0.00267

Hg5 moved by 0.01500 0.00000 0.00002; energy -203253.014294
Cl1 0.00139 0.00045 0.00006
Cl2 0.00091 0.00040 -0.00078
Cl3 -0.00076 -0.00207 0.00004
Cl4 0.00232 0.00130 -0.00042
Cl5 -0.00151 -0.00011 0.00003
Cl6 -0.00252 -0.00148 -0.00219
Cl7 -0.00139 -0.00053 -0.00126
Cl8 -0.00032 -0.00163 0.00090
Cl9 -0.00094 0.00026 0.00007
Cl10 -0.00197 -0.00188 -0.00088
Cl11 0.00019 -0.00048 -0.00050
Cl12 0.00190 -0.00114 -0.00075
Cl13 0.00012 -0.00013 0.00028
Cl14 0.15475 0.02128 0.03928
Cl15 0.00007 -0.00024 0.00130
Cl16 0.16657 0.02442 0.04022
Cl17 0.00177 0.00022 -0.00042
Cl18 0.00246 0.00037 -0.00116
Cl19 0.00029 -0.00025 0.00049
Cl20 0.00025 0.00261 -0.00076
Cl21 -0.00056 0.00004 -0.00010
Cl22 -0.00220 -0.00103 0.00042
Cl23 -0.00211 0.00098 -0.00231
Cl24 0.00239 0.00086 -0.00023
Cl25 -0.00173 0.00085 0.00128
Cl26 -0.00088 -0.00117 0.00027
Cl27 0.00056 0.00092 -0.00047
K1 0.00064 0.00051 -0.00052
K2 0.00016 0.00076 -0.00070
K3 0.00322 -0.00309 0.00091
K4 0.00388 -0.00227 -0.00026
Cs1 -0.00169 0.00025 -0.00045
Cs2 -0.00077 0.00154 0.00237
Cs3 -0.00167 0.00176 0.00377
Au1 0.00077 0.00142 0.00032
Au2 0.00108 0.00041 -0.00105
Hg1 0.00260 0.00141 0.00048
Hg2 0.00287 0.00007 0.00067
Hg3 0.00138 -0.00037 -0.00073
Hg4 -0.00147 0.00059 0.00039
Hg5 -0.32598 -0.04529 -0.07771
Hg6 0.00009 -0.00035 -0.00042
Hg7 -0.00497 -0.00015 -0.00003
Hg8 0.00309 -0.00053 0.00128
Hg9 -0.00227 0.00051 -0.00071

Hg5 moved by -0.01500 0.00000 -0.00002; energy -203253.014292
Cl1 -0.00166 -0.00010 0.00106
Cl2 0.00068 0.00023 0.00032
Cl3 0.00041 -0.00113 -0.00017
Cl4 -0.00080 -0.00058 -0.00030
Cl5 -0.00142 -0.00015 -0.00074
Cl6 -0.00305 -0.00116 -0.00127
Cl7 0.00183 -0.00022 0.00114
Cl8 -0.00065 -0.00167 0.00067
Cl9 0.00166 0.00020 0.00039
Cl10 0.00075 -0.00178 -0.00083
Cl11 -0.00028 -0.00057 -0.00068
Cl12 -0.00090 -0.00189 -0.00006
Cl13 0.00013 0.00197 -0.00038
Cl14 -0.16493 -0.02350 -0.04165
Cl15 0.00000 -0.00025 0.00148
Cl16 -0.15567 -0.02372 -0.03628
Cl17 0.00205 0.00065 0.00015
Cl18 -0.00042 -0.00120 -0.00083
Cl19 0.00064 0.00012 0.00079
Cl20 0.00147 0.00342 -0.00096
Cl21 -0.00017 0.00036 0.00022
Cl22 -0.00188 -0.00061 0.00097
Cl23 0.00093 0.00112 0.00001
Cl24 0.00173 0.00116 0.00122
Cl25 -0.00149 0.00064 0.00021
Cl26 -0.00076 0.00095 -0.00032
Cl27 0.00061 0.00091 -0.00030
K1 0.00071 0.00060 -0.00037
K2 0.00128 0.00048 -0.00036
K3 -0.00436 0.00225 -0.00017
K4 -0.00390 0.00291 -0.00114
Cs1 -0.00058 0.00005 -0.00034
Cs2 0.00060 -0.00243 -0.00288
Cs3 -0.00033 -0.00231 -0.00157
Au1 -0.00108 -0.00100 0.00120
Au2 -0.00093 -0.00226 -0.00027
Hg1 0.00076 0.00190 0.00208
Hg2 -0.00014 -0.00012 0.00006
Hg3 0.00086 -0.00044 -0.00099
Hg4 -0.00190 0.00044 0.00013
Hg5 0.32598 0.04585 0.07912
Hg6 -0.00139 0.00027 0.00061
Hg7 0.00152 0.00038 0.00064
Hg8 -0.00010 -0.00065 0.00063
Hg9 0.00423 0.00086 -0.00025

Hg5 moved by -0.00074 0.01498 0.00001; energy -203253.016544
Cl1 -0.00071 -0.00227 0.00197
Cl2 0.00086 0.00034 -0.00048
Cl3 -0.00014 -0.00173 0.00005
Cl4 -0.00002 -0.00158 0.00018
Cl5 -0.00151 -0.00011 -0.00039
Cl6 -0.00285 -0.00031 -0.00112
Cl7 -0.00003 -0.00029 -0.00038
Cl8 -0.00063 -0.00196 -0.00021
Cl9 0.00125 0.00079 0.00054
Cl10 0.00035 -0.00114 -0.00056
Cl11 -0.00019 -0.00081 -0.00137
Cl12 0.00010 -0.00344 0.00077
Cl13 0.00030 -0.00036 0.00074
Cl14 0.01453 0.00835 0.00349
Cl15 0.00002 -0.00024 0.00122
Cl16 0.01505 0.00783 0.00322
Cl17 0.00183 0.00034 -0.00036
Cl18 0.00037 -0.00220 -0.00040
Cl19 0.00061 -0.00002 0.00017
Cl20 0.00087 0.00278 -0.00075
Cl21 -0.00022 0.00029 -0.00043
Cl22 -0.00211 -0.00092 0.00050
Cl23 -0.00080 0.00118 -0.00147
Cl24 0.00200 0.00193 0.00134
Cl25 -0.00166 0.00077 0.00077
Cl26 -0.00053 -0.00135 0.00082
Cl27 0.00058 0.00091 -0.00055
K1 0.00069 0.00049 -0.00003
K2 0.00068 0.00063 -0.00059
K3 -0.00199 -0.00087 -0.00045
K4 -0.00134 -0.00007 -0.00152
Cs1 -0.00117 0.00015 -0.00046
Cs2 0.00106 -0.00007 0.00114
Cs3 0.00015 0.00008 0.00244
Au1 -0.00012 0.00047 0.00036
Au2 0.00007 -0.00079 -0.00104
Hg1 -0.00033 0.00137 0.00388
Hg2 0.00162 -0.00015 0.00058
Hg3 0.00115 -0.00036 -0.00047
Hg4 -0.00167 0.00060 0.00068
Hg5 -0.02943 -0.02765 -0.00691
Hg6 -0.00220 -0.00024 0.00211
Hg7 0.00047 0.00998 -0.00360
Hg8 0.00177 -0.00077 0.00116
Hg9 0.00329 0.01043 -0.00456

Hg5 moved by 0.00074 -0.01498 -0.00001; energy -203253.016534
Cl1 0.00055 0.00240 -0.00094
Cl2 0.00072 0.00029 0.00002
Cl3 -0.00021 -0.00146 -0.00017
Cl4 0.00157 0.00233 -0.00086
Cl5 -0.00142 -0.00015 -0.00032
Cl6 -0.00272 -0.00234 -0.00244
Cl7 0.00046 -0.00047 0.00023
Cl8 -0.00035 -0.00135 0.00175
Cl9 -0.00055 -0.00036 -0.00011
Cl10 -0.00154 -0.00247 -0.00112
Cl11 0.00010 -0.00025 0.00020
Cl12 0.00080 0.00063 -0.00149
Cl13 0.00000 0.00217 -0.00083
Cl14 -0.01434 -0.00854 -0.00250
Cl15 0.00005 -0.00024 0.00157
Cl16 -0.01464 -0.00927 -0.00246
Cl17 0.00199 0.00052 0.00009
Cl18 0.00164 0.00134 -0.00165
Cl19 0.00032 -0.00012 0.00111
Cl20 0.00085 0.00324 -0.00098
Cl21 -0.00051 0.00011 0.00055
Cl22 -0.00197 -0.00071 0.00089
Cl23 -0.00037 0.00092 -0.00081
Cl24 0.00211 0.00010 -0.00024
Cl25 -0.00156 0.00072 0.00072
Cl26 -0.00117 0.00116 -0.00088
Cl27 0.00059 0.00092 -0.00023
K1 0.00066 0.00062 -0.00085
K2 0.00076 0.00063 -0.00047
K3 0.00086 0.00011 0.00118
K4 0.00132 0.00064 0.00013
Cs1 -0.00110 0.00014 -0.00033
Cs2 -0.00119 -0.00085 -0.00164
Cs3 -0.00219 -0.00059 -0.00024
Au1 -0.00018 -0.00003 0.00116
Au2 0.00007 -0.00109 -0.00026
Hg1 0.00362 0.00191 -0.00128
Hg2 0.00112 0.00010 0.00016
Hg3 0.00110 -0.00044 -0.00124
Hg4 -0.00169 0.00043 -0.00016
Hg5 0.02955 0.02835 0.00813
Hg6 0.00096 0.00018 -0.00195
Hg7 -0.00383 -0.00980 0.00411
Hg8 0.00121 -0.00042 0.00075
Hg9 -0.00144 -0.00902 0.00370

Hg5 moved by -0.00174 -0.00305 0.01458; energy -203253.016556
Cl1 -0.00105 -0.00013 0.00353
Cl2 0.00144 0.00071 -0.00189
Cl3 0.00078 -0.00014 -0.00011
Cl4 0.00043 0.00121 0.00016
Cl5 -0.00147 -0.00011 -0.00197
Cl6 -0.00123 0.00050 0.00105
Cl7 0.00047 -0.00053 -0.00031
Cl8 -0.00050 -0.00184 0.00040
Cl9 0.00096 0.00011 0.00097
Cl10 0.00010 -0.00185 0.00012
Cl11 -0.00020 -0.00083 -0.00113
Cl12 -0.00038 -0.00200 0.00238
Cl13 0.00091 0.00083 0.00158
Cl14 0.01417 -0.00036 0.01110
Cl15 -0.00040 -0.00038 0.00055
Cl16 0.01368 -0.00069 0.01018
Cl17 0.00162 0.00041 -0.00095
Cl18 0.00057 0.00057 -0.00034
Cl19 0.00093 -0.00035 -0.00053
Cl20 0.00195 0.00457 -0.00087
Cl21 0.00005 -0.00011 -0.00099
Cl22 -0.00232 -0.00088 -0.00007
Cl23 -0.00053 0.00088 -0.00137
Cl24 0.00361 0.00272 0.00262
Cl25 -0.00137 0.00057 -0.00129
Cl26 -0.00007 -0.00021 0.00151
Cl27 0.00028 0.00079 -0.00116
K1 0.00072 0.00079 0.00077
K2 0.00152 -0.00005 0.00139
K3 -0.00016 -0.00050 -0.00121
K4 0.00044 0.00003 -0.00212
Cs1 -0.00043 -0.00042 0.00155
Cs2 0.00107 0.00054 0.00031
Cs3 0.00009 0.00077 0.00185
Au1 -0.00293 -0.00360 0.00065
Au2 -0.00230 -0.00446 -0.00076
Hg1 0.00058 0.00286 0.00135
Hg2 0.00027 0.00023 0.00253
Hg3 0.00132 -0.00029 0.00088
Hg4 -0.00142 0.00081 0.00208
Hg5 -0.02888 0.00075 -0.02872
Hg6 -0.00157 0.00118 0.00048
Hg7 -0.00182 -0.00111 -0.00311
Hg8 0.00023 -0.00021 0.00311
Hg9 0.00084 -0.00077 -0.00422

Hg5 moved by 0.00174 0.00305 -0.01458; energy -203253.016541
Cl1 0.00077 0.00056 -0.00238
Cl2 0.00015 -0.00008 0.00143
Cl3 -0.00114 -0.00308 -0.00002
Cl4 0.00110 -0.00049 -0.00091
Cl5 -0.00147 -0.00015 0.00127
Cl6 -0.00440 -0.00313 -0.00429
Cl7 -0.00004 -0.00023 0.00016
Cl8 -0.00047 -0.00146 0.00117
Cl9 -0.00026 0.00033 -0.00057
Cl10 -0.00130 -0.00178 -0.00178
Cl11 0.00011 -0.00023 -0.00006
Cl12 0.00138 -0.00110 -0.00321
Cl13 -0.00066 0.00101 -0.00166
Cl14 -0.01398 -0.00008 -0.00992
Cl15 0.00046 -0.00011 0.00224
Cl16 -0.01333 -0.00051 -0.00965
Cl17 0.00220 0.00045 0.00067
Cl18 0.00146 -0.00138 -0.00164
Cl19 0.00000 0.00022 0.00179
Cl20 -0.00022 0.00149 -0.00085
Cl21 -0.00079 0.00050 0.00112
Cl22 -0.00176 -0.00076 0.00146
Cl23 -0.00064 0.00122 -0.00090
Cl24 0.00057 -0.00072 -0.00180
Cl25 -0.00184 0.00091 0.00276
Cl26 -0.00158 0.00001 -0.00158
Cl27 0.00090 0.00105 0.00038
K1 0.00063 0.00032 -0.00165
K2 -0.00006 0.00128 -0.00244
K3 -0.00101 -0.00029 0.00190
K4 -0.00043 0.00055 0.00076
Cs1 -0.00186 0.00074 -0.00235
Cs2 -0.00121 -0.00143 -0.00085
Cs3 -0.00211 -0.00131 0.00039
Au1 0.00256 0.00395 0.00087
Au2 0.00250 0.00267 -0.00056
Hg1 0.00275 0.00045 0.00116
Hg2 0.00249 -0.00029 -0.00180
Hg3 0.00091 -0.00052 -0.00259
Hg4 -0.00194 0.00023 -0.00156
Hg5 0.02907 -0.00004 0.02994
Hg6 0.00030 -0.00127 -0.00025
Hg7 -0.00163 0.00135 0.00377
Hg8 0.00272 -0.00096 -0.00121
Hg9 0.00111 0.00212 0.00319

Hg6 moved by 0.01500 0.00000 0.00002; energy -203253.015448
Cl1 -0.00053 -0.00050 0.00260
Cl2 0.00039 -0.00022 0.00032
Cl3 0.00416 -0.00129 -0.00089
Cl4 -0.00007 -0.00064 0.00020
Cl5 0.00008 -0.00024 -0.00001
Cl6 -0.00284 -0.00132 -0.00179
Cl7 -0.00092 -0.00120 0.00005
Cl8 -0.00051 -0.00158 0.00059
Cl9 0.07870 0.04957 0.07635
Cl10 -0.00078 -0.00192 -0.00093
Cl11 0.08080 0.04135 0.06021
Cl12 0.00017 -0.00182 0.00010
Cl13 -0.00184 0.00064 -0.00051
Cl14 -0.00142 0.00006 0.00037
Cl15 0.00127 0.00007 0.00172
Cl16 0.00169 -0.00048 0.00059
Cl17 -0.00078 0.00085 -0.00088
Cl18 0.00167 -0.00043 0.00033
Cl19 0.00141 -0.00069 0.00049
Cl20 0.00065 0.00298 -0.00081
Cl21 -0.00074 0.00036 0.00008
Cl22 -0.00141 -0.00101 0.00196
Cl23 -0.00055 0.00100 -0.00108
Cl24 0.00472 0.00320 0.00068
Cl25 -0.00194 0.00052 0.00044
Cl26 0.00037 -0.00009 -0.00013
Cl27 -0.00153 0.00077 -0.00084
K1 0.00146 0.00026 0.00273
K2 0.00055 0.00072 -0.00075
K3 -0.00165 -0.00116 0.00228
K4 0.00082 0.00078 -0.00001
Cs1 -0.00016 0.00159 0.00014
Cs2 -0.00022 -0.00044 -0.00042
Cs3 0.00651 -0.00146 0.00090
Au1 0.00000 0.00025 0.00072
Au2 -0.00390 -0.00319 0.00019
Hg1 0.00216 0.00175 0.00120
Hg2 -0.00075 0.00402 -0.00099
Hg3 0.00363 0.00069 -0.00368
Hg4 -0.00054 -0.00222 -0.00125
Hg5 0.00080 -0.00118 -0.00058
Hg6 -0.17090 -0.09323 -0.13585
Hg7 -0.00359 0.00363 -0.00159
Hg8 0.00208 -0.00049 0.00073
Hg9 0.00349 0.00172 -0.00299

Hg6 moved by -0.01500 0.00000 -0.00002; energy -203253.015462
Cl1 0.00025 0.00092 -0.00141
Cl2 0.00119 0.00084 -0.00078
Cl3 -0.00450 -0.00196 0.00073
Cl4 0.00160 0.00138 -0.00091
Cl5 -0.00300 -0.00002 -0.00070
Cl6 -0.00274 -0.00132 -0.00171
Cl7 0.00135 0.00043 -0.00019
Cl8 -0.00047 -0.00173 0.00097
Cl9 -0.07596 -0.04675 -0.07216
Cl10 -0.00046 -0.00173 -0.00078
Cl11 -0.08418 -0.04508 -0.06526
Cl12 0.00081 -0.00124 -0.00092
Cl13 0.00211 0.00120 0.00041
Cl14 0.00143 -0.00052 0.00057
Cl15 -0.00120 -0.00055 0.00107
Cl16 -0.00110 -0.00072 0.00023
Cl17 0.00455 0.00002 0.00059
Cl18 0.00036 -0.00040 -0.00234
Cl19 -0.00040 0.00056 0.00058
Cl20 0.00107 0.00305 -0.00092
Cl21 0.00001 0.00004 0.00003
Cl22 -0.00267 -0.00063 -0.00056
Cl23 -0.00063 0.00110 -0.00121
Cl24 -0.00060 -0.00119 0.00038
Cl25 -0.00128 0.00097 0.00104
Cl26 -0.00202 -0.00012 0.00008
Cl27 0.00269 0.00106 0.00006
K1 -0.00011 0.00085 -0.00358
K2 0.00089 0.00052 -0.00031
K3 0.00051 0.00033 -0.00158
K4 -0.00082 -0.00015 -0.00138
Cs1 -0.00211 -0.00127 -0.00093
Cs2 0.00005 -0.00045 -0.00008
Cs3 -0.00852 0.00091 0.00130
Au1 -0.00030 0.00017 0.00079
Au2 0.00404 0.00134 -0.00150
Hg1 0.00120 0.00155 0.00136
Hg2 0.00346 -0.00405 0.00173
Hg3 -0.00137 -0.00150 0.00194
Hg4 -0.00281 0.00322 0.00177
Hg5 -0.00067 0.00190 0.00181
Hg6 0.17083 0.09349 0.13633
Hg7 0.00015 -0.00343 0.00220
Hg8 0.00092 -0.00070 0.00118
Hg9 -0.00157 -0.00036 0.00206

Hg6 moved by -0.00074 0.01498 0.00001; energy -203253.016232
Cl1 -0.00040 0.00162 0.00086
Cl2 0.00060 -0.00016 -0.00003
Cl3 -0.00492 -0.00201 0.00079
Cl4 0.00073 -0.00018 0.00007
Cl5 -0.00178 -0.00078 -0.00008
Cl6 -0.00271 -0.00134 -0.00202
Cl7 0.00069 -0.00170 0.00007
Cl8 -0.00050 -0.00157 0.00055
Cl9 0.04231 0.03389 0.04278
Cl10 -0.00067 -0.00197 -0.00094
Cl11 0.04334 0.03162 0.03474
Cl12 0.00005 -0.00172 0.00009
Cl13 -0.00047 0.00124 -0.00040
Cl14 -0.00037 -0.00017 0.00030
Cl15 0.00033 -0.00022 0.00104
Cl16 0.00042 -0.00084 -0.00006
Cl17 0.00104 0.00069 -0.00084
Cl18 0.00101 -0.00036 -0.00111
Cl19 0.00027 0.00169 0.00056
Cl20 0.00086 0.00312 -0.00099
Cl21 -0.00025 0.00021 -0.00039
Cl22 -0.00206 -0.00083 0.00075
Cl23 -0.00064 0.00095 -0.00134
Cl24 0.00020 -0.00274 0.00023
Cl25 -0.00173 0.00054 0.00054
Cl26 -0.00110 -0.00006 0.00087
Cl27 0.00013 0.00103 -0.00052
K1 0.00085 0.00056 0.00097
K2 0.00075 0.00077 -0.00046
K3 -0.00103 -0.00114 0.00179
K4 -0.00060 0.00117 -0.00170
Cs1 -0.00121 0.00112 -0.00056
Cs2 -0.00006 -0.00033 -0.00012
Cs3 0.00032 -0.00197 -0.00026
Au1 -0.00014 0.00013 0.00076
Au2 0.00549 0.00490 -0.00219
Hg1 0.00177 0.00167 0.00155
Hg2 0.00258 0.00359 -0.00109
Hg3 0.00163 -0.00017 -0.00111
Hg4 -0.00192 -0.00056 0.00164
Hg5 -0.00029 0.00020 0.00186
Hg6 -0.08547 -0.07161 -0.07542
Hg7 0.00006 0.00141 -0.00225
Hg8 0.00161 -0.00035 0.00127
Hg9 0.00130 0.00067 -0.00022

Hg6 moved by 0.00074 -0.01498 -0.00001; energy -203253.016232
Cl1 0.00017 -0.00124 0.00024
Cl2 0.00098 0.00078 -0.00041
Cl3 0.00480 -0.00146 -0.00092
Cl4 0.00081 0.00088 -0.00079
Cl5 -0.00115 0.00052 -0.00060
Cl6 -0.00287 -0.00130 -0.00149
Cl7 -0.00026 0.00097 -0.00020
Cl8 -0.00048 -0.00174 0.00100
Cl9 -0.04046 -0.03356 -0.04119
Cl10 -0.00056 -0.00168 -0.00077
Cl11 -0.04458 -0.03242 -0.03679
Cl12 0.00094 -0.00134 -0.00092
Cl13 0.00072 0.00059 0.00030
Cl14 0.00039 -0.00028 0.00063
Cl15 -0.00027 -0.00027 0.00174
Cl16 0.00016 -0.00034 0.00087
Cl17 0.00273 0.00017 0.00056
Cl18 0.00102 -0.00047 -0.00089
Cl19 0.00061 -0.00183 0.00076
Cl20 0.00086 0.00291 -0.00074
Cl21 -0.00048 0.00019 0.00051
Cl22 -0.00202 -0.00081 0.00063
Cl23 -0.00054 0.00115 -0.00095
Cl24 0.00392 0.00480 0.00080
Cl25 -0.00149 0.00094 0.00095
Cl26 -0.00054 -0.00016 -0.00095
Cl27 0.00104 0.00081 -0.00026
K1 0.00050 0.00055 -0.00182
K2 0.00069 0.00048 -0.00060
K3 -0.00012 0.00032 -0.00110
K4 0.00062 -0.00055 0.00034
Cs1 -0.00108 -0.00080 -0.00025
Cs2 -0.00010 -0.00055 -0.00038
Cs3 -0.00233 0.00141 0.00245
Au1 -0.00016 0.00028 0.00076
Au2 -0.00536 -0.00679 0.00088
Hg1 0.00159 0.00164 0.00102
Hg2 0.00019 -0.00368 0.00177
Hg3 0.00061 -0.00065 -0.00060
Hg4 -0.00143 0.00162 -0.00113
Hg5 0.00040 0.00049 -0.00060
Hg6 0.08407 0.07168 0.07536
Hg7 -0.00355 -0.00114 0.00289
Hg8 0.00138 -0.00083 0.00063
Hg9 0.00065 0.00071 -0.00075

Hg6 moved by -0.00174 -0.00305 0.01458; energy -203253.016104
Cl1 0.00096 0.00167 0.00021
Cl2 0.00134 0.00062 -0.00115
Cl3 -0.00096 -0.00158 0.00144
Cl4 0.00149 0.00080 0.00161
Cl5 -0.00184 0.00152 -0.00039
Cl6 -0.00251 -0.00131 -0.00262
Cl7 0.00087 0.00025 0.00255
Cl8 -0.00070 -0.00176 -0.00041
Cl9 0.04983 0.03170 0.05643
Cl10 -0.00083 -0.00199 -0.00183
Cl11 0.04783 0.02474 0.04496
Cl12 0.00107 -0.00136 -0.00144
Cl13 0.00076 0.00105 -0.00066
Cl14 -0.00039 -0.00063 0.00068
Cl15 -0.00048 -0.00097 0.00003
Cl16 0.00031 -0.00123 -0.00012
Cl17 0.00255 -0.00027 0.00002
Cl18 0.00041 -0.00044 -0.00317
Cl19 0.00009 0.00143 0.00208
Cl20 0.00115 0.00328 -0.00176
Cl21 0.00042 -0.00030 -0.00171
Cl22 -0.00305 -0.00063 -0.00144
Cl23 -0.00083 0.00084 -0.00225
Cl24 0.00127 0.00123 0.00213
Cl25 -0.00195 0.00044 -0.00030
Cl26 -0.00076 0.00141 -0.00018
Cl27 0.00174 0.00124 -0.00080
K1 0.00147 0.00098 0.00170
K2 0.00096 0.00066 0.00105
K3 0.00023 -0.00023 0.00375
K4 0.00029 0.00039 -0.00137
Cs1 -0.00096 0.00055 -0.00135
Cs2 0.00005 -0.00038 0.00160
Cs3 -0.00058 -0.00103 -0.00364
Au1 -0.00023 -0.00015 0.00070
Au2 0.00046 -0.00063 -0.00019
Hg1 0.00143 0.00194 0.00361
Hg2 0.00052 -0.00720 -0.00246
Hg3 -0.00065 -0.00171 0.00398
Hg4 -0.00308 0.00421 0.00271
Hg5 -0.00046 0.00255 0.00122
Hg6 -0.09420 -0.05379 -0.10966
Hg7 -0.00356 -0.00541 -0.00096
Hg8 0.00138 -0.00010 0.00331
Hg9 -0.00086 -0.00040 0.00407

Hg6 moved by 0.00174 0.00305 -0.01458; energy -203253.016101
Cl1 -0.00134 -0.00128 0.00104
Cl2 0.00025 -0.00001 0.00069
Cl3 0.00057 -0.00158 -0.00156
Cl4 0.00005 -0.00006 -0.00231
Cl5 -0.00108 -0.00180 -0.00032
Cl6 -0.00307 -0.00133 -0.00088
Cl7 -0.00044 -0.00102 -0.00271
Cl8 -0.00028 -0.00155 0.00196
Cl9 -0.04719 -0.02989 -0.05508
Cl10 -0.00041 -0.00166 0.00012
Cl11 -0.04940 -0.02674 -0.04626
Cl12 -0.00008 -0.00170 0.00062
Cl13 -0.00048 0.00079 0.00058
Cl14 0.00041 0.00016 0.00026
Cl15 0.00056 0.00049 0.00276
Cl16 0.00027 0.00003 0.00095
Cl17 0.00120 0.00114 -0.00032
Cl18 0.00162 -0.00039 0.00116
Cl19 0.00113 -0.00149 -0.00106
Cl20 0.00056 0.00275 0.00004
Cl21 -0.00115 0.00070 0.00183
Cl22 -0.00103 -0.00101 0.00285
Cl23 -0.00035 0.00126 -0.00004
Cl24 0.00287 0.00077 -0.00108
Cl25 -0.00128 0.00105 0.00179
Cl26 -0.00090 -0.00160 0.00013
Cl27 -0.00059 0.00059 0.00001
K1 -0.00013 0.00012 -0.00254
K2 0.00048 0.00059 -0.00212
K3 -0.00135 -0.00058 -0.00304
K4 -0.00029 0.00024 -0.00004
Cs1 -0.00130 -0.00023 0.00059
Cs2 -0.00022 -0.00051 -0.00211
Cs3 -0.00143 0.00047 0.00584
Au1 -0.00008 0.00057 0.00082
Au2 -0.00031 -0.00122 -0.00113
Hg1 0.00193 0.00137 -0.00105
Hg2 0.00221 0.00726 0.00324
Hg3 0.00293 0.00092 -0.00574
Hg4 -0.00025 -0.00324 -0.00219
Hg5 0.00058 -0.00180 -0.00001
Hg6 0.09235 0.05319 0.10918
Hg7 0.00010 0.00555 0.00153
Hg8 0.00162 -0.00108 -0.00140
Hg9 0.00276 0.00175 -0.00499

Hg7 moved by 0.01500 0.00000 0.00002; energy -203253.015073
Cl1 0.00101 -0.00263 0.00030
Cl2 0.00054 0.00011 -0.00016
Cl3 0.00054 -0.00123 0.00065
Cl4 0.09963 0.01404 0.06460
Cl5 -0.00083 0.00013 0.00052
Cl6 -0.00302 -0.00175 -0.00157
Cl7 -0.00201 -0.00032 -0.00086
Cl8 -0.00029 -0.00137 0.00176
Cl9 0.00028 -0.00038 0.00072
Cl10 -0.00264 -0.00200 -0.00180
Cl11 0.00131 0.00005 -0.00052
Cl12 0.00498 0.00215 -0.00614
Cl13 -0.00282 0.00170 0.00003
Cl14 -0.00042 -0.00095 0.00053
Cl15 0.00006 -0.00027 0.00145
Cl16 0.00253 0.00056 0.00033
Cl17 0.00082 0.00043 -0.00074
Cl18 0.00289 -0.00013 -0.00051
Cl19 0.00009 0.00007 0.00095
Cl20 0.00016 0.00271 -0.00102
Cl21 -0.00059 0.00014 -0.00002
Cl22 -0.00206 -0.00088 0.00067
Cl23 -0.00076 0.00103 -0.00137
Cl24 0.00359 0.00104 0.00022
Cl25 -0.00168 0.00075 0.00059
Cl26 0.10643 0.00909 0.06311
Cl27 0.00042 0.00080 -0.00055
K1 0.00057 0.00052 -0.00048
K2 0.00062 0.00063 -0.00069
K3 0.00000 0.00290 0.00164
K4 0.00713 -0.00009 -0.00194
Cs1 -0.00222 0.00146 0.00159
Cs2 -0.00159 -0.00119 0.00158
Cs3 0.00038 -0.00214 0.00186
Au1 0.00025 0.00054 0.00059
Au2 -0.00017 -0.00430 -0.00364
Hg1 0.00470 0.00213 -0.00065
Hg2 0.00285 -0.00102 -0.00031
Hg3 0.00148 -0.00045 -0.00085
Hg4 -0.00064 0.00069 -0.00007
Hg5 -0.00317 0.00233 0.00053
Hg6 -0.00253 0.00168 -0.00166
Hg7 -0.22023 -0.02147 -0.11531
Hg8 0.00195 -0.00047 0.00108
Hg9 0.00243 -0.00465 -0.00441

Hg7 moved by -0.01500 0.00000 -0.00002; energy -203253.015130
Cl1 -0.00122 0.00301 0.00085
Cl2 0.00105 0.00052 -0.00030
Cl3 -0.00085 -0.00195 -0.00080
Cl4 -0.10299 -0.01425 -0.06982
Cl5 -0.00210 -0.00040 -0.00122
Cl6 -0.00256 -0.00088 -0.00194
Cl7 0.00244 -0.00044 0.00072
Cl8 -0.00069 -0.00194 -0.00019
Cl9 0.00045 0.00083 -0.00026
Cl10 0.00141 -0.00165 0.00010
Cl11 -0.00140 -0.00110 -0.00066
Cl12 -0.00410 -0.00536 0.00574
Cl13 0.00309 0.00012 -0.00013
Cl14 0.00039 0.00050 0.00040
Cl15 0.00000 -0.00022 0.00134
Cl16 -0.00193 -0.00175 0.00049
Cl17 0.00299 0.00043 0.00047
Cl18 -0.00086 -0.00070 -0.00149
Cl19 0.00084 -0.00020 0.00034
Cl20 0.00155 0.00333 -0.00070
Cl21 -0.00014 0.00025 0.00014
Cl22 -0.00202 -0.00076 0.00072
Cl23 -0.00041 0.00107 -0.00091
Cl24 0.00055 0.00099 0.00083
Cl25 -0.00154 0.00074 0.00090
Cl26 -0.10235 -0.00862 -0.05875
Cl27 0.00075 0.00103 -0.00022
K1 0.00078 0.00059 -0.00041
K2 0.00082 0.00061 -0.00037
K3 -0.00116 -0.00375 -0.00091
K4 -0.00713 0.00073 0.00055
Cs1 -0.00007 -0.00115 -0.00236
Cs2 0.00143 0.00031 -0.00209
Cs3 -0.00239 0.00159 0.00033
Au1 -0.00056 -0.00013 0.00093
Au2 0.00039 0.00227 0.00214
Hg1 -0.00135 0.00118 0.00321
Hg2 -0.00011 0.00096 0.00104
Hg3 0.00076 -0.00036 -0.00086
Hg4 -0.00272 0.00034 0.00059
Hg5 0.00332 -0.00164 0.00068
Hg6 0.00121 -0.00175 0.00184
Hg7 0.21586 0.02223 0.11575
Hg8 0.00104 -0.00072 0.00082
Hg9 -0.00048 0.00607 0.00347

Hg7 moved by -0.00074 0.01498 0.00001; energy -203253.016486
Cl1 0.00029 0.01412 -0.00129
Cl2 0.00097 0.00043 -0.00067
Cl3 -0.00089 -0.00085 0.00037
Cl4 0.00632 0.00530 0.00294
Cl5 -0.00176 -0.00047 -0.00120
Cl6 -0.00288 -0.00171 -0.00178
Cl7 0.00131 -0.00063 0.00031
Cl8 -0.00031 -0.00131 0.00140
Cl9 -0.00062 -0.00048 0.00068
Cl10 -0.00153 -0.00202 -0.00127
Cl11 0.00001 -0.00009 0.00078
Cl12 0.00134 0.00142 -0.00208
Cl13 0.00227 0.00193 -0.00011
Cl14 0.00116 -0.00176 0.00069
Cl15 -0.00006 -0.00020 0.00135
Cl16 -0.00089 -0.00309 0.00022
Cl17 0.00184 0.00066 -0.00035
Cl18 0.00082 -0.00003 -0.00313
Cl19 0.00010 -0.00053 0.00134
Cl20 0.00097 0.00322 -0.00107
Cl21 -0.00040 0.00012 0.00008
Cl22 -0.00209 -0.00081 0.00060
Cl23 -0.00060 0.00092 -0.00131
Cl24 0.00179 0.00009 0.00072
Cl25 -0.00170 0.00070 0.00043
Cl26 0.00707 0.00533 0.00519
Cl27 0.00047 0.00081 -0.00043
K1 0.00059 0.00058 -0.00074
K2 0.00069 0.00072 0.00002
K3 0.00122 -0.00007 0.00175
K4 0.00047 0.00047 -0.00132
Cs1 -0.00076 0.00018 0.00059
Cs2 -0.00043 -0.00059 -0.00074
Cs3 -0.00250 -0.00016 -0.00064
Au1 -0.00007 0.00026 0.00077
Au2 -0.00176 0.00088 0.00143
Hg1 0.00286 0.00169 0.00006
Hg2 0.00034 0.00118 0.00127
Hg3 0.00125 -0.00026 -0.00079
Hg4 -0.00154 0.00034 0.00044
Hg5 -0.00006 0.01015 0.00141
Hg6 0.00301 0.00131 -0.00477
Hg7 -0.01279 -0.03469 -0.00995
Hg8 0.00141 -0.00042 0.00150
Hg9 -0.00491 -0.00263 0.00733

Hg7 moved by 0.00074 -0.01498 -0.00001; energy -203253.016484
Cl1 -0.00075 -0.01240 0.00249
Cl2 0.00061 0.00020 0.00021
Cl3 0.00052 -0.00236 -0.00051
Cl4 -0.00468 -0.00458 -0.00359
Cl5 -0.00117 0.00020 0.00050
Cl6 -0.00270 -0.00093 -0.00174
Cl7 -0.00090 -0.00014 -0.00046
Cl8 -0.00067 -0.00199 0.00017
Cl9 0.00133 0.00094 -0.00022
Cl10 0.00031 -0.00164 -0.00042
Cl11 -0.00008 -0.00094 -0.00194
Cl12 -0.00031 -0.00445 0.00122
Cl13 -0.00196 -0.00007 0.00003
Cl14 -0.00116 0.00128 0.00024
Cl15 0.00012 -0.00028 0.00144
Cl16 0.00148 0.00188 0.00059
Cl17 0.00197 0.00021 0.00007
Cl18 0.00120 -0.00079 0.00110
Cl19 0.00082 0.00040 -0.00005
Cl20 0.00076 0.00283 -0.00065
Cl21 -0.00033 0.00027 0.00004
Cl22 -0.00199 -0.00083 0.00079
Cl23 -0.00059 0.00117 -0.00098
Cl24 0.00233 0.00187 0.00034
Cl25 -0.00152 0.00079 0.00106
Cl26 -0.00885 -0.00579 -0.00536
Cl27 0.00070 0.00102 -0.00034
K1 0.00076 0.00053 -0.00015
K2 0.00075 0.00053 -0.00107
K3 -0.00234 -0.00081 -0.00100
K4 -0.00046 0.00023 -0.00008
Cs1 -0.00154 0.00015 -0.00134
Cs2 0.00028 -0.00027 0.00021
Cs3 0.00047 -0.00042 0.00281
Au1 -0.00024 0.00014 0.00075
Au2 0.00202 -0.00277 -0.00284
Hg1 0.00049 0.00161 0.00249
Hg2 0.00241 -0.00123 -0.00053
Hg3 0.00100 -0.00055 -0.00093
Hg4 -0.00181 0.00068 0.00008
Hg5 0.00015 -0.00940 -0.00014
Hg6 -0.00425 -0.00141 0.00487
Hg7 0.00948 0.03394 0.01063
Hg8 0.00158 -0.00076 0.00041
Hg9 0.00675 0.00394 -0.00818

Hg7 moved by -0.00174 -0.00305 0.01458; energy -203253.016172
Cl1 -0.00196 0.00015 0.00469
Cl2 0.00145 0.00057 -0.00215
Cl3 -0.00083 -0.00186 0.00091
Cl4 0.04410 0.00516 0.03572
Cl5 -0.00184 -0.00030 -0.00177
Cl6 -0.00239 -0.00067 -0.00205
Cl7 0.00050 -0.00086 -0.00067
Cl8 -0.00080 -0.00220 -0.00161
Cl9 0.00094 0.00047 0.00180
Cl10 0.00105 -0.00115 -0.00081
Cl11 0.00042 0.00068 -0.00121
Cl12 -0.00551 -0.00752 0.00952
Cl13 0.00053 0.00007 0.00137
Cl14 0.00070 0.00056 0.00198
Cl15 -0.00022 -0.00029 0.00036
Cl16 0.00023 0.00095 0.00132
Cl17 0.00145 0.00052 -0.00120
Cl18 0.00096 -0.00194 -0.00157
Cl19 0.00118 -0.00039 -0.00070
Cl20 0.00117 0.00288 -0.00122
Cl21 0.00046 0.00030 -0.00208
Cl22 -0.00261 -0.00103 -0.00043
Cl23 -0.00087 0.00110 -0.00208
Cl24 0.00172 0.00099 0.00181
Cl25 -0.00195 0.00065 -0.00061
Cl26 0.04982 0.00396 0.03563
Cl27 0.00024 0.00067 -0.00131
K1 0.00078 0.00046 0.00145
K2 0.00087 0.00074 0.00105
K3 -0.00034 0.00059 -0.00025
K4 0.00067 0.00012 -0.00550
Cs1 -0.00081 0.00102 0.00238
Cs2 0.00137 -0.00101 0.00260
Cs3 -0.00011 -0.00155 0.00036
Au1 -0.00043 -0.00007 0.00066
Au2 -0.00187 0.00118 0.00138
Hg1 -0.00197 0.00166 0.00637
Hg2 0.00081 0.00067 0.00294
Hg3 0.00148 -0.00007 0.00138
Hg4 -0.00150 0.00069 0.00283
Hg5 0.00019 -0.00570 -0.00382
Hg6 -0.00298 -0.00311 -0.00070
Hg7 -0.08374 -0.00534 -0.08927
Hg8 0.00150 -0.00067 0.00339
Hg9 -0.00183 0.00895 -0.00085

Hg7 moved by 0.00174 0.00305 -0.01458; energy -203253.016159
Cl1 0.00173 0.00012 -0.00356
Cl2 0.00014 0.00006 0.00169
Cl3 0.00048 -0.00134 -0.00105
Cl4 -0.04422 -0.00478 -0.03688
Cl5 -0.00109 0.00004 0.00107
Cl6 -0.00318 -0.00195 -0.00146
Cl7 -0.00009 0.00010 0.00052
Cl8 -0.00017 -0.00111 0.00316
Cl9 -0.00021 0.00000 -0.00135
Cl10 -0.00225 -0.00250 -0.00088
Cl11 -0.00051 -0.00173 0.00002
Cl12 0.00586 0.00410 -0.00967
Cl13 -0.00024 0.00177 -0.00144
Cl14 -0.00072 -0.00100 -0.00103
Cl15 0.00028 -0.00019 0.00242
Cl16 0.00036 -0.00214 -0.00048
Cl17 0.00236 0.00035 0.00092
Cl18 0.00106 0.00109 -0.00043
Cl19 -0.00025 0.00025 0.00198
Cl20 0.00055 0.00315 -0.00050
Cl21 -0.00118 0.00010 0.00219
Cl22 -0.00148 -0.00061 0.00182
Cl23 -0.00031 0.00101 -0.00021
Cl24 0.00242 0.00102 -0.00076
Cl25 -0.00127 0.00084 0.00210
Cl26 -0.04995 -0.00384 -0.03572
Cl27 0.00093 0.00116 0.00053
K1 0.00057 0.00065 -0.00233
K2 0.00058 0.00050 -0.00210
K3 -0.00082 -0.00147 0.00096
K4 -0.00068 0.00055 0.00408
Cs1 -0.00148 -0.00070 -0.00314
Cs2 -0.00151 0.00013 -0.00310
Cs3 -0.00189 0.00097 0.00185
Au1 0.00012 0.00048 0.00086
Au2 0.00216 -0.00317 -0.00283
Hg1 0.00528 0.00164 -0.00377
Hg2 0.00194 -0.00073 -0.00220
Hg3 0.00076 -0.00073 -0.00309
Hg4 -0.00185 0.00034 -0.00230
Hg5 -0.00003 0.00632 0.00500
Hg6 0.00170 0.00306 0.00091
Hg7 0.08089 0.00617 0.08983
Hg8 0.00149 -0.00052 -0.00148
Hg9 0.00373 -0.00745 -0.00014

Hg8 moved by 0.01500 0.00000 0.00002; energy -203253.015178
Cl1 -0.00038 0.00003 0.00058
Cl2 0.00331 0.00136 -0.00373
Cl3 -0.00029 -0.00155 0.00001
Cl4 0.00068 0.00026 -0.00059
Cl5 -0.00383 -0.00021 -0.00112
Cl6 -0.00293 -0.00091 -0.00040
Cl7 0.00095 -0.00039 0.00117
Cl8 -0.00039 -0.00190 0.00123
Cl9 0.00032 0.00017 0.00017
Cl10 0.00049 -0.00132 -0.00078
Cl11 -0.00037 -0.00074 -0.00094
Cl12 0.00018 -0.00151 -0.00037
Cl13 0.00071 0.00143 0.00084
Cl14 0.00014 -0.00038 0.00093
Cl15 -0.00315 0.00017 0.00127
Cl16 -0.00114 -0.00041 -0.00046
Cl17 0.00362 0.00061 0.00025
Cl18 -0.00156 -0.00039 -0.00186
Cl19 0.00026 -0.00026 0.00094
Cl20 0.00217 0.00257 -0.00107
Cl21 0.00118 -0.00179 -0.00068
Cl22 -0.00251 -0.00166 0.00062
Cl23 0.09592 0.01464 0.06800
Cl24 0.00178 0.00103 0.00030
Cl25 0.10105 0.00468 0.05606
Cl26 -0.00087 -0.00012 -0.00017
Cl27 0.00229 0.00124 -0.00010
K1 0.00085 0.00411 0.00084
K2 0.00800 0.00043 -0.00191
K3 -0.00157 0.00104 0.00235
K4 -0.00014 0.00012 -0.00077
Cs1 -0.00231 -0.00059 0.00257
Cs2 0.00159 -0.00239 0.00054
Cs3 -0.00114 -0.00019 0.00096
Au1 0.00074 -0.00392 -0.00474
Au2 0.00023 -0.00088 -0.00067
Hg1 0.00002 0.00263 0.00029
Hg2 0.00407 0.00151 -0.00228
Hg3 -0.00102 0.00157 -0.00135
Hg4 -0.00038 -0.00279 -0.00231
Hg5 0.00168 0.00072 -0.00040
Hg6 -0.00007 0.00010 0.00007
Hg7 -0.00127 0.00005 0.00035
Hg8 -0.20970 -0.01573 -0.11254
Hg9 0.00282 -0.00042 -0.00109

Hg8 moved by -0.01500 0.00000 -0.00002; energy -203253.015142
Cl1 0.00012 0.00036 0.00056
Cl2 -0.00172 -0.00082 0.00356
Cl3 -0.00006 -0.00165 -0.00014
Cl4 0.00085 0.00047 -0.00014
Cl5 0.00090 -0.00005 0.00042
Cl6 -0.00261 -0.00170 -0.00313
Cl7 -0.00050 -0.00037 -0.00130
Cl8 -0.00058 -0.00141 0.00034
Cl9 0.00041 0.00029 0.00029
Cl10 -0.00172 -0.00233 -0.00093
Cl11 0.00029 -0.00031 -0.00024
Cl12 0.00081 -0.00156 -0.00046
Cl13 -0.00047 0.00041 -0.00094
Cl14 -0.00016 -0.00008 0.00000
Cl15 0.00323 -0.00066 0.00151
Cl16 0.00173 -0.00078 0.00128
Cl17 0.00020 0.00025 -0.00052
Cl18 0.00358 -0.00044 -0.00015
Cl19 0.00067 0.00013 0.00034
Cl20 -0.00046 0.00348 -0.00066
Cl21 -0.00185 0.00214 0.00081
Cl22 -0.00158 0.00003 0.00077
Cl23 -0.10149 -0.01340 -0.07482
Cl24 0.00235 0.00099 0.00075
Cl25 -0.09834 -0.00293 -0.05055
Cl26 -0.00078 -0.00009 0.00011
Cl27 -0.00111 0.00060 -0.00068
K1 0.00049 -0.00300 -0.00173
K2 -0.00658 0.00081 0.00085
K3 0.00040 -0.00187 -0.00161
K4 0.00014 0.00052 -0.00062
Cs1 0.00004 0.00089 -0.00336
Cs2 -0.00175 0.00150 -0.00105
Cs3 -0.00087 -0.00036 0.00123
Au1 -0.00088 0.00411 0.00597
Au2 -0.00009 -0.00098 -0.00064
Hg1 0.00332 0.00068 0.00228
Hg2 -0.00135 -0.00157 0.00302
Hg3 0.00327 -0.00240 -0.00037
Hg4 -0.00297 0.00385 0.00284
Hg5 -0.00152 -0.00001 0.00161
Hg6 -0.00123 -0.00018 0.00011
Hg7 -0.00218 0.00017 0.00025
Hg8 0.21091 0.01547 0.11498
Hg9 -0.00087 0.00179 0.00013

Hg8 moved by -0.00074 0.01498 0.00001; energy -203253.016495
Cl1 0.00008 0.00017 0.00017
Cl2 0.00136 0.00210 -0.00142
Cl3 -0.00010 -0.00140 -0.00020
Cl4 0.00072 0.00035 -0.00040
Cl5 -0.00238 -0.00045 -0.00053
Cl6 -0.00324 -0.00060 -0.00160
Cl7 0.00041 -0.00054 0.00054
Cl8 -0.00146 -0.00278 0.00121
Cl9 0.00029 0.00015 -0.00005
Cl10 -0.00064 -0.00189 0.00095
Cl11 -0.00021 -0.00065 -0.00099
Cl12 0.00012 -0.00186 0.00032
Cl13 -0.00016 0.00041 -0.00092
Cl14 -0.00010 -0.00010 0.00033
Cl15 0.00201 0.00072 0.00144
Cl16 0.00025 -0.00032 -0.00002
Cl17 0.00173 0.00104 -0.00202
Cl18 0.00219 -0.00056 -0.00054
Cl19 0.00074 -0.00092 0.00016
Cl20 0.00167 0.00278 -0.00105
Cl21 -0.00148 0.01235 0.00011
Cl22 -0.00064 -0.00289 0.00114
Cl23 0.00371 0.00499 0.00195
Cl24 0.00208 0.00102 0.00048
Cl25 0.00156 0.00534 0.00231
Cl26 -0.00089 -0.00023 -0.00002
Cl27 -0.00018 -0.00101 -0.00130
K1 0.00324 0.00071 0.00127
K2 0.00124 0.00097 -0.00101
K3 -0.00010 -0.00040 0.00126
K4 0.00008 0.00047 -0.00105
Cs1 -0.00139 -0.00011 -0.00093
Cs2 -0.00175 -0.00050 -0.00206
Cs3 -0.00104 -0.00005 0.00162
Au1 -0.00337 0.00145 0.00409
Au2 0.00003 -0.00108 -0.00068
Hg1 0.00559 0.00503 -0.00394
Hg2 0.00247 0.00158 -0.00113
Hg3 -0.00027 0.00848 0.00060
Hg4 -0.00607 -0.00221 0.00619
Hg5 0.00006 0.00017 0.00102
Hg6 -0.00058 0.00020 0.00066
Hg7 -0.00162 0.00030 0.00027
Hg8 -0.00380 -0.03214 -0.00666
Hg9 -0.00016 0.00193 0.00042

Hg8 moved by 0.00074 -0.01498 -0.00001; energy -203253.016520
Cl1 -0.00034 0.00022 0.00096
Cl2 0.00026 -0.00147 0.00093
Cl3 -0.00024 -0.00180 0.00008
Cl4 0.00081 0.00038 -0.00032
Cl5 -0.00054 0.00018 -0.00016
Cl6 -0.00237 -0.00205 -0.00193
Cl7 0.00003 -0.00022 -0.00067
Cl8 0.00045 -0.00054 0.00035
Cl9 0.00044 0.00031 0.00050
Cl10 -0.00059 -0.00174 -0.00263
Cl11 0.00012 -0.00040 -0.00019
Cl12 0.00086 -0.00121 -0.00112
Cl13 0.00041 0.00143 0.00083
Cl14 0.00008 -0.00036 0.00060
Cl15 -0.00189 -0.00118 0.00137
Cl16 0.00033 -0.00087 0.00083
Cl17 0.00207 -0.00016 0.00172
Cl18 -0.00019 -0.00029 -0.00148
Cl19 0.00020 0.00079 0.00111
Cl20 0.00002 0.00318 -0.00066
Cl21 0.00054 -0.01067 0.00020
Cl22 -0.00341 0.00123 0.00025
Cl23 -0.00468 -0.00294 -0.00413
Cl24 0.00206 0.00100 0.00057
Cl25 -0.00489 -0.00406 -0.00094
Cl26 -0.00076 0.00002 -0.00003
Cl27 0.00134 0.00283 0.00050
K1 -0.00185 0.00036 -0.00214
K2 0.00020 0.00033 -0.00005
K3 -0.00108 -0.00041 -0.00051
K4 -0.00008 0.00017 -0.00036
Cs1 -0.00088 0.00042 0.00010
Cs2 0.00156 -0.00042 0.00154
Cs3 -0.00097 -0.00050 0.00058
Au1 0.00320 -0.00102 -0.00266
Au2 0.00012 -0.00077 -0.00063
Hg1 -0.00215 -0.00173 0.00641
Hg2 0.00025 -0.00162 0.00185
Hg3 0.00248 -0.00924 -0.00226
Hg4 0.00262 0.00320 -0.00559
Hg5 0.00010 0.00054 0.00020
Hg6 -0.00072 -0.00028 -0.00048
Hg7 -0.00183 -0.00007 0.00032
Hg8 0.00677 0.02997 0.00851
Hg9 0.00213 -0.00055 -0.00137

Hg8 moved by -0.00174 -0.00305 0.01458; energy -203253.016193
Cl1 0.00056 0.00010 -0.00131
Cl2 -0.00384 -0.00193 0.00814
Cl3 0.00011 -0.00167 -0.00080
Cl4 0.00049 0.00011 -0.00156
Cl5 0.00069 0.00040 -0.00043
Cl6 -0.00322 -0.00161 -0.00107
Cl7 -0.00047 -0.00031 -0.00272
Cl8 0.00002 -0.00161 0.00231
Cl9 0.00019 0.00017 -0.00106
Cl10 0.00016 -0.00024 -0.00104
Cl11 -0.00026 -0.00074 -0.00146
Cl12 0.00117 -0.00178 -0.00169
Cl13 -0.00041 0.00053 -0.00150
Cl14 -0.00025 -0.00021 -0.00054
Cl15 0.00082 -0.00093 0.00258
Cl16 -0.00004 -0.00050 -0.00027
Cl17 0.00146 -0.00091 -0.00099
Cl18 0.00110 -0.00103 -0.00172
Cl19 0.00091 0.00027 -0.00015
Cl20 0.00110 0.00347 0.00042
Cl21 -0.00226 0.00030 0.00422
Cl22 -0.00076 0.00026 0.00286
Cl23 0.04541 0.00703 0.03930
Cl24 0.00246 0.00128 -0.00061
Cl25 0.04499 0.00148 0.03014
Cl26 -0.00132 -0.00044 -0.00126
Cl27 0.00002 0.00230 -0.00017
K1 0.00097 0.00155 -0.00136
K2 0.00117 0.00065 -0.00553
K3 -0.00030 0.00044 0.00298
K4 0.00007 0.00053 0.00122
Cs1 0.00046 0.00011 0.00234
Cs2 0.00087 -0.00215 -0.00111
Cs3 -0.00077 -0.00036 0.00282
Au1 -0.00315 0.00226 0.00348
Au2 -0.00008 -0.00134 -0.00076
Hg1 -0.00038 -0.00058 -0.00061
Hg2 -0.00201 -0.00264 0.00638
Hg3 0.00112 -0.00685 -0.00420
Hg4 -0.00394 0.00651 0.00061
Hg5 0.00020 0.00056 0.00290
Hg6 -0.00096 0.00019 0.00237
Hg7 -0.00168 0.00062 0.00286
Hg8 -0.08080 -0.00467 -0.08634
Hg9 0.00040 0.00139 0.00233

Hg8 moved by 0.00174 0.00305 -0.01458; energy -203253.016166
Cl1 -0.00082 0.00029 0.00244
Cl2 0.00484 0.00221 -0.00785
Cl3 -0.00046 -0.00153 0.00067
Cl4 0.00103 0.00062 0.00084
Cl5 -0.00359 -0.00066 -0.00027
Cl6 -0.00237 -0.00102 -0.00245
Cl7 0.00091 -0.00045 0.00257
Cl8 -0.00099 -0.00170 -0.00075
Cl9 0.00055 0.00028 0.00151
Cl10 -0.00140 -0.00342 -0.00069
Cl11 0.00018 -0.00031 0.00028
Cl12 -0.00018 -0.00129 0.00086
Cl13 0.00066 0.00131 0.00141
Cl14 0.00022 -0.00025 0.00147
Cl15 -0.00070 0.00045 0.00024
Cl16 0.00062 -0.00069 0.00108
Cl17 0.00235 0.00176 0.00072
Cl18 0.00090 0.00019 -0.00030
Cl19 0.00002 -0.00039 0.00144
Cl20 0.00063 0.00255 -0.00214
Cl21 0.00156 -0.00004 -0.00413
Cl22 -0.00331 -0.00188 -0.00145
Cl23 -0.04843 -0.00531 -0.04222
Cl24 0.00168 0.00074 0.00166
Cl25 -0.04696 0.00021 -0.02884
Cl26 -0.00033 0.00023 0.00120
Cl27 0.00114 -0.00045 -0.00060
K1 0.00037 -0.00048 0.00045
K2 0.00026 0.00063 0.00445
K3 -0.00088 -0.00126 -0.00222
K4 -0.00007 0.00011 -0.00262
Cs1 -0.00270 0.00020 -0.00315
Cs2 -0.00102 0.00124 0.00062
Cs3 -0.00123 -0.00019 -0.00062
Au1 0.00304 -0.00198 -0.00211
Au2 0.00023 -0.00052 -0.00055
Hg1 0.00375 0.00391 0.00321
Hg2 0.00469 0.00256 -0.00560
Hg3 0.00114 0.00595 0.00245
Hg4 0.00052 -0.00539 -0.00012
Hg5 -0.00003 0.00015 -0.00167
Hg6 -0.00034 -0.00028 -0.00219
Hg7 -0.00177 -0.00039 -0.00225
Hg8 0.08475 0.00431 0.08851
Hg9 0.00156 -0.00002 -0.00328

Hg9 moved by 0.01500 0.00000 0.00002; energy -203253.015176
Cl1 0.00493 0.00416 -0.00597
Cl2 0.00056 0.00007 -0.00019
Cl3 -0.00083 -0.00191 -0.00021
Cl4 0.00295 0.00071 0.00019
Cl5 -0.00150 -0.00015 -0.00045
Cl6 -0.00120 -0.00155 -0.00207
Cl7 0.00001 -0.00042 -0.00032
Cl8 0.00075 -0.00115 0.00082
Cl9 -0.00165 0.00005 -0.00082
Cl10 -0.00061 -0.00230 -0.00038
Cl11 0.00019 -0.00030 0.00019
Cl12 0.00172 -0.00353 -0.00066
Cl13 0.09903 0.01079 0.05753
Cl14 0.00223 0.00087 0.00043
Cl15 0.00000 -0.00027 0.00129
Cl16 -0.00014 -0.00134 0.00044
Cl17 0.00189 0.00039 -0.00017
Cl18 0.09888 0.01477 0.06973
Cl19 0.00031 -0.00010 0.00051
Cl20 0.00157 0.00354 -0.00013
Cl21 -0.00070 0.00028 0.00024
Cl22 -0.00339 -0.00078 -0.00006
Cl23 -0.00293 0.00108 -0.00193
Cl24 0.00174 0.00057 0.00071
Cl25 -0.00103 0.00131 0.00183
Cl26 -0.00384 0.00076 -0.00007
Cl27 0.00051 0.00086 -0.00035
K1 0.00053 0.00039 -0.00058
K2 -0.00018 0.00194 0.00147
K3 0.00646 -0.00081 -0.00072
K4 0.00064 0.00361 0.00054
Cs1 -0.00123 0.00014 -0.00057
Cs2 0.00122 -0.00219 0.00048
Cs3 -0.00253 -0.00100 0.00285
Au1 -0.00026 -0.00405 -0.00364
Au2 0.00051 -0.00055 -0.00079
Hg1 -0.00023 0.00353 -0.00037
Hg2 0.00176 0.00009 0.00050
Hg3 0.00234 -0.00007 -0.00106
Hg4 -0.00141 0.00045 0.00028
Hg5 -0.00318 0.00256 0.00054
Hg6 0.00189 0.00041 -0.00136
Hg7 -0.00028 -0.00567 -0.00360
Hg8 0.00333 -0.00164 0.00036
Hg9 -0.20882 -0.02354 -0.11446

Hg9 moved by -0.01500 0.00000 -0.00002; energy -203253.015140
Cl1 -0.00509 -0.00363 0.00667
Cl2 0.00103 0.00056 -0.00027
Cl3 0.00048 -0.00129 0.00008
Cl4 -0.00142 0.00003 -0.00091
Cl5 -0.00144 -0.00011 -0.00026
Cl6 -0.00439 -0.00110 -0.00144
Cl7 0.00044 -0.00034 0.00019
Cl8 -0.00173 -0.00216 0.00074
Cl9 0.00238 0.00041 0.00128
Cl10 -0.00063 -0.00135 -0.00133
Cl11 -0.00028 -0.00076 -0.00138
Cl12 -0.00078 0.00048 -0.00018
Cl13 -0.10441 -0.00975 -0.06196
Cl14 -0.00226 -0.00134 0.00051
Cl15 0.00006 -0.00022 0.00150
Cl16 0.00075 0.00013 0.00039
Cl17 0.00193 0.00047 -0.00011
Cl18 -0.09256 -0.01464 -0.06730
Cl19 0.00061 -0.00003 0.00077
Cl20 0.00011 0.00248 -0.00157
Cl21 -0.00003 0.00011 -0.00012
Cl22 -0.00068 -0.00086 0.00146
Cl23 0.00177 0.00102 -0.00035
Cl24 0.00239 0.00144 0.00034
Cl25 -0.00219 0.00017 -0.00035
Cl26 0.00218 -0.00095 0.00002
Cl27 0.00067 0.00098 -0.00043
K1 0.00082 0.00073 -0.00031
K2 0.00163 -0.00070 -0.00253
K3 -0.00761 -0.00003 0.00144
K4 -0.00064 -0.00296 -0.00194
Cs1 -0.00104 0.00016 -0.00021
Cs2 -0.00138 0.00131 -0.00098
Cs3 0.00052 0.00045 -0.00065
Au1 -0.00012 0.00468 0.00540
Au2 -0.00036 -0.00130 -0.00052
Hg1 0.00362 -0.00023 0.00292
Hg2 0.00097 -0.00014 0.00023
Hg3 -0.00011 -0.00074 -0.00065
Hg4 -0.00196 0.00058 0.00025
Hg5 0.00332 -0.00183 0.00069
Hg6 -0.00318 -0.00049 0.00155
Hg7 -0.00319 0.00585 0.00418
Hg8 -0.00036 0.00047 0.00155
Hg9 0.21219 0.02445 0.11360

Hg9 moved by -0.00074 0.01498 0.00001; energy -203253.016492
Cl1 0.00087 0.00336 -0.00124
Cl2 0.00100 0.00041 -0.00064
Cl3 -0.00010 -0.00145 -0.00027
Cl4 0.00065 0.00083 -0.00226
Cl5 -0.00151 -0.00016 -0.00060
Cl6 -0.00288 -0.00187 -0.00127
Cl7 0.00026 -0.00048 -0.00022
Cl8 -0.00054 -0.00124 0.00219
Cl9 -0.00055 0.00012 -0.00027
Cl10 -0.00170 -0.00272 -0.00057
Cl11 0.00013 -0.00025 -0.00016
Cl12 0.00057 0.00897 -0.00158
Cl13 0.00922 0.00717 0.00591
Cl14 -0.00104 -0.00254 0.00030
Cl15 -0.00009 -0.00036 0.00137
Cl16 0.00127 -0.00205 0.00059
Cl17 0.00189 0.00043 -0.00018
Cl18 0.00852 0.00498 0.00465
Cl19 0.00045 -0.00011 0.00061
Cl20 0.00021 0.00380 -0.00038
Cl21 -0.00071 -0.00026 0.00071
Cl22 -0.00225 -0.00060 0.00035
Cl23 0.00055 0.00095 -0.00068
Cl24 0.00193 0.00069 0.00051
Cl25 -0.00194 0.00017 -0.00034
Cl26 0.00094 0.00075 -0.00022
Cl27 0.00048 0.00096 -0.00044
K1 0.00072 0.00085 -0.00076
K2 0.00116 0.00058 0.00017
K3 0.00002 -0.00041 -0.00025
K4 0.00160 0.00074 0.00057
Cs1 -0.00117 0.00027 0.00015
Cs2 -0.00150 -0.00026 -0.00191
Cs3 -0.00139 -0.00048 0.00069
Au1 -0.00318 0.00278 0.00447
Au2 0.00016 -0.00087 -0.00070
Hg1 0.00607 0.00357 -0.00408
Hg2 0.00128 0.00012 0.00083
Hg3 0.00129 -0.00052 -0.00066
Hg4 -0.00155 0.00062 0.00030
Hg5 0.00009 0.00993 0.00111
Hg6 0.00027 -0.00002 -0.00079
Hg7 -0.00711 -0.00312 0.00748
Hg8 0.00028 0.00065 0.00183
Hg9 -0.01269 -0.03394 -0.01431

Hg9 moved by 0.00074 -0.01498 -0.00001; energy -203253.016469
Cl1 -0.00118 -0.00301 0.00243
Cl2 0.00059 0.00022 0.00018
Cl3 -0.00026 -0.00176 0.00014
Cl4 0.00090 -0.00012 0.00157
Cl5 -0.00142 -0.00010 -0.00010
Cl6 -0.00269 -0.00070 -0.00224
Cl7 0.00018 -0.00027 0.00009
Cl8 -0.00045 -0.00209 -0.00066
Cl9 0.00127 0.00035 0.00071
Cl10 0.00049 -0.00093 -0.00115
Cl11 -0.00022 -0.00081 -0.00102
Cl12 0.00061 -0.01321 0.00069
Cl13 -0.00887 -0.00507 -0.00590
Cl14 0.00103 0.00211 0.00065
Cl15 0.00015 -0.00012 0.00142
Cl16 -0.00070 0.00087 0.00023
Cl17 0.00193 0.00043 -0.00009
Cl18 -0.00659 -0.00584 -0.00670
Cl19 0.00048 -0.00002 0.00067
Cl20 0.00153 0.00223 -0.00134
Cl21 -0.00001 0.00065 -0.00061
Cl22 -0.00182 -0.00104 0.00105
Cl23 -0.00169 0.00117 -0.00159
Cl24 0.00219 0.00133 0.00056
Cl25 -0.00129 0.00132 0.00182
Cl26 -0.00264 -0.00099 0.00015
Cl27 0.00070 0.00088 -0.00033
K1 0.00062 0.00026 -0.00012
K2 0.00030 0.00063 -0.00126
K3 -0.00118 -0.00048 0.00099
K4 -0.00163 -0.00006 -0.00199
Cs1 -0.00111 0.00003 -0.00093
Cs2 0.00136 -0.00059 0.00143
Cs3 -0.00063 -0.00009 0.00153
Au1 0.00273 -0.00231 -0.00280
Au2 -0.00001 -0.00098 -0.00061
Hg1 -0.00280 -0.00026 0.00674
Hg2 0.00144 -0.00018 -0.00010
Hg3 0.00093 -0.00029 -0.00106
Hg4 -0.00182 0.00041 0.00023
Hg5 0.00011 -0.00927 0.00006
Hg6 -0.00156 -0.00005 0.00099
Hg7 0.00376 0.00341 -0.00698
Hg8 0.00268 -0.00183 0.00008
Hg9 0.01458 0.03615 0.01318

Hg9 moved by -0.00174 -0.00305 0.01458; energy -203253.016119
Cl1 -0.00641 -0.00574 0.01061
Cl2 0.00150 0.00057 -0.00219
Cl3 0.00015 -0.00165 -0.00043
Cl4 0.00057 -0.00132 -0.00104
Cl5 -0.00175 -0.00013 -0.00162
Cl6 -0.00286 -0.00130 -0.00025
Cl7 -0.00001 -0.00037 -0.00101
Cl8 0.00034 -0.00023 0.00069
Cl9 0.00189 0.00070 0.00014
Cl10 -0.00010 -0.00168 0.00069
Cl11 -0.00048 -0.00110 -0.00276
Cl12 -0.00135 -0.00164 0.00367
Cl13 0.04936 0.00548 0.03557
Cl14 -0.00017 0.00130 0.00137
Cl15 -0.00036 -0.00044 0.00046
Cl16 0.00103 0.00021 0.00191
Cl17 0.00142 0.00024 -0.00130
Cl18 0.04712 0.00620 0.03934
Cl19 0.00136 0.00000 -0.00160
Cl20 0.00012 0.00271 0.00024
Cl21 0.00030 -0.00016 -0.00123
Cl22 -0.00255 -0.00075 -0.00026
Cl23 -0.00070 0.00052 -0.00187
Cl24 0.00250 0.00172 0.00024
Cl25 -0.00213 0.00036 -0.00086
Cl26 -0.00027 -0.00101 0.00140
Cl27 0.00036 0.00082 -0.00139
K1 0.00072 0.00054 0.00140
K2 0.00107 0.00131 0.00193
K3 -0.00002 -0.00069 -0.00460
K4 0.00025 0.00134 -0.00129
Cs1 -0.00098 0.00033 0.00132
Cs2 0.00084 -0.00174 -0.00107
Cs3 0.00051 -0.00083 0.00396
Au1 -0.00380 0.00395 0.00479
Au2 -0.00028 -0.00129 -0.00085
Hg1 -0.00079 -0.00164 -0.00008
Hg2 0.00138 -0.00008 0.00274
Hg3 0.00140 -0.00040 0.00166
Hg4 -0.00140 0.00104 0.00259
Hg5 0.00026 -0.00587 -0.00404
Hg6 -0.00359 0.00003 0.00471
Hg7 -0.00461 0.00880 0.00006
Hg8 0.00090 0.00013 0.00376
Hg9 -0.08072 -0.00829 -0.09549

Hg9 moved by 0.00174 0.00305 -0.01458; energy -203253.016141
Cl1 0.00684 0.00649 -0.01020
Cl2 0.00009 0.00006 0.00174
Cl3 -0.00050 -0.00155 0.00030
Cl4 0.00097 0.00207 0.00031
Cl5 -0.00118 -0.00014 0.00092
Cl6 -0.00273 -0.00132 -0.00327
Cl7 0.00045 -0.00038 0.00088
Cl8 -0.00131 -0.00308 0.00089
Cl9 -0.00119 -0.00024 0.00030
Cl10 -0.00114 -0.00198 -0.00239
Cl11 0.00039 0.00006 0.00159
Cl12 0.00230 -0.00132 -0.00449
Cl13 -0.05059 -0.00400 -0.03557
Cl14 0.00016 -0.00176 -0.00044
Cl15 0.00043 -0.00004 0.00233
Cl16 -0.00044 -0.00142 -0.00110
Cl17 0.00240 0.00062 0.00103
Cl18 -0.04326 -0.00661 -0.04068
Cl19 -0.00043 -0.00013 0.00289
Cl20 0.00159 0.00332 -0.00195
Cl21 -0.00102 0.00055 0.00135
Cl22 -0.00151 -0.00090 0.00167
Cl23 -0.00045 0.00159 -0.00040
Cl24 0.00162 0.00029 0.00081
Cl25 -0.00109 0.00113 0.00235
Cl26 -0.00142 0.00080 -0.00148
Cl27 0.00082 0.00101 0.00062
K1 0.00062 0.00057 -0.00228
K2 0.00039 -0.00008 -0.00302
K3 -0.00113 -0.00018 0.00534
K4 -0.00024 -0.00066 -0.00009
Cs1 -0.00129 -0.00004 -0.00211
Cs2 -0.00101 0.00088 0.00055
Cs3 -0.00254 0.00027 -0.00177
Au1 0.00330 -0.00334 -0.00307
Au2 0.00043 -0.00056 -0.00046
Hg1 0.00412 0.00490 0.00261
Hg2 0.00135 0.00003 -0.00201
Hg3 0.00082 -0.00042 -0.00338
Hg4 -0.00197 -0.00001 -0.00207
Hg5 -0.00013 0.00666 0.00531
Hg6 0.00234 -0.00011 -0.00455
Hg7 0.00121 -0.00870 0.00057
Hg8 0.00207 -0.00132 -0.00186
Hg9 0.08186 0.00897 0.09429
```

The force constants are Φ(iα, jβ) = −ΔF(jβ)/Δu(iα), with the forces at rest taken off. In the first cell the force on Cl1 changes by -0.02828 eV/Å along its shift, so its spring that way is 0.02828/0.015 = 1.885 eV/Å² from this one sense. The two senses are averaged, and symmetry supplies the other atoms.

An exact Φ is symmetric, and each row sums to zero over the atoms, since moving the whole crystal costs nothing. The raw one is asymmetric by 0.00026 eV/Å² in root mean square and 0.0061 at most, and its sums miss zero by up to 0.00012. Both faults were taken out. That repair, weighted by the masses and applied to a mode's eigenvector, measures the mode's noise, which is taken as no less than the root-mean-square asymmetry divided by the mode's mean mass, weighted by the squared displacements. For the lowest mode its size is 1.18e-05 eV/Å²/amu, which is worth 521.47 × √1.18e-05 = 1.8 cm⁻¹. A mode whose frequency is under its own noise can't be told from zero.

Each site's own block of Φ gives the springs that hold it when all other atoms stand still, and the frequencies at which it would rattle alone:

| Site | Atoms | Principal springs (eV/Å²) | Lone frequencies (cm⁻¹) |
| --- | --- | --- | --- |
| Cl1 | 1 | 1.56 2.53 3.17 | 109 139 156 |
| Cl2 | 1 | 1.18 2.34 3.13 | 95 134 155 |
| Cl3 | 1 | 0.99 1.93 12.01 | 87 122 304 |
| Cl4 | 1 | 1.23 2.50 9.93 | 97 138 276 |
| Cl5 | 1 | 0.88 2.22 10.45 | 82 131 283 |
| Cl6 | 1 | 1.30 1.84 11.56 | 100 119 298 |
| Cl7 | 1 | 1.54 1.93 10.27 | 109 122 281 |
| Cl8 | 1 | 1.04 2.62 11.95 | 89 142 303 |
| Cl9 | 1 | 0.98 2.29 12.25 | 87 133 307 |
| Cl10 | 1 | 0.96 2.20 12.59 | 86 130 311 |
| Cl11 | 1 | 0.87 1.70 11.93 | 81 114 302 |
| Cl12 | 1 | 1.56 2.62 3.16 | 109 142 156 |
| Cl13 | 1 | 1.26 1.96 10.01 | 98 123 277 |
| Cl14 | 1 | 1.05 2.16 11.91 | 90 129 302 |
| Cl15 | 1 | 0.67 1.72 11.00 | 71 115 290 |
| Cl16 | 1 | 1.14 2.10 12.01 | 93 127 304 |
| Cl17 | 1 | 1.34 2.64 11.00 | 101 142 290 |
| Cl18 | 1 | 1.33 2.14 10.01 | 101 128 277 |
| Cl19 | 1 | 1.23 2.12 3.23 | 97 127 157 |
| Cl20 | 1 | 1.10 1.74 11.75 | 92 116 300 |
| Cl21 | 1 | 1.67 2.21 2.69 | 113 130 144 |
| Cl22 | 1 | 0.81 2.47 12.38 | 79 138 308 |
| Cl23 | 1 | 1.51 1.99 10.30 | 108 124 281 |
| Cl24 | 1 | 1.28 2.00 11.89 | 99 124 302 |
| Cl25 | 1 | 1.33 2.37 9.38 | 101 135 268 |
| Cl26 | 1 | 1.30 2.01 10.13 | 100 124 279 |
| Cl27 | 1 | 0.55 2.81 11.42 | 65 147 296 |
| K1 | 1 | 1.13 2.32 2.89 | 89 127 142 |
| K2 | 1 | 0.93 1.74 2.18 | 81 110 123 |
| K3 | 1 | 0.97 1.65 2.01 | 82 107 118 |
| K4 | 1 | 0.99 1.62 2.08 | 83 106 120 |
| Cs1 | 1 | 1.58 2.81 3.55 | 57 76 85 |
| Cs2 | 1 | 0.78 1.77 2.74 | 40 60 75 |
| Cs3 | 1 | 0.72 1.73 2.76 | 38 60 75 |
| Au1 | 1 | 2.36 3.53 20.76 | 57 70 169 |
| Au2 | 1 | 2.56 3.15 21.24 | 59 66 171 |
| Hg1 | 1 | 1.10 1.76 24.15 | 39 49 181 |
| Hg2 | 1 | 1.91 2.34 20.33 | 51 56 166 |
| Hg3 | 1 | 1.42 1.80 23.17 | 44 49 177 |
| Hg4 | 1 | 1.51 1.72 21.31 | 45 48 170 |
| Hg5 | 1 | 1.44 1.57 23.52 | 44 46 179 |
| Hg6 | 1 | 1.25 1.55 23.39 | 41 46 178 |
| Hg7 | 1 | 2.13 2.45 19.59 | 54 58 163 |
| Hg8 | 1 | 1.92 2.32 18.98 | 51 56 160 |
| Hg9 | 1 | 2.10 2.70 19.32 | 53 60 162 |

#### The modes

Dividing Φ by the square roots of the two masses gives the dynamical matrix, whose eigenvalues are the squared frequencies. Three are the crystal's rigid translations, which leaves 132 optical modes. The matrix was first split by the point group's representations, so that each mode has a label however close two frequencies lie. By symmetry the optical modes are 132A, allowed in both Raman and infrared spectra.

For the highest mode the eigenvalue is 0.4778 eV/Å²/amu, and 521.47 × √0.4778 = 360.5 cm⁻¹. These are transverse frequencies, without the field of a long polar wave. The number of atoms that take part is the inverse of the sum of the squares of their shares of the kinetic energy.

| Mode | cm⁻¹ | THz | Symmetry | Allowed in | Atoms taking part | Kinetic energy and motion |
| --- | --- | --- | --- | --- | --- | --- |
| 1 | 16.6 | 0.50 | A | Raman and infrared | 5.8 | Hg 63%, Cl 25% |
| 2 | 19.5 | 0.58 | A | Raman and infrared | 11.4 | Hg 53%, Cl 25% |
| 3 | 19.9 | 0.60 | A | Raman and infrared | 11.1 | Hg 51%, Cl 23% |
| 4 | 22.4 | 0.67 | A | Raman and infrared | 10.2 | Hg 60%, Cl 19% |
| 5 | 23.0 | 0.69 | A | Raman and infrared | 19.4 | Hg 43%, Cl 24%, Cs 17% |
| 6 | 24.0 | 0.72 | A | Raman and infrared | 12.4 | Hg 44%, Cl 22%, Au 20% |
| 7 | 24.6 | 0.74 | A | Raman and infrared | 16.5 | Hg 40%, Cl 22%, Cs 21% |
| 8 | 25.5 | 0.76 | A | Raman and infrared | 6.5 | Au 38%, Hg 28%, Cl 25% |
| 9 | 26.2 | 0.79 | A | Raman and infrared | 11.4 | Hg 48%, Cs 26%, Cl 18% |
| 10 | 26.8 | 0.80 | A | Raman and infrared | 7.2 | Hg 63%, Cl 21% |
| 11 | 29.2 | 0.88 | A | Raman and infrared | 16.5 | Hg 55%, Cl 25% |
| 12 | 29.8 | 0.89 | A | Raman and infrared | 12.9 | Hg 42%, Cs 28%, Cl 18% |
| 13 | 31.2 | 0.94 | A | Raman and infrared | 17.9 | Hg 45%, Cl 27% |
| 14 | 33.5 | 1.01 | A | Raman and infrared | 9.5 | Hg 57%, Cl 18%, Au 15% |
| 15 | 34.1 | 1.02 | A | Raman and infrared | 15.8 | Hg 51%, Cl 23%, Cs 19% |
| 16 | 35.5 | 1.06 | A | Raman and infrared | 13.9 | Hg 53%, Cl 18%, Cs 16% |
| 17 | 35.7 | 1.07 | A | Raman and infrared | 12.2 | Hg 68%, Cl 16% |
| 18 | 36.4 | 1.09 | A | Raman and infrared | 15.6 | Hg 58%, Cl 23% |
| 19 | 36.5 | 1.09 | A | Raman and infrared | 11.3 | Hg 54%, Cs 20% |
| 20 | 37.8 | 1.13 | A | Raman and infrared | 16.6 | Hg 36%, Cs 26%, Cl 17% |
| 21 | 39.4 | 1.18 | A | Raman and infrared | 7.8 | Hg 69%, Cl 21% |
| 22 | 40.7 | 1.22 | A | Raman and infrared | 8.0 | Hg 55%, Cl 16%, Cs 16% |
| 23 | 41.0 | 1.23 | A | Raman and infrared | 10.9 | Hg 48%, Au 25%, Cl 22% |
| 24 | 41.8 | 1.25 | A | Raman and infrared | 14.3 | Hg 58%, Cl 22% |
| 25 | 42.1 | 1.26 | A | Raman and infrared | 6.9 | Hg 69% |
| 26 | 44.0 | 1.32 | A | Raman and infrared | 10.0 | Hg 59%, Cl 24% |
| 27 | 45.0 | 1.35 | A | Raman and infrared | 16.5 | Hg 54%, Cs 21%, Cl 19% |
| 28 | 46.1 | 1.38 | A | Raman and infrared | 19.8 | Hg 45%, Cl 25%, Cs 19% |
| 29 | 46.4 | 1.39 | A | Raman and infrared | 15.4 | Hg 47%, Cl 22%, Cs 19% |
| 30 | 47.4 | 1.42 | A | Raman and infrared | 16.7 | Cl 43%, Hg 35% |
| 31 | 47.4 | 1.42 | A | Raman and infrared | 15.3 | Hg 57%, Cl 20%, Cs 15% |
| 32 | 49.4 | 1.48 | A | Raman and infrared | 15.3 | Hg 46%, Cl 21%, Cs 17% |
| 33 | 51.0 | 1.53 | A | Raman and infrared | 21.4 | Hg 39%, Cl 30%, Cs 19% |
| 34 | 52.5 | 1.57 | A | Raman and infrared | 12.1 | Cs 39%, Cl 29%, Hg 26% |
| 35 | 52.8 | 1.58 | A | Raman and infrared | 19.2 | Hg 33%, Cl 33% |
| 36 | 54.3 | 1.63 | A | Raman and infrared | 14.8 | Hg 36%, Cl 30%, Cs 18% |
| 37 | 54.7 | 1.64 | A | Raman and infrared | 18.7 | Hg 35%, Cl 30%, Cs 21% |
| 38 | 55.9 | 1.68 | A | Raman and infrared | 13.3 | Hg 27%, Au 26%, Cl 23% |
| 39 | 57.3 | 1.72 | A | Raman and infrared | 15.2 | Hg 34%, Cl 30%, Cs 27% |
| 40 | 58.4 | 1.75 | A | Raman and infrared | 17.3 | Cl 62%, Hg 18% |
| 41 | 59.1 | 1.77 | A | Raman and infrared | 16.8 | Cl 40%, Hg 40% |
| 42 | 61.4 | 1.84 | A | Raman and infrared | 15.9 | Cl 57%, Cs 18%, Hg 18% |
| 43 | 63.3 | 1.90 | A | Raman and infrared | 25.6 | Cl 51%, Hg 19%, K 19% |
| 44 | 64.9 | 1.95 | A | Raman and infrared | 20.1 | Cl 49%, Cs 17%, Hg 15% |
| 45 | 66.7 | 2.00 | A | Raman and infrared | 23.8 | Cl 57% |
| 46 | 67.3 | 2.02 | A | Raman and infrared | 22.8 | Cl 48%, Hg 18%, K 16% |
| 47 | 69.5 | 2.08 | A | Raman and infrared | 24.7 | Cl 43%, Hg 28% |
| 48 | 70.6 | 2.12 | A | Raman and infrared | 17.4 | Cl 71% |
| 49 | 70.9 | 2.13 | A | Raman and infrared | 23.4 | Cl 42%, Hg 33% |
| 50 | 74.2 | 2.22 | A | Raman and infrared | 24.6 | Cl 48%, K 25%, Hg 16% |
| 51 | 75.5 | 2.26 | A | Raman and infrared | 18.7 | Cl 55%, Cs 19% |
| 52 | 76.5 | 2.29 | A | Raman and infrared | 21.8 | Cl 47%, K 20%, Hg 18% |
| 53 | 77.9 | 2.33 | A | Raman and infrared | 18.2 | Cl 48%, Hg 27% |
| 54 | 80.8 | 2.42 | A | Raman and infrared | 24.3 | Cl 61%, K 16% |
| 55 | 81.7 | 2.45 | A | Raman and infrared | 12.3 | Cl 43%, K 43% |
| 56 | 83.5 | 2.50 | A | Raman and infrared | 23.3 | Cl 70% |
| 57 | 85.8 | 2.57 | A | Raman and infrared | 18.6 | Cl 68%, K 16% |
| 58 | 86.3 | 2.59 | A | Raman and infrared | 13.0 | Cl 69%, K 21% |
| 59 | 90.6 | 2.72 | A | Raman and infrared | 13.7 | Cl 67%, K 24% |
| 60 | 91.5 | 2.74 | A | Raman and infrared | 21.9 | Cl 73%, K 19% |
| 61 | 92.2 | 2.76 | A | Raman and infrared | 17.0 | Cl 54%, K 27% |
| 62 | 93.3 | 2.80 | A | Raman and infrared | 17.4 | Cl 73%, K 18% |
| 63 | 94.5 | 2.83 | A | Raman and infrared | 18.0 | Cl 63%, K 25% |
| 64 | 95.3 | 2.86 | A | Raman and infrared | 16.3 | Cl 74%, K 16% |
| 65 | 96.7 | 2.90 | A | Raman and infrared | 12.2 | Cl 76%, K 16% |
| 66 | 98.9 | 2.97 | A | Raman and infrared | 12.7 | Cl 81% |
| 67 | 100.2 | 3.00 | A | Raman and infrared | 21.2 | Cl 70% |
| 68 | 103.0 | 3.09 | A | Raman and infrared | 17.1 | Cl 75% |
| 69 | 104.6 | 3.14 | A | Raman and infrared | 21.9 | Cl 74%, K 17% |
| 70 | 105.1 | 3.15 | A | Raman and infrared | 16.5 | Cl 81% |
| 71 | 107.4 | 3.22 | A | Raman and infrared | 17.8 | Cl 69%, K 23% |
| 72 | 109.0 | 3.27 | A | Raman and infrared | 19.5 | Cl 75% |
| 73 | 109.7 | 3.29 | A | Raman and infrared | 13.3 | Cl 85% |
| 74 | 111.6 | 3.34 | A | Raman and infrared | 17.4 | Cl 90% |
| 75 | 112.6 | 3.37 | A | Raman and infrared | 15.4 | Cl 90% |
| 76 | 115.0 | 3.45 | A | Raman and infrared | 15.5 | Cl 75%, K 19% |
| 77 | 116.5 | 3.49 | A | Raman and infrared | 19.4 | Cl 84% |
| 78 | 118.6 | 3.56 | A | Raman and infrared | 16.4 | Cl 84% |
| 79 | 119.0 | 3.57 | A | Raman and infrared | 19.0 | Cl 85% |
| 80 | 120.4 | 3.61 | A | Raman and infrared | 13.0 | Cl 82% |
| 81 | 120.9 | 3.62 | A | Raman and infrared | 19.1 | Cl 70%, K 19% |
| 82 | 123.5 | 3.70 | A | Raman and infrared | 15.8 | Cl 86% |
| 83 | 124.0 | 3.72 | A | Raman and infrared | 6.7 | Cl 77%, K 20% |
| 84 | 126.2 | 3.78 | A | Raman and infrared | 19.6 | Cl 80%, K 16% |
| 85 | 128.7 | 3.86 | A | Raman and infrared | 17.2 | Cl 84% |
| 86 | 130.0 | 3.90 | A | Raman and infrared | 14.9 | Cl 67%, K 31% |
| 87 | 132.0 | 3.96 | A | Raman and infrared | 25.2 | Cl 79% |
| 88 | 133.2 | 3.99 | A | Raman and infrared | 13.6 | Cl 86% |
| 89 | 135.5 | 4.06 | A | Raman and infrared | 12.2 | Cl 81%, K 16% |
| 90 | 136.3 | 4.09 | A | Raman and infrared | 18.1 | Cl 79%, K 16% |
| 91 | 137.5 | 4.12 | A | Raman and infrared | 18.5 | Cl 91% |
| 92 | 138.9 | 4.16 | A | Raman and infrared | 17.5 | Cl 80%, K 18% |
| 93 | 140.0 | 4.20 | A | Raman and infrared | 15.3 | Cl 83% |
| 94 | 141.5 | 4.24 | A | Raman and infrared | 11.8 | Cl 77%, K 21% |
| 95 | 141.9 | 4.25 | A | Raman and infrared | 11.2 | Cl 84% |
| 96 | 143.2 | 4.29 | A | Raman and infrared | 12.3 | Cl 85% |
| 97 | 144.9 | 4.34 | A | Raman and infrared | 7.0 | Cl 93% |
| 98 | 147.5 | 4.42 | A | Raman and infrared | 16.8 | Cl 91% |
| 99 | 149.7 | 4.49 | A | Raman and infrared | 11.2 | Cl 90% |
| 100 | 150.0 | 4.50 | A | Raman and infrared | 15.4 | Cl 92% |
| 101 | 155.6 | 4.66 | A | Raman and infrared | 9.7 | Cl 93% |
| 102 | 157.2 | 4.71 | A | Raman and infrared | 13.1 | Cl 80%, K 19% |
| 103 | 157.4 | 4.72 | A | Raman and infrared | 12.2 | Cl 86% |
| 104 | 160.5 | 4.81 | A | Raman and infrared | 15.2 | Cl 75%, K 22% |
| 105 | 163.6 | 4.91 | A | Raman and infrared | 6.2 | Cl 91% |
| 106 | 166.2 | 4.98 | A | Raman and infrared | 8.8 | Cl 87% |
| 107 | 168.9 | 5.06 | A | Raman and infrared | 9.4 | Cl 84%, K 15% |
| 108 | 171.4 | 5.14 | A | Raman and infrared | 4.4 | Cl 95% |
| 109 | 174.8 | 5.24 | A | Raman and infrared | 4.4 | Cl 78%, K 21% |
| 110 | 180.1 | 5.40 | A | Raman and infrared | 3.7 | Cl 62%, K 37% |
| 111 | 264.6 | 7.93 | A | Raman and infrared | 5.9 | Cl 100%; stretches Hg–Cl |
| 112 | 270.2 | 8.10 | A | Raman and infrared | 6.2 | Cl 99%; stretches Hg–Cl |
| 113 | 275.2 | 8.25 | A | Raman and infrared | 6.7 | Cl 99%; stretches Hg–Cl |
| 114 | 279.2 | 8.37 | A | Raman and infrared | 5.3 | Cl 100%; stretches Hg–Cl |
| 115 | 288.0 | 8.63 | A | Raman and infrared | 3.0 | Cl 100%; stretches Hg–Cl |
| 116 | 295.9 | 8.87 | A | Raman and infrared | 7.2 | Cl 100%; stretches Hg–Cl |
| 117 | 298.5 | 8.95 | A | Raman and infrared | 4.5 | Cl 99%; stretches Hg–Cl |
| 118 | 302.1 | 9.06 | A | Raman and infrared | 4.8 | Cl 99%; stretches Hg–Cl |
| 119 | 306.3 | 9.18 | A | Raman and infrared | 9.2 | Cl 100%; stretches Hg–Cl |
| 120 | 313.3 | 9.39 | A | Raman and infrared | 2.7 | Cl 100%; stretches Au–Cl |
| 121 | 317.3 | 9.51 | A | Raman and infrared | 2.4 | Cl 100%; stretches Au–Cl |
| 122 | 321.0 | 9.62 | A | Raman and infrared | 6.8 | Cl 77%, Hg 23%; stretches Hg–Cl |
| 123 | 326.8 | 9.80 | A | Raman and infrared | 5.4 | Cl 77%, Hg 23%; stretches Hg–Cl |
| 124 | 328.3 | 9.84 | A | Raman and infrared | 6.2 | Cl 78%, Hg 22%; stretches Hg–Cl |
| 125 | 331.6 | 9.94 | A | Raman and infrared | 5.0 | Cl 75%, Au 20%; stretches Au–Cl |
| 126 | 332.1 | 9.96 | A | Raman and infrared | 5.8 | Cl 76%, Hg 19%; stretches Hg–Cl |
| 127 | 335.5 | 10.06 | A | Raman and infrared | 3.3 | Cl 75%, Au 24%; stretches Au–Cl |
| 128 | 339.5 | 10.18 | A | Raman and infrared | 3.6 | Cl 77%, Hg 23%; stretches Hg–Cl |
| 129 | 350.5 | 10.51 | A | Raman and infrared | 10.3 | Cl 75%, Hg 24%; stretches Hg–Cl |
| 130 | 354.4 | 10.63 | A | Raman and infrared | 6.4 | Cl 76%, Hg 24%; stretches Hg–Cl |
| 131 | 356.3 | 10.68 | A | Raman and infrared | 4.7 | Cl 77%, Hg 23%; stretches Hg–Cl |
| 132 | 360.5 | 10.81 | A | Raman and infrared | 4.0 | Cl 77%, Hg 23%; stretches Hg–Cl |

The eigenvectors of the lowest and highest modes follow, weighted by mass and of unit length, with one partner of any degenerate set:

| Atom | 17 cm⁻¹ (A) | 19 cm⁻¹ (A) | 20 cm⁻¹ (A) | 356 cm⁻¹ (A) | 360 cm⁻¹ (A) |
| --- | --- | --- | --- | --- | --- |
| Cl1 | 0.003 -0.001 -0.033 | 0.024 0.051 -0.003 | 0.036 -0.033 0.008 | -0.004 0.000 0.004 | 0.000 0.001 0.002 |
| Cl2 | 0.039 -0.027 -0.029 | 0.032 -0.073 -0.005 | 0.006 0.040 0.001 | 0.001 0.001 0.001 | 0.002 0.003 0.001 |
| Cl3 | -0.005 -0.062 0.038 | 0.025 0.107 -0.061 | 0.065 -0.027 0.043 | -0.013 -0.009 0.001 | 0.002 0.003 -0.002 |
| Cl4 | 0.001 -0.060 0.022 | 0.029 0.065 -0.061 | 0.024 -0.012 0.016 | 0.009 -0.001 0.018 | -0.010 -0.002 -0.009 |
| Cl5 | 0.029 -0.007 -0.033 | 0.027 -0.102 0.010 | 0.048 0.003 0.037 | 0.037 0.003 0.023 | -0.007 -0.001 -0.009 |
| Cl6 | 0.061 0.045 -0.023 | -0.039 -0.038 -0.025 | -0.082 -0.128 -0.014 | 0.006 0.004 0.000 | -0.002 0.001 0.003 |
| Cl7 | 0.021 -0.017 -0.028 | 0.012 0.082 -0.004 | 0.078 0.001 0.000 | 0.033 0.002 0.041 | -0.005 -0.001 -0.006 |
| Cl8 | -0.025 0.183 0.081 | -0.040 -0.023 0.029 | -0.092 0.122 -0.022 | -0.044 -0.027 -0.042 | 0.356 0.217 0.306 |
| Cl9 | -0.010 -0.013 -0.049 | 0.029 0.091 0.003 | 0.040 -0.020 -0.029 | 0.369 0.233 0.370 | -0.019 -0.013 -0.022 |
| Cl10 | 0.005 0.145 0.061 | -0.041 0.033 -0.007 | -0.063 0.021 0.021 | -0.043 -0.031 -0.043 | 0.403 0.275 0.355 |
| Cl11 | -0.007 -0.121 0.008 | 0.022 0.144 -0.016 | 0.063 -0.051 -0.027 | 0.354 0.188 0.295 | -0.021 -0.012 -0.020 |
| Cl12 | -0.023 0.021 0.031 | -0.040 0.034 -0.028 | -0.039 -0.046 0.020 | 0.003 0.001 0.000 | -0.007 -0.003 0.003 |
| Cl13 | 0.006 0.011 -0.048 | 0.007 0.089 -0.060 | 0.013 -0.022 0.028 | -0.042 0.002 -0.026 | 0.023 0.005 0.014 |
| Cl14 | -0.007 0.000 0.010 | -0.006 0.079 -0.041 | -0.032 -0.043 0.011 | -0.290 -0.043 -0.081 | -0.104 -0.018 -0.032 |
| Cl15 | 0.005 -0.027 -0.054 | -0.020 -0.134 0.193 | -0.003 0.001 0.042 | -0.038 -0.006 -0.025 | -0.030 -0.002 -0.017 |
| Cl16 | 0.005 0.038 -0.040 | -0.018 0.014 0.022 | -0.043 -0.039 0.044 | -0.221 -0.038 -0.062 | -0.187 -0.031 -0.050 |
| Cl17 | -0.041 -0.058 0.023 | 0.039 -0.060 0.071 | 0.054 0.046 -0.037 | -0.086 -0.005 -0.050 | -0.016 -0.001 -0.012 |
| Cl18 | 0.018 0.013 -0.046 | -0.012 -0.042 0.003 | 0.025 -0.025 0.000 | -0.015 -0.003 -0.015 | 0.019 -0.002 0.030 |
| Cl19 | -0.057 -0.054 -0.004 | 0.098 0.007 0.021 | 0.078 0.019 -0.009 | -0.001 -0.003 -0.005 | 0.003 -0.002 0.000 |
| Cl20 | 0.008 0.079 -0.087 | -0.040 -0.046 -0.054 | -0.157 -0.065 0.006 | 0.005 0.005 -0.004 | -0.008 -0.003 0.000 |
| Cl21 | 0.023 0.007 0.025 | -0.036 -0.091 0.043 | -0.036 0.029 -0.012 | 0.001 -0.002 -0.001 | 0.002 -0.002 -0.006 |
| Cl22 | 0.106 0.021 -0.030 | -0.010 -0.086 0.023 | -0.077 -0.019 0.036 | -0.071 -0.005 -0.047 | -0.200 -0.017 -0.127 |
| Cl23 | 0.014 0.037 -0.042 | -0.019 -0.040 -0.006 | -0.011 -0.016 0.012 | 0.001 -0.001 -0.002 | 0.009 -0.004 0.021 |
| Cl24 | -0.019 -0.062 -0.028 | 0.072 0.087 0.015 | 0.027 -0.004 0.022 | -0.005 -0.001 0.006 | 0.002 0.002 0.001 |
| Cl25 | 0.010 -0.039 -0.031 | 0.004 -0.085 -0.027 | -0.002 0.078 -0.017 | -0.007 -0.002 -0.008 | 0.014 0.002 0.007 |
| Cl26 | -0.011 0.012 0.010 | -0.010 0.004 -0.007 | 0.002 -0.059 0.047 | 0.020 0.006 0.011 | -0.032 0.002 -0.018 |
| Cl27 | -0.041 -0.112 0.256 | 0.040 -0.057 -0.056 | 0.058 0.132 -0.216 | -0.079 -0.005 -0.040 | -0.120 -0.011 -0.066 |
| K1 | -0.002 -0.035 0.007 | -0.028 -0.108 -0.005 | 0.024 0.066 -0.021 | -0.002 0.000 -0.011 | -0.001 -0.002 0.005 |
| K2 | 0.023 -0.039 -0.054 | 0.001 -0.086 0.007 | -0.040 -0.003 0.003 | 0.000 -0.001 0.003 | 0.004 0.004 -0.001 |
| K3 | 0.000 0.025 -0.054 | -0.045 0.003 -0.029 | -0.028 -0.026 -0.044 | -0.003 -0.001 0.002 | 0.002 0.004 -0.002 |
| K4 | -0.017 -0.010 0.017 | 0.038 0.093 -0.005 | 0.036 -0.020 0.028 | 0.000 0.003 -0.001 | -0.003 -0.002 0.002 |
| Cs1 | 0.084 0.011 -0.022 | 0.092 -0.127 -0.046 | 0.126 0.088 -0.011 | 0.002 0.002 -0.001 | 0.000 0.000 0.002 |
| Cs2 | -0.132 -0.029 0.039 | -0.123 -0.111 0.041 | -0.196 -0.093 0.090 | 0.000 0.001 0.002 | 0.004 -0.002 -0.004 |
| Cs3 | 0.016 -0.004 -0.047 | 0.062 0.152 -0.041 | 0.147 -0.006 0.003 | 0.004 -0.002 -0.006 | 0.000 0.001 0.001 |
| Au1 | 0.102 0.134 -0.164 | -0.089 -0.099 -0.086 | -0.248 -0.244 0.018 | -0.003 -0.004 0.001 | 0.002 0.003 -0.001 |
| Au2 | -0.020 -0.153 0.027 | 0.123 0.224 -0.088 | 0.116 -0.047 0.076 | 0.004 0.006 -0.002 | -0.001 -0.002 0.001 |
| Hg1 | -0.138 0.569 0.157 | -0.147 0.050 0.052 | -0.325 0.313 0.035 | 0.037 0.025 0.036 | -0.294 -0.202 -0.265 |
| Hg2 | 0.021 -0.040 -0.015 | 0.067 -0.013 -0.014 | 0.160 0.038 0.027 | -0.028 -0.004 -0.024 | 0.006 0.001 0.006 |
| Hg3 | 0.009 -0.126 0.359 | 0.034 -0.274 -0.013 | 0.030 0.200 -0.288 | 0.059 0.004 0.035 | 0.122 0.009 0.073 |
| Hg4 | -0.010 -0.175 -0.067 | -0.013 -0.292 0.380 | 0.045 0.144 0.010 | 0.043 0.004 0.027 | 0.018 0.002 0.012 |
| Hg5 | -0.011 0.057 -0.007 | -0.048 0.162 0.014 | -0.091 -0.133 0.088 | 0.203 0.029 0.050 | 0.113 0.016 0.026 |
| Hg6 | -0.035 -0.185 -0.016 | 0.024 0.330 -0.011 | 0.179 -0.113 -0.106 | -0.279 -0.174 -0.259 | 0.016 0.010 0.016 |
| Hg7 | -0.016 -0.064 0.045 | 0.015 0.119 -0.081 | 0.028 -0.125 0.090 | -0.012 -0.002 -0.010 | 0.016 0.002 0.009 |
| Hg8 | 0.049 -0.001 -0.118 | -0.031 -0.157 -0.012 | -0.011 0.085 -0.017 | 0.004 0.001 0.005 | -0.011 -0.001 -0.009 |
| Hg9 | 0.028 0.049 -0.121 | 0.000 0.061 -0.077 | 0.066 -0.069 0.011 | 0.022 0.003 0.015 | -0.017 -0.002 -0.015 |

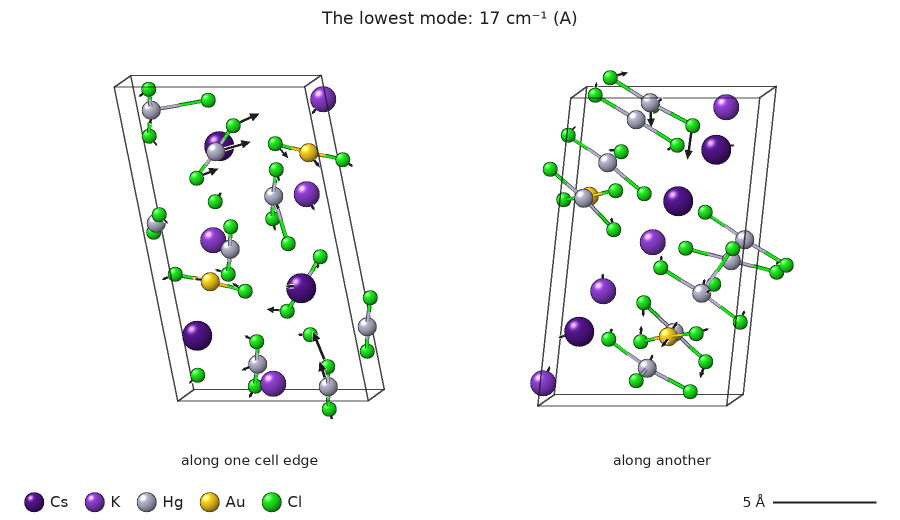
The lowest mode of ordering F1-4 (P1), at 17 cm⁻¹ (A). Its kinetic energy and motion: Hg 63%, Cl 25%. The arrows give the atoms' displacements, much enlarged and seen along two edges of the cell. Those under 15% of the largest are left out.

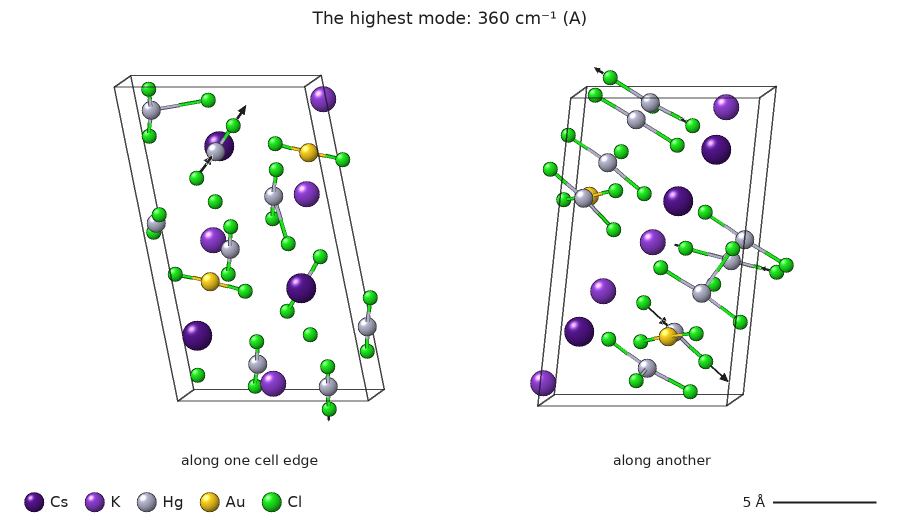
The highest mode of ordering F1-4 (P1), at 360 cm⁻¹ (A). Its kinetic energy and motion: Cl 77%, Hg 23%; stretches Hg–Cl. The arrows give the atoms' displacements, much enlarged and seen along two edges of the cell. Those under 15% of the largest are left out.

#### Convergence and error bars

To test the settings, a mode was frozen in, by 0.03 Å for the atom that moves most, in both senses. The table has its normal coordinate Q in Å √amu, and the returned forces projected on it, in eV/(Å √amu). The frequency is 521.47 times the root of (F₋ − F₊)/2Q.

| Mode | k-mesh | Cutoff (eV) | Q | F₊ | F₋ | cm⁻¹ |
| --- | --- | --- | --- | --- | --- | --- |
| 115 cm⁻¹ (A) | 3×3×2 | 500 | 0.43286 | -0.021103 | 0.021051 | 115.07 |
| 115 cm⁻¹ (A) | 4×4×3 | 500 | 0.43286 | -0.021103 | 0.021051 | 115.07 |
| 115 cm⁻¹ (A) | 3×3×2 | 650 | 0.43286 | -0.021092 | 0.021052 | 115.06 |
| 360 cm⁻¹ (A) | 3×3×2 | 500 | 0.29607 | -0.143909 | 0.139960 | 361.06 |
| 360 cm⁻¹ (A) | 4×4×3 | 500 | 0.29607 | -0.143909 | 0.139959 | 361.06 |
| 360 cm⁻¹ (A) | 3×3×2 | 650 | 0.29607 | -0.143875 | 0.139951 | 361.03 |

So the mode at 115 cm⁻¹ (A) moves by 0.00 for the finer mesh, 0.01 for the higher cutoff, 0.02 for freezing the mode in place of single atoms and 0.02 for the noise in the force constants, which add in quadrature to ±0.1 cm⁻¹.

So the mode at 360 cm⁻¹ (A) moves by 0.00 for the finer mesh, 0.03 for the higher cutoff, 0.58 for freezing the mode in place of single atoms and 0.01 for the noise in the force constants, which add in quadrature to ±0.6 cm⁻¹.

The error bars are numerical, and rounded up. They leave out the functional's own error, which is usually the larger, and all effects of temperature.

#### Against the learned potential

The search for structures calculated the same modes in its learned interatomic potential, which is neither PET-MAD nor PET-OMat, and returned the frequencies in the last column.

| Place | DFT (cm⁻¹) | Potential (cm⁻¹) |
| --- | --- | --- |
| 1 | 17 | 12 |
| 2 | 19 | 15 |
| 3 | 20 | 17 |
| 4 | 22 | 20 |
| 5 | 23 | 21 |
| 6 | 24 | 21 |
| 7 | 25 | 23 |
| 8 | 25 | 24 |
| 9 | 26 | 25 |
| 10 | 27 | 25 |
| 11 | 29 | 28 |
| 12 | 30 | 29 |
| 13 | 31 | 30 |
| 14 | 34 | 31 |
| 15 | 34 | 33 |
| 16 | 35 | 34 |
| 17 | 36 | 34 |
| 18 | 36 | 35 |
| 19 | 36 | 37 |
| 20 | 38 | 37 |
| 21 | 39 | 38 |
| 22 | 41 | 39 |
| 23 | 41 | 40 |
| 24 | 42 | 41 |
| 25 | 42 | 41 |
| 26 | 44 | 42 |
| 27 | 45 | 44 |
| 28 | 46 | 45 |
| 29 | 46 | 45 |
| 30 | 47 | 46 |
| 31 | 47 | 47 |
| 32 | 49 | 48 |
| 33 | 51 | 49 |
| 34 | 53 | 50 |
| 35 | 53 | 51 |
| 36 | 54 | 51 |
| 37 | 55 | 53 |
| 38 | 56 | 54 |
| 39 | 57 | 56 |
| 40 | 58 | 57 |
| 41 | 59 | 58 |
| 42 | 61 | 60 |
| 43 | 63 | 62 |
| 44 | 65 | 64 |
| 45 | 67 | 65 |
| 46 | 67 | 66 |
| 47 | 70 | 68 |
| 48 | 71 | 69 |
| 49 | 71 | 71 |
| 50 | 74 | 73 |
| 51 | 75 | 75 |
| 52 | 77 | 76 |
| 53 | 78 | 78 |
| 54 | 81 | 81 |
| 55 | 82 | 81 |
| 56 | 83 | 82 |
| 57 | 86 | 84 |
| 58 | 86 | 86 |
| 59 | 91 | 88 |
| 60 | 92 | 90 |
| 61 | 92 | 91 |
| 62 | 93 | 92 |
| 63 | 94 | 92 |
| 64 | 95 | 94 |
| 65 | 97 | 95 |
| 66 | 99 | 96 |
| 67 | 100 | 100 |
| 68 | 103 | 102 |
| 69 | 105 | 103 |
| 70 | 105 | 104 |
| 71 | 107 | 106 |
| 72 | 109 | 106 |
| 73 | 110 | 109 |
| 74 | 112 | 110 |
| 75 | 113 | 110 |
| 76 | 115 | 112 |
| 77 | 117 | 115 |
| 78 | 119 | 116 |
| 79 | 119 | 116 |
| 80 | 120 | 118 |
| 81 | 121 | 120 |
| 82 | 123 | 122 |
| 83 | 124 | 122 |
| 84 | 126 | 124 |
| 85 | 129 | 126 |
| 86 | 130 | 128 |
| 87 | 132 | 129 |
| 88 | 133 | 131 |
| 89 | 135 | 133 |
| 90 | 136 | 134 |
| 91 | 138 | 136 |
| 92 | 139 | 137 |
| 93 | 140 | 138 |
| 94 | 142 | 138 |
| 95 | 142 | 140 |
| 96 | 143 | 141 |
| 97 | 145 | 142 |
| 98 | 148 | 146 |
| 99 | 150 | 147 |
| 100 | 150 | 150 |
| 101 | 156 | 153 |
| 102 | 157 | 154 |
| 103 | 157 | 156 |
| 104 | 160 | 160 |
| 105 | 164 | 163 |
| 106 | 166 | 168 |
| 107 | 169 | 169 |
| 108 | 171 | 171 |
| 109 | 175 | 174 |
| 110 | 180 | 179 |
| 111 | 265 | 286 |
| 112 | 270 | 290 |
| 113 | 275 | 295 |
| 114 | 279 | 299 |
| 115 | 288 | 310 |
| 116 | 296 | 319 |
| 117 | 299 | 319 |
| 118 | 302 | 321 |
| 119 | 306 | 322 |
| 120 | 313 | 328 |
| 121 | 317 | 331 |
| 122 | 321 | 336 |
| 123 | 327 | 343 |
| 124 | 328 | 343 |
| 125 | 332 | 345 |
| 126 | 332 | 346 |
| 127 | 336 | 349 |
| 128 | 340 | 360 |
| 129 | 351 | 372 |
| 130 | 354 | 376 |
| 131 | 356 | 378 |
| 132 | 360 | 383 |

Paired in order of frequency, the learned potential's 132 optical modes differ from DFT's by 8 cm⁻¹ in root mean square, and by 23 at most. Above 100 cm⁻¹ the potential is 0.8% lower at the median. Its lowest is 12 cm⁻¹ and its highest 383. Each method is on its own relaxed cell.

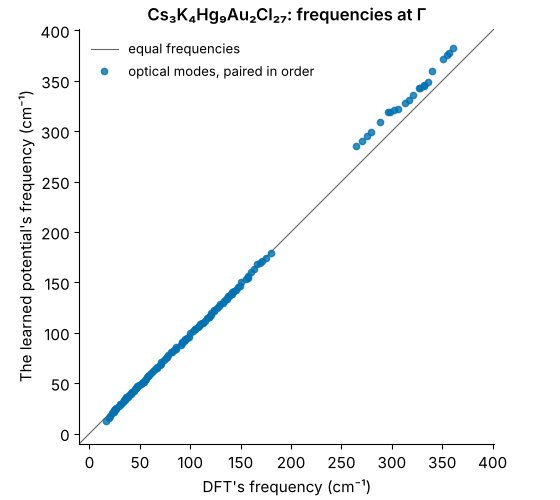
The optical frequencies at Γ of ordering F1-4 (P1), in the learned potential against DFT, paired in order of frequency and not by symmetry. An imaginary frequency is drawn as negative.

```
Our DFT code, r²SCAN+rVV10, a relaxation of the cell and the atoms: 45 atoms (P1 at rest), 3×3×2 k-points, 500 eV, 32 s on one NVIDIA GB200 GPU
Our DFT code, r²SCAN+rVV10, the forces and stress at rest: 45 atoms (P1 at rest), 3×3×2 k-points, 500 eV, 5 s on one NVIDIA GB200 GPU
Our DFT code, r²SCAN+rVV10, the forces of a displaced cell: 45 atoms (P1 at rest), 3×3×2 k-points, 500 eV, 5 s (median of 270 runs) on one NVIDIA GB200 GPU
Our DFT code, r²SCAN+rVV10, the forces of a frozen mode: 45 atoms (P1 at rest), 3×3×2 k-points, 500 eV, 5 s (median of 4 runs) on one NVIDIA GB200 GPU
Our DFT code, r²SCAN+rVV10, the forces of a frozen mode: 45 atoms (P1 at rest), 4×4×3 k-points, 500 eV, 8 s (median of 4 runs) on one NVIDIA GB200 GPU
Our DFT code, r²SCAN+rVV10, the forces of a frozen mode: 45 atoms (P1 at rest), 3×3×2 k-points, 650 eV, 6 s (median of 4 runs) on one NVIDIA GB200 GPU
Our DFT code, r²SCAN+rVV10, a relaxation of the cell and the atoms: 45 atoms (P1 at rest), 3×3×2 k-points, 500 eV, 49 s on one NVIDIA H100 GPU
Our DFT code, r²SCAN+rVV10, the forces and stress at rest: 45 atoms (P1 at rest), 3×3×2 k-points, 500 eV, 8 s on one NVIDIA H100 GPU
Our DFT code, r²SCAN+rVV10, the forces of a displaced cell: 45 atoms (P1 at rest), 3×3×2 k-points, 500 eV, 8 s (median of 270 runs) on one NVIDIA H100 GPU
Our DFT code, r²SCAN+rVV10, the forces of a frozen mode: 45 atoms (P1 at rest), 3×3×2 k-points, 500 eV, 8 s (median of 4 runs) on one NVIDIA H100 GPU
Our DFT code, r²SCAN+rVV10, the forces of a frozen mode: 45 atoms (P1 at rest), 4×4×3 k-points, 500 eV, 11 s (median of 4 runs) on one NVIDIA H100 GPU
Our DFT code, r²SCAN+rVV10, the forces of a frozen mode: 45 atoms (P1 at rest), 3×3×2 k-points, 650 eV, 10 s (median of 4 runs) on one NVIDIA H100 GPU
Our DFT code, r²SCAN+rVV10, a relaxation of the cell and the atoms: 45 atoms (P1 at rest), 3×3×2 k-points, 500 eV, 30 s on one NVIDIA GB200 GPU
Our DFT code, r²SCAN+rVV10, the forces and stress at rest: 45 atoms (P1 at rest), 3×3×2 k-points, 500 eV, 6 s on one NVIDIA GB200 GPU
Our DFT code, r²SCAN+rVV10, the forces of a displaced cell: 45 atoms (P1 at rest), 3×3×2 k-points, 500 eV, 5 s (median of 270 runs) on one NVIDIA GB200 GPU
Our DFT code, r²SCAN+rVV10, the forces of a frozen mode: 45 atoms (P1 at rest), 3×3×2 k-points, 500 eV, 5 s (median of 4 runs) on one NVIDIA GB200 GPU
Our DFT code, r²SCAN+rVV10, the forces of a frozen mode: 45 atoms (P1 at rest), 4×4×3 k-points, 500 eV, 8 s (median of 4 runs) on one NVIDIA GB200 GPU
Our DFT code, r²SCAN+rVV10, the forces of a frozen mode: 45 atoms (P1 at rest), 3×3×2 k-points, 650 eV, 7 s (median of 4 runs) on one NVIDIA GB200 GPU
```

### Limits

Only Γ was calculated, so these modes say nothing of distortions that enlarge the cell. They are harmonic, at 0 K.
